# Simulated properties of Na13Li5Cu4Ag2Cl24, polymorph F3 (part 2 of 3)

The nominal charges in Na13Li5Cu4Ag2Cl24 are Na +1, Li +1, Cu +1, Ag +1 and Cl -1. A structure search gave the polymorphs and their orderings their names. “The learned potential” is the interatomic potential of that search. Our DFT code, like VASP, is a plane-wave DFT code. These logs supplement a report on the compound, whose other calculations supply the inputs that aren't derived here.

F3-3, one ordering of polymorph F3, as relaxed in r²SCAN+rVV10 with no U, in fractional coordinates:
P1; a 9.428, b 10.158, c 10.181, α 81.6, β 89.9, γ 90.0
Na 0.820 0.588 0.415
Na 0.824 0.338 0.160
Na 0.156 0.052 0.714
Na 0.820 0.836 0.660
Na 0.492 0.765 0.241
Na 0.490 0.497 0.000
Na 0.491 0.251 0.749
Na 0.492 0.005 0.496
Na 0.478 0.396 0.378
Na 0.151 0.422 0.580
Na 0.148 0.165 0.327
Na 0.824 0.716 0.038
Na 0.154 0.681 0.826
Li 0.156 0.322 0.936
Li 0.823 0.096 0.909
Li 0.821 0.455 0.779
Li 0.149 0.780 0.431
Li 0.481 0.614 0.646
Cu 0.816 0.204 0.525
Cu 0.825 0.025 0.350
Cu 0.156 0.553 0.163
Cu 0.493 0.841 0.877
Ag 0.489 0.123 0.115
Ag 0.150 0.925 0.082
Cl 0.633 0.924 0.022
Cl 0.667 0.295 0.946
Cl 0.659 0.658 0.821
Cl 0.692 0.076 0.676
Cl 0.648 0.440 0.590
Cl 0.686 0.830 0.420
Cl 0.634 0.181 0.316
Cl 0.654 0.549 0.204
Cl 0.337 0.613 0.446
Cl 0.315 0.957 0.295
Cl 0.285 0.366 0.171
Cl 0.323 0.714 0.037
Cl 0.299 0.122 0.931
Cl 0.321 0.467 0.793
Cl 0.358 0.846 0.694
Cl 0.320 0.215 0.540
Cl 0.988 0.261 0.771
Cl 0.989 0.628 0.622
Cl 0.016 0.973 0.497
Cl 0.957 0.344 0.402
Cl 0.022 0.706 0.246
Cl 0.946 0.095 0.146
Cl 0.987 0.500 0.985
Cl 0.982 0.889 0.872
Na has 6 Cl at 2.67–2.88 Å; Li has 5 or 6 Cl at 2.44–2.78 Å; Cu has 2 or 4 Cl at 2.20–2.56 Å; Ag has 5 or 6 Cl at 2.59–2.85 Å.
By those neighbours, the Na polyhedra share corners and edges with one another and form a three-dimensional network; the Li polyhedra share corners and edges with one another and form chains; the Cu polyhedra share corners with one another and form isolated groups; the Ag polyhedra share edges with one another and form isolated groups. All the bonds between cations and anions together form a three-dimensional network.

A calculation below may use another cell or other axes, or relax the structure again.

## Vibrations at the zone centre, in DFT: polymorph F3 of Na13Li5Cu4Ag2Cl24

The state of this polymorph that was run is F3-3.

### The relaxed cell

Frequencies are curvatures of the energy at its minimum, and a low one moves a lot with a small error in the structure. So the cell and the atoms were relaxed again with the settings that give the forces: r²SCAN+rVV10 in our DFT code, with projector-augmented waves up to 500 eV and a mesh of 3×3×3 k-points through Γ. All the runs here are without spin polarisation or spin–orbit coupling. Our DFT code's steps follow, between which the energy can also shift slightly as the basis follows the cell. The aim was forces under 0.004 eV/Å and stresses under 0.01 GPa.

| Step | Energy above the lowest (meV/atom) | Largest force component (eV/Å) | Pressure (GPa) |
| --- | --- | --- | --- |
| 1 | 0.094 | 0.0179 | 0.170 |
| 2 | 0.029 | 0.0117 | 0.017 |
| 3 | 0.025 | 0.0092 | -0.012 |
| 4 | 0.022 | 0.0069 | -0.009 |
| 5 | 0.020 | 0.0033 | -0.002 |
| 6 | 0.019 | 0.0024 | 0.002 |
| 7 | 0.018 | 0.0020 | 0.002 |
| 8 | 0.000 | 0.0020 | 0.003 |

The volume went from 20.099 to 20.213 Å³ per atom. The total energy at rest is -1836.8065 eV per atom, which compares only with runs of the same build and settings. The space group is P1 and the point group 1. The gap on this mesh is 2.32 eV. The primitive cell that it returned, averaged over that symmetry, has these vectors, as rows in Å. They fix the Cartesian axes x, y and z of every tensor below:

```
 9.4456   0.0005  -0.0014
 0.0057  10.1759  -0.0001
 0.0150   1.4820  10.0943
```

| Atom | Fractional coordinates in the primitive cell |
| --- | --- |
| Li1 | 0.15505 0.32158 0.93553 |
| Li2 | 0.82328 0.09543 0.91066 |
| Li3 | 0.82054 0.45471 0.77872 |
| Li4 | 0.15093 0.78110 0.42983 |
| Li5 | 0.48163 0.61180 0.64558 |
| Na1 | 0.82052 0.58781 0.41600 |
| Na2 | 0.82385 0.33740 0.16056 |
| Na3 | 0.15542 0.05281 0.71306 |
| Na4 | 0.81979 0.83683 0.65980 |
| Na5 | 0.49295 0.76469 0.24078 |
| Na6 | 0.48981 0.49705 0.99985 |
| Na7 | 0.49069 0.24998 0.74944 |
| Na8 | 0.49181 0.00499 0.49678 |
| Na9 | 0.47823 0.39622 0.37790 |
| Na10 | 0.15137 0.42235 0.57987 |
| Na11 | 0.14836 0.16556 0.32602 |
| Na12 | 0.82429 0.71620 0.03845 |
| Na13 | 0.15413 0.68118 0.82578 |
| Cl1 | 0.63252 0.92457 0.02074 |
| Cl2 | 0.66728 0.29524 0.94626 |
| Cl3 | 0.65846 0.65802 0.82087 |
| Cl4 | 0.69194 0.07621 0.67584 |
| Cl5 | 0.64762 0.43942 0.59023 |
| Cl6 | 0.68651 0.82970 0.41977 |
| Cl7 | 0.63344 0.18005 0.31535 |
| Cl8 | 0.65483 0.54925 0.20401 |
| Cl9 | 0.33762 0.61340 0.44645 |
| Cl10 | 0.31570 0.95697 0.29397 |
| Cl11 | 0.28549 0.36647 0.17063 |
| Cl12 | 0.32270 0.71427 0.03718 |
| Cl13 | 0.29792 0.12201 0.93207 |
| Cl14 | 0.32033 0.46634 0.79286 |
| Cl15 | 0.35774 0.84681 0.69436 |
| Cl16 | 0.31980 0.21487 0.53936 |
| Cl17 | 0.98735 0.26114 0.77201 |
| Cl18 | 0.98817 0.62699 0.62269 |
| Cl19 | 0.01663 0.97283 0.49553 |
| Cl20 | 0.95624 0.34363 0.40198 |
| Cl21 | 0.02316 0.70587 0.24653 |
| Cl22 | 0.94535 0.09434 0.14588 |
| Cl23 | 0.98726 0.49996 0.98583 |
| Cl24 | 0.98162 0.88948 0.87260 |
| Cu1 | 0.81582 0.20378 0.52521 |
| Cu2 | 0.82460 0.02439 0.35030 |
| Cu3 | 0.15569 0.55383 0.16229 |
| Cu4 | 0.49268 0.84058 0.87673 |
| Ag1 | 0.48944 0.12276 0.11502 |
| Ag2 | 0.15005 0.92522 0.08200 |

### Displaced cells and force constants

Each atom that symmetry doesn't relate to an earlier one was moved by 0.015 Å, in as many directions as its site's symmetry needs, and in both senses unless symmetry turns one into the other. That takes 288 cells, where there would be 288 without symmetry. Our DFT code returned these energies in eV (at zero smearing) and forces along x, y and z in eV/Å, with the shifts in Å:

```
at rest; energy -88166.710945
Li1 -0.00048 0.00000 0.00062
Li2 -0.00050 0.00013 -0.00052
Li3 0.00015 0.00018 -0.00035
Li4 0.00013 0.00091 -0.00051
Li5 -0.00032 0.00117 -0.00007
Na1 0.00001 -0.00024 -0.00004
Na2 0.00031 -0.00094 -0.00030
Na3 -0.00001 0.00043 0.00022
Na4 0.00042 0.00014 -0.00050
Na5 0.00002 0.00006 -0.00027
Na6 0.00024 -0.00040 0.00027
Na7 0.00063 0.00121 -0.00064
Na8 -0.00005 0.00042 -0.00057
Na9 0.00046 0.00045 0.00075
Na10 0.00028 -0.00017 -0.00026
Na11 -0.00011 -0.00006 -0.00011
Na12 -0.00039 0.00054 -0.00028
Na13 -0.00008 0.00020 0.00006
Cl1 -0.00031 0.00054 0.00045
Cl2 0.00000 -0.00016 0.00031
Cl3 -0.00079 -0.00009 -0.00015
Cl4 -0.00095 -0.00055 0.00141
Cl5 -0.00166 0.00050 0.00029
Cl6 -0.00070 -0.00043 0.00046
Cl7 -0.00010 -0.00096 0.00003
Cl8 -0.00037 -0.00003 0.00022
Cl9 0.00148 -0.00149 0.00119
Cl10 -0.00002 0.00049 -0.00004
Cl11 0.00013 -0.00089 -0.00054
Cl12 -0.00018 0.00060 -0.00003
Cl13 -0.00041 -0.00053 0.00026
Cl14 0.00028 -0.00020 -0.00086
Cl15 -0.00056 -0.00144 -0.00174
Cl16 -0.00002 -0.00069 -0.00040
Cl17 0.00081 0.00048 0.00095
Cl18 -0.00096 -0.00074 0.00084
Cl19 -0.00013 -0.00014 0.00075
Cl20 0.00087 0.00107 -0.00066
Cl21 -0.00093 0.00087 0.00069
Cl22 0.00008 0.00035 0.00090
Cl23 0.00092 -0.00041 0.00032
Cl24 0.00085 0.00033 0.00028
Cu1 0.00048 0.00017 -0.00021
Cu2 -0.00003 0.00023 -0.00170
Cu3 -0.00090 -0.00087 -0.00153
Cu4 0.00198 -0.00094 0.00172
Ag1 0.00052 0.00064 0.00015
Ag2 -0.00009 0.00027 -0.00087

Li1 moved by 0.01500 0.00000 0.00000; energy -88166.710724
Li1 -0.02902 0.00389 0.00163
Li2 0.00178 0.00178 -0.00109
Li3 0.00317 -0.00114 0.00100
Li4 -0.00075 0.00097 -0.00051
Li5 0.00167 0.00216 -0.00132
Na1 0.00034 -0.00032 -0.00007
Na2 0.00257 -0.00095 -0.00204
Na3 -0.00231 0.00110 -0.00031
Na4 0.00075 0.00027 -0.00050
Na5 0.00045 0.00003 -0.00022
Na6 0.00322 0.00123 0.00135
Na7 0.00329 0.00012 -0.00201
Na8 0.00050 0.00048 -0.00060
Na9 0.00141 0.00048 0.00102
Na10 -0.00236 -0.00112 -0.00020
Na11 -0.00154 -0.00048 -0.00005
Na12 0.00078 -0.00060 -0.00051
Na13 -0.00268 0.00051 0.00093
Cl1 -0.00117 0.00069 0.00042
Cl2 -0.00272 -0.00020 0.00050
Cl3 -0.00219 -0.00009 -0.00042
Cl4 -0.00210 -0.00101 0.00137
Cl5 -0.00298 0.00079 0.00042
Cl6 -0.00109 -0.00055 0.00056
Cl7 -0.00098 -0.00078 -0.00012
Cl8 -0.00136 0.00003 0.00043
Cl9 0.00157 -0.00185 0.00203
Cl10 0.00024 0.00070 -0.00063
Cl11 0.00171 -0.00187 -0.00281
Cl12 0.00017 0.00043 -0.00023
Cl13 0.00615 -0.00566 -0.00080
Cl14 0.00613 0.00231 -0.00369
Cl15 -0.00064 -0.00177 -0.00140
Cl16 0.00043 -0.00027 -0.00021
Cl17 0.00817 0.00274 0.00506
Cl18 -0.00036 -0.00022 0.00025
Cl19 0.00033 -0.00033 0.00095
Cl20 0.00107 0.00131 -0.00129
Cl21 -0.00044 0.00145 0.00150
Cl22 -0.00035 -0.00158 0.00290
Cl23 0.00606 -0.00156 0.00033
Cl24 0.00151 0.00035 0.00048
Cu1 0.00166 0.00045 0.00102
Cu2 0.00067 0.00023 -0.00259
Cu3 -0.00374 -0.00083 -0.00354
Cu4 0.00260 -0.00126 0.00165
Ag1 0.00268 0.00021 0.00130
Ag2 -0.00227 -0.00026 0.00006

Li1 moved by -0.01500 0.00000 0.00000; energy -88166.710737
Li1 0.02816 -0.00391 0.00026
Li2 -0.00279 -0.00154 0.00003
Li3 -0.00288 0.00151 -0.00171
Li4 0.00102 0.00084 -0.00050
Li5 -0.00232 0.00017 0.00118
Na1 -0.00033 -0.00016 -0.00001
Na2 -0.00197 -0.00091 0.00147
Na3 0.00229 -0.00024 0.00076
Na4 0.00009 0.00002 -0.00050
Na5 -0.00041 0.00009 -0.00032
Na6 -0.00272 -0.00199 -0.00080
Na7 -0.00201 0.00228 0.00070
Na8 -0.00060 0.00037 -0.00054
Na9 -0.00049 0.00042 0.00047
Na10 0.00292 0.00078 -0.00030
Na11 0.00133 0.00036 -0.00018
Na12 -0.00156 0.00168 -0.00005
Na13 0.00253 -0.00012 -0.00080
Cl1 0.00056 0.00039 0.00048
Cl2 0.00273 -0.00011 0.00012
Cl3 0.00061 -0.00009 0.00011
Cl4 0.00019 -0.00010 0.00146
Cl5 -0.00035 0.00020 0.00016
Cl6 -0.00031 -0.00032 0.00037
Cl7 0.00078 -0.00114 0.00018
Cl8 0.00062 -0.00009 0.00002
Cl9 0.00140 -0.00112 0.00035
Cl10 -0.00028 0.00028 0.00054
Cl11 -0.00140 0.00011 0.00175
Cl12 -0.00053 0.00078 0.00017
Cl13 -0.00680 0.00425 0.00131
Cl14 -0.00530 -0.00246 0.00168
Cl15 -0.00048 -0.00112 -0.00207
Cl16 -0.00047 -0.00112 -0.00060
Cl17 -0.00689 -0.00199 -0.00358
Cl18 -0.00156 -0.00126 0.00144
Cl19 -0.00059 0.00005 0.00056
Cl20 0.00067 0.00082 -0.00004
Cl21 -0.00142 0.00030 -0.00012
Cl22 0.00051 0.00230 -0.00113
Cl23 -0.00444 0.00104 0.00038
Cl24 0.00018 0.00030 0.00008
Cu1 -0.00069 -0.00011 -0.00143
Cu2 -0.00073 0.00023 -0.00081
Cu3 0.00195 -0.00093 0.00048
Cu4 0.00137 -0.00062 0.00179
Ag1 -0.00165 0.00106 -0.00100
Ag2 0.00210 0.00081 -0.00180

Li1 moved by 0.00001 0.01500 0.00000; energy -88166.710717
Li1 0.00322 -0.03037 -0.00014
Li2 0.00084 0.00081 -0.00041
Li3 -0.00059 -0.00195 -0.00180
Li4 0.00034 0.00184 -0.00067
Li5 0.00076 0.00248 -0.00120
Na1 -0.00012 -0.00025 0.00006
Na2 -0.00044 -0.00297 0.00067
Na3 0.00032 0.00229 0.00229
Na4 0.00045 0.00089 -0.00062
Na5 0.00011 0.00091 -0.00039
Na6 0.00201 -0.00015 0.00104
Na7 -0.00004 -0.00100 0.00053
Na8 -0.00006 0.00056 -0.00066
Na9 0.00087 0.00002 0.00119
Na10 -0.00077 -0.00177 -0.00085
Na11 -0.00050 -0.00105 -0.00070
Na12 -0.00122 0.00269 -0.00015
Na13 0.00013 0.00432 -0.00133
Cl1 0.00031 -0.00063 0.00052
Cl2 0.00034 0.00154 0.00017
Cl3 -0.00047 -0.00101 0.00012
Cl4 -0.00120 -0.00079 0.00127
Cl5 -0.00254 0.00111 0.00047
Cl6 -0.00072 -0.00094 0.00068
Cl7 -0.00063 -0.00054 -0.00013
Cl8 0.00003 -0.00022 -0.00025
Cl9 0.00134 -0.00204 0.00169
Cl10 -0.00001 -0.00016 0.00105
Cl11 -0.00067 0.00127 -0.00194
Cl12 -0.00055 -0.00126 -0.00017
Cl13 -0.00497 0.00986 0.00181
Cl14 0.00249 0.00480 -0.00312
Cl15 -0.00050 -0.00268 -0.00181
Cl16 0.00021 0.00004 -0.00124
Cl17 0.00288 0.00560 0.00302
Cl18 -0.00045 -0.00093 0.00173
Cl19 -0.00007 -0.00050 0.00103
Cl20 0.00104 0.00170 -0.00140
Cl21 -0.00121 -0.00025 0.00031
Cl22 -0.00136 -0.00007 0.00285
Cl23 -0.00203 0.00492 0.00009
Cl24 0.00039 -0.00149 0.00015
Cu1 0.00087 0.00000 0.00048
Cu2 0.00054 0.00039 -0.00275
Cu3 0.00066 0.00096 0.00070
Cu4 0.00174 0.00042 0.00181
Ag1 -0.00143 0.00009 -0.00166
Ag2 0.00066 0.00349 -0.00236

Li1 moved by -0.00001 -0.01500 0.00000; energy -88166.710716
Li1 -0.00457 0.03065 0.00156
Li2 -0.00184 -0.00055 -0.00065
Li3 0.00089 0.00230 0.00110
Li4 -0.00008 -0.00004 -0.00034
Li5 -0.00142 -0.00015 0.00106
Na1 0.00013 -0.00023 -0.00015
Na2 0.00106 0.00109 -0.00126
Na3 -0.00035 -0.00145 -0.00187
Na4 0.00039 -0.00060 -0.00038
Na5 -0.00007 -0.00079 -0.00014
Na6 -0.00153 -0.00066 -0.00050
Na7 0.00130 0.00342 -0.00182
Na8 -0.00004 0.00029 -0.00047
Na9 0.00005 0.00089 0.00030
Na10 0.00133 0.00142 0.00035
Na11 0.00028 0.00093 0.00047
Na12 0.00044 -0.00160 -0.00042
Na13 -0.00029 -0.00387 0.00143
Cl1 -0.00093 0.00171 0.00038
Cl2 -0.00034 -0.00186 0.00045
Cl3 -0.00110 0.00083 -0.00042
Cl4 -0.00071 -0.00032 0.00155
Cl5 -0.00079 -0.00011 0.00010
Cl6 -0.00068 0.00007 0.00024
Cl7 0.00043 -0.00137 0.00019
Cl8 -0.00077 0.00015 0.00069
Cl9 0.00163 -0.00093 0.00069
Cl10 -0.00003 0.00114 -0.00114
Cl11 0.00093 -0.00303 0.00087
Cl12 0.00018 0.00247 0.00011
Cl13 0.00476 -0.01177 -0.00133
Cl14 -0.00174 -0.00509 0.00122
Cl15 -0.00062 -0.00020 -0.00166
Cl16 -0.00024 -0.00143 0.00044
Cl17 -0.00131 -0.00465 -0.00118
Cl18 -0.00147 -0.00055 -0.00004
Cl19 -0.00019 0.00022 0.00048
Cl20 0.00070 0.00044 0.00008
Cl21 -0.00065 0.00200 0.00107
Cl22 0.00154 0.00077 -0.00107
Cl23 0.00349 -0.00530 0.00065
Cl24 0.00131 0.00214 0.00041
Cu1 0.00010 0.00034 -0.00088
Cu2 -0.00060 0.00007 -0.00064
Cu3 -0.00244 -0.00272 -0.00375
Cu4 0.00223 -0.00230 0.00162
Ag1 0.00247 0.00120 0.00196
Ag2 -0.00083 -0.00296 0.00064

Li1 moved by 0.00002 0.00218 0.01484; energy -88166.710793
Li1 0.00089 -0.00530 -0.02026
Li2 0.00057 0.00136 -0.00278
Li3 0.00135 -0.00199 -0.00152
Li4 0.00008 0.00088 0.00018
Li5 -0.00128 0.00016 0.00138
Na1 -0.00004 -0.00032 0.00075
Na2 -0.00153 -0.00088 0.00038
Na3 -0.00075 0.00274 0.00096
Na4 0.00047 0.00017 -0.00041
Na5 0.00011 0.00029 -0.00014
Na6 0.00114 0.00000 -0.00226
Na7 -0.00065 0.00224 -0.00044
Na8 -0.00005 0.00057 -0.00004
Na9 0.00157 0.00071 0.00270
Na10 0.00008 -0.00098 0.00429
Na11 -0.00049 -0.00131 0.00277
Na12 -0.00087 0.00119 -0.00055
Na13 0.00083 -0.00082 -0.00126
Cl1 -0.00017 0.00021 0.00078
Cl2 -0.00020 0.00014 0.00158
Cl3 0.00000 0.00029 0.00044
Cl4 -0.00178 -0.00135 0.00102
Cl5 -0.00161 0.00058 -0.00052
Cl6 -0.00065 -0.00032 0.00000
Cl7 -0.00050 -0.00086 -0.00068
Cl8 -0.00069 -0.00036 0.00006
Cl9 0.00141 -0.00165 -0.00021
Cl10 -0.00030 0.00072 -0.00013
Cl11 -0.00228 -0.00265 -0.00214
Cl12 -0.00064 -0.00032 0.00097
Cl13 -0.00079 0.00054 0.00403
Cl14 -0.00151 -0.00131 0.00412
Cl15 -0.00048 -0.00110 -0.00165
Cl16 0.00042 -0.00104 -0.00228
Cl17 0.00441 0.00307 0.00888
Cl18 -0.00136 0.00019 0.00038
Cl19 -0.00014 -0.00023 0.00005
Cl20 0.00124 0.00107 -0.00237
Cl21 -0.00109 0.00072 0.00056
Cl22 0.00159 0.00233 0.00028
Cl23 -0.00075 0.00125 0.00371
Cl24 0.00091 -0.00056 0.00107
Cu1 0.00124 0.00068 0.00156
Cu2 -0.00025 0.00019 -0.00061
Cu3 -0.00125 0.00199 -0.00152
Cu4 0.00220 -0.00086 0.00120
Ag1 0.00108 -0.00025 -0.00067
Ag2 0.00052 0.00014 -0.00170

Li1 moved by -0.00002 -0.00218 -0.01484; energy -88166.710772
Li1 -0.00149 0.00524 0.02193
Li2 -0.00157 -0.00111 0.00173
Li3 -0.00105 0.00236 0.00084
Li4 0.00018 0.00093 -0.00119
Li5 0.00062 0.00217 -0.00152
Na1 0.00005 -0.00016 -0.00084
Na2 0.00213 -0.00098 -0.00099
Na3 0.00072 -0.00191 -0.00051
Na4 0.00037 0.00012 -0.00058
Na5 -0.00007 -0.00017 -0.00040
Na6 -0.00066 -0.00080 0.00278
Na7 0.00192 0.00017 -0.00084
Na8 -0.00005 0.00027 -0.00108
Na9 -0.00064 0.00020 -0.00120
Na10 0.00048 0.00066 -0.00486
Na11 0.00027 0.00116 -0.00296
Na12 0.00009 -0.00011 -0.00002
Na13 -0.00099 0.00122 0.00140
Cl1 -0.00045 0.00086 0.00012
Cl2 0.00021 -0.00046 -0.00096
Cl3 -0.00158 -0.00048 -0.00074
Cl4 -0.00013 0.00025 0.00181
Cl5 -0.00171 0.00041 0.00109
Cl6 -0.00075 -0.00054 0.00092
Cl7 0.00029 -0.00105 0.00074
Cl8 -0.00006 0.00029 0.00039
Cl9 0.00156 -0.00132 0.00258
Cl10 0.00026 0.00026 0.00004
Cl11 0.00260 0.00091 0.00125
Cl12 0.00027 0.00151 -0.00102
Cl13 -0.00009 -0.00153 -0.00350
Cl14 0.00225 0.00105 -0.00598
Cl15 -0.00063 -0.00179 -0.00183
Cl16 -0.00046 -0.00034 0.00147
Cl17 -0.00329 -0.00238 -0.00746
Cl18 -0.00056 -0.00168 0.00130
Cl19 -0.00011 -0.00005 0.00145
Cl20 0.00051 0.00106 0.00103
Cl21 -0.00077 0.00103 0.00083
Cl22 -0.00141 -0.00160 0.00153
Cl23 0.00256 -0.00202 -0.00308
Cl24 0.00078 0.00122 -0.00051
Cu1 -0.00027 -0.00034 -0.00197
Cu2 0.00019 0.00027 -0.00279
Cu3 -0.00057 -0.00372 -0.00156
Cu4 0.00177 -0.00101 0.00224
Ag1 -0.00005 0.00152 0.00095
Ag2 -0.00068 0.00041 -0.00005

Li2 moved by 0.01500 0.00000 0.00000; energy -88166.710807
Li1 0.00181 0.00135 0.00150
Li2 -0.01795 0.00064 0.00225
Li3 -0.00286 0.00075 0.00079
Li4 0.00063 0.00091 -0.00057
Li5 0.00008 0.00124 0.00006
Na1 -0.00069 -0.00021 -0.00029
Na2 -0.00164 -0.00046 -0.00098
Na3 0.00275 -0.00027 -0.00148
Na4 -0.00148 0.00052 -0.00107
Na5 0.00093 0.00053 -0.00138
Na6 0.00147 -0.00118 0.00012
Na7 0.00333 0.00023 0.00092
Na8 0.00071 0.00063 -0.00015
Na9 0.00087 0.00045 0.00061
Na10 0.00141 0.00041 -0.00127
Na11 0.00074 0.00020 0.00023
Na12 -0.00277 0.00061 0.00043
Na13 0.00124 -0.00058 -0.00003
Cl1 0.00083 0.00040 0.00045
Cl2 0.00268 -0.00072 0.00079
Cl3 -0.00011 -0.00015 -0.00079
Cl4 0.00140 -0.00063 -0.00038
Cl5 -0.00135 0.00084 -0.00016
Cl6 -0.00027 -0.00059 0.00049
Cl7 0.00062 -0.00108 0.00033
Cl8 -0.00014 -0.00010 0.00078
Cl9 0.00110 -0.00155 0.00128
Cl10 -0.00094 0.00049 0.00005
Cl11 -0.00054 -0.00102 -0.00049
Cl12 -0.00189 0.00035 0.00013
Cl13 -0.00321 -0.00069 -0.00020
Cl14 -0.00093 -0.00043 -0.00105
Cl15 -0.00146 -0.00161 -0.00165
Cl16 -0.00094 -0.00055 -0.00024
Cl17 0.00439 0.00060 0.00069
Cl18 -0.00073 -0.00103 0.00138
Cl19 0.00002 -0.00021 0.00049
Cl20 0.00116 0.00079 -0.00008
Cl21 -0.00095 0.00125 0.00039
Cl22 0.00268 0.00049 -0.00034
Cl23 0.00137 -0.00062 -0.00031
Cl24 0.00238 0.00142 -0.00036
Cu1 -0.00142 -0.00066 -0.00044
Cu2 -0.00178 0.00006 -0.00026
Cu3 -0.00036 -0.00079 -0.00154
Cu4 0.00358 0.00055 0.00249
Ag1 0.00355 -0.00006 -0.00177
Ag2 0.00271 -0.00052 0.00063

Li2 moved by -0.01500 0.00000 0.00000; energy -88166.710821
Li1 -0.00276 -0.00133 -0.00026
Li2 0.01699 -0.00049 -0.00325
Li3 0.00315 -0.00039 -0.00148
Li4 -0.00037 0.00090 -0.00044
Li5 -0.00073 0.00109 -0.00021
Na1 0.00070 -0.00027 0.00021
Na2 0.00226 -0.00142 0.00037
Na3 -0.00276 0.00112 0.00189
Na4 0.00232 -0.00022 0.00008
Na5 -0.00090 -0.00041 0.00085
Na6 -0.00100 0.00037 0.00042
Na7 -0.00208 0.00221 -0.00223
Na8 -0.00081 0.00022 -0.00097
Na9 0.00006 0.00046 0.00089
Na10 -0.00085 -0.00075 0.00075
Na11 -0.00096 -0.00033 -0.00045
Na12 0.00200 0.00048 -0.00100
Na13 -0.00140 0.00099 0.00016
Cl1 -0.00164 0.00052 0.00056
Cl2 -0.00282 0.00060 -0.00015
Cl3 -0.00147 -0.00003 0.00049
Cl4 -0.00336 -0.00049 0.00314
Cl5 -0.00197 0.00016 0.00074
Cl6 -0.00114 -0.00028 0.00043
Cl7 -0.00082 -0.00084 -0.00027
Cl8 -0.00060 0.00004 -0.00034
Cl9 0.00187 -0.00142 0.00110
Cl10 0.00090 0.00049 -0.00014
Cl11 0.00079 -0.00077 -0.00060
Cl12 0.00153 0.00086 -0.00019
Cl13 0.00238 -0.00038 0.00072
Cl14 0.00150 0.00003 -0.00067
Cl15 0.00035 -0.00127 -0.00182
Cl16 0.00090 -0.00084 -0.00056
Cl17 -0.00259 0.00052 0.00104
Cl18 -0.00119 -0.00046 0.00031
Cl19 -0.00028 -0.00008 0.00101
Cl20 0.00058 0.00135 -0.00124
Cl21 -0.00091 0.00050 0.00099
Cl22 -0.00245 0.00023 0.00222
Cl23 0.00047 -0.00020 0.00094
Cl24 -0.00057 -0.00089 0.00089
Cu1 0.00239 0.00100 0.00004
Cu2 0.00172 0.00041 -0.00314
Cu3 -0.00144 -0.00096 -0.00152
Cu4 0.00038 -0.00244 0.00095
Ag1 -0.00252 0.00135 0.00209
Ag2 -0.00288 0.00105 -0.00235

Li2 moved by 0.00001 0.01500 0.00000; energy -88166.710807
Li1 0.00119 0.00068 0.00176
Li2 0.00010 -0.01849 0.00071
Li3 0.00030 0.00382 -0.00192
Li4 0.00012 0.00103 -0.00058
Li5 -0.00030 0.00201 -0.00012
Na1 0.00019 0.00023 -0.00027
Na2 0.00100 0.00044 0.00218
Na3 -0.00060 -0.00218 0.00124
Na4 0.00104 0.00151 0.00168
Na5 0.00036 0.00072 -0.00137
Na6 -0.00082 0.00174 0.00066
Na7 -0.00062 0.00001 -0.00210
Na8 0.00004 0.00014 -0.00018
Na9 0.00036 0.00056 0.00068
Na10 0.00090 0.00074 -0.00136
Na11 0.00002 -0.00035 -0.00003
Na12 -0.00010 0.00381 -0.00170
Na13 -0.00090 0.00242 0.00036
Cl1 -0.00150 0.00279 0.00041
Cl2 0.00041 0.00354 -0.00038
Cl3 -0.00097 -0.00221 -0.00021
Cl4 -0.00091 0.00207 0.00073
Cl5 -0.00145 0.00019 0.00116
Cl6 -0.00062 -0.00045 0.00056
Cl7 -0.00019 -0.00055 -0.00097
Cl8 -0.00032 -0.00125 0.00011
Cl9 0.00159 -0.00190 0.00140
Cl10 -0.00037 0.00077 0.00004
Cl11 0.00029 -0.00119 -0.00077
Cl12 -0.00039 -0.00071 0.00050
Cl13 -0.00026 0.00119 -0.00013
Cl14 0.00033 -0.00113 -0.00063
Cl15 -0.00010 -0.00174 -0.00205
Cl16 -0.00049 -0.00018 -0.00016
Cl17 0.00136 0.00398 0.00060
Cl18 -0.00101 -0.00207 0.00075
Cl19 -0.00030 0.00020 -0.00017
Cl20 0.00081 0.00098 -0.00004
Cl21 -0.00096 0.00038 0.00131
Cl22 -0.00030 0.00335 0.00006
Cl23 0.00028 -0.00248 0.00004
Cl24 0.00277 0.00152 0.00072
Cu1 -0.00037 -0.00076 -0.00075
Cu2 -0.00019 -0.00016 -0.00109
Cu3 -0.00047 -0.00008 -0.00151
Cu4 0.00274 0.00053 0.00253
Ag1 -0.00021 -0.00244 0.00113
Ag2 -0.00144 -0.00101 -0.00284

Li2 moved by -0.00001 -0.01500 0.00000; energy -88166.710804
Li1 -0.00213 -0.00068 -0.00052
Li2 -0.00103 0.01864 -0.00171
Li3 0.00001 -0.00343 0.00120
Li4 0.00014 0.00078 -0.00043
Li5 -0.00035 0.00033 -0.00003
Na1 -0.00018 -0.00071 0.00018
Na2 -0.00038 -0.00230 -0.00275
Na3 0.00057 0.00304 -0.00080
Na4 -0.00020 -0.00123 -0.00270
Na5 -0.00032 -0.00060 0.00083
Na6 0.00129 -0.00253 -0.00012
Na7 0.00189 0.00239 0.00080
Na8 -0.00013 0.00071 -0.00094
Na9 0.00057 0.00035 0.00081
Na10 -0.00034 -0.00108 0.00084
Na11 -0.00024 0.00022 -0.00019
Na12 -0.00068 -0.00276 0.00116
Na13 0.00075 -0.00202 -0.00024
Cl1 0.00075 -0.00183 0.00057
Cl2 -0.00070 -0.00343 0.00107
Cl3 -0.00060 0.00203 -0.00010
Cl4 -0.00100 -0.00318 0.00209
Cl5 -0.00188 0.00080 -0.00057
Cl6 -0.00078 -0.00042 0.00036
Cl7 -0.00001 -0.00136 0.00102
Cl8 -0.00042 0.00118 0.00034
Cl9 0.00138 -0.00107 0.00098
Cl10 0.00033 0.00021 -0.00013
Cl11 -0.00004 -0.00058 -0.00032
Cl12 0.00002 0.00192 -0.00056
Cl13 -0.00056 -0.00226 0.00066
Cl14 0.00024 0.00073 -0.00109
Cl15 -0.00102 -0.00114 -0.00142
Cl16 0.00045 -0.00120 -0.00064
Cl17 0.00041 -0.00288 0.00115
Cl18 -0.00091 0.00059 0.00094
Cl19 0.00006 -0.00049 0.00169
Cl20 0.00093 0.00116 -0.00129
Cl21 -0.00090 0.00137 0.00007
Cl22 0.00046 -0.00263 0.00173
Cl23 0.00155 0.00166 0.00059
Cl24 -0.00088 -0.00119 -0.00022
Cu1 0.00133 0.00108 0.00035
Cu2 0.00014 0.00063 -0.00232
Cu3 -0.00132 -0.00167 -0.00155
Cu4 0.00123 -0.00241 0.00091
Ag1 0.00125 0.00371 -0.00084
Ag2 0.00127 0.00157 0.00112

Li2 moved by 0.00002 0.00218 0.01484; energy -88166.710842
Li1 -0.00078 0.00022 -0.00149
Li2 0.00220 -0.00141 -0.01325
Li3 0.00135 -0.00094 -0.00139
Li4 0.00003 0.00074 0.00005
Li5 -0.00026 0.00104 -0.00009
Na1 -0.00003 -0.00040 0.00045
Na2 -0.00013 0.00163 0.00099
Na3 -0.00182 0.00113 0.00068
Na4 0.00006 0.00232 0.00046
Na5 -0.00013 -0.00026 0.00028
Na6 -0.00008 0.00000 0.00018
Na7 0.00193 -0.00018 -0.00180
Na8 0.00103 0.00119 0.00099
Na9 0.00049 0.00041 0.00136
Na10 -0.00024 -0.00070 0.00062
Na11 0.00097 0.00073 0.00156
Na12 0.00022 -0.00017 -0.00103
Na13 -0.00044 0.00054 -0.00011
Cl1 -0.00013 0.00070 0.00321
Cl2 0.00017 0.00065 0.00309
Cl3 -0.00116 -0.00014 0.00056
Cl4 -0.00192 -0.00071 -0.00052
Cl5 -0.00201 0.00136 0.00021
Cl6 -0.00055 -0.00065 -0.00064
Cl7 0.00000 -0.00136 -0.00202
Cl8 -0.00038 0.00000 -0.00007
Cl9 0.00144 -0.00131 0.00084
Cl10 -0.00061 0.00059 -0.00080
Cl11 -0.00003 -0.00119 -0.00061
Cl12 0.00061 0.00082 0.00012
Cl13 0.00002 -0.00071 0.00152
Cl14 0.00095 0.00000 -0.00045
Cl15 -0.00084 -0.00169 -0.00174
Cl16 -0.00029 -0.00062 -0.00105
Cl17 -0.00004 0.00040 0.00434
Cl18 -0.00092 -0.00039 0.00051
Cl19 0.00014 -0.00045 -0.00123
Cl20 0.00072 0.00053 -0.00176
Cl21 -0.00098 0.00139 0.00053
Cl22 -0.00079 0.00105 0.00068
Cl23 0.00074 -0.00069 0.00123
Cl24 0.00161 -0.00002 0.00346
Cu1 -0.00002 -0.00043 0.00299
Cu2 -0.00147 -0.00011 0.00166
Cu3 -0.00100 -0.00089 -0.00168
Cu4 0.00188 -0.00149 0.00046
Ag1 -0.00089 0.00111 0.00090
Ag2 0.00141 -0.00164 -0.00221

Li2 moved by -0.00002 -0.00218 -0.01484; energy -88166.710857
Li1 -0.00017 -0.00022 0.00272
Li2 -0.00334 0.00160 0.01209
Li3 -0.00105 0.00130 0.00071
Li4 0.00023 0.00106 -0.00107
Li5 -0.00039 0.00129 -0.00005
Na1 0.00004 -0.00008 -0.00054
Na2 0.00074 -0.00347 -0.00159
Na3 0.00180 -0.00028 -0.00022
Na4 0.00079 -0.00206 -0.00145
Na5 0.00017 0.00038 -0.00083
Na6 0.00056 -0.00080 0.00036
Na7 -0.00066 0.00260 0.00054
Na8 -0.00114 -0.00035 -0.00213
Na9 0.00043 0.00050 0.00013
Na10 0.00079 0.00036 -0.00113
Na11 -0.00117 -0.00085 -0.00177
Na12 -0.00100 0.00126 0.00045
Na13 0.00028 -0.00013 0.00024
Cl1 -0.00053 0.00035 -0.00228
Cl2 -0.00017 -0.00096 -0.00246
Cl3 -0.00042 -0.00004 -0.00087
Cl4 -0.00011 -0.00046 0.00309
Cl5 -0.00131 -0.00037 0.00036
Cl6 -0.00084 -0.00021 0.00157
Cl7 -0.00019 -0.00056 0.00210
Cl8 -0.00036 -0.00007 0.00052
Cl9 0.00153 -0.00166 0.00154
Cl10 0.00057 0.00040 0.00071
Cl11 0.00028 -0.00059 -0.00047
Cl12 -0.00097 0.00039 -0.00018
Cl13 -0.00085 -0.00035 -0.00100
Cl14 -0.00039 -0.00040 -0.00128
Cl15 -0.00026 -0.00119 -0.00173
Cl16 0.00026 -0.00077 0.00024
Cl17 0.00176 0.00065 -0.00252
Cl18 -0.00100 -0.00110 0.00117
Cl19 -0.00040 0.00017 0.00273
Cl20 0.00102 0.00160 0.00044
Cl21 -0.00088 0.00037 0.00085
Cl22 0.00113 -0.00028 0.00152
Cl23 0.00110 -0.00013 -0.00059
Cl24 0.00010 0.00066 -0.00291
Cu1 0.00099 0.00078 -0.00342
Cu2 0.00141 0.00057 -0.00504
Cu3 -0.00079 -0.00086 -0.00139
Cu4 0.00209 -0.00039 0.00299
Ag1 0.00193 0.00017 -0.00062
Ag2 -0.00158 0.00217 0.00046

Li3 moved by 0.01500 0.00000 0.00000; energy -88166.710807
Li1 0.00256 -0.00075 0.00195
Li2 -0.00351 0.00028 0.00067
Li3 -0.01852 0.00312 -0.00132
Li4 0.00164 0.00167 -0.00157
Li5 0.00265 0.00003 0.00072
Na1 -0.00259 -0.00114 -0.00014
Na2 -0.00178 -0.00166 -0.00043
Na3 0.00132 -0.00063 -0.00009
Na4 -0.00178 0.00047 0.00020
Na5 0.00042 0.00000 -0.00039
Na6 0.00257 -0.00090 -0.00121
Na7 0.00325 0.00304 -0.00050
Na8 0.00019 0.00045 -0.00047
Na9 0.00183 0.00086 0.00183
Na10 0.00316 -0.00085 -0.00218
Na11 0.00014 -0.00017 -0.00012
Na12 -0.00246 0.00099 -0.00075
Na13 0.00222 0.00173 0.00049
Cl1 -0.00028 0.00076 0.00107
Cl2 0.00201 -0.00117 0.00131
Cl3 0.00024 0.00169 -0.00003
Cl4 0.00003 -0.00097 0.00138
Cl5 0.00212 0.00080 0.00113
Cl6 -0.00010 -0.00023 0.00030
Cl7 0.00031 -0.00116 0.00082
Cl8 0.00010 0.00024 0.00015
Cl9 -0.00017 -0.00110 0.00103
Cl10 -0.00039 0.00041 -0.00001
Cl11 -0.00113 -0.00053 -0.00087
Cl12 -0.00134 0.00039 0.00025
Cl13 -0.00201 -0.00041 -0.00026
Cl14 -0.00260 -0.00036 -0.00066
Cl15 -0.00183 -0.00118 -0.00205
Cl16 -0.00116 -0.00084 -0.00025
Cl17 0.00528 -0.00099 0.00053
Cl18 0.00018 -0.00255 0.00282
Cl19 0.00015 -0.00097 0.00118
Cl20 0.00177 0.00127 -0.00025
Cl21 -0.00106 0.00012 0.00061
Cl22 0.00079 0.00043 0.00067
Cl23 0.00124 -0.00113 -0.00224
Cl24 0.00129 0.00044 -0.00014
Cu1 -0.00161 0.00089 -0.00081
Cu2 -0.00075 0.00034 -0.00177
Cu3 0.00110 -0.00004 -0.00002
Cu4 0.00396 -0.00259 0.00107
Ag1 0.00216 0.00142 -0.00092
Ag2 0.00038 0.00048 -0.00078

Li3 moved by -0.01500 0.00000 0.00000; energy -88166.710803
Li1 -0.00349 0.00073 -0.00069
Li2 0.00251 -0.00002 -0.00172
Li3 0.01882 -0.00250 0.00077
Li4 -0.00137 0.00014 0.00055
Li5 -0.00332 0.00232 -0.00089
Na1 0.00260 0.00065 0.00007
Na2 0.00239 -0.00021 -0.00018
Na3 -0.00135 0.00148 0.00054
Na4 0.00263 -0.00019 -0.00119
Na5 -0.00038 0.00012 -0.00015
Na6 -0.00211 0.00010 0.00176
Na7 -0.00200 -0.00065 -0.00080
Na8 -0.00028 0.00040 -0.00066
Na9 -0.00090 0.00005 -0.00033
Na10 -0.00259 0.00050 0.00164
Na11 -0.00036 0.00005 -0.00010
Na12 0.00168 0.00009 0.00018
Na13 -0.00237 -0.00130 -0.00036
Cl1 -0.00035 0.00032 -0.00017
Cl2 -0.00212 0.00076 -0.00058
Cl3 -0.00193 -0.00176 -0.00025
Cl4 -0.00194 -0.00013 0.00145
Cl5 -0.00567 0.00013 -0.00082
Cl6 -0.00130 -0.00064 0.00062
Cl7 -0.00051 -0.00075 -0.00076
Cl8 -0.00084 -0.00031 0.00030
Cl9 0.00313 -0.00187 0.00135
Cl10 0.00035 0.00057 -0.00008
Cl11 0.00139 -0.00126 -0.00021
Cl12 0.00098 0.00082 -0.00030
Cl13 0.00118 -0.00066 0.00078
Cl14 0.00316 -0.00004 -0.00107
Cl15 0.00071 -0.00170 -0.00142
Cl16 0.00112 -0.00054 -0.00056
Cl17 -0.00345 0.00166 0.00135
Cl18 -0.00198 0.00113 -0.00121
Cl19 -0.00040 0.00069 0.00032
Cl20 -0.00003 0.00086 -0.00107
Cl21 -0.00080 0.00163 0.00077
Cl22 -0.00062 0.00028 0.00113
Cl23 0.00069 0.00034 0.00294
Cl24 0.00040 0.00022 0.00069
Cu1 0.00257 -0.00055 0.00040
Cu2 0.00069 0.00012 -0.00163
Cu3 -0.00289 -0.00171 -0.00305
Cu4 0.00001 0.00070 0.00237
Ag1 -0.00112 -0.00014 0.00121
Ag2 -0.00055 0.00007 -0.00096

Li3 moved by 0.00001 0.01500 0.00000; energy -88166.710813
Li1 -0.00180 -0.00211 -0.00126
Li2 0.00007 0.00374 -0.00218
Li3 0.00285 -0.01780 -0.00050
Li4 0.00100 0.00203 -0.00177
Li5 -0.00152 -0.00039 -0.00172
Na1 -0.00091 -0.00138 -0.00101
Na2 -0.00051 -0.00212 -0.00086
Na3 -0.00102 0.00264 0.00060
Na4 0.00059 0.00364 -0.00176
Na5 0.00002 0.00027 -0.00017
Na6 -0.00015 -0.00258 0.00120
Na7 0.00234 0.00168 -0.00002
Na8 0.00019 0.00120 -0.00073
Na9 0.00076 0.00013 0.00118
Na10 -0.00029 -0.00269 0.00086
Na11 -0.00021 0.00005 0.00000
Na12 0.00007 0.00191 0.00150
Na13 0.00131 0.00084 0.00084
Cl1 -0.00025 -0.00147 -0.00014
Cl2 -0.00099 0.00210 0.00133
Cl3 0.00155 0.00040 -0.00054
Cl4 -0.00157 -0.00208 0.00110
Cl5 -0.00131 0.00381 0.00039
Cl6 -0.00052 -0.00110 0.00108
Cl7 -0.00016 -0.00112 0.00050
Cl8 -0.00022 0.00060 -0.00047
Cl9 0.00051 -0.00091 0.00139
Cl10 -0.00009 0.00005 0.00019
Cl11 -0.00062 -0.00006 -0.00078
Cl12 0.00023 0.00037 -0.00050
Cl13 0.00001 -0.00139 0.00085
Cl14 0.00048 0.00135 -0.00098
Cl15 0.00039 -0.00250 -0.00107
Cl16 0.00034 -0.00086 -0.00089
Cl17 -0.00079 0.00537 0.00103
Cl18 -0.00271 0.00090 0.00264
Cl19 0.00023 -0.00143 0.00103
Cl20 0.00110 0.00157 -0.00152
Cl21 -0.00098 0.00060 0.00096
Cl22 0.00037 -0.00019 0.00164
Cl23 -0.00017 0.00213 -0.00097
Cl24 0.00051 -0.00177 0.00018
Cu1 0.00091 0.00115 0.00142
Cu2 -0.00002 0.00091 -0.00201
Cu3 -0.00019 -0.00087 -0.00067
Cu4 -0.00007 0.00210 0.00256
Ag1 0.00136 0.00208 -0.00096
Ag2 -0.00008 0.00122 -0.00100

Li3 moved by -0.00001 -0.01500 0.00000; energy -88166.710806
Li1 0.00085 0.00213 0.00251
Li2 -0.00107 -0.00351 0.00115
Li3 -0.00276 0.01830 -0.00030
Li4 -0.00074 -0.00023 0.00076
Li5 0.00086 0.00271 0.00156
Na1 0.00092 0.00089 0.00094
Na2 0.00113 0.00025 0.00025
Na3 0.00099 -0.00179 -0.00016
Na4 0.00026 -0.00332 0.00075
Na5 0.00002 -0.00015 -0.00037
Na6 0.00063 0.00178 -0.00066
Na7 -0.00108 0.00075 -0.00127
Na8 -0.00029 -0.00036 -0.00040
Na9 0.00018 0.00078 0.00032
Na10 0.00084 0.00236 -0.00138
Na11 -0.00001 -0.00017 -0.00022
Na12 -0.00084 -0.00082 -0.00204
Na13 -0.00146 -0.00043 -0.00070
Cl1 -0.00037 0.00254 0.00103
Cl2 0.00091 -0.00252 -0.00062
Cl3 -0.00331 -0.00030 0.00029
Cl4 -0.00033 0.00098 0.00173
Cl5 -0.00201 -0.00280 0.00020
Cl6 -0.00088 0.00024 -0.00015
Cl7 -0.00003 -0.00079 -0.00043
Cl8 -0.00052 -0.00067 0.00090
Cl9 0.00245 -0.00205 0.00098
Cl10 0.00006 0.00093 -0.00028
Cl11 0.00087 -0.00172 -0.00031
Cl12 -0.00058 0.00084 0.00043
Cl13 -0.00084 0.00033 -0.00033
Cl14 0.00009 -0.00175 -0.00075
Cl15 -0.00150 -0.00038 -0.00240
Cl16 -0.00038 -0.00053 0.00009
Cl17 0.00280 -0.00490 0.00086
Cl18 0.00086 -0.00228 -0.00102
Cl19 -0.00049 0.00115 0.00048
Cl20 0.00065 0.00056 0.00020
Cl21 -0.00088 0.00116 0.00042
Cl22 -0.00020 0.00090 0.00015
Cl23 0.00203 -0.00293 0.00161
Cl24 0.00117 0.00241 0.00037
Cu1 0.00005 -0.00081 -0.00185
Cu2 -0.00004 -0.00044 -0.00139
Cu3 -0.00161 -0.00089 -0.00240
Cu4 0.00403 -0.00397 0.00088
Ag1 -0.00032 -0.00080 0.00126
Ag2 -0.00009 -0.00068 -0.00073

Li3 moved by 0.00002 0.00218 0.01484; energy -88166.710813
Li1 0.00068 -0.00175 -0.00063
Li2 0.00071 -0.00089 -0.00159
Li3 -0.00035 -0.00252 -0.01706
Li4 -0.00040 0.00020 0.00106
Li5 0.00085 -0.00105 -0.00183
Na1 -0.00038 -0.00134 0.00397
Na2 0.00015 -0.00169 0.00315
Na3 -0.00028 0.00074 -0.00016
Na4 0.00128 -0.00067 -0.00154
Na5 0.00003 0.00002 0.00054
Na6 -0.00123 0.00030 0.00069
Na7 0.00115 0.00204 -0.00324
Na8 0.00008 0.00058 -0.00045
Na9 0.00144 0.00109 0.00295
Na10 -0.00151 0.00065 0.00010
Na11 -0.00037 -0.00004 0.00068
Na12 -0.00080 0.00244 0.00068
Na13 0.00025 0.00070 -0.00223
Cl1 -0.00034 0.00084 0.00031
Cl2 0.00068 0.00104 0.00262
Cl3 -0.00014 -0.00038 0.00285
Cl4 -0.00109 -0.00132 0.00207
Cl5 -0.00100 0.00091 0.00434
Cl6 -0.00091 0.00020 -0.00009
Cl7 -0.00063 -0.00108 -0.00145
Cl8 0.00005 -0.00038 -0.00167
Cl9 0.00094 -0.00098 0.00023
Cl10 -0.00006 0.00058 -0.00054
Cl11 -0.00079 -0.00035 -0.00159
Cl12 -0.00048 0.00010 -0.00010
Cl13 0.00064 -0.00031 0.00100
Cl14 0.00006 -0.00010 0.00070
Cl15 0.00016 -0.00155 -0.00099
Cl16 -0.00043 -0.00130 -0.00050
Cl17 0.00041 0.00090 0.00419
Cl18 0.00105 0.00162 0.00225
Cl19 0.00003 0.00025 0.00038
Cl20 0.00142 0.00046 -0.00215
Cl21 -0.00098 0.00008 -0.00097
Cl22 -0.00015 0.00083 0.00022
Cl23 -0.00221 -0.00114 -0.00044
Cl24 0.00075 -0.00019 0.00102
Cu1 -0.00002 0.00217 0.00067
Cu2 -0.00005 0.00008 -0.00100
Cu3 0.00116 0.00031 0.00118
Cu4 0.00133 -0.00018 0.00157
Ag1 -0.00055 -0.00033 0.00158
Ag2 -0.00013 0.00040 -0.00077

Li3 moved by -0.00002 -0.00218 -0.01484; energy -88166.710822
Li1 -0.00163 0.00173 0.00185
Li2 -0.00170 0.00115 0.00053
Li3 0.00097 0.00291 0.01652
Li4 0.00066 0.00161 -0.00207
Li5 -0.00150 0.00340 0.00170
Na1 0.00040 0.00088 -0.00410
Na2 0.00046 -0.00020 -0.00371
Na3 0.00024 0.00012 0.00061
Na4 -0.00044 0.00095 0.00056
Na5 0.00001 0.00010 -0.00107
Na6 0.00169 -0.00109 -0.00016
Na7 0.00012 0.00037 0.00196
Na8 -0.00018 0.00026 -0.00068
Na9 -0.00051 -0.00019 -0.00146
Na10 0.00208 -0.00100 -0.00060
Na11 0.00016 -0.00009 -0.00090
Na12 0.00001 -0.00134 -0.00125
Na13 -0.00040 -0.00029 0.00235
Cl1 -0.00028 0.00025 0.00060
Cl2 -0.00079 -0.00145 -0.00186
Cl3 -0.00145 0.00021 -0.00314
Cl4 -0.00082 0.00022 0.00075
Cl5 -0.00268 -0.00001 -0.00417
Cl6 -0.00049 -0.00107 0.00101
Cl7 0.00043 -0.00083 0.00152
Cl8 -0.00078 0.00031 0.00211
Cl9 0.00203 -0.00199 0.00214
Cl10 0.00002 0.00040 0.00045
Cl11 0.00104 -0.00143 0.00051
Cl12 0.00011 0.00110 0.00005
Cl13 -0.00146 -0.00075 -0.00047
Cl14 0.00050 -0.00031 -0.00243
Cl15 -0.00128 -0.00133 -0.00248
Cl16 0.00040 -0.00009 -0.00031
Cl17 0.00119 0.00008 -0.00229
Cl18 -0.00293 -0.00307 -0.00065
Cl19 -0.00029 -0.00052 0.00112
Cl20 0.00032 0.00169 0.00083
Cl21 -0.00088 0.00167 0.00235
Cl22 0.00032 -0.00012 0.00158
Cl23 0.00416 0.00038 0.00126
Cl24 0.00095 0.00084 -0.00046
Cu1 0.00099 -0.00185 -0.00108
Cu2 0.00000 0.00038 -0.00240
Cu3 -0.00294 -0.00206 -0.00423
Cu4 0.00265 -0.00172 0.00186
Ag1 0.00159 0.00161 -0.00129
Ag2 -0.00004 0.00015 -0.00097

Li4 moved by 0.01500 0.00000 0.00000; energy -88166.710761
Li1 -0.00136 0.00021 0.00054
Li2 0.00001 0.00012 -0.00062
Li3 0.00165 0.00105 -0.00101
Li4 -0.02466 0.00890 -0.00565
Li5 0.00177 0.00088 0.00211
Na1 0.00305 0.00162 0.00033
Na2 0.00081 -0.00085 -0.00025
Na3 -0.00161 0.00034 -0.00043
Na4 0.00244 -0.00046 -0.00173
Na5 0.00284 -0.00016 -0.00223
Na6 0.00050 -0.00040 0.00025
Na7 0.00106 0.00114 -0.00058
Na8 0.00200 0.00168 -0.00001
Na9 0.00164 -0.00102 0.00019
Na10 -0.00236 -0.00018 0.00053
Na11 -0.00212 0.00014 0.00071
Na12 0.00073 0.00053 0.00024
Na13 -0.00189 -0.00021 -0.00015
Cl1 -0.00089 0.00086 0.00070
Cl2 -0.00038 -0.00020 0.00035
Cl3 -0.00193 0.00023 -0.00008
Cl4 -0.00182 -0.00043 0.00170
Cl5 -0.00339 0.00080 -0.00017
Cl6 -0.00315 -0.00059 0.00029
Cl7 -0.00128 -0.00127 -0.00054
Cl8 -0.00150 -0.00002 0.00052
Cl9 0.01033 -0.00719 0.00172
Cl10 0.00244 -0.00040 0.00168
Cl11 0.00057 -0.00073 -0.00028
Cl12 0.00093 0.00119 -0.00027
Cl13 0.00010 -0.00077 0.00103
Cl14 0.00085 0.00003 -0.00166
Cl15 -0.00128 -0.00208 -0.00398
Cl16 0.00053 -0.00030 -0.00075
Cl17 0.00103 0.00009 0.00120
Cl18 -0.00044 -0.00271 0.00371
Cl19 0.00328 -0.00243 -0.00050
Cl20 0.00079 0.00116 -0.00087
Cl21 0.00583 0.00334 0.00484
Cl22 0.00039 0.00057 0.00024
Cl23 0.00091 -0.00113 0.00018
Cl24 0.00096 0.00064 0.00052
Cu1 0.00164 -0.00073 -0.00024
Cu2 0.00191 -0.00026 -0.00052
Cu3 -0.00310 -0.00028 -0.00112
Cu4 0.00270 -0.00154 0.00249
Ag1 0.00194 0.00164 -0.00106
Ag2 -0.00246 -0.00082 -0.00138

Li4 moved by -0.01500 0.00000 0.00000; energy -88166.710759
Li1 0.00041 -0.00021 0.00070
Li2 -0.00100 0.00014 -0.00043
Li3 -0.00135 -0.00069 0.00031
Li4 0.02454 -0.00668 0.00488
Li5 -0.00241 0.00144 -0.00225
Na1 -0.00307 -0.00214 -0.00042
Na2 -0.00020 -0.00102 -0.00034
Na3 0.00158 0.00051 0.00087
Na4 -0.00159 0.00076 0.00075
Na5 -0.00278 0.00027 0.00167
Na6 -0.00002 -0.00040 0.00029
Na7 0.00021 0.00127 -0.00071
Na8 -0.00209 -0.00082 -0.00112
Na9 -0.00071 0.00192 0.00130
Na10 0.00292 -0.00016 -0.00105
Na11 0.00190 -0.00027 -0.00092
Na12 -0.00150 0.00056 -0.00080
Na13 0.00173 0.00062 0.00027
Cl1 0.00027 0.00022 0.00020
Cl2 0.00038 -0.00012 0.00026
Cl3 0.00035 -0.00042 -0.00023
Cl4 -0.00010 -0.00068 0.00113
Cl5 0.00007 0.00020 0.00074
Cl6 0.00175 -0.00028 0.00063
Cl7 0.00108 -0.00064 0.00061
Cl8 0.00076 -0.00005 -0.00007
Cl9 -0.00688 0.00367 0.00069
Cl10 -0.00234 0.00150 -0.00187
Cl11 -0.00032 -0.00105 -0.00080
Cl12 -0.00129 0.00001 0.00021
Cl13 -0.00092 -0.00029 -0.00051
Cl14 -0.00029 -0.00044 -0.00007
Cl15 0.00017 -0.00081 0.00048
Cl16 -0.00057 -0.00108 -0.00006
Cl17 0.00059 0.00086 0.00070
Cl18 -0.00156 0.00120 -0.00199
Cl19 -0.00364 0.00238 0.00207
Cl20 0.00096 0.00098 -0.00046
Cl21 -0.00778 -0.00173 -0.00372
Cl22 -0.00022 0.00013 0.00156
Cl23 0.00093 0.00032 0.00045
Cl24 0.00074 0.00001 0.00004
Cu1 -0.00067 0.00106 -0.00018
Cu2 -0.00195 0.00074 -0.00288
Cu3 0.00131 -0.00146 -0.00193
Cu4 0.00127 -0.00034 0.00096
Ag1 -0.00091 -0.00036 0.00136
Ag2 0.00228 0.00136 -0.00034

Li4 moved by 0.00001 0.01500 0.00000; energy -88166.710751
Li1 -0.00041 0.00094 0.00045
Li2 -0.00049 0.00025 -0.00070
Li3 0.00092 0.00131 -0.00123
Li4 0.00785 -0.02684 -0.00664
Li5 -0.00160 0.00016 -0.00217
Na1 0.00191 0.00040 0.00021
Na2 0.00043 0.00002 -0.00056
Na3 0.00054 0.00141 0.00184
Na4 -0.00019 -0.00200 0.00060
Na5 -0.00043 -0.00241 0.00078
Na6 0.00010 -0.00021 0.00028
Na7 0.00061 0.00204 -0.00079
Na8 0.00115 0.00079 0.00022
Na9 -0.00029 0.00270 0.00112
Na10 0.00067 0.00360 -0.00181
Na11 0.00010 0.00311 -0.00125
Na12 0.00032 0.00006 0.00054
Na13 -0.00065 -0.00099 -0.00045
Cl1 -0.00055 0.00130 0.00073
Cl2 -0.00003 -0.00073 0.00058
Cl3 -0.00148 0.00066 0.00008
Cl4 -0.00020 -0.00096 0.00065
Cl5 -0.00089 -0.00074 0.00078
Cl6 -0.00001 0.00160 0.00031
Cl7 -0.00051 -0.00159 -0.00005
Cl8 -0.00025 -0.00040 -0.00018
Cl9 -0.00338 0.00629 0.00058
Cl10 -0.00021 0.00309 0.00138
Cl11 0.00027 -0.00205 -0.00072
Cl12 0.00030 0.00153 -0.00067
Cl13 -0.00034 -0.00110 0.00104
Cl14 0.00051 -0.00075 0.00011
Cl15 -0.00150 -0.00035 -0.00298
Cl16 -0.00043 -0.00249 -0.00051
Cl17 0.00078 -0.00064 0.00099
Cl18 -0.00334 0.00051 0.00356
Cl19 -0.00183 0.00702 0.00364
Cl20 0.00049 -0.00103 -0.00046
Cl21 0.00182 0.00538 0.00350
Cl22 0.00036 0.00016 0.00224
Cl23 0.00081 -0.00107 0.00042
Cl24 0.00081 0.00110 -0.00066
Cu1 -0.00050 0.00225 0.00007
Cu2 -0.00253 -0.00022 -0.00384
Cu3 -0.00128 0.00029 -0.00006
Cu4 0.00211 -0.00164 0.00225
Ag1 0.00159 0.00180 -0.00130
Ag2 -0.00114 -0.00157 -0.00194

Li4 moved by -0.00001 -0.01500 0.00000; energy -88166.710725
Li1 -0.00054 -0.00094 0.00079
Li2 -0.00051 0.00000 -0.00034
Li3 -0.00062 -0.00095 0.00053
Li4 -0.00770 0.02837 0.00558
Li5 0.00095 0.00217 0.00203
Na1 -0.00191 -0.00087 -0.00030
Na2 0.00018 -0.00189 -0.00004
Na3 -0.00057 -0.00056 -0.00138
Na4 0.00103 0.00228 -0.00160
Na5 0.00046 0.00252 -0.00131
Na6 0.00037 -0.00058 0.00026
Na7 0.00066 0.00037 -0.00050
Na8 -0.00124 0.00005 -0.00135
Na9 0.00122 -0.00179 0.00038
Na10 -0.00011 -0.00398 0.00132
Na11 -0.00031 -0.00320 0.00102
Na12 -0.00109 0.00102 -0.00110
Na13 0.00049 0.00141 0.00057
Cl1 -0.00008 -0.00022 0.00017
Cl2 0.00003 0.00041 0.00004
Cl3 -0.00010 -0.00084 -0.00038
Cl4 -0.00171 -0.00014 0.00218
Cl5 -0.00244 0.00173 -0.00020
Cl6 -0.00139 -0.00246 0.00062
Cl7 0.00031 -0.00032 0.00012
Cl8 -0.00049 0.00033 0.00063
Cl9 0.00685 -0.00967 0.00184
Cl10 0.00030 -0.00196 -0.00157
Cl11 -0.00002 0.00027 -0.00036
Cl12 -0.00066 -0.00032 0.00061
Cl13 -0.00049 0.00004 -0.00052
Cl14 0.00005 0.00035 -0.00183
Cl15 0.00039 -0.00252 -0.00049
Cl16 0.00038 0.00110 -0.00030
Cl17 0.00084 0.00159 0.00091
Cl18 0.00139 -0.00205 -0.00186
Cl19 0.00116 -0.00668 -0.00192
Cl20 0.00126 0.00317 -0.00086
Cl21 -0.00377 -0.00366 -0.00227
Cl22 -0.00019 0.00055 -0.00044
Cl23 0.00103 0.00025 0.00020
Cl24 0.00088 -0.00045 0.00122
Cu1 0.00147 -0.00191 -0.00049
Cu2 0.00246 0.00068 0.00042
Cu3 -0.00052 -0.00203 -0.00300
Cu4 0.00186 -0.00024 0.00118
Ag1 -0.00056 -0.00052 0.00160
Ag2 0.00097 0.00210 0.00021

Li4 moved by 0.00002 0.00218 0.01484; energy -88166.710782
Li1 -0.00047 -0.00003 0.00131
Li2 -0.00056 0.00007 0.00002
Li3 -0.00079 -0.00090 0.00127
Li4 -0.00365 -0.00902 -0.02017
Li5 0.00012 0.00023 -0.00048
Na1 0.00054 0.00002 -0.00283
Na2 0.00045 -0.00069 -0.00035
Na3 -0.00005 0.00166 0.00133
Na4 -0.00105 0.00106 0.00023
Na5 -0.00159 0.00056 -0.00022
Na6 0.00002 -0.00033 0.00092
Na7 0.00054 0.00119 -0.00034
Na8 0.00015 0.00081 -0.00211
Na9 0.00038 0.00044 0.00025
Na10 0.00105 -0.00158 -0.00093
Na11 0.00082 -0.00046 -0.00134
Na12 0.00082 0.00063 0.00153
Na13 0.00014 -0.00001 0.00369
Cl1 -0.00008 0.00072 -0.00015
Cl2 0.00003 -0.00008 -0.00010
Cl3 -0.00073 0.00010 -0.00100
Cl4 -0.00079 -0.00077 0.00122
Cl5 -0.00090 0.00072 0.00063
Cl6 -0.00013 -0.00014 0.00150
Cl7 0.00065 -0.00063 0.00071
Cl8 -0.00102 -0.00040 0.00033
Cl9 0.00128 -0.00094 0.00433
Cl10 0.00036 0.00139 0.00192
Cl11 0.00014 -0.00077 -0.00079
Cl12 0.00109 0.00054 -0.00188
Cl13 -0.00045 -0.00049 -0.00073
Cl14 -0.00004 0.00030 -0.00145
Cl15 -0.00295 -0.00217 -0.00428
Cl16 -0.00023 -0.00089 0.00008
Cl17 0.00077 0.00090 0.00034
Cl18 0.00195 0.00201 0.00048
Cl19 -0.00069 0.00270 0.00512
Cl20 0.00074 0.00037 0.00029
Cl21 0.00520 0.00515 0.00935
Cl22 -0.00056 0.00100 0.00141
Cl23 0.00045 -0.00115 -0.00171
Cl24 0.00080 0.00003 -0.00152
Cu1 -0.00003 0.00079 -0.00049
Cu2 -0.00107 -0.00008 -0.00351
Cu3 -0.00211 0.00093 0.00060
Cu4 0.00209 -0.00143 0.00370
Ag1 -0.00044 0.00002 0.00109
Ag2 -0.00016 -0.00137 0.00270

Li4 moved by -0.00002 -0.00218 -0.01484; energy -88166.710789
Li1 -0.00048 0.00003 -0.00006
Li2 -0.00044 0.00019 -0.00107
Li3 0.00108 0.00127 -0.00197
Li4 0.00459 0.01106 0.01986
Li5 -0.00077 0.00208 0.00031
Na1 -0.00053 -0.00050 0.00275
Na2 0.00017 -0.00118 -0.00025
Na3 0.00001 -0.00079 -0.00089
Na4 0.00188 -0.00077 -0.00123
Na5 0.00164 -0.00044 -0.00030
Na6 0.00046 -0.00048 -0.00038
Na7 0.00073 0.00122 -0.00096
Na8 -0.00025 0.00004 0.00096
Na9 0.00054 0.00048 0.00125
Na10 -0.00048 0.00125 0.00040
Na11 -0.00103 0.00033 0.00112
Na12 -0.00159 0.00045 -0.00209
Na13 -0.00031 0.00040 -0.00352
Cl1 -0.00054 0.00035 0.00104
Cl2 -0.00002 -0.00024 0.00071
Cl3 -0.00086 -0.00028 0.00069
Cl4 -0.00113 -0.00033 0.00161
Cl5 -0.00241 0.00027 -0.00005
Cl6 -0.00127 -0.00072 -0.00057
Cl7 -0.00084 -0.00128 -0.00065
Cl8 0.00029 0.00033 0.00011
Cl9 0.00161 -0.00196 -0.00197
Cl10 -0.00034 -0.00034 -0.00209
Cl11 0.00011 -0.00101 -0.00030
Cl12 -0.00145 0.00067 0.00181
Cl13 -0.00037 -0.00058 0.00125
Cl14 0.00060 -0.00070 -0.00027
Cl15 0.00179 -0.00072 0.00078
Cl16 0.00019 -0.00050 -0.00088
Cl17 0.00085 0.00006 0.00156
Cl18 -0.00391 -0.00352 0.00132
Cl19 0.00037 -0.00287 -0.00362
Cl20 0.00100 0.00177 -0.00162
Cl21 -0.00759 -0.00384 -0.00866
Cl22 0.00073 -0.00030 0.00038
Cl23 0.00140 0.00033 0.00234
Cl24 0.00090 0.00062 0.00208
Cu1 0.00100 -0.00047 0.00008
Cu2 0.00102 0.00054 0.00012
Cu3 0.00031 -0.00268 -0.00367
Cu4 0.00189 -0.00045 -0.00025
Ag1 0.00147 0.00126 -0.00078
Ag2 -0.00001 0.00194 -0.00446

Li5 moved by 0.01500 0.00000 0.00000; energy -88166.710738
Li1 0.00152 0.00109 -0.00050
Li2 -0.00009 0.00016 -0.00047
Li3 0.00314 -0.00102 0.00102
Li4 0.00222 -0.00037 0.00012
Li5 -0.02726 -0.00040 -0.00352
Na1 0.00221 -0.00021 -0.00167
Na2 0.00067 -0.00096 -0.00041
Na3 0.00096 0.00015 0.00026
Na4 0.00268 0.00176 -0.00070
Na5 -0.00177 -0.00059 0.00021
Na6 -0.00246 -0.00131 0.00015
Na7 -0.00192 0.00131 0.00029
Na8 -0.00156 0.00043 -0.00007
Na9 -0.00201 0.00118 0.00013
Na10 0.00312 0.00160 0.00049
Na11 0.00044 0.00001 -0.00018
Na12 0.00085 0.00097 0.00081
Na13 0.00285 -0.00114 -0.00153
Cl1 0.00012 -0.00036 0.00003
Cl2 0.00045 0.00038 -0.00032
Cl3 0.00403 -0.00013 0.00057
Cl4 -0.00079 0.00008 0.00099
Cl5 0.00467 -0.00264 -0.00089
Cl6 -0.00133 -0.00235 0.00247
Cl7 0.00036 -0.00112 0.00033
Cl8 0.00020 0.00001 0.00009
Cl9 0.00802 -0.00080 0.00557
Cl10 0.00022 0.00117 -0.00044
Cl11 0.00011 -0.00128 -0.00021
Cl12 0.00021 0.00089 0.00020
Cl13 -0.00041 -0.00133 0.00086
Cl14 0.00564 0.00175 -0.00314
Cl15 0.00144 0.00098 -0.00092
Cl16 0.00044 -0.00103 -0.00076
Cl17 -0.00043 0.00026 0.00075
Cl18 -0.00384 -0.00076 0.00092
Cl19 -0.00112 0.00009 0.00056
Cl20 -0.00021 0.00110 -0.00028
Cl21 -0.00186 0.00104 0.00045
Cl22 -0.00036 0.00033 0.00105
Cl23 -0.00048 -0.00014 0.00030
Cl24 -0.00013 0.00012 0.00017
Cu1 0.00176 -0.00124 -0.00041
Cu2 0.00079 0.00106 -0.00188
Cu3 -0.00023 -0.00072 -0.00112
Cu4 -0.00090 0.00111 0.00139
Ag1 -0.00041 0.00067 0.00008
Ag2 0.00046 0.00020 -0.00085

Li5 moved by -0.01500 0.00000 0.00000; energy -88166.710748
Li1 -0.00247 -0.00109 0.00174
Li2 -0.00091 0.00010 -0.00058
Li3 -0.00283 0.00137 -0.00170
Li4 -0.00196 0.00218 -0.00115
Li5 0.02655 0.00327 0.00326
Na1 -0.00218 -0.00028 0.00157
Na2 -0.00005 -0.00091 -0.00019
Na3 -0.00098 0.00070 0.00018
Na4 -0.00182 -0.00145 -0.00029
Na5 0.00180 0.00071 -0.00074
Na6 0.00293 0.00052 0.00037
Na7 0.00319 0.00111 -0.00158
Na8 0.00145 0.00041 -0.00106
Na9 0.00293 -0.00026 0.00137
Na10 -0.00258 -0.00196 -0.00101
Na11 -0.00066 -0.00013 -0.00004
Na12 -0.00162 0.00011 -0.00138
Na13 -0.00303 0.00157 0.00169
Cl1 -0.00075 0.00143 0.00086
Cl2 -0.00045 -0.00070 0.00093
Cl3 -0.00537 0.00005 -0.00061
Cl4 -0.00112 -0.00118 0.00183
Cl5 -0.00772 0.00327 0.00136
Cl6 -0.00007 0.00147 -0.00153
Cl7 -0.00056 -0.00080 -0.00026
Cl8 -0.00094 -0.00008 0.00036
Cl9 -0.00524 -0.00223 -0.00354
Cl10 -0.00026 -0.00019 0.00036
Cl11 0.00015 -0.00051 -0.00088
Cl12 -0.00057 0.00031 -0.00026
Cl13 -0.00042 0.00027 -0.00034
Cl14 -0.00533 -0.00239 0.00169
Cl15 -0.00260 -0.00384 -0.00253
Cl16 -0.00048 -0.00035 -0.00004
Cl17 0.00204 0.00069 0.00114
Cl18 0.00192 -0.00073 0.00077
Cl19 0.00087 -0.00037 0.00095
Cl20 0.00196 0.00104 -0.00105
Cl21 0.00000 0.00071 0.00094
Cl22 0.00053 0.00038 0.00075
Cl23 0.00233 -0.00068 0.00033
Cl24 0.00182 0.00053 0.00039
Cu1 -0.00080 0.00158 0.00000
Cu2 -0.00084 -0.00059 -0.00152
Cu3 -0.00156 -0.00103 -0.00193
Cu4 0.00486 -0.00300 0.00204
Ag1 0.00145 0.00061 0.00022
Ag2 -0.00063 0.00035 -0.00088

Li5 moved by 0.00001 0.01500 0.00000; energy -88166.710813
Li1 0.00052 0.00131 -0.00060
Li2 -0.00042 0.00097 -0.00078
Li3 -0.00100 -0.00136 -0.00236
Li4 -0.00014 -0.00011 -0.00130
Li5 -0.00230 -0.01873 -0.00121
Na1 -0.00075 -0.00199 0.00111
Na2 0.00028 -0.00083 -0.00026
Na3 -0.00123 0.00242 0.00014
Na4 0.00214 0.00077 -0.00047
Na5 -0.00044 -0.00061 -0.00035
Na6 -0.00070 -0.00182 -0.00067
Na7 0.00084 0.00537 -0.00211
Na8 0.00039 0.00323 -0.00222
Na9 0.00121 0.00161 0.00314
Na10 0.00176 0.00028 0.00071
Na11 -0.00009 0.00051 -0.00003
Na12 0.00006 0.00036 0.00033
Na13 -0.00114 -0.00225 0.00097
Cl1 -0.00019 0.00034 0.00032
Cl2 0.00034 -0.00054 0.00131
Cl3 0.00037 0.00344 0.00051
Cl4 -0.00134 -0.00232 0.00172
Cl5 -0.00375 0.00700 0.00139
Cl6 -0.00247 -0.00110 0.00244
Cl7 -0.00009 -0.00174 -0.00006
Cl8 -0.00032 0.00051 -0.00070
Cl9 0.00156 0.00250 0.00151
Cl10 0.00027 0.00044 0.00046
Cl11 0.00006 -0.00079 -0.00023
Cl12 0.00041 0.00151 -0.00105
Cl13 -0.00035 -0.00195 0.00031
Cl14 0.00207 0.00441 -0.00261
Cl15 0.00127 -0.00315 -0.00357
Cl16 -0.00046 -0.00270 -0.00043
Cl17 0.00075 -0.00034 0.00125
Cl18 -0.00089 0.00054 0.00094
Cl19 0.00020 -0.00071 0.00101
Cl20 0.00165 0.00058 -0.00137
Cl21 -0.00100 0.00119 0.00036
Cl22 0.00006 -0.00011 0.00108
Cl23 0.00015 0.00022 0.00059
Cl24 0.00114 0.00003 -0.00007
Cu1 -0.00053 0.00232 0.00013
Cu2 0.00028 0.00144 -0.00190
Cu3 -0.00113 -0.00136 -0.00134
Cu4 0.00256 -0.00064 0.00461
Ag1 0.00060 0.00135 0.00003
Ag2 -0.00019 0.00048 -0.00069

Li5 moved by -0.00001 -0.01500 0.00000; energy -88166.710776
Li1 -0.00147 -0.00131 0.00183
Li2 -0.00058 -0.00071 -0.00027
Li3 0.00130 0.00174 0.00167
Li4 0.00041 0.00190 0.00028
Li5 0.00139 0.02146 0.00090
Na1 0.00076 0.00152 -0.00119
Na2 0.00034 -0.00104 -0.00034
Na3 0.00119 -0.00156 0.00031
Na4 -0.00128 -0.00049 -0.00051
Na5 0.00047 0.00072 -0.00018
Na6 0.00117 0.00103 0.00119
Na7 0.00043 -0.00301 0.00084
Na8 -0.00048 -0.00236 0.00106
Na9 -0.00029 -0.00070 -0.00168
Na10 -0.00120 -0.00061 -0.00123
Na11 -0.00012 -0.00063 -0.00020
Na12 -0.00084 0.00072 -0.00091
Na13 0.00098 0.00264 -0.00084
Cl1 -0.00044 0.00074 0.00058
Cl2 -0.00034 0.00022 -0.00070
Cl3 -0.00192 -0.00362 -0.00079
Cl4 -0.00058 0.00121 0.00111
Cl5 0.00086 -0.00650 -0.00097
Cl6 0.00106 0.00025 -0.00149
Cl7 -0.00011 -0.00018 0.00013
Cl8 -0.00042 -0.00058 0.00115
Cl9 0.00147 -0.00545 0.00095
Cl10 -0.00030 0.00054 -0.00054
Cl11 0.00019 -0.00100 -0.00086
Cl12 -0.00077 -0.00030 0.00098
Cl13 -0.00047 0.00088 0.00021
Cl14 -0.00169 -0.00493 0.00105
Cl15 -0.00247 0.00050 0.00012
Cl16 0.00042 0.00132 -0.00037
Cl17 0.00087 0.00129 0.00065
Cl18 -0.00104 -0.00202 0.00075
Cl19 -0.00045 0.00043 0.00049
Cl20 0.00010 0.00155 0.00005
Cl21 -0.00086 0.00056 0.00102
Cl22 0.00011 0.00082 0.00072
Cl23 0.00170 -0.00103 0.00004
Cl24 0.00056 0.00062 0.00063
Cu1 0.00149 -0.00198 -0.00054
Cu2 -0.00034 -0.00098 -0.00150
Cu3 -0.00067 -0.00039 -0.00171
Cu4 0.00142 -0.00126 -0.00115
Ag1 0.00044 -0.00006 0.00027
Ag2 0.00001 0.00006 -0.00104

Li5 moved by 0.00002 0.00218 0.01484; energy -88166.710724
Li1 -0.00156 -0.00092 0.00206
Li2 -0.00036 0.00021 -0.00058
Li3 0.00078 -0.00167 -0.00217
Li4 0.00225 -0.00132 -0.00071
Li5 -0.00376 -0.00269 -0.02944
Na1 -0.00145 0.00000 0.00062
Na2 0.00026 -0.00096 0.00041
Na3 -0.00044 0.00086 -0.00025
Na4 0.00106 0.00082 -0.00256
Na5 -0.00058 -0.00087 0.00280
Na6 0.00017 -0.00134 0.00462
Na7 0.00168 0.00049 -0.00208
Na8 0.00040 -0.00026 -0.00150
Na9 -0.00003 0.00330 0.00260
Na10 0.00118 0.00087 -0.00282
Na11 -0.00010 -0.00006 0.00007
Na12 0.00042 0.00099 0.00168
Na13 -0.00192 0.00100 0.00031
Cl1 -0.00013 -0.00008 -0.00038
Cl2 -0.00042 0.00065 0.00010
Cl3 0.00110 0.00014 0.00425
Cl4 -0.00108 -0.00124 0.00217
Cl5 -0.00249 0.00217 0.00481
Cl6 0.00112 0.00183 -0.00026
Cl7 -0.00021 -0.00075 -0.00035
Cl8 0.00012 -0.00029 -0.00167
Cl9 0.00538 0.00016 0.01129
Cl10 -0.00018 0.00151 -0.00100
Cl11 0.00005 -0.00120 -0.00177
Cl12 0.00042 0.00025 -0.00165
Cl13 -0.00025 -0.00011 -0.00040
Cl14 -0.00178 -0.00156 0.00455
Cl15 0.00004 -0.00253 0.00055
Cl16 -0.00026 -0.00158 0.00047
Cl17 0.00158 0.00073 0.00145
Cl18 -0.00139 -0.00048 0.00252
Cl19 0.00037 0.00002 0.00131
Cl20 0.00105 0.00085 -0.00087
Cl21 -0.00161 0.00104 -0.00055
Cl22 0.00010 0.00046 0.00037
Cl23 0.00064 -0.00028 -0.00065
Cl24 0.00051 -0.00020 0.00012
Cu1 0.00002 0.00099 -0.00040
Cu2 -0.00077 -0.00081 -0.00136
Cu3 -0.00061 -0.00057 -0.00005
Cu4 0.00062 0.00142 0.00314
Ag1 0.00032 0.00071 0.00109
Ag2 -0.00025 0.00029 0.00008

Li5 moved by -0.00002 -0.00218 -0.01484; energy -88166.710719
Li1 0.00062 0.00093 -0.00082
Li2 -0.00064 0.00005 -0.00047
Li3 -0.00049 0.00203 0.00146
Li4 -0.00199 0.00314 -0.00030
Li5 0.00358 0.00524 0.02959
Na1 0.00147 -0.00049 -0.00070
Na2 0.00036 -0.00091 -0.00101
Na3 0.00042 -0.00001 0.00069
Na4 -0.00022 -0.00053 0.00156
Na5 0.00062 0.00100 -0.00336
Na6 0.00031 0.00052 -0.00402
Na7 -0.00041 0.00193 0.00078
Na8 -0.00050 0.00110 0.00038
Na9 0.00096 -0.00242 -0.00112
Na10 -0.00062 -0.00122 0.00231
Na11 -0.00012 -0.00006 -0.00029
Na12 -0.00120 0.00010 -0.00224
Na13 0.00176 -0.00059 -0.00019
Cl1 -0.00049 0.00116 0.00128
Cl2 0.00042 -0.00096 0.00052
Cl3 -0.00235 -0.00020 -0.00420
Cl4 -0.00083 0.00013 0.00066
Cl5 -0.00081 -0.00121 -0.00424
Cl6 -0.00254 -0.00272 0.00118
Cl7 0.00001 -0.00117 0.00041
Cl8 -0.00087 0.00023 0.00212
Cl9 -0.00302 -0.00326 -0.00972
Cl10 0.00014 -0.00054 0.00092
Cl11 0.00020 -0.00059 0.00069
Cl12 -0.00078 0.00095 0.00159
Cl13 -0.00057 -0.00096 0.00093
Cl14 0.00216 0.00100 -0.00613
Cl15 -0.00117 -0.00033 -0.00400
Cl16 0.00022 0.00020 -0.00128
Cl17 0.00003 0.00022 0.00045
Cl18 -0.00053 -0.00101 -0.00083
Cl19 -0.00062 -0.00031 0.00019
Cl20 0.00070 0.00128 -0.00046
Cl21 -0.00025 0.00071 0.00193
Cl22 0.00007 0.00025 0.00143
Cl23 0.00120 -0.00053 0.00128
Cl24 0.00118 0.00085 0.00044
Cu1 0.00094 -0.00064 -0.00001
Cu2 0.00072 0.00128 -0.00204
Cu3 -0.00119 -0.00118 -0.00301
Cu4 0.00334 -0.00329 0.00028
Ag1 0.00072 0.00057 -0.00079
Ag2 0.00008 0.00026 -0.00182

Na1 moved by 0.01500 0.00000 0.00000; energy -88166.710633
Li1 -0.00014 -0.00012 0.00059
Li2 -0.00120 0.00032 -0.00058
Li3 -0.00244 -0.00073 -0.00061
Li4 0.00321 0.00283 -0.00025
Li5 0.00187 0.00041 -0.00142
Na1 -0.04167 -0.00558 -0.00113
Na2 -0.00147 -0.00042 -0.00060
Na3 0.00034 0.00051 0.00020
Na4 -0.00146 0.00060 -0.00100
Na5 0.00263 -0.00142 0.00114
Na6 0.00140 -0.00018 0.00094
Na7 0.00152 0.00187 -0.00124
Na8 0.00071 0.00002 -0.00073
Na9 0.00355 0.00244 0.00112
Na10 0.00310 -0.00170 0.00114
Na11 0.00047 -0.00039 -0.00022
Na12 -0.00254 -0.00004 -0.00020
Na13 0.00090 0.00045 0.00063
Cl1 -0.00037 0.00079 0.00015
Cl2 0.00023 -0.00064 0.00061
Cl3 -0.00037 0.00045 0.00006
Cl4 -0.00062 -0.00099 0.00182
Cl5 0.00616 0.00493 -0.00591
Cl6 0.00378 -0.00432 0.00043
Cl7 0.00016 -0.00087 0.00007
Cl8 0.00548 0.00181 0.00548
Cl9 -0.00150 -0.00118 0.00119
Cl10 -0.00098 0.00026 -0.00030
Cl11 -0.00069 -0.00093 -0.00042
Cl12 -0.00164 0.00070 0.00033
Cl13 -0.00069 -0.00057 0.00032
Cl14 -0.00075 -0.00005 -0.00070
Cl15 -0.00113 -0.00144 -0.00151
Cl16 -0.00084 -0.00084 -0.00048
Cl17 0.00115 0.00087 0.00060
Cl18 0.00630 0.00172 0.00803
Cl19 0.00049 -0.00062 0.00093
Cl20 0.00496 -0.00241 -0.00103
Cl21 0.00731 0.00498 -0.00560
Cl22 0.00064 0.00019 0.00097
Cl23 0.00153 0.00012 0.00033
Cl24 0.00118 -0.00008 0.00049
Cu1 -0.00151 0.00065 0.00031
Cu2 -0.00173 -0.00089 -0.00135
Cu3 0.00042 -0.00170 -0.00269
Cu4 0.00248 -0.00095 0.00154
Ag1 0.00102 0.00073 0.00016
Ag2 0.00077 0.00142 -0.00162

Na1 moved by -0.01500 0.00000 0.00000; energy -88166.710634
Li1 -0.00081 0.00012 0.00065
Li2 0.00020 -0.00006 -0.00046
Li3 0.00274 0.00110 -0.00010
Li4 -0.00292 -0.00098 -0.00076
Li5 -0.00253 0.00192 0.00130
Na1 0.04149 0.00506 0.00105
Na2 0.00208 -0.00144 0.00002
Na3 -0.00037 0.00035 0.00024
Na4 0.00230 -0.00032 -0.00001
Na5 -0.00261 0.00156 -0.00170
Na6 -0.00092 -0.00062 -0.00040
Na7 -0.00025 0.00054 -0.00005
Na8 -0.00081 0.00082 -0.00040
Na9 -0.00265 -0.00157 0.00037
Na10 -0.00251 0.00133 -0.00163
Na11 -0.00069 0.00027 0.00000
Na12 0.00176 0.00112 -0.00036
Na13 -0.00105 -0.00004 -0.00050
Cl1 -0.00026 0.00028 0.00075
Cl2 -0.00023 0.00032 0.00001
Cl3 -0.00121 -0.00063 -0.00037
Cl4 -0.00129 -0.00012 0.00101
Cl5 -0.00972 -0.00419 0.00684
Cl6 -0.00522 0.00364 0.00049
Cl7 -0.00036 -0.00104 -0.00001
Cl8 -0.00639 -0.00198 -0.00535
Cl9 0.00447 -0.00180 0.00118
Cl10 0.00094 0.00071 0.00022
Cl11 0.00094 -0.00085 -0.00066
Cl12 0.00128 0.00051 -0.00039
Cl13 -0.00013 -0.00049 0.00020
Cl14 0.00131 -0.00035 -0.00103
Cl15 0.00002 -0.00144 -0.00196
Cl16 0.00081 -0.00054 -0.00033
Cl17 0.00047 0.00008 0.00130
Cl18 -0.00802 -0.00308 -0.00597
Cl19 -0.00074 0.00033 0.00057
Cl20 -0.00317 0.00440 -0.00030
Cl21 -0.00879 -0.00299 0.00656
Cl22 -0.00047 0.00052 0.00083
Cl23 0.00031 -0.00093 0.00030
Cl24 0.00051 0.00073 0.00007
Cu1 0.00248 -0.00030 -0.00073
Cu2 0.00167 0.00135 -0.00206
Cu3 -0.00221 -0.00005 -0.00038
Cu4 0.00149 -0.00093 0.00190
Ag1 0.00001 0.00055 0.00013
Ag2 -0.00094 -0.00087 -0.00012

Na1 moved by 0.00001 0.01500 0.00000; energy -88166.710678
Li1 -0.00055 0.00000 0.00054
Li2 -0.00047 0.00059 -0.00075
Li3 -0.00075 -0.00095 -0.00130
Li4 0.00202 0.00153 -0.00034
Li5 -0.00029 -0.00059 0.00043
Na1 -0.00522 -0.03532 0.00112
Na2 0.00057 0.00069 0.00195
Na3 -0.00003 0.00104 0.00012
Na4 0.00079 0.00215 0.00217
Na5 -0.00134 -0.00093 -0.00167
Na6 0.00051 -0.00049 0.00064
Na7 0.00103 0.00181 -0.00120
Na8 -0.00091 0.00204 -0.00014
Na9 0.00239 0.00096 0.00123
Na10 -0.00110 -0.00130 -0.00147
Na11 -0.00087 0.00143 0.00029
Na12 -0.00088 -0.00032 -0.00102
Na13 0.00018 0.00014 0.00045
Cl1 -0.00016 0.00039 0.00085
Cl2 -0.00004 -0.00040 0.00058
Cl3 -0.00055 0.00067 -0.00069
Cl4 -0.00088 -0.00153 0.00105
Cl5 0.00343 0.00560 -0.00488
Cl6 -0.00624 0.00931 0.00088
Cl7 -0.00052 -0.00273 -0.00016
Cl8 0.00151 0.00288 0.00272
Cl9 0.00113 -0.00045 0.00096
Cl10 0.00024 -0.00006 0.00032
Cl11 0.00035 -0.00094 -0.00078
Cl12 -0.00080 0.00088 0.00020
Cl13 -0.00039 -0.00082 0.00046
Cl14 -0.00023 0.00017 -0.00076
Cl15 -0.00042 -0.00155 -0.00201
Cl16 0.00023 -0.00129 -0.00020
Cl17 0.00108 0.00042 0.00174
Cl18 0.00146 0.00220 0.00396
Cl19 -0.00044 -0.00213 0.00057
Cl20 -0.00317 0.00807 0.00005
Cl21 0.00282 0.00421 -0.00238
Cl22 0.00000 -0.00067 0.00092
Cl23 0.00128 0.00021 0.00012
Cl24 0.00086 0.00005 0.00029
Cu1 0.00118 0.00289 -0.00095
Cu2 0.00114 0.00329 -0.00248
Cu3 -0.00073 -0.00206 -0.00197
Cu4 0.00203 -0.00104 0.00177
Ag1 0.00064 0.00119 0.00004
Ag2 0.00012 0.00079 -0.00129

Na1 moved by -0.00001 -0.01500 0.00000; energy -88166.710686
Li1 -0.00039 0.00001 0.00070
Li2 -0.00052 -0.00034 -0.00030
Li3 0.00104 0.00132 0.00060
Li4 -0.00175 0.00026 -0.00068
Li5 -0.00036 0.00292 -0.00058
Na1 0.00543 0.03478 -0.00131
Na2 0.00004 -0.00256 -0.00257
Na3 0.00001 -0.00019 0.00033
Na4 0.00005 -0.00185 -0.00313
Na5 0.00138 0.00104 0.00113
Na6 -0.00003 -0.00031 -0.00010
Na7 0.00024 0.00061 -0.00009
Na8 0.00081 -0.00119 -0.00099
Na9 -0.00147 -0.00004 0.00026
Na10 0.00166 0.00097 0.00095
Na11 0.00066 -0.00155 -0.00052
Na12 0.00010 0.00139 0.00046
Na13 -0.00034 0.00027 -0.00032
Cl1 -0.00046 0.00069 0.00005
Cl2 0.00004 0.00008 0.00004
Cl3 -0.00103 -0.00085 0.00038
Cl4 -0.00103 0.00042 0.00178
Cl5 -0.00692 -0.00465 0.00564
Cl6 0.00438 -0.00937 0.00006
Cl7 0.00033 0.00082 0.00022
Cl8 -0.00226 -0.00292 -0.00228
Cl9 0.00184 -0.00252 0.00141
Cl10 -0.00028 0.00105 -0.00041
Cl11 -0.00010 -0.00084 -0.00030
Cl12 0.00045 0.00033 -0.00026
Cl13 -0.00044 -0.00025 0.00006
Cl14 0.00079 -0.00058 -0.00096
Cl15 -0.00069 -0.00133 -0.00146
Cl16 -0.00027 -0.00010 -0.00060
Cl17 0.00054 0.00053 0.00015
Cl18 -0.00338 -0.00372 -0.00226
Cl19 0.00017 0.00185 0.00093
Cl20 0.00529 -0.00660 -0.00142
Cl21 -0.00460 -0.00248 0.00370
Cl22 0.00016 0.00138 0.00089
Cl23 0.00057 -0.00103 0.00051
Cl24 0.00083 0.00061 0.00026
Cu1 -0.00022 -0.00257 0.00055
Cu2 -0.00120 -0.00282 -0.00093
Cu3 -0.00107 0.00032 -0.00108
Cu4 0.00193 -0.00084 0.00167
Ag1 0.00039 0.00009 0.00026
Ag2 -0.00030 -0.00025 -0.00044

Na1 moved by 0.00002 0.00218 0.01484; energy -88166.710608
Li1 -0.00052 0.00010 0.00139
Li2 -0.00074 -0.00002 -0.00003
Li3 -0.00009 -0.00096 0.00372
Li4 0.00077 0.00125 -0.00332
Li5 -0.00193 0.00205 0.00049
Na1 -0.00196 -0.00410 -0.04471
Na2 -0.00025 0.00180 0.00095
Na3 0.00008 0.00045 0.00039
Na4 -0.00011 0.00316 0.00091
Na5 0.00130 -0.00164 -0.00087
Na6 0.00091 0.00012 0.00220
Na7 0.00018 0.00048 0.00022
Na8 -0.00018 0.00054 -0.00083
Na9 0.00119 0.00104 -0.00169
Na10 0.00169 -0.00179 -0.00090
Na11 -0.00012 0.00021 -0.00046
Na12 -0.00072 -0.00048 0.00363
Na13 0.00069 0.00074 0.00192
Cl1 -0.00038 0.00103 -0.00014
Cl2 0.00006 -0.00038 -0.00081
Cl3 -0.00011 -0.00063 -0.00221
Cl4 -0.00094 -0.00009 0.00122
Cl5 -0.00763 -0.00368 0.00842
Cl6 -0.00132 0.00097 0.00256
Cl7 0.00003 -0.00176 0.00057
Cl8 0.00509 0.00263 0.00968
Cl9 0.00144 -0.00150 0.00276
Cl10 0.00039 0.00079 0.00047
Cl11 -0.00025 -0.00125 -0.00073
Cl12 -0.00003 0.00092 -0.00110
Cl13 -0.00052 -0.00043 -0.00015
Cl14 0.00023 -0.00005 -0.00175
Cl15 -0.00070 -0.00173 -0.00201
Cl16 0.00034 -0.00042 0.00000
Cl17 0.00063 0.00125 0.00039
Cl18 0.00650 0.00273 0.01237
Cl19 -0.00020 -0.00098 0.00136
Cl20 -0.00004 0.00269 0.00134
Cl21 -0.00616 -0.00195 0.00725
Cl22 -0.00004 0.00046 0.00091
Cl23 0.00123 -0.00079 -0.00158
Cl24 0.00070 0.00006 -0.00087
Cu1 0.00132 -0.00060 -0.00097
Cu2 0.00010 0.00074 -0.00222
Cu3 -0.00157 -0.00016 -0.00049
Cu4 0.00159 -0.00072 0.00245
Ag1 0.00051 0.00065 0.00027
Ag2 -0.00042 -0.00073 0.00002

Na1 moved by -0.00002 -0.00218 -0.01484; energy -88166.710611
Li1 -0.00043 -0.00010 -0.00015
Li2 -0.00026 0.00028 -0.00102
Li3 0.00038 0.00130 -0.00437
Li4 -0.00052 0.00056 0.00229
Li5 0.00127 0.00028 -0.00064
Na1 0.00189 0.00369 0.04457
Na2 0.00087 -0.00371 -0.00156
Na3 -0.00011 0.00041 0.00005
Na4 0.00095 -0.00283 -0.00189
Na5 -0.00126 0.00177 0.00034
Na6 -0.00044 -0.00092 -0.00167
Na7 0.00109 0.00194 -0.00152
Na8 0.00009 0.00030 -0.00030
Na9 -0.00025 -0.00013 0.00319
Na10 -0.00113 0.00144 0.00037
Na11 -0.00010 -0.00033 0.00025
Na12 -0.00006 0.00158 -0.00424
Na13 -0.00085 -0.00033 -0.00179
Cl1 -0.00024 0.00004 0.00104
Cl2 -0.00005 0.00007 0.00143
Cl3 -0.00145 0.00044 0.00190
Cl4 -0.00096 -0.00101 0.00161
Cl5 0.00402 0.00444 -0.00762
Cl6 -0.00005 -0.00188 -0.00165
Cl7 -0.00023 -0.00014 -0.00051
Cl8 -0.00634 -0.00292 -0.00985
Cl9 0.00152 -0.00147 -0.00039
Cl10 -0.00043 0.00019 -0.00056
Cl11 0.00050 -0.00053 -0.00035
Cl12 -0.00033 0.00028 0.00104
Cl13 -0.00030 -0.00064 0.00067
Cl14 0.00033 -0.00035 0.00003
Cl15 -0.00042 -0.00116 -0.00145
Cl16 -0.00038 -0.00096 -0.00080
Cl17 0.00099 -0.00029 0.00151
Cl18 -0.00783 -0.00397 -0.01002
Cl19 -0.00005 0.00070 0.00015
Cl20 0.00177 -0.00053 -0.00264
Cl21 0.00459 0.00385 -0.00605
Cl22 0.00021 0.00025 0.00088
Cl23 0.00060 -0.00002 0.00221
Cl24 0.00099 0.00059 0.00142
Cu1 -0.00035 0.00094 0.00055
Cu2 -0.00016 -0.00029 -0.00117
Cu3 -0.00022 -0.00159 -0.00257
Cu4 0.00237 -0.00116 0.00099
Ag1 0.00053 0.00064 0.00003
Ag2 0.00025 0.00127 -0.00175

Na2 moved by 0.01500 0.00000 0.00000; energy -88166.710678
Li1 0.00180 -0.00075 -0.00114
Li2 -0.00245 0.00082 -0.00106
Li3 -0.00194 -0.00064 -0.00038
Li4 0.00064 0.00103 -0.00038
Li5 0.00004 0.00113 -0.00012
Na1 -0.00177 0.00002 -0.00065
Na2 -0.03583 -0.00112 0.00008
Na3 0.00033 0.00041 0.00022
Na4 -0.00015 0.00023 -0.00063
Na5 0.00102 -0.00060 -0.00035
Na6 0.00335 -0.00166 0.00180
Na7 0.00152 0.00140 -0.00004
Na8 0.00059 0.00088 -0.00119
Na9 0.00272 0.00006 -0.00051
Na10 0.00102 0.00000 0.00004
Na11 0.00239 -0.00162 0.00159
Na12 -0.00240 0.00062 0.00038
Na13 0.00076 0.00071 -0.00051
Cl1 -0.00013 0.00026 0.00022
Cl2 0.00582 0.00150 0.00706
Cl3 -0.00043 0.00028 -0.00057
Cl4 -0.00057 -0.00085 0.00172
Cl5 -0.00124 0.00051 0.00026
Cl6 -0.00032 -0.00070 0.00079
Cl7 0.00780 0.00286 -0.00493
Cl8 0.00494 -0.00483 -0.00069
Cl9 0.00077 -0.00148 0.00127
Cl10 -0.00101 0.00025 -0.00011
Cl11 -0.00255 -0.00087 -0.00069
Cl12 -0.00120 0.00036 -0.00001
Cl13 -0.00132 -0.00055 0.00036
Cl14 -0.00062 -0.00009 -0.00069
Cl15 -0.00082 -0.00150 -0.00158
Cl16 -0.00081 -0.00057 -0.00039
Cl17 0.00130 0.00090 0.00122
Cl18 -0.00079 -0.00098 0.00116
Cl19 -0.00020 0.00003 0.00028
Cl20 0.00534 0.00233 0.00440
Cl21 -0.00081 0.00027 0.00029
Cl22 0.00407 -0.00439 0.00021
Cl23 0.00695 0.00393 -0.00625
Cl24 0.00106 0.00013 0.00064
Cu1 -0.00158 -0.00062 -0.00081
Cu2 -0.00244 0.00118 -0.00055
Cu3 0.00096 0.00033 -0.00078
Cu4 0.00240 -0.00084 0.00164
Ag1 0.00281 0.00220 0.00049
Ag2 0.00098 0.00004 -0.00111

Na2 moved by -0.01500 0.00000 0.00000; energy -88166.710667
Li1 -0.00274 0.00076 0.00235
Li2 0.00145 -0.00055 0.00002
Li3 0.00223 0.00100 -0.00031
Li4 -0.00037 0.00078 -0.00063
Li5 -0.00069 0.00120 -0.00003
Na1 0.00178 -0.00051 0.00056
Na2 0.03681 -0.00076 -0.00062
Na3 -0.00036 0.00044 0.00023
Na4 0.00100 0.00006 -0.00036
Na5 -0.00098 0.00072 -0.00019
Na6 -0.00289 0.00089 -0.00129
Na7 -0.00025 0.00101 -0.00124
Na8 -0.00069 -0.00003 0.00005
Na9 -0.00181 0.00086 0.00203
Na10 -0.00047 -0.00034 -0.00056
Na11 -0.00259 0.00147 -0.00178
Na12 0.00163 0.00045 -0.00094
Na13 -0.00092 -0.00030 0.00064
Cl1 -0.00050 0.00081 0.00068
Cl2 -0.00596 -0.00192 -0.00675
Cl3 -0.00115 -0.00047 0.00027
Cl4 -0.00134 -0.00025 0.00111
Cl5 -0.00209 0.00049 0.00031
Cl6 -0.00108 -0.00016 0.00013
Cl7 -0.00828 -0.00504 0.00531
Cl8 -0.00585 0.00506 0.00120
Cl9 0.00219 -0.00149 0.00111
Cl10 0.00097 0.00073 0.00003
Cl11 0.00278 -0.00092 -0.00039
Cl12 0.00083 0.00084 -0.00005
Cl13 0.00049 -0.00051 0.00017
Cl14 0.00118 -0.00031 -0.00103
Cl15 -0.00029 -0.00138 -0.00189
Cl16 0.00078 -0.00081 -0.00042
Cl17 0.00032 0.00005 0.00069
Cl18 -0.00113 -0.00051 0.00052
Cl19 -0.00005 -0.00031 0.00122
Cl20 -0.00356 -0.00017 -0.00553
Cl21 -0.00105 0.00147 0.00110
Cl22 -0.00387 0.00493 0.00158
Cl23 -0.00494 -0.00452 0.00659
Cl24 0.00063 0.00052 -0.00008
Cu1 0.00255 0.00095 0.00039
Cu2 0.00239 -0.00071 -0.00287
Cu3 -0.00274 -0.00206 -0.00229
Cu4 0.00157 -0.00104 0.00180
Ag1 -0.00178 -0.00093 -0.00020
Ag2 -0.00116 0.00051 -0.00062

Na2 moved by 0.00001 0.01500 0.00000; energy -88166.710629
Li1 -0.00050 -0.00203 0.00097
Li2 -0.00002 0.00149 0.00184
Li3 -0.00057 -0.00101 -0.00093
Li4 0.00022 0.00186 -0.00040
Li5 -0.00035 0.00127 -0.00011
Na1 0.00051 0.00139 0.00252
Na2 0.00013 -0.04120 0.00264
Na3 -0.00011 0.00047 0.00025
Na4 0.00057 0.00074 -0.00079
Na5 -0.00070 0.00205 -0.00003
Na6 -0.00115 -0.00145 -0.00133
Na7 0.00086 0.00098 -0.00024
Na8 0.00029 0.00094 -0.00115
Na9 -0.00033 -0.00134 0.00189
Na10 0.00031 -0.00050 -0.00005
Na11 -0.00156 -0.00092 -0.00133
Na12 0.00004 0.00445 -0.00194
Na13 0.00030 0.00102 -0.00054
Cl1 -0.00065 -0.00085 0.00040
Cl2 0.00215 0.00278 0.00395
Cl3 -0.00031 -0.00053 0.00066
Cl4 -0.00102 -0.00062 0.00186
Cl5 -0.00166 0.00104 -0.00051
Cl6 -0.00096 -0.00186 0.00054
Cl7 0.00482 0.00355 -0.00412
Cl8 -0.00537 0.00889 0.00147
Cl9 0.00175 -0.00182 0.00072
Cl10 0.00019 -0.00023 0.00032
Cl11 -0.00002 0.00038 -0.00075
Cl12 -0.00007 -0.00020 0.00042
Cl13 -0.00002 -0.00035 -0.00011
Cl14 -0.00018 0.00026 -0.00069
Cl15 -0.00044 -0.00182 -0.00147
Cl16 -0.00034 -0.00027 -0.00033
Cl17 0.00114 0.00134 0.00035
Cl18 -0.00098 -0.00099 0.00112
Cl19 0.00007 -0.00038 0.00150
Cl20 0.00185 0.00316 0.00098
Cl21 -0.00185 -0.00103 0.00043
Cl22 -0.00463 0.01187 0.00180
Cl23 0.00476 0.00524 -0.00540
Cl24 0.00080 -0.00081 -0.00007
Cu1 -0.00041 -0.00083 -0.00089
Cu2 0.00057 0.00255 -0.00469
Cu3 0.00053 -0.00030 -0.00065
Cu4 0.00206 -0.00025 0.00159
Ag1 0.00186 0.00138 0.00067
Ag2 -0.00157 0.00251 -0.00039

Na2 moved by -0.00001 -0.01500 0.00000; energy -88166.710655
Li1 -0.00046 0.00203 0.00027
Li2 -0.00098 -0.00124 -0.00291
Li3 0.00087 0.00136 0.00024
Li4 0.00005 -0.00005 -0.00061
Li5 -0.00030 0.00106 -0.00004
Na1 -0.00050 -0.00186 -0.00257
Na2 0.00050 0.03965 -0.00319
Na3 0.00009 0.00039 0.00020
Na4 0.00028 -0.00045 -0.00020
Na5 0.00073 -0.00193 -0.00051
Na6 0.00162 0.00064 0.00187
Na7 0.00041 0.00143 -0.00104
Na8 -0.00039 -0.00009 0.00002
Na9 0.00126 0.00223 -0.00040
Na10 0.00024 0.00015 -0.00047
Na11 0.00135 0.00081 0.00111
Na12 -0.00082 -0.00332 0.00135
Na13 -0.00046 -0.00061 0.00067
Cl1 0.00003 0.00193 0.00050
Cl2 -0.00216 -0.00307 -0.00335
Cl3 -0.00126 0.00035 -0.00096
Cl4 -0.00089 -0.00049 0.00096
Cl5 -0.00167 -0.00004 0.00108
Cl6 -0.00044 0.00099 0.00038
Cl7 -0.00519 -0.00554 0.00434
Cl8 0.00416 -0.00839 -0.00090
Cl9 0.00121 -0.00115 0.00166
Cl10 -0.00023 0.00120 -0.00041
Cl11 0.00028 -0.00216 -0.00034
Cl12 -0.00029 0.00141 -0.00047
Cl13 -0.00080 -0.00072 0.00063
Cl14 0.00075 -0.00066 -0.00104
Cl15 -0.00068 -0.00106 -0.00200
Cl16 0.00031 -0.00111 -0.00047
Cl17 0.00048 -0.00039 0.00155
Cl18 -0.00095 -0.00049 0.00057
Cl19 -0.00032 0.00010 0.00000
Cl20 -0.00013 -0.00106 -0.00234
Cl21 -0.00002 0.00276 0.00095
Cl22 0.00528 -0.01209 -0.00007
Cl23 -0.00273 -0.00595 0.00581
Cl24 0.00089 0.00147 0.00063
Cu1 0.00137 0.00118 0.00047
Cu2 -0.00064 -0.00212 0.00133
Cu3 -0.00232 -0.00145 -0.00242
Cu4 0.00191 -0.00163 0.00184
Ag1 -0.00082 -0.00009 -0.00037
Ag2 0.00141 -0.00196 -0.00135

Na2 moved by 0.00002 0.00218 0.01484; energy -88166.710626
Li1 -0.00220 0.00066 0.00122
Li2 -0.00110 0.00275 0.00075
Li3 -0.00008 -0.00053 0.00306
Li4 0.00019 0.00079 -0.00051
Li5 -0.00044 0.00122 0.00062
Na1 -0.00023 0.00225 0.00126
Na2 0.00059 -0.00393 -0.04195
Na3 -0.00003 0.00049 0.00093
Na4 0.00035 -0.00009 0.00012
Na5 -0.00032 0.00042 -0.00053
Na6 0.00160 -0.00193 -0.00059
Na7 0.00128 0.00172 0.00099
Na8 -0.00041 0.00000 0.00001
Na9 -0.00097 0.00096 0.00120
Na10 0.00110 0.00044 0.00124
Na11 0.00128 -0.00143 -0.00088
Na12 0.00025 -0.00037 -0.00131
Na13 -0.00056 -0.00040 0.00080
Cl1 -0.00045 -0.00004 0.00085
Cl2 0.00607 0.00264 0.01174
Cl3 -0.00121 0.00065 -0.00077
Cl4 -0.00102 -0.00090 0.00054
Cl5 -0.00114 0.00009 -0.00143
Cl6 -0.00067 -0.00011 0.00026
Cl7 -0.00504 -0.00415 0.00549
Cl8 -0.00204 0.00269 0.00284
Cl9 0.00156 -0.00164 0.00102
Cl10 0.00046 0.00079 0.00031
Cl11 0.00044 -0.00100 0.00059
Cl12 0.00018 0.00076 0.00038
Cl13 -0.00094 -0.00098 0.00014
Cl14 0.00028 -0.00003 -0.00157
Cl15 -0.00063 -0.00128 -0.00208
Cl16 -0.00030 -0.00060 -0.00108
Cl17 0.00133 -0.00012 -0.00139
Cl18 -0.00100 -0.00095 -0.00025
Cl19 -0.00044 0.00059 0.00077
Cl20 0.00672 0.00381 0.01009
Cl21 -0.00125 0.00055 0.00152
Cl22 -0.00098 0.00271 0.00321
Cl23 -0.00337 -0.00438 0.00752
Cl24 0.00088 0.00054 0.00007
Cu1 -0.00017 -0.00090 0.00215
Cu2 0.00093 -0.00138 -0.00231
Cu3 -0.00168 -0.00123 -0.00332
Cu4 0.00219 -0.00109 0.00177
Ag1 0.00131 0.00134 -0.00230
Ag2 -0.00030 0.00064 -0.00120

Na2 moved by -0.00002 -0.00218 -0.01484; energy -88166.710639
Li1 0.00126 -0.00066 0.00003
Li2 0.00010 -0.00253 -0.00180
Li3 0.00038 0.00091 -0.00379
Li4 0.00007 0.00102 -0.00051
Li5 -0.00022 0.00111 -0.00077
Na1 0.00024 -0.00270 -0.00134
Na2 0.00009 0.00205 0.04137
Na3 0.00000 0.00036 -0.00049
Na4 0.00050 0.00038 -0.00112
Na5 0.00037 -0.00031 -0.00001
Na6 -0.00113 0.00114 0.00114
Na7 -0.00001 0.00069 -0.00228
Na8 0.00032 0.00085 -0.00115
Na9 0.00189 -0.00005 0.00029
Na10 -0.00054 -0.00078 -0.00175
Na11 -0.00149 0.00131 0.00064
Na12 -0.00102 0.00144 0.00075
Na13 0.00040 0.00081 -0.00066
Cl1 -0.00018 0.00113 0.00005
Cl2 -0.00663 -0.00322 -0.01183
Cl3 -0.00036 -0.00084 0.00047
Cl4 -0.00089 -0.00020 0.00229
Cl5 -0.00218 0.00091 0.00200
Cl6 -0.00073 -0.00075 0.00067
Cl7 0.00467 0.00209 -0.00534
Cl8 0.00129 -0.00274 -0.00242
Cl9 0.00141 -0.00133 0.00136
Cl10 -0.00050 0.00019 -0.00039
Cl11 -0.00019 -0.00079 -0.00167
Cl12 -0.00054 0.00045 -0.00044
Cl13 0.00012 -0.00008 0.00038
Cl14 0.00028 -0.00037 -0.00016
Cl15 -0.00048 -0.00161 -0.00139
Cl16 0.00025 -0.00078 0.00028
Cl17 0.00028 0.00108 0.00330
Cl18 -0.00092 -0.00054 0.00193
Cl19 0.00018 -0.00086 0.00074
Cl20 -0.00451 -0.00153 -0.01062
Cl21 -0.00061 0.00119 -0.00013
Cl22 0.00113 -0.00196 -0.00139
Cl23 0.00546 0.00380 -0.00708
Cl24 0.00081 0.00011 0.00048
Cu1 0.00113 0.00122 -0.00255
Cu2 -0.00098 0.00184 -0.00110
Cu3 -0.00012 -0.00052 0.00026
Cu4 0.00178 -0.00079 0.00167
Ag1 -0.00027 -0.00005 0.00261
Ag2 0.00012 -0.00009 -0.00053

Na3 moved by 0.01500 0.00000 0.00000; energy -88166.710688
Li1 -0.00278 0.00033 -0.00017
Li2 0.00224 -0.00046 -0.00225
Li3 0.00149 -0.00083 -0.00047
Li4 -0.00146 0.00146 -0.00062
Li5 0.00065 -0.00004 -0.00033
Na1 0.00036 -0.00026 0.00006
Na2 0.00065 -0.00103 -0.00030
Na3 -0.03428 -0.00761 0.00807
Na4 0.00281 0.00181 -0.00003
Na5 0.00034 0.00004 -0.00025
Na6 0.00058 -0.00045 0.00042
Na7 0.00381 0.00319 -0.00009
Na8 0.00260 -0.00010 -0.00235
Na9 0.00147 0.00097 0.00012
Na10 -0.00184 0.00012 0.00041
Na11 -0.00189 -0.00072 -0.00025
Na12 0.00061 0.00104 -0.00083
Na13 -0.00229 0.00045 0.00054
Cl1 -0.00126 0.00074 0.00049
Cl2 -0.00104 -0.00012 0.00056
Cl3 -0.00217 0.00035 -0.00032
Cl4 -0.00331 -0.00059 0.00134
Cl5 -0.00264 0.00063 0.00024
Cl6 -0.00156 -0.00066 0.00053
Cl7 -0.00101 -0.00086 -0.00007
Cl8 -0.00073 -0.00003 0.00023
Cl9 0.00168 -0.00151 0.00163
Cl10 0.00051 0.00085 -0.00008
Cl11 0.00047 -0.00123 -0.00033
Cl12 0.00050 0.00071 -0.00062
Cl13 0.00357 0.00181 0.00345
Cl14 0.00079 -0.00026 -0.00113
Cl15 0.00319 -0.00417 -0.00268
Cl16 0.00663 0.00364 -0.00584
Cl17 0.00570 -0.00403 -0.00064
Cl18 -0.00070 -0.00092 0.00062
Cl19 0.00298 0.00208 0.00409
Cl20 0.00113 0.00150 -0.00126
Cl21 -0.00057 0.00061 0.00090
Cl22 0.00022 0.00063 0.00092
Cl23 0.00124 -0.00025 0.00092
Cl24 0.00885 0.00589 -0.00522
Cu1 0.00216 -0.00050 0.00082
Cu2 0.00123 0.00021 -0.00105
Cu3 -0.00163 -0.00086 -0.00166
Cu4 0.00332 -0.00169 0.00301
Ag1 0.00173 0.00070 0.00077
Ag2 -0.00234 -0.00058 -0.00132

Na3 moved by -0.01500 0.00000 0.00000; energy -88166.710688
Li1 0.00182 -0.00034 0.00141
Li2 -0.00326 0.00072 0.00123
Li3 -0.00119 0.00119 -0.00023
Li4 0.00172 0.00035 -0.00040
Li5 -0.00130 0.00238 0.00018
Na1 -0.00035 -0.00022 -0.00014
Na2 -0.00004 -0.00084 -0.00030
Na3 0.03422 0.00851 -0.00775
Na4 -0.00198 -0.00155 -0.00097
Na5 -0.00030 0.00008 -0.00028
Na6 -0.00011 -0.00035 0.00012
Na7 -0.00251 -0.00073 -0.00119
Na8 -0.00268 0.00093 0.00119
Na9 -0.00055 -0.00007 0.00137
Na10 0.00240 -0.00048 -0.00092
Na11 0.00168 0.00059 0.00004
Na12 -0.00139 0.00005 0.00027
Na13 0.00213 -0.00003 -0.00041
Cl1 0.00063 0.00034 0.00040
Cl2 0.00105 -0.00020 0.00005
Cl3 0.00059 -0.00053 0.00002
Cl4 0.00141 -0.00052 0.00149
Cl5 -0.00068 0.00036 0.00034
Cl6 0.00015 -0.00020 0.00040
Cl7 0.00082 -0.00105 0.00014
Cl8 -0.00001 -0.00004 0.00021
Cl9 0.00129 -0.00146 0.00074
Cl10 -0.00055 0.00013 0.00000
Cl11 -0.00022 -0.00054 -0.00075
Cl12 -0.00086 0.00049 0.00056
Cl13 -0.00432 -0.00279 -0.00274
Cl14 -0.00023 -0.00014 -0.00060
Cl15 -0.00409 0.00103 -0.00082
Cl16 -0.00649 -0.00480 0.00476
Cl17 -0.00423 0.00527 0.00262
Cl18 -0.00123 -0.00056 0.00106
Cl19 -0.00329 -0.00244 -0.00274
Cl20 0.00061 0.00063 -0.00006
Cl21 -0.00129 0.00114 0.00048
Cl22 -0.00005 0.00007 0.00087
Cl23 0.00060 -0.00057 -0.00029
Cl24 -0.00739 -0.00553 0.00611
Cu1 -0.00120 0.00084 -0.00125
Cu2 -0.00127 0.00025 -0.00234
Cu3 -0.00016 -0.00089 -0.00140
Cu4 0.00065 -0.00020 0.00043
Ag1 -0.00070 0.00059 -0.00048
Ag2 0.00217 0.00113 -0.00042

Na3 moved by 0.00001 0.01500 0.00000; energy -88166.710677
Li1 0.00020 0.00188 0.00271
Li2 -0.00119 -0.00249 0.00057
Li3 -0.00091 0.00240 -0.00036
Li4 0.00004 0.00189 0.00057
Li5 -0.00060 0.00316 0.00007
Na1 0.00008 0.00038 -0.00012
Na2 0.00029 -0.00089 -0.00024
Na3 -0.00800 -0.03616 0.00338
Na4 0.00194 0.00077 0.00008
Na5 0.00002 0.00011 -0.00037
Na6 0.00036 0.00037 0.00024
Na7 0.00273 0.00173 -0.00011
Na8 -0.00040 -0.00151 0.00041
Na9 0.00098 0.00131 0.00008
Na10 0.00030 0.00380 -0.00199
Na11 -0.00090 -0.00131 -0.00081
Na12 -0.00003 0.00134 -0.00095
Na13 0.00007 0.00440 -0.00140
Cl1 -0.00106 0.00107 0.00070
Cl2 0.00043 -0.00042 -0.00017
Cl3 -0.00022 -0.00135 0.00012
Cl4 -0.00089 0.00072 0.00137
Cl5 -0.00170 -0.00019 0.00043
Cl6 -0.00091 -0.00064 0.00014
Cl7 -0.00035 -0.00058 0.00031
Cl8 -0.00032 -0.00045 0.00040
Cl9 0.00151 -0.00258 0.00104
Cl10 0.00031 0.00117 -0.00087
Cl11 0.00019 -0.00146 -0.00032
Cl12 -0.00018 -0.00002 0.00090
Cl13 0.00134 0.00261 0.00224
Cl14 -0.00035 -0.00201 -0.00095
Cl15 -0.00251 0.00318 -0.00100
Cl16 0.00424 0.00508 -0.00527
Cl17 -0.00349 0.00874 0.00246
Cl18 -0.00130 -0.00255 0.00079
Cl19 0.00090 0.00347 0.00326
Cl20 0.00140 0.00107 0.00023
Cl21 -0.00103 0.00039 0.00094
Cl22 0.00014 0.00123 0.00007
Cl23 0.00097 -0.00175 -0.00002
Cl24 0.00641 0.00696 -0.00439
Cu1 -0.00017 -0.00077 -0.00114
Cu2 0.00113 -0.00022 -0.00062
Cu3 -0.00068 -0.00019 -0.00163
Cu4 0.00110 -0.00068 0.00010
Ag1 0.00123 0.00006 0.00081
Ag2 -0.00110 -0.00110 -0.00173

Na3 moved by -0.00001 -0.01500 0.00000; energy -88166.710665
Li1 -0.00115 -0.00187 -0.00144
Li2 0.00019 0.00274 -0.00162
Li3 0.00121 -0.00204 -0.00034
Li4 0.00022 -0.00008 -0.00161
Li5 -0.00005 -0.00082 -0.00022
Na1 -0.00008 -0.00086 0.00003
Na2 0.00033 -0.00098 -0.00036
Na3 0.00815 0.03683 -0.00307
Na4 -0.00111 -0.00047 -0.00108
Na5 0.00002 0.00001 -0.00017
Na6 0.00012 -0.00117 0.00030
Na7 -0.00145 0.00068 -0.00118
Na8 0.00030 0.00237 -0.00154
Na9 -0.00006 -0.00041 0.00141
Na10 0.00026 -0.00409 0.00144
Na11 0.00068 0.00118 0.00060
Na12 -0.00075 -0.00025 0.00038
Na13 -0.00023 -0.00405 0.00157
Cl1 0.00044 0.00000 0.00020
Cl2 -0.00042 0.00011 0.00078
Cl3 -0.00136 0.00116 -0.00042
Cl4 -0.00102 -0.00182 0.00145
Cl5 -0.00162 0.00119 0.00015
Cl6 -0.00049 -0.00023 0.00079
Cl7 0.00015 -0.00133 -0.00024
Cl8 -0.00042 0.00038 0.00005
Cl9 0.00145 -0.00039 0.00134
Cl10 -0.00035 -0.00020 0.00079
Cl11 0.00006 -0.00032 -0.00076
Cl12 -0.00018 0.00122 -0.00097
Cl13 -0.00211 -0.00368 -0.00165
Cl14 0.00090 0.00160 -0.00078
Cl15 0.00170 -0.00638 -0.00250
Cl16 -0.00408 -0.00636 0.00425
Cl17 0.00469 -0.00726 -0.00041
Cl18 -0.00061 0.00107 0.00090
Cl19 -0.00122 -0.00377 -0.00186
Cl20 0.00035 0.00106 -0.00154
Cl21 -0.00083 0.00135 0.00044
Cl22 0.00003 -0.00052 0.00173
Cl23 0.00087 0.00093 0.00064
Cl24 -0.00496 -0.00643 0.00518
Cu1 0.00114 0.00110 0.00072
Cu2 -0.00118 0.00068 -0.00278
Cu3 -0.00112 -0.00156 -0.00142
Cu4 0.00287 -0.00120 0.00335
Ag1 -0.00020 0.00122 -0.00052
Ag2 0.00092 0.00165 -0.00001

Na3 moved by 0.00002 0.00218 0.01484; energy -88166.710672
Li1 -0.00091 0.00234 0.00135
Li2 -0.00227 0.00075 -0.00007
Li3 -0.00031 0.00087 -0.00079
Li4 -0.00053 0.00263 0.00052
Li5 -0.00032 0.00137 -0.00051
Na1 0.00000 -0.00025 0.00013
Na2 0.00030 -0.00090 0.00042
Na3 0.00658 -0.00174 -0.03680
Na4 0.00104 0.00067 -0.00246
Na5 0.00013 0.00008 0.00041
Na6 0.00035 -0.00023 0.00039
Na7 0.00123 0.00148 -0.00293
Na8 -0.00170 0.00127 0.00009
Na9 -0.00005 -0.00019 0.00173
Na10 0.00095 -0.00148 -0.00134
Na11 -0.00022 -0.00061 0.00363
Na12 -0.00090 -0.00003 0.00049
Na13 0.00043 -0.00070 -0.00093
Cl1 -0.00050 0.00078 0.00017
Cl2 -0.00038 -0.00057 0.00037
Cl3 -0.00026 -0.00011 0.00035
Cl4 -0.00078 -0.00038 0.00250
Cl5 -0.00132 0.00086 0.00084
Cl6 -0.00159 -0.00120 0.00023
Cl7 0.00013 -0.00112 -0.00066
Cl8 -0.00041 0.00006 -0.00023
Cl9 0.00148 -0.00128 0.00103
Cl10 0.00042 0.00034 -0.00225
Cl11 0.00020 -0.00121 -0.00160
Cl12 -0.00072 0.00111 -0.00009
Cl13 0.00384 0.00341 0.00773
Cl14 0.00000 -0.00078 -0.00002
Cl15 -0.00126 -0.00059 0.00048
Cl16 -0.00466 -0.00461 0.00660
Cl17 -0.00107 0.00297 0.00350
Cl18 -0.00112 -0.00145 0.00169
Cl19 0.00231 0.00382 0.00737
Cl20 0.00038 0.00192 -0.00108
Cl21 -0.00084 0.00081 -0.00017
Cl22 0.00069 0.00005 -0.00137
Cl23 0.00090 -0.00038 -0.00002
Cl24 -0.00507 -0.00459 0.00674
Cu1 0.00137 -0.00088 -0.00070
Cu2 0.00160 0.00008 0.00060
Cu3 -0.00097 -0.00093 -0.00117
Cu4 0.00219 -0.00133 0.00074
Ag1 0.00202 0.00063 0.00223
Ag2 -0.00036 -0.00076 0.00285

Na3 moved by -0.00002 -0.00218 -0.01484; energy -88166.710663
Li1 -0.00005 -0.00232 -0.00011
Li2 0.00126 -0.00050 -0.00099
Li3 0.00061 -0.00052 0.00010
Li4 0.00079 -0.00084 -0.00154
Li5 -0.00033 0.00097 0.00037
Na1 0.00001 -0.00023 -0.00021
Na2 0.00031 -0.00096 -0.00102
Na3 -0.00661 0.00251 0.03731
Na4 -0.00019 -0.00038 0.00147
Na5 -0.00009 0.00004 -0.00095
Na6 0.00013 -0.00056 0.00015
Na7 0.00003 0.00093 0.00163
Na8 0.00162 -0.00042 -0.00121
Na9 0.00097 0.00110 -0.00023
Na10 -0.00039 0.00113 0.00083
Na11 0.00000 0.00050 -0.00390
Na12 0.00012 0.00111 -0.00106
Na13 -0.00059 0.00112 0.00105
Cl1 -0.00013 0.00030 0.00073
Cl2 0.00038 0.00026 0.00025
Cl3 -0.00131 -0.00008 -0.00065
Cl4 -0.00113 -0.00073 0.00033
Cl5 -0.00200 0.00014 -0.00027
Cl6 0.00019 0.00034 0.00069
Cl7 -0.00033 -0.00079 0.00072
Cl8 -0.00033 -0.00013 0.00067
Cl9 0.00148 -0.00169 0.00134
Cl10 -0.00047 0.00064 0.00217
Cl11 0.00005 -0.00057 0.00051
Cl12 0.00035 0.00010 0.00004
Cl13 -0.00427 -0.00419 -0.00664
Cl14 0.00057 0.00037 -0.00170
Cl15 0.00014 -0.00228 -0.00394
Cl16 0.00486 0.00346 -0.00761
Cl17 0.00266 -0.00197 -0.00162
Cl18 -0.00080 -0.00003 -0.00001
Cl19 -0.00293 -0.00440 -0.00640
Cl20 0.00137 0.00021 -0.00024
Cl21 -0.00101 0.00094 0.00156
Cl22 -0.00051 0.00066 0.00316
Cl23 0.00094 -0.00043 0.00066
Cl24 0.00654 0.00504 -0.00605
Cu1 -0.00040 0.00121 0.00030
Cu2 -0.00166 0.00038 -0.00400
Cu3 -0.00082 -0.00082 -0.00189
Cu4 0.00177 -0.00055 0.00269
Ag1 -0.00098 0.00066 -0.00193
Ag2 0.00018 0.00129 -0.00455

Na4 moved by 0.01500 0.00000 0.00000; energy -88166.710668
Li1 -0.00014 0.00003 0.00066
Li2 -0.00240 0.00075 -0.00099
Li3 -0.00206 0.00035 0.00050
Li4 0.00215 0.00029 -0.00191
Li5 0.00191 0.00286 0.00032
Na1 -0.00187 0.00014 -0.00063
Na2 -0.00027 -0.00079 -0.00039
Na3 0.00239 0.00196 0.00062
Na4 -0.03743 0.00118 0.00084
Na5 0.00092 0.00027 -0.00003
Na6 0.00110 0.00008 -0.00028
Na7 0.00141 0.00088 -0.00078
Na8 0.00251 -0.00112 0.00107
Na9 0.00083 0.00050 0.00076
Na10 0.00121 -0.00091 -0.00040
Na11 0.00054 0.00059 -0.00070
Na12 -0.00228 -0.00006 -0.00025
Na13 0.00300 -0.00093 0.00172
Cl1 -0.00009 0.00110 0.00095
Cl2 0.00022 -0.00044 0.00062
Cl3 0.00487 0.00534 -0.00488
Cl4 0.00360 -0.00650 0.00070
Cl5 -0.00131 0.00015 -0.00004
Cl6 0.00392 0.00100 0.00469
Cl7 -0.00015 -0.00047 -0.00025
Cl8 -0.00024 -0.00034 0.00046
Cl9 0.00042 -0.00156 0.00121
Cl10 -0.00103 0.00056 0.00019
Cl11 -0.00015 -0.00102 -0.00047
Cl12 -0.00129 0.00073 0.00026
Cl13 -0.00114 -0.00071 0.00033
Cl14 -0.00066 -0.00037 -0.00097
Cl15 -0.00317 -0.00129 -0.00171
Cl16 -0.00082 -0.00075 -0.00051
Cl17 0.00133 0.00056 0.00092
Cl18 0.00572 -0.00756 -0.00016
Cl19 0.00918 0.00368 -0.00475
Cl20 0.00119 0.00085 -0.00036
Cl21 -0.00088 0.00120 0.00096
Cl22 0.00064 -0.00005 0.00122
Cl23 0.00127 -0.00008 -0.00014
Cl24 0.00557 0.00192 0.00447
Cu1 -0.00118 0.00058 0.00062
Cu2 -0.00290 -0.00100 -0.00256
Cu3 -0.00048 -0.00086 -0.00164
Cu4 0.00388 -0.00180 0.00058
Ag1 0.00107 0.00051 0.00006
Ag2 0.00115 0.00055 0.00002

Na4 moved by -0.01500 0.00000 0.00000; energy -88166.710657
Li1 -0.00081 -0.00003 0.00058
Li2 0.00140 -0.00050 -0.00007
Li3 0.00235 0.00002 -0.00120
Li4 -0.00188 0.00151 0.00088
Li5 -0.00258 -0.00056 -0.00047
Na1 0.00188 -0.00060 0.00055
Na2 0.00088 -0.00108 -0.00020
Na3 -0.00240 -0.00108 -0.00017
Na4 0.03785 -0.00082 -0.00172
Na5 -0.00087 -0.00015 -0.00051
Na6 -0.00062 -0.00088 0.00082
Na7 -0.00013 0.00153 -0.00051
Na8 -0.00263 0.00200 -0.00224
Na9 0.00009 0.00041 0.00073
Na10 -0.00065 0.00057 -0.00012
Na11 -0.00076 -0.00071 0.00047
Na12 0.00150 0.00114 -0.00033
Na13 -0.00313 0.00131 -0.00156
Cl1 -0.00054 -0.00003 -0.00006
Cl2 -0.00021 0.00013 0.00000
Cl3 -0.00660 -0.00577 0.00483
Cl4 -0.00553 0.00560 0.00213
Cl5 -0.00201 0.00086 0.00062
Cl6 -0.00537 -0.00189 -0.00396
Cl7 -0.00005 -0.00144 0.00031
Cl8 -0.00050 0.00027 -0.00002
Cl9 0.00255 -0.00141 0.00117
Cl10 0.00099 0.00042 -0.00028
Cl11 0.00040 -0.00076 -0.00062
Cl12 0.00093 0.00048 -0.00032
Cl13 0.00032 -0.00036 0.00018
Cl14 0.00122 -0.00003 -0.00076
Cl15 0.00207 -0.00160 -0.00177
Cl16 0.00078 -0.00064 -0.00029
Cl17 0.00029 0.00039 0.00098
Cl18 -0.00745 0.00572 0.00179
Cl19 -0.00910 -0.00370 0.00588
Cl20 0.00056 0.00128 -0.00096
Cl21 -0.00098 0.00054 0.00042
Cl22 -0.00048 0.00076 0.00058
Cl23 0.00057 -0.00074 0.00077
Cl24 -0.00374 -0.00117 -0.00366
Cu1 0.00214 -0.00026 -0.00103
Cu2 0.00284 0.00145 -0.00083
Cu3 -0.00131 -0.00089 -0.00142
Cu4 0.00008 -0.00009 0.00287
Ag1 -0.00003 0.00078 0.00024
Ag2 -0.00132 0.00000 -0.00176

Na4 moved by 0.00001 0.01500 0.00000; energy -88166.710628
Li1 -0.00035 0.00074 0.00054
Li2 -0.00013 0.00150 0.00150
Li3 0.00048 0.00365 -0.00167
Li4 -0.00048 -0.00123 0.00073
Li5 0.00128 0.00180 0.00051
Na1 0.00047 0.00175 0.00267
Na2 0.00039 -0.00034 -0.00063
Na3 0.00167 0.00104 0.00066
Na4 0.00143 -0.04242 0.00228
Na5 0.00015 -0.00024 0.00007
Na6 0.00074 0.00027 -0.00050
Na7 -0.00024 0.00276 -0.00030
Na8 -0.00145 -0.00045 -0.00175
Na9 0.00047 0.00115 0.00076
Na10 -0.00035 0.00170 0.00002
Na11 0.00022 0.00047 -0.00055
Na12 -0.00100 -0.00067 -0.00109
Na13 -0.00143 -0.00097 -0.00146
Cl1 0.00002 0.00136 0.00001
Cl2 0.00003 -0.00138 0.00028
Cl3 0.00322 0.00655 -0.00496
Cl4 -0.00764 0.01263 0.00293
Cl5 -0.00207 -0.00205 0.00000
Cl6 0.00026 0.00232 0.00180
Cl7 0.00029 -0.00087 0.00082
Cl8 -0.00041 -0.00024 0.00049
Cl9 0.00197 -0.00152 0.00066
Cl10 -0.00039 0.00093 0.00015
Cl11 0.00024 -0.00127 -0.00034
Cl12 -0.00060 0.00117 0.00008
Cl13 -0.00055 -0.00080 0.00018
Cl14 0.00035 -0.00093 -0.00052
Cl15 -0.00081 -0.00027 -0.00196
Cl16 0.00023 -0.00133 -0.00024
Cl17 0.00022 -0.00133 0.00085
Cl18 -0.00718 0.00961 0.00214
Cl19 0.00457 0.00385 -0.00302
Cl20 0.00096 0.00016 -0.00079
Cl21 -0.00076 0.00133 -0.00008
Cl22 0.00010 0.00017 0.00117
Cl23 0.00134 -0.00090 0.00122
Cl24 0.00257 0.00332 0.00271
Cu1 0.00074 0.00242 -0.00179
Cu2 -0.00100 -0.00043 -0.00316
Cu3 -0.00112 -0.00088 -0.00171
Cu4 0.00268 -0.00287 0.00159
Ag1 0.00045 0.00066 0.00000
Ag2 0.00043 0.00007 -0.00031

Na4 moved by -0.00001 -0.01500 0.00000; energy -88166.710624
Li1 -0.00059 -0.00074 0.00071
Li2 -0.00086 -0.00124 -0.00252
Li3 -0.00018 -0.00332 0.00099
Li4 0.00074 0.00305 -0.00175
Li5 -0.00194 0.00054 -0.00066
Na1 -0.00045 -0.00225 -0.00280
Na2 0.00022 -0.00153 0.00003
Na3 -0.00168 -0.00020 -0.00021
Na4 -0.00055 0.04260 -0.00342
Na5 -0.00010 0.00036 -0.00060
Na6 -0.00026 -0.00106 0.00103
Na7 0.00150 -0.00034 -0.00098
Na8 0.00135 0.00128 0.00062
Na9 0.00045 -0.00025 0.00073
Na10 0.00091 -0.00204 -0.00053
Na11 -0.00044 -0.00060 0.00033
Na12 0.00022 0.00176 0.00051
Na13 0.00127 0.00139 0.00159
Cl1 -0.00065 -0.00028 0.00089
Cl2 -0.00002 0.00106 0.00033
Cl3 -0.00504 -0.00690 0.00492
Cl4 0.00522 -0.01282 -0.00003
Cl5 -0.00125 0.00306 0.00058
Cl6 -0.00164 -0.00316 -0.00084
Cl7 -0.00048 -0.00104 -0.00075
Cl8 -0.00033 0.00017 -0.00004
Cl9 0.00099 -0.00145 0.00172
Cl10 0.00035 0.00005 -0.00024
Cl11 0.00001 -0.00052 -0.00075
Cl12 0.00024 0.00003 -0.00014
Cl13 -0.00027 -0.00026 0.00034
Cl14 0.00021 0.00053 -0.00120
Cl15 -0.00030 -0.00261 -0.00151
Cl16 -0.00027 -0.00005 -0.00056
Cl17 0.00139 0.00228 0.00104
Cl18 0.00581 -0.01175 -0.00059
Cl19 -0.00471 -0.00412 0.00442
Cl20 0.00079 0.00198 -0.00053
Cl21 -0.00110 0.00042 0.00147
Cl22 0.00006 0.00054 0.00063
Cl23 0.00050 0.00009 -0.00059
Cl24 -0.00085 -0.00268 -0.00212
Cu1 0.00022 -0.00206 0.00136
Cu2 0.00094 0.00088 -0.00025
Cu3 -0.00067 -0.00087 -0.00135
Cu4 0.00129 0.00099 0.00185
Ag1 0.00058 0.00062 0.00030
Ag2 -0.00060 0.00047 -0.00143

Na4 moved by 0.00002 0.00218 0.01484; energy -88166.710641
Li1 -0.00046 -0.00001 0.00071
Li2 -0.00102 0.00251 0.00041
Li3 0.00088 -0.00055 -0.00142
Li4 -0.00118 0.00168 0.00024
Li5 -0.00029 0.00128 -0.00205
Na1 -0.00042 0.00265 0.00136
Na2 0.00019 -0.00114 0.00032
Na3 0.00070 0.00109 -0.00177
Na4 0.00173 -0.00322 -0.03992
Na5 0.00101 0.00060 0.00147
Na6 -0.00012 -0.00089 0.00106
Na7 0.00058 0.00139 -0.00098
Na8 0.00144 -0.00100 -0.00135
Na9 0.00058 0.00047 0.00084
Na10 0.00003 0.00020 -0.00053
Na11 -0.00056 -0.00063 0.00066
Na12 -0.00067 -0.00041 0.00360
Na13 0.00124 -0.00136 -0.00068
Cl1 0.00047 -0.00017 -0.00108
Cl2 0.00001 0.00006 0.00007
Cl3 -0.00451 -0.00488 0.00608
Cl4 -0.00244 0.00244 0.00320
Cl5 -0.00195 0.00008 0.00120
Cl6 0.00424 0.00209 0.01048
Cl7 -0.00032 -0.00021 -0.00030
Cl8 -0.00042 -0.00033 -0.00083
Cl9 0.00123 -0.00183 0.00126
Cl10 -0.00012 0.00062 -0.00095
Cl11 0.00002 -0.00068 -0.00094
Cl12 -0.00026 0.00105 -0.00074
Cl13 -0.00074 -0.00114 0.00014
Cl14 0.00076 -0.00001 -0.00043
Cl15 -0.00040 -0.00150 -0.00056
Cl16 0.00031 -0.00052 -0.00001
Cl17 0.00074 -0.00029 0.00154
Cl18 -0.00293 0.00242 0.00337
Cl19 -0.00577 -0.00290 0.00663
Cl20 0.00098 0.00154 -0.00082
Cl21 -0.00046 0.00068 -0.00078
Cl22 0.00050 0.00001 -0.00073
Cl23 0.00048 0.00027 -0.00018
Cl24 0.00548 0.00286 0.00829
Cu1 0.00125 -0.00056 -0.00120
Cu2 -0.00069 -0.00266 0.00144
Cu3 -0.00100 -0.00092 -0.00086
Cu4 0.00054 -0.00010 0.00210
Ag1 0.00043 0.00094 0.00110
Ag2 0.00091 0.00101 0.00148

Na4 moved by -0.00002 -0.00218 -0.01484; energy -88166.710654
Li1 -0.00049 0.00001 0.00053
Li2 0.00001 -0.00222 -0.00145
Li3 -0.00058 0.00092 0.00071
Li4 0.00145 0.00012 -0.00125
Li5 -0.00036 0.00105 0.00191
Na1 0.00043 -0.00317 -0.00146
Na2 0.00043 -0.00073 -0.00092
Na3 -0.00073 -0.00024 0.00220
Na4 -0.00096 0.00349 0.03922
Na5 -0.00098 -0.00048 -0.00201
Na6 0.00060 0.00010 -0.00053
Na7 0.00069 0.00102 -0.00031
Na8 -0.00154 0.00185 0.00023
Na9 0.00035 0.00044 0.00065
Na10 0.00052 -0.00053 0.00001
Na11 0.00035 0.00051 -0.00088
Na12 -0.00011 0.00147 -0.00412
Na13 -0.00139 0.00177 0.00079
Cl1 -0.00108 0.00124 0.00197
Cl2 -0.00001 -0.00038 0.00055
Cl3 0.00275 0.00450 -0.00626
Cl4 0.00056 -0.00358 -0.00041
Cl5 -0.00138 0.00092 -0.00063
Cl6 -0.00611 -0.00310 -0.01037
Cl7 0.00012 -0.00170 0.00036
Cl8 -0.00032 0.00026 0.00128
Cl9 0.00174 -0.00114 0.00111
Cl10 0.00009 0.00036 0.00086
Cl11 0.00023 -0.00110 -0.00014
Cl12 -0.00010 0.00016 0.00068
Cl13 -0.00008 0.00008 0.00038
Cl14 -0.00020 -0.00040 -0.00129
Cl15 -0.00072 -0.00138 -0.00291
Cl16 -0.00035 -0.00086 -0.00080
Cl17 0.00088 0.00124 0.00037
Cl18 0.00101 -0.00390 -0.00165
Cl19 0.00574 0.00278 -0.00527
Cl20 0.00076 0.00059 -0.00051
Cl21 -0.00141 0.00107 0.00216
Cl22 -0.00033 0.00069 0.00252
Cl23 0.00136 -0.00108 0.00081
Cl24 -0.00334 -0.00197 -0.00718
Cu1 -0.00029 0.00089 0.00080
Cu2 0.00065 0.00316 -0.00489
Cu3 -0.00079 -0.00083 -0.00220
Cu4 0.00342 -0.00178 0.00133
Ag1 0.00060 0.00035 -0.00081
Ag2 -0.00108 -0.00046 -0.00321

Na5 moved by 0.01500 0.00000 0.00000; energy -88166.710656
Li1 -0.00004 0.00009 0.00070
Li2 0.00041 0.00047 -0.00072
Li3 0.00055 0.00019 -0.00034
Li4 0.00293 0.00046 -0.00206
Li5 -0.00211 0.00072 -0.00062
Na1 0.00264 -0.00161 0.00146
Na2 0.00131 -0.00165 -0.00054
Na3 0.00031 0.00043 0.00033
Na4 0.00132 0.00027 0.00049
Na5 -0.03855 0.00896 -0.00540
Na6 -0.00167 -0.00014 -0.00036
Na7 -0.00007 0.00137 -0.00073
Na8 -0.00219 0.00075 -0.00086
Na9 -0.00152 0.00079 0.00143
Na10 0.00118 0.00033 -0.00060
Na11 0.00095 -0.00066 -0.00036
Na12 0.00266 -0.00007 -0.00240
Na13 0.00069 0.00030 0.00066
Cl1 0.00279 0.00115 -0.00094
Cl2 0.00005 -0.00017 0.00061
Cl3 -0.00039 0.00012 0.00005
Cl4 -0.00101 -0.00095 0.00136
Cl5 -0.00105 0.00072 -0.00012
Cl6 0.00717 0.00213 0.00740
Cl7 0.00065 -0.00102 0.00020
Cl8 0.00561 -0.00598 -0.00070
Cl9 0.00536 0.00004 -0.00164
Cl10 0.00860 -0.00841 -0.00331
Cl11 0.00040 -0.00132 -0.00059
Cl12 0.00602 0.00354 0.00692
Cl13 -0.00005 -0.00031 -0.00030
Cl14 0.00042 -0.00057 -0.00061
Cl15 -0.00001 -0.00100 -0.00205
Cl16 0.00014 -0.00074 -0.00012
Cl17 0.00043 0.00038 0.00092
Cl18 -0.00191 -0.00058 0.00079
Cl19 -0.00158 -0.00011 0.00074
Cl20 0.00027 0.00105 -0.00077
Cl21 -0.00311 0.00064 0.00078
Cl22 -0.00092 0.00040 0.00104
Cl23 -0.00003 -0.00056 0.00025
Cl24 -0.00002 0.00043 0.00008
Cu1 0.00073 0.00032 -0.00007
Cu2 0.00155 0.00197 -0.00212
Cu3 0.00064 0.00024 -0.00161
Cu4 -0.00017 -0.00221 0.00220
Ag1 -0.00167 0.00067 0.00100
Ag2 0.00234 -0.00085 0.00050

Na5 moved by -0.01500 0.00000 0.00000; energy -88166.710655
Li1 -0.00091 -0.00009 0.00054
Li2 -0.00142 -0.00021 -0.00032
Li3 -0.00025 0.00018 -0.00036
Li4 -0.00269 0.00136 0.00108
Li5 0.00146 0.00162 0.00047
Na1 -0.00261 0.00111 -0.00152
Na2 -0.00069 -0.00022 -0.00005
Na3 -0.00034 0.00043 0.00011
Na4 -0.00047 0.00002 -0.00148
Na5 0.03860 -0.00902 0.00464
Na6 0.00214 -0.00065 0.00091
Na7 0.00134 0.00104 -0.00056
Na8 0.00209 0.00009 -0.00028
Na9 0.00245 0.00013 0.00005
Na10 -0.00062 -0.00067 0.00008
Na11 -0.00116 0.00054 0.00014
Na12 -0.00341 0.00113 0.00179
Na13 -0.00084 0.00011 -0.00052
Cl1 -0.00336 -0.00002 0.00173
Cl2 -0.00005 -0.00014 0.00001
Cl3 -0.00119 -0.00030 -0.00035
Cl4 -0.00090 -0.00015 0.00146
Cl5 -0.00228 0.00028 0.00070
Cl6 -0.00824 -0.00279 -0.00605
Cl7 -0.00084 -0.00089 -0.00014
Cl8 -0.00620 0.00560 0.00110
Cl9 -0.00249 -0.00311 0.00419
Cl10 -0.00891 0.00987 0.00334
Cl11 -0.00015 -0.00046 -0.00049
Cl12 -0.00657 -0.00247 -0.00734
Cl13 -0.00077 -0.00076 0.00082
Cl14 0.00015 0.00016 -0.00111
Cl15 -0.00110 -0.00188 -0.00142
Cl16 -0.00017 -0.00064 -0.00069
Cl17 0.00119 0.00057 0.00098
Cl18 -0.00001 -0.00090 0.00090
Cl19 0.00133 -0.00017 0.00076
Cl20 0.00148 0.00108 -0.00055
Cl21 0.00125 0.00111 0.00060
Cl22 0.00109 0.00031 0.00076
Cl23 0.00188 -0.00025 0.00038
Cl24 0.00171 0.00022 0.00048
Cu1 0.00023 0.00001 -0.00035
Cu2 -0.00160 -0.00150 -0.00128
Cu3 -0.00244 -0.00200 -0.00147
Cu4 0.00414 0.00033 0.00125
Ag1 0.00271 0.00059 -0.00070
Ag2 -0.00252 0.00141 -0.00225

Na5 moved by 0.00001 0.01500 0.00000; energy -88166.710647
Li1 -0.00051 0.00085 0.00073
Li2 -0.00003 0.00078 -0.00094
Li3 0.00009 0.00039 -0.00042
Li4 -0.00008 -0.00156 0.00036
Li5 -0.00097 0.00050 -0.00092
Na1 -0.00148 -0.00122 -0.00162
Na2 -0.00035 0.00105 -0.00022
Na3 -0.00003 0.00047 0.00023
Na4 0.00063 -0.00016 0.00009
Na5 0.00904 -0.03975 -0.00836
Na6 0.00078 0.00145 0.00257
Na7 0.00073 0.00183 -0.00095
Na8 0.00018 0.00210 0.00175
Na9 0.00093 0.00444 -0.00113
Na10 0.00075 0.00056 -0.00067
Na11 -0.00065 0.00149 -0.00005
Na12 -0.00126 -0.00136 0.00097
Na13 0.00015 -0.00009 0.00043
Cl1 0.00107 0.00337 -0.00123
Cl2 -0.00016 -0.00130 0.00032
Cl3 -0.00087 0.00077 -0.00072
Cl4 -0.00100 -0.00093 0.00138
Cl5 -0.00118 0.00000 0.00119
Cl6 0.00250 0.00284 0.00391
Cl7 -0.00066 -0.00256 -0.00016
Cl8 -0.00591 0.01001 0.00147
Cl9 0.00265 0.00220 -0.00096
Cl10 -0.00943 0.01334 0.00428
Cl11 -0.00033 -0.00238 -0.00069
Cl12 0.00201 0.00356 0.00325
Cl13 -0.00006 -0.00103 0.00105
Cl14 0.00021 -0.00064 -0.00058
Cl15 -0.00043 -0.00074 -0.00236
Cl16 -0.00002 -0.00164 -0.00046
Cl17 0.00085 0.00003 0.00105
Cl18 -0.00148 -0.00033 0.00088
Cl19 0.00029 -0.00032 0.00027
Cl20 0.00102 0.00026 -0.00034
Cl21 -0.00065 0.00203 0.00073
Cl22 0.00032 -0.00023 0.00111
Cl23 0.00123 -0.00069 -0.00011
Cl24 0.00033 0.00078 0.00013
Cu1 0.00061 0.00087 -0.00009
Cu2 0.00044 0.00085 -0.00171
Cu3 -0.00013 -0.00047 -0.00154
Cu4 0.00105 -0.00258 0.00182
Ag1 0.00101 0.00424 -0.00152
Ag2 -0.00117 -0.00110 -0.00226

Na5 moved by -0.00001 -0.01500 0.00000; energy -88166.710645
Li1 -0.00044 -0.00085 0.00051
Li2 -0.00097 -0.00053 -0.00010
Li3 0.00021 -0.00002 -0.00028
Li4 0.00035 0.00337 -0.00138
Li5 0.00032 0.00183 0.00077
Na1 0.00149 0.00075 0.00153
Na2 0.00097 -0.00292 -0.00038
Na3 0.00001 0.00037 0.00021
Na4 0.00021 0.00045 -0.00109
Na5 -0.00891 0.03991 0.00769
Na6 -0.00031 -0.00226 -0.00206
Na7 0.00053 0.00058 -0.00034
Na8 -0.00028 -0.00124 -0.00286
Na9 -0.00001 -0.00358 0.00265
Na10 -0.00019 -0.00089 0.00015
Na11 0.00043 -0.00161 -0.00017
Na12 0.00048 0.00245 -0.00154
Na13 -0.00030 0.00050 -0.00030
Cl1 -0.00164 -0.00225 0.00203
Cl2 0.00016 0.00098 0.00030
Cl3 -0.00071 -0.00096 0.00042
Cl4 -0.00091 -0.00016 0.00144
Cl5 -0.00214 0.00099 -0.00062
Cl6 -0.00384 -0.00372 -0.00293
Cl7 0.00045 0.00064 0.00022
Cl8 0.00569 -0.01076 -0.00115
Cl9 0.00024 -0.00521 0.00345
Cl10 0.00875 -0.01174 -0.00416
Cl11 0.00059 0.00060 -0.00039
Cl12 -0.00239 -0.00232 -0.00334
Cl13 -0.00076 -0.00003 -0.00052
Cl14 0.00035 0.00023 -0.00114
Cl15 -0.00068 -0.00214 -0.00111
Cl16 -0.00001 0.00026 -0.00035
Cl17 0.00077 0.00092 0.00085
Cl18 -0.00044 -0.00116 0.00081
Cl19 -0.00054 0.00004 0.00124
Cl20 0.00072 0.00187 -0.00098
Cl21 -0.00121 -0.00029 0.00065
Cl22 -0.00015 0.00094 0.00069
Cl23 0.00061 -0.00013 0.00075
Cl24 0.00136 -0.00013 0.00043
Cu1 0.00036 -0.00054 -0.00032
Cu2 -0.00050 -0.00040 -0.00169
Cu3 -0.00166 -0.00127 -0.00153
Cu4 0.00291 0.00070 0.00163
Ag1 0.00003 -0.00291 0.00179
Ag2 0.00100 0.00163 0.00053

Na5 moved by 0.00002 0.00218 0.01484; energy -88166.710660
Li1 -0.00043 0.00000 0.00079
Li2 -0.00153 -0.00086 0.00013
Li3 0.00002 0.00031 0.00043
Li4 -0.00182 0.00159 -0.00050
Li5 0.00004 0.00098 0.00291
Na1 0.00120 -0.00177 -0.00068
Na2 0.00013 -0.00041 -0.00058
Na3 0.00000 0.00033 0.00092
Na4 0.00069 0.00043 0.00128
Na5 -0.00364 -0.01364 -0.03612
Na6 0.00007 0.00175 0.00133
Na7 0.00064 0.00092 0.00006
Na8 -0.00042 0.00299 0.00123
Na9 0.00108 -0.00084 -0.00037
Na10 -0.00045 -0.00096 0.00051
Na11 -0.00027 0.00047 -0.00044
Na12 -0.00238 0.00123 0.00009
Na13 0.00047 0.00066 0.00150
Cl1 -0.00217 -0.00004 0.00393
Cl2 0.00012 0.00013 0.00004
Cl3 -0.00040 -0.00071 -0.00161
Cl4 -0.00084 -0.00061 0.00033
Cl5 -0.00221 0.00116 -0.00048
Cl6 0.00619 0.00253 0.00910
Cl7 -0.00003 -0.00188 0.00065
Cl8 -0.00227 0.00291 0.00282
Cl9 -0.00083 -0.00339 0.00630
Cl10 -0.00344 0.00491 0.00315
Cl11 0.00000 -0.00158 0.00016
Cl12 0.00616 0.00490 0.00990
Cl13 -0.00081 -0.00005 0.00023
Cl14 0.00029 -0.00038 -0.00211
Cl15 -0.00040 -0.00179 -0.00345
Cl16 0.00000 -0.00043 -0.00072
Cl17 0.00082 0.00061 0.00054
Cl18 -0.00076 -0.00064 -0.00002
Cl19 -0.00079 -0.00069 0.00022
Cl20 0.00097 0.00089 -0.00032
Cl21 -0.00099 0.00119 0.00211
Cl22 0.00040 0.00024 0.00163
Cl23 0.00078 -0.00078 0.00015
Cl24 0.00086 0.00042 -0.00047
Cu1 0.00048 0.00024 0.00002
Cu2 0.00115 0.00232 -0.00265
Cu3 0.00027 0.00005 -0.00312
Cu4 0.00174 -0.00077 0.00457
Ag1 0.00146 -0.00069 -0.00134
Ag2 0.00088 -0.00128 -0.00208

Na5 moved by -0.00002 -0.00218 -0.01484; energy -88166.710666
Li1 -0.00052 0.00000 0.00045
Li2 0.00053 0.00112 -0.00118
Li3 0.00028 0.00005 -0.00113
Li4 0.00208 0.00023 -0.00053
Li5 -0.00070 0.00134 -0.00304
Na1 -0.00119 0.00129 0.00058
Na2 0.00048 -0.00146 -0.00002
Na3 -0.00003 0.00052 -0.00048
Na4 0.00015 -0.00014 -0.00228
Na5 0.00382 0.01377 0.03579
Na6 0.00041 -0.00257 -0.00079
Na7 0.00063 0.00150 -0.00135
Na8 0.00032 -0.00210 -0.00236
Na9 -0.00015 0.00175 0.00185
Na10 0.00101 0.00062 -0.00103
Na11 0.00006 -0.00060 0.00021
Na12 0.00162 -0.00015 -0.00065
Na13 -0.00062 -0.00026 -0.00137
Cl1 0.00170 0.00127 -0.00327
Cl2 -0.00012 -0.00045 0.00058
Cl3 -0.00118 0.00053 0.00130
Cl4 -0.00106 -0.00049 0.00250
Cl5 -0.00112 -0.00015 0.00106
Cl6 -0.00712 -0.00317 -0.00780
Cl7 -0.00017 -0.00004 -0.00058
Cl8 0.00153 -0.00298 -0.00235
Cl9 0.00358 0.00023 -0.00366
Cl10 0.00338 -0.00391 -0.00329
Cl11 0.00025 -0.00020 -0.00125
Cl12 -0.00705 -0.00394 -0.01052
Cl13 -0.00001 -0.00102 0.00029
Cl14 0.00028 -0.00002 0.00039
Cl15 -0.00071 -0.00109 -0.00003
Cl16 -0.00004 -0.00096 -0.00008
Cl17 0.00080 0.00034 0.00135
Cl18 -0.00117 -0.00084 0.00171
Cl19 0.00053 0.00041 0.00128
Cl20 0.00077 0.00124 -0.00100
Cl21 -0.00086 0.00055 -0.00073
Cl22 -0.00024 0.00046 0.00016
Cl23 0.00107 -0.00003 0.00048
Cl24 0.00084 0.00023 0.00102
Cu1 0.00048 0.00010 -0.00044
Cu2 -0.00121 -0.00185 -0.00075
Cu3 -0.00207 -0.00180 0.00007
Cu4 0.00223 -0.00110 -0.00116
Ag1 -0.00042 0.00197 0.00165
Ag2 -0.00105 0.00183 0.00036

Na6 moved by 0.01500 0.00000 0.00000; energy -88166.710642
Li1 0.00248 0.00175 0.00126
Li2 0.00074 -0.00092 -0.00069
Li3 0.00249 -0.00022 -0.00178
Li4 0.00039 0.00077 -0.00071
Li5 -0.00302 0.00023 0.00000
Na1 0.00117 0.00003 0.00060
Na2 0.00344 -0.00233 0.00130
Na3 0.00033 0.00054 0.00032
Na4 0.00128 0.00064 -0.00093
Na5 -0.00188 0.00060 -0.00052
Na6 -0.04059 -0.00120 -0.00558
Na7 -0.00145 0.00161 -0.00110
Na8 -0.00069 0.00050 -0.00057
Na9 -0.00175 -0.00012 0.00070
Na10 0.00126 0.00006 0.00030
Na11 0.00072 0.00073 -0.00072
Na12 0.00228 0.00237 -0.00006
Na13 0.00199 -0.00104 0.00118
Cl1 0.00040 0.00045 0.00022
Cl2 0.00606 -0.00514 -0.00113
Cl3 0.00508 0.00270 -0.00417
Cl4 -0.00098 -0.00041 0.00170
Cl5 -0.00108 0.00088 0.00052
Cl6 -0.00074 -0.00086 0.00049
Cl7 0.00017 -0.00056 -0.00053
Cl8 0.00657 0.00267 0.00708
Cl9 0.00213 -0.00115 0.00090
Cl10 0.00030 0.00061 0.00035
Cl11 0.00578 0.00198 -0.00465
Cl12 0.00446 -0.00383 -0.00078
Cl13 0.00005 -0.00124 0.00019
Cl14 0.00781 0.00225 0.00674
Cl15 0.00026 -0.00125 -0.00213
Cl16 0.00023 -0.00112 -0.00024
Cl17 -0.00037 0.00029 0.00111
Cl18 -0.00193 -0.00060 0.00086
Cl19 -0.00049 -0.00012 0.00079
Cl20 0.00002 0.00110 -0.00062
Cl21 -0.00177 0.00074 0.00071
Cl22 -0.00070 0.00047 0.00069
Cl23 -0.00190 -0.00036 0.00002
Cl24 -0.00007 0.00026 -0.00003
Cu1 0.00085 0.00015 -0.00021
Cu2 0.00035 0.00027 -0.00173
Cu3 0.00148 -0.00163 -0.00178
Cu4 -0.00056 -0.00036 0.00284
Ag1 -0.00154 0.00043 0.00086
Ag2 0.00097 -0.00061 -0.00106

Na6 moved by -0.01500 0.00000 0.00000; energy -88166.710635
Li1 -0.00346 -0.00178 -0.00004
Li2 -0.00174 0.00119 -0.00035
Li3 -0.00219 0.00057 0.00106
Li4 -0.00013 0.00104 -0.00031
Li5 0.00237 0.00210 -0.00014
Na1 -0.00116 -0.00051 -0.00069
Na2 -0.00280 0.00044 -0.00186
Na3 -0.00036 0.00031 0.00013
Na4 -0.00044 -0.00035 -0.00006
Na5 0.00192 -0.00049 -0.00002
Na6 0.04117 0.00046 0.00614
Na7 0.00272 0.00082 -0.00018
Na8 0.00059 0.00034 -0.00057
Na9 0.00268 0.00102 0.00078
Na10 -0.00070 -0.00040 -0.00081
Na11 -0.00093 -0.00085 0.00050
Na12 -0.00304 -0.00125 -0.00050
Na13 -0.00216 0.00147 -0.00107
Cl1 -0.00102 0.00062 0.00068
Cl2 -0.00586 0.00450 0.00167
Cl3 -0.00651 -0.00270 0.00363
Cl4 -0.00093 -0.00070 0.00112
Cl5 -0.00225 0.00011 0.00005
Cl6 -0.00066 0.00000 0.00044
Cl7 -0.00037 -0.00135 0.00060
Cl8 -0.00712 -0.00260 -0.00629
Cl9 0.00084 -0.00182 0.00148
Cl10 -0.00034 0.00037 -0.00043
Cl11 -0.00581 -0.00395 0.00386
Cl12 -0.00495 0.00530 0.00077
Cl13 -0.00087 0.00018 0.00033
Cl14 -0.00746 -0.00277 -0.00886
Cl15 -0.00137 -0.00163 -0.00134
Cl16 -0.00027 -0.00027 -0.00057
Cl17 0.00198 0.00067 0.00079
Cl18 0.00001 -0.00088 0.00083
Cl19 0.00024 -0.00016 0.00072
Cl20 0.00172 0.00104 -0.00071
Cl21 -0.00009 0.00100 0.00068
Cl22 0.00087 0.00024 0.00111
Cl23 0.00374 -0.00045 0.00062
Cl24 0.00176 0.00039 0.00059
Cu1 0.00012 0.00018 -0.00021
Cu2 -0.00040 0.00019 -0.00167
Cu3 -0.00329 -0.00011 -0.00126
Cu4 0.00453 -0.00153 0.00060
Ag1 0.00257 0.00086 -0.00056
Ag2 -0.00114 0.00115 -0.00068

Na6 moved by 0.00001 0.01500 0.00000; energy -88166.710690
Li1 0.00113 0.00027 0.00098
Li2 -0.00127 0.00227 -0.00043
Li3 -0.00035 -0.00199 0.00067
Li4 0.00013 0.00109 -0.00046
Li5 -0.00124 -0.00026 -0.00079
Na1 0.00022 -0.00033 0.00050
Na2 -0.00097 -0.00197 -0.00169
Na3 -0.00006 0.00120 0.00027
Na4 0.00090 0.00080 -0.00110
Na5 0.00028 0.00192 0.00166
Na6 -0.00068 -0.03362 -0.00408
Na7 0.00102 0.00300 0.00175
Na8 0.00015 0.00103 -0.00095
Na9 -0.00006 -0.00063 0.00040
Na10 0.00048 -0.00039 0.00017
Na11 0.00012 0.00047 -0.00046
Na12 0.00132 0.00125 0.00002
Na13 -0.00108 -0.00068 -0.00099
Cl1 -0.00055 -0.00146 0.00039
Cl2 -0.00545 0.00747 0.00241
Cl3 0.00293 0.00409 -0.00396
Cl4 -0.00100 -0.00131 0.00138
Cl5 -0.00147 0.00134 -0.00039
Cl6 -0.00084 -0.00096 0.00060
Cl7 0.00045 -0.00125 0.00107
Cl8 0.00245 0.00328 0.00389
Cl9 0.00167 -0.00106 0.00065
Cl10 -0.00023 -0.00039 -0.00016
Cl11 0.00266 0.00239 -0.00301
Cl12 -0.00461 0.00896 0.00115
Cl13 -0.00137 -0.00245 0.00010
Cl14 0.00272 0.00243 0.00199
Cl15 -0.00022 -0.00186 -0.00098
Cl16 -0.00004 -0.00099 -0.00035
Cl17 0.00127 0.00034 0.00046
Cl18 -0.00143 -0.00032 0.00089
Cl19 -0.00003 -0.00044 0.00091
Cl20 0.00067 0.00138 -0.00071
Cl21 -0.00048 0.00094 0.00000
Cl22 0.00038 -0.00028 0.00125
Cl23 0.00073 0.00080 0.00025
Cl24 0.00105 -0.00035 0.00054
Cu1 0.00036 0.00019 -0.00029
Cu2 -0.00016 0.00080 -0.00194
Cu3 -0.00197 -0.00322 -0.00013
Cu4 0.00233 0.00226 0.00038
Ag1 0.00104 0.00385 -0.00118
Ag2 -0.00088 0.00240 -0.00069

Na6 moved by -0.00001 -0.01500 0.00000; energy -88166.710703
Li1 -0.00209 -0.00025 0.00025
Li2 0.00028 -0.00200 -0.00062
Li3 0.00065 0.00237 -0.00137
Li4 0.00013 0.00072 -0.00056
Li5 0.00059 0.00258 0.00066
Na1 -0.00021 -0.00015 -0.00059
Na2 0.00158 0.00012 0.00110
Na3 0.00003 -0.00035 0.00017
Na4 -0.00006 -0.00052 0.00010
Na5 -0.00023 -0.00179 -0.00217
Na6 0.00101 0.03266 0.00473
Na7 0.00025 -0.00059 -0.00307
Na8 -0.00025 -0.00018 -0.00018
Na9 0.00099 0.00155 0.00108
Na10 0.00008 0.00005 -0.00068
Na11 -0.00034 -0.00059 0.00024
Na12 -0.00208 -0.00017 -0.00058
Na13 0.00092 0.00108 0.00112
Cl1 -0.00008 0.00253 0.00051
Cl2 0.00592 -0.00830 -0.00196
Cl3 -0.00436 -0.00419 0.00349
Cl4 -0.00091 0.00020 0.00144
Cl5 -0.00185 -0.00035 0.00097
Cl6 -0.00057 0.00010 0.00033
Cl7 -0.00065 -0.00066 -0.00102
Cl8 -0.00316 -0.00338 -0.00340
Cl9 0.00129 -0.00191 0.00173
Cl10 0.00019 0.00137 0.00007
Cl11 -0.00251 -0.00418 0.00200
Cl12 0.00381 -0.00719 -0.00110
Cl13 0.00057 0.00139 0.00043
Cl14 -0.00214 -0.00279 -0.00370
Cl15 -0.00089 -0.00102 -0.00248
Cl16 0.00000 -0.00040 -0.00045
Cl17 0.00035 0.00061 0.00144
Cl18 -0.00050 -0.00116 0.00080
Cl19 -0.00023 0.00016 0.00060
Cl20 0.00107 0.00075 -0.00061
Cl21 -0.00137 0.00081 0.00138
Cl22 -0.00021 0.00098 0.00055
Cl23 0.00111 -0.00162 0.00038
Cl24 0.00064 0.00100 0.00002
Cu1 0.00061 0.00015 -0.00012
Cu2 0.00011 -0.00034 -0.00146
Cu3 0.00018 0.00146 -0.00293
Cu4 0.00164 -0.00409 0.00303
Ag1 0.00000 -0.00260 0.00150
Ag2 0.00070 -0.00186 -0.00104

Na6 moved by 0.00002 0.00218 0.01484; energy -88166.710613
Li1 0.00083 0.00080 -0.00196
Li2 -0.00076 0.00082 -0.00066
Li3 -0.00138 0.00078 0.00010
Li4 0.00011 0.00094 0.00015
Li5 -0.00057 0.00005 0.00425
Na1 0.00070 0.00011 0.00192
Na2 0.00166 -0.00267 -0.00114
Na3 0.00013 0.00051 0.00035
Na4 -0.00005 -0.00051 0.00032
Na5 -0.00057 0.00263 0.00074
Na6 -0.00574 -0.00962 -0.04346
Na7 0.00019 0.00394 0.00084
Na8 -0.00023 0.00034 0.00005
Na9 0.00005 -0.00035 0.00508
Na10 0.00101 0.00030 0.00147
Na11 -0.00041 -0.00073 0.00060
Na12 0.00022 0.00124 -0.00253
Na13 0.00111 -0.00128 -0.00073
Cl1 -0.00055 0.00009 0.00131
Cl2 -0.00197 0.00259 0.00307
Cl3 -0.00438 -0.00237 0.00571
Cl4 -0.00087 -0.00066 0.00103
Cl5 -0.00103 0.00004 -0.00177
Cl6 -0.00075 -0.00070 -0.00043
Cl7 -0.00057 -0.00003 -0.00036
Cl8 0.00695 0.00400 0.01161
Cl9 0.00184 -0.00168 -0.00075
Cl10 0.00001 0.00050 -0.00021
Cl11 -0.00314 -0.00293 0.00475
Cl12 -0.00149 0.00272 0.00214
Cl13 -0.00074 -0.00128 0.00131
Cl14 0.00776 0.00291 0.01093
Cl15 -0.00099 -0.00066 -0.00188
Cl16 -0.00006 -0.00096 -0.00150
Cl17 0.00041 0.00000 0.00086
Cl18 -0.00109 -0.00056 0.00004
Cl19 -0.00019 -0.00003 0.00046
Cl20 0.00079 0.00129 -0.00150
Cl21 -0.00149 0.00059 0.00067
Cl22 0.00033 0.00047 0.00139
Cl23 0.00111 -0.00017 0.00207
Cl24 0.00127 0.00045 0.00081
Cu1 0.00038 0.00027 0.00043
Cu2 0.00033 0.00004 -0.00166
Cu3 -0.00221 -0.00014 -0.00214
Cu4 0.00333 -0.00228 0.00049
Ag1 0.00101 0.00023 -0.00102
Ag2 -0.00025 0.00095 -0.00128

Na6 moved by -0.00002 -0.00218 -0.01484; energy -88166.710607
Li1 -0.00178 -0.00080 0.00320
Li2 -0.00024 -0.00056 -0.00039
Li3 0.00169 -0.00042 -0.00079
Li4 0.00015 0.00087 -0.00117
Li5 -0.00008 0.00230 -0.00445
Na1 -0.00069 -0.00059 -0.00200
Na2 -0.00104 0.00080 0.00053
Na3 -0.00016 0.00034 0.00009
Na4 0.00090 0.00080 -0.00132
Na5 0.00061 -0.00249 -0.00127
Na6 0.00624 0.00872 0.04409
Na7 0.00108 -0.00157 -0.00214
Na8 0.00014 0.00051 -0.00118
Na9 0.00087 0.00124 -0.00353
Na10 -0.00046 -0.00064 -0.00199
Na11 0.00019 0.00061 -0.00083
Na12 -0.00100 -0.00016 0.00195
Na13 -0.00127 0.00169 0.00087
Cl1 -0.00007 0.00099 -0.00041
Cl2 0.00200 -0.00294 -0.00243
Cl3 0.00300 0.00237 -0.00619
Cl4 -0.00104 -0.00044 0.00179
Cl5 -0.00231 0.00096 0.00236
Cl6 -0.00065 -0.00016 0.00135
Cl7 0.00037 -0.00188 0.00043
Cl8 -0.00712 -0.00378 -0.01053
Cl9 0.00114 -0.00130 0.00313
Cl10 -0.00005 0.00048 0.00012
Cl11 0.00319 0.00103 -0.00570
Cl12 0.00113 -0.00152 -0.00222
Cl13 -0.00008 0.00022 -0.00079
Cl14 -0.00781 -0.00352 -0.01333
Cl15 -0.00012 -0.00223 -0.00160
Cl16 0.00003 -0.00043 0.00069
Cl17 0.00121 0.00095 0.00104
Cl18 -0.00083 -0.00092 0.00164
Cl19 -0.00006 -0.00025 0.00105
Cl20 0.00095 0.00084 0.00018
Cl21 -0.00037 0.00115 0.00071
Cl22 -0.00016 0.00024 0.00041
Cl23 0.00073 -0.00065 -0.00144
Cl24 0.00042 0.00020 -0.00025
Cu1 0.00059 0.00006 -0.00084
Cu2 -0.00038 0.00042 -0.00174
Cu3 0.00042 -0.00160 -0.00093
Cu4 0.00063 0.00039 0.00296
Ag1 0.00003 0.00106 0.00131
Ag2 0.00008 -0.00041 -0.00046

Na7 moved by 0.01500 0.00000 0.00000; energy -88166.710645
Li1 0.00217 -0.00066 -0.00057
Li2 0.00221 -0.00114 0.00098
Li3 0.00279 0.00191 -0.00008
Li4 0.00056 0.00088 -0.00060
Li5 -0.00288 0.00136 0.00096
Na1 0.00089 0.00015 -0.00056
Na2 0.00119 -0.00071 0.00032
Na3 0.00313 0.00249 0.00052
Na4 0.00119 -0.00073 -0.00042
Na5 -0.00068 0.00016 -0.00028
Na6 -0.00185 -0.00002 -0.00024
Na7 -0.04059 -0.00092 -0.00466
Na8 -0.00223 0.00082 -0.00084
Na9 -0.00158 -0.00027 0.00087
Na10 0.00293 -0.00141 0.00106
Na11 0.00109 0.00023 0.00042
Na12 0.00001 0.00060 -0.00029
Na13 0.00085 -0.00050 -0.00003
Cl1 0.00033 0.00091 -0.00011
Cl2 0.00860 0.00322 0.00813
Cl3 -0.00018 -0.00070 -0.00039
Cl4 0.00578 -0.00682 -0.00036
Cl5 0.00350 0.00466 -0.00342
Cl6 -0.00065 -0.00044 0.00085
Cl7 0.00061 -0.00097 -0.00005
Cl8 -0.00016 -0.00036 0.00034
Cl9 0.00213 -0.00116 0.00075
Cl10 0.00016 0.00009 0.00034
Cl11 0.00018 -0.00048 -0.00044
Cl12 0.00017 0.00066 0.00020
Cl13 0.00542 0.00163 -0.00273
Cl14 0.00467 -0.00365 -0.00152
Cl15 0.00010 -0.00175 -0.00183
Cl16 0.00601 0.00109 0.00486
Cl17 -0.00199 0.00035 0.00092
Cl18 -0.00190 -0.00077 0.00066
Cl19 -0.00137 0.00009 0.00072
Cl20 0.00002 0.00123 -0.00060
Cl21 -0.00121 0.00081 0.00072
Cl22 -0.00090 0.00068 0.00090
Cl23 -0.00012 -0.00052 0.00040
Cl24 -0.00021 0.00032 -0.00013
Cu1 0.00219 0.00000 -0.00168
Cu2 0.00034 0.00019 -0.00190
Cu3 -0.00053 -0.00097 -0.00147
Cu4 0.00094 -0.00083 0.00185
Ag1 -0.00222 -0.00004 0.00008
Ag2 0.00115 0.00128 -0.00168

Na7 moved by -0.01500 0.00000 0.00000; energy -88166.710627
Li1 -0.00313 0.00068 0.00183
Li2 -0.00319 0.00138 -0.00200
Li3 -0.00247 -0.00151 -0.00062
Li4 -0.00029 0.00093 -0.00042
Li5 0.00223 0.00096 -0.00110
Na1 -0.00088 -0.00064 0.00048
Na2 -0.00058 -0.00116 -0.00092
Na3 -0.00319 -0.00168 -0.00008
Na4 -0.00035 0.00101 -0.00057
Na5 0.00072 -0.00004 -0.00026
Na6 0.00232 -0.00079 0.00077
Na7 0.04177 0.00340 0.00324
Na8 0.00213 0.00004 -0.00028
Na9 0.00251 0.00117 0.00064
Na10 -0.00239 0.00109 -0.00160
Na11 -0.00130 -0.00035 -0.00064
Na12 -0.00079 0.00048 -0.00028
Na13 -0.00101 0.00091 0.00016
Cl1 -0.00095 0.00017 0.00100
Cl2 -0.00834 -0.00338 -0.00709
Cl3 -0.00139 0.00052 0.00008
Cl4 -0.00739 0.00534 0.00304
Cl5 -0.00671 -0.00346 0.00381
Cl6 -0.00075 -0.00043 0.00007
Cl7 -0.00081 -0.00094 0.00011
Cl8 -0.00058 0.00029 0.00011
Cl9 0.00084 -0.00181 0.00163
Cl10 -0.00020 0.00089 -0.00043
Cl11 0.00007 -0.00130 -0.00065
Cl12 -0.00053 0.00054 -0.00026
Cl13 -0.00649 -0.00286 0.00356
Cl14 -0.00424 0.00349 -0.00016
Cl15 -0.00121 -0.00113 -0.00164
Cl16 -0.00624 -0.00258 -0.00599
Cl17 0.00361 0.00060 0.00097
Cl18 -0.00002 -0.00072 0.00103
Cl19 0.00111 -0.00037 0.00078
Cl20 0.00172 0.00090 -0.00072
Cl21 -0.00065 0.00094 0.00066
Cl22 0.00107 0.00002 0.00090
Cl23 0.00196 -0.00030 0.00023
Cl24 0.00190 0.00033 0.00068
Cu1 -0.00122 0.00033 0.00126
Cu2 -0.00040 0.00027 -0.00150
Cu3 -0.00126 -0.00078 -0.00159
Cu4 0.00303 -0.00105 0.00159
Ag1 0.00326 0.00132 0.00021
Ag2 -0.00132 -0.00073 -0.00005

Na7 moved by 0.00001 0.01500 0.00000; energy -88166.710727
Li1 -0.00155 -0.00222 0.00200
Li2 -0.00149 -0.00105 -0.00175
Li3 0.00200 0.00064 0.00043
Li4 0.00007 0.00174 -0.00065
Li5 -0.00022 0.00538 -0.00143
Na1 0.00067 0.00036 -0.00087
Na2 0.00050 -0.00116 0.00026
Na3 0.00194 0.00096 0.00042
Na4 0.00010 0.00170 -0.00054
Na5 0.00019 0.00069 -0.00065
Na6 0.00063 0.00140 0.00281
Na7 -0.00163 -0.03037 -0.00467
Na8 0.00015 0.00220 0.00169
Na9 -0.00025 -0.00074 -0.00032
Na10 -0.00094 -0.00128 -0.00169
Na11 0.00013 -0.00020 0.00024
Na12 -0.00042 0.00127 -0.00026
Na13 -0.00060 0.00203 0.00022
Cl1 0.00000 0.00000 0.00123
Cl2 0.00305 0.00313 0.00356
Cl3 -0.00101 -0.00196 -0.00052
Cl4 -0.00633 0.00690 0.00314
Cl5 0.00169 0.00680 -0.00373
Cl6 -0.00070 -0.00134 0.00043
Cl7 -0.00026 -0.00065 -0.00088
Cl8 -0.00043 -0.00030 0.00048
Cl9 0.00197 -0.00225 0.00216
Cl10 -0.00015 0.00002 0.00013
Cl11 0.00019 -0.00036 -0.00118
Cl12 -0.00028 -0.00035 -0.00011
Cl13 0.00253 0.00251 -0.00184
Cl14 -0.00318 0.00688 -0.00004
Cl15 -0.00100 -0.00354 -0.00177
Cl16 0.00169 0.00241 0.00180
Cl17 0.00095 0.00189 0.00112
Cl18 -0.00090 -0.00144 0.00114
Cl19 0.00012 -0.00063 0.00048
Cl20 0.00016 0.00157 -0.00044
Cl21 -0.00096 0.00059 0.00086
Cl22 -0.00028 0.00073 0.00081
Cl23 0.00118 -0.00057 -0.00022
Cl24 0.00103 -0.00025 0.00052
Cu1 0.00044 -0.00195 0.00082
Cu2 0.00005 0.00030 -0.00159
Cu3 -0.00074 -0.00070 -0.00135
Cu4 0.00183 0.00052 0.00148
Ag1 -0.00022 -0.00029 -0.00038
Ag2 0.00025 0.00099 -0.00133

Na7 moved by -0.00001 -0.01500 0.00000; energy -88166.710693
Li1 0.00060 0.00220 -0.00075
Li2 0.00049 0.00132 0.00071
Li3 -0.00169 -0.00029 -0.00112
Li4 0.00019 0.00007 -0.00037
Li5 -0.00042 -0.00300 0.00125
Na1 -0.00066 -0.00084 0.00079
Na2 0.00011 -0.00071 -0.00086
Na3 -0.00199 -0.00009 0.00002
Na4 0.00075 -0.00140 -0.00046
Na5 -0.00015 -0.00057 0.00012
Na6 -0.00015 -0.00219 -0.00223
Na7 0.00272 0.03233 0.00363
Na8 -0.00025 -0.00136 -0.00286
Na9 0.00117 0.00163 0.00182
Na10 0.00149 0.00092 0.00117
Na11 -0.00034 0.00008 -0.00045
Na12 -0.00035 -0.00019 -0.00031
Na13 0.00043 -0.00162 -0.00009
Cl1 -0.00063 0.00108 -0.00035
Cl2 -0.00304 -0.00349 -0.00293
Cl3 -0.00058 0.00177 0.00022
Cl4 0.00482 -0.00831 -0.00047
Cl5 -0.00478 -0.00560 0.00406
Cl6 -0.00070 0.00047 0.00050
Cl7 0.00006 -0.00127 0.00094
Cl8 -0.00032 0.00024 -0.00004
Cl9 0.00100 -0.00072 0.00022
Cl10 0.00011 0.00095 -0.00022
Cl11 0.00006 -0.00142 0.00009
Cl12 -0.00008 0.00155 0.00005
Cl13 -0.00344 -0.00357 0.00244
Cl14 0.00337 -0.00679 -0.00159
Cl15 -0.00011 0.00068 -0.00169
Cl16 -0.00173 -0.00376 -0.00260
Cl17 0.00067 -0.00094 0.00077
Cl18 -0.00102 -0.00004 0.00055
Cl19 -0.00037 0.00034 0.00102
Cl20 0.00158 0.00057 -0.00088
Cl21 -0.00090 0.00116 0.00052
Cl22 0.00044 -0.00003 0.00099
Cl23 0.00066 -0.00024 0.00085
Cl24 0.00066 0.00090 0.00004
Cu1 0.00052 0.00229 -0.00123
Cu2 -0.00011 0.00017 -0.00182
Cu3 -0.00105 -0.00105 -0.00170
Cu4 0.00213 -0.00240 0.00196
Ag1 0.00126 0.00159 0.00067
Ag2 -0.00041 -0.00043 -0.00041

Na7 moved by 0.00002 0.00218 0.01484; energy -88166.710623
Li1 -0.00197 0.00085 0.00085
Li2 0.00092 -0.00148 -0.00167
Li3 0.00057 0.00087 -0.00293
Li4 0.00018 0.00088 -0.00020
Li5 0.00061 0.00031 -0.00148
Na1 -0.00048 -0.00070 0.00079
Na2 0.00093 -0.00057 0.00136
Na3 0.00083 0.00103 -0.00210
Na4 0.00024 0.00071 -0.00089
Na5 -0.00004 -0.00015 0.00043
Na6 -0.00016 0.00226 0.00178
Na7 -0.00368 -0.00747 -0.04184
Na8 -0.00050 0.00323 0.00120
Na9 0.00019 -0.00077 0.00455
Na10 0.00156 -0.00178 -0.00114
Na11 0.00054 0.00053 0.00176
Na12 -0.00027 0.00048 -0.00016
Na13 -0.00026 0.00061 -0.00024
Cl1 -0.00070 0.00152 0.00032
Cl2 0.00903 0.00453 0.01159
Cl3 -0.00095 -0.00038 0.00087
Cl4 -0.00337 0.00262 0.00371
Cl5 -0.00415 -0.00265 0.00555
Cl6 -0.00069 -0.00043 0.00001
Cl7 0.00005 -0.00125 -0.00183
Cl8 -0.00036 -0.00024 -0.00079
Cl9 0.00102 -0.00063 0.00093
Cl10 -0.00004 0.00031 -0.00146
Cl11 0.00038 -0.00115 -0.00195
Cl12 -0.00017 0.00072 -0.00012
Cl13 -0.00450 -0.00237 0.00554
Cl14 -0.00091 0.00169 0.00168
Cl15 -0.00067 -0.00221 -0.00091
Cl16 0.00540 0.00193 0.00868
Cl17 0.00077 0.00073 0.00252
Cl18 -0.00047 -0.00059 0.00134
Cl19 -0.00026 -0.00077 0.00042
Cl20 0.00055 0.00103 -0.00124
Cl21 -0.00093 0.00089 0.00032
Cl22 0.00007 0.00049 -0.00017
Cl23 0.00054 -0.00083 0.00019
Cl24 0.00136 0.00048 0.00104
Cu1 -0.00059 0.00073 0.00054
Cu2 -0.00015 0.00023 -0.00095
Cu3 -0.00090 -0.00076 -0.00121
Cu4 0.00201 -0.00125 0.00110
Ag1 0.00031 -0.00043 0.00405
Ag2 -0.00084 -0.00079 0.00014

Na7 moved by -0.00002 -0.00218 -0.01484; energy -88166.710637
Li1 0.00102 -0.00084 0.00038
Li2 -0.00192 0.00173 0.00061
Li3 -0.00027 -0.00051 0.00222
Li4 0.00008 0.00093 -0.00082
Li5 -0.00126 0.00201 0.00134
Na1 0.00049 0.00022 -0.00087
Na2 -0.00031 -0.00130 -0.00196
Na3 -0.00085 -0.00018 0.00255
Na4 0.00060 -0.00041 -0.00011
Na5 0.00008 0.00027 -0.00096
Na6 0.00064 -0.00303 -0.00123
Na7 0.00492 0.00985 0.04046
Na8 0.00040 -0.00242 -0.00234
Na9 0.00073 0.00170 -0.00311
Na10 -0.00100 0.00145 0.00063
Na11 -0.00075 -0.00066 -0.00199
Na12 -0.00051 0.00060 -0.00041
Na13 0.00010 -0.00021 0.00037
Cl1 0.00007 -0.00044 0.00058
Cl2 -0.00842 -0.00458 -0.01038
Cl3 -0.00062 0.00020 -0.00117
Cl4 0.00152 -0.00377 -0.00088
Cl5 0.00096 0.00381 -0.00507
Cl6 -0.00071 -0.00043 0.00091
Cl7 -0.00026 -0.00065 0.00190
Cl8 -0.00038 0.00017 0.00124
Cl9 0.00195 -0.00234 0.00144
Cl10 0.00001 0.00067 0.00137
Cl11 -0.00012 -0.00063 0.00086
Cl12 -0.00019 0.00049 0.00006
Cl13 0.00343 0.00115 -0.00482
Cl14 0.00146 -0.00209 -0.00342
Cl15 -0.00045 -0.00067 -0.00257
Cl16 -0.00595 -0.00351 -0.01008
Cl17 0.00085 0.00022 -0.00062
Cl18 -0.00145 -0.00089 0.00035
Cl19 0.00001 0.00049 0.00108
Cl20 0.00120 0.00110 -0.00009
Cl21 -0.00092 0.00086 0.00107
Cl22 0.00010 0.00021 0.00197
Cl23 0.00131 0.00001 0.00044
Cl24 0.00033 0.00017 -0.00048
Cu1 0.00157 -0.00040 -0.00094
Cu2 0.00009 0.00023 -0.00245
Cu3 -0.00090 -0.00098 -0.00186
Cu4 0.00196 -0.00063 0.00234
Ag1 0.00072 0.00170 -0.00371
Ag2 0.00067 0.00134 -0.00188

Na8 moved by 0.01500 0.00000 0.00000; energy -88166.710642
Li1 0.00007 -0.00001 0.00062
Li2 0.00026 0.00021 0.00056
Li3 0.00038 0.00042 -0.00025
Li4 0.00217 0.00209 -0.00049
Li5 -0.00183 0.00161 0.00032
Na1 0.00077 -0.00110 -0.00006
Na2 0.00095 -0.00059 -0.00072
Na3 0.00262 0.00008 -0.00139
Na4 0.00301 -0.00127 0.00122
Na5 -0.00212 0.00029 -0.00066
Na6 -0.00040 -0.00020 0.00005
Na7 -0.00154 0.00140 -0.00113
Na8 -0.04033 -0.00028 0.00477
Na9 -0.00134 0.00039 0.00155
Na10 0.00153 -0.00089 -0.00043
Na11 0.00269 -0.00103 0.00128
Na12 -0.00012 0.00047 -0.00049
Na13 0.00079 0.00053 -0.00019
Cl1 0.00017 0.00056 0.00030
Cl2 0.00009 -0.00056 0.00044
Cl3 0.00002 -0.00030 -0.00052
Cl4 0.00484 0.00170 0.00636
Cl5 -0.00091 0.00022 0.00014
Cl6 0.00639 -0.00711 -0.00184
Cl7 0.00511 0.00383 -0.00555
Cl8 -0.00011 -0.00004 0.00059
Cl9 0.00198 -0.00190 0.00100
Cl10 0.00585 0.00283 0.00459
Cl11 0.00025 -0.00077 -0.00090
Cl12 -0.00018 0.00002 0.00037
Cl13 -0.00048 -0.00016 0.00023
Cl14 0.00034 -0.00022 -0.00051
Cl15 0.00520 0.00268 -0.00783
Cl16 0.00536 -0.00556 -0.00147
Cl17 -0.00034 0.00019 0.00085
Cl18 -0.00172 -0.00067 0.00065
Cl19 -0.00292 0.00003 0.00043
Cl20 0.00009 0.00098 -0.00081
Cl21 -0.00180 0.00065 0.00088
Cl22 -0.00100 0.00055 0.00115
Cl23 0.00059 -0.00053 0.00031
Cl24 0.00007 0.00056 0.00015
Cu1 0.00222 0.00129 -0.00030
Cu2 0.00347 0.00107 -0.00285
Cu3 -0.00050 -0.00076 -0.00157
Cu4 0.00052 -0.00085 0.00093
Ag1 -0.00147 -0.00036 0.00009
Ag2 0.00133 0.00048 0.00012

Na8 moved by -0.01500 0.00000 0.00000; energy -88166.710645
Li1 -0.00102 0.00001 0.00062
Li2 -0.00126 0.00005 -0.00161
Li3 -0.00009 -0.00006 -0.00044
Li4 -0.00192 -0.00030 -0.00053
Li5 0.00118 0.00074 -0.00047
Na1 -0.00076 0.00062 -0.00003
Na2 -0.00034 -0.00128 0.00012
Na3 -0.00266 0.00078 0.00187
Na4 -0.00214 0.00153 -0.00219
Na5 0.00216 -0.00016 0.00014
Na6 0.00088 -0.00060 0.00048
Na7 0.00281 0.00100 -0.00017
Na8 0.03996 0.00113 -0.00580
Na9 0.00227 0.00050 -0.00005
Na10 -0.00097 0.00055 -0.00009
Na11 -0.00292 0.00093 -0.00153
Na12 -0.00066 0.00061 -0.00008
Na13 -0.00094 -0.00012 0.00032
Cl1 -0.00079 0.00052 0.00060
Cl2 -0.00009 0.00025 0.00018
Cl3 -0.00160 0.00012 0.00021
Cl4 -0.00648 -0.00264 -0.00321
Cl5 -0.00242 0.00077 0.00043
Cl6 -0.00748 0.00587 0.00260
Cl7 -0.00523 -0.00560 0.00542
Cl8 -0.00063 -0.00003 -0.00015
Cl9 0.00099 -0.00107 0.00138
Cl10 -0.00609 -0.00198 -0.00501
Cl11 -0.00001 -0.00101 -0.00018
Cl12 -0.00018 0.00118 -0.00043
Cl13 -0.00034 -0.00091 0.00029
Cl14 0.00022 -0.00019 -0.00121
Cl15 -0.00637 -0.00571 0.00458
Cl16 -0.00557 0.00449 0.00073
Cl17 0.00195 0.00076 0.00105
Cl18 -0.00020 -0.00082 0.00104
Cl19 0.00268 -0.00031 0.00108
Cl20 0.00166 0.00115 -0.00051
Cl21 -0.00006 0.00109 0.00051
Cl22 0.00117 0.00016 0.00065
Cl23 0.00125 -0.00029 0.00032
Cl24 0.00162 0.00009 0.00040
Cu1 -0.00125 -0.00094 -0.00011
Cu2 -0.00348 -0.00061 -0.00060
Cu3 -0.00129 -0.00098 -0.00150
Cu4 0.00345 -0.00103 0.00251
Ag1 0.00250 0.00164 0.00021
Ag2 -0.00149 0.00007 -0.00185

Na8 moved by 0.00001 0.01500 0.00000; energy -88166.710670
Li1 -0.00042 0.00013 0.00075
Li2 -0.00029 -0.00015 0.00030
Li3 0.00018 0.00096 -0.00030
Li4 0.00138 0.00128 -0.00018
Li5 -0.00032 0.00395 -0.00116
Na1 -0.00039 0.00137 -0.00016
Na2 0.00076 -0.00042 -0.00081
Na3 -0.00053 -0.00152 0.00136
Na4 -0.00114 -0.00072 -0.00180
Na5 0.00035 0.00173 0.00204
Na6 0.00032 0.00021 0.00009
Na7 0.00102 0.00299 0.00196
Na8 -0.00079 -0.03711 0.00243
Na9 0.00068 0.00380 -0.00061
Na10 -0.00030 0.00176 -0.00016
Na11 -0.00130 -0.00120 -0.00157
Na12 -0.00053 0.00066 -0.00017
Na13 0.00047 0.00085 -0.00037
Cl1 -0.00028 0.00098 0.00004
Cl2 -0.00012 -0.00056 0.00050
Cl3 -0.00032 -0.00082 0.00048
Cl4 0.00106 0.00236 0.00393
Cl5 -0.00201 -0.00111 0.00023
Cl6 -0.00581 0.00799 0.00257
Cl7 0.00393 0.00601 -0.00631
Cl8 -0.00035 -0.00107 0.00021
Cl9 0.00084 -0.00376 0.00111
Cl10 0.00205 0.00342 0.00206
Cl11 0.00039 -0.00144 0.00010
Cl12 -0.00047 0.00007 0.00047
Cl13 -0.00043 0.00007 -0.00065
Cl14 0.00020 -0.00122 -0.00096
Cl15 0.00394 0.00424 -0.00809
Cl16 -0.00529 0.00818 0.00107
Cl17 0.00094 0.00014 0.00038
Cl18 -0.00087 -0.00134 0.00108
Cl19 0.00012 0.00126 0.00118
Cl20 0.00115 0.00076 -0.00049
Cl21 -0.00091 0.00053 0.00051
Cl22 -0.00055 0.00111 0.00111
Cl23 0.00099 -0.00082 0.00037
Cl24 0.00044 0.00084 0.00024
Cu1 0.00184 0.00046 0.00006
Cu2 -0.00016 -0.00315 -0.00122
Cu3 -0.00079 -0.00025 -0.00157
Cu4 0.00125 -0.00083 0.00059
Ag1 -0.00029 -0.00066 -0.00044
Ag2 0.00039 0.00004 -0.00025

Na8 moved by -0.00001 -0.01500 0.00000; energy -88166.710659
Li1 -0.00053 -0.00013 0.00049
Li2 -0.00071 0.00041 -0.00135
Li3 0.00012 -0.00060 -0.00040
Li4 -0.00113 0.00054 -0.00084
Li5 -0.00033 -0.00164 0.00104
Na1 0.00041 -0.00185 0.00007
Na2 -0.00015 -0.00145 0.00021
Na3 0.00050 0.00236 -0.00092
Na4 0.00198 0.00102 0.00081
Na5 -0.00031 -0.00162 -0.00261
Na6 0.00016 -0.00100 0.00045
Na7 0.00025 -0.00057 -0.00322
Na8 0.00065 0.03763 -0.00351
Na9 0.00025 -0.00286 0.00208
Na10 0.00085 -0.00210 -0.00035
Na11 0.00108 0.00107 0.00135
Na12 -0.00024 0.00043 -0.00040
Na13 -0.00062 -0.00044 0.00049
Cl1 -0.00034 0.00009 0.00086
Cl2 0.00012 0.00025 0.00012
Cl3 -0.00126 0.00063 -0.00080
Cl4 -0.00291 -0.00346 -0.00106
Cl5 -0.00133 0.00210 0.00034
Cl6 0.00483 -0.00921 -0.00183
Cl7 -0.00393 -0.00778 0.00610
Cl8 -0.00040 0.00100 0.00024
Cl9 0.00214 0.00081 0.00127
Cl10 -0.00210 -0.00241 -0.00218
Cl11 -0.00013 -0.00034 -0.00118
Cl12 0.00011 0.00114 -0.00053
Cl13 -0.00039 -0.00113 0.00117
Cl14 0.00036 0.00081 -0.00077
Cl15 -0.00520 -0.00719 0.00487
Cl16 0.00479 -0.00901 -0.00175
Cl17 0.00068 0.00082 0.00152
Cl18 -0.00105 -0.00014 0.00060
Cl19 -0.00038 -0.00155 0.00032
Cl20 0.00060 0.00138 -0.00083
Cl21 -0.00095 0.00121 0.00087
Cl22 0.00072 -0.00040 0.00069
Cl23 0.00086 0.00000 0.00026
Cl24 0.00125 -0.00019 0.00032
Cu1 -0.00087 -0.00014 -0.00046
Cu2 0.00009 0.00362 -0.00217
Cu3 -0.00101 -0.00150 -0.00150
Cu4 0.00271 -0.00105 0.00284
Ag1 0.00132 0.00194 0.00075
Ag2 -0.00055 0.00051 -0.00148

Na8 moved by 0.00002 0.00218 0.01484; energy -88166.710632
Li1 -0.00050 -0.00007 0.00117
Li2 -0.00006 0.00046 0.00110
Li3 0.00025 0.00013 -0.00021
Li4 0.00087 0.00174 -0.00211
Li5 0.00016 -0.00005 -0.00094
Na1 -0.00022 0.00042 -0.00039
Na2 -0.00024 -0.00144 0.00030
Na3 -0.00184 0.00111 0.00089
Na4 0.00184 -0.00116 -0.00131
Na5 -0.00022 0.00257 0.00152
Na6 0.00025 -0.00069 0.00092
Na7 0.00041 0.00374 0.00117
Na8 0.00510 -0.00198 -0.04133
Na9 0.00111 -0.00009 -0.00025
Na10 -0.00002 0.00032 -0.00046
Na11 0.00092 -0.00152 -0.00086
Na12 -0.00031 0.00055 0.00035
Na13 -0.00092 -0.00043 0.00079
Cl1 0.00000 0.00025 -0.00092
Cl2 0.00015 -0.00022 -0.00073
Cl3 -0.00143 0.00053 -0.00060
Cl4 0.00348 0.00213 0.00835
Cl5 -0.00178 -0.00013 0.00081
Cl6 -0.00379 0.00332 0.00376
Cl7 -0.00407 -0.00652 0.00762
Cl8 -0.00037 0.00013 -0.00015
Cl9 0.00133 -0.00220 0.00219
Cl10 0.00569 0.00368 0.00736
Cl11 -0.00018 -0.00034 -0.00069
Cl12 0.00034 0.00045 -0.00148
Cl13 -0.00019 -0.00060 -0.00149
Cl14 0.00039 0.00017 -0.00116
Cl15 -0.00681 -0.00734 0.00784
Cl16 -0.00156 0.00163 0.00220
Cl17 0.00046 0.00002 0.00052
Cl18 -0.00066 -0.00076 0.00135
Cl19 -0.00027 0.00039 0.00191
Cl20 0.00165 0.00149 -0.00017
Cl21 -0.00106 0.00020 0.00048
Cl22 0.00004 0.00049 0.00021
Cl23 0.00085 -0.00036 -0.00017
Cl24 0.00077 0.00036 -0.00044
Cu1 0.00056 0.00048 -0.00281
Cu2 -0.00226 0.00039 -0.00170
Cu3 -0.00101 -0.00095 -0.00110
Cu4 0.00233 -0.00140 0.00394
Ag1 0.00008 0.00014 0.00346
Ag2 0.00077 0.00094 0.00124

Na8 moved by -0.00002 -0.00218 -0.01484; energy -88166.710647
Li1 -0.00046 0.00008 0.00007
Li2 -0.00093 -0.00021 -0.00215
Li3 0.00005 0.00023 -0.00049
Li4 -0.00060 0.00007 0.00110
Li5 -0.00081 0.00238 0.00078
Na1 0.00023 -0.00089 0.00030
Na2 0.00085 -0.00043 -0.00089
Na3 0.00180 -0.00026 -0.00046
Na4 -0.00099 0.00145 0.00031
Na5 0.00026 -0.00248 -0.00207
Na6 0.00023 -0.00011 -0.00038
Na7 0.00085 -0.00129 -0.00245
Na8 -0.00503 0.00301 0.04029
Na9 -0.00018 0.00099 0.00175
Na10 0.00058 -0.00067 -0.00006
Na11 -0.00114 0.00140 0.00065
Na12 -0.00047 0.00053 -0.00092
Na13 0.00077 0.00084 -0.00066
Cl1 -0.00063 0.00083 0.00182
Cl2 -0.00015 -0.00010 0.00134
Cl3 -0.00015 -0.00071 0.00030
Cl4 -0.00503 -0.00306 -0.00524
Cl5 -0.00155 0.00112 -0.00023
Cl6 0.00247 -0.00426 -0.00283
Cl7 0.00410 0.00488 -0.00777
Cl8 -0.00038 -0.00020 0.00059
Cl9 0.00164 -0.00077 0.00018
Cl10 -0.00622 -0.00291 -0.00795
Cl11 0.00043 -0.00145 -0.00039
Cl12 -0.00069 0.00075 0.00142
Cl13 -0.00062 -0.00047 0.00201
Cl14 0.00017 -0.00057 -0.00056
Cl15 0.00537 0.00410 -0.01093
Cl16 0.00151 -0.00301 -0.00303
Cl17 0.00115 0.00093 0.00138
Cl18 -0.00126 -0.00072 0.00034
Cl19 0.00001 -0.00067 -0.00040
Cl20 0.00009 0.00065 -0.00115
Cl21 -0.00080 0.00154 0.00090
Cl22 0.00013 0.00022 0.00159
Cl23 0.00100 -0.00045 0.00080
Cl24 0.00092 0.00029 0.00100
Cu1 0.00040 -0.00015 0.00238
Cu2 0.00221 0.00007 -0.00169
Cu3 -0.00078 -0.00080 -0.00196
Cu4 0.00163 -0.00049 -0.00049
Ag1 0.00096 0.00115 -0.00319
Ag2 -0.00094 -0.00039 -0.00297

Na9 moved by 0.01500 0.00000 0.00000; energy -88166.710693
Li1 0.00047 0.00041 0.00168
Li2 -0.00009 0.00003 -0.00048
Li3 0.00151 0.00047 0.00059
Li4 0.00132 0.00014 -0.00048
Li5 -0.00279 0.00191 -0.00068
Na1 0.00312 0.00171 0.00040
Na2 0.00258 -0.00173 -0.00164
Na3 0.00100 0.00095 -0.00037
Na4 0.00079 0.00015 -0.00038
Na5 -0.00197 0.00053 0.00030
Na6 -0.00198 -0.00092 -0.00006
Na7 -0.00141 0.00050 -0.00082
Na8 -0.00186 0.00064 0.00006
Na9 -0.03401 -0.00254 0.00744
Na10 0.00364 -0.00087 -0.00246
Na11 0.00224 0.00169 0.00017
Na12 0.00076 0.00107 -0.00090
Na13 0.00027 0.00006 0.00011
Cl1 -0.00004 0.00039 0.00069
Cl2 0.00010 0.00016 0.00039
Cl3 -0.00049 -0.00076 -0.00017
Cl4 -0.00077 -0.00008 0.00093
Cl5 0.00357 0.00255 0.00487
Cl6 -0.00052 -0.00041 0.00011
Cl7 0.00371 -0.00551 -0.00155
Cl8 0.00615 0.00376 -0.00475
Cl9 0.00620 -0.00619 -0.00046
Cl10 0.00045 0.00068 -0.00062
Cl11 0.00424 0.00032 0.00225
Cl12 0.00043 0.00109 -0.00032
Cl13 -0.00038 -0.00097 0.00032
Cl14 0.00084 0.00002 -0.00075
Cl15 -0.00018 -0.00157 -0.00135
Cl16 0.00586 0.00341 -0.00465
Cl17 -0.00010 0.00049 0.00089
Cl18 -0.00199 -0.00086 0.00089
Cl19 -0.00101 0.00001 0.00069
Cl20 -0.00139 0.00115 -0.00065
Cl21 -0.00186 0.00094 0.00044
Cl22 -0.00080 0.00043 0.00119
Cl23 -0.00046 -0.00029 -0.00007
Cl24 0.00048 0.00033 0.00027
Cu1 0.00232 -0.00080 0.00065
Cu2 0.00126 -0.00052 -0.00169
Cu3 0.00043 -0.00195 -0.00049
Cu4 0.00124 -0.00081 0.00170
Ag1 -0.00115 0.00060 -0.00042
Ag2 0.00031 0.00022 -0.00082

Na9 moved by -0.01500 0.00000 0.00000; energy -88166.710680
Li1 -0.00142 -0.00041 -0.00043
Li2 -0.00091 0.00023 -0.00057
Li3 -0.00122 -0.00011 -0.00129
Li4 -0.00104 0.00166 -0.00053
Li5 0.00214 0.00041 0.00052
Na1 -0.00308 -0.00215 -0.00048
Na2 -0.00195 -0.00015 0.00102
Na3 -0.00102 -0.00009 0.00081
Na4 0.00005 0.00013 -0.00061
Na5 0.00201 -0.00042 -0.00082
Na6 0.00246 0.00012 0.00061
Na7 0.00268 0.00192 -0.00049
Na8 0.00175 0.00021 -0.00119
Na9 0.03489 0.00343 -0.00593
Na10 -0.00311 0.00054 0.00199
Na11 -0.00246 -0.00184 -0.00040
Na12 -0.00154 0.00001 0.00034
Na13 -0.00042 0.00035 0.00002
Cl1 -0.00058 0.00069 0.00020
Cl2 -0.00010 -0.00047 0.00022
Cl3 -0.00109 0.00057 -0.00013
Cl4 -0.00114 -0.00102 0.00190
Cl5 -0.00673 -0.00144 -0.00401
Cl6 -0.00088 -0.00046 0.00082
Cl7 -0.00381 0.00338 0.00156
Cl8 -0.00668 -0.00361 0.00490
Cl9 -0.00331 0.00344 0.00290
Cl10 -0.00049 0.00030 0.00053
Cl11 -0.00419 -0.00218 -0.00360
Cl12 -0.00079 0.00011 0.00026
Cl13 -0.00044 -0.00010 0.00021
Cl14 -0.00028 -0.00042 -0.00097
Cl15 -0.00093 -0.00131 -0.00212
Cl16 -0.00604 -0.00502 0.00408
Cl17 0.00172 0.00046 0.00100
Cl18 0.00007 -0.00062 0.00079
Cl19 0.00075 -0.00029 0.00081
Cl20 0.00313 0.00100 -0.00067
Cl21 0.00000 0.00080 0.00095
Cl22 0.00097 0.00028 0.00060
Cl23 0.00230 -0.00053 0.00070
Cl24 0.00122 0.00032 0.00029
Cu1 -0.00134 0.00112 -0.00105
Cu2 -0.00132 0.00099 -0.00171
Cu3 -0.00223 0.00021 -0.00258
Cu4 0.00273 -0.00107 0.00173
Ag1 0.00219 0.00069 0.00072
Ag2 -0.00048 0.00033 -0.00092

Na9 moved by 0.00001 0.01500 0.00000; energy -88166.710662
Li1 -0.00044 -0.00043 0.00095
Li2 -0.00050 0.00023 -0.00058
Li3 0.00055 -0.00014 0.00034
Li4 -0.00134 0.00315 -0.00086
Li5 0.00040 0.00232 0.00266
Na1 0.00202 0.00026 0.00048
Na2 -0.00009 -0.00272 0.00047
Na3 0.00051 0.00129 -0.00056
Na4 0.00047 0.00084 -0.00059
Na5 0.00035 0.00409 -0.00218
Na6 -0.00033 -0.00149 -0.00036
Na7 -0.00008 0.00002 -0.00172
Na8 -0.00011 0.00374 -0.00159
Na9 -0.00246 -0.03818 0.00244
Na10 -0.00048 -0.00267 0.00047
Na11 0.00145 0.00073 0.00066
Na12 0.00012 0.00132 -0.00098
Na13 -0.00020 0.00042 0.00026
Cl1 -0.00024 -0.00037 0.00046
Cl2 0.00024 0.00066 -0.00045
Cl3 -0.00077 -0.00046 -0.00007
Cl4 -0.00054 -0.00069 0.00221
Cl5 -0.00040 0.00330 0.00181
Cl6 -0.00134 -0.00276 0.00066
Cl7 -0.00358 0.00640 0.00220
Cl8 0.00307 0.00472 -0.00345
Cl9 -0.00330 0.00887 0.00375
Cl10 -0.00051 -0.00151 0.00020
Cl11 0.00127 0.00152 0.00045
Cl12 0.00036 0.00040 0.00046
Cl13 -0.00035 -0.00063 0.00057
Cl14 0.00057 0.00059 -0.00170
Cl15 -0.00055 -0.00259 -0.00186
Cl16 0.00443 0.00592 -0.00519
Cl17 0.00050 0.00105 0.00117
Cl18 -0.00044 -0.00088 0.00041
Cl19 -0.00034 -0.00101 0.00061
Cl20 0.00074 0.00214 -0.00066
Cl21 -0.00068 0.00038 0.00106
Cl22 0.00083 -0.00004 0.00012
Cl23 0.00032 0.00009 0.00021
Cl24 0.00090 -0.00012 0.00041
Cu1 -0.00045 -0.00061 -0.00141
Cu2 -0.00136 0.00243 -0.00195
Cu3 -0.00115 -0.00193 -0.00186
Cu4 0.00209 -0.00054 0.00166
Ag1 0.00100 0.00180 0.00180
Ag2 -0.00014 0.00108 -0.00092

Na9 moved by -0.00001 -0.01500 0.00000; energy -88166.710649
Li1 -0.00051 0.00044 0.00030
Li2 -0.00049 0.00002 -0.00046
Li3 -0.00026 0.00051 -0.00105
Li4 0.00160 -0.00134 -0.00016
Li5 -0.00104 0.00001 -0.00278
Na1 -0.00200 -0.00075 -0.00056
Na2 0.00070 0.00086 -0.00107
Na3 -0.00054 -0.00044 0.00100
Na4 0.00038 -0.00056 -0.00041
Na5 -0.00031 -0.00392 0.00161
Na6 0.00081 0.00069 0.00092
Na7 0.00135 0.00240 0.00043
Na8 0.00001 -0.00293 0.00048
Na9 0.00352 0.03906 -0.00116
Na10 0.00105 0.00232 -0.00099
Na11 -0.00169 -0.00085 -0.00088
Na12 -0.00090 -0.00024 0.00041
Na13 0.00004 -0.00001 -0.00013
Cl1 -0.00038 0.00145 0.00044
Cl2 -0.00024 -0.00098 0.00107
Cl3 -0.00081 0.00028 -0.00023
Cl4 -0.00137 -0.00042 0.00061
Cl5 -0.00291 -0.00232 -0.00122
Cl6 -0.00007 0.00188 0.00027
Cl7 0.00379 -0.00885 -0.00230
Cl8 -0.00366 -0.00472 0.00374
Cl9 0.00581 -0.01113 -0.00114
Cl10 0.00048 0.00249 -0.00028
Cl11 -0.00103 -0.00329 -0.00153
Cl12 -0.00072 0.00081 -0.00052
Cl13 -0.00047 -0.00044 -0.00004
Cl14 -0.00001 -0.00099 -0.00003
Cl15 -0.00056 -0.00029 -0.00161
Cl16 -0.00472 -0.00750 0.00466
Cl17 0.00112 -0.00009 0.00072
Cl18 -0.00148 -0.00060 0.00127
Cl19 0.00008 0.00072 0.00089
Cl20 0.00100 -0.00001 -0.00066
Cl21 -0.00117 0.00137 0.00033
Cl22 -0.00066 0.00074 0.00168
Cl23 0.00152 -0.00090 0.00042
Cl24 0.00079 0.00077 0.00015
Cu1 0.00142 0.00096 0.00100
Cu2 0.00131 -0.00196 -0.00146
Cu3 -0.00064 0.00017 -0.00120
Cu4 0.00188 -0.00134 0.00178
Ag1 0.00004 -0.00052 -0.00152
Ag2 -0.00003 -0.00054 -0.00082

Na9 moved by 0.00002 0.00218 0.01484; energy -88166.710686
Li1 -0.00019 0.00037 0.00256
Li2 -0.00063 0.00008 0.00009
Li3 0.00128 0.00056 0.00189
Li4 -0.00063 0.00159 -0.00111
Li5 -0.00084 0.00374 0.00184
Na1 0.00067 0.00031 -0.00249
Na2 -0.00100 -0.00006 0.00011
Na3 -0.00055 -0.00011 0.00118
Na4 0.00044 0.00026 -0.00042
Na5 0.00075 -0.00123 -0.00137
Na6 0.00012 -0.00088 0.00450
Na7 0.00064 -0.00003 0.00321
Na8 0.00073 -0.00042 -0.00153
Na9 0.00651 -0.00345 -0.03526
Na10 -0.00217 0.00031 0.00044
Na11 0.00023 0.00063 -0.00208
Na12 -0.00086 -0.00008 0.00068
Na13 -0.00022 0.00033 0.00088
Cl1 -0.00022 0.00075 -0.00001
Cl2 0.00027 -0.00041 -0.00133
Cl3 -0.00087 -0.00070 -0.00154
Cl4 -0.00144 0.00027 0.00129
Cl5 0.00257 0.00304 0.00823
Cl6 -0.00091 -0.00111 0.00134
Cl7 -0.00144 0.00173 0.00243
Cl8 -0.00442 -0.00298 0.00661
Cl9 -0.00053 0.00205 0.00428
Cl10 -0.00019 -0.00003 0.00087
Cl11 0.00301 0.00053 0.00467
Cl12 -0.00035 0.00154 -0.00084
Cl13 -0.00047 -0.00078 -0.00086
Cl14 0.00094 -0.00051 -0.00282
Cl15 -0.00060 -0.00134 -0.00235
Cl16 -0.00381 -0.00439 0.00554
Cl17 0.00083 0.00058 0.00019
Cl18 -0.00120 -0.00122 0.00062
Cl19 0.00014 0.00004 0.00105
Cl20 0.00092 0.00124 0.00060
Cl21 -0.00025 0.00109 0.00114
Cl22 0.00019 0.00000 0.00077
Cl23 0.00042 -0.00035 -0.00098
Cl24 0.00075 0.00042 -0.00023
Cu1 0.00119 -0.00117 -0.00115
Cu2 -0.00091 0.00115 -0.00213
Cu3 -0.00002 -0.00241 -0.00107
Cu4 0.00177 -0.00092 0.00243
Ag1 0.00044 0.00184 0.00092
Ag2 -0.00006 0.00014 -0.00080

Na9 moved by -0.00002 -0.00218 -0.01484; energy -88166.710662
Li1 -0.00076 -0.00037 -0.00131
Li2 -0.00036 0.00017 -0.00114
Li3 -0.00098 -0.00019 -0.00259
Li4 0.00090 0.00021 0.00009
Li5 0.00018 -0.00137 -0.00198
Na1 -0.00066 -0.00079 0.00239
Na2 0.00162 -0.00181 -0.00070
Na3 0.00053 0.00096 -0.00075
Na4 0.00040 0.00003 -0.00058
Na5 -0.00071 0.00134 0.00085
Na6 0.00036 0.00010 -0.00402
Na7 0.00063 0.00242 -0.00445
Na8 -0.00083 0.00128 0.00039
Na9 -0.00573 0.00422 0.03663
Na10 0.00271 -0.00065 -0.00097
Na11 -0.00044 -0.00075 0.00186
Na12 0.00008 0.00116 -0.00125
Na13 0.00006 0.00009 -0.00075
Cl1 -0.00040 0.00033 0.00091
Cl2 -0.00028 0.00010 0.00195
Cl3 -0.00071 0.00051 0.00124
Cl4 -0.00047 -0.00136 0.00153
Cl5 -0.00546 -0.00185 -0.00713
Cl6 -0.00049 0.00024 -0.00041
Cl7 0.00128 -0.00369 -0.00234
Cl8 0.00392 0.00310 -0.00635
Cl9 0.00344 -0.00494 -0.00192
Cl10 0.00015 0.00101 -0.00096
Cl11 -0.00310 -0.00242 -0.00611
Cl12 -0.00001 -0.00034 0.00078
Cl13 -0.00035 -0.00029 0.00138
Cl14 -0.00037 0.00010 0.00109
Cl15 -0.00051 -0.00154 -0.00111
Cl16 0.00360 0.00281 -0.00623
Cl17 0.00079 0.00037 0.00171
Cl18 -0.00073 -0.00026 0.00107
Cl19 -0.00040 -0.00032 0.00045
Cl20 0.00083 0.00090 -0.00192
Cl21 -0.00161 0.00066 0.00025
Cl22 -0.00001 0.00071 0.00103
Cl23 0.00142 -0.00046 0.00162
Cl24 0.00094 0.00023 0.00079
Cu1 -0.00023 0.00149 0.00073
Cu2 0.00085 -0.00068 -0.00128
Cu3 -0.00177 0.00067 -0.00199
Cu4 0.00219 -0.00096 0.00100
Ag1 0.00060 -0.00057 -0.00062
Ag2 -0.00011 0.00041 -0.00093

Na10 moved by 0.01500 0.00000 0.00000; energy -88166.710649
Li1 -0.00312 -0.00104 0.00056
Li2 0.00063 0.00075 -0.00114
Li3 0.00301 -0.00038 -0.00207
Li4 -0.00251 0.00129 0.00021
Li5 0.00253 0.00266 0.00062
Na1 0.00280 -0.00161 0.00157
Na2 0.00105 -0.00090 0.00053
Na3 -0.00213 0.00046 0.00090
Na4 0.00135 -0.00049 -0.00065
Na5 0.00092 0.00053 -0.00108
Na6 0.00122 -0.00020 0.00098
Na7 0.00330 -0.00002 0.00083
Na8 0.00120 -0.00015 -0.00078
Na9 0.00385 -0.00032 -0.00163
Na10 -0.03970 0.00895 -0.00105
Na11 -0.00220 0.00016 -0.00052
Na12 -0.00006 0.00054 -0.00035
Na13 -0.00213 0.00069 -0.00043
Cl1 -0.00060 0.00046 0.00053
Cl2 -0.00097 0.00008 0.00034
Cl3 -0.00187 -0.00017 -0.00005
Cl4 -0.00188 -0.00061 0.00121
Cl5 -0.00469 0.00064 0.00025
Cl6 -0.00153 -0.00050 0.00033
Cl7 -0.00145 -0.00098 -0.00024
Cl8 -0.00128 0.00019 0.00024
Cl9 0.00640 0.00085 -0.00102
Cl10 0.00019 0.00012 0.00062
Cl11 0.00071 -0.00067 -0.00026
Cl12 0.00010 0.00027 -0.00015
Cl13 0.00023 -0.00009 -0.00022
Cl14 0.00538 0.00139 0.00342
Cl15 -0.00053 -0.00163 -0.00218
Cl16 0.00694 -0.00762 -0.00187
Cl17 0.00458 0.00202 -0.00162
Cl18 0.00725 -0.00982 -0.00090
Cl19 0.00066 -0.00003 0.00062
Cl20 0.00645 0.00315 0.00424
Cl21 -0.00021 0.00126 0.00024
Cl22 0.00014 -0.00006 0.00098
Cl23 0.00156 -0.00011 0.00087
Cl24 0.00107 0.00022 0.00069
Cu1 0.00245 0.00128 -0.00013
Cu2 0.00035 0.00043 -0.00171
Cu3 -0.00190 -0.00101 -0.00174
Cu4 0.00237 -0.00097 0.00185
Ag1 0.00099 0.00073 0.00015
Ag2 -0.00091 0.00026 -0.00098

Na10 moved by -0.01500 0.00000 0.00000; energy -88166.710641
Li1 0.00217 0.00105 0.00066
Li2 -0.00163 -0.00049 0.00009
Li3 -0.00274 0.00075 0.00140
Li4 0.00277 0.00051 -0.00122
Li5 -0.00317 -0.00030 -0.00075
Na1 -0.00281 0.00116 -0.00168
Na2 -0.00044 -0.00097 -0.00112
Na3 0.00210 0.00041 -0.00046
Na4 -0.00051 0.00077 -0.00034
Na5 -0.00088 -0.00041 0.00054
Na6 -0.00074 -0.00060 -0.00044
Na7 -0.00202 0.00241 -0.00210
Na8 -0.00130 0.00100 -0.00035
Na9 -0.00289 0.00121 0.00308
Na10 0.04028 -0.00939 0.00059
Na11 0.00199 -0.00027 0.00031
Na12 -0.00071 0.00055 -0.00021
Na13 0.00197 -0.00029 0.00055
Cl1 -0.00002 0.00061 0.00037
Cl2 0.00097 -0.00040 0.00028
Cl3 0.00029 -0.00002 -0.00026
Cl4 -0.00002 -0.00049 0.00161
Cl5 0.00136 0.00035 0.00033
Cl6 0.00013 -0.00037 0.00059
Cl7 0.00125 -0.00094 0.00031
Cl8 0.00054 -0.00026 0.00021
Cl9 -0.00323 -0.00360 0.00323
Cl10 -0.00023 0.00085 -0.00070
Cl11 -0.00046 -0.00111 -0.00082
Cl12 -0.00046 0.00094 0.00010
Cl13 -0.00105 -0.00097 0.00074
Cl14 -0.00467 -0.00170 -0.00489
Cl15 -0.00058 -0.00125 -0.00129
Cl16 -0.00678 0.00586 0.00099
Cl17 -0.00308 -0.00119 0.00370
Cl18 -0.00938 0.00877 0.00267
Cl19 -0.00091 -0.00025 0.00089
Cl20 -0.00496 -0.00120 -0.00588
Cl21 -0.00165 0.00049 0.00114
Cl22 0.00003 0.00077 0.00082
Cl23 0.00028 -0.00071 -0.00024
Cl24 0.00062 0.00044 -0.00013
Cu1 -0.00149 -0.00096 -0.00029
Cu2 -0.00041 0.00003 -0.00169
Cu3 0.00010 -0.00073 -0.00132
Cu4 0.00160 -0.00091 0.00159
Ag1 0.00004 0.00055 0.00015
Ag2 0.00074 0.00029 -0.00075

Na10 moved by 0.00001 0.01500 0.00000; energy -88166.710604
Li1 -0.00143 -0.00159 0.00002
Li2 0.00008 0.00104 -0.00119
Li3 -0.00052 -0.00235 0.00085
Li4 0.00012 0.00471 -0.00251
Li5 0.00146 0.00161 0.00092
Na1 -0.00151 -0.00138 -0.00151
Na2 0.00048 -0.00126 0.00036
Na3 0.00029 0.00435 -0.00166
Na4 -0.00032 0.00201 -0.00040
Na5 0.00052 0.00079 -0.00117
Na6 0.00047 -0.00062 0.00078
Na7 -0.00061 0.00011 -0.00211
Na8 -0.00077 0.00235 -0.00035
Na9 -0.00024 -0.00204 0.00160
Na10 0.00947 -0.04533 -0.00559
Na11 0.00034 0.00175 0.00215
Na12 -0.00054 0.00072 -0.00029
Na13 0.00044 0.00210 0.00249
Cl1 -0.00030 0.00009 0.00049
Cl2 -0.00056 0.00042 0.00039
Cl3 -0.00029 -0.00033 -0.00063
Cl4 -0.00077 -0.00107 0.00149
Cl5 -0.00174 0.00215 0.00033
Cl6 -0.00072 -0.00149 0.00083
Cl7 0.00001 -0.00137 -0.00062
Cl8 -0.00077 0.00053 0.00029
Cl9 0.00397 0.00345 -0.00090
Cl10 -0.00013 -0.00087 0.00001
Cl11 0.00020 -0.00012 -0.00139
Cl12 -0.00022 0.00042 0.00003
Cl13 0.00001 -0.00064 0.00120
Cl14 0.00179 0.00267 0.00097
Cl15 -0.00080 -0.00296 -0.00175
Cl16 -0.00660 0.01027 0.00137
Cl17 0.00211 0.00423 -0.00116
Cl18 -0.01049 0.01408 0.00348
Cl19 -0.00034 -0.00212 0.00083
Cl20 0.00315 0.00389 0.00211
Cl21 -0.00057 0.00061 0.00193
Cl22 0.00012 -0.00013 0.00093
Cl23 0.00109 0.00049 -0.00030
Cl24 0.00089 -0.00081 0.00020
Cu1 0.00160 0.00072 0.00010
Cu2 0.00010 0.00098 -0.00184
Cu3 -0.00093 -0.00149 -0.00175
Cu4 0.00200 -0.00056 0.00182
Ag1 0.00047 0.00092 0.00022
Ag2 0.00002 0.00105 -0.00109

Na10 moved by -0.00001 -0.01500 0.00000; energy -88166.710610
Li1 0.00048 0.00160 0.00120
Li2 -0.00108 -0.00078 0.00014
Li3 0.00082 0.00270 -0.00155
Li4 0.00015 -0.00286 0.00146
Li5 -0.00210 0.00072 -0.00106
Na1 0.00151 0.00089 0.00142
Na2 0.00014 -0.00061 -0.00096
Na3 -0.00031 -0.00355 0.00214
Na4 0.00116 -0.00172 -0.00059
Na5 -0.00048 -0.00067 0.00064
Na6 0.00001 -0.00018 -0.00024
Na7 0.00188 0.00231 0.00083
Na8 0.00067 -0.00151 -0.00079
Na9 0.00116 0.00295 -0.00010
Na10 -0.00886 0.04477 0.00512
Na11 -0.00056 -0.00188 -0.00240
Na12 -0.00024 0.00036 -0.00027
Na13 -0.00059 -0.00167 -0.00233
Cl1 -0.00033 0.00099 0.00041
Cl2 0.00056 -0.00074 0.00023
Cl3 -0.00128 0.00014 0.00033
Cl4 -0.00113 -0.00004 0.00134
Cl5 -0.00159 -0.00115 0.00024
Cl6 -0.00068 0.00063 0.00009
Cl7 -0.00022 -0.00054 0.00068
Cl8 0.00002 -0.00060 0.00015
Cl9 -0.00079 -0.00624 0.00312
Cl10 0.00009 0.00185 -0.00010
Cl11 0.00005 -0.00166 0.00031
Cl12 -0.00014 0.00079 -0.00008
Cl13 -0.00083 -0.00043 -0.00069
Cl14 -0.00122 -0.00309 -0.00268
Cl15 -0.00032 0.00008 -0.00173
Cl16 0.00713 -0.01233 -0.00232
Cl17 -0.00059 -0.00334 0.00319
Cl18 0.00789 -0.01477 -0.00160
Cl19 0.00010 0.00184 0.00068
Cl20 -0.00148 -0.00177 -0.00350
Cl21 -0.00128 0.00114 -0.00054
Cl22 0.00005 0.00083 0.00087
Cl23 0.00075 -0.00130 0.00093
Cl24 0.00080 0.00146 0.00036
Cu1 -0.00063 -0.00038 -0.00052
Cu2 -0.00016 -0.00052 -0.00157
Cu3 -0.00087 -0.00026 -0.00131
Cu4 0.00197 -0.00133 0.00162
Ag1 0.00057 0.00037 0.00008
Ag2 -0.00019 -0.00050 -0.00065

Na10 moved by 0.00002 0.00218 0.01484; energy -88166.710706
Li1 -0.00057 -0.00084 0.00523
Li2 -0.00141 -0.00083 0.00041
Li3 -0.00184 0.00093 0.00001
Li4 0.00091 -0.00009 -0.00123
Li5 0.00068 0.00219 -0.00265
Na1 0.00116 -0.00161 -0.00071
Na2 0.00063 -0.00077 0.00127
Na3 0.00069 -0.00069 -0.00090
Na4 0.00018 0.00068 -0.00079
Na5 -0.00025 -0.00024 0.00043
Na6 0.00083 -0.00001 0.00201
Na7 0.00178 -0.00037 -0.00155
Na8 -0.00033 0.00080 -0.00075
Na9 -0.00182 0.00081 0.00148
Na10 0.00075 -0.01194 -0.03021
Na11 -0.00032 0.00215 0.00124
Na12 -0.00039 0.00067 0.00039
Na13 -0.00042 0.00276 0.00134
Cl1 -0.00028 0.00063 0.00018
Cl2 0.00014 0.00005 -0.00046
Cl3 -0.00103 -0.00061 -0.00021
Cl4 -0.00027 -0.00020 0.00185
Cl5 -0.00175 0.00092 0.00167
Cl6 -0.00038 -0.00044 0.00074
Cl7 -0.00052 -0.00134 -0.00049
Cl8 -0.00046 0.00009 -0.00043
Cl9 -0.00047 -0.00282 0.00469
Cl10 0.00000 0.00065 -0.00056
Cl11 0.00052 -0.00124 -0.00254
Cl12 -0.00006 0.00037 -0.00086
Cl13 -0.00084 0.00037 -0.00072
Cl14 0.00464 0.00210 0.00717
Cl15 -0.00069 -0.00204 -0.00116
Cl16 -0.00231 0.00262 0.00238
Cl17 -0.00091 -0.00082 0.00554
Cl18 -0.00419 0.00393 0.00351
Cl19 -0.00006 -0.00096 0.00123
Cl20 0.00554 0.00364 0.00617
Cl21 -0.00123 0.00159 -0.00015
Cl22 0.00007 0.00019 -0.00005
Cl23 0.00118 -0.00102 -0.00144
Cl24 0.00084 0.00056 -0.00008
Cu1 0.00104 0.00080 -0.00211
Cu2 -0.00013 0.00039 -0.00162
Cu3 -0.00071 -0.00089 -0.00016
Cu4 0.00183 -0.00073 0.00185
Ag1 0.00054 0.00066 0.00105
Ag2 -0.00028 -0.00004 -0.00005

Na10 moved by -0.00002 -0.00218 -0.01484; energy -88166.710717
Li1 -0.00038 0.00082 -0.00393
Li2 0.00042 0.00109 -0.00146
Li3 0.00213 -0.00056 -0.00072
Li4 -0.00064 0.00190 0.00023
Li5 -0.00133 0.00014 0.00248
Na1 -0.00115 0.00113 0.00064
Na2 -0.00002 -0.00110 -0.00186
Na3 -0.00071 0.00155 0.00132
Na4 0.00067 -0.00040 -0.00020
Na5 0.00029 0.00036 -0.00096
Na6 -0.00034 -0.00079 -0.00148
Na7 -0.00051 0.00278 0.00024
Na8 0.00022 0.00005 -0.00038
Na9 0.00277 0.00009 0.00003
Na10 -0.00015 0.01171 0.02924
Na11 0.00011 -0.00230 -0.00147
Na12 -0.00040 0.00042 -0.00096
Na13 0.00026 -0.00232 -0.00121
Cl1 -0.00034 0.00044 0.00072
Cl2 -0.00014 -0.00036 0.00108
Cl3 -0.00055 0.00043 -0.00009
Cl4 -0.00163 -0.00091 0.00098
Cl5 -0.00157 0.00007 -0.00109
Cl6 -0.00101 -0.00042 0.00018
Cl7 0.00032 -0.00057 0.00055
Cl8 -0.00028 -0.00016 0.00088
Cl9 0.00352 -0.00007 -0.00233
Cl10 -0.00004 0.00033 0.00046
Cl11 -0.00028 -0.00053 0.00147
Cl12 -0.00031 0.00083 0.00080
Cl13 0.00001 -0.00142 0.00124
Cl14 -0.00366 -0.00231 -0.00838
Cl15 -0.00042 -0.00085 -0.00230
Cl16 0.00228 -0.00401 -0.00315
Cl17 0.00235 0.00161 -0.00345
Cl18 0.00226 -0.00541 -0.00187
Cl19 -0.00019 0.00068 0.00027
Cl20 -0.00418 -0.00172 -0.00778
Cl21 -0.00062 0.00015 0.00153
Cl22 0.00010 0.00051 0.00185
Cl23 0.00068 0.00021 0.00206
Cl24 0.00086 0.00009 0.00064
Cu1 -0.00007 -0.00046 0.00169
Cu2 0.00008 0.00007 -0.00178
Cu3 -0.00108 -0.00085 -0.00291
Cu4 0.00213 -0.00115 0.00159
Ag1 0.00050 0.00062 -0.00075
Ag2 0.00011 0.00059 -0.00168

Na11 moved by 0.01500 0.00000 0.00000; energy -88166.710651
Li1 -0.00191 -0.00039 0.00030
Li2 0.00035 0.00026 0.00054
Li3 0.00040 0.00008 -0.00060
Li4 -0.00188 0.00112 0.00040
Li5 0.00022 0.00118 -0.00007
Na1 0.00059 -0.00100 0.00006
Na2 0.00279 -0.00238 0.00130
Na3 -0.00180 -0.00036 0.00022
Na4 0.00107 0.00047 -0.00100
Na5 0.00107 -0.00048 -0.00036
Na6 0.00106 -0.00017 -0.00007
Na7 0.00182 0.00144 -0.00003
Na8 0.00276 -0.00078 0.00066
Na9 0.00282 0.00204 0.00085
Na10 -0.00181 0.00027 -0.00054
Na11 -0.03904 0.00137 0.00508
Na12 -0.00020 0.00074 -0.00024
Na13 -0.00068 0.00038 -0.00019
Cl1 -0.00110 0.00048 0.00055
Cl2 -0.00075 0.00003 0.00020
Cl3 -0.00110 -0.00008 -0.00002
Cl4 -0.00176 -0.00035 0.00148
Cl5 -0.00280 0.00067 0.00051
Cl6 -0.00166 -0.00060 0.00048
Cl7 -0.00276 -0.00084 -0.00042
Cl8 -0.00113 0.00005 0.00002
Cl9 0.00150 -0.00154 0.00083
Cl10 0.00759 -0.00836 -0.00046
Cl11 0.00538 0.00447 -0.00510
Cl12 -0.00034 0.00035 0.00049
Cl13 0.00024 -0.00024 0.00060
Cl14 0.00034 -0.00055 -0.00078
Cl15 -0.00049 -0.00113 -0.00194
Cl16 0.00429 0.00060 0.00276
Cl17 0.00145 0.00064 0.00113
Cl18 -0.00077 -0.00092 0.00123
Cl19 0.00466 0.00488 -0.00406
Cl20 0.00750 -0.00573 -0.00288
Cl21 -0.00034 0.00102 0.00062
Cl22 0.00531 0.00151 0.00406
Cl23 0.00171 -0.00007 0.00048
Cl24 0.00102 -0.00004 0.00024
Cu1 0.00240 0.00011 -0.00100
Cu2 0.00378 0.00148 -0.00270
Cu3 -0.00223 -0.00010 -0.00178
Cu4 0.00237 -0.00091 0.00163
Ag1 0.00271 0.00065 -0.00112
Ag2 -0.00265 0.00071 -0.00135

Na11 moved by -0.01500 0.00000 0.00000; energy -88166.710653
Li1 0.00096 0.00039 0.00095
Li2 -0.00135 -0.00001 -0.00158
Li3 -0.00010 0.00029 -0.00009
Li4 0.00214 0.00070 -0.00141
Li5 -0.00088 0.00115 -0.00008
Na1 -0.00057 0.00052 -0.00015
Na2 -0.00219 0.00053 -0.00192
Na3 0.00177 0.00121 0.00021
Na4 -0.00022 -0.00019 0.00001
Na5 -0.00104 0.00060 -0.00018
Na6 -0.00059 -0.00063 0.00061
Na7 -0.00056 0.00097 -0.00126
Na8 -0.00285 0.00161 -0.00176
Na9 -0.00188 -0.00110 0.00065
Na10 0.00237 -0.00062 0.00002
Na11 0.03909 -0.00141 -0.00535
Na12 -0.00058 0.00035 -0.00033
Na13 0.00053 0.00003 0.00032
Cl1 0.00048 0.00060 0.00035
Cl2 0.00075 -0.00035 0.00042
Cl3 -0.00047 -0.00011 -0.00029
Cl4 -0.00015 -0.00075 0.00134
Cl5 -0.00052 0.00032 0.00007
Cl6 0.00026 -0.00027 0.00044
Cl7 0.00255 -0.00107 0.00048
Cl8 0.00039 -0.00012 0.00042
Cl9 0.00147 -0.00143 0.00154
Cl10 -0.00743 0.00891 0.00031
Cl11 -0.00507 -0.00606 0.00386
Cl12 -0.00002 0.00086 -0.00055
Cl13 -0.00106 -0.00083 -0.00008
Cl14 0.00022 0.00014 -0.00094
Cl15 -0.00063 -0.00175 -0.00153
Cl16 -0.00419 -0.00190 -0.00333
Cl17 0.00016 0.00031 0.00077
Cl18 -0.00115 -0.00057 0.00045
Cl19 -0.00496 -0.00531 0.00570
Cl20 -0.00604 0.00826 0.00171
Cl21 -0.00152 0.00072 0.00077
Cl22 -0.00540 -0.00096 -0.00253
Cl23 0.00013 -0.00075 0.00016
Cl24 0.00067 0.00069 0.00032
Cu1 -0.00144 0.00024 0.00060
Cu2 -0.00390 -0.00107 -0.00069
Cu3 0.00044 -0.00165 -0.00128
Cu4 0.00160 -0.00097 0.00181
Ag1 -0.00167 0.00062 0.00140
Ag2 0.00248 -0.00016 -0.00037

Na11 moved by 0.00001 0.01500 0.00000; energy -88166.710604
Li1 -0.00090 -0.00099 -0.00048
Li2 -0.00023 -0.00016 0.00032
Li3 0.00004 0.00029 -0.00034
Li4 0.00033 0.00405 -0.00136
Li5 -0.00026 0.00174 -0.00016
Na1 -0.00033 0.00125 0.00001
Na2 -0.00124 -0.00181 -0.00155
Na3 -0.00067 -0.00082 -0.00016
Na4 0.00107 0.00068 -0.00115
Na5 -0.00058 0.00161 0.00005
Na6 0.00103 0.00013 -0.00049
Na7 0.00092 0.00106 -0.00003
Na8 -0.00103 -0.00071 -0.00187
Na9 0.00223 0.00124 0.00132
Na10 0.00050 0.00165 0.00174
Na11 0.00115 -0.04541 0.00471
Na12 -0.00036 0.00122 -0.00039
Na13 -0.00010 0.00088 -0.00023
Cl1 -0.00031 0.00018 0.00007
Cl2 -0.00027 0.00033 0.00020
Cl3 -0.00071 -0.00056 -0.00004
Cl4 -0.00158 -0.00006 0.00178
Cl5 -0.00138 0.00004 -0.00011
Cl6 -0.00083 -0.00111 0.00063
Cl7 0.00023 0.00021 0.00055
Cl8 -0.00039 -0.00069 0.00039
Cl9 0.00137 -0.00315 0.00128
Cl10 -0.00841 0.01305 0.00060
Cl11 0.00559 0.00726 -0.00679
Cl12 -0.00029 -0.00096 0.00011
Cl13 -0.00018 0.00048 -0.00065
Cl14 0.00017 -0.00041 -0.00053
Cl15 -0.00024 -0.00154 -0.00122
Cl16 0.00104 0.00222 0.00089
Cl17 0.00093 0.00094 0.00019
Cl18 -0.00099 -0.00186 0.00094
Cl19 0.00369 0.00789 -0.00602
Cl20 -0.00528 0.01032 0.00186
Cl21 -0.00133 -0.00075 0.00078
Cl22 0.00213 0.00325 0.00256
Cl23 0.00150 -0.00085 0.00098
Cl24 0.00082 0.00008 0.00053
Cu1 -0.00013 -0.00209 0.00035
Cu2 0.00261 0.00014 -0.00134
Cu3 -0.00129 0.00127 -0.00218
Cu4 0.00202 -0.00059 0.00160
Ag1 -0.00028 -0.00109 0.00112
Ag2 0.00023 0.00212 0.00152

Na11 moved by -0.00001 -0.01500 0.00000; energy -88166.710604
Li1 -0.00005 0.00099 0.00172
Li2 -0.00076 0.00042 -0.00136
Li3 0.00026 0.00007 -0.00036
Li4 -0.00007 -0.00227 0.00036
Li5 -0.00039 0.00059 0.00001
Na1 0.00034 -0.00173 -0.00010
Na2 0.00185 -0.00007 0.00096
Na3 0.00065 0.00167 0.00059
Na4 -0.00023 -0.00039 0.00016
Na5 0.00062 -0.00149 -0.00058
Na6 -0.00055 -0.00093 0.00103
Na7 0.00034 0.00135 -0.00127
Na8 0.00093 0.00156 0.00074
Na9 -0.00129 -0.00034 0.00017
Na10 0.00006 -0.00198 -0.00223
Na11 -0.00159 0.04560 -0.00495
Na12 -0.00042 -0.00014 -0.00018
Na13 -0.00006 -0.00047 0.00036
Cl1 -0.00032 0.00089 0.00083
Cl2 0.00027 -0.00065 0.00042
Cl3 -0.00086 0.00038 -0.00026
Cl4 -0.00033 -0.00104 0.00105
Cl5 -0.00195 0.00096 0.00069
Cl6 -0.00057 0.00025 0.00029
Cl7 -0.00043 -0.00212 -0.00049
Cl8 -0.00035 0.00062 0.00006
Cl9 0.00159 0.00018 0.00110
Cl10 0.00899 -0.01278 -0.00080
Cl11 -0.00502 -0.00872 0.00534
Cl12 -0.00008 0.00217 -0.00016
Cl13 -0.00064 -0.00155 0.00118
Cl14 0.00039 0.00001 -0.00120
Cl15 -0.00088 -0.00135 -0.00225
Cl16 -0.00106 -0.00362 -0.00168
Cl17 0.00069 0.00002 0.00171
Cl18 -0.00092 0.00037 0.00075
Cl19 -0.00420 -0.00842 0.00787
Cl20 0.00659 -0.00782 -0.00300
Cl21 -0.00053 0.00249 0.00061
Cl22 -0.00201 -0.00255 -0.00081
Cl23 0.00034 0.00004 -0.00034
Cl24 0.00088 0.00057 0.00003
Cu1 0.00110 0.00242 -0.00076
Cu2 -0.00267 0.00033 -0.00207
Cu3 -0.00050 -0.00302 -0.00089
Cu4 0.00195 -0.00129 0.00184
Ag1 0.00131 0.00238 -0.00083
Ag2 -0.00040 -0.00159 -0.00328

Na11 moved by 0.00002 0.00218 0.01484; energy -88166.710706
Li1 -0.00047 -0.00071 0.00340
Li2 -0.00012 0.00016 0.00126
Li3 0.00012 0.00031 0.00043
Li4 0.00097 0.00025 -0.00170
Li5 -0.00039 0.00133 0.00008
Na1 -0.00015 0.00037 -0.00045
Na2 0.00175 -0.00227 -0.00106
Na3 -0.00026 -0.00046 0.00406
Na4 -0.00006 -0.00021 0.00024
Na5 -0.00031 0.00035 -0.00056
Na6 -0.00025 -0.00067 0.00093
Na7 0.00121 0.00153 0.00127
Na8 0.00120 -0.00119 -0.00131
Na9 0.00100 0.00133 -0.00126
Na10 -0.00010 0.00236 0.00106
Na11 0.00522 -0.00193 -0.03180
Na12 -0.00018 0.00071 -0.00020
Na13 -0.00016 0.00019 0.00076
Cl1 -0.00044 0.00031 0.00014
Cl2 -0.00014 0.00003 -0.00031
Cl3 -0.00085 -0.00014 -0.00060
Cl4 -0.00118 -0.00047 0.00102
Cl5 -0.00182 -0.00013 -0.00004
Cl6 -0.00007 -0.00015 0.00106
Cl7 -0.00016 -0.00034 0.00144
Cl8 0.00003 -0.00004 0.00070
Cl9 0.00147 -0.00216 0.00185
Cl10 -0.00252 0.00440 0.00175
Cl11 -0.00363 -0.00580 0.00523
Cl12 0.00011 0.00098 -0.00056
Cl13 0.00012 -0.00077 -0.00179
Cl14 0.00035 -0.00042 -0.00188
Cl15 -0.00082 -0.00090 -0.00242
Cl16 0.00332 0.00135 0.00588
Cl17 0.00113 0.00030 -0.00062
Cl18 -0.00092 -0.00057 0.00039
Cl19 -0.00355 -0.00585 0.00819
Cl20 -0.00220 0.00524 0.00216
Cl21 -0.00108 0.00041 0.00124
Cl22 0.00353 0.00180 0.00646
Cl23 0.00048 0.00008 -0.00042
Cl24 0.00070 0.00012 -0.00091
Cu1 -0.00084 0.00032 0.00000
Cu2 -0.00026 0.00025 -0.00500
Cu3 -0.00025 -0.00182 -0.00130
Cu4 0.00188 -0.00087 0.00238
Ag1 -0.00080 0.00078 0.00034
Ag2 -0.00059 0.00261 0.00045

Na11 moved by -0.00002 -0.00218 -0.01484; energy -88166.710712
Li1 -0.00047 0.00074 -0.00218
Li2 -0.00088 0.00009 -0.00230
Li3 0.00017 0.00006 -0.00113
Li4 -0.00070 0.00157 0.00068
Li5 -0.00026 0.00100 -0.00023
Na1 0.00016 -0.00086 0.00036
Na2 -0.00114 0.00041 0.00047
Na3 0.00023 0.00130 -0.00357
Na4 0.00091 0.00050 -0.00124
Na5 0.00035 -0.00023 0.00002
Na6 0.00073 -0.00013 -0.00038
Na7 0.00007 0.00089 -0.00256
Na8 -0.00130 0.00203 0.00016
Na9 -0.00008 -0.00043 0.00274
Na10 0.00066 -0.00267 -0.00157
Na11 -0.00537 0.00174 0.03125
Na12 -0.00059 0.00037 -0.00036
Na13 0.00001 0.00021 -0.00063
Cl1 -0.00018 0.00077 0.00076
Cl2 0.00014 -0.00035 0.00093
Cl3 -0.00073 -0.00004 0.00030
Cl4 -0.00073 -0.00063 0.00181
Cl5 -0.00151 0.00112 0.00062
Cl6 -0.00133 -0.00071 -0.00013
Cl7 -0.00003 -0.00157 -0.00138
Cl8 -0.00078 -0.00003 -0.00026
Cl9 0.00149 -0.00081 0.00053
Cl10 0.00247 -0.00341 -0.00180
Cl11 0.00401 0.00422 -0.00640
Cl12 -0.00047 0.00023 0.00049
Cl13 -0.00096 -0.00029 0.00232
Cl14 0.00021 0.00002 0.00015
Cl15 -0.00029 -0.00198 -0.00105
Cl16 -0.00300 -0.00256 -0.00624
Cl17 0.00050 0.00065 0.00252
Cl18 -0.00100 -0.00092 0.00131
Cl19 0.00313 0.00532 -0.00653
Cl20 0.00387 -0.00303 -0.00350
Cl21 -0.00078 0.00134 0.00014
Cl22 -0.00369 -0.00125 -0.00492
Cl23 0.00136 -0.00090 0.00105
Cl24 0.00100 0.00053 0.00147
Cu1 0.00181 0.00002 -0.00042
Cu2 0.00022 0.00022 0.00161
Cu3 -0.00154 0.00006 -0.00176
Cu4 0.00209 -0.00101 0.00106
Ag1 0.00185 0.00050 -0.00003
Ag2 0.00042 -0.00210 -0.00219

Na12 moved by 0.01500 0.00000 0.00000; energy -88166.710658
Li1 0.00069 -0.00082 0.00026
Li2 -0.00288 0.00042 0.00005
Li3 -0.00192 0.00064 -0.00082
Li4 0.00124 0.00161 0.00060
Li5 0.00091 0.00162 0.00068
Na1 -0.00214 -0.00073 -0.00031
Na2 -0.00171 -0.00050 0.00028
Na3 0.00098 0.00079 -0.00035
Na4 -0.00147 -0.00046 -0.00068
Na5 0.00304 -0.00081 -0.00215
Na6 0.00289 0.00128 0.00063
Na7 0.00103 0.00117 -0.00052
Na8 0.00022 0.00028 -0.00047
Na9 0.00161 0.00097 0.00019
Na10 0.00060 -0.00032 -0.00023
Na11 0.00008 -0.00003 0.00009
Na12 -0.03790 -0.00126 0.00661
Na13 0.00270 -0.00033 -0.00184
Cl1 0.00537 -0.00496 0.00058
Cl2 0.00060 -0.00025 0.00010
Cl3 0.00221 0.00149 0.00215
Cl4 -0.00031 -0.00047 0.00124
Cl5 -0.00154 -0.00010 0.00026
Cl6 -0.00018 0.00005 0.00087
Cl7 0.00014 -0.00124 0.00036
Cl8 0.00599 0.00412 -0.00469
Cl9 0.00034 -0.00140 0.00096
Cl10 -0.00100 0.00024 -0.00003
Cl11 -0.00088 -0.00094 -0.00062
Cl12 -0.00298 0.00053 0.00038
Cl13 -0.00157 -0.00049 0.00021
Cl14 -0.00070 -0.00038 -0.00064
Cl15 -0.00150 -0.00138 -0.00164
Cl16 -0.00032 -0.00071 -0.00040
Cl17 0.00102 0.00056 0.00151
Cl18 -0.00043 -0.00054 0.00094
Cl19 0.00008 -0.00043 0.00095
Cl20 0.00147 0.00121 -0.00077
Cl21 0.00346 0.00125 0.00540
Cl22 0.00090 -0.00017 0.00051
Cl23 0.00493 -0.00456 -0.00129
Cl24 0.00735 0.00553 -0.00641
Cu1 -0.00012 0.00027 -0.00033
Cu2 -0.00087 0.00015 -0.00151
Cu3 0.00167 -0.00146 -0.00130
Cu4 0.00459 -0.00102 0.00215
Ag1 0.00188 -0.00057 -0.00044
Ag2 0.00245 0.00217 -0.00052

Na12 moved by -0.01500 0.00000 0.00000; energy -88166.710669
Li1 -0.00165 0.00083 0.00099
Li2 0.00189 -0.00017 -0.00110
Li3 0.00222 -0.00027 0.00013
Li4 -0.00098 0.00020 -0.00162
Li5 -0.00156 0.00071 -0.00082
Na1 0.00215 0.00025 0.00021
Na2 0.00232 -0.00136 -0.00088
Na3 -0.00101 0.00006 0.00079
Na4 0.00232 0.00075 -0.00030
Na5 -0.00303 0.00094 0.00165
Na6 -0.00242 -0.00211 -0.00010
Na7 0.00024 0.00124 -0.00077
Na8 -0.00032 0.00057 -0.00067
Na9 -0.00068 -0.00006 0.00130
Na10 -0.00005 -0.00002 -0.00029
Na11 -0.00030 -0.00009 -0.00031
Na12 0.03719 0.00224 -0.00722
Na13 -0.00284 0.00073 0.00194
Cl1 -0.00624 0.00641 0.00029
Cl2 -0.00060 -0.00006 0.00052
Cl3 -0.00390 -0.00175 -0.00263
Cl4 -0.00159 -0.00063 0.00159
Cl5 -0.00179 0.00110 0.00031
Cl6 -0.00122 -0.00091 0.00006
Cl7 -0.00034 -0.00067 -0.00030
Cl8 -0.00693 -0.00443 0.00542
Cl9 0.00262 -0.00157 0.00142
Cl10 0.00096 0.00074 -0.00006
Cl11 0.00114 -0.00084 -0.00046
Cl12 0.00262 0.00068 -0.00044
Cl13 0.00075 -0.00058 0.00032
Cl14 0.00126 -0.00002 -0.00108
Cl15 0.00039 -0.00151 -0.00183
Cl16 0.00028 -0.00067 -0.00041
Cl17 0.00060 0.00039 0.00039
Cl18 -0.00149 -0.00094 0.00075
Cl19 -0.00034 0.00015 0.00056
Cl20 0.00028 0.00093 -0.00055
Cl21 -0.00509 0.00053 -0.00371
Cl22 -0.00073 0.00087 0.00129
Cl23 -0.00297 0.00350 0.00187
Cl24 -0.00551 -0.00463 0.00669
Cu1 0.00109 0.00006 -0.00008
Cu2 0.00082 0.00031 -0.00190
Cu3 -0.00346 -0.00030 -0.00174
Cu4 -0.00063 -0.00085 0.00128
Ag1 -0.00084 0.00185 0.00074
Ag2 -0.00261 -0.00160 -0.00121

Na12 moved by 0.00001 0.01500 0.00000; energy -88166.710693
Li1 -0.00161 0.00215 0.00096
Li2 -0.00044 0.00343 -0.00174
Li3 0.00059 0.00155 0.00135
Li4 0.00012 0.00042 -0.00035
Li5 0.00011 0.00099 0.00040
Na1 -0.00057 -0.00109 -0.00097
Na2 0.00039 0.00293 -0.00177
Na3 0.00048 0.00122 -0.00047
Na4 -0.00018 -0.00108 -0.00127
Na5 -0.00057 -0.00185 0.00071
Na6 0.00204 0.00031 0.00087
Na7 0.00069 0.00193 -0.00081
Na8 -0.00012 0.00054 -0.00057
Na9 0.00099 0.00123 0.00000
Na10 0.00028 0.00001 -0.00016
Na11 0.00009 0.00062 -0.00004
Na12 -0.00211 -0.03418 0.01031
Na13 -0.00069 -0.00191 0.00084
Cl1 -0.00599 0.00912 0.00005
Cl2 -0.00055 -0.00215 0.00030
Cl3 -0.00028 0.00288 0.00098
Cl4 -0.00084 -0.00106 0.00197
Cl5 -0.00161 0.00009 0.00048
Cl6 -0.00050 0.00006 -0.00023
Cl7 0.00004 -0.00177 0.00007
Cl8 0.00378 0.00576 -0.00423
Cl9 0.00112 -0.00103 0.00130
Cl10 0.00018 0.00059 -0.00039
Cl11 0.00058 -0.00151 -0.00009
Cl12 -0.00004 0.00219 -0.00040
Cl13 -0.00023 -0.00155 0.00053
Cl14 0.00062 -0.00044 -0.00122
Cl15 -0.00117 -0.00068 -0.00181
Cl16 -0.00001 -0.00108 -0.00023
Cl17 0.00080 -0.00098 0.00072
Cl18 -0.00076 -0.00020 0.00024
Cl19 -0.00009 -0.00015 0.00099
Cl20 0.00106 0.00052 -0.00031
Cl21 -0.00018 0.00266 0.00136
Cl22 -0.00024 -0.00142 0.00037
Cl23 -0.00193 0.00692 0.00223
Cl24 0.00607 0.00728 -0.00661
Cu1 0.00063 0.00076 -0.00029
Cu2 -0.00034 0.00046 -0.00122
Cu3 -0.00271 -0.00214 -0.00336
Cu4 0.00148 -0.00354 0.00072
Ag1 -0.00010 0.00260 0.00067
Ag2 0.00175 0.00058 0.00010

Na12 moved by -0.00001 -0.01500 0.00000; energy -88166.710676
Li1 0.00066 -0.00214 0.00028
Li2 -0.00056 -0.00314 0.00067
Li3 -0.00030 -0.00119 -0.00207
Li4 0.00014 0.00138 -0.00067
Li5 -0.00076 0.00135 -0.00055
Na1 0.00059 0.00062 0.00087
Na2 0.00022 -0.00484 0.00120
Na3 -0.00051 -0.00037 0.00092
Na4 0.00103 0.00136 0.00028
Na5 0.00062 0.00196 -0.00125
Na6 -0.00158 -0.00111 -0.00033
Na7 0.00057 0.00048 -0.00048
Na8 0.00001 0.00031 -0.00056
Na9 -0.00007 -0.00033 0.00149
Na10 0.00028 -0.00035 -0.00036
Na11 -0.00030 -0.00074 -0.00018
Na12 0.00142 0.03533 -0.01053
Na13 0.00053 0.00233 -0.00070
Cl1 0.00491 -0.00759 0.00080
Cl2 0.00056 0.00184 0.00032
Cl3 -0.00133 -0.00306 -0.00132
Cl4 -0.00106 -0.00004 0.00086
Cl5 -0.00171 0.00090 0.00009
Cl6 -0.00090 -0.00092 0.00115
Cl7 -0.00023 -0.00014 -0.00001
Cl8 -0.00473 -0.00595 0.00489
Cl9 0.00185 -0.00194 0.00108
Cl10 -0.00022 0.00039 0.00030
Cl11 -0.00034 -0.00027 -0.00099
Cl12 -0.00031 -0.00098 0.00034
Cl13 -0.00059 0.00048 -0.00001
Cl14 -0.00006 0.00004 -0.00050
Cl15 0.00006 -0.00220 -0.00166
Cl16 -0.00003 -0.00031 -0.00057
Cl17 0.00082 0.00193 0.00118
Cl18 -0.00116 -0.00129 0.00145
Cl19 -0.00016 -0.00013 0.00051
Cl20 0.00069 0.00161 -0.00102
Cl21 -0.00170 -0.00093 -0.00002
Cl22 0.00040 0.00212 0.00142
Cl23 0.00417 -0.00826 -0.00174
Cl24 -0.00413 -0.00647 0.00688
Cu1 0.00034 -0.00043 -0.00013
Cu2 0.00028 0.00000 -0.00217
Cu3 0.00092 0.00041 0.00032
Cu4 0.00249 0.00164 0.00272
Ag1 0.00113 -0.00132 -0.00038
Ag2 -0.00191 -0.00005 -0.00183

Na12 moved by 0.00002 0.00218 0.01484; energy -88166.710712
Li1 -0.00087 0.00045 0.00039
Li2 0.00021 -0.00081 -0.00123
Li3 -0.00024 0.00212 0.00061
Li4 0.00065 0.00165 0.00120
Li5 0.00082 0.00175 0.00186
Na1 0.00000 -0.00111 0.00389
Na2 0.00097 -0.00199 -0.00131
Na3 -0.00048 -0.00012 0.00099
Na4 0.00038 -0.00081 0.00334
Na5 -0.00214 0.00103 0.00006
Na6 0.00072 0.00001 -0.00192
Na7 0.00064 0.00133 -0.00055
Na8 -0.00026 0.00055 0.00005
Na9 -0.00007 -0.00012 0.00170
Na10 0.00021 -0.00016 0.00043
Na11 -0.00003 -0.00007 -0.00001
Na12 0.00607 0.00590 -0.03207
Na13 -0.00204 0.00082 0.00060
Cl1 -0.00087 0.00110 0.00205
Cl2 -0.00019 -0.00062 0.00093
Cl3 0.00062 0.00213 0.00490
Cl4 -0.00117 -0.00034 0.00090
Cl5 -0.00170 -0.00001 -0.00100
Cl6 -0.00034 -0.00126 -0.00135
Cl7 -0.00011 -0.00065 -0.00006
Cl8 -0.00466 -0.00362 0.00666
Cl9 0.00126 -0.00147 0.00013
Cl10 -0.00036 0.00000 -0.00012
Cl11 0.00080 -0.00085 0.00016
Cl12 -0.00044 0.00039 0.00141
Cl13 -0.00004 -0.00027 0.00059
Cl14 -0.00003 -0.00060 -0.00097
Cl15 -0.00091 -0.00103 -0.00222
Cl16 -0.00003 -0.00060 -0.00078
Cl17 0.00078 0.00066 0.00063
Cl18 -0.00046 -0.00113 -0.00095
Cl19 -0.00028 -0.00025 -0.00004
Cl20 0.00075 0.00148 -0.00122
Cl21 0.00240 0.00143 0.00749
Cl22 -0.00014 -0.00011 0.00155
Cl23 -0.00026 0.00195 0.00316
Cl24 -0.00376 -0.00413 0.00790
Cu1 0.00033 0.00021 0.00036
Cu2 0.00028 0.00071 -0.00155
Cu3 -0.00044 -0.00227 -0.00384
Cu4 0.00367 -0.00287 0.00079
Ag1 0.00057 0.00060 -0.00036
Ag2 0.00022 0.00099 -0.00319

Na12 moved by -0.00002 -0.00218 -0.01484; energy -88166.710718
Li1 -0.00009 -0.00044 0.00086
Li2 -0.00121 0.00106 0.00019
Li3 0.00054 -0.00178 -0.00130
Li4 -0.00038 0.00016 -0.00222
Li5 -0.00147 0.00058 -0.00201
Na1 0.00001 0.00061 -0.00393
Na2 -0.00035 0.00013 0.00071
Na3 0.00045 0.00097 -0.00055
Na4 0.00047 0.00112 -0.00438
Na5 0.00216 -0.00091 -0.00060
Na6 -0.00024 -0.00080 0.00247
Na7 0.00063 0.00108 -0.00074
Na8 0.00016 0.00030 -0.00118
Na9 0.00100 0.00103 -0.00021
Na10 0.00035 -0.00019 -0.00095
Na11 -0.00018 -0.00006 -0.00022
Na12 -0.00698 -0.00460 0.03157
Na13 0.00190 -0.00041 -0.00046
Cl1 0.00029 -0.00008 -0.00116
Cl2 0.00019 0.00031 -0.00031
Cl3 -0.00251 -0.00249 -0.00561
Cl4 -0.00074 -0.00077 0.00192
Cl5 -0.00162 0.00101 0.00158
Cl6 -0.00105 0.00038 0.00226
Cl7 -0.00009 -0.00127 0.00013
Cl8 0.00371 0.00335 -0.00606
Cl9 0.00171 -0.00150 0.00225
Cl10 0.00032 0.00097 0.00004
Cl11 -0.00055 -0.00093 -0.00124
Cl12 0.00007 0.00081 -0.00147
Cl13 -0.00079 -0.00080 -0.00007
Cl14 0.00060 0.00019 -0.00076
Cl15 -0.00019 -0.00185 -0.00125
Cl16 -0.00001 -0.00079 -0.00002
Cl17 0.00083 0.00029 0.00126
Cl18 -0.00148 -0.00035 0.00264
Cl19 0.00002 -0.00004 0.00155
Cl20 0.00099 0.00065 -0.00010
Cl21 -0.00389 0.00035 -0.00574
Cl22 0.00031 0.00081 0.00026
Cl23 0.00213 -0.00280 -0.00250
Cl24 0.00567 0.00502 -0.00750
Cu1 0.00063 0.00012 -0.00078
Cu2 -0.00033 -0.00023 -0.00186
Cu3 -0.00136 0.00051 0.00076
Cu4 0.00029 0.00101 0.00267
Ag1 0.00047 0.00067 0.00065
Ag2 -0.00040 -0.00045 0.00144

Na13 moved by 0.01500 0.00000 0.00000; energy -88166.710633
Li1 -0.00308 0.00022 0.00151
Li2 0.00082 -0.00070 -0.00077
Li3 0.00244 0.00156 -0.00023
Li4 -0.00168 0.00033 -0.00019
Li5 0.00263 0.00009 -0.00180
Na1 0.00098 0.00002 0.00070
Na2 0.00115 -0.00055 -0.00084
Na3 -0.00223 0.00057 0.00072
Na4 0.00347 -0.00120 0.00101
Na5 0.00079 0.00028 0.00025
Na6 0.00232 -0.00141 0.00163
Na7 0.00156 0.00069 -0.00075
Na8 0.00082 0.00097 -0.00150
Na9 0.00081 0.00033 0.00062
Na10 -0.00177 0.00035 -0.00067
Na11 -0.00071 -0.00008 -0.00019
Na12 0.00237 -0.00006 -0.00217
Na13 -0.04148 -0.00035 -0.00319
Cl1 -0.00119 0.00053 0.00054
Cl2 -0.00089 -0.00021 0.00020
Cl3 -0.00367 0.00028 -0.00024
Cl4 -0.00184 -0.00061 0.00137
Cl5 -0.00276 0.00045 0.00046
Cl6 -0.00145 -0.00027 0.00041
Cl7 -0.00046 -0.00099 0.00004
Cl8 -0.00123 0.00015 0.00023
Cl9 0.00199 -0.00117 0.00195
Cl10 0.00018 0.00016 -0.00008
Cl11 0.00091 -0.00053 -0.00075
Cl12 0.00643 0.00226 0.00655
Cl13 0.00025 -0.00026 -0.00024
Cl14 0.00636 -0.00611 -0.00197
Cl15 0.00623 0.00320 -0.00654
Cl16 0.00024 -0.00084 0.00005
Cl17 0.00128 0.00024 0.00061
Cl18 0.00572 0.00182 0.00738
Cl19 0.00019 0.00041 0.00026
Cl20 0.00086 0.00078 -0.00072
Cl21 -0.00005 0.00116 0.00062
Cl22 -0.00008 0.00048 0.00134
Cl23 0.00664 0.00300 -0.00278
Cl24 0.00663 -0.00409 -0.00013
Cu1 0.00083 0.00017 -0.00020
Cu2 0.00034 0.00024 -0.00175
Cu3 -0.00359 -0.00209 -0.00191
Cu4 0.00448 -0.00060 0.00245
Ag1 0.00079 0.00084 0.00025
Ag2 -0.00233 0.00056 -0.00156

Na13 moved by -0.01500 0.00000 0.00000; energy -88166.710637
Li1 0.00213 -0.00020 -0.00028
Li2 -0.00181 0.00095 -0.00028
Li3 -0.00215 -0.00121 -0.00047
Li4 0.00194 0.00148 -0.00082
Li5 -0.00326 0.00222 0.00162
Na1 -0.00097 -0.00050 -0.00078
Na2 -0.00053 -0.00132 0.00024
Na3 0.00220 0.00027 -0.00027
Na4 -0.00265 0.00151 -0.00204
Na5 -0.00075 -0.00017 -0.00079
Na6 -0.00183 0.00060 -0.00107
Na7 -0.00030 0.00172 -0.00054
Na8 -0.00092 -0.00012 0.00037
Na9 0.00012 0.00057 0.00087
Na10 0.00233 -0.00068 0.00016
Na11 0.00050 -0.00004 -0.00003
Na12 -0.00317 0.00116 0.00164
Na13 0.04118 0.00071 0.00340
Cl1 0.00057 0.00055 0.00036
Cl2 0.00090 -0.00011 0.00042
Cl3 0.00210 -0.00046 -0.00007
Cl4 -0.00007 -0.00050 0.00146
Cl5 -0.00057 0.00055 0.00012
Cl6 0.00005 -0.00059 0.00051
Cl7 0.00026 -0.00093 0.00003
Cl8 0.00049 -0.00021 0.00021
Cl9 0.00098 -0.00179 0.00043
Cl10 -0.00022 0.00082 -0.00001
Cl11 -0.00067 -0.00125 -0.00034
Cl12 -0.00662 -0.00095 -0.00629
Cl13 -0.00107 -0.00080 0.00076
Cl14 -0.00563 0.00539 0.00019
Cl15 -0.00701 -0.00578 0.00279
Cl16 -0.00028 -0.00055 -0.00086
Cl17 0.00034 0.00072 0.00128
Cl18 -0.00783 -0.00345 -0.00604
Cl19 -0.00045 -0.00069 0.00124
Cl20 0.00089 0.00135 -0.00060
Cl21 -0.00181 0.00058 0.00075
Cl22 0.00025 0.00023 0.00045
Cl23 -0.00494 -0.00402 0.00363
Cl24 -0.00511 0.00506 0.00076
Cu1 0.00014 0.00017 -0.00021
Cu2 -0.00040 0.00023 -0.00166
Cu3 0.00179 0.00035 -0.00116
Cu4 -0.00050 -0.00126 0.00099
Ag1 0.00024 0.00044 0.00004
Ag2 0.00216 -0.00002 -0.00018

Na13 moved by 0.00001 0.01500 0.00000; energy -88166.710651
Li1 -0.00016 0.00407 -0.00100
Li2 -0.00128 0.00235 -0.00051
Li3 0.00166 0.00082 0.00006
Li4 -0.00029 -0.00030 -0.00053
Li5 -0.00168 -0.00127 0.00109
Na1 0.00026 -0.00030 0.00051
Na2 0.00081 -0.00012 -0.00103
Na3 0.00023 0.00468 -0.00133
Na4 -0.00070 -0.00104 -0.00191
Na5 0.00012 -0.00024 0.00024
Na6 -0.00101 -0.00127 -0.00110
Na7 -0.00007 0.00303 -0.00050
Na8 0.00028 0.00106 -0.00131
Na9 0.00032 0.00067 0.00084
Na10 0.00076 0.00171 0.00202
Na11 0.00007 0.00061 -0.00022
Na12 -0.00091 -0.00158 0.00065
Na13 -0.00063 -0.03937 -0.00171
Cl1 0.00032 0.00050 0.00014
Cl2 0.00006 -0.00102 0.00064
Cl3 -0.00115 0.00162 -0.00017
Cl4 -0.00086 -0.00132 0.00178
Cl5 -0.00119 0.00023 -0.00014
Cl6 -0.00094 0.00004 0.00049
Cl7 0.00000 -0.00123 0.00017
Cl8 -0.00077 0.00040 0.00026
Cl9 0.00183 -0.00068 0.00036
Cl10 -0.00006 0.00045 0.00008
Cl11 0.00062 -0.00105 0.00021
Cl12 0.00205 0.00295 0.00262
Cl13 -0.00091 -0.00252 0.00049
Cl14 -0.00506 0.00950 0.00033
Cl15 0.00333 0.00389 -0.00542
Cl16 0.00002 -0.00185 -0.00049
Cl17 0.00018 -0.00168 0.00094
Cl18 0.00169 0.00261 0.00445
Cl19 0.00047 -0.00026 0.00172
Cl20 0.00079 0.00064 -0.00069
Cl21 -0.00058 0.00181 0.00004
Cl22 0.00028 -0.00066 0.00070
Cl23 0.00472 0.00510 -0.00282
Cl24 -0.00495 0.00886 0.00093
Cu1 0.00055 0.00078 -0.00025
Cu2 -0.00044 0.00027 -0.00184
Cu3 -0.00233 -0.00231 -0.00280
Cu4 0.00332 -0.00154 0.00253
Ag1 0.00059 0.00134 0.00009
Ag2 0.00067 0.00162 0.00138

Na13 moved by -0.00001 -0.01500 0.00000; energy -88166.710644
Li1 -0.00079 -0.00412 0.00226
Li2 0.00029 -0.00210 -0.00054
Li3 -0.00137 -0.00045 -0.00076
Li4 0.00055 0.00210 -0.00047
Li5 0.00103 0.00361 -0.00124
Na1 -0.00024 -0.00017 -0.00059
Na2 -0.00020 -0.00175 0.00044
Na3 -0.00025 -0.00377 0.00175
Na4 0.00154 0.00132 0.00091
Na5 -0.00008 0.00035 -0.00078
Na6 0.00150 0.00049 0.00164
Na7 0.00134 -0.00062 -0.00080
Na8 -0.00037 -0.00022 0.00018
Na9 0.00061 0.00024 0.00066
Na10 -0.00021 -0.00206 -0.00257
Na11 -0.00028 -0.00073 0.00000
Na12 0.00014 0.00266 -0.00122
Na13 0.00046 0.03992 0.00181
Cl1 -0.00094 0.00058 0.00076
Cl2 -0.00006 0.00070 -0.00002
Cl3 -0.00043 -0.00181 -0.00013
Cl4 -0.00104 0.00022 0.00105
Cl5 -0.00214 0.00076 0.00072
Cl6 -0.00046 -0.00090 0.00043
Cl7 -0.00020 -0.00068 -0.00010
Cl8 0.00003 -0.00047 0.00019
Cl9 0.00114 -0.00230 0.00202
Cl10 0.00002 0.00053 -0.00016
Cl11 -0.00037 -0.00073 -0.00130
Cl12 -0.00242 -0.00178 -0.00269
Cl13 0.00008 0.00145 0.00003
Cl14 0.00613 -0.01054 -0.00216
Cl15 -0.00422 -0.00665 0.00180
Cl16 -0.00006 0.00046 -0.00032
Cl17 0.00145 0.00264 0.00096
Cl18 -0.00364 -0.00407 -0.00280
Cl19 -0.00072 -0.00002 -0.00021
Cl20 0.00095 0.00149 -0.00063
Cl21 -0.00127 -0.00006 0.00133
Cl22 -0.00011 0.00137 0.00110
Cl23 -0.00308 -0.00608 0.00367
Cl24 0.00617 -0.00766 -0.00025
Cu1 0.00041 -0.00044 -0.00016
Cu2 0.00038 0.00020 -0.00157
Cu3 0.00054 0.00057 -0.00027
Cu4 0.00065 -0.00035 0.00091
Ag1 0.00045 -0.00006 0.00021
Ag2 -0.00084 -0.00107 -0.00309

Na13 moved by 0.00002 0.00218 0.01484; energy -88166.710660
Li1 0.00043 -0.00076 -0.00075
Li2 -0.00070 0.00074 -0.00074
Li3 0.00079 0.00104 -0.00269
Li4 -0.00014 0.00023 0.00315
Li5 -0.00210 0.00171 0.00022
Na1 0.00060 0.00013 0.00184
Na2 -0.00019 -0.00141 0.00041
Na3 0.00049 -0.00043 -0.00077
Na4 0.00189 -0.00153 -0.00121
Na5 0.00062 0.00038 0.00118
Na6 0.00117 -0.00157 -0.00058
Na7 0.00043 0.00162 -0.00095
Na8 -0.00026 0.00009 0.00012
Na9 0.00049 0.00067 0.00155
Na10 -0.00014 0.00248 0.00100
Na11 -0.00034 -0.00025 0.00062
Na12 -0.00234 0.00100 0.00027
Na13 -0.00343 -0.00721 -0.03742
Cl1 -0.00070 -0.00009 0.00063
Cl2 0.00042 -0.00009 0.00076
Cl3 -0.00068 0.00000 0.00112
Cl4 -0.00066 -0.00052 0.00173
Cl5 -0.00201 -0.00002 0.00020
Cl6 -0.00098 -0.00017 -0.00025
Cl7 -0.00022 -0.00089 -0.00035
Cl8 -0.00049 0.00008 -0.00045
Cl9 0.00227 -0.00203 -0.00080
Cl10 -0.00017 0.00030 -0.00108
Cl11 -0.00021 -0.00023 -0.00099
Cl12 0.00705 0.00309 0.01083
Cl13 -0.00070 -0.00112 0.00099
Cl14 -0.00148 0.00224 0.00155
Cl15 -0.00349 -0.00380 0.00262
Cl16 0.00001 -0.00070 -0.00073
Cl17 0.00061 -0.00016 0.00193
Cl18 0.00573 0.00305 0.01129
Cl19 -0.00071 0.00094 -0.00013
Cl20 0.00090 0.00089 -0.00143
Cl21 -0.00065 0.00066 -0.00119
Cl22 0.00026 0.00038 0.00037
Cl23 -0.00277 -0.00355 0.00513
Cl24 -0.00129 0.00311 0.00266
Cu1 0.00056 0.00019 -0.00012
Cu2 0.00015 0.00003 -0.00098
Cu3 -0.00118 -0.00189 0.00197
Cu4 0.00301 0.00010 -0.00105
Ag1 0.00065 0.00074 0.00026
Ag2 -0.00047 0.00255 0.00027

Na13 moved by -0.00002 -0.00218 -0.01484; energy -88166.710658
Li1 -0.00138 0.00078 0.00198
Li2 -0.00029 -0.00050 -0.00031
Li3 -0.00050 -0.00067 0.00200
Li4 0.00040 0.00159 -0.00420
Li5 0.00147 0.00063 -0.00035
Na1 -0.00060 -0.00061 -0.00192
Na2 0.00080 -0.00046 -0.00101
Na3 -0.00052 0.00127 0.00123
Na4 -0.00105 0.00183 0.00023
Na5 -0.00058 -0.00025 -0.00172
Na6 -0.00070 0.00077 0.00111
Na7 0.00083 0.00079 -0.00034
Na8 0.00016 0.00075 -0.00124
Na9 0.00044 0.00023 -0.00005
Na10 0.00070 -0.00285 -0.00152
Na11 0.00012 0.00013 -0.00084
Na12 0.00154 0.00009 -0.00084
Na13 0.00339 0.00779 0.03743
Cl1 0.00007 0.00116 0.00027
Cl2 -0.00041 -0.00023 -0.00014
Cl3 -0.00089 -0.00019 -0.00142
Cl4 -0.00124 -0.00058 0.00110
Cl5 -0.00131 0.00101 0.00037
Cl6 -0.00042 -0.00069 0.00117
Cl7 0.00002 -0.00102 0.00041
Cl8 -0.00026 -0.00015 0.00090
Cl9 0.00067 -0.00093 0.00319
Cl10 0.00012 0.00067 0.00099
Cl11 0.00047 -0.00155 -0.00009
Cl12 -0.00687 -0.00169 -0.01028
Cl13 -0.00013 0.00005 -0.00046
Cl14 0.00204 -0.00264 -0.00325
Cl15 0.00248 0.00100 -0.00611
Cl16 -0.00005 -0.00068 -0.00008
Cl17 0.00101 0.00112 -0.00003
Cl18 -0.00823 -0.00483 -0.01023
Cl19 0.00046 -0.00123 0.00164
Cl20 0.00085 0.00125 0.00010
Cl21 -0.00121 0.00109 0.00257
Cl22 -0.00009 0.00033 0.00144
Cl23 0.00447 0.00258 -0.00440
Cl24 0.00297 -0.00243 -0.00213
Cu1 0.00040 0.00014 -0.00029
Cu2 -0.00021 0.00043 -0.00243
Cu3 -0.00062 0.00012 -0.00497
Cu4 0.00095 -0.00198 0.00447
Ag1 0.00039 0.00054 0.00003
Ag2 0.00029 -0.00198 -0.00200

Cl1 moved by 0.01500 0.00000 0.00000; energy -88166.710475
Li1 -0.00134 0.00061 0.00068
Li2 0.00082 -0.00092 -0.00021
Li3 0.00019 0.00024 -0.00039
Li4 -0.00045 0.00067 -0.00025
Li5 0.00011 0.00129 0.00008
Na1 -0.00005 -0.00009 -0.00014
Na2 0.00050 -0.00128 -0.00039
Na3 -0.00096 -0.00033 0.00015
Na4 0.00066 0.00048 0.00023
Na5 0.00308 0.00138 -0.00236
Na6 0.00094 -0.00063 0.00007
Na7 0.00127 0.00152 -0.00108
Na8 0.00043 0.00045 -0.00026
Na9 0.00073 0.00052 0.00082
Na10 -0.00001 -0.00016 -0.00023
Na11 -0.00090 -0.00006 -0.00024
Na12 0.00554 -0.00510 -0.00006
Na13 -0.00096 0.00084 -0.00041
Cl1 -0.06221 -0.00762 -0.01683
Cl2 -0.00147 -0.00001 0.00087
Cl3 -0.00235 0.00059 0.00011
Cl4 -0.00167 -0.00032 0.00022
Cl5 -0.00179 0.00048 0.00028
Cl6 -0.00109 -0.00050 0.00094
Cl7 -0.00068 -0.00173 -0.00082
Cl8 -0.00111 -0.00047 0.00053
Cl9 0.00149 -0.00131 0.00101
Cl10 0.00232 0.00060 -0.00229
Cl11 0.00018 -0.00026 -0.00090
Cl12 0.00973 0.00821 -0.00299
Cl13 0.00603 -0.00340 0.00293
Cl14 0.00019 -0.00035 -0.00062
Cl15 -0.00039 0.00076 -0.00082
Cl16 0.00000 -0.00069 -0.00038
Cl17 0.00160 0.00084 0.00081
Cl18 -0.00084 -0.00095 0.00071
Cl19 0.00023 -0.00018 0.00053
Cl20 0.00091 0.00120 -0.00062
Cl21 0.00033 0.00045 0.00064
Cl22 0.00367 0.00284 0.00293
Cl23 0.00163 -0.00051 0.00050
Cl24 0.00838 -0.00103 -0.00287
Cu1 0.00044 -0.00001 -0.00011
Cu2 0.00035 0.00000 -0.00236
Cu3 -0.00223 -0.00164 -0.00047
Cu4 0.02722 0.01225 0.02907
Ag1 0.00446 -0.00706 -0.00486
Ag2 -0.00292 0.00038 -0.00116

Cl1 moved by -0.01500 0.00000 0.00000; energy -88166.710482
Li1 0.00039 -0.00062 0.00057
Li2 -0.00165 0.00133 -0.00094
Li3 0.00012 0.00011 -0.00031
Li4 0.00071 0.00114 -0.00078
Li5 -0.00077 0.00104 -0.00024
Na1 0.00006 -0.00039 0.00005
Na2 0.00013 -0.00060 -0.00021
Na3 0.00093 0.00118 0.00031
Na4 0.00021 -0.00019 -0.00123
Na5 -0.00308 -0.00133 0.00194
Na6 -0.00048 -0.00017 0.00048
Na7 -0.00001 0.00089 -0.00021
Na8 -0.00053 0.00039 -0.00089
Na9 0.00019 0.00039 0.00067
Na10 0.00057 -0.00018 -0.00029
Na11 0.00068 -0.00007 0.00001
Na12 -0.00607 0.00581 -0.00048
Na13 0.00079 -0.00042 0.00055
Cl1 0.06218 0.00976 0.01911
Cl2 0.00146 -0.00032 -0.00025
Cl3 0.00072 -0.00069 -0.00039
Cl4 -0.00027 -0.00080 0.00263
Cl5 -0.00153 0.00053 0.00030
Cl6 -0.00032 -0.00037 -0.00001
Cl7 0.00046 -0.00018 0.00086
Cl8 0.00036 0.00042 -0.00009
Cl9 0.00148 -0.00166 0.00137
Cl10 -0.00239 0.00037 0.00225
Cl11 0.00006 -0.00151 -0.00018
Cl12 -0.01025 -0.00717 0.00298
Cl13 -0.00697 0.00241 -0.00248
Cl14 0.00037 -0.00005 -0.00111
Cl15 -0.00075 -0.00367 -0.00275
Cl16 -0.00003 -0.00069 -0.00043
Cl17 0.00001 0.00012 0.00108
Cl18 -0.00108 -0.00054 0.00098
Cl19 -0.00049 -0.00010 0.00098
Cl20 0.00083 0.00094 -0.00071
Cl21 -0.00217 0.00127 0.00074
Cl22 -0.00341 -0.00205 -0.00109
Cl23 0.00021 -0.00030 0.00013
Cl24 -0.00649 0.00164 0.00332
Cu1 0.00053 0.00035 -0.00031
Cu2 -0.00040 0.00046 -0.00106
Cu3 0.00044 -0.00010 -0.00259
Cu4 -0.02402 -0.01522 -0.02705
Ag1 -0.00346 0.00866 0.00531
Ag2 0.00273 0.00017 -0.00059

Cl1 moved by 0.00001 0.01500 0.00000; energy -88166.710463
Li1 -0.00033 -0.00117 0.00046
Li2 -0.00049 0.00250 -0.00073
Li3 0.00036 -0.00182 0.00025
Li4 0.00045 0.00167 -0.00043
Li5 -0.00121 0.00096 -0.00067
Na1 0.00026 -0.00039 0.00048
Na2 0.00003 -0.00233 -0.00069
Na3 0.00018 0.00097 0.00039
Na4 0.00099 0.00096 -0.00134
Na5 0.00058 0.00285 -0.00129
Na6 0.00016 -0.00239 0.00011
Na7 0.00101 0.00067 0.00043
Na8 -0.00003 0.00087 -0.00093
Na9 0.00032 -0.00045 0.00109
Na10 0.00020 -0.00062 -0.00010
Na11 -0.00017 -0.00041 -0.00029
Na12 -0.00583 0.00867 -0.00088
Na13 -0.00009 0.00016 -0.00056
Cl1 -0.00857 -0.06481 -0.02556
Cl2 0.00192 0.00850 -0.00261
Cl3 -0.00398 0.01113 0.00620
Cl4 -0.00084 -0.00098 -0.00009
Cl5 -0.00165 0.00163 0.00047
Cl6 -0.00086 -0.00138 0.00024
Cl7 0.00070 0.00154 0.00308
Cl8 -0.00044 0.00357 -0.00153
Cl9 0.00162 -0.00158 0.00087
Cl10 -0.00149 -0.00068 0.00128
Cl11 0.00002 0.00027 -0.00072
Cl12 0.00876 0.00559 -0.00259
Cl13 -0.00590 0.00016 -0.00277
Cl14 0.00041 0.00053 -0.00089
Cl15 -0.00133 -0.00189 -0.00365
Cl16 -0.00009 -0.00048 -0.00053
Cl17 0.00089 0.00105 0.00047
Cl18 -0.00132 -0.00064 0.00102
Cl19 -0.00025 -0.00043 0.00098
Cl20 0.00100 0.00162 -0.00077
Cl21 -0.00090 0.00043 -0.00006
Cl22 0.00237 0.00125 0.00219
Cl23 0.00098 0.00065 0.00044
Cl24 -0.00058 -0.00104 0.00102
Cu1 0.00013 -0.00029 -0.00048
Cu2 -0.00003 0.00098 -0.00219
Cu3 -0.00166 -0.00191 -0.00055
Cu4 0.02100 0.01261 0.02517
Ag1 -0.00614 0.01179 0.00699
Ag2 -0.00015 0.00212 -0.00075

Cl1 moved by -0.00001 -0.01500 0.00000; energy -88166.710448
Li1 -0.00063 0.00117 0.00078
Li2 -0.00036 -0.00212 -0.00040
Li3 -0.00008 0.00218 -0.00093
Li4 -0.00019 0.00014 -0.00059
Li5 0.00057 0.00136 0.00052
Na1 -0.00025 -0.00009 -0.00056
Na2 0.00058 0.00046 0.00009
Na3 -0.00021 -0.00010 0.00006
Na4 -0.00014 -0.00068 0.00034
Na5 -0.00060 -0.00277 0.00086
Na6 0.00033 0.00159 0.00043
Na7 0.00026 0.00175 -0.00171
Na8 -0.00007 -0.00002 -0.00022
Na9 0.00061 0.00136 0.00040
Na10 0.00035 0.00028 -0.00042
Na11 -0.00005 0.00029 0.00007
Na12 0.00553 -0.00804 0.00036
Na13 -0.00007 0.00024 0.00069
Cl1 0.00887 0.06574 0.02696
Cl2 -0.00187 -0.00859 0.00315
Cl3 0.00245 -0.01147 -0.00665
Cl4 -0.00108 -0.00015 0.00293
Cl5 -0.00168 -0.00064 0.00010
Cl6 -0.00055 0.00051 0.00067
Cl7 -0.00089 -0.00341 -0.00295
Cl8 -0.00030 -0.00370 0.00202
Cl9 0.00134 -0.00138 0.00151
Cl10 0.00145 0.00166 -0.00136
Cl11 0.00022 -0.00204 -0.00037
Cl12 -0.00922 -0.00441 0.00255
Cl13 0.00499 -0.00123 0.00324
Cl14 0.00015 -0.00093 -0.00083
Cl15 0.00020 -0.00095 0.00016
Cl16 0.00005 -0.00091 -0.00028
Cl17 0.00073 -0.00010 0.00142
Cl18 -0.00059 -0.00084 0.00066
Cl19 0.00000 0.00014 0.00053
Cl20 0.00075 0.00052 -0.00055
Cl21 -0.00095 0.00130 0.00143
Cl22 -0.00215 -0.00053 -0.00038
Cl23 0.00088 -0.00146 0.00020
Cl24 0.00224 0.00171 -0.00045
Cu1 0.00083 0.00063 0.00006
Cu2 -0.00003 -0.00051 -0.00122
Cu3 -0.00013 0.00016 -0.00250
Cu4 -0.01784 -0.01477 -0.02260
Ag1 0.00659 -0.00978 -0.00625
Ag2 -0.00003 -0.00156 -0.00098

Cl1 moved by 0.00002 0.00218 0.01484; energy -88166.710483
Li1 -0.00049 -0.00010 0.00092
Li2 -0.00054 0.00041 0.00220
Li3 0.00079 -0.00069 -0.00033
Li4 0.00043 0.00130 -0.00113
Li5 -0.00086 0.00100 -0.00097
Na1 -0.00025 0.00014 -0.00061
Na2 0.00004 -0.00119 0.00005
Na3 0.00006 0.00075 -0.00007
Na4 0.00100 -0.00017 -0.00208
Na5 -0.00129 -0.00121 0.00352
Na6 0.00000 -0.00075 0.00111
Na7 0.00014 0.00191 -0.00074
Na8 -0.00019 0.00008 -0.00194
Na9 0.00069 0.00033 0.00033
Na10 0.00035 -0.00020 -0.00051
Na11 -0.00002 -0.00049 -0.00039
Na12 -0.00109 0.00141 0.00130
Na13 0.00000 -0.00011 0.00019
Cl1 -0.01830 -0.03420 -0.05749
Cl2 0.00057 0.00037 -0.00131
Cl3 -0.00341 0.01011 0.00408
Cl4 -0.00301 -0.00307 0.00789
Cl5 -0.00149 0.00071 0.00112
Cl6 -0.00015 -0.00046 0.00341
Cl7 0.00125 0.00111 0.00315
Cl8 -0.00026 -0.00154 0.00023
Cl9 0.00132 -0.00167 0.00174
Cl10 -0.00258 0.00032 0.00175
Cl11 -0.00006 -0.00048 -0.00080
Cl12 0.00207 0.00231 -0.00212
Cl13 -0.00050 -0.00145 -0.00161
Cl14 0.00047 -0.00002 -0.00089
Cl15 0.00190 0.00117 -0.00077
Cl16 0.00008 -0.00064 -0.00002
Cl17 0.00047 0.00028 0.00090
Cl18 -0.00111 -0.00072 0.00132
Cl19 -0.00045 0.00008 0.00132
Cl20 0.00118 0.00138 -0.00047
Cl21 -0.00052 0.00054 0.00043
Cl22 0.00216 0.00163 0.00113
Cl23 0.00080 -0.00020 -0.00011
Cl24 -0.00268 0.00072 0.00075
Cu1 0.00084 0.00034 -0.00142
Cu2 -0.00057 0.00005 -0.00203
Cu3 -0.00106 -0.00102 -0.00092
Cu4 0.02795 0.01447 0.03629
Ag1 -0.00378 0.00670 0.00333
Ag2 0.00009 0.00078 0.00025

Cl1 moved by -0.00002 -0.00218 -0.01484; energy -88166.710458
Li1 -0.00047 0.00010 0.00032
Li2 -0.00042 -0.00010 -0.00326
Li3 -0.00050 0.00105 -0.00037
Li4 -0.00016 0.00052 0.00011
Li5 0.00022 0.00132 0.00081
Na1 0.00026 -0.00061 0.00053
Na2 0.00058 -0.00069 -0.00064
Na3 -0.00009 0.00011 0.00051
Na4 -0.00016 0.00046 0.00108
Na5 0.00118 0.00119 -0.00384
Na6 0.00048 -0.00006 -0.00057
Na7 0.00113 0.00050 -0.00055
Na8 0.00010 0.00076 0.00079
Na9 0.00024 0.00058 0.00116
Na10 0.00021 -0.00014 -0.00001
Na11 -0.00020 0.00036 0.00017
Na12 0.00026 -0.00026 -0.00185
Na13 -0.00017 0.00051 -0.00007
Cl1 0.02001 0.03674 0.05999
Cl2 -0.00057 -0.00070 0.00193
Cl3 0.00186 -0.01044 -0.00442
Cl4 0.00114 0.00203 -0.00521
Cl5 -0.00184 0.00029 -0.00054
Cl6 -0.00124 -0.00042 -0.00240
Cl7 -0.00144 -0.00298 -0.00304
Cl8 -0.00048 0.00147 0.00020
Cl9 0.00164 -0.00130 0.00064
Cl10 0.00249 0.00065 -0.00181
Cl11 0.00030 -0.00127 -0.00029
Cl12 -0.00238 -0.00107 0.00202
Cl13 -0.00030 0.00037 0.00214
Cl14 0.00009 -0.00038 -0.00083
Cl15 -0.00313 -0.00409 -0.00280
Cl16 -0.00013 -0.00074 -0.00078
Cl17 0.00115 0.00068 0.00101
Cl18 -0.00081 -0.00076 0.00037
Cl19 0.00021 -0.00036 0.00019
Cl20 0.00057 0.00076 -0.00085
Cl21 -0.00131 0.00119 0.00094
Cl22 -0.00196 -0.00091 0.00065
Cl23 0.00105 -0.00061 0.00075
Cl24 0.00441 -0.00007 -0.00018
Cu1 0.00011 -0.00001 0.00100
Cu2 0.00050 0.00040 -0.00138
Cu3 -0.00075 -0.00074 -0.00212
Cu4 -0.02603 -0.01791 -0.03441
Ag1 0.00466 -0.00521 -0.00308
Ag2 -0.00027 -0.00022 -0.00197

Cl2 moved by 0.01500 0.00000 0.00000; energy -88166.710592
Li1 -0.00320 0.00034 0.00036
Li2 0.00232 0.00057 -0.00046
Li3 0.00227 -0.00071 0.00046
Li4 -0.00025 0.00088 -0.00048
Li5 0.00011 0.00151 -0.00055
Na1 0.00024 -0.00028 0.00002
Na2 0.00627 0.00127 0.00595
Na3 -0.00106 0.00086 -0.00022
Na4 0.00064 0.00017 -0.00049
Na5 0.00006 -0.00010 -0.00013
Na6 0.00610 -0.00591 -0.00087
Na7 0.00897 0.00416 0.00749
Na8 0.00004 0.00031 -0.00040
Na9 0.00056 0.00069 0.00099
Na10 -0.00069 -0.00073 -0.00003
Na11 -0.00086 -0.00033 -0.00021
Na12 0.00022 -0.00001 -0.00040
Na13 -0.00097 0.00026 0.00048
Cl1 -0.00177 0.00245 0.00074
Cl2 -0.04702 -0.00168 -0.00886
Cl3 -0.00198 0.00005 0.00004
Cl4 -0.00183 -0.00081 0.00072
Cl5 -0.00281 0.00035 0.00037
Cl6 -0.00089 -0.00036 0.00042
Cl7 -0.00254 -0.00136 -0.00363
Cl8 -0.00121 -0.00009 0.00008
Cl9 0.00154 -0.00154 0.00136
Cl10 0.00017 0.00037 0.00006
Cl11 0.00193 -0.00179 -0.00113
Cl12 0.00022 0.00058 -0.00007
Cl13 0.00664 0.00249 0.00256
Cl14 0.00376 -0.00176 0.00080
Cl15 -0.00060 -0.00142 -0.00167
Cl16 0.00053 -0.00065 -0.00029
Cl17 0.00990 -0.00149 -0.00459
Cl18 -0.00059 -0.00041 0.00052
Cl19 0.00003 -0.00017 0.00101
Cl20 0.00073 0.00105 -0.00073
Cl21 -0.00082 0.00098 0.00107
Cl22 0.00371 -0.00254 0.00428
Cl23 0.00614 0.00327 0.00139
Cl24 0.00131 0.00010 0.00033
Cu1 0.00120 0.00041 0.00067
Cu2 0.00079 0.00007 -0.00251
Cu3 -0.00205 -0.00087 -0.00264
Cu4 0.00215 -0.00123 0.00164
Ag1 0.00408 0.00297 -0.00328
Ag2 -0.00148 0.00009 -0.00020

Cl2 moved by -0.01500 0.00000 0.00000; energy -88166.710592
Li1 0.00225 -0.00034 0.00087
Li2 -0.00317 -0.00054 -0.00063
Li3 -0.00185 0.00119 -0.00130
Li4 0.00051 0.00093 -0.00054
Li5 -0.00078 0.00083 0.00041
Na1 -0.00022 -0.00020 -0.00010
Na2 -0.00552 -0.00303 -0.00622
Na3 0.00103 0.00001 0.00067
Na4 0.00021 0.00012 -0.00051
Na5 -0.00003 0.00022 -0.00041
Na6 -0.00582 0.00546 0.00149
Na7 -0.00796 -0.00192 -0.00923
Na8 -0.00014 0.00054 -0.00074
Na9 0.00036 0.00021 0.00050
Na10 0.00125 0.00039 -0.00048
Na11 0.00064 0.00021 -0.00001
Na12 -0.00099 0.00109 -0.00017
Na13 0.00082 0.00014 -0.00035
Cl1 0.00116 -0.00135 0.00015
Cl2 0.04704 0.00142 0.00955
Cl3 0.00041 -0.00028 -0.00032
Cl4 -0.00009 -0.00027 0.00213
Cl5 -0.00051 0.00063 0.00025
Cl6 -0.00052 -0.00050 0.00050
Cl7 0.00236 -0.00055 0.00369
Cl8 0.00047 0.00000 0.00035
Cl9 0.00144 -0.00143 0.00101
Cl10 -0.00019 0.00062 -0.00015
Cl11 -0.00170 0.00002 0.00006
Cl12 -0.00057 0.00063 0.00001
Cl13 -0.00758 -0.00363 -0.00208
Cl14 -0.00326 0.00139 -0.00257
Cl15 -0.00051 -0.00147 -0.00180
Cl16 -0.00056 -0.00074 -0.00052
Cl17 -0.00809 0.00240 0.00633
Cl18 -0.00134 -0.00107 0.00116
Cl19 -0.00028 -0.00011 0.00050
Cl20 0.00100 0.00108 -0.00059
Cl21 -0.00104 0.00077 0.00032
Cl22 -0.00349 0.00320 -0.00242
Cl23 -0.00420 -0.00400 -0.00074
Cl24 0.00037 0.00054 0.00022
Cu1 -0.00022 -0.00007 -0.00108
Cu2 -0.00084 0.00040 -0.00090
Cu3 0.00025 -0.00089 -0.00042
Cu4 0.00180 -0.00065 0.00180
Ag1 -0.00318 -0.00187 0.00382
Ag2 0.00131 0.00047 -0.00154

Cl2 moved by 0.00001 0.01500 0.00000; energy -88166.710634
Li1 -0.00052 0.00171 0.00068
Li2 -0.00099 0.00340 -0.00026
Li3 -0.00076 0.00254 0.00051
Li4 0.00009 0.00034 -0.00034
Li5 0.00022 0.00080 0.00080
Na1 -0.00047 -0.00048 -0.00024
Na2 0.00203 0.00197 0.00225
Na3 0.00002 0.00016 -0.00016
Na4 0.00013 -0.00108 -0.00009
Na5 0.00001 -0.00108 0.00019
Na6 -0.00482 0.00774 0.00199
Na7 0.00393 0.00454 0.00345
Na8 -0.00045 0.00002 -0.00056
Na9 0.00078 0.00128 0.00036
Na10 0.00052 0.00041 -0.00014
Na11 0.00008 0.00043 0.00001
Na12 -0.00049 -0.00145 -0.00046
Na13 -0.00013 -0.00065 0.00026
Cl1 -0.00017 0.00898 -0.00025
Cl2 -0.00145 -0.04137 -0.00398
Cl3 -0.00150 0.00768 -0.00279
Cl4 -0.00131 0.00181 0.00460
Cl5 -0.00174 -0.00022 -0.00183
Cl6 -0.00065 0.00041 0.00030
Cl7 -0.00098 -0.00231 -0.00316
Cl8 -0.00040 0.00288 0.00291
Cl9 0.00129 -0.00122 0.00107
Cl10 -0.00019 0.00061 -0.00010
Cl11 0.00003 -0.00179 -0.00004
Cl12 -0.00008 0.00172 -0.00006
Cl13 0.00365 0.00037 0.00174
Cl14 -0.00162 -0.00030 -0.00191
Cl15 -0.00101 -0.00070 -0.00206
Cl16 0.00008 -0.00106 -0.00018
Cl17 -0.00083 -0.00124 0.00215
Cl18 -0.00070 -0.00046 0.00038
Cl19 -0.00036 0.00020 0.00057
Cl20 0.00091 0.00055 -0.00046
Cl21 -0.00075 0.00145 0.00078
Cl22 -0.00229 0.00100 -0.00117
Cl23 0.00507 0.00144 0.00112
Cl24 0.00057 0.00145 0.00044
Cu1 0.00084 0.00100 -0.00037
Cu2 -0.00008 -0.00016 -0.00111
Cu3 -0.00145 -0.00125 -0.00231
Cu4 0.00231 -0.00304 0.00105
Ag1 0.00363 0.00370 -0.00295
Ag2 0.00001 -0.00073 -0.00062

Cl2 moved by -0.00001 -0.01500 0.00000; energy -88166.710639
Li1 -0.00043 -0.00170 0.00057
Li2 0.00032 -0.00357 -0.00087
Li3 0.00117 -0.00208 -0.00133
Li4 0.00017 0.00147 -0.00067
Li5 -0.00086 0.00155 -0.00094
Na1 0.00048 0.00000 0.00015
Na2 -0.00140 -0.00388 -0.00281
Na3 -0.00005 0.00068 0.00060
Na4 0.00070 0.00136 -0.00089
Na5 0.00004 0.00120 -0.00074
Na6 0.00482 -0.00803 -0.00129
Na7 -0.00269 -0.00208 -0.00478
Na8 0.00036 0.00082 -0.00056
Na9 0.00015 -0.00037 0.00113
Na10 0.00004 -0.00075 -0.00038
Na11 -0.00029 -0.00055 -0.00023
Na12 -0.00030 0.00254 -0.00011
Na13 -0.00003 0.00106 -0.00013
Cl1 -0.00047 -0.00811 0.00118
Cl2 0.00168 0.04096 0.00448
Cl3 -0.00009 -0.00769 0.00241
Cl4 -0.00059 -0.00295 -0.00184
Cl5 -0.00159 0.00119 0.00243
Cl6 -0.00075 -0.00127 0.00063
Cl7 0.00078 0.00042 0.00321
Cl8 -0.00034 -0.00292 -0.00241
Cl9 0.00167 -0.00175 0.00130
Cl10 0.00016 0.00038 0.00001
Cl11 0.00023 0.00000 -0.00105
Cl12 -0.00029 -0.00052 0.00001
Cl13 -0.00451 -0.00143 -0.00123
Cl14 0.00218 -0.00011 0.00019
Cl15 -0.00011 -0.00218 -0.00141
Cl16 -0.00012 -0.00032 -0.00062
Cl17 0.00240 0.00222 -0.00022
Cl18 -0.00122 -0.00103 0.00131
Cl19 0.00010 -0.00048 0.00094
Cl20 0.00083 0.00158 -0.00086
Cl21 -0.00111 0.00030 0.00061
Cl22 0.00247 -0.00029 0.00298
Cl23 -0.00317 -0.00224 -0.00048
Cl24 0.00113 -0.00080 0.00012
Cu1 0.00013 -0.00067 -0.00005
Cu2 0.00003 0.00061 -0.00229
Cu3 -0.00034 -0.00050 -0.00076
Cu4 0.00168 0.00115 0.00239
Ag1 -0.00277 -0.00251 0.00344
Ag2 -0.00018 0.00127 -0.00112

Cl2 moved by 0.00002 0.00218 0.01484; energy -88166.710557
Li1 -0.00030 0.00011 0.00192
Li2 -0.00011 -0.00010 0.00240
Li3 0.00101 0.00154 0.00181
Li4 0.00017 0.00109 -0.00093
Li5 -0.00086 0.00210 -0.00031
Na1 0.00023 -0.00001 -0.00123
Na2 0.00770 0.00324 0.01167
Na3 0.00024 -0.00008 0.00029
Na4 0.00069 -0.00005 -0.00068
Na5 0.00032 -0.00010 -0.00047
Na6 -0.00186 0.00292 0.00293
Na7 0.00835 0.00477 0.01017
Na8 0.00003 0.00056 -0.00163
Na9 0.00060 -0.00018 -0.00083
Na10 0.00034 -0.00001 -0.00103
Na11 -0.00019 -0.00010 -0.00070
Na12 -0.00061 0.00024 0.00032
Na13 -0.00020 0.00041 0.00049
Cl1 0.00026 -0.00105 -0.00086
Cl2 -0.00940 -0.01030 -0.05107
Cl3 -0.00052 -0.00199 -0.00079
Cl4 -0.00148 0.00282 0.00563
Cl5 -0.00134 -0.00147 0.00741
Cl6 -0.00070 -0.00077 0.00120
Cl7 0.00170 -0.00157 0.00951
Cl8 -0.00049 0.00288 0.00257
Cl9 0.00170 -0.00168 0.00180
Cl10 0.00013 0.00054 -0.00005
Cl11 -0.00091 -0.00034 -0.00029
Cl12 -0.00024 0.00080 -0.00038
Cl13 -0.00187 -0.00076 -0.00225
Cl14 0.00166 -0.00114 -0.00106
Cl15 -0.00035 -0.00153 -0.00168
Cl16 0.00007 -0.00037 0.00045
Cl17 -0.00505 0.00164 0.00311
Cl18 -0.00126 -0.00122 0.00117
Cl19 -0.00024 -0.00010 0.00116
Cl20 0.00122 0.00145 0.00025
Cl21 -0.00076 0.00080 0.00081
Cl22 0.00258 -0.00154 0.00165
Cl23 0.00201 0.00022 -0.00093
Cl24 0.00055 0.00056 -0.00022
Cu1 0.00040 -0.00039 -0.00234
Cu2 -0.00069 0.00115 -0.00242
Cu3 -0.00086 -0.00119 -0.00132
Cu4 0.00166 -0.00068 0.00218
Ag1 -0.00297 -0.00165 0.00300
Ag2 -0.00030 0.00054 -0.00045

Cl2 moved by -0.00002 -0.00218 -0.01484; energy -88166.710548
Li1 -0.00065 -0.00011 -0.00068
Li2 -0.00086 0.00032 -0.00344
Li3 -0.00059 -0.00106 -0.00265
Li4 0.00009 0.00072 -0.00009
Li5 0.00022 0.00022 0.00015
Na1 -0.00022 -0.00048 0.00115
Na2 -0.00650 -0.00484 -0.01157
Na3 -0.00027 0.00093 0.00014
Na4 0.00016 0.00035 -0.00032
Na5 -0.00027 0.00022 -0.00006
Na6 0.00230 -0.00368 -0.00242
Na7 -0.00770 -0.00262 -0.01205
Na8 -0.00012 0.00030 0.00049
Na9 0.00034 0.00108 0.00233
Na10 0.00022 -0.00033 0.00050
Na11 -0.00003 -0.00002 0.00048
Na12 -0.00017 0.00084 -0.00088
Na13 0.00004 0.00000 -0.00037
Cl1 -0.00088 0.00216 0.00175
Cl2 0.00943 0.01002 0.05168
Cl3 -0.00106 0.00178 0.00050
Cl4 -0.00042 -0.00400 -0.00286
Cl5 -0.00200 0.00252 -0.00700
Cl6 -0.00070 -0.00010 -0.00028
Cl7 -0.00188 -0.00037 -0.00924
Cl8 -0.00026 -0.00289 -0.00210
Cl9 0.00126 -0.00128 0.00058
Cl10 -0.00017 0.00045 -0.00005
Cl11 0.00115 -0.00144 -0.00079
Cl12 -0.00012 0.00041 0.00031
Cl13 0.00107 -0.00030 0.00278
Cl14 -0.00109 0.00074 -0.00065
Cl15 -0.00076 -0.00135 -0.00178
Cl16 -0.00011 -0.00102 -0.00125
Cl17 0.00674 -0.00070 -0.00121
Cl18 -0.00066 -0.00026 0.00052
Cl19 -0.00001 -0.00019 0.00034
Cl20 0.00053 0.00068 -0.00157
Cl21 -0.00109 0.00095 0.00057
Cl22 -0.00239 0.00223 0.00014
Cl23 -0.00019 -0.00106 0.00155
Cl24 0.00114 0.00010 0.00078
Cu1 0.00054 0.00073 0.00192
Cu2 0.00062 -0.00068 -0.00098
Cu3 -0.00093 -0.00056 -0.00173
Cu4 0.00230 -0.00120 0.00126
Ag1 0.00383 0.00278 -0.00263
Ag2 0.00012 0.00000 -0.00128

Cl3 moved by 0.01500 0.00000 0.00000; energy -88166.710604
Li1 -0.00188 0.00032 0.00137
Li2 0.00019 -0.00006 -0.00088
Li3 0.00129 0.00254 -0.00006
Li4 -0.00101 0.00021 -0.00033
Li5 0.00425 0.00224 0.00134
Na1 0.00043 0.00000 0.00060
Na2 0.00067 -0.00046 -0.00080
Na3 -0.00139 0.00100 0.00067
Na4 0.00623 0.00439 -0.00491
Na5 0.00041 -0.00002 0.00014
Na6 0.00596 0.00314 -0.00388
Na7 0.00123 0.00100 -0.00078
Na8 0.00075 0.00090 -0.00129
Na9 0.00075 0.00047 0.00066
Na10 -0.00080 0.00033 -0.00057
Na11 -0.00042 0.00001 -0.00018
Na12 0.00272 0.00110 0.00131
Na13 -0.00297 -0.00015 0.00022
Cl1 -0.00184 -0.00269 -0.00176
Cl2 -0.00120 -0.00085 0.00068
Cl3 -0.04458 -0.00443 0.00508
Cl4 -0.00151 -0.00034 0.00140
Cl5 -0.00378 0.00057 0.00021
Cl6 -0.00131 -0.00024 0.00007
Cl7 -0.00031 -0.00107 -0.00002
Cl8 -0.00126 -0.00012 0.00056
Cl9 0.00216 -0.00120 0.00177
Cl10 0.00010 0.00037 0.00004
Cl11 0.00088 -0.00092 -0.00052
Cl12 0.00363 -0.00016 -0.00272
Cl13 0.00004 -0.00058 -0.00013
Cl14 0.00509 0.00296 -0.00063
Cl15 0.00975 -0.00743 0.00486
Cl16 0.00004 -0.00101 -0.00011
Cl17 0.00142 0.00007 0.00080
Cl18 0.00447 -0.00175 -0.00299
Cl19 0.00048 0.00012 0.00068
Cl20 0.00083 0.00085 -0.00066
Cl21 -0.00018 0.00106 0.00057
Cl22 -0.00009 0.00032 0.00109
Cl23 0.00602 -0.00266 0.00324
Cl24 0.00422 0.00314 0.00110
Cu1 0.00063 0.00022 -0.00014
Cu2 0.00004 0.00015 -0.00170
Cu3 -0.00243 -0.00152 -0.00195
Cu4 0.00288 -0.00125 -0.00049
Ag1 0.00062 0.00108 0.00025
Ag2 -0.00121 0.00035 -0.00122

Cl3 moved by -0.01500 0.00000 0.00000; energy -88166.710626
Li1 0.00092 -0.00031 -0.00013
Li2 -0.00117 0.00032 -0.00017
Li3 -0.00088 -0.00231 -0.00067
Li4 0.00127 0.00159 -0.00067
Li5 -0.00515 -0.00005 -0.00179
Na1 -0.00041 -0.00048 -0.00068
Na2 -0.00004 -0.00141 0.00020
Na3 0.00136 -0.00015 -0.00023
Na4 -0.00524 -0.00386 0.00366
Na5 -0.00039 0.00014 -0.00067
Na6 -0.00563 -0.00414 0.00467
Na7 0.00002 0.00142 -0.00051
Na8 -0.00086 -0.00005 0.00015
Na9 0.00016 0.00043 0.00083
Na10 0.00136 -0.00066 0.00005
Na11 0.00021 -0.00014 -0.00004
Na12 -0.00339 0.00006 -0.00168
Na13 0.00280 0.00056 -0.00010
Cl1 0.00122 0.00373 0.00261
Cl2 0.00119 0.00056 -0.00007
Cl3 0.04336 0.00391 -0.00529
Cl4 -0.00041 -0.00077 0.00143
Cl5 0.00046 0.00050 0.00043
Cl6 -0.00009 -0.00063 0.00087
Cl7 0.00011 -0.00084 0.00008
Cl8 0.00052 0.00005 -0.00014
Cl9 0.00081 -0.00177 0.00060
Cl10 -0.00013 0.00061 -0.00013
Cl11 -0.00062 -0.00087 -0.00056
Cl12 -0.00406 0.00138 0.00272
Cl13 -0.00085 -0.00049 0.00065
Cl14 -0.00463 -0.00344 -0.00110
Cl15 -0.01105 0.00470 -0.00847
Cl16 -0.00007 -0.00037 -0.00070
Cl17 0.00019 0.00088 0.00109
Cl18 -0.00629 0.00024 0.00458
Cl19 -0.00075 -0.00039 0.00082
Cl20 0.00091 0.00128 -0.00066
Cl21 -0.00169 0.00069 0.00081
Cl22 0.00025 0.00039 0.00071
Cl23 -0.00408 0.00180 -0.00254
Cl24 -0.00248 -0.00243 -0.00053
Cu1 0.00034 0.00011 -0.00027
Cu2 -0.00009 0.00031 -0.00170
Cu3 0.00063 -0.00023 -0.00112
Cu4 0.00090 -0.00025 0.00409
Ag1 0.00041 0.00021 0.00006
Ag2 0.00103 0.00019 -0.00051

Cl3 moved by 0.00001 0.01500 0.00000; energy -88166.710598
Li1 -0.00048 -0.00092 0.00114
Li2 -0.00056 -0.00199 -0.00026
Li3 0.00198 0.00039 -0.00073
Li4 0.00046 0.00166 -0.00043
Li5 -0.00043 0.00470 -0.00045
Na1 0.00054 0.00051 -0.00069
Na2 0.00068 -0.00138 0.00052
Na3 0.00042 -0.00083 0.00039
Na4 0.00611 0.00695 -0.00638
Na5 0.00023 0.00093 -0.00102
Na6 0.00286 0.00370 -0.00265
Na7 0.00003 -0.00066 -0.00066
Na8 -0.00026 -0.00030 0.00017
Na9 -0.00020 0.00008 0.00019
Na10 0.00021 -0.00041 -0.00075
Na11 -0.00009 -0.00053 -0.00009
Na12 0.00125 0.00351 0.00164
Na13 0.00029 0.00192 -0.00009
Cl1 0.00033 0.01194 0.00928
Cl2 0.00016 0.00743 -0.00269
Cl3 -0.00483 -0.04615 -0.00104
Cl4 -0.00076 0.00127 0.00080
Cl5 -0.00124 0.00805 0.00845
Cl6 -0.00059 -0.00084 -0.00006
Cl7 -0.00009 -0.00026 0.00001
Cl8 -0.00042 -0.00087 -0.00054
Cl9 0.00184 -0.00221 0.00162
Cl10 -0.00028 0.00052 -0.00007
Cl11 0.00007 -0.00072 -0.00085
Cl12 -0.00155 -0.00017 0.00107
Cl13 -0.00042 0.00067 0.00020
Cl14 0.00381 0.00125 -0.00060
Cl15 -0.00948 0.00118 -0.00746
Cl16 0.00013 0.00017 -0.00045
Cl17 0.00045 0.00165 0.00098
Cl18 -0.00238 -0.00195 0.00189
Cl19 -0.00047 0.00011 0.00034
Cl20 0.00049 0.00137 -0.00042
Cl21 -0.00115 0.00045 0.00103
Cl22 0.00006 0.00105 0.00083
Cl23 -0.00140 -0.00057 -0.00122
Cl24 0.00291 0.00161 0.00085
Cu1 0.00082 -0.00100 -0.00015
Cu2 0.00007 -0.00008 -0.00162
Cu3 -0.00020 -0.00021 -0.00128
Cu4 0.00055 0.00035 0.00224
Ag1 0.00061 -0.00144 0.00032
Ag2 -0.00008 0.00005 -0.00134

Cl3 moved by -0.00001 -0.01500 0.00000; energy -88166.710602
Li1 -0.00048 0.00092 0.00009
Li2 -0.00045 0.00225 -0.00078
Li3 -0.00148 -0.00031 -0.00003
Li4 -0.00019 0.00016 -0.00059
Li5 -0.00026 -0.00237 0.00025
Na1 -0.00053 -0.00100 0.00061
Na2 -0.00007 -0.00050 -0.00112
Na3 -0.00045 0.00168 0.00005
Na4 -0.00500 -0.00650 0.00510
Na5 -0.00019 -0.00080 0.00049
Na6 -0.00254 -0.00458 0.00337
Na7 0.00125 0.00307 -0.00063
Na8 0.00017 0.00115 -0.00130
Na9 0.00113 0.00082 0.00131
Na10 0.00035 0.00006 0.00023
Na11 -0.00012 0.00041 -0.00013
Na12 -0.00199 -0.00244 -0.00216
Na13 -0.00045 -0.00151 0.00022
Cl1 -0.00095 -0.01065 -0.00817
Cl2 -0.00016 -0.00793 0.00338
Cl3 0.00354 0.04574 0.00072
Cl4 -0.00115 -0.00235 0.00201
Cl5 -0.00210 -0.00719 -0.00807
Cl6 -0.00082 -0.00004 0.00099
Cl7 -0.00011 -0.00165 0.00006
Cl8 -0.00032 0.00081 0.00096
Cl9 0.00112 -0.00076 0.00076
Cl10 0.00024 0.00046 -0.00002
Cl11 0.00018 -0.00106 -0.00023
Cl12 0.00120 0.00137 -0.00114
Cl13 -0.00041 -0.00174 0.00031
Cl14 -0.00328 -0.00165 -0.00113
Cl15 0.00827 -0.00407 0.00392
Cl16 -0.00017 -0.00155 -0.00035
Cl17 0.00117 -0.00070 0.00091
Cl18 0.00043 0.00048 -0.00019
Cl19 0.00022 -0.00039 0.00117
Cl20 0.00126 0.00077 -0.00090
Cl21 -0.00071 0.00130 0.00035
Cl22 0.00012 -0.00034 0.00097
Cl23 0.00324 -0.00023 0.00185
Cl24 -0.00118 -0.00095 -0.00028
Cu1 0.00013 0.00134 -0.00026
Cu2 -0.00012 0.00055 -0.00178
Cu3 -0.00160 -0.00155 -0.00177
Cu4 0.00292 -0.00176 0.00135
Ag1 0.00045 0.00272 -0.00003
Ag2 -0.00010 0.00050 -0.00040

Cl3 moved by 0.00002 0.00218 0.01484; energy -88166.710620
Li1 -0.00074 0.00014 0.00125
Li2 -0.00114 -0.00023 0.00024
Li3 0.00052 -0.00019 0.00265
Li4 0.00025 0.00124 -0.00138
Li5 0.00008 0.00225 0.00384
Na1 0.00029 -0.00066 -0.00212
Na2 -0.00006 -0.00019 -0.00092
Na3 -0.00012 0.00051 0.00071
Na4 -0.00347 -0.00365 0.00550
Na5 0.00026 -0.00038 -0.00175
Na6 -0.00333 -0.00358 0.00641
Na7 0.00032 0.00057 0.00043
Na8 -0.00043 0.00095 -0.00101
Na9 0.00035 0.00048 -0.00074
Na10 0.00037 -0.00068 -0.00032
Na11 0.00003 -0.00002 -0.00057
Na12 0.00238 0.00221 0.00528
Na13 -0.00011 0.00043 0.00132
Cl1 0.00002 0.00859 0.00505
Cl2 0.00020 -0.00160 -0.00041
Cl3 0.00369 -0.00763 -0.04254
Cl4 -0.00093 -0.00059 0.00085
Cl5 -0.00129 0.00984 0.00721
Cl6 -0.00101 -0.00141 0.00336
Cl7 0.00021 -0.00108 0.00088
Cl8 -0.00054 -0.00080 0.00555
Cl9 0.00190 -0.00140 0.00240
Cl10 -0.00003 0.00047 0.00061
Cl11 0.00004 -0.00119 -0.00014
Cl12 -0.00295 0.00125 0.00125
Cl13 -0.00076 -0.00023 -0.00012
Cl14 0.00133 0.00048 -0.00216
Cl15 0.00193 -0.00325 -0.00259
Cl16 0.00021 -0.00052 -0.00027
Cl17 0.00068 0.00080 0.00038
Cl18 -0.00457 -0.00018 0.00235
Cl19 -0.00043 -0.00039 0.00098
Cl20 0.00064 0.00111 -0.00003
Cl21 -0.00086 0.00106 0.00166
Cl22 0.00019 0.00034 0.00134
Cl23 0.00331 -0.00173 0.00046
Cl24 0.00169 0.00097 -0.00068
Cu1 0.00103 -0.00054 -0.00046
Cu2 0.00027 0.00092 -0.00225
Cu3 -0.00081 -0.00081 -0.00216
Cu4 0.00017 -0.00141 0.00222
Ag1 0.00115 -0.00010 -0.00049
Ag2 0.00010 -0.00012 -0.00108

Cl3 moved by -0.00002 -0.00218 -0.01484; energy -88166.710625
Li1 -0.00021 -0.00014 0.00000
Li2 0.00014 0.00049 -0.00128
Li3 -0.00020 0.00052 -0.00335
Li4 0.00001 0.00057 0.00035
Li5 -0.00109 -0.00007 -0.00432
Na1 -0.00029 0.00018 0.00203
Na2 0.00067 -0.00167 0.00033
Na3 0.00009 0.00034 -0.00027
Na4 0.00450 0.00415 -0.00661
Na5 -0.00021 0.00050 0.00122
Na6 0.00359 0.00258 -0.00569
Na7 0.00096 0.00184 -0.00172
Na8 0.00034 -0.00011 -0.00013
Na9 0.00058 0.00043 0.00223
Na10 0.00019 0.00034 -0.00020
Na11 -0.00024 -0.00010 0.00035
Na12 -0.00283 -0.00094 -0.00544
Na13 -0.00004 -0.00002 -0.00118
Cl1 -0.00065 -0.00740 -0.00411
Cl2 -0.00020 0.00131 0.00101
Cl3 -0.00520 0.00747 0.04214
Cl4 -0.00098 -0.00052 0.00198
Cl5 -0.00204 -0.00906 -0.00675
Cl6 -0.00038 0.00057 -0.00248
Cl7 -0.00041 -0.00083 -0.00082
Cl8 -0.00021 0.00071 -0.00499
Cl9 0.00106 -0.00157 -0.00002
Cl10 -0.00001 0.00052 -0.00069
Cl11 0.00021 -0.00059 -0.00094
Cl12 0.00255 -0.00003 -0.00129
Cl13 -0.00006 -0.00083 0.00064
Cl14 -0.00074 -0.00086 0.00044
Cl15 -0.00300 0.00037 -0.00082
Cl16 -0.00025 -0.00087 -0.00053
Cl17 0.00094 0.00015 0.00152
Cl18 0.00269 -0.00131 -0.00066
Cl19 0.00019 0.00010 0.00053
Cl20 0.00111 0.00102 -0.00129
Cl21 -0.00099 0.00069 -0.00028
Cl22 -0.00002 0.00037 0.00045
Cl23 -0.00147 0.00092 0.00015
Cl24 0.00000 -0.00033 0.00122
Cu1 -0.00007 0.00089 0.00004
Cu2 -0.00034 -0.00046 -0.00115
Cu3 -0.00098 -0.00094 -0.00090
Cu4 0.00373 -0.00042 0.00116
Ag1 -0.00011 0.00138 0.00079
Ag2 -0.00027 0.00066 -0.00065

Cl4 moved by 0.01500 0.00000 0.00000; energy -88166.710465
Li1 -0.00162 -0.00024 -0.00018
Li2 0.00190 0.00019 -0.00141
Li3 0.00114 -0.00044 -0.00039
Li4 -0.00073 0.00166 -0.00044
Li5 -0.00017 0.00079 -0.00014
Na1 0.00034 -0.00016 -0.00005
Na2 0.00070 -0.00100 -0.00036
Na3 -0.00237 0.00049 0.00039
Na4 0.00500 -0.00639 -0.00108
Na5 -0.00004 0.00001 -0.00015
Na6 0.00021 -0.00044 0.00036
Na7 0.00707 -0.00419 -0.00223
Na8 0.00548 0.00232 0.00328
Na9 0.00064 0.00087 0.00020
Na10 -0.00065 0.00001 0.00040
Na11 -0.00091 -0.00069 -0.00024
Na12 0.00025 0.00065 -0.00052
Na13 -0.00096 0.00030 0.00034
Cl1 -0.00099 0.00067 -0.00165
Cl2 -0.00087 -0.00053 -0.00018
Cl3 -0.00133 0.00010 -0.00016
Cl4 -0.06313 -0.01368 0.03019
Cl5 -0.00304 0.00020 0.00062
Cl6 -0.00165 -0.00026 0.00070
Cl7 -0.00168 -0.00069 0.00030
Cl8 -0.00051 -0.00002 0.00024
Cl9 0.00163 -0.00157 0.00135
Cl10 0.00067 0.00063 -0.00004
Cl11 0.00024 -0.00084 -0.00034
Cl12 0.00042 0.00061 -0.00031
Cl13 0.00068 -0.00059 -0.00027
Cl14 0.00089 -0.00010 -0.00106
Cl15 0.00244 0.00067 -0.00175
Cl16 0.00376 -0.00206 0.00113
Cl17 0.00760 0.00603 0.00487
Cl18 -0.00090 -0.00092 0.00077
Cl19 0.00487 -0.00352 -0.00173
Cl20 -0.00006 0.00230 -0.00274
Cl21 -0.00079 0.00067 0.00073
Cl22 -0.00002 0.00051 0.00108
Cl23 0.00091 -0.00014 0.00067
Cl24 0.00418 -0.00188 0.00323
Cu1 0.03026 0.02254 -0.03049
Cu2 0.00098 -0.00083 -0.00267
Cu3 -0.00123 -0.00090 -0.00161
Cu4 0.00195 -0.00108 0.00214
Ag1 0.00037 0.00081 0.00042
Ag2 -0.00093 0.00011 -0.00122

Cl4 moved by -0.01500 0.00000 0.00000; energy -88166.710494
Li1 0.00067 0.00024 0.00141
Li2 -0.00286 0.00010 0.00044
Li3 -0.00083 0.00080 -0.00030
Li4 0.00099 0.00015 -0.00057
Li5 -0.00050 0.00155 0.00000
Na1 -0.00033 -0.00031 -0.00004
Na2 -0.00007 -0.00087 -0.00025
Na3 0.00235 0.00036 0.00005
Na4 -0.00414 0.00647 0.00007
Na5 0.00007 0.00010 -0.00039
Na6 0.00026 -0.00035 0.00018
Na7 -0.00610 0.00697 0.00109
Na8 -0.00584 -0.00164 -0.00472
Na9 0.00027 0.00004 0.00130
Na10 0.00121 -0.00035 -0.00092
Na11 0.00070 0.00057 0.00002
Na12 -0.00103 0.00043 -0.00005
Na13 0.00081 0.00011 -0.00022
Cl1 0.00040 0.00042 0.00257
Cl2 0.00088 0.00019 0.00078
Cl3 -0.00023 -0.00029 -0.00015
Cl4 0.06100 0.01148 -0.02583
Cl5 -0.00026 0.00075 -0.00005
Cl6 0.00025 -0.00059 0.00024
Cl7 0.00153 -0.00121 -0.00018
Cl8 -0.00023 -0.00005 0.00021
Cl9 0.00135 -0.00140 0.00103
Cl10 -0.00070 0.00035 -0.00005
Cl11 0.00000 -0.00093 -0.00074
Cl12 -0.00079 0.00059 0.00026
Cl13 -0.00151 -0.00047 0.00080
Cl14 -0.00032 -0.00030 -0.00067
Cl15 -0.00364 -0.00361 -0.00174
Cl16 -0.00388 0.00071 -0.00198
Cl17 -0.00586 -0.00496 -0.00291
Cl18 -0.00102 -0.00056 0.00092
Cl19 -0.00506 0.00319 0.00317
Cl20 0.00183 -0.00008 0.00134
Cl21 -0.00105 0.00106 0.00065
Cl22 0.00019 0.00020 0.00072
Cl23 0.00094 -0.00068 -0.00004
Cl24 -0.00244 0.00249 -0.00261
Cu1 -0.02883 -0.02122 0.02865
Cu2 -0.00103 0.00129 -0.00072
Cu3 -0.00056 -0.00085 -0.00145
Cu4 0.00201 -0.00079 0.00129
Ag1 0.00065 0.00046 -0.00014
Ag2 0.00076 0.00043 -0.00052

Cl4 moved by 0.00001 0.01500 0.00000; energy -88166.710437
Li1 -0.00093 -0.00023 -0.00016
Li2 -0.00057 0.00275 -0.00103
Li3 -0.00028 -0.00135 -0.00091
Li4 0.00026 0.00049 -0.00067
Li5 0.00031 -0.00060 -0.00051
Na1 -0.00043 -0.00121 0.00057
Na2 0.00001 -0.00100 -0.00064
Na3 -0.00005 0.00169 0.00021
Na4 -0.00538 0.01243 0.00065
Na5 -0.00038 -0.00033 -0.00027
Na6 0.00039 -0.00115 0.00027
Na7 -0.00564 0.00896 0.00155
Na8 0.00210 0.00333 0.00161
Na9 0.00094 0.00033 0.00159
Na10 0.00022 -0.00068 0.00018
Na11 0.00010 0.00043 -0.00010
Na12 -0.00031 0.00003 0.00001
Na13 -0.00013 -0.00057 0.00020
Cl1 -0.00007 0.00013 -0.00205
Cl2 -0.00027 0.00223 0.00343
Cl3 -0.00057 0.00171 -0.00045
Cl4 -0.01408 -0.06717 0.02463
Cl5 -0.00381 0.01009 -0.00104
Cl6 -0.00079 0.00205 0.00330
Cl7 -0.00085 -0.00227 -0.00231
Cl8 -0.00036 0.00059 0.00009
Cl9 0.00110 -0.00088 0.00098
Cl10 -0.00002 0.00027 0.00033
Cl11 0.00005 -0.00071 -0.00056
Cl12 -0.00004 0.00105 -0.00035
Cl13 -0.00044 -0.00125 0.00074
Cl14 0.00019 0.00047 -0.00072
Cl15 0.00171 -0.00023 -0.00164
Cl16 -0.00124 -0.00113 -0.00106
Cl17 0.00634 0.00330 0.00403
Cl18 -0.00095 0.00019 0.00080
Cl19 -0.00139 -0.00050 0.00160
Cl20 0.00186 -0.00030 -0.00262
Cl21 -0.00096 0.00112 0.00060
Cl22 0.00020 -0.00016 0.00123
Cl23 0.00097 0.00021 0.00051
Cl24 -0.00142 0.00069 -0.00160
Cu1 0.02308 0.02608 -0.02824
Cu2 -0.00010 0.00096 -0.00202
Cu3 -0.00103 -0.00122 -0.00156
Cu4 0.00171 -0.00088 0.00209
Ag1 0.00079 0.00156 -0.00008
Ag2 0.00015 0.00068 -0.00064

Cl4 moved by -0.00001 -0.01500 0.00000; energy -88166.710453
Li1 -0.00002 0.00024 0.00140
Li2 -0.00042 -0.00251 0.00000
Li3 0.00057 0.00172 0.00021
Li4 0.00001 0.00131 -0.00035
Li5 -0.00095 0.00293 0.00036
Na1 0.00044 0.00074 -0.00065
Na2 0.00061 -0.00086 0.00004
Na3 0.00003 -0.00085 0.00024
Na4 0.00673 -0.01302 -0.00172
Na5 0.00042 0.00044 -0.00026
Na6 0.00009 0.00036 0.00027
Na7 0.00651 -0.00625 -0.00269
Na8 -0.00225 -0.00248 -0.00278
Na9 -0.00001 0.00059 -0.00010
Na10 0.00034 0.00035 -0.00069
Na11 -0.00031 -0.00055 -0.00013
Na12 -0.00047 0.00105 -0.00058
Na13 -0.00002 0.00098 -0.00008
Cl1 -0.00055 0.00097 0.00298
Cl2 0.00027 -0.00253 -0.00276
Cl3 -0.00101 -0.00192 0.00016
Cl4 0.01112 0.06619 -0.02066
Cl5 0.00044 -0.00888 0.00157
Cl6 -0.00061 -0.00296 -0.00245
Cl7 0.00069 0.00035 0.00243
Cl8 -0.00038 -0.00066 0.00035
Cl9 0.00186 -0.00209 0.00139
Cl10 -0.00002 0.00072 -0.00041
Cl11 0.00021 -0.00108 -0.00053
Cl12 -0.00033 0.00016 0.00029
Cl13 -0.00038 0.00019 -0.00022
Cl14 0.00037 -0.00088 -0.00101
Cl15 -0.00289 -0.00267 -0.00184
Cl16 0.00121 -0.00027 0.00026
Cl17 -0.00467 -0.00233 -0.00212
Cl18 -0.00097 -0.00168 0.00089
Cl19 0.00112 0.00026 -0.00010
Cl20 -0.00005 0.00245 0.00124
Cl21 -0.00090 0.00063 0.00078
Cl22 -0.00003 0.00087 0.00057
Cl23 0.00087 -0.00103 0.00012
Cl24 0.00313 -0.00002 0.00217
Cu1 -0.02124 -0.02551 0.02665
Cu2 0.00003 -0.00050 -0.00136
Cu3 -0.00077 -0.00053 -0.00150
Cu4 0.00227 -0.00100 0.00133
Ag1 0.00024 -0.00029 0.00036
Ag2 -0.00032 -0.00014 -0.00110

Cl4 moved by 0.00002 0.00218 0.01484; energy -88166.710474
Li1 -0.00058 -0.00017 0.00014
Li2 -0.00219 -0.00013 -0.00219
Li3 0.00005 -0.00035 0.00029
Li4 0.00043 0.00009 -0.00062
Li5 -0.00065 0.00121 0.00058
Na1 0.00034 -0.00074 -0.00010
Na2 0.00056 -0.00050 -0.00129
Na3 -0.00010 0.00057 0.00132
Na4 -0.00117 0.00346 0.00129
Na5 -0.00008 -0.00002 -0.00135
Na6 0.00055 -0.00054 -0.00010
Na7 -0.00195 0.00411 0.00170
Na8 0.00482 0.00322 0.00604
Na9 0.00005 0.00122 0.00063
Na10 0.00007 -0.00017 0.00023
Na11 -0.00001 0.00037 -0.00056
Na12 -0.00056 0.00102 -0.00083
Na13 -0.00013 0.00046 0.00035
Cl1 -0.00149 -0.00105 0.00695
Cl2 -0.00074 0.00343 0.00457
Cl3 -0.00077 -0.00043 -0.00068
Cl4 0.02417 0.01139 -0.06629
Cl5 -0.00088 -0.00161 -0.00095
Cl6 -0.00070 0.00246 0.00265
Cl7 0.00393 -0.00166 0.01009
Cl8 -0.00038 -0.00014 0.00091
Cl9 0.00167 -0.00141 0.00111
Cl10 0.00020 0.00090 0.00062
Cl11 0.00046 -0.00126 -0.00019
Cl12 -0.00045 0.00031 0.00037
Cl13 -0.00097 -0.00046 0.00065
Cl14 0.00029 -0.00002 -0.00110
Cl15 -0.00126 -0.00171 -0.00311
Cl16 0.00108 -0.00139 -0.00089
Cl17 0.00346 0.00237 0.00005
Cl18 -0.00107 -0.00040 0.00034
Cl19 -0.00441 0.00243 0.00121
Cl20 0.00088 0.00048 -0.00174
Cl21 -0.00109 0.00114 0.00121
Cl22 0.00000 0.00040 0.00221
Cl23 0.00113 -0.00039 0.00060
Cl24 0.00363 -0.00135 0.00146
Cu1 -0.02838 -0.02538 0.03834
Cu2 0.00017 0.00202 0.00005
Cu3 -0.00088 -0.00079 -0.00186
Cu4 0.00249 -0.00071 0.00191
Ag1 0.00060 -0.00030 -0.00223
Ag2 -0.00016 0.00001 -0.00181

Cl4 moved by -0.00002 -0.00218 -0.01484; energy -88166.710429
Li1 -0.00036 0.00017 0.00111
Li2 0.00130 0.00044 0.00138
Li3 0.00024 0.00071 -0.00097
Li4 -0.00016 0.00172 -0.00041
Li5 0.00000 0.00113 -0.00073
Na1 -0.00033 0.00027 0.00001
Na2 0.00004 -0.00137 0.00068
Na3 0.00008 0.00028 -0.00086
Na4 0.00200 -0.00315 -0.00223
Na5 0.00013 0.00015 0.00081
Na6 -0.00006 -0.00026 0.00064
Na7 0.00315 -0.00165 -0.00299
Na8 -0.00530 -0.00257 -0.00746
Na9 0.00087 -0.00032 0.00085
Na10 0.00049 -0.00016 -0.00075
Na11 -0.00020 -0.00050 0.00033
Na12 -0.00023 0.00006 0.00026
Na13 -0.00002 -0.00004 -0.00021
Cl1 0.00084 0.00207 -0.00584
Cl2 0.00073 -0.00364 -0.00388
Cl3 -0.00080 0.00024 0.00036
Cl4 -0.02739 -0.01399 0.07052
Cl5 -0.00243 0.00257 0.00153
Cl6 -0.00070 -0.00339 -0.00176
Cl7 -0.00421 -0.00021 -0.01024
Cl8 -0.00036 0.00007 -0.00045
Cl9 0.00130 -0.00156 0.00127
Cl10 -0.00025 0.00008 -0.00070
Cl11 -0.00023 -0.00050 -0.00089
Cl12 0.00007 0.00089 -0.00042
Cl13 0.00014 -0.00060 -0.00013
Cl14 0.00027 -0.00038 -0.00063
Cl15 0.00015 -0.00116 -0.00039
Cl16 -0.00111 0.00000 0.00009
Cl17 -0.00183 -0.00141 0.00179
Cl18 -0.00086 -0.00108 0.00134
Cl19 0.00421 -0.00272 0.00030
Cl20 0.00094 0.00173 0.00041
Cl21 -0.00075 0.00059 0.00017
Cl22 0.00017 0.00031 -0.00040
Cl23 0.00071 -0.00042 0.00003
Cl24 -0.00190 0.00198 -0.00091
Cu1 0.03090 0.02723 -0.04010
Cu2 -0.00023 -0.00158 -0.00349
Cu3 -0.00091 -0.00096 -0.00119
Cu4 0.00148 -0.00116 0.00153
Ag1 0.00045 0.00158 0.00252
Ag2 -0.00001 0.00053 0.00008

Cl5 moved by 0.01500 0.00000 0.00000; energy -88166.710569
Li1 -0.00179 -0.00087 0.00080
Li2 -0.00018 0.00035 -0.00091
Li3 0.00415 0.00056 0.00059
Li4 -0.00160 0.00168 0.00015
Li5 0.00573 -0.00094 -0.00053
Na1 0.00806 0.00507 -0.00689
Na2 0.00074 -0.00093 0.00023
Na3 -0.00099 0.00039 0.00057
Na4 0.00078 -0.00027 -0.00073
Na5 0.00063 0.00054 -0.00089
Na6 0.00082 -0.00021 0.00088
Na7 0.00568 0.00434 -0.00361
Na8 0.00070 0.00009 -0.00063
Na9 0.00553 0.00165 0.00446
Na10 -0.00274 -0.00024 -0.00033
Na11 -0.00125 0.00023 -0.00031
Na12 -0.00026 0.00059 -0.00033
Na13 -0.00117 0.00067 -0.00036
Cl1 -0.00044 0.00055 0.00063
Cl2 -0.00115 -0.00023 0.00063
Cl3 -0.00291 0.00031 0.00014
Cl4 -0.00235 -0.00266 0.00251
Cl5 -0.04850 -0.00629 0.00546
Cl6 -0.00137 -0.00020 0.00029
Cl7 -0.00117 -0.00053 -0.00013
Cl8 -0.00133 -0.00008 0.00035
Cl9 0.00858 -0.00605 0.00458
Cl10 0.00004 0.00014 0.00029
Cl11 0.00064 -0.00072 -0.00051
Cl12 -0.00009 0.00041 -0.00006
Cl13 0.00002 -0.00025 -0.00002
Cl14 0.00537 -0.00115 -0.00464
Cl15 -0.00049 -0.00187 -0.00206
Cl16 0.00331 0.00209 0.00018
Cl17 0.00326 -0.00064 0.00236
Cl18 0.00464 0.00273 0.00130
Cl19 0.00079 -0.00044 0.00075
Cl20 0.00691 -0.00086 -0.00520
Cl21 -0.00023 0.00102 0.00063
Cl22 0.00010 0.00016 0.00084
Cl23 0.00158 -0.00027 0.00061
Cl24 0.00099 0.00029 0.00053
Cu1 -0.00044 0.00237 0.00047
Cu2 0.00020 0.00053 -0.00138
Cu3 -0.00147 -0.00100 -0.00169
Cu4 0.00237 -0.00105 0.00178
Ag1 0.00084 0.00071 0.00013
Ag2 -0.00053 0.00028 -0.00092

Cl5 moved by -0.01500 0.00000 0.00000; energy -88166.710618
Li1 0.00084 0.00088 0.00043
Li2 -0.00080 -0.00009 -0.00014
Li3 -0.00363 -0.00013 -0.00099
Li4 0.00186 0.00012 -0.00116
Li5 -0.00666 0.00367 0.00051
Na1 -0.00781 -0.00528 0.00643
Na2 -0.00011 -0.00094 -0.00082
Na3 0.00096 0.00047 -0.00013
Na4 0.00008 0.00055 -0.00027
Na5 -0.00060 -0.00042 0.00036
Na6 -0.00035 -0.00059 -0.00035
Na7 -0.00452 -0.00213 0.00252
Na8 -0.00081 0.00076 -0.00050
Na9 -0.00477 -0.00086 -0.00327
Na10 0.00330 -0.00010 -0.00018
Na11 0.00103 -0.00035 0.00009
Na12 -0.00051 0.00049 -0.00023
Na13 0.00101 -0.00027 0.00049
Cl1 -0.00018 0.00052 0.00027
Cl2 0.00115 -0.00008 -0.00005
Cl3 0.00133 -0.00056 -0.00050
Cl4 0.00043 0.00158 0.00031
Cl5 0.04529 0.00683 -0.00471
Cl6 -0.00004 -0.00068 0.00064
Cl7 0.00097 -0.00137 0.00020
Cl8 0.00059 0.00001 0.00013
Cl9 -0.00573 0.00318 -0.00229
Cl10 -0.00008 0.00084 -0.00038
Cl11 -0.00038 -0.00106 -0.00057
Cl12 -0.00027 0.00080 0.00000
Cl13 -0.00084 -0.00082 0.00055
Cl14 -0.00490 0.00077 0.00299
Cl15 -0.00062 -0.00101 -0.00141
Cl16 -0.00339 -0.00353 -0.00099
Cl17 -0.00161 0.00156 -0.00043
Cl18 -0.00646 -0.00413 0.00039
Cl19 -0.00105 0.00016 0.00076
Cl20 -0.00505 0.00294 0.00376
Cl21 -0.00164 0.00072 0.00074
Cl22 0.00007 0.00054 0.00095
Cl23 0.00025 -0.00055 0.00003
Cl24 0.00070 0.00037 0.00003
Cu1 0.00141 -0.00204 -0.00087
Cu2 -0.00025 -0.00007 -0.00202
Cu3 -0.00032 -0.00075 -0.00136
Cu4 0.00158 -0.00082 0.00166
Ag1 0.00019 0.00058 0.00017
Ag2 0.00036 0.00026 -0.00081

Cl5 moved by 0.00001 0.01500 0.00000; energy -88166.710651
Li1 -0.00018 0.00061 0.00062
Li2 -0.00016 -0.00018 0.00039
Li3 0.00049 0.00349 -0.00036
Li4 0.00043 -0.00032 -0.00010
Li5 -0.00353 0.00816 0.00074
Na1 0.00466 0.00491 -0.00501
Na2 0.00032 -0.00040 -0.00079
Na3 0.00012 -0.00026 0.00068
Na4 0.00006 -0.00241 -0.00055
Na5 0.00024 -0.00043 0.00047
Na6 0.00062 0.00045 -0.00032
Na7 0.00457 0.00730 -0.00469
Na8 -0.00032 -0.00118 -0.00096
Na9 0.00245 0.00327 0.00279
Na10 0.00043 0.00147 -0.00008
Na11 0.00007 -0.00052 -0.00067
Na12 -0.00099 0.00014 -0.00074
Na13 -0.00013 -0.00005 -0.00042
Cl1 -0.00034 0.00168 0.00050
Cl2 -0.00014 -0.00085 -0.00162
Cl3 -0.00075 0.00759 0.00837
Cl4 -0.00123 0.00879 -0.00203
Cl5 -0.00800 -0.03970 0.00306
Cl6 0.00003 0.00315 -0.00090
Cl7 0.00021 0.00052 0.00150
Cl8 -0.00036 -0.00089 -0.00031
Cl9 -0.00255 -0.00077 -0.00075
Cl10 -0.00003 0.00120 -0.00016
Cl11 0.00008 -0.00131 -0.00017
Cl12 -0.00047 0.00073 0.00008
Cl13 -0.00039 -0.00034 -0.00008
Cl14 -0.00056 -0.00145 -0.00012
Cl15 -0.00087 -0.00028 -0.00171
Cl16 0.00238 0.00057 0.00001
Cl17 -0.00028 0.00007 0.00009
Cl18 0.00235 0.00060 0.00120
Cl19 -0.00081 0.00152 0.00077
Cl20 -0.00325 0.00054 0.00237
Cl21 -0.00094 0.00095 0.00031
Cl22 -0.00004 0.00072 0.00105
Cl23 0.00114 -0.00089 0.00067
Cl24 0.00075 0.00103 0.00012
Cu1 0.00322 -0.00267 -0.00034
Cu2 -0.00041 -0.00160 -0.00198
Cu3 -0.00082 -0.00051 -0.00159
Cu4 0.00270 -0.00233 0.00143
Ag1 0.00028 0.00012 -0.00003
Ag2 -0.00003 -0.00019 -0.00079

Cl5 moved by -0.00001 -0.01500 0.00000; energy -88166.710637
Li1 -0.00077 -0.00061 0.00062
Li2 -0.00084 0.00043 -0.00144
Li3 -0.00018 -0.00313 -0.00032
Li4 -0.00017 0.00214 -0.00092
Li5 0.00239 -0.00533 -0.00071
Na1 -0.00447 -0.00534 0.00472
Na2 0.00030 -0.00147 0.00020
Na3 -0.00015 0.00111 -0.00024
Na4 0.00077 0.00271 -0.00045
Na5 -0.00020 0.00056 -0.00100
Na6 -0.00015 -0.00124 0.00087
Na7 -0.00356 -0.00510 0.00368
Na8 0.00023 0.00203 -0.00016
Na9 -0.00155 -0.00234 -0.00133
Na10 0.00013 -0.00182 -0.00045
Na11 -0.00028 0.00039 0.00046
Na12 0.00021 0.00095 0.00017
Na13 -0.00003 0.00047 0.00055
Cl1 -0.00029 -0.00060 0.00040
Cl2 0.00014 0.00056 0.00221
Cl3 -0.00083 -0.00766 -0.00849
Cl4 -0.00067 -0.01018 0.00497
Cl5 0.00516 0.04050 -0.00289
Cl6 -0.00142 -0.00397 0.00179
Cl7 -0.00042 -0.00245 -0.00147
Cl8 -0.00038 0.00082 0.00077
Cl9 0.00551 -0.00222 0.00312
Cl10 -0.00001 -0.00022 0.00007
Cl11 0.00017 -0.00047 -0.00092
Cl12 0.00010 0.00047 -0.00013
Cl13 -0.00044 -0.00072 0.00060
Cl14 0.00116 0.00104 -0.00163
Cl15 -0.00024 -0.00260 -0.00176
Cl16 -0.00245 -0.00196 -0.00082
Cl17 0.00190 0.00090 0.00181
Cl18 -0.00424 -0.00209 0.00049
Cl19 0.00056 -0.00181 0.00073
Cl20 0.00504 0.00162 -0.00373
Cl21 -0.00092 0.00080 0.00107
Cl22 0.00021 -0.00001 0.00074
Cl23 0.00070 0.00007 -0.00005
Cl24 0.00095 -0.00038 0.00044
Cu1 -0.00225 0.00299 -0.00011
Cu2 0.00034 0.00206 -0.00141
Cu3 -0.00098 -0.00124 -0.00147
Cu4 0.00128 0.00045 0.00200
Ag1 0.00076 0.00116 0.00034
Ag2 -0.00014 0.00073 -0.00094

Cl5 moved by 0.00002 0.00218 0.01484; energy -88166.710580
Li1 -0.00031 0.00027 -0.00021
Li2 -0.00090 0.00094 -0.00059
Li3 0.00136 0.00080 0.00409
Li4 -0.00028 0.00121 -0.00018
Li5 -0.00189 0.00335 0.00439
Na1 -0.00547 -0.00457 0.00792
Na2 0.00028 -0.00164 -0.00197
Na3 -0.00005 0.00046 0.00082
Na4 0.00004 -0.00051 0.00046
Na5 -0.00035 0.00088 -0.00106
Na6 0.00053 -0.00095 -0.00178
Na7 -0.00241 -0.00183 0.00467
Na8 -0.00023 0.00014 -0.00010
Na9 0.00493 0.00226 0.00824
Na10 0.00025 0.00011 0.00114
Na11 0.00013 -0.00053 -0.00047
Na12 -0.00050 0.00067 -0.00167
Na13 0.00008 -0.00025 -0.00002
Cl1 -0.00032 0.00089 0.00126
Cl2 0.00004 -0.00240 0.00763
Cl3 -0.00089 0.00930 0.00691
Cl4 -0.00067 -0.00045 -0.00015
Cl5 0.00231 -0.00250 -0.04915
Cl6 -0.00083 -0.00139 0.00023
Cl7 0.00005 0.00056 0.00181
Cl8 -0.00054 -0.00072 0.00551
Cl9 0.00521 -0.00381 0.00124
Cl10 0.00008 0.00041 0.00027
Cl11 0.00030 -0.00079 0.00035
Cl12 -0.00032 0.00060 0.00062
Cl13 -0.00074 -0.00086 0.00057
Cl14 -0.00347 0.00034 0.00071
Cl15 -0.00098 -0.00100 -0.00219
Cl16 0.00085 0.00012 -0.00139
Cl17 0.00187 -0.00048 0.00079
Cl18 0.00021 -0.00005 -0.00056
Cl19 -0.00051 0.00040 0.00052
Cl20 -0.00367 0.00233 0.00146
Cl21 -0.00117 0.00069 0.00121
Cl22 0.00016 0.00035 0.00164
Cl23 0.00125 -0.00014 0.00137
Cl24 0.00105 0.00046 0.00039
Cu1 0.00201 -0.00102 0.00085
Cu2 0.00047 0.00004 -0.00206
Cu3 -0.00099 -0.00091 -0.00222
Cu4 0.00305 -0.00210 0.00130
Ag1 0.00096 0.00088 -0.00124
Ag2 0.00003 0.00041 -0.00138

Cl5 moved by -0.00002 -0.00218 -0.01484; energy -88166.710569
Li1 -0.00064 -0.00027 0.00146
Li2 -0.00011 -0.00068 -0.00045
Li3 -0.00067 -0.00035 -0.00438
Li4 0.00054 0.00060 -0.00084
Li5 0.00117 -0.00093 -0.00454
Na1 0.00579 0.00433 -0.00823
Na2 0.00032 -0.00022 0.00137
Na3 0.00002 0.00039 -0.00038
Na4 0.00080 0.00080 -0.00144
Na5 0.00040 -0.00077 0.00052
Na6 -0.00005 0.00015 0.00232
Na7 0.00354 0.00406 -0.00586
Na8 0.00013 0.00071 -0.00104
Na9 -0.00445 -0.00155 -0.00727
Na10 0.00030 -0.00046 -0.00166
Na11 -0.00035 0.00040 0.00024
Na12 -0.00028 0.00040 0.00110
Na13 -0.00024 0.00067 0.00016
Cl1 -0.00030 0.00020 -0.00036
Cl2 -0.00004 0.00202 -0.00685
Cl3 -0.00069 -0.00926 -0.00710
Cl4 -0.00124 -0.00062 0.00297
Cl5 -0.00568 0.00329 0.04980
Cl6 -0.00058 0.00051 0.00071
Cl7 -0.00025 -0.00250 -0.00176
Cl8 -0.00020 0.00067 -0.00518
Cl9 -0.00223 0.00083 0.00117
Cl10 -0.00012 0.00056 -0.00035
Cl11 -0.00006 -0.00099 -0.00143
Cl12 -0.00004 0.00061 -0.00068
Cl13 -0.00008 -0.00021 -0.00006
Cl14 0.00399 -0.00074 -0.00243
Cl15 -0.00014 -0.00188 -0.00128
Cl16 -0.00087 -0.00150 0.00060
Cl17 -0.00025 0.00143 0.00109
Cl18 -0.00216 -0.00145 0.00224
Cl19 0.00026 -0.00069 0.00099
Cl20 0.00548 -0.00022 -0.00280
Cl21 -0.00068 0.00106 0.00018
Cl22 0.00001 0.00035 0.00015
Cl23 0.00060 -0.00068 -0.00074
Cl24 0.00064 0.00020 0.00017
Cu1 -0.00106 0.00135 -0.00126
Cu2 -0.00053 0.00044 -0.00134
Cu3 -0.00081 -0.00084 -0.00085
Cu4 0.00093 0.00021 0.00215
Ag1 0.00009 0.00041 0.00153
Ag2 -0.00020 0.00014 -0.00036

Cl6 moved by 0.01500 0.00000 0.00000; energy -88166.710555
Li1 -0.00086 -0.00002 0.00067
Li2 -0.00006 0.00021 -0.00039
Li3 0.00075 0.00037 -0.00058
Li4 -0.00232 0.00159 -0.00003
Li5 -0.00096 -0.00059 0.00202
Na1 0.00452 -0.00564 0.00008
Na2 0.00069 -0.00120 -0.00023
Na3 -0.00087 0.00022 -0.00065
Na4 0.00509 0.00111 0.00468
Na5 0.00757 0.00312 0.00578
Na6 0.00020 -0.00053 0.00024
Na7 0.00068 0.00121 -0.00063
Na8 0.00674 -0.00470 -0.00288
Na9 0.00064 -0.00018 0.00063
Na10 -0.00054 -0.00018 0.00006
Na11 -0.00106 -0.00020 0.00055
Na12 0.00013 0.00074 0.00005
Na13 -0.00083 -0.00003 -0.00019
Cl1 -0.00070 0.00039 0.00103
Cl2 -0.00018 -0.00011 0.00030
Cl3 -0.00140 0.00002 -0.00049
Cl4 -0.00190 -0.00065 0.00142
Cl5 -0.00233 0.00123 0.00005
Cl6 -0.05125 -0.00659 -0.00959
Cl7 -0.00183 -0.00026 0.00009
Cl8 -0.00119 0.00065 0.00057
Cl9 0.00478 0.00071 0.00088
Cl10 0.00465 -0.00112 0.00190
Cl11 0.00028 -0.00075 -0.00055
Cl12 0.00047 0.00095 -0.00012
Cl13 -0.00019 -0.00069 0.00048
Cl14 0.00063 -0.00007 -0.00104
Cl15 0.00117 -0.00181 -0.00311
Cl16 0.00062 -0.00055 -0.00047
Cl17 0.00079 0.00043 0.00104
Cl18 0.00145 -0.00250 0.00265
Cl19 0.01281 0.00536 0.00644
Cl20 0.00079 0.00122 -0.00074
Cl21 0.00152 -0.00038 -0.00073
Cl22 0.00108 0.00189 0.00013
Cl23 0.00085 -0.00047 0.00032
Cl24 0.00092 0.00036 0.00061
Cu1 0.00133 -0.00009 -0.00039
Cu2 0.00705 0.00800 -0.00920
Cu3 -0.00150 -0.00067 -0.00118
Cu4 0.00211 -0.00108 0.00205
Ag1 0.00084 0.00128 -0.00035
Ag2 -0.00116 0.00005 -0.00117

Cl6 moved by -0.01500 0.00000 0.00000; energy -88166.710576
Li1 -0.00008 0.00002 0.00057
Li2 -0.00093 0.00005 -0.00066
Li3 -0.00045 0.00000 -0.00011
Li4 0.00259 0.00022 -0.00099
Li5 0.00030 0.00294 -0.00219
Na1 -0.00448 0.00497 -0.00017
Na2 -0.00007 -0.00067 -0.00037
Na3 0.00085 0.00063 0.00109
Na4 -0.00420 -0.00079 -0.00547
Na5 -0.00784 -0.00321 -0.00672
Na6 0.00027 -0.00026 0.00030
Na7 0.00058 0.00121 -0.00066
Na8 -0.00713 0.00595 0.00191
Na9 0.00027 0.00110 0.00087
Na10 0.00111 -0.00015 -0.00058
Na11 0.00086 0.00007 -0.00077
Na12 -0.00090 0.00034 -0.00062
Na13 0.00067 0.00044 0.00032
Cl1 0.00009 0.00070 -0.00011
Cl2 0.00019 -0.00021 0.00032
Cl3 -0.00017 -0.00021 0.00018
Cl4 -0.00001 -0.00047 0.00140
Cl5 -0.00099 -0.00022 0.00052
Cl6 0.04991 0.00488 0.01082
Cl7 0.00168 -0.00171 -0.00001
Cl8 0.00045 -0.00070 -0.00011
Cl9 -0.00188 -0.00373 0.00150
Cl10 -0.00479 0.00214 -0.00204
Cl11 -0.00004 -0.00102 -0.00054
Cl12 -0.00083 0.00025 0.00007
Cl13 -0.00063 -0.00037 0.00004
Cl14 -0.00006 -0.00034 -0.00068
Cl15 -0.00230 -0.00107 -0.00035
Cl16 -0.00065 -0.00083 -0.00033
Cl17 0.00083 0.00052 0.00086
Cl18 -0.00335 0.00099 -0.00093
Cl19 -0.01282 -0.00551 -0.00483
Cl20 0.00095 0.00091 -0.00059
Cl21 -0.00333 0.00208 0.00207
Cl22 -0.00091 -0.00115 0.00164
Cl23 0.00099 -0.00035 0.00031
Cl24 0.00077 0.00029 -0.00005
Cu1 -0.00036 0.00043 -0.00002
Cu2 -0.00687 -0.00677 0.00550
Cu3 -0.00029 -0.00107 -0.00186
Cu4 0.00185 -0.00081 0.00139
Ag1 0.00018 0.00000 0.00065
Ag2 0.00099 0.00049 -0.00055

Cl6 moved by 0.00001 0.01500 0.00000; energy -88166.710470
Li1 -0.00059 -0.00050 0.00080
Li2 -0.00066 0.00012 -0.00075
Li3 0.00035 -0.00049 0.00039
Li4 -0.00002 0.00293 -0.00051
Li5 -0.00222 0.00048 0.00232
Na1 -0.00375 0.00871 0.00003
Na2 0.00003 -0.00235 0.00023
Na3 -0.00024 0.00023 -0.00052
Na4 0.00186 0.00287 0.00170
Na5 0.00246 0.00334 0.00210
Na6 -0.00019 -0.00093 0.00008
Na7 0.00063 0.00030 -0.00052
Na8 -0.00675 0.00920 0.00211
Na9 0.00049 -0.00186 0.00040
Na10 0.00021 -0.00123 -0.00011
Na11 -0.00026 -0.00073 0.00027
Na12 0.00009 0.00102 -0.00118
Na13 0.00008 0.00067 0.00026
Cl1 -0.00037 -0.00040 0.00057
Cl2 0.00007 0.00068 -0.00015
Cl3 -0.00060 -0.00049 -0.00110
Cl4 -0.00079 0.00197 0.00403
Cl5 -0.00143 0.00403 -0.00118
Cl6 -0.00703 -0.06304 -0.00282
Cl7 -0.00580 0.01441 -0.00407
Cl8 0.00018 0.00459 0.00312
Cl9 0.00415 -0.00032 0.00097
Cl10 -0.00128 -0.00041 -0.00088
Cl11 -0.00003 -0.00023 -0.00067
Cl12 -0.00010 0.00027 0.00038
Cl13 -0.00030 -0.00043 0.00017
Cl14 0.00039 0.00016 -0.00124
Cl15 -0.00038 -0.00232 -0.00132
Cl16 -0.00012 0.00024 -0.00017
Cl17 0.00092 0.00113 0.00100
Cl18 -0.00292 -0.00051 -0.00064
Cl19 0.00952 0.00204 0.00524
Cl20 0.00082 0.00212 -0.00059
Cl21 -0.00250 0.00081 0.00175
Cl22 0.00086 0.00154 0.00123
Cl23 0.00073 -0.00001 0.00024
Cl24 0.00091 -0.00014 0.00063
Cu1 0.00034 -0.00039 -0.00066
Cu2 0.01109 0.01251 -0.01161
Cu3 -0.00078 -0.00133 -0.00175
Cu4 0.00190 -0.00034 0.00155
Ag1 0.00116 0.00100 0.00160
Ag2 -0.00010 0.00108 -0.00073

Cl6 moved by -0.00001 -0.01500 0.00000; energy -88166.710489
Li1 -0.00036 0.00051 0.00044
Li2 -0.00035 0.00014 -0.00031
Li3 -0.00006 0.00085 -0.00109
Li4 0.00029 -0.00113 -0.00051
Li5 0.00159 0.00184 -0.00249
Na1 0.00421 -0.00996 -0.00013
Na2 0.00057 0.00050 -0.00083
Na3 0.00022 0.00063 0.00097
Na4 -0.00103 -0.00262 -0.00273
Na5 -0.00247 -0.00321 -0.00269
Na6 0.00067 0.00013 0.00047
Na7 0.00064 0.00211 -0.00078
Na8 0.00622 -0.00800 -0.00306
Na9 0.00044 0.00278 0.00109
Na10 0.00035 0.00090 -0.00041
Na11 0.00007 0.00062 -0.00049
Na12 -0.00087 0.00005 0.00062
Na13 -0.00024 -0.00027 -0.00013
Cl1 -0.00023 0.00149 0.00035
Cl2 -0.00007 -0.00100 0.00077
Cl3 -0.00098 0.00031 0.00079
Cl4 -0.00112 -0.00304 -0.00115
Cl5 -0.00190 -0.00310 0.00179
Cl6 0.00451 0.06107 0.00439
Cl7 0.00546 -0.01597 0.00401
Cl8 -0.00093 -0.00473 -0.00275
Cl9 -0.00123 -0.00266 0.00141
Cl10 0.00124 0.00138 0.00080
Cl11 0.00026 -0.00154 -0.00041
Cl12 -0.00027 0.00093 -0.00043
Cl13 -0.00053 -0.00064 0.00036
Cl14 0.00017 -0.00057 -0.00048
Cl15 -0.00073 -0.00056 -0.00218
Cl16 0.00007 -0.00163 -0.00064
Cl17 0.00070 -0.00018 0.00091
Cl18 0.00102 -0.00097 0.00234
Cl19 -0.00967 -0.00233 -0.00370
Cl20 0.00093 -0.00001 -0.00074
Cl21 0.00067 0.00093 -0.00038
Cl22 -0.00068 -0.00082 0.00059
Cl23 0.00111 -0.00081 0.00039
Cl24 0.00078 0.00080 -0.00007
Cu1 0.00061 0.00077 0.00026
Cu2 -0.00996 -0.01078 0.00754
Cu3 -0.00102 -0.00042 -0.00130
Cu4 0.00206 -0.00155 0.00190
Ag1 -0.00012 0.00029 -0.00130
Ag2 -0.00006 -0.00054 -0.00100

Cl6 moved by 0.00002 0.00218 0.01484; energy -88166.710671
Li1 -0.00040 0.00015 0.00016
Li2 -0.00049 0.00022 -0.00168
Li3 0.00002 0.00070 -0.00087
Li4 -0.00006 0.00104 0.00055
Li5 0.00138 0.00301 -0.00073
Na1 -0.00061 0.00154 0.00203
Na2 0.00060 -0.00107 -0.00044
Na3 0.00001 0.00008 -0.00007
Na4 0.00516 0.00193 0.01046
Na5 0.00680 0.00381 0.00786
Na6 0.00020 -0.00034 -0.00067
Na7 0.00102 0.00104 -0.00107
Na8 -0.00322 0.00388 0.00278
Na9 0.00012 0.00031 0.00154
Na10 0.00014 0.00004 -0.00001
Na11 -0.00011 0.00001 0.00051
Na12 0.00008 -0.00007 -0.00212
Na13 -0.00011 0.00030 -0.00062
Cl1 0.00014 0.00019 0.00337
Cl2 -0.00003 -0.00020 0.00101
Cl3 -0.00116 -0.00068 0.00273
Cl4 -0.00070 0.00270 0.00359
Cl5 -0.00181 -0.00032 0.00002
Cl6 -0.01165 -0.01302 -0.03548
Cl7 0.00041 -0.00332 -0.00085
Cl8 -0.00004 0.00333 0.00210
Cl9 0.00143 -0.00162 0.00011
Cl10 0.00151 -0.00023 -0.00037
Cl11 0.00029 -0.00094 -0.00046
Cl12 -0.00010 0.00062 0.00079
Cl13 -0.00035 -0.00057 0.00074
Cl14 0.00019 -0.00043 -0.00056
Cl15 -0.00196 -0.00111 -0.00055
Cl16 -0.00013 -0.00045 -0.00068
Cl17 0.00099 0.00048 0.00132
Cl18 0.00087 -0.00201 0.00130
Cl19 0.00325 0.00071 0.00039
Cl20 0.00067 0.00099 -0.00110
Cl21 -0.00262 0.00175 0.00112
Cl22 -0.00165 -0.00114 0.00261
Cl23 0.00099 -0.00041 0.00094
Cl24 0.00104 0.00057 0.00123
Cu1 0.00036 0.00032 0.00085
Cu2 -0.00187 -0.00034 0.00144
Cu3 -0.00083 -0.00115 -0.00195
Cu4 0.00206 -0.00181 0.00051
Ag1 0.00016 0.00131 -0.00030
Ag2 0.00002 0.00019 -0.00148

Cl6 moved by -0.00002 -0.00218 -0.01484; energy -88166.710662
Li1 -0.00055 -0.00015 0.00108
Li2 -0.00051 0.00003 0.00063
Li3 0.00027 -0.00033 0.00018
Li4 0.00033 0.00076 -0.00157
Li5 -0.00202 -0.00067 0.00059
Na1 0.00060 -0.00197 -0.00209
Na2 0.00002 -0.00080 -0.00016
Na3 -0.00004 0.00078 0.00052
Na4 -0.00384 -0.00148 -0.01065
Na5 -0.00725 -0.00392 -0.00875
Na6 0.00028 -0.00045 0.00121
Na7 0.00025 0.00137 -0.00022
Na8 0.00304 -0.00296 -0.00392
Na9 0.00081 0.00060 -0.00005
Na10 0.00042 -0.00038 -0.00051
Na11 -0.00010 -0.00013 -0.00074
Na12 -0.00086 0.00115 0.00156
Na13 -0.00005 0.00011 0.00075
Cl1 -0.00078 0.00089 -0.00254
Cl2 0.00003 -0.00012 -0.00039
Cl3 -0.00042 0.00048 -0.00300
Cl4 -0.00120 -0.00373 -0.00073
Cl5 -0.00152 0.00131 0.00055
Cl6 0.01038 0.01216 0.03587
Cl7 -0.00058 0.00134 0.00094
Cl8 -0.00071 -0.00346 -0.00167
Cl9 0.00155 -0.00134 0.00227
Cl10 -0.00155 0.00121 0.00030
Cl11 -0.00004 -0.00084 -0.00062
Cl12 -0.00026 0.00058 -0.00085
Cl13 -0.00048 -0.00050 -0.00022
Cl14 0.00037 0.00003 -0.00117
Cl15 0.00083 -0.00176 -0.00292
Cl16 0.00008 -0.00093 -0.00012
Cl17 0.00063 0.00047 0.00057
Cl18 -0.00278 0.00052 0.00038
Cl19 -0.00357 -0.00102 0.00105
Cl20 0.00107 0.00114 -0.00022
Cl21 0.00078 -0.00001 0.00026
Cl22 0.00183 0.00185 -0.00084
Cl23 0.00086 -0.00040 -0.00030
Cl24 0.00066 0.00008 -0.00067
Cu1 0.00060 0.00002 -0.00125
Cu2 0.00180 0.00082 -0.00471
Cu3 -0.00096 -0.00060 -0.00112
Cu4 0.00192 -0.00007 0.00292
Ag1 0.00088 -0.00004 0.00058
Ag2 -0.00019 0.00035 -0.00026

Cl7 moved by 0.01500 0.00000 0.00000; energy -88166.710490
Li1 -0.00136 -0.00053 0.00031
Li2 0.00022 0.00004 -0.00041
Li3 0.00056 0.00012 -0.00087
Li4 -0.00104 0.00050 0.00030
Li5 0.00013 0.00118 -0.00018
Na1 0.00027 -0.00067 0.00015
Na2 0.00848 0.00421 -0.00612
Na3 -0.00092 0.00018 0.00049
Na4 0.00037 0.00053 -0.00077
Na5 0.00076 -0.00049 -0.00012
Na6 0.00050 0.00015 -0.00028
Na7 0.00134 0.00105 -0.00046
Na8 0.00509 0.00427 -0.00517
Na9 0.00418 -0.00312 -0.00006
Na10 -0.00107 -0.00006 -0.00071
Na11 -0.00275 0.00027 -0.00022
Na12 -0.00015 0.00067 -0.00031
Na13 -0.00044 0.00030 -0.00007
Cl1 -0.00089 0.00134 0.00170
Cl2 -0.00246 -0.00105 0.00226
Cl3 -0.00100 -0.00008 0.00016
Cl4 -0.00256 -0.00132 0.00563
Cl5 -0.00273 0.00081 0.00039
Cl6 -0.00245 -0.00604 0.00179
Cl7 -0.06078 0.00040 -0.00151
Cl8 -0.00150 -0.00032 0.00013
Cl9 0.00146 -0.00149 0.00084
Cl10 0.00677 0.00628 -0.00146
Cl11 0.00386 -0.00358 0.00037
Cl12 -0.00022 0.00048 0.00029
Cl13 -0.00091 -0.00022 -0.00051
Cl14 0.00038 -0.00030 -0.00077
Cl15 -0.00061 -0.00129 -0.00200
Cl16 0.00396 -0.00176 -0.00377
Cl17 0.00144 0.00090 0.00156
Cl18 -0.00079 -0.00061 0.00106
Cl19 0.00111 -0.00208 -0.00015
Cl20 0.00936 0.00741 0.00012
Cl21 -0.00057 0.00121 0.00076
Cl22 0.01115 -0.00356 -0.00865
Cl23 0.00155 -0.00018 0.00066
Cl24 0.00086 -0.00017 -0.00005
Cu1 0.00005 -0.00010 0.00039
Cu2 0.01334 -0.00799 0.00478
Cu3 -0.00157 -0.00024 -0.00186
Cu4 0.00217 -0.00096 0.00160
Ag1 0.00939 0.00490 0.01220
Ag2 -0.00193 0.00099 -0.00145

Cl7 moved by -0.01500 0.00000 0.00000; energy -88166.710499
Li1 0.00041 0.00053 0.00094
Li2 -0.00121 0.00022 -0.00063
Li3 -0.00025 0.00025 0.00018
Li4 0.00132 0.00132 -0.00133
Li5 -0.00079 0.00115 0.00004
Na1 -0.00025 0.00018 -0.00024
Na2 -0.00759 -0.00580 0.00519
Na3 0.00090 0.00068 -0.00005
Na4 0.00048 -0.00024 -0.00022
Na5 -0.00074 0.00061 -0.00042
Na6 -0.00004 -0.00095 0.00082
Na7 -0.00009 0.00136 -0.00083
Na8 -0.00526 -0.00359 0.00424
Na9 -0.00335 0.00425 0.00162
Na10 0.00163 -0.00029 0.00018
Na11 0.00256 -0.00039 0.00000
Na12 -0.00062 0.00040 -0.00026
Na13 0.00028 0.00011 0.00021
Cl1 0.00027 -0.00024 -0.00078
Cl2 0.00245 0.00072 -0.00162
Cl3 -0.00057 -0.00011 -0.00047
Cl4 0.00064 0.00022 -0.00281
Cl5 -0.00059 0.00019 0.00018
Cl6 0.00106 0.00521 -0.00087
Cl7 0.05938 -0.00125 0.00186
Cl8 0.00076 0.00022 0.00033
Cl9 0.00151 -0.00148 0.00154
Cl10 -0.00691 -0.00541 0.00139
Cl11 -0.00368 0.00187 -0.00148
Cl12 -0.00014 0.00072 -0.00035
Cl13 0.00010 -0.00085 0.00101
Cl14 0.00019 -0.00010 -0.00096
Cl15 -0.00051 -0.00160 -0.00149
Cl16 -0.00407 0.00039 0.00305
Cl17 0.00017 0.00005 0.00034
Cl18 -0.00114 -0.00087 0.00062
Cl19 -0.00130 0.00175 0.00169
Cl20 -0.00744 -0.00514 -0.00141
Cl21 -0.00128 0.00053 0.00061
Cl22 -0.01077 0.00417 0.01026
Cl23 0.00029 -0.00064 -0.00003
Cl24 0.00083 0.00082 0.00060
Cu1 0.00093 0.00044 -0.00072
Cu2 -0.01236 0.00731 -0.00787
Cu3 -0.00022 -0.00153 -0.00119
Cu4 0.00179 -0.00093 0.00184
Ag1 -0.00852 -0.00384 -0.01247
Ag2 0.00176 -0.00043 -0.00027

Cl7 moved by 0.00001 0.01500 0.00000; energy -88166.710532
Li1 -0.00029 0.00042 0.00066
Li2 -0.00062 0.00053 -0.00099
Li3 -0.00006 0.00002 -0.00045
Li4 -0.00018 0.00026 -0.00009
Li5 -0.00048 0.00039 0.00025
Na1 0.00008 -0.00202 -0.00061
Na2 0.00435 0.00365 -0.00421
Na3 0.00008 0.00080 0.00000
Na4 0.00090 0.00022 0.00024
Na5 -0.00004 -0.00155 -0.00096
Na6 0.00064 -0.00069 0.00125
Na7 0.00062 0.00152 -0.00099
Na8 0.00457 0.00725 -0.00720
Na9 -0.00418 0.00834 0.00246
Na10 0.00026 -0.00058 -0.00059
Na11 0.00001 0.00111 0.00034
Na12 -0.00068 -0.00028 0.00015
Na13 -0.00011 -0.00007 0.00018
Cl1 -0.00107 0.00301 0.00215
Cl2 -0.00041 -0.00154 -0.00008
Cl3 -0.00090 0.00061 -0.00038
Cl4 -0.00069 -0.00186 0.00086
Cl5 -0.00124 0.00199 0.00164
Cl6 0.00003 0.01458 -0.00405
Cl7 0.00047 -0.05413 0.00373
Cl8 0.00012 0.00650 -0.00165
Cl9 0.00143 -0.00049 0.00125
Cl10 0.00466 0.00347 -0.00106
Cl11 -0.00128 -0.00078 -0.00140
Cl12 -0.00025 0.00118 -0.00015
Cl13 -0.00186 -0.00128 -0.00029
Cl14 0.00022 -0.00007 -0.00090
Cl15 -0.00036 -0.00138 -0.00208
Cl16 -0.00107 -0.00145 0.00071
Cl17 0.00073 0.00034 0.00131
Cl18 -0.00116 -0.00033 0.00068
Cl19 0.00083 -0.00007 0.00213
Cl20 0.00549 0.00228 0.00013
Cl21 -0.00062 0.00152 0.00071
Cl22 -0.00604 0.00070 0.00643
Cl23 0.00100 -0.00026 -0.00005
Cl24 0.00077 0.00054 0.00051
Cu1 -0.00198 0.00050 -0.00159
Cu2 -0.01049 0.00540 -0.00701
Cu3 -0.00091 -0.00143 -0.00147
Cu4 0.00182 -0.00132 0.00176
Ag1 0.00787 0.00476 0.01026
Ag2 0.00003 -0.00032 -0.00151

Cl7 moved by -0.00001 -0.01500 0.00000; energy -88166.710559
Li1 -0.00066 -0.00041 0.00058
Li2 -0.00038 -0.00028 -0.00006
Li3 0.00035 0.00035 -0.00025
Li4 0.00045 0.00154 -0.00093
Li5 -0.00016 0.00195 -0.00041
Na1 -0.00009 0.00154 0.00051
Na2 -0.00356 -0.00545 0.00346
Na3 -0.00011 0.00005 0.00045
Na4 -0.00006 0.00005 -0.00124
Na5 0.00009 0.00165 0.00043
Na6 -0.00015 -0.00010 -0.00070
Na7 0.00065 0.00090 -0.00030
Na8 -0.00487 -0.00653 0.00636
Na9 0.00471 -0.00692 -0.00080
Na10 0.00030 0.00024 0.00007
Na11 -0.00022 -0.00123 -0.00056
Na12 -0.00011 0.00135 -0.00071
Na13 -0.00005 0.00048 -0.00004
Cl1 0.00047 -0.00194 -0.00127
Cl2 0.00040 0.00119 0.00073
Cl3 -0.00067 -0.00079 0.00008
Cl4 -0.00121 0.00076 0.00193
Cl5 -0.00208 -0.00098 -0.00102
Cl6 -0.00142 -0.01579 0.00512
Cl7 -0.00113 0.05243 -0.00400
Cl8 -0.00085 -0.00639 0.00203
Cl9 0.00152 -0.00247 0.00113
Cl10 -0.00476 -0.00249 0.00097
Cl11 0.00150 -0.00100 0.00030
Cl12 -0.00013 0.00002 0.00010
Cl13 0.00103 0.00022 0.00080
Cl14 0.00033 -0.00033 -0.00082
Cl15 -0.00077 -0.00150 -0.00140
Cl16 0.00104 0.00005 -0.00152
Cl17 0.00089 0.00061 0.00059
Cl18 -0.00076 -0.00115 0.00100
Cl19 -0.00108 -0.00021 -0.00063
Cl20 -0.00369 -0.00014 -0.00144
Cl21 -0.00122 0.00022 0.00067
Cl22 0.00623 0.00004 -0.00465
Cl23 0.00084 -0.00056 0.00068
Cl24 0.00093 0.00012 0.00005
Cu1 0.00290 -0.00017 0.00113
Cu2 0.01139 -0.00549 0.00379
Cu3 -0.00088 -0.00033 -0.00158
Cu4 0.00215 -0.00057 0.00169
Ag1 -0.00691 -0.00339 -0.01011
Ag2 -0.00020 0.00086 -0.00022

Cl7 moved by 0.00002 0.00218 0.01484; energy -88166.710540
Li1 -0.00060 -0.00009 -0.00006
Li2 -0.00023 -0.00079 -0.00252
Li3 0.00090 0.00061 -0.00192
Li4 -0.00048 0.00073 0.00025
Li5 -0.00005 0.00096 -0.00039
Na1 0.00006 -0.00069 0.00045
Na2 -0.00407 -0.00437 0.00513
Na3 -0.00011 0.00075 -0.00054
Na4 0.00021 0.00094 -0.00083
Na5 0.00018 -0.00036 0.00027
Na6 -0.00026 0.00059 -0.00014
Na7 0.00056 0.00035 -0.00243
Na8 -0.00490 -0.00485 0.00716
Na9 -0.00174 0.00380 0.00302
Na10 0.00000 -0.00087 -0.00073
Na11 -0.00054 0.00063 0.00129
Na12 -0.00010 0.00046 -0.00033
Na13 -0.00008 0.00030 -0.00032
Cl1 -0.00125 0.00384 0.00334
Cl2 -0.00365 -0.00346 0.00999
Cl3 -0.00085 -0.00001 0.00067
Cl4 -0.00067 -0.00313 0.01201
Cl5 -0.00177 0.00220 0.00206
Cl6 -0.00054 -0.00219 -0.00053
Cl7 -0.00119 -0.00455 -0.05357
Cl8 -0.00051 -0.00129 -0.00051
Cl9 0.00133 -0.00103 0.00081
Cl10 0.00361 0.00367 -0.00340
Cl11 0.00224 -0.00292 -0.00102
Cl12 -0.00005 0.00050 0.00020
Cl13 -0.00235 -0.00052 -0.00095
Cl14 0.00045 -0.00016 -0.00032
Cl15 -0.00072 -0.00178 -0.00144
Cl16 -0.00297 -0.00004 0.00121
Cl17 0.00076 0.00108 0.00255
Cl18 -0.00088 -0.00064 0.00114
Cl19 0.00183 -0.00128 0.00090
Cl20 0.00635 0.00460 -0.00179
Cl21 -0.00080 0.00122 0.00040
Cl22 -0.00555 0.00180 0.00417
Cl23 0.00078 -0.00061 0.00073
Cl24 0.00103 0.00027 0.00105
Cu1 -0.00143 0.00089 -0.00214
Cu2 0.00153 -0.00110 -0.00186
Cu3 -0.00113 -0.00046 -0.00161
Cu4 0.00181 -0.00108 0.00117
Ag1 0.01583 0.00833 0.02074
Ag2 0.00001 -0.00026 -0.00138

Cl7 moved by -0.00002 -0.00218 -0.01484; energy -88166.710537
Li1 -0.00036 0.00010 0.00130
Li2 -0.00079 0.00105 0.00145
Li3 -0.00061 -0.00026 0.00123
Li4 0.00075 0.00108 -0.00126
Li5 -0.00059 0.00137 0.00025
Na1 -0.00005 0.00020 -0.00053
Na2 0.00488 0.00266 -0.00581
Na3 0.00008 0.00010 0.00098
Na4 0.00063 -0.00064 -0.00015
Na5 -0.00014 0.00048 -0.00081
Na6 0.00074 -0.00140 0.00067
Na7 0.00072 0.00206 0.00113
Na8 0.00457 0.00541 -0.00807
Na9 0.00262 -0.00284 -0.00157
Na10 0.00055 0.00053 0.00021
Na11 0.00032 -0.00075 -0.00151
Na12 -0.00068 0.00062 -0.00025
Na13 -0.00008 0.00011 0.00045
Cl1 0.00064 -0.00284 -0.00248
Cl2 0.00372 0.00323 -0.00958
Cl3 -0.00072 -0.00017 -0.00097
Cl4 -0.00122 0.00194 -0.00887
Cl5 -0.00156 -0.00117 -0.00147
Cl6 -0.00085 0.00141 0.00142
Cl7 0.00211 0.00329 0.05480
Cl8 -0.00023 0.00120 0.00097
Cl9 0.00164 -0.00194 0.00157
Cl10 -0.00365 -0.00269 0.00334
Cl11 -0.00201 0.00115 -0.00006
Cl12 -0.00031 0.00070 -0.00026
Cl13 0.00156 -0.00055 0.00151
Cl14 0.00011 -0.00025 -0.00141
Cl15 -0.00040 -0.00110 -0.00203
Cl16 0.00288 -0.00134 -0.00200
Cl17 0.00087 -0.00013 -0.00065
Cl18 -0.00104 -0.00085 0.00055
Cl19 -0.00206 0.00101 0.00063
Cl20 -0.00455 -0.00244 0.00043
Cl21 -0.00106 0.00053 0.00098
Cl22 0.00575 -0.00111 -0.00233
Cl23 0.00107 -0.00021 -0.00010
Cl24 0.00067 0.00039 -0.00049
Cu1 0.00245 -0.00052 0.00175
Cu2 -0.00169 0.00158 -0.00166
Cu3 -0.00066 -0.00129 -0.00145
Cu4 0.00217 -0.00080 0.00226
Ag1 -0.01597 -0.00771 -0.02178
Ag2 -0.00019 0.00079 -0.00035

Cl8 moved by 0.01500 0.00000 0.00000; energy -88166.710564
Li1 -0.00146 0.00041 0.00024
Li2 -0.00026 0.00018 -0.00054
Li3 0.00063 0.00034 0.00005
Li4 -0.00100 0.00102 -0.00119
Li5 0.00024 0.00121 0.00042
Na1 0.00602 0.00170 0.00561
Na2 0.00578 -0.00586 -0.00132
Na3 -0.00037 0.00047 0.00018
Na4 0.00056 0.00011 -0.00054
Na5 0.00585 -0.00557 -0.00132
Na6 0.00699 0.00233 0.00677
Na7 0.00084 0.00115 -0.00063
Na8 0.00020 0.00045 -0.00056
Na9 0.00678 0.00370 -0.00382
Na10 -0.00063 -0.00056 -0.00029
Na11 -0.00086 -0.00008 0.00030
Na12 0.00616 0.00492 -0.00530
Na13 -0.00094 -0.00019 0.00001
Cl1 -0.00105 0.00046 0.00057
Cl2 -0.00084 -0.00018 0.00021
Cl3 -0.00168 -0.00014 -0.00030
Cl4 -0.00109 -0.00054 0.00140
Cl5 -0.00262 0.00051 0.00011
Cl6 -0.00152 0.00011 0.00071
Cl7 -0.00123 -0.00046 -0.00018
Cl8 -0.05045 -0.00117 -0.00070
Cl9 0.00415 -0.00259 -0.00093
Cl10 0.00037 0.00031 -0.00003
Cl11 0.00375 0.00095 -0.00007
Cl12 0.00406 -0.00146 0.00206
Cl13 -0.00034 -0.00053 0.00043
Cl14 0.00072 -0.00003 -0.00084
Cl15 -0.00064 -0.00160 -0.00166
Cl16 0.00033 -0.00045 -0.00064
Cl17 0.00089 0.00028 0.00100
Cl18 -0.00054 -0.00059 0.00095
Cl19 0.00006 -0.00025 0.00083
Cl20 0.00307 -0.00085 0.00129
Cl21 0.00393 0.00315 0.00128
Cl22 0.00015 0.00024 0.00090
Cl23 0.00464 -0.00140 -0.00176
Cl24 0.00125 0.00054 0.00014
Cu1 0.00105 0.00047 -0.00044
Cu2 0.00024 0.00007 -0.00178
Cu3 -0.00341 -0.00063 -0.00152
Cu4 0.00253 -0.00065 0.00125
Ag1 0.00080 0.00041 0.00006
Ag2 -0.00108 0.00031 -0.00041

Cl8 moved by -0.01500 0.00000 0.00000; energy -88166.710575
Li1 0.00051 -0.00040 0.00100
Li2 -0.00073 0.00008 -0.00051
Li3 -0.00032 0.00003 -0.00074
Li4 0.00126 0.00078 0.00017
Li5 -0.00090 0.00112 -0.00057
Na1 -0.00585 -0.00207 -0.00536
Na2 -0.00501 0.00367 0.00066
Na3 0.00034 0.00038 0.00027
Na4 0.00029 0.00018 -0.00045
Na5 -0.00596 0.00603 0.00084
Na6 -0.00669 -0.00328 -0.00660
Na7 0.00042 0.00126 -0.00066
Na8 -0.00031 0.00040 -0.00057
Na9 -0.00606 -0.00303 0.00562
Na10 0.00119 0.00022 -0.00023
Na11 0.00065 -0.00004 -0.00053
Na12 -0.00675 -0.00358 0.00444
Na13 0.00078 0.00060 0.00012
Cl1 0.00043 0.00060 0.00034
Cl2 0.00084 -0.00012 0.00043
Cl3 0.00010 -0.00005 0.00002
Cl4 -0.00082 -0.00056 0.00143
Cl5 -0.00070 0.00049 0.00045
Cl6 0.00012 -0.00099 0.00020
Cl7 0.00103 -0.00143 0.00024
Cl8 0.04972 0.00107 0.00119
Cl9 -0.00121 -0.00037 0.00335
Cl10 -0.00041 0.00067 -0.00005
Cl11 -0.00356 -0.00277 -0.00102
Cl12 -0.00449 0.00272 -0.00217
Cl13 -0.00047 -0.00053 0.00009
Cl14 -0.00015 -0.00037 -0.00089
Cl15 -0.00047 -0.00128 -0.00182
Cl16 -0.00037 -0.00094 -0.00016
Cl17 0.00073 0.00067 0.00090
Cl18 -0.00138 -0.00089 0.00073
Cl19 -0.00032 -0.00003 0.00067
Cl20 -0.00130 0.00295 -0.00258
Cl21 -0.00570 -0.00135 0.00012
Cl22 0.00001 0.00047 0.00090
Cl23 -0.00274 0.00057 0.00234
Cl24 0.00043 0.00011 0.00041
Cu1 -0.00007 -0.00014 0.00002
Cu2 -0.00028 0.00039 -0.00162
Cu3 0.00161 -0.00112 -0.00154
Cu4 0.00142 -0.00123 0.00219
Ag1 0.00023 0.00087 0.00024
Ag2 0.00091 0.00022 -0.00132

Cl8 moved by 0.00001 0.01500 0.00000; energy -88166.710573
Li1 -0.00042 -0.00019 0.00032
Li2 -0.00057 -0.00109 -0.00031
Li3 0.00042 0.00081 -0.00079
Li4 0.00015 0.00055 -0.00083
Li5 -0.00028 0.00172 -0.00042
Na1 0.00191 0.00264 0.00234
Na2 -0.00440 0.00742 0.00112
Na3 -0.00001 0.00001 0.00038
Na4 0.00012 -0.00005 -0.00077
Na5 -0.00604 0.01078 0.00126
Na6 0.00285 0.00295 0.00368
Na7 0.00031 0.00093 -0.00081
Na8 -0.00005 -0.00061 -0.00025
Na9 0.00407 0.00514 -0.00294
Na10 0.00050 0.00039 -0.00022
Na11 -0.00002 -0.00072 -0.00002
Na12 0.00400 0.00645 -0.00479
Na13 0.00010 0.00064 0.00012
Cl1 -0.00076 0.00421 -0.00163
Cl2 -0.00004 0.00272 0.00277
Cl3 -0.00087 -0.00094 -0.00078
Cl4 -0.00094 0.00007 0.00121
Cl5 -0.00171 -0.00035 -0.00030
Cl6 -0.00002 0.00426 0.00324
Cl7 -0.00037 0.00541 -0.00214
Cl8 -0.00149 -0.04954 -0.00029
Cl9 0.00066 -0.00210 0.00213
Cl10 -0.00009 0.00138 -0.00006
Cl11 0.00214 -0.00044 -0.00028
Cl12 -0.00210 0.00050 -0.00120
Cl13 -0.00049 -0.00001 0.00020
Cl14 0.00037 -0.00052 -0.00053
Cl15 -0.00062 -0.00135 -0.00178
Cl16 0.00010 -0.00045 -0.00072
Cl17 0.00058 0.00059 0.00090
Cl18 -0.00091 -0.00105 0.00115
Cl19 0.00006 0.00040 0.00086
Cl20 -0.00072 0.00155 -0.00198
Cl21 0.00137 0.00126 0.00107
Cl22 -0.00027 0.00130 0.00109
Cl23 -0.00001 -0.00129 0.00104
Cl24 0.00102 0.00062 0.00000
Cu1 0.00076 -0.00024 0.00051
Cu2 0.00020 -0.00165 -0.00137
Cu3 -0.00076 0.00038 -0.00140
Cu4 0.00219 -0.00075 0.00231
Ag1 0.00008 -0.00128 -0.00036
Ag2 0.00002 -0.00048 -0.00076

Cl8 moved by -0.00001 -0.01500 0.00000; energy -88166.710575
Li1 -0.00053 0.00018 0.00092
Li2 -0.00043 0.00134 -0.00073
Li3 -0.00012 -0.00046 0.00009
Li4 0.00012 0.00127 -0.00019
Li5 -0.00037 0.00062 0.00027
Na1 -0.00188 -0.00315 -0.00241
Na2 0.00550 -0.00986 -0.00185
Na3 -0.00002 0.00084 0.00007
Na4 0.00072 0.00035 -0.00023
Na5 0.00554 -0.00999 -0.00167
Na6 -0.00242 -0.00371 -0.00320
Na7 0.00096 0.00147 -0.00048
Na8 -0.00004 0.00146 -0.00089
Na9 -0.00331 -0.00430 0.00461
Na10 0.00006 -0.00074 -0.00030
Na11 -0.00020 0.00059 -0.00020
Na12 -0.00455 -0.00526 0.00399
Na13 -0.00026 -0.00023 0.00001
Cl1 0.00013 -0.00307 0.00248
Cl2 0.00005 -0.00307 -0.00220
Cl3 -0.00070 0.00074 0.00050
Cl4 -0.00097 -0.00117 0.00161
Cl5 -0.00162 0.00136 0.00085
Cl6 -0.00137 -0.00507 -0.00226
Cl7 0.00017 -0.00747 0.00226
Cl8 0.00078 0.04937 0.00079
Cl9 0.00232 -0.00089 0.00024
Cl10 0.00004 -0.00040 -0.00003
Cl11 -0.00191 -0.00134 -0.00081
Cl12 0.00174 0.00069 0.00114
Cl13 -0.00034 -0.00105 0.00032
Cl14 0.00019 0.00012 -0.00119
Cl15 -0.00049 -0.00153 -0.00169
Cl16 -0.00014 -0.00093 -0.00008
Cl17 0.00104 0.00037 0.00099
Cl18 -0.00101 -0.00044 0.00054
Cl19 -0.00031 -0.00069 0.00064
Cl20 0.00248 0.00060 0.00066
Cl21 -0.00321 0.00048 0.00032
Cl22 0.00044 -0.00059 0.00071
Cl23 0.00184 0.00048 -0.00040
Cl24 0.00068 0.00003 0.00056
Cu1 0.00021 0.00057 -0.00093
Cu2 -0.00027 0.00211 -0.00203
Cu3 -0.00103 -0.00212 -0.00166
Cu4 0.00178 -0.00112 0.00113
Ag1 0.00097 0.00256 0.00066
Ag2 -0.00019 0.00103 -0.00097

Cl8 moved by 0.00002 0.00218 0.01484; energy -88166.710554
Li1 -0.00027 -0.00049 0.00047
Li2 0.00004 -0.00016 -0.00077
Li3 0.00011 -0.00040 -0.00220
Li4 0.00042 0.00045 -0.00038
Li5 -0.00045 0.00033 -0.00189
Na1 0.00591 0.00277 0.01001
Na2 -0.00133 0.00147 0.00239
Na3 -0.00001 0.00054 -0.00023
Na4 0.00061 0.00038 -0.00163
Na5 -0.00171 0.00286 0.00232
Na6 0.00696 0.00355 0.01099
Na7 0.00071 0.00142 -0.00172
Na8 0.00032 0.00025 -0.00088
Na9 -0.00389 -0.00251 0.00729
Na10 0.00033 -0.00002 -0.00092
Na11 -0.00029 0.00001 0.00036
Na12 -0.00465 -0.00301 0.00603
Na13 -0.00005 0.00030 -0.00061
Cl1 -0.00007 -0.00069 0.00043
Cl2 -0.00014 0.00287 0.00261
Cl3 -0.00046 -0.00094 0.00508
Cl4 -0.00094 -0.00059 0.00208
Cl5 -0.00156 -0.00017 0.00568
Cl6 -0.00027 0.00318 0.00232
Cl7 -0.00024 -0.00183 -0.00077
Cl8 -0.00153 -0.00772 -0.05178
Cl9 -0.00100 -0.00061 0.00263
Cl10 -0.00020 0.00071 -0.00052
Cl11 0.00061 -0.00048 -0.00152
Cl12 0.00183 -0.00065 0.00014
Cl13 -0.00016 -0.00055 0.00039
Cl14 0.00034 -0.00002 0.00012
Cl15 -0.00033 -0.00153 -0.00115
Cl16 -0.00018 -0.00103 -0.00009
Cl17 0.00078 0.00057 0.00159
Cl18 -0.00091 -0.00053 0.00182
Cl19 0.00023 -0.00016 0.00095
Cl20 0.00242 -0.00015 -0.00024
Cl21 0.00000 0.00115 -0.00047
Cl22 0.00003 0.00056 0.00036
Cl23 -0.00179 0.00026 0.00137
Cl24 0.00068 0.00000 0.00059
Cu1 0.00028 0.00079 -0.00062
Cu2 -0.00065 -0.00036 -0.00122
Cu3 -0.00083 -0.00061 -0.00051
Cu4 0.00144 -0.00012 0.00136
Ag1 0.00012 0.00044 0.00106
Ag2 -0.00029 0.00048 -0.00035

Cl8 moved by -0.00002 -0.00218 -0.01484; energy -88166.710547
Li1 -0.00068 0.00050 0.00076
Li2 -0.00104 0.00042 -0.00028
Li3 0.00018 0.00077 0.00150
Li4 -0.00016 0.00136 -0.00063
Li5 -0.00019 0.00200 0.00174
Na1 -0.00537 -0.00303 -0.00949
Na2 0.00196 -0.00337 -0.00296
Na3 -0.00002 0.00031 0.00067
Na4 0.00023 -0.00009 0.00064
Na5 0.00174 -0.00273 -0.00289
Na6 -0.00707 -0.00464 -0.01109
Na7 0.00057 0.00099 0.00043
Na8 -0.00041 0.00059 -0.00024
Na9 0.00457 0.00321 -0.00562
Na10 0.00023 -0.00032 0.00040
Na11 0.00008 -0.00013 -0.00058
Na12 0.00409 0.00430 -0.00674
Na13 -0.00011 0.00010 0.00074
Cl1 -0.00055 0.00176 0.00048
Cl2 0.00014 -0.00324 -0.00201
Cl3 -0.00112 0.00079 -0.00549
Cl4 -0.00097 -0.00051 0.00074
Cl5 -0.00176 0.00114 -0.00500
Cl6 -0.00113 -0.00399 -0.00139
Cl7 0.00004 -0.00006 0.00082
Cl8 0.00085 0.00772 0.05224
Cl9 0.00393 -0.00236 -0.00025
Cl10 0.00016 0.00027 0.00043
Cl11 -0.00034 -0.00129 0.00044
Cl12 -0.00219 0.00186 -0.00019
Cl13 -0.00067 -0.00052 0.00014
Cl14 0.00022 -0.00038 -0.00185
Cl15 -0.00079 -0.00135 -0.00232
Cl16 0.00014 -0.00036 -0.00072
Cl17 0.00084 0.00038 0.00031
Cl18 -0.00101 -0.00095 -0.00014
Cl19 -0.00048 -0.00012 0.00055
Cl20 -0.00067 0.00228 -0.00109
Cl21 -0.00189 0.00059 0.00184
Cl22 0.00014 0.00015 0.00144
Cl23 0.00366 -0.00108 -0.00074
Cl24 0.00101 0.00065 -0.00003
Cu1 0.00068 -0.00045 0.00021
Cu2 0.00059 0.00082 -0.00218
Cu3 -0.00096 -0.00114 -0.00256
Cu4 0.00254 -0.00177 0.00207
Ag1 0.00092 0.00085 -0.00077
Ag2 0.00011 0.00007 -0.00139

Cl9 moved by 0.01500 0.00000 0.00000; energy -88166.710629
Li1 -0.00040 -0.00014 0.00056
Li2 -0.00089 0.00023 -0.00058
Li3 -0.00150 -0.00079 -0.00076
Li4 0.00849 -0.00393 0.00003
Li5 0.00640 0.00124 0.00434
Na1 -0.00298 -0.00059 -0.00002
Na2 -0.00040 -0.00066 -0.00026
Na3 0.00017 0.00045 0.00022
Na4 -0.00064 0.00063 -0.00083
Na5 0.00399 0.00132 -0.00277
Na6 0.00089 -0.00021 0.00060
Na7 0.00129 0.00169 -0.00119
Na8 0.00045 -0.00023 -0.00063
Na9 0.00526 -0.00422 -0.00063
Na10 0.00499 0.00209 -0.00253
Na11 -0.00010 -0.00017 -0.00010
Na12 -0.00153 0.00017 -0.00045
Na13 0.00042 0.00055 0.00082
Cl1 -0.00031 0.00068 0.00026
Cl2 0.00005 -0.00035 0.00056
Cl3 -0.00012 0.00027 0.00022
Cl4 -0.00082 -0.00093 0.00165
Cl5 0.00555 -0.00359 0.00468
Cl6 0.00265 0.00228 0.00000
Cl7 -0.00013 -0.00100 -0.00012
Cl8 0.00232 -0.00087 -0.00217
Cl9 -0.04358 0.00878 0.00030
Cl10 -0.00144 -0.00020 0.00030
Cl11 -0.00074 -0.00014 -0.00032
Cl12 -0.00101 0.00053 0.00003
Cl13 -0.00049 -0.00049 0.00042
Cl14 -0.00113 -0.00001 -0.00146
Cl15 -0.00184 -0.00101 -0.00142
Cl16 -0.00089 -0.00054 -0.00042
Cl17 0.00126 0.00074 0.00087
Cl18 0.00520 -0.00112 -0.00272
Cl19 0.00089 -0.00091 0.00095
Cl20 0.00195 0.00156 -0.00072
Cl21 0.00456 -0.00083 0.00496
Cl22 0.00040 0.00022 0.00086
Cl23 0.00139 -0.00007 0.00032
Cl24 0.00100 0.00006 0.00039
Cu1 -0.00038 0.00078 0.00001
Cu2 -0.00105 -0.00060 -0.00155
Cu3 -0.00071 -0.00122 -0.00207
Cu4 0.00228 -0.00102 0.00162
Ag1 0.00097 0.00070 0.00011
Ag2 0.00026 0.00087 -0.00136

Cl9 moved by -0.01500 0.00000 0.00000; energy -88166.710582
Li1 -0.00057 0.00014 0.00068
Li2 -0.00011 0.00002 -0.00047
Li3 0.00180 0.00115 0.00005
Li4 -0.00871 0.00631 -0.00112
Li5 -0.00686 0.00115 -0.00410
Na1 0.00299 0.00012 -0.00006
Na2 0.00102 -0.00120 -0.00033
Na3 -0.00021 0.00040 0.00023
Na4 0.00149 -0.00035 -0.00017
Na5 -0.00386 -0.00108 0.00205
Na6 -0.00040 -0.00059 -0.00006
Na7 0.00000 0.00072 -0.00010
Na8 -0.00054 0.00107 -0.00051
Na9 -0.00426 0.00489 0.00205
Na10 -0.00464 -0.00267 0.00221
Na11 -0.00013 0.00005 -0.00012
Na12 0.00075 0.00091 -0.00011
Na13 -0.00059 -0.00014 -0.00069
Cl1 -0.00032 0.00040 0.00063
Cl2 -0.00005 0.00003 0.00006
Cl3 -0.00147 -0.00045 -0.00052
Cl4 -0.00110 -0.00017 0.00117
Cl5 -0.00875 0.00448 -0.00400
Cl6 -0.00400 -0.00309 0.00091
Cl7 -0.00008 -0.00091 0.00018
Cl8 -0.00303 0.00079 0.00258
Cl9 0.04692 -0.01196 0.00183
Cl10 0.00141 0.00113 -0.00036
Cl11 0.00100 -0.00163 -0.00076
Cl12 0.00066 0.00067 -0.00008
Cl13 -0.00033 -0.00058 0.00010
Cl14 0.00170 -0.00038 -0.00032
Cl15 0.00072 -0.00190 -0.00208
Cl16 0.00085 -0.00082 -0.00039
Cl17 0.00036 0.00021 0.00103
Cl18 -0.00724 -0.00035 0.00450
Cl19 -0.00113 0.00064 0.00056
Cl20 -0.00021 0.00057 -0.00060
Cl21 -0.00654 0.00263 -0.00369
Cl22 -0.00023 0.00049 0.00094
Cl23 0.00046 -0.00075 0.00031
Cl24 0.00070 0.00059 0.00017
Cu1 0.00134 -0.00044 -0.00042
Cu2 0.00099 0.00105 -0.00184
Cu3 -0.00110 -0.00053 -0.00099
Cu4 0.00169 -0.00086 0.00182
Ag1 0.00008 0.00059 0.00019
Ag2 -0.00044 -0.00033 -0.00037

Cl9 moved by 0.00001 0.01500 0.00000; energy -88166.710584
Li1 -0.00085 -0.00056 0.00054
Li2 -0.00057 -0.00029 -0.00029
Li3 0.00053 0.00075 0.00008
Li4 -0.00558 0.00909 -0.00119
Li5 0.00038 0.00513 0.00106
Na1 0.00032 0.00079 -0.00021
Na2 0.00031 -0.00128 -0.00041
Na3 -0.00003 -0.00067 0.00059
Na4 0.00035 0.00011 -0.00084
Na5 0.00164 0.00378 -0.00271
Na6 0.00058 0.00002 0.00001
Na7 0.00095 0.00044 0.00033
Na8 -0.00047 -0.00186 -0.00095
Na9 -0.00412 0.01010 0.00270
Na10 0.00239 0.00458 -0.00228
Na11 -0.00015 -0.00172 -0.00055
Na12 -0.00031 0.00100 -0.00034
Na13 0.00023 0.00102 -0.00061
Cl1 -0.00014 0.00043 0.00028
Cl2 -0.00005 0.00010 0.00007
Cl3 -0.00051 -0.00082 0.00003
Cl4 -0.00103 0.00006 0.00140
Cl5 -0.00626 0.00124 -0.00215
Cl6 0.00153 0.00073 0.00015
Cl7 -0.00010 0.00003 0.00035
Cl8 -0.00149 -0.00063 0.00120
Cl9 0.01192 -0.04655 0.00796
Cl10 -0.00044 0.00902 -0.00507
Cl11 0.00035 0.00113 0.00130
Cl12 -0.00037 -0.00036 0.00006
Cl13 -0.00056 0.00031 -0.00031
Cl14 0.00040 -0.00071 -0.00374
Cl15 0.00013 0.00230 0.00280
Cl16 0.00008 0.00397 -0.00163
Cl17 0.00098 0.00082 0.00059
Cl18 -0.00202 -0.00223 0.00146
Cl19 -0.00053 0.00094 0.00106
Cl20 0.00138 0.00161 -0.00045
Cl21 -0.00180 -0.00049 -0.00024
Cl22 -0.00015 0.00084 0.00076
Cl23 0.00117 -0.00065 0.00045
Cl24 0.00072 0.00041 0.00036
Cu1 0.00066 -0.00069 -0.00026
Cu2 -0.00003 -0.00061 -0.00144
Cu3 -0.00119 -0.00025 -0.00175
Cu4 0.00134 -0.00025 0.00092
Ag1 -0.00009 -0.00043 0.00083
Ag2 0.00050 0.00029 0.00005

Cl9 moved by -0.00001 -0.01500 0.00000; energy -88166.710628
Li1 -0.00011 0.00055 0.00071
Li2 -0.00043 0.00054 -0.00076
Li3 -0.00023 -0.00039 -0.00077
Li4 0.00527 -0.00687 0.00011
Li5 -0.00106 -0.00282 -0.00123
Na1 -0.00030 -0.00127 0.00013
Na2 0.00030 -0.00060 -0.00019
Na3 0.00002 0.00153 -0.00015
Na4 0.00050 0.00018 -0.00016
Na5 -0.00152 -0.00363 0.00204
Na6 -0.00010 -0.00083 0.00053
Na7 0.00031 0.00196 -0.00162
Na8 0.00035 0.00271 -0.00018
Na9 0.00552 -0.00990 -0.00144
Na10 -0.00206 -0.00511 0.00193
Na11 -0.00005 0.00160 0.00033
Na12 -0.00047 0.00009 -0.00023
Na13 -0.00039 -0.00060 0.00075
Cl1 -0.00049 0.00064 0.00062
Cl2 0.00005 -0.00042 0.00055
Cl3 -0.00107 0.00063 -0.00034
Cl4 -0.00087 -0.00116 0.00143
Cl5 0.00296 -0.00021 0.00274
Cl6 -0.00291 -0.00160 0.00078
Cl7 -0.00009 -0.00195 -0.00028
Cl8 0.00073 0.00058 -0.00075
Cl9 -0.00878 0.04386 -0.00528
Cl10 0.00038 -0.00784 0.00485
Cl11 -0.00010 -0.00293 -0.00242
Cl12 0.00001 0.00156 -0.00011
Cl13 -0.00027 -0.00137 0.00082
Cl14 0.00016 0.00033 0.00200
Cl15 -0.00123 -0.00513 -0.00618
Cl16 -0.00012 -0.00544 0.00085
Cl17 0.00063 0.00014 0.00131
Cl18 0.00013 0.00074 0.00021
Cl19 0.00027 -0.00123 0.00045
Cl20 0.00036 0.00053 -0.00087
Cl21 -0.00004 0.00223 0.00165
Cl22 0.00031 -0.00014 0.00103
Cl23 0.00068 -0.00016 0.00018
Cl24 0.00097 0.00024 0.00020
Cu1 0.00031 0.00102 -0.00016
Cu2 -0.00002 0.00108 -0.00197
Cu3 -0.00059 -0.00150 -0.00130
Cu4 0.00262 -0.00162 0.00252
Ag1 0.00112 0.00171 -0.00052
Ag2 -0.00067 0.00027 -0.00178

Cl9 moved by 0.00002 0.00218 0.01484; energy -88166.710652
Li1 0.00031 0.00042 -0.00086
Li2 -0.00042 0.00027 -0.00087
Li3 0.00004 0.00047 -0.00127
Li4 -0.00011 0.00142 0.00264
Li5 0.00462 0.00207 0.01096
Na1 0.00005 -0.00031 0.00154
Na2 0.00038 -0.00145 -0.00042
Na3 0.00043 0.00012 0.00015
Na4 0.00042 -0.00038 -0.00039
Na5 -0.00252 -0.00149 0.00456
Na6 0.00000 -0.00087 -0.00163
Na7 0.00025 0.00206 -0.00089
Na8 -0.00030 0.00001 0.00040
Na9 -0.00186 0.00426 0.00381
Na10 -0.00153 -0.00150 0.00325
Na11 -0.00047 -0.00021 0.00047
Na12 -0.00060 0.00072 -0.00137
Na13 0.00072 -0.00050 -0.00191
Cl1 -0.00047 0.00021 0.00102
Cl2 0.00017 -0.00024 0.00090
Cl3 -0.00016 0.00023 0.00102
Cl4 -0.00081 -0.00067 0.00136
Cl5 0.00107 -0.00132 0.00024
Cl6 -0.00069 -0.00048 -0.00063
Cl7 -0.00045 -0.00076 -0.00031
Cl8 -0.00263 0.00081 0.00166
Cl9 0.00173 -0.00152 -0.04042
Cl10 0.00012 -0.00255 0.00012
Cl11 0.00013 0.00175 0.00163
Cl12 -0.00017 0.00023 0.00284
Cl13 -0.00045 -0.00072 0.00125
Cl14 -0.00037 -0.00305 0.00790
Cl15 -0.00003 0.00312 0.00245
Cl16 -0.00002 -0.00101 -0.00135
Cl17 0.00056 0.00015 0.00125
Cl18 -0.00446 -0.00052 0.00178
Cl19 -0.00025 0.00001 0.00029
Cl20 0.00103 0.00114 -0.00135
Cl21 0.00345 -0.00090 0.00237
Cl22 0.00025 0.00030 0.00098
Cl23 0.00109 -0.00005 0.00159
Cl24 0.00086 0.00039 0.00092
Cu1 0.00031 0.00045 0.00021
Cu2 0.00008 0.00014 -0.00146
Cu3 -0.00183 -0.00136 -0.00239
Cu4 0.00191 -0.00053 0.00013
Ag1 0.00084 0.00065 -0.00038
Ag2 -0.00024 0.00099 -0.00177

Cl9 moved by -0.00002 -0.00218 -0.01484; energy -88166.710627
Li1 -0.00124 -0.00041 0.00211
Li2 -0.00058 -0.00002 -0.00018
Li3 0.00026 -0.00010 0.00058
Li4 0.00042 0.00036 -0.00366
Li5 -0.00463 0.00036 -0.01029
Na1 -0.00004 -0.00017 -0.00163
Na2 0.00023 -0.00042 -0.00018
Na3 -0.00045 0.00073 0.00030
Na4 0.00042 0.00067 -0.00060
Na5 0.00279 0.00180 -0.00535
Na6 0.00047 0.00007 0.00217
Na7 0.00102 0.00036 -0.00038
Na8 0.00020 0.00084 -0.00152
Na9 0.00285 -0.00345 -0.00229
Na10 0.00201 0.00106 -0.00374
Na11 0.00025 0.00009 -0.00070
Na12 -0.00018 0.00036 0.00080
Na13 -0.00087 0.00090 0.00204
Cl1 -0.00015 0.00087 -0.00012
Cl2 -0.00017 -0.00008 -0.00028
Cl3 -0.00141 -0.00041 -0.00133
Cl4 -0.00110 -0.00043 0.00147
Cl5 -0.00441 0.00232 0.00032
Cl6 -0.00072 -0.00040 0.00156
Cl7 0.00025 -0.00116 0.00038
Cl8 0.00192 -0.00089 -0.00122
Cl9 0.00039 -0.00152 0.04201
Cl10 -0.00016 0.00351 -0.00018
Cl11 0.00012 -0.00361 -0.00274
Cl12 -0.00020 0.00099 -0.00296
Cl13 -0.00038 -0.00035 -0.00073
Cl14 0.00093 0.00256 -0.00942
Cl15 -0.00108 -0.00590 -0.00586
Cl16 -0.00002 -0.00035 0.00054
Cl17 0.00106 0.00080 0.00064
Cl18 0.00251 -0.00097 -0.00011
Cl19 0.00000 -0.00030 0.00121
Cl20 0.00071 0.00099 0.00004
Cl21 -0.00539 0.00269 -0.00099
Cl22 -0.00008 0.00041 0.00082
Cl23 0.00075 -0.00076 -0.00096
Cl24 0.00083 0.00027 -0.00036
Cu1 0.00065 -0.00011 -0.00062
Cu2 -0.00014 0.00033 -0.00195
Cu3 0.00006 -0.00038 -0.00067
Cu4 0.00205 -0.00135 0.00331
Ag1 0.00020 0.00064 0.00067
Ag2 0.00007 -0.00046 0.00003

Cl10 moved by 0.01500 0.00000 0.00000; energy -88166.710554
Li1 -0.00022 0.00001 0.00033
Li2 -0.00142 -0.00022 -0.00106
Li3 -0.00022 0.00011 -0.00037
Li4 0.00245 0.00057 -0.00006
Li5 -0.00008 0.00145 -0.00028
Na1 -0.00095 0.00002 0.00033
Na2 -0.00068 -0.00073 0.00016
Na3 0.00052 0.00076 0.00063
Na4 -0.00059 -0.00022 -0.00056
Na5 0.00891 -0.00928 -0.00246
Na6 0.00056 -0.00061 0.00033
Na7 0.00082 0.00108 -0.00065
Na8 0.00603 0.00256 0.00531
Na9 0.00094 -0.00004 0.00065
Na10 0.00048 -0.00028 -0.00022
Na11 0.00730 -0.00854 -0.00133
Na12 -0.00137 0.00075 -0.00066
Na13 0.00012 0.00016 -0.00008
Cl1 0.00206 -0.00095 -0.00192
Cl2 0.00017 -0.00034 0.00049
Cl3 -0.00068 -0.00035 -0.00013
Cl4 -0.00027 -0.00055 0.00164
Cl5 -0.00161 0.00049 0.00039
Cl6 0.00407 -0.00172 0.00221
Cl7 0.00679 0.00380 0.00302
Cl8 0.00002 -0.00010 0.00005
Cl9 0.00005 -0.00187 0.00138
Cl10 -0.05206 0.01100 -0.00359
Cl11 -0.00067 -0.00067 -0.00041
Cl12 -0.00232 0.00222 0.00080
Cl13 -0.00386 -0.00198 -0.00014
Cl14 0.00017 -0.00023 -0.00070
Cl15 -0.00108 -0.00165 -0.00116
Cl16 -0.00087 -0.00051 -0.00034
Cl17 0.00081 0.00054 0.00111
Cl18 -0.00058 -0.00046 0.00057
Cl19 0.00822 -0.00193 -0.00532
Cl20 0.00173 0.00119 -0.00081
Cl21 0.00278 0.00561 0.00006
Cl22 0.00588 -0.00280 0.00176
Cl23 0.00105 -0.00026 0.00059
Cl24 0.00064 0.00009 -0.00048
Cu1 -0.00082 0.00036 -0.00076
Cu2 -0.00324 0.00024 -0.00141
Cu3 -0.00039 -0.00148 -0.00194
Cu4 0.00249 -0.00040 0.00171
Ag1 0.00350 0.00255 -0.00306
Ag2 0.00542 0.00260 0.00638

Cl10 moved by -0.01500 0.00000 0.00000; energy -88166.710555
Li1 -0.00074 -0.00001 0.00091
Li2 0.00042 0.00047 0.00002
Li3 0.00052 0.00026 -0.00032
Li4 -0.00233 0.00108 -0.00083
Li5 -0.00056 0.00088 0.00013
Na1 0.00096 -0.00050 -0.00042
Na2 0.00130 -0.00115 -0.00075
Na3 -0.00055 0.00009 -0.00018
Na4 0.00143 0.00051 -0.00045
Na5 -0.00860 0.00891 0.00179
Na6 -0.00008 -0.00019 0.00021
Na7 0.00046 0.00134 -0.00064
Na8 -0.00592 -0.00158 -0.00610
Na9 0.00000 0.00094 0.00084
Na10 0.00006 -0.00006 -0.00029
Na11 -0.00772 0.00885 0.00118
Na12 0.00059 0.00034 0.00009
Na13 -0.00028 0.00025 0.00021
Cl1 -0.00265 0.00200 0.00277
Cl2 -0.00019 0.00002 0.00014
Cl3 -0.00090 0.00016 -0.00018
Cl4 -0.00164 -0.00055 0.00119
Cl5 -0.00173 0.00051 0.00019
Cl6 -0.00537 0.00081 -0.00124
Cl7 -0.00689 -0.00561 -0.00291
Cl8 -0.00076 0.00003 0.00039
Cl9 0.00291 -0.00105 0.00097
Cl10 0.05204 -0.01007 0.00358
Cl11 0.00092 -0.00112 -0.00067
Cl12 0.00196 -0.00099 -0.00085
Cl13 0.00304 0.00092 0.00067
Cl14 0.00040 -0.00017 -0.00102
Cl15 -0.00004 -0.00123 -0.00232
Cl16 0.00083 -0.00090 -0.00048
Cl17 0.00081 0.00041 0.00078
Cl18 -0.00133 -0.00103 0.00113
Cl19 -0.00865 0.00169 0.00700
Cl20 0.00003 0.00095 -0.00051
Cl21 -0.00469 -0.00395 0.00133
Cl22 -0.00581 0.00356 0.00001
Cl23 0.00080 -0.00056 0.00004
Cl24 0.00107 0.00057 0.00105
Cu1 0.00178 -0.00003 0.00033
Cu2 0.00318 0.00022 -0.00199
Cu3 -0.00142 -0.00026 -0.00111
Cu4 0.00149 -0.00147 0.00173
Ag1 -0.00236 -0.00110 0.00312
Ag2 -0.00575 -0.00219 -0.00855

Cl10 moved by 0.00001 0.01500 0.00000; energy -88166.710574
Li1 -0.00027 -0.00065 0.00095
Li2 -0.00050 0.00041 -0.00047
Li3 0.00007 -0.00026 -0.00019
Li4 -0.00090 0.00336 0.00006
Li5 0.00035 0.00111 0.00096
Na1 -0.00022 -0.00080 0.00034
Na2 0.00007 -0.00165 0.00011
Na3 0.00035 0.00112 -0.00003
Na4 0.00049 0.00058 -0.00043
Na5 -0.00880 0.01229 0.00226
Na6 0.00035 -0.00127 0.00041
Na7 0.00023 0.00074 -0.00076
Na8 0.00237 0.00333 0.00235
Na9 0.00065 -0.00155 0.00051
Na10 -0.00008 -0.00153 0.00010
Na11 -0.00906 0.01321 0.00202
Na12 -0.00064 0.00064 -0.00079
Na13 -0.00041 0.00016 -0.00012
Cl1 -0.00020 -0.00062 0.00046
Cl2 -0.00013 -0.00005 0.00034
Cl3 -0.00091 -0.00006 -0.00018
Cl4 -0.00081 -0.00078 0.00186
Cl5 -0.00201 0.00121 0.00011
Cl6 -0.00234 -0.00132 -0.00014
Cl7 0.00579 0.00203 0.00282
Cl8 -0.00055 0.00085 0.00031
Cl9 0.00083 0.00685 -0.00305
Cl10 0.01046 -0.04988 -0.00755
Cl11 -0.00040 0.00214 -0.00120
Cl12 -0.00090 0.00471 0.00309
Cl13 -0.00247 -0.00143 -0.00313
Cl14 0.00033 0.00060 -0.00121
Cl15 -0.00070 -0.00216 -0.00191
Cl16 0.00001 0.00246 0.00228
Cl17 0.00058 0.00084 0.00101
Cl18 -0.00055 -0.00057 0.00037
Cl19 -0.00117 -0.00189 0.00154
Cl20 0.00108 0.00194 -0.00061
Cl21 0.00256 0.00392 0.00062
Cl22 -0.00040 -0.00044 0.00024
Cl23 0.00085 0.00015 0.00032
Cl24 0.00073 -0.00021 0.00016
Cu1 -0.00003 -0.00007 -0.00080
Cu2 -0.00025 0.00151 -0.00195
Cu3 -0.00090 -0.00260 -0.00157
Cu4 0.00253 -0.00053 0.00131
Ag1 0.00279 0.00287 -0.00253
Ag2 0.00213 0.00128 0.00171

Cl10 moved by -0.00001 -0.01500 0.00000; energy -88166.710559
Li1 -0.00068 0.00066 0.00029
Li2 -0.00050 -0.00015 -0.00058
Li3 0.00023 0.00062 -0.00051
Li4 0.00100 -0.00170 -0.00095
Li5 -0.00101 0.00121 -0.00112
Na1 0.00023 0.00031 -0.00043
Na2 0.00055 -0.00022 -0.00070
Na3 -0.00037 -0.00026 0.00047
Na4 0.00035 -0.00030 -0.00056
Na5 0.00948 -0.01279 -0.00300
Na6 0.00012 0.00048 0.00013
Na7 0.00103 0.00167 -0.00054
Na8 -0.00245 -0.00251 -0.00345
Na9 0.00027 0.00246 0.00098
Na10 0.00065 0.00119 -0.00062
Na11 0.00821 -0.01262 -0.00211
Na12 -0.00014 0.00044 0.00022
Na13 0.00025 0.00024 0.00025
Cl1 -0.00044 0.00172 0.00045
Cl2 0.00012 -0.00028 0.00028
Cl3 -0.00067 -0.00012 -0.00012
Cl4 -0.00110 -0.00033 0.00097
Cl5 -0.00131 -0.00021 0.00047
Cl6 0.00092 0.00047 0.00106
Cl7 -0.00591 -0.00392 -0.00272
Cl8 -0.00019 -0.00092 0.00013
Cl9 0.00216 -0.01002 0.00555
Cl10 -0.01056 0.05101 0.00745
Cl11 0.00064 -0.00387 0.00010
Cl12 0.00054 -0.00353 -0.00321
Cl13 0.00162 0.00033 0.00364
Cl14 0.00023 -0.00100 -0.00051
Cl15 -0.00041 -0.00072 -0.00157
Cl16 -0.00005 -0.00380 -0.00302
Cl17 0.00103 0.00011 0.00089
Cl18 -0.00138 -0.00092 0.00132
Cl19 0.00097 0.00159 -0.00007
Cl20 0.00066 0.00019 -0.00071
Cl21 -0.00446 -0.00219 0.00075
Cl22 0.00059 0.00112 0.00156
Cl23 0.00099 -0.00097 0.00031
Cl24 0.00096 0.00086 0.00039
Cu1 0.00099 0.00041 0.00038
Cu2 0.00019 -0.00104 -0.00145
Cu3 -0.00089 0.00085 -0.00148
Cu4 0.00143 -0.00135 0.00213
Ag1 -0.00163 -0.00154 0.00267
Ag2 -0.00228 -0.00066 -0.00342

Cl10 moved by 0.00002 0.00218 0.01484; energy -88166.710600
Li1 -0.00102 0.00099 0.00042
Li2 -0.00041 0.00025 -0.00128
Li3 0.00017 0.00035 -0.00086
Li4 0.00172 0.00269 0.00139
Li5 -0.00063 0.00166 -0.00095
Na1 -0.00029 0.00004 0.00048
Na2 0.00020 -0.00067 0.00006
Na3 0.00001 -0.00029 -0.00191
Na4 0.00066 0.00040 -0.00143
Na5 -0.00456 0.00602 0.00275
Na6 0.00064 -0.00064 0.00014
Na7 0.00095 0.00131 -0.00210
Na8 0.00531 0.00306 0.00745
Na9 -0.00008 0.00040 0.00160
Na10 0.00088 -0.00032 -0.00072
Na11 -0.00173 0.00249 0.00184
Na12 -0.00041 0.00022 -0.00039
Na13 -0.00015 0.00032 -0.00102
Cl1 -0.00252 0.00166 0.00203
Cl2 0.00009 -0.00020 0.00032
Cl3 -0.00072 -0.00011 0.00050
Cl4 -0.00092 -0.00022 0.00209
Cl5 -0.00138 0.00048 0.00059
Cl6 0.00102 -0.00139 0.00015
Cl7 -0.00066 -0.00153 -0.00279
Cl8 -0.00038 0.00008 -0.00024
Cl9 0.00171 -0.00517 0.00142
Cl10 -0.00208 -0.01427 -0.04435
Cl11 0.00040 -0.00128 -0.00132
Cl12 -0.00228 0.00626 0.00369
Cl13 -0.00005 -0.00400 0.00926
Cl14 0.00023 -0.00051 0.00017
Cl15 -0.00002 -0.00183 0.00182
Cl16 -0.00006 0.00272 0.00241
Cl17 0.00114 0.00034 0.00166
Cl18 -0.00120 -0.00119 0.00128
Cl19 -0.00772 0.00140 0.00388
Cl20 0.00057 0.00139 -0.00103
Cl21 0.00124 0.00340 -0.00151
Cl22 0.00380 -0.00207 -0.00007
Cl23 0.00109 -0.00040 0.00057
Cl24 0.00020 0.00019 0.00011
Cu1 0.00088 -0.00026 -0.00014
Cu2 0.00021 -0.00027 0.00008
Cu3 -0.00120 -0.00140 -0.00126
Cu4 0.00203 -0.00093 -0.00002
Ag1 -0.00359 -0.00267 0.00450
Ag2 0.00894 0.00353 0.01071

Cl10 moved by -0.00002 -0.00218 -0.01484; energy -88166.710597
Li1 0.00008 -0.00099 0.00081
Li2 -0.00060 0.00001 0.00023
Li3 0.00013 0.00002 0.00016
Li4 -0.00152 -0.00096 -0.00233
Li5 -0.00003 0.00068 0.00081
Na1 0.00030 -0.00052 -0.00056
Na2 0.00041 -0.00119 -0.00065
Na3 -0.00002 0.00115 0.00235
Na4 0.00018 -0.00011 0.00043
Na5 0.00465 -0.00595 -0.00322
Na6 -0.00017 -0.00016 0.00040
Na7 0.00031 0.00110 0.00081
Na8 -0.00491 -0.00199 -0.00809
Na9 0.00100 0.00050 -0.00010
Na10 -0.00032 -0.00003 0.00021
Na11 0.00152 -0.00262 -0.00211
Na12 -0.00037 0.00086 -0.00018
Na13 0.00001 0.00009 0.00114
Cl1 0.00193 -0.00061 -0.00115
Cl2 -0.00009 -0.00013 0.00031
Cl3 -0.00085 -0.00007 -0.00080
Cl4 -0.00098 -0.00088 0.00074
Cl5 -0.00194 0.00051 -0.00002
Cl6 -0.00242 0.00053 0.00076
Cl7 0.00044 -0.00040 0.00284
Cl8 -0.00036 -0.00015 0.00068
Cl9 0.00125 0.00220 0.00093
Cl10 0.00214 0.01519 0.04466
Cl11 -0.00015 -0.00051 0.00024
Cl12 0.00195 -0.00518 -0.00379
Cl13 -0.00077 0.00303 -0.00892
Cl14 0.00034 0.00011 -0.00190
Cl15 -0.00108 -0.00107 -0.00523
Cl16 0.00002 -0.00404 -0.00318
Cl17 0.00047 0.00062 0.00023
Cl18 -0.00072 -0.00030 0.00041
Cl19 0.00735 -0.00167 -0.00236
Cl20 0.00117 0.00074 -0.00029
Cl21 -0.00310 -0.00165 0.00291
Cl22 -0.00366 0.00280 0.00188
Cl23 0.00075 -0.00041 0.00007
Cl24 0.00152 0.00048 0.00049
Cu1 0.00009 0.00060 -0.00027
Cu2 -0.00026 0.00073 -0.00348
Cu3 -0.00058 -0.00035 -0.00181
Cu4 0.00193 -0.00095 0.00346
Ag1 0.00483 0.00414 -0.00431
Ag2 -0.00982 -0.00323 -0.01318

Cl11 moved by 0.01500 0.00000 0.00000; energy -88166.710571
Li1 0.00106 -0.00081 -0.00176
Li2 -0.00117 0.00030 -0.00070
Li3 -0.00111 -0.00057 -0.00116
Li4 0.00057 0.00105 -0.00051
Li5 -0.00034 0.00110 -0.00014
Na1 -0.00081 -0.00001 -0.00045
Na2 -0.00236 -0.00109 0.00005
Na3 0.00033 0.00049 0.00029
Na4 0.00015 0.00026 -0.00062
Na5 0.00030 -0.00040 -0.00033
Na6 0.00617 0.00228 -0.00347
Na7 0.00069 0.00128 -0.00040
Na8 0.00008 0.00068 -0.00092
Na9 0.00477 0.00164 0.00379
Na10 0.00086 -0.00010 0.00014
Na11 0.00510 0.00514 -0.00467
Na12 -0.00140 0.00100 0.00033
Na13 0.00071 0.00070 -0.00036
Cl1 -0.00026 0.00043 0.00028
Cl2 0.00183 -0.00026 -0.00074
Cl3 -0.00004 -0.00014 -0.00023
Cl4 -0.00083 -0.00063 0.00177
Cl5 -0.00115 0.00046 0.00048
Cl6 -0.00055 -0.00059 0.00065
Cl7 0.00370 -0.00236 0.00241
Cl8 0.00332 0.00202 0.00040
Cl9 0.00061 -0.00127 0.00116
Cl10 -0.00082 -0.00003 0.00031
Cl11 -0.04991 0.01781 0.00228
Cl12 -0.00183 -0.00004 0.00036
Cl13 -0.00251 -0.00105 -0.00109
Cl14 -0.00064 -0.00014 -0.00137
Cl15 -0.00057 -0.00154 -0.00156
Cl16 -0.00082 -0.00091 0.00012
Cl17 0.00097 0.00098 0.00118
Cl18 -0.00101 -0.00091 0.00130
Cl19 -0.00015 -0.00001 0.00055
Cl20 0.00411 0.00190 -0.00315
Cl21 -0.00111 -0.00119 0.00190
Cl22 0.00165 0.00167 0.00068
Cl23 0.01168 -0.00329 0.00978
Cl24 0.00081 0.00005 0.00037
Cu1 -0.00045 -0.00052 -0.00051
Cu2 -0.00109 0.00085 -0.00119
Cu3 0.01804 -0.02486 -0.00646
Cu4 0.00208 -0.00081 0.00175
Ag1 0.00078 0.00140 0.00045
Ag2 0.00058 0.00002 -0.00101

Cl11 moved by -0.01500 0.00000 0.00000; energy -88166.710566
Li1 -0.00205 0.00079 0.00295
Li2 0.00017 -0.00003 -0.00034
Li3 0.00141 0.00093 0.00047
Li4 -0.00031 0.00076 -0.00050
Li5 -0.00030 0.00123 -0.00001
Na1 0.00081 -0.00047 0.00036
Na2 0.00297 -0.00079 -0.00064
Na3 -0.00037 0.00036 0.00015
Na4 0.00069 0.00003 -0.00038
Na5 -0.00025 0.00052 -0.00020
Na6 -0.00542 -0.00289 0.00370
Na7 0.00059 0.00114 -0.00088
Na8 -0.00017 0.00017 -0.00022
Na9 -0.00366 -0.00066 -0.00204
Na10 -0.00031 -0.00024 -0.00065
Na11 -0.00536 -0.00546 0.00462
Na12 0.00062 0.00008 -0.00090
Na13 -0.00087 -0.00029 0.00048
Cl1 -0.00037 0.00064 0.00062
Cl2 -0.00180 -0.00006 0.00133
Cl3 -0.00154 -0.00003 -0.00007
Cl4 -0.00108 -0.00047 0.00106
Cl5 -0.00218 0.00054 0.00010
Cl6 -0.00085 -0.00028 0.00027
Cl7 -0.00382 0.00042 -0.00229
Cl8 -0.00399 -0.00203 0.00005
Cl9 0.00234 -0.00171 0.00120
Cl10 0.00077 0.00101 -0.00039
Cl11 0.05040 -0.02115 -0.00333
Cl12 0.00142 0.00117 -0.00036
Cl13 0.00166 -0.00001 0.00161
Cl14 0.00119 -0.00027 -0.00034
Cl15 -0.00055 -0.00135 -0.00190
Cl16 0.00077 -0.00047 -0.00094
Cl17 0.00065 -0.00003 0.00072
Cl18 -0.00091 -0.00057 0.00038
Cl19 -0.00010 -0.00027 0.00096
Cl20 -0.00241 0.00024 0.00188
Cl21 -0.00076 0.00301 -0.00049
Cl22 -0.00149 -0.00099 0.00112
Cl23 -0.01000 0.00256 -0.00931
Cl24 0.00089 0.00060 0.00019
Cu1 0.00141 0.00086 0.00008
Cu2 0.00103 -0.00038 -0.00222
Cu3 -0.02028 0.02450 0.00329
Cu4 0.00190 -0.00107 0.00168
Ag1 0.00028 -0.00012 -0.00016
Ag2 -0.00076 0.00054 -0.00073

Cl11 moved by 0.00001 0.01500 0.00000; energy -88166.710353
Li1 -0.00146 0.00213 -0.00150
Li2 -0.00062 -0.00018 -0.00078
Li3 0.00051 0.00101 0.00007
Li4 0.00030 -0.00025 -0.00022
Li5 -0.00071 0.00127 -0.00040
Na1 -0.00004 -0.00029 -0.00039
Na2 0.00032 0.00033 -0.00059
Na3 -0.00035 -0.00014 -0.00001
Na4 0.00029 -0.00023 -0.00023
Na5 -0.00041 -0.00143 -0.00074
Na6 0.00325 0.00288 -0.00226
Na7 0.00104 0.00173 -0.00098
Na8 0.00007 -0.00012 0.00007
Na9 0.00171 0.00284 0.00188
Na10 0.00050 0.00060 -0.00073
Na11 0.00501 0.00778 -0.00618
Na12 -0.00045 -0.00007 -0.00015
Na13 0.00028 0.00005 0.00075
Cl1 0.00032 0.00170 0.00068
Cl2 -0.00089 -0.00105 0.00099
Cl3 -0.00081 0.00008 -0.00048
Cl4 -0.00091 -0.00036 0.00101
Cl5 -0.00149 0.00008 0.00045
Cl6 -0.00055 0.00023 0.00031
Cl7 -0.00278 -0.00084 -0.00201
Cl8 0.00151 0.00042 0.00056
Cl9 0.00223 0.00055 0.00361
Cl10 0.00020 0.00345 -0.00086
Cl11 0.02093 -0.07853 0.01376
Cl12 0.00379 0.01434 -0.00783
Cl13 0.00055 0.00430 0.00547
Cl14 0.00020 -0.00118 -0.00126
Cl15 -0.00072 -0.00072 -0.00265
Cl16 -0.00023 -0.00114 -0.00177
Cl17 0.00114 0.00002 0.00117
Cl18 -0.00109 -0.00065 0.00061
Cl19 0.00008 0.00018 0.00040
Cl20 0.00037 -0.00037 -0.00019
Cl21 -0.00194 0.00203 -0.00145
Cl22 0.00129 0.00136 0.00112
Cl23 -0.00559 -0.00129 -0.00540
Cl24 0.00075 0.00092 0.00014
Cu1 0.00076 0.00057 0.00015
Cu2 0.00000 -0.00041 -0.00134
Cu3 -0.02860 0.04241 0.00580
Cu4 0.00075 -0.00199 0.00282
Ag1 0.00143 -0.00003 -0.00029
Ag2 0.00007 -0.00197 -0.00113

Cl11 moved by -0.00001 -0.01500 0.00000; energy -88166.710394
Li1 0.00051 -0.00217 0.00273
Li2 -0.00037 0.00043 -0.00026
Li3 -0.00022 -0.00065 -0.00077
Li4 -0.00002 0.00208 -0.00079
Li5 0.00006 0.00107 0.00025
Na1 0.00004 -0.00019 0.00031
Na2 0.00028 -0.00222 0.00000
Na3 0.00034 0.00099 0.00046
Na4 0.00055 0.00052 -0.00077
Na5 0.00045 0.00156 0.00021
Na6 -0.00268 -0.00369 0.00271
Na7 0.00022 0.00068 -0.00030
Na8 -0.00017 0.00097 -0.00121
Na9 -0.00079 -0.00197 -0.00039
Na10 0.00006 -0.00094 0.00022
Na11 -0.00552 -0.00820 0.00632
Na12 -0.00035 0.00117 -0.00042
Na13 -0.00043 0.00037 -0.00063
Cl1 -0.00094 -0.00062 0.00022
Cl2 0.00091 0.00074 -0.00039
Cl3 -0.00076 -0.00027 0.00018
Cl4 -0.00099 -0.00074 0.00182
Cl5 -0.00184 0.00092 0.00012
Cl6 -0.00084 -0.00110 0.00061
Cl7 0.00264 -0.00106 0.00212
Cl8 -0.00222 -0.00049 -0.00012
Cl9 0.00074 -0.00351 -0.00121
Cl10 -0.00025 -0.00255 0.00081
Cl11 -0.01802 0.07382 -0.01480
Cl12 -0.00407 -0.01286 0.00760
Cl13 -0.00141 -0.00547 -0.00510
Cl14 0.00035 0.00078 -0.00045
Cl15 -0.00039 -0.00217 -0.00083
Cl16 0.00019 -0.00023 0.00096
Cl17 0.00048 0.00094 0.00073
Cl18 -0.00084 -0.00084 0.00108
Cl19 -0.00034 -0.00047 0.00111
Cl20 0.00139 0.00252 -0.00114
Cl21 -0.00002 -0.00023 0.00285
Cl22 -0.00114 -0.00066 0.00068
Cl23 0.00743 0.00047 0.00604
Cl24 0.00094 -0.00027 0.00042
Cu1 0.00020 -0.00025 -0.00057
Cu2 -0.00006 0.00088 -0.00206
Cu3 0.02433 -0.04105 -0.00898
Cu4 0.00320 0.00012 0.00063
Ag1 -0.00037 0.00128 0.00059
Ag2 -0.00022 0.00254 -0.00060

Cl11 moved by 0.00002 0.00218 0.01484; energy -88166.710686
Li1 -0.00291 -0.00110 -0.00128
Li2 -0.00046 -0.00014 -0.00060
Li3 -0.00013 0.00007 -0.00131
Li4 0.00041 0.00056 -0.00068
Li5 -0.00005 0.00149 -0.00140
Na1 0.00011 -0.00048 -0.00025
Na2 0.00016 -0.00095 0.00082
Na3 0.00015 0.00056 -0.00090
Na4 0.00048 0.00029 -0.00089
Na5 -0.00009 -0.00030 0.00039
Na6 -0.00343 -0.00233 0.00543
Na7 0.00079 0.00065 -0.00201
Na8 -0.00039 0.00098 -0.00071
Na9 0.00372 0.00184 0.00633
Na10 0.00060 -0.00090 -0.00221
Na11 -0.00383 -0.00499 0.00571
Na12 -0.00048 0.00090 0.00037
Na13 -0.00023 0.00092 -0.00040
Cl1 -0.00058 0.00053 0.00026
Cl2 -0.00071 0.00021 0.00059
Cl3 -0.00077 -0.00037 0.00025
Cl4 -0.00075 -0.00054 0.00170
Cl5 -0.00160 0.00081 0.00115
Cl6 -0.00069 -0.00046 0.00054
Cl7 0.00042 -0.00178 -0.00063
Cl8 0.00037 0.00029 -0.00075
Cl9 0.00181 0.00067 0.00346
Cl10 0.00014 0.00028 -0.00085
Cl11 0.00540 0.00239 -0.03461
Cl12 -0.00116 -0.00232 0.00003
Cl13 -0.00035 0.00393 0.00364
Cl14 -0.00035 -0.00106 0.00459
Cl15 -0.00051 -0.00160 -0.00106
Cl16 0.00046 -0.00227 0.00496
Cl17 0.00121 0.00088 0.00196
Cl18 -0.00097 -0.00078 0.00154
Cl19 -0.00029 -0.00042 0.00088
Cl20 -0.00139 0.00071 0.00069
Cl21 -0.00277 0.00347 -0.00012
Cl22 0.00039 0.00064 0.00004
Cl23 0.00693 -0.00238 0.00306
Cl24 0.00101 0.00026 0.00041
Cu1 0.00060 0.00052 -0.00066
Cu2 -0.00023 0.00042 -0.00138
Cu3 -0.00214 0.00116 0.00123
Cu4 0.00216 -0.00080 0.00142
Ag1 0.00058 0.00065 0.00123
Ag2 -0.00063 -0.00014 0.00001

Cl11 moved by -0.00002 -0.00218 -0.01484; energy -88166.710705
Li1 0.00189 0.00105 0.00232
Li2 -0.00053 0.00039 -0.00045
Li3 0.00042 0.00029 0.00060
Li4 -0.00014 0.00125 -0.00033
Li5 -0.00061 0.00084 0.00125
Na1 -0.00010 0.00000 0.00017
Na2 0.00045 -0.00092 -0.00141
Na3 -0.00017 0.00029 0.00134
Na4 0.00037 0.00000 -0.00011
Na5 0.00013 0.00043 -0.00092
Na6 0.00411 0.00166 -0.00503
Na7 0.00047 0.00176 0.00072
Na8 0.00028 -0.00013 -0.00041
Na9 -0.00244 -0.00082 -0.00449
Na10 -0.00002 0.00055 0.00169
Na11 0.00348 0.00466 -0.00586
Na12 -0.00030 0.00019 -0.00094
Na13 0.00008 -0.00052 0.00052
Cl1 -0.00005 0.00054 0.00064
Cl2 0.00072 -0.00053 0.00003
Cl3 -0.00080 0.00019 -0.00055
Cl4 -0.00116 -0.00057 0.00112
Cl5 -0.00172 0.00019 -0.00057
Cl6 -0.00071 -0.00040 0.00039
Cl7 -0.00063 -0.00013 0.00069
Cl8 -0.00113 -0.00037 0.00119
Cl9 0.00116 -0.00360 -0.00107
Cl10 -0.00018 0.00070 0.00076
Cl11 -0.00564 -0.00379 0.03354
Cl12 0.00078 0.00347 -0.00004
Cl13 -0.00048 -0.00509 -0.00316
Cl14 0.00093 0.00069 -0.00645
Cl15 -0.00061 -0.00129 -0.00240
Cl16 -0.00048 0.00084 -0.00566
Cl17 0.00040 0.00007 -0.00006
Cl18 -0.00096 -0.00070 0.00015
Cl19 0.00003 0.00014 0.00063
Cl20 0.00311 0.00142 -0.00201
Cl21 0.00090 -0.00171 0.00154
Cl22 -0.00022 0.00007 0.00176
Cl23 -0.00510 0.00160 -0.00237
Cl24 0.00068 0.00040 0.00015
Cu1 0.00037 -0.00019 0.00024
Cu2 0.00017 0.00004 -0.00202
Cu3 0.00055 -0.00322 -0.00446
Cu4 0.00181 -0.00108 0.00201
Ag1 0.00046 0.00063 -0.00093
Ag2 0.00046 0.00069 -0.00175

Cl12 moved by 0.01500 0.00000 0.00000; energy -88166.710538
Li1 -0.00014 -0.00036 0.00021
Li2 -0.00221 -0.00008 0.00031
Li3 -0.00101 0.00059 -0.00070
Li4 0.00124 0.00138 0.00070
Li5 0.00007 0.00175 0.00045
Na1 -0.00145 -0.00086 0.00020
Na2 -0.00071 -0.00082 0.00005
Na3 0.00066 0.00042 -0.00032
Na4 -0.00069 -0.00028 -0.00051
Na5 0.00641 0.00233 0.00625
Na6 0.00501 -0.00474 -0.00047
Na7 0.00098 0.00110 -0.00062
Na8 -0.00004 0.00014 -0.00001
Na9 0.00108 0.00100 0.00049
Na10 0.00056 -0.00021 -0.00013
Na11 -0.00027 -0.00017 0.00020
Na12 -0.00319 0.00068 -0.00056
Na13 0.00636 0.00239 0.00659
Cl1 0.00978 0.00962 0.00138
Cl2 0.00040 -0.00005 0.00023
Cl3 0.00310 -0.00149 -0.00277
Cl4 -0.00035 -0.00041 0.00113
Cl5 -0.00158 0.00021 0.00019
Cl6 -0.00006 -0.00035 0.00053
Cl7 -0.00015 -0.00101 0.00017
Cl8 0.00395 -0.00198 0.00256
Cl9 0.00064 -0.00167 0.00123
Cl10 -0.00216 -0.00024 -0.00208
Cl11 -0.00151 0.00308 -0.00210
Cl12 -0.05405 -0.00572 0.00224
Cl13 -0.00167 -0.00184 0.00117
Cl14 -0.00075 -0.00049 -0.00081
Cl15 -0.00251 -0.00039 -0.00654
Cl16 -0.00021 -0.00061 -0.00058
Cl17 0.00097 0.00055 0.00119
Cl18 -0.00057 -0.00064 0.00061
Cl19 -0.00010 -0.00035 0.00071
Cl20 0.00136 0.00131 -0.00084
Cl21 0.00968 -0.00061 -0.00882
Cl22 0.00035 0.00079 0.00117
Cl23 0.00489 0.00244 0.00129
Cl24 0.00590 -0.00089 0.00392
Cu1 0.00010 0.00017 -0.00014
Cu2 -0.00044 0.00022 -0.00169
Cu3 0.00228 0.00408 -0.00253
Cu4 0.00427 -0.00167 -0.00090
Ag1 0.00180 -0.00049 -0.00035
Ag2 0.00402 -0.00585 -0.00170

Cl12 moved by -0.01500 0.00000 0.00000; energy -88166.710544
Li1 -0.00083 0.00037 0.00102
Li2 0.00121 0.00032 -0.00135
Li3 0.00131 -0.00022 0.00001
Li4 -0.00099 0.00042 -0.00172
Li5 -0.00071 0.00058 -0.00060
Na1 0.00147 0.00039 -0.00029
Na2 0.00132 -0.00105 -0.00065
Na3 -0.00070 0.00043 0.00077
Na4 0.00154 0.00057 -0.00048
Na5 -0.00618 -0.00207 -0.00643
Na6 -0.00440 0.00367 0.00096
Na7 0.00029 0.00131 -0.00066
Na8 -0.00005 0.00071 -0.00113
Na9 -0.00014 -0.00009 0.00100
Na10 -0.00001 -0.00013 -0.00039
Na11 0.00005 0.00004 -0.00041
Na12 0.00241 0.00040 -0.00001
Na13 -0.00669 -0.00208 -0.00680
Cl1 -0.01020 -0.00834 -0.00046
Cl2 -0.00040 -0.00026 0.00039
Cl3 -0.00460 0.00127 0.00240
Cl4 -0.00157 -0.00070 0.00170
Cl5 -0.00175 0.00078 0.00039
Cl6 -0.00135 -0.00051 0.00040
Cl7 -0.00006 -0.00090 -0.00011
Cl8 -0.00461 0.00186 -0.00206
Cl9 0.00232 -0.00130 0.00114
Cl10 0.00213 0.00121 0.00198
Cl11 0.00174 -0.00480 0.00101
Cl12 0.05373 0.00689 -0.00239
Cl13 0.00085 0.00078 -0.00065
Cl14 0.00131 0.00011 -0.00089
Cl15 0.00139 -0.00250 0.00310
Cl16 0.00017 -0.00077 -0.00022
Cl17 0.00065 0.00040 0.00071
Cl18 -0.00134 -0.00085 0.00108
Cl19 -0.00014 0.00007 0.00080
Cl20 0.00040 0.00082 -0.00049
Cl21 -0.01174 0.00237 0.01043
Cl22 -0.00016 -0.00009 0.00062
Cl23 -0.00313 -0.00334 -0.00068
Cl24 -0.00430 0.00158 -0.00344
Cu1 0.00087 0.00017 -0.00028
Cu2 0.00038 0.00024 -0.00171
Cu3 -0.00437 -0.00628 -0.00018
Cu4 -0.00003 0.00002 0.00389
Ag1 -0.00075 0.00177 0.00064
Ag2 -0.00432 0.00673 0.00004

Cl12 moved by 0.00001 0.01500 0.00000; energy -88166.710597
Li1 -0.00064 -0.00187 -0.00003
Li2 -0.00075 -0.00118 -0.00011
Li3 -0.00006 -0.00006 -0.00081
Li4 0.00073 0.00184 -0.00071
Li5 -0.00004 0.00207 -0.00056
Na1 0.00010 0.00004 0.00024
Na2 0.00006 -0.00174 -0.00003
Na3 0.00010 -0.00019 0.00083
Na4 0.00055 0.00071 -0.00013
Na5 0.00304 0.00298 0.00379
Na6 -0.00410 0.00740 0.00118
Na7 0.00069 0.00026 -0.00038
Na8 -0.00063 -0.00011 -0.00064
Na9 0.00095 0.00024 0.00173
Na10 -0.00006 -0.00036 -0.00046
Na11 -0.00036 -0.00162 0.00049
Na12 -0.00046 0.00213 -0.00073
Na13 0.00153 0.00259 0.00213
Cl1 0.00745 0.00556 0.00141
Cl2 -0.00002 0.00096 0.00034
Cl3 -0.00157 -0.00085 0.00061
Cl4 -0.00094 -0.00011 0.00105
Cl5 -0.00185 0.00063 0.00026
Cl6 -0.00035 -0.00076 0.00053
Cl7 -0.00021 -0.00037 -0.00015
Cl8 -0.00245 -0.00012 -0.00102
Cl9 0.00141 -0.00245 0.00094
Cl10 0.00160 0.00464 0.00519
Cl11 -0.00049 0.01257 -0.00540
Cl12 -0.00637 -0.04688 0.00004
Cl13 0.00083 0.00432 -0.00148
Cl14 0.00037 0.00327 0.00240
Cl15 -0.00091 -0.00192 -0.00737
Cl16 -0.00012 0.00018 -0.00069
Cl17 0.00084 0.00126 0.00093
Cl18 -0.00086 -0.00112 0.00108
Cl19 -0.00048 -0.00002 0.00060
Cl20 0.00109 0.00141 -0.00101
Cl21 -0.00067 -0.00330 0.00098
Cl22 0.00101 0.00038 0.00087
Cl23 0.00399 0.00110 0.00111
Cl24 -0.00257 -0.00007 -0.00285
Cu1 0.00037 -0.00024 -0.00005
Cu2 0.00011 0.00010 -0.00171
Cu3 0.00305 0.00135 -0.00259
Cu4 0.00316 0.00005 0.00003
Ag1 0.00036 -0.00147 -0.00015
Ag2 -0.00639 0.00878 0.00028

Cl12 moved by -0.00001 -0.01500 0.00000; energy -88166.710577
Li1 -0.00030 0.00186 0.00127
Li2 -0.00025 0.00144 -0.00094
Li3 0.00036 0.00042 0.00012
Li4 -0.00046 -0.00002 -0.00031
Li5 -0.00062 0.00026 0.00041
Na1 -0.00009 -0.00052 -0.00033
Na2 0.00055 -0.00013 -0.00057
Na3 -0.00012 0.00105 -0.00038
Na4 0.00030 -0.00042 -0.00086
Na5 -0.00298 -0.00289 -0.00428
Na6 0.00503 -0.00875 -0.00075
Na7 0.00057 0.00216 -0.00090
Na8 0.00053 0.00096 -0.00050
Na9 -0.00003 0.00066 -0.00023
Na10 0.00062 0.00001 -0.00005
Na11 0.00016 0.00150 -0.00072
Na12 -0.00031 -0.00105 0.00016
Na13 -0.00168 -0.00214 -0.00200
Cl1 -0.00794 -0.00444 -0.00050
Cl2 0.00003 -0.00128 0.00027
Cl3 -0.00003 0.00069 -0.00090
Cl4 -0.00097 -0.00100 0.00178
Cl5 -0.00147 0.00037 0.00031
Cl6 -0.00104 -0.00010 0.00040
Cl7 0.00003 -0.00154 0.00022
Cl8 0.00172 0.00006 0.00147
Cl9 0.00155 -0.00052 0.00143
Cl10 -0.00161 -0.00360 -0.00515
Cl11 0.00073 -0.01463 0.00444
Cl12 0.00626 0.04848 -0.00043
Cl13 -0.00163 -0.00528 0.00195
Cl14 0.00019 -0.00373 -0.00421
Cl15 -0.00020 -0.00100 0.00391
Cl16 0.00008 -0.00156 -0.00012
Cl17 0.00077 -0.00030 0.00097
Cl18 -0.00106 -0.00037 0.00061
Cl19 0.00023 -0.00027 0.00090
Cl20 0.00065 0.00073 -0.00032
Cl21 -0.00116 0.00500 0.00039
Cl22 -0.00081 0.00029 0.00092
Cl23 -0.00219 -0.00193 -0.00049
Cl24 0.00422 0.00070 0.00337
Cu1 0.00059 0.00057 -0.00037
Cu2 -0.00017 0.00037 -0.00169
Cu3 -0.00528 -0.00328 -0.00014
Cu4 0.00092 -0.00191 0.00326
Ag1 0.00066 0.00275 0.00044
Ag2 0.00569 -0.00768 -0.00188

Cl12 moved by 0.00002 0.00218 0.01484; energy -88166.710549
Li1 -0.00070 -0.00041 0.00154
Li2 -0.00037 0.00046 -0.00039
Li3 0.00039 -0.00031 -0.00043
Li4 -0.00002 0.00040 -0.00229
Li5 -0.00006 0.00029 -0.00162
Na1 0.00037 0.00003 -0.00111
Na2 0.00029 -0.00061 0.00009
Na3 -0.00058 0.00126 0.00011
Na4 0.00072 0.00034 -0.00117
Na5 0.00779 0.00388 0.01032
Na6 -0.00119 0.00188 0.00244
Na7 0.00087 0.00099 -0.00069
Na8 0.00025 0.00083 -0.00210
Na9 0.00025 0.00091 0.00001
Na10 0.00011 -0.00014 -0.00113
Na11 0.00037 -0.00016 -0.00056
Na12 0.00000 0.00041 0.00115
Na13 0.00625 0.00307 0.01024
Cl1 -0.00215 -0.00128 -0.00111
Cl2 -0.00004 -0.00003 -0.00003
Cl3 -0.00356 0.00088 0.00106
Cl4 -0.00124 -0.00081 0.00181
Cl5 -0.00172 0.00062 0.00092
Cl6 -0.00074 -0.00008 0.00123
Cl7 0.00021 -0.00100 0.00025
Cl8 0.00143 -0.00122 0.00037
Cl9 0.00153 -0.00154 0.00407
Cl10 0.00103 0.00424 0.00401
Cl11 0.00039 -0.00654 -0.00012
Cl12 0.00103 -0.00621 -0.05239
Cl13 -0.00020 -0.00026 -0.00095
Cl14 0.00031 0.00354 0.00170
Cl15 0.00003 -0.00468 0.01264
Cl16 0.00009 -0.00082 0.00039
Cl17 0.00091 0.00051 0.00097
Cl18 -0.00083 -0.00055 0.00187
Cl19 -0.00002 -0.00009 0.00138
Cl20 0.00079 0.00082 -0.00024
Cl21 -0.01001 0.00244 0.00636
Cl22 -0.00004 0.00016 0.00049
Cl23 0.00163 0.00012 -0.00048
Cl24 0.00172 -0.00068 -0.00036
Cu1 0.00061 0.00021 -0.00061
Cu2 -0.00013 0.00015 -0.00179
Cu3 -0.00181 -0.00315 0.00047
Cu4 -0.00179 -0.00146 0.00299
Ag1 -0.00026 0.00063 0.00099
Ag2 -0.00192 0.00294 -0.00031

Cl12 moved by -0.00002 -0.00218 -0.01484; energy -88166.710546
Li1 -0.00025 0.00041 -0.00031
Li2 -0.00062 -0.00020 -0.00066
Li3 -0.00009 0.00068 -0.00027
Li4 0.00029 0.00141 0.00127
Li5 -0.00060 0.00204 0.00146
Na1 -0.00036 -0.00051 0.00102
Na2 0.00032 -0.00126 -0.00068
Na3 0.00056 -0.00041 0.00033
Na4 0.00012 -0.00005 0.00017
Na5 -0.00722 -0.00351 -0.01030
Na6 0.00166 -0.00267 -0.00187
Na7 0.00039 0.00143 -0.00060
Na8 -0.00036 0.00000 0.00096
Na9 0.00067 0.00000 0.00149
Na10 0.00046 -0.00019 0.00061
Na11 -0.00058 0.00003 0.00035
Na12 -0.00078 0.00067 -0.00171
Na13 -0.00695 -0.00287 -0.01071
Cl1 0.00150 0.00233 0.00200
Cl2 0.00005 -0.00029 0.00065
Cl3 0.00203 -0.00108 -0.00138
Cl4 -0.00067 -0.00030 0.00102
Cl5 -0.00160 0.00038 -0.00034
Cl6 -0.00066 -0.00079 -0.00031
Cl7 -0.00041 -0.00091 -0.00019
Cl8 -0.00216 0.00114 0.00006
Cl9 0.00144 -0.00144 -0.00164
Cl10 -0.00107 -0.00319 -0.00405
Cl11 -0.00015 0.00478 -0.00100
Cl12 -0.00152 0.00719 0.05278
Cl13 -0.00063 -0.00082 0.00148
Cl14 0.00025 -0.00403 -0.00347
Cl15 -0.00114 0.00190 -0.01646
Cl16 -0.00013 -0.00057 -0.00119
Cl17 0.00070 0.00044 0.00093
Cl18 -0.00110 -0.00094 -0.00018
Cl19 -0.00023 -0.00019 0.00013
Cl20 0.00095 0.00132 -0.00109
Cl21 0.00801 -0.00068 -0.00493
Cl22 0.00021 0.00056 0.00130
Cl23 0.00024 -0.00092 0.00114
Cl24 -0.00002 0.00134 0.00094
Cu1 0.00036 0.00012 0.00019
Cu2 0.00007 0.00031 -0.00161
Cu3 -0.00011 0.00125 -0.00347
Cu4 0.00611 -0.00018 0.00029
Ag1 0.00129 0.00066 -0.00069
Ag2 0.00175 -0.00241 -0.00147

Cl13 moved by 0.01500 0.00000 0.00000; energy -88166.710534
Li1 0.00592 -0.00467 0.00098
Li2 -0.00330 0.00028 -0.00010
Li3 -0.00145 0.00060 0.00065
Li4 0.00064 0.00098 -0.00056
Li5 -0.00031 0.00123 0.00008
Na1 -0.00027 -0.00021 -0.00016
Na2 -0.00060 -0.00055 -0.00090
Na3 0.00389 0.00210 0.00396
Na4 -0.00031 0.00001 -0.00081
Na5 0.00039 0.00041 -0.00073
Na6 0.00070 -0.00137 0.00008
Na7 0.00671 0.00428 -0.00526
Na8 -0.00012 0.00040 -0.00034
Na9 0.00049 0.00052 0.00068
Na10 0.00092 0.00025 -0.00075
Na11 0.00054 0.00017 0.00040
Na12 -0.00155 0.00072 0.00007
Na13 0.00058 -0.00029 -0.00015
Cl1 0.00626 -0.00498 0.00116
Cl2 0.00717 0.00396 -0.00180
Cl3 -0.00035 -0.00010 -0.00051
Cl4 0.00014 -0.00059 0.00085
Cl5 -0.00123 0.00052 -0.00005
Cl6 -0.00048 -0.00032 0.00051
Cl7 -0.00062 -0.00241 -0.00174
Cl8 -0.00031 -0.00011 0.00049
Cl9 0.00141 -0.00163 0.00118
Cl10 -0.00347 -0.00156 0.00062
Cl11 -0.00196 0.00008 -0.00063
Cl12 -0.00145 0.00184 0.00001
Cl13 -0.05454 -0.00714 -0.01413
Cl14 -0.00111 0.00076 -0.00126
Cl15 -0.00146 -0.00192 -0.00258
Cl16 -0.00080 -0.00076 -0.00061
Cl17 0.00887 -0.00353 0.00545
Cl18 -0.00098 -0.00083 0.00102
Cl19 -0.00027 -0.00001 0.00082
Cl20 0.00082 0.00083 -0.00035
Cl21 -0.00121 0.00066 0.00086
Cl22 0.00478 -0.00087 -0.00203
Cl23 0.00144 -0.00075 -0.00003
Cl24 0.00544 0.00362 0.00241
Cu1 -0.00003 0.00000 -0.00041
Cu2 -0.00076 0.00013 -0.00082
Cu3 -0.00060 -0.00107 -0.00123
Cu4 0.00234 -0.00032 0.00190
Ag1 0.01643 0.00596 0.01867
Ag2 0.00369 0.00567 -0.00490

Cl13 moved by -0.01500 0.00000 0.00000; energy -88166.710549
Li1 -0.00704 0.00506 0.00027
Li2 0.00229 -0.00002 -0.00094
Li3 0.00174 -0.00025 -0.00134
Li4 -0.00038 0.00083 -0.00045
Li5 -0.00032 0.00111 -0.00023
Na1 0.00028 -0.00027 0.00008
Na2 0.00121 -0.00133 0.00029
Na3 -0.00399 -0.00134 -0.00371
Na4 0.00116 0.00029 -0.00018
Na5 -0.00034 -0.00029 0.00019
Na6 -0.00021 0.00057 0.00046
Na7 -0.00520 -0.00168 0.00365
Na8 0.00002 0.00044 -0.00078
Na9 0.00044 0.00039 0.00082
Na10 -0.00037 -0.00059 0.00023
Na11 -0.00076 -0.00029 -0.00063
Na12 0.00077 0.00036 -0.00064
Na13 -0.00074 0.00070 0.00028
Cl1 -0.00675 0.00593 -0.00022
Cl2 -0.00705 -0.00419 0.00239
Cl3 -0.00124 -0.00009 0.00020
Cl4 -0.00205 -0.00052 0.00197
Cl5 -0.00210 0.00048 0.00062
Cl6 -0.00092 -0.00054 0.00041
Cl7 0.00039 0.00048 0.00178
Cl8 -0.00044 0.00004 -0.00005
Cl9 0.00156 -0.00134 0.00120
Cl10 0.00342 0.00253 -0.00072
Cl11 0.00221 -0.00188 -0.00047
Cl12 0.00107 -0.00062 -0.00007
Cl13 0.05319 0.00573 0.01396
Cl14 0.00166 -0.00121 -0.00045
Cl15 0.00034 -0.00095 -0.00089
Cl16 0.00076 -0.00063 -0.00017
Cl17 -0.00742 0.00458 -0.00369
Cl18 -0.00093 -0.00065 0.00066
Cl19 0.00002 -0.00027 0.00069
Cl20 0.00092 0.00131 -0.00098
Cl21 -0.00064 0.00110 0.00052
Cl22 -0.00468 0.00160 0.00389
Cl23 0.00042 -0.00006 0.00067
Cl24 -0.00380 -0.00302 -0.00188
Cu1 0.00100 0.00034 0.00001
Cu2 0.00072 0.00033 -0.00260
Cu3 -0.00120 -0.00069 -0.00183
Cu4 0.00163 -0.00154 0.00154
Ag1 -0.01469 -0.00449 -0.01730
Ag2 -0.00394 -0.00542 0.00342

Cl13 moved by 0.00001 0.01500 0.00000; energy -88166.710615
Li1 -0.00575 0.01123 0.00009
Li2 -0.00065 0.00185 -0.00096
Li3 0.00027 -0.00067 0.00000
Li4 -0.00011 0.00033 -0.00038
Li5 -0.00113 -0.00024 0.00057
Na1 -0.00004 -0.00052 0.00011
Na2 0.00029 -0.00075 -0.00078
Na3 0.00226 0.00358 0.00356
Na4 0.00025 -0.00013 -0.00107
Na5 0.00024 -0.00044 0.00030
Na6 -0.00048 -0.00232 -0.00021
Na7 0.00292 0.00425 -0.00291
Na8 0.00033 0.00102 -0.00072
Na9 0.00003 0.00037 0.00051
Na10 0.00072 -0.00027 0.00066
Na11 0.00019 0.00095 -0.00051
Na12 -0.00035 -0.00048 0.00013
Na13 0.00020 -0.00178 -0.00023
Cl1 -0.00318 0.00126 -0.00054
Cl2 0.00307 0.00073 -0.00006
Cl3 -0.00083 0.00111 -0.00003
Cl4 -0.00102 -0.00127 0.00159
Cl5 -0.00138 0.00068 -0.00007
Cl6 -0.00086 -0.00033 0.00041
Cl7 0.00022 -0.00170 0.00017
Cl8 -0.00037 0.00048 0.00014
Cl9 0.00153 -0.00065 0.00087
Cl10 -0.00146 -0.00037 -0.00347
Cl11 -0.00041 0.00404 0.00334
Cl12 -0.00149 0.00535 -0.00043
Cl13 -0.00633 -0.04351 0.00731
Cl14 0.00112 0.00895 -0.00512
Cl15 -0.00067 0.00116 0.00049
Cl16 -0.00002 -0.00168 -0.00075
Cl17 -0.00227 0.00016 -0.00085
Cl18 -0.00119 -0.00011 0.00072
Cl19 0.00017 -0.00034 0.00097
Cl20 0.00074 0.00093 -0.00079
Cl21 -0.00101 0.00087 0.00071
Cl22 0.00155 -0.00149 0.00025
Cl23 0.00029 0.00080 0.00050
Cl24 0.00510 0.00274 0.00272
Cu1 0.00062 0.00061 -0.00002
Cu2 -0.00026 0.00045 -0.00165
Cu3 -0.00092 -0.00244 -0.00083
Cu4 0.00253 -0.00128 0.00140
Ag1 0.00151 0.00139 0.00167
Ag2 0.00603 0.00748 -0.00682

Cl13 moved by -0.00001 -0.01500 0.00000; energy -88166.710635
Li1 0.00416 -0.01040 0.00116
Li2 -0.00034 -0.00160 -0.00009
Li3 0.00003 0.00105 -0.00070
Li4 0.00037 0.00147 -0.00063
Li5 0.00047 0.00258 -0.00071
Na1 0.00005 0.00004 -0.00019
Na2 0.00033 -0.00111 0.00018
Na3 -0.00234 -0.00272 -0.00319
Na4 0.00060 0.00041 0.00008
Na5 -0.00021 0.00055 -0.00084
Na6 0.00094 0.00152 0.00074
Na7 -0.00157 -0.00183 0.00154
Na8 -0.00043 -0.00018 -0.00041
Na9 0.00090 0.00055 0.00098
Na10 -0.00016 -0.00006 -0.00118
Na11 -0.00040 -0.00107 0.00028
Na12 -0.00043 0.00156 -0.00070
Na13 -0.00034 0.00219 0.00036
Cl1 0.00261 -0.00013 0.00149
Cl2 -0.00307 -0.00107 0.00069
Cl3 -0.00074 -0.00130 -0.00028
Cl4 -0.00089 0.00017 0.00124
Cl5 -0.00194 0.00031 0.00064
Cl6 -0.00054 -0.00053 0.00051
Cl7 -0.00041 -0.00020 -0.00008
Cl8 -0.00037 -0.00055 0.00031
Cl9 0.00144 -0.00232 0.00150
Cl10 0.00145 0.00139 0.00338
Cl11 0.00064 -0.00574 -0.00434
Cl12 0.00114 -0.00425 0.00040
Cl13 0.00658 0.04179 -0.00691
Cl14 -0.00055 -0.00912 0.00327
Cl15 -0.00045 -0.00409 -0.00404
Cl16 -0.00002 0.00029 -0.00004
Cl17 0.00391 0.00077 0.00277
Cl18 -0.00073 -0.00137 0.00096
Cl19 -0.00042 0.00006 0.00054
Cl20 0.00101 0.00120 -0.00053
Cl21 -0.00083 0.00088 0.00066
Cl22 -0.00137 0.00220 0.00154
Cl23 0.00155 -0.00162 0.00014
Cl24 -0.00348 -0.00211 -0.00220
Cu1 0.00034 -0.00028 -0.00040
Cu2 0.00020 0.00001 -0.00175
Cu3 -0.00086 0.00069 -0.00223
Cu4 0.00141 -0.00060 0.00205
Ag1 -0.00060 -0.00019 -0.00151
Ag2 -0.00660 -0.00724 0.00551

Cl13 moved by 0.00002 0.00218 0.01484; energy -88166.710566
Li1 -0.00222 0.00310 0.00406
Li2 -0.00098 -0.00001 0.00073
Li3 -0.00035 0.00064 0.00035
Li4 0.00087 0.00159 -0.00159
Li5 0.00015 0.00102 -0.00066
Na1 0.00006 -0.00009 -0.00046
Na2 0.00040 -0.00127 -0.00044
Na3 0.00320 0.00267 0.00734
Na4 0.00047 0.00003 -0.00069
Na5 -0.00051 0.00077 -0.00033
Na6 0.00007 -0.00084 0.00128
Na7 -0.00202 -0.00039 0.00443
Na8 -0.00003 -0.00039 -0.00220
Na9 0.00045 0.00074 -0.00045
Na10 -0.00013 0.00075 -0.00124
Na11 0.00028 -0.00082 -0.00209
Na12 -0.00044 0.00066 0.00007
Na13 -0.00053 0.00014 0.00071
Cl1 0.00195 -0.00234 -0.00114
Cl2 0.00275 0.00144 -0.00248
Cl3 -0.00118 0.00003 -0.00051
Cl4 -0.00148 -0.00018 0.00176
Cl5 -0.00190 0.00019 0.00060
Cl6 -0.00050 -0.00051 0.00095
Cl7 -0.00080 -0.00161 -0.00111
Cl8 -0.00020 -0.00002 0.00034
Cl9 0.00164 -0.00193 0.00221
Cl10 -0.00064 -0.00304 0.00913
Cl11 -0.00130 0.00511 0.00267
Cl12 0.00052 -0.00039 -0.00106
Cl13 -0.01570 0.00041 -0.05133
Cl14 0.00005 -0.00369 -0.00088
Cl15 -0.00094 0.00095 -0.00002
Cl16 -0.00015 -0.00123 0.00478
Cl17 0.00628 -0.00210 0.00195
Cl18 -0.00086 -0.00099 0.00111
Cl19 -0.00020 0.00024 0.00171
Cl20 0.00092 0.00110 0.00001
Cl21 -0.00091 0.00101 0.00028
Cl22 -0.00331 0.00121 0.00239
Cl23 0.00068 -0.00039 -0.00051
Cl24 0.00127 0.00072 -0.00126
Cu1 0.00042 0.00002 -0.00089
Cu2 0.00011 0.00028 -0.00249
Cu3 -0.00026 -0.00167 -0.00066
Cu4 0.00240 -0.00126 0.00238
Ag1 0.01750 0.00638 0.01915
Ag2 -0.00489 -0.00604 0.00407

Cl13 moved by -0.00002 -0.00218 -0.01484; energy -88166.710562
Li1 0.00129 -0.00313 -0.00286
Li2 -0.00001 0.00027 -0.00178
Li3 0.00064 -0.00028 -0.00105
Li4 -0.00059 0.00022 0.00058
Li5 -0.00080 0.00132 0.00051
Na1 -0.00004 -0.00039 0.00038
Na2 0.00022 -0.00059 -0.00016
Na3 -0.00362 -0.00210 -0.00744
Na4 0.00037 0.00026 -0.00031
Na5 0.00054 -0.00065 -0.00020
Na6 0.00041 0.00005 -0.00073
Na7 0.00353 0.00295 -0.00591
Na8 -0.00009 0.00123 0.00108
Na9 0.00047 0.00016 0.00195
Na10 0.00069 -0.00110 0.00072
Na11 -0.00048 0.00070 0.00187
Na12 -0.00034 0.00042 -0.00064
Na13 0.00038 0.00027 -0.00059
Cl1 -0.00257 0.00342 0.00204
Cl2 -0.00275 -0.00177 0.00310
Cl3 -0.00039 -0.00021 0.00021
Cl4 -0.00041 -0.00092 0.00106
Cl5 -0.00142 0.00081 -0.00002
Cl6 -0.00090 -0.00035 -0.00003
Cl7 0.00061 -0.00031 0.00115
Cl8 -0.00054 -0.00005 0.00010
Cl9 0.00132 -0.00105 0.00016
Cl10 0.00059 0.00393 -0.00904
Cl11 0.00153 -0.00677 -0.00371
Cl12 -0.00089 0.00160 0.00100
Cl13 0.01414 -0.00127 0.05164
Cl14 0.00051 0.00328 -0.00081
Cl15 -0.00016 -0.00389 -0.00347
Cl16 0.00011 -0.00014 -0.00570
Cl17 -0.00470 0.00307 -0.00003
Cl18 -0.00106 -0.00050 0.00058
Cl19 -0.00007 -0.00052 -0.00021
Cl20 0.00082 0.00104 -0.00134
Cl21 -0.00095 0.00074 0.00110
Cl22 0.00344 -0.00050 -0.00059
Cl23 0.00117 -0.00043 0.00113
Cl24 0.00043 -0.00006 0.00185
Cu1 0.00055 0.00032 0.00048
Cu2 -0.00016 0.00018 -0.00091
Cu3 -0.00152 -0.00009 -0.00239
Cu4 0.00155 -0.00061 0.00105
Ag1 -0.01539 -0.00494 -0.01805
Ag2 0.00458 0.00636 -0.00577

Cl14 moved by 0.01500 0.00000 0.00000; energy -88166.710556
Li1 0.00510 0.00198 -0.00145
Li2 -0.00171 0.00018 0.00015
Li3 -0.00273 0.00038 -0.00059
Li4 0.00070 0.00113 -0.00086
Li5 0.00528 0.00317 -0.00250
Na1 -0.00102 -0.00075 -0.00002
Na2 -0.00059 -0.00140 -0.00023
Na3 0.00049 -0.00020 0.00002
Na4 -0.00052 0.00021 -0.00002
Na5 0.00016 -0.00001 -0.00025
Na6 0.00798 0.00209 0.00798
Na7 0.00516 -0.00220 -0.00139
Na8 0.00002 0.00034 -0.00044
Na9 0.00103 0.00074 0.00136
Na10 0.00523 0.00128 0.00357
Na11 -0.00005 -0.00017 -0.00002
Na12 -0.00137 0.00088 -0.00065
Na13 0.00584 -0.00522 -0.00088
Cl1 -0.00041 0.00067 0.00063
Cl2 0.00354 -0.00208 0.00199
Cl3 0.00412 0.00349 0.00037
Cl4 -0.00035 -0.00064 0.00144
Cl5 0.00352 -0.00038 -0.00340
Cl6 -0.00036 -0.00032 0.00036
Cl7 -0.00001 -0.00101 0.00021
Cl8 0.00006 0.00005 0.00027
Cl9 0.00006 -0.00137 0.00054
Cl10 -0.00014 0.00054 -0.00011
Cl11 -0.00079 -0.00096 -0.00119
Cl12 -0.00121 0.00068 -0.00002
Cl13 -0.00179 0.00033 -0.00010
Cl14 -0.05220 -0.00178 -0.00265
Cl15 -0.00143 -0.00078 -0.00174
Cl16 -0.00095 -0.00059 -0.00044
Cl17 0.00550 0.00390 0.00085
Cl18 0.00307 -0.00247 0.00315
Cl19 -0.00005 -0.00039 0.00087
Cl20 0.00146 0.00111 -0.00061
Cl21 -0.00109 0.00065 0.00065
Cl22 0.00045 0.00042 0.00081
Cl23 0.00575 -0.00160 -0.00328
Cl24 0.00121 0.00028 0.00016
Cu1 -0.00040 0.00052 -0.00043
Cu2 -0.00030 0.00023 -0.00167
Cu3 -0.00013 -0.00041 -0.00078
Cu4 0.00270 -0.00175 0.00136
Ag1 0.00111 0.00094 -0.00023
Ag2 0.00008 0.00027 -0.00078

Cl14 moved by -0.01500 0.00000 0.00000; energy -88166.710547
Li1 -0.00632 -0.00225 0.00299
Li2 0.00072 0.00009 -0.00120
Li3 0.00303 -0.00001 -0.00010
Li4 -0.00045 0.00068 -0.00015
Li5 -0.00569 -0.00059 0.00205
Na1 0.00103 0.00027 -0.00006
Na2 0.00121 -0.00047 -0.00037
Na3 -0.00053 0.00105 0.00042
Na4 0.00136 0.00008 -0.00097
Na5 -0.00011 0.00013 -0.00028
Na6 -0.00729 -0.00276 -0.00702
Na7 -0.00375 0.00435 0.00006
Na8 -0.00011 0.00050 -0.00069
Na9 -0.00009 0.00016 0.00013
Na10 -0.00482 -0.00172 -0.00437
Na11 -0.00017 0.00004 -0.00020
Na12 0.00059 0.00019 0.00008
Na13 -0.00616 0.00597 0.00106
Cl1 -0.00022 0.00041 0.00027
Cl2 -0.00348 0.00172 -0.00134
Cl3 -0.00560 -0.00359 -0.00066
Cl4 -0.00156 -0.00046 0.00139
Cl5 -0.00675 0.00135 0.00390
Cl6 -0.00105 -0.00054 0.00056
Cl7 -0.00020 -0.00090 -0.00015
Cl8 -0.00081 -0.00012 0.00018
Cl9 0.00290 -0.00161 0.00189
Cl10 0.00010 0.00043 0.00002
Cl11 0.00104 -0.00081 0.00007
Cl12 0.00085 0.00050 -0.00006
Cl13 0.00098 -0.00134 0.00060
Cl14 0.05275 0.00127 0.00078
Cl15 0.00031 -0.00213 -0.00172
Cl16 0.00091 -0.00078 -0.00035
Cl17 -0.00397 -0.00302 0.00105
Cl18 -0.00506 0.00103 -0.00151
Cl19 -0.00020 0.00011 0.00064
Cl20 0.00029 0.00102 -0.00072
Cl21 -0.00076 0.00110 0.00074
Cl22 -0.00028 0.00028 0.00099
Cl23 -0.00401 0.00081 0.00400
Cl24 0.00050 0.00038 0.00040
Cu1 0.00136 -0.00018 0.00002
Cu2 0.00024 0.00024 -0.00174
Cu3 -0.00168 -0.00134 -0.00229
Cu4 0.00129 -0.00014 0.00207
Ag1 -0.00006 0.00034 0.00053
Ag2 -0.00027 0.00028 -0.00095

Cl14 moved by 0.00001 0.01500 0.00000; energy -88166.710570
Li1 0.00181 0.00489 -0.00121
Li2 -0.00073 -0.00080 -0.00018
Li3 -0.00001 0.00173 -0.00047
Li4 0.00037 0.00036 0.00008
Li5 0.00184 0.00589 -0.00216
Na1 0.00015 0.00014 0.00005
Na2 0.00042 -0.00048 -0.00019
Na3 -0.00006 -0.00138 -0.00009
Na4 0.00026 -0.00058 -0.00019
Na5 -0.00035 -0.00037 -0.00039
Na6 0.00275 0.00219 0.00313
Na7 -0.00273 0.00780 0.00021
Na8 -0.00007 -0.00059 -0.00004
Na9 0.00068 0.00124 0.00032
Na10 0.00182 0.00272 0.00153
Na11 -0.00045 -0.00027 -0.00030
Na12 -0.00057 0.00031 -0.00065
Na13 -0.00609 0.01054 0.00112
Cl1 -0.00046 0.00127 0.00052
Cl2 -0.00157 -0.00025 -0.00062
Cl3 0.00243 0.00136 0.00031
Cl4 -0.00085 0.00013 0.00149
Cl5 -0.00263 -0.00074 0.00103
Cl6 -0.00057 -0.00007 0.00018
Cl7 -0.00020 -0.00082 0.00006
Cl8 -0.00020 -0.00035 0.00045
Cl9 0.00166 -0.00202 -0.00156
Cl10 -0.00005 0.00129 -0.00047
Cl11 0.00019 -0.00187 -0.00130
Cl12 -0.00048 0.00413 0.00332
Cl13 0.00056 0.00839 -0.00453
Cl14 -0.00117 -0.04976 -0.00054
Cl15 0.00005 0.00384 -0.00295
Cl16 -0.00007 0.00217 0.00233
Cl17 0.00415 0.00196 0.00098
Cl18 -0.00283 -0.00098 -0.00034
Cl19 -0.00019 0.00037 0.00059
Cl20 0.00102 0.00087 -0.00042
Cl21 -0.00121 0.00093 0.00076
Cl22 0.00028 0.00055 0.00055
Cl23 0.00012 -0.00153 0.00111
Cl24 0.00088 0.00138 0.00054
Cu1 0.00034 0.00006 -0.00046
Cu2 -0.00009 -0.00011 -0.00147
Cu3 -0.00053 -0.00011 -0.00213
Cu4 0.00156 -0.00209 0.00115
Ag1 0.00124 0.00010 0.00110
Ag2 -0.00043 -0.00142 -0.00027

Cl14 moved by -0.00001 -0.01500 0.00000; energy -88166.710576
Li1 -0.00297 -0.00500 0.00264
Li2 -0.00027 0.00105 -0.00086
Li3 0.00031 -0.00137 -0.00023
Li4 -0.00010 0.00146 -0.00109
Li5 -0.00230 -0.00345 0.00181
Na1 -0.00014 -0.00061 -0.00014
Na2 0.00020 -0.00140 -0.00040
Na3 0.00005 0.00223 0.00054
Na4 0.00059 0.00088 -0.00080
Na5 0.00038 0.00050 -0.00016
Na6 -0.00227 -0.00303 -0.00260
Na7 0.00440 -0.00588 -0.00161
Na8 -0.00004 0.00144 -0.00109
Na9 0.00024 -0.00034 0.00117
Na10 -0.00128 -0.00304 -0.00207
Na11 0.00024 0.00014 0.00008
Na12 -0.00021 0.00078 0.00008
Na13 0.00541 -0.00950 -0.00088
Cl1 -0.00016 -0.00020 0.00038
Cl2 0.00158 -0.00006 0.00124
Cl3 -0.00397 -0.00154 -0.00061
Cl4 -0.00105 -0.00123 0.00133
Cl5 -0.00073 0.00174 -0.00043
Cl6 -0.00083 -0.00080 0.00075
Cl7 0.00000 -0.00108 0.00000
Cl8 -0.00054 0.00028 -0.00001
Cl9 0.00130 -0.00098 0.00396
Cl10 0.00001 -0.00031 0.00039
Cl11 0.00006 0.00009 0.00019
Cl12 0.00012 -0.00287 -0.00331
Cl13 -0.00141 -0.00968 0.00518
Cl14 0.00191 0.04935 -0.00124
Cl15 -0.00114 -0.00660 -0.00055
Cl16 0.00003 -0.00359 -0.00319
Cl17 -0.00257 -0.00101 0.00092
Cl18 0.00090 -0.00052 0.00203
Cl19 -0.00007 -0.00065 0.00091
Cl20 0.00072 0.00127 -0.00090
Cl21 -0.00065 0.00082 0.00063
Cl22 -0.00012 0.00016 0.00125
Cl23 0.00175 0.00070 -0.00051
Cl24 0.00081 -0.00073 0.00002
Cu1 0.00062 0.00027 0.00005
Cu2 0.00003 0.00057 -0.00194
Cu3 -0.00126 -0.00163 -0.00093
Cu4 0.00239 0.00022 0.00228
Ag1 -0.00021 0.00118 -0.00081
Ag2 0.00027 0.00197 -0.00147

Cl14 moved by 0.00002 0.00218 0.01484; energy -88166.710535
Li1 -0.00287 -0.00151 0.00577
Li2 -0.00072 0.00022 -0.00009
Li3 0.00033 0.00030 0.00122
Li4 -0.00061 0.00178 -0.00116
Li5 -0.00230 0.00013 0.00517
Na1 0.00019 -0.00009 -0.00094
Na2 0.00049 -0.00069 -0.00101
Na3 -0.00028 0.00008 0.00102
Na4 0.00030 0.00038 -0.00007
Na5 0.00021 0.00027 -0.00157
Na6 0.00866 0.00291 0.01274
Na7 -0.00054 0.00295 0.00194
Na8 0.00029 0.00018 -0.00078
Na9 0.00060 -0.00026 -0.00115
Na10 0.00441 0.00195 0.00726
Na11 -0.00007 0.00024 -0.00120
Na12 -0.00019 0.00015 -0.00039
Na13 -0.00198 0.00289 0.00241
Cl1 -0.00009 0.00062 0.00044
Cl2 0.00144 -0.00122 0.00011
Cl3 -0.00010 0.00037 -0.00143
Cl4 -0.00113 -0.00031 0.00117
Cl5 -0.00554 0.00106 0.00185
Cl6 -0.00085 -0.00075 0.00078
Cl7 -0.00002 -0.00098 0.00059
Cl8 -0.00032 0.00025 0.00119
Cl9 0.00096 -0.00435 0.00975
Cl10 0.00013 0.00026 0.00098
Cl11 -0.00038 -0.00144 0.00499
Cl12 -0.00019 0.00442 0.00258
Cl13 -0.00067 -0.00336 0.00012
Cl14 -0.00184 -0.00710 -0.05337
Cl15 -0.00062 -0.00231 -0.00259
Cl16 0.00002 0.00253 0.00210
Cl17 0.00171 0.00103 -0.00038
Cl18 0.00104 -0.00191 0.00098
Cl19 -0.00002 -0.00020 0.00091
Cl20 0.00081 0.00127 0.00005
Cl21 -0.00077 0.00092 0.00143
Cl22 -0.00002 0.00015 0.00126
Cl23 -0.00241 0.00033 0.00177
Cl24 0.00059 0.00046 -0.00019
Cu1 0.00069 -0.00025 -0.00034
Cu2 0.00005 0.00040 -0.00208
Cu3 -0.00055 -0.00159 -0.00261
Cu4 0.00163 -0.00139 0.00259
Ag1 0.00019 0.00117 -0.00052
Ag2 0.00041 0.00002 -0.00132

Cl14 moved by -0.00002 -0.00218 -0.01484; energy -88166.710561
Li1 0.00173 0.00134 -0.00440
Li2 -0.00028 0.00003 -0.00096
Li3 -0.00003 0.00007 -0.00191
Li4 0.00089 0.00002 0.00013
Li5 0.00186 0.00238 -0.00547
Na1 -0.00018 -0.00039 0.00085
Na2 0.00013 -0.00117 0.00042
Na3 0.00026 0.00077 -0.00059
Na4 0.00055 -0.00009 -0.00093
Na5 -0.00018 -0.00016 0.00104
Na6 -0.00754 -0.00349 -0.01152
Na7 0.00183 -0.00056 -0.00320
Na8 -0.00039 0.00067 -0.00036
Na9 0.00031 0.00117 0.00264
Na10 -0.00429 -0.00250 -0.00829
Na11 -0.00013 -0.00036 0.00098
Na12 -0.00058 0.00093 -0.00017
Na13 0.00181 -0.00248 -0.00231
Cl1 -0.00053 0.00046 0.00046
Cl2 -0.00144 0.00090 0.00049
Cl3 -0.00151 -0.00058 0.00112
Cl4 -0.00077 -0.00079 0.00166
Cl5 0.00227 -0.00007 -0.00128
Cl6 -0.00054 -0.00011 0.00015
Cl7 -0.00018 -0.00093 -0.00052
Cl8 -0.00042 -0.00031 -0.00075
Cl9 0.00203 0.00147 -0.00759
Cl10 -0.00017 0.00072 -0.00107
Cl11 0.00062 -0.00036 -0.00595
Cl12 -0.00018 -0.00313 -0.00260
Cl13 -0.00015 0.00231 0.00037
Cl14 0.00218 0.00661 0.05160
Cl15 -0.00050 -0.00060 -0.00087
Cl16 -0.00006 -0.00398 -0.00294
Cl17 -0.00006 -0.00005 0.00229
Cl18 -0.00297 0.00043 0.00072
Cl19 -0.00023 -0.00009 0.00060
Cl20 0.00093 0.00086 -0.00137
Cl21 -0.00109 0.00082 -0.00005
Cl22 0.00019 0.00056 0.00054
Cl23 0.00421 -0.00114 -0.00114
Cl24 0.00110 0.00019 0.00074
Cu1 0.00028 0.00058 -0.00008
Cu2 -0.00010 0.00006 -0.00132
Cu3 -0.00123 -0.00016 -0.00044
Cu4 0.00234 -0.00049 0.00085
Ag1 0.00085 0.00012 0.00082
Ag2 -0.00058 0.00052 -0.00040

Cl15 moved by 0.01500 0.00000 0.00000; energy -88166.710531
Li1 -0.00056 0.00006 0.00069
Li2 -0.00140 0.00059 -0.00088
Li3 -0.00112 0.00113 0.00024
Li4 -0.00059 -0.00003 -0.00275
Li5 0.00171 0.00300 0.00025
Na1 -0.00057 -0.00010 -0.00020
Na2 0.00005 -0.00082 -0.00039
Na3 0.00353 -0.00155 -0.00017
Na4 -0.00220 -0.00011 -0.00029
Na5 0.00057 0.00018 -0.00012
Na6 0.00106 -0.00007 -0.00022
Na7 0.00129 0.00076 -0.00069
Na8 0.00575 0.00507 -0.00752
Na9 0.00083 0.00046 0.00070
Na10 0.00030 -0.00041 -0.00036
Na11 -0.00004 0.00025 -0.00042
Na12 -0.00133 -0.00008 -0.00056
Na13 0.00638 0.00383 -0.00339
Cl1 -0.00012 -0.00020 0.00315
Cl2 -0.00004 -0.00061 0.00058
Cl3 0.00969 -0.00905 0.00367
Cl4 0.00211 0.00177 0.00036
Cl5 -0.00160 0.00019 -0.00009
Cl6 0.00104 -0.00026 -0.00099
Cl7 -0.00016 -0.00075 -0.00017
Cl8 -0.00046 -0.00010 0.00047
Cl9 0.00021 -0.00080 0.00163
Cl10 -0.00053 0.00034 0.00051
Cl11 0.00011 -0.00104 -0.00047
Cl12 -0.00211 0.00026 0.00058
Cl13 -0.00130 -0.00064 -0.00012
Cl14 -0.00059 0.00040 -0.00101
Cl15 -0.05476 -0.00943 -0.02195
Cl16 -0.00081 -0.00136 -0.00002
Cl17 0.00138 0.00033 0.00104
Cl18 0.00096 0.00039 0.00107
Cl19 0.00319 -0.00129 0.00294
Cl20 0.00097 0.00087 -0.00061
Cl21 -0.00086 0.00108 0.00081
Cl22 0.00031 0.00016 0.00107
Cl23 0.00166 -0.00030 0.00032
Cl24 0.00412 -0.00038 -0.00164
Cu1 -0.00007 0.00031 0.00047
Cu2 -0.00125 -0.00031 -0.00225
Cu3 -0.00085 -0.00093 -0.00158
Cu4 0.02493 0.00811 0.02847
Ag1 0.00101 0.00061 0.00005
Ag2 0.00018 0.00044 -0.00023

Cl15 moved by -0.01500 0.00000 0.00000; energy -88166.710549
Li1 -0.00040 -0.00006 0.00055
Li2 0.00041 -0.00033 -0.00017
Li3 0.00142 -0.00076 -0.00094
Li4 0.00085 0.00185 0.00177
Li5 -0.00232 -0.00073 -0.00042
Na1 0.00058 -0.00038 0.00012
Na2 0.00057 -0.00106 -0.00021
Na3 -0.00375 0.00266 0.00064
Na4 0.00305 0.00040 -0.00070
Na5 -0.00052 -0.00006 -0.00040
Na6 -0.00057 -0.00074 0.00076
Na7 -0.00002 0.00165 -0.00060
Na8 -0.00582 -0.00407 0.00615
Na9 0.00009 0.00045 0.00079
Na10 0.00025 0.00008 -0.00016
Na11 -0.00018 -0.00038 0.00021
Na12 0.00056 0.00115 -0.00001
Na13 -0.00685 -0.00372 0.00379
Cl1 -0.00048 0.00133 -0.00217
Cl2 0.00004 0.00029 0.00004
Cl3 -0.01111 0.00871 -0.00388
Cl4 -0.00398 -0.00283 0.00247
Cl5 -0.00173 0.00081 0.00067
Cl6 -0.00243 -0.00061 0.00188
Cl7 -0.00004 -0.00116 0.00023
Cl8 -0.00029 0.00003 -0.00002
Cl9 0.00277 -0.00215 0.00076
Cl10 0.00050 0.00064 -0.00060
Cl11 0.00013 -0.00072 -0.00062
Cl12 0.00179 0.00098 -0.00071
Cl13 0.00049 -0.00043 0.00064
Cl14 0.00116 -0.00079 -0.00072
Cl15 0.05329 0.00636 0.01671
Cl16 0.00078 -0.00004 -0.00078
Cl17 0.00024 0.00062 0.00086
Cl18 -0.00290 -0.00190 0.00062
Cl19 -0.00351 0.00103 -0.00148
Cl20 0.00077 0.00127 -0.00072
Cl21 -0.00097 0.00064 0.00056
Cl22 -0.00014 0.00055 0.00071
Cl23 0.00020 -0.00051 0.00032
Cl24 -0.00249 0.00105 0.00225
Cu1 0.00104 0.00002 -0.00088
Cu2 0.00120 0.00077 -0.00114
Cu3 -0.00096 -0.00083 -0.00146
Cu4 -0.02038 -0.00987 -0.02345
Ag1 0.00003 0.00068 0.00025
Ag2 -0.00037 0.00011 -0.00151

Cl15 moved by 0.00001 0.01500 0.00000; energy -88166.710671
Li1 -0.00079 -0.00124 0.00115
Li2 -0.00067 -0.00017 -0.00073
Li3 0.00041 -0.00088 -0.00030
Li4 -0.00050 0.00199 -0.00140
Li5 0.00213 -0.00077 -0.00094
Na1 0.00000 -0.00035 -0.00031
Na2 0.00024 -0.00131 -0.00008
Na3 -0.00277 0.00536 0.00040
Na4 0.00058 0.00131 -0.00073
Na5 0.00046 0.00076 -0.00073
Na6 0.00042 -0.00082 0.00112
Na7 0.00032 -0.00091 -0.00111
Na8 0.00422 0.00617 -0.00732
Na9 0.00033 -0.00070 0.00102
Na10 0.00009 -0.00169 -0.00064
Na11 0.00020 -0.00015 0.00045
Na12 -0.00032 0.00130 0.00002
Na13 0.00430 0.00542 -0.00306
Cl1 0.00192 0.00008 0.00318
Cl2 0.00003 0.00058 0.00011
Cl3 -0.00684 0.00256 -0.00234
Cl4 0.00120 0.00067 0.00095
Cl5 -0.00209 0.00166 0.00056
Cl6 -0.00108 -0.00131 0.00092
Cl7 0.00006 -0.00090 -0.00032
Cl8 -0.00053 0.00006 0.00012
Cl9 0.00192 0.00220 0.00516
Cl10 -0.00023 -0.00023 -0.00032
Cl11 0.00003 -0.00016 -0.00081
Cl12 0.00089 0.00017 -0.00332
Cl13 -0.00090 0.00210 0.00235
Cl14 0.00095 0.00495 -0.00247
Cl15 -0.00824 -0.03506 0.00786
Cl16 -0.00055 0.00437 -0.00276
Cl17 0.00081 0.00136 0.00112
Cl18 -0.00012 -0.00041 0.00128
Cl19 -0.00087 -0.00065 0.00011
Cl20 0.00066 0.00141 -0.00073
Cl21 -0.00061 0.00054 0.00078
Cl22 0.00006 0.00046 0.00084
Cl23 0.00090 -0.00006 -0.00009
Cl24 0.00029 -0.00051 0.00076
Cu1 0.00052 -0.00033 0.00019
Cu2 0.00021 0.00055 -0.00157
Cu3 -0.00113 -0.00115 -0.00131
Cu4 0.00381 0.00230 0.00425
Ag1 0.00024 0.00039 -0.00008
Ag2 0.00003 0.00103 -0.00127

Cl15 moved by -0.00001 -0.01500 0.00000; energy -88166.710714
Li1 -0.00015 0.00124 0.00009
Li2 -0.00033 0.00043 -0.00031
Li3 -0.00011 0.00124 -0.00040
Li4 0.00077 -0.00018 0.00038
Li5 -0.00269 0.00287 0.00076
Na1 0.00001 -0.00013 0.00023
Na2 0.00037 -0.00056 -0.00052
Na3 0.00243 -0.00420 0.00008
Na4 0.00027 -0.00102 -0.00027
Na5 -0.00042 -0.00065 0.00019
Na6 0.00005 0.00002 -0.00059
Na7 0.00093 0.00331 -0.00018
Na8 -0.00417 -0.00527 0.00594
Na9 0.00059 0.00160 0.00048
Na10 0.00048 0.00135 0.00012
Na11 -0.00041 0.00004 -0.00067
Na12 -0.00045 -0.00022 -0.00059
Na13 -0.00468 -0.00512 0.00335
Cl1 -0.00251 0.00104 -0.00227
Cl2 -0.00002 -0.00090 0.00051
Cl3 0.00528 -0.00269 0.00207
Cl4 -0.00309 -0.00177 0.00188
Cl5 -0.00122 -0.00066 0.00001
Cl6 -0.00033 0.00045 0.00001
Cl7 -0.00026 -0.00101 0.00038
Cl8 -0.00021 -0.00013 0.00032
Cl9 0.00103 -0.00523 -0.00286
Cl10 0.00019 0.00121 0.00024
Cl11 0.00021 -0.00160 -0.00028
Cl12 -0.00123 0.00108 0.00320
Cl13 0.00007 -0.00314 -0.00178
Cl14 -0.00040 -0.00549 0.00079
Cl15 0.00758 0.03232 -0.01092
Cl16 0.00049 -0.00565 0.00189
Cl17 0.00080 -0.00041 0.00078
Cl18 -0.00181 -0.00108 0.00040
Cl19 0.00062 0.00036 0.00140
Cl20 0.00108 0.00073 -0.00060
Cl21 -0.00123 0.00119 0.00059
Cl22 0.00011 0.00024 0.00096
Cl23 0.00094 -0.00075 0.00073
Cl24 0.00141 0.00116 -0.00021
Cu1 0.00044 0.00067 -0.00061
Cu2 -0.00027 -0.00009 -0.00184
Cu3 -0.00067 -0.00061 -0.00173
Cu4 -0.00006 -0.00442 -0.00108
Ag1 0.00080 0.00090 0.00038
Ag2 -0.00020 -0.00047 -0.00046

Cl15 moved by 0.00002 0.00218 0.01484; energy -88166.710323
Li1 -0.00019 -0.00026 0.00080
Li2 -0.00044 -0.00023 -0.00051
Li3 -0.00012 0.00069 0.00031
Li4 -0.00215 -0.00016 -0.00297
Li5 0.00082 -0.00093 0.00233
Na1 0.00023 -0.00052 -0.00032
Na2 0.00045 -0.00072 -0.00065
Na3 -0.00129 0.00185 0.00234
Na4 0.00048 0.00009 0.00067
Na5 -0.00024 -0.00045 -0.00194
Na6 -0.00013 0.00028 0.00015
Na7 0.00050 0.00086 0.00012
Na8 -0.00542 -0.00498 0.00861
Na9 0.00082 0.00017 0.00018
Na10 -0.00019 -0.00040 0.00025
Na11 -0.00026 0.00043 -0.00079
Na12 -0.00028 0.00057 -0.00071
Na13 -0.00408 -0.00264 0.00449
Cl1 0.00102 -0.00140 0.00217
Cl2 0.00007 -0.00037 0.00037
Cl3 0.00494 -0.00535 -0.00054
Cl4 -0.00065 -0.00028 -0.00003
Cl5 -0.00204 0.00070 -0.00013
Cl6 -0.00212 -0.00014 0.00164
Cl7 -0.00034 -0.00127 0.00032
Cl8 -0.00031 -0.00006 0.00079
Cl9 0.00187 0.00343 0.00523
Cl10 0.00052 0.00023 0.00342
Cl11 0.00027 -0.00168 0.00022
Cl12 -0.00484 -0.00512 0.01504
Cl13 -0.00132 0.00211 0.00196
Cl14 0.00037 -0.00062 -0.00179
Cl15 -0.02234 0.00274 -0.08277
Cl16 0.00022 -0.00225 -0.00048
Cl17 0.00072 0.00056 0.00060
Cl18 -0.00019 -0.00032 0.00020
Cl19 0.00196 -0.00110 0.00169
Cl20 0.00084 0.00081 -0.00046
Cl21 -0.00153 0.00130 0.00180
Cl22 -0.00003 0.00031 0.00154
Cl23 0.00087 -0.00072 0.00045
Cl24 -0.00069 0.00079 0.00047
Cu1 0.00045 0.00038 0.00013
Cu2 -0.00006 0.00063 -0.00248
Cu3 0.00036 0.00011 -0.00268
Cu4 0.03272 0.01293 0.04420
Ag1 0.00029 0.00074 -0.00091
Ag2 0.00048 -0.00071 -0.00238

Cl15 moved by -0.00002 -0.00218 -0.01484; energy -88166.710395
Li1 -0.00076 0.00026 0.00045
Li2 -0.00055 0.00049 -0.00054
Li3 0.00043 -0.00033 -0.00101
Li4 0.00245 0.00199 0.00198
Li5 -0.00148 0.00325 -0.00252
Na1 -0.00022 0.00005 0.00024
Na2 0.00017 -0.00115 0.00005
Na3 0.00129 -0.00102 -0.00192
Na4 0.00038 0.00020 -0.00168
Na5 0.00026 0.00057 0.00143
Na6 0.00060 -0.00109 0.00040
Na7 0.00077 0.00156 -0.00141
Na8 0.00562 0.00616 -0.01010
Na9 0.00009 0.00075 0.00131
Na10 0.00075 0.00006 -0.00078
Na11 0.00006 -0.00056 0.00057
Na12 -0.00048 0.00051 0.00015
Na13 0.00382 0.00295 -0.00436
Cl1 -0.00153 0.00251 -0.00120
Cl2 -0.00007 0.00006 0.00024
Cl3 -0.00651 0.00518 0.00022
Cl4 -0.00128 -0.00083 0.00287
Cl5 -0.00128 0.00030 0.00071
Cl6 0.00074 -0.00073 -0.00073
Cl7 0.00014 -0.00063 -0.00026
Cl8 -0.00043 0.00000 -0.00036
Cl9 0.00109 -0.00653 -0.00293
Cl10 -0.00056 0.00077 -0.00359
Cl11 -0.00003 -0.00009 -0.00131
Cl12 0.00439 0.00618 -0.01476
Cl13 0.00050 -0.00314 -0.00143
Cl14 0.00019 0.00024 0.00006
Cl15 0.01841 -0.00605 0.07645
Cl16 -0.00026 0.00087 -0.00031
Cl17 0.00089 0.00039 0.00130
Cl18 -0.00174 -0.00116 0.00150
Cl19 -0.00225 0.00083 -0.00019
Cl20 0.00091 0.00132 -0.00087
Cl21 -0.00033 0.00043 -0.00043
Cl22 0.00020 0.00040 0.00024
Cl23 0.00097 -0.00010 0.00018
Cl24 0.00236 -0.00013 0.00008
Cu1 0.00052 -0.00005 -0.00055
Cu2 0.00001 -0.00018 -0.00092
Cu3 -0.00214 -0.00185 -0.00036
Cu4 -0.02619 -0.01446 -0.03779
Ag1 0.00073 0.00055 0.00122
Ag2 -0.00064 0.00125 0.00066

Cl16 moved by 0.01500 0.00000 0.00000; energy -88166.710573
Li1 -0.00003 0.00022 0.00103
Li2 -0.00142 -0.00034 -0.00074
Li3 -0.00100 0.00054 -0.00082
Li4 0.00068 0.00050 -0.00066
Li5 0.00015 0.00073 -0.00025
Na1 -0.00082 0.00001 0.00029
Na2 -0.00049 -0.00126 -0.00052
Na3 0.00647 0.00446 -0.00506
Na4 -0.00038 0.00040 -0.00021
Na5 0.00018 0.00006 -0.00025
Na6 0.00049 -0.00042 0.00023
Na7 0.00685 0.00297 0.00500
Na8 0.00550 -0.00479 -0.00142
Na9 0.00648 0.00514 -0.00381
Na10 0.00704 -0.00683 -0.00155
Na11 0.00406 0.00094 0.00280
Na12 -0.00069 0.00055 -0.00029
Na13 0.00018 0.00025 0.00009
Cl1 -0.00030 0.00047 0.00057
Cl2 0.00054 -0.00005 0.00039
Cl3 -0.00074 0.00006 0.00006
Cl4 0.00290 -0.00179 0.00271
Cl5 0.00171 0.00294 0.00080
Cl6 -0.00006 -0.00053 0.00037
Cl7 0.00395 -0.00203 -0.00281
Cl8 -0.00002 0.00009 0.00005
Cl9 0.00061 -0.00140 0.00118
Cl10 -0.00087 0.00053 -0.00007
Cl11 -0.00067 -0.00110 -0.00002
Cl12 -0.00037 0.00050 0.00009
Cl13 -0.00119 -0.00053 0.00012
Cl14 -0.00065 -0.00026 -0.00082
Cl15 -0.00135 -0.00195 -0.00142
Cl16 -0.04958 -0.00081 0.00334
Cl17 0.00373 -0.00014 -0.00120
Cl18 -0.00051 -0.00084 0.00068
Cl19 0.00309 0.00250 0.00145
Cl20 0.00542 -0.00013 0.00113
Cl21 -0.00097 0.00077 0.00082
Cl22 0.00070 0.00043 0.00090
Cl23 0.00097 -0.00061 0.00022
Cl24 0.00121 0.00046 0.00009
Cu1 -0.00187 -0.00004 0.00001
Cu2 -0.00149 0.00073 -0.00213
Cu3 -0.00073 -0.00071 -0.00166
Cu4 0.00215 -0.00083 0.00152
Ag1 0.00106 0.00087 0.00064
Ag2 0.00009 0.00028 -0.00086

Cl16 moved by -0.01500 0.00000 0.00000; energy -88166.710574
Li1 -0.00093 -0.00022 0.00021
Li2 0.00042 0.00060 -0.00032
Li3 0.00129 -0.00018 0.00012
Li4 -0.00043 0.00131 -0.00035
Li5 -0.00078 0.00161 0.00010
Na1 0.00083 -0.00050 -0.00037
Na2 0.00110 -0.00061 -0.00007
Na3 -0.00666 -0.00385 0.00580
Na4 0.00122 -0.00010 -0.00079
Na5 -0.00013 0.00006 -0.00029
Na6 -0.00001 -0.00038 0.00032
Na7 -0.00540 -0.00044 -0.00594
Na8 -0.00543 0.00530 0.00022
Na9 -0.00542 -0.00400 0.00505
Na10 -0.00667 0.00689 0.00111
Na11 -0.00442 -0.00116 -0.00326
Na12 -0.00009 0.00053 -0.00027
Na13 -0.00035 0.00017 0.00004
Cl1 -0.00033 0.00060 0.00033
Cl2 -0.00055 -0.00026 0.00023
Cl3 -0.00085 -0.00024 -0.00036
Cl4 -0.00474 0.00066 0.00015
Cl5 -0.00499 -0.00189 -0.00022
Cl6 -0.00134 -0.00034 0.00055
Cl7 -0.00408 0.00009 0.00280
Cl8 -0.00072 -0.00015 0.00040
Cl9 0.00236 -0.00159 0.00120
Cl10 0.00083 0.00047 0.00001
Cl11 0.00092 -0.00068 -0.00104
Cl12 0.00001 0.00070 -0.00015
Cl13 0.00037 -0.00053 0.00038
Cl14 0.00121 -0.00016 -0.00092
Cl15 0.00023 -0.00091 -0.00206
Cl16 0.04954 -0.00065 -0.00426
Cl17 -0.00215 0.00111 0.00314
Cl18 -0.00141 -0.00065 0.00101
Cl19 -0.00338 -0.00285 0.00004
Cl20 -0.00377 0.00230 -0.00250
Cl21 -0.00088 0.00098 0.00056
Cl22 -0.00053 0.00028 0.00090
Cl23 0.00088 -0.00020 0.00041
Cl24 0.00049 0.00019 0.00047
Cu1 0.00283 0.00038 -0.00042
Cu2 0.00143 -0.00026 -0.00127
Cu3 -0.00107 -0.00104 -0.00140
Cu4 0.00183 -0.00105 0.00192
Ag1 -0.00001 0.00042 -0.00034
Ag2 -0.00027 0.00026 -0.00088

Cl16 moved by 0.00001 0.01500 0.00000; energy -88166.710548
Li1 -0.00005 0.00074 0.00016
Li2 -0.00036 0.00064 -0.00052
Li3 0.00000 0.00002 -0.00094
Li4 0.00053 -0.00089 -0.00044
Li5 -0.00067 -0.00084 -0.00068
Na1 -0.00014 -0.00083 0.00032
Na2 0.00043 -0.00051 -0.00027
Na3 0.00411 0.00610 -0.00459
Na4 0.00037 -0.00050 -0.00023
Na5 -0.00003 -0.00089 0.00014
Na6 -0.00019 -0.00069 0.00004
Na7 0.00247 0.00428 0.00166
Na8 -0.00483 0.00874 0.00046
Na9 0.00481 0.00726 -0.00403
Na10 -0.00675 0.01146 0.00152
Na11 0.00114 0.00286 0.00142
Na12 -0.00041 0.00015 -0.00013
Na13 -0.00022 -0.00095 0.00022
Cl1 -0.00031 0.00075 0.00047
Cl2 0.00004 -0.00053 0.00069
Cl3 -0.00111 0.00077 -0.00010
Cl4 -0.00234 -0.00097 0.00078
Cl5 0.00117 0.00176 0.00092
Cl6 -0.00056 0.00050 0.00057
Cl7 -0.00118 -0.00170 0.00081
Cl8 -0.00013 0.00020 -0.00015
Cl9 0.00162 0.00326 0.00015
Cl10 0.00017 0.00360 0.00288
Cl11 -0.00009 -0.00135 -0.00204
Cl12 -0.00010 0.00147 -0.00028
Cl13 -0.00047 -0.00152 -0.00016
Cl14 0.00038 0.00270 0.00203
Cl15 -0.00121 0.00352 -0.00402
Cl16 -0.00009 -0.05221 0.00147
Cl17 -0.00003 -0.00046 0.00166
Cl18 -0.00121 0.00025 0.00091
Cl19 0.00304 0.00160 0.00157
Cl20 -0.00071 0.00038 -0.00140
Cl21 -0.00090 0.00143 0.00046
Cl22 0.00021 0.00006 0.00130
Cl23 0.00070 -0.00025 0.00040
Cl24 0.00100 0.00054 -0.00011
Cu1 0.00044 0.00137 -0.00032
Cu2 -0.00050 0.00025 -0.00224
Cu3 -0.00081 -0.00128 -0.00126
Cu4 0.00238 -0.00143 0.00247
Ag1 0.00084 0.00115 -0.00038
Ag2 -0.00042 -0.00002 -0.00120

Cl16 moved by -0.00001 -0.01500 0.00000; energy -88166.710570
Li1 -0.00090 -0.00073 0.00108
Li2 -0.00064 -0.00039 -0.00053
Li3 0.00030 0.00035 0.00024
Li4 -0.00025 0.00270 -0.00057
Li5 0.00001 0.00318 0.00052
Na1 0.00015 0.00036 -0.00040
Na2 0.00019 -0.00135 -0.00033
Na3 -0.00434 -0.00535 0.00527
Na4 0.00048 0.00078 -0.00077
Na5 0.00006 0.00101 -0.00067
Na6 0.00066 -0.00010 0.00049
Na7 -0.00120 -0.00190 -0.00293
Na8 0.00522 -0.00845 -0.00172
Na9 -0.00363 -0.00617 0.00523
Na10 0.00672 -0.01114 -0.00189
Na11 -0.00138 -0.00297 -0.00168
Na12 -0.00037 0.00093 -0.00044
Na13 0.00007 0.00136 -0.00010
Cl1 -0.00031 0.00033 0.00043
Cl2 -0.00004 0.00021 -0.00008
Cl3 -0.00046 -0.00095 -0.00020
Cl4 0.00043 -0.00012 0.00204
Cl5 -0.00446 -0.00076 -0.00034
Cl6 -0.00084 -0.00136 0.00036
Cl7 0.00096 -0.00020 -0.00073
Cl8 -0.00061 -0.00027 0.00060
Cl9 0.00135 -0.00615 0.00220
Cl10 -0.00022 -0.00266 -0.00303
Cl11 0.00035 -0.00044 0.00097
Cl12 -0.00026 -0.00027 0.00023
Cl13 -0.00035 0.00046 0.00065
Cl14 0.00018 -0.00307 -0.00370
Cl15 0.00011 -0.00650 0.00061
Cl16 0.00011 0.05068 -0.00224
Cl17 0.00167 0.00140 0.00023
Cl18 -0.00071 -0.00174 0.00078
Cl19 -0.00334 -0.00189 -0.00008
Cl20 0.00246 0.00174 0.00008
Cl21 -0.00096 0.00031 0.00092
Cl22 -0.00004 0.00065 0.00050
Cl23 0.00115 -0.00057 0.00024
Cl24 0.00069 0.00012 0.00066
Cu1 0.00053 -0.00103 -0.00009
Cu2 0.00045 0.00020 -0.00116
Cu3 -0.00098 -0.00047 -0.00180
Cu4 0.00158 -0.00045 0.00096
Ag1 0.00019 0.00013 0.00068
Ag2 0.00025 0.00056 -0.00052

Cl16 moved by 0.00002 0.00218 0.01484; energy -88166.710584
Li1 -0.00022 -0.00072 -0.00120
Li2 -0.00032 0.00044 -0.00120
Li3 0.00028 -0.00033 -0.00045
Li4 -0.00015 0.00054 -0.00001
Li5 -0.00073 0.00084 0.00072
Na1 -0.00009 -0.00013 0.00038
Na2 0.00034 -0.00081 -0.00099
Na3 -0.00476 -0.00356 0.00740
Na4 0.00031 0.00021 -0.00008
Na5 0.00029 -0.00013 -0.00052
Na6 0.00034 -0.00039 -0.00087
Na7 0.00654 0.00393 0.00904
Na8 -0.00185 0.00305 0.00202
Na9 -0.00314 -0.00333 0.00661
Na10 -0.00211 0.00330 0.00247
Na11 0.00290 0.00154 0.00576
Na12 -0.00039 0.00065 -0.00067
Na13 0.00035 -0.00005 -0.00022
Cl1 -0.00029 0.00044 0.00085
Cl2 0.00013 0.00001 0.00118
Cl3 -0.00054 -0.00002 -0.00001
Cl4 0.00039 -0.00127 0.00092
Cl5 -0.00068 0.00109 -0.00068
Cl6 -0.00075 -0.00006 0.00016
Cl7 -0.00360 0.00003 0.00158
Cl8 -0.00057 -0.00032 0.00053
Cl9 0.00149 -0.00204 0.00028
Cl10 0.00007 0.00353 0.00279
Cl11 0.00061 -0.00228 0.00470
Cl12 -0.00035 0.00045 0.00076
Cl13 -0.00064 -0.00103 0.00554
Cl14 0.00025 0.00298 0.00168
Cl15 -0.00027 -0.00301 -0.00182
Cl16 0.00360 -0.00633 -0.04724
Cl17 -0.00157 0.00106 0.00212
Cl18 -0.00107 -0.00043 0.00046
Cl19 0.00086 0.00058 0.00001
Cl20 0.00254 0.00031 -0.00094
Cl21 -0.00088 0.00100 0.00087
Cl22 -0.00007 0.00064 0.00185
Cl23 0.00121 -0.00027 0.00112
Cl24 0.00063 0.00002 0.00058
Cu1 0.00056 0.00020 0.00100
Cu2 0.00036 -0.00034 -0.00173
Cu3 -0.00125 -0.00021 -0.00212
Cu4 0.00191 -0.00075 0.00129
Ag1 0.00033 0.00038 -0.00180
Ag2 0.00002 0.00058 -0.00216

Cl16 moved by -0.00002 -0.00218 -0.01484; energy -88166.710600
Li1 -0.00073 0.00072 0.00244
Li2 -0.00068 -0.00018 0.00016
Li3 0.00002 0.00069 -0.00024
Li4 0.00041 0.00127 -0.00101
Li5 0.00008 0.00149 -0.00086
Na1 0.00010 -0.00035 -0.00047
Na2 0.00027 -0.00106 0.00039
Na3 0.00448 0.00417 -0.00677
Na4 0.00054 0.00008 -0.00091
Na5 -0.00026 0.00026 -0.00002
Na6 0.00013 -0.00041 0.00141
Na7 -0.00475 -0.00132 -0.00975
Na8 0.00177 -0.00222 -0.00312
Na9 0.00425 0.00445 -0.00524
Na10 0.00265 -0.00362 -0.00303
Na11 -0.00350 -0.00185 -0.00643
Na12 -0.00039 0.00043 0.00010
Na13 -0.00051 0.00045 0.00036
Cl1 -0.00033 0.00063 0.00005
Cl2 -0.00012 -0.00032 -0.00057
Cl3 -0.00103 -0.00017 -0.00030
Cl4 -0.00230 0.00017 0.00190
Cl5 -0.00266 -0.00011 0.00125
Cl6 -0.00065 -0.00080 0.00076
Cl7 0.00345 -0.00195 -0.00153
Cl8 -0.00017 0.00025 -0.00008
Cl9 0.00148 -0.00095 0.00211
Cl10 -0.00011 -0.00261 -0.00290
Cl11 -0.00037 0.00055 -0.00589
Cl12 -0.00001 0.00076 -0.00083
Cl13 -0.00019 -0.00005 -0.00492
Cl14 0.00032 -0.00332 -0.00338
Cl15 -0.00084 0.00014 -0.00166
Cl16 -0.00372 0.00495 0.04626
Cl17 0.00316 -0.00010 -0.00022
Cl18 -0.00086 -0.00106 0.00123
Cl19 -0.00110 -0.00085 0.00150
Cl20 -0.00079 0.00182 -0.00037
Cl21 -0.00098 0.00075 0.00052
Cl22 0.00024 0.00007 -0.00005
Cl23 0.00062 -0.00054 -0.00050
Cl24 0.00106 0.00063 -0.00003
Cu1 0.00041 0.00013 -0.00142
Cu2 -0.00042 0.00081 -0.00168
Cu3 -0.00053 -0.00155 -0.00094
Cu4 0.00206 -0.00113 0.00215
Ag1 0.00069 0.00091 0.00209
Ag2 -0.00018 -0.00003 0.00043

Cl17 moved by 0.01500 0.00000 0.00000; energy -88166.710598
Li1 0.00723 0.00221 0.00441
Li2 0.00290 0.00050 -0.00141
Li3 0.00440 -0.00145 -0.00048
Li4 0.00036 0.00088 -0.00055
Li5 -0.00156 0.00110 0.00072
Na1 0.00034 0.00003 -0.00026
Na2 0.00079 -0.00061 0.00018
Na3 0.00503 -0.00381 -0.00111
Na4 0.00093 -0.00044 -0.00048
Na5 -0.00036 0.00010 -0.00026
Na6 -0.00094 0.00006 -0.00020
Na7 -0.00217 0.00135 -0.00070
Na8 -0.00119 0.00055 -0.00093
Na9 -0.00045 0.00015 0.00082
Na10 0.00417 0.00124 -0.00220
Na11 0.00054 0.00006 0.00019
Na12 -0.00018 0.00053 -0.00031
Na13 0.00040 -0.00043 -0.00005
Cl1 0.00049 0.00061 0.00010
Cl2 0.00889 -0.00176 -0.00535
Cl3 -0.00017 -0.00045 -0.00023
Cl4 0.00571 0.00488 0.00324
Cl5 0.00075 -0.00058 0.00150
Cl6 -0.00072 -0.00032 0.00063
Cl7 0.00054 -0.00104 -0.00001
Cl8 -0.00029 -0.00026 0.00022
Cl9 0.00193 -0.00131 0.00091
Cl10 -0.00002 0.00026 0.00033
Cl11 0.00028 -0.00056 -0.00018
Cl12 -0.00002 0.00064 0.00007
Cl13 0.00781 -0.00366 0.00632
Cl14 0.00506 0.00319 -0.00046
Cl15 0.00001 -0.00144 -0.00182
Cl16 0.00293 -0.00155 -0.00270
Cl17 -0.04709 0.00180 0.00116
Cl18 -0.00206 -0.00061 0.00084
Cl19 -0.00101 -0.00006 0.00034
Cl20 -0.00052 0.00045 0.00085
Cl21 -0.00106 0.00076 0.00065
Cl22 -0.00063 0.00059 0.00038
Cl23 -0.00093 -0.00045 0.00020
Cl24 -0.00026 0.00044 0.00029
Cu1 0.00002 -0.00049 -0.00156
Cu2 0.00019 -0.00006 -0.00183
Cu3 -0.00061 -0.00094 -0.00143
Cu4 0.00137 -0.00085 0.00183
Ag1 -0.00149 -0.00017 -0.00018
Ag2 0.00068 0.00091 -0.00151

Cl17 moved by -0.01500 0.00000 0.00000; energy -88166.710574
Li1 -0.00784 -0.00198 -0.00273
Li2 -0.00409 -0.00044 0.00056
Li3 -0.00432 0.00214 -0.00020
Li4 -0.00008 0.00093 -0.00047
Li5 0.00091 0.00122 -0.00086
Na1 -0.00034 -0.00051 0.00018
Na2 -0.00019 -0.00126 -0.00078
Na3 -0.00490 0.00436 0.00147
Na4 -0.00010 0.00073 -0.00051
Na5 0.00040 0.00002 -0.00027
Na6 0.00141 -0.00086 0.00073
Na7 0.00343 0.00107 -0.00058
Na8 0.00110 0.00030 -0.00020
Na9 0.00137 0.00076 0.00068
Na10 -0.00350 -0.00145 0.00149
Na11 -0.00074 -0.00018 -0.00041
Na12 -0.00061 0.00055 -0.00026
Na13 -0.00054 0.00084 0.00017
Cl1 -0.00110 0.00046 0.00080
Cl2 -0.00909 0.00149 0.00612
Cl3 -0.00140 0.00027 -0.00007
Cl4 -0.00776 -0.00613 -0.00047
Cl5 -0.00412 0.00161 -0.00095
Cl6 -0.00068 -0.00054 0.00029
Cl7 -0.00073 -0.00088 0.00008
Cl8 -0.00045 0.00019 0.00022
Cl9 0.00103 -0.00166 0.00146
Cl10 -0.00003 0.00071 -0.00041
Cl11 -0.00004 -0.00122 -0.00090
Cl12 -0.00035 0.00056 -0.00013
Cl13 -0.00848 0.00252 -0.00566
Cl14 -0.00441 -0.00352 -0.00125
Cl15 -0.00113 -0.00144 -0.00165
Cl16 -0.00294 0.00015 0.00185
Cl17 0.04860 -0.00091 0.00024
Cl18 0.00014 -0.00091 0.00086
Cl19 0.00075 -0.00022 0.00117
Cl20 0.00228 0.00168 -0.00215
Cl21 -0.00080 0.00098 0.00072
Cl22 0.00081 0.00012 0.00140
Cl23 0.00278 -0.00043 0.00038
Cl24 0.00195 0.00025 0.00025
Cu1 0.00094 0.00084 0.00113
Cu2 -0.00025 0.00052 -0.00157
Cu3 -0.00118 -0.00081 -0.00163
Cu4 0.00259 -0.00103 0.00161
Ag1 0.00253 0.00146 0.00046
Ag2 -0.00084 -0.00036 -0.00022

Cl17 moved by 0.00001 0.01500 0.00000; energy -88166.710606
Li1 0.00194 0.00513 0.00267
Li2 -0.00055 0.00348 -0.00107
Li3 -0.00139 0.00555 -0.00068
Li4 -0.00026 -0.00021 0.00009
Li5 -0.00054 0.00036 0.00030
Na1 0.00040 -0.00029 0.00074
Na2 0.00074 -0.00007 -0.00103
Na3 -0.00445 0.00816 0.00147
Na4 0.00051 -0.00166 -0.00100
Na5 -0.00008 -0.00039 -0.00006
Na6 0.00005 -0.00053 -0.00019
Na7 0.00051 0.00262 -0.00060
Na8 -0.00033 0.00008 -0.00097
Na9 0.00048 0.00102 0.00077
Na10 0.00194 0.00365 -0.00212
Na11 0.00006 0.00040 -0.00036
Na12 -0.00030 -0.00091 0.00011
Na13 -0.00032 -0.00195 -0.00026
Cl1 0.00004 0.00112 0.00016
Cl2 -0.00191 -0.00190 0.00173
Cl3 -0.00120 0.00108 0.00000
Cl4 0.00450 0.00225 0.00289
Cl5 -0.00276 0.00008 -0.00061
Cl6 -0.00075 0.00022 0.00037
Cl7 0.00032 -0.00109 0.00066
Cl8 -0.00057 0.00007 0.00030
Cl9 0.00175 -0.00115 0.00081
Cl10 0.00004 0.00086 -0.00024
Cl11 0.00063 -0.00136 -0.00006
Cl12 -0.00010 0.00138 -0.00011
Cl13 -0.00447 -0.00082 -0.00231
Cl14 0.00376 0.00129 -0.00054
Cl15 -0.00070 -0.00055 -0.00178
Cl16 -0.00065 -0.00162 0.00033
Cl17 0.00213 -0.04573 -0.00216
Cl18 -0.00077 0.00516 -0.00182
Cl19 -0.00015 0.00122 0.00133
Cl20 0.00051 -0.00037 -0.00045
Cl21 -0.00084 0.00189 0.00077
Cl22 0.00023 0.00003 -0.00045
Cl23 0.00138 0.00774 0.00813
Cl24 0.00063 0.00724 -0.00192
Cu1 -0.00048 0.00108 -0.00098
Cu2 -0.00046 -0.00004 -0.00162
Cu3 -0.00201 -0.00151 -0.00262
Cu4 0.00202 -0.00166 0.00176
Ag1 0.00097 0.00107 0.00030
Ag2 0.00051 -0.00044 0.00031

Cl17 moved by -0.00001 -0.01500 0.00000; energy -88166.710591
Li1 -0.00279 -0.00512 -0.00132
Li2 -0.00064 -0.00338 0.00019
Li3 0.00126 -0.00471 0.00000
Li4 0.00051 0.00202 -0.00109
Li5 -0.00011 0.00198 -0.00045
Na1 -0.00038 -0.00019 -0.00082
Na2 -0.00012 -0.00180 0.00044
Na3 0.00486 -0.00784 -0.00119
Na4 0.00034 0.00195 0.00001
Na5 0.00012 0.00050 -0.00047
Na6 0.00043 -0.00026 0.00073
Na7 0.00077 -0.00021 -0.00069
Na8 0.00023 0.00076 -0.00016
Na9 0.00045 -0.00011 0.00072
Na10 -0.00127 -0.00392 0.00145
Na11 -0.00027 -0.00052 0.00013
Na12 -0.00047 0.00199 -0.00068
Na13 0.00015 0.00237 0.00039
Cl1 -0.00067 -0.00003 0.00074
Cl2 0.00197 0.00156 -0.00114
Cl3 -0.00039 -0.00126 -0.00031
Cl4 -0.00650 -0.00338 -0.00009
Cl5 -0.00056 0.00091 0.00119
Cl6 -0.00065 -0.00109 0.00055
Cl7 -0.00052 -0.00082 -0.00060
Cl8 -0.00017 -0.00015 0.00014
Cl9 0.00122 -0.00183 0.00157
Cl10 -0.00008 0.00013 0.00015
Cl11 -0.00038 -0.00043 -0.00102
Cl12 -0.00026 -0.00018 0.00005
Cl13 0.00364 -0.00021 0.00282
Cl14 -0.00316 -0.00169 -0.00118
Cl15 -0.00041 -0.00233 -0.00169
Cl16 0.00059 0.00024 -0.00112
Cl17 -0.00054 0.04671 0.00393
Cl18 -0.00115 -0.00652 0.00344
Cl19 -0.00011 -0.00150 0.00015
Cl20 0.00124 0.00250 -0.00084
Cl21 -0.00101 -0.00014 0.00062
Cl22 -0.00006 0.00069 0.00223
Cl23 0.00047 -0.00841 -0.00731
Cl24 0.00106 -0.00676 0.00254
Cu1 0.00146 -0.00075 0.00057
Cu2 0.00040 0.00050 -0.00177
Cu3 0.00020 -0.00024 -0.00045
Cu4 0.00195 -0.00022 0.00168
Ag1 0.00007 0.00020 0.00000
Ag2 -0.00069 0.00097 -0.00205

Cl17 moved by 0.00002 0.00218 0.01484; energy -88166.710675
Li1 0.00443 0.00297 0.00901
Li2 -0.00072 0.00029 0.00290
Li3 -0.00045 0.00101 0.00282
Li4 0.00032 0.00079 -0.00104
Li5 -0.00055 0.00135 0.00044
Na1 -0.00028 0.00054 -0.00061
Na2 0.00064 -0.00140 -0.00266
Na3 -0.00227 0.00297 0.00278
Na4 0.00041 -0.00021 0.00002
Na5 -0.00003 0.00010 -0.00066
Na6 0.00037 -0.00090 0.00019
Na7 0.00059 0.00158 0.00090
Na8 -0.00019 -0.00019 -0.00098
Na9 0.00041 0.00076 -0.00004
Na10 -0.00201 -0.00169 0.00420
Na11 0.00009 -0.00074 -0.00161
Na12 0.00018 0.00010 -0.00051
Na13 -0.00044 -0.00011 0.00100
Cl1 -0.00039 0.00015 0.00042
Cl2 -0.00570 0.00077 0.00250
Cl3 -0.00099 0.00011 -0.00071
Cl4 0.00367 0.00289 0.00034
Cl5 -0.00044 -0.00041 0.00014
Cl6 -0.00062 -0.00029 0.00082
Cl7 0.00056 -0.00062 0.00167
Cl8 -0.00035 -0.00006 0.00088
Cl9 0.00144 -0.00179 0.00149
Cl10 0.00015 0.00060 0.00063
Cl11 0.00043 -0.00074 0.00050
Cl12 0.00007 0.00069 -0.00002
Cl13 0.00353 -0.00238 0.00113
Cl14 0.00068 0.00004 -0.00216
Cl15 -0.00049 -0.00114 -0.00212
Cl16 -0.00224 -0.00012 0.00077
Cl17 0.00110 -0.00946 -0.03602
Cl18 -0.00094 -0.00275 0.00056
Cl19 -0.00022 0.00080 0.00179
Cl20 0.00076 -0.00040 0.00777
Cl21 -0.00090 0.00104 0.00165
Cl22 -0.00063 -0.00084 0.00540
Cl23 0.00122 0.00817 0.00580
Cl24 0.00089 -0.00052 -0.00061
Cu1 -0.00169 -0.00044 -0.00215
Cu2 0.00039 -0.00022 -0.00352
Cu3 -0.00162 -0.00128 -0.00269
Cu4 0.00190 -0.00094 0.00212
Ag1 0.00040 0.00084 -0.00112
Ag2 -0.00045 0.00110 -0.00142

Cl17 moved by -0.00002 -0.00218 -0.01484; energy -88166.710647
Li1 -0.00482 -0.00269 -0.00730
Li2 -0.00040 -0.00016 -0.00386
Li3 0.00073 -0.00064 -0.00353
Li4 -0.00006 0.00103 0.00002
Li5 -0.00010 0.00099 -0.00059
Na1 0.00030 -0.00102 0.00051
Na2 -0.00001 -0.00047 0.00207
Na3 0.00229 -0.00217 -0.00231
Na4 0.00044 0.00050 -0.00102
Na5 0.00007 0.00002 0.00012
Na6 0.00011 0.00011 0.00036
Na7 0.00068 0.00082 -0.00220
Na8 0.00010 0.00104 -0.00016
Na9 0.00052 0.00015 0.00153
Na10 0.00277 0.00152 -0.00492
Na11 -0.00031 0.00063 0.00139
Na12 -0.00096 0.00098 -0.00005
Na13 0.00029 0.00053 -0.00086
Cl1 -0.00023 0.00093 0.00047
Cl2 0.00564 -0.00108 -0.00189
Cl3 -0.00058 -0.00030 0.00040
Cl4 -0.00563 -0.00403 0.00254
Cl5 -0.00289 0.00141 0.00045
Cl6 -0.00078 -0.00057 0.00011
Cl7 -0.00077 -0.00129 -0.00161
Cl8 -0.00039 0.00000 -0.00044
Cl9 0.00153 -0.00118 0.00089
Cl10 -0.00019 0.00038 -0.00072
Cl11 -0.00017 -0.00105 -0.00159
Cl12 -0.00043 0.00051 -0.00004
Cl13 -0.00435 0.00131 -0.00064
Cl14 -0.00015 -0.00047 0.00043
Cl15 -0.00062 -0.00174 -0.00135
Cl16 0.00223 -0.00127 -0.00158
Cl17 -0.00005 0.00999 0.03764
Cl18 -0.00098 0.00125 0.00115
Cl19 -0.00003 -0.00110 -0.00028
Cl20 0.00098 0.00259 -0.00935
Cl21 -0.00096 0.00071 -0.00027
Cl22 0.00078 0.00151 -0.00352
Cl23 0.00063 -0.00880 -0.00510
Cl24 0.00080 0.00120 0.00116
Cu1 0.00267 0.00076 0.00174
Cu2 -0.00044 0.00069 0.00011
Cu3 -0.00018 -0.00047 -0.00036
Cu4 0.00207 -0.00094 0.00132
Ag1 0.00064 0.00044 0.00143
Ag2 0.00028 -0.00055 -0.00031

Cl18 moved by 0.01500 0.00000 0.00000; energy -88166.710586
Li1 0.00013 0.00051 0.00014
Li2 -0.00028 0.00008 -0.00047
Li3 0.00117 -0.00165 0.00197
Li4 0.00073 -0.00144 0.00277
Li5 -0.00321 0.00124 -0.00052
Na1 0.00707 0.00211 0.00663
Na2 0.00047 -0.00095 -0.00034
Na3 0.00026 0.00008 0.00011
Na4 0.00692 -0.00616 -0.00152
Na5 -0.00093 -0.00046 0.00002
Na6 -0.00073 -0.00086 0.00020
Na7 -0.00031 0.00127 -0.00016
Na8 -0.00081 0.00051 -0.00027
Na9 -0.00057 0.00098 0.00043
Na10 0.00870 -0.00959 -0.00223
Na11 0.00008 -0.00010 -0.00006
Na12 0.00014 0.00074 0.00020
Na13 0.00679 0.00294 0.00690
Cl1 -0.00019 0.00018 0.00035
Cl2 0.00038 0.00010 -0.00003
Cl3 0.00454 -0.00149 -0.00358
Cl4 -0.00089 -0.00054 0.00130
Cl5 0.00384 0.00375 0.00099
Cl6 0.00169 -0.00238 0.00257
Cl7 0.00007 -0.00115 0.00014
Cl8 0.00005 0.00001 0.00026
Cl9 0.00776 -0.00258 -0.00223
Cl10 0.00035 0.00091 -0.00035
Cl11 0.00007 -0.00102 -0.00053
Cl12 0.00020 0.00070 0.00010
Cl13 -0.00044 -0.00076 0.00039
Cl14 0.00438 -0.00209 0.00146
Cl15 0.00138 -0.00059 -0.00107
Cl16 0.00043 -0.00094 -0.00047
Cl17 -0.00029 0.00069 0.00094
Cl18 -0.04692 0.01338 -0.01219
Cl19 -0.00191 0.00131 0.00018
Cl20 0.00011 0.00147 -0.00048
Cl21 -0.00180 0.00085 -0.00013
Cl22 -0.00010 0.00037 0.00086
Cl23 -0.00025 -0.00052 0.00003
Cl24 -0.00003 0.00040 0.00018
Cu1 0.00092 -0.00042 -0.00034
Cu2 0.00065 0.00093 -0.00177
Cu3 -0.00063 -0.00073 -0.00125
Cu4 0.00081 0.00014 0.00149
Ag1 0.00010 0.00062 0.00017
Ag2 0.00009 0.00016 -0.00078

Cl18 moved by -0.01500 0.00000 0.00000; energy -88166.710614
Li1 -0.00107 -0.00051 0.00110
Li2 -0.00073 0.00018 -0.00057
Li3 -0.00099 0.00193 -0.00257
Li4 -0.00039 0.00329 -0.00384
Li5 0.00256 0.00109 0.00037
Na1 -0.00725 -0.00272 -0.00711
Na2 0.00013 -0.00092 -0.00026
Na3 -0.00027 0.00077 0.00033
Na4 -0.00625 0.00683 0.00059
Na5 0.00097 0.00058 -0.00055
Na6 0.00121 0.00007 0.00033
Na7 0.00158 0.00115 -0.00113
Na8 0.00071 0.00033 -0.00086
Na9 0.00150 -0.00006 0.00106
Na10 -0.00794 0.00879 0.00162
Na11 -0.00029 -0.00003 -0.00016
Na12 -0.00093 0.00034 -0.00077
Na13 -0.00676 -0.00238 -0.00640
Cl1 -0.00043 0.00090 0.00055
Cl2 -0.00037 -0.00042 0.00066
Cl3 -0.00622 0.00133 0.00336
Cl4 -0.00101 -0.00056 0.00152
Cl5 -0.00726 -0.00283 -0.00043
Cl6 -0.00312 0.00156 -0.00168
Cl7 -0.00027 -0.00076 -0.00008
Cl8 -0.00079 -0.00008 0.00018
Cl9 -0.00468 -0.00042 0.00452
Cl10 -0.00040 0.00008 0.00026
Cl11 0.00017 -0.00077 -0.00055
Cl12 -0.00057 0.00050 -0.00015
Cl13 -0.00039 -0.00030 0.00013
Cl14 -0.00375 0.00164 -0.00313
Cl15 -0.00248 -0.00228 -0.00239
Cl16 -0.00047 -0.00044 -0.00033
Cl17 0.00191 0.00030 0.00095
Cl18 0.04506 -0.01467 0.01389
Cl19 0.00164 -0.00164 0.00135
Cl20 0.00164 0.00068 -0.00083
Cl21 -0.00007 0.00090 0.00155
Cl22 0.00027 0.00033 0.00093
Cl23 0.00209 -0.00029 0.00056
Cl24 0.00173 0.00023 0.00036
Cu1 0.00003 0.00076 -0.00007
Cu2 -0.00072 -0.00047 -0.00163
Cu3 -0.00116 -0.00102 -0.00180
Cu4 0.00316 -0.00203 0.00194
Ag1 0.00094 0.00066 0.00012
Ag2 -0.00026 0.00038 -0.00095

Cl18 moved by 0.00001 0.01500 0.00000; energy -88166.710548
Li1 0.00004 -0.00020 0.00159
Li2 -0.00078 -0.00120 0.00003
Li3 -0.00173 0.00173 0.00183
Li4 -0.00180 0.00222 0.00207
Li5 -0.00034 0.00244 0.00001
Na1 0.00240 0.00274 0.00289
Na2 0.00007 -0.00119 -0.00046
Na3 -0.00020 -0.00138 -0.00023
Na4 -0.00650 0.01115 0.00121
Na5 0.00018 0.00048 -0.00023
Na6 0.00038 0.00002 0.00039
Na7 0.00061 0.00050 -0.00039
Na8 0.00002 -0.00017 -0.00050
Na9 0.00034 0.00031 0.00028
Na10 -0.00866 0.01385 0.00226
Na11 -0.00028 -0.00118 0.00024
Na12 -0.00019 0.00109 -0.00076
Na13 0.00258 0.00353 0.00359
Cl1 -0.00052 0.00064 0.00046
Cl2 0.00033 0.00013 -0.00022
Cl3 -0.00177 -0.00131 0.00059
Cl4 -0.00113 0.00038 0.00162
Cl5 0.00175 0.00184 0.00079
Cl6 -0.00245 -0.00021 -0.00085
Cl7 0.00003 -0.00055 0.00008
Cl8 -0.00022 -0.00034 0.00048
Cl9 0.00108 -0.00296 0.00164
Cl10 0.00027 0.00066 -0.00052
Cl11 -0.00005 -0.00080 -0.00060
Cl12 -0.00008 0.00023 0.00022
Cl13 -0.00050 0.00010 -0.00008
Cl14 -0.00146 -0.00042 -0.00201
Cl15 0.00060 -0.00111 -0.00136
Cl16 -0.00011 0.00031 -0.00023
Cl17 0.00096 0.00625 -0.00189
Cl18 0.01300 -0.05214 -0.01030
Cl19 -0.00033 0.00977 -0.00363
Cl20 0.00140 0.00473 0.00152
Cl21 -0.00097 -0.00024 0.00026
Cl22 0.00000 0.00106 0.00038
Cl23 0.00071 -0.00127 -0.00131
Cl24 0.00084 0.00339 0.00299
Cu1 0.00035 -0.00158 -0.00045
Cu2 0.00091 -0.00038 -0.00055
Cu3 -0.00062 -0.00040 -0.00142
Cu4 0.00192 -0.00077 0.00132
Ag1 0.00042 0.00022 0.00038
Ag2 -0.00047 0.00004 -0.00116

Cl18 moved by -0.00001 -0.01500 0.00000; energy -88166.710570
Li1 -0.00100 0.00019 -0.00035
Li2 -0.00021 0.00145 -0.00108
Li3 0.00194 -0.00146 -0.00245
Li4 0.00211 -0.00034 -0.00314
Li5 -0.00031 -0.00011 -0.00015
Na1 -0.00241 -0.00318 -0.00300
Na2 0.00054 -0.00069 -0.00013
Na3 0.00016 0.00223 0.00067
Na4 0.00678 -0.01021 -0.00207
Na5 -0.00014 -0.00035 -0.00031
Na6 0.00010 -0.00082 0.00015
Na7 0.00066 0.00190 -0.00090
Na8 -0.00012 0.00103 -0.00063
Na9 0.00059 0.00059 0.00121
Na10 0.00993 -0.01499 -0.00298
Na11 0.00006 0.00105 -0.00045
Na12 -0.00059 0.00000 0.00019
Na13 -0.00270 -0.00315 -0.00340
Cl1 -0.00011 0.00043 0.00044
Cl2 -0.00033 -0.00044 0.00084
Cl3 0.00022 0.00111 -0.00091
Cl4 -0.00078 -0.00149 0.00120
Cl5 -0.00511 -0.00084 -0.00022
Cl6 0.00104 -0.00067 0.00177
Cl7 -0.00024 -0.00137 -0.00002
Cl8 -0.00052 0.00028 -0.00004
Cl9 0.00185 0.00000 0.00075
Cl10 -0.00030 0.00031 0.00043
Cl11 0.00030 -0.00098 -0.00049
Cl12 -0.00029 0.00098 -0.00028
Cl13 -0.00032 -0.00116 0.00060
Cl14 0.00203 0.00003 0.00028
Cl15 -0.00170 -0.00178 -0.00211
Cl16 0.00008 -0.00169 -0.00057
Cl17 0.00066 -0.00543 0.00386
Cl18 -0.01501 0.05072 0.01203
Cl19 0.00008 -0.00980 0.00501
Cl20 0.00034 -0.00265 -0.00289
Cl21 -0.00089 0.00198 0.00116
Cl22 0.00017 -0.00036 0.00141
Cl23 0.00114 0.00047 0.00191
Cl24 0.00086 -0.00271 -0.00238
Cu1 0.00063 0.00191 0.00004
Cu2 -0.00095 0.00085 -0.00284
Cu3 -0.00117 -0.00135 -0.00164
Cu4 0.00205 -0.00110 0.00211
Ag1 0.00061 0.00107 -0.00009
Ag2 0.00030 0.00051 -0.00058

Cl18 moved by 0.00002 0.00218 0.01484; energy -88166.710603
Li1 -0.00099 0.00086 0.00018
Li2 -0.00001 -0.00016 -0.00075
Li3 0.00184 0.00219 0.00119
Li4 0.00269 0.00379 -0.00100
Li5 -0.00025 0.00145 0.00160
Na1 0.00700 0.00314 0.01080
Na2 0.00059 -0.00070 -0.00145
Na3 -0.00026 0.00011 0.00102
Na4 -0.00150 0.00304 0.00203
Na5 -0.00001 0.00016 -0.00113
Na6 0.00027 -0.00029 -0.00052
Na7 0.00044 0.00139 -0.00015
Na8 -0.00023 0.00057 -0.00008
Na9 0.00049 0.00001 0.00051
Na10 -0.00281 0.00441 0.00247
Na11 0.00025 -0.00013 -0.00054
Na12 -0.00026 0.00002 -0.00206
Na13 0.00725 0.00443 0.01111
Cl1 -0.00047 0.00073 0.00090
Cl2 -0.00027 -0.00058 0.00062
Cl3 -0.00469 0.00076 0.00131
Cl4 -0.00105 -0.00046 0.00095
Cl5 -0.00069 0.00106 -0.00108
Cl6 0.00082 -0.00188 0.00095
Cl7 0.00014 -0.00106 0.00036
Cl8 -0.00024 0.00022 0.00120
Cl9 -0.00212 -0.00108 0.00211
Cl10 -0.00025 0.00005 0.00039
Cl11 0.00056 -0.00111 0.00018
Cl12 -0.00039 0.00078 0.00099
Cl13 -0.00025 -0.00056 0.00049
Cl14 0.00234 -0.00141 -0.00074
Cl15 -0.00017 -0.00096 -0.00240
Cl16 -0.00019 -0.00049 -0.00077
Cl17 0.00082 -0.00127 0.00061
Cl18 -0.01190 -0.01923 -0.04395
Cl19 -0.00026 -0.00293 0.00034
Cl20 0.00130 0.00388 0.00082
Cl21 -0.00174 0.00073 0.00758
Cl22 0.00007 0.00033 0.00171
Cl23 0.00148 -0.00181 0.00784
Cl24 0.00088 0.00340 0.00273
Cu1 0.00009 -0.00001 0.00046
Cu2 0.00000 0.00079 -0.00219
Cu3 -0.00126 -0.00184 -0.00345
Cu4 0.00245 -0.00163 0.00144
Ag1 0.00061 0.00071 -0.00044
Ag2 -0.00009 0.00056 -0.00223

Cl18 moved by -0.00002 -0.00218 -0.01484; energy -88166.710582
Li1 0.00004 -0.00085 0.00108
Li2 -0.00099 0.00041 -0.00029
Li3 -0.00162 -0.00189 -0.00179
Li4 -0.00237 -0.00193 -0.00012
Li5 -0.00040 0.00089 -0.00174
Na1 -0.00759 -0.00387 -0.01154
Na2 0.00003 -0.00117 0.00085
Na3 0.00023 0.00074 -0.00057
Na4 0.00234 -0.00274 -0.00307
Na5 0.00005 -0.00004 0.00059
Na6 0.00021 -0.00050 0.00106
Na7 0.00082 0.00102 -0.00114
Na8 0.00013 0.00027 -0.00105
Na9 0.00043 0.00090 0.00097
Na10 0.00339 -0.00477 -0.00293
Na11 -0.00047 0.00001 0.00031
Na12 -0.00051 0.00106 0.00149
Na13 -0.00682 -0.00372 -0.01036
Cl1 -0.00015 0.00035 0.00000
Cl2 0.00027 0.00026 -0.00001
Cl3 0.00307 -0.00094 -0.00161
Cl4 -0.00086 -0.00064 0.00187
Cl5 -0.00260 -0.00004 0.00167
Cl6 -0.00223 0.00102 -0.00002
Cl7 -0.00034 -0.00086 -0.00029
Cl8 -0.00051 -0.00029 -0.00075
Cl9 0.00512 -0.00189 0.00027
Cl10 0.00022 0.00093 -0.00048
Cl11 -0.00030 -0.00067 -0.00126
Cl12 0.00004 0.00042 -0.00106
Cl13 -0.00058 -0.00050 0.00003
Cl14 -0.00177 0.00100 -0.00100
Cl15 -0.00095 -0.00193 -0.00108
Cl16 0.00016 -0.00090 -0.00003
Cl17 0.00080 0.00224 0.00127
Cl18 0.00999 0.01775 0.04562
Cl19 0.00001 0.00262 0.00119
Cl20 0.00043 -0.00179 -0.00215
Cl21 -0.00010 0.00104 -0.00635
Cl22 0.00010 0.00038 0.00009
Cl23 0.00037 0.00095 -0.00704
Cl24 0.00081 -0.00270 -0.00216
Cu1 0.00088 0.00034 -0.00088
Cu2 -0.00006 -0.00033 -0.00122
Cu3 -0.00056 0.00010 0.00038
Cu4 0.00151 -0.00026 0.00200
Ag1 0.00042 0.00057 0.00074
Ag2 -0.00009 -0.00003 0.00050

Cl19 moved by 0.01500 0.00000 0.00000; energy -88166.710475
Li1 -0.00001 0.00006 0.00059
Li2 -0.00036 -0.00005 -0.00023
Li3 0.00042 0.00054 -0.00024
Li4 0.00364 -0.00071 -0.00086
Li5 -0.00132 0.00150 0.00038
Na1 0.00061 -0.00054 -0.00008
Na2 0.00023 -0.00073 -0.00064
Na3 0.00315 0.00152 0.00278
Na4 0.00940 0.00464 -0.00681
Na5 -0.00144 0.00047 -0.00099
Na6 -0.00013 -0.00030 0.00019
Na7 -0.00061 0.00145 -0.00082
Na8 -0.00286 0.00068 -0.00074
Na9 -0.00042 0.00024 0.00105
Na10 0.00107 -0.00039 -0.00016
Na11 0.00473 0.00396 -0.00415
Na12 -0.00018 0.00057 -0.00044
Na13 0.00025 0.00080 -0.00061
Cl1 0.00007 0.00042 0.00015
Cl2 0.00016 -0.00039 0.00023
Cl3 -0.00017 -0.00044 -0.00042
Cl4 0.00396 -0.00179 -0.00272
Cl5 -0.00074 -0.00019 0.00000
Cl6 0.01198 0.00905 0.00245
Cl7 0.00108 0.00002 0.00183
Cl8 -0.00018 0.00015 0.00055
Cl9 0.00249 -0.00189 0.00112
Cl10 0.00851 -0.00060 -0.00761
Cl11 0.00009 -0.00067 -0.00074
Cl12 -0.00017 0.00024 0.00014
Cl13 -0.00056 -0.00024 0.00015
Cl14 0.00036 -0.00026 -0.00075
Cl15 0.00282 -0.00220 0.00051
Cl16 0.00324 0.00253 0.00012
Cl17 -0.00007 0.00045 0.00086
Cl18 -0.00273 -0.00092 0.00073
Cl19 -0.06232 -0.00643 -0.00382
Cl20 -0.00075 -0.00186 0.00026
Cl21 -0.00157 0.00042 0.00050
Cl22 -0.00092 -0.00021 0.00715
Cl23 0.00072 -0.00063 0.00036
Cl24 -0.00017 0.00053 0.00052
Cu1 0.00036 0.00004 0.00005
Cu2 0.01735 -0.00743 0.01001
Cu3 -0.00066 -0.00073 -0.00152
Cu4 0.00129 -0.00078 0.00107
Ag1 -0.00059 -0.00019 0.00072
Ag2 0.00096 0.00025 -0.00012

Cl19 moved by -0.01500 0.00000 0.00000; energy -88166.710470
Li1 -0.00093 -0.00006 0.00065
Li2 -0.00066 0.00031 -0.00083
Li3 -0.00013 -0.00018 -0.00046
Li4 -0.00328 0.00229 -0.00022
Li5 0.00067 0.00084 -0.00053
Na1 -0.00061 0.00007 -0.00001
Na2 0.00038 -0.00112 0.00004
Na3 -0.00312 -0.00059 -0.00219
Na4 -0.00888 -0.00463 0.00621
Na5 0.00147 -0.00035 0.00046
Na6 0.00060 -0.00050 0.00035
Na7 0.00187 0.00096 -0.00047
Na8 0.00274 0.00016 -0.00039
Na9 0.00134 0.00067 0.00045
Na10 -0.00050 0.00005 -0.00036
Na11 -0.00490 -0.00392 0.00377
Na12 -0.00060 0.00051 -0.00013
Na13 -0.00039 -0.00039 0.00074
Cl1 -0.00067 0.00066 0.00076
Cl2 -0.00015 0.00007 0.00040
Cl3 -0.00140 0.00025 0.00011
Cl4 -0.00597 0.00073 0.00563
Cl5 -0.00258 0.00118 0.00058
Cl6 -0.01364 -0.01012 -0.00159
Cl7 -0.00134 -0.00189 -0.00182
Cl8 -0.00056 -0.00022 -0.00011
Cl9 0.00047 -0.00109 0.00125
Cl10 -0.00837 0.00155 0.00733
Cl11 0.00015 -0.00110 -0.00035
Cl12 -0.00020 0.00095 -0.00019
Cl13 -0.00027 -0.00083 0.00037
Cl14 0.00020 -0.00015 -0.00097
Cl15 -0.00388 -0.00070 -0.00394
Cl16 -0.00323 -0.00384 -0.00092
Cl17 0.00169 0.00050 0.00105
Cl18 0.00082 -0.00052 0.00094
Cl19 0.06373 0.00610 0.00667
Cl20 0.00251 0.00398 -0.00158
Cl21 -0.00028 0.00132 0.00088
Cl22 0.00108 0.00092 -0.00532
Cl23 0.00112 -0.00019 0.00027
Cl24 0.00187 0.00013 0.00001
Cu1 0.00062 0.00032 -0.00046
Cu2 -0.01881 0.00825 -0.01491
Cu3 -0.00113 -0.00103 -0.00154
Cu4 0.00267 -0.00111 0.00236
Ag1 0.00162 0.00146 -0.00041
Ag2 -0.00111 0.00029 -0.00161

Cl19 moved by 0.00001 0.01500 0.00000; energy -88166.710630
Li1 -0.00066 -0.00036 0.00058
Li2 -0.00057 0.00047 -0.00089
Li3 -0.00068 -0.00111 0.00023
Li4 -0.00206 0.00745 0.00118
Li5 -0.00010 0.00060 0.00018
Na1 -0.00046 -0.00223 -0.00060
Na2 0.00048 -0.00117 0.00047
Na3 0.00228 0.00404 0.00389
Na4 0.00405 0.00412 -0.00390
Na5 0.00004 -0.00012 -0.00080
Na6 0.00026 -0.00070 0.00043
Na7 0.00086 0.00073 -0.00121
Na8 0.00012 0.00183 -0.00024
Na9 0.00061 -0.00041 0.00106
Na10 0.00038 -0.00215 -0.00080
Na11 0.00513 0.00822 -0.00716
Na12 -0.00068 0.00053 -0.00038
Na13 0.00047 0.00008 0.00117
Cl1 -0.00035 0.00025 0.00072
Cl2 -0.00003 0.00018 0.00030
Cl3 -0.00053 0.00016 -0.00044
Cl4 -0.00432 -0.00094 0.00408
Cl5 -0.00196 0.00216 0.00060
Cl6 0.00474 0.00179 0.00100
Cl7 -0.00202 -0.00087 -0.00113
Cl8 -0.00048 0.00051 0.00012
Cl9 0.00072 -0.00040 0.00119
Cl10 -0.00185 -0.00124 0.00178
Cl11 0.00026 -0.00057 -0.00087
Cl12 -0.00039 0.00073 0.00000
Cl13 -0.00029 -0.00074 0.00068
Cl14 0.00004 0.00031 -0.00099
Cl15 -0.00171 -0.00194 -0.00263
Cl16 0.00268 0.00106 0.00007
Cl17 0.00089 0.00184 0.00172
Cl18 0.00049 0.00891 -0.00333
Cl19 -0.00674 -0.04178 0.01094
Cl20 0.00087 0.00844 -0.00338
Cl21 -0.00112 0.00299 0.00254
Cl22 -0.00006 -0.00079 -0.00143
Cl23 0.00101 0.00027 0.00017
Cl24 0.00098 -0.00067 -0.00046
Cu1 0.00144 -0.00097 0.00037
Cu2 -0.00410 0.00169 -0.00387
Cu3 -0.00058 -0.00153 -0.00175
Cu4 0.00218 -0.00080 0.00200
Ag1 0.00089 0.00123 0.00010
Ag2 -0.00010 0.00090 -0.00134

Cl19 moved by -0.00001 -0.01500 0.00000; energy -88166.710631
Li1 -0.00029 0.00036 0.00065
Li2 -0.00043 -0.00021 -0.00016
Li3 0.00099 0.00148 -0.00093
Li4 0.00276 -0.00625 -0.00245
Li5 -0.00056 0.00173 -0.00032
Na1 0.00049 0.00174 0.00051
Na2 0.00014 -0.00069 -0.00106
Na3 -0.00224 -0.00320 -0.00334
Na4 -0.00334 -0.00386 0.00303
Na5 -0.00001 0.00024 0.00026
Na6 0.00022 -0.00010 0.00011
Na7 0.00041 0.00169 -0.00008
Na8 -0.00022 -0.00098 -0.00089
Na9 0.00032 0.00132 0.00044
Na10 0.00017 0.00181 0.00028
Na11 -0.00507 -0.00809 0.00656
Na12 -0.00010 0.00055 -0.00018
Na13 -0.00063 0.00032 -0.00105
Cl1 -0.00027 0.00083 0.00019
Cl2 0.00003 -0.00050 0.00032
Cl3 -0.00105 -0.00034 0.00013
Cl4 0.00238 -0.00018 -0.00124
Cl5 -0.00137 -0.00116 -0.00002
Cl6 -0.00613 -0.00258 -0.00009
Cl7 0.00180 -0.00102 0.00120
Cl8 -0.00026 -0.00058 0.00032
Cl9 0.00226 -0.00257 0.00119
Cl10 0.00176 0.00224 -0.00183
Cl11 0.00000 -0.00122 -0.00022
Cl12 0.00003 0.00048 -0.00006
Cl13 -0.00054 -0.00033 -0.00015
Cl14 0.00053 -0.00071 -0.00073
Cl15 0.00060 -0.00094 -0.00084
Cl16 -0.00267 -0.00243 -0.00086
Cl17 0.00072 -0.00089 0.00020
Cl18 -0.00245 -0.01065 0.00515
Cl19 0.00585 0.04205 -0.00920
Cl20 0.00086 -0.00610 0.00196
Cl21 -0.00072 -0.00127 -0.00120
Cl22 0.00023 0.00147 0.00330
Cl23 0.00083 -0.00108 0.00047
Cl24 0.00071 0.00133 0.00098
Cu1 -0.00047 0.00129 -0.00077
Cu2 0.00412 -0.00139 0.00049
Cu3 -0.00122 -0.00022 -0.00131
Cu4 0.00179 -0.00108 0.00144
Ag1 0.00014 0.00006 0.00019
Ag2 -0.00007 -0.00036 -0.00039

Cl19 moved by 0.00002 0.00218 0.01484; energy -88166.710550
Li1 -0.00031 0.00022 -0.00012
Li2 -0.00076 -0.00075 -0.00242
Li3 0.00045 0.00026 -0.00067
Li4 -0.00145 0.00458 0.00373
Li5 -0.00049 0.00134 0.00049
Na1 0.00012 -0.00071 0.00051
Na2 -0.00013 -0.00023 -0.00029
Na3 0.00388 0.00363 0.00751
Na4 -0.00440 -0.00303 0.00556
Na5 0.00001 -0.00045 -0.00081
Na6 0.00027 -0.00029 -0.00003
Na7 0.00063 0.00087 -0.00101
Na8 -0.00035 0.00105 0.00058
Na9 0.00042 0.00020 0.00111
Na10 0.00017 -0.00038 0.00013
Na11 -0.00410 -0.00561 0.00720
Na12 -0.00023 0.00077 -0.00113
Na13 -0.00049 0.00115 -0.00080
Cl1 -0.00053 0.00073 0.00103
Cl2 0.00025 -0.00029 0.00074
Cl3 -0.00082 -0.00047 0.00009
Cl4 -0.00389 0.00024 0.00213
Cl5 -0.00171 0.00076 0.00009
Cl6 0.00568 0.00432 -0.00043
Cl7 -0.00129 0.00042 -0.00020
Cl8 -0.00031 0.00015 0.00039
Cl9 0.00157 -0.00102 0.00068
Cl10 -0.00631 0.00103 0.00322
Cl11 -0.00007 -0.00118 -0.00041
Cl12 -0.00026 0.00047 0.00064
Cl13 -0.00032 -0.00035 0.00125
Cl14 0.00036 -0.00029 -0.00070
Cl15 0.00147 -0.00216 -0.00084
Cl16 0.00107 0.00038 -0.00121
Cl17 0.00041 0.00127 0.00201
Cl18 -0.00133 -0.00358 0.00041
Cl19 -0.00601 0.00349 -0.05448
Cl20 0.00066 0.00038 -0.00179
Cl21 -0.00125 0.00263 0.00212
Cl22 -0.00017 -0.00183 0.01576
Cl23 0.00108 -0.00052 0.00108
Cl24 0.00051 0.00016 0.00675
Cu1 0.00201 -0.00056 0.00026
Cu2 0.01356 -0.00506 0.00643
Cu3 -0.00062 -0.00101 -0.00204
Cu4 0.00196 -0.00093 0.00097
Ag1 0.00088 0.00103 -0.00043
Ag2 0.00018 -0.00085 -0.00307

Cl19 moved by -0.00002 -0.00218 -0.01484; energy -88166.710528
Li1 -0.00065 -0.00022 0.00136
Li2 -0.00022 0.00100 0.00138
Li3 -0.00015 0.00010 -0.00002
Li4 0.00177 -0.00290 -0.00473
Li5 -0.00016 0.00099 -0.00063
Na1 -0.00010 0.00022 -0.00059
Na2 0.00075 -0.00164 -0.00032
Na3 -0.00355 -0.00249 -0.00656
Na4 0.00501 0.00316 -0.00641
Na5 0.00002 0.00057 0.00026
Na6 0.00020 -0.00051 0.00056
Na7 0.00063 0.00154 -0.00027
Na8 0.00025 -0.00021 -0.00170
Na9 0.00050 0.00072 0.00038
Na10 0.00040 0.00004 -0.00065
Na11 0.00406 0.00575 -0.00756
Na12 -0.00054 0.00031 0.00056
Na13 0.00032 -0.00073 0.00093
Cl1 -0.00009 0.00036 -0.00012
Cl2 -0.00025 -0.00002 -0.00012
Cl3 -0.00076 0.00028 -0.00039
Cl4 0.00193 -0.00133 0.00070
Cl5 -0.00161 0.00024 0.00048
Cl6 -0.00708 -0.00518 0.00138
Cl7 0.00109 -0.00234 0.00027
Cl8 -0.00044 -0.00022 0.00006
Cl9 0.00140 -0.00195 0.00170
Cl10 0.00638 -0.00006 -0.00331
Cl11 0.00031 -0.00059 -0.00067
Cl12 -0.00010 0.00073 -0.00068
Cl13 -0.00049 -0.00071 -0.00073
Cl14 0.00020 -0.00012 -0.00102
Cl15 -0.00256 -0.00074 -0.00264
Cl16 -0.00111 -0.00177 0.00039
Cl17 0.00120 -0.00029 -0.00011
Cl18 -0.00059 0.00212 0.00124
Cl19 0.00639 -0.00424 0.05616
Cl20 0.00108 0.00173 0.00047
Cl21 -0.00058 -0.00095 -0.00076
Cl22 0.00032 0.00262 -0.01425
Cl23 0.00076 -0.00030 -0.00044
Cl24 0.00117 0.00048 -0.00603
Cu1 -0.00101 0.00086 -0.00067
Cu2 -0.01469 0.00574 -0.01037
Cu3 -0.00118 -0.00074 -0.00101
Cu4 0.00200 -0.00096 0.00246
Ag1 0.00015 0.00024 0.00072
Ag2 -0.00037 0.00140 0.00133

Cl20 moved by 0.01500 0.00000 0.00000; energy -88166.710427
Li1 -0.00027 0.00017 0.00097
Li2 -0.00021 0.00006 -0.00066
Li3 0.00105 0.00041 0.00017
Li4 0.00005 0.00051 -0.00059
Li5 -0.00141 0.00194 -0.00001
Na1 0.00405 -0.00438 -0.00034
Na2 0.00474 0.00004 0.00512
Na3 0.00025 0.00095 -0.00036
Na4 0.00073 0.00022 -0.00040
Na5 -0.00059 0.00020 -0.00019
Na6 -0.00061 -0.00060 0.00022
Na7 -0.00023 0.00050 -0.00087
Na8 -0.00084 0.00070 0.00018
Na9 -0.00180 0.00032 0.00081
Na10 0.00611 0.00223 0.00445
Na11 0.00680 -0.00619 -0.00239
Na12 0.00021 0.00073 -0.00044
Na13 -0.00009 0.00012 0.00010
Cl1 -0.00027 0.00066 0.00074
Cl2 -0.00013 -0.00012 0.00065
Cl3 -0.00082 -0.00048 -0.00033
Cl4 -0.00190 0.00037 0.00129
Cl5 0.00427 -0.00362 -0.00369
Cl6 -0.00078 -0.00048 0.00027
Cl7 0.00823 0.00357 0.00482
Cl8 0.00180 -0.00162 0.00200
Cl9 0.00257 -0.00097 0.00127
Cl10 0.00083 0.00069 -0.00037
Cl11 0.00342 -0.00141 -0.00278
Cl12 0.00030 0.00083 -0.00014
Cl13 -0.00046 -0.00067 0.00033
Cl14 0.00087 -0.00005 -0.00094
Cl15 -0.00046 -0.00165 -0.00174
Cl16 0.00463 -0.00230 0.00153
Cl17 -0.00061 0.00011 0.00087
Cl18 -0.00173 -0.00021 0.00120
Cl19 -0.00177 -0.00011 0.00054
Cl20 -0.06985 -0.01942 0.01902
Cl21 -0.00146 0.00255 0.00034
Cl22 -0.00085 0.00035 0.00092
Cl23 0.00039 -0.00047 0.00015
Cl24 0.00071 0.00035 0.00029
Cu1 0.03397 0.02663 -0.03012
Cu2 0.00097 0.00128 -0.00074
Cu3 -0.00094 -0.00130 -0.00127
Cu4 0.00169 -0.00085 0.00171
Ag1 -0.00047 0.00032 -0.00082
Ag2 -0.00009 0.00006 -0.00081

Cl20 moved by -0.01500 0.00000 0.00000; energy -88166.710397
Li1 -0.00067 -0.00017 0.00028
Li2 -0.00079 0.00019 -0.00038
Li3 -0.00076 -0.00004 -0.00087
Li4 0.00022 0.00129 -0.00044
Li5 0.00076 0.00039 -0.00014
Na1 -0.00407 0.00407 0.00026
Na2 -0.00415 -0.00194 -0.00591
Na3 -0.00026 -0.00010 0.00080
Na4 0.00011 0.00006 -0.00059
Na5 0.00062 -0.00009 -0.00035
Na6 0.00108 -0.00020 0.00032
Na7 0.00148 0.00191 -0.00043
Na8 0.00073 0.00015 -0.00131
Na9 0.00272 0.00058 0.00068
Na10 -0.00531 -0.00240 -0.00467
Na11 -0.00674 0.00569 0.00202
Na12 -0.00099 0.00035 -0.00013
Na13 -0.00006 0.00028 0.00003
Cl1 -0.00035 0.00042 0.00015
Cl2 0.00014 -0.00020 -0.00004
Cl3 -0.00075 0.00030 0.00003
Cl4 -0.00001 -0.00154 0.00162
Cl5 -0.00768 0.00468 0.00436
Cl6 -0.00062 -0.00038 0.00065
Cl7 -0.00857 -0.00560 -0.00483
Cl8 -0.00257 0.00158 -0.00158
Cl9 0.00041 -0.00199 0.00110
Cl10 -0.00087 0.00028 0.00029
Cl11 -0.00310 -0.00039 0.00163
Cl12 -0.00066 0.00039 0.00008
Cl13 -0.00037 -0.00040 0.00019
Cl14 -0.00031 -0.00035 -0.00078
Cl15 -0.00066 -0.00123 -0.00173
Cl16 -0.00456 0.00087 -0.00228
Cl17 0.00220 0.00084 0.00099
Cl18 -0.00020 -0.00128 0.00048
Cl19 0.00148 -0.00014 0.00096
Cl20 0.07232 0.02328 -0.02192
Cl21 -0.00042 -0.00079 0.00105
Cl22 0.00102 0.00038 0.00089
Cl23 0.00145 -0.00035 0.00048
Cl24 0.00098 0.00031 0.00026
Cu1 -0.03402 -0.02787 0.03127
Cu2 -0.00103 -0.00080 -0.00266
Cu3 -0.00085 -0.00046 -0.00178
Cu4 0.00227 -0.00103 0.00173
Ag1 0.00150 0.00097 0.00113
Ag2 -0.00007 0.00048 -0.00092

Cl20 moved by 0.00001 0.01500 0.00000; energy -88166.710458
Li1 -0.00023 0.00063 0.00053
Li2 -0.00078 0.00003 -0.00104
Li3 0.00036 0.00069 -0.00104
Li4 0.00021 -0.00120 -0.00091
Li5 -0.00030 0.00069 -0.00022
Na1 -0.00359 0.00741 0.00053
Na2 0.00157 0.00119 0.00211
Na3 0.00042 0.00042 0.00109
Na4 0.00021 -0.00077 0.00011
Na5 0.00000 -0.00074 -0.00033
Na6 0.00027 -0.00008 0.00045
Na7 0.00080 0.00170 -0.00075
Na8 -0.00014 0.00011 -0.00010
Na9 0.00053 0.00153 0.00076
Na10 0.00249 0.00266 0.00206
Na11 -0.00687 0.00883 0.00265
Na12 -0.00024 0.00000 0.00022
Na13 -0.00037 -0.00022 -0.00006
Cl1 -0.00018 0.00109 0.00069
Cl2 -0.00002 -0.00068 0.00078
Cl3 -0.00101 0.00021 -0.00015
Cl4 0.00020 -0.00193 0.00102
Cl5 -0.00355 -0.00007 0.00166
Cl6 -0.00054 0.00064 0.00023
Cl7 0.00615 0.00026 0.00340
Cl8 -0.00228 0.00044 -0.00108
Cl9 0.00199 -0.00094 0.00119
Cl10 0.00011 0.00137 0.00016
Cl11 0.00095 -0.00234 -0.00068
Cl12 0.00007 0.00094 -0.00033
Cl13 -0.00065 -0.00067 0.00031
Cl14 0.00033 -0.00041 -0.00063
Cl15 -0.00075 -0.00110 -0.00205
Cl16 -0.00123 -0.00137 -0.00106
Cl17 0.00019 -0.00096 -0.00037
Cl18 -0.00056 0.00298 0.00320
Cl19 -0.00302 0.00705 -0.00097
Cl20 -0.01983 -0.06589 0.01580
Cl21 -0.00012 0.00518 -0.00101
Cl22 0.00006 0.00271 0.00341
Cl23 0.00094 -0.00088 0.00005
Cl24 0.00080 0.00094 0.00013
Cu1 0.02685 0.03055 -0.02860
Cu2 -0.00003 0.00247 -0.00009
Cu3 -0.00139 -0.00073 -0.00135
Cu4 0.00195 -0.00125 0.00181
Ag1 0.00019 0.00042 -0.00071
Ag2 0.00006 -0.00093 -0.00081

Cl20 moved by -0.00001 -0.01500 0.00000; energy -88166.710424
Li1 -0.00072 -0.00063 0.00071
Li2 -0.00022 0.00022 0.00001
Li3 -0.00005 -0.00031 0.00035
Li4 0.00004 0.00300 -0.00011
Li5 -0.00036 0.00165 0.00007
Na1 0.00323 -0.00725 -0.00058
Na2 -0.00093 -0.00302 -0.00267
Na3 -0.00045 0.00042 -0.00064
Na4 0.00065 0.00105 -0.00111
Na5 0.00003 0.00086 -0.00021
Na6 0.00021 -0.00071 0.00009
Na7 0.00046 0.00071 -0.00053
Na8 0.00004 0.00073 -0.00104
Na9 0.00038 -0.00061 0.00073
Na10 -0.00187 -0.00299 -0.00252
Na11 0.00711 -0.00932 -0.00306
Na12 -0.00053 0.00108 -0.00078
Na13 0.00020 0.00063 0.00018
Cl1 -0.00043 0.00000 0.00022
Cl2 0.00002 0.00036 -0.00016
Cl3 -0.00057 -0.00040 -0.00015
Cl4 -0.00218 0.00083 0.00188
Cl5 0.00023 0.00102 -0.00108
Cl6 -0.00086 -0.00150 0.00069
Cl7 -0.00641 -0.00215 -0.00335
Cl8 0.00152 -0.00051 0.00151
Cl9 0.00099 -0.00203 0.00120
Cl10 -0.00014 -0.00038 -0.00024
Cl11 -0.00072 0.00056 -0.00039
Cl12 -0.00043 0.00026 0.00028
Cl13 -0.00017 -0.00039 0.00021
Cl14 0.00023 0.00000 -0.00109
Cl15 -0.00036 -0.00178 -0.00144
Cl16 0.00119 -0.00001 0.00025
Cl17 0.00141 0.00191 0.00222
Cl18 -0.00135 -0.00440 -0.00145
Cl19 0.00283 -0.00750 0.00253
Cl20 0.02292 0.06851 -0.01842
Cl21 -0.00170 -0.00333 0.00233
Cl22 0.00011 -0.00204 -0.00166
Cl23 0.00090 0.00006 0.00059
Cl24 0.00089 -0.00028 0.00042
Cu1 -0.02730 -0.03092 0.02950
Cu2 -0.00003 -0.00204 -0.00333
Cu3 -0.00041 -0.00102 -0.00168
Cu4 0.00201 -0.00064 0.00163
Ag1 0.00084 0.00086 0.00100
Ag2 -0.00024 0.00146 -0.00091

Cl20 moved by 0.00002 0.00218 0.01484; energy -88166.710482
Li1 -0.00106 -0.00064 -0.00098
Li2 0.00004 0.00074 -0.00179
Li3 0.00059 -0.00059 -0.00181
Li4 -0.00006 0.00080 0.00036
Li5 0.00006 0.00040 -0.00020
Na1 -0.00084 0.00153 0.00190
Na2 0.00518 0.00094 0.00978
Na3 -0.00054 0.00131 -0.00019
Na4 0.00068 -0.00012 -0.00054
Na5 -0.00009 0.00026 0.00002
Na6 0.00029 -0.00040 -0.00053
Na7 0.00072 0.00150 -0.00127
Na8 -0.00021 0.00055 -0.00003
Na9 0.00048 0.00061 0.00201
Na10 0.00580 0.00312 0.00678
Na11 -0.00335 0.00362 0.00279
Na12 -0.00047 0.00081 -0.00082
Na13 -0.00018 0.00011 -0.00071
Cl1 -0.00025 0.00051 0.00069
Cl2 -0.00008 -0.00004 0.00126
Cl3 -0.00082 0.00019 0.00044
Cl4 -0.00283 -0.00269 0.00058
Cl5 -0.00638 0.00344 0.00218
Cl6 -0.00075 -0.00020 -0.00002
Cl7 0.00160 0.00000 -0.00066
Cl8 0.00126 -0.00127 0.00065
Cl9 0.00149 -0.00120 0.00046
Cl10 -0.00015 0.00067 -0.00039
Cl11 -0.00221 -0.00064 0.00070
Cl12 -0.00032 0.00031 0.00040
Cl13 -0.00013 -0.00068 0.00096
Cl14 0.00034 0.00001 -0.00015
Cl15 -0.00053 -0.00146 -0.00157
Cl16 0.00160 -0.00152 -0.00068
Cl17 0.00221 0.00045 0.00938
Cl18 -0.00073 0.00200 0.00235
Cl19 0.00035 -0.00171 -0.00025
Cl20 0.01840 0.00869 -0.06313
Cl21 -0.00109 -0.00080 0.00053
Cl22 0.00025 0.00343 0.00316
Cl23 0.00068 -0.00050 0.00212
Cl24 0.00094 0.00029 0.00105
Cu1 -0.02232 -0.02101 0.02796
Cu2 0.00012 0.00004 -0.00101
Cu3 -0.00060 -0.00044 -0.00155
Cu4 0.00212 -0.00102 0.00137
Ag1 0.00047 0.00042 -0.00023
Ag2 0.00035 0.00019 -0.00136

Cl20 moved by -0.00002 -0.00218 -0.01484; energy -88166.710497
Li1 0.00010 0.00064 0.00223
Li2 -0.00103 -0.00047 0.00075
Li3 -0.00028 0.00096 0.00112
Li4 0.00032 0.00101 -0.00138
Li5 -0.00071 0.00194 0.00005
Na1 0.00086 -0.00204 -0.00202
Na2 -0.00503 -0.00295 -0.01114
Na3 0.00051 -0.00045 0.00065
Na4 0.00016 0.00040 -0.00045
Na5 0.00013 -0.00014 -0.00056
Na6 0.00019 -0.00040 0.00108
Na7 0.00055 0.00092 -0.00002
Na8 0.00011 0.00029 -0.00110
Na9 0.00044 0.00030 -0.00052
Na10 -0.00486 -0.00326 -0.00702
Na11 0.00321 -0.00381 -0.00299
Na12 -0.00030 0.00027 0.00026
Na13 0.00002 0.00030 0.00085
Cl1 -0.00037 0.00057 0.00021
Cl2 0.00007 -0.00028 -0.00064
Cl3 -0.00076 -0.00037 -0.00075
Cl4 0.00086 0.00153 0.00229
Cl5 0.00302 -0.00243 -0.00160
Cl6 -0.00065 -0.00066 0.00094
Cl7 -0.00176 -0.00191 0.00079
Cl8 -0.00202 0.00121 -0.00020
Cl9 0.00147 -0.00178 0.00191
Cl10 0.00012 0.00032 0.00031
Cl11 0.00252 -0.00116 -0.00181
Cl12 -0.00004 0.00090 -0.00046
Cl13 -0.00069 -0.00039 -0.00044
Cl14 0.00022 -0.00041 -0.00158
Cl15 -0.00058 -0.00143 -0.00191
Cl16 -0.00164 0.00014 -0.00013
Cl17 -0.00057 0.00049 -0.00730
Cl18 -0.00118 -0.00344 -0.00065
Cl19 -0.00062 0.00146 0.00174
Cl20 -0.01566 -0.00555 0.06181
Cl21 -0.00077 0.00257 0.00087
Cl22 -0.00009 -0.00280 -0.00140
Cl23 0.00117 -0.00030 -0.00152
Cl24 0.00075 0.00036 -0.00049
Cu1 0.02234 0.02039 -0.02808
Cu2 -0.00017 0.00045 -0.00239
Cu3 -0.00121 -0.00133 -0.00151
Cu4 0.00184 -0.00086 0.00207
Ag1 0.00056 0.00086 0.00052
Ag2 -0.00053 0.00036 -0.00038

Cl21 moved by 0.01500 0.00000 0.00000; energy -88166.710468
Li1 0.00002 -0.00028 0.00050
Li2 -0.00052 0.00010 -0.00057
Li3 0.00001 0.00013 -0.00040
Li4 0.00698 0.00376 0.00566
Li5 -0.00125 0.00110 -0.00075
Na1 0.00788 0.00335 -0.00583
Na2 0.00042 -0.00185 -0.00048
Na3 0.00035 0.00033 0.00032
Na4 0.00047 0.00032 -0.00004
Na5 -0.00215 0.00034 -0.00037
Na6 -0.00059 0.00005 -0.00036
Na7 0.00035 0.00118 -0.00065
Na8 -0.00091 0.00044 -0.00070
Na9 -0.00046 0.00070 0.00140
Na10 0.00100 0.00018 -0.00062
Na11 0.00048 -0.00047 -0.00020
Na12 0.00378 0.00129 0.00263
Na13 0.00081 0.00055 0.00029
Cl1 0.00094 0.00057 0.00084
Cl2 0.00012 0.00002 0.00045
Cl3 -0.00003 -0.00031 -0.00006
Cl4 -0.00083 -0.00058 0.00125
Cl5 -0.00096 0.00049 0.00004
Cl6 0.00170 -0.00200 -0.00100
Cl7 0.00026 -0.00066 0.00012
Cl8 0.00439 0.00222 0.00083
Cl9 0.00709 -0.00239 0.00583
Cl10 0.00374 0.00403 0.00164
Cl11 -0.00005 -0.00189 -0.00226
Cl12 0.01062 0.00084 -0.00928
Cl13 -0.00070 -0.00063 0.00030
Cl14 0.00011 -0.00048 -0.00065
Cl15 -0.00050 -0.00112 -0.00239
Cl16 -0.00007 -0.00066 -0.00035
Cl17 0.00068 0.00057 0.00097
Cl18 -0.00182 -0.00078 0.00002
Cl19 -0.00078 -0.00034 0.00043
Cl20 0.00036 0.00187 -0.00094
Cl21 -0.06279 0.01527 0.01420
Cl22 -0.00081 0.00064 0.00119
Cl23 -0.00043 -0.00026 0.00022
Cl24 -0.00029 -0.00009 -0.00010
Cu1 0.00031 0.00019 -0.00004
Cu2 0.00023 0.00088 -0.00173
Cu3 0.02038 -0.02832 -0.00912
Cu4 0.00058 -0.00187 0.00275
Ag1 -0.00013 0.00018 0.00044
Ag2 0.00205 0.00340 -0.00344

Cl21 moved by -0.01500 0.00000 0.00000; energy -88166.710497
Li1 -0.00096 0.00027 0.00074
Li2 -0.00048 0.00016 -0.00048
Li3 0.00027 0.00023 -0.00031
Li4 -0.00663 -0.00182 -0.00641
Li5 0.00061 0.00124 0.00059
Na1 -0.00822 -0.00406 0.00616
Na2 0.00018 -0.00002 -0.00011
Na3 -0.00037 0.00052 0.00012
Na4 0.00037 -0.00003 -0.00096
Na5 0.00221 -0.00022 -0.00016
Na6 0.00108 -0.00084 0.00090
Na7 0.00091 0.00124 -0.00064
Na8 0.00082 0.00040 -0.00044
Na9 0.00140 0.00021 0.00009
Na10 -0.00043 -0.00053 0.00010
Na11 -0.00070 0.00034 -0.00001
Na12 -0.00477 -0.00023 -0.00348
Na13 -0.00095 -0.00014 -0.00017
Cl1 -0.00157 0.00052 0.00005
Cl2 -0.00011 -0.00033 0.00017
Cl3 -0.00154 0.00012 -0.00025
Cl4 -0.00108 -0.00052 0.00158
Cl5 -0.00237 0.00050 0.00054
Cl6 -0.00316 0.00117 0.00197
Cl7 -0.00046 -0.00125 -0.00006
Cl8 -0.00524 -0.00236 -0.00040
Cl9 -0.00402 -0.00062 -0.00335
Cl10 -0.00374 -0.00299 -0.00171
Cl11 0.00030 0.00003 0.00117
Cl12 -0.01079 0.00036 0.00903
Cl13 -0.00013 -0.00043 0.00022
Cl14 0.00044 0.00007 -0.00107
Cl15 -0.00061 -0.00176 -0.00108
Cl16 0.00003 -0.00072 -0.00045
Cl17 0.00094 0.00039 0.00093
Cl18 -0.00009 -0.00070 0.00165
Cl19 0.00053 0.00005 0.00106
Cl20 0.00140 0.00027 -0.00039
Cl21 0.06063 -0.01213 -0.01243
Cl22 0.00100 0.00006 0.00060
Cl23 0.00234 -0.00052 0.00049
Cl24 0.00200 0.00074 0.00067
Cu1 0.00064 0.00014 -0.00038
Cu2 -0.00029 -0.00043 -0.00167
Cu3 -0.02168 0.02531 0.00535
Cu4 0.00338 -0.00001 0.00070
Ag1 0.00117 0.00110 -0.00014
Ag2 -0.00224 -0.00278 0.00164

Cl21 moved by 0.00001 0.01500 0.00000; energy -88166.710493
Li1 0.00009 -0.00112 0.00063
Li2 -0.00012 -0.00036 0.00007
Li3 -0.00061 -0.00010 -0.00111
Li4 0.00272 0.00544 0.00344
Li5 -0.00016 0.00149 0.00005
Na1 0.00396 0.00312 -0.00344
Na2 -0.00029 -0.00283 -0.00034
Na3 -0.00028 -0.00005 0.00022
Na4 0.00076 0.00060 -0.00077
Na5 -0.00022 0.00122 -0.00011
Na6 0.00011 -0.00034 -0.00002
Na7 0.00057 0.00092 -0.00058
Na8 -0.00027 0.00008 -0.00120
Na9 0.00053 -0.00005 0.00104
Na10 0.00066 -0.00043 0.00051
Na11 0.00004 -0.00169 -0.00034
Na12 -0.00001 0.00234 0.00002
Na13 0.00021 0.00114 -0.00029
Cl1 -0.00073 0.00009 0.00018
Cl2 0.00011 0.00042 0.00014
Cl3 -0.00060 -0.00052 0.00010
Cl4 -0.00114 -0.00031 0.00165
Cl5 -0.00151 0.00057 0.00009
Cl6 -0.00194 -0.00051 0.00136
Cl7 0.00023 -0.00030 0.00029
Cl8 0.00187 0.00036 0.00044
Cl9 -0.00025 -0.00284 -0.00043
Cl10 0.00481 0.00357 0.00208
Cl11 -0.00192 0.00019 0.00190
Cl12 -0.00167 -0.00357 0.00217
Cl13 -0.00064 -0.00054 0.00040
Cl14 0.00005 -0.00015 -0.00082
Cl15 -0.00033 -0.00178 -0.00124
Cl16 -0.00012 -0.00013 -0.00036
Cl17 0.00070 0.00149 0.00097
Cl18 -0.00099 -0.00185 0.00084
Cl19 -0.00057 0.00201 0.00228
Cl20 0.00253 0.00527 -0.00297
Cl21 0.01166 -0.06080 -0.01754
Cl22 -0.00218 0.00536 0.00062
Cl23 0.00382 0.00571 0.01005
Cl24 -0.00030 -0.00023 -0.00260
Cu1 -0.00015 -0.00072 -0.00011
Cu2 0.00072 -0.00020 -0.00205
Cu3 -0.02322 0.03526 0.00693
Cu4 0.00216 -0.00029 0.00144
Ag1 0.00003 -0.00003 0.00073
Ag2 0.00192 0.00509 -0.00435

Cl21 moved by -0.00001 -0.01500 0.00000; energy -88166.710459
Li1 -0.00105 0.00112 0.00061
Li2 -0.00087 0.00062 -0.00111
Li3 0.00091 0.00046 0.00041
Li4 -0.00237 -0.00361 -0.00432
Li5 -0.00048 0.00085 -0.00020
Na1 -0.00402 -0.00357 0.00342
Na2 0.00091 0.00095 -0.00025
Na3 0.00025 0.00091 0.00021
Na4 0.00009 -0.00030 -0.00023
Na5 0.00026 -0.00109 -0.00042
Na6 0.00037 -0.00047 0.00056
Na7 0.00070 0.00149 -0.00071
Na8 0.00017 0.00077 0.00006
Na9 0.00040 0.00095 0.00046
Na10 -0.00011 0.00009 -0.00103
Na11 -0.00026 0.00155 0.00012
Na12 -0.00073 -0.00124 -0.00054
Na13 -0.00037 -0.00073 0.00041
Cl1 0.00010 0.00097 0.00071
Cl2 -0.00011 -0.00074 0.00047
Cl3 -0.00098 0.00034 -0.00040
Cl4 -0.00077 -0.00079 0.00118
Cl5 -0.00181 0.00043 0.00048
Cl6 0.00052 -0.00037 -0.00043
Cl7 -0.00043 -0.00161 -0.00022
Cl8 -0.00263 -0.00042 0.00000
Cl9 0.00320 -0.00012 0.00279
Cl10 -0.00475 -0.00254 -0.00212
Cl11 0.00227 -0.00207 -0.00301
Cl12 0.00128 0.00473 -0.00219
Cl13 -0.00020 -0.00055 0.00013
Cl14 0.00051 -0.00025 -0.00090
Cl15 -0.00078 -0.00111 -0.00222
Cl16 0.00008 -0.00125 -0.00045
Cl17 0.00092 -0.00054 0.00093
Cl18 -0.00093 0.00037 0.00082
Cl19 0.00032 -0.00225 -0.00073
Cl20 -0.00081 -0.00322 0.00169
Cl21 -0.01570 0.06431 0.02033
Cl22 0.00229 -0.00452 0.00115
Cl23 -0.00201 -0.00659 -0.00956
Cl24 0.00198 0.00087 0.00313
Cu1 0.00113 0.00105 -0.00031
Cu2 -0.00076 0.00066 -0.00136
Cu3 0.02337 -0.03897 -0.01130
Cu4 0.00182 -0.00158 0.00199
Ag1 0.00101 0.00131 -0.00042
Ag2 -0.00191 -0.00431 0.00234

Cl21 moved by 0.00002 0.00218 0.01484; energy -88166.710485
Li1 0.00040 -0.00054 0.00054
Li2 -0.00074 0.00066 -0.00069
Li3 -0.00003 0.00041 -0.00216
Li4 0.00501 0.00463 0.00897
Li5 -0.00054 0.00088 -0.00125
Na1 -0.00556 -0.00283 0.00664
Na2 -0.00018 -0.00147 0.00056
Na3 0.00015 0.00060 -0.00068
Na4 0.00075 -0.00056 -0.00189
Na5 0.00008 0.00027 0.00117
Na6 0.00024 -0.00107 0.00030
Na7 0.00066 0.00133 -0.00104
Na8 0.00010 0.00019 -0.00084
Na9 0.00022 0.00074 0.00119
Na10 -0.00011 0.00102 -0.00117
Na11 -0.00016 -0.00022 0.00040
Na12 0.00399 0.00146 0.00609
Na13 -0.00011 -0.00030 -0.00178
Cl1 -0.00043 -0.00026 0.00027
Cl2 0.00038 0.00001 0.00040
Cl3 -0.00088 0.00019 0.00080
Cl4 -0.00094 -0.00060 0.00197
Cl5 -0.00170 0.00013 0.00083
Cl6 -0.00228 0.00061 0.00087
Cl7 0.00002 -0.00084 -0.00022
Cl8 0.00055 0.00040 -0.00095
Cl9 0.00555 -0.00263 0.00277
Cl10 0.00004 0.00087 -0.00194
Cl11 0.00100 -0.00285 -0.00069
Cl12 -0.00983 0.00029 0.00587
Cl13 -0.00028 -0.00050 -0.00013
Cl14 0.00021 -0.00013 -0.00012
Cl15 -0.00040 -0.00140 -0.00056
Cl16 0.00009 -0.00084 -0.00019
Cl17 0.00076 0.00070 0.00190
Cl18 -0.00181 -0.00136 0.00796
Cl19 -0.00038 0.00204 0.00215
Cl20 0.00077 0.00003 -0.00094
Cl21 0.01377 -0.02661 -0.05896
Cl22 0.00097 -0.00097 -0.00017
Cl23 0.00421 0.00734 0.01006
Cl24 0.00204 -0.00045 0.00506
Cu1 0.00075 0.00000 -0.00058
Cu2 0.00010 -0.00037 -0.00082
Cu3 -0.01755 0.02424 0.00747
Cu4 0.00276 -0.00018 0.00049
Ag1 0.00020 0.00092 0.00075
Ag2 -0.00185 -0.00301 0.00229

Cl21 moved by -0.00002 -0.00218 -0.01484; energy -88166.710462
Li1 -0.00137 0.00054 0.00069
Li2 -0.00025 -0.00041 -0.00036
Li3 0.00034 -0.00004 0.00146
Li4 -0.00423 -0.00240 -0.00934
Li5 -0.00010 0.00145 0.00110
Na1 0.00528 0.00220 -0.00655
Na2 0.00079 -0.00041 -0.00116
Na3 -0.00018 0.00024 0.00112
Na4 0.00011 0.00084 0.00090
Na5 -0.00003 -0.00015 -0.00170
Na6 0.00025 0.00028 0.00023
Na7 0.00061 0.00108 -0.00026
Na8 -0.00020 0.00065 -0.00029
Na9 0.00071 0.00016 0.00032
Na10 0.00066 -0.00135 0.00065
Na11 -0.00006 0.00009 -0.00061
Na12 -0.00514 -0.00042 -0.00702
Na13 -0.00007 0.00071 0.00190
Cl1 -0.00020 0.00134 0.00064
Cl2 -0.00039 -0.00033 0.00023
Cl3 -0.00071 -0.00037 -0.00110
Cl4 -0.00097 -0.00050 0.00085
Cl5 -0.00163 0.00086 -0.00025
Cl6 0.00085 -0.00147 0.00006
Cl7 -0.00022 -0.00107 0.00028
Cl8 -0.00127 -0.00046 0.00140
Cl9 -0.00253 -0.00036 -0.00040
Cl10 -0.00010 0.00010 0.00184
Cl11 -0.00076 0.00108 -0.00035
Cl12 0.00960 0.00090 -0.00596
Cl13 -0.00055 -0.00056 0.00066
Cl14 0.00036 -0.00027 -0.00160
Cl15 -0.00071 -0.00148 -0.00291
Cl16 -0.00013 -0.00054 -0.00062
Cl17 0.00086 0.00025 0.00000
Cl18 -0.00014 -0.00014 -0.00610
Cl19 0.00012 -0.00228 -0.00063
Cl20 0.00098 0.00211 -0.00040
Cl21 -0.01635 0.02898 0.06009
Cl22 -0.00079 0.00167 0.00197
Cl23 -0.00241 -0.00832 -0.00955
Cl24 -0.00037 0.00114 -0.00458
Cu1 0.00022 0.00033 0.00017
Cu2 -0.00015 0.00083 -0.00257
Cu3 0.01646 -0.02683 -0.01068
Cu4 0.00121 -0.00170 0.00295
Ag1 0.00084 0.00035 -0.00045
Ag2 0.00176 0.00369 -0.00406

Cl22 moved by 0.01500 0.00000 0.00000; energy -88166.710603
Li1 -0.00090 -0.00146 0.00235
Li2 0.00204 -0.00027 -0.00150
Li3 0.00085 0.00046 -0.00063
Li4 0.00044 0.00117 -0.00120
Li5 -0.00077 0.00114 -0.00006
Na1 0.00056 -0.00032 -0.00016
Na2 0.00427 -0.00579 -0.00064
Na3 0.00013 0.00049 0.00082
Na4 0.00098 0.00016 -0.00008
Na5 -0.00098 0.00030 0.00002
Na6 -0.00055 -0.00011 0.00048
Na7 -0.00035 0.00084 -0.00060
Na8 -0.00114 -0.00021 -0.00052
Na9 -0.00042 0.00120 0.00074
Na10 0.00034 -0.00014 -0.00028
Na11 0.00537 0.00209 0.00337
Na12 0.00043 0.00022 -0.00046
Na13 -0.00024 0.00040 0.00021
Cl1 0.00319 0.00277 0.00217
Cl2 0.00358 -0.00251 0.00314
Cl3 -0.00096 -0.00012 -0.00004
Cl4 -0.00106 -0.00044 0.00131
Cl5 -0.00165 0.00037 0.00038
Cl6 0.00029 0.00032 -0.00140
Cl7 0.01077 -0.00704 -0.00473
Cl8 -0.00030 -0.00039 0.00022
Cl9 0.00180 -0.00172 0.00139
Cl10 0.00588 -0.00002 0.00383
Cl11 0.00170 0.00033 -0.00041
Cl12 0.00006 0.00153 -0.00029
Cl13 0.00437 0.00094 -0.00341
Cl14 0.00064 0.00000 -0.00100
Cl15 -0.00034 -0.00146 -0.00185
Cl16 0.00059 -0.00057 -0.00058
Cl17 0.00008 0.00062 0.00022
Cl18 -0.00115 -0.00082 0.00084
Cl19 -0.00116 -0.00028 0.00050
Cl20 -0.00006 0.00103 -0.00049
Cl21 -0.00184 -0.00137 0.00192
Cl22 -0.04573 0.01528 0.00978
Cl23 0.00033 -0.00023 0.00013
Cl24 -0.00138 -0.00107 -0.00269
Cu1 0.00140 0.00044 0.00027
Cu2 0.00460 0.00533 -0.00769
Cu3 -0.00095 -0.00111 -0.00118
Cu4 0.00126 -0.00145 0.00145
Ag1 -0.00265 0.00006 -0.00024
Ag2 0.00865 -0.00861 -0.00343

Cl22 moved by -0.01500 0.00000 0.00000; energy -88166.710602
Li1 -0.00004 0.00144 -0.00110
Li2 -0.00309 0.00050 0.00034
Li3 -0.00056 -0.00010 -0.00007
Li4 -0.00016 0.00063 0.00018
Li5 0.00012 0.00119 -0.00009
Na1 -0.00055 -0.00016 0.00007
Na2 -0.00367 0.00410 0.00005
Na3 -0.00014 0.00037 -0.00037
Na4 -0.00014 0.00012 -0.00091
Na5 0.00102 -0.00017 -0.00056
Na6 0.00102 -0.00070 0.00006
Na7 0.00162 0.00157 -0.00068
Na8 0.00103 0.00106 -0.00062
Na9 0.00135 -0.00030 0.00075
Na10 0.00023 -0.00020 -0.00024
Na11 -0.00534 -0.00205 -0.00330
Na12 -0.00121 0.00086 -0.00010
Na13 0.00009 0.00001 -0.00008
Cl1 -0.00389 -0.00175 -0.00132
Cl2 -0.00362 0.00225 -0.00258
Cl3 -0.00061 -0.00006 -0.00026
Cl4 -0.00084 -0.00067 0.00151
Cl5 -0.00167 0.00062 0.00019
Cl6 -0.00170 -0.00122 0.00235
Cl7 -0.01115 0.00524 0.00491
Cl8 -0.00044 0.00032 0.00023
Cl9 0.00116 -0.00126 0.00099
Cl10 -0.00581 0.00097 -0.00384
Cl11 -0.00144 -0.00209 -0.00067
Cl12 -0.00045 -0.00030 0.00023
Cl13 -0.00510 -0.00198 0.00385
Cl14 -0.00008 -0.00040 -0.00073
Cl15 -0.00078 -0.00142 -0.00162
Cl16 -0.00064 -0.00082 -0.00022
Cl17 0.00153 0.00033 0.00168
Cl18 -0.00077 -0.00066 0.00085
Cl19 0.00084 0.00001 0.00094
Cl20 0.00180 0.00108 -0.00085
Cl21 -0.00003 0.00310 -0.00053
Cl22 0.04562 -0.01421 -0.00860
Cl23 0.00151 -0.00059 0.00050
Cl24 0.00305 0.00173 0.00324
Cu1 -0.00044 -0.00009 -0.00068
Cu2 -0.00475 -0.00500 0.00491
Cu3 -0.00084 -0.00064 -0.00187
Cu4 0.00271 -0.00042 0.00200
Ag1 0.00368 0.00122 0.00054
Ag2 -0.00840 0.00855 0.00149

Cl22 moved by 0.00001 0.01500 0.00000; energy -88166.710652
Li1 -0.00242 -0.00042 0.00268
Li2 -0.00037 0.00312 -0.00029
Li3 0.00023 -0.00036 0.00021
Li4 0.00035 0.00070 0.00018
Li5 -0.00035 0.00070 0.00010
Na1 -0.00015 -0.00127 0.00021
Na2 -0.00460 0.01150 0.00035
Na3 0.00027 0.00130 -0.00021
Na4 0.00002 -0.00004 -0.00081
Na5 0.00007 -0.00053 -0.00029
Na6 0.00036 -0.00103 0.00048
Na7 0.00096 0.00159 -0.00056
Na8 0.00014 0.00118 -0.00054
Na9 0.00053 0.00007 0.00045
Na10 -0.00014 -0.00065 -0.00035
Na11 0.00115 0.00284 0.00103
Na12 -0.00090 -0.00123 -0.00048
Na13 0.00004 -0.00081 0.00024
Cl1 0.00211 0.00143 0.00159
Cl2 -0.00288 0.00048 -0.00169
Cl3 -0.00082 0.00060 -0.00027
Cl4 -0.00080 -0.00106 0.00153
Cl5 -0.00185 0.00087 0.00023
Cl6 0.00081 0.00074 -0.00122
Cl7 -0.00393 -0.00066 0.00145
Cl8 -0.00049 0.00091 0.00029
Cl9 0.00134 -0.00100 0.00106
Cl10 -0.00319 -0.00028 -0.00238
Cl11 0.00147 0.00012 -0.00040
Cl12 0.00026 0.00066 -0.00024
Cl13 -0.00165 -0.00238 0.00140
Cl14 0.00035 -0.00001 -0.00110
Cl15 -0.00075 -0.00133 -0.00180
Cl16 0.00006 -0.00099 -0.00007
Cl17 0.00104 0.00014 -0.00019
Cl18 -0.00094 -0.00003 0.00071
Cl19 -0.00071 -0.00126 -0.00136
Cl20 0.00085 0.00346 0.00217
Cl21 -0.00063 0.00576 -0.00134
Cl22 0.01476 -0.03947 -0.00351
Cl23 0.00136 0.00242 -0.00061
Cl24 0.00197 0.00403 0.00655
Cu1 0.00063 0.00106 -0.00038
Cu2 0.00209 0.00338 -0.00336
Cu3 -0.00093 -0.00224 -0.00232
Cu4 0.00193 -0.00148 0.00149
Ag1 0.00113 0.00198 0.00023
Ag2 -0.00777 0.00749 0.00115

Cl22 moved by -0.00001 -0.01500 0.00000; energy -88166.710645
Li1 0.00146 0.00043 -0.00142
Li2 -0.00062 -0.00286 -0.00076
Li3 0.00008 0.00073 -0.00090
Li4 -0.00009 0.00109 -0.00120
Li5 -0.00030 0.00163 -0.00025
Na1 0.00017 0.00079 -0.00030
Na2 0.00473 -0.01245 -0.00087
Na3 -0.00029 -0.00045 0.00066
Na4 0.00083 0.00033 -0.00018
Na5 -0.00002 0.00064 -0.00024
Na6 0.00012 0.00023 0.00006
Na7 0.00031 0.00083 -0.00073
Na8 -0.00025 -0.00034 -0.00059
Na9 0.00039 0.00085 0.00104
Na10 0.00069 0.00031 -0.00017
Na11 -0.00132 -0.00296 -0.00120
Na12 0.00014 0.00231 -0.00008
Na13 -0.00020 0.00122 -0.00011
Cl1 -0.00277 -0.00036 -0.00071
Cl2 0.00286 -0.00081 0.00230
Cl3 -0.00076 -0.00078 -0.00003
Cl4 -0.00110 -0.00004 0.00129
Cl5 -0.00147 0.00013 0.00035
Cl6 -0.00223 -0.00162 0.00215
Cl7 0.00378 -0.00132 -0.00139
Cl8 -0.00026 -0.00098 0.00016
Cl9 0.00162 -0.00197 0.00132
Cl10 0.00316 0.00127 0.00231
Cl11 -0.00120 -0.00190 -0.00068
Cl12 -0.00062 0.00057 0.00018
Cl13 0.00082 0.00131 -0.00087
Cl14 0.00021 -0.00039 -0.00063
Cl15 -0.00036 -0.00155 -0.00167
Cl16 -0.00009 -0.00040 -0.00074
Cl17 0.00057 0.00080 0.00209
Cl18 -0.00098 -0.00145 0.00098
Cl19 0.00043 0.00100 0.00281
Cl20 0.00089 -0.00129 -0.00343
Cl21 -0.00122 -0.00412 0.00277
Cl22 -0.01469 0.03960 0.00543
Cl23 0.00049 -0.00320 0.00122
Cl24 -0.00028 -0.00342 -0.00610
Cu1 0.00034 -0.00071 -0.00004
Cu2 -0.00213 -0.00279 -0.00005
Cu3 -0.00088 0.00049 -0.00073
Cu4 0.00203 -0.00040 0.00195
Ag1 -0.00009 -0.00069 0.00006
Ag2 0.00815 -0.00729 -0.00305

Cl22 moved by 0.00002 0.00218 0.01484; energy -88166.710557
Li1 0.00123 0.00186 0.00000
Li2 -0.00182 -0.00029 -0.00097
Li3 -0.00006 0.00084 -0.00106
Li4 -0.00049 0.00220 -0.00008
Li5 -0.00018 0.00127 -0.00060
Na1 0.00005 -0.00038 0.00001
Na2 -0.00103 0.00170 0.00193
Na3 0.00005 -0.00027 -0.00198
Na4 0.00069 0.00039 -0.00220
Na5 0.00016 0.00018 0.00043
Na6 0.00004 -0.00015 0.00074
Na7 0.00068 0.00117 -0.00168
Na8 0.00022 0.00074 -0.00128
Na9 0.00076 -0.00037 0.00069
Na10 0.00029 -0.00021 -0.00122
Na11 0.00351 0.00211 0.00562
Na12 -0.00085 -0.00023 0.00040
Na13 0.00038 -0.00014 -0.00042
Cl1 0.00202 0.00193 0.00067
Cl2 0.00289 -0.00212 0.00108
Cl3 -0.00061 -0.00006 0.00028
Cl4 -0.00076 -0.00030 0.00267
Cl5 -0.00175 0.00071 0.00100
Cl6 -0.00123 0.00007 0.00190
Cl7 -0.01006 0.00459 0.00269
Cl8 -0.00039 0.00029 -0.00033
Cl9 0.00143 -0.00155 0.00127
Cl10 0.00039 -0.00028 -0.00127
Cl11 0.00010 -0.00053 -0.00141
Cl12 0.00016 0.00059 -0.00046
Cl13 -0.00349 -0.00143 0.00201
Cl14 0.00020 -0.00052 -0.00049
Cl15 -0.00040 -0.00149 -0.00109
Cl16 -0.00001 -0.00034 0.00054
Cl17 0.00034 -0.00088 0.00538
Cl18 -0.00099 -0.00115 0.00171
Cl19 0.00603 -0.00269 0.01595
Cl20 0.00089 0.00395 0.00167
Cl21 -0.00060 0.00133 -0.00064
Cl22 0.01172 -0.00953 -0.05220
Cl23 0.00076 -0.00108 -0.00005
Cl24 0.00109 0.00538 0.00673
Cu1 0.00033 -0.00015 -0.00097
Cu2 -0.00981 -0.00744 0.01230
Cu3 -0.00081 -0.00102 -0.00097
Cu4 0.00181 -0.00128 0.00122
Ag1 0.00072 0.00107 0.00231
Ag2 -0.00359 0.00347 0.00015

Cl22 moved by -0.00002 -0.00218 -0.01484; energy -88166.710536
Li1 -0.00219 -0.00188 0.00123
Li2 0.00066 0.00049 -0.00045
Li3 0.00037 -0.00048 0.00036
Li4 0.00075 -0.00039 -0.00093
Li5 -0.00047 0.00106 0.00046
Na1 -0.00003 -0.00011 -0.00009
Na2 0.00166 -0.00361 -0.00257
Na3 -0.00008 0.00112 0.00243
Na4 0.00018 -0.00010 0.00123
Na5 -0.00013 -0.00007 -0.00097
Na6 0.00043 -0.00065 -0.00021
Na7 0.00059 0.00124 0.00040
Na8 -0.00033 0.00011 0.00015
Na9 0.00016 0.00128 0.00081
Na10 0.00026 -0.00013 0.00071
Na11 -0.00339 -0.00208 -0.00559
Na12 0.00007 0.00131 -0.00098
Na13 -0.00054 0.00055 0.00055
Cl1 -0.00266 -0.00086 0.00025
Cl2 -0.00291 0.00182 -0.00045
Cl3 -0.00097 -0.00013 -0.00059
Cl4 -0.00115 -0.00081 0.00013
Cl5 -0.00158 0.00029 -0.00043
Cl6 -0.00018 -0.00091 -0.00096
Cl7 0.00974 -0.00645 -0.00262
Cl8 -0.00035 -0.00036 0.00078
Cl9 0.00154 -0.00142 0.00111
Cl10 -0.00044 0.00125 0.00116
Cl11 0.00013 -0.00124 0.00033
Cl12 -0.00053 0.00061 0.00042
Cl13 0.00271 0.00037 -0.00149
Cl14 0.00036 0.00012 -0.00124
Cl15 -0.00071 -0.00140 -0.00240
Cl16 -0.00003 -0.00104 -0.00135
Cl17 0.00128 0.00187 -0.00359
Cl18 -0.00093 -0.00034 -0.00003
Cl19 -0.00614 0.00232 -0.01413
Cl20 0.00086 -0.00175 -0.00297
Cl21 -0.00125 0.00042 0.00201
Cl22 -0.01061 0.01075 0.05228
Cl23 0.00108 0.00026 0.00069
Cl24 0.00061 -0.00486 -0.00628
Cu1 0.00064 0.00052 0.00060
Cu2 0.00859 0.00738 -0.01406
Cu3 -0.00099 -0.00073 -0.00209
Cu4 0.00215 -0.00060 0.00222
Ag1 0.00031 0.00021 -0.00202
Ag2 0.00348 -0.00297 -0.00182

Cl23 moved by 0.01500 0.00000 0.00000; energy -88166.710603
Li1 0.00489 -0.00293 -0.00071
Li2 -0.00006 -0.00051 -0.00061
Li3 0.00038 -0.00093 -0.00344
Li4 0.00013 0.00080 -0.00097
Li5 -0.00173 0.00039 -0.00023
Na1 0.00061 0.00011 0.00022
Na2 0.00617 0.00269 -0.00518
Na3 0.00031 0.00047 0.00019
Na4 0.00076 0.00057 -0.00101
Na5 -0.00093 0.00037 -0.00046
Na6 -0.00257 -0.00059 0.00049
Na7 -0.00041 0.00147 -0.00107
Na8 -0.00038 0.00049 -0.00065
Na9 -0.00091 -0.00014 0.00033
Na10 0.00092 0.00000 -0.00003
Na11 0.00069 0.00052 -0.00064
Na12 0.00350 -0.00239 -0.00102
Na13 0.00578 0.00421 -0.00429
Cl1 0.00040 0.00059 0.00031
Cl2 0.00512 0.00391 0.00080
Cl3 0.00421 -0.00239 0.00256
Cl4 -0.00097 -0.00050 0.00162
Cl5 -0.00100 0.00072 0.00058
Cl6 -0.00077 -0.00062 0.00055
Cl7 0.00054 -0.00088 -0.00012
Cl8 0.00329 -0.00095 -0.00237
Cl9 0.00194 -0.00124 0.00132
Cl10 0.00010 0.00042 0.00014
Cl11 0.01106 -0.00747 0.00656
Cl12 0.00386 0.00373 0.00022
Cl13 0.00009 -0.00116 0.00010
Cl14 0.00521 -0.00103 -0.00413
Cl15 0.00017 -0.00146 -0.00178
Cl16 0.00002 -0.00092 -0.00007
Cl17 -0.00105 0.00097 0.00121
Cl18 -0.00213 -0.00096 0.00145
Cl19 -0.00033 -0.00005 0.00090
Cl20 0.00034 0.00109 -0.00091
Cl21 -0.00231 0.00377 0.00360
Cl22 -0.00050 0.00080 0.00067
Cl23 -0.04655 -0.00348 0.00502
Cl24 0.00000 -0.00010 0.00034
Cu1 0.00057 0.00008 -0.00028
Cu2 0.00006 0.00025 -0.00163
Cu3 0.00135 0.00231 -0.00003
Cu4 0.00052 -0.00049 0.00233
Ag1 -0.00082 0.00073 0.00083
Ag2 0.00044 -0.00025 -0.00072

Cl23 moved by -0.01500 0.00000 0.00000; energy -88166.710578
Li1 -0.00561 0.00259 0.00184
Li2 -0.00095 0.00077 -0.00043
Li3 -0.00017 0.00126 0.00267
Li4 0.00015 0.00101 -0.00004
Li5 0.00108 0.00194 0.00010
Na1 -0.00061 -0.00060 -0.00031
Na2 -0.00572 -0.00479 0.00487
Na3 -0.00033 0.00038 0.00025
Na4 0.00007 -0.00028 0.00002
Na5 0.00098 -0.00025 -0.00008
Na6 0.00306 -0.00021 0.00004
Na7 0.00167 0.00095 -0.00022
Na8 0.00028 0.00036 -0.00048
Na9 0.00185 0.00105 0.00116
Na10 -0.00035 -0.00034 -0.00048
Na11 -0.00089 -0.00064 0.00042
Na12 -0.00440 0.00372 0.00051
Na13 -0.00580 -0.00358 0.00419
Cl1 -0.00102 0.00049 0.00059
Cl2 -0.00522 -0.00433 -0.00020
Cl3 -0.00588 0.00226 -0.00293
Cl4 -0.00093 -0.00060 0.00121
Cl5 -0.00232 0.00027 -0.00001
Cl6 -0.00063 -0.00024 0.00037
Cl7 -0.00073 -0.00104 0.00019
Cl8 -0.00409 0.00090 0.00288
Cl9 0.00101 -0.00173 0.00105
Cl10 -0.00015 0.00056 -0.00022
Cl11 -0.01062 0.00556 -0.00748
Cl12 -0.00415 -0.00245 -0.00027
Cl13 -0.00093 0.00009 0.00042
Cl14 -0.00455 0.00061 0.00232
Cl15 -0.00129 -0.00142 -0.00169
Cl16 -0.00006 -0.00047 -0.00073
Cl17 0.00267 0.00005 0.00075
Cl18 0.00021 -0.00053 0.00027
Cl19 0.00007 -0.00023 0.00061
Cl20 0.00141 0.00104 -0.00041
Cl21 0.00045 -0.00207 -0.00224
Cl22 0.00068 -0.00008 0.00112
Cl23 0.04798 0.00265 -0.00488
Cl24 0.00170 0.00073 0.00022
Cu1 0.00039 0.00025 -0.00013
Cu2 -0.00012 0.00022 -0.00177
Cu3 -0.00290 -0.00380 -0.00258
Cu4 0.00345 -0.00140 0.00111
Ag1 0.00187 0.00056 -0.00054
Ag2 -0.00060 0.00081 -0.00102

Cl23 moved by 0.00001 0.01500 0.00000; energy -88166.710592
Li1 -0.00157 0.00490 0.00146
Li2 -0.00070 -0.00194 -0.00051
Li3 -0.00059 0.00271 -0.00150
Li4 -0.00059 0.00025 -0.00116
Li5 -0.00005 0.00179 -0.00004
Na1 0.00053 0.00038 -0.00052
Na2 0.00443 0.00462 -0.00515
Na3 0.00014 -0.00091 0.00045
Na4 0.00076 -0.00035 0.00026
Na5 -0.00013 -0.00022 -0.00061
Na6 0.00028 0.00081 0.00033
Na7 0.00052 0.00104 -0.00105
Na8 -0.00017 0.00001 -0.00046
Na9 0.00058 0.00095 0.00073
Na10 0.00058 0.00072 -0.00101
Na11 0.00023 -0.00051 0.00045
Na12 -0.00462 0.00840 0.00108
Na13 0.00355 0.00588 -0.00397
Cl1 -0.00042 0.00160 0.00050
Cl2 0.00361 0.00168 0.00068
Cl3 -0.00301 -0.00027 -0.00146
Cl4 -0.00069 0.00007 0.00133
Cl5 -0.00152 0.00002 0.00063
Cl6 -0.00076 -0.00003 0.00040
Cl7 0.00013 -0.00080 -0.00019
Cl8 -0.00135 -0.00093 0.00102
Cl9 0.00182 -0.00173 0.00158
Cl10 0.00013 0.00105 -0.00012
Cl11 -0.00281 -0.00174 -0.00242
Cl12 0.00273 0.00212 0.00027
Cl13 -0.00075 0.00068 0.00010
Cl14 -0.00093 -0.00131 0.00005
Cl15 -0.00045 -0.00110 -0.00210
Cl16 -0.00022 -0.00053 -0.00029
Cl17 0.00080 0.00847 0.00825
Cl18 -0.00108 -0.00162 -0.00041
Cl19 -0.00035 0.00053 0.00054
Cl20 0.00081 0.00060 -0.00070
Cl21 -0.00079 0.00706 0.00776
Cl22 0.00026 0.00315 -0.00018
Cl23 -0.00218 -0.04662 -0.00135
Cl24 0.00090 0.00516 -0.00094
Cu1 0.00003 -0.00009 -0.00068
Cu2 -0.00021 -0.00018 -0.00102
Cu3 0.00140 -0.00038 -0.00148
Cu4 0.00183 -0.00152 0.00195
Ag1 0.00033 -0.00015 0.00055
Ag2 -0.00040 -0.00172 -0.00107

Cl23 moved by -0.00001 -0.01500 0.00000; energy -88166.710605
Li1 0.00102 -0.00532 -0.00035
Li2 -0.00028 0.00220 -0.00054
Li3 0.00087 -0.00236 0.00078
Li4 0.00086 0.00157 0.00014
Li5 -0.00059 0.00054 -0.00011
Na1 -0.00052 -0.00086 0.00044
Na2 -0.00401 -0.00658 0.00478
Na3 -0.00018 0.00177 0.00000
Na4 0.00009 0.00064 -0.00125
Na5 0.00017 0.00035 0.00007
Na6 0.00019 -0.00161 0.00020
Na7 0.00075 0.00136 -0.00024
Na8 0.00007 0.00083 -0.00067
Na9 0.00035 -0.00005 0.00077
Na10 -0.00002 -0.00107 0.00049
Na11 -0.00045 0.00038 -0.00067
Na12 0.00344 -0.00678 -0.00150
Na13 -0.00348 -0.00531 0.00387
Cl1 -0.00021 -0.00052 0.00040
Cl2 -0.00366 -0.00200 -0.00007
Cl3 0.00144 0.00006 0.00116
Cl4 -0.00123 -0.00118 0.00149
Cl5 -0.00180 0.00098 -0.00005
Cl6 -0.00064 -0.00084 0.00053
Cl7 -0.00033 -0.00110 0.00025
Cl8 0.00062 0.00085 -0.00059
Cl9 0.00114 -0.00124 0.00079
Cl10 -0.00017 -0.00007 0.00004
Cl11 0.00302 0.00002 0.00133
Cl12 -0.00305 -0.00091 -0.00033
Cl13 -0.00006 -0.00174 0.00042
Cl14 0.00147 0.00092 -0.00176
Cl15 -0.00066 -0.00179 -0.00137
Cl16 0.00018 -0.00085 -0.00051
Cl17 0.00082 -0.00767 -0.00653
Cl18 -0.00085 0.00012 0.00212
Cl19 0.00010 -0.00082 0.00096
Cl20 0.00093 0.00154 -0.00063
Cl21 -0.00106 -0.00525 -0.00626
Cl22 -0.00010 -0.00248 0.00200
Cl23 0.00399 0.04571 0.00199
Cl24 0.00079 -0.00441 0.00147
Cu1 0.00094 0.00042 0.00027
Cu2 0.00016 0.00064 -0.00239
Cu3 -0.00311 -0.00143 -0.00151
Cu4 0.00214 -0.00036 0.00149
Ag1 0.00071 0.00142 -0.00026
Ag2 0.00021 0.00227 -0.00067

Cl23 moved by 0.00002 0.00218 0.01484; energy -88166.710610
Li1 -0.00066 0.00044 0.00419
Li2 -0.00115 -0.00045 0.00042
Li3 -0.00258 -0.00076 -0.00127
Li4 -0.00012 0.00092 -0.00265
Li5 -0.00030 0.00152 -0.00107
Na1 0.00010 -0.00034 -0.00198
Na2 -0.00555 -0.00578 0.00719
Na3 0.00060 -0.00009 -0.00004
Na4 0.00003 0.00097 -0.00102
Na5 -0.00006 -0.00041 -0.00042
Na6 -0.00005 -0.00029 0.00204
Na7 0.00070 0.00065 -0.00075
Na8 -0.00007 0.00042 -0.00104
Na9 0.00010 0.00042 -0.00054
Na10 0.00086 -0.00065 -0.00203
Na11 0.00010 0.00053 -0.00086
Na12 -0.00255 0.00362 0.00243
Na13 -0.00265 -0.00211 0.00468
Cl1 -0.00014 0.00081 0.00001
Cl2 0.00160 0.00092 -0.00099
Cl3 0.00175 -0.00163 0.00004
Cl4 -0.00057 -0.00027 0.00166
Cl5 -0.00136 0.00078 0.00134
Cl6 -0.00070 -0.00045 0.00108
Cl7 0.00028 -0.00129 0.00047
Cl8 -0.00256 0.00055 0.00129
Cl9 0.00153 -0.00139 0.00249
Cl10 0.00027 0.00058 0.00019
Cl11 0.00921 -0.00673 0.00272
Cl12 0.00121 0.00161 -0.00091
Cl13 -0.00081 -0.00018 -0.00061
Cl14 -0.00346 0.00044 0.00061
Cl15 -0.00054 -0.00179 -0.00159
Cl16 -0.00014 -0.00059 0.00041
Cl17 0.00072 0.00919 0.00631
Cl18 -0.00123 -0.00244 0.00824
Cl19 -0.00011 -0.00019 0.00150
Cl20 0.00069 0.00073 0.00120
Cl21 -0.00105 0.01160 0.01018
Cl22 -0.00007 -0.00014 0.00050
Cl23 0.00507 -0.00883 -0.04411
Cl24 0.00080 -0.00054 -0.00063
Cu1 0.00034 0.00005 -0.00119
Cu2 -0.00011 0.00029 -0.00199
Cu3 0.00165 0.00048 0.00090
Cu4 0.00131 -0.00057 0.00238
Ag1 0.00003 0.00091 0.00089
Ag2 -0.00034 -0.00052 0.00030

Cl23 moved by -0.00002 -0.00218 -0.01484; energy -88166.710604
Li1 -0.00025 -0.00049 -0.00294
Li2 0.00015 0.00071 -0.00148
Li3 0.00275 0.00106 0.00038
Li4 0.00036 0.00089 0.00163
Li5 -0.00034 0.00081 0.00092
Na1 -0.00008 -0.00014 0.00190
Na2 0.00591 0.00366 -0.00760
Na3 -0.00064 0.00095 0.00048
Na4 0.00082 -0.00068 0.00002
Na5 0.00011 0.00053 -0.00012
Na6 0.00054 -0.00052 -0.00150
Na7 0.00057 0.00176 -0.00054
Na8 -0.00003 0.00042 -0.00009
Na9 0.00083 0.00048 0.00204
Na10 -0.00032 0.00031 0.00152
Na11 -0.00032 -0.00065 0.00065
Na12 0.00173 -0.00250 -0.00303
Na13 0.00265 0.00268 -0.00465
Cl1 -0.00048 0.00026 0.00089
Cl2 -0.00158 -0.00122 0.00162
Cl3 -0.00334 0.00146 -0.00033
Cl4 -0.00135 -0.00083 0.00117
Cl5 -0.00198 0.00021 -0.00077
Cl6 -0.00070 -0.00041 -0.00016
Cl7 -0.00047 -0.00062 -0.00040
Cl8 0.00178 -0.00061 -0.00084
Cl9 0.00143 -0.00159 -0.00013
Cl10 -0.00031 0.00040 -0.00028
Cl11 -0.00886 0.00488 -0.00381
Cl12 -0.00158 -0.00042 0.00086
Cl13 -0.00001 -0.00089 0.00113
Cl14 0.00407 -0.00084 -0.00234
Cl15 -0.00057 -0.00109 -0.00187
Cl16 0.00010 -0.00079 -0.00122
Cl17 0.00091 -0.00843 -0.00450
Cl18 -0.00068 0.00100 -0.00674
Cl19 -0.00014 -0.00009 0.00000
Cl20 0.00105 0.00140 -0.00250
Cl21 -0.00082 -0.00961 -0.00863
Cl22 0.00024 0.00085 0.00129
Cl23 -0.00368 0.00790 0.04441
Cl24 0.00090 0.00118 0.00120
Cu1 0.00063 0.00029 0.00078
Cu2 0.00005 0.00017 -0.00140
Cu3 -0.00286 -0.00198 -0.00346
Cu4 0.00266 -0.00130 0.00105
Ag1 0.00101 0.00037 -0.00059
Ag2 0.00017 0.00107 -0.00202

Cl24 moved by 0.01500 0.00000 0.00000; energy -88166.710593
Li1 0.00019 -0.00046 0.00075
Li2 0.00092 0.00203 -0.00001
Li3 0.00059 -0.00015 -0.00040
Li4 0.00025 0.00087 -0.00055
Li5 -0.00130 0.00146 -0.00045
Na1 0.00034 -0.00023 -0.00020
Na2 0.00052 -0.00098 -0.00026
Na3 0.00822 0.00626 -0.00666
Na4 0.00501 0.00180 0.00356
Na5 -0.00084 -0.00046 -0.00018
Na6 -0.00068 -0.00019 0.00067
Na7 -0.00042 0.00139 -0.00015
Na8 -0.00083 0.00002 -0.00057
Na9 0.00009 0.00051 0.00064
Na10 0.00051 -0.00013 -0.00027
Na11 0.00007 -0.00009 -0.00026
Na12 0.00597 0.00551 -0.00566
Na13 0.00588 -0.00552 -0.00132
Cl1 0.00704 -0.00086 -0.00289
Cl2 0.00048 -0.00044 0.00005
Cl3 0.00254 0.00193 0.00039
Cl4 0.00233 -0.00280 0.00450
Cl5 -0.00152 0.00040 0.00051
Cl6 -0.00063 -0.00037 0.00064
Cl7 -0.00008 -0.00104 0.00022
Cl8 0.00004 0.00013 0.00003
Cl9 0.00163 -0.00161 0.00122
Cl10 -0.00025 0.00037 -0.00069
Cl11 0.00008 -0.00098 -0.00036
Cl12 0.00495 -0.00283 0.00136
Cl13 0.00424 0.00379 0.00005
Cl14 0.00063 -0.00016 -0.00113
Cl15 0.00277 -0.00201 -0.00321
Cl16 0.00034 -0.00054 -0.00064
Cl17 -0.00030 0.00024 0.00104
Cl18 -0.00184 -0.00074 0.00089
Cl19 -0.00115 -0.00001 0.00042
Cl20 0.00074 0.00103 -0.00056
Cl21 -0.00208 -0.00026 0.00207
Cl22 -0.00212 0.00146 0.00097
Cl23 0.00007 -0.00034 0.00025
Cl24 -0.04784 -0.00917 0.00189
Cu1 0.00099 0.00044 -0.00076
Cu2 0.00033 0.00028 -0.00176
Cu3 -0.00041 -0.00030 -0.00180
Cu4 -0.00052 -0.00126 0.00155
Ag1 -0.00094 0.00149 -0.00008
Ag2 0.00599 0.00249 0.00715

Cl24 moved by -0.01500 0.00000 0.00000; energy -88166.710568
Li1 -0.00113 0.00046 0.00049
Li2 -0.00203 -0.00162 -0.00100
Li3 -0.00030 0.00051 -0.00029
Li4 0.00003 0.00094 -0.00046
Li5 0.00065 0.00088 0.00031
Na1 -0.00033 -0.00025 0.00011
Na2 0.00009 -0.00089 -0.00034
Na3 -0.00802 -0.00510 0.00676
Na4 -0.00430 -0.00161 -0.00483
Na5 0.00088 0.00058 -0.00036
Na6 0.00115 -0.00060 -0.00013
Na7 0.00169 0.00101 -0.00114
Na8 0.00073 0.00083 -0.00055
Na9 0.00083 0.00039 0.00085
Na10 0.00006 -0.00021 -0.00025
Na11 -0.00028 -0.00003 0.00004
Na12 -0.00689 -0.00469 0.00539
Na13 -0.00586 0.00560 0.00138
Cl1 -0.00784 0.00198 0.00388
Cl2 -0.00047 0.00012 0.00057
Cl3 -0.00416 -0.00216 -0.00071
Cl4 -0.00429 0.00175 -0.00174
Cl5 -0.00180 0.00060 0.00007
Cl6 -0.00077 -0.00050 0.00028
Cl7 -0.00011 -0.00087 -0.00016
Cl8 -0.00078 -0.00021 0.00042
Cl9 0.00133 -0.00136 0.00115
Cl10 0.00018 0.00060 0.00060
Cl11 0.00017 -0.00080 -0.00072
Cl12 -0.00525 0.00397 -0.00139
Cl13 -0.00500 -0.00478 0.00047
Cl14 -0.00008 -0.00024 -0.00060
Cl15 -0.00383 -0.00089 -0.00029
Cl16 -0.00038 -0.00084 -0.00017
Cl17 0.00191 0.00068 0.00087
Cl18 -0.00008 -0.00072 0.00081
Cl19 0.00089 -0.00028 0.00112
Cl20 0.00100 0.00111 -0.00076
Cl21 0.00021 0.00202 -0.00070
Cl22 0.00230 -0.00078 0.00081
Cl23 0.00177 -0.00046 0.00037
Cl24 0.04942 0.00989 -0.00143
Cu1 -0.00004 -0.00011 0.00035
Cu2 -0.00040 0.00018 -0.00164
Cu3 -0.00137 -0.00144 -0.00127
Cu4 0.00449 -0.00062 0.00189
Ag1 0.00198 -0.00022 0.00036
Ag2 -0.00599 -0.00180 -0.00844

Cl24 moved by 0.00001 0.01500 0.00000; energy -88166.710622
Li1 -0.00046 -0.00181 -0.00002
Li2 0.00054 0.00164 -0.00104
Li3 0.00027 -0.00191 -0.00056
Li4 0.00045 0.00168 -0.00092
Li5 -0.00053 0.00087 -0.00056
Na1 -0.00040 -0.00052 -0.00026
Na2 0.00012 -0.00208 0.00009
Na3 0.00583 0.00718 -0.00576
Na4 0.00195 0.00316 0.00148
Na5 0.00012 0.00052 -0.00023
Na6 0.00018 -0.00108 0.00050
Na7 0.00063 0.00063 -0.00040
Na8 0.00018 0.00094 -0.00061
Na9 0.00047 0.00001 0.00091
Na10 0.00016 -0.00130 0.00015
Na11 -0.00047 -0.00031 -0.00028
Na12 0.00456 0.00734 -0.00578
Na13 -0.00441 0.00819 0.00159
Cl1 -0.00163 -0.00084 0.00104
Cl2 -0.00022 0.00096 0.00038
Cl3 0.00198 0.00119 0.00031
Cl4 -0.00314 -0.00020 -0.00032
Cl5 -0.00170 0.00120 0.00031
Cl6 -0.00067 -0.00090 0.00078
Cl7 -0.00060 -0.00074 -0.00006
Cl8 -0.00016 0.00027 -0.00015
Cl9 0.00122 -0.00140 0.00124
Cl10 -0.00026 -0.00004 -0.00011
Cl11 -0.00015 -0.00029 -0.00070
Cl12 -0.00142 0.00023 -0.00099
Cl13 0.00293 0.00190 0.00030
Cl14 0.00023 0.00085 -0.00088
Cl15 -0.00128 -0.00227 -0.00114
Cl16 0.00012 -0.00048 -0.00074
Cl17 0.00090 0.00756 -0.00098
Cl18 -0.00088 0.00229 0.00345
Cl19 0.00008 -0.00114 0.00075
Cl20 0.00089 0.00167 -0.00079
Cl21 -0.00134 0.00033 -0.00004
Cl22 -0.00132 0.00409 0.00557
Cl23 0.00051 0.00433 -0.00123
Cl24 -0.00881 -0.04329 0.00432
Cu1 0.00064 -0.00014 0.00041
Cu2 0.00049 0.00063 -0.00257
Cu3 -0.00035 -0.00107 -0.00066
Cu4 0.00191 0.00007 0.00194
Ag1 0.00027 0.00072 -0.00029
Ag2 0.00257 0.00137 0.00253

Cl24 moved by -0.00001 -0.01500 0.00000; energy -88166.710612
Li1 -0.00051 0.00182 0.00125
Li2 -0.00176 -0.00106 0.00005
Li3 0.00005 0.00227 -0.00013
Li4 -0.00018 0.00013 -0.00009
Li5 -0.00012 0.00146 0.00041
Na1 0.00041 0.00004 0.00018
Na2 0.00050 0.00021 -0.00069
Na3 -0.00560 -0.00621 0.00596
Na4 -0.00114 -0.00285 -0.00252
Na5 -0.00008 -0.00040 -0.00030
Na6 0.00030 0.00027 0.00004
Na7 0.00064 0.00178 -0.00089
Na8 -0.00028 -0.00009 -0.00053
Na9 0.00046 0.00089 0.00058
Na10 0.00039 0.00096 -0.00066
Na11 0.00025 0.00019 0.00006
Na12 -0.00560 -0.00641 0.00551
Na13 0.00473 -0.00833 -0.00159
Cl1 0.00104 0.00190 -0.00015
Cl2 0.00022 -0.00128 0.00024
Cl3 -0.00360 -0.00138 -0.00062
Cl4 0.00122 -0.00091 0.00314
Cl5 -0.00163 -0.00021 0.00026
Cl6 -0.00073 0.00004 0.00014
Cl7 0.00039 -0.00117 0.00012
Cl8 -0.00059 -0.00033 0.00060
Cl9 0.00175 -0.00157 0.00114
Cl10 0.00022 0.00102 0.00003
Cl11 0.00040 -0.00149 -0.00038
Cl12 0.00104 0.00100 0.00094
Cl13 -0.00372 -0.00296 0.00023
Cl14 0.00033 -0.00125 -0.00085
Cl15 0.00015 -0.00060 -0.00232
Cl16 -0.00016 -0.00091 -0.00006
Cl17 0.00072 -0.00644 0.00281
Cl18 -0.00104 -0.00381 -0.00182
Cl19 -0.00033 0.00085 0.00078
Cl20 0.00085 0.00046 -0.00054
Cl21 -0.00051 0.00144 0.00140
Cl22 0.00148 -0.00336 -0.00369
Cl23 0.00134 -0.00524 0.00191
Cl24 0.01029 0.04415 -0.00371
Cu1 0.00033 0.00048 -0.00082
Cu2 -0.00055 -0.00016 -0.00085
Cu3 -0.00146 -0.00069 -0.00240
Cu4 0.00206 -0.00196 0.00149
Ag1 0.00077 0.00058 0.00058
Ag2 -0.00274 -0.00089 -0.00426

Cl24 moved by 0.00002 0.00218 0.01484; energy -88166.710560
Li1 -0.00027 -0.00039 0.00134
Li2 -0.00096 0.00081 0.00251
Li3 -0.00024 -0.00022 0.00037
Li4 0.00041 0.00009 -0.00223
Li5 -0.00046 0.00078 -0.00026
Na1 0.00016 -0.00027 -0.00122
Na2 0.00064 -0.00145 -0.00040
Na3 -0.00466 -0.00322 0.00640
Na4 0.00445 0.00285 0.00691
Na5 -0.00016 -0.00002 -0.00098
Na6 -0.00008 -0.00024 0.00080
Na7 0.00023 0.00136 0.00011
Na8 -0.00014 0.00046 -0.00128
Na9 0.00046 0.00052 0.00024
Na10 0.00067 -0.00041 -0.00055
Na11 -0.00021 0.00015 -0.00136
Na12 -0.00624 -0.00525 0.00765
Na13 -0.00116 0.00197 0.00262
Cl1 -0.00357 0.00106 0.00089
Cl2 0.00003 0.00016 -0.00021
Cl3 0.00044 0.00066 -0.00111
Cl4 0.00161 -0.00236 0.00263
Cl5 -0.00143 0.00044 0.00043
Cl6 -0.00037 -0.00016 0.00140
Cl7 -0.00050 -0.00070 0.00075
Cl8 -0.00047 -0.00026 0.00052
Cl9 0.00156 -0.00139 0.00183
Cl10 -0.00082 0.00029 -0.00024
Cl11 0.00017 -0.00095 -0.00041
Cl12 0.00330 -0.00255 -0.00038
Cl13 0.00221 0.00226 -0.00166
Cl14 0.00015 0.00021 -0.00137
Cl15 -0.00258 -0.00108 -0.00152
Cl16 -0.00018 -0.00104 -0.00009
Cl17 0.00084 -0.00073 0.00012
Cl18 -0.00104 0.00233 0.00327
Cl19 0.00015 -0.00099 0.00718
Cl20 0.00089 0.00101 0.00011
Cl21 -0.00137 -0.00208 0.00587
Cl22 -0.00308 0.00724 0.00721
Cl23 0.00092 -0.00090 -0.00066
Cl24 0.00094 -0.00209 -0.05201
Cu1 0.00026 0.00073 -0.00093
Cu2 -0.00023 0.00049 -0.00392
Cu3 -0.00101 -0.00010 -0.00136
Cu4 0.00165 -0.00063 0.00316
Ag1 0.00045 0.00032 -0.00027
Ag2 0.00868 0.00327 0.01009

Cl24 moved by -0.00002 -0.00218 -0.01484; energy -88166.710551
Li1 -0.00068 0.00040 -0.00010
Li2 -0.00007 -0.00052 -0.00356
Li3 0.00054 0.00058 -0.00107
Li4 -0.00016 0.00172 0.00122
Li5 -0.00019 0.00156 0.00010
Na1 -0.00014 -0.00021 0.00114
Na2 -0.00002 -0.00043 -0.00019
Na3 0.00486 0.00428 -0.00608
Na4 -0.00406 -0.00280 -0.00845
Na5 0.00020 0.00014 0.00045
Na6 0.00055 -0.00056 -0.00026
Na7 0.00104 0.00105 -0.00140
Na8 0.00005 0.00039 0.00015
Na9 0.00047 0.00039 0.00125
Na10 -0.00011 0.00008 0.00003
Na11 -0.00002 -0.00027 0.00114
Na12 0.00523 0.00607 -0.00806
Na13 0.00103 -0.00158 -0.00246
Cl1 0.00293 0.00001 0.00000
Cl2 -0.00002 -0.00048 0.00082
Cl3 -0.00200 -0.00083 0.00082
Cl4 -0.00354 0.00128 0.00021
Cl5 -0.00190 0.00055 0.00015
Cl6 -0.00104 -0.00071 -0.00048
Cl7 0.00029 -0.00121 -0.00069
Cl8 -0.00027 0.00020 -0.00008
Cl9 0.00141 -0.00158 0.00055
Cl10 0.00076 0.00067 0.00012
Cl11 0.00008 -0.00084 -0.00068
Cl12 -0.00364 0.00373 0.00031
Cl13 -0.00302 -0.00331 0.00216
Cl14 0.00041 -0.00061 -0.00036
Cl15 0.00148 -0.00180 -0.00194
Cl16 0.00015 -0.00034 -0.00071
Cl17 0.00078 0.00165 0.00180
Cl18 -0.00088 -0.00387 -0.00161
Cl19 -0.00040 0.00073 -0.00582
Cl20 0.00085 0.00112 -0.00143
Cl21 -0.00049 0.00375 -0.00439
Cl22 0.00319 -0.00637 -0.00531
Cl23 0.00092 0.00010 0.00128
Cl24 0.00060 0.00271 0.05237
Cu1 0.00071 -0.00040 0.00051
Cu2 0.00019 -0.00002 0.00052
Cu3 -0.00079 -0.00164 -0.00169
Cu4 0.00232 -0.00125 0.00027
Ag1 0.00059 0.00097 0.00057
Ag2 -0.00816 -0.00248 -0.01112

Cu1 moved by 0.01500 0.00000 0.00000; energy -88166.710479
Li1 0.00071 0.00039 0.00133
Li2 -0.00242 -0.00073 -0.00091
Li3 -0.00194 0.00061 -0.00091
Li4 0.00129 -0.00010 -0.00089
Li5 0.00095 0.00017 -0.00039
Na1 -0.00198 0.00045 0.00070
Na2 -0.00174 -0.00182 -0.00081
Na3 0.00168 -0.00024 0.00122
Na4 -0.00125 0.00041 0.00025
Na5 0.00027 0.00018 -0.00029
Na6 0.00060 -0.00052 0.00018
Na7 0.00235 0.00116 -0.00173
Na8 0.00169 0.00177 -0.00067
Na9 0.00228 -0.00048 0.00159
Na10 0.00225 0.00094 0.00012
Na11 0.00181 -0.00066 -0.00137
Na12 -0.00100 0.00069 -0.00046
Na13 0.00027 0.00027 0.00014
Cl1 -0.00036 0.00019 0.00089
Cl2 0.00071 0.00020 0.00019
Cl3 -0.00064 0.00025 0.00035
Cl4 0.02836 0.02106 -0.03104
Cl5 -0.00258 0.00321 0.00142
Cl6 0.00015 -0.00056 0.00036
Cl7 -0.00051 -0.00336 -0.00155
Cl8 0.00019 0.00024 -0.00002
Cl9 0.00062 -0.00130 0.00099
Cl10 -0.00131 -0.00001 0.00044
Cl11 -0.00079 -0.00062 -0.00047
Cl12 -0.00056 0.00049 0.00012
Cl13 -0.00093 -0.00039 0.00018
Cl14 -0.00060 -0.00034 -0.00064
Cl15 -0.00112 -0.00140 -0.00178
Cl16 -0.00237 -0.00074 -0.00032
Cl17 0.00034 -0.00051 -0.00113
Cl18 -0.00051 -0.00088 0.00047
Cl19 -0.00029 0.00085 0.00216
Cl20 0.03542 0.02896 -0.02809
Cl21 -0.00109 0.00025 0.00106
Cl22 0.00100 0.00050 0.00072
Cl23 0.00101 -0.00087 0.00023
Cl24 0.00137 0.00048 0.00003
Cu1 -0.06274 -0.05028 0.06069
Cu2 -0.00271 0.00183 -0.00278
Cu3 -0.00034 -0.00065 -0.00175
Cu4 0.00248 -0.00078 0.00150
Ag1 0.00181 0.00132 0.00162
Ag2 0.00024 0.00038 -0.00094

Cu1 moved by -0.01500 0.00000 0.00000; energy -88166.710467
Li1 -0.00165 -0.00038 -0.00008
Li2 0.00140 0.00097 -0.00016
Li3 0.00224 -0.00024 0.00022
Li4 -0.00102 0.00188 -0.00014
Li5 -0.00161 0.00218 0.00025
Na1 0.00201 -0.00096 -0.00079
Na2 0.00239 -0.00004 0.00023
Na3 -0.00168 0.00108 -0.00076
Na4 0.00207 -0.00011 -0.00123
Na5 -0.00023 -0.00006 -0.00025
Na6 -0.00013 -0.00027 0.00036
Na7 -0.00107 0.00123 0.00045
Na8 -0.00179 -0.00093 -0.00043
Na9 -0.00138 0.00140 -0.00011
Na10 -0.00170 -0.00128 -0.00067
Na11 -0.00203 0.00057 0.00113
Na12 0.00022 0.00040 -0.00011
Na13 -0.00042 0.00014 0.00000
Cl1 -0.00027 0.00089 0.00004
Cl2 -0.00071 -0.00051 0.00044
Cl3 -0.00093 -0.00044 -0.00066
Cl4 -0.03073 -0.02325 0.03547
Cl5 -0.00073 -0.00226 -0.00088
Cl6 -0.00154 -0.00029 0.00056
Cl7 0.00037 0.00151 0.00165
Cl8 -0.00094 -0.00031 0.00046
Cl9 0.00235 -0.00166 0.00139
Cl10 0.00128 0.00100 -0.00052
Cl11 0.00107 -0.00118 -0.00062
Cl12 0.00020 0.00072 -0.00017
Cl13 0.00010 -0.00067 0.00035
Cl14 0.00116 -0.00006 -0.00109
Cl15 -0.00001 -0.00149 -0.00170
Cl16 0.00233 -0.00065 -0.00049
Cl17 0.00125 0.00142 0.00299
Cl18 -0.00141 -0.00059 0.00122
Cl19 -0.00002 -0.00107 -0.00061
Cl20 -0.03257 -0.02517 0.02512
Cl21 -0.00076 0.00152 0.00033
Cl22 -0.00084 0.00021 0.00108
Cl23 0.00083 0.00004 0.00039
Cl24 0.00033 0.00018 0.00052
Cu1 0.06308 0.05003 -0.06102
Cu2 0.00265 -0.00139 -0.00065
Cu3 -0.00146 -0.00111 -0.00131
Cu4 0.00150 -0.00109 0.00193
Ag1 -0.00079 -0.00005 -0.00136
Ag2 -0.00041 0.00016 -0.00079

Cu1 moved by 0.00001 0.01500 0.00000; energy -88166.710512
Li1 -0.00020 -0.00017 0.00117
Li2 -0.00134 -0.00079 -0.00102
Li3 0.00088 0.00117 0.00155
Li4 -0.00076 0.00296 -0.00018
Li5 -0.00175 0.00334 0.00044
Na1 0.00050 0.00248 -0.00123
Na2 -0.00047 -0.00193 -0.00121
Na3 -0.00068 -0.00050 -0.00069
Na4 0.00083 0.00239 -0.00154
Na5 0.00018 0.00076 -0.00031
Na6 0.00022 -0.00038 0.00037
Na7 0.00047 -0.00093 0.00024
Na8 0.00107 0.00073 -0.00028
Na9 -0.00050 -0.00033 -0.00049
Na10 0.00139 0.00037 0.00028
Na11 -0.00017 -0.00230 0.00037
Na12 -0.00028 0.00114 -0.00032
Na13 -0.00008 0.00082 0.00000
Cl1 -0.00049 0.00008 0.00071
Cl2 0.00024 0.00068 -0.00038
Cl3 -0.00074 -0.00127 -0.00071
Cl4 0.02043 0.02511 -0.02834
Cl5 0.00055 -0.00237 -0.00049
Cl6 -0.00097 -0.00103 0.00070
Cl7 -0.00033 -0.00063 0.00072
Cl8 -0.00007 -0.00043 0.00091
Cl9 0.00210 -0.00234 0.00160
Cl10 0.00017 0.00025 -0.00044
Cl11 -0.00055 -0.00049 -0.00025
Cl12 -0.00018 0.00020 0.00007
Cl13 -0.00059 -0.00009 0.00005
Cl14 0.00063 -0.00031 -0.00127
Cl15 -0.00042 -0.00195 -0.00145
Cl16 -0.00023 0.00051 -0.00054
Cl17 0.00013 0.00139 0.00021
Cl18 -0.00155 -0.00248 0.00093
Cl19 -0.00029 -0.00122 0.00019
Cl20 0.02890 0.03219 -0.02687
Cl21 -0.00090 0.00000 0.00066
Cl22 0.00035 0.00123 0.00044
Cl23 0.00084 -0.00067 0.00022
Cl24 0.00113 0.00001 0.00089
Cu1 -0.04996 -0.05783 0.05480
Cu2 0.00069 0.00249 0.00054
Cu3 -0.00064 -0.00050 -0.00164
Cu4 0.00202 -0.00031 0.00152
Ag1 0.00076 0.00044 0.00080
Ag2 -0.00030 0.00053 -0.00073

Cu1 moved by -0.00001 -0.01500 0.00000; energy -88166.710508
Li1 -0.00075 0.00017 0.00008
Li2 0.00032 0.00104 -0.00006
Li3 -0.00056 -0.00080 -0.00221
Li4 0.00104 -0.00119 -0.00085
Li5 0.00107 -0.00097 -0.00057
Na1 -0.00045 -0.00298 0.00112
Na2 0.00110 0.00008 0.00064
Na3 0.00066 0.00137 0.00115
Na4 -0.00001 -0.00210 0.00058
Na5 -0.00014 -0.00065 -0.00024
Na6 0.00025 -0.00042 0.00017
Na7 0.00080 0.00331 -0.00152
Na8 -0.00116 0.00013 -0.00083
Na9 0.00141 0.00123 0.00196
Na10 -0.00085 -0.00073 -0.00083
Na11 -0.00005 0.00222 -0.00060
Na12 -0.00050 -0.00005 -0.00024
Na13 -0.00008 -0.00041 0.00014
Cl1 -0.00013 0.00100 0.00021
Cl2 -0.00024 -0.00099 0.00100
Cl3 -0.00084 0.00107 0.00039
Cl4 -0.02334 -0.02649 0.03250
Cl5 -0.00386 0.00330 0.00108
Cl6 -0.00044 0.00013 0.00022
Cl7 0.00021 -0.00130 -0.00061
Cl8 -0.00068 0.00037 -0.00046
Cl9 0.00088 -0.00063 0.00078
Cl10 -0.00022 0.00073 0.00036
Cl11 0.00082 -0.00131 -0.00085
Cl12 -0.00018 0.00101 -0.00013
Cl13 -0.00024 -0.00098 0.00048
Cl14 -0.00006 -0.00010 -0.00046
Cl15 -0.00071 -0.00095 -0.00203
Cl16 0.00020 -0.00189 -0.00026
Cl17 0.00146 -0.00044 0.00168
Cl18 -0.00038 0.00101 0.00076
Cl19 -0.00001 0.00104 0.00130
Cl20 -0.02562 -0.02928 0.02411
Cl21 -0.00096 0.00178 0.00073
Cl22 -0.00018 -0.00054 0.00137
Cl23 0.00100 -0.00015 0.00040
Cl24 0.00058 0.00064 -0.00034
Cu1 0.05040 0.05802 -0.05480
Cu2 -0.00077 -0.00236 -0.00431
Cu3 -0.00116 -0.00126 -0.00141
Cu4 0.00195 -0.00156 0.00191
Ag1 0.00028 0.00084 -0.00051
Ag2 0.00013 0.00000 -0.00101

Cu1 moved by 0.00002 0.00218 0.01484; energy -88166.710479
Li1 0.00080 0.00066 0.00238
Li2 -0.00088 -0.00057 0.00269
Li3 -0.00036 0.00197 0.00057
Li4 -0.00003 0.00148 -0.00079
Li5 -0.00073 0.00181 -0.00024
Na1 0.00059 -0.00060 -0.00087
Na2 -0.00039 -0.00174 0.00202
Na3 0.00093 -0.00064 -0.00028
Na4 0.00129 -0.00107 -0.00142
Na5 0.00018 0.00028 -0.00006
Na6 0.00024 -0.00047 0.00093
Na7 -0.00083 0.00190 0.00007
Na8 0.00002 0.00073 -0.00314
Na9 0.00116 -0.00084 -0.00019
Na10 0.00053 0.00022 -0.00214
Na11 -0.00091 0.00017 0.00009
Na12 -0.00050 0.00055 0.00029
Na13 -0.00007 0.00025 0.00014
Cl1 -0.00024 0.00021 -0.00066
Cl2 0.00090 -0.00020 -0.00189
Cl3 -0.00072 -0.00021 -0.00049
Cl4 -0.02781 -0.02473 0.04093
Cl5 -0.00067 -0.00002 0.00124
Cl6 -0.00092 -0.00097 0.00161
Cl7 0.00040 -0.00226 -0.00160
Cl8 -0.00056 0.00062 -0.00020
Cl9 0.00179 -0.00166 0.00167
Cl10 -0.00053 -0.00012 0.00005
Cl11 -0.00026 -0.00048 -0.00100
Cl12 -0.00011 0.00070 -0.00044
Cl13 -0.00066 -0.00028 -0.00048
Cl14 0.00011 -0.00047 -0.00102
Cl15 0.00012 -0.00112 -0.00142
Cl16 0.00016 -0.00063 0.00080
Cl17 -0.00063 -0.00016 -0.00103
Cl18 -0.00118 -0.00124 0.00157
Cl19 0.00008 0.00028 0.00104
Cl20 -0.02491 -0.02259 0.02773
Cl21 -0.00076 0.00085 0.00030
Cl22 0.00059 0.00032 0.00005
Cl23 0.00084 -0.00093 -0.00062
Cl24 0.00034 0.00089 -0.00044
Cu1 0.05356 0.04630 -0.06962
Cu2 -0.00211 0.00384 0.00001
Cu3 -0.00088 -0.00102 -0.00097
Cu4 0.00160 -0.00105 0.00221
Ag1 0.00163 0.00160 0.00266
Ag2 -0.00020 0.00047 -0.00006

Cu1 moved by -0.00002 -0.00218 -0.01484; energy -88166.710488
Li1 -0.00172 -0.00064 -0.00111
Li2 -0.00016 0.00079 -0.00375
Li3 0.00064 -0.00156 -0.00126
Li4 0.00029 0.00032 -0.00023
Li5 0.00008 0.00053 0.00009
Na1 -0.00056 0.00009 0.00078
Na2 0.00103 -0.00010 -0.00262
Na3 -0.00094 0.00147 0.00072
Na4 -0.00046 0.00139 0.00043
Na5 -0.00014 -0.00016 -0.00048
Na6 0.00024 -0.00031 -0.00039
Na7 0.00212 0.00048 -0.00137
Na8 -0.00011 0.00012 0.00205
Na9 -0.00025 0.00177 0.00169
Na10 0.00003 -0.00056 0.00159
Na11 0.00069 -0.00027 -0.00031
Na12 -0.00028 0.00054 -0.00086
Na13 -0.00008 0.00016 -0.00001
Cl1 -0.00039 0.00088 0.00160
Cl2 -0.00090 -0.00012 0.00252
Cl3 -0.00086 0.00002 0.00019
Cl4 0.02426 0.02201 -0.03663
Cl5 -0.00263 0.00102 -0.00067
Cl6 -0.00048 0.00011 -0.00070
Cl7 -0.00062 0.00034 0.00171
Cl8 -0.00019 -0.00070 0.00065
Cl9 0.00118 -0.00131 0.00070
Cl10 0.00050 0.00112 -0.00014
Cl11 0.00053 -0.00132 -0.00009
Cl12 -0.00025 0.00051 0.00038
Cl13 -0.00018 -0.00078 0.00100
Cl14 0.00045 0.00006 -0.00071
Cl15 -0.00125 -0.00177 -0.00206
Cl16 -0.00020 -0.00075 -0.00161
Cl17 0.00223 0.00112 0.00286
Cl18 -0.00074 -0.00025 0.00013
Cl19 -0.00039 -0.00052 0.00045
Cl20 0.02778 0.02585 -0.02936
Cl21 -0.00110 0.00091 0.00108
Cl22 -0.00043 0.00039 0.00171
Cl23 0.00101 0.00009 0.00124
Cl24 0.00136 -0.00024 0.00101
Cu1 -0.05207 -0.04510 0.06838
Cu2 0.00212 -0.00380 -0.00368
Cu3 -0.00091 -0.00072 -0.00208
Cu4 0.00238 -0.00082 0.00122
Ag1 -0.00061 -0.00035 -0.00241
Ag2 0.00002 0.00007 -0.00167

Cu2 moved by 0.01500 0.00000 0.00000; energy -88166.710599
Li1 0.00022 0.00057 0.00031
Li2 -0.00225 -0.00003 -0.00195
Li3 -0.00057 0.00019 -0.00038
Li4 0.00206 -0.00159 -0.00120
Li5 0.00049 0.00148 -0.00087
Na1 -0.00170 0.00093 -0.00008
Na2 -0.00211 -0.00033 0.00058
Na3 0.00123 0.00158 0.00170
Na4 -0.00245 -0.00082 -0.00103
Na5 0.00160 0.00053 0.00086
Na6 0.00061 -0.00053 0.00065
Na7 0.00100 0.00129 -0.00078
Na8 0.00340 0.00030 -0.00280
Na9 0.00175 -0.00088 0.00005
Na10 0.00066 -0.00004 -0.00038
Na11 0.00377 0.00259 -0.00075
Na12 -0.00124 0.00023 0.00007
Na13 0.00029 -0.00020 0.00030
Cl1 0.00006 0.00054 -0.00009
Cl2 0.00081 -0.00022 -0.00035
Cl3 -0.00073 0.00000 0.00014
Cl4 0.00006 -0.00062 0.00163
Cl5 -0.00144 0.00012 0.00084
Cl6 0.00616 0.00971 -0.00282
Cl7 0.01226 -0.01131 0.00311
Cl8 -0.00011 0.00020 -0.00044
Cl9 0.00046 -0.00149 0.00130
Cl10 -0.00323 0.00028 0.00023
Cl11 -0.00093 -0.00086 -0.00075
Cl12 -0.00059 0.00075 -0.00015
Cl13 -0.00115 -0.00076 0.00044
Cl14 0.00001 -0.00026 -0.00078
Cl15 -0.00178 -0.00120 -0.00181
Cl16 -0.00148 -0.00117 0.00006
Cl17 0.00103 0.00005 0.00144
Cl18 -0.00028 0.00018 0.00074
Cl19 0.01861 -0.00442 0.01636
Cl20 0.00187 0.00107 -0.00051
Cl21 -0.00067 0.00161 0.00071
Cl22 0.00477 0.00252 -0.00899
Cl23 0.00101 -0.00059 0.00026
Cl24 0.00121 0.00085 0.00000
Cu1 -0.00219 0.00089 -0.00245
Cu2 -0.04615 0.00005 -0.00378
Cu3 -0.00056 -0.00106 -0.00155
Cu4 0.00234 -0.00091 0.00181
Ag1 0.00222 0.00166 0.00235
Ag2 0.00166 -0.00085 -0.00125

Cu2 moved by -0.01500 0.00000 0.00000; energy -88166.710601
Li1 -0.00117 -0.00057 0.00093
Li2 0.00125 0.00029 0.00091
Li3 0.00087 0.00017 -0.00032
Li4 -0.00179 0.00340 0.00019
Li5 -0.00114 0.00086 0.00072
Na1 0.00171 -0.00141 0.00000
Na2 0.00272 -0.00154 -0.00118
Na3 -0.00126 -0.00073 -0.00126
Na4 0.00329 0.00111 0.00003
Na5 -0.00156 -0.00041 -0.00139
Na6 -0.00014 -0.00026 -0.00011
Na7 0.00026 0.00113 -0.00051
Na8 -0.00355 0.00055 0.00169
Na9 -0.00083 0.00179 0.00144
Na10 -0.00010 -0.00030 -0.00013
Na11 -0.00391 -0.00268 0.00053
Na12 0.00046 0.00085 -0.00064
Na13 -0.00045 0.00061 -0.00017
Cl1 -0.00069 0.00053 0.00099
Cl2 -0.00081 -0.00010 0.00096
Cl3 -0.00085 -0.00019 -0.00045
Cl4 -0.00195 -0.00048 0.00120
Cl5 -0.00189 0.00087 -0.00027
Cl6 -0.00777 -0.01133 0.00401
Cl7 -0.01344 0.01058 -0.00332
Cl8 -0.00063 -0.00027 0.00088
Cl9 0.00250 -0.00148 0.00107
Cl10 0.00319 0.00071 -0.00031
Cl11 0.00118 -0.00093 -0.00033
Cl12 0.00023 0.00046 0.00009
Cl13 0.00033 -0.00030 0.00009
Cl14 0.00055 -0.00014 -0.00095
Cl15 0.00067 -0.00168 -0.00166
Cl16 0.00144 -0.00022 -0.00087
Cl17 0.00059 0.00091 0.00046
Cl18 -0.00164 -0.00167 0.00095
Cl19 -0.01755 0.00383 -0.01336
Cl20 -0.00013 0.00107 -0.00081
Cl21 -0.00119 0.00014 0.00067
Cl22 -0.00457 -0.00170 0.01021
Cl23 0.00083 -0.00022 0.00037
Cl24 0.00048 -0.00020 0.00057
Cu1 0.00316 -0.00056 0.00203
Cu2 0.04591 0.00016 -0.00054
Cu3 -0.00123 -0.00069 -0.00151
Cu4 0.00163 -0.00097 0.00163
Ag1 -0.00119 -0.00037 -0.00206
Ag2 -0.00183 0.00140 -0.00049

Cu2 moved by 0.00001 0.01500 0.00000; energy -88166.710748
Li1 -0.00047 0.00016 0.00055
Li2 -0.00068 -0.00027 -0.00082
Li3 0.00026 0.00086 -0.00060
Li4 -0.00036 0.00046 -0.00076
Li5 0.00050 0.00238 -0.00131
Na1 -0.00113 0.00282 0.00003
Na2 0.00124 0.00142 -0.00229
Na3 -0.00003 -0.00003 0.00014
Na4 -0.00081 -0.00051 -0.00335
Na5 0.00176 0.00068 0.00175
Na6 0.00028 0.00017 0.00000
Na7 0.00060 0.00127 -0.00066
Na8 0.00080 -0.00296 0.00008
Na9 -0.00029 0.00264 0.00135
Na10 0.00049 0.00058 -0.00020
Na11 0.00120 -0.00016 -0.00008
Na12 -0.00048 0.00077 0.00016
Na13 -0.00007 0.00024 -0.00014
Cl1 -0.00054 0.00128 0.00016
Cl2 -0.00016 -0.00054 0.00129
Cl3 -0.00086 -0.00041 0.00059
Cl4 -0.00202 0.00017 0.00315
Cl5 -0.00136 -0.00134 0.00035
Cl6 0.00621 0.01063 -0.00161
Cl7 -0.00817 0.00481 -0.00218
Cl8 -0.00053 -0.00191 -0.00010
Cl9 0.00066 -0.00233 0.00122
Cl10 -0.00001 0.00177 -0.00074
Cl11 0.00074 -0.00154 -0.00025
Cl12 -0.00019 0.00047 -0.00009
Cl13 -0.00052 -0.00031 0.00027
Cl14 0.00028 -0.00055 -0.00064
Cl15 -0.00110 -0.00113 -0.00137
Cl16 0.00047 -0.00067 -0.00099
Cl17 0.00052 0.00020 0.00052
Cl18 -0.00026 -0.00136 0.00150
Cl19 -0.00797 0.00152 -0.00497
Cl20 0.00194 0.00334 -0.00120
Cl21 -0.00027 0.00043 0.00015
Cl22 0.00526 0.00338 -0.00696
Cl23 0.00094 -0.00082 0.00044
Cl24 0.00090 0.00073 0.00048
Cu1 0.00208 0.00277 0.00346
Cu2 0.00076 -0.02652 0.01587
Cu3 -0.00106 -0.00024 -0.00131
Cu4 0.00206 -0.00101 0.00153
Ag1 -0.00060 -0.00097 -0.00170
Ag2 0.00002 -0.00040 -0.00073

Cu2 moved by -0.00001 -0.01500 0.00000; energy -88166.710741
Li1 -0.00047 -0.00016 0.00069
Li2 -0.00033 0.00052 -0.00024
Li3 0.00003 -0.00049 -0.00009
Li4 0.00063 0.00135 -0.00026
Li5 -0.00115 -0.00004 0.00116
Na1 0.00112 -0.00329 -0.00011
Na2 -0.00064 -0.00324 0.00165
Na3 0.00000 0.00087 0.00030
Na4 0.00164 0.00080 0.00235
Na5 -0.00171 -0.00056 -0.00228
Na6 0.00020 -0.00096 0.00055
Na7 0.00067 0.00114 -0.00063
Na8 -0.00088 0.00380 -0.00123
Na9 0.00122 -0.00175 0.00014
Na10 0.00008 -0.00092 -0.00031
Na11 -0.00136 0.00003 -0.00014
Na12 -0.00031 0.00031 -0.00072
Na13 -0.00008 0.00017 0.00027
Cl1 -0.00009 -0.00021 0.00073
Cl2 0.00017 0.00023 -0.00067
Cl3 -0.00071 0.00022 -0.00089
Cl4 0.00010 -0.00128 -0.00028
Cl5 -0.00196 0.00232 0.00022
Cl6 -0.00858 -0.01267 0.00302
Cl7 0.00711 -0.00608 0.00210
Cl8 -0.00021 0.00185 0.00054
Cl9 0.00231 -0.00064 0.00116
Cl10 -0.00003 -0.00079 0.00065
Cl11 -0.00049 -0.00025 -0.00083
Cl12 -0.00017 0.00074 0.00003
Cl13 -0.00031 -0.00075 0.00025
Cl14 0.00028 0.00014 -0.00109
Cl15 -0.00002 -0.00176 -0.00210
Cl16 -0.00051 -0.00071 0.00018
Cl17 0.00110 0.00075 0.00137
Cl18 -0.00166 -0.00012 0.00018
Cl19 0.00768 -0.00157 0.00635
Cl20 -0.00015 -0.00116 -0.00012
Cl21 -0.00158 0.00130 0.00123
Cl22 -0.00508 -0.00280 0.00894
Cl23 0.00090 0.00000 0.00020
Cl24 0.00080 -0.00007 0.00008
Cu1 -0.00114 -0.00208 -0.00355
Cu2 0.00095 0.02698 -0.01995
Cu3 -0.00073 -0.00151 -0.00175
Cu4 0.00191 -0.00087 0.00191
Ag1 0.00165 0.00224 0.00201
Ag2 -0.00019 0.00094 -0.00100

Cu2 moved by 0.00002 0.00218 0.01484; energy -88166.710714
Li1 -0.00135 -0.00102 0.00185
Li2 0.00091 0.00068 0.00270
Li3 0.00010 -0.00003 0.00037
Li4 0.00123 -0.00127 -0.00205
Li5 -0.00038 0.00115 0.00012
Na1 0.00020 -0.00056 -0.00045
Na2 0.00159 -0.00358 -0.00075
Na3 0.00062 0.00143 0.00235
Na4 -0.00060 -0.00141 0.00250
Na5 -0.00015 0.00014 -0.00093
Na6 0.00022 -0.00055 0.00031
Na7 0.00043 0.00133 0.00009
Na8 -0.00106 0.00040 -0.00055
Na9 0.00036 0.00052 0.00044
Na10 0.00030 -0.00019 -0.00015
Na11 -0.00092 0.00028 -0.00346
Na12 -0.00020 0.00104 -0.00013
Na13 -0.00012 0.00008 0.00078
Cl1 -0.00099 0.00017 0.00014
Cl2 -0.00082 0.00036 -0.00035
Cl3 -0.00080 -0.00006 -0.00060
Cl4 -0.00209 -0.00077 0.00350
Cl5 -0.00130 -0.00005 -0.00002
Cl6 -0.00687 -0.00810 0.00452
Cl7 0.00509 -0.00556 0.00051
Cl8 -0.00047 0.00002 0.00061
Cl9 0.00151 -0.00135 0.00140
Cl10 0.00027 0.00043 0.00168
Cl11 0.00073 -0.00063 -0.00024
Cl12 -0.00017 0.00058 -0.00013
Cl13 0.00045 -0.00045 -0.00054
Cl14 0.00031 -0.00002 -0.00125
Cl15 -0.00118 -0.00126 -0.00248
Cl16 -0.00037 -0.00122 -0.00043
Cl17 0.00064 0.00051 -0.00095
Cl18 -0.00093 0.00030 0.00029
Cl19 0.01156 -0.00216 0.00897
Cl20 0.00198 0.00301 -0.00029
Cl21 -0.00086 0.00046 0.00154
Cl22 -0.00493 -0.00067 0.01242
Cl23 0.00100 0.00021 -0.00006
Cl24 0.00079 -0.00047 -0.00179
Cu1 -0.00035 0.00310 0.00194
Cu2 -0.00265 0.01377 -0.03150
Cu3 -0.00101 -0.00097 -0.00156
Cu4 0.00210 -0.00065 0.00236
Ag1 0.00080 0.00038 -0.00049
Ag2 -0.00255 0.00266 -0.00026

Cu2 moved by -0.00002 -0.00218 -0.01484; energy -88166.710761
Li1 0.00040 0.00102 -0.00061
Li2 -0.00188 -0.00042 -0.00373
Li3 0.00021 0.00040 -0.00106
Li4 -0.00098 0.00308 0.00103
Li5 -0.00027 0.00119 -0.00026
Na1 -0.00017 0.00008 0.00036
Na2 -0.00097 0.00171 0.00016
Na3 -0.00065 -0.00059 -0.00191
Na4 0.00147 0.00166 -0.00343
Na5 0.00018 -0.00002 0.00038
Na6 0.00026 -0.00025 0.00023
Na7 0.00083 0.00108 -0.00138
Na8 0.00091 0.00045 -0.00058
Na9 0.00056 0.00038 0.00105
Na10 0.00026 -0.00015 -0.00037
Na11 0.00068 -0.00042 0.00324
Na12 -0.00057 0.00004 -0.00044
Na13 -0.00004 0.00034 -0.00065
Cl1 0.00036 0.00090 0.00074
Cl2 0.00082 -0.00069 0.00097
Cl3 -0.00077 -0.00013 0.00030
Cl4 0.00014 -0.00032 -0.00063
Cl5 -0.00202 0.00104 0.00060
Cl6 0.00551 0.00741 -0.00375
Cl7 -0.00524 0.00357 -0.00023
Cl8 -0.00027 -0.00008 -0.00016
Cl9 0.00146 -0.00162 0.00098
Cl10 -0.00030 0.00055 -0.00176
Cl11 -0.00047 -0.00115 -0.00085
Cl12 -0.00019 0.00063 0.00007
Cl13 -0.00127 -0.00061 0.00105
Cl14 0.00025 -0.00039 -0.00048
Cl15 0.00008 -0.00162 -0.00100
Cl16 0.00034 -0.00016 -0.00037
Cl17 0.00097 0.00044 0.00283
Cl18 -0.00100 -0.00179 0.00140
Cl19 -0.01086 0.00174 -0.00682
Cl20 -0.00023 -0.00084 -0.00104
Cl21 -0.00099 0.00127 -0.00016
Cl22 0.00604 0.00171 -0.01211
Cl23 0.00085 -0.00103 0.00069
Cl24 0.00089 0.00112 0.00234
Cu1 0.00131 -0.00240 -0.00207
Cu2 0.00069 -0.01390 0.02851
Cu3 -0.00079 -0.00077 -0.00150
Cu4 0.00187 -0.00123 0.00108
Ag1 0.00024 0.00089 0.00079
Ag2 0.00237 -0.00211 -0.00147

Cu3 moved by 0.01500 0.00000 0.00000; energy -88166.710584
Li1 -0.00331 0.00155 0.00006
Li2 0.00004 0.00055 -0.00069
Li3 0.00214 0.00089 0.00161
Li4 -0.00209 0.00053 -0.00168
Li5 0.00034 0.00094 0.00026
Na1 0.00132 -0.00006 -0.00076
Na2 0.00214 0.00048 -0.00129
Na3 -0.00075 0.00065 0.00012
Na4 0.00084 -0.00008 -0.00057
Na5 0.00157 0.00083 0.00080
Na6 0.00263 -0.00149 -0.00090
Na7 0.00099 0.00136 -0.00067
Na8 0.00035 0.00053 -0.00070
Na9 0.00179 0.00019 0.00166
Na10 -0.00072 -0.00020 -0.00006
Na11 -0.00143 -0.00046 0.00060
Na12 0.00217 -0.00126 0.00045
Na13 -0.00277 -0.00123 -0.00001
Cl1 -0.00165 -0.00023 0.00040
Cl2 -0.00115 -0.00071 0.00043
Cl3 -0.00232 0.00061 -0.00016
Cl4 -0.00129 -0.00068 0.00145
Cl5 -0.00224 0.00058 0.00019
Cl6 -0.00131 -0.00031 0.00052
Cl7 -0.00077 -0.00097 -0.00020
Cl8 -0.00288 0.00010 0.00027
Cl9 0.00167 -0.00179 0.00026
Cl10 0.00050 0.00048 -0.00035
Cl11 0.01950 -0.02811 0.00203
Cl12 0.00326 0.00498 -0.00164
Cl13 -0.00011 -0.00056 0.00090
Cl14 0.00105 0.00017 -0.00058
Cl15 -0.00050 -0.00167 -0.00043
Cl16 0.00015 -0.00061 -0.00078
Cl17 0.00109 -0.00063 0.00038
Cl18 -0.00070 -0.00047 0.00046
Cl19 0.00011 0.00018 0.00099
Cl20 0.00084 0.00058 -0.00029
Cl21 0.01985 -0.02173 -0.01271
Cl22 0.00002 0.00033 0.00099
Cl23 0.00297 0.00172 0.00211
Cl24 0.00132 0.00088 0.00008
Cu1 0.00104 0.00042 -0.00023
Cu2 0.00031 0.00006 -0.00179
Cu3 -0.04729 0.04196 0.01002
Cu4 0.00458 0.00029 -0.00075
Ag1 0.00129 0.00045 0.00001
Ag2 -0.00258 0.00096 0.00018

Cu3 moved by -0.01500 0.00000 0.00000; energy -88166.710610
Li1 0.00238 -0.00155 0.00120
Li2 -0.00104 -0.00030 -0.00035
Li3 -0.00185 -0.00053 -0.00232
Li4 0.00233 0.00128 0.00064
Li5 -0.00099 0.00140 -0.00040
Na1 -0.00130 -0.00040 0.00066
Na2 -0.00156 -0.00237 0.00070
Na3 0.00072 0.00020 0.00033
Na4 0.00001 0.00037 -0.00043
Na5 -0.00151 -0.00070 -0.00134
Na6 -0.00215 0.00067 0.00144
Na7 0.00027 0.00105 -0.00062
Na8 -0.00045 0.00032 -0.00044
Na9 -0.00087 0.00070 -0.00018
Na10 0.00128 -0.00014 -0.00045
Na11 0.00123 0.00033 -0.00083
Na12 -0.00295 0.00237 -0.00100
Na13 0.00261 0.00164 0.00014
Cl1 0.00102 0.00130 0.00049
Cl2 0.00116 0.00040 0.00019
Cl3 0.00074 -0.00079 -0.00014
Cl4 -0.00062 -0.00042 0.00138
Cl5 -0.00109 0.00042 0.00039
Cl6 -0.00010 -0.00055 0.00042
Cl7 0.00059 -0.00094 0.00027
Cl8 0.00214 -0.00017 0.00017
Cl9 0.00128 -0.00119 0.00208
Cl10 -0.00053 0.00049 0.00027
Cl11 -0.01881 0.02481 -0.00296
Cl12 -0.00340 -0.00334 0.00132
Cl13 -0.00072 -0.00051 -0.00039
Cl14 -0.00049 -0.00056 -0.00116
Cl15 -0.00061 -0.00122 -0.00302
Cl16 -0.00019 -0.00078 -0.00002
Cl17 0.00052 0.00159 0.00151
Cl18 -0.00123 -0.00102 0.00125
Cl19 -0.00037 -0.00045 0.00052
Cl20 0.00092 0.00156 -0.00105
Cl21 -0.02221 0.02486 0.01490
Cl22 0.00014 0.00038 0.00080
Cl23 -0.00128 -0.00278 -0.00178
Cl24 0.00037 -0.00023 0.00047
Cu1 -0.00008 -0.00010 -0.00019
Cu2 -0.00036 0.00040 -0.00161
Cu3 0.04553 -0.04376 -0.01345
Cu4 -0.00060 -0.00215 0.00417
Ag1 -0.00027 0.00085 0.00029
Ag2 0.00240 -0.00044 -0.00190

Cu3 moved by 0.00001 0.01500 0.00000; energy -88166.710297
Li1 -0.00042 0.00184 0.00324
Li2 -0.00042 0.00093 -0.00066
Li3 0.00098 0.00019 0.00085
Li4 0.00071 0.00206 0.00114
Li5 -0.00017 0.00068 0.00030
Na1 -0.00082 -0.00142 0.00085
Na2 0.00149 -0.00037 -0.00074
Na3 0.00000 0.00112 0.00006
Na4 0.00044 0.00014 -0.00055
Na5 0.00115 0.00046 0.00061
Na6 -0.00052 -0.00275 0.00135
Na7 0.00054 0.00138 -0.00056
Na8 0.00006 0.00105 -0.00074
Na9 -0.00062 -0.00060 -0.00066
Na10 0.00014 -0.00079 -0.00019
Na11 0.00068 0.00208 -0.00138
Na12 -0.00097 -0.00073 -0.00149
Na13 -0.00130 -0.00124 -0.00075
Cl1 -0.00109 -0.00050 0.00046
Cl2 0.00001 -0.00053 0.00004
Cl3 -0.00143 0.00058 -0.00018
Cl4 -0.00098 -0.00090 0.00155
Cl5 -0.00179 0.00086 0.00020
Cl6 -0.00051 -0.00089 0.00025
Cl7 0.00055 -0.00151 0.00053
Cl8 -0.00013 0.00122 0.00031
Cl9 0.00114 -0.00086 0.00060
Cl10 -0.00064 -0.00124 -0.00033
Cl11 -0.02333 0.03929 -0.00429
Cl12 0.00523 0.00298 -0.00277
Cl13 -0.00060 -0.00210 -0.00031
Cl14 0.00074 0.00056 -0.00170
Cl15 -0.00061 -0.00171 -0.00070
Cl16 0.00015 -0.00110 0.00034
Cl17 0.00075 -0.00016 0.00063
Cl18 -0.00081 -0.00027 -0.00020
Cl19 0.00002 -0.00079 0.00072
Cl20 0.00046 0.00122 -0.00024
Cl21 -0.02878 0.03893 0.02182
Cl22 -0.00015 -0.00100 0.00095
Cl23 0.00392 0.00016 0.00145
Cl24 0.00142 0.00014 0.00109
Cu1 0.00071 0.00055 -0.00042
Cu2 -0.00021 0.00087 -0.00189
Cu3 0.04161 -0.08537 -0.01661
Cu4 0.00421 0.00015 -0.00041
Ag1 -0.00027 0.00262 0.00040
Ag2 -0.00056 0.00481 -0.00199

Cu3 moved by -0.00001 -0.01500 0.00000; energy -88166.710319
Li1 -0.00052 -0.00184 -0.00199
Li2 -0.00058 -0.00067 -0.00039
Li3 -0.00069 0.00017 -0.00155
Li4 -0.00047 -0.00025 -0.00217
Li5 -0.00048 0.00165 -0.00045
Na1 0.00083 0.00096 -0.00094
Na2 -0.00090 -0.00152 0.00015
Na3 -0.00003 -0.00026 0.00038
Na4 0.00040 0.00015 -0.00045
Na5 -0.00110 -0.00033 -0.00114
Na6 0.00100 0.00194 -0.00081
Na7 0.00073 0.00103 -0.00073
Na8 -0.00016 -0.00020 -0.00040
Na9 0.00154 0.00150 0.00214
Na10 0.00042 0.00044 -0.00033
Na11 -0.00087 -0.00221 0.00115
Na12 0.00019 0.00182 0.00094
Na13 0.00114 0.00165 0.00086
Cl1 0.00045 0.00157 0.00044
Cl2 0.00000 0.00022 0.00057
Cl3 -0.00014 -0.00076 -0.00012
Cl4 -0.00093 -0.00021 0.00128
Cl5 -0.00154 0.00014 0.00038
Cl6 -0.00090 0.00003 0.00068
Cl7 -0.00073 -0.00041 -0.00046
Cl8 -0.00061 -0.00128 0.00014
Cl9 0.00183 -0.00211 0.00178
Cl10 0.00059 0.00220 0.00023
Cl11 0.02606 -0.04417 0.00346
Cl12 -0.00513 -0.00166 0.00238
Cl13 -0.00022 0.00102 0.00082
Cl14 -0.00018 -0.00096 -0.00003
Cl15 -0.00050 -0.00117 -0.00276
Cl16 -0.00019 -0.00029 -0.00113
Cl17 0.00087 0.00111 0.00127
Cl18 -0.00111 -0.00122 0.00190
Cl19 -0.00028 0.00052 0.00079
Cl20 0.00129 0.00093 -0.00109
Cl21 0.02485 -0.03530 -0.01898
Cl22 0.00032 0.00172 0.00084
Cl23 -0.00219 -0.00088 -0.00087
Cl24 0.00028 0.00052 -0.00052
Cu1 0.00025 -0.00022 0.00000
Cu2 0.00015 -0.00041 -0.00151
Cu3 -0.04413 0.08460 0.01226
Cu4 -0.00023 -0.00202 0.00383
Ag1 0.00129 -0.00132 -0.00009
Ag2 0.00037 -0.00422 0.00026

Cu3 moved by 0.00002 0.00218 0.01484; energy -88166.710759
Li1 -0.00246 0.00248 0.00071
Li2 -0.00050 0.00026 -0.00069
Li3 0.00177 0.00104 0.00240
Li4 0.00059 0.00254 0.00164
Li5 0.00011 0.00128 0.00144
Na1 -0.00125 -0.00084 0.00119
Na2 0.00123 0.00002 -0.00228
Na3 -0.00014 0.00042 0.00058
Na4 0.00032 -0.00004 0.00019
Na5 0.00012 0.00012 -0.00174
Na6 -0.00013 0.00065 -0.00038
Na7 0.00068 0.00140 -0.00033
Na8 -0.00007 0.00048 -0.00016
Na9 0.00136 -0.00004 0.00104
Na10 0.00005 -0.00048 0.00117
Na11 -0.00024 -0.00039 0.00003
Na12 -0.00024 -0.00147 -0.00249
Na13 -0.00063 -0.00125 0.00358
Cl1 0.00063 0.00135 0.00091
Cl2 -0.00110 -0.00098 0.00059
Cl3 -0.00130 0.00025 -0.00082
Cl4 -0.00104 -0.00063 0.00110
Cl5 -0.00185 0.00049 -0.00040
Cl6 -0.00034 -0.00072 0.00005
Cl7 -0.00033 -0.00099 0.00002
Cl8 -0.00034 0.00027 0.00124
Cl9 0.00090 -0.00163 0.00026
Cl10 -0.00052 0.00019 0.00020
Cl11 -0.00830 0.01257 0.00084
Cl12 -0.00053 -0.00021 0.00176
Cl13 -0.00014 -0.00007 0.00094
Cl14 0.00110 -0.00068 -0.00200
Cl15 -0.00062 -0.00127 -0.00278
Cl16 -0.00012 -0.00048 -0.00093
Cl17 0.00090 -0.00069 -0.00011
Cl18 -0.00066 -0.00057 -0.00124
Cl19 -0.00010 -0.00045 0.00026
Cl20 0.00107 0.00126 -0.00064
Cl21 -0.01228 0.01569 0.01154
Cl22 0.00039 -0.00063 0.00158
Cl23 0.00242 -0.00041 0.00248
Cl24 0.00067 0.00116 0.00043
Cu1 0.00030 0.00010 0.00033
Cu2 -0.00007 0.00054 -0.00179
Cu3 0.01740 -0.02795 -0.01940
Cu4 0.00074 -0.00219 0.00307
Ag1 0.00121 0.00013 -0.00056
Ag2 0.00137 0.00035 -0.00284

Cu3 moved by -0.00002 -0.00218 -0.01484; energy -88166.710810
Li1 0.00151 -0.00247 0.00054
Li2 -0.00050 -0.00001 -0.00035
Li3 -0.00147 -0.00067 -0.00310
Li4 -0.00037 -0.00071 -0.00268
Li5 -0.00074 0.00106 -0.00157
Na1 0.00127 0.00038 -0.00129
Na2 -0.00062 -0.00190 0.00169
Na3 0.00011 0.00043 -0.00013
Na4 0.00053 0.00033 -0.00118
Na5 -0.00007 0.00001 0.00119
Na6 0.00060 -0.00144 0.00092
Na7 0.00059 0.00101 -0.00096
Na8 -0.00003 0.00037 -0.00098
Na9 -0.00041 0.00092 0.00044
Na10 0.00050 0.00013 -0.00166
Na11 0.00004 0.00026 -0.00026
Na12 -0.00052 0.00255 0.00193
Na13 0.00047 0.00168 -0.00349
Cl1 -0.00125 -0.00027 -0.00001
Cl2 0.00110 0.00066 0.00003
Cl3 -0.00028 -0.00044 0.00052
Cl4 -0.00087 -0.00047 0.00172
Cl5 -0.00148 0.00050 0.00098
Cl6 -0.00108 -0.00015 0.00088
Cl7 0.00014 -0.00092 0.00005
Cl8 -0.00041 -0.00034 -0.00079
Cl9 0.00206 -0.00137 0.00208
Cl10 0.00048 0.00079 -0.00028
Cl11 0.00845 -0.01409 -0.00161
Cl12 0.00028 0.00152 -0.00179
Cl13 -0.00068 -0.00099 -0.00042
Cl14 -0.00053 0.00028 0.00025
Cl15 -0.00049 -0.00161 -0.00070
Cl16 0.00008 -0.00090 0.00012
Cl17 0.00072 0.00164 0.00200
Cl18 -0.00125 -0.00092 0.00293
Cl19 -0.00016 0.00018 0.00125
Cl20 0.00069 0.00088 -0.00068
Cl21 0.00977 -0.01306 -0.00986
Cl22 -0.00022 0.00134 0.00021
Cl23 -0.00100 -0.00059 -0.00220
Cl24 0.00102 -0.00051 0.00012
Cu1 0.00067 0.00022 -0.00075
Cu2 0.00002 -0.00008 -0.00161
Cu3 -0.01812 0.02517 0.01612
Cu4 0.00321 0.00031 0.00038
Ag1 -0.00018 0.00116 0.00086
Ag2 -0.00155 0.00016 0.00113

Cu4 moved by 0.01500 0.00000 0.00000; energy -88166.710575
Li1 0.00014 -0.00024 0.00087
Li2 0.00109 0.00088 -0.00073
Li3 0.00213 -0.00187 -0.00072
Li4 0.00085 0.00103 -0.00042
Li5 -0.00321 0.00175 -0.00153
Na1 0.00050 -0.00019 -0.00045
Na2 0.00072 -0.00086 -0.00010
Na3 0.00132 -0.00046 0.00056
Na4 0.00234 0.00084 -0.00207
Na5 -0.00213 -0.00086 -0.00038
Na6 -0.00231 -0.00006 0.00159
Na7 -0.00041 0.00106 -0.00060
Na8 -0.00152 -0.00031 -0.00010
Na9 -0.00028 0.00055 0.00052
Na10 0.00067 -0.00016 -0.00041
Na11 0.00028 -0.00003 -0.00022
Na12 0.00222 0.00005 0.00150
Na13 0.00241 0.00154 0.00090
Cl1 0.02569 0.02056 0.02558
Cl2 0.00018 0.00017 -0.00007
Cl3 0.00025 -0.00140 -0.00186
Cl4 -0.00099 -0.00084 0.00197
Cl5 -0.00126 0.00121 0.00126
Cl6 -0.00057 -0.00051 0.00055
Cl7 0.00009 -0.00112 -0.00012
Cl8 0.00018 0.00017 -0.00036
Cl9 0.00178 -0.00213 0.00121
Cl10 0.00048 0.00104 -0.00008
Cl11 0.00021 -0.00211 -0.00019
Cl12 0.00187 0.00163 -0.00397
Cl13 -0.00004 0.00002 0.00060
Cl14 0.00099 -0.00062 -0.00116
Cl15 0.02181 0.00043 0.02684
Cl16 0.00014 -0.00028 -0.00054
Cl17 0.00020 0.00051 0.00086
Cl18 -0.00214 -0.00081 0.00133
Cl19 -0.00082 0.00006 0.00070
Cl20 0.00058 0.00104 -0.00051
Cl21 -0.00233 0.00104 0.00145
Cl22 -0.00064 0.00031 0.00074
Cl23 -0.00055 -0.00056 -0.00035
Cl24 -0.00166 0.00025 -0.00004
Cu1 0.00097 0.00020 -0.00061
Cu2 0.00033 0.00030 -0.00160
Cu3 0.00169 0.00134 -0.00310
Cu4 -0.05127 -0.02312 -0.04606
Ag1 -0.00160 0.00183 0.00059
Ag2 0.00165 -0.00126 -0.00124

Cu4 moved by -0.01500 0.00000 0.00000; energy -88166.710517
Li1 -0.00109 0.00025 0.00037
Li2 -0.00210 -0.00063 -0.00029
Li3 -0.00182 0.00222 0.00002
Li4 -0.00057 0.00079 -0.00058
Li5 0.00254 0.00060 0.00137
Na1 -0.00049 -0.00029 0.00036
Na2 -0.00011 -0.00101 -0.00049
Na3 -0.00135 0.00130 -0.00013
Na4 -0.00146 -0.00055 0.00105
Na5 0.00218 0.00099 -0.00016
Na6 0.00278 -0.00074 -0.00104
Na7 0.00168 0.00136 -0.00069
Na8 0.00140 0.00115 -0.00103
Na9 0.00121 0.00035 0.00097
Na10 -0.00010 -0.00018 -0.00011
Na11 -0.00049 -0.00010 0.00000
Na12 -0.00299 0.00105 -0.00205
Na13 -0.00257 -0.00113 -0.00079
Cl1 -0.02554 -0.01825 -0.02318
Cl2 -0.00017 -0.00046 0.00067
Cl3 -0.00173 0.00097 0.00139
Cl4 -0.00093 -0.00028 0.00087
Cl5 -0.00206 -0.00021 -0.00067
Cl6 -0.00083 -0.00035 0.00038
Cl7 -0.00029 -0.00078 0.00020
Cl8 -0.00092 -0.00025 0.00081
Cl9 0.00119 -0.00085 0.00117
Cl10 -0.00053 -0.00006 -0.00002
Cl11 0.00003 0.00034 -0.00090
Cl12 -0.00243 -0.00062 0.00435
Cl13 -0.00076 -0.00110 -0.00009
Cl14 -0.00043 0.00021 -0.00056
Cl15 -0.02350 -0.00342 -0.03203
Cl16 -0.00018 -0.00109 -0.00027
Cl17 0.00142 0.00044 0.00104
Cl18 0.00021 -0.00068 0.00036
Cl19 0.00055 -0.00033 0.00080
Cl20 0.00116 0.00110 -0.00081
Cl21 0.00048 0.00070 -0.00008
Cl22 0.00082 0.00041 0.00106
Cl23 0.00239 -0.00025 0.00097
Cl24 0.00335 0.00040 0.00060
Cu1 -0.00001 0.00013 0.00018
Cu2 -0.00038 0.00016 -0.00181
Cu3 -0.00350 -0.00310 0.00006
Cu4 0.05512 0.02059 0.04946
Ag1 0.00267 -0.00058 -0.00029
Ag2 -0.00183 0.00181 -0.00048

Cu4 moved by 0.00001 0.01500 0.00000; energy -88166.710766
Li1 -0.00080 0.00137 0.00050
Li2 0.00099 0.00159 -0.00128
Li3 -0.00149 0.00321 -0.00001
Li4 -0.00046 0.00021 -0.00090
Li5 0.00173 0.00149 0.00226
Na1 -0.00001 -0.00034 0.00019
Na2 0.00041 -0.00025 -0.00055
Na3 -0.00076 0.00068 -0.00022
Na4 -0.00043 -0.00178 0.00063
Na5 -0.00125 -0.00158 0.00013
Na6 0.00082 0.00276 -0.00154
Na7 0.00074 0.00268 -0.00117
Na8 0.00004 0.00053 -0.00105
Na9 0.00059 0.00086 0.00071
Na10 0.00025 0.00022 -0.00011
Na11 -0.00008 0.00029 -0.00009
Na12 -0.00048 -0.00205 -0.00187
Na13 0.00025 -0.00038 0.00121
Cl1 0.01382 0.01446 0.01522
Cl2 -0.00029 -0.00225 0.00088
Cl3 -0.00111 0.00081 -0.00086
Cl4 -0.00111 -0.00050 0.00164
Cl5 -0.00178 -0.00089 -0.00067
Cl6 -0.00084 0.00017 -0.00050
Cl7 -0.00012 -0.00132 -0.00005
Cl8 -0.00008 0.00015 0.00103
Cl9 0.00140 -0.00080 0.00150
Cl10 0.00051 0.00090 -0.00010
Cl11 0.00025 -0.00194 -0.00025
Cl12 -0.00107 0.00160 -0.00078
Cl13 0.00020 -0.00088 -0.00004
Cl14 -0.00052 -0.00136 -0.00114
Cl15 0.00849 0.00210 0.01171
Cl16 0.00009 -0.00118 -0.00014
Cl17 0.00090 -0.00025 0.00106
Cl18 0.00012 -0.00058 0.00013
Cl19 0.00004 0.00000 0.00075
Cl20 0.00097 0.00077 -0.00070
Cl21 -0.00185 0.00150 0.00136
Cl22 -0.00042 -0.00018 0.00063
Cl23 0.00137 -0.00099 0.00077
Cl24 0.00052 0.00134 0.00045
Cu1 0.00064 0.00079 -0.00042
Cu2 0.00000 0.00016 -0.00140
Cu3 0.00033 0.00021 -0.00295
Cu4 -0.02046 -0.02303 -0.02475
Ag1 -0.00020 0.00311 0.00148
Ag2 0.00015 -0.00140 -0.00071

Cu4 moved by -0.00001 -0.01500 0.00000; energy -88166.710796
Li1 -0.00016 -0.00135 0.00074
Li2 -0.00200 -0.00134 0.00026
Li3 0.00179 -0.00285 -0.00068
Li4 0.00073 0.00161 -0.00011
Li5 -0.00238 0.00086 -0.00240
Na1 0.00002 -0.00014 -0.00028
Na2 0.00020 -0.00162 -0.00004
Na3 0.00072 0.00016 0.00065
Na4 0.00128 0.00207 -0.00163
Na5 0.00129 0.00170 -0.00069
Na6 -0.00034 -0.00359 0.00210
Na7 0.00053 -0.00024 -0.00012
Na8 -0.00015 0.00031 -0.00010
Na9 0.00033 0.00005 0.00078
Na10 0.00031 -0.00056 -0.00041
Na11 -0.00014 -0.00041 -0.00013
Na12 -0.00031 0.00314 0.00130
Na13 -0.00040 0.00080 -0.00108
Cl1 -0.01367 -0.01294 -0.01346
Cl2 0.00029 0.00194 -0.00027
Cl3 -0.00012 -0.00130 0.00045
Cl4 -0.00082 -0.00061 0.00120
Cl5 -0.00154 0.00189 0.00126
Cl6 -0.00056 -0.00104 0.00143
Cl7 -0.00008 -0.00058 0.00012
Cl8 -0.00066 -0.00022 -0.00058
Cl9 0.00156 -0.00217 0.00088
Cl10 -0.00056 0.00008 0.00001
Cl11 -0.00001 0.00017 -0.00084
Cl12 0.00062 -0.00036 0.00080
Cl13 -0.00102 -0.00021 0.00052
Cl14 0.00108 0.00094 -0.00058
Cl15 -0.00950 -0.00461 -0.01498
Cl16 -0.00013 -0.00020 -0.00066
Cl17 0.00072 0.00120 0.00084
Cl18 -0.00205 -0.00091 0.00156
Cl19 -0.00030 -0.00028 0.00075
Cl20 0.00078 0.00137 -0.00062
Cl21 0.00001 0.00022 0.00001
Cl22 0.00061 0.00090 0.00116
Cl23 0.00047 0.00017 -0.00014
Cl24 0.00117 -0.00069 0.00011
Cu1 0.00033 -0.00045 -0.00001
Cu2 -0.00006 0.00030 -0.00201
Cu3 -0.00211 -0.00196 -0.00011
Cu4 0.02330 0.02066 0.02715
Ag1 0.00127 -0.00184 -0.00115
Ag2 -0.00033 0.00193 -0.00101

Cu4 moved by 0.00002 0.00218 0.01484; energy -88166.710347
Li1 -0.00059 0.00029 0.00007
Li2 0.00048 0.00114 -0.00201
Li3 -0.00073 0.00145 -0.00056
Li4 0.00081 0.00134 0.00134
Li5 -0.00036 0.00407 0.00127
Na1 -0.00018 -0.00020 0.00071
Na2 0.00024 -0.00096 -0.00027
Na3 0.00116 -0.00115 -0.00059
Na4 -0.00082 -0.00026 0.00006
Na5 0.00031 -0.00008 0.00265
Na6 0.00143 -0.00126 -0.00104
Na7 0.00078 0.00118 -0.00131
Na8 -0.00083 -0.00068 0.00175
Na9 0.00047 0.00045 0.00146
Na10 0.00041 -0.00002 -0.00012
Na11 -0.00019 -0.00013 0.00057
Na12 0.00003 -0.00082 -0.00130
Na13 0.00070 0.00093 -0.00266
Cl1 0.03057 0.02699 0.03514
Cl2 -0.00012 -0.00112 0.00095
Cl3 -0.00307 0.00049 0.00026
Cl4 -0.00056 -0.00017 0.00160
Cl5 -0.00162 0.00002 -0.00023
Cl6 -0.00039 -0.00052 -0.00085
Cl7 -0.00022 -0.00098 -0.00053
Cl8 -0.00079 0.00058 -0.00010
Cl9 0.00137 -0.00218 -0.00025
Cl10 0.00005 0.00014 -0.00174
Cl11 0.00018 0.00005 -0.00096
Cl12 -0.00282 -0.00095 0.00149
Cl13 -0.00015 -0.00090 0.00093
Cl14 -0.00018 -0.00093 0.00005
Cl15 0.02521 0.00157 0.03931
Cl16 -0.00020 -0.00002 -0.00090
Cl17 0.00093 0.00041 0.00136
Cl18 -0.00103 -0.00111 0.00052
Cl19 -0.00075 0.00016 -0.00004
Cl20 0.00087 0.00112 -0.00103
Cl21 -0.00004 0.00069 -0.00041
Cl22 -0.00026 0.00005 0.00040
Cl23 0.00159 -0.00026 0.00101
Cl24 0.00063 0.00069 0.00172
Cu1 0.00029 0.00006 0.00028
Cu2 0.00007 0.00004 -0.00099
Cu3 -0.00316 -0.00282 -0.00008
Cu4 -0.04826 -0.03037 -0.07742
Ag1 -0.00001 0.00248 0.00111
Ag2 -0.00123 0.00153 -0.00066

Cu4 moved by -0.00002 -0.00218 -0.01484; energy -88166.710294
Li1 -0.00036 -0.00029 0.00117
Li2 -0.00148 -0.00090 0.00098
Li3 0.00103 -0.00109 -0.00013
Li4 -0.00053 0.00048 -0.00234
Li5 -0.00031 -0.00172 -0.00143
Na1 0.00019 -0.00027 -0.00080
Na2 0.00037 -0.00091 -0.00033
Na3 -0.00118 0.00199 0.00102
Na4 0.00169 0.00055 -0.00108
Na5 -0.00026 0.00021 -0.00316
Na6 -0.00095 0.00044 0.00158
Na7 0.00048 0.00123 0.00001
Na8 0.00071 0.00152 -0.00288
Na9 0.00046 0.00045 0.00003
Na10 0.00015 -0.00032 -0.00040
Na11 -0.00002 0.00000 -0.00079
Na12 -0.00081 0.00191 0.00074
Na13 -0.00085 -0.00051 0.00277
Cl1 -0.02905 -0.02429 -0.03278
Cl2 0.00012 0.00082 -0.00034
Cl3 0.00160 -0.00070 -0.00048
Cl4 -0.00135 -0.00094 0.00125
Cl5 -0.00170 0.00098 0.00081
Cl6 -0.00101 -0.00035 0.00178
Cl7 0.00002 -0.00093 0.00060
Cl8 0.00005 -0.00065 0.00054
Cl9 0.00159 -0.00080 0.00261
Cl10 -0.00009 0.00084 0.00163
Cl11 0.00007 -0.00182 -0.00013
Cl12 0.00216 0.00195 -0.00145
Cl13 -0.00068 -0.00016 -0.00042
Cl14 0.00075 0.00053 -0.00177
Cl15 -0.02889 -0.00467 -0.04578
Cl16 0.00016 -0.00136 0.00009
Cl17 0.00068 0.00054 0.00054
Cl18 -0.00090 -0.00038 0.00117
Cl19 0.00048 -0.00043 0.00154
Cl20 0.00087 0.00102 -0.00030
Cl21 -0.00180 0.00105 0.00178
Cl22 0.00044 0.00067 0.00140
Cl23 0.00025 -0.00055 -0.00038
Cl24 0.00107 -0.00004 -0.00116
Cu1 0.00068 0.00027 -0.00071
Cu2 -0.00012 0.00043 -0.00241
Cu3 0.00134 0.00105 -0.00297
Cu4 0.05283 0.02736 0.08219
Ag1 0.00106 -0.00121 -0.00081
Ag2 0.00105 -0.00097 -0.00107

Ag1 moved by 0.01500 0.00000 0.00000; energy -88166.710658
Li1 0.00169 -0.00195 0.00146
Li2 0.00254 -0.00061 -0.00186
Li3 0.00179 0.00102 -0.00155
Li4 0.00156 0.00198 -0.00163
Li5 -0.00126 0.00125 -0.00029
Na1 0.00051 -0.00011 -0.00007
Na2 0.00261 0.00041 0.00030
Na3 0.00120 0.00114 0.00163
Na4 0.00097 0.00008 -0.00057
Na5 -0.00217 0.00056 0.00061
Na6 -0.00182 0.00012 0.00069
Na7 -0.00211 0.00046 -0.00073
Na8 -0.00203 -0.00038 -0.00089
Na9 -0.00120 0.00093 0.00060
Na10 0.00076 -0.00022 -0.00023
Na11 0.00208 -0.00086 -0.00133
Na12 0.00097 -0.00007 -0.00015
Na13 0.00020 0.00028 0.00018
Cl1 0.00367 -0.00596 -0.00295
Cl2 0.00370 0.00316 -0.00374
Cl3 -0.00068 -0.00002 0.00047
Cl4 -0.00109 -0.00028 0.00145
Cl5 -0.00134 0.00026 0.00077
Cl6 -0.00037 0.00020 0.00000
Cl7 0.00892 0.00656 0.01531
Cl8 -0.00008 -0.00048 -0.00011
Cl9 0.00193 -0.00209 0.00160
Cl10 0.00286 0.00261 -0.00447
Cl11 0.00036 0.00004 -0.00060
Cl12 0.00109 0.00045 -0.00079
Cl13 0.01477 0.00045 0.01613
Cl14 0.00087 0.00052 -0.00130
Cl15 -0.00007 -0.00172 -0.00192
Cl16 0.00051 -0.00037 -0.00064
Cl17 -0.00120 0.00093 0.00077
Cl18 -0.00138 -0.00084 0.00095
Cl19 -0.00123 0.00023 0.00106
Cl20 -0.00011 0.00074 -0.00066
Cl21 -0.00158 0.00038 0.00044
Cl22 -0.00307 0.00097 0.00102
Cl23 -0.00042 -0.00060 -0.00015
Cl24 -0.00062 0.00008 0.00025
Cu1 0.00178 0.00040 0.00088
Cu2 0.00167 -0.00089 -0.00125
Cu3 -0.00012 -0.00165 -0.00072
Cu4 -0.00015 -0.00167 0.00129
Ag1 -0.03864 -0.00846 -0.01851
Ag2 0.00377 0.00300 -0.00078

Ag1 moved by -0.01500 0.00000 0.00000; energy -88166.710640
Li1 -0.00264 0.00195 -0.00024
Li2 -0.00353 0.00086 0.00079
Li3 -0.00149 -0.00066 0.00086
Li4 -0.00129 -0.00017 0.00062
Li5 0.00061 0.00109 0.00014
Na1 -0.00050 -0.00037 -0.00001
Na2 -0.00198 -0.00227 -0.00089
Na3 -0.00123 -0.00028 -0.00118
Na4 -0.00013 0.00021 -0.00042
Na5 0.00221 -0.00042 -0.00115
Na6 0.00230 -0.00092 -0.00015
Na7 0.00338 0.00194 -0.00054
Na8 0.00194 0.00123 -0.00024
Na9 0.00213 -0.00003 0.00090
Na10 -0.00020 -0.00012 -0.00028
Na11 -0.00231 0.00074 0.00113
Na12 -0.00175 0.00116 -0.00042
Na13 -0.00035 0.00013 -0.00005
Cl1 -0.00426 0.00676 0.00372
Cl2 -0.00356 -0.00325 0.00409
Cl3 -0.00089 -0.00017 -0.00078
Cl4 -0.00081 -0.00083 0.00138
Cl5 -0.00199 0.00074 -0.00019
Cl6 -0.00102 -0.00107 0.00092
Cl7 -0.00899 -0.00821 -0.01462
Cl8 -0.00066 0.00041 0.00056
Cl9 0.00104 -0.00088 0.00077
Cl10 -0.00300 -0.00181 0.00469
Cl11 -0.00014 -0.00177 -0.00046
Cl12 -0.00146 0.00076 0.00073
Cl13 -0.01634 -0.00165 -0.01675
Cl14 -0.00031 -0.00093 -0.00042
Cl15 -0.00104 -0.00116 -0.00155
Cl16 -0.00055 -0.00102 -0.00017
Cl17 0.00281 0.00003 0.00113
Cl18 -0.00054 -0.00065 0.00073
Cl19 0.00098 -0.00052 0.00044
Cl20 0.00186 0.00139 -0.00067
Cl21 -0.00027 0.00137 0.00094
Cl22 0.00325 -0.00026 0.00077
Cl23 0.00227 -0.00022 0.00078
Cl24 0.00231 0.00057 0.00031
Cu1 -0.00082 -0.00007 -0.00130
Cu2 -0.00173 0.00135 -0.00214
Cu3 -0.00168 -0.00009 -0.00235
Cu4 0.00412 -0.00020 0.00215
Ag1 0.04027 0.00978 0.01939
Ag2 -0.00397 -0.00248 -0.00097

Ag1 moved by 0.00001 0.01500 0.00000; energy -88166.710774
Li1 -0.00090 -0.00057 -0.00020
Li2 -0.00120 -0.00295 0.00040
Li3 0.00093 0.00162 -0.00155
Li4 0.00114 0.00207 -0.00131
Li5 -0.00029 0.00187 -0.00011
Na1 0.00010 0.00031 -0.00012
Na2 0.00187 -0.00021 0.00030
Na3 0.00004 -0.00015 0.00030
Na4 0.00029 0.00017 -0.00021
Na5 0.00006 0.00362 -0.00212
Na6 0.00003 0.00285 -0.00064
Na7 -0.00005 0.00026 -0.00158
Na8 -0.00105 -0.00087 -0.00089
Na9 0.00043 0.00161 0.00181
Na10 0.00037 0.00010 -0.00028
Na11 -0.00009 -0.00180 0.00029
Na12 -0.00160 0.00250 -0.00061
Na13 0.00012 0.00090 0.00006
Cl1 -0.00788 0.01099 0.00470
Cl2 0.00249 0.00298 -0.00248
Cl3 -0.00035 -0.00218 -0.00059
Cl4 -0.00078 0.00037 0.00033
Cl5 -0.00160 -0.00002 0.00061
Cl6 -0.00006 -0.00008 0.00109
Cl7 0.00434 0.00311 0.00765
Cl8 -0.00061 -0.00195 0.00029
Cl9 0.00154 -0.00256 0.00135
Cl10 0.00174 0.00269 -0.00373
Cl11 0.00088 -0.00154 -0.00043
Cl12 -0.00130 -0.00151 0.00027
Cl13 0.00483 0.00032 0.00588
Cl14 0.00058 -0.00074 -0.00025
Cl15 -0.00059 -0.00169 -0.00160
Cl16 0.00021 -0.00018 -0.00075
Cl17 -0.00001 0.00092 0.00109
Cl18 -0.00098 -0.00117 0.00098
Cl19 -0.00095 0.00044 0.00107
Cl20 0.00055 0.00085 -0.00085
Cl21 -0.00139 0.00020 0.00108
Cl22 -0.00049 0.00169 0.00114
Cl23 0.00101 -0.00119 0.00071
Cl24 0.00169 0.00039 -0.00006
Cu1 0.00116 -0.00004 0.00080
Cu2 0.00098 -0.00137 -0.00172
Cu3 -0.00111 0.00111 -0.00235
Cu4 0.00319 0.00153 0.00321
Ag1 -0.00896 -0.02339 -0.01110
Ag2 0.00170 0.00070 0.00010

Ag1 moved by -0.00001 -0.01500 0.00000; energy -88166.710752
Li1 -0.00005 0.00054 0.00142
Li2 0.00021 0.00321 -0.00145
Li3 -0.00063 -0.00126 0.00085
Li4 -0.00087 -0.00025 0.00029
Li5 -0.00036 0.00046 -0.00004
Na1 -0.00008 -0.00079 0.00004
Na2 -0.00126 -0.00167 -0.00089
Na3 -0.00006 0.00101 0.00015
Na4 0.00056 0.00013 -0.00079
Na5 -0.00002 -0.00354 0.00162
Na6 0.00046 -0.00360 0.00115
Na7 0.00131 0.00214 0.00030
Na8 0.00095 0.00173 -0.00025
Na9 0.00051 -0.00071 -0.00029
Na10 0.00019 -0.00045 -0.00023
Na11 -0.00013 0.00166 -0.00050
Na12 0.00082 -0.00142 0.00004
Na13 -0.00028 -0.00049 0.00007
Cl1 0.00784 -0.01058 -0.00419
Cl2 -0.00235 -0.00323 0.00293
Cl3 -0.00122 0.00199 0.00029
Cl4 -0.00113 -0.00148 0.00251
Cl5 -0.00173 0.00102 -0.00003
Cl6 -0.00134 -0.00079 -0.00017
Cl7 -0.00441 -0.00505 -0.00735
Cl8 -0.00014 0.00188 0.00014
Cl9 0.00143 -0.00042 0.00102
Cl10 -0.00192 -0.00172 0.00381
Cl11 -0.00065 -0.00022 -0.00064
Cl12 0.00095 0.00271 -0.00032
Cl13 -0.00564 -0.00125 -0.00533
Cl14 -0.00002 0.00034 -0.00147
Cl15 -0.00052 -0.00119 -0.00187
Cl16 -0.00025 -0.00120 -0.00006
Cl17 0.00161 0.00005 0.00081
Cl18 -0.00094 -0.00032 0.00071
Cl19 0.00070 -0.00073 0.00044
Cl20 0.00121 0.00130 -0.00048
Cl21 -0.00047 0.00154 0.00030
Cl22 0.00066 -0.00098 0.00066
Cl23 0.00084 0.00038 -0.00007
Cl24 -0.00001 0.00025 0.00062
Cu1 -0.00021 0.00037 -0.00123
Cu2 -0.00105 0.00184 -0.00168
Cu3 -0.00070 -0.00283 -0.00073
Cu4 0.00077 -0.00341 0.00021
Ag1 0.00930 0.02516 0.01152
Ag2 -0.00186 -0.00013 -0.00184

Ag1 moved by 0.00002 0.00218 0.01484; energy -88166.710536
Li1 0.00061 -0.00187 -0.00004
Li2 -0.00250 0.00065 0.00023
Li3 -0.00079 -0.00071 0.00107
Li4 -0.00092 -0.00036 0.00052
Li5 -0.00039 0.00115 0.00088
Na1 0.00003 -0.00027 0.00008
Na2 0.00088 -0.00032 -0.00274
Na3 0.00061 0.00100 0.00222
Na4 0.00031 0.00000 0.00052
Na5 0.00087 -0.00106 -0.00180
Na6 0.00091 -0.00126 -0.00083
Na7 0.00047 0.00055 0.00316
Na8 -0.00025 -0.00036 0.00281
Na9 -0.00011 0.00227 0.00143
Na10 0.00030 -0.00006 0.00062
Na11 -0.00136 0.00065 -0.00001
Na12 -0.00114 0.00135 -0.00091
Na13 0.00005 0.00025 0.00019
Cl1 -0.00637 0.00850 0.00337
Cl2 -0.00305 -0.00277 0.00316
Cl3 -0.00063 -0.00022 -0.00088
Cl4 -0.00066 -0.00063 -0.00108
Cl5 -0.00167 0.00024 -0.00102
Cl6 -0.00110 0.00106 -0.00010
Cl7 0.01335 0.01008 0.02157
Cl8 -0.00049 -0.00082 0.00123
Cl9 0.00145 -0.00097 0.00059
Cl10 -0.00292 -0.00186 0.00424
Cl11 0.00053 -0.00141 0.00062
Cl12 -0.00083 0.00001 0.00090
Cl13 0.01759 0.00109 0.01906
Cl14 -0.00005 0.00066 -0.00158
Cl15 -0.00066 -0.00170 -0.00274
Cl16 0.00050 -0.00115 -0.00233
Cl17 0.00037 0.00069 -0.00033
Cl18 -0.00094 -0.00057 0.00024
Cl19 0.00031 -0.00010 0.00023
Cl20 -0.00014 0.00019 -0.00094
Cl21 -0.00071 0.00135 0.00126
Cl22 -0.00039 0.00063 0.00309
Cl23 0.00161 -0.00012 0.00105
Cl24 0.00075 -0.00010 -0.00013
Cu1 0.00206 0.00079 0.00237
Cu2 0.00231 -0.00184 -0.00207
Cu3 -0.00106 -0.00035 -0.00239
Cu4 0.00259 0.00071 0.00271
Ag1 -0.01971 -0.01423 -0.05340
Ag2 0.00041 0.00125 -0.00411

Ag1 moved by -0.00002 -0.00218 -0.01484; energy -88166.710532
Li1 -0.00156 0.00187 0.00128
Li2 0.00151 -0.00040 -0.00127
Li3 0.00109 0.00107 -0.00177
Li4 0.00118 0.00217 -0.00154
Li5 -0.00026 0.00119 -0.00103
Na1 -0.00002 -0.00021 -0.00017
Na2 -0.00027 -0.00156 0.00214
Na3 -0.00064 -0.00015 -0.00177
Na4 0.00053 0.00029 -0.00152
Na5 -0.00082 0.00118 0.00125
Na6 -0.00043 0.00046 0.00137
Na7 0.00080 0.00187 -0.00448
Na8 0.00016 0.00120 -0.00392
Na9 0.00104 -0.00135 0.00007
Na10 0.00026 -0.00028 -0.00114
Na11 0.00113 -0.00077 -0.00021
Na12 0.00037 -0.00026 0.00034
Na13 -0.00021 0.00016 -0.00005
Cl1 0.00595 -0.00771 -0.00242
Cl2 0.00325 0.00263 -0.00262
Cl3 -0.00095 0.00003 0.00057
Cl4 -0.00126 -0.00047 0.00392
Cl5 -0.00165 0.00076 0.00160
Cl6 -0.00030 -0.00192 0.00102
Cl7 -0.01238 -0.01128 -0.02018
Cl8 -0.00025 0.00075 -0.00078
Cl9 0.00151 -0.00200 0.00179
Cl10 0.00265 0.00264 -0.00422
Cl11 -0.00030 -0.00035 -0.00170
Cl12 0.00047 0.00120 -0.00096
Cl13 -0.01958 -0.00227 -0.01930
Cl14 0.00061 -0.00107 -0.00014
Cl15 -0.00045 -0.00117 -0.00072
Cl16 -0.00054 -0.00024 0.00151
Cl17 0.00125 0.00026 0.00222
Cl18 -0.00098 -0.00091 0.00145
Cl19 -0.00056 -0.00018 0.00128
Cl20 0.00188 0.00195 -0.00039
Cl21 -0.00115 0.00040 0.00012
Cl22 0.00056 0.00008 -0.00129
Cl23 0.00023 -0.00069 -0.00042
Cl24 0.00095 0.00075 0.00068
Cu1 -0.00109 -0.00045 -0.00279
Cu2 -0.00235 0.00230 -0.00133
Cu3 -0.00073 -0.00140 -0.00067
Cu4 0.00138 -0.00261 0.00073
Ag1 0.02058 0.01521 0.05307
Ag2 -0.00058 -0.00070 0.00237

Ag2 moved by 0.01500 0.00000 0.00000; energy -88166.710700
Li1 -0.00266 0.00075 0.00112
Li2 0.00229 -0.00122 0.00117
Li3 0.00061 0.00019 -0.00040
Li4 -0.00224 -0.00014 -0.00043
Li5 0.00022 0.00107 -0.00023
Na1 0.00086 -0.00003 -0.00042
Na2 0.00138 -0.00242 -0.00029
Na3 -0.00227 -0.00058 0.00010
Na4 0.00166 0.00066 0.00044
Na5 0.00245 -0.00103 0.00087
Na6 0.00130 -0.00119 0.00022
Na7 0.00186 0.00154 -0.00146
Na8 0.00136 0.00089 0.00022
Na9 0.00086 0.00039 0.00078
Na10 -0.00055 -0.00006 -0.00047
Na11 -0.00267 0.00025 -0.00067
Na12 0.00214 0.00236 -0.00024
Na13 -0.00233 0.00097 -0.00043
Cl1 -0.00313 0.00048 0.00065
Cl2 -0.00139 -0.00006 0.00008
Cl3 -0.00191 -0.00008 0.00004
Cl4 -0.00180 -0.00032 0.00130
Cl5 -0.00210 0.00055 0.00040
Cl6 -0.00177 -0.00045 0.00057
Cl7 -0.00194 -0.00084 0.00012
Cl8 -0.00137 0.00007 0.00001
Cl9 0.00184 -0.00090 0.00094
Cl10 0.00565 0.00276 0.00936
Cl11 0.00079 -0.00075 -0.00112
Cl12 0.00404 -0.00561 -0.00104
Cl13 0.00343 0.00593 -0.00560
Cl14 0.00046 -0.00055 -0.00031
Cl15 -0.00028 -0.00132 -0.00118
Cl16 0.00016 -0.00102 -0.00026
Cl17 0.00157 0.00108 0.00049
Cl18 -0.00079 -0.00113 0.00090
Cl19 0.00091 -0.00016 0.00103
Cl20 0.00086 0.00121 -0.00024
Cl21 0.00122 0.00273 -0.00137
Cl22 0.00839 -0.00731 -0.00141
Cl23 0.00144 -0.00071 0.00010
Cl24 0.00675 0.00290 0.00815
Cu1 0.00081 -0.00005 -0.00029
Cu2 0.00172 0.00034 -0.00420
Cu3 -0.00339 -0.00133 0.00002
Cu4 0.00372 -0.00070 0.00052
Ag1 0.00439 0.00243 0.00038
Ag2 -0.03255 0.00042 -0.00795

Ag2 moved by -0.01500 0.00000 0.00000; energy -88166.710701
Li1 0.00171 -0.00075 0.00012
Li2 -0.00329 0.00149 -0.00224
Li3 -0.00031 0.00018 -0.00030
Li4 0.00250 0.00196 -0.00060
Li5 -0.00087 0.00127 0.00008
Na1 -0.00085 -0.00045 0.00033
Na2 -0.00077 0.00056 -0.00030
Na3 0.00224 0.00143 0.00035
Na4 -0.00081 -0.00037 -0.00143
Na5 -0.00240 0.00114 -0.00139
Na6 -0.00082 0.00039 0.00032
Na7 -0.00060 0.00087 0.00017
Na8 -0.00146 -0.00005 -0.00136
Na9 0.00006 0.00051 0.00071
Na10 0.00111 -0.00028 -0.00005
Na11 0.00246 -0.00038 0.00044
Na12 -0.00292 -0.00130 -0.00033
Na13 0.00217 -0.00055 0.00056
Cl1 0.00252 0.00060 0.00026
Cl2 0.00139 -0.00026 0.00054
Cl3 0.00033 -0.00010 -0.00034
Cl4 -0.00011 -0.00079 0.00153
Cl5 -0.00122 0.00044 0.00018
Cl6 0.00038 -0.00041 0.00035
Cl7 0.00174 -0.00107 -0.00006
Cl8 0.00062 -0.00014 0.00044
Cl9 0.00113 -0.00207 0.00143
Cl10 -0.00553 -0.00165 -0.00894
Cl11 -0.00054 -0.00103 0.00003
Cl12 -0.00429 0.00647 0.00091
Cl13 -0.00419 -0.00669 0.00584
Cl14 0.00011 0.00015 -0.00141
Cl15 -0.00083 -0.00156 -0.00228
Cl16 -0.00020 -0.00036 -0.00055
Cl17 0.00005 -0.00012 0.00141
Cl18 -0.00114 -0.00036 0.00078
Cl19 -0.00117 -0.00013 0.00047
Cl20 0.00088 0.00092 -0.00108
Cl21 -0.00306 -0.00109 0.00284
Cl22 -0.00866 0.00862 0.00343
Cl23 0.00040 -0.00010 0.00053
Cl24 -0.00523 -0.00241 -0.00807
Cu1 0.00016 0.00038 -0.00013
Cu2 -0.00178 0.00013 0.00081
Cu3 0.00159 -0.00041 -0.00308
Cu4 0.00024 -0.00118 0.00291
Ag1 -0.00335 -0.00113 -0.00009
Ag2 0.03263 -0.00030 0.00622

Ag2 moved by 0.00001 0.01500 0.00000; energy -88166.710691
Li1 -0.00101 0.00323 0.00000
Li2 -0.00128 -0.00117 -0.00226
Li3 0.00035 0.00113 -0.00036
Li4 -0.00096 -0.00092 -0.00191
Li5 -0.00040 0.00137 -0.00009
Na1 0.00115 0.00028 -0.00113
Na2 0.00007 0.00130 -0.00026
Na3 -0.00088 -0.00096 -0.00061
Na4 0.00070 -0.00005 0.00028
Na5 -0.00111 -0.00130 -0.00164
Na6 -0.00064 0.00173 0.00064
Na7 0.00164 0.00192 -0.00183
Na8 0.00015 0.00019 0.00014
Na9 0.00041 0.00126 0.00049
Na10 0.00026 0.00060 -0.00069
Na11 0.00033 0.00179 0.00201
Na12 0.00149 0.00086 0.00039
Na13 0.00021 0.00155 0.00215
Cl1 -0.00021 0.00238 0.00069
Cl2 -0.00019 -0.00116 0.00073
Cl3 -0.00071 -0.00032 -0.00051
Cl4 -0.00112 -0.00014 0.00109
Cl5 -0.00165 0.00004 0.00049
Cl6 -0.00092 0.00038 0.00026
Cl7 0.00062 -0.00154 -0.00042
Cl8 -0.00032 -0.00078 0.00054
Cl9 0.00208 -0.00148 0.00192
Cl10 0.00240 0.00143 0.00326
Cl11 -0.00013 -0.00315 -0.00063
Cl12 -0.00618 0.00856 0.00140
Cl13 0.00533 0.00698 -0.00732
Cl14 0.00028 -0.00190 -0.00086
Cl15 -0.00039 -0.00069 -0.00283
Cl16 -0.00001 -0.00098 -0.00005
Cl17 0.00144 -0.00023 0.00189
Cl18 -0.00107 -0.00098 0.00118
Cl19 -0.00015 0.00049 -0.00048
Cl20 0.00066 -0.00012 -0.00057
Cl21 0.00204 0.00544 -0.00322
Cl22 -0.00876 0.00789 0.00316
Cl23 0.00040 -0.00240 -0.00019
Cl24 0.00297 0.00149 0.00299
Cu1 0.00059 0.00043 -0.00004
Cu2 -0.00115 -0.00044 0.00082
Cu3 -0.00021 0.00361 -0.00209
Cu4 0.00046 -0.00260 0.00323
Ag1 0.00326 0.00105 0.00108
Ag2 0.00017 -0.03408 -0.00082

Ag2 moved by -0.00001 -0.01500 0.00000; energy -88166.710682
Li1 0.00006 -0.00322 0.00123
Li2 0.00029 0.00141 0.00121
Li3 -0.00006 -0.00077 -0.00034
Li4 0.00123 0.00275 0.00089
Li5 -0.00025 0.00096 -0.00006
Na1 -0.00114 -0.00076 0.00105
Na2 0.00054 -0.00317 -0.00033
Na3 0.00084 0.00180 0.00106
Na4 0.00015 0.00035 -0.00126
Na5 0.00115 0.00144 0.00111
Na6 0.00112 -0.00253 -0.00011
Na7 -0.00037 0.00049 0.00054
Na8 -0.00026 0.00066 -0.00128
Na9 0.00052 -0.00036 0.00100
Na10 0.00030 -0.00095 0.00017
Na11 -0.00054 -0.00191 -0.00221
Na12 -0.00228 0.00023 -0.00097
Na13 -0.00038 -0.00114 -0.00204
Cl1 -0.00042 -0.00130 0.00021
Cl2 0.00019 0.00084 -0.00011
Cl3 -0.00087 0.00013 0.00021
Cl4 -0.00079 -0.00096 0.00173
Cl5 -0.00167 0.00096 0.00008
Cl6 -0.00048 -0.00125 0.00066
Cl7 -0.00081 -0.00037 0.00048
Cl8 -0.00042 0.00072 -0.00010
Cl9 0.00088 -0.00150 0.00046
Cl10 -0.00240 -0.00051 -0.00328
Cl11 0.00038 0.00136 -0.00046
Cl12 0.00640 -0.00790 -0.00162
Cl13 -0.00576 -0.00774 0.00740
Cl14 0.00028 0.00150 -0.00086
Cl15 -0.00072 -0.00220 -0.00063
Cl16 -0.00003 -0.00040 -0.00076
Cl17 0.00018 0.00119 0.00002
Cl18 -0.00085 -0.00051 0.00051
Cl19 -0.00011 -0.00077 0.00198
Cl20 0.00108 0.00226 -0.00076
Cl21 -0.00415 -0.00395 0.00495
Cl22 0.00839 -0.00689 -0.00119
Cl23 0.00146 0.00159 0.00083
Cl24 -0.00133 -0.00078 -0.00249
Cu1 0.00037 -0.00010 -0.00037
Cu2 0.00109 0.00090 -0.00421
Cu3 -0.00161 -0.00542 -0.00096
Cu4 0.00352 0.00073 0.00020
Ag1 -0.00222 0.00022 -0.00076
Ag2 -0.00053 0.03487 -0.00086

Ag2 moved by 0.00002 0.00218 0.01484; energy -88166.710685
Li1 0.00037 -0.00102 -0.00007
Li2 0.00086 -0.00201 -0.00182
Li3 0.00027 0.00018 -0.00023
Li4 -0.00055 -0.00044 0.00304
Li5 -0.00032 0.00137 0.00085
Na1 -0.00057 -0.00059 0.00075
Na2 0.00004 -0.00014 -0.00070
Na3 -0.00058 -0.00062 0.00391
Na4 0.00134 0.00067 0.00187
Na5 0.00122 -0.00152 -0.00149
Na6 -0.00008 0.00009 -0.00011
Na7 -0.00003 0.00086 0.00027
Na8 0.00096 0.00100 0.00155
Na9 0.00051 0.00052 0.00078
Na10 0.00016 -0.00028 0.00053
Na11 -0.00054 0.00260 0.00117
Na12 0.00023 0.00154 -0.00263
Na13 -0.00072 0.00260 0.00118
Cl1 -0.00058 0.00092 0.00157
Cl2 0.00063 -0.00006 0.00075
Cl3 -0.00113 -0.00059 -0.00035
Cl4 -0.00132 -0.00026 0.00039
Cl5 -0.00172 0.00051 -0.00020
Cl6 -0.00104 -0.00018 -0.00020
Cl7 -0.00059 -0.00168 -0.00045
Cl8 0.00009 -0.00004 0.00077
Cl9 0.00108 -0.00057 0.00026
Cl10 0.00807 0.00329 0.01234
Cl11 -0.00005 -0.00148 0.00036
Cl12 -0.00193 0.00284 0.00064
Cl13 -0.00363 -0.00544 0.00498
Cl14 0.00036 0.00015 -0.00141
Cl15 0.00010 -0.00173 -0.00335
Cl16 -0.00001 -0.00107 -0.00160
Cl17 0.00026 0.00153 0.00036
Cl18 -0.00089 -0.00106 -0.00043
Cl19 0.00062 -0.00053 -0.00156
Cl20 0.00090 0.00094 -0.00114
Cl21 -0.00304 -0.00183 0.00378
Cl22 -0.00363 0.00353 0.00186
Cl23 0.00099 -0.00089 0.00143
Cl24 0.00856 0.00373 0.01047
Cu1 0.00043 0.00034 0.00060
Cu2 -0.00056 0.00027 -0.00076
Cu3 0.00023 -0.00133 -0.00344
Cu4 0.00138 -0.00103 0.00213
Ag1 0.00101 0.00167 -0.00311
Ag2 -0.00712 -0.00477 -0.03354

Ag2 moved by -0.00002 -0.00218 -0.01484; energy -88166.710709
Li1 -0.00131 0.00101 0.00132
Li2 -0.00186 0.00228 0.00079
Li3 0.00003 0.00018 -0.00047
Li4 0.00080 0.00222 -0.00403
Li5 -0.00033 0.00096 -0.00100
Na1 0.00058 0.00011 -0.00084
Na2 0.00058 -0.00173 0.00010
Na3 0.00056 0.00149 -0.00350
Na4 -0.00050 -0.00038 -0.00288
Na5 -0.00118 0.00163 0.00094
Na6 0.00055 -0.00088 0.00065
Na7 0.00129 0.00155 -0.00155
Na8 -0.00106 -0.00015 -0.00268
Na9 0.00042 0.00038 0.00071
Na10 0.00040 -0.00006 -0.00104
Na11 0.00032 -0.00269 -0.00139
Na12 -0.00101 -0.00046 0.00208
Na13 0.00057 -0.00222 -0.00105
Cl1 -0.00004 0.00015 -0.00068
Cl2 -0.00063 -0.00026 -0.00014
Cl3 -0.00045 0.00041 0.00005
Cl4 -0.00058 -0.00084 0.00244
Cl5 -0.00161 0.00049 0.00078
Cl6 -0.00036 -0.00068 0.00112
Cl7 0.00038 -0.00023 0.00052
Cl8 -0.00083 -0.00003 -0.00032
Cl9 0.00189 -0.00239 0.00212
Cl10 -0.00744 -0.00208 -0.01175
Cl11 0.00030 -0.00030 -0.00144
Cl12 0.00161 -0.00168 -0.00065
Cl13 0.00298 0.00460 -0.00450
Cl14 0.00020 -0.00055 -0.00032
Cl15 -0.00122 -0.00114 -0.00012
Cl16 -0.00003 -0.00032 0.00079
Cl17 0.00136 -0.00059 0.00154
Cl18 -0.00103 -0.00042 0.00212
Cl19 -0.00086 0.00024 0.00306
Cl20 0.00085 0.00119 -0.00018
Cl21 0.00108 0.00341 -0.00235
Cl22 0.00370 -0.00275 -0.00013
Cl23 0.00085 0.00008 -0.00080
Cl24 -0.00752 -0.00332 -0.01055
Cu1 0.00054 -0.00001 -0.00102
Cu2 0.00051 0.00019 -0.00266
Cu3 -0.00202 -0.00041 0.00037
Cu4 0.00257 -0.00085 0.00132
Ag1 0.00002 -0.00038 0.00339
Ag2 0.00692 0.00522 0.03179
```

The force constants are Φ(iα, jβ) = −ΔF(jβ)/Δu(iα), with the forces at rest taken off. In the first cell the force on Li1 changes by -0.02855 eV/Å along its shift, so its spring that way is 0.02855/0.015 = 1.903 eV/Å² from this one sense. The two senses are averaged, and symmetry supplies the other atoms.

An exact Φ is symmetric, and each row sums to zero over the atoms, since moving the whole crystal costs nothing. The raw one is asymmetric by 0.0001 eV/Å² in root mean square and 0.0023 at most, and its sums miss zero by up to 0.00049. Both faults were taken out. That repair, weighted by the masses and applied to a mode's eigenvector, measures the mode's noise, which is taken as no less than the root-mean-square asymmetry divided by the mode's mean mass, weighted by the squared displacements. For the lowest mode its size is 8.76e-06 eV/Å²/amu, which is worth 521.47 × √8.76e-06 = 1.5 cm⁻¹. A mode whose frequency is under its own noise can't be told from zero.

Each site's own block of Φ gives the springs that hold it when all other atoms stand still, and the frequencies at which it would rattle alone:

| Site | Atoms | Principal springs (eV/Å²) | Lone frequencies (cm⁻¹) |
| --- | --- | --- | --- |
| Li1 | 1 | 1.41 1.70 2.24 | 235 258 297 |
| Li2 | 1 | 0.76 1.25 1.25 | 173 221 222 |
| Li3 | 1 | 1.01 1.15 1.42 | 199 212 236 |
| Li4 | 1 | 0.72 1.77 2.28 | 167 264 299 |
| Li5 | 1 | 1.31 1.65 2.15 | 226 254 290 |
| Na1 | 1 | 2.13 2.96 3.04 | 159 187 190 |
| Na2 | 1 | 2.42 2.56 2.97 | 169 174 188 |
| Na3 | 1 | 1.71 2.27 3.27 | 142 164 197 |
| Na4 | 1 | 2.42 2.65 2.97 | 169 177 187 |
| Na5 | 1 | 1.54 2.77 3.26 | 135 181 196 |
| Na6 | 1 | 2.09 2.47 3.28 | 157 171 197 |
| Na7 | 1 | 1.98 2.49 3.09 | 153 172 191 |
| Na8 | 1 | 2.31 2.50 3.13 | 165 172 193 |
| Na9 | 1 | 1.91 2.45 2.95 | 150 170 187 |
| Na10 | 1 | 1.76 2.35 3.51 | 144 167 204 |
| Na11 | 1 | 1.89 2.78 3.14 | 149 181 193 |
| Na12 | 1 | 1.51 2.34 3.22 | 134 166 195 |
| Na13 | 1 | 2.35 2.64 2.91 | 167 177 186 |
| Cl1 | 1 | 2.06 3.67 6.46 | 126 168 223 |
| Cl2 | 1 | 2.57 2.76 3.97 | 140 145 175 |
| Cl3 | 1 | 2.45 3.03 3.36 | 137 152 161 |
| Cl4 | 1 | 2.50 3.54 7.37 | 139 165 238 |
| Cl5 | 1 | 2.41 2.99 3.77 | 136 151 170 |
| Cl6 | 1 | 2.02 3.43 4.42 | 125 162 184 |
| Cl7 | 1 | 3.35 3.81 4.08 | 160 171 177 |
| Cl8 | 1 | 3.24 3.36 3.54 | 158 160 165 |
| Cl9 | 1 | 2.19 2.85 3.84 | 130 148 172 |
| Cl10 | 1 | 2.27 3.34 4.15 | 132 160 178 |
| Cl11 | 1 | 1.83 3.09 5.94 | 119 154 213 |
| Cl12 | 1 | 2.91 3.50 3.91 | 149 164 173 |
| Cl13 | 1 | 2.09 3.38 4.50 | 127 161 186 |
| Cl14 | 1 | 3.24 3.45 3.64 | 158 163 167 |
| Cl15 | 1 | 1.75 3.41 6.14 | 116 162 217 |
| Cl16 | 1 | 2.96 3.39 3.55 | 151 161 165 |
| Cl17 | 1 | 2.39 3.07 3.26 | 135 153 158 |
| Cl18 | 1 | 1.42 3.79 4.20 | 104 170 180 |
| Cl19 | 1 | 2.31 4.10 4.41 | 133 177 184 |
| Cl20 | 1 | 3.14 3.29 7.17 | 155 159 234 |
| Cl21 | 1 | 2.72 3.30 6.09 | 144 159 216 |
| Cl22 | 1 | 1.82 2.99 4.35 | 118 151 183 |
| Cl23 | 1 | 2.62 3.15 3.43 | 142 155 162 |
| Cl24 | 1 | 2.40 3.39 3.92 | 136 161 173 |
| Cu1 | 1 | 0.58 0.82 11.85 | 50 59 225 |
| Cu2 | 1 | 0.78 3.03 3.24 | 58 114 118 |
| Cu3 | 1 | 0.79 1.28 7.74 | 58 74 182 |
| Cu4 | 1 | 0.70 1.07 8.35 | 55 68 189 |
| Ag1 | 1 | 1.31 1.73 4.69 | 57 66 109 |
| Ag2 | 1 | 1.71 2.30 2.66 | 66 76 82 |

### The modes

Dividing Φ by the square roots of the two masses gives the dynamical matrix, whose eigenvalues are the squared frequencies. Three are the crystal's rigid translations, which leaves 141 optical modes. The matrix was first split by the point group's representations, so that each mode has a label however close two frequencies lie. By symmetry the optical modes are 141A, allowed in both Raman and infrared spectra.

For the highest mode the eigenvalue is 0.3891 eV/Å²/amu, and 521.47 × √0.3891 = 325.3 cm⁻¹. These are transverse frequencies, without the field of a long polar wave. The number of atoms that take part is the inverse of the sum of the squares of their shares of the kinetic energy.

| Mode | cm⁻¹ | THz | Symmetry | Allowed in | Atoms taking part | Kinetic energy and motion |
| --- | --- | --- | --- | --- | --- | --- |
| 1 | 31.1 | 0.93 | A | Raman and infrared | 2.7 | Cu 85% |
| 2 | 36.5 | 1.09 | A | Raman and infrared | 2.5 | Cu 73%, Ag 18% |
| 3 | 39.5 | 1.19 | A | Raman and infrared | 5.8 | Cu 43%, Ag 39% |
| 4 | 43.3 | 1.30 | A | Raman and infrared | 5.7 | Ag 50%, Cl 25%, Cu 19% |
| 5 | 45.4 | 1.36 | A | Raman and infrared | 3.9 | Cu 61%, Ag 28% |
| 6 | 47.0 | 1.41 | A | Raman and infrared | 3.7 | Cu 51%, Ag 34% |
| 7 | 48.2 | 1.45 | A | Raman and infrared | 4.4 | Ag 49%, Cu 36% |
| 8 | 50.3 | 1.51 | A | Raman and infrared | 4.7 | Cu 68% |
| 9 | 53.9 | 1.62 | A | Raman and infrared | 4.6 | Ag 51%, Cl 28% |
| 10 | 55.5 | 1.66 | A | Raman and infrared | 11.5 | Cl 34%, Ag 31%, Cu 25% |
| 11 | 56.5 | 1.69 | A | Raman and infrared | 4.5 | Ag 42%, Cu 29%, Cl 24% |
| 12 | 61.6 | 1.85 | A | Raman and infrared | 10.3 | Cu 42%, Cl 34%, Ag 16% |
| 13 | 62.8 | 1.88 | A | Raman and infrared | 13.4 | Cl 48%, Cu 38% |
| 14 | 64.1 | 1.92 | A | Raman and infrared | 6.6 | Cu 51%, Cl 27% |
| 15 | 64.9 | 1.95 | A | Raman and infrared | 12.4 | Cu 42%, Cl 41% |
| 16 | 66.2 | 1.98 | A | Raman and infrared | 17.0 | Cl 44%, Cu 31% |
| 17 | 68.2 | 2.05 | A | Raman and infrared | 16.4 | Cl 49%, Cu 27% |
| 18 | 73.9 | 2.21 | A | Raman and infrared | 19.6 | Cl 43%, Cu 32% |
| 19 | 74.8 | 2.24 | A | Raman and infrared | 6.0 | Cu 55%, Cl 27% |
| 20 | 76.9 | 2.30 | A | Raman and infrared | 23.5 | Cl 53%, Cu 19%, Na 18% |
| 21 | 78.9 | 2.37 | A | Raman and infrared | 12.5 | Cl 73%, Na 15% |
| 22 | 80.9 | 2.43 | A | Raman and infrared | 27.0 | Cl 63%, Na 29% |
| 23 | 83.1 | 2.49 | A | Raman and infrared | 23.4 | Cl 65%, Na 25% |
| 24 | 84.6 | 2.54 | A | Raman and infrared | 22.9 | Cl 66%, Na 28% |
| 25 | 86.1 | 2.58 | A | Raman and infrared | 18.1 | Cl 70%, Na 25% |
| 26 | 90.6 | 2.72 | A | Raman and infrared | 23.6 | Cl 66%, Na 26% |
| 27 | 92.8 | 2.78 | A | Raman and infrared | 25.7 | Cl 58%, Na 29% |
| 28 | 93.6 | 2.81 | A | Raman and infrared | 23.9 | Cl 62%, Na 31% |
| 29 | 93.9 | 2.82 | A | Raman and infrared | 19.0 | Cl 72%, Na 18% |
| 30 | 95.8 | 2.87 | A | Raman and infrared | 21.6 | Cl 67%, Na 19% |
| 31 | 96.3 | 2.89 | A | Raman and infrared | 28.9 | Cl 62%, Na 32% |
| 32 | 97.7 | 2.93 | A | Raman and infrared | 24.5 | Cl 68%, Na 23% |
| 33 | 101.6 | 3.05 | A | Raman and infrared | 22.9 | Cl 64%, Na 27% |
| 34 | 101.8 | 3.05 | A | Raman and infrared | 20.6 | Cl 65%, Na 28% |
| 35 | 103.4 | 3.10 | A | Raman and infrared | 22.9 | Cl 64%, Na 23% |
| 36 | 104.7 | 3.14 | A | Raman and infrared | 27.0 | Cl 71%, Na 21% |
| 37 | 106.2 | 3.18 | A | Raman and infrared | 21.1 | Cl 64%, Na 29% |
| 38 | 107.0 | 3.21 | A | Raman and infrared | 22.8 | Cl 67%, Na 24% |
| 39 | 110.1 | 3.30 | A | Raman and infrared | 21.1 | Cl 61%, Na 32% |
| 40 | 110.5 | 3.31 | A | Raman and infrared | 27.1 | Cl 70%, Na 22% |
| 41 | 112.3 | 3.37 | A | Raman and infrared | 28.4 | Cl 65%, Na 30% |
| 42 | 114.3 | 3.43 | A | Raman and infrared | 21.9 | Cl 70%, Na 20% |
| 43 | 114.7 | 3.44 | A | Raman and infrared | 26.5 | Cl 66%, Na 27% |
| 44 | 116.4 | 3.49 | A | Raman and infrared | 29.6 | Cl 65%, Na 28% |
| 45 | 117.4 | 3.52 | A | Raman and infrared | 23.7 | Cl 68%, Na 26% |
| 46 | 121.4 | 3.64 | A | Raman and infrared | 26.7 | Cl 73%, Na 21% |
| 47 | 123.0 | 3.69 | A | Raman and infrared | 28.9 | Cl 65%, Na 23% |
| 48 | 125.0 | 3.75 | A | Raman and infrared | 27.6 | Cl 63%, Na 31% |
| 49 | 125.7 | 3.77 | A | Raman and infrared | 25.2 | Cl 59%, Na 36% |
| 50 | 127.5 | 3.82 | A | Raman and infrared | 29.0 | Cl 65%, Na 29% |
| 51 | 127.8 | 3.83 | A | Raman and infrared | 24.1 | Cl 65%, Na 30% |
| 52 | 129.4 | 3.88 | A | Raman and infrared | 24.7 | Cl 70%, Na 25% |
| 53 | 130.3 | 3.91 | A | Raman and infrared | 23.4 | Cl 64%, Na 30% |
| 54 | 131.6 | 3.95 | A | Raman and infrared | 26.6 | Cl 74%, Na 21% |
| 55 | 133.2 | 3.99 | A | Raman and infrared | 20.0 | Cl 64%, Na 32% |
| 56 | 133.8 | 4.01 | A | Raman and infrared | 18.4 | Cl 61%, Na 34% |
| 57 | 134.5 | 4.03 | A | Raman and infrared | 28.7 | Cl 62%, Na 26% |
| 58 | 136.9 | 4.10 | A | Raman and infrared | 23.6 | Cl 56%, Na 37% |
| 59 | 138.7 | 4.16 | A | Raman and infrared | 25.6 | Cl 61%, Na 33% |
| 60 | 140.9 | 4.22 | A | Raman and infrared | 22.7 | Cl 64%, Na 30% |
| 61 | 142.1 | 4.26 | A | Raman and infrared | 23.7 | Cl 54%, Na 37% |
| 62 | 143.4 | 4.30 | A | Raman and infrared | 22.9 | Cl 65%, Na 31% |
| 63 | 144.1 | 4.32 | A | Raman and infrared | 20.1 | Cl 62%, Na 30% |
| 64 | 145.2 | 4.35 | A | Raman and infrared | 23.2 | Cl 61%, Na 31% |
| 65 | 148.1 | 4.44 | A | Raman and infrared | 21.9 | Cl 65%, Na 31% |
| 66 | 150.3 | 4.51 | A | Raman and infrared | 25.5 | Cl 51%, Na 43% |
| 67 | 150.9 | 4.52 | A | Raman and infrared | 24.5 | Cl 58%, Na 36% |
| 68 | 151.5 | 4.54 | A | Raman and infrared | 22.4 | Cl 65%, Na 32% |
| 69 | 153.8 | 4.61 | A | Raman and infrared | 25.4 | Cl 46%, Na 35%, Li 18% |
| 70 | 155.0 | 4.65 | A | Raman and infrared | 23.5 | Cl 65%, Na 31% |
| 71 | 155.8 | 4.67 | A | Raman and infrared | 26.1 | Cl 59%, Na 35% |
| 72 | 156.8 | 4.70 | A | Raman and infrared | 23.9 | Cl 56%, Na 36% |
| 73 | 157.6 | 4.72 | A | Raman and infrared | 25.5 | Cl 51%, Na 44% |
| 74 | 159.7 | 4.79 | A | Raman and infrared | 22.3 | Cl 55%, Na 28% |
| 75 | 161.0 | 4.83 | A | Raman and infrared | 23.4 | Cl 49%, Na 39% |
| 76 | 163.6 | 4.91 | A | Raman and infrared | 22.7 | Cl 54%, Na 28%, Li 17% |
| 77 | 164.1 | 4.92 | A | Raman and infrared | 24.0 | Cl 62%, Na 30% |
| 78 | 164.6 | 4.94 | A | Raman and infrared | 17.2 | Na 47%, Cl 45% |
| 79 | 166.2 | 4.98 | A | Raman and infrared | 22.4 | Cl 53%, Na 35% |
| 80 | 167.6 | 5.03 | A | Raman and infrared | 14.0 | Cl 63%, Na 28% |
| 81 | 169.4 | 5.08 | A | Raman and infrared | 22.9 | Cl 60%, Na 32% |
| 82 | 170.2 | 5.10 | A | Raman and infrared | 22.9 | Cl 56%, Na 32% |
| 83 | 171.3 | 5.14 | A | Raman and infrared | 24.6 | Cl 60%, Na 28% |
| 84 | 173.8 | 5.21 | A | Raman and infrared | 20.0 | Cl 53%, Na 41% |
| 85 | 176.9 | 5.30 | A | Raman and infrared | 22.0 | Cl 66%, Na 25% |
| 86 | 177.7 | 5.33 | A | Raman and infrared | 25.5 | Cl 51%, Na 39% |
| 87 | 179.7 | 5.39 | A | Raman and infrared | 30.7 | Cl 55%, Na 28% |
| 88 | 180.4 | 5.41 | A | Raman and infrared | 24.5 | Cl 53%, Na 35% |
| 89 | 181.8 | 5.45 | A | Raman and infrared | 27.7 | Cl 45%, Na 42% |
| 90 | 184.2 | 5.52 | A | Raman and infrared | 24.5 | Cl 55%, Na 36% |
| 91 | 185.0 | 5.55 | A | Raman and infrared | 19.5 | Na 44%, Cl 43% |
| 92 | 186.2 | 5.58 | A | Raman and infrared | 26.6 | Cl 52%, Na 35% |
| 93 | 186.7 | 5.60 | A | Raman and infrared | 25.2 | Cl 61%, Na 32% |
| 94 | 187.6 | 5.63 | A | Raman and infrared | 20.7 | Cl 48%, Na 43% |
| 95 | 190.7 | 5.72 | A | Raman and infrared | 23.8 | Cl 55%, Na 36% |
| 96 | 191.5 | 5.74 | A | Raman and infrared | 22.2 | Cl 50%, Na 39% |
| 97 | 193.4 | 5.80 | A | Raman and infrared | 20.1 | Na 46%, Cl 45% |
| 98 | 195.2 | 5.85 | A | Raman and infrared | 20.2 | Cl 45%, Na 42% |
| 99 | 196.4 | 5.89 | A | Raman and infrared | 25.7 | Cl 54%, Na 36% |
| 100 | 197.1 | 5.91 | A | Raman and infrared | 20.1 | Cl 48%, Na 43% |
| 101 | 199.3 | 5.97 | A | Raman and infrared | 17.9 | Cl 49%, Na 43% |
| 102 | 201.3 | 6.03 | A | Raman and infrared | 19.6 | Cl 51%, Na 43% |
| 103 | 202.1 | 6.06 | A | Raman and infrared | 23.6 | Cl 54%, Na 41% |
| 104 | 204.3 | 6.13 | A | Raman and infrared | 18.6 | Na 44%, Cl 37%, Li 18% |
| 105 | 205.6 | 6.16 | A | Raman and infrared | 20.9 | Cl 52%, Na 40% |
| 106 | 207.4 | 6.22 | A | Raman and infrared | 18.4 | Cl 55%, Na 24%, Li 16% |
| 107 | 207.9 | 6.23 | A | Raman and infrared | 24.5 | Cl 46%, Na 40% |
| 108 | 210.8 | 6.32 | A | Raman and infrared | 19.5 | Na 43%, Cl 41%, Li 15% |
| 109 | 211.9 | 6.35 | A | Raman and infrared | 23.2 | Na 45%, Cl 37%, Li 17% |
| 110 | 212.6 | 6.38 | A | Raman and infrared | 18.4 | Cl 47%, Na 44% |
| 111 | 213.5 | 6.40 | A | Raman and infrared | 20.9 | Cl 50%, Na 42% |
| 112 | 215.3 | 6.46 | A | Raman and infrared | 20.9 | Cl 42%, Na 37%, Li 20% |
| 113 | 217.2 | 6.51 | A | Raman and infrared | 25.3 | Cl 48%, Na 36% |
| 114 | 218.9 | 6.56 | A | Raman and infrared | 12.5 | Na 45%, Cl 44% |
| 115 | 220.4 | 6.61 | A | Raman and infrared | 24.3 | Cl 46%, Na 45% |
| 116 | 221.1 | 6.63 | A | Raman and infrared | 13.9 | Na 52%, Cl 41% |
| 117 | 222.2 | 6.66 | A | Raman and infrared | 10.0 | Na 51%, Cl 42% |
| 118 | 225.3 | 6.76 | A | Raman and infrared | 15.7 | Na 47%, Cl 44% |
| 119 | 225.9 | 6.77 | A | Raman and infrared | 22.3 | Cl 57%, Na 37% |
| 120 | 227.5 | 6.82 | A | Raman and infrared | 18.4 | Cl 60%, Na 35% |
| 121 | 229.0 | 6.86 | A | Raman and infrared | 21.0 | Na 45%, Cl 40% |
| 122 | 231.4 | 6.94 | A | Raman and infrared | 14.9 | Li 45%, Cl 28%, Na 26% |
| 123 | 231.8 | 6.95 | A | Raman and infrared | 13.6 | Cl 50%, Na 41% |
| 124 | 233.1 | 6.99 | A | Raman and infrared | 14.2 | Na 48%, Cl 43% |
| 125 | 235.8 | 7.07 | A | Raman and infrared | 19.8 | Cl 45%, Na 33%, Li 22% |
| 126 | 236.5 | 7.09 | A | Raman and infrared | 19.7 | Cl 47%, Na 30%, Li 22% |
| 127 | 242.2 | 7.26 | A | Raman and infrared | 14.9 | Cl 63%, Li 26% |
| 128 | 243.1 | 7.29 | A | Raman and infrared | 11.0 | Cl 75%, Li 15%; stretches Cu–Cl |
| 129 | 245.9 | 7.37 | A | Raman and infrared | 16.3 | Na 45%, Cl 38%, Li 16% |
| 130 | 249.7 | 7.49 | A | Raman and infrared | 14.8 | Li 40%, Cl 34%, Na 25% |
| 131 | 266.2 | 7.98 | A | Raman and infrared | 11.9 | Li 42%, Cl 28%, Na 19% |
| 132 | 272.5 | 8.17 | A | Raman and infrared | 11.8 | Li 53%, Cl 27% |
| 133 | 273.9 | 8.21 | A | Raman and infrared | 7.0 | Cl 42%, Li 26%, Cu 25%; stretches Cu–Cl out of phase |
| 134 | 277.5 | 8.32 | A | Raman and infrared | 11.0 | Li 38%, Cl 37%, Cu 17% |
| 135 | 285.7 | 8.56 | A | Raman and infrared | 6.5 | Li 79% |
| 136 | 286.8 | 8.60 | A | Raman and infrared | 7.3 | Li 53%, Cl 29% |
| 137 | 294.1 | 8.82 | A | Raman and infrared | 6.0 | Li 71%, Cl 15% |
| 138 | 305.2 | 9.15 | A | Raman and infrared | 6.3 | Li 81% |
| 139 | 313.9 | 9.41 | A | Raman and infrared | 2.4 | Li 71%, Cl 16% |
| 140 | 319.6 | 9.58 | A | Raman and infrared | 4.5 | Cl 42%, Cu 35%, Li 22%; stretches Cu–Cl out of phase |
| 141 | 325.3 | 9.75 | A | Raman and infrared | 2.8 | Li 84% |

The eigenvectors of the lowest and highest modes follow, weighted by mass and of unit length, with one partner of any degenerate set:

| Atom | 31 cm⁻¹ (A) | 37 cm⁻¹ (A) | 40 cm⁻¹ (A) | 320 cm⁻¹ (A) | 325 cm⁻¹ (A) |
| --- | --- | --- | --- | --- | --- |
| Li1 | 0.005 0.012 0.013 | -0.016 0.016 -0.016 | -0.004 0.037 0.012 | 0.291 -0.253 -0.032 | -0.098 -0.040 -0.014 |
| Li2 | 0.003 0.009 -0.037 | -0.019 -0.003 0.006 | -0.007 0.003 -0.020 | -0.075 -0.040 -0.008 | -0.001 -0.016 -0.007 |
| Li3 | 0.010 0.001 -0.009 | -0.037 -0.002 0.003 | -0.013 -0.017 0.015 | -0.097 -0.009 -0.048 | -0.033 0.051 0.037 |
| Li4 | 0.009 0.020 0.008 | -0.025 -0.020 0.023 | -0.028 0.017 0.044 | 0.181 -0.072 0.046 | -0.445 0.542 0.053 |
| Li5 | -0.005 -0.002 0.025 | -0.001 0.005 0.006 | -0.031 0.021 -0.013 | -0.065 0.005 -0.063 | 0.349 0.112 0.441 |
| Na1 | 0.016 -0.024 0.014 | -0.004 -0.047 0.011 | -0.023 0.024 -0.004 | -0.029 -0.001 0.007 | 0.005 0.010 0.011 |
| Na2 | 0.009 0.005 0.005 | -0.013 -0.009 0.007 | -0.023 0.025 -0.006 | -0.040 -0.018 0.009 | 0.002 -0.017 -0.011 |
| Na3 | -0.021 0.038 0.024 | 0.008 0.002 0.008 | 0.042 0.026 0.038 | 0.040 0.000 0.012 | -0.035 -0.022 -0.008 |
| Na4 | 0.011 0.009 0.012 | -0.005 -0.029 0.000 | -0.028 0.030 0.003 | -0.021 0.014 0.003 | -0.002 0.007 0.008 |
| Na5 | -0.011 0.002 0.005 | -0.019 -0.003 0.006 | -0.036 0.006 0.004 | -0.011 0.009 0.007 | 0.050 0.043 -0.052 |
| Na6 | 0.002 0.013 0.017 | 0.000 0.015 0.000 | -0.039 -0.025 0.028 | -0.008 -0.008 -0.011 | 0.046 0.017 -0.039 |
| Na7 | 0.009 0.001 0.015 | 0.022 0.013 -0.020 | 0.002 0.066 -0.023 | -0.018 -0.009 0.008 | 0.028 -0.018 0.014 |
| Na8 | -0.009 0.001 0.025 | 0.013 -0.002 -0.015 | -0.020 0.042 0.004 | -0.006 -0.004 0.014 | 0.023 0.009 0.008 |
| Na9 | -0.024 0.033 0.020 | 0.044 -0.007 0.035 | -0.003 0.022 0.011 | -0.009 0.006 0.016 | 0.046 -0.063 -0.015 |
| Na10 | -0.029 -0.012 0.034 | 0.018 0.005 -0.013 | -0.026 0.029 0.001 | 0.043 -0.001 -0.009 | -0.071 -0.051 0.041 |
| Na11 | -0.001 0.003 0.035 | 0.022 -0.006 -0.018 | -0.008 0.034 -0.005 | 0.028 -0.008 -0.002 | -0.041 -0.042 0.025 |
| Na12 | -0.006 0.028 0.027 | -0.032 0.041 0.013 | 0.019 0.006 0.007 | -0.030 0.033 -0.004 | -0.011 0.010 -0.044 |
| Na13 | -0.006 0.013 0.013 | -0.007 0.010 0.003 | -0.032 0.030 0.011 | 0.050 0.032 -0.022 | -0.027 0.025 0.006 |
| Cl1 | -0.003 0.046 0.029 | -0.058 0.090 0.052 | 0.020 -0.082 -0.066 | 0.026 -0.007 0.033 | -0.013 0.004 0.019 |
| Cl2 | -0.010 0.008 0.037 | 0.001 0.016 -0.013 | -0.008 0.005 -0.007 | 0.033 0.022 0.013 | -0.013 -0.002 0.005 |
| Cl3 | -0.005 0.028 0.025 | -0.008 0.060 0.044 | -0.028 0.011 0.017 | 0.029 -0.012 0.011 | -0.045 -0.014 -0.024 |
| Cl4 | 0.014 0.003 -0.033 | 0.029 -0.039 -0.004 | -0.013 0.036 -0.010 | 0.255 0.220 -0.323 | 0.031 0.061 -0.068 |
| Cl5 | -0.018 0.019 0.017 | -0.033 0.103 0.049 | -0.043 0.112 0.010 | 0.026 -0.008 0.009 | -0.055 0.012 -0.036 |
| Cl6 | 0.017 0.001 -0.020 | 0.013 -0.026 -0.022 | -0.029 0.043 -0.023 | 0.023 0.005 -0.002 | -0.040 -0.037 -0.014 |
| Cl7 | 0.059 0.048 0.109 | -0.016 -0.028 -0.037 | -0.041 0.035 -0.021 | 0.006 -0.006 0.009 | -0.030 0.015 -0.002 |
| Cl8 | -0.001 0.012 0.025 | -0.003 0.001 0.004 | -0.026 0.032 -0.008 | 0.028 -0.006 -0.006 | -0.027 0.003 0.031 |
| Cl9 | -0.010 0.044 0.047 | -0.006 -0.002 0.002 | -0.057 0.009 -0.033 | -0.031 0.020 0.001 | 0.037 -0.106 -0.072 |
| Cl10 | 0.042 0.047 -0.008 | -0.050 -0.038 0.042 | -0.045 0.016 0.037 | -0.016 0.004 0.000 | 0.014 -0.036 0.006 |
| Cl11 | -0.001 0.018 0.041 | 0.007 0.024 0.015 | -0.083 0.104 0.035 | -0.037 0.023 0.005 | -0.002 0.028 0.008 |
| Cl12 | 0.003 -0.003 0.023 | -0.014 -0.002 0.004 | -0.034 0.047 -0.004 | -0.024 -0.021 0.008 | -0.013 -0.012 0.031 |
| Cl13 | 0.025 0.029 0.037 | -0.033 0.042 -0.010 | 0.052 0.116 0.034 | -0.059 0.060 0.004 | 0.007 0.009 0.003 |
| Cl14 | -0.003 0.014 0.028 | -0.014 0.014 0.008 | -0.033 0.063 -0.003 | -0.029 0.003 0.018 | -0.005 0.003 -0.040 |
| Cl15 | -0.006 0.034 0.044 | 0.005 0.034 0.019 | -0.034 -0.010 -0.041 | -0.016 -0.010 0.006 | -0.021 -0.017 -0.032 |
| Cl16 | 0.001 0.019 0.027 | 0.010 -0.009 0.005 | -0.019 0.044 0.011 | -0.021 0.006 -0.011 | 0.009 0.041 -0.015 |
| Cl17 | 0.017 0.035 0.103 | -0.026 0.008 -0.048 | 0.012 0.027 0.005 | -0.024 0.008 -0.001 | 0.027 0.016 0.003 |
| Cl18 | -0.038 -0.025 0.053 | 0.050 0.042 -0.051 | 0.005 0.083 -0.044 | -0.009 -0.006 0.003 | 0.046 -0.041 -0.021 |
| Cl19 | 0.044 -0.026 0.039 | -0.055 0.067 0.006 | -0.062 0.116 0.024 | -0.025 0.004 0.006 | 0.048 -0.060 -0.036 |
| Cl20 | -0.012 -0.027 -0.005 | 0.026 -0.056 0.006 | -0.028 0.026 -0.004 | 0.256 0.237 -0.226 | 0.093 0.101 -0.072 |
| Cl21 | 0.008 0.045 0.038 | -0.033 -0.008 0.008 | -0.048 0.124 0.005 | -0.023 -0.033 -0.020 | 0.044 -0.042 0.005 |
| Cl22 | 0.005 -0.026 0.015 | 0.020 -0.014 -0.032 | -0.023 0.025 -0.015 | 0.001 0.014 -0.002 | 0.008 0.002 -0.009 |
| Cl23 | 0.007 0.045 0.057 | -0.019 0.006 -0.004 | -0.043 0.044 -0.010 | -0.034 0.019 0.005 | 0.029 -0.001 0.015 |
| Cl24 | -0.004 0.018 0.027 | -0.013 0.012 0.002 | -0.006 0.048 -0.006 | -0.001 -0.014 0.005 | 0.020 -0.002 0.018 |
| Cu1 | -0.401 -0.214 -0.551 | 0.584 -0.500 0.128 | 0.196 -0.216 -0.024 | -0.342 -0.308 0.371 | -0.080 -0.099 0.101 |
| Cu2 | 0.123 -0.466 -0.315 | -0.051 -0.177 -0.232 | -0.053 -0.067 -0.157 | -0.011 -0.003 0.003 | 0.025 0.003 0.012 |
| Cu3 | -0.031 0.025 0.026 | -0.042 0.007 -0.024 | -0.076 0.106 0.293 | 0.030 0.004 0.012 | -0.020 0.005 -0.016 |
| Cu4 | 0.010 0.074 0.034 | -0.028 0.167 0.021 | 0.030 -0.454 0.033 | -0.008 0.007 -0.013 | 0.031 -0.011 0.000 |
| Ag1 | 0.058 0.156 0.108 | -0.290 0.284 0.070 | 0.274 -0.496 0.040 | -0.005 -0.004 -0.005 | 0.009 -0.004 -0.003 |
| Ag2 | 0.118 -0.004 -0.038 | 0.064 -0.060 -0.027 | 0.106 0.202 -0.126 | 0.013 0.009 -0.007 | -0.009 0.005 -0.006 |

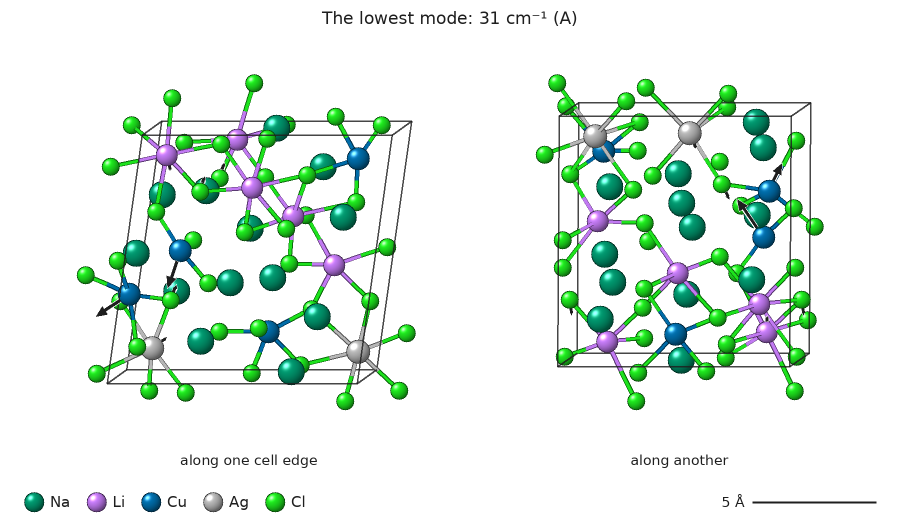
The lowest mode of polymorph F3 of Na13Li5Cu4Ag2Cl24, at 31 cm⁻¹ (A). Its kinetic energy and motion: Cu 85%. The arrows give the atoms' displacements, much enlarged and seen along two edges of the cell. Those under 15% of the largest are left out.

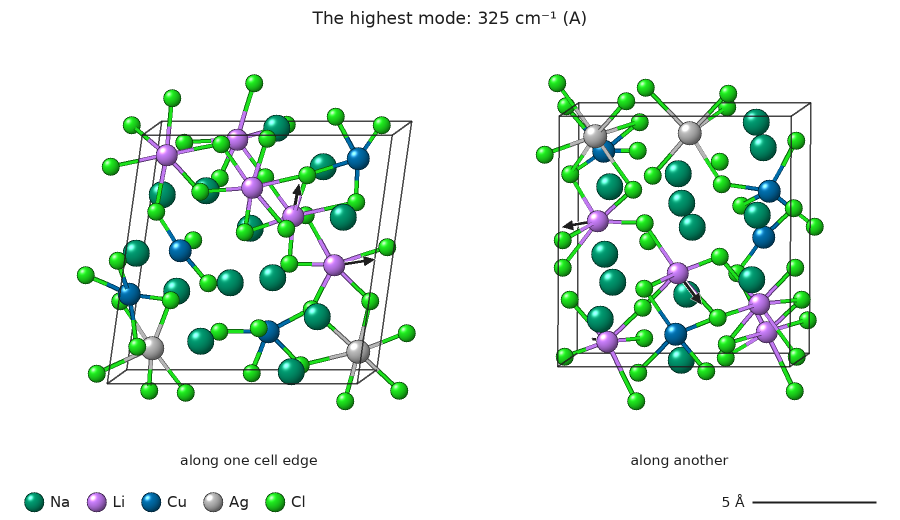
The highest mode of polymorph F3 of Na13Li5Cu4Ag2Cl24, at 325 cm⁻¹ (A). Its kinetic energy and motion: Li 84%. The arrows give the atoms' displacements, much enlarged and seen along two edges of the cell. Those under 15% of the largest are left out.

### Convergence and error bars

To test the settings, a mode was frozen in, by 0.03 Å for the atom that moves most, in both senses. The table has its normal coordinate Q in Å √amu, and the returned forces projected on it, in eV/(Å √amu). The frequency is 521.47 times the root of (F₋ − F₊)/2Q.

| Mode | k-mesh | Cutoff (eV) | Q | F₊ | F₋ | cm⁻¹ |
| --- | --- | --- | --- | --- | --- | --- |
| 31 cm⁻¹ (A) | 3×3×3 | 500 | 0.33488 | -0.001313 | 0.001077 | 31.15 |
| 31 cm⁻¹ (A) | 4×4×4 | 500 | 0.33488 | -0.001314 | 0.001076 | 31.15 |
| 31 cm⁻¹ (A) | 3×3×3 | 650 | 0.33488 | -0.001325 | 0.001054 | 31.08 |
| 325 cm⁻¹ (A) | 3×3×3 | 500 | 0.11242 | -0.044563 | 0.043097 | 325.61 |
| 325 cm⁻¹ (A) | 4×4×4 | 500 | 0.11242 | -0.044562 | 0.043097 | 325.61 |
| 325 cm⁻¹ (A) | 3×3×3 | 650 | 0.11242 | -0.044502 | 0.043107 | 325.52 |

So the mode at 31 cm⁻¹ (A) moves by 0.00 for the finer mesh, 0.07 for the higher cutoff, 0.07 for freezing the mode in place of single atoms and 0.04 for the noise in the force constants, which add in quadrature to ±0.2 cm⁻¹.

So the mode at 325 cm⁻¹ (A) moves by 0.00 for the finer mesh, 0.09 for the higher cutoff, 0.32 for freezing the mode in place of single atoms and 0.01 for the noise in the force constants, which add in quadrature to ±0.4 cm⁻¹.

The error bars are numerical, and rounded up. They leave out the functional's own error, which is usually the larger, and all effects of temperature.

### Against the learned potential

The search kept no frequencies for this cell, so they can't be compared.

```
Our DFT code, r²SCAN+rVV10, a relaxation of the cell and the atoms: 48 atoms (P1 at rest), 3×3×3 k-points, 500 eV, 33 s on one NVIDIA GB200 GPU
Our DFT code, r²SCAN+rVV10, the forces and stress at rest: 48 atoms (P1 at rest), 3×3×3 k-points, 500 eV, 6 s on one NVIDIA GB200 GPU
Our DFT code, r²SCAN+rVV10, the forces of a displaced cell: 48 atoms (P1 at rest), 3×3×3 k-points, 500 eV, 6 s (median of 288 runs) on one NVIDIA GB200 GPU
Our DFT code, r²SCAN+rVV10, the forces of a frozen mode: 48 atoms (P1 at rest), 3×3×3 k-points, 500 eV, 6 s (median of 4 runs) on one NVIDIA GB200 GPU
Our DFT code, r²SCAN+rVV10, the forces of a frozen mode: 48 atoms (P1 at rest), 4×4×4 k-points, 500 eV, 9 s (median of 4 runs) on one NVIDIA GB200 GPU
Our DFT code, r²SCAN+rVV10, the forces of a frozen mode: 48 atoms (P1 at rest), 3×3×3 k-points, 650 eV, 8 s (median of 4 runs) on one NVIDIA GB200 GPU
```

### Limits

Only Γ was calculated, so these modes say nothing of distortions that enlarge the cell. They are harmonic, at 0 K.

## Permittivity and Born charges: polymorph F3 of Na13Li5Cu4Ag2Cl24

The state of this polymorph that was run is F3-3.

### The electrons' response

A steady field polarises the electrons while the nuclei stay where they are. Density-functional perturbation theory gives that response, local fields included, here in r²SCAN in our DFT code, starting from a mesh of 2×2×2 k-points. The cell is the one that was relaxed for the vibrations, in r²SCAN+rVV10, and the axes are its Cartesian ones. The gap in this run is 2.36 eV.

It printed the following, with the sites numbered from 0 in the order Li1, Li2, Li3, Li4, Li5, Na1, Na2, Na3, Na4, Na5, Na6, Na7, Na8, Na9, Na10, Na11, Na12, Na13, Cl1, Cl2, Cl3, Cl4, Cl5, Cl6, Cl7, Cl8, Cl9, Cl10, Cl11, Cl12, Cl13, Cl14, Cl15, Cl16, Cl17, Cl18, Cl19, Cl20, Cl21, Cl22, Cl23, Cl24, Cu1, Cu2, Cu3, Cu4, Ag1, Ag2.

```
  ε∞ (high-frequency dielectric tensor):
        2.926710     0.017611     0.002942
        0.017611     2.904925     0.002622
        0.002942     0.002622     2.915792
  Born effective charges Z* (e; rows j = field, columns β = displacement):
    site 0:
         1.13079   -0.02242    0.05293
        -0.04574    1.23277    0.09009
         0.05962    0.00929    1.07033
    site 1:
         1.19405   -0.01585   -0.07267
        -0.00463    1.14535   -0.06473
         0.06500    0.00751    1.26257
    site 2:
         1.25988   -0.01855    0.03813
         0.00008    1.27437   -0.01944
         0.01072   -0.02153    1.23231
    site 3:
         1.15149   -0.10996   -0.14224
        -0.02646    1.23115    0.00639
        -0.03793   -0.05478    1.19327
    site 4:
         1.12421   -0.02732    0.01660
        -0.01983    1.17426    0.06643
         0.04340    0.10785    1.20463
    site 5:
         1.04852    0.07581   -0.02899
        -0.03041    1.18777   -0.00788
        -0.02074   -0.04360    1.10275
    site 6:
         1.03214    0.02984   -0.02643
         0.03761    1.15765   -0.07787
         0.01058   -0.05143    1.05563
    site 7:
         1.12519   -0.01610    0.06537
        -0.04133    1.03336   -0.00722
         0.05861    0.00297    1.21725
    site 8:
         1.01817    0.00727   -0.02591
        -0.01952    1.07857   -0.04523
        -0.01236   -0.07895    1.19972
    site 9:
         1.08394   -0.01547    0.07586
         0.00884    1.07976    0.02695
         0.02233   -0.03521    1.08422
    site 10:
         1.09477   -0.04010   -0.00249
        -0.04633    1.14382    0.00303
         0.00098   -0.01422    1.02307
    site 11:
         1.12060   -0.02592   -0.04699
        -0.00685    1.05447   -0.02703
        -0.08730    0.02359    1.16986
    site 12:
         1.14575    0.00902   -0.01365
         0.02924    0.97626    0.01349
        -0.05397   -0.01556    1.14977
    site 13:
         1.10674   -0.03072    0.01217
        -0.05673    1.12769   -0.01039
         0.02308    0.00819    1.09258
    site 14:
         1.13004    0.05706    0.01415
         0.06633    1.12652    0.03026
         0.00296   -0.00015    1.09831
    site 15:
         1.15184    0.01719   -0.05185
         0.07311    1.07210    0.00961
        -0.05250    0.04568    1.01660
    site 16:
         1.24039   -0.05006    0.08744
        -0.02294    1.07543   -0.07414
         0.04408   -0.05019    0.98099
    site 17:
         1.07030    0.01855    0.02430
         0.00840    1.09321    0.03188
         0.01840    0.04384    1.06202
    site 18:
        -1.04182   -0.01071    0.07334
        -0.02500   -1.15337   -0.12860
         0.12892   -0.04703   -0.90313
    site 19:
        -1.15151   -0.05184    0.09395
        -0.06669   -1.19344    0.12137
         0.14268    0.07197   -1.16853
    site 20:
        -1.23527    0.20788    0.03786
         0.17990   -1.28379   -0.11747
         0.00372   -0.11210   -1.05140
    site 21:
        -0.92253    0.00378    0.01503
        -0.01503   -0.87399   -0.04551
         0.05260    0.00037   -1.17919
    site 22:
        -1.14830    0.11961    0.02940
         0.12887   -1.26344   -0.08813
         0.00304   -0.09783   -1.14740
    site 23:
        -1.04983   -0.09901   -0.01480
        -0.12790   -1.21302    0.04214
        -0.02853    0.03316   -0.96185
    site 24:
        -1.22509    0.03536   -0.26138
         0.04771   -0.93579   -0.03500
        -0.27277   -0.03410   -1.16046
    site 25:
        -1.08131    0.00924   -0.03131
         0.02789   -1.10560    0.01811
         0.00349    0.02672   -1.02706
    site 26:
        -1.13150    0.04574   -0.04787
         0.06037   -1.12474    0.03125
        -0.06642    0.01974   -1.19674
    site 27:
        -1.23228   -0.16855    0.02583
        -0.17282   -1.07740    0.02577
        -0.01692    0.02451   -1.15900
    site 28:
        -1.05170    0.08769   -0.02001
         0.11216   -1.16150    0.00292
        -0.08489    0.11977   -0.94824
    site 29:
        -1.20169   -0.08388    0.21704
        -0.10741   -1.19024    0.12976
         0.26031    0.12038   -1.03906
    site 30:
        -1.16528   -0.08336   -0.03954
        -0.06186   -1.14922    0.04475
        -0.01591    0.07969   -1.12251
    site 31:
        -1.09227   -0.08531    0.09954
        -0.07522   -1.11319    0.04866
         0.08886    0.07271   -1.09823
    site 32:
        -1.00825    0.01542   -0.00707
         0.07688   -0.96884    0.11202
        -0.05809    0.00436   -1.10130
    site 33:
        -1.11393    0.00137   -0.00634
         0.00527   -1.04933    0.00070
         0.00853   -0.01160   -1.11406
    site 34:
        -1.20644   -0.05558   -0.09121
        -0.05404   -1.15454   -0.03753
        -0.09071   -0.04236   -1.24450
    site 35:
        -1.09272   -0.04035    0.05388
        -0.02664   -1.13739    0.02437
         0.05965    0.05970   -1.19238
    site 36:
        -1.19509    0.21900   -0.06884
         0.18490   -1.08382    0.01489
        -0.06214    0.02171   -1.04286
    site 37:
        -0.96558   -0.11598    0.05426
        -0.10688   -1.05864    0.01372
        -0.03269   -0.03609   -0.91851
    site 38:
        -0.98650   -0.06600    0.04957
        -0.15550   -1.02525    0.04568
         0.09336   -0.06901   -1.07682
    site 39:
        -1.13648    0.16227    0.11470
         0.12718   -0.97729   -0.08549
         0.11824   -0.06758   -1.24323
    site 40:
        -1.23193   -0.06584   -0.22566
        -0.03351   -1.11337   -0.10709
        -0.14737   -0.10865   -1.12445
    site 41:
        -1.13794    0.02921   -0.10914
         0.02320   -1.06022   -0.02424
        -0.14546   -0.06719   -1.16408
    site 42:
         0.89848   -0.00222    0.05016
         0.01544    0.95225    0.10097
         0.04659    0.10578    1.06079
    site 43:
         1.10448   -0.04048   -0.04433
        -0.01629    0.86617   -0.12753
         0.00231   -0.19116    0.94814
    site 44:
         0.96609    0.05060    0.05908
         0.07700    1.05710    0.00508
         0.00614    0.01909    0.82527
    site 45:
         0.99846    0.00103   -0.10016
         0.00791    0.87933    0.05726
        -0.08277    0.05164    0.94125
    site 46:
         1.30491    0.18430    0.07643
         0.05860    1.15278    0.04362
        -0.00868    0.10060    1.24276
    site 47:
         1.30400   -0.04568    0.04185
         0.00868    1.29527   -0.03064
        -0.00002    0.06950    1.15089
  Z* charge neutrality: 1.744e-2 e pre-enforcement
  solved inside a basis spanned on kpoints, on 4×4×4 k-points, taken by the longest dipole's decay: ε∞ is read to err by 7.2e-3, Z* by 1.2e-1 e
```

From the change between its meshes, our DFT code puts the error of ε∞ at 0.0072 and that of the charges at 0.12 e.

The principal values of the electronic permittivity ε∞ are 2.895, 2.915 and 2.937, with a mean of 2.916. Their square roots, 1.701, 1.707 and 1.714, are the refractive indices well below the gap and above the vibrations.

### Born charges

A Born charge Z*(αβ) is the dipole along α that appears for each Å that the atom moves along β, which is also the force along β in a field along α. The charges have to sum to zero over the cell. Our DFT code's raw ones missed that by 0.017 e, which it took off itself. The printed tensors come to the following in e, for one atom of each site:

| Site | Atoms | Mean | Principal values of the symmetric part |
| --- | --- | --- | --- |
| Li1 | 1 | 1.145 | 1.02 1.16 1.25 |
| Li2 | 1 | 1.201 | 1.14 1.20 1.27 |
| Li3 | 1 | 1.256 | 1.21 1.26 1.29 |
| Li4 | 1 | 1.192 | 1.05 1.24 1.28 |
| Li5 | 1 | 1.168 | 1.07 1.15 1.28 |
| Na1 | 1 | 1.113 | 1.04 1.10 1.20 |
| Na2 | 1 | 1.082 | 1.02 1.03 1.20 |
| Na3 | 1 | 1.125 | 1.02 1.10 1.25 |
| Na4 | 1 | 1.099 | 1.01 1.06 1.23 |
| Na5 | 1 | 1.083 | 1.03 1.08 1.13 |
| Na6 | 1 | 1.087 | 1.02 1.07 1.17 |
| Na7 | 1 | 1.115 | 1.05 1.08 1.22 |
| Na8 | 1 | 1.091 | 0.97 1.12 1.18 |
| Na9 | 1 | 1.109 | 1.07 1.10 1.16 |
| Na10 | 1 | 1.118 | 1.07 1.10 1.19 |
| Na11 | 1 | 1.080 | 0.98 1.08 1.18 |
| Na12 | 1 | 1.099 | 0.94 1.08 1.27 |
| Na13 | 1 | 1.075 | 1.03 1.06 1.13 |
| Cl1 | 1 | -1.033 | -1.18 -1.09 -0.83 |
| Cl2 | 1 | -1.171 | -1.36 -1.12 -1.04 |
| Cl3 | 1 | -1.190 | -1.48 -1.11 -0.98 |
| Cl4 | 1 | -0.992 | -1.19 -0.92 -0.87 |
| Cl5 | 1 | -1.186 | -1.38 -1.13 -1.05 |
| Cl6 | 1 | -1.075 | -1.27 -1.02 -0.94 |
| Cl7 | 1 | -1.107 | -1.46 -0.98 -0.88 |
| Cl8 | 1 | -1.071 | -1.12 -1.07 -1.02 |
| Cl9 | 1 | -1.151 | -1.25 -1.13 -1.07 |
| Cl10 | 1 | -1.156 | -1.34 -1.16 -0.97 |
| Cl11 | 1 | -1.054 | -1.24 -1.00 -0.92 |
| Cl12 | 1 | -1.144 | -1.46 -1.11 -0.86 |
| Cl13 | 1 | -1.146 | -1.24 -1.17 -1.03 |
| Cl14 | 1 | -1.101 | -1.26 -1.05 -1.00 |
| Cl15 | 1 | -1.026 | -1.14 -1.01 -0.93 |
| Cl16 | 1 | -1.092 | -1.12 -1.11 -1.05 |
| Cl17 | 1 | -1.202 | -1.34 -1.15 -1.12 |
| Cl18 | 1 | -1.141 | -1.24 -1.11 -1.06 |
| Cl19 | 1 | -1.107 | -1.36 -1.04 -0.92 |
| Cl20 | 1 | -0.981 | -1.13 -0.93 -0.88 |
| Cl21 | 1 | -1.030 | -1.14 -1.07 -0.87 |
| Cl22 | 1 | -1.119 | -1.37 -1.09 -0.89 |
| Cl23 | 1 | -1.157 | -1.41 -1.10 -0.96 |
| Cl24 | 1 | -1.121 | -1.28 -1.09 -0.99 |
| Cu1 | 1 | 0.971 | 0.87 0.91 1.13 |
| Cu2 | 1 | 0.973 | 0.74 1.07 1.11 |
| Cu3 | 1 | 0.949 | 0.82 0.94 1.09 |
| Cu4 | 1 | 0.940 | 0.83 0.92 1.07 |
| Ag1 | 1 | 1.233 | 1.07 1.23 1.40 |
| Ag2 | 1 | 1.250 | 1.14 1.29 1.32 |

The mean Born charges are +1.19 on Li (nominally +1), +1.10 on Na (nominally +1), -1.11 on Cl (nominally -1), +0.96 on Cu (nominally +1) and +1.24 on Ag (nominally +1). A Born charge differs from the ion's own charge because electrons shift along the bonds as their lengths change. The nominal charges are only those assumed for the formula, and needn't be the ions' own.

### The lattice's part

In a slow field the ions move too, along the modes that were calculated for the vibrations at Γ. A mode with the mass-weighted eigenvector e has the dipole p(α) = Σ Z*(αβ) e(β)/√m, summed over the atoms, and adds 4π(e²/4πε₀) p(α) p(β)/(V ω²) to the permittivity, where e²/4πε₀ = 14.400 eV Å.

For the mode that adds most, at 31 cm⁻¹ (A), |p|² is 0.04276 e²/amu, ω² is 0.00355 eV/Å²/amu and V is 970.24 Å³. So it adds 4π × 14.400 × 0.04276/(970.24 × 0.00355) = 2.245 to the trace, or 0.748 to the mean. All the real modes that carry a dipole follow.

| cm⁻¹ | Symmetry | Dipole p (e/√amu) | Δε xx | yy | zz | yz | xz | xy | Mean |
| --- | --- | --- | --- | --- | --- | --- | --- | --- | --- |
| 31.1 | A | -0.0453 -0.0821 -0.1843 | 0.108 | 0.354 | 1.784 | 0.795 | 0.438 | 0.195 | 0.748 |
| 36.5 | A | 0.0512 -0.1023 0.0107 | 0.100 | 0.398 | 0.004 | -0.042 | 0.021 | -0.199 | 0.168 |
| 39.5 | A | 0.0933 -0.1992 0.0559 | 0.282 | 1.286 | 0.101 | -0.361 | 0.169 | -0.603 | 0.557 |
| 43.3 | A | -0.1613 -0.1145 0.1905 | 0.704 | 0.355 | 0.982 | -0.590 | -0.832 | 0.500 | 0.680 |
| 45.4 | A | 0.0152 -0.0521 -0.0848 | 0.006 | 0.067 | 0.177 | 0.109 | -0.032 | -0.019 | 0.083 |
| 47.0 | A | -0.0330 -0.0570 0.0645 | 0.025 | 0.075 | 0.095 | -0.084 | -0.049 | 0.043 | 0.065 |
| 48.2 | A | 0.0489 0.0337 0.0018 | 0.052 | 0.025 | 0.000 | 0.001 | 0.002 | 0.036 | 0.026 |
| 50.3 | A | -0.1262 -0.0851 0.0857 | 0.320 | 0.145 | 0.147 | -0.146 | -0.217 | 0.216 | 0.204 |
| 53.9 | A | 0.0139 0.0640 0.0644 | 0.003 | 0.072 | 0.073 | 0.072 | 0.016 | 0.015 | 0.049 |
| 55.5 | A | -0.0370 -0.0078 0.1412 | 0.023 | 0.001 | 0.328 | -0.018 | -0.086 | 0.005 | 0.117 |
| 56.5 | A | 0.1447 -0.0351 0.0422 | 0.333 | 0.020 | 0.028 | -0.024 | 0.097 | -0.081 | 0.127 |
| 61.6 | A | -0.0236 0.0120 0.0600 | 0.007 | 0.002 | 0.048 | 0.010 | -0.019 | -0.004 | 0.019 |
| 62.8 | A | -0.0070 -0.0524 0.0725 | 0.001 | 0.035 | 0.068 | -0.049 | -0.006 | 0.005 | 0.034 |
| 64.1 | A | 0.0142 -0.1136 -0.0138 | 0.002 | 0.159 | 0.002 | 0.019 | -0.002 | -0.020 | 0.055 |
| 64.9 | A | -0.0246 0.0184 0.0685 | 0.007 | 0.004 | 0.056 | 0.015 | -0.020 | -0.005 | 0.023 |
| 66.2 | A | 0.0233 0.0323 -0.0249 | 0.006 | 0.012 | 0.007 | -0.009 | -0.007 | 0.009 | 0.009 |
| 68.2 | A | 0.0902 0.0355 -0.1305 | 0.089 | 0.014 | 0.186 | -0.050 | -0.128 | 0.035 | 0.096 |
| 73.9 | A | -0.0550 -0.0021 0.1447 | 0.028 | 0.000 | 0.195 | -0.003 | -0.074 | 0.001 | 0.074 |
| 74.8 | A | 0.0057 -0.0870 0.0679 | 0.000 | 0.069 | 0.042 | -0.054 | 0.004 | -0.005 | 0.037 |
| 76.9 | A | -0.0061 -0.1025 -0.0500 | 0.000 | 0.090 | 0.021 | 0.044 | 0.003 | 0.005 | 0.037 |
| 78.9 | A | 0.1363 -0.0006 0.0808 | 0.151 | 0.000 | 0.053 | 0.000 | 0.090 | -0.001 | 0.068 |
| 80.9 | A | -0.0618 0.0362 0.0261 | 0.030 | 0.010 | 0.005 | 0.007 | -0.013 | -0.017 | 0.015 |
| 83.1 | A | 0.0125 0.0078 0.0363 | 0.001 | 0.000 | 0.010 | 0.002 | 0.003 | 0.001 | 0.004 |
| 84.6 | A | -0.0382 -0.0483 0.0391 | 0.010 | 0.017 | 0.011 | -0.013 | -0.011 | 0.013 | 0.013 |
| 86.1 | A | 0.1057 -0.0751 -0.0160 | 0.077 | 0.039 | 0.002 | 0.008 | -0.012 | -0.054 | 0.039 |
| 90.6 | A | 0.1336 -0.0092 0.0838 | 0.110 | 0.001 | 0.043 | -0.005 | 0.069 | -0.008 | 0.051 |
| 92.8 | A | 0.0718 -0.0804 0.1223 | 0.030 | 0.038 | 0.088 | -0.058 | 0.052 | -0.034 | 0.052 |
| 93.6 | A | -0.0122 -0.0192 -0.0107 | 0.001 | 0.002 | 0.001 | 0.001 | 0.001 | 0.001 | 0.001 |
| 93.9 | A | 0.0559 0.0859 -0.0683 | 0.018 | 0.042 | 0.027 | -0.034 | -0.022 | 0.028 | 0.029 |
| 95.8 | A | -0.0215 0.1848 -0.1580 | 0.003 | 0.189 | 0.138 | -0.162 | 0.019 | -0.022 | 0.110 |
| 96.3 | A | 0.0167 -0.0570 -0.0496 | 0.002 | 0.018 | 0.013 | 0.015 | -0.005 | -0.005 | 0.011 |
| 97.7 | A | -0.1321 -0.0228 0.0822 | 0.093 | 0.003 | 0.036 | -0.010 | -0.058 | 0.016 | 0.044 |
| 101.6 | A | -0.0476 0.0626 0.0761 | 0.011 | 0.019 | 0.028 | 0.023 | -0.018 | -0.015 | 0.020 |
| 101.8 | A | -0.0834 -0.0097 -0.0420 | 0.034 | 0.000 | 0.009 | 0.002 | 0.017 | 0.004 | 0.014 |
| 103.4 | A | 0.0250 -0.0668 0.0269 | 0.003 | 0.021 | 0.003 | -0.009 | 0.003 | -0.008 | 0.009 |
| 104.7 | A | 0.1809 0.1529 -0.0522 | 0.152 | 0.108 | 0.013 | -0.037 | -0.044 | 0.128 | 0.091 |
| 106.2 | A | 0.0542 0.1095 -0.0992 | 0.013 | 0.054 | 0.044 | -0.049 | -0.024 | 0.027 | 0.037 |
| 107.0 | A | -0.0598 0.0148 0.0023 | 0.016 | 0.001 | 0.000 | 0.000 | -0.001 | -0.004 | 0.006 |
| 110.1 | A | 0.0288 0.0131 -0.0601 | 0.003 | 0.001 | 0.015 | -0.003 | -0.007 | 0.002 | 0.006 |
| 110.5 | A | -0.2328 -0.0749 0.1035 | 0.225 | 0.023 | 0.044 | -0.032 | -0.100 | 0.072 | 0.098 |
| 112.3 | A | 0.0225 0.0116 0.1121 | 0.002 | 0.001 | 0.051 | 0.005 | 0.010 | 0.001 | 0.018 |
| 114.3 | A | -0.1292 -0.0802 0.1264 | 0.065 | 0.025 | 0.062 | -0.039 | -0.063 | 0.040 | 0.051 |
| 114.7 | A | 0.0843 0.0337 -0.1410 | 0.027 | 0.004 | 0.077 | -0.018 | -0.046 | 0.011 | 0.036 |
| 116.4 | A | 0.0472 0.1355 0.0444 | 0.008 | 0.069 | 0.007 | 0.023 | 0.008 | 0.024 | 0.028 |
| 117.4 | A | -0.1360 -0.1289 0.0387 | 0.068 | 0.061 | 0.005 | -0.018 | -0.019 | 0.065 | 0.045 |
| 121.4 | A | 0.1158 0.0775 -0.0911 | 0.046 | 0.021 | 0.029 | -0.024 | -0.036 | 0.031 | 0.032 |
| 123.0 | A | 0.0438 0.0826 0.0224 | 0.006 | 0.023 | 0.002 | 0.006 | 0.003 | 0.012 | 0.010 |
| 125.0 | A | 0.0203 0.1291 -0.0661 | 0.001 | 0.054 | 0.014 | -0.028 | -0.004 | 0.009 | 0.023 |
| 125.7 | A | 0.0695 -0.0905 0.1496 | 0.016 | 0.026 | 0.072 | -0.043 | 0.033 | -0.020 | 0.038 |
| 127.5 | A | -0.0204 0.0416 0.0302 | 0.001 | 0.005 | 0.003 | 0.004 | -0.002 | -0.003 | 0.003 |
| 127.8 | A | -0.1017 -0.2199 -0.0793 | 0.032 | 0.150 | 0.020 | 0.054 | 0.025 | 0.069 | 0.067 |
| 129.4 | A | -0.0435 0.0706 0.0270 | 0.006 | 0.015 | 0.002 | 0.006 | -0.004 | -0.009 | 0.008 |
| 130.3 | A | -0.0192 -0.0838 0.0171 | 0.001 | 0.021 | 0.001 | -0.004 | -0.001 | 0.005 | 0.008 |
| 131.6 | A | -0.1638 -0.1839 0.0722 | 0.079 | 0.099 | 0.015 | -0.039 | -0.035 | 0.088 | 0.064 |
| 133.2 | A | 0.0302 0.0204 -0.0183 | 0.003 | 0.001 | 0.001 | -0.001 | -0.002 | 0.002 | 0.002 |
| 133.8 | A | -0.0413 0.0157 0.1716 | 0.005 | 0.001 | 0.083 | 0.008 | -0.020 | -0.002 | 0.030 |
| 134.5 | A | 0.0644 0.2317 -0.1498 | 0.012 | 0.151 | 0.063 | -0.097 | -0.027 | 0.042 | 0.075 |
| 136.9 | A | 0.0243 -0.1438 -0.1823 | 0.002 | 0.056 | 0.090 | 0.071 | -0.012 | -0.009 | 0.049 |
| 138.7 | A | 0.0313 0.0696 0.1051 | 0.003 | 0.013 | 0.029 | 0.019 | 0.009 | 0.006 | 0.015 |
| 140.9 | A | 0.2286 0.1275 -0.1216 | 0.133 | 0.042 | 0.038 | -0.040 | -0.071 | 0.074 | 0.071 |
| 142.1 | A | 0.0354 -0.0328 -0.0258 | 0.003 | 0.003 | 0.002 | 0.002 | -0.002 | -0.003 | 0.003 |
| 143.4 | A | -0.0113 0.0787 -0.1044 | 0.000 | 0.015 | 0.027 | -0.020 | 0.003 | -0.002 | 0.014 |
| 144.1 | A | 0.0776 -0.0456 0.1370 | 0.015 | 0.005 | 0.046 | -0.015 | 0.026 | -0.009 | 0.022 |
| 145.2 | A | 0.0171 -0.1543 -0.2012 | 0.001 | 0.057 | 0.097 | 0.075 | -0.008 | -0.006 | 0.052 |
| 148.1 | A | 0.0036 -0.0881 0.0379 | 0.000 | 0.018 | 0.003 | -0.008 | 0.000 | -0.001 | 0.007 |
| 150.3 | A | 0.0204 0.0885 -0.0706 | 0.001 | 0.018 | 0.011 | -0.014 | -0.003 | 0.004 | 0.010 |
| 150.9 | A | 0.0009 0.0938 0.1240 | 0.000 | 0.020 | 0.034 | 0.026 | 0.000 | 0.000 | 0.018 |
| 151.5 | A | 0.0328 -0.0156 0.0220 | 0.002 | 0.001 | 0.001 | -0.001 | 0.002 | -0.001 | 0.001 |
| 153.8 | A | -0.1600 -0.1174 -0.1746 | 0.055 | 0.030 | 0.065 | 0.044 | 0.060 | 0.040 | 0.050 |
| 155.0 | A | -0.0054 0.0356 -0.0507 | 0.000 | 0.003 | 0.005 | -0.004 | 0.001 | 0.000 | 0.003 |
| 155.8 | A | 0.1254 0.1212 -0.0884 | 0.033 | 0.031 | 0.016 | -0.022 | -0.023 | 0.032 | 0.027 |
| 156.8 | A | 0.2049 0.0246 -0.0859 | 0.087 | 0.001 | 0.015 | -0.004 | -0.036 | 0.010 | 0.034 |
| 157.6 | A | 0.0471 0.0849 0.4070 | 0.005 | 0.015 | 0.338 | 0.071 | 0.039 | 0.008 | 0.119 |
| 159.7 | A | -0.1818 -0.0715 0.1640 | 0.066 | 0.010 | 0.053 | -0.023 | -0.059 | 0.026 | 0.043 |
| 161.0 | A | 0.1946 0.0265 -0.1582 | 0.074 | 0.001 | 0.049 | -0.008 | -0.060 | 0.010 | 0.041 |
| 163.6 | A | -0.1554 -0.0473 -0.2235 | 0.046 | 0.004 | 0.095 | 0.020 | 0.066 | 0.014 | 0.048 |
| 164.1 | A | 0.1427 0.1153 0.2194 | 0.038 | 0.025 | 0.091 | 0.048 | 0.059 | 0.031 | 0.051 |
| 164.6 | A | 0.0552 0.0001 -0.1547 | 0.006 | 0.000 | 0.045 | 0.000 | -0.016 | 0.000 | 0.017 |
| 166.2 | A | -0.0982 -0.0988 -0.2068 | 0.018 | 0.018 | 0.079 | 0.038 | 0.037 | 0.018 | 0.038 |
| 167.6 | A | -0.0569 -0.2939 -0.1289 | 0.006 | 0.156 | 0.030 | 0.068 | 0.013 | 0.030 | 0.064 |
| 169.4 | A | -0.0364 0.0373 -0.0015 | 0.002 | 0.002 | 0.000 | 0.000 | 0.000 | -0.002 | 0.002 |
| 170.2 | A | -0.0702 0.0097 0.1343 | 0.009 | 0.000 | 0.032 | 0.002 | -0.017 | -0.001 | 0.013 |
| 171.3 | A | 0.1388 0.2594 -0.1540 | 0.033 | 0.116 | 0.041 | -0.069 | -0.037 | 0.062 | 0.063 |
| 173.8 | A | -0.3785 0.4415 -0.0268 | 0.240 | 0.327 | 0.001 | -0.020 | 0.017 | -0.280 | 0.190 |
| 176.9 | A | -0.1429 -0.0078 -0.0329 | 0.033 | 0.000 | 0.002 | 0.000 | 0.008 | 0.002 | 0.012 |
| 177.7 | A | -0.2536 -0.0191 -0.4418 | 0.103 | 0.001 | 0.314 | 0.014 | 0.180 | 0.008 | 0.139 |
| 179.7 | A | -0.0521 -0.0077 0.1539 | 0.004 | 0.000 | 0.037 | -0.002 | -0.013 | 0.001 | 0.014 |
| 180.4 | A | 0.0848 0.0430 -0.0684 | 0.011 | 0.003 | 0.007 | -0.005 | -0.009 | 0.006 | 0.007 |
| 181.8 | A | 0.0006 0.0147 0.0344 | 0.000 | 0.000 | 0.002 | 0.001 | 0.000 | 0.000 | 0.001 |
| 184.2 | A | 0.0653 0.0683 0.0652 | 0.006 | 0.007 | 0.006 | 0.007 | 0.006 | 0.007 | 0.007 |
| 185.0 | A | -0.1918 0.3249 -0.0795 | 0.055 | 0.156 | 0.009 | -0.038 | 0.023 | -0.092 | 0.073 |
| 186.2 | A | 0.0318 -0.0317 0.1030 | 0.001 | 0.001 | 0.016 | -0.005 | 0.005 | -0.001 | 0.006 |
| 186.7 | A | -0.2259 0.2322 0.0508 | 0.074 | 0.078 | 0.004 | 0.017 | -0.017 | -0.076 | 0.052 |
| 187.6 | A | -0.0141 -0.1364 -0.0949 | 0.000 | 0.027 | 0.013 | 0.019 | 0.002 | 0.003 | 0.013 |
| 190.7 | A | 0.2821 -0.0749 0.0230 | 0.111 | 0.008 | 0.001 | -0.002 | 0.009 | -0.029 | 0.040 |
| 191.5 | A | 0.2331 0.0673 0.1202 | 0.075 | 0.006 | 0.020 | 0.011 | 0.039 | 0.022 | 0.034 |
| 193.4 | A | 0.2563 -0.3465 -0.0199 | 0.089 | 0.163 | 0.001 | 0.009 | -0.007 | -0.120 | 0.084 |
| 195.2 | A | -0.1183 -0.2117 0.0178 | 0.019 | 0.060 | 0.000 | -0.005 | -0.003 | 0.033 | 0.026 |
| 196.4 | A | 0.2255 -0.1462 -0.1362 | 0.067 | 0.028 | 0.024 | 0.026 | -0.040 | -0.043 | 0.040 |
| 197.1 | A | 0.0493 0.2354 0.1850 | 0.003 | 0.072 | 0.045 | 0.057 | 0.012 | 0.015 | 0.040 |
| 199.3 | A | 0.2436 0.0003 -0.0092 | 0.076 | 0.000 | 0.000 | 0.000 | -0.003 | 0.000 | 0.025 |
| 201.3 | A | 0.0531 0.1925 -0.1283 | 0.004 | 0.046 | 0.021 | -0.031 | -0.009 | 0.013 | 0.024 |
| 202.1 | A | -0.2660 -0.1232 0.1812 | 0.088 | 0.019 | 0.041 | -0.028 | -0.060 | 0.041 | 0.049 |
| 204.3 | A | -0.1274 0.0821 -0.3493 | 0.020 | 0.008 | 0.148 | -0.035 | 0.054 | -0.013 | 0.059 |
| 205.6 | A | 0.1144 -0.2629 0.1010 | 0.016 | 0.083 | 0.012 | -0.032 | 0.014 | -0.036 | 0.037 |
| 207.4 | A | 0.1131 0.2055 0.1210 | 0.015 | 0.050 | 0.017 | 0.029 | 0.016 | 0.027 | 0.027 |
| 207.9 | A | 0.0761 0.2799 -0.1429 | 0.007 | 0.092 | 0.024 | -0.047 | -0.013 | 0.025 | 0.041 |
| 210.8 | A | -0.1647 -0.1865 -0.0683 | 0.031 | 0.040 | 0.005 | 0.015 | 0.013 | 0.035 | 0.025 |
| 211.9 | A | -0.2027 -0.0348 0.2404 | 0.046 | 0.001 | 0.065 | -0.009 | -0.055 | 0.008 | 0.038 |
| 212.6 | A | 0.2154 0.0934 -0.0548 | 0.052 | 0.010 | 0.003 | -0.006 | -0.013 | 0.023 | 0.022 |
| 213.5 | A | -0.0815 -0.0558 -0.1662 | 0.007 | 0.003 | 0.031 | 0.010 | 0.015 | 0.005 | 0.014 |
| 215.3 | A | 0.0201 0.0768 0.0295 | 0.000 | 0.006 | 0.001 | 0.002 | 0.001 | 0.002 | 0.003 |
| 217.2 | A | -0.1998 0.0210 0.1702 | 0.043 | 0.000 | 0.031 | 0.004 | -0.037 | -0.005 | 0.025 |
| 218.9 | A | -0.0045 0.1351 -0.0881 | 0.000 | 0.019 | 0.008 | -0.013 | 0.000 | -0.001 | 0.009 |
| 220.4 | A | 0.0104 -0.2838 0.1997 | 0.000 | 0.084 | 0.042 | -0.059 | 0.002 | -0.003 | 0.042 |
| 221.1 | A | 0.2648 0.1401 0.1975 | 0.073 | 0.020 | 0.040 | 0.029 | 0.054 | 0.038 | 0.045 |
| 222.2 | A | -0.1432 0.0153 -0.3520 | 0.021 | 0.000 | 0.127 | -0.006 | 0.052 | -0.002 | 0.050 |
| 225.3 | A | 0.2730 0.1071 -0.1667 | 0.074 | 0.011 | 0.028 | -0.018 | -0.045 | 0.029 | 0.038 |
| 225.9 | A | -0.1846 -0.0314 -0.0232 | 0.034 | 0.001 | 0.001 | 0.001 | 0.004 | 0.006 | 0.012 |
| 227.5 | A | -0.0086 0.0588 0.0246 | 0.000 | 0.003 | 0.001 | 0.001 | 0.000 | 0.000 | 0.001 |
| 229.0 | A | -0.0068 -0.1116 0.0541 | 0.000 | 0.012 | 0.003 | -0.006 | 0.000 | 0.001 | 0.005 |
| 231.4 | A | -0.4764 0.0157 -0.0378 | 0.215 | 0.000 | 0.001 | -0.001 | 0.017 | -0.007 | 0.072 |
| 231.8 | A | -0.0263 0.1066 -0.0530 | 0.001 | 0.011 | 0.003 | -0.005 | 0.001 | -0.003 | 0.005 |
| 233.1 | A | 0.3505 -0.3245 0.0424 | 0.115 | 0.098 | 0.002 | -0.013 | 0.014 | -0.106 | 0.072 |
| 235.8 | A | 0.0473 0.2209 0.0212 | 0.002 | 0.045 | 0.000 | 0.004 | 0.001 | 0.010 | 0.016 |
| 236.5 | A | 0.2500 0.1377 0.0882 | 0.057 | 0.017 | 0.007 | 0.011 | 0.020 | 0.031 | 0.027 |
| 242.2 | A | 0.2552 0.2065 -0.1804 | 0.056 | 0.037 | 0.028 | -0.032 | -0.040 | 0.046 | 0.040 |
| 243.1 | A | 0.2568 0.1463 -0.0935 | 0.057 | 0.018 | 0.007 | -0.012 | -0.021 | 0.032 | 0.027 |
| 245.9 | A | 0.0039 0.0125 -0.2580 | 0.000 | 0.000 | 0.056 | -0.003 | -0.001 | 0.000 | 0.019 |
| 249.7 | A | 0.1675 -0.1147 0.1687 | 0.023 | 0.011 | 0.023 | -0.016 | 0.023 | -0.016 | 0.019 |
| 266.2 | A | 0.2091 -0.1107 -0.2217 | 0.031 | 0.009 | 0.035 | 0.018 | -0.033 | -0.017 | 0.025 |
| 272.5 | A | -0.1634 -0.1223 -0.4483 | 0.018 | 0.010 | 0.137 | 0.037 | 0.050 | 0.014 | 0.055 |
| 273.9 | A | 0.0705 -0.0648 0.1920 | 0.003 | 0.003 | 0.025 | -0.008 | 0.009 | -0.003 | 0.010 |
| 277.5 | A | -0.0135 0.1951 0.0050 | 0.000 | 0.025 | 0.000 | 0.001 | 0.000 | -0.002 | 0.008 |
| 285.7 | A | -0.1968 0.3552 0.0571 | 0.024 | 0.078 | 0.002 | 0.013 | -0.007 | -0.043 | 0.035 |
| 286.8 | A | -0.1249 -0.0994 0.0163 | 0.010 | 0.006 | 0.000 | -0.001 | -0.001 | 0.008 | 0.005 |
| 294.1 | A | 0.0923 -0.3169 -0.1497 | 0.005 | 0.059 | 0.013 | 0.028 | -0.008 | -0.017 | 0.026 |
| 305.2 | A | -0.1761 -0.0986 -0.3006 | 0.017 | 0.005 | 0.049 | 0.016 | 0.029 | 0.009 | 0.024 |
| 313.9 | A | 0.2117 -0.2006 -0.0544 | 0.023 | 0.021 | 0.002 | 0.006 | -0.006 | -0.022 | 0.015 |
| 319.6 | A | 0.0061 -0.2901 0.0889 | 0.000 | 0.042 | 0.004 | -0.013 | 0.000 | -0.001 | 0.015 |
| 325.3 | A | -0.1593 0.2971 0.2878 | 0.012 | 0.042 | 0.040 | 0.041 | -0.022 | -0.023 | 0.031 |

With ε∞, the static permittivity is:

```
 9.189   0.500  -0.761
 0.500  10.045  -0.710
-0.761  -0.710  11.269
```

Its principal values are 8.87, 9.74 and 11.90, with a mean of 10.17, of which the lattice gives 71%. It is the value at fixed cell shape, harmonic and at 0 K.

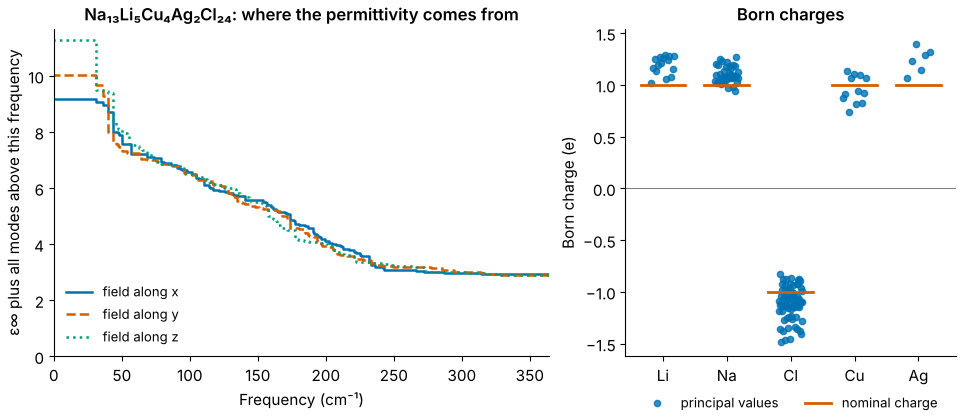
Left: the diagonal entries of the permittivity of polymorph F3 of Na13Li5Cu4Ag2Cl24, as ε∞ plus what each real polar mode adds, summed from the highest mode down, so that they reach the static values at zero frequency. Right: the three principal values of the Born charge of each site, by element.

### Longitudinal modes

A long longitudinal wave of polarisation carries its own field, which stiffens it. For a wave along the unit vector q, the dynamical matrix gains 4π(e²/4πε₀) (q·p)(q·p)′/(V q·ε∞·q) between any two polar modes. The table has the polar modes' frequencies in cm⁻¹, in order, without that field and for waves along each axis. A row needn't be one mode throughout, since the field mixes them.

| No field | q along x | q along y | q along z |
| --- | --- | --- | --- |
| 31.1 | 31.2 | 31.5 | 33.3 |
| 36.5 | 36.6 | 36.9 | 36.5 |
| 39.5 | 40.0 | 41.6 | 39.7 |
| 43.3 | 44.8 | 44.6 | 44.7 |
| 45.4 | 45.5 | 45.9 | 46.2 |
| 47.0 | 47.1 | 47.4 | 47.6 |
| 48.2 | 48.4 | 48.4 | 48.2 |
| 50.3 | 51.3 | 51.0 | 50.8 |
| 53.9 | 53.9 | 54.3 | 54.1 |
| 55.5 | 55.6 | 55.5 | 56.3 |
| 56.5 | 58.0 | 56.6 | 57.2 |
| 61.6 | 61.6 | 61.6 | 61.8 |
| 62.8 | 62.8 | 62.9 | 63.1 |
| 64.1 | 64.1 | 64.8 | 64.1 |
| 64.9 | 65.0 | 65.0 | 65.2 |
| 66.2 | 66.2 | 66.3 | 66.2 |
| 68.2 | 68.6 | 68.3 | 69.1 |
| 73.9 | 74.0 | 73.9 | 74.5 |
| 74.8 | 74.8 | 75.1 | 75.4 |
| 76.9 | 76.9 | 77.4 | 77.1 |
| 78.9 | 79.6 | 78.9 | 79.3 |
| 80.9 | 81.1 | 81.0 | 80.9 |
| 83.1 | 83.1 | 83.1 | 83.2 |
| 84.6 | 84.7 | 84.7 | 84.7 |
| 86.1 | 86.4 | 86.3 | 86.1 |
| 90.6 | 91.1 | 90.6 | 90.8 |
| 92.8 | 93.0 | 92.9 | 93.1 |
| 93.6 | 93.7 | 93.7 | 93.7 |
| 93.9 | 94.1 | 94.1 | 94.1 |
| 95.8 | 95.8 | 96.2 | 96.2 |
| 96.3 | 96.3 | 97.1 | 96.8 |
| 97.7 | 98.3 | 97.8 | 98.2 |
| 101.6 | 101.6 | 101.7 | 101.7 |
| 101.8 | 102.0 | 101.8 | 102.0 |
| 103.4 | 103.4 | 103.4 | 103.4 |
| 104.7 | 105.5 | 105.3 | 104.8 |
| 106.2 | 106.3 | 106.8 | 106.5 |
| 107.0 | 107.1 | 107.0 | 107.0 |
| 110.1 | 110.1 | 110.1 | 110.2 |
| 110.5 | 111.9 | 110.6 | 110.7 |
| 112.3 | 112.3 | 112.3 | 112.6 |
| 114.3 | 114.5 | 114.4 | 114.4 |
| 114.7 | 115.3 | 114.7 | 115.6 |
| 116.4 | 116.5 | 116.8 | 116.6 |
| 117.4 | 118.3 | 118.0 | 117.5 |
| 121.4 | 121.9 | 121.6 | 121.7 |
| 123.0 | 123.1 | 123.1 | 123.0 |
| 125.0 | 125.0 | 125.2 | 125.1 |
| 125.7 | 125.9 | 125.9 | 126.3 |
| 127.5 | 127.5 | 127.5 | 127.6 |
| 127.8 | 128.1 | 128.7 | 128.0 |
| 129.4 | 129.4 | 129.5 | 129.4 |
| 130.3 | 130.3 | 130.5 | 130.3 |
| 131.6 | 132.3 | 132.3 | 131.7 |
| 133.2 | 133.2 | 133.2 | 133.2 |
| 133.8 | 133.9 | 133.8 | 134.1 |
| 134.5 | 134.6 | 135.8 | 135.0 |
| 136.9 | 136.9 | 137.8 | 137.6 |
| 138.7 | 138.7 | 138.9 | 139.0 |
| 140.9 | 141.9 | 141.5 | 141.2 |
| 142.1 | 142.3 | 142.1 | 142.1 |
| 143.4 | 143.4 | 143.5 | 143.5 |
| 144.1 | 144.3 | 144.1 | 144.3 |
| 145.2 | 145.2 | 145.9 | 146.2 |
| 148.1 | 148.1 | 148.3 | 148.1 |
| 150.3 | 150.3 | 150.4 | 150.4 |
| 150.9 | 150.9 | 151.2 | 151.1 |
| 151.5 | 151.5 | 151.5 | 151.5 |
| 153.8 | 154.1 | 154.1 | 154.1 |
| 155.0 | 155.0 | 155.0 | 155.0 |
| 155.8 | 156.0 | 156.2 | 155.9 |
| 156.8 | 157.4 | 156.8 | 156.8 |
| 157.6 | 157.7 | 157.8 | 159.1 |
| 159.7 | 160.1 | 159.8 | 160.4 |
| 161.0 | 161.8 | 161.0 | 161.7 |
| 163.6 | 163.9 | 163.7 | 163.9 |
| 164.1 | 164.5 | 164.3 | 164.5 |
| 164.6 | 165.0 | 164.6 | 165.6 |
| 166.2 | 166.5 | 166.3 | 167.3 |
| 167.6 | 167.7 | 168.6 | 169.0 |
| 169.4 | 169.4 | 169.4 | 169.4 |
| 170.2 | 170.2 | 170.2 | 170.6 |
| 171.3 | 171.5 | 171.9 | 172.5 |
| 173.8 | 175.5 | 176.9 | 173.9 |
| 176.9 | 177.1 | 177.6 | 176.9 |
| 177.7 | 179.4 | 178.2 | 179.4 |
| 179.7 | 179.9 | 179.7 | 180.4 |
| 180.4 | 180.8 | 180.5 | 181.8 |
| 181.8 | 181.8 | 181.8 | 183.8 |
| 184.2 | 184.3 | 184.2 | 184.6 |
| 185.0 | 185.5 | 185.9 | 185.6 |
| 186.2 | 186.2 | 186.2 | 186.6 |
| 186.7 | 187.6 | 187.4 | 187.2 |
| 187.6 | 187.7 | 189.0 | 188.9 |
| 190.7 | 191.1 | 190.8 | 190.8 |
| 191.5 | 192.4 | 191.6 | 192.2 |
| 193.4 | 194.6 | 194.5 | 193.4 |
| 195.2 | 195.5 | 195.9 | 195.2 |
| 196.4 | 197.0 | 196.7 | 196.6 |
| 197.1 | 197.8 | 199.3 | 198.1 |
| 199.3 | 200.5 | 199.6 | 199.3 |
| 201.3 | 201.3 | 201.8 | 201.4 |
| 202.1 | 203.8 | 203.0 | 202.6 |
| 204.3 | 205.1 | 204.4 | 205.5 |
| 205.6 | 206.4 | 206.4 | 206.7 |
| 207.4 | 207.7 | 207.6 | 207.7 |
| 207.9 | 208.3 | 210.2 | 209.4 |
| 210.8 | 211.0 | 211.8 | 210.8 |
| 211.9 | 212.2 | 212.4 | 212.6 |
| 212.6 | 213.4 | 213.4 | 213.0 |
| 213.5 | 214.8 | 214.9 | 215.1 |
| 215.3 | 215.3 | 216.4 | 215.4 |
| 217.2 | 218.1 | 217.2 | 217.9 |
| 218.9 | 218.9 | 219.2 | 219.0 |
| 220.4 | 220.4 | 220.9 | 220.7 |
| 221.1 | 221.8 | 222.2 | 221.4 |
| 222.2 | 222.9 | 224.6 | 225.0 |
| 225.3 | 225.7 | 225.9 | 225.9 |
| 225.9 | 227.3 | 226.8 | 227.5 |
| 227.5 | 227.5 | 227.8 | 228.9 |
| 229.0 | 229.0 | 229.5 | 231.3 |
| 231.4 | 231.8 | 231.4 | 231.7 |
| 231.8 | 232.6 | 231.9 | 233.0 |
| 233.1 | 235.7 | 234.9 | 235.1 |
| 235.8 | 235.9 | 236.3 | 235.8 |
| 236.5 | 240.6 | 240.5 | 237.7 |
| 242.2 | 242.7 | 242.8 | 242.8 |
| 243.1 | 245.9 | 245.9 | 243.8 |
| 245.9 | 249.1 | 249.0 | 248.6 |
| 249.7 | 263.1 | 257.6 | 255.1 |
| 266.2 | 270.7 | 267.0 | 267.3 |
| 272.5 | 273.8 | 273.0 | 273.7 |
| 273.9 | 277.5 | 274.1 | 277.5 |
| 277.5 | 280.2 | 278.9 | 285.2 |
| 285.7 | 286.5 | 286.7 | 286.8 |
| 286.8 | 292.5 | 289.9 | 288.7 |
| 294.1 | 297.0 | 301.7 | 296.3 |
| 305.2 | 307.9 | 306.1 | 311.8 |
| 313.9 | 318.7 | 315.3 | 314.4 |
| 319.6 | 319.6 | 322.3 | 320.0 |
| 325.3 | 328.8 | 338.0 | 333.7 |

The Lyddane–Sachs–Teller relation checks the bookkeeping: the product of the squared frequencies with the field, over that without it, has to equal ε(0)/ε∞ along q. Along x the product is 3.140, and 9.189/2.927 = 3.140. Along y the product is 3.458, and 10.045/2.905 = 3.458. Along z the product is 3.865, and 11.269/2.916 = 3.865.

Over all directions the highest polar vibration reaches 343 cm⁻¹, against 325 without the field.

### Error bars

The response was calculated again on the same structure in HSE06, from a mesh of 2×2×2, to see how much rests on the functional. That run printed:

```
  ε∞ (high-frequency dielectric tensor):
        2.829927     0.011816     0.004081
        0.011816     2.810679     0.003694
        0.004081     0.003694     2.818660
  Born effective charges Z* (e; rows j = field, columns β = displacement):
    site 0:
         1.14430   -0.03158    0.05350
        -0.05187    1.23681    0.08614
         0.06027    0.01345    1.07311
    site 1:
         1.20622   -0.01652   -0.07113
        -0.00496    1.16288   -0.06608
         0.05970    0.00380    1.26048
    site 2:
         1.27276   -0.02180    0.03675
        -0.00181    1.27594   -0.02756
         0.01454   -0.03045    1.23225
    site 3:
         1.16288   -0.10529   -0.13701
        -0.03059    1.24075    0.00272
        -0.04506   -0.05816    1.19462
    site 4:
         1.13995   -0.03016    0.02721
        -0.02614    1.17443    0.06651
         0.05093    0.10193    1.20582
    site 5:
         1.06647    0.07102   -0.02540
        -0.02547    1.19025   -0.00900
        -0.01855   -0.04464    1.12084
    site 6:
         1.04630    0.02167   -0.02409
         0.03432    1.16977   -0.07191
         0.01081   -0.04492    1.08174
    site 7:
         1.13368   -0.01302    0.05517
        -0.03851    1.05627   -0.00178
         0.04541    0.00977    1.22364
    site 8:
         1.03469    0.00985   -0.02173
        -0.01792    1.09934   -0.03974
        -0.00989   -0.07023    1.20643
    site 9:
         1.10159   -0.01810    0.06922
         0.00388    1.09242    0.02332
         0.02128   -0.03586    1.10665
    site 10:
         1.11595   -0.03829   -0.00558
        -0.04641    1.15314    0.00519
        -0.00080   -0.00781    1.04390
    site 11:
         1.14036   -0.02616   -0.04510
        -0.00457    1.06454   -0.02701
        -0.07890    0.02276    1.17473
    site 12:
         1.15913    0.00859   -0.00899
         0.02663    0.99990    0.01674
        -0.04589   -0.01170    1.16495
    site 13:
         1.11938   -0.02789    0.01027
        -0.04917    1.14339   -0.00359
         0.02059    0.01228    1.11467
    site 14:
         1.14312    0.05044    0.01397
         0.05959    1.13925    0.02985
         0.00002   -0.00038    1.10447
    site 15:
         1.15675    0.01519   -0.04458
         0.06627    1.09236    0.00991
        -0.05113    0.04591    1.04018
    site 16:
         1.24531   -0.04538    0.08021
        -0.02154    1.09631   -0.07292
         0.04229   -0.05094    1.00566
    site 17:
         1.09013    0.02027    0.02045
         0.00889    1.11039    0.03275
         0.01765    0.04166    1.07398
    site 18:
        -1.06610    0.00223    0.08565
        -0.01631   -1.18208   -0.12509
         0.11658   -0.05398   -0.92750
    site 19:
        -1.17318   -0.05169    0.10318
        -0.06634   -1.20465    0.12229
         0.13256    0.07070   -1.17067
    site 20:
        -1.24524    0.19031    0.03498
         0.16998   -1.29071   -0.11436
         0.00292   -0.10359   -1.06478
    site 21:
        -0.94688    0.00752    0.00983
        -0.00898   -0.90247   -0.04871
         0.04510   -0.00238   -1.18528
    site 22:
        -1.16494    0.11063    0.02125
         0.11490   -1.24657   -0.08186
        -0.00439   -0.08808   -1.16046
    site 23:
        -1.07006   -0.10123   -0.02388
        -0.12372   -1.23445    0.03635
        -0.03332    0.03360   -0.97931
    site 24:
        -1.26315    0.03936   -0.27475
         0.04202   -0.96580   -0.04481
        -0.29091   -0.03406   -1.20552
    site 25:
        -1.09771    0.00872   -0.02768
         0.02664   -1.11680    0.01618
         0.00313    0.02413   -1.05086
    site 26:
        -1.14166    0.05699   -0.04239
         0.06908   -1.12952    0.03855
        -0.06130    0.03458   -1.19629
    site 27:
        -1.24495   -0.16019    0.01812
        -0.16396   -1.08977    0.02808
        -0.01079    0.03301   -1.19068
    site 28:
        -1.07257    0.09330   -0.02436
         0.11162   -1.18266    0.01096
        -0.07349    0.09977   -0.98163
    site 29:
        -1.24284   -0.09189    0.22842
        -0.11287   -1.21937    0.13364
         0.26358    0.12175   -1.07230
    site 30:
        -1.18122   -0.08949   -0.04949
        -0.06540   -1.15428    0.06670
        -0.02330    0.08645   -1.13814
    site 31:
        -1.11121   -0.08474    0.10063
        -0.07593   -1.12001    0.05289
         0.09092    0.07476   -1.10772
    site 32:
        -1.03258    0.01965   -0.01248
         0.07361   -0.99898    0.09793
        -0.05095    0.01220   -1.11261
    site 33:
        -1.12569    0.00374   -0.00750
         0.00534   -1.06757    0.00050
         0.00968   -0.01194   -1.12878
    site 34:
        -1.21463   -0.04397   -0.07337
        -0.04533   -1.16755   -0.02713
        -0.07411   -0.03229   -1.22048
    site 35:
        -1.10796   -0.03918    0.05359
        -0.02528   -1.14640    0.02749
         0.05806    0.06058   -1.19896
    site 36:
        -1.20610    0.20505   -0.07204
         0.17525   -1.09690    0.01301
        -0.06251    0.01934   -1.06600
    site 37:
        -0.98341   -0.10084    0.04330
        -0.09713   -1.07547    0.00933
        -0.03510   -0.03933   -0.94422
    site 38:
        -1.00449   -0.07859    0.04752
        -0.14067   -1.05257    0.02796
         0.08218   -0.05784   -1.10459
    site 39:
        -1.15661    0.16862    0.11932
         0.13570   -0.99497   -0.08542
         0.11682   -0.07160   -1.27748
    site 40:
        -1.23828   -0.05748   -0.20255
        -0.03537   -1.12853   -0.10807
        -0.14052   -0.10720   -1.14075
    site 41:
        -1.15482    0.02538   -0.10883
         0.02126   -1.08254   -0.02829
        -0.14121   -0.06447   -1.17659
    site 42:
         0.92818    0.00893    0.04371
         0.02989    0.96688    0.08804
         0.04542    0.08711    1.08354
    site 43:
         1.14012   -0.03808   -0.04330
        -0.01811    0.88719   -0.14058
         0.00423   -0.20613    0.98255
    site 44:
         0.99970    0.04081    0.04009
         0.05809    1.10432    0.01351
        -0.00093    0.02041    0.85529
    site 45:
         1.03423    0.01107   -0.09080
         0.01987    0.90875    0.06721
        -0.06797    0.05132    0.98660
    site 46:
         1.33815    0.16954    0.07729
         0.06046    1.16515    0.03818
         0.00257    0.09087    1.28004
    site 47:
         1.32691   -0.04732    0.04341
         0.00111    1.32020   -0.03806
         0.00380    0.05586    1.18548
  Z* charge neutrality: 1.824e-5 e pre-enforcement
```

Its mean ε∞ is 2.8198, and its Born charges differ from the first run's by at most 0.048 e.

The mean of ε∞ is 2.92 ± 0.01. Worked out again, it changes by 0.007 with ε∞ raised by the program's estimate of its error. With the field's response in HSE06 instead it is 2.82, which the error bar leaves out.

The mean static permittivity is 10.17 ± 1.40. Worked out again, it changes by 0.052 with every frequency raised by 0.32%, as the tests moved the first frozen mode, with its noise added in quadrature; by 1.395 with the Born charges raised by the program's estimate of their error; by 0.007 with ε∞ raised by the program's estimate of its error. In quadrature those give 1.396. With the field's response in HSE06 instead it is 10.22, which the error bar leaves out.

The error bars are numerical, and rounded up. They leave out the functional's own error, which is usually the larger, and all effects of temperature.

```
Our DFT code, r²SCAN, ε∞ and the Born charges: 48 atoms (P1 at rest), 2×2×2 k-points, 500 eV, 124 s on one NVIDIA GB200 GPU
Our DFT code, HSE06, ε∞ and the Born charges: 48 atoms (P1 at rest), 2×2×2 k-points, 500 eV, 112 s on one NVIDIA GB200 GPU
```

### Limits

The static value is harmonic, at 0 K and fixed cell shape, and leaves out any conduction by ions or electrons.

## The vibrations under pressure: polymorph F3 of Na13Li5Cu4Ag2Cl24

The state of this polymorph that was run is F3-3.

The modes are from r²SCAN+rVV10, in our DFT code.

Pressure shortens bonds and usually raises their frequencies, and a mode that falls instead may point to a coming distortion. The elastic constants and the atoms' shifts under strain, from strained cells, gave the cell and the atoms for a small pressure of each sign. Each of those cells then had its force constants calculated as the relaxed one had, by displacements of 0.015 Å in r²SCAN+rVV10, in our DFT code.

### The squeezed cell

Its vectors, as rows in Å, are:

```
 9.4110  -0.0005  -0.0006
 0.0046  10.1350  -0.0012
 0.0156   1.4750  10.0505
```

It returned this stress in GPa, positive in tension:

```
-0.3791  -0.0008   0.0010
-0.0008  -0.3789   0.0006
 0.0010   0.0006  -0.3794
```

So its pressure is +0.3760 GPa from the relaxed cell's 0.0031, at a volume -1.20% from it. The largest force left on an atom is 2.7 meV/Å. Its displaced cells returned these forces in eV/Å, with the shifts in Å:

```
at rest
Li1 -0.00065 -0.00017 0.00041
Li2 -0.00024 0.00040 -0.00031
Li3 0.00013 0.00025 -0.00054
Li4 0.00071 0.00100 -0.00104
Li5 -0.00026 0.00097 -0.00021
Na1 -0.00006 -0.00017 0.00003
Na2 0.00016 -0.00114 -0.00024
Na3 0.00011 0.00047 0.00044
Na4 0.00042 0.00014 -0.00081
Na5 -0.00007 0.00009 -0.00028
Na6 0.00014 -0.00022 0.00027
Na7 0.00075 0.00142 -0.00070
Na8 0.00033 0.00049 -0.00056
Na9 0.00033 0.00050 0.00063
Na10 0.00034 -0.00003 -0.00007
Na11 -0.00034 -0.00019 -0.00012
Na12 -0.00037 0.00043 -0.00039
Na13 0.00002 0.00022 0.00029
Cl1 -0.00054 0.00067 0.00073
Cl2 0.00012 -0.00050 0.00020
Cl3 -0.00090 -0.00032 -0.00007
Cl4 -0.00119 -0.00115 0.00118
Cl5 -0.00177 0.00053 0.00053
Cl6 -0.00068 -0.00019 0.00062
Cl7 0.00035 -0.00146 -0.00007
Cl8 -0.00045 0.00001 0.00024
Cl9 0.00120 -0.00118 0.00113
Cl10 -0.00023 0.00013 -0.00011
Cl11 0.00011 -0.00030 -0.00047
Cl12 -0.00033 0.00050 -0.00004
Cl13 -0.00022 -0.00072 0.00066
Cl14 0.00026 -0.00012 -0.00085
Cl15 -0.00081 -0.00127 -0.00162
Cl16 -0.00004 -0.00063 -0.00034
Cl17 0.00088 0.00047 0.00106
Cl18 -0.00155 -0.00136 0.00145
Cl19 -0.00066 0.00003 0.00025
Cl20 0.00126 0.00085 -0.00109
Cl21 -0.00076 0.00110 0.00079
Cl22 0.00014 0.00050 0.00095
Cl23 0.00127 -0.00030 0.00035
Cl24 0.00108 0.00047 0.00049
Cu1 0.00031 0.00049 -0.00012
Cu2 -0.00009 -0.00004 -0.00196
Cu3 -0.00087 -0.00098 -0.00131
Cu4 0.00197 -0.00066 0.00166
Ag1 0.00060 0.00048 -0.00007
Ag2 0.00010 0.00046 -0.00096

Li1 moved by 0.01500 0.00000 0.00000
Li1 -0.02969 0.00410 0.00128
Li2 0.00205 0.00205 -0.00085
Li3 0.00315 -0.00106 0.00081
Li4 -0.00018 0.00107 -0.00104
Li5 0.00174 0.00196 -0.00145
Na1 0.00027 -0.00026 0.00000
Na2 0.00245 -0.00118 -0.00200
Na3 -0.00219 0.00114 -0.00010
Na4 0.00076 0.00026 -0.00081
Na5 0.00036 0.00006 -0.00023
Na6 0.00314 0.00141 0.00134
Na7 0.00342 0.00034 -0.00208
Na8 0.00088 0.00055 -0.00059
Na9 0.00129 0.00054 0.00092
Na10 -0.00230 -0.00098 -0.00002
Na11 -0.00179 -0.00062 -0.00006
Na12 0.00080 -0.00070 -0.00062
Na13 -0.00259 0.00053 0.00116
Cl1 -0.00141 0.00082 0.00069
Cl2 -0.00260 -0.00055 0.00039
Cl3 -0.00229 -0.00032 -0.00033
Cl4 -0.00236 -0.00161 0.00114
Cl5 -0.00309 0.00083 0.00065
Cl6 -0.00107 -0.00031 0.00072
Cl7 -0.00054 -0.00127 -0.00021
Cl8 -0.00144 0.00007 0.00045
Cl9 0.00128 -0.00155 0.00196
Cl10 0.00003 0.00034 -0.00069
Cl11 0.00177 -0.00121 -0.00258
Cl12 0.00000 0.00033 -0.00023
Cl13 0.00645 -0.00610 -0.00045
Cl14 0.00616 0.00247 -0.00378
Cl15 -0.00089 -0.00160 -0.00129
Cl16 0.00041 -0.00020 -0.00015
Cl17 0.00827 0.00276 0.00527
Cl18 -0.00094 -0.00085 0.00086
Cl19 -0.00020 -0.00016 0.00045
Cl20 0.00148 0.00111 -0.00173
Cl21 -0.00027 0.00167 0.00160
Cl22 -0.00032 -0.00147 0.00300
Cl23 0.00656 -0.00169 0.00034
Cl24 0.00175 0.00051 0.00068
Cu1 0.00152 0.00077 0.00114
Cu2 0.00062 -0.00004 -0.00288
Cu3 -0.00373 -0.00092 -0.00333
Cu4 0.00260 -0.00099 0.00159
Ag1 0.00279 0.00002 0.00109
Ag2 -0.00209 -0.00005 -0.00003

Li1 moved by -0.01500 0.00000 0.00000
Li1 0.02846 -0.00446 0.00019
Li2 -0.00253 -0.00127 0.00022
Li3 -0.00291 0.00158 -0.00192
Li4 0.00160 0.00092 -0.00103
Li5 -0.00225 -0.00003 0.00103
Na1 -0.00039 -0.00009 0.00006
Na2 -0.00215 -0.00109 0.00155
Na3 0.00242 -0.00019 0.00097
Na4 0.00009 0.00002 -0.00081
Na5 -0.00051 0.00012 -0.00033
Na6 -0.00284 -0.00183 -0.00079
Na7 -0.00191 0.00250 0.00066
Na8 -0.00022 0.00044 -0.00053
Na9 -0.00063 0.00046 0.00034
Na10 0.00299 0.00091 -0.00011
Na11 0.00112 0.00025 -0.00019
Na12 -0.00153 0.00156 -0.00016
Na13 0.00263 -0.00010 -0.00057
Cl1 0.00034 0.00053 0.00076
Cl2 0.00285 -0.00045 0.00001
Cl3 0.00050 -0.00033 0.00020
Cl4 -0.00004 -0.00069 0.00121
Cl5 -0.00046 0.00023 0.00040
Cl6 -0.00029 -0.00007 0.00052
Cl7 0.00123 -0.00165 0.00006
Cl8 0.00055 -0.00005 0.00004
Cl9 0.00112 -0.00080 0.00030
Cl10 -0.00049 -0.00008 0.00048
Cl11 -0.00149 0.00064 0.00168
Cl12 -0.00067 0.00068 0.00016
Cl13 -0.00672 0.00431 0.00175
Cl14 -0.00537 -0.00245 0.00178
Cl15 -0.00073 -0.00095 -0.00196
Cl16 -0.00048 -0.00105 -0.00052
Cl17 -0.00685 -0.00204 -0.00358
Cl18 -0.00215 -0.00187 0.00204
Cl19 -0.00112 0.00022 0.00004
Cl20 0.00104 0.00060 -0.00046
Cl21 -0.00124 0.00053 -0.00002
Cl22 0.00059 0.00249 -0.00112
Cl23 -0.00424 0.00139 0.00045
Cl24 0.00042 0.00044 0.00029
Cu1 -0.00090 0.00022 -0.00138
Cu2 -0.00080 -0.00003 -0.00104
Cu3 0.00199 -0.00105 0.00069
Cu4 0.00133 -0.00032 0.00173
Ag1 -0.00160 0.00092 -0.00124
Ag2 0.00230 0.00097 -0.00189

Li1 moved by 0.00001 0.01500 0.00000
Li1 0.00341 -0.03116 -0.00057
Li2 0.00110 0.00107 -0.00017
Li3 -0.00063 -0.00187 -0.00202
Li4 0.00092 0.00193 -0.00121
Li5 0.00082 0.00228 -0.00134
Na1 -0.00018 -0.00018 0.00014
Na2 -0.00059 -0.00318 0.00074
Na3 0.00045 0.00233 0.00252
Na4 0.00045 0.00088 -0.00093
Na5 0.00002 0.00094 -0.00040
Na6 0.00192 0.00004 0.00104
Na7 0.00007 -0.00079 0.00048
Na8 0.00032 0.00063 -0.00065
Na9 0.00074 0.00007 0.00107
Na10 -0.00070 -0.00162 -0.00067
Na11 -0.00074 -0.00118 -0.00072
Na12 -0.00119 0.00258 -0.00025
Na13 0.00023 0.00435 -0.00111
Cl1 0.00008 -0.00049 0.00081
Cl2 0.00046 0.00120 0.00006
Cl3 -0.00057 -0.00124 0.00021
Cl4 -0.00144 -0.00139 0.00104
Cl5 -0.00265 0.00115 0.00071
Cl6 -0.00070 -0.00070 0.00084
Cl7 -0.00020 -0.00104 -0.00024
Cl8 -0.00004 -0.00018 -0.00023
Cl9 0.00106 -0.00173 0.00162
Cl10 -0.00022 -0.00051 0.00098
Cl11 -0.00063 0.00192 -0.00174
Cl12 -0.00070 -0.00136 -0.00017
Cl13 -0.00504 0.01000 0.00227
Cl14 0.00255 0.00492 -0.00320
Cl15 -0.00076 -0.00251 -0.00171
Cl16 0.00019 0.00011 -0.00118
Cl17 0.00297 0.00555 0.00318
Cl18 -0.00105 -0.00156 0.00234
Cl19 -0.00060 -0.00033 0.00053
Cl20 0.00143 0.00149 -0.00185
Cl21 -0.00103 -0.00002 0.00041
Cl22 -0.00133 0.00006 0.00293
Cl23 -0.00192 0.00525 0.00018
Cl24 0.00062 -0.00134 0.00035
Cu1 0.00072 0.00032 0.00058
Cu2 0.00049 0.00012 -0.00304
Cu3 0.00068 0.00087 0.00095
Cu4 0.00171 0.00073 0.00176
Ag1 -0.00131 -0.00011 -0.00188
Ag2 0.00083 0.00370 -0.00247

Li1 moved by -0.00001 -0.01500 0.00000
Li1 -0.00513 0.03112 0.00157
Li2 -0.00158 -0.00027 -0.00046
Li3 0.00089 0.00236 0.00092
Li4 0.00050 0.00006 -0.00087
Li5 -0.00134 -0.00035 0.00092
Na1 0.00006 -0.00017 -0.00008
Na2 0.00092 0.00089 -0.00121
Na3 -0.00023 -0.00141 -0.00167
Na4 0.00040 -0.00060 -0.00069
Na5 -0.00016 -0.00076 -0.00015
Na6 -0.00164 -0.00049 -0.00049
Na7 0.00142 0.00365 -0.00188
Na8 0.00034 0.00036 -0.00047
Na9 -0.00008 0.00093 0.00019
Na10 0.00138 0.00155 0.00055
Na11 0.00007 0.00081 0.00048
Na12 0.00045 -0.00172 -0.00053
Na13 -0.00020 -0.00386 0.00167
Cl1 -0.00116 0.00184 0.00065
Cl2 -0.00022 -0.00220 0.00035
Cl3 -0.00122 0.00060 -0.00034
Cl4 -0.00096 -0.00091 0.00131
Cl5 -0.00089 -0.00008 0.00034
Cl6 -0.00066 0.00031 0.00039
Cl7 0.00090 -0.00188 0.00009
Cl8 -0.00085 0.00020 0.00072
Cl9 0.00135 -0.00062 0.00063
Cl10 -0.00025 0.00077 -0.00120
Cl11 0.00087 -0.00249 0.00083
Cl12 0.00002 0.00236 0.00010
Cl13 0.00523 -0.01229 -0.00100
Cl14 -0.00184 -0.00504 0.00131
Cl15 -0.00087 -0.00002 -0.00154
Cl16 -0.00025 -0.00137 0.00050
Cl17 -0.00127 -0.00462 -0.00112
Cl18 -0.00204 -0.00116 0.00057
Cl19 -0.00072 0.00039 -0.00003
Cl20 0.00109 0.00022 -0.00035
Cl21 -0.00048 0.00222 0.00117
Cl22 0.00162 0.00093 -0.00104
Cl23 0.00407 -0.00541 0.00064
Cl24 0.00155 0.00229 0.00062
Cu1 -0.00009 0.00067 -0.00081
Cu2 -0.00067 -0.00019 -0.00087
Cu3 -0.00242 -0.00284 -0.00357
Cu4 0.00223 -0.00205 0.00156
Ag1 0.00252 0.00107 0.00174
Ag2 -0.00063 -0.00279 0.00056

Li1 moved by 0.00002 0.00218 0.01484
Li1 0.00062 -0.00577 -0.02097
Li2 0.00083 0.00163 -0.00257
Li3 0.00133 -0.00193 -0.00173
Li4 0.00065 0.00096 -0.00035
Li5 -0.00121 -0.00005 0.00125
Na1 -0.00011 -0.00026 0.00082
Na2 -0.00170 -0.00107 0.00045
Na3 -0.00062 0.00280 0.00119
Na4 0.00047 0.00017 -0.00072
Na5 0.00002 0.00032 -0.00015
Na6 0.00104 0.00018 -0.00227
Na7 -0.00055 0.00246 -0.00048
Na8 0.00033 0.00064 -0.00003
Na9 0.00145 0.00077 0.00260
Na10 0.00013 -0.00084 0.00449
Na11 -0.00072 -0.00144 0.00280
Na12 -0.00084 0.00106 -0.00066
Na13 0.00093 -0.00081 -0.00103
Cl1 -0.00038 0.00035 0.00107
Cl2 -0.00008 -0.00020 0.00148
Cl3 -0.00011 0.00006 0.00052
Cl4 -0.00204 -0.00197 0.00079
Cl5 -0.00172 0.00062 -0.00029
Cl6 -0.00063 -0.00008 0.00015
Cl7 -0.00005 -0.00136 -0.00080
Cl8 -0.00078 -0.00032 0.00008
Cl9 0.00112 -0.00135 -0.00028
Cl10 -0.00051 0.00037 -0.00019
Cl11 -0.00212 -0.00191 -0.00167
Cl12 -0.00078 -0.00042 0.00097
Cl13 -0.00067 0.00045 0.00439
Cl14 -0.00162 -0.00131 0.00418
Cl15 -0.00074 -0.00092 -0.00155
Cl16 0.00040 -0.00096 -0.00222
Cl17 0.00457 0.00311 0.00904
Cl18 -0.00194 -0.00044 0.00099
Cl19 -0.00068 -0.00005 -0.00046
Cl20 0.00165 0.00086 -0.00283
Cl21 -0.00092 0.00097 0.00067
Cl22 0.00167 0.00252 0.00032
Cl23 -0.00048 0.00145 0.00371
Cl24 0.00114 -0.00041 0.00128
Cu1 0.00110 0.00103 0.00170
Cu2 -0.00032 -0.00008 -0.00086
Cu3 -0.00124 0.00190 -0.00129
Cu4 0.00217 -0.00057 0.00114
Ag1 0.00121 -0.00047 -0.00090
Ag2 0.00072 0.00031 -0.00180

Li1 moved by -0.00002 -0.00218 -0.01484
Li1 -0.00159 0.00538 0.02222
Li2 -0.00130 -0.00084 0.00196
Li3 -0.00108 0.00244 0.00065
Li4 0.00077 0.00103 -0.00173
Li5 0.00069 0.00198 -0.00167
Na1 -0.00002 -0.00009 -0.00076
Na2 0.00200 -0.00121 -0.00093
Na3 0.00084 -0.00189 -0.00031
Na4 0.00038 0.00012 -0.00090
Na5 -0.00016 -0.00014 -0.00041
Na6 -0.00077 -0.00063 0.00280
Na7 0.00205 0.00039 -0.00091
Na8 0.00033 0.00034 -0.00109
Na9 -0.00077 0.00024 -0.00132
Na10 0.00055 0.00080 -0.00469
Na11 0.00004 0.00105 -0.00301
Na12 0.00011 -0.00021 -0.00013
Na13 -0.00089 0.00124 0.00162
Cl1 -0.00070 0.00099 0.00038
Cl2 0.00033 -0.00080 -0.00107
Cl3 -0.00169 -0.00070 -0.00066
Cl4 -0.00035 -0.00033 0.00156
Cl5 -0.00182 0.00045 0.00133
Cl6 -0.00073 -0.00030 0.00108
Cl7 0.00074 -0.00155 0.00065
Cl8 -0.00012 0.00034 0.00041
Cl9 0.00128 -0.00100 0.00253
Cl10 0.00005 -0.00010 -0.00002
Cl11 0.00244 0.00137 0.00096
Cl12 0.00011 0.00142 -0.00103
Cl13 0.00017 -0.00181 -0.00307
Cl14 0.00231 0.00121 -0.00602
Cl15 -0.00089 -0.00162 -0.00170
Cl16 -0.00048 -0.00028 0.00154
Cl17 -0.00333 -0.00244 -0.00741
Cl18 -0.00115 -0.00229 0.00191
Cl19 -0.00064 0.00012 0.00095
Cl20 0.00088 0.00085 0.00063
Cl21 -0.00059 0.00123 0.00093
Cl22 -0.00138 -0.00149 0.00159
Cl23 0.00299 -0.00202 -0.00302
Cl24 0.00102 0.00136 -0.00031
Cu1 -0.00048 -0.00004 -0.00194
Cu2 0.00013 0.00001 -0.00306
Cu3 -0.00053 -0.00384 -0.00136
Cu4 0.00176 -0.00074 0.00218
Ag1 -0.00002 0.00141 0.00074
Ag2 -0.00051 0.00062 -0.00013

Li2 moved by 0.01500 0.00000 0.00000
Li1 0.00164 0.00119 0.00129
Li2 -0.01858 0.00083 0.00243
Li3 -0.00289 0.00082 0.00060
Li4 0.00122 0.00101 -0.00111
Li5 0.00015 0.00104 -0.00008
Na1 -0.00076 -0.00015 -0.00022
Na2 -0.00180 -0.00066 -0.00091
Na3 0.00289 -0.00023 -0.00127
Na4 -0.00150 0.00052 -0.00139
Na5 0.00085 0.00056 -0.00139
Na6 0.00137 -0.00099 0.00012
Na7 0.00346 0.00043 0.00087
Na8 0.00110 0.00070 -0.00014
Na9 0.00074 0.00050 0.00049
Na10 0.00147 0.00054 -0.00107
Na11 0.00052 0.00008 0.00022
Na12 -0.00276 0.00049 0.00033
Na13 0.00134 -0.00056 0.00020
Cl1 0.00090 0.00082 0.00052
Cl2 0.00290 -0.00128 0.00065
Cl3 -0.00022 -0.00038 -0.00070
Cl4 0.00129 -0.00117 -0.00035
Cl5 -0.00146 0.00088 0.00008
Cl6 -0.00025 -0.00035 0.00065
Cl7 0.00106 -0.00158 0.00019
Cl8 -0.00021 -0.00006 0.00080
Cl9 0.00081 -0.00124 0.00122
Cl10 -0.00115 0.00013 -0.00001
Cl11 -0.00056 -0.00042 -0.00041
Cl12 -0.00204 0.00025 0.00012
Cl13 -0.00301 -0.00088 0.00020
Cl14 -0.00095 -0.00035 -0.00104
Cl15 -0.00172 -0.00144 -0.00154
Cl16 -0.00095 -0.00048 -0.00018
Cl17 0.00461 0.00076 0.00067
Cl18 -0.00133 -0.00164 0.00199
Cl19 -0.00051 -0.00003 -0.00001
Cl20 0.00154 0.00056 -0.00050
Cl21 -0.00077 0.00147 0.00049
Cl22 0.00279 0.00068 -0.00008
Cl23 0.00172 -0.00050 -0.00027
Cl24 0.00275 0.00131 -0.00021
Cu1 -0.00162 -0.00036 -0.00038
Cu2 -0.00185 -0.00022 -0.00052
Cu3 -0.00033 -0.00090 -0.00133
Cu4 0.00358 0.00085 0.00242
Ag1 0.00364 -0.00024 -0.00200
Ag2 0.00291 -0.00034 0.00055

Li2 moved by -0.01500 0.00000 0.00000
Li1 -0.00294 -0.00150 -0.00047
Li2 0.01818 -0.00013 -0.00300
Li3 0.00314 -0.00032 -0.00168
Li4 0.00020 0.00098 -0.00097
Li5 -0.00066 0.00089 -0.00035
Na1 0.00064 -0.00020 0.00028
Na2 0.00211 -0.00164 0.00043
Na3 -0.00265 0.00115 0.00212
Na4 0.00235 -0.00023 -0.00023
Na5 -0.00100 -0.00039 0.00084
Na6 -0.00110 0.00054 0.00042
Na7 -0.00199 0.00244 -0.00229
Na8 -0.00044 0.00028 -0.00098
Na9 -0.00008 0.00051 0.00077
Na10 -0.00079 -0.00061 0.00094
Na11 -0.00120 -0.00046 -0.00047
Na12 0.00203 0.00038 -0.00111
Na13 -0.00130 0.00101 0.00039
Cl1 -0.00218 0.00035 0.00106
Cl2 -0.00280 0.00049 -0.00022
Cl3 -0.00158 -0.00026 0.00057
Cl4 -0.00373 -0.00114 0.00263
Cl5 -0.00209 0.00019 0.00097
Cl6 -0.00111 -0.00003 0.00058
Cl7 -0.00036 -0.00134 -0.00035
Cl8 -0.00068 0.00009 -0.00032
Cl9 0.00159 -0.00111 0.00104
Cl10 0.00069 0.00013 -0.00021
Cl11 0.00079 -0.00017 -0.00052
Cl12 0.00137 0.00075 -0.00019
Cl13 0.00256 -0.00057 0.00111
Cl14 0.00147 0.00011 -0.00067
Cl15 0.00010 -0.00110 -0.00171
Cl16 0.00088 -0.00077 -0.00050
Cl17 -0.00268 0.00035 0.00127
Cl18 -0.00176 -0.00108 0.00091
Cl19 -0.00081 0.00010 0.00051
Cl20 0.00098 0.00114 -0.00169
Cl21 -0.00074 0.00072 0.00110
Cl22 -0.00245 0.00034 0.00207
Cl23 0.00083 -0.00010 0.00098
Cl24 -0.00046 -0.00051 0.00115
Cu1 0.00224 0.00135 0.00014
Cu2 0.00166 0.00015 -0.00340
Cu3 -0.00142 -0.00106 -0.00130
Cu4 0.00035 -0.00217 0.00090
Ag1 -0.00244 0.00119 0.00187
Ag2 -0.00271 0.00125 -0.00245

Li2 moved by 0.00001 0.01500 0.00000
Li1 0.00101 0.00050 0.00155
Li2 0.00027 -0.01920 0.00096
Li3 0.00029 0.00391 -0.00212
Li4 0.00070 0.00113 -0.00111
Li5 -0.00023 0.00181 -0.00026
Na1 0.00013 0.00030 -0.00019
Na2 0.00085 0.00023 0.00224
Na3 -0.00048 -0.00214 0.00146
Na4 0.00105 0.00153 0.00139
Na5 0.00027 0.00075 -0.00137
Na6 -0.00092 0.00191 0.00066
Na7 -0.00052 0.00022 -0.00215
Na8 0.00042 0.00022 -0.00018
Na9 0.00023 0.00061 0.00057
Na10 0.00096 0.00088 -0.00116
Na11 -0.00020 -0.00048 -0.00004
Na12 -0.00008 0.00372 -0.00183
Na13 -0.00081 0.00244 0.00059
Cl1 -0.00146 0.00314 0.00051
Cl2 0.00030 0.00349 -0.00044
Cl3 -0.00108 -0.00244 -0.00012
Cl4 -0.00109 0.00152 0.00062
Cl5 -0.00156 0.00024 0.00139
Cl6 -0.00060 -0.00021 0.00072
Cl7 0.00025 -0.00105 -0.00108
Cl8 -0.00039 -0.00121 0.00012
Cl9 0.00131 -0.00159 0.00134
Cl10 -0.00059 0.00041 -0.00002
Cl11 0.00028 -0.00060 -0.00069
Cl12 -0.00053 -0.00081 0.00049
Cl13 -0.00007 0.00101 0.00027
Cl14 0.00030 -0.00105 -0.00062
Cl15 -0.00035 -0.00157 -0.00193
Cl16 -0.00051 -0.00011 -0.00010
Cl17 0.00161 0.00409 0.00058
Cl18 -0.00160 -0.00268 0.00135
Cl19 -0.00084 0.00038 -0.00069
Cl20 0.00118 0.00076 -0.00046
Cl21 -0.00079 0.00060 0.00141
Cl22 -0.00021 0.00346 0.00016
Cl23 0.00064 -0.00236 0.00008
Cl24 0.00279 0.00196 0.00100
Cu1 -0.00055 -0.00046 -0.00070
Cu2 -0.00026 -0.00044 -0.00135
Cu3 -0.00045 -0.00018 -0.00130
Cu4 0.00273 0.00081 0.00247
Ag1 -0.00014 -0.00260 0.00093
Ag2 -0.00125 -0.00081 -0.00293

Li2 moved by -0.00001 -0.01500 0.00000
Li1 -0.00231 -0.00084 -0.00073
Li2 -0.00067 0.01988 -0.00154
Li3 -0.00003 -0.00337 0.00101
Li4 0.00071 0.00087 -0.00097
Li5 -0.00028 0.00012 -0.00018
Na1 -0.00025 -0.00065 0.00025
Na2 -0.00053 -0.00251 -0.00268
Na3 0.00070 0.00309 -0.00059
Na4 -0.00021 -0.00125 -0.00304
Na5 -0.00041 -0.00058 0.00082
Na6 0.00119 -0.00235 -0.00011
Na7 0.00201 0.00261 0.00075
Na8 0.00025 0.00077 -0.00094
Na9 0.00043 0.00040 0.00069
Na10 -0.00028 -0.00094 0.00103
Na11 -0.00048 0.00010 -0.00021
Na12 -0.00066 -0.00289 0.00107
Na13 0.00085 -0.00200 -0.00001
Cl1 0.00024 -0.00192 0.00103
Cl2 -0.00036 -0.00406 0.00092
Cl3 -0.00071 0.00180 -0.00001
Cl4 -0.00130 -0.00382 0.00173
Cl5 -0.00199 0.00083 -0.00034
Cl6 -0.00076 -0.00017 0.00052
Cl7 0.00044 -0.00185 0.00092
Cl8 -0.00050 0.00123 0.00036
Cl9 0.00110 -0.00076 0.00092
Cl10 0.00013 -0.00014 -0.00019
Cl11 -0.00005 0.00001 -0.00024
Cl12 -0.00014 0.00181 -0.00056
Cl13 -0.00037 -0.00246 0.00104
Cl14 0.00022 0.00081 -0.00109
Cl15 -0.00128 -0.00097 -0.00131
Cl16 0.00044 -0.00114 -0.00058
Cl17 0.00030 -0.00300 0.00139
Cl18 -0.00149 -0.00004 0.00155
Cl19 -0.00047 -0.00032 0.00120
Cl20 0.00133 0.00096 -0.00173
Cl21 -0.00073 0.00159 0.00017
Cl22 0.00048 -0.00246 0.00173
Cl23 0.00190 0.00176 0.00063
Cl24 -0.00042 -0.00135 -0.00008
Cu1 0.00117 0.00143 0.00047
Cu2 0.00008 0.00037 -0.00259
Cu3 -0.00129 -0.00178 -0.00133
Cu4 0.00120 -0.00212 0.00085
Ag1 0.00134 0.00354 -0.00107
Ag2 0.00145 0.00175 0.00103

Li2 moved by 0.00002 0.00218 0.01484
Li1 -0.00094 0.00007 -0.00171
Li2 0.00242 -0.00124 -0.01407
Li3 0.00133 -0.00087 -0.00160
Li4 0.00061 0.00084 -0.00048
Li5 -0.00019 0.00084 -0.00023
Na1 -0.00009 -0.00033 0.00053
Na2 -0.00028 0.00142 0.00105
Na3 -0.00169 0.00117 0.00089
Na4 0.00005 0.00235 0.00016
Na5 -0.00022 -0.00024 0.00029
Na6 -0.00018 0.00017 0.00018
Na7 0.00205 0.00002 -0.00187
Na8 0.00142 0.00127 0.00101
Na9 0.00036 0.00046 0.00125
Na10 -0.00018 -0.00056 0.00080
Na11 0.00074 0.00060 0.00155
Na12 0.00025 -0.00030 -0.00114
Na13 -0.00034 0.00056 0.00012
Cl1 -0.00052 0.00067 0.00356
Cl2 0.00021 0.00042 0.00294
Cl3 -0.00127 -0.00037 0.00065
Cl4 -0.00192 -0.00119 -0.00024
Cl5 -0.00213 0.00141 0.00045
Cl6 -0.00053 -0.00041 -0.00049
Cl7 0.00044 -0.00186 -0.00214
Cl8 -0.00045 0.00005 -0.00005
Cl9 0.00116 -0.00100 0.00078
Cl10 -0.00082 0.00022 -0.00087
Cl11 -0.00005 -0.00060 -0.00053
Cl12 0.00047 0.00072 0.00011
Cl13 0.00021 -0.00090 0.00193
Cl14 0.00093 0.00008 -0.00043
Cl15 -0.00111 -0.00153 -0.00164
Cl16 -0.00032 -0.00054 -0.00099
Cl17 -0.00011 0.00026 0.00450
Cl18 -0.00150 -0.00100 0.00112
Cl19 -0.00040 -0.00028 -0.00173
Cl20 0.00110 0.00032 -0.00220
Cl21 -0.00081 0.00162 0.00063
Cl22 -0.00054 0.00127 0.00113
Cl23 0.00110 -0.00059 0.00127
Cl24 0.00178 0.00023 0.00365
Cu1 -0.00015 -0.00015 0.00312
Cu2 -0.00153 -0.00039 0.00139
Cu3 -0.00098 -0.00100 -0.00146
Cu4 0.00188 -0.00119 0.00037
Ag1 -0.00082 0.00096 0.00069
Ag2 0.00160 -0.00146 -0.00229

Li2 moved by -0.00002 -0.00218 -0.01484
Li1 -0.00037 -0.00041 0.00252
Li2 -0.00302 0.00197 0.01336
Li3 -0.00107 0.00137 0.00052
Li4 0.00081 0.00115 -0.00160
Li5 -0.00032 0.00109 -0.00019
Na1 -0.00002 -0.00002 -0.00047
Na2 0.00059 -0.00367 -0.00153
Na3 0.00192 -0.00023 0.00000
Na4 0.00080 -0.00209 -0.00178
Na5 0.00008 0.00041 -0.00085
Na6 0.00046 -0.00063 0.00036
Na7 -0.00056 0.00284 0.00049
Na8 -0.00077 -0.00029 -0.00214
Na9 0.00030 0.00055 0.00001
Na10 0.00085 0.00049 -0.00093
Na11 -0.00140 -0.00097 -0.00179
Na12 -0.00098 0.00117 0.00034
Na13 0.00037 -0.00011 0.00047
Cl1 -0.00060 0.00064 -0.00208
Cl2 0.00002 -0.00141 -0.00253
Cl3 -0.00053 -0.00027 -0.00079
Cl4 -0.00061 -0.00118 0.00230
Cl5 -0.00142 -0.00035 0.00060
Cl6 -0.00082 0.00004 0.00173
Cl7 0.00026 -0.00106 0.00200
Cl8 -0.00044 -0.00003 0.00054
Cl9 0.00125 -0.00135 0.00148
Cl10 0.00035 0.00005 0.00066
Cl11 0.00027 0.00000 -0.00039
Cl12 -0.00114 0.00028 -0.00018
Cl13 -0.00065 -0.00055 -0.00061
Cl14 -0.00041 -0.00032 -0.00128
Cl15 -0.00050 -0.00101 -0.00161
Cl16 0.00026 -0.00071 0.00031
Cl17 0.00196 0.00077 -0.00247
Cl18 -0.00159 -0.00171 0.00178
Cl19 -0.00093 0.00035 0.00223
Cl20 0.00142 0.00139 0.00000
Cl21 -0.00071 0.00058 0.00096
Cl22 0.00101 -0.00020 0.00119
Cl23 0.00145 -0.00002 -0.00055
Cl24 0.00041 0.00071 -0.00269
Cu1 0.00077 0.00114 -0.00339
Cu2 0.00134 0.00031 -0.00529
Cu3 -0.00077 -0.00096 -0.00118
Cu4 0.00206 -0.00012 0.00296
Ag1 0.00202 -0.00001 -0.00085
Ag2 -0.00139 0.00237 0.00035

Li3 moved by 0.01500 0.00000 0.00000
Li1 0.00238 -0.00094 0.00174
Li2 -0.00325 0.00056 0.00089
Li3 -0.01940 0.00341 -0.00162
Li4 0.00224 0.00178 -0.00211
Li5 0.00271 -0.00017 0.00060
Na1 -0.00265 -0.00107 -0.00006
Na2 -0.00194 -0.00187 -0.00036
Na3 0.00145 -0.00058 0.00013
Na4 -0.00179 0.00046 -0.00011
Na5 0.00033 0.00004 -0.00040
Na6 0.00250 -0.00072 -0.00122
Na7 0.00337 0.00325 -0.00054
Na8 0.00057 0.00052 -0.00047
Na9 0.00169 0.00090 0.00170
Na10 0.00323 -0.00072 -0.00200
Na11 -0.00008 -0.00030 -0.00013
Na12 -0.00245 0.00088 -0.00086
Na13 0.00233 0.00176 0.00072
Cl1 -0.00050 0.00089 0.00135
Cl2 0.00226 -0.00133 0.00099
Cl3 0.00025 0.00123 0.00000
Cl4 -0.00020 -0.00157 0.00114
Cl5 0.00217 0.00085 0.00158
Cl6 -0.00008 0.00001 0.00045
Cl7 0.00076 -0.00167 0.00071
Cl8 0.00003 0.00028 0.00017
Cl9 -0.00044 -0.00080 0.00097
Cl10 -0.00060 0.00005 -0.00007
Cl11 -0.00115 0.00007 -0.00079
Cl12 -0.00150 0.00029 0.00024
Cl13 -0.00181 -0.00060 0.00014
Cl14 -0.00262 -0.00028 -0.00065
Cl15 -0.00209 -0.00101 -0.00194
Cl16 -0.00118 -0.00077 -0.00018
Cl17 0.00559 -0.00136 0.00063
Cl18 -0.00042 -0.00311 0.00339
Cl19 -0.00039 -0.00081 0.00068
Cl20 0.00217 0.00106 -0.00068
Cl21 -0.00089 0.00033 0.00072
Cl22 0.00085 0.00058 0.00072
Cl23 0.00175 -0.00092 -0.00197
Cl24 0.00154 0.00058 0.00007
Cu1 -0.00185 0.00126 -0.00075
Cu2 -0.00082 0.00008 -0.00203
Cu3 0.00114 -0.00014 0.00022
Cu4 0.00396 -0.00232 0.00101
Ag1 0.00225 0.00126 -0.00115
Ag2 0.00057 0.00067 -0.00087

Li3 moved by -0.01500 0.00000 0.00000
Li1 -0.00368 0.00059 -0.00091
Li2 0.00278 0.00024 -0.00151
Li3 0.01966 -0.00264 0.00067
Li4 -0.00082 0.00021 0.00004
Li5 -0.00324 0.00211 -0.00105
Na1 0.00253 0.00072 0.00013
Na2 0.00226 -0.00041 -0.00012
Na3 -0.00122 0.00152 0.00075
Na4 0.00263 -0.00019 -0.00151
Na5 -0.00047 0.00014 -0.00015
Na6 -0.00223 0.00029 0.00179
Na7 -0.00190 -0.00043 -0.00086
Na8 0.00009 0.00047 -0.00066
Na9 -0.00103 0.00011 -0.00044
Na10 -0.00253 0.00064 0.00183
Na11 -0.00059 -0.00008 -0.00011
Na12 0.00171 -0.00002 0.00007
Na13 -0.00229 -0.00130 -0.00013
Cl1 -0.00058 0.00046 0.00010
Cl2 -0.00214 0.00023 -0.00047
Cl3 -0.00215 -0.00175 -0.00011
Cl4 -0.00219 -0.00073 0.00121
Cl5 -0.00594 0.00014 -0.00080
Cl6 -0.00128 -0.00040 0.00078
Cl7 -0.00006 -0.00125 -0.00086
Cl8 -0.00092 -0.00027 0.00032
Cl9 0.00285 -0.00155 0.00129
Cl10 0.00014 0.00021 -0.00014
Cl11 0.00139 -0.00067 -0.00014
Cl12 0.00083 0.00071 -0.00031
Cl13 0.00137 -0.00085 0.00117
Cl14 0.00313 0.00004 -0.00106
Cl15 0.00046 -0.00153 -0.00131
Cl16 0.00111 -0.00048 -0.00049
Cl17 -0.00363 0.00200 0.00146
Cl18 -0.00256 0.00046 -0.00055
Cl19 -0.00093 0.00087 -0.00018
Cl20 0.00035 0.00065 -0.00150
Cl21 -0.00063 0.00187 0.00087
Cl22 -0.00057 0.00042 0.00118
Cl23 0.00089 0.00035 0.00275
Cl24 0.00063 0.00037 0.00090
Cu1 0.00247 -0.00027 0.00051
Cu2 0.00063 -0.00015 -0.00189
Cu3 -0.00289 -0.00182 -0.00285
Cu4 -0.00003 0.00099 0.00231
Ag1 -0.00105 -0.00030 0.00100
Ag2 -0.00036 0.00025 -0.00105

Li3 moved by 0.00001 0.01500 0.00000
Li1 -0.00197 -0.00227 -0.00148
Li2 0.00033 0.00402 -0.00197
Li3 0.00305 -0.01865 -0.00075
Li4 0.00159 0.00214 -0.00232
Li5 -0.00145 -0.00060 -0.00187
Na1 -0.00098 -0.00132 -0.00094
Na2 -0.00067 -0.00233 -0.00080
Na3 -0.00089 0.00269 0.00081
Na4 0.00059 0.00366 -0.00209
Na5 -0.00007 0.00029 -0.00018
Na6 -0.00026 -0.00242 0.00121
Na7 0.00245 0.00190 -0.00008
Na8 0.00057 0.00128 -0.00073
Na9 0.00063 0.00018 0.00107
Na10 -0.00024 -0.00255 0.00105
Na11 -0.00044 -0.00008 -0.00001
Na12 0.00009 0.00181 0.00140
Na13 0.00142 0.00086 0.00106
Cl1 -0.00047 -0.00133 0.00015
Cl2 -0.00071 0.00190 0.00102
Cl3 0.00119 0.00048 -0.00038
Cl4 -0.00182 -0.00269 0.00088
Cl5 -0.00137 0.00381 0.00069
Cl6 -0.00050 -0.00085 0.00124
Cl7 0.00029 -0.00162 0.00040
Cl8 -0.00029 0.00065 -0.00045
Cl9 0.00023 -0.00060 0.00134
Cl10 -0.00030 -0.00031 0.00013
Cl11 -0.00065 0.00054 -0.00070
Cl12 0.00008 0.00027 -0.00051
Cl13 0.00020 -0.00159 0.00124
Cl14 0.00045 0.00144 -0.00097
Cl15 0.00014 -0.00233 -0.00095
Cl16 0.00032 -0.00080 -0.00083
Cl17 -0.00110 0.00575 0.00115
Cl18 -0.00326 0.00027 0.00320
Cl19 -0.00030 -0.00126 0.00052
Cl20 0.00149 0.00136 -0.00196
Cl21 -0.00080 0.00082 0.00107
Cl22 0.00042 -0.00005 0.00170
Cl23 0.00027 0.00227 -0.00081
Cl24 0.00075 -0.00162 0.00039
Cu1 0.00076 0.00151 0.00156
Cu2 -0.00008 0.00064 -0.00227
Cu3 -0.00017 -0.00098 -0.00044
Cu4 -0.00009 0.00240 0.00251
Ag1 0.00146 0.00191 -0.00119
Ag2 0.00011 0.00141 -0.00110

Li3 moved by -0.00001 -0.01500 0.00000
Li1 0.00067 0.00196 0.00231
Li2 -0.00081 -0.00326 0.00137
Li3 -0.00300 0.01931 -0.00045
Li4 -0.00018 -0.00015 0.00025
Li5 0.00094 0.00251 0.00143
Na1 0.00085 0.00096 0.00101
Na2 0.00099 0.00005 0.00031
Na3 0.00112 -0.00175 0.00006
Na4 0.00026 -0.00335 0.00045
Na5 -0.00008 -0.00012 -0.00038
Na6 0.00053 0.00197 -0.00066
Na7 -0.00097 0.00096 -0.00132
Na8 0.00009 -0.00029 -0.00040
Na9 0.00004 0.00083 0.00021
Na10 0.00091 0.00250 -0.00119
Na11 -0.00023 -0.00030 -0.00023
Na12 -0.00082 -0.00094 -0.00216
Na13 -0.00138 -0.00042 -0.00047
Cl1 -0.00061 0.00267 0.00131
Cl2 0.00086 -0.00299 -0.00052
Cl3 -0.00318 -0.00082 0.00030
Cl4 -0.00056 0.00040 0.00148
Cl5 -0.00217 -0.00273 0.00038
Cl6 -0.00086 0.00048 0.00000
Cl7 0.00041 -0.00129 -0.00054
Cl8 -0.00060 -0.00063 0.00093
Cl9 0.00217 -0.00175 0.00092
Cl10 -0.00016 0.00057 -0.00034
Cl11 0.00088 -0.00114 -0.00023
Cl12 -0.00074 0.00074 0.00043
Cl13 -0.00065 0.00014 0.00007
Cl14 0.00006 -0.00167 -0.00074
Cl15 -0.00176 -0.00021 -0.00229
Cl16 -0.00040 -0.00046 0.00015
Cl17 0.00326 -0.00532 0.00095
Cl18 0.00024 -0.00289 -0.00036
Cl19 -0.00102 0.00133 -0.00002
Cl20 0.00103 0.00034 -0.00023
Cl21 -0.00071 0.00138 0.00052
Cl22 -0.00014 0.00105 0.00020
Cl23 0.00229 -0.00285 0.00153
Cl24 0.00141 0.00256 0.00058
Cu1 -0.00015 -0.00052 -0.00182
Cu2 -0.00011 -0.00071 -0.00164
Cu3 -0.00159 -0.00099 -0.00220
Cu4 0.00402 -0.00371 0.00082
Ag1 -0.00026 -0.00095 0.00104
Ag2 0.00010 -0.00049 -0.00082

Li3 moved by 0.00002 0.00218 0.01484
Li1 0.00051 -0.00194 -0.00085
Li2 0.00097 -0.00062 -0.00139
Li3 -0.00044 -0.00264 -0.01803
Li4 0.00015 0.00028 0.00055
Li5 0.00092 -0.00125 -0.00195
Na1 -0.00044 -0.00127 0.00407
Na2 -0.00001 -0.00191 0.00325
Na3 -0.00016 0.00079 0.00005
Na4 0.00128 -0.00068 -0.00186
Na5 -0.00006 0.00005 0.00052
Na6 -0.00134 0.00048 0.00070
Na7 0.00127 0.00226 -0.00329
Na8 0.00046 0.00066 -0.00045
Na9 0.00130 0.00113 0.00283
Na10 -0.00146 0.00079 0.00030
Na11 -0.00060 -0.00017 0.00068
Na12 -0.00078 0.00235 0.00058
Na13 0.00035 0.00073 -0.00202
Cl1 -0.00058 0.00098 0.00059
Cl2 0.00062 0.00050 0.00269
Cl3 -0.00034 -0.00050 0.00291
Cl4 -0.00133 -0.00192 0.00185
Cl5 -0.00086 0.00097 0.00478
Cl6 -0.00089 0.00044 0.00007
Cl7 -0.00018 -0.00159 -0.00156
Cl8 -0.00002 -0.00034 -0.00165
Cl9 0.00067 -0.00068 0.00017
Cl10 -0.00027 0.00022 -0.00060
Cl11 -0.00081 0.00025 -0.00151
Cl12 -0.00064 0.00000 -0.00011
Cl13 0.00084 -0.00050 0.00141
Cl14 0.00004 -0.00001 0.00071
Cl15 -0.00009 -0.00137 -0.00088
Cl16 -0.00045 -0.00123 -0.00044
Cl17 0.00039 0.00099 0.00425
Cl18 0.00044 0.00096 0.00283
Cl19 -0.00050 0.00043 -0.00013
Cl20 0.00181 0.00025 -0.00260
Cl21 -0.00081 0.00030 -0.00088
Cl22 -0.00009 0.00098 0.00027
Cl23 -0.00160 -0.00090 -0.00009
Cl24 0.00098 -0.00006 0.00123
Cu1 -0.00022 0.00257 0.00080
Cu2 -0.00012 -0.00018 -0.00126
Cu3 0.00120 0.00021 0.00143
Cu4 0.00132 0.00010 0.00151
Ag1 -0.00046 -0.00050 0.00136
Ag2 0.00006 0.00059 -0.00086

Li3 moved by -0.00002 -0.00218 -0.01484
Li1 -0.00182 0.00159 0.00165
Li2 -0.00144 0.00142 0.00076
Li3 0.00102 0.00317 0.01708
Li4 0.00126 0.00171 -0.00261
Li5 -0.00143 0.00319 0.00154
Na1 0.00033 0.00095 -0.00405
Na2 0.00031 -0.00039 -0.00368
Na3 0.00037 0.00016 0.00082
Na4 -0.00044 0.00095 0.00025
Na5 -0.00008 0.00013 -0.00108
Na6 0.00161 -0.00092 -0.00016
Na7 0.00023 0.00059 0.00191
Na8 0.00020 0.00033 -0.00067
Na9 -0.00064 -0.00013 -0.00157
Na10 0.00215 -0.00085 -0.00042
Na11 -0.00007 -0.00021 -0.00092
Na12 0.00004 -0.00146 -0.00136
Na13 -0.00032 -0.00028 0.00259
Cl1 -0.00051 0.00037 0.00087
Cl2 -0.00049 -0.00160 -0.00214
Cl3 -0.00147 -0.00013 -0.00303
Cl4 -0.00106 -0.00037 0.00050
Cl5 -0.00305 0.00001 -0.00415
Cl6 -0.00047 -0.00083 0.00116
Cl7 0.00088 -0.00132 0.00142
Cl8 -0.00086 0.00035 0.00213
Cl9 0.00174 -0.00167 0.00209
Cl10 -0.00019 0.00005 0.00039
Cl11 0.00103 -0.00084 0.00058
Cl12 -0.00004 0.00100 0.00004
Cl13 -0.00127 -0.00095 -0.00009
Cl14 0.00048 -0.00023 -0.00242
Cl15 -0.00154 -0.00117 -0.00237
Cl16 0.00038 -0.00002 -0.00024
Cl17 0.00134 -0.00003 -0.00213
Cl18 -0.00348 -0.00364 -0.00002
Cl19 -0.00082 -0.00036 0.00062
Cl20 0.00070 0.00146 0.00041
Cl21 -0.00070 0.00189 0.00246
Cl22 0.00037 0.00002 0.00163
Cl23 0.00427 0.00036 0.00101
Cl24 0.00119 0.00100 -0.00025
Cu1 0.00084 -0.00160 -0.00104
Cu2 -0.00006 0.00011 -0.00266
Cu3 -0.00293 -0.00216 -0.00405
Cu4 0.00263 -0.00143 0.00180
Ag1 0.00167 0.00145 -0.00151
Ag2 0.00015 0.00034 -0.00106

Li4 moved by 0.01500 0.00000 0.00000
Li1 -0.00155 0.00004 0.00032
Li2 0.00027 0.00039 -0.00041
Li3 0.00166 0.00114 -0.00123
Li4 -0.02477 0.00970 -0.00588
Li5 0.00187 0.00066 0.00196
Na1 0.00302 0.00171 0.00044
Na2 0.00066 -0.00106 -0.00019
Na3 -0.00151 0.00039 -0.00022
Na4 0.00248 -0.00049 -0.00206
Na5 0.00272 -0.00011 -0.00222
Na6 0.00040 -0.00023 0.00025
Na7 0.00117 0.00137 -0.00063
Na8 0.00239 0.00176 -0.00003
Na9 0.00151 -0.00096 0.00008
Na10 -0.00233 -0.00003 0.00073
Na11 -0.00234 0.00000 0.00070
Na12 0.00075 0.00041 0.00013
Na13 -0.00183 -0.00021 0.00007
Cl1 -0.00113 0.00100 0.00098
Cl2 -0.00026 -0.00054 0.00025
Cl3 -0.00206 0.00002 0.00001
Cl4 -0.00206 -0.00103 0.00146
Cl5 -0.00351 0.00083 0.00007
Cl6 -0.00313 -0.00035 0.00045
Cl7 -0.00083 -0.00177 -0.00065
Cl8 -0.00158 0.00003 0.00054
Cl9 0.01043 -0.00733 0.00161
Cl10 0.00216 -0.00078 0.00162
Cl11 0.00055 -0.00013 -0.00020
Cl12 0.00078 0.00109 -0.00029
Cl13 0.00029 -0.00097 0.00142
Cl14 0.00084 0.00012 -0.00164
Cl15 -0.00158 -0.00192 -0.00393
Cl16 0.00052 -0.00024 -0.00068
Cl17 0.00109 0.00007 0.00131
Cl18 -0.00079 -0.00317 0.00407
Cl19 0.00291 -0.00266 -0.00110
Cl20 0.00118 0.00093 -0.00131
Cl21 0.00600 0.00359 0.00508
Cl22 0.00044 0.00072 0.00030
Cl23 0.00127 -0.00102 0.00025
Cl24 0.00119 0.00079 0.00073
Cu1 0.00147 -0.00040 -0.00015
Cu2 0.00184 -0.00053 -0.00077
Cu3 -0.00308 -0.00041 -0.00095
Cu4 0.00271 -0.00127 0.00246
Ag1 0.00202 0.00148 -0.00128
Ag2 -0.00226 -0.00063 -0.00147

Li4 moved by -0.01500 0.00000 0.00000
Li1 0.00024 -0.00037 0.00050
Li2 -0.00075 0.00040 -0.00021
Li3 -0.00140 -0.00063 0.00014
Li4 0.02581 -0.00729 0.00404
Li5 -0.00237 0.00126 -0.00238
Na1 -0.00316 -0.00210 -0.00038
Na2 -0.00035 -0.00123 -0.00028
Na3 0.00172 0.00054 0.00108
Na4 -0.00164 0.00079 0.00046
Na5 -0.00284 0.00028 0.00164
Na6 -0.00012 -0.00022 0.00030
Na7 0.00032 0.00148 -0.00076
Na8 -0.00172 -0.00075 -0.00110
Na9 -0.00085 0.00197 0.00118
Na10 0.00300 -0.00003 -0.00088
Na11 0.00167 -0.00039 -0.00094
Na12 -0.00148 0.00045 -0.00090
Na13 0.00187 0.00066 0.00051
Cl1 0.00004 0.00035 0.00047
Cl2 0.00050 -0.00046 0.00015
Cl3 0.00026 -0.00066 -0.00015
Cl4 -0.00033 -0.00127 0.00090
Cl5 -0.00004 0.00024 0.00098
Cl6 0.00177 -0.00004 0.00079
Cl7 0.00152 -0.00115 0.00050
Cl8 0.00069 -0.00001 -0.00005
Cl9 -0.00752 0.00440 0.00068
Cl10 -0.00248 0.00116 -0.00194
Cl11 -0.00032 -0.00046 -0.00073
Cl12 -0.00145 -0.00008 0.00022
Cl13 -0.00073 -0.00048 -0.00011
Cl14 -0.00032 -0.00036 -0.00007
Cl15 -0.00004 -0.00062 0.00066
Cl16 -0.00059 -0.00101 0.00000
Cl17 0.00066 0.00087 0.00080
Cl18 -0.00239 0.00042 -0.00112
Cl19 -0.00434 0.00297 0.00166
Cl20 0.00134 0.00078 -0.00088
Cl21 -0.00761 -0.00153 -0.00375
Cl22 -0.00016 0.00028 0.00160
Cl23 0.00128 0.00042 0.00046
Cl24 0.00097 0.00015 0.00024
Cu1 -0.00085 0.00138 -0.00010
Cu2 -0.00202 0.00047 -0.00315
Cu3 0.00134 -0.00155 -0.00167
Cu4 0.00123 -0.00005 0.00087
Ag1 -0.00082 -0.00053 0.00114
Ag2 0.00246 0.00154 -0.00044

Li4 moved by 0.00001 0.01500 0.00000
Li1 -0.00058 0.00077 0.00024
Li2 -0.00023 0.00052 -0.00049
Li3 0.00092 0.00140 -0.00144
Li4 0.00915 -0.02785 -0.00727
Li5 -0.00153 -0.00007 -0.00231
Na1 0.00186 0.00047 0.00032
Na2 0.00028 -0.00019 -0.00049
Na3 0.00067 0.00148 0.00208
Na4 -0.00019 -0.00202 0.00030
Na5 -0.00052 -0.00237 0.00077
Na6 0.00001 -0.00004 0.00028
Na7 0.00072 0.00226 -0.00084
Na8 0.00153 0.00087 0.00021
Na9 -0.00042 0.00275 0.00100
Na10 0.00072 0.00381 -0.00163
Na11 -0.00012 0.00297 -0.00128
Na12 0.00033 -0.00005 0.00042
Na13 -0.00057 -0.00100 -0.00024
Cl1 -0.00078 0.00144 0.00101
Cl2 0.00009 -0.00106 0.00047
Cl3 -0.00162 0.00044 0.00017
Cl4 -0.00045 -0.00156 0.00042
Cl5 -0.00100 -0.00071 0.00100
Cl6 0.00001 0.00185 0.00045
Cl7 -0.00006 -0.00210 -0.00015
Cl8 -0.00031 -0.00035 -0.00017
Cl9 -0.00401 0.00685 0.00056
Cl10 -0.00045 0.00264 0.00133
Cl11 0.00026 -0.00146 -0.00064
Cl12 0.00014 0.00142 -0.00068
Cl13 -0.00015 -0.00129 0.00142
Cl14 0.00050 -0.00067 0.00012
Cl15 -0.00178 -0.00017 -0.00289
Cl16 -0.00044 -0.00243 -0.00044
Cl17 0.00085 -0.00066 0.00110
Cl18 -0.00378 0.00007 0.00397
Cl19 -0.00284 0.00791 0.00334
Cl20 0.00087 -0.00125 -0.00090
Cl21 0.00201 0.00556 0.00367
Cl22 0.00040 0.00031 0.00229
Cl23 0.00118 -0.00095 0.00049
Cl24 0.00105 0.00125 -0.00046
Cu1 -0.00067 0.00258 0.00016
Cu2 -0.00260 -0.00049 -0.00411
Cu3 -0.00123 0.00018 0.00016
Cu4 0.00210 -0.00136 0.00221
Ag1 0.00166 0.00165 -0.00151
Ag2 -0.00094 -0.00136 -0.00201

Li4 moved by -0.00001 -0.01500 0.00000
Li1 -0.00072 -0.00110 0.00058
Li2 -0.00025 0.00027 -0.00014
Li3 -0.00065 -0.00089 0.00035
Li4 -0.00782 0.02954 0.00513
Li5 0.00102 0.00200 0.00188
Na1 -0.00199 -0.00081 -0.00026
Na2 0.00003 -0.00209 0.00002
Na3 -0.00045 -0.00054 -0.00120
Na4 0.00103 0.00230 -0.00192
Na5 0.00037 0.00254 -0.00132
Na6 0.00027 -0.00041 0.00027
Na7 0.00077 0.00059 -0.00055
Na8 -0.00086 0.00012 -0.00133
Na9 0.00109 -0.00174 0.00026
Na10 -0.00003 -0.00391 0.00153
Na11 -0.00055 -0.00332 0.00102
Na12 -0.00106 0.00091 -0.00119
Na13 0.00061 0.00144 0.00082
Cl1 -0.00031 -0.00009 0.00045
Cl2 0.00015 0.00006 -0.00007
Cl3 -0.00018 -0.00108 -0.00030
Cl4 -0.00194 -0.00074 0.00194
Cl5 -0.00254 0.00178 0.00005
Cl6 -0.00137 -0.00222 0.00078
Cl7 0.00076 -0.00081 0.00001
Cl8 -0.00058 0.00037 0.00065
Cl9 0.00695 -0.00962 0.00174
Cl10 0.00011 -0.00223 -0.00165
Cl11 -0.00003 0.00087 -0.00029
Cl12 -0.00081 -0.00041 0.00061
Cl13 -0.00029 -0.00016 -0.00011
Cl14 0.00002 0.00043 -0.00183
Cl15 0.00016 -0.00236 -0.00035
Cl16 0.00037 0.00117 -0.00024
Cl17 0.00090 0.00159 0.00101
Cl18 0.00066 -0.00286 -0.00104
Cl19 0.00108 -0.00720 -0.00261
Cl20 0.00165 0.00296 -0.00129
Cl21 -0.00360 -0.00338 -0.00223
Cl22 -0.00012 0.00070 -0.00038
Cl23 0.00137 0.00035 0.00021
Cl24 0.00112 -0.00031 0.00143
Cu1 0.00129 -0.00159 -0.00041
Cu2 0.00240 0.00042 0.00018
Cu3 -0.00053 -0.00213 -0.00279
Cu4 0.00183 0.00004 0.00111
Ag1 -0.00046 -0.00070 0.00137
Ag2 0.00115 0.00227 0.00010

Li4 moved by 0.00002 0.00218 0.01484
Li1 -0.00065 -0.00020 0.00110
Li2 -0.00030 0.00035 0.00023
Li3 -0.00082 -0.00085 0.00109
Li4 -0.00265 -0.00917 -0.02119
Li5 0.00020 0.00000 -0.00067
Na1 0.00048 0.00010 -0.00278
Na2 0.00030 -0.00090 -0.00028
Na3 0.00006 0.00173 0.00153
Na4 -0.00106 0.00109 -0.00010
Na5 -0.00168 0.00058 -0.00019
Na6 -0.00008 -0.00016 0.00093
Na7 0.00066 0.00141 -0.00040
Na8 0.00052 0.00088 -0.00212
Na9 0.00023 0.00052 0.00015
Na10 0.00113 -0.00145 -0.00078
Na11 0.00058 -0.00061 -0.00133
Na12 0.00084 0.00052 0.00143
Na13 0.00024 -0.00001 0.00400
Cl1 -0.00031 0.00086 0.00013
Cl2 0.00014 -0.00041 -0.00020
Cl3 -0.00085 -0.00011 -0.00091
Cl4 -0.00105 -0.00137 0.00100
Cl5 -0.00099 0.00076 0.00089
Cl6 -0.00011 0.00009 0.00166
Cl7 0.00110 -0.00114 0.00061
Cl8 -0.00110 -0.00036 0.00034
Cl9 0.00088 -0.00054 0.00417
Cl10 0.00017 0.00105 0.00176
Cl11 0.00012 -0.00016 -0.00072
Cl12 0.00094 0.00045 -0.00189
Cl13 -0.00026 -0.00070 -0.00035
Cl14 -0.00007 0.00040 -0.00143
Cl15 -0.00329 -0.00203 -0.00419
Cl16 -0.00024 -0.00083 0.00015
Cl17 0.00084 0.00090 0.00046
Cl18 0.00113 0.00119 0.00147
Cl19 -0.00141 0.00317 0.00460
Cl20 0.00112 0.00017 -0.00013
Cl21 0.00553 0.00545 0.00967
Cl22 -0.00049 0.00114 0.00145
Cl23 0.00080 -0.00103 -0.00169
Cl24 0.00105 0.00016 -0.00132
Cu1 -0.00019 0.00110 -0.00042
Cu2 -0.00111 -0.00037 -0.00374
Cu3 -0.00207 0.00083 0.00082
Cu4 0.00209 -0.00115 0.00368
Ag1 -0.00037 -0.00016 0.00088
Ag2 0.00002 -0.00118 0.00263

Li4 moved by -0.00002 -0.00218 -0.01484
Li1 -0.00066 -0.00013 -0.00028
Li2 -0.00017 0.00045 -0.00086
Li3 0.00108 0.00135 -0.00218
Li4 0.00478 0.01141 0.01981
Li5 -0.00071 0.00192 0.00022
Na1 -0.00060 -0.00044 0.00284
Na2 0.00002 -0.00139 -0.00019
Na3 0.00015 -0.00078 -0.00067
Na4 0.00190 -0.00080 -0.00153
Na5 0.00154 -0.00040 -0.00034
Na6 0.00035 -0.00029 -0.00038
Na7 0.00084 0.00144 -0.00100
Na8 0.00013 0.00011 0.00099
Na9 0.00043 0.00050 0.00111
Na10 -0.00044 0.00140 0.00062
Na11 -0.00125 0.00022 0.00110
Na12 -0.00157 0.00034 -0.00221
Na13 -0.00021 0.00044 -0.00337
Cl1 -0.00077 0.00048 0.00132
Cl2 0.00010 -0.00058 0.00061
Cl3 -0.00096 -0.00052 0.00078
Cl4 -0.00135 -0.00093 0.00136
Cl5 -0.00255 0.00030 0.00017
Cl6 -0.00125 -0.00048 -0.00042
Cl7 -0.00040 -0.00177 -0.00075
Cl8 0.00021 0.00038 0.00014
Cl9 0.00144 -0.00174 -0.00192
Cl10 -0.00056 -0.00071 -0.00205
Cl11 0.00011 -0.00043 -0.00021
Cl12 -0.00161 0.00056 0.00182
Cl13 -0.00018 -0.00075 0.00165
Cl14 0.00058 -0.00063 -0.00027
Cl15 0.00162 -0.00053 0.00092
Cl16 0.00017 -0.00043 -0.00082
Cl17 0.00091 0.00004 0.00166
Cl18 -0.00428 -0.00395 0.00156
Cl19 0.00003 -0.00300 -0.00411
Cl20 0.00140 0.00155 -0.00207
Cl21 -0.00759 -0.00369 -0.00879
Cl22 0.00078 -0.00014 0.00045
Cl23 0.00175 0.00044 0.00240
Cl24 0.00113 0.00078 0.00229
Cu1 0.00081 -0.00012 0.00017
Cu2 0.00093 0.00029 -0.00017
Cu3 0.00032 -0.00280 -0.00345
Cu4 0.00185 -0.00017 -0.00034
Ag1 0.00156 0.00110 -0.00102
Ag2 0.00019 0.00212 -0.00457

Li5 moved by 0.01500 0.00000 0.00000
Li1 0.00134 0.00092 -0.00071
Li2 0.00017 0.00042 -0.00025
Li3 0.00311 -0.00095 0.00082
Li4 0.00283 -0.00028 -0.00040
Li5 -0.02762 -0.00075 -0.00418
Na1 0.00216 -0.00017 -0.00161
Na2 0.00052 -0.00117 -0.00035
Na3 0.00110 0.00018 0.00048
Na4 0.00271 0.00178 -0.00099
Na5 -0.00187 -0.00057 0.00019
Na6 -0.00257 -0.00113 0.00016
Na7 -0.00181 0.00154 0.00023
Na8 -0.00121 0.00050 -0.00005
Na9 -0.00214 0.00123 0.00003
Na10 0.00319 0.00175 0.00067
Na11 0.00022 -0.00012 -0.00019
Na12 0.00087 0.00086 0.00070
Na13 0.00297 -0.00112 -0.00132
Cl1 -0.00011 -0.00022 0.00031
Cl2 0.00057 0.00004 -0.00042
Cl3 0.00417 -0.00025 0.00097
Cl4 -0.00102 -0.00051 0.00074
Cl5 0.00441 -0.00251 -0.00061
Cl6 -0.00133 -0.00215 0.00267
Cl7 0.00082 -0.00162 0.00023
Cl8 0.00013 0.00006 0.00010
Cl9 0.00785 -0.00043 0.00578
Cl10 0.00001 0.00081 -0.00051
Cl11 0.00010 -0.00069 -0.00013
Cl12 0.00005 0.00079 0.00019
Cl13 -0.00022 -0.00152 0.00126
Cl14 0.00568 0.00193 -0.00323
Cl15 0.00127 0.00099 -0.00084
Cl16 0.00043 -0.00096 -0.00070
Cl17 -0.00036 0.00025 0.00086
Cl18 -0.00442 -0.00138 0.00154
Cl19 -0.00166 0.00026 0.00004
Cl20 0.00016 0.00088 -0.00071
Cl21 -0.00170 0.00127 0.00055
Cl22 -0.00031 0.00047 0.00110
Cl23 -0.00013 -0.00003 0.00033
Cl24 0.00010 0.00027 0.00038
Cu1 0.00164 -0.00098 -0.00033
Cu2 0.00074 0.00082 -0.00214
Cu3 -0.00019 -0.00082 -0.00089
Cu4 -0.00095 0.00140 0.00132
Ag1 -0.00034 0.00051 -0.00014
Ag2 0.00065 0.00038 -0.00094

Li5 moved by -0.01500 0.00000 0.00000
Li1 -0.00265 -0.00124 0.00153
Li2 -0.00064 0.00037 -0.00037
Li3 -0.00284 0.00144 -0.00189
Li4 -0.00141 0.00227 -0.00169
Li5 0.02705 0.00321 0.00363
Na1 -0.00227 -0.00019 0.00165
Na2 -0.00020 -0.00112 -0.00013
Na3 -0.00087 0.00075 0.00039
Na4 -0.00185 -0.00148 -0.00062
Na5 0.00173 0.00074 -0.00074
Na6 0.00284 0.00069 0.00037
Na7 0.00330 0.00132 -0.00162
Na8 0.00186 0.00048 -0.00107
Na9 0.00280 -0.00022 0.00124
Na10 -0.00252 -0.00184 -0.00082
Na11 -0.00089 -0.00026 -0.00005
Na12 -0.00160 0.00000 -0.00148
Na13 -0.00295 0.00157 0.00194
Cl1 -0.00098 0.00156 0.00114
Cl2 -0.00033 -0.00104 0.00082
Cl3 -0.00571 -0.00028 -0.00082
Cl4 -0.00137 -0.00179 0.00161
Cl5 -0.00768 0.00321 0.00155
Cl6 -0.00002 0.00175 -0.00142
Cl7 -0.00012 -0.00129 -0.00038
Cl8 -0.00102 -0.00004 0.00039
Cl9 -0.00564 -0.00197 -0.00386
Cl10 -0.00047 -0.00054 0.00030
Cl11 0.00013 0.00009 -0.00081
Cl12 -0.00072 0.00021 -0.00026
Cl13 -0.00022 0.00007 0.00005
Cl14 -0.00541 -0.00241 0.00179
Cl15 -0.00295 -0.00350 -0.00239
Cl16 -0.00049 -0.00029 0.00002
Cl17 0.00211 0.00068 0.00125
Cl18 0.00133 -0.00134 0.00137
Cl19 0.00034 -0.00020 0.00045
Cl20 0.00236 0.00083 -0.00149
Cl21 0.00018 0.00093 0.00104
Cl22 0.00059 0.00053 0.00080
Cl23 0.00267 -0.00057 0.00037
Cl24 0.00207 0.00068 0.00059
Cu1 -0.00102 0.00197 0.00009
Cu2 -0.00092 -0.00088 -0.00178
Cu3 -0.00156 -0.00114 -0.00174
Cu4 0.00487 -0.00272 0.00199
Ag1 0.00154 0.00044 0.00000
Ag2 -0.00044 0.00054 -0.00097

Li5 moved by 0.00001 0.01500 0.00000
Li1 0.00034 0.00115 -0.00081
Li2 -0.00016 0.00124 -0.00056
Li3 -0.00101 -0.00129 -0.00255
Li4 0.00041 -0.00005 -0.00186
Li5 -0.00236 -0.01932 -0.00156
Na1 -0.00081 -0.00194 0.00118
Na2 0.00013 -0.00103 -0.00020
Na3 -0.00111 0.00248 0.00036
Na4 0.00216 0.00077 -0.00077
Na5 -0.00054 -0.00060 -0.00037
Na6 -0.00080 -0.00164 -0.00068
Na7 0.00095 0.00559 -0.00216
Na8 0.00077 0.00335 -0.00223
Na9 0.00107 0.00168 0.00304
Na10 0.00184 0.00043 0.00090
Na11 -0.00032 0.00039 -0.00004
Na12 0.00008 0.00024 0.00022
Na13 -0.00105 -0.00225 0.00121
Cl1 -0.00041 0.00049 0.00062
Cl2 0.00046 -0.00088 0.00120
Cl3 0.00036 0.00320 0.00071
Cl4 -0.00159 -0.00295 0.00149
Cl5 -0.00376 0.00685 0.00159
Cl6 -0.00248 -0.00087 0.00263
Cl7 0.00036 -0.00225 -0.00017
Cl8 -0.00040 0.00056 -0.00067
Cl9 0.00134 0.00276 0.00156
Cl10 0.00006 0.00008 0.00041
Cl11 0.00005 -0.00021 -0.00014
Cl12 0.00025 0.00142 -0.00106
Cl13 -0.00015 -0.00216 0.00070
Cl14 0.00216 0.00455 -0.00270
Cl15 0.00081 -0.00252 -0.00339
Cl16 -0.00047 -0.00264 -0.00036
Cl17 0.00081 -0.00036 0.00136
Cl18 -0.00148 -0.00008 0.00154
Cl19 -0.00032 -0.00054 0.00051
Cl20 0.00206 0.00037 -0.00182
Cl21 -0.00084 0.00143 0.00046
Cl22 0.00012 0.00003 0.00113
Cl23 0.00049 0.00033 0.00062
Cl24 0.00139 0.00018 0.00013
Cu1 -0.00075 0.00274 0.00024
Cu2 0.00023 0.00120 -0.00216
Cu3 -0.00110 -0.00147 -0.00112
Cu4 0.00257 -0.00034 0.00458
Ag1 0.00068 0.00118 -0.00020
Ag2 0.00000 0.00066 -0.00078

Li5 moved by -0.00001 -0.01500 0.00000
Li1 -0.00164 -0.00148 0.00163
Li2 -0.00031 -0.00044 -0.00006
Li3 0.00127 0.00181 0.00147
Li4 0.00101 0.00202 -0.00022
Li5 0.00162 0.02163 0.00096
Na1 0.00069 0.00159 -0.00111
Na2 0.00019 -0.00125 -0.00028
Na3 0.00132 -0.00153 0.00052
Na4 -0.00130 -0.00050 -0.00084
Na5 0.00039 0.00076 -0.00018
Na6 0.00107 0.00120 0.00121
Na7 0.00054 -0.00279 0.00079
Na8 -0.00011 -0.00234 0.00108
Na9 -0.00041 -0.00067 -0.00181
Na10 -0.00116 -0.00048 -0.00104
Na11 -0.00035 -0.00077 -0.00020
Na12 -0.00082 0.00061 -0.00100
Na13 0.00108 0.00267 -0.00062
Cl1 -0.00068 0.00086 0.00084
Cl2 -0.00022 -0.00013 -0.00080
Cl3 -0.00214 -0.00384 -0.00082
Cl4 -0.00080 0.00064 0.00087
Cl5 0.00065 -0.00628 -0.00070
Cl6 0.00111 0.00050 -0.00138
Cl7 0.00033 -0.00066 0.00003
Cl8 -0.00049 -0.00054 0.00116
Cl9 0.00112 -0.00509 0.00079
Cl10 -0.00052 0.00019 -0.00061
Cl11 0.00018 -0.00039 -0.00079
Cl12 -0.00092 -0.00041 0.00098
Cl13 -0.00028 0.00070 0.00061
Cl14 -0.00182 -0.00491 0.00117
Cl15 -0.00254 0.00024 0.00017
Cl16 0.00040 0.00139 -0.00031
Cl17 0.00093 0.00128 0.00075
Cl18 -0.00162 -0.00264 0.00136
Cl19 -0.00099 0.00061 -0.00001
Cl20 0.00046 0.00133 -0.00037
Cl21 -0.00068 0.00077 0.00113
Cl22 0.00016 0.00097 0.00077
Cl23 0.00205 -0.00093 0.00008
Cl24 0.00079 0.00077 0.00084
Cu1 0.00137 -0.00175 -0.00048
Cu2 -0.00041 -0.00127 -0.00176
Cu3 -0.00065 -0.00049 -0.00150
Cu4 0.00138 -0.00099 -0.00123
Ag1 0.00052 -0.00023 0.00005
Ag2 0.00020 0.00026 -0.00113

Li5 moved by 0.00002 0.00218 0.01484
Li1 -0.00173 -0.00108 0.00185
Li2 -0.00009 0.00048 -0.00036
Li3 0.00078 -0.00161 -0.00235
Li4 0.00281 -0.00122 -0.00129
Li5 -0.00422 -0.00315 -0.03030
Na1 -0.00153 0.00008 0.00069
Na2 0.00011 -0.00117 0.00047
Na3 -0.00032 0.00091 -0.00003
Na4 0.00106 0.00082 -0.00289
Na5 -0.00067 -0.00084 0.00282
Na6 0.00007 -0.00118 0.00464
Na7 0.00179 0.00071 -0.00212
Na8 0.00079 -0.00020 -0.00151
Na9 -0.00016 0.00336 0.00249
Na10 0.00124 0.00101 -0.00264
Na11 -0.00033 -0.00019 0.00006
Na12 0.00044 0.00088 0.00157
Na13 -0.00184 0.00101 0.00055
Cl1 -0.00036 0.00006 -0.00010
Cl2 -0.00030 0.00031 -0.00002
Cl3 0.00130 0.00001 0.00459
Cl4 -0.00132 -0.00184 0.00195
Cl5 -0.00254 0.00213 0.00496
Cl6 0.00118 0.00211 -0.00013
Cl7 0.00024 -0.00124 -0.00045
Cl8 0.00005 -0.00025 -0.00165
Cl9 0.00539 0.00055 0.01160
Cl10 -0.00039 0.00115 -0.00105
Cl11 0.00004 -0.00061 -0.00170
Cl12 0.00027 0.00016 -0.00166
Cl13 -0.00006 -0.00030 -0.00001
Cl14 -0.00189 -0.00157 0.00461
Cl15 -0.00028 -0.00222 0.00070
Cl16 -0.00027 -0.00151 0.00054
Cl17 0.00165 0.00072 0.00156
Cl18 -0.00198 -0.00110 0.00313
Cl19 -0.00015 0.00020 0.00082
Cl20 0.00144 0.00064 -0.00131
Cl21 -0.00144 0.00128 -0.00044
Cl22 0.00015 0.00061 0.00042
Cl23 0.00099 -0.00017 -0.00061
Cl24 0.00074 -0.00005 0.00033
Cu1 -0.00018 0.00134 -0.00031
Cu2 -0.00085 -0.00110 -0.00162
Cu3 -0.00056 -0.00067 0.00020
Cu4 0.00060 0.00173 0.00311
Ag1 0.00040 0.00054 0.00087
Ag2 -0.00007 0.00048 0.00000

Li5 moved by -0.00002 -0.00218 -0.01484
Li1 0.00043 0.00076 -0.00104
Li2 -0.00038 0.00031 -0.00026
Li3 -0.00053 0.00211 0.00125
Li4 -0.00141 0.00323 -0.00078
Li5 0.00419 0.00530 0.03015
Na1 0.00142 -0.00044 -0.00062
Na2 0.00021 -0.00112 -0.00095
Na3 0.00055 0.00003 0.00091
Na4 -0.00023 -0.00054 0.00127
Na5 0.00052 0.00103 -0.00340
Na6 0.00021 0.00071 -0.00404
Na7 -0.00030 0.00215 0.00072
Na8 -0.00014 0.00118 0.00040
Na9 0.00082 -0.00239 -0.00123
Na10 -0.00055 -0.00108 0.00251
Na11 -0.00034 -0.00019 -0.00030
Na12 -0.00118 -0.00002 -0.00236
Na13 0.00186 -0.00057 0.00003
Cl1 -0.00072 0.00129 0.00156
Cl2 0.00054 -0.00130 0.00042
Cl3 -0.00275 -0.00052 -0.00436
Cl4 -0.00107 -0.00046 0.00041
Cl5 -0.00098 -0.00110 -0.00392
Cl6 -0.00255 -0.00252 0.00135
Cl7 0.00045 -0.00168 0.00030
Cl8 -0.00095 0.00027 0.00215
Cl9 -0.00361 -0.00303 -0.01018
Cl10 -0.00007 -0.00089 0.00085
Cl11 0.00019 0.00001 0.00077
Cl12 -0.00093 0.00084 0.00159
Cl13 -0.00038 -0.00115 0.00133
Cl14 0.00222 0.00117 -0.00617
Cl15 -0.00136 -0.00030 -0.00392
Cl16 0.00020 0.00026 -0.00122
Cl17 0.00010 0.00021 0.00055
Cl18 -0.00110 -0.00162 -0.00022
Cl19 -0.00118 -0.00013 -0.00033
Cl20 0.00109 0.00107 -0.00089
Cl21 -0.00007 0.00092 0.00203
Cl22 0.00013 0.00039 0.00148
Cl23 0.00156 -0.00043 0.00132
Cl24 0.00142 0.00100 0.00065
Cu1 0.00079 -0.00034 0.00007
Cu2 0.00067 0.00103 -0.00230
Cu3 -0.00119 -0.00129 -0.00283
Cu4 0.00332 -0.00304 0.00021
Ag1 0.00080 0.00041 -0.00102
Ag2 0.00027 0.00045 -0.00192

Na1 moved by 0.01500 0.00000 0.00000
Li1 -0.00032 -0.00029 0.00038
Li2 -0.00094 0.00058 -0.00037
Li3 -0.00246 -0.00066 -0.00080
Li4 0.00381 0.00294 -0.00078
Li5 0.00195 0.00021 -0.00158
Na1 -0.04371 -0.00568 -0.00083
Na2 -0.00163 -0.00063 -0.00055
Na3 0.00046 0.00055 0.00042
Na4 -0.00147 0.00059 -0.00131
Na5 0.00256 -0.00140 0.00114
Na6 0.00130 0.00000 0.00094
Na7 0.00163 0.00208 -0.00129
Na8 0.00110 0.00009 -0.00073
Na9 0.00344 0.00251 0.00100
Na10 0.00318 -0.00157 0.00134
Na11 0.00025 -0.00053 -0.00023
Na12 -0.00253 -0.00015 -0.00030
Na13 0.00099 0.00047 0.00086
Cl1 -0.00060 0.00093 0.00043
Cl2 0.00035 -0.00098 0.00050
Cl3 -0.00048 0.00021 0.00014
Cl4 -0.00086 -0.00160 0.00159
Cl5 0.00644 0.00532 -0.00619
Cl6 0.00398 -0.00456 0.00056
Cl7 0.00062 -0.00137 -0.00003
Cl8 0.00568 0.00200 0.00597
Cl9 -0.00178 -0.00087 0.00114
Cl10 -0.00119 -0.00009 -0.00037
Cl11 -0.00069 -0.00034 -0.00035
Cl12 -0.00179 0.00060 0.00032
Cl13 -0.00050 -0.00076 0.00071
Cl14 -0.00076 0.00003 -0.00070
Cl15 -0.00139 -0.00127 -0.00140
Cl16 -0.00086 -0.00077 -0.00042
Cl17 0.00122 0.00086 0.00070
Cl18 0.00600 0.00129 0.00910
Cl19 -0.00004 -0.00044 0.00043
Cl20 0.00554 -0.00310 -0.00149
Cl21 0.00805 0.00559 -0.00609
Cl22 0.00070 0.00034 0.00102
Cl23 0.00188 0.00022 0.00037
Cl24 0.00142 0.00006 0.00070
Cu1 -0.00174 0.00102 0.00040
Cu2 -0.00180 -0.00115 -0.00160
Cu3 0.00045 -0.00179 -0.00248
Cu4 0.00246 -0.00067 0.00148
Ag1 0.00111 0.00056 -0.00006
Ag2 0.00096 0.00161 -0.00172

Na1 moved by -0.01500 0.00000 0.00000
Li1 -0.00098 -0.00004 0.00044
Li2 0.00046 0.00021 -0.00025
Li3 0.00272 0.00117 -0.00030
Li4 -0.00237 -0.00091 -0.00129
Li5 -0.00248 0.00172 0.00118
Na1 0.04339 0.00529 0.00090
Na2 0.00195 -0.00164 0.00008
Na3 -0.00024 0.00039 0.00045
Na4 0.00231 -0.00032 -0.00032
Na5 -0.00272 0.00160 -0.00172
Na6 -0.00102 -0.00044 -0.00039
Na7 -0.00014 0.00077 -0.00011
Na8 -0.00044 0.00090 -0.00040
Na9 -0.00281 -0.00154 0.00025
Na10 -0.00247 0.00147 -0.00145
Na11 -0.00092 0.00015 -0.00001
Na12 0.00179 0.00101 -0.00047
Na13 -0.00096 -0.00003 -0.00028
Cl1 -0.00049 0.00041 0.00103
Cl2 -0.00011 -0.00002 -0.00009
Cl3 -0.00132 -0.00085 -0.00028
Cl4 -0.00152 -0.00070 0.00076
Cl5 -0.01023 -0.00452 0.00761
Cl6 -0.00538 0.00437 0.00067
Cl7 0.00008 -0.00154 -0.00012
Cl8 -0.00674 -0.00209 -0.00581
Cl9 0.00419 -0.00148 0.00112
Cl10 0.00073 0.00035 0.00016
Cl11 0.00092 -0.00025 -0.00058
Cl12 0.00112 0.00040 -0.00039
Cl13 0.00006 -0.00069 0.00060
Cl14 0.00128 -0.00027 -0.00101
Cl15 -0.00023 -0.00127 -0.00185
Cl16 0.00079 -0.00048 -0.00026
Cl17 0.00053 0.00007 0.00141
Cl18 -0.00888 -0.00387 -0.00581
Cl19 -0.00128 0.00050 0.00006
Cl20 -0.00298 0.00465 -0.00070
Cl21 -0.00917 -0.00313 0.00723
Cl22 -0.00042 0.00067 0.00088
Cl23 0.00066 -0.00082 0.00034
Cl24 0.00075 0.00088 0.00028
Cu1 0.00235 -0.00003 -0.00064
Cu2 0.00161 0.00108 -0.00232
Cu3 -0.00219 -0.00017 -0.00016
Cu4 0.00147 -0.00064 0.00184
Ag1 0.00009 0.00039 -0.00009
Ag2 -0.00076 -0.00068 -0.00020

Na1 moved by 0.00001 0.01500 0.00000
Li1 -0.00073 -0.00017 0.00033
Li2 -0.00021 0.00087 -0.00054
Li3 -0.00077 -0.00088 -0.00150
Li4 0.00262 0.00163 -0.00086
Li5 -0.00024 -0.00080 0.00030
Na1 -0.00545 -0.03724 0.00142
Na2 0.00042 0.00050 0.00204
Na3 0.00009 0.00109 0.00034
Na4 0.00079 0.00217 0.00188
Na5 -0.00145 -0.00090 -0.00169
Na6 0.00040 -0.00031 0.00064
Na7 0.00114 0.00203 -0.00125
Na8 -0.00053 0.00211 -0.00014
Na9 0.00227 0.00101 0.00111
Na10 -0.00105 -0.00116 -0.00129
Na11 -0.00109 0.00130 0.00028
Na12 -0.00086 -0.00044 -0.00115
Na13 0.00027 0.00015 0.00068
Cl1 -0.00038 0.00052 0.00114
Cl2 0.00008 -0.00074 0.00048
Cl3 -0.00067 0.00044 -0.00061
Cl4 -0.00111 -0.00211 0.00081
Cl5 0.00371 0.00584 -0.00508
Cl6 -0.00672 0.01038 0.00108
Cl7 -0.00008 -0.00323 -0.00027
Cl8 0.00159 0.00292 0.00295
Cl9 0.00085 -0.00014 0.00091
Cl10 0.00003 -0.00043 0.00026
Cl11 0.00035 -0.00036 -0.00071
Cl12 -0.00096 0.00078 0.00020
Cl13 -0.00019 -0.00101 0.00085
Cl14 -0.00026 0.00026 -0.00076
Cl15 -0.00067 -0.00138 -0.00190
Cl16 0.00022 -0.00123 -0.00014
Cl17 0.00115 0.00041 0.00186
Cl18 0.00105 0.00158 0.00477
Cl19 -0.00097 -0.00194 0.00007
Cl20 -0.00320 0.00861 -0.00033
Cl21 0.00337 0.00454 -0.00261
Cl22 0.00006 -0.00053 0.00097
Cl23 0.00163 0.00032 0.00016
Cl24 0.00110 0.00019 0.00050
Cu1 0.00099 0.00324 -0.00088
Cu2 0.00107 0.00302 -0.00274
Cu3 -0.00072 -0.00219 -0.00174
Cu4 0.00202 -0.00076 0.00171
Ag1 0.00073 0.00103 -0.00018
Ag2 0.00032 0.00098 -0.00139

Na1 moved by -0.00001 -0.01500 0.00000
Li1 -0.00057 -0.00016 0.00049
Li2 -0.00026 -0.00008 -0.00008
Li3 0.00102 0.00140 0.00040
Li4 -0.00119 0.00035 -0.00122
Li5 -0.00027 0.00273 -0.00073
Na1 0.00553 0.03683 -0.00147
Na2 -0.00011 -0.00280 -0.00255
Na3 0.00013 -0.00015 0.00054
Na4 0.00006 -0.00188 -0.00346
Na5 0.00130 0.00106 0.00113
Na6 -0.00012 -0.00013 -0.00009
Na7 0.00035 0.00083 -0.00015
Na8 0.00118 -0.00112 -0.00098
Na9 -0.00162 0.00001 0.00015
Na10 0.00174 0.00111 0.00115
Na11 0.00042 -0.00168 -0.00052
Na12 0.00012 0.00129 0.00038
Na13 -0.00024 0.00029 -0.00010
Cl1 -0.00070 0.00083 0.00032
Cl2 0.00016 -0.00027 -0.00007
Cl3 -0.00113 -0.00108 0.00047
Cl4 -0.00128 -0.00019 0.00154
Cl5 -0.00743 -0.00483 0.00631
Cl6 0.00486 -0.00992 0.00018
Cl7 0.00078 0.00032 0.00013
Cl8 -0.00249 -0.00287 -0.00247
Cl9 0.00156 -0.00221 0.00135
Cl10 -0.00049 0.00070 -0.00047
Cl11 -0.00013 -0.00024 -0.00022
Cl12 0.00030 0.00022 -0.00027
Cl13 -0.00025 -0.00044 0.00046
Cl14 0.00077 -0.00050 -0.00095
Cl15 -0.00095 -0.00116 -0.00135
Cl16 -0.00029 -0.00003 -0.00054
Cl17 0.00060 0.00052 0.00025
Cl18 -0.00413 -0.00434 -0.00186
Cl19 -0.00036 0.00200 0.00043
Cl20 0.00613 -0.00760 -0.00191
Cl21 -0.00480 -0.00237 0.00413
Cl22 0.00021 0.00153 0.00094
Cl23 0.00092 -0.00093 0.00055
Cl24 0.00107 0.00076 0.00047
Cu1 -0.00038 -0.00227 0.00064
Cu2 -0.00125 -0.00308 -0.00119
Cu3 -0.00103 0.00023 -0.00089
Cu4 0.00191 -0.00057 0.00161
Ag1 0.00047 -0.00008 0.00003
Ag2 -0.00011 -0.00007 -0.00052

Na1 moved by 0.00002 0.00218 0.01484
Li1 -0.00069 -0.00006 0.00118
Li2 -0.00048 0.00025 0.00019
Li3 -0.00011 -0.00089 0.00354
Li4 0.00139 0.00138 -0.00387
Li5 -0.00187 0.00184 0.00035
Na1 -0.00183 -0.00410 -0.04649
Na2 -0.00040 0.00163 0.00104
Na3 0.00021 0.00049 0.00060
Na4 -0.00011 0.00318 0.00061
Na5 0.00122 -0.00162 -0.00087
Na6 0.00081 0.00030 0.00220
Na7 0.00029 0.00070 0.00017
Na8 0.00019 0.00061 -0.00083
Na9 0.00106 0.00110 -0.00180
Na10 0.00176 -0.00165 -0.00071
Na11 -0.00034 0.00008 -0.00047
Na12 -0.00070 -0.00061 0.00356
Na13 0.00078 0.00075 0.00214
Cl1 -0.00062 0.00117 0.00014
Cl2 0.00018 -0.00073 -0.00092
Cl3 -0.00023 -0.00085 -0.00212
Cl4 -0.00118 -0.00068 0.00097
Cl5 -0.00822 -0.00402 0.00907
Cl6 -0.00139 0.00135 0.00265
Cl7 0.00048 -0.00227 0.00047
Cl8 0.00548 0.00287 0.01028
Cl9 0.00116 -0.00118 0.00271
Cl10 0.00018 0.00043 0.00041
Cl11 -0.00026 -0.00065 -0.00066
Cl12 -0.00019 0.00082 -0.00110
Cl13 -0.00033 -0.00062 0.00024
Cl14 0.00020 0.00003 -0.00174
Cl15 -0.00096 -0.00156 -0.00190
Cl16 0.00033 -0.00036 0.00006
Cl17 0.00070 0.00123 0.00051
Cl18 0.00638 0.00231 0.01349
Cl19 -0.00073 -0.00081 0.00086
Cl20 0.00025 0.00265 0.00086
Cl21 -0.00650 -0.00203 0.00771
Cl22 0.00002 0.00061 0.00096
Cl23 0.00158 -0.00068 -0.00153
Cl24 0.00093 0.00021 -0.00066
Cu1 0.00117 -0.00033 -0.00091
Cu2 0.00004 0.00047 -0.00248
Cu3 -0.00155 -0.00027 -0.00028
Cu4 0.00157 -0.00044 0.00239
Ag1 0.00059 0.00049 0.00005
Ag2 -0.00024 -0.00054 -0.00007

Na1 moved by -0.00002 -0.00218 -0.01484
Li1 -0.00061 -0.00027 -0.00036
Li2 0.00001 0.00055 -0.00081
Li3 0.00036 0.00138 -0.00459
Li4 0.00002 0.00062 0.00179
Li5 0.00135 0.00009 -0.00078
Na1 0.00164 0.00383 0.04649
Na2 0.00072 -0.00395 -0.00152
Na3 0.00001 0.00044 0.00027
Na4 0.00095 -0.00285 -0.00222
Na5 -0.00136 0.00180 0.00033
Na6 -0.00054 -0.00074 -0.00165
Na7 0.00120 0.00215 -0.00156
Na8 0.00047 0.00037 -0.00030
Na9 -0.00039 -0.00009 0.00307
Na10 -0.00108 0.00158 0.00056
Na11 -0.00033 -0.00046 0.00023
Na12 -0.00003 0.00149 -0.00439
Na13 -0.00074 -0.00030 -0.00156
Cl1 -0.00047 0.00017 0.00132
Cl2 0.00007 -0.00027 0.00132
Cl3 -0.00156 0.00021 0.00198
Cl4 -0.00121 -0.00162 0.00139
Cl5 0.00438 0.00483 -0.00779
Cl6 0.00007 -0.00179 -0.00143
Cl7 0.00021 -0.00064 -0.00063
Cl8 -0.00691 -0.00308 -0.01044
Cl9 0.00124 -0.00117 -0.00045
Cl10 -0.00064 -0.00016 -0.00062
Cl11 0.00049 0.00006 -0.00027
Cl12 -0.00048 0.00018 0.00103
Cl13 -0.00010 -0.00083 0.00107
Cl14 0.00031 -0.00027 0.00003
Cl15 -0.00067 -0.00098 -0.00134
Cl16 -0.00040 -0.00089 -0.00074
Cl17 0.00105 -0.00030 0.00161
Cl18 -0.00886 -0.00478 -0.00991
Cl19 -0.00058 0.00087 -0.00035
Cl20 0.00225 -0.00091 -0.00304
Cl21 0.00529 0.00440 -0.00631
Cl22 0.00026 0.00040 0.00094
Cl23 0.00096 0.00008 0.00225
Cl24 0.00123 0.00073 0.00163
Cu1 -0.00054 0.00132 0.00066
Cu2 -0.00023 -0.00055 -0.00143
Cu3 -0.00019 -0.00168 -0.00234
Cu4 0.00236 -0.00087 0.00093
Ag1 0.00061 0.00047 -0.00019
Ag2 0.00044 0.00146 -0.00185

Na2 moved by 0.01500 0.00000 0.00000
Li1 0.00165 -0.00092 -0.00137
Li2 -0.00219 0.00109 -0.00084
Li3 -0.00197 -0.00057 -0.00058
Li4 0.00121 0.00112 -0.00091
Li5 0.00011 0.00093 -0.00026
Na1 -0.00185 0.00008 -0.00058
Na2 -0.03760 -0.00129 0.00024
Na3 0.00046 0.00045 0.00043
Na4 -0.00015 0.00023 -0.00094
Na5 0.00093 -0.00057 -0.00036
Na6 0.00327 -0.00149 0.00182
Na7 0.00163 0.00162 -0.00010
Na8 0.00097 0.00094 -0.00117
Na9 0.00261 0.00011 -0.00064
Na10 0.00109 0.00014 0.00023
Na11 0.00219 -0.00178 0.00160
Na12 -0.00239 0.00050 0.00027
Na13 0.00085 0.00072 -0.00028
Cl1 -0.00035 0.00041 0.00050
Cl2 0.00617 0.00131 0.00739
Cl3 -0.00054 0.00005 -0.00049
Cl4 -0.00081 -0.00146 0.00149
Cl5 -0.00134 0.00054 0.00050
Cl6 -0.00031 -0.00046 0.00095
Cl7 0.00855 0.00264 -0.00540
Cl8 0.00518 -0.00529 -0.00077
Cl9 0.00049 -0.00117 0.00121
Cl10 -0.00121 -0.00010 -0.00017
Cl11 -0.00257 -0.00027 -0.00061
Cl12 -0.00135 0.00026 -0.00001
Cl13 -0.00111 -0.00074 0.00076
Cl14 -0.00064 -0.00001 -0.00069
Cl15 -0.00107 -0.00133 -0.00147
Cl16 -0.00083 -0.00051 -0.00032
Cl17 0.00137 0.00089 0.00131
Cl18 -0.00138 -0.00160 0.00177
Cl19 -0.00073 0.00020 -0.00022
Cl20 0.00593 0.00219 0.00446
Cl21 -0.00063 0.00050 0.00039
Cl22 0.00424 -0.00467 0.00022
Cl23 0.00763 0.00443 -0.00673
Cl24 0.00130 0.00028 0.00085
Cu1 -0.00178 -0.00027 -0.00074
Cu2 -0.00249 0.00091 -0.00080
Cu3 0.00101 0.00025 -0.00057
Cu4 0.00238 -0.00055 0.00158
Ag1 0.00292 0.00203 0.00026
Ag2 0.00117 0.00023 -0.00119

Na2 moved by -0.01500 0.00000 0.00000
Li1 -0.00294 0.00059 0.00216
Li2 0.00172 -0.00029 0.00023
Li3 0.00223 0.00108 -0.00050
Li4 0.00020 0.00087 -0.00116
Li5 -0.00062 0.00100 -0.00017
Na1 0.00173 -0.00044 0.00063
Na2 0.03829 -0.00101 -0.00066
Na3 -0.00024 0.00049 0.00044
Na4 0.00100 0.00005 -0.00068
Na5 -0.00107 0.00075 -0.00020
Na6 -0.00302 0.00107 -0.00131
Na7 -0.00014 0.00123 -0.00129
Na8 -0.00031 0.00004 0.00005
Na9 -0.00196 0.00091 0.00192
Na10 -0.00041 -0.00020 -0.00037
Na11 -0.00284 0.00136 -0.00180
Na12 0.00165 0.00035 -0.00105
Na13 -0.00082 -0.00028 0.00086
Cl1 -0.00073 0.00094 0.00095
Cl2 -0.00607 -0.00242 -0.00731
Cl3 -0.00126 -0.00069 0.00036
Cl4 -0.00157 -0.00083 0.00086
Cl5 -0.00221 0.00053 0.00055
Cl6 -0.00105 0.00008 0.00028
Cl7 -0.00814 -0.00583 0.00559
Cl8 -0.00624 0.00563 0.00132
Cl9 0.00192 -0.00118 0.00105
Cl10 0.00075 0.00037 -0.00004
Cl11 0.00278 -0.00033 -0.00032
Cl12 0.00068 0.00074 -0.00005
Cl13 0.00067 -0.00070 0.00056
Cl14 0.00116 -0.00023 -0.00102
Cl15 -0.00055 -0.00121 -0.00178
Cl16 0.00076 -0.00074 -0.00035
Cl17 0.00038 0.00004 0.00081
Cl18 -0.00171 -0.00112 0.00114
Cl19 -0.00059 -0.00013 0.00072
Cl20 -0.00337 -0.00046 -0.00645
Cl21 -0.00088 0.00169 0.00119
Cl22 -0.00394 0.00550 0.00168
Cl23 -0.00492 -0.00479 0.00713
Cl24 0.00087 0.00067 0.00013
Cu1 0.00241 0.00126 0.00049
Cu2 0.00231 -0.00097 -0.00314
Cu3 -0.00275 -0.00219 -0.00206
Cu4 0.00155 -0.00076 0.00174
Ag1 -0.00172 -0.00109 -0.00040
Ag2 -0.00097 0.00070 -0.00072

Na2 moved by 0.00001 0.01500 0.00000
Li1 -0.00070 -0.00220 0.00078
Li2 0.00025 0.00176 0.00205
Li3 -0.00060 -0.00094 -0.00113
Li4 0.00080 0.00194 -0.00092
Li5 -0.00028 0.00107 -0.00025
Na1 0.00044 0.00148 0.00263
Na2 0.00002 -0.04328 0.00284
Na3 0.00001 0.00051 0.00046
Na4 0.00057 0.00073 -0.00111
Na5 -0.00078 0.00207 -0.00004
Na6 -0.00126 -0.00128 -0.00133
Na7 0.00097 0.00120 -0.00030
Na8 0.00067 0.00101 -0.00114
Na9 -0.00046 -0.00129 0.00178
Na10 0.00037 -0.00035 0.00014
Na11 -0.00181 -0.00104 -0.00136
Na12 0.00006 0.00438 -0.00206
Na13 0.00040 0.00103 -0.00031
Cl1 -0.00089 -0.00072 0.00068
Cl2 0.00243 0.00245 0.00407
Cl3 -0.00042 -0.00076 0.00075
Cl4 -0.00126 -0.00123 0.00163
Cl5 -0.00177 0.00108 -0.00027
Cl6 -0.00094 -0.00161 0.00069
Cl7 0.00553 0.00319 -0.00449
Cl8 -0.00596 0.00957 0.00163
Cl9 0.00147 -0.00151 0.00065
Cl10 -0.00002 -0.00058 0.00026
Cl11 -0.00004 0.00098 -0.00066
Cl12 -0.00022 -0.00029 0.00041
Cl13 0.00018 -0.00055 0.00029
Cl14 -0.00021 0.00034 -0.00068
Cl15 -0.00069 -0.00165 -0.00136
Cl16 -0.00037 -0.00021 -0.00027
Cl17 0.00120 0.00133 0.00046
Cl18 -0.00156 -0.00161 0.00172
Cl19 -0.00046 -0.00021 0.00099
Cl20 0.00232 0.00290 0.00072
Cl21 -0.00168 -0.00081 0.00053
Cl22 -0.00497 0.01281 0.00194
Cl23 0.00550 0.00561 -0.00583
Cl24 0.00104 -0.00067 0.00014
Cu1 -0.00058 -0.00051 -0.00081
Cu2 0.00051 0.00231 -0.00496
Cu3 0.00057 -0.00040 -0.00044
Cu4 0.00204 0.00003 0.00153
Ag1 0.00196 0.00119 0.00043
Ag2 -0.00138 0.00270 -0.00050

Na2 moved by -0.00001 -0.01500 0.00000
Li1 -0.00061 0.00188 0.00004
Li2 -0.00073 -0.00098 -0.00270
Li3 0.00086 0.00144 0.00005
Li4 0.00062 0.00005 -0.00115
Li5 -0.00023 0.00085 -0.00018
Na1 -0.00056 -0.00182 -0.00253
Na2 0.00031 0.04134 -0.00327
Na3 0.00021 0.00043 0.00041
Na4 0.00028 -0.00045 -0.00051
Na5 0.00064 -0.00189 -0.00051
Na6 0.00153 0.00082 0.00188
Na7 0.00053 0.00165 -0.00109
Na8 -0.00001 -0.00002 0.00001
Na9 0.00112 0.00229 -0.00052
Na10 0.00030 0.00029 -0.00029
Na11 0.00114 0.00067 0.00112
Na12 -0.00080 -0.00347 0.00125
Na13 -0.00037 -0.00059 0.00089
Cl1 -0.00019 0.00206 0.00077
Cl2 -0.00220 -0.00341 -0.00368
Cl3 -0.00137 0.00012 -0.00087
Cl4 -0.00113 -0.00107 0.00072
Cl5 -0.00178 -0.00001 0.00132
Cl6 -0.00042 0.00123 0.00054
Cl7 -0.00501 -0.00618 0.00451
Cl8 0.00458 -0.00895 -0.00101
Cl9 0.00093 -0.00084 0.00160
Cl10 -0.00044 0.00084 -0.00047
Cl11 0.00027 -0.00158 -0.00027
Cl12 -0.00045 0.00130 -0.00048
Cl13 -0.00062 -0.00090 0.00103
Cl14 0.00072 -0.00058 -0.00103
Cl15 -0.00093 -0.00089 -0.00189
Cl16 0.00030 -0.00105 -0.00041
Cl17 0.00055 -0.00040 0.00166
Cl18 -0.00153 -0.00110 0.00118
Cl19 -0.00086 0.00027 -0.00050
Cl20 0.00017 -0.00123 -0.00295
Cl21 0.00015 0.00299 0.00105
Cl22 0.00576 -0.01278 -0.00011
Cl23 -0.00275 -0.00610 0.00631
Cl24 0.00112 0.00161 0.00083
Cu1 0.00120 0.00150 0.00056
Cu2 -0.00071 -0.00242 0.00108
Cu3 -0.00232 -0.00156 -0.00220
Cu4 0.00189 -0.00135 0.00179
Ag1 -0.00076 -0.00024 -0.00058
Ag2 0.00158 -0.00177 -0.00142

Na2 moved by 0.00002 0.00218 0.01484
Li1 -0.00240 0.00051 0.00101
Li2 -0.00083 0.00301 0.00096
Li3 -0.00010 -0.00046 0.00290
Li4 0.00077 0.00088 -0.00103
Li5 -0.00037 0.00102 0.00048
Na1 -0.00030 0.00235 0.00135
Na2 0.00054 -0.00428 -0.04391
Na3 0.00009 0.00053 0.00115
Na4 0.00035 -0.00009 -0.00019
Na5 -0.00041 0.00045 -0.00054
Na6 0.00152 -0.00176 -0.00058
Na7 0.00138 0.00194 0.00093
Na8 -0.00004 0.00006 0.00002
Na9 -0.00111 0.00101 0.00108
Na10 0.00116 0.00057 0.00143
Na11 0.00106 -0.00158 -0.00089
Na12 0.00027 -0.00048 -0.00142
Na13 -0.00046 -0.00038 0.00102
Cl1 -0.00068 0.00009 0.00112
Cl2 0.00662 0.00251 0.01220
Cl3 -0.00132 0.00042 -0.00069
Cl4 -0.00127 -0.00151 0.00031
Cl5 -0.00124 0.00011 -0.00119
Cl6 -0.00065 0.00013 0.00041
Cl7 -0.00493 -0.00491 0.00561
Cl8 -0.00228 0.00295 0.00283
Cl9 0.00128 -0.00134 0.00096
Cl10 0.00026 0.00043 0.00024
Cl11 0.00043 -0.00039 0.00066
Cl12 0.00003 0.00066 0.00038
Cl13 -0.00075 -0.00117 0.00052
Cl14 0.00026 0.00005 -0.00156
Cl15 -0.00089 -0.00111 -0.00197
Cl16 -0.00031 -0.00053 -0.00102
Cl17 0.00138 -0.00013 -0.00129
Cl18 -0.00159 -0.00156 0.00037
Cl19 -0.00096 0.00076 0.00026
Cl20 0.00761 0.00374 0.01047
Cl21 -0.00107 0.00076 0.00162
Cl22 -0.00103 0.00307 0.00320
Cl23 -0.00345 -0.00469 0.00800
Cl24 0.00112 0.00069 0.00027
Cu1 -0.00033 -0.00053 0.00228
Cu2 0.00086 -0.00166 -0.00257
Cu3 -0.00164 -0.00132 -0.00313
Cu4 0.00217 -0.00081 0.00171
Ag1 0.00139 0.00117 -0.00251
Ag2 -0.00012 0.00083 -0.00130

Na2 moved by -0.00002 -0.00218 -0.01484
Li1 0.00111 -0.00083 -0.00019
Li2 0.00036 -0.00225 -0.00159
Li3 0.00036 0.00099 -0.00402
Li4 0.00065 0.00111 -0.00105
Li5 -0.00015 0.00091 -0.00091
Na1 0.00018 -0.00267 -0.00129
Na2 -0.00017 0.00197 0.04346
Na3 0.00013 0.00040 -0.00027
Na4 0.00050 0.00038 -0.00143
Na5 0.00027 -0.00028 -0.00002
Na6 -0.00125 0.00132 0.00114
Na7 0.00011 0.00091 -0.00233
Na8 0.00069 0.00092 -0.00115
Na9 0.00176 0.00000 0.00018
Na10 -0.00047 -0.00063 -0.00156
Na11 -0.00173 0.00119 0.00063
Na12 -0.00100 0.00134 0.00065
Na13 0.00050 0.00083 -0.00043
Cl1 -0.00041 0.00126 0.00033
Cl2 -0.00696 -0.00379 -0.01252
Cl3 -0.00047 -0.00106 0.00056
Cl4 -0.00112 -0.00078 0.00205
Cl5 -0.00230 0.00095 0.00224
Cl6 -0.00071 -0.00051 0.00083
Cl7 0.00544 0.00184 -0.00567
Cl8 0.00138 -0.00292 -0.00237
Cl9 0.00113 -0.00102 0.00130
Cl10 -0.00072 -0.00017 -0.00045
Cl11 -0.00020 -0.00020 -0.00160
Cl12 -0.00070 0.00035 -0.00045
Cl13 0.00032 -0.00027 0.00079
Cl14 0.00026 -0.00029 -0.00015
Cl15 -0.00074 -0.00143 -0.00128
Cl16 0.00024 -0.00072 0.00035
Cl17 0.00036 0.00107 0.00341
Cl18 -0.00151 -0.00116 0.00254
Cl19 -0.00036 -0.00068 0.00023
Cl20 -0.00460 -0.00188 -0.01183
Cl21 -0.00044 0.00143 -0.00003
Cl22 0.00129 -0.00203 -0.00127
Cl23 0.00626 0.00434 -0.00749
Cl24 0.00105 0.00025 0.00069
Cu1 0.00095 0.00150 -0.00251
Cu2 -0.00105 0.00159 -0.00136
Cu3 -0.00011 -0.00064 0.00050
Cu4 0.00176 -0.00050 0.00161
Ag1 -0.00019 -0.00022 0.00238
Ag2 0.00031 0.00010 -0.00062

Na3 moved by 0.01500 0.00000 0.00000
Li1 -0.00296 0.00017 -0.00038
Li2 0.00252 -0.00019 -0.00204
Li3 0.00147 -0.00075 -0.00067
Li4 -0.00091 0.00156 -0.00116
Li5 0.00073 -0.00025 -0.00048
Na1 0.00029 -0.00019 0.00013
Na2 0.00050 -0.00124 -0.00024
Na3 -0.03576 -0.00818 0.00809
Na4 0.00284 0.00182 -0.00034
Na5 0.00025 0.00007 -0.00026
Na6 0.00048 -0.00027 0.00043
Na7 0.00395 0.00343 -0.00013
Na8 0.00301 -0.00004 -0.00236
Na9 0.00134 0.00102 0.00001
Na10 -0.00179 0.00026 0.00060
Na11 -0.00213 -0.00085 -0.00025
Na12 0.00063 0.00092 -0.00094
Na13 -0.00220 0.00047 0.00077
Cl1 -0.00149 0.00087 0.00078
Cl2 -0.00092 -0.00046 0.00046
Cl3 -0.00227 0.00011 -0.00024
Cl4 -0.00356 -0.00119 0.00110
Cl5 -0.00275 0.00067 0.00047
Cl6 -0.00154 -0.00042 0.00068
Cl7 -0.00055 -0.00136 -0.00017
Cl8 -0.00080 0.00001 0.00025
Cl9 0.00140 -0.00120 0.00158
Cl10 0.00030 0.00049 -0.00014
Cl11 0.00046 -0.00064 -0.00026
Cl12 0.00034 0.00061 -0.00062
Cl13 0.00402 0.00187 0.00438
Cl14 0.00077 -0.00017 -0.00112
Cl15 0.00311 -0.00426 -0.00259
Cl16 0.00691 0.00404 -0.00619
Cl17 0.00596 -0.00442 -0.00063
Cl18 -0.00127 -0.00155 0.00123
Cl19 0.00270 0.00254 0.00415
Cl20 0.00152 0.00129 -0.00169
Cl21 -0.00040 0.00083 0.00100
Cl22 0.00028 0.00078 0.00097
Cl23 0.00159 -0.00014 0.00096
Cl24 0.00941 0.00639 -0.00540
Cu1 0.00201 -0.00018 0.00092
Cu2 0.00116 -0.00005 -0.00131
Cu3 -0.00161 -0.00097 -0.00145
Cu4 0.00332 -0.00141 0.00294
Ag1 0.00181 0.00053 0.00055
Ag2 -0.00215 -0.00039 -0.00140

Na3 moved by -0.01500 0.00000 0.00000
Li1 0.00165 -0.00051 0.00119
Li2 -0.00301 0.00099 0.00145
Li3 -0.00120 0.00126 -0.00042
Li4 0.00232 0.00044 -0.00091
Li5 -0.00124 0.00218 0.00005
Na1 -0.00041 -0.00016 -0.00007
Na2 -0.00019 -0.00104 -0.00023
Na3 0.03595 0.00916 -0.00734
Na4 -0.00201 -0.00157 -0.00129
Na5 -0.00040 0.00011 -0.00029
Na6 -0.00021 -0.00018 0.00012
Na7 -0.00243 -0.00054 -0.00125
Na8 -0.00234 0.00101 0.00121
Na9 -0.00068 -0.00002 0.00125
Na10 0.00247 -0.00034 -0.00073
Na11 0.00146 0.00047 0.00002
Na12 -0.00136 -0.00006 0.00016
Na13 0.00224 -0.00001 -0.00018
Cl1 0.00040 0.00047 0.00067
Cl2 0.00116 -0.00054 -0.00006
Cl3 0.00047 -0.00075 0.00010
Cl4 0.00117 -0.00111 0.00126
Cl5 -0.00079 0.00039 0.00058
Cl6 0.00017 0.00004 0.00055
Cl7 0.00126 -0.00155 0.00003
Cl8 -0.00009 0.00001 0.00024
Cl9 0.00101 -0.00115 0.00068
Cl10 -0.00077 -0.00023 -0.00007
Cl11 -0.00024 0.00005 -0.00067
Cl12 -0.00100 0.00039 0.00055
Cl13 -0.00439 -0.00323 -0.00288
Cl14 -0.00025 -0.00006 -0.00059
Cl15 -0.00452 0.00144 -0.00069
Cl16 -0.00679 -0.00506 0.00522
Cl17 -0.00436 0.00565 0.00283
Cl18 -0.00182 -0.00117 0.00167
Cl19 -0.00408 -0.00256 -0.00383
Cl20 0.00099 0.00042 -0.00049
Cl21 -0.00111 0.00137 0.00058
Cl22 0.00000 0.00022 0.00092
Cl23 0.00096 -0.00046 -0.00025
Cl24 -0.00748 -0.00574 0.00672
Cu1 -0.00140 0.00118 -0.00118
Cu2 -0.00133 -0.00002 -0.00260
Cu3 -0.00014 -0.00099 -0.00118
Cu4 0.00062 0.00009 0.00038
Ag1 -0.00061 0.00042 -0.00070
Ag2 0.00236 0.00132 -0.00052

Na3 moved by 0.00001 0.01500 0.00000
Li1 0.00001 0.00171 0.00252
Li2 -0.00093 -0.00222 0.00078
Li3 -0.00092 0.00247 -0.00055
Li4 0.00063 0.00201 0.00008
Li5 -0.00054 0.00297 -0.00007
Na1 0.00002 0.00045 -0.00004
Na2 0.00014 -0.00110 -0.00018
Na3 -0.00848 -0.03759 0.00333
Na4 0.00195 0.00076 -0.00023
Na5 -0.00007 0.00014 -0.00037
Na6 0.00025 0.00055 0.00025
Na7 0.00286 0.00196 -0.00016
Na8 -0.00003 -0.00145 0.00042
Na9 0.00085 0.00136 -0.00003
Na10 0.00037 0.00399 -0.00182
Na11 -0.00112 -0.00145 -0.00083
Na12 -0.00001 0.00122 -0.00106
Na13 0.00017 0.00446 -0.00120
Cl1 -0.00130 0.00120 0.00096
Cl2 0.00055 -0.00076 -0.00028
Cl3 -0.00032 -0.00158 0.00020
Cl4 -0.00113 0.00013 0.00113
Cl5 -0.00181 -0.00015 0.00067
Cl6 -0.00088 -0.00039 0.00029
Cl7 0.00009 -0.00108 0.00020
Cl8 -0.00040 -0.00041 0.00042
Cl9 0.00123 -0.00228 0.00098
Cl10 0.00010 0.00082 -0.00094
Cl11 0.00018 -0.00086 -0.00025
Cl12 -0.00034 -0.00011 0.00089
Cl13 0.00177 0.00249 0.00301
Cl14 -0.00037 -0.00193 -0.00094
Cl15 -0.00301 0.00360 -0.00086
Cl16 0.00456 0.00536 -0.00558
Cl17 -0.00378 0.00918 0.00271
Cl18 -0.00190 -0.00316 0.00140
Cl19 0.00066 0.00378 0.00322
Cl20 0.00178 0.00084 -0.00020
Cl21 -0.00086 0.00061 0.00105
Cl22 0.00020 0.00138 0.00012
Cl23 0.00132 -0.00163 0.00003
Cl24 0.00699 0.00732 -0.00451
Cu1 -0.00037 -0.00045 -0.00108
Cu2 0.00106 -0.00048 -0.00087
Cu3 -0.00065 -0.00029 -0.00142
Cu4 0.00108 -0.00041 0.00005
Ag1 0.00129 -0.00009 0.00059
Ag2 -0.00090 -0.00090 -0.00182

Na3 moved by -0.00001 -0.01500 0.00000
Li1 -0.00132 -0.00203 -0.00167
Li2 0.00045 0.00300 -0.00140
Li3 0.00118 -0.00197 -0.00054
Li4 0.00078 -0.00002 -0.00217
Li5 0.00003 -0.00104 -0.00037
Na1 -0.00014 -0.00080 0.00010
Na2 0.00018 -0.00118 -0.00030
Na3 0.00889 0.03834 -0.00259
Na4 -0.00112 -0.00048 -0.00139
Na5 -0.00007 0.00004 -0.00018
Na6 0.00002 -0.00099 0.00030
Na7 -0.00136 0.00088 -0.00124
Na8 0.00068 0.00245 -0.00154
Na9 -0.00019 -0.00036 0.00130
Na10 0.00032 -0.00400 0.00164
Na11 0.00045 0.00106 0.00060
Na12 -0.00073 -0.00036 0.00028
Na13 -0.00013 -0.00408 0.00182
Cl1 0.00022 0.00014 0.00049
Cl2 -0.00030 -0.00023 0.00067
Cl3 -0.00148 0.00093 -0.00034
Cl4 -0.00126 -0.00243 0.00123
Cl5 -0.00174 0.00122 0.00039
Cl6 -0.00048 0.00001 0.00095
Cl7 0.00061 -0.00183 -0.00035
Cl8 -0.00050 0.00043 0.00007
Cl9 0.00117 -0.00007 0.00128
Cl10 -0.00056 -0.00056 0.00073
Cl11 0.00005 0.00027 -0.00069
Cl12 -0.00033 0.00112 -0.00097
Cl13 -0.00217 -0.00394 -0.00162
Cl14 0.00088 0.00168 -0.00077
Cl15 0.00169 -0.00647 -0.00242
Cl16 -0.00443 -0.00650 0.00468
Cl17 0.00509 -0.00771 -0.00044
Cl18 -0.00118 0.00045 0.00151
Cl19 -0.00205 -0.00372 -0.00283
Cl20 0.00074 0.00086 -0.00198
Cl21 -0.00066 0.00158 0.00054
Cl22 0.00008 -0.00037 0.00178
Cl23 0.00122 0.00104 0.00068
Cl24 -0.00507 -0.00649 0.00573
Cu1 0.00099 0.00142 0.00083
Cu2 -0.00123 0.00040 -0.00304
Cu3 -0.00110 -0.00167 -0.00121
Cu4 0.00285 -0.00090 0.00328
Ag1 -0.00010 0.00104 -0.00074
Ag2 0.00110 0.00184 -0.00011

Na3 moved by 0.00002 0.00218 0.01484
Li1 -0.00109 0.00219 0.00116
Li2 -0.00201 0.00103 0.00014
Li3 -0.00033 0.00094 -0.00098
Li4 0.00005 0.00276 -0.00001
Li5 -0.00026 0.00118 -0.00065
Na1 -0.00007 -0.00018 0.00020
Na2 0.00015 -0.00111 0.00048
Na3 0.00641 -0.00218 -0.03889
Na4 0.00105 0.00067 -0.00277
Na5 0.00004 0.00010 0.00041
Na6 0.00025 -0.00006 0.00039
Na7 0.00136 0.00171 -0.00298
Na8 -0.00135 0.00134 0.00009
Na9 -0.00017 -0.00014 0.00161
Na10 0.00101 -0.00135 -0.00115
Na11 -0.00044 -0.00074 0.00366
Na12 -0.00087 -0.00013 0.00038
Na13 0.00053 -0.00070 -0.00070
Cl1 -0.00074 0.00092 0.00044
Cl2 -0.00027 -0.00092 0.00026
Cl3 -0.00037 -0.00034 0.00044
Cl4 -0.00101 -0.00097 0.00226
Cl5 -0.00143 0.00089 0.00108
Cl6 -0.00157 -0.00096 0.00039
Cl7 0.00059 -0.00162 -0.00075
Cl8 -0.00049 0.00010 -0.00020
Cl9 0.00120 -0.00097 0.00097
Cl10 0.00021 -0.00002 -0.00231
Cl11 0.00020 -0.00063 -0.00152
Cl12 -0.00087 0.00101 -0.00009
Cl13 0.00464 0.00361 0.00894
Cl14 -0.00003 -0.00070 -0.00001
Cl15 -0.00158 -0.00035 0.00055
Cl16 -0.00502 -0.00487 0.00698
Cl17 -0.00113 0.00313 0.00360
Cl18 -0.00171 -0.00208 0.00231
Cl19 0.00238 0.00445 0.00774
Cl20 0.00077 0.00170 -0.00151
Cl21 -0.00067 0.00103 -0.00007
Cl22 0.00074 0.00020 -0.00130
Cl23 0.00125 -0.00027 0.00002
Cl24 -0.00518 -0.00476 0.00720
Cu1 0.00118 -0.00055 -0.00064
Cu2 0.00153 -0.00017 0.00034
Cu3 -0.00095 -0.00104 -0.00095
Cu4 0.00219 -0.00107 0.00068
Ag1 0.00207 0.00049 0.00201
Ag2 -0.00017 -0.00058 0.00278

Na3 moved by -0.00002 -0.00218 -0.01484
Li1 -0.00022 -0.00250 -0.00034
Li2 0.00153 -0.00023 -0.00077
Li3 0.00059 -0.00044 -0.00010
Li4 0.00136 -0.00078 -0.00206
Li5 -0.00026 0.00076 0.00022
Na1 -0.00005 -0.00017 -0.00014
Na2 0.00016 -0.00117 -0.00095
Na3 -0.00620 0.00304 0.03982
Na4 -0.00020 -0.00038 0.00117
Na5 -0.00018 0.00007 -0.00096
Na6 0.00003 -0.00039 0.00016
Na7 0.00013 0.00113 0.00158
Na8 0.00202 -0.00035 -0.00121
Na9 0.00083 0.00114 -0.00035
Na10 -0.00033 0.00127 0.00102
Na11 -0.00023 0.00038 -0.00395
Na12 0.00014 0.00100 -0.00117
Na13 -0.00049 0.00116 0.00128
Cl1 -0.00035 0.00043 0.00102
Cl2 0.00050 -0.00008 0.00014
Cl3 -0.00143 -0.00030 -0.00057
Cl4 -0.00138 -0.00132 0.00009
Cl5 -0.00211 0.00017 -0.00003
Cl6 0.00021 0.00058 0.00084
Cl7 0.00011 -0.00130 0.00060
Cl8 -0.00041 -0.00008 0.00069
Cl9 0.00120 -0.00138 0.00128
Cl10 -0.00069 0.00028 0.00211
Cl11 0.00003 0.00004 0.00059
Cl12 0.00020 0.00000 0.00003
Cl13 -0.00464 -0.00475 -0.00702
Cl14 0.00054 0.00046 -0.00169
Cl15 -0.00006 -0.00218 -0.00379
Cl16 0.00521 0.00386 -0.00786
Cl17 0.00285 -0.00216 -0.00151
Cl18 -0.00138 -0.00064 0.00059
Cl19 -0.00409 -0.00471 -0.00781
Cl20 0.00176 0.00000 -0.00068
Cl21 -0.00084 0.00117 0.00166
Cl22 -0.00045 0.00080 0.00320
Cl23 0.00129 -0.00033 0.00070
Cl24 0.00712 0.00549 -0.00609
Cu1 -0.00056 0.00154 0.00040
Cu2 -0.00171 0.00010 -0.00426
Cu3 -0.00080 -0.00092 -0.00168
Cu4 0.00174 -0.00025 0.00263
Ag1 -0.00087 0.00047 -0.00216
Ag2 0.00037 0.00148 -0.00466

Na4 moved by 0.01500 0.00000 0.00000
Li1 -0.00032 -0.00014 0.00045
Li2 -0.00216 0.00102 -0.00079
Li3 -0.00209 0.00042 0.00030
Li4 0.00277 0.00038 -0.00246
Li5 0.00201 0.00268 0.00018
Na1 -0.00195 0.00020 -0.00055
Na2 -0.00042 -0.00100 -0.00033
Na3 0.00254 0.00202 0.00084
Na4 -0.03928 0.00101 0.00056
Na5 0.00083 0.00030 -0.00003
Na6 0.00100 0.00026 -0.00027
Na7 0.00152 0.00109 -0.00083
Na8 0.00293 -0.00108 0.00110
Na9 0.00070 0.00055 0.00064
Na10 0.00127 -0.00077 -0.00021
Na11 0.00031 0.00045 -0.00071
Na12 -0.00227 -0.00017 -0.00035
Na13 0.00311 -0.00093 0.00196
Cl1 -0.00031 0.00123 0.00122
Cl2 0.00033 -0.00078 0.00051
Cl3 0.00509 0.00557 -0.00525
Cl4 0.00353 -0.00758 0.00043
Cl5 -0.00142 0.00019 0.00020
Cl6 0.00411 0.00133 0.00528
Cl7 0.00029 -0.00098 -0.00036
Cl8 -0.00031 -0.00030 0.00048
Cl9 0.00014 -0.00125 0.00115
Cl10 -0.00124 0.00020 0.00013
Cl11 -0.00016 -0.00042 -0.00039
Cl12 -0.00144 0.00063 0.00025
Cl13 -0.00095 -0.00089 0.00073
Cl14 -0.00068 -0.00028 -0.00096
Cl15 -0.00343 -0.00112 -0.00160
Cl16 -0.00084 -0.00068 -0.00045
Cl17 0.00141 0.00055 0.00104
Cl18 0.00539 -0.00861 0.00035
Cl19 0.00907 0.00418 -0.00569
Cl20 0.00156 0.00064 -0.00078
Cl21 -0.00070 0.00143 0.00107
Cl22 0.00070 0.00009 0.00127
Cl23 0.00162 0.00003 -0.00010
Cl24 0.00613 0.00229 0.00523
Cu1 -0.00134 0.00089 0.00069
Cu2 -0.00296 -0.00127 -0.00282
Cu3 -0.00046 -0.00096 -0.00142
Cu4 0.00389 -0.00151 0.00050
Ag1 0.00115 0.00034 -0.00016
Ag2 0.00133 0.00073 -0.00008

Na4 moved by -0.01500 0.00000 0.00000
Li1 -0.00099 -0.00019 0.00037
Li2 0.00169 -0.00023 0.00016
Li3 0.00234 0.00009 -0.00140
Li4 -0.00135 0.00160 0.00037
Li5 -0.00254 -0.00078 -0.00061
Na1 0.00183 -0.00054 0.00062
Na2 0.00073 -0.00129 -0.00014
Na3 -0.00231 -0.00105 0.00004
Na4 0.03968 -0.00065 -0.00207
Na5 -0.00097 -0.00012 -0.00052
Na6 -0.00072 -0.00070 0.00082
Na7 -0.00002 0.00175 -0.00056
Na8 -0.00229 0.00210 -0.00226
Na9 -0.00004 0.00046 0.00062
Na10 -0.00059 0.00071 0.00007
Na11 -0.00098 -0.00083 0.00046
Na12 0.00153 0.00103 -0.00045
Na13 -0.00305 0.00134 -0.00135
Cl1 -0.00077 0.00011 0.00023
Cl2 -0.00009 -0.00022 -0.00011
Cl3 -0.00705 -0.00647 0.00538
Cl4 -0.00594 0.00549 0.00194
Cl5 -0.00212 0.00088 0.00085
Cl6 -0.00552 -0.00174 -0.00425
Cl7 0.00040 -0.00193 0.00021
Cl8 -0.00058 0.00031 0.00001
Cl9 0.00226 -0.00110 0.00111
Cl10 0.00078 0.00006 -0.00034
Cl11 0.00039 -0.00017 -0.00054
Cl12 0.00078 0.00038 -0.00032
Cl13 0.00052 -0.00055 0.00058
Cl14 0.00120 0.00005 -0.00075
Cl15 0.00182 -0.00142 -0.00165
Cl16 0.00077 -0.00057 -0.00023
Cl17 0.00035 0.00038 0.00108
Cl18 -0.00829 0.00552 0.00249
Cl19 -0.01004 -0.00385 0.00579
Cl20 0.00096 0.00107 -0.00140
Cl21 -0.00081 0.00077 0.00052
Cl22 -0.00042 0.00091 0.00063
Cl23 0.00093 -0.00063 0.00081
Cl24 -0.00382 -0.00124 -0.00399
Cu1 0.00196 0.00009 -0.00093
Cu2 0.00277 0.00119 -0.00109
Cu3 -0.00129 -0.00100 -0.00121
Cu4 0.00003 0.00019 0.00284
Ag1 0.00005 0.00061 0.00002
Ag2 -0.00113 0.00019 -0.00184

Na4 moved by 0.00001 0.01500 0.00000
Li1 -0.00053 0.00058 0.00033
Li2 0.00014 0.00179 0.00174
Li3 0.00045 0.00374 -0.00187
Li4 0.00007 -0.00116 0.00023
Li5 0.00137 0.00160 0.00038
Na1 0.00040 0.00184 0.00276
Na2 0.00024 -0.00055 -0.00056
Na3 0.00181 0.00108 0.00087
Na4 0.00127 -0.04430 0.00202
Na5 0.00006 -0.00021 0.00006
Na6 0.00063 0.00044 -0.00049
Na7 -0.00012 0.00297 -0.00036
Na8 -0.00109 -0.00038 -0.00176
Na9 0.00034 0.00120 0.00064
Na10 -0.00028 0.00183 0.00020
Na11 -0.00001 0.00034 -0.00056
Na12 -0.00097 -0.00078 -0.00120
Na13 -0.00134 -0.00094 -0.00123
Cl1 -0.00022 0.00150 0.00028
Cl2 0.00015 -0.00172 0.00018
Cl3 0.00355 0.00671 -0.00537
Cl4 -0.00837 0.01287 0.00280
Cl5 -0.00216 -0.00204 0.00024
Cl6 0.00038 0.00253 0.00213
Cl7 0.00073 -0.00137 0.00071
Cl8 -0.00048 -0.00020 0.00052
Cl9 0.00170 -0.00122 0.00060
Cl10 -0.00060 0.00057 0.00009
Cl11 0.00024 -0.00068 -0.00026
Cl12 -0.00076 0.00106 0.00008
Cl13 -0.00036 -0.00099 0.00057
Cl14 0.00032 -0.00085 -0.00051
Cl15 -0.00107 -0.00010 -0.00184
Cl16 0.00022 -0.00126 -0.00017
Cl17 0.00028 -0.00133 0.00095
Cl18 -0.00816 0.00946 0.00285
Cl19 0.00436 0.00415 -0.00381
Cl20 0.00136 -0.00005 -0.00124
Cl21 -0.00059 0.00155 0.00001
Cl22 0.00016 0.00032 0.00122
Cl23 0.00170 -0.00080 0.00126
Cl24 0.00301 0.00350 0.00321
Cu1 0.00053 0.00279 -0.00168
Cu2 -0.00106 -0.00069 -0.00344
Cu3 -0.00109 -0.00098 -0.00150
Cu4 0.00266 -0.00261 0.00154
Ag1 0.00053 0.00050 -0.00022
Ag2 0.00061 0.00026 -0.00040

Na4 moved by -0.00001 -0.01500 0.00000
Li1 -0.00077 -0.00091 0.00049
Li2 -0.00061 -0.00099 -0.00234
Li3 -0.00020 -0.00327 0.00080
Li4 0.00135 0.00316 -0.00231
Li5 -0.00189 0.00034 -0.00080
Na1 -0.00052 -0.00221 -0.00274
Na2 0.00007 -0.00174 0.00009
Na3 -0.00158 -0.00016 0.00000
Na4 -0.00037 0.04446 -0.00381
Na5 -0.00019 0.00039 -0.00061
Na6 -0.00036 -0.00089 0.00103
Na7 0.00161 -0.00012 -0.00103
Na8 0.00174 0.00135 0.00064
Na9 0.00032 -0.00019 0.00062
Na10 0.00096 -0.00189 -0.00034
Na11 -0.00066 -0.00073 0.00032
Na12 0.00024 0.00165 0.00041
Na13 0.00138 0.00140 0.00182
Cl1 -0.00087 -0.00015 0.00117
Cl2 0.00010 0.00072 0.00022
Cl3 -0.00561 -0.00753 0.00552
Cl4 0.00544 -0.01422 -0.00036
Cl5 -0.00138 0.00311 0.00081
Cl6 -0.00171 -0.00289 -0.00085
Cl7 -0.00003 -0.00154 -0.00086
Cl8 -0.00041 0.00021 -0.00003
Cl9 0.00071 -0.00114 0.00166
Cl10 0.00014 -0.00031 -0.00030
Cl11 -0.00001 0.00008 -0.00067
Cl12 0.00009 -0.00006 -0.00015
Cl13 -0.00008 -0.00045 0.00074
Cl14 0.00019 0.00061 -0.00120
Cl15 -0.00056 -0.00244 -0.00140
Cl16 -0.00028 0.00002 -0.00050
Cl17 0.00146 0.00226 0.00116
Cl18 0.00564 -0.01285 -0.00008
Cl19 -0.00556 -0.00407 0.00419
Cl20 0.00116 0.00176 -0.00095
Cl21 -0.00093 0.00064 0.00158
Cl22 0.00012 0.00069 0.00068
Cl23 0.00084 0.00020 -0.00055
Cl24 -0.00082 -0.00258 -0.00220
Cu1 0.00009 -0.00178 0.00142
Cu2 0.00087 0.00061 -0.00048
Cu3 -0.00065 -0.00098 -0.00113
Cu4 0.00128 0.00129 0.00178
Ag1 0.00067 0.00045 0.00007
Ag2 -0.00041 0.00066 -0.00152

Na4 moved by 0.00002 0.00218 0.01484
Li1 -0.00064 -0.00017 0.00050
Li2 -0.00076 0.00280 0.00063
Li3 0.00086 -0.00049 -0.00161
Li4 -0.00063 0.00178 -0.00029
Li5 -0.00020 0.00110 -0.00221
Na1 -0.00049 0.00274 0.00145
Na2 0.00004 -0.00135 0.00038
Na3 0.00083 0.00113 -0.00156
Na4 0.00173 -0.00343 -0.04229
Na5 0.00091 0.00062 0.00146
Na6 -0.00022 -0.00071 0.00106
Na7 0.00069 0.00161 -0.00103
Na8 0.00183 -0.00094 -0.00135
Na9 0.00044 0.00052 0.00073
Na10 0.00010 0.00034 -0.00034
Na11 -0.00079 -0.00076 0.00065
Na12 -0.00065 -0.00052 0.00353
Na13 0.00135 -0.00135 -0.00045
Cl1 0.00023 -0.00004 -0.00080
Cl2 0.00013 -0.00028 -0.00003
Cl3 -0.00501 -0.00556 0.00649
Cl4 -0.00279 0.00208 0.00291
Cl5 -0.00205 0.00011 0.00144
Cl6 0.00469 0.00247 0.01136
Cl7 0.00014 -0.00071 -0.00039
Cl8 -0.00050 -0.00028 -0.00081
Cl9 0.00094 -0.00152 0.00120
Cl10 -0.00034 0.00027 -0.00101
Cl11 0.00001 -0.00009 -0.00086
Cl12 -0.00041 0.00095 -0.00074
Cl13 -0.00055 -0.00134 0.00054
Cl14 0.00074 0.00007 -0.00042
Cl15 -0.00065 -0.00132 -0.00044
Cl16 0.00029 -0.00045 0.00006
Cl17 0.00080 -0.00030 0.00164
Cl18 -0.00367 0.00197 0.00395
Cl19 -0.00665 -0.00297 0.00638
Cl20 0.00138 0.00132 -0.00126
Cl21 -0.00028 0.00090 -0.00067
Cl22 0.00055 0.00016 -0.00066
Cl23 0.00083 0.00038 -0.00014
Cl24 0.00631 0.00332 0.00923
Cu1 0.00106 -0.00021 -0.00112
Cu2 -0.00076 -0.00294 0.00122
Cu3 -0.00097 -0.00103 -0.00064
Cu4 0.00049 0.00018 0.00206
Ag1 0.00052 0.00076 0.00088
Ag2 0.00109 0.00119 0.00138

Na4 moved by -0.00002 -0.00218 -0.01484
Li1 -0.00067 -0.00016 0.00031
Li2 0.00028 -0.00198 -0.00126
Li3 -0.00061 0.00100 0.00051
Li4 0.00205 0.00021 -0.00177
Li5 -0.00031 0.00084 0.00178
Na1 0.00037 -0.00313 -0.00140
Na2 0.00028 -0.00093 -0.00086
Na3 -0.00061 -0.00019 0.00242
Na4 -0.00097 0.00370 0.04098
Na5 -0.00106 -0.00045 -0.00202
Na6 0.00049 0.00027 -0.00052
Na7 0.00080 0.00123 -0.00036
Na8 -0.00118 0.00193 0.00024
Na9 0.00022 0.00049 0.00054
Na10 0.00058 -0.00040 0.00020
Na11 0.00012 0.00037 -0.00089
Na12 -0.00009 0.00137 -0.00426
Na13 -0.00131 0.00179 0.00102
Cl1 -0.00130 0.00137 0.00225
Cl2 0.00011 -0.00072 0.00044
Cl3 0.00303 0.00471 -0.00650
Cl4 0.00043 -0.00442 -0.00060
Cl5 -0.00150 0.00096 -0.00039
Cl6 -0.00654 -0.00301 -0.01097
Cl7 0.00056 -0.00221 0.00024
Cl8 -0.00039 0.00030 0.00130
Cl9 0.00147 -0.00083 0.00106
Cl10 -0.00012 0.00000 0.00080
Cl11 0.00022 -0.00051 -0.00007
Cl12 -0.00026 0.00006 0.00067
Cl13 0.00011 -0.00011 0.00077
Cl14 -0.00023 -0.00031 -0.00129
Cl15 -0.00098 -0.00122 -0.00280
Cl16 -0.00037 -0.00080 -0.00074
Cl17 0.00095 0.00123 0.00048
Cl18 0.00057 -0.00469 -0.00101
Cl19 0.00556 0.00320 -0.00603
Cl20 0.00114 0.00038 -0.00094
Cl21 -0.00124 0.00130 0.00226
Cl22 -0.00027 0.00084 0.00256
Cl23 0.00172 -0.00097 0.00085
Cl24 -0.00366 -0.00212 -0.00768
Cu1 -0.00044 0.00119 0.00089
Cu2 0.00059 0.00291 -0.00519
Cu3 -0.00077 -0.00093 -0.00199
Cu4 0.00343 -0.00150 0.00126
Ag1 0.00068 0.00019 -0.00102
Ag2 -0.00089 -0.00026 -0.00330

Na5 moved by 0.01500 0.00000 0.00000
Li1 -0.00022 -0.00007 0.00049
Li2 0.00068 0.00074 -0.00052
Li3 0.00053 0.00026 -0.00053
Li4 0.00348 0.00055 -0.00259
Li5 -0.00206 0.00050 -0.00075
Na1 0.00259 -0.00156 0.00154
Na2 0.00115 -0.00185 -0.00048
Na3 0.00044 0.00047 0.00055
Na4 0.00132 0.00027 0.00017
Na5 -0.04044 0.00908 -0.00567
Na6 -0.00177 0.00004 -0.00036
Na7 0.00004 0.00159 -0.00078
Na8 -0.00182 0.00082 -0.00085
Na9 -0.00166 0.00084 0.00132
Na10 0.00124 0.00047 -0.00041
Na11 0.00071 -0.00078 -0.00036
Na12 0.00273 -0.00019 -0.00254
Na13 0.00079 0.00032 0.00088
Cl1 0.00271 0.00148 -0.00097
Cl2 0.00017 -0.00052 0.00050
Cl3 -0.00050 -0.00011 0.00013
Cl4 -0.00125 -0.00155 0.00114
Cl5 -0.00116 0.00075 0.00012
Cl6 0.00767 0.00265 0.00816
Cl7 0.00109 -0.00152 0.00009
Cl8 0.00577 -0.00639 -0.00076
Cl9 0.00526 0.00058 -0.00204
Cl10 0.00875 -0.00931 -0.00355
Cl11 0.00039 -0.00072 -0.00052
Cl12 0.00620 0.00368 0.00746
Cl13 0.00015 -0.00050 0.00009
Cl14 0.00039 -0.00048 -0.00061
Cl15 -0.00027 -0.00083 -0.00194
Cl16 0.00012 -0.00067 -0.00005
Cl17 0.00050 0.00037 0.00103
Cl18 -0.00250 -0.00121 0.00141
Cl19 -0.00210 0.00006 0.00024
Cl20 0.00065 0.00084 -0.00120
Cl21 -0.00293 0.00087 0.00089
Cl22 -0.00086 0.00054 0.00109
Cl23 0.00032 -0.00045 0.00029
Cl24 0.00022 0.00057 0.00029
Cu1 0.00056 0.00065 0.00002
Cu2 0.00148 0.00169 -0.00238
Cu3 0.00068 0.00015 -0.00138
Cu4 -0.00020 -0.00193 0.00214
Ag1 -0.00160 0.00050 0.00079
Ag2 0.00255 -0.00068 0.00042

Na5 moved by -0.01500 0.00000 0.00000
Li1 -0.00109 -0.00026 0.00033
Li2 -0.00116 0.00005 -0.00010
Li3 -0.00027 0.00025 -0.00056
Li4 -0.00208 0.00144 0.00054
Li5 0.00154 0.00143 0.00032
Na1 -0.00269 0.00119 -0.00146
Na2 -0.00084 -0.00043 0.00001
Na3 -0.00021 0.00047 0.00032
Na4 -0.00047 0.00002 -0.00179
Na5 0.04030 -0.00908 0.00489
Na6 0.00204 -0.00047 0.00091
Na7 0.00145 0.00126 -0.00061
Na8 0.00247 0.00016 -0.00028
Na9 0.00233 0.00018 -0.00006
Na10 -0.00056 -0.00053 0.00028
Na11 -0.00138 0.00040 0.00012
Na12 -0.00344 0.00104 0.00172
Na13 -0.00075 0.00013 -0.00029
Cl1 -0.00375 -0.00007 0.00232
Cl2 0.00007 -0.00048 -0.00010
Cl3 -0.00130 -0.00053 -0.00026
Cl4 -0.00114 -0.00075 0.00122
Cl5 -0.00238 0.00031 0.00093
Cl6 -0.00869 -0.00281 -0.00649
Cl7 -0.00039 -0.00140 -0.00024
Cl8 -0.00651 0.00609 0.00119
Cl9 -0.00295 -0.00303 0.00449
Cl10 -0.00949 0.01007 0.00347
Cl11 -0.00016 0.00013 -0.00041
Cl12 -0.00707 -0.00282 -0.00790
Cl13 -0.00059 -0.00095 0.00122
Cl14 0.00012 0.00024 -0.00110
Cl15 -0.00136 -0.00170 -0.00131
Cl16 -0.00019 -0.00058 -0.00063
Cl17 0.00125 0.00056 0.00109
Cl18 -0.00060 -0.00152 0.00150
Cl19 0.00078 0.00001 0.00026
Cl20 0.00187 0.00087 -0.00099
Cl21 0.00142 0.00133 0.00070
Cl22 0.00114 0.00046 0.00082
Cl23 0.00223 -0.00015 0.00042
Cl24 0.00195 0.00037 0.00068
Cu1 0.00006 0.00033 -0.00026
Cu2 -0.00166 -0.00176 -0.00154
Cu3 -0.00243 -0.00212 -0.00126
Cu4 0.00413 0.00061 0.00120
Ag1 0.00280 0.00044 -0.00093
Ag2 -0.00236 0.00161 -0.00235

Na5 moved by 0.00001 0.01500 0.00000
Li1 -0.00069 0.00068 0.00052
Li2 0.00024 0.00106 -0.00074
Li3 0.00008 0.00046 -0.00062
Li4 0.00051 -0.00146 -0.00018
Li5 -0.00091 0.00029 -0.00106
Na1 -0.00155 -0.00115 -0.00155
Na2 -0.00050 0.00084 -0.00016
Na3 0.00009 0.00052 0.00045
Na4 0.00063 -0.00016 -0.00023
Na5 0.00905 -0.04135 -0.00866
Na6 0.00068 0.00164 0.00258
Na7 0.00084 0.00205 -0.00100
Na8 0.00056 0.00218 0.00177
Na9 0.00080 0.00452 -0.00125
Na10 0.00081 0.00070 -0.00048
Na11 -0.00088 0.00135 -0.00006
Na12 -0.00125 -0.00148 0.00087
Na13 0.00024 -0.00007 0.00065
Cl1 0.00104 0.00365 -0.00127
Cl2 -0.00004 -0.00164 0.00021
Cl3 -0.00098 0.00054 -0.00064
Cl4 -0.00124 -0.00153 0.00116
Cl5 -0.00129 0.00003 0.00142
Cl6 0.00278 0.00311 0.00435
Cl7 -0.00020 -0.00305 -0.00026
Cl8 -0.00642 0.01065 0.00160
Cl9 0.00257 0.00264 -0.00131
Cl10 -0.01019 0.01355 0.00445
Cl11 -0.00032 -0.00179 -0.00062
Cl12 0.00209 0.00349 0.00354
Cl13 0.00013 -0.00121 0.00144
Cl14 0.00019 -0.00056 -0.00057
Cl15 -0.00069 -0.00056 -0.00225
Cl16 -0.00004 -0.00158 -0.00039
Cl17 0.00091 0.00002 0.00116
Cl18 -0.00207 -0.00095 0.00149
Cl19 -0.00024 -0.00014 -0.00024
Cl20 0.00141 0.00006 -0.00077
Cl21 -0.00048 0.00226 0.00083
Cl22 0.00037 -0.00009 0.00116
Cl23 0.00158 -0.00059 -0.00007
Cl24 0.00056 0.00093 0.00034
Cu1 0.00043 0.00120 0.00000
Cu2 0.00038 0.00058 -0.00197
Cu3 -0.00009 -0.00057 -0.00132
Cu4 0.00104 -0.00231 0.00176
Ag1 0.00107 0.00413 -0.00175
Ag2 -0.00099 -0.00091 -0.00235

Na5 moved by -0.00001 -0.01500 0.00000
Li1 -0.00062 -0.00101 0.00030
Li2 -0.00072 -0.00027 0.00012
Li3 0.00018 0.00005 -0.00047
Li4 0.00091 0.00345 -0.00190
Li5 0.00040 0.00165 0.00063
Na1 0.00144 0.00081 0.00161
Na2 0.00082 -0.00312 -0.00032
Na3 0.00013 0.00042 0.00043
Na4 0.00022 0.00044 -0.00139
Na5 -0.00909 0.04158 0.00798
Na6 -0.00041 -0.00210 -0.00206
Na7 0.00065 0.00080 -0.00039
Na8 0.00010 -0.00118 -0.00287
Na9 -0.00015 -0.00357 0.00255
Na10 -0.00012 -0.00076 0.00034
Na11 0.00021 -0.00173 -0.00018
Na12 0.00051 0.00235 -0.00165
Na13 -0.00021 0.00052 -0.00007
Cl1 -0.00207 -0.00226 0.00261
Cl2 0.00027 0.00064 0.00020
Cl3 -0.00082 -0.00119 0.00051
Cl4 -0.00115 -0.00076 0.00120
Cl5 -0.00226 0.00104 -0.00038
Cl6 -0.00408 -0.00351 -0.00305
Cl7 0.00089 0.00013 0.00010
Cl8 0.00608 -0.01134 -0.00124
Cl9 -0.00024 -0.00503 0.00369
Cl10 0.00907 -0.01264 -0.00444
Cl11 0.00056 0.00120 -0.00031
Cl12 -0.00278 -0.00245 -0.00365
Cl13 -0.00056 -0.00023 -0.00012
Cl14 0.00033 0.00031 -0.00114
Cl15 -0.00093 -0.00197 -0.00100
Cl16 -0.00003 0.00033 -0.00028
Cl17 0.00084 0.00091 0.00095
Cl18 -0.00102 -0.00178 0.00141
Cl19 -0.00108 0.00021 0.00073
Cl20 0.00111 0.00165 -0.00142
Cl21 -0.00103 -0.00007 0.00075
Cl22 -0.00009 0.00109 0.00074
Cl23 0.00096 -0.00002 0.00078
Cl24 0.00161 0.00002 0.00063
Cu1 0.00019 -0.00022 -0.00024
Cu2 -0.00056 -0.00066 -0.00195
Cu3 -0.00165 -0.00138 -0.00132
Cu4 0.00289 0.00099 0.00158
Ag1 0.00013 -0.00313 0.00157
Ag2 0.00120 0.00182 0.00043

Na5 moved by 0.00002 0.00218 0.01484
Li1 -0.00061 -0.00016 0.00057
Li2 -0.00127 -0.00059 0.00036
Li3 0.00000 0.00038 0.00023
Li4 -0.00123 0.00168 -0.00099
Li5 0.00010 0.00077 0.00279
Na1 0.00115 -0.00171 -0.00060
Na2 -0.00002 -0.00062 -0.00052
Na3 0.00012 0.00038 0.00114
Na4 0.00070 0.00043 0.00097
Na5 -0.00398 -0.01414 -0.03812
Na6 -0.00003 0.00194 0.00134
Na7 0.00075 0.00114 0.00001
Na8 -0.00004 0.00308 0.00126
Na9 0.00095 -0.00079 -0.00048
Na10 -0.00039 -0.00081 0.00070
Na11 -0.00050 0.00034 -0.00045
Na12 -0.00239 0.00113 -0.00001
Na13 0.00056 0.00068 0.00172
Cl1 -0.00267 -0.00018 0.00460
Cl2 0.00024 -0.00020 -0.00007
Cl3 -0.00052 -0.00093 -0.00152
Cl4 -0.00109 -0.00120 0.00009
Cl5 -0.00232 0.00119 -0.00023
Cl6 0.00684 0.00306 0.00983
Cl7 0.00041 -0.00238 0.00053
Cl8 -0.00248 0.00315 0.00280
Cl9 -0.00140 -0.00335 0.00659
Cl10 -0.00391 0.00485 0.00310
Cl11 -0.00001 -0.00098 0.00023
Cl12 0.00656 0.00509 0.01051
Cl13 -0.00062 -0.00023 0.00062
Cl14 0.00026 -0.00030 -0.00210
Cl15 -0.00065 -0.00163 -0.00334
Cl16 -0.00001 -0.00036 -0.00066
Cl17 0.00089 0.00060 0.00065
Cl18 -0.00134 -0.00126 0.00059
Cl19 -0.00132 -0.00051 -0.00028
Cl20 0.00136 0.00068 -0.00075
Cl21 -0.00082 0.00141 0.00221
Cl22 0.00047 0.00039 0.00168
Cl23 0.00113 -0.00067 0.00019
Cl24 0.00110 0.00057 -0.00026
Cu1 0.00032 0.00055 0.00011
Cu2 0.00109 0.00205 -0.00291
Cu3 0.00029 -0.00006 -0.00292
Cu4 0.00172 -0.00050 0.00454
Ag1 0.00154 -0.00085 -0.00156
Ag2 0.00107 -0.00109 -0.00218

Na5 moved by -0.00002 -0.00218 -0.01484
Li1 -0.00070 -0.00017 0.00025
Li2 0.00080 0.00138 -0.00098
Li3 0.00026 0.00012 -0.00132
Li4 0.00264 0.00032 -0.00109
Li5 -0.00062 0.00115 -0.00320
Na1 -0.00126 0.00136 0.00065
Na2 0.00033 -0.00166 0.00005
Na3 0.00010 0.00056 -0.00026
Na4 0.00015 -0.00014 -0.00259
Na5 0.00397 0.01433 0.03777
Na6 0.00031 -0.00241 -0.00079
Na7 0.00074 0.00171 -0.00140
Na8 0.00069 -0.00205 -0.00237
Na9 -0.00029 0.00181 0.00173
Na10 0.00107 0.00075 -0.00084
Na11 -0.00016 -0.00073 0.00021
Na12 0.00167 -0.00027 -0.00076
Na13 -0.00053 -0.00023 -0.00113
Cl1 0.00175 0.00168 -0.00339
Cl2 0.00000 -0.00080 0.00047
Cl3 -0.00129 0.00030 0.00139
Cl4 -0.00130 -0.00109 0.00227
Cl5 -0.00123 -0.00012 0.00128
Cl6 -0.00771 -0.00321 -0.00820
Cl7 0.00028 -0.00053 -0.00068
Cl8 0.00159 -0.00313 -0.00228
Cl9 0.00358 0.00081 -0.00406
Cl10 0.00342 -0.00456 -0.00337
Cl11 0.00024 0.00039 -0.00117
Cl12 -0.00778 -0.00435 -0.01116
Cl13 0.00018 -0.00122 0.00069
Cl14 0.00026 0.00006 0.00039
Cl15 -0.00097 -0.00091 0.00008
Cl16 -0.00006 -0.00089 -0.00002
Cl17 0.00086 0.00033 0.00146
Cl18 -0.00175 -0.00146 0.00231
Cl19 0.00000 0.00058 0.00078
Cl20 0.00116 0.00103 -0.00144
Cl21 -0.00069 0.00078 -0.00063
Cl22 -0.00019 0.00061 0.00022
Cl23 0.00142 0.00007 0.00052
Cl24 0.00107 0.00038 0.00123
Cu1 0.00030 0.00043 -0.00036
Cu2 -0.00127 -0.00211 -0.00101
Cu3 -0.00204 -0.00190 0.00030
Cu4 0.00222 -0.00081 -0.00125
Ag1 -0.00035 0.00179 0.00143
Ag2 -0.00087 0.00202 0.00027

Na6 moved by 0.01500 0.00000 0.00000
Li1 0.00233 0.00159 0.00105
Li2 0.00100 -0.00066 -0.00048
Li3 0.00250 -0.00015 -0.00199
Li4 0.00097 0.00086 -0.00123
Li5 -0.00296 0.00003 -0.00014
Na1 0.00110 0.00009 0.00067
Na2 0.00332 -0.00255 0.00138
Na3 0.00046 0.00058 0.00053
Na4 0.00128 0.00064 -0.00124
Na5 -0.00198 0.00063 -0.00053
Na6 -0.04260 -0.00084 -0.00570
Na7 -0.00135 0.00183 -0.00115
Na8 -0.00031 0.00057 -0.00056
Na9 -0.00189 -0.00007 0.00058
Na10 0.00132 0.00020 0.00049
Na11 0.00049 0.00059 -0.00073
Na12 0.00230 0.00227 -0.00016
Na13 0.00210 -0.00104 0.00142
Cl1 0.00017 0.00059 0.00050
Cl2 0.00659 -0.00610 -0.00140
Cl3 0.00521 0.00273 -0.00442
Cl4 -0.00122 -0.00099 0.00147
Cl5 -0.00120 0.00092 0.00076
Cl6 -0.00072 -0.00062 0.00064
Cl7 0.00062 -0.00106 -0.00064
Cl8 0.00678 0.00292 0.00761
Cl9 0.00185 -0.00084 0.00084
Cl10 0.00009 0.00024 0.00029
Cl11 0.00611 0.00281 -0.00492
Cl12 0.00454 -0.00437 -0.00087
Cl13 0.00023 -0.00143 0.00058
Cl14 0.00811 0.00248 0.00727
Cl15 0.00000 -0.00108 -0.00202
Cl16 0.00021 -0.00105 -0.00017
Cl17 -0.00030 0.00028 0.00122
Cl18 -0.00251 -0.00122 0.00147
Cl19 -0.00102 0.00005 0.00028
Cl20 0.00040 0.00088 -0.00104
Cl21 -0.00159 0.00096 0.00081
Cl22 -0.00065 0.00062 0.00074
Cl23 -0.00154 -0.00025 0.00005
Cl24 0.00017 0.00041 0.00018
Cu1 0.00068 0.00047 -0.00012
Cu2 0.00028 0.00000 -0.00199
Cu3 0.00152 -0.00173 -0.00159
Cu4 -0.00059 -0.00008 0.00278
Ag1 -0.00148 0.00029 0.00064
Ag2 0.00116 -0.00042 -0.00115

Na6 moved by -0.01500 0.00000 0.00000
Li1 -0.00366 -0.00196 -0.00025
Li2 -0.00147 0.00145 -0.00014
Li3 -0.00223 0.00065 0.00088
Li4 0.00045 0.00113 -0.00084
Li5 0.00245 0.00190 -0.00028
Na1 -0.00122 -0.00044 -0.00061
Na2 -0.00298 0.00024 -0.00182
Na3 -0.00024 0.00035 0.00034
Na4 -0.00044 -0.00035 -0.00038
Na5 0.00184 -0.00046 -0.00003
Na6 0.04298 0.00047 0.00626
Na7 0.00284 0.00103 -0.00024
Na8 0.00097 0.00041 -0.00056
Na9 0.00256 0.00107 0.00067
Na10 -0.00064 -0.00026 -0.00062
Na11 -0.00116 -0.00097 0.00049
Na12 -0.00302 -0.00137 -0.00061
Na13 -0.00208 0.00150 -0.00085
Cl1 -0.00126 0.00075 0.00096
Cl2 -0.00614 0.00475 0.00172
Cl3 -0.00685 -0.00318 0.00404
Cl4 -0.00117 -0.00130 0.00089
Cl5 -0.00235 0.00014 0.00029
Cl6 -0.00064 0.00024 0.00059
Cl7 0.00008 -0.00185 0.00049
Cl8 -0.00748 -0.00275 -0.00675
Cl9 0.00056 -0.00151 0.00142
Cl10 -0.00055 0.00002 -0.00050
Cl11 -0.00618 -0.00361 0.00430
Cl12 -0.00535 0.00566 0.00084
Cl13 -0.00067 -0.00001 0.00073
Cl14 -0.00782 -0.00285 -0.00940
Cl15 -0.00163 -0.00146 -0.00123
Cl16 -0.00028 -0.00020 -0.00051
Cl17 0.00205 0.00065 0.00090
Cl18 -0.00058 -0.00150 0.00144
Cl19 -0.00030 0.00002 0.00022
Cl20 0.00212 0.00082 -0.00115
Cl21 0.00007 0.00124 0.00078
Cl22 0.00093 0.00039 0.00117
Cl23 0.00408 -0.00035 0.00066
Cl24 0.00200 0.00053 0.00079
Cu1 -0.00006 0.00052 -0.00012
Cu2 -0.00047 -0.00007 -0.00193
Cu3 -0.00328 -0.00022 -0.00102
Cu4 0.00452 -0.00125 0.00055
Ag1 0.00269 0.00067 -0.00079
Ag2 -0.00095 0.00134 -0.00077

Na6 moved by 0.00001 0.01500 0.00000
Li1 0.00096 0.00011 0.00078
Li2 -0.00100 0.00253 -0.00022
Li3 -0.00038 -0.00194 0.00048
Li4 0.00070 0.00118 -0.00099
Li5 -0.00117 -0.00046 -0.00095
Na1 0.00016 -0.00027 0.00057
Na2 -0.00112 -0.00219 -0.00163
Na3 0.00006 0.00124 0.00049
Na4 0.00090 0.00080 -0.00141
Na5 0.00018 0.00196 0.00166
Na6 -0.00061 -0.03513 -0.00429
Na7 0.00113 0.00325 0.00172
Na8 0.00053 0.00110 -0.00094
Na9 -0.00019 -0.00059 0.00028
Na10 0.00054 -0.00025 0.00036
Na11 -0.00010 0.00035 -0.00048
Na12 0.00135 0.00115 -0.00008
Na13 -0.00100 -0.00066 -0.00077
Cl1 -0.00077 -0.00132 0.00068
Cl2 -0.00593 0.00781 0.00250
Cl3 0.00308 0.00402 -0.00417
Cl4 -0.00124 -0.00192 0.00115
Cl5 -0.00158 0.00138 -0.00016
Cl6 -0.00081 -0.00072 0.00075
Cl7 0.00089 -0.00174 0.00096
Cl8 0.00257 0.00335 0.00418
Cl9 0.00139 -0.00075 0.00059
Cl10 -0.00044 -0.00074 -0.00021
Cl11 0.00292 0.00308 -0.00316
Cl12 -0.00522 0.00944 0.00126
Cl13 -0.00117 -0.00264 0.00049
Cl14 0.00284 0.00249 0.00219
Cl15 -0.00048 -0.00168 -0.00088
Cl16 -0.00005 -0.00092 -0.00028
Cl17 0.00133 0.00033 0.00056
Cl18 -0.00201 -0.00094 0.00149
Cl19 -0.00056 -0.00027 0.00041
Cl20 0.00105 0.00117 -0.00114
Cl21 -0.00030 0.00115 0.00010
Cl22 0.00043 -0.00013 0.00130
Cl23 0.00108 0.00092 0.00029
Cl24 0.00128 -0.00020 0.00075
Cu1 0.00018 0.00052 -0.00021
Cu2 -0.00022 0.00053 -0.00219
Cu3 -0.00195 -0.00333 0.00009
Cu4 0.00231 0.00259 0.00030
Ag1 0.00112 0.00374 -0.00143
Ag2 -0.00069 0.00258 -0.00078

Na6 moved by -0.00001 -0.01500 0.00000
Li1 -0.00228 -0.00042 0.00004
Li2 0.00053 -0.00173 -0.00041
Li3 0.00063 0.00245 -0.00157
Li4 0.00071 0.00081 -0.00108
Li5 0.00066 0.00238 0.00054
Na1 -0.00028 -0.00008 -0.00051
Na2 0.00144 -0.00008 0.00116
Na3 0.00016 -0.00030 0.00038
Na4 -0.00006 -0.00053 -0.00021
Na5 -0.00032 -0.00178 -0.00218
Na6 0.00073 0.03453 0.00495
Na7 0.00036 -0.00041 -0.00315
Na8 0.00013 -0.00011 -0.00018
Na9 0.00085 0.00161 0.00097
Na10 0.00014 0.00019 -0.00049
Na11 -0.00057 -0.00072 0.00023
Na12 -0.00207 -0.00030 -0.00070
Na13 0.00103 0.00109 0.00135
Cl1 -0.00032 0.00266 0.00078
Cl2 0.00667 -0.00935 -0.00226
Cl3 -0.00472 -0.00458 0.00386
Cl4 -0.00115 -0.00038 0.00120
Cl5 -0.00196 -0.00032 0.00121
Cl6 -0.00055 0.00034 0.00048
Cl7 -0.00020 -0.00117 -0.00112
Cl8 -0.00343 -0.00336 -0.00365
Cl9 0.00101 -0.00160 0.00167
Cl10 -0.00002 0.00101 0.00000
Cl11 -0.00279 -0.00367 0.00231
Cl12 0.00409 -0.00786 -0.00122
Cl13 0.00075 0.00120 0.00083
Cl14 -0.00232 -0.00269 -0.00389
Cl15 -0.00115 -0.00086 -0.00237
Cl16 -0.00002 -0.00034 -0.00039
Cl17 0.00042 0.00060 0.00155
Cl18 -0.00108 -0.00178 0.00141
Cl19 -0.00076 0.00034 0.00009
Cl20 0.00146 0.00053 -0.00105
Cl21 -0.00120 0.00105 0.00149
Cl22 -0.00015 0.00113 0.00060
Cl23 0.00146 -0.00151 0.00042
Cl24 0.00088 0.00115 0.00022
Cu1 0.00044 0.00047 -0.00004
Cu2 0.00004 -0.00060 -0.00172
Cu3 0.00021 0.00135 -0.00272
Cu4 0.00163 -0.00386 0.00299
Ag1 0.00008 -0.00283 0.00131
Ag2 0.00089 -0.00167 -0.00113

Na6 moved by 0.00002 0.00218 0.01484
Li1 0.00064 0.00063 -0.00218
Li2 -0.00050 0.00109 -0.00044
Li3 -0.00142 0.00086 -0.00010
Li4 0.00068 0.00103 -0.00038
Li5 -0.00050 -0.00017 0.00413
Na1 0.00064 0.00018 0.00198
Na2 0.00152 -0.00289 -0.00107
Na3 0.00026 0.00055 0.00057
Na4 -0.00005 -0.00051 0.00001
Na5 -0.00066 0.00267 0.00074
Na6 -0.00594 -0.00991 -0.04521
Na7 0.00030 0.00420 0.00081
Na8 0.00014 0.00041 0.00005
Na9 -0.00009 -0.00031 0.00502
Na10 0.00107 0.00044 0.00166
Na11 -0.00063 -0.00085 0.00059
Na12 0.00025 0.00114 -0.00263
Na13 0.00121 -0.00126 -0.00050
Cl1 -0.00078 0.00022 0.00158
Cl2 -0.00208 0.00252 0.00296
Cl3 -0.00478 -0.00286 0.00604
Cl4 -0.00111 -0.00126 0.00080
Cl5 -0.00114 0.00006 -0.00152
Cl6 -0.00073 -0.00046 -0.00028
Cl7 -0.00012 -0.00053 -0.00048
Cl8 0.00739 0.00432 0.01226
Cl9 0.00156 -0.00138 -0.00081
Cl10 -0.00019 0.00015 -0.00027
Cl11 -0.00347 -0.00253 0.00505
Cl12 -0.00178 0.00282 0.00210
Cl13 -0.00055 -0.00147 0.00170
Cl14 0.00827 0.00317 0.01154
Cl15 -0.00125 -0.00049 -0.00177
Cl16 -0.00008 -0.00089 -0.00143
Cl17 0.00048 -0.00001 0.00096
Cl18 -0.00168 -0.00118 0.00065
Cl19 -0.00073 0.00015 -0.00005
Cl20 0.00118 0.00108 -0.00194
Cl21 -0.00132 0.00083 0.00077
Cl22 0.00039 0.00061 0.00144
Cl23 0.00147 -0.00006 0.00210
Cl24 0.00151 0.00060 0.00101
Cu1 0.00021 0.00061 0.00052
Cu2 0.00026 -0.00023 -0.00192
Cu3 -0.00219 -0.00026 -0.00190
Cu4 0.00331 -0.00201 0.00043
Ag1 0.00110 0.00003 -0.00124
Ag2 -0.00006 0.00113 -0.00137

Na6 moved by -0.00002 -0.00218 -0.01484
Li1 -0.00194 -0.00097 0.00301
Li2 0.00002 -0.00029 -0.00018
Li3 0.00169 -0.00035 -0.00098
Li4 0.00074 0.00096 -0.00170
Li5 -0.00002 0.00212 -0.00461
Na1 -0.00075 -0.00052 -0.00192
Na2 -0.00121 0.00060 0.00059
Na3 -0.00004 0.00038 0.00031
Na4 0.00089 0.00080 -0.00162
Na5 0.00052 -0.00247 -0.00129
Na6 0.00624 0.00936 0.04585
Na7 0.00119 -0.00139 -0.00221
Na8 0.00051 0.00058 -0.00118
Na9 0.00075 0.00130 -0.00370
Na10 -0.00039 -0.00050 -0.00180
Na11 -0.00004 0.00047 -0.00083
Na12 -0.00099 -0.00028 0.00184
Na13 -0.00118 0.00171 0.00110
Cl1 -0.00031 0.00113 -0.00013
Cl2 0.00235 -0.00355 -0.00253
Cl3 0.00319 0.00241 -0.00636
Cl4 -0.00128 -0.00104 0.00155
Cl5 -0.00242 0.00101 0.00258
Cl6 -0.00063 0.00008 0.00151
Cl7 0.00082 -0.00237 0.00033
Cl8 -0.00769 -0.00400 -0.01111
Cl9 0.00085 -0.00098 0.00307
Cl10 -0.00026 0.00012 0.00007
Cl11 0.00350 0.00181 -0.00585
Cl12 0.00111 -0.00182 -0.00220
Cl13 0.00011 0.00003 -0.00040
Cl14 -0.00840 -0.00364 -0.01396
Cl15 -0.00037 -0.00206 -0.00148
Cl16 0.00001 -0.00036 0.00075
Cl17 0.00128 0.00094 0.00115
Cl18 -0.00141 -0.00154 0.00225
Cl19 -0.00059 -0.00008 0.00054
Cl20 0.00134 0.00063 -0.00025
Cl21 -0.00019 0.00137 0.00082
Cl22 -0.00011 0.00039 0.00046
Cl23 0.00108 -0.00054 -0.00139
Cl24 0.00066 0.00034 -0.00004
Cu1 0.00042 0.00037 -0.00077
Cu2 -0.00044 0.00015 -0.00200
Cu3 0.00044 -0.00170 -0.00073
Cu4 0.00062 0.00068 0.00291
Ag1 0.00010 0.00093 0.00109
Ag2 0.00027 -0.00021 -0.00055

Na7 moved by 0.01500 0.00000 0.00000
Li1 0.00201 -0.00084 -0.00080
Li2 0.00250 -0.00088 0.00121
Li3 0.00277 0.00198 -0.00027
Li4 0.00113 0.00097 -0.00113
Li5 -0.00281 0.00116 0.00081
Na1 0.00082 0.00022 -0.00049
Na2 0.00104 -0.00092 0.00037
Na3 0.00329 0.00256 0.00074
Na4 0.00120 -0.00072 -0.00074
Na5 -0.00078 0.00019 -0.00029
Na6 -0.00196 0.00016 -0.00023
Na7 -0.04255 -0.00065 -0.00447
Na8 -0.00186 0.00088 -0.00084
Na9 -0.00172 -0.00021 0.00076
Na10 0.00302 -0.00128 0.00127
Na11 0.00086 0.00009 0.00041
Na12 0.00003 0.00049 -0.00039
Na13 0.00095 -0.00048 0.00019
Cl1 0.00010 0.00105 0.00017
Cl2 0.00902 0.00305 0.00845
Cl3 -0.00029 -0.00093 -0.00030
Cl4 0.00605 -0.00799 -0.00079
Cl5 0.00359 0.00500 -0.00348
Cl6 -0.00063 -0.00020 0.00100
Cl7 0.00105 -0.00147 -0.00015
Cl8 -0.00024 -0.00031 0.00036
Cl9 0.00185 -0.00085 0.00069
Cl10 -0.00005 -0.00027 0.00027
Cl11 0.00017 0.00011 -0.00035
Cl12 0.00001 0.00056 0.00020
Cl13 0.00607 0.00178 -0.00287
Cl14 0.00489 -0.00398 -0.00159
Cl15 -0.00016 -0.00157 -0.00172
Cl16 0.00625 0.00129 0.00536
Cl17 -0.00192 0.00034 0.00102
Cl18 -0.00249 -0.00139 0.00127
Cl19 -0.00189 0.00026 0.00021
Cl20 0.00041 0.00102 -0.00104
Cl21 -0.00104 0.00103 0.00082
Cl22 -0.00085 0.00083 0.00095
Cl23 0.00024 -0.00041 0.00044
Cl24 0.00002 0.00047 0.00008
Cu1 0.00204 0.00030 -0.00161
Cu2 0.00028 -0.00007 -0.00215
Cu3 -0.00051 -0.00107 -0.00125
Cu4 0.00090 -0.00055 0.00180
Ag1 -0.00214 -0.00021 -0.00014
Ag2 0.00133 0.00146 -0.00178

Na7 moved by -0.01500 0.00000 0.00000
Li1 -0.00333 0.00052 0.00164
Li2 -0.00295 0.00165 -0.00180
Li3 -0.00250 -0.00144 -0.00081
Li4 0.00028 0.00102 -0.00095
Li5 0.00230 0.00076 -0.00124
Na1 -0.00094 -0.00057 0.00055
Na2 -0.00073 -0.00136 -0.00085
Na3 -0.00310 -0.00166 0.00012
Na4 -0.00035 0.00101 -0.00088
Na5 0.00063 -0.00001 -0.00027
Na6 0.00223 -0.00061 0.00077
Na7 0.04394 0.00358 0.00294
Na8 0.00251 0.00011 -0.00027
Na9 0.00238 0.00122 0.00052
Na10 -0.00235 0.00124 -0.00143
Na11 -0.00152 -0.00047 -0.00065
Na12 -0.00077 0.00037 -0.00039
Na13 -0.00091 0.00092 0.00039
Cl1 -0.00118 0.00030 0.00129
Cl2 -0.00852 -0.00389 -0.00761
Cl3 -0.00150 0.00029 0.00017
Cl4 -0.00812 0.00529 0.00299
Cl5 -0.00702 -0.00373 0.00434
Cl6 -0.00073 -0.00018 0.00023
Cl7 -0.00036 -0.00144 0.00000
Cl8 -0.00065 0.00033 0.00013
Cl9 0.00056 -0.00150 0.00157
Cl10 -0.00041 0.00054 -0.00049
Cl11 0.00006 -0.00071 -0.00058
Cl12 -0.00068 0.00045 -0.00027
Cl13 -0.00677 -0.00341 0.00450
Cl14 -0.00451 0.00399 -0.00007
Cl15 -0.00147 -0.00097 -0.00153
Cl16 -0.00652 -0.00265 -0.00638
Cl17 0.00367 0.00059 0.00109
Cl18 -0.00060 -0.00133 0.00164
Cl19 0.00057 -0.00019 0.00028
Cl20 0.00211 0.00068 -0.00115
Cl21 -0.00048 0.00116 0.00076
Cl22 0.00113 0.00017 0.00096
Cl23 0.00231 -0.00019 0.00027
Cl24 0.00215 0.00048 0.00089
Cu1 -0.00142 0.00068 0.00135
Cu2 -0.00046 0.00000 -0.00177
Cu3 -0.00124 -0.00089 -0.00138
Cu4 0.00303 -0.00077 0.00152
Ag1 0.00334 0.00116 -0.00002
Ag2 -0.00113 -0.00053 -0.00014

Na7 moved by 0.00001 0.01500 0.00000
Li1 -0.00173 -0.00239 0.00179
Li2 -0.00124 -0.00079 -0.00156
Li3 0.00198 0.00072 0.00023
Li4 0.00065 0.00183 -0.00117
Li5 -0.00015 0.00518 -0.00158
Na1 0.00059 0.00042 -0.00079
Na2 0.00035 -0.00137 0.00031
Na3 0.00209 0.00101 0.00064
Na4 0.00009 0.00169 -0.00085
Na5 0.00010 0.00072 -0.00066
Na6 0.00054 0.00161 0.00285
Na7 -0.00148 -0.03167 -0.00479
Na8 0.00052 0.00230 0.00174
Na9 -0.00038 -0.00069 -0.00044
Na10 -0.00089 -0.00113 -0.00151
Na11 -0.00009 -0.00033 0.00022
Na12 -0.00040 0.00116 -0.00037
Na13 -0.00050 0.00204 0.00045
Cl1 -0.00023 0.00014 0.00151
Cl2 0.00333 0.00279 0.00364
Cl3 -0.00112 -0.00218 -0.00043
Cl4 -0.00715 0.00681 0.00311
Cl5 0.00186 0.00711 -0.00381
Cl6 -0.00068 -0.00109 0.00058
Cl7 0.00019 -0.00115 -0.00099
Cl8 -0.00050 -0.00026 0.00050
Cl9 0.00169 -0.00193 0.00210
Cl10 -0.00036 -0.00033 0.00007
Cl11 0.00018 0.00024 -0.00111
Cl12 -0.00043 -0.00045 -0.00012
Cl13 0.00309 0.00245 -0.00178
Cl14 -0.00364 0.00752 0.00009
Cl15 -0.00125 -0.00337 -0.00167
Cl16 0.00181 0.00247 0.00205
Cl17 0.00102 0.00189 0.00124
Cl18 -0.00147 -0.00206 0.00175
Cl19 -0.00042 -0.00044 -0.00002
Cl20 0.00053 0.00135 -0.00086
Cl21 -0.00078 0.00081 0.00096
Cl22 -0.00023 0.00088 0.00087
Cl23 0.00154 -0.00046 -0.00018
Cl24 0.00128 -0.00011 0.00073
Cu1 0.00031 -0.00169 0.00088
Cu2 -0.00001 0.00002 -0.00185
Cu3 -0.00072 -0.00081 -0.00114
Cu4 0.00182 0.00083 0.00142
Ag1 -0.00014 -0.00047 -0.00061
Ag2 0.00044 0.00118 -0.00143

Na7 moved by -0.00001 -0.01500 0.00000
Li1 0.00042 0.00204 -0.00096
Li2 0.00077 0.00160 0.00094
Li3 -0.00171 -0.00022 -0.00131
Li4 0.00076 0.00016 -0.00091
Li5 -0.00036 -0.00320 0.00112
Na1 -0.00072 -0.00077 0.00085
Na2 -0.00004 -0.00092 -0.00079
Na3 -0.00189 -0.00006 0.00023
Na4 0.00075 -0.00140 -0.00077
Na5 -0.00024 -0.00054 0.00011
Na6 -0.00026 -0.00205 -0.00226
Na7 0.00278 0.03406 0.00365
Na8 0.00014 -0.00132 -0.00290
Na9 0.00104 0.00168 0.00171
Na10 0.00157 0.00105 0.00137
Na11 -0.00057 -0.00004 -0.00046
Na12 -0.00033 -0.00030 -0.00041
Na13 0.00053 -0.00160 0.00014
Cl1 -0.00086 0.00120 -0.00007
Cl2 -0.00308 -0.00383 -0.00322
Cl3 -0.00069 0.00153 0.00030
Cl4 0.00518 -0.00942 -0.00092
Cl5 -0.00517 -0.00584 0.00460
Cl6 -0.00068 0.00071 0.00065
Cl7 0.00051 -0.00177 0.00084
Cl8 -0.00039 0.00028 -0.00001
Cl9 0.00072 -0.00042 0.00017
Cl10 -0.00010 0.00059 -0.00028
Cl11 0.00005 -0.00083 0.00017
Cl12 -0.00023 0.00145 0.00005
Cl13 -0.00362 -0.00390 0.00318
Cl14 0.00376 -0.00724 -0.00169
Cl15 -0.00036 0.00085 -0.00157
Cl16 -0.00188 -0.00369 -0.00273
Cl17 0.00073 -0.00095 0.00088
Cl18 -0.00161 -0.00066 0.00116
Cl19 -0.00090 0.00051 0.00052
Cl20 0.00198 0.00036 -0.00133
Cl21 -0.00073 0.00138 0.00062
Cl22 0.00050 0.00012 0.00104
Cl23 0.00101 -0.00013 0.00089
Cl24 0.00089 0.00105 0.00024
Cu1 0.00031 0.00267 -0.00113
Cu2 -0.00017 -0.00009 -0.00207
Cu3 -0.00103 -0.00116 -0.00149
Cu4 0.00211 -0.00215 0.00191
Ag1 0.00133 0.00144 0.00046
Ag2 -0.00023 -0.00024 -0.00050

Na7 moved by 0.00002 0.00218 0.01484
Li1 -0.00216 0.00068 0.00065
Li2 0.00118 -0.00122 -0.00147
Li3 0.00055 0.00094 -0.00312
Li4 0.00076 0.00097 -0.00074
Li5 0.00067 0.00011 -0.00161
Na1 -0.00055 -0.00063 0.00086
Na2 0.00078 -0.00078 0.00142
Na3 0.00096 0.00108 -0.00189
Na4 0.00024 0.00070 -0.00120
Na5 -0.00013 -0.00012 0.00042
Na6 -0.00026 0.00247 0.00181
Na7 -0.00332 -0.00754 -0.04360
Na8 -0.00013 0.00334 0.00122
Na9 0.00006 -0.00073 0.00447
Na10 0.00163 -0.00166 -0.00095
Na11 0.00031 0.00040 0.00175
Na12 -0.00024 0.00037 -0.00027
Na13 -0.00016 0.00063 -0.00001
Cl1 -0.00093 0.00165 0.00060
Cl2 0.00960 0.00438 0.01191
Cl3 -0.00106 -0.00061 0.00095
Cl4 -0.00386 0.00228 0.00351
Cl5 -0.00449 -0.00290 0.00596
Cl6 -0.00067 -0.00019 0.00017
Cl7 0.00051 -0.00176 -0.00192
Cl8 -0.00044 -0.00019 -0.00077
Cl9 0.00074 -0.00033 0.00087
Cl10 -0.00026 -0.00005 -0.00151
Cl11 0.00037 -0.00057 -0.00187
Cl12 -0.00033 0.00062 -0.00012
Cl13 -0.00482 -0.00288 0.00635
Cl14 -0.00106 0.00195 0.00167
Cl15 -0.00092 -0.00203 -0.00080
Cl16 0.00583 0.00218 0.00930
Cl17 0.00084 0.00072 0.00263
Cl18 -0.00106 -0.00121 0.00195
Cl19 -0.00080 -0.00059 -0.00008
Cl20 0.00093 0.00082 -0.00167
Cl21 -0.00077 0.00112 0.00042
Cl22 0.00012 0.00064 -0.00011
Cl23 0.00089 -0.00072 0.00023
Cl24 0.00161 0.00063 0.00124
Cu1 -0.00080 0.00107 0.00061
Cu2 -0.00021 -0.00003 -0.00121
Cu3 -0.00088 -0.00087 -0.00099
Cu4 0.00200 -0.00097 0.00104
Ag1 0.00037 -0.00059 0.00386
Ag2 -0.00065 -0.00059 0.00005

Na7 moved by -0.00002 -0.00218 -0.01484
Li1 0.00085 -0.00101 0.00016
Li2 -0.00165 0.00201 0.00083
Li3 -0.00030 -0.00043 0.00203
Li4 0.00065 0.00102 -0.00134
Li5 -0.00118 0.00181 0.00119
Na1 0.00042 0.00028 -0.00080
Na2 -0.00046 -0.00150 -0.00189
Na3 -0.00073 -0.00015 0.00277
Na4 0.00060 -0.00041 -0.00042
Na5 -0.00001 0.00030 -0.00097
Na6 0.00053 -0.00288 -0.00125
Na7 0.00479 0.01037 0.04211
Na8 0.00079 -0.00239 -0.00236
Na9 0.00060 0.00176 -0.00325
Na10 -0.00095 0.00160 0.00082
Na11 -0.00098 -0.00078 -0.00199
Na12 -0.00049 0.00049 -0.00051
Na13 0.00020 -0.00019 0.00060
Cl1 -0.00016 -0.00029 0.00086
Cl2 -0.00874 -0.00511 -0.01090
Cl3 -0.00073 -0.00003 -0.00109
Cl4 0.00154 -0.00463 -0.00114
Cl5 0.00108 0.00413 -0.00501
Cl6 -0.00070 -0.00019 0.00106
Cl7 0.00017 -0.00115 0.00177
Cl8 -0.00046 0.00021 0.00126
Cl9 0.00167 -0.00203 0.00138
Cl10 -0.00020 0.00032 0.00130
Cl11 -0.00014 -0.00003 0.00094
Cl12 -0.00034 0.00039 0.00006
Cl13 0.00412 0.00128 -0.00483
Cl14 0.00157 -0.00219 -0.00340
Cl15 -0.00071 -0.00050 -0.00245
Cl16 -0.00644 -0.00364 -0.01058
Cl17 0.00091 0.00021 -0.00051
Cl18 -0.00203 -0.00151 0.00096
Cl19 -0.00051 0.00066 0.00057
Cl20 0.00159 0.00088 -0.00052
Cl21 -0.00075 0.00108 0.00116
Cl22 0.00016 0.00036 0.00201
Cl23 0.00166 0.00012 0.00048
Cl24 0.00056 0.00032 -0.00027
Cu1 0.00143 -0.00009 -0.00085
Cu2 0.00004 -0.00004 -0.00271
Cu3 -0.00087 -0.00109 -0.00165
Cu4 0.00193 -0.00034 0.00228
Ag1 0.00082 0.00152 -0.00397
Ag2 0.00085 0.00152 -0.00197

Na8 moved by 0.01500 0.00000 0.00000
Li1 -0.00010 -0.00017 0.00041
Li2 0.00053 0.00048 0.00078
Li3 0.00037 0.00049 -0.00045
Li4 0.00276 0.00218 -0.00102
Li5 -0.00179 0.00141 0.00019
Na1 0.00071 -0.00103 0.00001
Na2 0.00080 -0.00080 -0.00066
Na3 0.00278 0.00011 -0.00120
Na4 0.00304 -0.00129 0.00093
Na5 -0.00222 0.00032 -0.00067
Na6 -0.00050 -0.00002 0.00006
Na7 -0.00144 0.00161 -0.00119
Na8 -0.04188 -0.00036 0.00494
Na9 -0.00148 0.00044 0.00143
Na10 0.00159 -0.00076 -0.00024
Na11 0.00247 -0.00116 0.00128
Na12 -0.00009 0.00036 -0.00060
Na13 0.00089 0.00055 0.00003
Cl1 -0.00006 0.00069 0.00056
Cl2 0.00021 -0.00091 0.00033
Cl3 -0.00009 -0.00053 -0.00043
Cl4 0.00493 0.00130 0.00651
Cl5 -0.00102 0.00025 0.00038
Cl6 0.00673 -0.00730 -0.00185
Cl7 0.00575 0.00364 -0.00600
Cl8 -0.00019 0.00001 0.00062
Cl9 0.00170 -0.00158 0.00093
Cl10 0.00603 0.00271 0.00508
Cl11 0.00025 -0.00018 -0.00082
Cl12 -0.00033 -0.00008 0.00037
Cl13 -0.00029 -0.00035 0.00063
Cl14 0.00032 -0.00014 -0.00050
Cl15 0.00522 0.00325 -0.00823
Cl16 0.00567 -0.00602 -0.00151
Cl17 -0.00027 0.00018 0.00095
Cl18 -0.00231 -0.00129 0.00126
Cl19 -0.00342 0.00020 -0.00008
Cl20 0.00048 0.00077 -0.00125
Cl21 -0.00162 0.00088 0.00098
Cl22 -0.00094 0.00069 0.00120
Cl23 0.00094 -0.00042 0.00035
Cl24 0.00030 0.00071 0.00036
Cu1 0.00205 0.00165 -0.00018
Cu2 0.00343 0.00080 -0.00313
Cu3 -0.00047 -0.00087 -0.00135
Cu4 0.00049 -0.00058 0.00088
Ag1 -0.00140 -0.00052 -0.00011
Ag2 0.00151 0.00067 0.00003

Na8 moved by -0.01500 0.00000 0.00000
Li1 -0.00120 -0.00016 0.00041
Li2 -0.00101 0.00031 -0.00140
Li3 -0.00011 0.00001 -0.00064
Li4 -0.00135 -0.00021 -0.00106
Li5 0.00128 0.00053 -0.00062
Na1 -0.00083 0.00068 0.00004
Na2 -0.00049 -0.00148 0.00018
Na3 -0.00257 0.00083 0.00210
Na4 -0.00217 0.00155 -0.00252
Na5 0.00207 -0.00014 0.00013
Na6 0.00078 -0.00042 0.00049
Na7 0.00293 0.00123 -0.00021
Na8 0.04226 0.00136 -0.00596
Na9 0.00215 0.00056 -0.00017
Na10 -0.00091 0.00069 0.00010
Na11 -0.00316 0.00080 -0.00154
Na12 -0.00064 0.00050 -0.00018
Na13 -0.00085 -0.00010 0.00056
Cl1 -0.00102 0.00066 0.00089
Cl2 0.00003 -0.00009 0.00007
Cl3 -0.00171 -0.00010 0.00030
Cl4 -0.00704 -0.00342 -0.00382
Cl5 -0.00253 0.00082 0.00067
Cl6 -0.00778 0.00652 0.00292
Cl7 -0.00498 -0.00640 0.00565
Cl8 -0.00070 0.00001 -0.00013
Cl9 0.00071 -0.00077 0.00133
Cl10 -0.00671 -0.00258 -0.00565
Cl11 -0.00002 -0.00042 -0.00011
Cl12 -0.00034 0.00108 -0.00043
Cl13 -0.00014 -0.00110 0.00068
Cl14 0.00020 -0.00010 -0.00121
Cl15 -0.00690 -0.00594 0.00522
Cl16 -0.00592 0.00510 0.00089
Cl17 0.00202 0.00075 0.00116
Cl18 -0.00078 -0.00143 0.00164
Cl19 0.00212 -0.00013 0.00058
Cl20 0.00204 0.00093 -0.00094
Cl21 0.00011 0.00132 0.00061
Cl22 0.00122 0.00031 0.00071
Cl23 0.00160 -0.00018 0.00036
Cl24 0.00186 0.00024 0.00061
Cu1 -0.00142 -0.00065 -0.00005
Cu2 -0.00357 -0.00087 -0.00083
Cu3 -0.00127 -0.00109 -0.00128
Cu4 0.00344 -0.00074 0.00244
Ag1 0.00260 0.00147 -0.00003
Ag2 -0.00130 0.00025 -0.00194

Na8 moved by 0.00001 0.01500 0.00000
Li1 -0.00060 -0.00003 0.00054
Li2 -0.00003 0.00012 0.00051
Li3 0.00016 0.00104 -0.00049
Li4 0.00196 0.00137 -0.00071
Li5 -0.00025 0.00380 -0.00132
Na1 -0.00046 0.00144 -0.00009
Na2 0.00061 -0.00063 -0.00075
Na3 -0.00041 -0.00149 0.00158
Na4 -0.00116 -0.00072 -0.00213
Na5 0.00026 0.00176 0.00205
Na6 0.00022 0.00039 0.00010
Na7 0.00113 0.00324 0.00195
Na8 -0.00056 -0.03891 0.00262
Na9 0.00054 0.00387 -0.00074
Na10 -0.00023 0.00189 0.00003
Na11 -0.00153 -0.00133 -0.00158
Na12 -0.00051 0.00055 -0.00028
Na13 0.00057 0.00087 -0.00014
Cl1 -0.00052 0.00111 0.00030
Cl2 0.00000 -0.00090 0.00039
Cl3 -0.00042 -0.00105 0.00057
Cl4 0.00101 0.00180 0.00389
Cl5 -0.00212 -0.00107 0.00047
Cl6 -0.00623 0.00864 0.00291
Cl7 0.00471 0.00581 -0.00684
Cl8 -0.00042 -0.00103 0.00023
Cl9 0.00057 -0.00343 0.00105
Cl10 0.00206 0.00309 0.00227
Cl11 0.00038 -0.00084 0.00018
Cl12 -0.00062 -0.00003 0.00047
Cl13 -0.00024 -0.00012 -0.00026
Cl14 0.00018 -0.00114 -0.00095
Cl15 0.00408 0.00474 -0.00852
Cl16 -0.00585 0.00888 0.00126
Cl17 0.00101 0.00013 0.00048
Cl18 -0.00146 -0.00196 0.00169
Cl19 -0.00040 0.00144 0.00067
Cl20 0.00154 0.00054 -0.00092
Cl21 -0.00073 0.00075 0.00061
Cl22 -0.00050 0.00126 0.00116
Cl23 0.00134 -0.00071 0.00041
Cl24 0.00067 0.00099 0.00045
Cu1 0.00168 0.00081 0.00017
Cu2 -0.00023 -0.00342 -0.00149
Cu3 -0.00076 -0.00035 -0.00135
Cu4 0.00123 -0.00056 0.00053
Ag1 -0.00020 -0.00083 -0.00066
Ag2 0.00057 0.00023 -0.00034

Na8 moved by -0.00001 -0.01500 0.00000
Li1 -0.00071 -0.00030 0.00028
Li2 -0.00045 0.00067 -0.00114
Li3 0.00010 -0.00053 -0.00059
Li4 -0.00055 0.00063 -0.00137
Li5 -0.00027 -0.00189 0.00091
Na1 0.00034 -0.00179 0.00014
Na2 -0.00029 -0.00166 0.00028
Na3 0.00063 0.00241 -0.00071
Na4 0.00201 0.00101 0.00051
Na5 -0.00040 -0.00160 -0.00264
Na6 0.00006 -0.00083 0.00045
Na7 0.00036 -0.00038 -0.00331
Na8 0.00119 0.03955 -0.00370
Na9 0.00013 -0.00283 0.00198
Na10 0.00091 -0.00196 -0.00016
Na11 0.00086 0.00094 0.00133
Na12 -0.00022 0.00032 -0.00050
Na13 -0.00053 -0.00042 0.00073
Cl1 -0.00057 0.00023 0.00116
Cl2 0.00024 -0.00009 0.00001
Cl3 -0.00138 0.00041 -0.00071
Cl4 -0.00335 -0.00410 -0.00148
Cl5 -0.00144 0.00214 0.00058
Cl6 0.00531 -0.00940 -0.00186
Cl7 -0.00380 -0.00858 0.00640
Cl8 -0.00047 0.00105 0.00026
Cl9 0.00186 0.00110 0.00122
Cl10 -0.00254 -0.00279 -0.00251
Cl11 -0.00014 0.00024 -0.00110
Cl12 -0.00005 0.00103 -0.00054
Cl13 -0.00020 -0.00132 0.00157
Cl14 0.00034 0.00090 -0.00076
Cl15 -0.00587 -0.00735 0.00553
Cl16 0.00529 -0.00955 -0.00181
Cl17 0.00075 0.00081 0.00163
Cl18 -0.00163 -0.00076 0.00121
Cl19 -0.00092 -0.00137 -0.00018
Cl20 0.00099 0.00117 -0.00127
Cl21 -0.00078 0.00144 0.00098
Cl22 0.00077 -0.00025 0.00074
Cl23 0.00121 0.00011 0.00029
Cl24 0.00149 -0.00004 0.00052
Cu1 -0.00106 0.00017 -0.00041
Cu2 0.00003 0.00335 -0.00242
Cu3 -0.00099 -0.00161 -0.00128
Cu4 0.00269 -0.00075 0.00279
Ag1 0.00140 0.00177 0.00053
Ag2 -0.00036 0.00070 -0.00157

Na8 moved by 0.00002 0.00218 0.01484
Li1 -0.00068 -0.00024 0.00097
Li2 0.00021 0.00073 0.00133
Li3 0.00023 0.00020 -0.00040
Li4 0.00142 0.00181 -0.00265
Li5 0.00025 -0.00026 -0.00109
Na1 -0.00028 0.00048 -0.00031
Na2 -0.00038 -0.00164 0.00036
Na3 -0.00173 0.00115 0.00111
Na4 0.00186 -0.00118 -0.00162
Na5 -0.00031 0.00261 0.00154
Na6 0.00015 -0.00051 0.00092
Na7 0.00052 0.00400 0.00114
Na8 0.00561 -0.00198 -0.04318
Na9 0.00097 -0.00005 -0.00036
Na10 0.00005 0.00046 -0.00028
Na11 0.00069 -0.00164 -0.00087
Na12 -0.00029 0.00044 0.00025
Na13 -0.00082 -0.00041 0.00102
Cl1 -0.00023 0.00039 -0.00065
Cl2 0.00027 -0.00057 -0.00083
Cl3 -0.00154 0.00030 -0.00052
Cl4 0.00368 0.00175 0.00848
Cl5 -0.00188 -0.00010 0.00105
Cl6 -0.00400 0.00380 0.00395
Cl7 -0.00392 -0.00737 0.00779
Cl8 -0.00044 0.00017 -0.00013
Cl9 0.00105 -0.00188 0.00213
Cl10 0.00606 0.00360 0.00790
Cl11 -0.00020 0.00026 -0.00062
Cl12 0.00018 0.00035 -0.00146
Cl13 0.00001 -0.00080 -0.00110
Cl14 0.00037 0.00025 -0.00115
Cl15 -0.00752 -0.00767 0.00846
Cl16 -0.00173 0.00190 0.00224
Cl17 0.00052 0.00001 0.00063
Cl18 -0.00124 -0.00138 0.00196
Cl19 -0.00080 0.00056 0.00140
Cl20 0.00205 0.00127 -0.00062
Cl21 -0.00088 0.00043 0.00058
Cl22 0.00009 0.00064 0.00026
Cl23 0.00119 -0.00026 -0.00013
Cl24 0.00100 0.00052 -0.00023
Cu1 0.00036 0.00083 -0.00272
Cu2 -0.00233 0.00012 -0.00194
Cu3 -0.00099 -0.00105 -0.00089
Cu4 0.00229 -0.00113 0.00389
Ag1 0.00016 -0.00005 0.00327
Ag2 0.00095 0.00112 0.00114

Na8 moved by -0.00002 -0.00218 -0.01484
Li1 -0.00063 -0.00009 -0.00015
Li2 -0.00068 0.00006 -0.00195
Li3 0.00003 0.00030 -0.00069
Li4 -0.00001 0.00018 0.00059
Li5 -0.00076 0.00219 0.00066
Na1 0.00016 -0.00082 0.00037
Na2 0.00069 -0.00065 -0.00083
Na3 0.00194 -0.00021 -0.00024
Na4 -0.00101 0.00146 0.00000
Na5 0.00017 -0.00247 -0.00210
Na6 0.00013 0.00007 -0.00037
Na7 0.00097 -0.00111 -0.00253
Na8 -0.00478 0.00317 0.04214
Na9 -0.00031 0.00105 0.00163
Na10 0.00064 -0.00053 0.00014
Na11 -0.00136 0.00127 0.00063
Na12 -0.00044 0.00042 -0.00103
Na13 0.00086 0.00085 -0.00043
Cl1 -0.00087 0.00096 0.00210
Cl2 -0.00003 -0.00044 0.00123
Cl3 -0.00026 -0.00094 0.00038
Cl4 -0.00569 -0.00385 -0.00582
Cl5 -0.00166 0.00117 0.00000
Cl6 0.00272 -0.00425 -0.00270
Cl7 0.00485 0.00473 -0.00815
Cl8 -0.00045 -0.00015 0.00061
Cl9 0.00136 -0.00047 0.00013
Cl10 -0.00704 -0.00356 -0.00863
Cl11 0.00043 -0.00086 -0.00032
Cl12 -0.00084 0.00065 0.00139
Cl13 -0.00044 -0.00065 0.00240
Cl14 0.00015 -0.00049 -0.00055
Cl15 0.00555 0.00476 -0.01132
Cl16 0.00166 -0.00314 -0.00294
Cl17 0.00123 0.00093 0.00149
Cl18 -0.00185 -0.00134 0.00094
Cl19 -0.00052 -0.00049 -0.00091
Cl20 0.00047 0.00043 -0.00157
Cl21 -0.00063 0.00177 0.00100
Cl22 0.00019 0.00037 0.00164
Cl23 0.00135 -0.00034 0.00084
Cl24 0.00116 0.00043 0.00120
Cu1 0.00025 0.00015 0.00247
Cu2 0.00215 -0.00020 -0.00197
Cu3 -0.00076 -0.00091 -0.00174
Cu4 0.00163 -0.00020 -0.00056
Ag1 0.00104 0.00102 -0.00344
Ag2 -0.00075 -0.00020 -0.00305

Na9 moved by 0.01500 0.00000 0.00000
Li1 0.00031 0.00025 0.00147
Li2 0.00017 0.00029 -0.00026
Li3 0.00149 0.00055 0.00039
Li4 0.00189 0.00024 -0.00103
Li5 -0.00273 0.00170 -0.00082
Na1 0.00308 0.00179 0.00048
Na2 0.00245 -0.00194 -0.00159
Na3 0.00112 0.00099 -0.00015
Na4 0.00079 0.00015 -0.00069
Na5 -0.00207 0.00056 0.00029
Na6 -0.00208 -0.00074 -0.00006
Na7 -0.00131 0.00072 -0.00087
Na8 -0.00149 0.00071 0.00006
Na9 -0.03585 -0.00210 0.00789
Na10 0.00374 -0.00074 -0.00230
Na11 0.00203 0.00157 0.00016
Na12 0.00078 0.00096 -0.00101
Na13 0.00036 0.00007 0.00033
Cl1 -0.00027 0.00052 0.00097
Cl2 0.00022 -0.00018 0.00029
Cl3 -0.00060 -0.00098 -0.00008
Cl4 -0.00100 -0.00067 0.00070
Cl5 0.00363 0.00270 0.00544
Cl6 -0.00049 -0.00017 0.00026
Cl7 0.00449 -0.00666 -0.00182
Cl8 0.00642 0.00414 -0.00517
Cl9 0.00620 -0.00651 -0.00070
Cl10 0.00024 0.00032 -0.00068
Cl11 0.00441 0.00097 0.00258
Cl12 0.00027 0.00099 -0.00032
Cl13 -0.00020 -0.00116 0.00070
Cl14 0.00081 0.00010 -0.00074
Cl15 -0.00044 -0.00139 -0.00123
Cl16 0.00610 0.00385 -0.00497
Cl17 -0.00004 0.00048 0.00100
Cl18 -0.00258 -0.00148 0.00151
Cl19 -0.00153 0.00018 0.00018
Cl20 -0.00100 0.00093 -0.00108
Cl21 -0.00168 0.00116 0.00054
Cl22 -0.00074 0.00057 0.00124
Cl23 -0.00010 -0.00018 -0.00002
Cl24 0.00071 0.00048 0.00048
Cu1 0.00220 -0.00050 0.00076
Cu2 0.00119 -0.00079 -0.00196
Cu3 0.00047 -0.00204 -0.00026
Cu4 0.00122 -0.00052 0.00165
Ag1 -0.00109 0.00045 -0.00063
Ag2 0.00050 0.00041 -0.00091

Na9 moved by -0.01500 0.00000 0.00000
Li1 -0.00162 -0.00058 -0.00065
Li2 -0.00064 0.00050 -0.00036
Li3 -0.00124 -0.00004 -0.00149
Li4 -0.00047 0.00175 -0.00105
Li5 0.00221 0.00022 0.00038
Na1 -0.00317 -0.00210 -0.00041
Na2 -0.00212 -0.00035 0.00109
Na3 -0.00090 -0.00005 0.00102
Na4 0.00005 0.00013 -0.00092
Na5 0.00192 -0.00039 -0.00083
Na6 0.00236 0.00030 0.00062
Na7 0.00280 0.00213 -0.00054
Na8 0.00214 0.00029 -0.00119
Na9 0.03645 0.00309 -0.00661
Na10 -0.00309 0.00069 0.00221
Na11 -0.00271 -0.00198 -0.00041
Na12 -0.00152 -0.00010 0.00023
Na13 -0.00033 0.00037 0.00025
Cl1 -0.00081 0.00082 0.00048
Cl2 0.00002 -0.00082 0.00012
Cl3 -0.00120 0.00034 -0.00005
Cl4 -0.00139 -0.00162 0.00166
Cl5 -0.00701 -0.00153 -0.00409
Cl6 -0.00087 -0.00022 0.00097
Cl7 -0.00369 0.00350 0.00161
Cl8 -0.00709 -0.00389 0.00535
Cl9 -0.00387 0.00440 0.00303
Cl10 -0.00070 -0.00006 0.00047
Cl11 -0.00438 -0.00165 -0.00379
Cl12 -0.00094 0.00002 0.00025
Cl13 -0.00024 -0.00028 0.00061
Cl14 -0.00030 -0.00034 -0.00097
Cl15 -0.00118 -0.00115 -0.00201
Cl16 -0.00632 -0.00533 0.00453
Cl17 0.00179 0.00045 0.00112
Cl18 -0.00051 -0.00124 0.00140
Cl19 0.00021 -0.00011 0.00031
Cl20 0.00352 0.00079 -0.00111
Cl21 0.00017 0.00103 0.00105
Cl22 0.00103 0.00043 0.00066
Cl23 0.00264 -0.00042 0.00073
Cl24 0.00145 0.00047 0.00049
Cu1 -0.00157 0.00148 -0.00099
Cu2 -0.00139 0.00073 -0.00196
Cu3 -0.00222 0.00008 -0.00238
Cu4 0.00271 -0.00079 0.00168
Ag1 0.00229 0.00050 0.00049
Ag2 -0.00030 0.00051 -0.00101

Na9 moved by 0.00001 0.01500 0.00000
Li1 -0.00061 -0.00059 0.00075
Li2 -0.00024 0.00050 -0.00037
Li3 0.00052 -0.00007 0.00014
Li4 -0.00076 0.00324 -0.00135
Li5 0.00047 0.00214 0.00253
Na1 0.00197 0.00032 0.00056
Na2 -0.00024 -0.00293 0.00054
Na3 0.00063 0.00133 -0.00034
Na4 0.00047 0.00084 -0.00089
Na5 0.00027 0.00416 -0.00220
Na6 -0.00043 -0.00133 -0.00037
Na7 0.00003 0.00025 -0.00179
Na8 0.00026 0.00382 -0.00159
Na9 -0.00221 -0.04048 0.00235
Na10 -0.00043 -0.00254 0.00066
Na11 0.00124 0.00062 0.00064
Na12 0.00014 0.00121 -0.00108
Na13 -0.00010 0.00043 0.00048
Cl1 -0.00047 -0.00023 0.00074
Cl2 0.00036 0.00032 -0.00055
Cl3 -0.00088 -0.00068 0.00002
Cl4 -0.00078 -0.00128 0.00197
Cl5 -0.00044 0.00333 0.00216
Cl6 -0.00132 -0.00251 0.00081
Cl7 -0.00376 0.00670 0.00230
Cl8 0.00332 0.00494 -0.00377
Cl9 -0.00422 0.01018 0.00399
Cl10 -0.00072 -0.00187 0.00014
Cl11 0.00135 0.00209 0.00064
Cl12 0.00021 0.00030 0.00046
Cl13 -0.00015 -0.00082 0.00097
Cl14 0.00055 0.00068 -0.00170
Cl15 -0.00081 -0.00242 -0.00175
Cl16 0.00479 0.00632 -0.00555
Cl17 0.00057 0.00103 0.00128
Cl18 -0.00101 -0.00150 0.00102
Cl19 -0.00088 -0.00083 0.00011
Cl20 0.00113 0.00193 -0.00109
Cl21 -0.00050 0.00059 0.00116
Cl22 0.00088 0.00011 0.00017
Cl23 0.00067 0.00020 0.00025
Cl24 0.00114 0.00003 0.00062
Cu1 -0.00063 -0.00032 -0.00136
Cu2 -0.00140 0.00216 -0.00219
Cu3 -0.00115 -0.00205 -0.00167
Cu4 0.00207 -0.00025 0.00160
Ag1 0.00107 0.00165 0.00158
Ag2 0.00005 0.00127 -0.00101

Na9 moved by -0.00001 -0.01500 0.00000
Li1 -0.00069 0.00027 0.00008
Li2 -0.00023 0.00029 -0.00025
Li3 -0.00027 0.00058 -0.00123
Li4 0.00217 -0.00125 -0.00072
Li5 -0.00098 -0.00021 -0.00293
Na1 -0.00208 -0.00068 -0.00050
Na2 0.00055 0.00065 -0.00101
Na3 -0.00041 -0.00039 0.00121
Na4 0.00038 -0.00056 -0.00072
Na5 -0.00040 -0.00393 0.00161
Na6 0.00071 0.00088 0.00093
Na7 0.00146 0.00261 0.00038
Na8 0.00039 -0.00287 0.00049
Na9 0.00301 0.04145 -0.00131
Na10 0.00112 0.00247 -0.00081
Na11 -0.00193 -0.00099 -0.00089
Na12 -0.00088 -0.00035 0.00031
Na13 0.00014 0.00001 0.00011
Cl1 -0.00061 0.00158 0.00072
Cl2 -0.00012 -0.00132 0.00096
Cl3 -0.00092 0.00004 -0.00015
Cl4 -0.00161 -0.00102 0.00038
Cl5 -0.00310 -0.00228 -0.00110
Cl6 -0.00005 0.00211 0.00042
Cl7 0.00489 -0.01019 -0.00262
Cl8 -0.00406 -0.00485 0.00409
Cl9 0.00613 -0.01178 -0.00148
Cl10 0.00027 0.00214 -0.00034
Cl11 -0.00113 -0.00267 -0.00157
Cl12 -0.00088 0.00071 -0.00053
Cl13 -0.00029 -0.00063 0.00034
Cl14 -0.00003 -0.00091 -0.00002
Cl15 -0.00082 -0.00012 -0.00149
Cl16 -0.00512 -0.00777 0.00516
Cl17 0.00118 -0.00010 0.00083
Cl18 -0.00207 -0.00121 0.00188
Cl19 -0.00045 0.00090 0.00038
Cl20 0.00139 -0.00023 -0.00110
Cl21 -0.00101 0.00161 0.00043
Cl22 -0.00060 0.00089 0.00173
Cl23 0.00187 -0.00080 0.00046
Cl24 0.00102 0.00091 0.00035
Cu1 0.00126 0.00132 0.00112
Cu2 0.00122 -0.00223 -0.00173
Cu3 -0.00059 0.00007 -0.00096
Cu4 0.00186 -0.00107 0.00172
Ag1 0.00013 -0.00071 -0.00174
Ag2 0.00016 -0.00035 -0.00091

Na9 moved by 0.00002 0.00218 0.01484
Li1 -0.00036 0.00021 0.00236
Li2 -0.00037 0.00035 0.00031
Li3 0.00124 0.00063 0.00169
Li4 -0.00004 0.00169 -0.00162
Li5 -0.00076 0.00355 0.00169
Na1 0.00060 0.00038 -0.00241
Na2 -0.00116 -0.00027 0.00016
Na3 -0.00043 -0.00007 0.00140
Na4 0.00044 0.00025 -0.00073
Na5 0.00066 -0.00121 -0.00138
Na6 0.00001 -0.00071 0.00456
Na7 0.00076 0.00018 0.00318
Na8 0.00111 -0.00036 -0.00152
Na9 0.00699 -0.00371 -0.03671
Na10 -0.00214 0.00046 0.00065
Na11 0.00000 0.00050 -0.00209
Na12 -0.00084 -0.00019 0.00057
Na13 -0.00013 0.00034 0.00110
Cl1 -0.00045 0.00089 0.00026
Cl2 0.00040 -0.00076 -0.00143
Cl3 -0.00098 -0.00092 -0.00145
Cl4 -0.00167 -0.00033 0.00105
Cl5 0.00276 0.00323 0.00884
Cl6 -0.00089 -0.00086 0.00149
Cl7 -0.00124 0.00156 0.00229
Cl8 -0.00487 -0.00323 0.00694
Cl9 -0.00107 0.00279 0.00424
Cl10 -0.00040 -0.00039 0.00082
Cl11 0.00327 0.00120 0.00501
Cl12 -0.00051 0.00144 -0.00084
Cl13 -0.00028 -0.00097 -0.00047
Cl14 0.00091 -0.00042 -0.00281
Cl15 -0.00085 -0.00118 -0.00223
Cl16 -0.00416 -0.00469 0.00588
Cl17 0.00089 0.00057 0.00030
Cl18 -0.00178 -0.00184 0.00123
Cl19 -0.00039 0.00022 0.00054
Cl20 0.00130 0.00102 0.00018
Cl21 -0.00006 0.00129 0.00124
Cl22 0.00023 0.00015 0.00082
Cl23 0.00078 -0.00024 -0.00094
Cl24 0.00099 0.00057 -0.00002
Cu1 0.00106 -0.00090 -0.00108
Cu2 -0.00095 0.00087 -0.00237
Cu3 0.00000 -0.00250 -0.00088
Cu4 0.00176 -0.00064 0.00237
Ag1 0.00049 0.00172 0.00070
Ag2 0.00013 0.00033 -0.00090

Na9 moved by -0.00002 -0.00218 -0.01484
Li1 -0.00095 -0.00054 -0.00153
Li2 -0.00010 0.00044 -0.00093
Li3 -0.00099 -0.00012 -0.00278
Li4 0.00146 0.00030 -0.00046
Li5 0.00024 -0.00159 -0.00211
Na1 -0.00073 -0.00073 0.00246
Na2 0.00148 -0.00202 -0.00063
Na3 0.00065 0.00100 -0.00053
Na4 0.00040 0.00003 -0.00089
Na5 -0.00080 0.00138 0.00084
Na6 0.00027 0.00029 -0.00407
Na7 0.00074 0.00265 -0.00453
Na8 -0.00045 0.00136 0.00039
Na9 -0.00648 0.00458 0.03785
Na10 0.00281 -0.00052 -0.00080
Na11 -0.00067 -0.00087 0.00186
Na12 0.00010 0.00105 -0.00134
Na13 0.00016 0.00010 -0.00052
Cl1 -0.00063 0.00046 0.00119
Cl2 -0.00017 -0.00024 0.00184
Cl3 -0.00082 0.00028 0.00131
Cl4 -0.00072 -0.00196 0.00130
Cl5 -0.00586 -0.00197 -0.00725
Cl6 -0.00046 0.00048 -0.00025
Cl7 0.00198 -0.00452 -0.00241
Cl8 0.00422 0.00345 -0.00664
Cl9 0.00342 -0.00506 -0.00200
Cl10 -0.00006 0.00066 -0.00103
Cl11 -0.00340 -0.00190 -0.00631
Cl12 -0.00016 -0.00044 0.00077
Cl13 -0.00016 -0.00047 0.00178
Cl14 -0.00039 0.00018 0.00110
Cl15 -0.00077 -0.00137 -0.00101
Cl16 0.00391 0.00324 -0.00643
Cl17 0.00086 0.00036 0.00182
Cl18 -0.00131 -0.00088 0.00168
Cl19 -0.00093 -0.00015 -0.00005
Cl20 0.00122 0.00069 -0.00236
Cl21 -0.00145 0.00090 0.00035
Cl22 0.00006 0.00086 0.00107
Cl23 0.00177 -0.00036 0.00165
Cl24 0.00118 0.00037 0.00100
Cu1 -0.00044 0.00188 0.00083
Cu2 0.00076 -0.00094 -0.00155
Cu3 -0.00175 0.00055 -0.00175
Cu4 0.00218 -0.00068 0.00095
Ag1 0.00071 -0.00078 -0.00084
Ag2 0.00007 0.00059 -0.00102

Na10 moved by 0.01500 0.00000 0.00000
Li1 -0.00330 -0.00121 0.00035
Li2 0.00090 0.00102 -0.00093
Li3 0.00300 -0.00032 -0.00227
Li4 -0.00196 0.00137 -0.00029
Li5 0.00261 0.00248 0.00047
Na1 0.00275 -0.00156 0.00165
Na2 0.00091 -0.00111 0.00058
Na3 -0.00202 0.00050 0.00111
Na4 0.00135 -0.00048 -0.00096
Na5 0.00083 0.00055 -0.00108
Na6 0.00112 -0.00002 0.00098
Na7 0.00344 0.00018 0.00080
Na8 0.00157 -0.00008 -0.00078
Na9 0.00376 -0.00028 -0.00179
Na10 -0.04153 0.00908 -0.00112
Na11 -0.00243 0.00004 -0.00053
Na12 -0.00004 0.00043 -0.00046
Na13 -0.00203 0.00070 -0.00020
Cl1 -0.00083 0.00060 0.00081
Cl2 -0.00085 -0.00026 0.00023
Cl3 -0.00197 -0.00039 0.00004
Cl4 -0.00213 -0.00120 0.00097
Cl5 -0.00480 0.00069 0.00049
Cl6 -0.00150 -0.00026 0.00049
Cl7 -0.00100 -0.00148 -0.00035
Cl8 -0.00136 0.00023 0.00027
Cl9 0.00640 0.00150 -0.00136
Cl10 -0.00002 -0.00023 0.00056
Cl11 0.00070 -0.00007 -0.00020
Cl12 -0.00005 0.00016 -0.00016
Cl13 0.00042 -0.00028 0.00017
Cl14 0.00563 0.00164 0.00390
Cl15 -0.00078 -0.00147 -0.00207
Cl16 0.00724 -0.00811 -0.00191
Cl17 0.00485 0.00223 -0.00183
Cl18 0.00690 -0.01088 -0.00038
Cl19 0.00012 0.00015 0.00011
Cl20 0.00733 0.00325 0.00437
Cl21 -0.00004 0.00149 0.00034
Cl22 0.00019 0.00009 0.00104
Cl23 0.00191 0.00000 0.00090
Cl24 0.00131 0.00036 0.00089
Cu1 0.00233 0.00159 -0.00002
Cu2 0.00029 0.00016 -0.00198
Cu3 -0.00190 -0.00114 -0.00152
Cu4 0.00235 -0.00068 0.00179
Ag1 0.00108 0.00056 -0.00007
Ag2 -0.00073 0.00045 -0.00108

Na10 moved by -0.01500 0.00000 0.00000
Li1 0.00199 0.00088 0.00045
Li2 -0.00137 -0.00022 0.00030
Li3 -0.00276 0.00083 0.00122
Li4 0.00337 0.00061 -0.00178
Li5 -0.00311 -0.00052 -0.00089
Na1 -0.00290 0.00124 -0.00162
Na2 -0.00059 -0.00118 -0.00106
Na3 0.00224 0.00045 -0.00024
Na4 -0.00050 0.00076 -0.00065
Na5 -0.00097 -0.00038 0.00053
Na6 -0.00084 -0.00042 -0.00044
Na7 -0.00193 0.00264 -0.00217
Na8 -0.00092 0.00106 -0.00035
Na9 -0.00307 0.00127 0.00300
Na10 0.04223 -0.00924 0.00105
Na11 0.00176 -0.00041 0.00029
Na12 -0.00069 0.00044 -0.00032
Na13 0.00207 -0.00027 0.00078
Cl1 -0.00025 0.00075 0.00064
Cl2 0.00109 -0.00073 0.00017
Cl3 0.00018 -0.00025 -0.00017
Cl4 -0.00026 -0.00110 0.00138
Cl5 0.00125 0.00037 0.00056
Cl6 0.00014 -0.00012 0.00075
Cl7 0.00170 -0.00144 0.00020
Cl8 0.00047 -0.00021 0.00023
Cl9 -0.00379 -0.00362 0.00344
Cl10 -0.00044 0.00050 -0.00077
Cl11 -0.00047 -0.00052 -0.00073
Cl12 -0.00061 0.00084 0.00009
Cl13 -0.00086 -0.00116 0.00114
Cl14 -0.00496 -0.00178 -0.00534
Cl15 -0.00084 -0.00107 -0.00118
Cl16 -0.00710 0.00646 0.00116
Cl17 -0.00321 -0.00142 0.00413
Cl18 -0.01019 0.00861 0.00337
Cl19 -0.00144 -0.00008 0.00038
Cl20 -0.00508 -0.00174 -0.00690
Cl21 -0.00147 0.00071 0.00124
Cl22 0.00009 0.00092 0.00087
Cl23 0.00064 -0.00060 -0.00020
Cl24 0.00086 0.00059 0.00008
Cu1 -0.00171 -0.00062 -0.00024
Cu2 -0.00047 -0.00024 -0.00194
Cu3 0.00015 -0.00083 -0.00110
Cu4 0.00158 -0.00063 0.00153
Ag1 0.00012 0.00039 -0.00007
Ag2 0.00093 0.00048 -0.00084

Na10 moved by 0.00001 0.01500 0.00000
Li1 -0.00160 -0.00175 -0.00019
Li2 0.00034 0.00131 -0.00098
Li3 -0.00055 -0.00228 0.00066
Li4 0.00071 0.00488 -0.00306
Li5 0.00154 0.00142 0.00078
Na1 -0.00158 -0.00132 -0.00143
Na2 0.00033 -0.00146 0.00042
Na3 0.00041 0.00443 -0.00146
Na4 -0.00032 0.00200 -0.00071
Na5 0.00043 0.00082 -0.00117
Na6 0.00037 -0.00045 0.00078
Na7 -0.00051 0.00034 -0.00218
Na8 -0.00039 0.00242 -0.00035
Na9 -0.00038 -0.00200 0.00150
Na10 0.00951 -0.04711 -0.00565
Na11 0.00012 0.00164 0.00216
Na12 -0.00052 0.00061 -0.00040
Na13 0.00053 0.00212 0.00273
Cl1 -0.00053 0.00023 0.00077
Cl2 -0.00044 0.00008 0.00028
Cl3 -0.00041 -0.00055 -0.00054
Cl4 -0.00102 -0.00166 0.00125
Cl5 -0.00186 0.00219 0.00057
Cl6 -0.00069 -0.00125 0.00099
Cl7 0.00047 -0.00187 -0.00072
Cl8 -0.00085 0.00058 0.00031
Cl9 0.00403 0.00405 -0.00123
Cl10 -0.00034 -0.00123 -0.00005
Cl11 0.00019 0.00047 -0.00131
Cl12 -0.00037 0.00032 0.00002
Cl13 0.00020 -0.00083 0.00160
Cl14 0.00193 0.00276 0.00119
Cl15 -0.00107 -0.00279 -0.00165
Cl16 -0.00714 0.01099 0.00158
Cl17 0.00239 0.00436 -0.00133
Cl18 -0.01153 0.01406 0.00421
Cl19 -0.00088 -0.00195 0.00033
Cl20 0.00384 0.00378 0.00199
Cl21 -0.00040 0.00084 0.00203
Cl22 0.00017 0.00002 0.00099
Cl23 0.00144 0.00060 -0.00026
Cl24 0.00113 -0.00066 0.00040
Cu1 0.00145 0.00102 0.00020
Cu2 0.00003 0.00071 -0.00210
Cu3 -0.00092 -0.00161 -0.00154
Cu4 0.00198 -0.00027 0.00176
Ag1 0.00055 0.00075 -0.00001
Ag2 0.00021 0.00124 -0.00118

Na10 moved by -0.00001 -0.01500 0.00000
Li1 0.00030 0.00143 0.00100
Li2 -0.00081 -0.00051 0.00035
Li3 0.00081 0.00277 -0.00175
Li4 0.00071 -0.00285 0.00096
Li5 -0.00204 0.00050 -0.00120
Na1 0.00146 0.00096 0.00149
Na2 -0.00001 -0.00082 -0.00089
Na3 -0.00019 -0.00355 0.00236
Na4 0.00116 -0.00172 -0.00091
Na5 -0.00057 -0.00064 0.00062
Na6 -0.00009 0.00000 -0.00023
Na7 0.00200 0.00252 0.00078
Na8 0.00105 -0.00143 -0.00078
Na9 0.00104 0.00301 -0.00023
Na10 -0.00878 0.04682 0.00556
Na11 -0.00079 -0.00203 -0.00243
Na12 -0.00022 0.00025 -0.00038
Na13 -0.00050 -0.00167 -0.00212
Cl1 -0.00056 0.00112 0.00069
Cl2 0.00068 -0.00108 0.00012
Cl3 -0.00139 -0.00009 0.00041
Cl4 -0.00137 -0.00063 0.00110
Cl5 -0.00169 -0.00112 0.00047
Cl6 -0.00066 0.00087 0.00024
Cl7 0.00022 -0.00105 0.00057
Cl8 -0.00005 -0.00056 0.00017
Cl9 -0.00140 -0.00621 0.00332
Cl10 -0.00012 0.00150 -0.00016
Cl11 0.00004 -0.00106 0.00038
Cl12 -0.00030 0.00069 -0.00009
Cl13 -0.00064 -0.00062 -0.00030
Cl14 -0.00140 -0.00302 -0.00289
Cl15 -0.00056 0.00025 -0.00160
Cl16 0.00767 -0.01294 -0.00241
Cl17 -0.00074 -0.00350 0.00358
Cl18 0.00773 -0.01595 -0.00110
Cl19 -0.00043 0.00202 0.00017
Cl20 -0.00139 -0.00207 -0.00425
Cl21 -0.00112 0.00136 -0.00044
Cl22 0.00011 0.00098 0.00092
Cl23 0.00111 -0.00119 0.00097
Cl24 0.00104 0.00160 0.00057
Cu1 -0.00084 -0.00003 -0.00045
Cu2 -0.00022 -0.00078 -0.00183
Cu3 -0.00083 -0.00036 -0.00109
Cu4 0.00195 -0.00105 0.00156
Ag1 0.00065 0.00021 -0.00014
Ag2 -0.00001 -0.00032 -0.00073

Na10 moved by 0.00002 0.00218 0.01484
Li1 -0.00075 -0.00101 0.00503
Li2 -0.00114 -0.00055 0.00062
Li3 -0.00187 0.00100 -0.00018
Li4 0.00150 -0.00001 -0.00179
Li5 0.00075 0.00199 -0.00279
Na1 0.00110 -0.00155 -0.00064
Na2 0.00048 -0.00098 0.00133
Na3 0.00081 -0.00066 -0.00068
Na4 0.00018 0.00067 -0.00110
Na5 -0.00034 -0.00021 0.00043
Na6 0.00073 0.00017 0.00201
Na7 0.00191 -0.00016 -0.00159
Na8 0.00005 0.00087 -0.00075
Na9 -0.00199 0.00087 0.00138
Na10 0.00055 -0.01233 -0.03158
Na11 -0.00055 0.00205 0.00125
Na12 -0.00036 0.00056 0.00028
Na13 -0.00033 0.00280 0.00158
Cl1 -0.00052 0.00077 0.00046
Cl2 0.00026 -0.00029 -0.00057
Cl3 -0.00114 -0.00084 -0.00012
Cl4 -0.00050 -0.00077 0.00160
Cl5 -0.00187 0.00096 0.00191
Cl6 -0.00036 -0.00019 0.00090
Cl7 -0.00008 -0.00185 -0.00059
Cl8 -0.00054 0.00013 -0.00041
Cl9 -0.00099 -0.00275 0.00476
Cl10 -0.00021 0.00029 -0.00061
Cl11 0.00051 -0.00066 -0.00246
Cl12 -0.00021 0.00027 -0.00087
Cl13 -0.00065 0.00017 -0.00032
Cl14 0.00512 0.00241 0.00778
Cl15 -0.00094 -0.00187 -0.00104
Cl16 -0.00251 0.00292 0.00242
Cl17 -0.00111 -0.00107 0.00595
Cl18 -0.00492 0.00351 0.00407
Cl19 -0.00060 -0.00079 0.00073
Cl20 0.00655 0.00378 0.00628
Cl21 -0.00106 0.00182 -0.00003
Cl22 0.00012 0.00034 0.00000
Cl23 0.00153 -0.00091 -0.00139
Cl24 0.00108 0.00071 0.00013
Cu1 0.00087 0.00108 -0.00204
Cu2 -0.00020 0.00013 -0.00188
Cu3 -0.00069 -0.00100 0.00010
Cu4 0.00182 -0.00045 0.00179
Ag1 0.00061 0.00050 0.00082
Ag2 -0.00009 0.00015 -0.00014

Na10 moved by -0.00002 -0.00218 -0.01484
Li1 -0.00056 0.00066 -0.00415
Li2 0.00067 0.00135 -0.00124
Li3 0.00211 -0.00049 -0.00092
Li4 -0.00008 0.00199 -0.00027
Li5 -0.00126 -0.00006 0.00235
Na1 -0.00122 0.00120 0.00071
Na2 -0.00017 -0.00131 -0.00179
Na3 -0.00059 0.00161 0.00154
Na4 0.00067 -0.00040 -0.00052
Na5 0.00020 0.00039 -0.00097
Na6 -0.00044 -0.00061 -0.00147
Na7 -0.00041 0.00301 0.00018
Na8 0.00060 0.00012 -0.00037
Na9 0.00267 0.00014 -0.00010
Na10 0.00019 0.01238 0.03099
Na11 -0.00013 -0.00246 -0.00149
Na12 -0.00038 0.00031 -0.00107
Na13 0.00036 -0.00232 -0.00100
Cl1 -0.00057 0.00058 0.00100
Cl2 -0.00002 -0.00071 0.00098
Cl3 -0.00066 0.00020 -0.00001
Cl4 -0.00189 -0.00152 0.00076
Cl5 -0.00167 0.00010 -0.00085
Cl6 -0.00100 -0.00019 0.00033
Cl7 0.00078 -0.00106 0.00044
Cl8 -0.00035 -0.00011 0.00090
Cl9 0.00348 0.00048 -0.00252
Cl10 -0.00025 -0.00002 0.00040
Cl11 -0.00029 0.00008 0.00154
Cl12 -0.00046 0.00073 0.00080
Cl13 0.00020 -0.00161 0.00163
Cl14 -0.00416 -0.00245 -0.00895
Cl15 -0.00068 -0.00067 -0.00220
Cl16 0.00245 -0.00418 -0.00305
Cl17 0.00267 0.00184 -0.00364
Cl18 0.00182 -0.00622 -0.00122
Cl19 -0.00072 0.00086 -0.00024
Cl20 -0.00443 -0.00229 -0.00878
Cl21 -0.00045 0.00036 0.00162
Cl22 0.00016 0.00066 0.00190
Cl23 0.00103 0.00031 0.00210
Cl24 0.00109 0.00024 0.00085
Cu1 -0.00025 -0.00010 0.00180
Cu2 0.00002 -0.00020 -0.00203
Cu3 -0.00105 -0.00095 -0.00274
Cu4 0.00211 -0.00086 0.00153
Ag1 0.00059 0.00045 -0.00097
Ag2 0.00029 0.00078 -0.00178

Na11 moved by 0.01500 0.00000 0.00000
Li1 -0.00211 -0.00057 0.00009
Li2 0.00062 0.00053 0.00075
Li3 0.00038 0.00015 -0.00080
Li4 -0.00130 0.00121 -0.00014
Li5 0.00030 0.00098 -0.00021
Na1 0.00052 -0.00093 0.00013
Na2 0.00266 -0.00261 0.00138
Na3 -0.00168 -0.00032 0.00044
Na4 0.00107 0.00047 -0.00132
Na5 0.00098 -0.00045 -0.00037
Na6 0.00096 0.00001 -0.00006
Na7 0.00193 0.00166 -0.00008
Na8 0.00315 -0.00071 0.00066
Na9 0.00271 0.00210 0.00073
Na10 -0.00176 0.00042 -0.00035
Na11 -0.04104 0.00123 0.00537
Na12 -0.00018 0.00063 -0.00034
Na13 -0.00059 0.00040 0.00004
Cl1 -0.00134 0.00062 0.00083
Cl2 -0.00063 -0.00031 0.00009
Cl3 -0.00121 -0.00031 0.00007
Cl4 -0.00200 -0.00094 0.00123
Cl5 -0.00292 0.00071 0.00074
Cl6 -0.00163 -0.00035 0.00064
Cl7 -0.00229 -0.00134 -0.00052
Cl8 -0.00120 0.00010 0.00005
Cl9 0.00122 -0.00123 0.00078
Cl10 0.00774 -0.00932 -0.00057
Cl11 0.00561 0.00552 -0.00545
Cl12 -0.00049 0.00025 0.00048
Cl13 0.00044 -0.00043 0.00099
Cl14 0.00032 -0.00047 -0.00077
Cl15 -0.00074 -0.00096 -0.00183
Cl16 0.00452 0.00083 0.00322
Cl17 0.00152 0.00063 0.00123
Cl18 -0.00136 -0.00154 0.00184
Cl19 0.00429 0.00537 -0.00490
Cl20 0.00822 -0.00643 -0.00348
Cl21 -0.00017 0.00126 0.00072
Cl22 0.00565 0.00181 0.00442
Cl23 0.00206 0.00004 0.00052
Cl24 0.00125 0.00011 0.00045
Cu1 0.00223 0.00040 -0.00092
Cu2 0.00377 0.00126 -0.00296
Cu3 -0.00221 -0.00022 -0.00155
Cu4 0.00235 -0.00063 0.00157
Ag1 0.00285 0.00047 -0.00138
Ag2 -0.00246 0.00090 -0.00145

Na11 moved by -0.01500 0.00000 0.00000
Li1 0.00081 0.00024 0.00074
Li2 -0.00109 0.00026 -0.00137
Li3 -0.00012 0.00036 -0.00029
Li4 0.00271 0.00079 -0.00194
Li5 -0.00081 0.00095 -0.00022
Na1 -0.00064 0.00058 -0.00007
Na2 -0.00237 0.00035 -0.00187
Na3 0.00190 0.00126 0.00042
Na4 -0.00022 -0.00019 -0.00030
Na5 -0.00112 0.00063 -0.00018
Na6 -0.00069 -0.00046 0.00061
Na7 -0.00045 0.00119 -0.00131
Na8 -0.00248 0.00168 -0.00176
Na9 -0.00203 -0.00107 0.00053
Na10 0.00244 -0.00049 0.00020
Na11 0.04064 -0.00152 -0.00566
Na12 -0.00056 0.00024 -0.00044
Na13 0.00062 0.00004 0.00055
Cl1 0.00025 0.00073 0.00063
Cl2 0.00087 -0.00069 0.00031
Cl3 -0.00059 -0.00034 -0.00020
Cl4 -0.00039 -0.00136 0.00112
Cl5 -0.00063 0.00035 0.00031
Cl6 0.00027 -0.00003 0.00059
Cl7 0.00297 -0.00158 0.00037
Cl8 0.00031 -0.00008 0.00044
Cl9 0.00119 -0.00112 0.00148
Cl10 -0.00799 0.00914 0.00030
Cl11 -0.00532 -0.00591 0.00435
Cl12 -0.00017 0.00076 -0.00055
Cl13 -0.00087 -0.00102 0.00032
Cl14 0.00020 0.00023 -0.00094
Cl15 -0.00088 -0.00158 -0.00142
Cl16 -0.00444 -0.00199 -0.00365
Cl17 0.00023 0.00030 0.00088
Cl18 -0.00173 -0.00119 0.00106
Cl19 -0.00566 -0.00546 0.00554
Cl20 -0.00599 0.00855 0.00145
Cl21 -0.00134 0.00094 0.00087
Cl22 -0.00563 -0.00096 -0.00280
Cl23 0.00048 -0.00064 0.00020
Cl24 0.00091 0.00084 0.00053
Cu1 -0.00162 0.00060 0.00068
Cu2 -0.00402 -0.00139 -0.00094
Cu3 0.00047 -0.00174 -0.00108
Cu4 0.00158 -0.00069 0.00175
Ag1 -0.00164 0.00047 0.00122
Ag2 0.00267 0.00004 -0.00046

Na11 moved by 0.00001 0.01500 0.00000
Li1 -0.00109 -0.00117 -0.00070
Li2 0.00003 0.00011 0.00053
Li3 0.00002 0.00037 -0.00054
Li4 0.00090 0.00413 -0.00191
Li5 -0.00019 0.00154 -0.00030
Na1 -0.00040 0.00132 0.00009
Na2 -0.00141 -0.00200 -0.00151
Na3 -0.00055 -0.00078 0.00005
Na4 0.00107 0.00068 -0.00146
Na5 -0.00066 0.00163 0.00004
Na6 0.00092 0.00031 -0.00047
Na7 0.00103 0.00128 -0.00008
Na8 -0.00065 -0.00064 -0.00186
Na9 0.00212 0.00130 0.00120
Na10 0.00056 0.00181 0.00195
Na11 0.00090 -0.04763 0.00507
Na12 -0.00034 0.00111 -0.00049
Na13 0.00000 0.00090 0.00000
Cl1 -0.00054 0.00032 0.00034
Cl2 -0.00016 -0.00001 0.00010
Cl3 -0.00082 -0.00079 0.00004
Cl4 -0.00182 -0.00067 0.00155
Cl5 -0.00147 0.00007 0.00012
Cl6 -0.00081 -0.00087 0.00079
Cl7 0.00068 -0.00029 0.00045
Cl8 -0.00046 -0.00064 0.00041
Cl9 0.00109 -0.00284 0.00121
Cl10 -0.00917 0.01336 0.00059
Cl11 0.00601 0.00832 -0.00726
Cl12 -0.00044 -0.00104 0.00010
Cl13 0.00002 0.00029 -0.00025
Cl14 0.00015 -0.00033 -0.00052
Cl15 -0.00049 -0.00137 -0.00111
Cl16 0.00116 0.00231 0.00114
Cl17 0.00099 0.00093 0.00028
Cl18 -0.00158 -0.00248 0.00155
Cl19 0.00350 0.00839 -0.00698
Cl20 -0.00541 0.01063 0.00165
Cl21 -0.00116 -0.00053 0.00088
Cl22 0.00235 0.00343 0.00276
Cl23 0.00185 -0.00075 0.00101
Cl24 0.00106 0.00023 0.00074
Cu1 -0.00033 -0.00173 0.00044
Cu2 0.00257 -0.00011 -0.00159
Cu3 -0.00124 0.00118 -0.00197
Cu4 0.00200 -0.00031 0.00154
Ag1 -0.00019 -0.00129 0.00090
Ag2 0.00041 0.00234 0.00145

Na11 moved by -0.00001 -0.01500 0.00000
Li1 -0.00022 0.00083 0.00152
Li2 -0.00050 0.00068 -0.00114
Li3 0.00024 0.00014 -0.00055
Li4 0.00051 -0.00217 -0.00015
Li5 -0.00033 0.00039 -0.00013
Na1 0.00028 -0.00167 -0.00002
Na2 0.00172 -0.00029 0.00103
Na3 0.00077 0.00172 0.00081
Na4 -0.00022 -0.00039 -0.00016
Na5 0.00052 -0.00145 -0.00059
Na6 -0.00064 -0.00075 0.00102
Na7 0.00046 0.00157 -0.00132
Na8 0.00130 0.00164 0.00074
Na9 -0.00144 -0.00030 0.00006
Na10 0.00012 -0.00186 -0.00206
Na11 -0.00181 0.04757 -0.00534
Na12 -0.00040 -0.00025 -0.00029
Na13 0.00004 -0.00045 0.00058
Cl1 -0.00055 0.00102 0.00111
Cl2 0.00040 -0.00099 0.00031
Cl3 -0.00098 0.00015 -0.00017
Cl4 -0.00056 -0.00162 0.00081
Cl5 -0.00207 0.00100 0.00093
Cl6 -0.00055 0.00049 0.00044
Cl7 0.00002 -0.00263 -0.00060
Cl8 -0.00043 0.00066 0.00008
Cl9 0.00131 0.00048 0.00105
Cl10 0.00936 -0.01384 -0.00093
Cl11 -0.00545 -0.00859 0.00593
Cl12 -0.00024 0.00205 -0.00017
Cl13 -0.00046 -0.00174 0.00157
Cl14 0.00036 0.00009 -0.00119
Cl15 -0.00114 -0.00117 -0.00214
Cl16 -0.00122 -0.00357 -0.00179
Cl17 0.00076 0.00001 0.00183
Cl18 -0.00151 -0.00024 0.00136
Cl19 -0.00509 -0.00858 0.00784
Cl20 0.00747 -0.00853 -0.00364
Cl21 -0.00035 0.00272 0.00070
Cl22 -0.00212 -0.00243 -0.00091
Cl23 0.00070 0.00015 -0.00030
Cl24 0.00111 0.00072 0.00023
Cu1 0.00095 0.00270 -0.00068
Cu2 -0.00276 0.00005 -0.00233
Cu3 -0.00050 -0.00313 -0.00067
Cu4 0.00194 -0.00101 0.00178
Ag1 0.00138 0.00225 -0.00105
Ag2 -0.00021 -0.00142 -0.00340

Na11 moved by 0.00002 0.00218 0.01484
Li1 -0.00065 -0.00089 0.00323
Li2 0.00014 0.00044 0.00148
Li3 0.00010 0.00038 0.00024
Li4 0.00154 0.00032 -0.00221
Li5 -0.00031 0.00113 -0.00006
Na1 -0.00022 0.00043 -0.00037
Na2 0.00161 -0.00249 -0.00100
Na3 -0.00013 -0.00043 0.00431
Na4 -0.00006 -0.00021 -0.00007
Na5 -0.00040 0.00038 -0.00057
Na6 -0.00035 -0.00050 0.00093
Na7 0.00132 0.00174 0.00121
Na8 0.00159 -0.00112 -0.00129
Na9 0.00088 0.00138 -0.00138
Na10 -0.00004 0.00252 0.00126
Na11 0.00528 -0.00200 -0.03335
Na12 -0.00016 0.00060 -0.00031
Na13 -0.00007 0.00021 0.00099
Cl1 -0.00068 0.00044 0.00042
Cl2 -0.00002 -0.00031 -0.00042
Cl3 -0.00096 -0.00037 -0.00051
Cl4 -0.00142 -0.00107 0.00078
Cl5 -0.00193 -0.00009 0.00019
Cl6 -0.00005 0.00009 0.00120
Cl7 0.00028 -0.00084 0.00134
Cl8 -0.00004 0.00001 0.00072
Cl9 0.00120 -0.00185 0.00179
Cl10 -0.00287 0.00422 0.00162
Cl11 -0.00398 -0.00567 0.00565
Cl12 -0.00005 0.00088 -0.00056
Cl13 0.00031 -0.00096 -0.00139
Cl14 0.00033 -0.00034 -0.00187
Cl15 -0.00108 -0.00073 -0.00230
Cl16 0.00371 0.00162 0.00642
Cl17 0.00120 0.00029 -0.00052
Cl18 -0.00150 -0.00118 0.00100
Cl19 -0.00440 -0.00610 0.00804
Cl20 -0.00205 0.00530 0.00176
Cl21 -0.00090 0.00062 0.00134
Cl22 0.00395 0.00210 0.00681
Cl23 0.00083 0.00018 -0.00038
Cl24 0.00093 0.00027 -0.00070
Cu1 -0.00102 0.00066 0.00008
Cu2 -0.00033 -0.00002 -0.00527
Cu3 -0.00022 -0.00192 -0.00110
Cu4 0.00186 -0.00058 0.00232
Ag1 -0.00075 0.00064 0.00013
Ag2 -0.00041 0.00284 0.00037

Na11 moved by -0.00002 -0.00218 -0.01484
Li1 -0.00065 0.00059 -0.00244
Li2 -0.00062 0.00036 -0.00209
Li3 0.00016 0.00013 -0.00133
Li4 -0.00012 0.00168 0.00013
Li5 -0.00020 0.00080 -0.00037
Na1 0.00010 -0.00079 0.00043
Na2 -0.00130 0.00021 0.00054
Na3 0.00034 0.00135 -0.00340
Na4 0.00091 0.00050 -0.00155
Na5 0.00025 -0.00019 0.00001
Na6 0.00063 0.00005 -0.00038
Na7 0.00018 0.00111 -0.00261
Na8 -0.00093 0.00210 0.00016
Na9 -0.00022 -0.00038 0.00263
Na10 0.00072 -0.00256 -0.00139
Na11 -0.00589 0.00154 0.03277
Na12 -0.00057 0.00026 -0.00047
Na13 0.00010 0.00023 -0.00041
Cl1 -0.00041 0.00091 0.00103
Cl2 0.00026 -0.00069 0.00082
Cl3 -0.00084 -0.00027 0.00038
Cl4 -0.00097 -0.00123 0.00158
Cl5 -0.00162 0.00116 0.00086
Cl6 -0.00131 -0.00047 0.00003
Cl7 0.00042 -0.00207 -0.00148
Cl8 -0.00085 0.00001 -0.00024
Cl9 0.00121 -0.00051 0.00047
Cl10 0.00239 -0.00393 -0.00179
Cl11 0.00435 0.00530 -0.00666
Cl12 -0.00062 0.00013 0.00048
Cl13 -0.00077 -0.00048 0.00272
Cl14 0.00018 0.00010 0.00016
Cl15 -0.00055 -0.00181 -0.00095
Cl16 -0.00340 -0.00268 -0.00663
Cl17 0.00056 0.00064 0.00263
Cl18 -0.00159 -0.00155 0.00191
Cl19 0.00290 0.00591 -0.00738
Cl20 0.00449 -0.00352 -0.00396
Cl21 -0.00061 0.00158 0.00024
Cl22 -0.00401 -0.00126 -0.00518
Cl23 0.00171 -0.00079 0.00109
Cl24 0.00124 0.00068 0.00168
Cu1 0.00163 0.00033 -0.00034
Cu2 0.00016 -0.00004 0.00135
Cu3 -0.00152 -0.00005 -0.00152
Cu4 0.00207 -0.00073 0.00101
Ag1 0.00196 0.00031 -0.00026
Ag2 0.00061 -0.00195 -0.00229

Na12 moved by 0.01500 0.00000 0.00000
Li1 0.00051 -0.00098 0.00005
Li2 -0.00263 0.00068 0.00027
Li3 -0.00195 0.00071 -0.00102
Li4 0.00182 0.00169 0.00008
Li5 0.00098 0.00141 0.00054
Na1 -0.00222 -0.00066 -0.00024
Na2 -0.00186 -0.00070 0.00034
Na3 0.00110 0.00083 -0.00013
Na4 -0.00147 -0.00046 -0.00099
Na5 0.00300 -0.00079 -0.00219
Na6 0.00279 0.00147 0.00064
Na7 0.00115 0.00139 -0.00057
Na8 0.00060 0.00035 -0.00046
Na9 0.00148 0.00102 0.00008
Na10 0.00067 -0.00018 -0.00004
Na11 -0.00015 -0.00016 0.00008
Na12 -0.03956 -0.00148 0.00677
Na13 0.00281 -0.00032 -0.00163
Cl1 0.00549 -0.00531 0.00087
Cl2 0.00073 -0.00059 -0.00001
Cl3 0.00220 0.00134 0.00243
Cl4 -0.00055 -0.00107 0.00099
Cl5 -0.00164 -0.00007 0.00050
Cl6 -0.00017 0.00029 0.00102
Cl7 0.00058 -0.00175 0.00026
Cl8 0.00625 0.00454 -0.00509
Cl9 0.00006 -0.00110 0.00090
Cl10 -0.00121 -0.00011 -0.00009
Cl11 -0.00088 -0.00036 -0.00055
Cl12 -0.00312 0.00043 0.00037
Cl13 -0.00137 -0.00068 0.00061
Cl14 -0.00072 -0.00030 -0.00063
Cl15 -0.00175 -0.00120 -0.00152
Cl16 -0.00033 -0.00064 -0.00033
Cl17 0.00109 0.00055 0.00162
Cl18 -0.00102 -0.00116 0.00153
Cl19 -0.00045 -0.00026 0.00044
Cl20 0.00186 0.00100 -0.00121
Cl21 0.00398 0.00153 0.00597
Cl22 0.00096 -0.00002 0.00057
Cl23 0.00542 -0.00473 -0.00133
Cl24 0.00787 0.00604 -0.00666
Cu1 -0.00031 0.00060 -0.00025
Cu2 -0.00094 -0.00012 -0.00176
Cu3 0.00171 -0.00159 -0.00107
Cu4 0.00458 -0.00075 0.00211
Ag1 0.00196 -0.00073 -0.00066
Ag2 0.00267 0.00238 -0.00062

Na12 moved by -0.01500 0.00000 0.00000
Li1 -0.00182 0.00066 0.00077
Li2 0.00216 0.00010 -0.00089
Li3 0.00221 -0.00020 -0.00006
Li4 -0.00040 0.00030 -0.00215
Li5 -0.00149 0.00052 -0.00096
Na1 0.00210 0.00032 0.00028
Na2 0.00218 -0.00157 -0.00082
Na3 -0.00089 0.00011 0.00100
Na4 0.00232 0.00075 -0.00061
Na5 -0.00317 0.00098 0.00167
Na6 -0.00253 -0.00195 -0.00010
Na7 0.00035 0.00146 -0.00083
Na8 0.00006 0.00064 -0.00066
Na9 -0.00081 -0.00001 0.00118
Na10 0.00001 0.00011 -0.00010
Na11 -0.00053 -0.00022 -0.00032
Na12 0.03890 0.00222 -0.00760
Na13 -0.00276 0.00075 0.00218
Cl1 -0.00684 0.00705 0.00055
Cl2 -0.00049 -0.00041 0.00042
Cl3 -0.00411 -0.00206 -0.00275
Cl4 -0.00184 -0.00123 0.00136
Cl5 -0.00191 0.00114 0.00055
Cl6 -0.00120 -0.00067 0.00021
Cl7 0.00011 -0.00116 -0.00040
Cl8 -0.00734 -0.00478 0.00587
Cl9 0.00234 -0.00125 0.00136
Cl10 0.00075 0.00038 -0.00012
Cl11 0.00111 -0.00024 -0.00038
Cl12 0.00246 0.00057 -0.00044
Cl13 0.00093 -0.00077 0.00071
Cl14 0.00124 0.00006 -0.00107
Cl15 0.00012 -0.00133 -0.00173
Cl16 0.00026 -0.00061 -0.00034
Cl17 0.00066 0.00038 0.00049
Cl18 -0.00207 -0.00156 0.00137
Cl19 -0.00087 0.00032 0.00005
Cl20 0.00066 0.00071 -0.00098
Cl21 -0.00525 0.00070 -0.00406
Cl22 -0.00068 0.00102 0.00134
Cl23 -0.00275 0.00389 0.00198
Cl24 -0.00555 -0.00484 0.00735
Cu1 0.00093 0.00038 0.00001
Cu2 0.00076 0.00005 -0.00216
Cu3 -0.00344 -0.00039 -0.00155
Cu4 -0.00066 -0.00055 0.00120
Ag1 -0.00076 0.00167 0.00051
Ag2 -0.00246 -0.00143 -0.00130

Na12 moved by 0.00001 0.01500 0.00000
Li1 -0.00178 0.00198 0.00074
Li2 -0.00018 0.00372 -0.00155
Li3 0.00058 0.00163 0.00117
Li4 0.00069 0.00051 -0.00088
Li5 0.00018 0.00078 0.00027
Na1 -0.00064 -0.00103 -0.00091
Na2 0.00023 0.00276 -0.00172
Na3 0.00060 0.00126 -0.00025
Na4 -0.00018 -0.00108 -0.00158
Na5 -0.00068 -0.00183 0.00071
Na6 0.00195 0.00050 0.00088
Na7 0.00080 0.00215 -0.00086
Na8 0.00026 0.00061 -0.00057
Na9 0.00086 0.00128 -0.00012
Na10 0.00034 0.00015 0.00003
Na11 -0.00014 0.00049 -0.00005
Na12 -0.00218 -0.03581 0.01078
Na13 -0.00060 -0.00189 0.00107
Cl1 -0.00674 0.00979 0.00029
Cl2 -0.00043 -0.00249 0.00020
Cl3 -0.00030 0.00267 0.00120
Cl4 -0.00108 -0.00166 0.00175
Cl5 -0.00172 0.00012 0.00072
Cl6 -0.00048 0.00031 -0.00008
Cl7 0.00049 -0.00227 -0.00003
Cl8 0.00409 0.00608 -0.00460
Cl9 0.00083 -0.00072 0.00125
Cl10 -0.00002 0.00024 -0.00045
Cl11 0.00058 -0.00093 -0.00002
Cl12 -0.00020 0.00209 -0.00040
Cl13 -0.00005 -0.00174 0.00092
Cl14 0.00060 -0.00036 -0.00121
Cl15 -0.00143 -0.00051 -0.00171
Cl16 -0.00002 -0.00101 -0.00017
Cl17 0.00086 -0.00098 0.00083
Cl18 -0.00134 -0.00081 0.00085
Cl19 -0.00063 0.00002 0.00049
Cl20 0.00145 0.00031 -0.00075
Cl21 0.00006 0.00284 0.00153
Cl22 -0.00019 -0.00127 0.00044
Cl23 -0.00187 0.00740 0.00239
Cl24 0.00667 0.00770 -0.00685
Cu1 0.00045 0.00110 -0.00020
Cu2 -0.00040 0.00020 -0.00147
Cu3 -0.00269 -0.00224 -0.00316
Cu4 0.00147 -0.00325 0.00065
Ag1 -0.00002 0.00243 0.00045
Ag2 0.00196 0.00077 0.00000

Na12 moved by -0.00001 -0.01500 0.00000
Li1 0.00048 -0.00231 0.00008
Li2 -0.00029 -0.00290 0.00091
Li3 -0.00033 -0.00112 -0.00228
Li4 0.00072 0.00147 -0.00120
Li5 -0.00069 0.00115 -0.00069
Na1 0.00052 0.00069 0.00096
Na2 0.00008 -0.00509 0.00127
Na3 -0.00038 -0.00032 0.00113
Na4 0.00103 0.00136 -0.00003
Na5 0.00054 0.00200 -0.00126
Na6 -0.00169 -0.00094 -0.00033
Na7 0.00069 0.00070 -0.00053
Na8 0.00039 0.00038 -0.00056
Na9 -0.00020 -0.00027 0.00137
Na10 0.00035 -0.00021 -0.00017
Na11 -0.00053 -0.00087 -0.00019
Na12 0.00155 0.03674 -0.01120
Na13 0.00063 0.00234 -0.00048
Cl1 0.00518 -0.00798 0.00112
Cl2 0.00068 0.00150 0.00021
Cl3 -0.00153 -0.00330 -0.00137
Cl4 -0.00131 -0.00063 0.00061
Cl5 -0.00183 0.00094 0.00033
Cl6 -0.00088 -0.00068 0.00131
Cl7 0.00021 -0.00065 -0.00012
Cl8 -0.00520 -0.00618 0.00532
Cl9 0.00158 -0.00163 0.00102
Cl10 -0.00044 0.00003 0.00024
Cl11 -0.00035 0.00034 -0.00091
Cl12 -0.00047 -0.00108 0.00033
Cl13 -0.00040 0.00029 0.00039
Cl14 -0.00009 0.00012 -0.00049
Cl15 -0.00019 -0.00203 -0.00154
Cl16 -0.00005 -0.00024 -0.00051
Cl17 0.00088 0.00192 0.00128
Cl18 -0.00175 -0.00191 0.00206
Cl19 -0.00070 0.00005 0.00001
Cl20 0.00107 0.00139 -0.00145
Cl21 -0.00160 -0.00066 0.00001
Cl22 0.00046 0.00226 0.00145
Cl23 0.00483 -0.00855 -0.00182
Cl24 -0.00424 -0.00659 0.00753
Cu1 0.00017 -0.00011 -0.00004
Cu2 0.00022 -0.00027 -0.00243
Cu3 0.00095 0.00029 0.00054
Cu4 0.00247 0.00192 0.00267
Ag1 0.00122 -0.00149 -0.00059
Ag2 -0.00175 0.00014 -0.00192

Na12 moved by 0.00002 0.00218 0.01484
Li1 -0.00105 0.00029 0.00017
Li2 0.00048 -0.00056 -0.00102
Li3 -0.00027 0.00220 0.00042
Li4 0.00122 0.00172 0.00069
Li5 0.00088 0.00154 0.00173
Na1 -0.00007 -0.00107 0.00401
Na2 0.00082 -0.00220 -0.00125
Na3 -0.00036 -0.00008 0.00121
Na4 0.00038 -0.00082 0.00306
Na5 -0.00227 0.00105 0.00005
Na6 0.00063 0.00019 -0.00191
Na7 0.00075 0.00155 -0.00060
Na8 0.00011 0.00063 0.00006
Na9 -0.00020 -0.00007 0.00158
Na10 0.00027 -0.00002 0.00062
Na11 -0.00026 -0.00019 -0.00002
Na12 0.00633 0.00614 -0.03359
Na13 -0.00196 0.00084 0.00084
Cl1 -0.00116 0.00128 0.00226
Cl2 -0.00008 -0.00097 0.00082
Cl3 0.00073 0.00203 0.00524
Cl4 -0.00142 -0.00093 0.00067
Cl5 -0.00181 0.00003 -0.00076
Cl6 -0.00031 -0.00101 -0.00121
Cl7 0.00034 -0.00115 -0.00017
Cl8 -0.00509 -0.00393 0.00695
Cl9 0.00098 -0.00116 0.00007
Cl10 -0.00058 -0.00035 -0.00018
Cl11 0.00079 -0.00027 0.00023
Cl12 -0.00059 0.00030 0.00140
Cl13 0.00016 -0.00045 0.00098
Cl14 -0.00005 -0.00051 -0.00096
Cl15 -0.00117 -0.00087 -0.00211
Cl16 -0.00005 -0.00053 -0.00072
Cl17 0.00085 0.00065 0.00073
Cl18 -0.00104 -0.00174 -0.00034
Cl19 -0.00081 -0.00007 -0.00055
Cl20 0.00114 0.00127 -0.00166
Cl21 0.00304 0.00171 0.00808
Cl22 -0.00008 0.00004 0.00161
Cl23 -0.00002 0.00223 0.00320
Cl24 -0.00390 -0.00438 0.00847
Cu1 0.00016 0.00054 0.00046
Cu2 0.00022 0.00045 -0.00180
Cu3 -0.00042 -0.00237 -0.00362
Cu4 0.00367 -0.00260 0.00073
Ag1 0.00065 0.00044 -0.00058
Ag2 0.00043 0.00119 -0.00329

Na12 moved by -0.00002 -0.00218 -0.01484
Li1 -0.00026 -0.00061 0.00065
Li2 -0.00095 0.00134 0.00040
Li3 0.00053 -0.00172 -0.00150
Li4 0.00020 0.00027 -0.00277
Li5 -0.00140 0.00039 -0.00216
Na1 -0.00006 0.00070 -0.00390
Na2 -0.00050 -0.00007 0.00077
Na3 0.00058 0.00101 -0.00033
Na4 0.00047 0.00112 -0.00473
Na5 0.00211 -0.00088 -0.00062
Na6 -0.00035 -0.00063 0.00247
Na7 0.00074 0.00130 -0.00079
Na8 0.00054 0.00036 -0.00118
Na9 0.00086 0.00108 -0.00032
Na10 0.00041 -0.00005 -0.00076
Na11 -0.00041 -0.00019 -0.00023
Na12 -0.00722 -0.00505 0.03288
Na13 0.00202 -0.00040 -0.00025
Cl1 0.00012 0.00000 -0.00082
Cl2 0.00032 -0.00003 -0.00042
Cl3 -0.00284 -0.00285 -0.00580
Cl4 -0.00097 -0.00137 0.00168
Cl5 -0.00173 0.00104 0.00181
Cl6 -0.00104 0.00062 0.00243
Cl7 0.00036 -0.00177 0.00003
Cl8 0.00398 0.00374 -0.00631
Cl9 0.00143 -0.00118 0.00219
Cl10 0.00011 0.00062 -0.00002
Cl11 -0.00056 -0.00032 -0.00116
Cl12 -0.00008 0.00071 -0.00147
Cl13 -0.00060 -0.00099 0.00033
Cl14 0.00057 0.00028 -0.00075
Cl15 -0.00045 -0.00168 -0.00113
Cl16 -0.00002 -0.00072 0.00004
Cl17 0.00090 0.00028 0.00138
Cl18 -0.00206 -0.00098 0.00325
Cl19 -0.00051 0.00014 0.00104
Cl20 0.00138 0.00043 -0.00053
Cl21 -0.00417 0.00052 -0.00611
Cl22 0.00036 0.00096 0.00030
Cl23 0.00260 -0.00286 -0.00247
Cl24 0.00630 0.00558 -0.00766
Cu1 0.00046 0.00044 -0.00070
Cu2 -0.00040 -0.00051 -0.00212
Cu3 -0.00133 0.00041 0.00097
Cu4 0.00026 0.00130 0.00260
Ag1 0.00055 0.00051 0.00043
Ag2 -0.00023 -0.00027 0.00136

Na13 moved by 0.01500 0.00000 0.00000
Li1 -0.00326 0.00006 0.00130
Li2 0.00109 -0.00043 -0.00055
Li3 0.00244 0.00164 -0.00042
Li4 -0.00114 0.00041 -0.00072
Li5 0.00272 -0.00011 -0.00195
Na1 0.00091 0.00008 0.00076
Na2 0.00100 -0.00076 -0.00078
Na3 -0.00211 0.00061 0.00093
Na4 0.00349 -0.00121 0.00072
Na5 0.00069 0.00031 0.00024
Na6 0.00224 -0.00125 0.00164
Na7 0.00167 0.00091 -0.00080
Na8 0.00120 0.00104 -0.00149
Na9 0.00067 0.00038 0.00050
Na10 -0.00171 0.00049 -0.00048
Na11 -0.00094 -0.00021 -0.00020
Na12 0.00241 -0.00018 -0.00230
Na13 -0.04330 -0.00061 -0.00307
Cl1 -0.00142 0.00067 0.00083
Cl2 -0.00078 -0.00055 0.00009
Cl3 -0.00377 0.00005 -0.00015
Cl4 -0.00209 -0.00121 0.00113
Cl5 -0.00286 0.00049 0.00069
Cl6 -0.00143 -0.00003 0.00057
Cl7 -0.00001 -0.00149 -0.00007
Cl8 -0.00130 0.00019 0.00025
Cl9 0.00171 -0.00086 0.00188
Cl10 -0.00003 -0.00020 -0.00013
Cl11 0.00091 0.00006 -0.00067
Cl12 0.00659 0.00229 0.00705
Cl13 0.00044 -0.00046 0.00015
Cl14 0.00654 -0.00641 -0.00203
Cl15 0.00642 0.00376 -0.00684
Cl16 0.00023 -0.00077 0.00012
Cl17 0.00134 0.00023 0.00072
Cl18 0.00545 0.00142 0.00852
Cl19 -0.00034 0.00058 -0.00024
Cl20 0.00125 0.00057 -0.00116
Cl21 0.00013 0.00139 0.00072
Cl22 -0.00002 0.00063 0.00140
Cl23 0.00728 0.00347 -0.00309
Cl24 0.00714 -0.00439 -0.00001
Cu1 0.00066 0.00049 -0.00011
Cu2 0.00028 -0.00003 -0.00201
Cu3 -0.00358 -0.00219 -0.00170
Cu4 0.00448 -0.00030 0.00239
Ag1 0.00088 0.00067 0.00003
Ag2 -0.00215 0.00075 -0.00165

Na13 moved by -0.01500 0.00000 0.00000
Li1 0.00195 -0.00037 -0.00049
Li2 -0.00156 0.00122 -0.00007
Li3 -0.00219 -0.00116 -0.00068
Li4 0.00256 0.00159 -0.00135
Li5 -0.00321 0.00202 0.00149
Na1 -0.00103 -0.00043 -0.00070
Na2 -0.00068 -0.00152 0.00031
Na3 0.00233 0.00031 -0.00006
Na4 -0.00267 0.00151 -0.00237
Na5 -0.00084 -0.00014 -0.00079
Na6 -0.00195 0.00079 -0.00107
Na7 -0.00018 0.00194 -0.00059
Na8 -0.00054 -0.00005 0.00037
Na9 -0.00001 0.00062 0.00076
Na10 0.00239 -0.00054 0.00035
Na11 0.00027 -0.00017 -0.00004
Na12 -0.00316 0.00105 0.00155
Na13 0.04318 0.00100 0.00374
Cl1 0.00033 0.00068 0.00063
Cl2 0.00101 -0.00045 0.00031
Cl3 0.00198 -0.00069 0.00002
Cl4 -0.00030 -0.00109 0.00123
Cl5 -0.00069 0.00058 0.00036
Cl6 0.00007 -0.00035 0.00067
Cl7 0.00070 -0.00143 -0.00008
Cl8 0.00041 -0.00017 0.00023
Cl9 0.00070 -0.00149 0.00038
Cl10 -0.00043 0.00046 -0.00008
Cl11 -0.00068 -0.00065 -0.00026
Cl12 -0.00708 -0.00118 -0.00678
Cl13 -0.00088 -0.00099 0.00116
Cl14 -0.00586 0.00584 0.00026
Cl15 -0.00770 -0.00598 0.00330
Cl16 -0.00030 -0.00049 -0.00079
Cl17 0.00041 0.00070 0.00140
Cl18 -0.00873 -0.00429 -0.00598
Cl19 -0.00098 -0.00052 0.00074
Cl20 0.00127 0.00114 -0.00103
Cl21 -0.00164 0.00081 0.00086
Cl22 0.00030 0.00038 0.00050
Cl23 -0.00489 -0.00429 0.00402
Cl24 -0.00515 0.00567 0.00106
Cu1 -0.00004 0.00050 -0.00013
Cu2 -0.00046 -0.00004 -0.00191
Cu3 0.00183 0.00024 -0.00094
Cu4 -0.00054 -0.00100 0.00094
Ag1 0.00032 0.00028 -0.00017
Ag2 0.00235 0.00017 -0.00028

Na13 moved by 0.00001 0.01500 0.00000
Li1 -0.00034 0.00392 -0.00121
Li2 -0.00102 0.00261 -0.00030
Li3 0.00166 0.00090 -0.00013
Li4 0.00027 -0.00023 -0.00108
Li5 -0.00160 -0.00149 0.00095
Na1 0.00019 -0.00024 0.00057
Na2 0.00066 -0.00033 -0.00097
Na3 0.00035 0.00477 -0.00115
Na4 -0.00071 -0.00104 -0.00222
Na5 0.00002 -0.00021 0.00022
Na6 -0.00113 -0.00109 -0.00110
Na7 0.00005 0.00324 -0.00055
Na8 0.00065 0.00114 -0.00129
Na9 0.00018 0.00071 0.00072
Na10 0.00083 0.00186 0.00222
Na11 -0.00016 0.00048 -0.00023
Na12 -0.00090 -0.00169 0.00054
Na13 -0.00080 -0.04092 -0.00147
Cl1 0.00010 0.00063 0.00043
Cl2 0.00017 -0.00136 0.00053
Cl3 -0.00126 0.00139 -0.00009
Cl4 -0.00110 -0.00193 0.00154
Cl5 -0.00130 0.00026 0.00010
Cl6 -0.00092 0.00028 0.00065
Cl7 0.00045 -0.00173 0.00006
Cl8 -0.00085 0.00044 0.00028
Cl9 0.00155 -0.00037 0.00031
Cl10 -0.00027 0.00009 0.00002
Cl11 0.00061 -0.00047 0.00028
Cl12 0.00204 0.00281 0.00279
Cl13 -0.00072 -0.00271 0.00087
Cl14 -0.00545 0.01005 0.00043
Cl15 0.00346 0.00428 -0.00561
Cl16 0.00000 -0.00178 -0.00042
Cl17 0.00025 -0.00168 0.00105
Cl18 0.00132 0.00201 0.00533
Cl19 -0.00006 -0.00008 0.00122
Cl20 0.00118 0.00043 -0.00113
Cl21 -0.00041 0.00204 0.00014
Cl22 0.00033 -0.00052 0.00076
Cl23 0.00544 0.00550 -0.00314
Cl24 -0.00517 0.00956 0.00126
Cu1 0.00037 0.00111 -0.00016
Cu2 -0.00050 0.00000 -0.00210
Cu3 -0.00230 -0.00241 -0.00261
Cu4 0.00331 -0.00125 0.00246
Ag1 0.00068 0.00118 -0.00013
Ag2 0.00085 0.00181 0.00131

Na13 moved by -0.00001 -0.01500 0.00000
Li1 -0.00097 -0.00430 0.00206
Li2 0.00055 -0.00183 -0.00032
Li3 -0.00141 -0.00038 -0.00096
Li4 0.00114 0.00221 -0.00099
Li5 0.00109 0.00343 -0.00138
Na1 -0.00031 -0.00011 -0.00051
Na2 -0.00034 -0.00195 0.00049
Na3 -0.00013 -0.00377 0.00199
Na4 0.00156 0.00131 0.00060
Na5 -0.00017 0.00038 -0.00078
Na6 0.00141 0.00066 0.00165
Na7 0.00145 -0.00040 -0.00084
Na8 0.00000 -0.00015 0.00017
Na9 0.00048 0.00030 0.00054
Na10 -0.00015 -0.00193 -0.00240
Na11 -0.00051 -0.00086 -0.00001
Na12 0.00017 0.00254 -0.00133
Na13 0.00083 0.04151 0.00202
Cl1 -0.00118 0.00072 0.00103
Cl2 0.00006 0.00035 -0.00013
Cl3 -0.00054 -0.00203 -0.00004
Cl4 -0.00129 -0.00037 0.00081
Cl5 -0.00225 0.00080 0.00095
Cl6 -0.00044 -0.00066 0.00059
Cl7 0.00025 -0.00118 -0.00021
Cl8 -0.00004 -0.00043 0.00021
Cl9 0.00086 -0.00199 0.00195
Cl10 -0.00019 0.00018 -0.00023
Cl11 -0.00038 -0.00013 -0.00122
Cl12 -0.00272 -0.00185 -0.00287
Cl13 0.00027 0.00126 0.00043
Cl14 0.00649 -0.01095 -0.00225
Cl15 -0.00486 -0.00671 0.00221
Cl16 -0.00008 0.00053 -0.00025
Cl17 0.00151 0.00262 0.00107
Cl18 -0.00444 -0.00470 -0.00247
Cl19 -0.00125 0.00015 -0.00071
Cl20 0.00134 0.00127 -0.00106
Cl21 -0.00110 0.00016 0.00144
Cl22 -0.00005 0.00152 0.00114
Cl23 -0.00311 -0.00627 0.00407
Cl24 0.00685 -0.00804 -0.00015
Cu1 0.00024 -0.00013 -0.00008
Cu2 0.00031 -0.00007 -0.00182
Cu3 0.00056 0.00047 -0.00004
Cu4 0.00062 -0.00008 0.00086
Ag1 0.00053 -0.00023 -0.00001
Ag2 -0.00065 -0.00089 -0.00320

Na13 moved by 0.00002 0.00218 0.01484
Li1 0.00024 -0.00093 -0.00096
Li2 -0.00044 0.00101 -0.00053
Li3 0.00077 0.00111 -0.00289
Li4 0.00042 0.00030 0.00270
Li5 -0.00205 0.00151 0.00009
Na1 0.00054 0.00020 0.00190
Na2 -0.00033 -0.00162 0.00047
Na3 0.00061 -0.00041 -0.00056
Na4 0.00190 -0.00154 -0.00152
Na5 0.00053 0.00040 0.00117
Na6 0.00108 -0.00140 -0.00058
Na7 0.00054 0.00184 -0.00100
Na8 0.00012 0.00016 0.00012
Na9 0.00035 0.00072 0.00143
Na10 -0.00008 0.00263 0.00121
Na11 -0.00056 -0.00038 0.00061
Na12 -0.00233 0.00089 0.00017
Na13 -0.00349 -0.00741 -0.03902
Cl1 -0.00094 0.00005 0.00090
Cl2 0.00054 -0.00043 0.00065
Cl3 -0.00079 -0.00023 0.00120
Cl4 -0.00090 -0.00112 0.00149
Cl5 -0.00212 0.00001 0.00044
Cl6 -0.00096 0.00007 -0.00010
Cl7 0.00022 -0.00139 -0.00045
Cl8 -0.00056 0.00013 -0.00043
Cl9 0.00198 -0.00173 -0.00086
Cl10 -0.00038 -0.00005 -0.00114
Cl11 -0.00022 0.00036 -0.00090
Cl12 0.00743 0.00316 0.01143
Cl13 -0.00051 -0.00131 0.00139
Cl14 -0.00162 0.00248 0.00153
Cl15 -0.00408 -0.00389 0.00292
Cl16 0.00000 -0.00063 -0.00066
Cl17 0.00067 -0.00017 0.00203
Cl18 0.00571 0.00273 0.01259
Cl19 -0.00124 0.00111 -0.00063
Cl20 0.00129 0.00068 -0.00187
Cl21 -0.00048 0.00089 -0.00109
Cl22 0.00031 0.00053 0.00042
Cl23 -0.00272 -0.00375 0.00540
Cl24 -0.00121 0.00344 0.00284
Cu1 0.00038 0.00052 -0.00003
Cu2 0.00008 -0.00023 -0.00124
Cu3 -0.00116 -0.00201 0.00224
Cu4 0.00299 0.00038 -0.00111
Ag1 0.00073 0.00057 0.00004
Ag2 -0.00028 0.00275 0.00019

Na13 moved by -0.00002 -0.00218 -0.01484
Li1 -0.00155 0.00062 0.00177
Li2 -0.00003 -0.00022 -0.00010
Li3 -0.00052 -0.00060 0.00181
Li4 0.00099 0.00171 -0.00481
Li5 0.00155 0.00042 -0.00051
Na1 -0.00066 -0.00055 -0.00184
Na2 0.00065 -0.00067 -0.00095
Na3 -0.00039 0.00134 0.00144
Na4 -0.00106 0.00183 -0.00008
Na5 -0.00067 -0.00022 -0.00173
Na6 -0.00080 0.00095 0.00111
Na7 0.00094 0.00101 -0.00039
Na8 0.00054 0.00083 -0.00124
Na9 0.00031 0.00028 -0.00016
Na10 0.00076 -0.00272 -0.00135
Na11 -0.00011 0.00000 -0.00085
Na12 0.00158 -0.00003 -0.00096
Na13 0.00364 0.00803 0.03950
Cl1 -0.00016 0.00130 0.00056
Cl2 -0.00030 -0.00057 -0.00025
Cl3 -0.00101 -0.00041 -0.00134
Cl4 -0.00149 -0.00118 0.00086
Cl5 -0.00143 0.00105 0.00061
Cl6 -0.00040 -0.00045 0.00133
Cl7 0.00047 -0.00153 0.00030
Cl8 -0.00033 -0.00011 0.00092
Cl9 0.00040 -0.00061 0.00313
Cl10 -0.00009 0.00031 0.00093
Cl11 0.00045 -0.00095 -0.00003
Cl12 -0.00754 -0.00195 -0.01086
Cl13 0.00007 -0.00014 -0.00008
Cl14 0.00213 -0.00271 -0.00321
Cl15 0.00257 0.00144 -0.00619
Cl16 -0.00007 -0.00062 -0.00002
Cl17 0.00107 0.00110 0.00008
Cl18 -0.00940 -0.00575 -0.01034
Cl19 -0.00007 -0.00106 0.00113
Cl20 0.00123 0.00103 -0.00032
Cl21 -0.00103 0.00130 0.00268
Cl22 -0.00003 0.00047 0.00148
Cl23 0.00512 0.00299 -0.00459
Cl24 0.00336 -0.00247 -0.00189
Cu1 0.00023 0.00046 -0.00021
Cu2 -0.00027 0.00016 -0.00268
Cu3 -0.00059 0.00002 -0.00481
Cu4 0.00094 -0.00170 0.00442
Ag1 0.00047 0.00038 -0.00019
Ag2 0.00048 -0.00181 -0.00211

Cl1 moved by 0.01500 0.00000 0.00000
Li1 -0.00153 0.00045 0.00048
Li2 0.00139 -0.00037 -0.00020
Li3 0.00017 0.00031 -0.00059
Li4 0.00012 0.00076 -0.00077
Li5 0.00017 0.00109 -0.00006
Na1 -0.00011 -0.00002 -0.00007
Na2 0.00035 -0.00149 -0.00032
Na3 -0.00084 -0.00029 0.00036
Na4 0.00066 0.00047 -0.00008
Na5 0.00314 0.00161 -0.00268
Na6 0.00084 -0.00045 0.00007
Na7 0.00138 0.00174 -0.00114
Na8 0.00081 0.00052 -0.00025
Na9 0.00060 0.00057 0.00071
Na10 0.00005 -0.00002 -0.00004
Na11 -0.00113 -0.00019 -0.00026
Na12 0.00592 -0.00572 -0.00016
Na13 -0.00086 0.00087 -0.00019
Cl1 -0.06372 -0.00733 -0.01586
Cl2 -0.00137 -0.00038 0.00078
Cl3 -0.00245 0.00037 0.00021
Cl4 -0.00195 -0.00092 -0.00003
Cl5 -0.00190 0.00051 0.00052
Cl6 -0.00108 -0.00027 0.00111
Cl7 -0.00025 -0.00224 -0.00094
Cl8 -0.00119 -0.00043 0.00054
Cl9 0.00121 -0.00100 0.00095
Cl10 0.00218 0.00027 -0.00242
Cl11 0.00017 0.00035 -0.00082
Cl12 0.00968 0.00823 -0.00303
Cl13 0.00638 -0.00366 0.00339
Cl14 0.00017 -0.00027 -0.00061
Cl15 -0.00070 0.00087 -0.00080
Cl16 -0.00002 -0.00062 -0.00031
Cl17 0.00167 0.00082 0.00091
Cl18 -0.00143 -0.00157 0.00132
Cl19 -0.00030 0.00000 0.00002
Cl20 0.00130 0.00098 -0.00105
Cl21 0.00050 0.00067 0.00075
Cl22 0.00391 0.00311 0.00303
Cl23 0.00198 -0.00040 0.00054
Cl24 0.00877 -0.00093 -0.00277
Cu1 0.00028 0.00031 -0.00002
Cu2 0.00029 -0.00026 -0.00261
Cu3 -0.00220 -0.00174 -0.00025
Cu4 0.02701 0.01263 0.02909
Ag1 0.00466 -0.00752 -0.00518
Ag2 -0.00275 0.00057 -0.00124

Cl1 moved by -0.01500 0.00000 0.00000
Li1 0.00022 -0.00079 0.00034
Li2 -0.00169 0.00133 -0.00053
Li3 0.00010 0.00018 -0.00050
Li4 0.00129 0.00123 -0.00131
Li5 -0.00070 0.00083 -0.00038
Na1 0.00000 -0.00033 0.00013
Na2 -0.00003 -0.00080 -0.00015
Na3 0.00105 0.00123 0.00053
Na4 0.00020 -0.00018 -0.00153
Na5 -0.00332 -0.00150 0.00225
Na6 -0.00058 0.00000 0.00048
Na7 0.00010 0.00111 -0.00026
Na8 -0.00016 0.00047 -0.00089
Na9 0.00006 0.00043 0.00055
Na10 0.00063 -0.00005 -0.00010
Na11 0.00046 -0.00020 0.00001
Na12 -0.00640 0.00620 -0.00060
Na13 0.00089 -0.00041 0.00078
Cl1 0.06319 0.00973 0.01869
Cl2 0.00160 -0.00063 -0.00037
Cl3 0.00059 -0.00093 -0.00031
Cl4 -0.00046 -0.00139 0.00241
Cl5 -0.00165 0.00056 0.00054
Cl6 -0.00029 -0.00012 0.00012
Cl7 0.00092 -0.00068 0.00078
Cl8 0.00029 0.00046 -0.00007
Cl9 0.00120 -0.00135 0.00132
Cl10 -0.00267 0.00000 0.00226
Cl11 0.00006 -0.00093 -0.00011
Cl12 -0.01051 -0.00739 0.00301
Cl13 -0.00694 0.00229 -0.00215
Cl14 0.00035 0.00004 -0.00110
Cl15 -0.00095 -0.00344 -0.00255
Cl16 -0.00005 -0.00063 -0.00036
Cl17 0.00008 0.00012 0.00119
Cl18 -0.00167 -0.00115 0.00159
Cl19 -0.00102 0.00007 0.00048
Cl20 0.00122 0.00073 -0.00114
Cl21 -0.00200 0.00150 0.00084
Cl22 -0.00353 -0.00203 -0.00108
Cl23 0.00056 -0.00019 0.00017
Cl24 -0.00640 0.00182 0.00363
Cu1 0.00035 0.00067 -0.00022
Cu2 -0.00046 0.00018 -0.00132
Cu3 0.00046 -0.00021 -0.00238
Cu4 -0.02383 -0.01503 -0.02718
Ag1 -0.00349 0.00880 0.00519
Ag2 0.00294 0.00036 -0.00068

Cl1 moved by 0.00001 0.01500 0.00000
Li1 -0.00051 -0.00133 0.00025
Li2 0.00008 0.00299 -0.00071
Li3 0.00034 -0.00175 0.00006
Li4 0.00103 0.00176 -0.00096
Li5 -0.00114 0.00077 -0.00080
Na1 0.00020 -0.00033 0.00055
Na2 -0.00011 -0.00253 -0.00063
Na3 0.00031 0.00100 0.00060
Na4 0.00098 0.00096 -0.00164
Na5 0.00067 0.00303 -0.00160
Na6 0.00007 -0.00221 0.00010
Na7 0.00112 0.00090 0.00037
Na8 0.00034 0.00094 -0.00092
Na9 0.00019 -0.00040 0.00098
Na10 0.00027 -0.00048 0.00009
Na11 -0.00040 -0.00054 -0.00030
Na12 -0.00630 0.00908 -0.00102
Na13 0.00001 0.00018 -0.00033
Cl1 -0.00865 -0.06640 -0.02490
Cl2 0.00210 0.00837 -0.00281
Cl3 -0.00414 0.01101 0.00633
Cl4 -0.00108 -0.00159 -0.00040
Cl5 -0.00177 0.00167 0.00070
Cl6 -0.00084 -0.00113 0.00038
Cl7 0.00117 0.00105 0.00299
Cl8 -0.00052 0.00368 -0.00153
Cl9 0.00134 -0.00127 0.00081
Cl10 -0.00174 -0.00105 0.00126
Cl11 0.00002 0.00085 -0.00064
Cl12 0.00869 0.00558 -0.00262
Cl13 -0.00576 -0.00007 -0.00244
Cl14 0.00039 0.00061 -0.00088
Cl15 -0.00163 -0.00174 -0.00355
Cl16 -0.00010 -0.00041 -0.00047
Cl17 0.00095 0.00104 0.00058
Cl18 -0.00190 -0.00126 0.00163
Cl19 -0.00079 -0.00025 0.00048
Cl20 0.00139 0.00141 -0.00121
Cl21 -0.00073 0.00066 0.00004
Cl22 0.00254 0.00147 0.00228
Cl23 0.00134 0.00076 0.00048
Cl24 -0.00040 -0.00088 0.00125
Cu1 -0.00004 0.00003 -0.00040
Cu2 -0.00007 0.00072 -0.00243
Cu3 -0.00164 -0.00202 -0.00034
Cu4 0.02107 0.01290 0.02522
Ag1 -0.00639 0.01194 0.00694
Ag2 0.00004 0.00230 -0.00084

Cl1 moved by -0.00001 -0.01500 0.00000
Li1 -0.00080 0.00100 0.00057
Li2 -0.00040 -0.00207 0.00000
Li3 -0.00009 0.00225 -0.00114
Li4 0.00038 0.00023 -0.00112
Li5 0.00064 0.00115 0.00038
Na1 -0.00032 -0.00002 -0.00050
Na2 0.00042 0.00025 0.00015
Na3 -0.00009 -0.00006 0.00027
Na4 -0.00014 -0.00069 0.00002
Na5 -0.00088 -0.00289 0.00116
Na6 0.00022 0.00176 0.00044
Na7 0.00038 0.00196 -0.00175
Na8 0.00032 0.00005 -0.00022
Na9 0.00048 0.00141 0.00028
Na10 0.00041 0.00042 -0.00023
Na11 -0.00028 0.00016 0.00006
Na12 0.00606 -0.00869 0.00028
Na13 0.00002 0.00026 0.00092
Cl1 0.00845 0.06761 0.02686
Cl2 -0.00181 -0.00913 0.00314
Cl3 0.00238 -0.01181 -0.00662
Cl4 -0.00132 -0.00073 0.00277
Cl5 -0.00178 -0.00061 0.00034
Cl6 -0.00053 0.00075 0.00084
Cl7 -0.00046 -0.00392 -0.00307
Cl8 -0.00037 -0.00373 0.00206
Cl9 0.00106 -0.00107 0.00146
Cl10 0.00127 0.00131 -0.00146
Cl11 0.00020 -0.00143 -0.00030
Cl12 -0.00946 -0.00460 0.00257
Cl13 0.00523 -0.00139 0.00370
Cl14 0.00013 -0.00085 -0.00083
Cl15 -0.00001 -0.00076 0.00029
Cl16 0.00003 -0.00084 -0.00021
Cl17 0.00080 -0.00011 0.00153
Cl18 -0.00118 -0.00146 0.00128
Cl19 -0.00052 0.00031 0.00002
Cl20 0.00114 0.00030 -0.00098
Cl21 -0.00077 0.00153 0.00154
Cl22 -0.00221 -0.00045 -0.00036
Cl23 0.00122 -0.00136 0.00024
Cl24 0.00253 0.00184 -0.00027
Cu1 0.00066 0.00096 0.00015
Cu2 -0.00011 -0.00078 -0.00150
Cu3 -0.00011 0.00005 -0.00229
Cu4 -0.01794 -0.01449 -0.02277
Ag1 0.00699 -0.01026 -0.00663
Ag2 0.00016 -0.00137 -0.00108

Cl1 moved by 0.00002 0.00218 0.01484
Li1 -0.00067 -0.00025 0.00072
Li2 -0.00044 0.00053 0.00249
Li3 0.00078 -0.00061 -0.00052
Li4 0.00101 0.00139 -0.00166
Li5 -0.00079 0.00083 -0.00112
Na1 -0.00032 0.00021 -0.00054
Na2 -0.00011 -0.00139 0.00012
Na3 0.00019 0.00078 0.00013
Na4 0.00100 -0.00018 -0.00240
Na5 -0.00166 -0.00148 0.00391
Na6 -0.00010 -0.00057 0.00112
Na7 0.00025 0.00213 -0.00079
Na8 0.00017 0.00013 -0.00193
Na9 0.00055 0.00038 0.00022
Na10 0.00041 -0.00006 -0.00032
Na11 -0.00025 -0.00062 -0.00040
Na12 -0.00113 0.00134 0.00112
Na13 0.00011 -0.00008 0.00041
Cl1 -0.01782 -0.03394 -0.05817
Cl2 0.00070 0.00001 -0.00143
Cl3 -0.00356 0.01001 0.00423
Cl4 -0.00337 -0.00384 0.00802
Cl5 -0.00159 0.00073 0.00136
Cl6 -0.00013 -0.00024 0.00366
Cl7 0.00173 0.00061 0.00308
Cl8 -0.00034 -0.00152 0.00026
Cl9 0.00104 -0.00137 0.00168
Cl10 -0.00284 -0.00004 0.00174
Cl11 -0.00007 0.00010 -0.00072
Cl12 0.00196 0.00225 -0.00214
Cl13 -0.00023 -0.00172 -0.00124
Cl14 0.00045 0.00005 -0.00087
Cl15 0.00151 0.00129 -0.00077
Cl16 0.00007 -0.00057 0.00004
Cl17 0.00053 0.00025 0.00101
Cl18 -0.00169 -0.00135 0.00193
Cl19 -0.00100 0.00027 0.00082
Cl20 0.00159 0.00117 -0.00091
Cl21 -0.00035 0.00076 0.00053
Cl22 0.00233 0.00185 0.00118
Cl23 0.00115 -0.00009 -0.00007
Cl24 -0.00255 0.00089 0.00101
Cu1 0.00066 0.00069 -0.00135
Cu2 -0.00061 -0.00021 -0.00225
Cu3 -0.00104 -0.00113 -0.00070
Cu4 0.02807 0.01490 0.03630
Ag1 -0.00386 0.00674 0.00309
Ag2 0.00028 0.00096 0.00017

Cl1 moved by -0.00002 -0.00218 -0.01484
Li1 -0.00064 -0.00008 0.00010
Li2 0.00001 0.00032 -0.00313
Li3 -0.00052 0.00112 -0.00057
Li4 0.00041 0.00061 -0.00041
Li5 0.00028 0.00110 0.00068
Na1 0.00020 -0.00055 0.00060
Na2 0.00042 -0.00090 -0.00058
Na3 0.00003 0.00016 0.00073
Na4 -0.00015 0.00047 0.00077
Na5 0.00136 0.00150 -0.00424
Na6 0.00038 0.00011 -0.00056
Na7 0.00125 0.00072 -0.00061
Na8 0.00049 0.00085 0.00080
Na9 0.00011 0.00062 0.00104
Na10 0.00027 -0.00001 0.00018
Na11 -0.00043 0.00024 0.00016
Na12 0.00034 -0.00041 -0.00189
Na13 -0.00009 0.00052 0.00017
Cl1 0.01907 0.03676 0.06124
Cl2 -0.00046 -0.00103 0.00184
Cl3 0.00179 -0.01080 -0.00440
Cl4 0.00102 0.00161 -0.00583
Cl5 -0.00196 0.00034 -0.00030
Cl6 -0.00122 -0.00016 -0.00234
Cl7 -0.00102 -0.00348 -0.00319
Cl8 -0.00055 0.00154 0.00022
Cl9 0.00136 -0.00099 0.00059
Cl10 0.00233 0.00030 -0.00192
Cl11 0.00028 -0.00067 -0.00022
Cl12 -0.00258 -0.00121 0.00203
Cl13 -0.00019 0.00027 0.00256
Cl14 0.00007 -0.00029 -0.00083
Cl15 -0.00325 -0.00387 -0.00258
Cl16 -0.00014 -0.00068 -0.00071
Cl17 0.00122 0.00068 0.00111
Cl18 -0.00139 -0.00138 0.00098
Cl19 -0.00031 -0.00020 -0.00031
Cl20 0.00094 0.00054 -0.00128
Cl21 -0.00114 0.00141 0.00104
Cl22 -0.00201 -0.00083 0.00070
Cl23 0.00140 -0.00050 0.00079
Cl24 0.00475 0.00005 -0.00003
Cu1 -0.00006 0.00028 0.00111
Cu2 0.00041 0.00013 -0.00167
Cu3 -0.00072 -0.00085 -0.00191
Cu4 -0.02619 -0.01778 -0.03454
Ag1 0.00491 -0.00558 -0.00329
Ag2 -0.00008 -0.00003 -0.00207

Cl2 moved by 0.01500 0.00000 0.00000
Li1 -0.00337 0.00018 0.00015
Li2 0.00269 0.00061 -0.00029
Li3 0.00239 -0.00047 0.00005
Li4 0.00032 0.00097 -0.00101
Li5 0.00018 0.00130 -0.00069
Na1 0.00018 -0.00021 0.00009
Na2 0.00634 0.00123 0.00644
Na3 -0.00093 0.00090 -0.00001
Na4 0.00064 0.00017 -0.00080
Na5 -0.00003 -0.00007 -0.00013
Na6 0.00640 -0.00634 -0.00101
Na7 0.00938 0.00454 0.00785
Na8 0.00041 0.00037 -0.00039
Na9 0.00043 0.00074 0.00088
Na10 -0.00063 -0.00059 0.00016
Na11 -0.00109 -0.00047 -0.00022
Na12 0.00024 -0.00012 -0.00051
Na13 -0.00088 0.00027 0.00071
Cl1 -0.00202 0.00264 0.00102
Cl2 -0.04884 -0.00191 -0.00911
Cl3 -0.00209 -0.00018 0.00012
Cl4 -0.00208 -0.00141 0.00048
Cl5 -0.00292 0.00039 0.00060
Cl6 -0.00086 -0.00012 0.00058
Cl7 -0.00211 -0.00186 -0.00378
Cl8 -0.00128 -0.00005 0.00010
Cl9 0.00125 -0.00123 0.00130
Cl10 -0.00006 -0.00001 0.00002
Cl11 0.00198 -0.00123 -0.00108
Cl12 0.00007 0.00048 -0.00007
Cl13 0.00688 0.00237 0.00302
Cl14 0.00379 -0.00170 0.00083
Cl15 -0.00086 -0.00125 -0.00156
Cl16 0.00051 -0.00059 -0.00023
Cl17 0.01011 -0.00155 -0.00461
Cl18 -0.00116 -0.00103 0.00113
Cl19 -0.00051 0.00001 0.00051
Cl20 0.00112 0.00084 -0.00117
Cl21 -0.00065 0.00120 0.00117
Cl22 0.00389 -0.00248 0.00441
Cl23 0.00664 0.00348 0.00146
Cl24 0.00155 0.00026 0.00054
Cu1 0.00104 0.00074 0.00078
Cu2 0.00072 -0.00020 -0.00277
Cu3 -0.00203 -0.00097 -0.00244
Cu4 0.00214 -0.00096 0.00158
Ag1 0.00438 0.00303 -0.00383
Ag2 -0.00129 0.00029 -0.00029

Cl2 moved by -0.01500 0.00000 0.00000
Li1 0.00207 -0.00051 0.00066
Li2 -0.00302 -0.00006 -0.00037
Li3 -0.00201 0.00110 -0.00129
Li4 0.00109 0.00102 -0.00107
Li5 -0.00071 0.00063 0.00026
Na1 -0.00028 -0.00014 -0.00003
Na2 -0.00589 -0.00340 -0.00657
Na3 0.00115 0.00005 0.00089
Na4 0.00021 0.00012 -0.00082
Na5 -0.00012 0.00024 -0.00042
Na6 -0.00634 0.00627 0.00165
Na7 -0.00816 -0.00187 -0.00971
Na8 0.00024 0.00061 -0.00073
Na9 0.00022 0.00026 0.00038
Na10 0.00131 0.00053 -0.00029
Na11 0.00042 0.00009 -0.00003
Na12 -0.00097 0.00098 -0.00027
Na13 0.00091 0.00016 -0.00012
Cl1 0.00095 -0.00127 0.00042
Cl2 0.04910 0.00095 0.00958
Cl3 0.00030 -0.00051 -0.00024
Cl4 -0.00032 -0.00086 0.00190
Cl5 -0.00062 0.00067 0.00049
Cl6 -0.00050 -0.00026 0.00066
Cl7 0.00283 -0.00105 0.00362
Cl8 0.00039 0.00005 0.00037
Cl9 0.00116 -0.00112 0.00095
Cl10 -0.00039 0.00028 -0.00024
Cl11 -0.00177 0.00066 0.00016
Cl12 -0.00073 0.00053 0.00000
Cl13 -0.00745 -0.00389 -0.00175
Cl14 -0.00333 0.00150 -0.00259
Cl15 -0.00076 -0.00129 -0.00169
Cl16 -0.00058 -0.00067 -0.00045
Cl17 -0.00816 0.00244 0.00657
Cl18 -0.00193 -0.00168 0.00177
Cl19 -0.00081 0.00006 -0.00001
Cl20 0.00139 0.00087 -0.00102
Cl21 -0.00087 0.00099 0.00042
Cl22 -0.00357 0.00343 -0.00244
Cl23 -0.00400 -0.00398 -0.00073
Cl24 0.00061 0.00069 0.00043
Cu1 -0.00041 0.00025 -0.00103
Cu2 -0.00089 0.00012 -0.00115
Cu3 0.00028 -0.00100 -0.00020
Cu4 0.00178 -0.00036 0.00174
Ag1 -0.00332 -0.00227 0.00394
Ag2 0.00149 0.00064 -0.00163

Cl2 moved by 0.00001 0.01500 0.00000
Li1 -0.00070 0.00154 0.00047
Li2 -0.00095 0.00395 0.00002
Li3 -0.00060 0.00274 0.00010
Li4 0.00067 0.00043 -0.00087
Li5 0.00028 0.00060 0.00066
Na1 -0.00054 -0.00041 -0.00017
Na2 0.00204 0.00177 0.00253
Na3 0.00015 0.00020 0.00005
Na4 0.00014 -0.00108 -0.00041
Na5 -0.00008 -0.00105 0.00019
Na6 -0.00554 0.00863 0.00218
Na7 0.00421 0.00475 0.00359
Na8 -0.00008 0.00009 -0.00056
Na9 0.00065 0.00133 0.00025
Na10 0.00058 0.00055 0.00005
Na11 -0.00015 0.00030 0.00000
Na12 -0.00046 -0.00156 -0.00057
Na13 -0.00003 -0.00063 0.00049
Cl1 -0.00043 0.00931 -0.00001
Cl2 -0.00121 -0.04364 -0.00428
Cl3 -0.00162 0.00761 -0.00277
Cl4 -0.00156 0.00135 0.00448
Cl5 -0.00184 -0.00019 -0.00163
Cl6 -0.00063 0.00066 0.00045
Cl7 -0.00055 -0.00281 -0.00328
Cl8 -0.00048 0.00299 0.00298
Cl9 0.00101 -0.00092 0.00102
Cl10 -0.00042 0.00024 -0.00015
Cl11 0.00004 -0.00122 0.00003
Cl12 -0.00024 0.00162 -0.00007
Cl13 0.00388 0.00023 0.00217
Cl14 -0.00165 -0.00021 -0.00191
Cl15 -0.00127 -0.00053 -0.00195
Cl16 0.00007 -0.00099 -0.00012
Cl17 -0.00081 -0.00124 0.00228
Cl18 -0.00128 -0.00107 0.00099
Cl19 -0.00089 0.00037 0.00006
Cl20 0.00130 0.00034 -0.00090
Cl21 -0.00058 0.00168 0.00088
Cl22 -0.00231 0.00119 -0.00117
Cl23 0.00553 0.00161 0.00119
Cl24 0.00081 0.00160 0.00065
Cu1 0.00065 0.00134 -0.00028
Cu2 -0.00015 -0.00042 -0.00137
Cu3 -0.00143 -0.00135 -0.00210
Cu4 0.00230 -0.00277 0.00099
Ag1 0.00396 0.00362 -0.00343
Ag2 0.00020 -0.00054 -0.00071

Cl2 moved by -0.00001 -0.01500 0.00000
Li1 -0.00060 -0.00187 0.00036
Li2 0.00082 -0.00360 -0.00072
Li3 0.00097 -0.00214 -0.00132
Li4 0.00074 0.00156 -0.00120
Li5 -0.00079 0.00135 -0.00108
Na1 0.00042 0.00006 0.00022
Na2 -0.00170 -0.00409 -0.00297
Na3 0.00007 0.00073 0.00082
Na4 0.00070 0.00136 -0.00120
Na5 -0.00005 0.00122 -0.00075
Na6 0.00531 -0.00853 -0.00146
Na7 -0.00274 -0.00186 -0.00502
Na8 0.00074 0.00089 -0.00055
Na9 0.00001 -0.00032 0.00101
Na10 0.00011 -0.00061 -0.00020
Na11 -0.00052 -0.00068 -0.00024
Na12 -0.00028 0.00242 -0.00021
Na13 0.00007 0.00108 0.00010
Cl1 -0.00067 -0.00818 0.00150
Cl2 0.00169 0.04253 0.00457
Cl3 -0.00019 -0.00807 0.00256
Cl4 -0.00082 -0.00368 -0.00220
Cl5 -0.00171 0.00124 0.00270
Cl6 -0.00073 -0.00103 0.00078
Cl7 0.00124 -0.00008 0.00312
Cl8 -0.00042 -0.00294 -0.00244
Cl9 0.00139 -0.00143 0.00124
Cl10 -0.00003 0.00004 -0.00007
Cl11 0.00020 0.00061 -0.00096
Cl12 -0.00044 -0.00062 0.00000
Cl13 -0.00435 -0.00167 -0.00087
Cl14 0.00217 -0.00004 0.00021
Cl15 -0.00036 -0.00201 -0.00130
Cl16 -0.00014 -0.00026 -0.00056
Cl17 0.00251 0.00219 -0.00014
Cl18 -0.00181 -0.00165 0.00192
Cl19 -0.00043 -0.00030 0.00043
Cl20 0.00121 0.00137 -0.00129
Cl21 -0.00093 0.00052 0.00071
Cl22 0.00261 -0.00018 0.00308
Cl23 -0.00293 -0.00220 -0.00046
Cl24 0.00137 -0.00065 0.00033
Cu1 -0.00004 -0.00037 0.00003
Cu2 -0.00003 0.00034 -0.00255
Cu3 -0.00032 -0.00061 -0.00053
Cu4 0.00165 0.00145 0.00234
Ag1 -0.00294 -0.00275 0.00348
Ag2 0.00000 0.00146 -0.00121

Cl2 moved by 0.00002 0.00218 0.01484
Li1 -0.00047 -0.00006 0.00171
Li2 0.00008 0.00025 0.00258
Li3 0.00080 0.00143 0.00179
Li4 0.00075 0.00118 -0.00146
Li5 -0.00079 0.00190 -0.00046
Na1 0.00016 0.00006 -0.00116
Na2 0.00801 0.00326 0.01232
Na3 0.00037 -0.00004 0.00051
Na4 0.00069 -0.00006 -0.00099
Na5 0.00023 -0.00008 -0.00048
Na6 -0.00220 0.00339 0.00292
Na7 0.00889 0.00517 0.01054
Na8 0.00040 0.00063 -0.00162
Na9 0.00046 -0.00013 -0.00095
Na10 0.00040 0.00013 -0.00084
Na11 -0.00042 -0.00022 -0.00071
Na12 -0.00059 0.00014 0.00021
Na13 -0.00010 0.00043 0.00072
Cl1 0.00004 -0.00099 -0.00059
Cl2 -0.00942 -0.01112 -0.05304
Cl3 -0.00063 -0.00226 -0.00069
Cl4 -0.00171 0.00235 0.00551
Cl5 -0.00146 -0.00144 0.00783
Cl6 -0.00069 -0.00052 0.00136
Cl7 0.00219 -0.00204 0.00952
Cl8 -0.00056 0.00298 0.00264
Cl9 0.00141 -0.00137 0.00174
Cl10 -0.00006 0.00020 -0.00013
Cl11 -0.00097 0.00029 -0.00020
Cl12 -0.00040 0.00070 -0.00038
Cl13 -0.00169 -0.00097 -0.00187
Cl14 0.00166 -0.00107 -0.00104
Cl15 -0.00061 -0.00136 -0.00157
Cl16 0.00005 -0.00030 0.00051
Cl17 -0.00509 0.00166 0.00331
Cl18 -0.00185 -0.00184 0.00178
Cl19 -0.00077 0.00007 0.00065
Cl20 0.00161 0.00124 -0.00018
Cl21 -0.00059 0.00102 0.00091
Cl22 0.00271 -0.00143 0.00173
Cl23 0.00237 0.00035 -0.00090
Cl24 0.00079 0.00070 -0.00001
Cu1 0.00022 -0.00010 -0.00230
Cu2 -0.00074 0.00088 -0.00267
Cu3 -0.00083 -0.00130 -0.00111
Cu4 0.00164 -0.00040 0.00213
Ag1 -0.00319 -0.00205 0.00296
Ag2 -0.00011 0.00073 -0.00054

Cl2 moved by -0.00002 -0.00218 -0.01484
Li1 -0.00083 -0.00027 -0.00089
Li2 -0.00053 0.00050 -0.00319
Li3 -0.00042 -0.00081 -0.00302
Li4 0.00067 0.00081 -0.00062
Li5 0.00028 0.00003 0.00002
Na1 -0.00029 -0.00041 0.00122
Na2 -0.00710 -0.00527 -0.01207
Na3 -0.00015 0.00098 0.00036
Na4 0.00015 0.00035 -0.00064
Na5 -0.00037 0.00025 -0.00007
Na6 0.00244 -0.00379 -0.00240
Na7 -0.00804 -0.00259 -0.01253
Na8 0.00027 0.00036 0.00050
Na9 0.00021 0.00113 0.00221
Na10 0.00028 -0.00019 0.00070
Na11 -0.00025 -0.00015 0.00047
Na12 -0.00014 0.00073 -0.00098
Na13 0.00014 0.00002 -0.00014
Cl1 -0.00112 0.00236 0.00203
Cl2 0.00968 0.01016 0.05344
Cl3 -0.00117 0.00159 0.00058
Cl4 -0.00067 -0.00474 -0.00321
Cl5 -0.00210 0.00257 -0.00695
Cl6 -0.00067 0.00013 -0.00013
Cl7 -0.00147 -0.00090 -0.00946
Cl8 -0.00033 -0.00290 -0.00213
Cl9 0.00099 -0.00098 0.00052
Cl10 -0.00040 0.00007 -0.00010
Cl11 0.00119 -0.00088 -0.00073
Cl12 -0.00027 0.00030 0.00031
Cl13 0.00127 -0.00047 0.00319
Cl14 -0.00114 0.00083 -0.00066
Cl15 -0.00102 -0.00118 -0.00167
Cl16 -0.00012 -0.00095 -0.00118
Cl17 0.00691 -0.00074 -0.00119
Cl18 -0.00124 -0.00088 0.00113
Cl19 -0.00055 -0.00001 -0.00016
Cl20 0.00091 0.00047 -0.00201
Cl21 -0.00092 0.00118 0.00067
Cl22 -0.00241 0.00242 0.00015
Cl23 0.00014 -0.00097 0.00159
Cl24 0.00138 0.00024 0.00099
Cu1 0.00038 0.00108 0.00205
Cu2 0.00055 -0.00094 -0.00124
Cu3 -0.00091 -0.00066 -0.00152
Cu4 0.00229 -0.00092 0.00119
Ag1 0.00421 0.00284 -0.00303
Ag2 0.00031 0.00019 -0.00137

Cl3 moved by 0.01500 0.00000 0.00000
Li1 -0.00205 0.00016 0.00116
Li2 0.00045 0.00021 -0.00066
Li3 0.00138 0.00237 -0.00031
Li4 -0.00046 0.00028 -0.00087
Li5 0.00455 0.00214 0.00148
Na1 0.00037 0.00006 0.00067
Na2 0.00052 -0.00067 -0.00074
Na3 -0.00126 0.00104 0.00089
Na4 0.00657 0.00485 -0.00568
Na5 0.00032 0.00000 0.00013
Na6 0.00609 0.00357 -0.00420
Na7 0.00134 0.00122 -0.00083
Na8 0.00113 0.00097 -0.00128
Na9 0.00062 0.00052 0.00054
Na10 -0.00073 0.00046 -0.00038
Na11 -0.00065 -0.00011 -0.00019
Na12 0.00285 0.00108 0.00141
Na13 -0.00286 -0.00014 0.00046
Cl1 -0.00206 -0.00261 -0.00152
Cl2 -0.00108 -0.00120 0.00058
Cl3 -0.04660 -0.00479 0.00559
Cl4 -0.00175 -0.00094 0.00117
Cl5 -0.00389 0.00059 0.00044
Cl6 -0.00129 0.00000 0.00023
Cl7 0.00014 -0.00158 -0.00012
Cl8 -0.00133 -0.00007 0.00058
Cl9 0.00189 -0.00089 0.00171
Cl10 -0.00012 0.00001 -0.00002
Cl11 0.00088 -0.00033 -0.00044
Cl12 0.00356 -0.00026 -0.00279
Cl13 0.00023 -0.00077 0.00026
Cl14 0.00513 0.00308 -0.00062
Cl15 0.00969 -0.00729 0.00509
Cl16 0.00002 -0.00094 -0.00005
Cl17 0.00148 0.00006 0.00090
Cl18 0.00397 -0.00234 -0.00243
Cl19 -0.00004 0.00029 0.00018
Cl20 0.00122 0.00064 -0.00110
Cl21 0.00000 0.00129 0.00067
Cl22 -0.00004 0.00047 0.00114
Cl23 0.00650 -0.00262 0.00337
Cl24 0.00452 0.00335 0.00132
Cu1 0.00046 0.00054 -0.00005
Cu2 -0.00003 -0.00011 -0.00196
Cu3 -0.00241 -0.00163 -0.00174
Cu4 0.00309 -0.00140 -0.00070
Ag1 0.00070 0.00091 0.00002
Ag2 -0.00102 0.00054 -0.00132

Cl3 moved by -0.01500 0.00000 0.00000
Li1 0.00074 -0.00048 -0.00034
Li2 -0.00091 0.00059 0.00004
Li3 -0.00102 -0.00200 -0.00081
Li4 0.00187 0.00171 -0.00120
Li5 -0.00532 -0.00036 -0.00223
Na1 -0.00047 -0.00041 -0.00061
Na2 -0.00019 -0.00162 0.00026
Na3 0.00148 -0.00011 -0.00002
Na4 -0.00557 -0.00431 0.00380
Na5 -0.00048 0.00017 -0.00068
Na6 -0.00597 -0.00422 0.00501
Na7 0.00013 0.00164 -0.00056
Na8 -0.00049 0.00002 0.00016
Na9 0.00003 0.00048 0.00071
Na10 0.00141 -0.00052 0.00025
Na11 -0.00002 -0.00027 -0.00005
Na12 -0.00347 -0.00014 -0.00200
Na13 0.00289 0.00058 0.00012
Cl1 0.00097 0.00391 0.00293
Cl2 0.00131 0.00023 -0.00018
Cl3 0.04517 0.00379 -0.00562
Cl4 -0.00064 -0.00136 0.00119
Cl5 0.00035 0.00054 0.00068
Cl6 -0.00007 -0.00038 0.00102
Cl7 0.00056 -0.00134 -0.00003
Cl8 0.00044 0.00010 -0.00012
Cl9 0.00053 -0.00146 0.00054
Cl10 -0.00034 0.00026 -0.00020
Cl11 -0.00064 -0.00027 -0.00049
Cl12 -0.00430 0.00128 0.00279
Cl13 -0.00066 -0.00068 0.00105
Cl14 -0.00472 -0.00340 -0.00110
Cl15 -0.01151 0.00490 -0.00848
Cl16 -0.00009 -0.00031 -0.00063
Cl17 0.00026 0.00087 0.00121
Cl18 -0.00695 -0.00040 0.00524
Cl19 -0.00128 -0.00021 0.00031
Cl20 0.00129 0.00107 -0.00109
Cl21 -0.00152 0.00091 0.00092
Cl22 0.00031 0.00054 0.00076
Cl23 -0.00386 0.00197 -0.00258
Cl24 -0.00231 -0.00234 -0.00033
Cu1 0.00017 0.00044 -0.00019
Cu2 -0.00015 0.00004 -0.00195
Cu3 0.00066 -0.00034 -0.00090
Cu4 0.00065 0.00048 0.00419
Ag1 0.00049 0.00004 -0.00016
Ag2 0.00122 0.00038 -0.00061

Cl3 moved by 0.00001 0.01500 0.00000
Li1 -0.00065 -0.00109 0.00093
Li2 -0.00030 -0.00172 -0.00005
Li3 0.00172 0.00075 -0.00086
Li4 0.00105 0.00176 -0.00094
Li5 -0.00026 0.00449 -0.00048
Na1 0.00047 0.00058 -0.00062
Na2 0.00053 -0.00159 0.00057
Na3 0.00054 -0.00079 0.00060
Na4 0.00659 0.00735 -0.00721
Na5 0.00014 0.00096 -0.00102
Na6 0.00301 0.00404 -0.00293
Na7 0.00014 -0.00043 -0.00071
Na8 0.00012 -0.00023 0.00017
Na9 -0.00033 0.00014 0.00008
Na10 0.00027 -0.00027 -0.00056
Na11 -0.00032 -0.00066 -0.00010
Na12 0.00135 0.00341 0.00166
Na13 0.00039 0.00193 0.00013
Cl1 0.00011 0.01219 0.00967
Cl2 0.00028 0.00725 -0.00286
Cl3 -0.00506 -0.04832 -0.00067
Cl4 -0.00099 0.00072 0.00055
Cl5 -0.00138 0.00828 0.00880
Cl6 -0.00056 -0.00059 0.00008
Cl7 0.00036 -0.00075 -0.00009
Cl8 -0.00049 -0.00082 -0.00053
Cl9 0.00156 -0.00189 0.00155
Cl10 -0.00049 0.00016 -0.00013
Cl11 0.00005 -0.00011 -0.00078
Cl12 -0.00174 -0.00025 0.00108
Cl13 -0.00022 0.00048 0.00060
Cl14 0.00382 0.00135 -0.00059
Cl15 -0.00988 0.00135 -0.00744
Cl16 0.00011 0.00023 -0.00039
Cl17 0.00052 0.00164 0.00110
Cl18 -0.00298 -0.00256 0.00251
Cl19 -0.00101 0.00028 -0.00017
Cl20 0.00086 0.00115 -0.00085
Cl21 -0.00097 0.00067 0.00114
Cl22 0.00012 0.00120 0.00088
Cl23 -0.00111 -0.00043 -0.00122
Cl24 0.00320 0.00180 0.00106
Cu1 0.00068 -0.00072 -0.00007
Cu2 0.00000 -0.00035 -0.00188
Cu3 -0.00018 -0.00032 -0.00106
Cu4 0.00012 0.00107 0.00235
Ag1 0.00068 -0.00160 0.00011
Ag2 0.00011 0.00024 -0.00143

Cl3 moved by -0.00001 -0.01500 0.00000
Li1 -0.00066 0.00076 -0.00011
Li2 -0.00019 0.00252 -0.00057
Li3 -0.00125 -0.00054 -0.00030
Li4 0.00037 0.00023 -0.00113
Li5 -0.00029 -0.00256 0.00001
Na1 -0.00059 -0.00094 0.00068
Na2 -0.00022 -0.00071 -0.00105
Na3 -0.00033 0.00173 0.00027
Na4 -0.00546 -0.00689 0.00529
Na5 -0.00028 -0.00078 0.00047
Na6 -0.00290 -0.00456 0.00366
Na7 0.00136 0.00328 -0.00068
Na8 0.00054 0.00123 -0.00130
Na9 0.00100 0.00086 0.00119
Na10 0.00041 0.00020 0.00042
Na11 -0.00035 0.00028 -0.00014
Na12 -0.00205 -0.00256 -0.00239
Na13 -0.00036 -0.00149 0.00045
Cl1 -0.00119 -0.01063 -0.00800
Cl2 -0.00005 -0.00843 0.00334
Cl3 0.00355 0.04745 0.00053
Cl4 -0.00139 -0.00300 0.00179
Cl5 -0.00218 -0.00736 -0.00795
Cl6 -0.00080 0.00020 0.00116
Cl7 0.00034 -0.00216 -0.00005
Cl8 -0.00040 0.00085 0.00100
Cl9 0.00085 -0.00045 0.00071
Cl10 0.00003 0.00010 -0.00008
Cl11 0.00017 -0.00047 -0.00016
Cl12 0.00108 0.00125 -0.00116
Cl13 -0.00022 -0.00193 0.00070
Cl14 -0.00334 -0.00160 -0.00112
Cl15 0.00815 -0.00390 0.00412
Cl16 -0.00019 -0.00148 -0.00029
Cl17 0.00123 -0.00071 0.00102
Cl18 -0.00013 -0.00014 0.00041
Cl19 -0.00031 -0.00022 0.00067
Cl20 0.00166 0.00056 -0.00134
Cl21 -0.00054 0.00152 0.00045
Cl22 0.00017 -0.00020 0.00102
Cl23 0.00366 -0.00015 0.00193
Cl24 -0.00100 -0.00084 -0.00008
Cu1 -0.00007 0.00171 -0.00017
Cu2 -0.00019 0.00029 -0.00204
Cu3 -0.00158 -0.00165 -0.00156
Cu4 0.00329 -0.00190 0.00114
Ag1 0.00054 0.00255 -0.00026
Ag2 0.00009 0.00069 -0.00049

Cl3 moved by 0.00002 0.00218 0.01484
Li1 -0.00092 -0.00003 0.00104
Li2 -0.00087 0.00004 0.00046
Li3 0.00041 -0.00001 0.00243
Li4 0.00084 0.00133 -0.00191
Li5 0.00045 0.00216 0.00394
Na1 0.00022 -0.00059 -0.00204
Na2 -0.00021 -0.00040 -0.00085
Na3 0.00000 0.00056 0.00092
Na4 -0.00386 -0.00409 0.00552
Na5 0.00016 -0.00036 -0.00175
Na6 -0.00372 -0.00366 0.00667
Na7 0.00043 0.00079 0.00037
Na8 -0.00006 0.00102 -0.00100
Na9 0.00022 0.00054 -0.00084
Na10 0.00043 -0.00053 -0.00013
Na11 -0.00020 -0.00015 -0.00058
Na12 0.00262 0.00223 0.00545
Na13 -0.00002 0.00044 0.00154
Cl1 -0.00020 0.00879 0.00540
Cl2 0.00032 -0.00199 -0.00050
Cl3 0.00398 -0.00787 -0.04401
Cl4 -0.00117 -0.00118 0.00061
Cl5 -0.00143 0.01005 0.00755
Cl6 -0.00101 -0.00120 0.00359
Cl7 0.00066 -0.00158 0.00078
Cl8 -0.00061 -0.00077 0.00567
Cl9 0.00161 -0.00108 0.00234
Cl10 -0.00024 0.00011 0.00054
Cl11 0.00003 -0.00060 -0.00007
Cl12 -0.00317 0.00114 0.00129
Cl13 -0.00056 -0.00043 0.00027
Cl14 0.00131 0.00057 -0.00214
Cl15 0.00173 -0.00310 -0.00245
Cl16 0.00020 -0.00045 -0.00021
Cl17 0.00075 0.00079 0.00049
Cl18 -0.00519 -0.00081 0.00299
Cl19 -0.00097 -0.00021 0.00047
Cl20 0.00102 0.00089 -0.00046
Cl21 -0.00070 0.00128 0.00176
Cl22 0.00025 0.00048 0.00139
Cl23 0.00372 -0.00166 0.00053
Cl24 0.00195 0.00114 -0.00047
Cu1 0.00089 -0.00025 -0.00038
Cu2 0.00022 0.00065 -0.00250
Cu3 -0.00079 -0.00091 -0.00195
Cu4 -0.00005 -0.00092 0.00212
Ag1 0.00123 -0.00026 -0.00071
Ag2 0.00029 0.00007 -0.00117

Cl3 moved by -0.00002 -0.00218 -0.01484
Li1 -0.00039 -0.00031 -0.00021
Li2 0.00040 0.00075 -0.00108
Li3 -0.00014 0.00048 -0.00353
Li4 0.00058 0.00065 -0.00017
Li5 -0.00134 -0.00039 -0.00472
Na1 -0.00035 0.00025 0.00210
Na2 0.00052 -0.00188 0.00039
Na3 0.00022 0.00038 -0.00006
Na4 0.00490 0.00459 -0.00725
Na5 -0.00029 0.00053 0.00120
Na6 0.00377 0.00301 -0.00594
Na7 0.00107 0.00205 -0.00177
Na8 0.00072 -0.00004 -0.00013
Na9 0.00045 0.00048 0.00210
Na10 0.00025 0.00047 -0.00001
Na11 -0.00047 -0.00023 0.00034
Na12 -0.00302 -0.00118 -0.00581
Na13 0.00006 0.00000 -0.00096
Cl1 -0.00089 -0.00732 -0.00391
Cl2 -0.00008 0.00102 0.00088
Cl3 -0.00570 0.00725 0.04378
Cl4 -0.00122 -0.00112 0.00176
Cl5 -0.00212 -0.00921 -0.00662
Cl6 -0.00034 0.00084 -0.00240
Cl7 0.00003 -0.00134 -0.00093
Cl8 -0.00028 0.00077 -0.00505
Cl9 0.00079 -0.00126 -0.00008
Cl10 -0.00022 0.00016 -0.00075
Cl11 0.00019 0.00001 -0.00086
Cl12 0.00246 -0.00014 -0.00135
Cl13 0.00012 -0.00102 0.00104
Cl14 -0.00077 -0.00079 0.00044
Cl15 -0.00332 0.00056 -0.00074
Cl16 -0.00027 -0.00080 -0.00047
Cl17 0.00101 0.00014 0.00163
Cl18 0.00215 -0.00192 -0.00009
Cl19 -0.00035 0.00028 0.00003
Cl20 0.00151 0.00081 -0.00173
Cl21 -0.00081 0.00092 -0.00018
Cl22 0.00003 0.00052 0.00051
Cl23 -0.00118 0.00106 0.00016
Cl24 0.00021 -0.00021 0.00143
Cu1 -0.00028 0.00125 0.00013
Cu2 -0.00041 -0.00073 -0.00141
Cu3 -0.00096 -0.00104 -0.00067
Cu4 0.00390 -0.00035 0.00113
Ag1 -0.00002 0.00120 0.00057
Ag2 -0.00008 0.00085 -0.00074

Cl4 moved by 0.01500 0.00000 0.00000
Li1 -0.00181 -0.00041 -0.00041
Li2 0.00230 0.00052 -0.00094
Li3 0.00112 -0.00038 -0.00059
Li4 -0.00016 0.00174 -0.00099
Li5 -0.00009 0.00058 -0.00028
Na1 0.00027 -0.00009 0.00003
Na2 0.00054 -0.00121 -0.00031
Na3 -0.00225 0.00054 0.00061
Na4 0.00516 -0.00686 -0.00144
Na5 -0.00013 0.00004 -0.00016
Na6 0.00011 -0.00027 0.00036
Na7 0.00768 -0.00455 -0.00246
Na8 0.00618 0.00258 0.00369
Na9 0.00051 0.00091 0.00009
Na10 -0.00059 0.00014 0.00061
Na11 -0.00113 -0.00082 -0.00025
Na12 0.00028 0.00054 -0.00063
Na13 -0.00087 0.00032 0.00058
Cl1 -0.00127 0.00080 -0.00150
Cl2 -0.00076 -0.00088 -0.00028
Cl3 -0.00145 -0.00012 -0.00007
Cl4 -0.06419 -0.01328 0.02872
Cl5 -0.00318 0.00028 0.00084
Cl6 -0.00161 -0.00001 0.00085
Cl7 -0.00123 -0.00120 0.00019
Cl8 -0.00058 0.00002 0.00026
Cl9 0.00134 -0.00125 0.00129
Cl10 0.00046 0.00028 -0.00010
Cl11 0.00024 -0.00025 -0.00026
Cl12 0.00028 0.00051 -0.00032
Cl13 0.00089 -0.00079 0.00012
Cl14 0.00087 -0.00001 -0.00105
Cl15 0.00229 0.00091 -0.00157
Cl16 0.00378 -0.00201 0.00123
Cl17 0.00795 0.00623 0.00511
Cl18 -0.00148 -0.00153 0.00137
Cl19 0.00435 -0.00335 -0.00226
Cl20 0.00030 0.00204 -0.00306
Cl21 -0.00063 0.00091 0.00085
Cl22 0.00003 0.00065 0.00115
Cl23 0.00125 -0.00002 0.00072
Cl24 0.00458 -0.00183 0.00354
Cu1 0.02928 0.02251 -0.02988
Cu2 0.00092 -0.00110 -0.00295
Cu3 -0.00121 -0.00100 -0.00141
Cu4 0.00193 -0.00079 0.00207
Ag1 0.00046 0.00065 0.00020
Ag2 -0.00075 0.00030 -0.00132

Cl4 moved by -0.01500 0.00000 0.00000
Li1 0.00051 0.00007 0.00122
Li2 -0.00272 0.00031 0.00042
Li3 -0.00086 0.00089 -0.00049
Li4 0.00157 0.00025 -0.00108
Li5 -0.00044 0.00137 -0.00014
Na1 -0.00039 -0.00025 0.00003
Na2 -0.00022 -0.00107 -0.00017
Na3 0.00248 0.00040 0.00026
Na4 -0.00431 0.00693 -0.00019
Na5 -0.00002 0.00014 -0.00040
Na6 0.00016 -0.00017 0.00018
Na7 -0.00649 0.00779 0.00122
Na8 -0.00579 -0.00177 -0.00513
Na9 0.00013 0.00009 0.00118
Na10 0.00128 -0.00021 -0.00075
Na11 0.00047 0.00044 0.00002
Na12 -0.00101 0.00032 -0.00015
Na13 0.00091 0.00013 0.00000
Cl1 0.00021 0.00056 0.00296
Cl2 0.00100 -0.00014 0.00067
Cl3 -0.00034 -0.00052 -0.00006
Cl4 0.06162 0.00989 -0.02487
Cl5 -0.00034 0.00074 0.00020
Cl6 0.00026 -0.00036 0.00039
Cl7 0.00198 -0.00171 -0.00028
Cl8 -0.00031 -0.00001 0.00023
Cl9 0.00107 -0.00110 0.00097
Cl10 -0.00091 -0.00001 -0.00012
Cl11 0.00000 -0.00034 -0.00067
Cl12 -0.00095 0.00049 0.00025
Cl13 -0.00134 -0.00065 0.00121
Cl14 -0.00035 -0.00022 -0.00066
Cl15 -0.00399 -0.00351 -0.00168
Cl16 -0.00393 0.00080 -0.00195
Cl17 -0.00608 -0.00517 -0.00294
Cl18 -0.00162 -0.00119 0.00153
Cl19 -0.00560 0.00337 0.00268
Cl20 0.00225 -0.00026 0.00079
Cl21 -0.00088 0.00129 0.00074
Cl22 0.00024 0.00035 0.00076
Cl23 0.00129 -0.00057 -0.00001
Cl24 -0.00236 0.00273 -0.00251
Cu1 -0.02823 -0.02055 0.02825
Cu2 -0.00110 0.00103 -0.00095
Cu3 -0.00054 -0.00096 -0.00122
Cu4 0.00200 -0.00052 0.00123
Ag1 0.00073 0.00029 -0.00036
Ag2 0.00095 0.00062 -0.00060

Cl4 moved by 0.00001 0.01500 0.00000
Li1 -0.00112 -0.00040 -0.00039
Li2 -0.00024 0.00305 -0.00070
Li3 -0.00030 -0.00128 -0.00110
Li4 0.00083 0.00058 -0.00120
Li5 0.00039 -0.00083 -0.00065
Na1 -0.00051 -0.00113 0.00065
Na2 -0.00016 -0.00121 -0.00060
Na3 0.00007 0.00174 0.00043
Na4 -0.00584 0.01323 0.00046
Na5 -0.00047 -0.00030 -0.00027
Na6 0.00029 -0.00099 0.00027
Na7 -0.00610 0.00969 0.00169
Na8 0.00266 0.00345 0.00181
Na9 0.00081 0.00038 0.00148
Na10 0.00029 -0.00054 0.00039
Na11 -0.00012 0.00029 -0.00011
Na12 -0.00029 -0.00008 -0.00010
Na13 -0.00004 -0.00056 0.00043
Cl1 -0.00031 0.00025 -0.00195
Cl2 -0.00016 0.00203 0.00345
Cl3 -0.00069 0.00152 -0.00036
Cl4 -0.01334 -0.06975 0.02374
Cl5 -0.00402 0.01052 -0.00087
Cl6 -0.00077 0.00232 0.00347
Cl7 -0.00046 -0.00278 -0.00256
Cl8 -0.00043 0.00064 0.00012
Cl9 0.00081 -0.00057 0.00092
Cl10 -0.00023 -0.00010 0.00027
Cl11 0.00002 -0.00010 -0.00047
Cl12 -0.00019 0.00095 -0.00036
Cl13 -0.00025 -0.00146 0.00114
Cl14 0.00017 0.00056 -0.00071
Cl15 0.00155 0.00000 -0.00148
Cl16 -0.00127 -0.00105 -0.00101
Cl17 0.00666 0.00342 0.00427
Cl18 -0.00153 -0.00043 0.00140
Cl19 -0.00190 -0.00035 0.00109
Cl20 0.00206 -0.00055 -0.00288
Cl21 -0.00078 0.00133 0.00070
Cl22 0.00026 -0.00001 0.00129
Cl23 0.00133 0.00033 0.00056
Cl24 -0.00127 0.00088 -0.00144
Cu1 0.02288 0.02624 -0.02817
Cu2 -0.00017 0.00068 -0.00228
Cu3 -0.00100 -0.00132 -0.00135
Cu4 0.00169 -0.00059 0.00203
Ag1 0.00088 0.00141 -0.00030
Ag2 0.00034 0.00088 -0.00073

Cl4 moved by -0.00001 -0.01500 0.00000
Li1 -0.00019 0.00007 0.00120
Li2 -0.00022 -0.00228 0.00009
Li3 0.00054 0.00180 0.00001
Li4 0.00059 0.00140 -0.00087
Li5 -0.00089 0.00276 0.00022
Na1 0.00038 0.00079 -0.00059
Na2 0.00047 -0.00106 0.00012
Na3 0.00016 -0.00082 0.00045
Na4 0.00723 -0.01387 -0.00215
Na5 0.00033 0.00047 -0.00028
Na6 -0.00001 0.00055 0.00027
Na7 0.00717 -0.00654 -0.00293
Na8 -0.00205 -0.00246 -0.00297
Na9 -0.00015 0.00064 -0.00021
Na10 0.00039 0.00049 -0.00053
Na11 -0.00054 -0.00066 -0.00013
Na12 -0.00045 0.00095 -0.00069
Na13 0.00008 0.00100 0.00015
Cl1 -0.00078 0.00112 0.00344
Cl2 0.00039 -0.00300 -0.00298
Cl3 -0.00111 -0.00220 0.00025
Cl4 0.00989 0.06756 -0.02022
Cl5 0.00044 -0.00924 0.00187
Cl6 -0.00059 -0.00275 -0.00231
Cl7 0.00119 -0.00014 0.00246
Cl8 -0.00046 -0.00062 0.00037
Cl9 0.00159 -0.00178 0.00134
Cl10 -0.00023 0.00037 -0.00048
Cl11 0.00021 -0.00050 -0.00046
Cl12 -0.00048 0.00006 0.00029
Cl13 -0.00019 0.00001 0.00017
Cl14 0.00034 -0.00081 -0.00100
Cl15 -0.00324 -0.00256 -0.00178
Cl16 0.00121 -0.00021 0.00034
Cl17 -0.00484 -0.00248 -0.00213
Cl18 -0.00156 -0.00229 0.00150
Cl19 0.00057 0.00046 -0.00061
Cl20 0.00053 0.00227 0.00063
Cl21 -0.00073 0.00086 0.00089
Cl22 0.00002 0.00102 0.00062
Cl23 0.00122 -0.00093 0.00015
Cl24 0.00346 0.00008 0.00243
Cu1 -0.02138 -0.02500 0.02673
Cu2 -0.00003 -0.00075 -0.00161
Cu3 -0.00074 -0.00063 -0.00128
Cu4 0.00226 -0.00073 0.00127
Ag1 0.00032 -0.00047 0.00015
Ag2 -0.00013 0.00004 -0.00119

Cl4 moved by 0.00002 0.00218 0.01484
Li1 -0.00076 -0.00034 -0.00007
Li2 -0.00164 0.00027 -0.00142
Li3 0.00003 -0.00027 0.00010
Li4 0.00100 0.00018 -0.00113
Li5 -0.00060 0.00101 0.00045
Na1 0.00029 -0.00067 -0.00004
Na2 0.00042 -0.00071 -0.00123
Na3 0.00003 0.00060 0.00154
Na4 -0.00127 0.00368 0.00093
Na5 -0.00016 0.00002 -0.00137
Na6 0.00045 -0.00036 -0.00010
Na7 -0.00210 0.00461 0.00166
Na8 0.00559 0.00348 0.00639
Na9 -0.00008 0.00127 0.00050
Na10 0.00013 -0.00003 0.00041
Na11 -0.00024 0.00024 -0.00058
Na12 -0.00054 0.00092 -0.00093
Na13 -0.00004 0.00047 0.00058
Cl1 -0.00173 -0.00099 0.00759
Cl2 -0.00063 0.00322 0.00458
Cl3 -0.00088 -0.00067 -0.00060
Cl4 0.02290 0.00986 -0.06749
Cl5 -0.00095 -0.00173 -0.00071
Cl6 -0.00069 0.00272 0.00286
Cl7 0.00445 -0.00218 0.01027
Cl8 -0.00046 -0.00010 0.00094
Cl9 0.00139 -0.00111 0.00106
Cl10 0.00000 0.00055 0.00056
Cl11 0.00047 -0.00068 -0.00012
Cl12 -0.00060 0.00020 0.00036
Cl13 -0.00080 -0.00065 0.00104
Cl14 0.00027 0.00006 -0.00109
Cl15 -0.00152 -0.00154 -0.00304
Cl16 0.00111 -0.00133 -0.00080
Cl17 0.00354 0.00237 0.00010
Cl18 -0.00165 -0.00102 0.00096
Cl19 -0.00494 0.00261 0.00074
Cl20 0.00139 0.00030 -0.00221
Cl21 -0.00092 0.00137 0.00131
Cl22 0.00007 0.00055 0.00227
Cl23 0.00149 -0.00029 0.00063
Cl24 0.00394 -0.00124 0.00170
Cu1 -0.02816 -0.02483 0.03772
Cu2 0.00010 0.00175 -0.00019
Cu3 -0.00086 -0.00090 -0.00165
Cu4 0.00247 -0.00044 0.00186
Ag1 0.00069 -0.00047 -0.00245
Ag2 0.00002 0.00021 -0.00191

Cl4 moved by -0.00002 -0.00218 -0.01484
Li1 -0.00055 0.00000 0.00089
Li2 0.00130 0.00059 0.00107
Li3 0.00022 0.00078 -0.00117
Li4 0.00042 0.00181 -0.00094
Li5 0.00008 0.00092 -0.00087
Na1 -0.00041 0.00033 0.00009
Na2 -0.00011 -0.00158 0.00074
Na3 0.00020 0.00033 -0.00065
Na4 0.00210 -0.00336 -0.00249
Na5 0.00003 0.00017 0.00080
Na6 -0.00017 -0.00009 0.00065
Na7 0.00354 -0.00171 -0.00307
Na8 -0.00534 -0.00270 -0.00782
Na9 0.00074 -0.00027 0.00074
Na10 0.00056 -0.00003 -0.00054
Na11 -0.00042 -0.00063 0.00032
Na12 -0.00020 -0.00005 0.00015
Na13 0.00007 -0.00003 0.00001
Cl1 0.00062 0.00227 -0.00593
Cl2 0.00086 -0.00411 -0.00410
Cl3 -0.00092 0.00002 0.00046
Cl4 -0.02656 -0.01364 0.07120
Cl5 -0.00258 0.00275 0.00176
Cl6 -0.00066 -0.00317 -0.00166
Cl7 -0.00383 -0.00070 -0.01064
Cl8 -0.00043 0.00012 -0.00044
Cl9 0.00101 -0.00125 0.00121
Cl10 -0.00046 -0.00028 -0.00077
Cl11 -0.00024 0.00009 -0.00081
Cl12 -0.00007 0.00080 -0.00043
Cl13 0.00035 -0.00080 0.00027
Cl14 0.00024 -0.00030 -0.00062
Cl15 -0.00009 -0.00099 -0.00023
Cl16 -0.00117 0.00008 0.00013
Cl17 -0.00178 -0.00143 0.00196
Cl18 -0.00144 -0.00170 0.00195
Cl19 0.00366 -0.00256 -0.00024
Cl20 0.00120 0.00148 0.00002
Cl21 -0.00059 0.00082 0.00028
Cl22 0.00022 0.00045 -0.00035
Cl23 0.00106 -0.00031 0.00007
Cl24 -0.00175 0.00217 -0.00073
Cu1 0.03030 0.02733 -0.03927
Cu2 -0.00028 -0.00184 -0.00376
Cu3 -0.00088 -0.00106 -0.00099
Cu4 0.00147 -0.00087 0.00147
Ag1 0.00053 0.00142 0.00230
Ag2 0.00018 0.00072 -0.00002

Cl5 moved by 0.01500 0.00000 0.00000
Li1 -0.00197 -0.00104 0.00059
Li2 0.00008 0.00061 -0.00070
Li3 0.00430 0.00069 0.00065
Li4 -0.00102 0.00176 -0.00035
Li5 0.00565 -0.00105 -0.00063
Na1 0.00840 0.00553 -0.00736
Na2 0.00060 -0.00114 0.00030
Na3 -0.00087 0.00044 0.00079
Na4 0.00078 -0.00025 -0.00104
Na5 0.00053 0.00057 -0.00090
Na6 0.00071 -0.00004 0.00089
Na7 0.00599 0.00483 -0.00394
Na8 0.00108 0.00016 -0.00062
Na9 0.00557 0.00178 0.00463
Na10 -0.00268 -0.00011 -0.00015
Na11 -0.00148 0.00011 -0.00032
Na12 -0.00023 0.00049 -0.00043
Na13 -0.00107 0.00069 -0.00013
Cl1 -0.00067 0.00068 0.00091
Cl2 -0.00103 -0.00056 0.00051
Cl3 -0.00302 0.00005 0.00020
Cl4 -0.00262 -0.00337 0.00232
Cl5 -0.04990 -0.00702 0.00601
Cl6 -0.00135 0.00002 0.00045
Cl7 -0.00074 -0.00103 -0.00024
Cl8 -0.00141 -0.00003 0.00039
Cl9 0.00836 -0.00574 0.00455
Cl10 -0.00017 -0.00022 0.00023
Cl11 0.00064 -0.00012 -0.00045
Cl12 -0.00024 0.00031 -0.00007
Cl13 0.00022 -0.00045 0.00038
Cl14 0.00543 -0.00108 -0.00468
Cl15 -0.00074 -0.00171 -0.00195
Cl16 0.00336 0.00220 0.00025
Cl17 0.00341 -0.00068 0.00254
Cl18 0.00407 0.00213 0.00189
Cl19 0.00027 -0.00027 0.00024
Cl20 0.00757 -0.00108 -0.00585
Cl21 -0.00005 0.00125 0.00074
Cl22 0.00015 0.00031 0.00090
Cl23 0.00193 -0.00015 0.00065
Cl24 0.00122 0.00043 0.00073
Cu1 -0.00066 0.00271 0.00059
Cu2 0.00014 0.00028 -0.00163
Cu3 -0.00147 -0.00112 -0.00148
Cu4 0.00236 -0.00076 0.00172
Ag1 0.00092 0.00054 -0.00009
Ag2 -0.00034 0.00048 -0.00102

Cl5 moved by -0.01500 0.00000 0.00000
Li1 0.00066 0.00072 0.00023
Li2 -0.00054 0.00018 0.00008
Li3 -0.00381 -0.00011 -0.00143
Li4 0.00244 0.00022 -0.00171
Li5 -0.00644 0.00337 0.00032
Na1 -0.00828 -0.00560 0.00703
Na2 -0.00027 -0.00115 -0.00077
Na3 0.00109 0.00051 0.00008
Na4 0.00008 0.00053 -0.00058
Na5 -0.00069 -0.00039 0.00035
Na6 -0.00045 -0.00041 -0.00034
Na7 -0.00462 -0.00220 0.00275
Na8 -0.00043 0.00083 -0.00050
Na9 -0.00508 -0.00088 -0.00367
Na10 0.00336 0.00005 0.00002
Na11 0.00081 -0.00049 0.00008
Na12 -0.00049 0.00038 -0.00034
Na13 0.00110 -0.00026 0.00071
Cl1 -0.00041 0.00066 0.00054
Cl2 0.00126 -0.00043 -0.00015
Cl3 0.00122 -0.00076 -0.00039
Cl4 0.00022 0.00109 0.00002
Cl5 0.04645 0.00764 -0.00477
Cl6 -0.00002 -0.00042 0.00079
Cl7 0.00143 -0.00187 0.00010
Cl8 0.00051 0.00005 0.00013
Cl9 -0.00607 0.00350 -0.00237
Cl10 -0.00029 0.00049 -0.00044
Cl11 -0.00040 -0.00047 -0.00049
Cl12 -0.00042 0.00069 0.00000
Cl13 -0.00066 -0.00100 0.00094
Cl14 -0.00500 0.00086 0.00305
Cl15 -0.00088 -0.00082 -0.00130
Cl16 -0.00347 -0.00350 -0.00094
Cl17 -0.00162 0.00158 -0.00039
Cl18 -0.00706 -0.00476 0.00103
Cl19 -0.00160 0.00034 0.00025
Cl20 -0.00493 0.00273 0.00354
Cl21 -0.00147 0.00095 0.00084
Cl22 0.00013 0.00069 0.00100
Cl23 0.00061 -0.00044 0.00007
Cl24 0.00094 0.00052 0.00024
Cu1 0.00129 -0.00174 -0.00082
Cu2 -0.00032 -0.00035 -0.00228
Cu3 -0.00028 -0.00084 -0.00115
Cu4 0.00157 -0.00055 0.00161
Ag1 0.00027 0.00041 -0.00005
Ag2 0.00054 0.00045 -0.00090

Cl5 moved by 0.00001 0.01500 0.00000
Li1 -0.00036 0.00045 0.00041
Li2 0.00011 0.00010 0.00062
Li3 0.00049 0.00352 -0.00053
Li4 0.00100 -0.00025 -0.00062
Li5 -0.00336 0.00778 0.00055
Na1 0.00496 0.00519 -0.00535
Na2 0.00016 -0.00060 -0.00074
Na3 0.00025 -0.00022 0.00090
Na4 0.00007 -0.00243 -0.00086
Na5 0.00015 -0.00041 0.00046
Na6 0.00053 0.00063 -0.00032
Na7 0.00498 0.00779 -0.00507
Na8 0.00005 -0.00111 -0.00096
Na9 0.00243 0.00332 0.00283
Na10 0.00050 0.00162 0.00012
Na11 -0.00015 -0.00066 -0.00068
Na12 -0.00097 0.00002 -0.00085
Na13 -0.00003 -0.00004 -0.00019
Cl1 -0.00057 0.00182 0.00076
Cl2 -0.00002 -0.00120 -0.00174
Cl3 -0.00087 0.00756 0.00862
Cl4 -0.00142 0.00858 -0.00248
Cl5 -0.00889 -0.04068 0.00380
Cl6 0.00007 0.00347 -0.00079
Cl7 0.00068 0.00011 0.00150
Cl8 -0.00043 -0.00085 -0.00031
Cl9 -0.00288 -0.00044 -0.00083
Cl10 -0.00024 0.00085 -0.00023
Cl11 0.00006 -0.00071 -0.00009
Cl12 -0.00062 0.00063 0.00007
Cl13 -0.00020 -0.00054 0.00031
Cl14 -0.00063 -0.00136 -0.00008
Cl15 -0.00112 -0.00010 -0.00158
Cl16 0.00238 0.00064 0.00008
Cl17 -0.00027 0.00006 0.00016
Cl18 0.00180 0.00003 0.00180
Cl19 -0.00135 0.00171 0.00026
Cl20 -0.00305 0.00031 0.00207
Cl21 -0.00077 0.00117 0.00041
Cl22 0.00001 0.00087 0.00111
Cl23 0.00150 -0.00078 0.00072
Cl24 0.00098 0.00118 0.00033
Cu1 0.00310 -0.00241 -0.00020
Cu2 -0.00047 -0.00190 -0.00225
Cu3 -0.00078 -0.00061 -0.00138
Cu4 0.00268 -0.00207 0.00139
Ag1 0.00035 -0.00004 -0.00026
Ag2 0.00016 0.00000 -0.00088

Cl5 moved by -0.00001 -0.01500 0.00000
Li1 -0.00095 -0.00078 0.00042
Li2 -0.00058 0.00068 -0.00125
Li3 -0.00022 -0.00302 -0.00054
Li4 0.00041 0.00225 -0.00145
Li5 0.00235 -0.00535 -0.00081
Na1 -0.00489 -0.00549 0.00519
Na2 0.00016 -0.00169 0.00027
Na3 -0.00003 0.00115 -0.00003
Na4 0.00076 0.00272 -0.00076
Na5 -0.00029 0.00060 -0.00102
Na6 -0.00025 -0.00107 0.00088
Na7 -0.00376 -0.00515 0.00396
Na8 0.00062 0.00210 -0.00015
Na9 -0.00179 -0.00229 -0.00160
Na10 0.00018 -0.00169 -0.00027
Na11 -0.00052 0.00027 0.00044
Na12 0.00024 0.00085 0.00006
Na13 0.00007 0.00050 0.00078
Cl1 -0.00052 -0.00047 0.00070
Cl2 0.00026 0.00023 0.00211
Cl3 -0.00092 -0.00808 -0.00856
Cl4 -0.00096 -0.01117 0.00495
Cl5 0.00582 0.04156 -0.00315
Cl6 -0.00141 -0.00380 0.00199
Cl7 0.00001 -0.00304 -0.00169
Cl8 -0.00046 0.00086 0.00083
Cl9 0.00527 -0.00193 0.00309
Cl10 -0.00023 -0.00058 0.00002
Cl11 0.00017 0.00012 -0.00085
Cl12 -0.00005 0.00037 -0.00014
Cl13 -0.00024 -0.00091 0.00100
Cl14 0.00118 0.00111 -0.00165
Cl15 -0.00051 -0.00244 -0.00166
Cl16 -0.00249 -0.00190 -0.00076
Cl17 0.00202 0.00088 0.00195
Cl18 -0.00486 -0.00275 0.00111
Cl19 0.00005 -0.00165 0.00023
Cl20 0.00561 0.00143 -0.00429
Cl21 -0.00075 0.00103 0.00118
Cl22 0.00027 0.00014 0.00079
Cl23 0.00105 0.00018 -0.00002
Cl24 0.00119 -0.00024 0.00065
Cu1 -0.00247 0.00338 -0.00007
Cu2 0.00028 0.00182 -0.00166
Cu3 -0.00096 -0.00135 -0.00125
Cu4 0.00126 0.00076 0.00193
Ag1 0.00085 0.00099 0.00012
Ag2 0.00005 0.00093 -0.00104

Cl5 moved by 0.00002 0.00218 0.01484
Li1 -0.00049 0.00011 -0.00043
Li2 -0.00063 0.00121 -0.00037
Li3 0.00157 0.00093 0.00410
Li4 0.00030 0.00129 -0.00069
Li5 -0.00177 0.00309 0.00415
Na1 -0.00600 -0.00489 0.00841
Na2 0.00013 -0.00185 -0.00191
Na3 0.00008 0.00051 0.00104
Na4 0.00005 -0.00052 0.00014
Na5 -0.00044 0.00091 -0.00106
Na6 0.00044 -0.00077 -0.00176
Na7 -0.00255 -0.00189 0.00479
Na8 0.00014 0.00021 -0.00009
Na9 0.00513 0.00243 0.00849
Na10 0.00032 0.00025 0.00133
Na11 -0.00010 -0.00066 -0.00048
Na12 -0.00048 0.00056 -0.00177
Na13 0.00017 -0.00024 0.00020
Cl1 -0.00055 0.00102 0.00154
Cl2 0.00015 -0.00278 0.00772
Cl3 -0.00102 0.00922 0.00711
Cl4 -0.00091 -0.00105 -0.00040
Cl5 0.00239 -0.00212 -0.05065
Cl6 -0.00080 -0.00114 0.00038
Cl7 0.00051 0.00015 0.00179
Cl8 -0.00061 -0.00069 0.00560
Cl9 0.00493 -0.00349 0.00119
Cl10 -0.00013 0.00006 0.00020
Cl11 0.00028 -0.00019 0.00042
Cl12 -0.00047 0.00050 0.00061
Cl13 -0.00055 -0.00105 0.00096
Cl14 -0.00353 0.00043 0.00074
Cl15 -0.00123 -0.00083 -0.00208
Cl16 0.00084 0.00020 -0.00132
Cl17 0.00196 -0.00051 0.00092
Cl18 -0.00036 -0.00066 0.00006
Cl19 -0.00105 0.00059 0.00002
Cl20 -0.00346 0.00212 0.00114
Cl21 -0.00099 0.00091 0.00130
Cl22 0.00022 0.00050 0.00170
Cl23 0.00160 -0.00003 0.00142
Cl24 0.00129 0.00060 0.00059
Cu1 0.00190 -0.00068 0.00094
Cu2 0.00041 -0.00025 -0.00232
Cu3 -0.00096 -0.00102 -0.00201
Cu4 0.00303 -0.00182 0.00124
Ag1 0.00105 0.00071 -0.00147
Ag2 0.00022 0.00060 -0.00147

Cl5 moved by -0.00002 -0.00218 -0.01484
Li1 -0.00082 -0.00044 0.00125
Li2 0.00015 -0.00041 -0.00024
Li3 -0.00091 -0.00033 -0.00478
Li4 0.00111 0.00070 -0.00139
Li5 0.00118 -0.00107 -0.00459
Na1 0.00620 0.00480 -0.00858
Na2 0.00018 -0.00043 0.00143
Na3 0.00014 0.00043 -0.00016
Na4 0.00080 0.00080 -0.00175
Na5 0.00030 -0.00073 0.00050
Na6 -0.00015 0.00033 0.00232
Na7 0.00390 0.00454 -0.00609
Na8 0.00051 0.00078 -0.00104
Na9 -0.00494 -0.00162 -0.00776
Na10 0.00036 -0.00032 -0.00147
Na11 -0.00058 0.00028 0.00023
Na12 -0.00026 0.00029 0.00099
Na13 -0.00014 0.00068 0.00039
Cl1 -0.00053 0.00033 -0.00008
Cl2 0.00009 0.00171 -0.00714
Cl3 -0.00078 -0.00963 -0.00713
Cl4 -0.00148 -0.00121 0.00274
Cl5 -0.00598 0.00298 0.05178
Cl6 -0.00056 0.00075 0.00086
Cl7 0.00019 -0.00310 -0.00196
Cl8 -0.00028 0.00073 -0.00522
Cl9 -0.00252 0.00114 0.00110
Cl10 -0.00034 0.00020 -0.00041
Cl11 -0.00005 -0.00040 -0.00136
Cl12 -0.00020 0.00051 -0.00068
Cl13 0.00011 -0.00040 0.00034
Cl14 0.00400 -0.00066 -0.00245
Cl15 -0.00040 -0.00171 -0.00117
Cl16 -0.00089 -0.00144 0.00065
Cl17 -0.00021 0.00144 0.00119
Cl18 -0.00276 -0.00208 0.00283
Cl19 -0.00027 -0.00052 0.00048
Cl20 0.00605 -0.00043 -0.00334
Cl21 -0.00052 0.00129 0.00029
Cl22 0.00007 0.00050 0.00021
Cl23 0.00095 -0.00057 -0.00071
Cl24 0.00088 0.00034 0.00038
Cu1 -0.00129 0.00166 -0.00119
Cu2 -0.00059 0.00018 -0.00160
Cu3 -0.00079 -0.00095 -0.00062
Cu4 0.00091 0.00050 0.00209
Ag1 0.00017 0.00024 0.00132
Ag2 -0.00001 0.00033 -0.00045

Cl6 moved by 0.01500 0.00000 0.00000
Li1 -0.00104 -0.00018 0.00046
Li2 0.00020 0.00048 -0.00018
Li3 0.00073 0.00044 -0.00078
Li4 -0.00173 0.00168 -0.00056
Li5 -0.00092 -0.00082 0.00192
Na1 0.00464 -0.00606 0.00013
Na2 0.00053 -0.00140 -0.00017
Na3 -0.00075 0.00027 -0.00044
Na4 0.00526 0.00121 0.00481
Na5 0.00795 0.00341 0.00635
Na6 0.00010 -0.00036 0.00024
Na7 0.00079 0.00143 -0.00068
Na8 0.00743 -0.00508 -0.00304
Na9 0.00051 -0.00013 0.00051
Na10 -0.00048 -0.00004 0.00025
Na11 -0.00128 -0.00032 0.00054
Na12 0.00015 0.00063 -0.00005
Na13 -0.00073 -0.00002 0.00004
Cl1 -0.00093 0.00052 0.00130
Cl2 -0.00006 -0.00045 0.00019
Cl3 -0.00151 -0.00020 -0.00042
Cl4 -0.00213 -0.00125 0.00117
Cl5 -0.00244 0.00127 0.00029
Cl6 -0.05299 -0.00613 -0.01018
Cl7 -0.00135 -0.00071 -0.00002
Cl8 -0.00126 0.00069 0.00059
Cl9 0.00458 0.00107 0.00084
Cl10 0.00453 -0.00152 0.00188
Cl11 0.00026 -0.00015 -0.00047
Cl12 0.00031 0.00084 -0.00013
Cl13 0.00000 -0.00088 0.00088
Cl14 0.00061 0.00001 -0.00103
Cl15 0.00097 -0.00166 -0.00304
Cl16 0.00061 -0.00048 -0.00041
Cl17 0.00085 0.00042 0.00114
Cl18 0.00094 -0.00315 0.00329
Cl19 0.01240 0.00561 0.00601
Cl20 0.00118 0.00100 -0.00117
Cl21 0.00179 -0.00021 -0.00067
Cl22 0.00113 0.00203 0.00021
Cl23 0.00120 -0.00036 0.00036
Cl24 0.00115 0.00051 0.00081
Cu1 0.00115 0.00023 -0.00030
Cu2 0.00709 0.00804 -0.00968
Cu3 -0.00148 -0.00077 -0.00097
Cu4 0.00209 -0.00079 0.00200
Ag1 0.00093 0.00111 -0.00057
Ag2 -0.00097 0.00023 -0.00126

Cl6 moved by -0.01500 0.00000 0.00000
Li1 -0.00026 -0.00015 0.00036
Li2 -0.00067 0.00032 -0.00044
Li3 -0.00047 0.00007 -0.00031
Li4 0.00316 0.00031 -0.00152
Li5 0.00039 0.00277 -0.00237
Na1 -0.00472 0.00551 -0.00008
Na2 -0.00021 -0.00088 -0.00031
Na3 0.00097 0.00067 0.00130
Na4 -0.00437 -0.00088 -0.00621
Na5 -0.00841 -0.00345 -0.00733
Na6 0.00017 -0.00009 0.00030
Na7 0.00069 0.00142 -0.00071
Na8 -0.00707 0.00648 0.00208
Na9 0.00014 0.00115 0.00076
Na10 0.00117 -0.00001 -0.00039
Na11 0.00062 -0.00006 -0.00078
Na12 -0.00088 0.00023 -0.00073
Na13 0.00077 0.00047 0.00054
Cl1 -0.00015 0.00083 0.00016
Cl2 0.00030 -0.00055 0.00021
Cl3 -0.00028 -0.00044 0.00028
Cl4 -0.00026 -0.00106 0.00117
Cl5 -0.00110 -0.00020 0.00075
Cl6 0.05170 0.00490 0.01174
Cl7 0.00210 -0.00227 -0.00012
Cl8 0.00038 -0.00066 -0.00009
Cl9 -0.00224 -0.00348 0.00143
Cl10 -0.00509 0.00183 -0.00215
Cl11 -0.00003 -0.00045 -0.00046
Cl12 -0.00098 0.00016 0.00006
Cl13 -0.00044 -0.00056 0.00043
Cl14 -0.00009 -0.00026 -0.00068
Cl15 -0.00261 -0.00088 -0.00018
Cl16 -0.00067 -0.00077 -0.00027
Cl17 0.00090 0.00051 0.00097
Cl18 -0.00400 0.00039 -0.00035
Cl19 -0.01348 -0.00540 -0.00541
Cl20 0.00133 0.00070 -0.00102
Cl21 -0.00326 0.00237 0.00223
Cl22 -0.00084 -0.00100 0.00166
Cl23 0.00134 -0.00024 0.00035
Cl24 0.00101 0.00044 0.00016
Cu1 -0.00052 0.00076 0.00006
Cu2 -0.00703 -0.00734 0.00545
Cu3 -0.00026 -0.00118 -0.00165
Cu4 0.00183 -0.00052 0.00132
Ag1 0.00026 -0.00017 0.00042
Ag2 0.00118 0.00069 -0.00064

Cl6 moved by 0.00001 0.01500 0.00000
Li1 -0.00077 -0.00067 0.00060
Li2 -0.00040 0.00038 -0.00054
Li3 0.00033 -0.00041 0.00019
Li4 0.00055 0.00302 -0.00105
Li5 -0.00220 0.00027 0.00222
Na1 -0.00429 0.00957 0.00013
Na2 -0.00012 -0.00255 0.00030
Na3 -0.00012 0.00027 -0.00031
Na4 0.00195 0.00283 0.00154
Na5 0.00264 0.00341 0.00238
Na6 -0.00029 -0.00075 0.00008
Na7 0.00074 0.00053 -0.00057
Na8 -0.00681 0.00970 0.00229
Na9 0.00036 -0.00180 0.00029
Na10 0.00028 -0.00109 0.00008
Na11 -0.00049 -0.00087 0.00026
Na12 0.00011 0.00092 -0.00128
Na13 0.00017 0.00069 0.00049
Cl1 -0.00062 -0.00027 0.00083
Cl2 0.00019 0.00034 -0.00025
Cl3 -0.00071 -0.00071 -0.00104
Cl4 -0.00102 0.00141 0.00381
Cl5 -0.00156 0.00413 -0.00095
Cl6 -0.00679 -0.06478 -0.00322
Cl7 -0.00534 0.01405 -0.00411
Cl8 0.00011 0.00472 0.00320
Cl9 0.00393 0.00003 0.00093
Cl10 -0.00155 -0.00074 -0.00096
Cl11 -0.00004 0.00036 -0.00060
Cl12 -0.00026 0.00017 0.00037
Cl13 -0.00011 -0.00062 0.00057
Cl14 0.00036 0.00025 -0.00123
Cl15 -0.00063 -0.00216 -0.00121
Cl16 -0.00013 0.00030 -0.00010
Cl17 0.00099 0.00112 0.00110
Cl18 -0.00353 -0.00113 -0.00004
Cl19 0.00907 0.00229 0.00478
Cl20 0.00120 0.00191 -0.00102
Cl21 -0.00235 0.00103 0.00186
Cl22 0.00089 0.00168 0.00132
Cl23 0.00108 0.00010 0.00028
Cl24 0.00115 0.00001 0.00084
Cu1 0.00016 -0.00012 -0.00060
Cu2 0.01137 0.01258 -0.01215
Cu3 -0.00076 -0.00144 -0.00153
Cu4 0.00189 -0.00005 0.00149
Ag1 0.00124 0.00081 0.00137
Ag2 0.00009 0.00127 -0.00083

Cl6 moved by -0.00001 -0.01500 0.00000
Li1 -0.00053 0.00034 0.00022
Li2 -0.00008 0.00042 -0.00009
Li3 -0.00008 0.00092 -0.00129
Li4 0.00087 -0.00105 -0.00103
Li5 0.00170 0.00165 -0.00267
Na1 0.00464 -0.01072 -0.00008
Na2 0.00042 0.00029 -0.00077
Na3 0.00034 0.00067 0.00118
Na4 -0.00113 -0.00259 -0.00320
Na5 -0.00283 -0.00322 -0.00298
Na6 0.00057 0.00031 0.00047
Na7 0.00076 0.00233 -0.00083
Na8 0.00701 -0.00834 -0.00322
Na9 0.00031 0.00282 0.00097
Na10 0.00041 0.00103 -0.00022
Na11 -0.00016 0.00050 -0.00051
Na12 -0.00085 -0.00007 0.00051
Na13 -0.00014 -0.00025 0.00010
Cl1 -0.00047 0.00161 0.00064
Cl2 0.00005 -0.00135 0.00065
Cl3 -0.00109 0.00008 0.00090
Cl4 -0.00137 -0.00367 -0.00140
Cl5 -0.00199 -0.00314 0.00203
Cl6 0.00429 0.06330 0.00511
Cl7 0.00590 -0.01661 0.00384
Cl8 -0.00101 -0.00478 -0.00279
Cl9 -0.00157 -0.00239 0.00134
Cl10 0.00109 0.00100 0.00076
Cl11 0.00027 -0.00096 -0.00034
Cl12 -0.00041 0.00083 -0.00044
Cl13 -0.00034 -0.00083 0.00075
Cl14 0.00015 -0.00049 -0.00047
Cl15 -0.00099 -0.00038 -0.00205
Cl16 0.00005 -0.00156 -0.00057
Cl17 0.00077 -0.00019 0.00101
Cl18 0.00046 -0.00159 0.00295
Cl19 -0.01029 -0.00223 -0.00425
Cl20 0.00131 -0.00023 -0.00117
Cl21 0.00085 0.00117 -0.00028
Cl22 -0.00060 -0.00067 0.00061
Cl23 0.00146 -0.00070 0.00043
Cl24 0.00102 0.00094 0.00014
Cu1 0.00045 0.00114 0.00037
Cu2 -0.01035 -0.01137 0.00755
Cu3 -0.00098 -0.00053 -0.00110
Cu4 0.00204 -0.00127 0.00183
Ag1 -0.00004 0.00015 -0.00151
Ag2 0.00012 -0.00035 -0.00109

Cl6 moved by 0.00002 0.00218 0.01484
Li1 -0.00057 -0.00001 -0.00006
Li2 -0.00023 0.00049 -0.00147
Li3 -0.00001 0.00077 -0.00107
Li4 0.00052 0.00113 0.00003
Li5 0.00149 0.00285 -0.00088
Na1 -0.00077 0.00176 0.00203
Na2 0.00045 -0.00127 -0.00038
Na3 0.00014 0.00011 0.00015
Na4 0.00562 0.00209 0.01091
Na5 0.00733 0.00412 0.00840
Na6 0.00011 -0.00016 -0.00067
Na7 0.00113 0.00126 -0.00112
Na8 -0.00307 0.00419 0.00281
Na9 -0.00002 0.00036 0.00142
Na10 0.00020 0.00018 0.00018
Na11 -0.00034 -0.00011 0.00050
Na12 0.00010 -0.00018 -0.00223
Na13 -0.00001 0.00032 -0.00040
Cl1 -0.00007 0.00032 0.00374
Cl2 0.00009 -0.00054 0.00091
Cl3 -0.00126 -0.00092 0.00289
Cl4 -0.00094 0.00212 0.00341
Cl5 -0.00191 -0.00031 0.00027
Cl6 -0.01234 -0.01362 -0.03690
Cl7 0.00086 -0.00384 -0.00095
Cl8 -0.00011 0.00346 0.00218
Cl9 0.00114 -0.00132 0.00004
Cl10 0.00133 -0.00060 -0.00042
Cl11 0.00028 -0.00035 -0.00039
Cl12 -0.00026 0.00052 0.00079
Cl13 -0.00016 -0.00076 0.00114
Cl14 0.00017 -0.00035 -0.00055
Cl15 -0.00228 -0.00093 -0.00041
Cl16 -0.00014 -0.00039 -0.00062
Cl17 0.00106 0.00047 0.00143
Cl18 0.00032 -0.00263 0.00192
Cl19 0.00271 0.00089 -0.00011
Cl20 0.00106 0.00078 -0.00153
Cl21 -0.00251 0.00201 0.00125
Cl22 -0.00159 -0.00100 0.00266
Cl23 0.00134 -0.00031 0.00098
Cl24 0.00128 0.00072 0.00143
Cu1 0.00019 0.00064 0.00093
Cu2 -0.00201 -0.00069 0.00117
Cu3 -0.00081 -0.00126 -0.00173
Cu4 0.00205 -0.00153 0.00044
Ag1 0.00024 0.00114 -0.00052
Ag2 0.00020 0.00038 -0.00158

Cl6 moved by -0.00002 -0.00218 -0.01484
Li1 -0.00073 -0.00032 0.00088
Li2 -0.00025 0.00030 0.00085
Li3 0.00026 -0.00026 -0.00001
Li4 0.00090 0.00086 -0.00210
Li5 -0.00199 -0.00091 0.00046
Na1 0.00062 -0.00206 -0.00195
Na2 -0.00013 -0.00101 -0.00010
Na3 0.00008 0.00082 0.00073
Na4 -0.00427 -0.00165 -0.01169
Na5 -0.00799 -0.00418 -0.00933
Na6 0.00018 -0.00028 0.00121
Na7 0.00037 0.00159 -0.00027
Na8 0.00364 -0.00312 -0.00395
Na9 0.00068 0.00065 -0.00016
Na10 0.00048 -0.00025 -0.00032
Na11 -0.00033 -0.00026 -0.00074
Na12 -0.00084 0.00105 0.00146
Na13 0.00004 0.00013 0.00098
Cl1 -0.00103 0.00104 -0.00235
Cl2 0.00015 -0.00046 -0.00050
Cl3 -0.00054 0.00026 -0.00298
Cl4 -0.00144 -0.00434 -0.00102
Cl5 -0.00164 0.00137 0.00078
Cl6 0.01113 0.01324 0.03758
Cl7 -0.00014 0.00085 0.00083
Cl8 -0.00079 -0.00350 -0.00171
Cl9 0.00127 -0.00103 0.00221
Cl10 -0.00179 0.00087 0.00023
Cl11 -0.00005 -0.00024 -0.00054
Cl12 -0.00041 0.00048 -0.00086
Cl13 -0.00029 -0.00069 0.00017
Cl14 0.00034 0.00011 -0.00116
Cl15 0.00062 -0.00161 -0.00283
Cl16 0.00007 -0.00086 -0.00006
Cl17 0.00069 0.00046 0.00068
Cl18 -0.00340 -0.00010 0.00098
Cl19 -0.00409 -0.00084 0.00054
Cl20 0.00146 0.00093 -0.00066
Cl21 0.00101 0.00018 0.00034
Cl22 0.00188 0.00201 -0.00078
Cl23 0.00121 -0.00029 -0.00027
Cl24 0.00090 0.00023 -0.00046
Cu1 0.00043 0.00034 -0.00116
Cu2 0.00182 0.00064 -0.00495
Cu3 -0.00094 -0.00070 -0.00090
Cu4 0.00189 0.00022 0.00288
Ag1 0.00096 -0.00020 0.00036
Ag2 0.00000 0.00054 -0.00035

Cl7 moved by 0.01500 0.00000 0.00000
Li1 -0.00154 -0.00072 0.00009
Li2 0.00048 0.00030 -0.00020
Li3 0.00054 0.00020 -0.00107
Li4 -0.00046 0.00059 -0.00022
Li5 0.00021 0.00098 -0.00032
Na1 0.00022 -0.00061 0.00023
Na2 0.00864 0.00427 -0.00644
Na3 -0.00079 0.00021 0.00072
Na4 0.00037 0.00052 -0.00107
Na5 0.00066 -0.00045 -0.00013
Na6 0.00040 0.00032 -0.00028
Na7 0.00144 0.00126 -0.00050
Na8 0.00566 0.00466 -0.00552
Na9 0.00437 -0.00370 -0.00034
Na10 -0.00101 0.00009 -0.00052
Na11 -0.00296 0.00015 -0.00024
Na12 -0.00013 0.00057 -0.00042
Na13 -0.00034 0.00032 0.00015
Cl1 -0.00113 0.00150 0.00200
Cl2 -0.00235 -0.00140 0.00220
Cl3 -0.00111 -0.00031 0.00025
Cl4 -0.00281 -0.00197 0.00548
Cl5 -0.00286 0.00087 0.00064
Cl6 -0.00241 -0.00579 0.00194
Cl7 -0.06278 0.00047 -0.00142
Cl8 -0.00159 -0.00029 0.00016
Cl9 0.00119 -0.00118 0.00078
Cl10 0.00663 0.00601 -0.00156
Cl11 0.00398 -0.00307 0.00046
Cl12 -0.00038 0.00038 0.00029
Cl13 -0.00077 -0.00044 -0.00020
Cl14 0.00035 -0.00021 -0.00076
Cl15 -0.00087 -0.00112 -0.00189
Cl16 0.00410 -0.00171 -0.00381
Cl17 0.00150 0.00089 0.00167
Cl18 -0.00138 -0.00122 0.00167
Cl19 0.00068 -0.00194 -0.00059
Cl20 0.01007 0.00737 -0.00034
Cl21 -0.00041 0.00145 0.00086
Cl22 0.01127 -0.00339 -0.00870
Cl23 0.00190 -0.00007 0.00071
Cl24 0.00109 -0.00002 0.00016
Cu1 -0.00008 0.00029 0.00069
Cu2 0.01387 -0.00913 0.00457
Cu3 -0.00156 -0.00036 -0.00163
Cu4 0.00216 -0.00067 0.00154
Ag1 0.00965 0.00495 0.01251
Ag2 -0.00172 0.00117 -0.00156

Cl7 moved by -0.01500 0.00000 0.00000
Li1 0.00023 0.00039 0.00073
Li2 -0.00094 0.00049 -0.00041
Li3 -0.00027 0.00031 -0.00002
Li4 0.00189 0.00140 -0.00186
Li5 -0.00073 0.00095 -0.00010
Na1 -0.00032 0.00025 -0.00017
Na2 -0.00805 -0.00626 0.00562
Na3 0.00102 0.00073 0.00015
Na4 0.00048 -0.00024 -0.00053
Na5 -0.00082 0.00063 -0.00042
Na6 -0.00014 -0.00077 0.00083
Na7 0.00003 0.00158 -0.00089
Na8 -0.00507 -0.00385 0.00461
Na9 -0.00381 0.00495 0.00166
Na10 0.00169 -0.00016 0.00038
Na11 0.00230 -0.00052 -0.00001
Na12 -0.00060 0.00029 -0.00036
Na13 0.00037 0.00012 0.00043
Cl1 0.00004 -0.00014 -0.00054
Cl2 0.00259 0.00039 -0.00177
Cl3 -0.00069 -0.00033 -0.00038
Cl4 0.00041 -0.00033 -0.00313
Cl5 -0.00069 0.00019 0.00041
Cl6 0.00105 0.00545 -0.00072
Cl7 0.06226 -0.00231 0.00157
Cl8 0.00069 0.00027 0.00035
Cl9 0.00123 -0.00117 0.00148
Cl10 -0.00719 -0.00585 0.00137
Cl11 -0.00381 0.00253 -0.00142
Cl12 -0.00028 0.00063 -0.00036
Cl13 0.00033 -0.00101 0.00149
Cl14 0.00017 -0.00002 -0.00095
Cl15 -0.00075 -0.00142 -0.00136
Cl16 -0.00425 0.00048 0.00322
Cl17 0.00024 0.00004 0.00045
Cl18 -0.00172 -0.00149 0.00124
Cl19 -0.00194 0.00196 0.00113
Cl20 -0.00736 -0.00551 -0.00181
Cl21 -0.00111 0.00074 0.00072
Cl22 -0.01078 0.00430 0.01041
Cl23 0.00063 -0.00052 0.00000
Cl24 0.00107 0.00097 0.00081
Cu1 0.00071 0.00070 -0.00083
Cu2 -0.01299 0.00788 -0.00818
Cu3 -0.00019 -0.00162 -0.00100
Cu4 0.00177 -0.00065 0.00178
Ag1 -0.00862 -0.00424 -0.01324
Ag2 0.00192 -0.00024 -0.00035

Cl7 moved by 0.00001 0.01500 0.00000
Li1 -0.00046 0.00026 0.00045
Li2 -0.00036 0.00079 -0.00077
Li3 -0.00008 0.00009 -0.00066
Li4 0.00040 0.00035 -0.00062
Li5 -0.00042 0.00017 0.00012
Na1 0.00002 -0.00195 -0.00053
Na2 0.00448 0.00358 -0.00442
Na3 0.00021 0.00084 0.00022
Na4 0.00090 0.00022 -0.00007
Na5 -0.00012 -0.00151 -0.00098
Na6 0.00054 -0.00050 0.00125
Na7 0.00073 0.00174 -0.00105
Na8 0.00525 0.00762 -0.00759
Na9 -0.00496 0.00922 0.00256
Na10 0.00032 -0.00044 -0.00041
Na11 -0.00022 0.00099 0.00033
Na12 -0.00067 -0.00038 0.00005
Na13 -0.00001 -0.00005 0.00040
Cl1 -0.00132 0.00315 0.00242
Cl2 -0.00030 -0.00188 -0.00016
Cl3 -0.00102 0.00039 -0.00029
Cl4 -0.00093 -0.00246 0.00060
Cl5 -0.00135 0.00212 0.00196
Cl6 0.00011 0.01496 -0.00393
Cl7 0.00147 -0.05688 0.00391
Cl8 0.00005 0.00673 -0.00171
Cl9 0.00115 -0.00018 0.00119
Cl10 0.00450 0.00317 -0.00114
Cl11 -0.00128 -0.00023 -0.00133
Cl12 -0.00040 0.00108 -0.00016
Cl13 -0.00165 -0.00148 0.00011
Cl14 0.00020 0.00001 -0.00089
Cl15 -0.00061 -0.00121 -0.00196
Cl16 -0.00111 -0.00139 0.00079
Cl17 0.00079 0.00033 0.00142
Cl18 -0.00174 -0.00095 0.00130
Cl19 0.00023 0.00016 0.00160
Cl20 0.00606 0.00215 -0.00032
Cl21 -0.00045 0.00176 0.00082
Cl22 -0.00608 0.00086 0.00658
Cl23 0.00135 -0.00015 -0.00001
Cl24 0.00100 0.00069 0.00071
Cu1 -0.00217 0.00076 -0.00149
Cu2 -0.01129 0.00563 -0.00738
Cu3 -0.00089 -0.00152 -0.00127
Cu4 0.00181 -0.00103 0.00170
Ag1 0.00810 0.00450 0.01026
Ag2 0.00022 -0.00013 -0.00160

Cl7 moved by -0.00001 -0.01500 0.00000
Li1 -0.00084 -0.00058 0.00038
Li2 -0.00011 -0.00001 0.00015
Li3 0.00034 0.00042 -0.00044
Li4 0.00102 0.00163 -0.00145
Li5 -0.00009 0.00176 -0.00056
Na1 -0.00016 0.00160 0.00059
Na2 -0.00399 -0.00580 0.00379
Na3 0.00002 0.00009 0.00066
Na4 -0.00006 0.00005 -0.00155
Na5 0.00000 0.00167 0.00043
Na6 -0.00025 0.00006 -0.00069
Na7 0.00076 0.00112 -0.00035
Na8 -0.00481 -0.00676 0.00677
Na9 0.00520 -0.00767 -0.00113
Na10 0.00036 0.00038 0.00027
Na11 -0.00045 -0.00136 -0.00057
Na12 -0.00008 0.00124 -0.00082
Na13 0.00005 0.00050 0.00018
Cl1 0.00024 -0.00182 -0.00099
Cl2 0.00052 0.00085 0.00059
Cl3 -0.00078 -0.00102 0.00016
Cl4 -0.00145 0.00018 0.00171
Cl5 -0.00219 -0.00103 -0.00086
Cl6 -0.00145 -0.01569 0.00531
Cl7 -0.00124 0.05416 -0.00441
Cl8 -0.00093 -0.00652 0.00213
Cl9 0.00124 -0.00216 0.00107
Cl10 -0.00502 -0.00291 0.00092
Cl11 0.00149 -0.00038 0.00038
Cl12 -0.00028 -0.00007 0.00009
Cl13 0.00121 0.00004 0.00120
Cl14 0.00031 -0.00025 -0.00081
Cl15 -0.00102 -0.00133 -0.00129
Cl16 0.00105 0.00012 -0.00147
Cl17 0.00095 0.00060 0.00069
Cl18 -0.00135 -0.00177 0.00161
Cl19 -0.00155 -0.00009 -0.00112
Cl20 -0.00348 -0.00044 -0.00186
Cl21 -0.00106 0.00044 0.00077
Cl22 0.00639 0.00017 -0.00469
Cl23 0.00120 -0.00045 0.00071
Cl24 0.00117 0.00026 0.00026
Cu1 0.00275 0.00021 0.00120
Cu2 0.01210 -0.00628 0.00365
Cu3 -0.00085 -0.00044 -0.00136
Cu4 0.00213 -0.00029 0.00163
Ag1 -0.00698 -0.00346 -0.01055
Ag2 -0.00001 0.00105 -0.00032

Cl7 moved by 0.00002 0.00218 0.01484
Li1 -0.00076 -0.00026 -0.00029
Li2 0.00000 -0.00054 -0.00231
Li3 0.00087 0.00069 -0.00212
Li4 0.00009 0.00082 -0.00028
Li5 0.00002 0.00075 -0.00052
Na1 0.00000 -0.00063 0.00053
Na2 -0.00455 -0.00482 0.00542
Na3 0.00002 0.00079 -0.00032
Na4 0.00021 0.00094 -0.00112
Na5 0.00009 -0.00032 0.00025
Na6 -0.00036 0.00077 -0.00014
Na7 0.00068 0.00057 -0.00246
Na8 -0.00482 -0.00515 0.00744
Na9 -0.00212 0.00418 0.00288
Na10 0.00007 -0.00073 -0.00054
Na11 -0.00076 0.00050 0.00128
Na12 -0.00008 0.00036 -0.00044
Na13 0.00002 0.00032 -0.00009
Cl1 -0.00150 0.00399 0.00365
Cl2 -0.00357 -0.00382 0.01000
Cl3 -0.00096 -0.00023 0.00075
Cl4 -0.00092 -0.00387 0.01208
Cl5 -0.00188 0.00236 0.00238
Cl6 -0.00052 -0.00186 -0.00039
Cl7 -0.00047 -0.00510 -0.05510
Cl8 -0.00059 -0.00130 -0.00046
Cl9 0.00105 -0.00072 0.00074
Cl10 0.00346 0.00338 -0.00347
Cl11 0.00235 -0.00243 -0.00094
Cl12 -0.00021 0.00039 0.00020
Cl13 -0.00219 -0.00076 -0.00060
Cl14 0.00042 -0.00007 -0.00031
Cl15 -0.00098 -0.00161 -0.00134
Cl16 -0.00308 0.00004 0.00131
Cl17 0.00083 0.00107 0.00267
Cl18 -0.00147 -0.00125 0.00174
Cl19 0.00132 -0.00110 0.00044
Cl20 0.00692 0.00447 -0.00227
Cl21 -0.00063 0.00147 0.00051
Cl22 -0.00561 0.00197 0.00437
Cl23 0.00114 -0.00050 0.00078
Cl24 0.00127 0.00041 0.00126
Cu1 -0.00148 0.00131 -0.00193
Cu2 0.00144 -0.00144 -0.00242
Cu3 -0.00111 -0.00057 -0.00139
Cu4 0.00181 -0.00078 0.00110
Ag1 0.01635 0.00841 0.02096
Ag2 0.00021 -0.00007 -0.00148

Cl7 moved by -0.00002 -0.00218 -0.01484
Li1 -0.00055 -0.00006 0.00111
Li2 -0.00050 0.00133 0.00168
Li3 -0.00062 -0.00019 0.00104
Li4 0.00132 0.00117 -0.00179
Li5 -0.00053 0.00118 0.00010
Na1 -0.00012 0.00028 -0.00046
Na2 0.00506 0.00270 -0.00598
Na3 0.00019 0.00014 0.00118
Na4 0.00063 -0.00064 -0.00048
Na5 -0.00023 0.00050 -0.00081
Na6 0.00064 -0.00122 0.00069
Na7 0.00083 0.00228 0.00107
Na8 0.00524 0.00584 -0.00835
Na9 0.00274 -0.00312 -0.00166
Na10 0.00062 0.00067 0.00040
Na11 0.00009 -0.00088 -0.00152
Na12 -0.00065 0.00051 -0.00035
Na13 0.00001 0.00013 0.00067
Cl1 0.00043 -0.00272 -0.00224
Cl2 0.00388 0.00291 -0.00981
Cl3 -0.00084 -0.00041 -0.00089
Cl4 -0.00145 0.00148 -0.00941
Cl5 -0.00166 -0.00125 -0.00131
Cl6 -0.00084 0.00156 0.00159
Cl7 0.00230 0.00282 0.05612
Cl8 -0.00030 0.00130 0.00097
Cl9 0.00136 -0.00163 0.00152
Cl10 -0.00393 -0.00312 0.00329
Cl11 -0.00213 0.00185 0.00001
Cl12 -0.00046 0.00061 -0.00027
Cl13 0.00178 -0.00069 0.00196
Cl14 0.00009 -0.00017 -0.00140
Cl15 -0.00065 -0.00093 -0.00190
Cl16 0.00296 -0.00128 -0.00197
Cl17 0.00093 -0.00014 -0.00055
Cl18 -0.00162 -0.00146 0.00116
Cl19 -0.00263 0.00117 0.00008
Cl20 -0.00434 -0.00273 0.00005
Cl21 -0.00088 0.00073 0.00108
Cl22 0.00593 -0.00098 -0.00242
Cl23 0.00141 -0.00010 -0.00007
Cl24 0.00091 0.00053 -0.00028
Cu1 0.00217 -0.00028 0.00172
Cu2 -0.00174 0.00140 -0.00162
Cu3 -0.00063 -0.00140 -0.00124
Cu4 0.00214 -0.00054 0.00221
Ag1 -0.01635 -0.00813 -0.02244
Ag2 -0.00001 0.00098 -0.00044

Cl8 moved by 0.01500 0.00000 0.00000
Li1 -0.00165 0.00024 0.00002
Li2 0.00000 0.00045 -0.00033
Li3 0.00061 0.00041 -0.00014
Li4 -0.00042 0.00113 -0.00172
Li5 0.00031 0.00101 0.00028
Na1 0.00623 0.00192 0.00615
Na2 0.00595 -0.00658 -0.00136
Na3 -0.00025 0.00052 0.00039
Na4 0.00056 0.00010 -0.00085
Na5 0.00599 -0.00599 -0.00140
Na6 0.00717 0.00270 0.00725
Na7 0.00095 0.00137 -0.00068
Na8 0.00058 0.00052 -0.00056
Na9 0.00698 0.00407 -0.00435
Na10 -0.00057 -0.00043 -0.00010
Na11 -0.00109 -0.00020 0.00029
Na12 0.00653 0.00520 -0.00582
Na13 -0.00084 -0.00018 0.00024
Cl1 -0.00128 0.00059 0.00085
Cl2 -0.00072 -0.00052 0.00010
Cl3 -0.00178 -0.00037 -0.00021
Cl4 -0.00133 -0.00113 0.00116
Cl5 -0.00273 0.00055 0.00035
Cl6 -0.00150 0.00035 0.00087
Cl7 -0.00079 -0.00095 -0.00029
Cl8 -0.05267 -0.00117 -0.00065
Cl9 0.00394 -0.00230 -0.00104
Cl10 0.00016 -0.00004 -0.00009
Cl11 0.00374 0.00157 0.00002
Cl12 0.00401 -0.00162 0.00212
Cl13 -0.00016 -0.00073 0.00083
Cl14 0.00069 0.00005 -0.00084
Cl15 -0.00090 -0.00143 -0.00155
Cl16 0.00032 -0.00039 -0.00057
Cl17 0.00095 0.00026 0.00111
Cl18 -0.00112 -0.00121 0.00156
Cl19 -0.00048 -0.00007 0.00033
Cl20 0.00353 -0.00109 0.00089
Cl21 0.00417 0.00342 0.00140
Cl22 0.00021 0.00039 0.00095
Cl23 0.00504 -0.00132 -0.00177
Cl24 0.00149 0.00069 0.00035
Cu1 0.00088 0.00079 -0.00036
Cu2 0.00017 -0.00019 -0.00204
Cu3 -0.00340 -0.00075 -0.00131
Cu4 0.00252 -0.00037 0.00119
Ag1 0.00089 0.00023 -0.00016
Ag2 -0.00090 0.00050 -0.00050

Cl8 moved by -0.01500 0.00000 0.00000
Li1 0.00034 -0.00057 0.00080
Li2 -0.00047 0.00035 -0.00029
Li3 -0.00034 0.00010 -0.00094
Li4 0.00184 0.00086 -0.00036
Li5 -0.00084 0.00092 -0.00071
Na1 -0.00619 -0.00215 -0.00575
Na2 -0.00547 0.00396 0.00082
Na3 0.00047 0.00042 0.00048
Na4 0.00029 0.00018 -0.00076
Na5 -0.00629 0.00652 0.00090
Na6 -0.00708 -0.00330 -0.00709
Na7 0.00053 0.00148 -0.00071
Na8 0.00007 0.00047 -0.00056
Na9 -0.00653 -0.00330 0.00594
Na10 0.00126 0.00037 -0.00004
Na11 0.00042 -0.00017 -0.00054
Na12 -0.00707 -0.00407 0.00473
Na13 0.00088 0.00062 0.00035
Cl1 0.00020 0.00073 0.00061
Cl2 0.00096 -0.00046 0.00032
Cl3 -0.00001 -0.00028 0.00011
Cl4 -0.00106 -0.00116 0.00119
Cl5 -0.00081 0.00052 0.00068
Cl6 0.00014 -0.00076 0.00034
Cl7 0.00149 -0.00193 0.00013
Cl8 0.05179 0.00117 0.00118
Cl9 -0.00156 -0.00003 0.00334
Cl10 -0.00062 0.00031 -0.00012
Cl11 -0.00357 -0.00221 -0.00096
Cl12 -0.00475 0.00267 -0.00224
Cl13 -0.00028 -0.00072 0.00048
Cl14 -0.00017 -0.00029 -0.00088
Cl15 -0.00072 -0.00111 -0.00170
Cl16 -0.00038 -0.00087 -0.00010
Cl17 0.00080 0.00067 0.00101
Cl18 -0.00198 -0.00151 0.00135
Cl19 -0.00085 0.00014 0.00017
Cl20 -0.00098 0.00276 -0.00304
Cl21 -0.00559 -0.00117 0.00020
Cl22 0.00007 0.00061 0.00095
Cl23 -0.00244 0.00070 0.00243
Cl24 0.00067 0.00026 0.00062
Cu1 -0.00025 0.00019 0.00011
Cu2 -0.00035 0.00012 -0.00188
Cu3 0.00165 -0.00121 -0.00132
Cu4 0.00140 -0.00095 0.00214
Ag1 0.00030 0.00072 0.00002
Ag2 0.00110 0.00041 -0.00142

Cl8 moved by 0.00001 0.01500 0.00000
Li1 -0.00060 -0.00035 0.00011
Li2 -0.00032 -0.00082 -0.00009
Li3 0.00040 0.00089 -0.00098
Li4 0.00072 0.00064 -0.00136
Li5 -0.00021 0.00152 -0.00056
Na1 0.00200 0.00270 0.00261
Na2 -0.00505 0.00782 0.00131
Na3 0.00011 0.00005 0.00059
Na4 0.00012 -0.00006 -0.00108
Na5 -0.00659 0.01143 0.00136
Na6 0.00296 0.00315 0.00396
Na7 0.00042 0.00115 -0.00086
Na8 0.00033 -0.00054 -0.00025
Na9 0.00426 0.00537 -0.00338
Na10 0.00056 0.00053 -0.00003
Na11 -0.00025 -0.00085 -0.00003
Na12 0.00441 0.00662 -0.00529
Na13 0.00020 0.00066 0.00035
Cl1 -0.00099 0.00441 -0.00139
Cl2 0.00007 0.00245 0.00272
Cl3 -0.00098 -0.00116 -0.00071
Cl4 -0.00118 -0.00052 0.00097
Cl5 -0.00182 -0.00031 -0.00008
Cl6 0.00000 0.00459 0.00347
Cl7 0.00007 0.00509 -0.00233
Cl8 -0.00162 -0.05168 -0.00024
Cl9 0.00036 -0.00178 0.00208
Cl10 -0.00029 0.00102 -0.00012
Cl11 0.00215 0.00019 -0.00019
Cl12 -0.00230 0.00042 -0.00123
Cl13 -0.00030 -0.00020 0.00060
Cl14 0.00034 -0.00044 -0.00053
Cl15 -0.00088 -0.00118 -0.00166
Cl16 0.00008 -0.00039 -0.00066
Cl17 0.00065 0.00058 0.00101
Cl18 -0.00150 -0.00167 0.00176
Cl19 -0.00047 0.00058 0.00036
Cl20 -0.00037 0.00133 -0.00242
Cl21 0.00158 0.00151 0.00118
Cl22 -0.00021 0.00144 0.00114
Cl23 0.00033 -0.00117 0.00108
Cl24 0.00125 0.00077 0.00021
Cu1 0.00059 0.00009 0.00061
Cu2 0.00014 -0.00192 -0.00164
Cu3 -0.00073 0.00027 -0.00119
Cu4 0.00218 -0.00047 0.00226
Ag1 0.00016 -0.00145 -0.00058
Ag2 0.00021 -0.00029 -0.00085

Cl8 moved by -0.00001 -0.01500 0.00000
Li1 -0.00071 0.00002 0.00071
Li2 -0.00017 0.00162 -0.00053
Li3 -0.00015 -0.00039 -0.00010
Li4 0.00069 0.00136 -0.00072
Li5 -0.00030 0.00042 0.00013
Na1 -0.00210 -0.00308 -0.00254
Na2 0.00587 -0.01070 -0.00192
Na3 0.00011 0.00089 0.00028
Na4 0.00073 0.00035 -0.00054
Na5 0.00589 -0.01055 -0.00178
Na6 -0.00272 -0.00356 -0.00346
Na7 0.00107 0.00169 -0.00053
Na8 0.00034 0.00153 -0.00088
Na9 -0.00377 -0.00442 0.00483
Na10 0.00012 -0.00060 -0.00011
Na11 -0.00042 0.00046 -0.00022
Na12 -0.00492 -0.00564 0.00427
Na13 -0.00016 -0.00021 0.00023
Cl1 -0.00010 -0.00300 0.00279
Cl2 0.00017 -0.00348 -0.00236
Cl3 -0.00081 0.00051 0.00060
Cl4 -0.00121 -0.00178 0.00138
Cl5 -0.00173 0.00139 0.00111
Cl6 -0.00135 -0.00491 -0.00217
Cl7 0.00063 -0.00816 0.00225
Cl8 0.00075 0.05159 0.00079
Cl9 0.00205 -0.00058 0.00017
Cl10 -0.00018 -0.00075 -0.00009
Cl11 -0.00193 -0.00078 -0.00074
Cl12 0.00163 0.00057 0.00116
Cl13 -0.00014 -0.00124 0.00071
Cl14 0.00017 0.00020 -0.00118
Cl15 -0.00075 -0.00136 -0.00158
Cl16 -0.00015 -0.00086 -0.00002
Cl17 0.00110 0.00036 0.00110
Cl18 -0.00159 -0.00106 0.00115
Cl19 -0.00085 -0.00051 0.00014
Cl20 0.00290 0.00038 0.00024
Cl21 -0.00308 0.00068 0.00041
Cl22 0.00050 -0.00044 0.00076
Cl23 0.00220 0.00058 -0.00037
Cl24 0.00092 0.00017 0.00076
Cu1 0.00002 0.00089 -0.00086
Cu2 -0.00034 0.00185 -0.00228
Cu3 -0.00101 -0.00223 -0.00144
Cu4 0.00176 -0.00083 0.00107
Ag1 0.00105 0.00241 0.00044
Ag2 0.00000 0.00122 -0.00107

Cl8 moved by 0.00002 0.00218 0.01484
Li1 -0.00045 -0.00066 0.00027
Li2 0.00031 0.00010 -0.00056
Li3 0.00009 -0.00034 -0.00240
Li4 0.00100 0.00054 -0.00092
Li5 -0.00038 0.00014 -0.00203
Na1 0.00636 0.00304 0.01069
Na2 -0.00165 0.00148 0.00243
Na3 0.00012 0.00058 -0.00002
Na4 0.00061 0.00038 -0.00194
Na5 -0.00194 0.00308 0.00227
Na6 0.00736 0.00399 0.01160
Na7 0.00082 0.00164 -0.00177
Na8 0.00070 0.00032 -0.00088
Na9 -0.00441 -0.00278 0.00748
Na10 0.00039 0.00012 -0.00073
Na11 -0.00052 -0.00012 0.00035
Na12 -0.00498 -0.00346 0.00619
Na13 0.00005 0.00032 -0.00038
Cl1 -0.00031 -0.00057 0.00071
Cl2 -0.00002 0.00259 0.00255
Cl3 -0.00057 -0.00119 0.00525
Cl4 -0.00118 -0.00118 0.00185
Cl5 -0.00165 -0.00017 0.00599
Cl6 -0.00024 0.00349 0.00254
Cl7 0.00021 -0.00238 -0.00085
Cl8 -0.00158 -0.00797 -0.05389
Cl9 -0.00133 -0.00028 0.00260
Cl10 -0.00041 0.00035 -0.00058
Cl11 0.00061 0.00012 -0.00143
Cl12 0.00173 -0.00077 0.00016
Cl13 0.00003 -0.00074 0.00079
Cl14 0.00031 0.00006 0.00013
Cl15 -0.00058 -0.00135 -0.00104
Cl16 -0.00019 -0.00096 -0.00002
Cl17 0.00085 0.00056 0.00170
Cl18 -0.00150 -0.00115 0.00242
Cl19 -0.00030 0.00002 0.00045
Cl20 0.00284 -0.00037 -0.00067
Cl21 0.00019 0.00139 -0.00036
Cl22 0.00008 0.00071 0.00042
Cl23 -0.00147 0.00038 0.00143
Cl24 0.00092 0.00015 0.00080
Cu1 0.00009 0.00113 -0.00054
Cu2 -0.00071 -0.00062 -0.00148
Cu3 -0.00081 -0.00072 -0.00028
Cu4 0.00142 0.00017 0.00130
Ag1 0.00020 0.00026 0.00084
Ag2 -0.00010 0.00067 -0.00044

Cl8 moved by -0.00002 -0.00218 -0.01484
Li1 -0.00086 0.00033 0.00055
Li2 -0.00078 0.00069 -0.00006
Li3 0.00015 0.00085 0.00130
Li4 0.00042 0.00145 -0.00115
Li5 -0.00012 0.00179 0.00160
Na1 -0.00592 -0.00316 -0.01000
Na2 0.00198 -0.00379 -0.00286
Na3 0.00010 0.00035 0.00089
Na4 0.00023 -0.00010 0.00032
Na5 0.00178 -0.00290 -0.00286
Na6 -0.00770 -0.00474 -0.01171
Na7 0.00068 0.00121 0.00038
Na8 -0.00004 0.00066 -0.00024
Na9 0.00482 0.00357 -0.00604
Na10 0.00029 -0.00018 0.00059
Na11 -0.00015 -0.00026 -0.00059
Na12 0.00448 0.00454 -0.00711
Na13 -0.00002 0.00012 0.00096
Cl1 -0.00078 0.00191 0.00076
Cl2 0.00026 -0.00364 -0.00217
Cl3 -0.00123 0.00058 -0.00550
Cl4 -0.00121 -0.00112 0.00050
Cl5 -0.00189 0.00121 -0.00483
Cl6 -0.00111 -0.00381 -0.00130
Cl7 0.00048 -0.00051 0.00069
Cl8 0.00076 0.00806 0.05439
Cl9 0.00371 -0.00206 -0.00034
Cl10 -0.00005 -0.00008 0.00037
Cl11 -0.00036 -0.00071 0.00050
Cl12 -0.00240 0.00178 -0.00022
Cl13 -0.00047 -0.00071 0.00053
Cl14 0.00020 -0.00030 -0.00184
Cl15 -0.00105 -0.00118 -0.00221
Cl16 0.00012 -0.00029 -0.00066
Cl17 0.00091 0.00037 0.00041
Cl18 -0.00158 -0.00157 0.00048
Cl19 -0.00101 0.00005 0.00005
Cl20 -0.00031 0.00208 -0.00153
Cl21 -0.00173 0.00080 0.00193
Cl22 0.00020 0.00030 0.00149
Cl23 0.00405 -0.00098 -0.00072
Cl24 0.00125 0.00080 0.00018
Cu1 0.00052 -0.00014 0.00031
Cu2 0.00053 0.00054 -0.00244
Cu3 -0.00094 -0.00124 -0.00235
Cu4 0.00252 -0.00149 0.00201
Ag1 0.00100 0.00069 -0.00099
Ag2 0.00030 0.00026 -0.00148

Cl9 moved by 0.01500 0.00000 0.00000
Li1 -0.00058 -0.00031 0.00035
Li2 -0.00062 0.00050 -0.00037
Li3 -0.00151 -0.00072 -0.00095
Li4 0.00943 -0.00420 -0.00056
Li5 0.00658 0.00110 0.00450
Na1 -0.00304 -0.00053 0.00005
Na2 -0.00056 -0.00087 -0.00020
Na3 0.00030 0.00049 0.00043
Na4 -0.00064 0.00063 -0.00115
Na5 0.00408 0.00155 -0.00310
Na6 0.00079 -0.00003 0.00060
Na7 0.00140 0.00190 -0.00124
Na8 0.00083 -0.00015 -0.00062
Na9 0.00540 -0.00480 -0.00093
Na10 0.00533 0.00255 -0.00264
Na11 -0.00032 -0.00030 -0.00011
Na12 -0.00151 0.00006 -0.00056
Na13 0.00052 0.00057 0.00104
Cl1 -0.00054 0.00081 0.00054
Cl2 0.00017 -0.00069 0.00045
Cl3 -0.00023 0.00004 0.00030
Cl4 -0.00106 -0.00154 0.00143
Cl5 0.00551 -0.00360 0.00492
Cl6 0.00276 0.00259 0.00013
Cl7 0.00032 -0.00150 -0.00022
Cl8 0.00232 -0.00085 -0.00220
Cl9 -0.04559 0.00956 0.00083
Cl10 -0.00166 -0.00056 0.00024
Cl11 -0.00076 0.00049 -0.00022
Cl12 -0.00117 0.00043 0.00003
Cl13 -0.00029 -0.00067 0.00082
Cl14 -0.00115 0.00007 -0.00145
Cl15 -0.00211 -0.00084 -0.00130
Cl16 -0.00090 -0.00047 -0.00036
Cl17 0.00133 0.00072 0.00098
Cl18 0.00474 -0.00178 -0.00219
Cl19 0.00035 -0.00073 0.00045
Cl20 0.00236 0.00136 -0.00116
Cl21 0.00495 -0.00072 0.00514
Cl22 0.00046 0.00036 0.00091
Cl23 0.00175 0.00004 0.00036
Cl24 0.00124 0.00021 0.00060
Cu1 -0.00058 0.00114 0.00010
Cu2 -0.00112 -0.00087 -0.00181
Cu3 -0.00071 -0.00131 -0.00185
Cu4 0.00226 -0.00074 0.00156
Ag1 0.00105 0.00053 -0.00011
Ag2 0.00045 0.00107 -0.00146

Cl9 moved by -0.01500 0.00000 0.00000
Li1 -0.00074 -0.00002 0.00047
Li2 0.00015 0.00029 -0.00025
Li3 0.00177 0.00123 -0.00015
Li4 -0.00851 0.00678 -0.00157
Li5 -0.00691 0.00088 -0.00453
Na1 0.00292 0.00018 0.00002
Na2 0.00087 -0.00141 -0.00027
Na3 -0.00009 0.00044 0.00044
Na4 0.00149 -0.00036 -0.00048
Na5 -0.00413 -0.00126 0.00235
Na6 -0.00050 -0.00041 -0.00005
Na7 0.00011 0.00094 -0.00015
Na8 -0.00016 0.00114 -0.00050
Na9 -0.00466 0.00555 0.00211
Na10 -0.00486 -0.00287 0.00270
Na11 -0.00036 -0.00008 -0.00013
Na12 0.00078 0.00080 -0.00022
Na13 -0.00050 -0.00013 -0.00045
Cl1 -0.00055 0.00053 0.00091
Cl2 0.00007 -0.00031 -0.00004
Cl3 -0.00158 -0.00067 -0.00043
Cl4 -0.00133 -0.00076 0.00093
Cl5 -0.00892 0.00456 -0.00378
Cl6 -0.00406 -0.00291 0.00109
Cl7 0.00037 -0.00141 0.00007
Cl8 -0.00318 0.00085 0.00265
Cl9 0.04839 -0.01213 0.00117
Cl10 0.00121 0.00078 -0.00042
Cl11 0.00100 -0.00108 -0.00070
Cl12 0.00050 0.00057 -0.00009
Cl13 -0.00015 -0.00077 0.00049
Cl14 0.00168 -0.00030 -0.00031
Cl15 0.00048 -0.00173 -0.00197
Cl16 0.00084 -0.00075 -0.00033
Cl17 0.00043 0.00020 0.00114
Cl18 -0.00796 -0.00092 0.00519
Cl19 -0.00166 0.00081 0.00005
Cl20 0.00016 0.00034 -0.00103
Cl21 -0.00659 0.00297 -0.00368
Cl22 -0.00018 0.00064 0.00099
Cl23 0.00081 -0.00064 0.00035
Cl24 0.00094 0.00074 0.00037
Cu1 0.00120 -0.00015 -0.00034
Cu2 0.00093 0.00078 -0.00211
Cu3 -0.00105 -0.00065 -0.00078
Cu4 0.00168 -0.00058 0.00176
Ag1 0.00016 0.00042 -0.00003
Ag2 -0.00026 -0.00015 -0.00045

Cl9 moved by 0.00001 0.01500 0.00000
Li1 -0.00102 -0.00072 0.00032
Li2 -0.00031 -0.00002 -0.00007
Li3 0.00050 0.00083 -0.00013
Li4 -0.00544 0.00944 -0.00166
Li5 0.00050 0.00488 0.00100
Na1 0.00025 0.00086 -0.00013
Na2 0.00016 -0.00148 -0.00035
Na3 0.00009 -0.00063 0.00080
Na4 0.00035 0.00010 -0.00115
Na5 0.00178 0.00394 -0.00302
Na6 0.00047 0.00020 0.00001
Na7 0.00107 0.00067 0.00027
Na8 -0.00008 -0.00177 -0.00094
Na9 -0.00487 0.01111 0.00287
Na10 0.00278 0.00500 -0.00236
Na11 -0.00038 -0.00185 -0.00055
Na12 -0.00029 0.00089 -0.00045
Na13 0.00033 0.00103 -0.00039
Cl1 -0.00037 0.00057 0.00055
Cl2 0.00007 -0.00024 -0.00003
Cl3 -0.00061 -0.00104 0.00013
Cl4 -0.00127 -0.00054 0.00116
Cl5 -0.00638 0.00129 -0.00191
Cl6 0.00161 0.00102 0.00029
Cl7 0.00035 -0.00047 0.00024
Cl8 -0.00158 -0.00058 0.00123
Cl9 0.01211 -0.04841 0.00800
Cl10 -0.00064 0.00892 -0.00522
Cl11 0.00031 0.00180 0.00140
Cl12 -0.00052 -0.00046 0.00006
Cl13 -0.00037 0.00012 0.00010
Cl14 0.00038 -0.00062 -0.00376
Cl15 -0.00010 0.00263 0.00308
Cl16 0.00006 0.00410 -0.00159
Cl17 0.00104 0.00081 0.00070
Cl18 -0.00265 -0.00283 0.00209
Cl19 -0.00104 0.00111 0.00056
Cl20 0.00178 0.00139 -0.00088
Cl21 -0.00164 -0.00028 -0.00016
Cl22 -0.00009 0.00099 0.00082
Cl23 0.00152 -0.00054 0.00050
Cl24 0.00096 0.00056 0.00057
Cu1 0.00049 -0.00038 -0.00018
Cu2 -0.00010 -0.00089 -0.00170
Cu3 -0.00117 -0.00038 -0.00155
Cu4 0.00131 0.00003 0.00085
Ag1 -0.00001 -0.00061 0.00061
Ag2 0.00069 0.00047 -0.00004

Cl9 moved by -0.00001 -0.01500 0.00000
Li1 -0.00028 0.00039 0.00051
Li2 -0.00017 0.00081 -0.00055
Li3 -0.00024 -0.00032 -0.00096
Li4 0.00628 -0.00703 -0.00047
Li5 -0.00104 -0.00297 -0.00145
Na1 -0.00036 -0.00121 0.00019
Na2 0.00016 -0.00081 -0.00012
Na3 0.00014 0.00157 0.00006
Na4 0.00050 0.00019 -0.00047
Na5 -0.00183 -0.00373 0.00232
Na6 -0.00020 -0.00065 0.00054
Na7 0.00042 0.00217 -0.00167
Na8 0.00072 0.00276 -0.00018
Na9 0.00604 -0.01085 -0.00186
Na10 -0.00234 -0.00526 0.00241
Na11 -0.00028 0.00147 0.00031
Na12 -0.00045 -0.00002 -0.00033
Na13 -0.00029 -0.00058 0.00098
Cl1 -0.00071 0.00077 0.00091
Cl2 0.00017 -0.00075 0.00043
Cl3 -0.00118 0.00040 -0.00027
Cl4 -0.00112 -0.00176 0.00120
Cl5 0.00286 -0.00020 0.00297
Cl6 -0.00295 -0.00141 0.00094
Cl7 0.00036 -0.00245 -0.00039
Cl8 0.00068 0.00062 -0.00074
Cl9 -0.00953 0.04638 -0.00543
Cl10 0.00016 -0.00844 0.00487
Cl11 -0.00009 -0.00242 -0.00237
Cl12 -0.00014 0.00146 -0.00012
Cl13 -0.00007 -0.00157 0.00121
Cl14 0.00014 0.00041 0.00203
Cl15 -0.00151 -0.00511 -0.00623
Cl16 -0.00013 -0.00545 0.00094
Cl17 0.00070 0.00013 0.00142
Cl18 -0.00041 0.00011 0.00080
Cl19 -0.00028 -0.00105 -0.00006
Cl20 0.00074 0.00032 -0.00131
Cl21 0.00015 0.00247 0.00177
Cl22 0.00037 0.00001 0.00108
Cl23 0.00103 -0.00005 0.00021
Cl24 0.00121 0.00039 0.00040
Cu1 0.00013 0.00136 -0.00007
Cu2 -0.00008 0.00082 -0.00222
Cu3 -0.00057 -0.00159 -0.00107
Cu4 0.00261 -0.00134 0.00246
Ag1 0.00119 0.00156 -0.00075
Ag2 -0.00048 0.00046 -0.00187

Cl9 moved by 0.00002 0.00218 0.01484
Li1 0.00012 0.00025 -0.00108
Li2 -0.00016 0.00054 -0.00066
Li3 0.00002 0.00054 -0.00147
Li4 0.00036 0.00158 0.00201
Li5 0.00497 0.00197 0.01121
Na1 -0.00001 -0.00024 0.00161
Na2 0.00023 -0.00166 -0.00036
Na3 0.00055 0.00016 0.00036
Na4 0.00043 -0.00039 -0.00071
Na5 -0.00292 -0.00172 0.00489
Na6 -0.00010 -0.00069 -0.00162
Na7 0.00036 0.00227 -0.00095
Na8 0.00008 0.00008 0.00040
Na9 -0.00226 0.00475 0.00371
Na10 -0.00170 -0.00158 0.00357
Na11 -0.00069 -0.00035 0.00046
Na12 -0.00058 0.00061 -0.00148
Na13 0.00081 -0.00047 -0.00168
Cl1 -0.00070 0.00034 0.00129
Cl2 0.00029 -0.00058 0.00079
Cl3 -0.00027 -0.00001 0.00111
Cl4 -0.00105 -0.00127 0.00113
Cl5 0.00098 -0.00130 0.00049
Cl6 -0.00064 -0.00022 -0.00048
Cl7 0.00000 -0.00125 -0.00042
Cl8 -0.00276 0.00086 0.00171
Cl9 0.00210 -0.00145 -0.04182
Cl10 -0.00010 -0.00292 0.00004
Cl11 0.00010 0.00243 0.00176
Cl12 -0.00032 0.00010 0.00292
Cl13 -0.00025 -0.00090 0.00165
Cl14 -0.00040 -0.00300 0.00807
Cl15 -0.00025 0.00344 0.00272
Cl16 -0.00004 -0.00095 -0.00128
Cl17 0.00063 0.00014 0.00136
Cl18 -0.00515 -0.00112 0.00244
Cl19 -0.00078 0.00019 -0.00021
Cl20 0.00143 0.00093 -0.00180
Cl21 0.00378 -0.00078 0.00250
Cl22 0.00031 0.00045 0.00103
Cl23 0.00144 0.00006 0.00163
Cl24 0.00110 0.00054 0.00113
Cu1 0.00013 0.00079 0.00031
Cu2 0.00001 -0.00013 -0.00171
Cu3 -0.00183 -0.00147 -0.00217
Cu4 0.00188 -0.00024 0.00006
Ag1 0.00093 0.00047 -0.00060
Ag2 -0.00005 0.00119 -0.00187

Cl9 moved by -0.00002 -0.00218 -0.01484
Li1 -0.00142 -0.00057 0.00190
Li2 -0.00031 0.00025 0.00004
Li3 0.00023 -0.00003 0.00039
Li4 0.00111 0.00038 -0.00409
Li5 -0.00483 0.00006 -0.01081
Na1 -0.00011 -0.00010 -0.00156
Na2 0.00008 -0.00062 -0.00012
Na3 -0.00033 0.00078 0.00052
Na4 0.00042 0.00067 -0.00090
Na5 0.00301 0.00210 -0.00571
Na6 0.00037 0.00025 0.00217
Na7 0.00113 0.00058 -0.00044
Na8 0.00058 0.00091 -0.00152
Na9 0.00300 -0.00384 -0.00243
Na10 0.00229 0.00142 -0.00368
Na11 0.00002 -0.00003 -0.00071
Na12 -0.00015 0.00025 0.00070
Na13 -0.00076 0.00091 0.00227
Cl1 -0.00038 0.00101 0.00016
Cl2 -0.00004 -0.00043 -0.00039
Cl3 -0.00152 -0.00063 -0.00124
Cl4 -0.00134 -0.00103 0.00122
Cl5 -0.00454 0.00237 0.00054
Cl6 -0.00073 -0.00017 0.00172
Cl7 0.00070 -0.00166 0.00028
Cl8 0.00190 -0.00085 -0.00124
Cl9 -0.00056 -0.00099 0.04328
Cl10 -0.00036 0.00317 -0.00022
Cl11 0.00013 -0.00310 -0.00272
Cl12 -0.00035 0.00092 -0.00305
Cl13 -0.00019 -0.00055 -0.00034
Cl14 0.00091 0.00268 -0.00956
Cl15 -0.00137 -0.00588 -0.00591
Cl16 -0.00004 -0.00028 0.00060
Cl17 0.00112 0.00079 0.00075
Cl18 0.00204 -0.00160 0.00045
Cl19 -0.00054 -0.00013 0.00070
Cl20 0.00109 0.00078 -0.00039
Cl21 -0.00537 0.00301 -0.00091
Cl22 -0.00003 0.00055 0.00087
Cl23 0.00110 -0.00066 -0.00092
Cl24 0.00107 0.00041 -0.00016
Cu1 0.00049 0.00019 -0.00055
Cu2 -0.00020 0.00007 -0.00221
Cu3 0.00011 -0.00049 -0.00045
Cu4 0.00204 -0.00108 0.00327
Ag1 0.00027 0.00049 0.00045
Ag2 0.00026 -0.00027 -0.00006

Cl10 moved by 0.01500 0.00000 0.00000
Li1 -0.00039 -0.00015 0.00013
Li2 -0.00116 0.00004 -0.00085
Li3 -0.00024 0.00018 -0.00057
Li4 0.00295 0.00064 -0.00057
Li5 -0.00001 0.00125 -0.00042
Na1 -0.00102 0.00009 0.00041
Na2 -0.00082 -0.00094 0.00023
Na3 0.00064 0.00080 0.00084
Na4 -0.00059 -0.00023 -0.00087
Na5 0.00918 -0.00980 -0.00265
Na6 0.00046 -0.00043 0.00034
Na7 0.00093 0.00129 -0.00071
Na8 0.00681 0.00286 0.00589
Na9 0.00081 0.00001 0.00053
Na10 0.00054 -0.00014 -0.00004
Na11 0.00742 -0.00923 -0.00140
Na12 -0.00135 0.00064 -0.00077
Na13 0.00021 0.00018 0.00015
Cl1 0.00190 -0.00085 -0.00169
Cl2 0.00028 -0.00070 0.00040
Cl3 -0.00079 -0.00058 -0.00004
Cl4 -0.00051 -0.00115 0.00141
Cl5 -0.00172 0.00053 0.00063
Cl6 0.00418 -0.00153 0.00240
Cl7 0.00731 0.00335 0.00297
Cl8 -0.00006 -0.00005 0.00007
Cl9 -0.00024 -0.00155 0.00131
Cl10 -0.05425 0.01109 -0.00403
Cl11 -0.00069 -0.00005 -0.00033
Cl12 -0.00247 0.00214 0.00082
Cl13 -0.00366 -0.00220 0.00027
Cl14 0.00014 -0.00015 -0.00070
Cl15 -0.00134 -0.00148 -0.00105
Cl16 -0.00089 -0.00044 -0.00028
Cl17 0.00089 0.00053 0.00123
Cl18 -0.00116 -0.00107 0.00117
Cl19 0.00790 -0.00179 -0.00597
Cl20 0.00213 0.00099 -0.00125
Cl21 0.00308 0.00596 0.00013
Cl22 0.00597 -0.00268 0.00184
Cl23 0.00139 -0.00015 0.00062
Cl24 0.00088 0.00023 -0.00029
Cu1 -0.00101 0.00068 -0.00069
Cu2 -0.00330 -0.00003 -0.00167
Cu3 -0.00036 -0.00160 -0.00172
Cu4 0.00247 -0.00012 0.00166
Ag1 0.00378 0.00270 -0.00366
Ag2 0.00579 0.00291 0.00678

Cl10 moved by -0.01500 0.00000 0.00000
Li1 -0.00092 -0.00018 0.00070
Li2 0.00068 0.00075 0.00023
Li3 0.00050 0.00033 -0.00052
Li4 -0.00168 0.00120 -0.00138
Li5 -0.00049 0.00068 -0.00001
Na1 0.00090 -0.00043 -0.00035
Na2 0.00114 -0.00136 -0.00070
Na3 -0.00043 0.00014 0.00003
Na4 0.00143 0.00051 -0.00076
Na5 -0.00905 0.00947 0.00196
Na6 -0.00018 -0.00001 0.00021
Na7 0.00057 0.00156 -0.00069
Na8 -0.00594 -0.00174 -0.00665
Na9 -0.00013 0.00100 0.00073
Na10 0.00013 0.00008 -0.00010
Na11 -0.00830 0.00931 0.00122
Na12 0.00061 0.00023 -0.00001
Na13 -0.00018 0.00026 0.00043
Cl1 -0.00295 0.00217 0.00310
Cl2 -0.00005 -0.00031 0.00001
Cl3 -0.00101 -0.00006 -0.00009
Cl4 -0.00188 -0.00115 0.00095
Cl5 -0.00183 0.00054 0.00042
Cl6 -0.00544 0.00111 -0.00112
Cl7 -0.00651 -0.00617 -0.00307
Cl8 -0.00084 0.00007 0.00041
Cl9 0.00263 -0.00075 0.00092
Cl10 0.05380 -0.01089 0.00391
Cl11 0.00093 -0.00055 -0.00060
Cl12 0.00180 -0.00112 -0.00088
Cl13 0.00323 0.00075 0.00105
Cl14 0.00037 -0.00009 -0.00102
Cl15 -0.00029 -0.00106 -0.00221
Cl16 0.00082 -0.00083 -0.00042
Cl17 0.00087 0.00040 0.00089
Cl18 -0.00193 -0.00165 0.00174
Cl19 -0.00940 0.00191 0.00665
Cl20 0.00040 0.00072 -0.00093
Cl21 -0.00464 -0.00384 0.00146
Cl22 -0.00579 0.00374 0.00004
Cl23 0.00116 -0.00045 0.00009
Cl24 0.00131 0.00072 0.00128
Cu1 0.00162 0.00030 0.00044
Cu2 0.00312 -0.00004 -0.00225
Cu3 -0.00140 -0.00036 -0.00091
Cu4 0.00147 -0.00119 0.00167
Ag1 -0.00247 -0.00157 0.00326
Ag2 -0.00575 -0.00212 -0.00914

Cl10 moved by 0.00001 0.01500 0.00000
Li1 -0.00044 -0.00080 0.00075
Li2 -0.00024 0.00067 -0.00026
Li3 0.00005 -0.00019 -0.00039
Li4 -0.00033 0.00336 -0.00044
Li5 0.00041 0.00091 0.00082
Na1 -0.00028 -0.00074 0.00041
Na2 -0.00008 -0.00185 0.00017
Na3 0.00047 0.00116 0.00018
Na4 0.00049 0.00058 -0.00073
Na5 -0.00943 0.01287 0.00246
Na6 0.00024 -0.00110 0.00042
Na7 0.00034 0.00096 -0.00082
Na8 0.00298 0.00342 0.00264
Na9 0.00052 -0.00150 0.00039
Na10 -0.00002 -0.00140 0.00029
Na11 -0.00990 0.01378 0.00208
Na12 -0.00061 0.00053 -0.00089
Na13 -0.00031 0.00018 0.00012
Cl1 -0.00041 -0.00050 0.00073
Cl2 -0.00003 -0.00040 0.00026
Cl3 -0.00102 -0.00029 -0.00010
Cl4 -0.00105 -0.00138 0.00163
Cl5 -0.00212 0.00125 0.00035
Cl6 -0.00236 -0.00105 0.00000
Cl7 0.00632 0.00159 0.00277
Cl8 -0.00062 0.00090 0.00033
Cl9 0.00054 0.00740 -0.00316
Cl10 0.01071 -0.05210 -0.00808
Cl11 -0.00045 0.00283 -0.00114
Cl12 -0.00107 0.00467 0.00310
Cl13 -0.00229 -0.00165 -0.00275
Cl14 0.00031 0.00068 -0.00120
Cl15 -0.00097 -0.00199 -0.00184
Cl16 -0.00001 0.00264 0.00244
Cl17 0.00065 0.00083 0.00112
Cl18 -0.00113 -0.00118 0.00097
Cl19 -0.00171 -0.00173 0.00105
Cl20 0.00148 0.00173 -0.00105
Cl21 0.00282 0.00421 0.00070
Cl22 -0.00034 -0.00028 0.00030
Cl23 0.00119 0.00026 0.00035
Cl24 0.00096 -0.00006 0.00036
Cu1 -0.00021 0.00025 -0.00073
Cu2 -0.00031 0.00125 -0.00221
Cu3 -0.00088 -0.00272 -0.00136
Cu4 0.00251 -0.00025 0.00126
Ag1 0.00318 0.00291 -0.00313
Ag2 0.00246 0.00134 0.00182

Cl10 moved by -0.00001 -0.01500 0.00000
Li1 -0.00086 0.00048 0.00008
Li2 -0.00023 0.00012 -0.00036
Li3 0.00021 0.00069 -0.00070
Li4 0.00160 -0.00152 -0.00151
Li5 -0.00094 0.00101 -0.00126
Na1 0.00016 0.00039 -0.00035
Na2 0.00039 -0.00043 -0.00064
Na3 -0.00025 -0.00022 0.00069
Na4 0.00035 -0.00030 -0.00088
Na5 0.00995 -0.01333 -0.00324
Na6 0.00002 0.00065 0.00013
Na7 0.00115 0.00189 -0.00058
Na8 -0.00231 -0.00246 -0.00373
Na9 0.00014 0.00251 0.00087
Na10 0.00071 0.00133 -0.00043
Na11 0.00856 -0.01342 -0.00219
Na12 -0.00012 0.00033 0.00012
Na13 0.00035 0.00026 0.00047
Cl1 -0.00068 0.00186 0.00073
Cl2 0.00026 -0.00061 0.00015
Cl3 -0.00077 -0.00035 -0.00004
Cl4 -0.00134 -0.00092 0.00073
Cl5 -0.00142 -0.00018 0.00070
Cl6 0.00098 0.00068 0.00123
Cl7 -0.00554 -0.00448 -0.00289
Cl8 -0.00027 -0.00088 0.00015
Cl9 0.00188 -0.00996 0.00555
Cl10 -0.01124 0.05251 0.00786
Cl11 0.00067 -0.00337 0.00019
Cl12 0.00040 -0.00370 -0.00323
Cl13 0.00183 0.00017 0.00405
Cl14 0.00020 -0.00092 -0.00051
Cl15 -0.00066 -0.00055 -0.00142
Cl16 -0.00006 -0.00385 -0.00305
Cl17 0.00110 0.00010 0.00100
Cl18 -0.00197 -0.00154 0.00193
Cl19 0.00045 0.00177 -0.00059
Cl20 0.00104 -0.00003 -0.00114
Cl21 -0.00438 -0.00204 0.00087
Cl22 0.00064 0.00125 0.00160
Cl23 0.00135 -0.00086 0.00035
Cl24 0.00120 0.00100 0.00061
Cu1 0.00083 0.00074 0.00048
Cu2 0.00012 -0.00131 -0.00171
Cu3 -0.00086 0.00075 -0.00126
Cu4 0.00142 -0.00107 0.00207
Ag1 -0.00185 -0.00190 0.00281
Ag2 -0.00223 -0.00034 -0.00372

Cl10 moved by 0.00002 0.00218 0.01484
Li1 -0.00120 0.00082 0.00021
Li2 -0.00014 0.00052 -0.00108
Li3 0.00015 0.00042 -0.00105
Li4 0.00230 0.00279 0.00076
Li5 -0.00056 0.00147 -0.00108
Na1 -0.00035 0.00011 0.00055
Na2 0.00005 -0.00088 0.00011
Na3 0.00013 -0.00026 -0.00170
Na4 0.00066 0.00040 -0.00173
Na5 -0.00491 0.00635 0.00276
Na6 0.00054 -0.00045 0.00014
Na7 0.00106 0.00153 -0.00215
Na8 0.00629 0.00340 0.00808
Na9 -0.00021 0.00045 0.00149
Na10 0.00095 -0.00018 -0.00053
Na11 -0.00209 0.00252 0.00176
Na12 -0.00039 0.00010 -0.00050
Na13 -0.00005 0.00034 -0.00079
Cl1 -0.00282 0.00183 0.00235
Cl2 0.00023 -0.00053 0.00021
Cl3 -0.00082 -0.00035 0.00058
Cl4 -0.00116 -0.00081 0.00186
Cl5 -0.00149 0.00052 0.00082
Cl6 0.00108 -0.00117 0.00032
Cl7 -0.00024 -0.00204 -0.00289
Cl8 -0.00046 0.00012 -0.00021
Cl9 0.00143 -0.00490 0.00135
Cl10 -0.00262 -0.01537 -0.04620
Cl11 0.00041 -0.00076 -0.00123
Cl12 -0.00246 0.00621 0.00374
Cl13 0.00014 -0.00418 0.00978
Cl14 0.00020 -0.00043 0.00018
Cl15 -0.00025 -0.00167 0.00205
Cl16 -0.00007 0.00291 0.00256
Cl17 0.00120 0.00033 0.00177
Cl18 -0.00179 -0.00181 0.00189
Cl19 -0.00841 0.00160 0.00346
Cl20 0.00096 0.00117 -0.00147
Cl21 0.00148 0.00370 -0.00143
Cl22 0.00390 -0.00195 0.00003
Cl23 0.00144 -0.00029 0.00061
Cl24 0.00043 0.00033 0.00031
Cu1 0.00071 0.00007 -0.00005
Cu2 0.00013 -0.00053 -0.00018
Cu3 -0.00118 -0.00150 -0.00104
Cu4 0.00201 -0.00066 -0.00009
Ag1 -0.00385 -0.00318 0.00452
Ag2 0.00965 0.00390 0.01116

Cl10 moved by -0.00002 -0.00218 -0.01484
Li1 -0.00010 -0.00116 0.00060
Li2 -0.00033 0.00027 0.00045
Li3 0.00011 0.00009 -0.00004
Li4 -0.00095 -0.00087 -0.00277
Li5 0.00004 0.00047 0.00066
Na1 0.00023 -0.00046 -0.00049
Na2 0.00026 -0.00140 -0.00059
Na3 0.00010 0.00120 0.00256
Na4 0.00018 -0.00011 0.00011
Na5 0.00482 -0.00622 -0.00325
Na6 -0.00027 0.00001 0.00040
Na7 0.00042 0.00131 0.00075
Na8 -0.00512 -0.00219 -0.00869
Na9 0.00087 0.00056 -0.00022
Na10 -0.00026 0.00011 0.00039
Na11 0.00143 -0.00291 -0.00205
Na12 -0.00035 0.00076 -0.00029
Na13 0.00010 0.00010 0.00137
Cl1 0.00177 -0.00051 -0.00091
Cl2 0.00001 -0.00048 0.00021
Cl3 -0.00097 -0.00030 -0.00071
Cl4 -0.00122 -0.00148 0.00050
Cl5 -0.00205 0.00055 0.00023
Cl6 -0.00244 0.00079 0.00090
Cl7 0.00091 -0.00089 0.00273
Cl8 -0.00043 -0.00010 0.00070
Cl9 0.00098 0.00256 0.00088
Cl10 0.00223 0.01557 0.04638
Cl11 -0.00018 0.00015 0.00031
Cl12 0.00182 -0.00534 -0.00386
Cl13 -0.00057 0.00283 -0.00867
Cl14 0.00031 0.00019 -0.00190
Cl15 -0.00136 -0.00088 -0.00523
Cl16 0.00000 -0.00409 -0.00321
Cl17 0.00054 0.00061 0.00035
Cl18 -0.00130 -0.00091 0.00102
Cl19 0.00697 -0.00151 -0.00295
Cl20 0.00156 0.00053 -0.00072
Cl21 -0.00300 -0.00151 0.00304
Cl22 -0.00365 0.00297 0.00189
Cl23 0.00110 -0.00030 0.00010
Cl24 0.00177 0.00063 0.00070
Cu1 -0.00009 0.00092 -0.00019
Cu2 -0.00031 0.00046 -0.00373
Cu3 -0.00056 -0.00046 -0.00159
Cu4 0.00191 -0.00065 0.00341
Ag1 0.00527 0.00434 -0.00478
Ag2 -0.01018 -0.00323 -0.01384

Cl11 moved by 0.01500 0.00000 0.00000
Li1 0.00095 -0.00093 -0.00182
Li2 -0.00091 0.00057 -0.00049
Li3 -0.00114 -0.00051 -0.00136
Li4 0.00114 0.00115 -0.00106
Li5 -0.00027 0.00090 -0.00028
Na1 -0.00087 0.00006 -0.00038
Na2 -0.00252 -0.00130 0.00011
Na3 0.00046 0.00053 0.00051
Na4 0.00015 0.00026 -0.00093
Na5 0.00021 -0.00036 -0.00034
Na6 0.00643 0.00273 -0.00384
Na7 0.00080 0.00149 -0.00044
Na8 0.00046 0.00075 -0.00092
Na9 0.00482 0.00178 0.00394
Na10 0.00092 0.00004 0.00033
Na11 0.00510 0.00543 -0.00509
Na12 -0.00137 0.00089 0.00023
Na13 0.00080 0.00072 -0.00013
Cl1 -0.00050 0.00058 0.00056
Cl2 0.00201 -0.00058 -0.00089
Cl3 -0.00014 -0.00038 -0.00014
Cl4 -0.00108 -0.00124 0.00155
Cl5 -0.00125 0.00048 0.00070
Cl6 -0.00053 -0.00035 0.00081
Cl7 0.00428 -0.00286 0.00242
Cl8 0.00325 0.00208 0.00043
Cl9 0.00032 -0.00098 0.00108
Cl10 -0.00105 -0.00043 0.00028
Cl11 -0.05110 0.01781 0.00289
Cl12 -0.00200 -0.00016 0.00037
Cl13 -0.00238 -0.00129 -0.00079
Cl14 -0.00066 -0.00005 -0.00137
Cl15 -0.00082 -0.00137 -0.00145
Cl16 -0.00083 -0.00084 0.00019
Cl17 0.00105 0.00097 0.00128
Cl18 -0.00160 -0.00154 0.00191
Cl19 -0.00068 0.00016 0.00005
Cl20 0.00465 0.00171 -0.00372
Cl21 -0.00100 -0.00083 0.00202
Cl22 0.00176 0.00188 0.00073
Cl23 0.01219 -0.00325 0.00994
Cl24 0.00104 0.00019 0.00057
Cu1 -0.00066 -0.00019 -0.00044
Cu2 -0.00115 0.00059 -0.00143
Cu3 0.01795 -0.02504 -0.00638
Cu4 0.00206 -0.00052 0.00169
Ag1 0.00096 0.00104 0.00019
Ag2 0.00077 0.00020 -0.00109

Cl11 moved by -0.01500 0.00000 0.00000
Li1 -0.00230 0.00057 0.00258
Li2 0.00044 0.00023 -0.00013
Li3 0.00140 0.00101 0.00027
Li4 0.00027 0.00085 -0.00102
Li5 -0.00023 0.00103 -0.00015
Na1 0.00074 -0.00042 0.00044
Na2 0.00283 -0.00099 -0.00058
Na3 -0.00024 0.00040 0.00036
Na4 0.00069 0.00002 -0.00069
Na5 -0.00033 0.00053 -0.00022
Na6 -0.00587 -0.00298 0.00407
Na7 0.00070 0.00136 -0.00094
Na8 0.00020 0.00024 -0.00021
Na9 -0.00397 -0.00070 -0.00242
Na10 -0.00025 -0.00010 -0.00046
Na11 -0.00582 -0.00602 0.00503
Na12 0.00063 -0.00004 -0.00101
Na13 -0.00078 -0.00027 0.00070
Cl1 -0.00060 0.00077 0.00089
Cl2 -0.00174 -0.00042 0.00127
Cl3 -0.00166 -0.00026 0.00000
Cl4 -0.00132 -0.00106 0.00081
Cl5 -0.00230 0.00059 0.00035
Cl6 -0.00083 -0.00004 0.00043
Cl7 -0.00350 -0.00009 -0.00251
Cl8 -0.00407 -0.00200 0.00006
Cl9 0.00207 -0.00138 0.00117
Cl10 0.00057 0.00069 -0.00049
Cl11 0.05156 -0.01995 -0.00379
Cl12 0.00128 0.00109 -0.00039
Cl13 0.00192 -0.00014 0.00210
Cl14 0.00117 -0.00019 -0.00032
Cl15 -0.00081 -0.00117 -0.00179
Cl16 0.00075 -0.00041 -0.00088
Cl17 0.00071 -0.00004 0.00083
Cl18 -0.00149 -0.00118 0.00099
Cl19 -0.00063 -0.00010 0.00045
Cl20 -0.00217 0.00000 0.00158
Cl21 -0.00053 0.00310 -0.00040
Cl22 -0.00149 -0.00090 0.00117
Cl23 -0.00980 0.00274 -0.00939
Cl24 0.00113 0.00075 0.00040
Cu1 0.00127 0.00118 0.00018
Cu2 0.00096 -0.00065 -0.00249
Cu3 -0.02014 0.02447 0.00366
Cu4 0.00189 -0.00079 0.00162
Ag1 0.00025 -0.00011 -0.00034
Ag2 -0.00058 0.00074 -0.00083

Cl11 moved by 0.00001 0.01500 0.00000
Li1 -0.00158 0.00202 -0.00158
Li2 -0.00036 0.00009 -0.00057
Li3 0.00049 0.00109 -0.00013
Li4 0.00088 -0.00016 -0.00073
Li5 -0.00065 0.00106 -0.00054
Na1 -0.00011 -0.00024 -0.00031
Na2 0.00018 0.00013 -0.00052
Na3 -0.00023 -0.00009 0.00019
Na4 0.00029 -0.00023 -0.00054
Na5 -0.00049 -0.00140 -0.00075
Na6 0.00340 0.00315 -0.00246
Na7 0.00115 0.00195 -0.00105
Na8 0.00045 -0.00004 0.00008
Na9 0.00164 0.00287 0.00185
Na10 0.00057 0.00073 -0.00055
Na11 0.00523 0.00811 -0.00673
Na12 -0.00044 -0.00019 -0.00027
Na13 0.00038 0.00006 0.00097
Cl1 0.00010 0.00182 0.00096
Cl2 -0.00082 -0.00141 0.00092
Cl3 -0.00093 -0.00014 -0.00040
Cl4 -0.00115 -0.00095 0.00077
Cl5 -0.00160 0.00012 0.00069
Cl6 -0.00053 0.00047 0.00046
Cl7 -0.00243 -0.00137 -0.00222
Cl8 0.00146 0.00049 0.00059
Cl9 0.00199 0.00094 0.00363
Cl10 0.00001 0.00319 -0.00100
Cl11 0.02031 -0.07914 0.01409
Cl12 0.00370 0.01444 -0.00793
Cl13 0.00082 0.00429 0.00611
Cl14 0.00018 -0.00110 -0.00128
Cl15 -0.00098 -0.00054 -0.00253
Cl16 -0.00024 -0.00108 -0.00168
Cl17 0.00121 0.00001 0.00129
Cl18 -0.00167 -0.00126 0.00121
Cl19 -0.00045 0.00035 -0.00011
Cl20 0.00067 -0.00063 -0.00056
Cl21 -0.00166 0.00212 -0.00134
Cl22 0.00138 0.00152 0.00116
Cl23 -0.00537 -0.00115 -0.00547
Cl24 0.00100 0.00107 0.00035
Cu1 0.00061 0.00092 0.00024
Cu2 -0.00007 -0.00067 -0.00160
Cu3 -0.02864 0.04231 0.00624
Cu4 0.00074 -0.00173 0.00277
Ag1 0.00131 0.00002 -0.00047
Ag2 0.00025 -0.00178 -0.00123

Cl11 moved by -0.00001 -0.01500 0.00000
Li1 0.00027 -0.00239 0.00239
Li2 -0.00011 0.00070 -0.00005
Li3 -0.00025 -0.00059 -0.00097
Li4 0.00055 0.00217 -0.00134
Li5 0.00014 0.00088 0.00011
Na1 -0.00002 -0.00011 0.00038
Na2 0.00012 -0.00243 0.00005
Na3 0.00046 0.00103 0.00069
Na4 0.00055 0.00052 -0.00108
Na5 0.00035 0.00159 0.00020
Na6 -0.00302 -0.00360 0.00292
Na7 0.00033 0.00088 -0.00034
Na8 0.00021 0.00103 -0.00121
Na9 -0.00098 -0.00189 -0.00058
Na10 0.00012 -0.00080 0.00042
Na11 -0.00621 -0.00880 0.00687
Na12 -0.00032 0.00107 -0.00051
Na13 -0.00033 0.00040 -0.00040
Cl1 -0.00118 -0.00047 0.00050
Cl2 0.00107 0.00042 -0.00053
Cl3 -0.00087 -0.00050 0.00027
Cl4 -0.00124 -0.00134 0.00159
Cl5 -0.00195 0.00095 0.00036
Cl6 -0.00082 -0.00086 0.00077
Cl7 0.00318 -0.00153 0.00211
Cl8 -0.00232 -0.00047 -0.00010
Cl9 0.00042 -0.00328 -0.00134
Cl10 -0.00049 -0.00301 0.00083
Cl11 -0.01743 0.07563 -0.01500
Cl12 -0.00429 -0.01316 0.00769
Cl13 -0.00129 -0.00585 -0.00496
Cl14 0.00033 0.00086 -0.00040
Cl15 -0.00064 -0.00201 -0.00072
Cl16 0.00017 -0.00015 0.00100
Cl17 0.00054 0.00094 0.00082
Cl18 -0.00142 -0.00146 0.00169
Cl19 -0.00087 -0.00028 0.00061
Cl20 0.00187 0.00235 -0.00165
Cl21 0.00005 0.00013 0.00294
Cl22 -0.00112 -0.00053 0.00074
Cl23 0.00791 0.00053 0.00619
Cl24 0.00117 -0.00013 0.00063
Cu1 0.00000 0.00006 -0.00049
Cu2 -0.00012 0.00061 -0.00232
Cu3 0.02443 -0.04115 -0.00896
Cu4 0.00318 0.00042 0.00057
Ag1 -0.00008 0.00089 0.00031
Ag2 -0.00002 0.00273 -0.00069

Cl11 moved by 0.00002 0.00218 0.01484
Li1 -0.00294 -0.00115 -0.00112
Li2 -0.00020 0.00013 -0.00039
Li3 -0.00014 0.00014 -0.00150
Li4 0.00099 0.00065 -0.00122
Li5 0.00002 0.00129 -0.00154
Na1 0.00005 -0.00042 -0.00018
Na2 0.00001 -0.00115 0.00088
Na3 0.00027 0.00061 -0.00069
Na4 0.00048 0.00029 -0.00120
Na5 -0.00018 -0.00028 0.00038
Na6 -0.00384 -0.00236 0.00566
Na7 0.00091 0.00087 -0.00206
Na8 -0.00001 0.00105 -0.00071
Na9 0.00386 0.00200 0.00649
Na10 0.00065 -0.00076 -0.00202
Na11 -0.00442 -0.00558 0.00604
Na12 -0.00046 0.00078 0.00026
Na13 -0.00013 0.00094 -0.00016
Cl1 -0.00080 0.00067 0.00053
Cl2 -0.00062 -0.00014 0.00050
Cl3 -0.00088 -0.00060 0.00033
Cl4 -0.00098 -0.00113 0.00146
Cl5 -0.00173 0.00085 0.00138
Cl6 -0.00067 -0.00022 0.00069
Cl7 0.00087 -0.00229 -0.00074
Cl8 0.00031 0.00035 -0.00071
Cl9 0.00155 0.00101 0.00346
Cl10 -0.00007 -0.00007 -0.00091
Cl11 0.00583 0.00307 -0.03618
Cl12 -0.00130 -0.00237 -0.00001
Cl13 -0.00012 0.00388 0.00420
Cl14 -0.00039 -0.00103 0.00475
Cl15 -0.00076 -0.00142 -0.00095
Cl16 0.00045 -0.00222 0.00514
Cl17 0.00129 0.00087 0.00208
Cl18 -0.00155 -0.00140 0.00215
Cl19 -0.00082 -0.00025 0.00037
Cl20 -0.00110 0.00049 0.00033
Cl21 -0.00254 0.00362 -0.00006
Cl22 0.00047 0.00080 0.00009
Cl23 0.00728 -0.00230 0.00307
Cl24 0.00125 0.00041 0.00062
Cu1 0.00043 0.00084 -0.00058
Cu2 -0.00030 0.00016 -0.00164
Cu3 -0.00229 0.00128 0.00142
Cu4 0.00214 -0.00053 0.00136
Ag1 0.00057 0.00058 0.00098
Ag2 -0.00044 0.00004 -0.00008

Cl11 moved by -0.00002 -0.00218 -0.01484
Li1 0.00154 0.00076 0.00172
Li2 -0.00027 0.00066 -0.00024
Li3 0.00040 0.00036 0.00040
Li4 0.00042 0.00134 -0.00085
Li5 -0.00054 0.00063 0.00111
Na1 -0.00017 0.00007 0.00024
Na2 0.00030 -0.00114 -0.00135
Na3 -0.00004 0.00034 0.00156
Na4 0.00037 0.00000 -0.00042
Na5 0.00004 0.00046 -0.00093
Na6 0.00433 0.00205 -0.00525
Na7 0.00057 0.00198 0.00067
Na8 0.00066 -0.00006 -0.00041
Na9 -0.00283 -0.00088 -0.00486
Na10 0.00005 0.00069 0.00188
Na11 0.00361 0.00499 -0.00621
Na12 -0.00028 0.00009 -0.00104
Na13 0.00017 -0.00050 0.00073
Cl1 -0.00028 0.00067 0.00092
Cl2 0.00087 -0.00086 -0.00009
Cl3 -0.00092 -0.00004 -0.00046
Cl4 -0.00140 -0.00117 0.00089
Cl5 -0.00182 0.00022 -0.00033
Cl6 -0.00069 -0.00016 0.00054
Cl7 -0.00018 -0.00062 0.00059
Cl8 -0.00122 -0.00034 0.00119
Cl9 0.00086 -0.00333 -0.00119
Cl10 -0.00040 0.00035 0.00070
Cl11 -0.00609 -0.00327 0.03528
Cl12 0.00060 0.00332 -0.00001
Cl13 -0.00032 -0.00542 -0.00293
Cl14 0.00092 0.00082 -0.00661
Cl15 -0.00086 -0.00112 -0.00229
Cl16 -0.00051 0.00092 -0.00571
Cl17 0.00045 0.00006 0.00004
Cl18 -0.00154 -0.00132 0.00076
Cl19 -0.00050 0.00031 0.00012
Cl20 0.00359 0.00122 -0.00252
Cl21 0.00101 -0.00141 0.00167
Cl22 -0.00018 0.00021 0.00182
Cl23 -0.00474 0.00174 -0.00230
Cl24 0.00092 0.00054 0.00035
Cu1 0.00019 0.00014 0.00034
Cu2 0.00011 -0.00023 -0.00228
Cu3 0.00074 -0.00355 -0.00423
Cu4 0.00179 -0.00078 0.00195
Ag1 0.00063 0.00038 -0.00112
Ag2 0.00064 0.00088 -0.00184

Cl12 moved by 0.01500 0.00000 0.00000
Li1 -0.00032 -0.00053 0.00001
Li2 -0.00194 0.00019 0.00054
Li3 -0.00104 0.00067 -0.00091
Li4 0.00181 0.00147 0.00018
Li5 0.00014 0.00155 0.00031
Na1 -0.00151 -0.00080 0.00027
Na2 -0.00086 -0.00102 0.00011
Na3 0.00077 0.00046 -0.00010
Na4 -0.00068 -0.00029 -0.00082
Na5 0.00666 0.00259 0.00678
Na6 0.00515 -0.00502 -0.00054
Na7 0.00110 0.00133 -0.00068
Na8 0.00034 0.00021 -0.00001
Na9 0.00095 0.00105 0.00037
Na10 0.00062 -0.00007 0.00006
Na11 -0.00050 -0.00029 0.00019
Na12 -0.00316 0.00057 -0.00067
Na13 0.00677 0.00255 0.00731
Cl1 0.00965 0.00984 0.00168
Cl2 0.00052 -0.00040 0.00012
Cl3 0.00307 -0.00175 -0.00275
Cl4 -0.00058 -0.00100 0.00089
Cl5 -0.00169 0.00024 0.00043
Cl6 -0.00004 -0.00011 0.00068
Cl7 0.00030 -0.00152 0.00006
Cl8 0.00398 -0.00198 0.00264
Cl9 0.00036 -0.00136 0.00117
Cl10 -0.00237 -0.00061 -0.00216
Cl11 -0.00153 0.00372 -0.00201
Cl12 -0.05642 -0.00585 0.00209
Cl13 -0.00149 -0.00207 0.00160
Cl14 -0.00077 -0.00040 -0.00080
Cl15 -0.00277 -0.00023 -0.00644
Cl16 -0.00022 -0.00055 -0.00051
Cl17 0.00104 0.00054 0.00129
Cl18 -0.00116 -0.00126 0.00121
Cl19 -0.00064 -0.00018 0.00020
Cl20 0.00175 0.00110 -0.00127
Cl21 0.00996 -0.00038 -0.00879
Cl22 0.00040 0.00097 0.00123
Cl23 0.00531 0.00259 0.00135
Cl24 0.00618 -0.00075 0.00416
Cu1 -0.00008 0.00050 -0.00006
Cu2 -0.00050 -0.00005 -0.00195
Cu3 0.00259 0.00430 -0.00264
Cu4 0.00455 -0.00112 -0.00137
Ag1 0.00189 -0.00065 -0.00056
Ag2 0.00443 -0.00621 -0.00188

Cl12 moved by -0.01500 0.00000 0.00000
Li1 -0.00100 0.00020 0.00081
Li2 0.00147 0.00059 -0.00115
Li3 0.00130 -0.00015 -0.00018
Li4 -0.00041 0.00052 -0.00225
Li5 -0.00064 0.00038 -0.00074
Na1 0.00140 0.00046 -0.00021
Na2 0.00117 -0.00126 -0.00059
Na3 -0.00057 0.00047 0.00098
Na4 0.00153 0.00057 -0.00079
Na5 -0.00661 -0.00227 -0.00696
Na6 -0.00474 0.00429 0.00104
Na7 0.00040 0.00152 -0.00072
Na8 0.00033 0.00078 -0.00112
Na9 -0.00027 -0.00004 0.00089
Na10 0.00006 0.00001 -0.00020
Na11 -0.00018 -0.00009 -0.00042
Na12 0.00242 0.00030 -0.00011
Na13 -0.00690 -0.00221 -0.00709
Cl1 -0.01054 -0.00830 -0.00021
Cl2 -0.00028 -0.00060 0.00028
Cl3 -0.00479 0.00107 0.00254
Cl4 -0.00182 -0.00130 0.00147
Cl5 -0.00186 0.00082 0.00062
Cl6 -0.00133 -0.00027 0.00056
Cl7 0.00040 -0.00140 -0.00021
Cl8 -0.00479 0.00195 -0.00209
Cl9 0.00204 -0.00099 0.00108
Cl10 0.00191 0.00086 0.00195
Cl11 0.00175 -0.00427 0.00108
Cl12 0.05579 0.00682 -0.00225
Cl13 0.00105 0.00062 -0.00028
Cl14 0.00129 0.00019 -0.00089
Cl15 0.00114 -0.00231 0.00323
Cl16 0.00015 -0.00070 -0.00016
Cl17 0.00071 0.00039 0.00082
Cl18 -0.00193 -0.00147 0.00170
Cl19 -0.00067 0.00025 0.00029
Cl20 0.00078 0.00061 -0.00092
Cl21 -0.01170 0.00260 0.01062
Cl22 -0.00010 0.00003 0.00067
Cl23 -0.00285 -0.00327 -0.00067
Cl24 -0.00410 0.00173 -0.00326
Cu1 0.00069 0.00049 -0.00019
Cu2 0.00032 -0.00003 -0.00196
Cu3 -0.00463 -0.00672 0.00035
Cu4 -0.00034 0.00006 0.00422
Ag1 -0.00067 0.00159 0.00041
Ag2 -0.00436 0.00747 0.00004

Cl12 moved by 0.00001 0.01500 0.00000
Li1 -0.00082 -0.00203 -0.00025
Li2 -0.00049 -0.00092 0.00011
Li3 -0.00008 0.00001 -0.00102
Li4 0.00130 0.00192 -0.00123
Li5 0.00003 0.00187 -0.00069
Na1 0.00004 0.00010 0.00031
Na2 -0.00008 -0.00194 0.00003
Na3 0.00022 -0.00014 0.00104
Na4 0.00055 0.00071 -0.00044
Na5 0.00320 0.00304 0.00407
Na6 -0.00464 0.00814 0.00130
Na7 0.00080 0.00048 -0.00044
Na8 -0.00025 -0.00004 -0.00064
Na9 0.00081 0.00029 0.00161
Na10 0.00000 -0.00022 -0.00027
Na11 -0.00059 -0.00173 0.00049
Na12 -0.00044 0.00202 -0.00083
Na13 0.00176 0.00257 0.00253
Cl1 0.00733 0.00578 0.00173
Cl2 0.00010 0.00062 0.00024
Cl3 -0.00168 -0.00106 0.00070
Cl4 -0.00118 -0.00070 0.00081
Cl5 -0.00196 0.00067 0.00050
Cl6 -0.00034 -0.00052 0.00068
Cl7 0.00023 -0.00088 -0.00027
Cl8 -0.00259 -0.00006 -0.00103
Cl9 0.00113 -0.00214 0.00086
Cl10 0.00142 0.00435 0.00518
Cl11 -0.00052 0.01336 -0.00531
Cl12 -0.00656 -0.04883 -0.00022
Cl13 0.00106 0.00424 -0.00114
Cl14 0.00035 0.00343 0.00248
Cl15 -0.00119 -0.00176 -0.00733
Cl16 -0.00013 0.00025 -0.00062
Cl17 0.00091 0.00124 0.00103
Cl18 -0.00145 -0.00173 0.00169
Cl19 -0.00102 0.00016 0.00009
Cl20 0.00148 0.00119 -0.00145
Cl21 -0.00056 -0.00312 0.00115
Cl22 0.00110 0.00051 0.00092
Cl23 0.00438 0.00123 0.00117
Cl24 -0.00237 0.00010 -0.00267
Cu1 0.00020 0.00008 0.00004
Cu2 0.00005 -0.00017 -0.00196
Cu3 0.00337 0.00139 -0.00262
Cu4 0.00341 0.00037 -0.00029
Ag1 0.00046 -0.00166 -0.00037
Ag2 -0.00673 0.00953 0.00033

Cl12 moved by -0.00001 -0.01500 0.00000
Li1 -0.00047 0.00169 0.00107
Li2 0.00002 0.00171 -0.00073
Li3 0.00034 0.00048 -0.00007
Li4 0.00013 0.00008 -0.00084
Li5 -0.00055 0.00005 0.00027
Na1 -0.00016 -0.00046 -0.00025
Na2 0.00039 -0.00035 -0.00051
Na3 0.00000 0.00109 -0.00016
Na4 0.00030 -0.00042 -0.00117
Na5 -0.00331 -0.00290 -0.00458
Na6 0.00539 -0.00916 -0.00087
Na7 0.00068 0.00238 -0.00095
Na8 0.00091 0.00103 -0.00050
Na9 -0.00016 0.00071 -0.00035
Na10 0.00068 0.00015 0.00014
Na11 -0.00007 0.00135 -0.00073
Na12 -0.00030 -0.00115 0.00005
Na13 -0.00172 -0.00209 -0.00194
Cl1 -0.00829 -0.00440 -0.00026
Cl2 0.00015 -0.00162 0.00016
Cl3 -0.00014 0.00045 -0.00082
Cl4 -0.00121 -0.00160 0.00154
Cl5 -0.00158 0.00040 0.00055
Cl6 -0.00102 0.00014 0.00055
Cl7 0.00048 -0.00203 0.00012
Cl8 0.00170 0.00009 0.00152
Cl9 0.00127 -0.00021 0.00139
Cl10 -0.00185 -0.00401 -0.00526
Cl11 0.00074 -0.01425 0.00450
Cl12 0.00615 0.05024 -0.00019
Cl13 -0.00147 -0.00558 0.00239
Cl14 0.00016 -0.00373 -0.00427
Cl15 -0.00044 -0.00082 0.00409
Cl16 0.00006 -0.00150 -0.00006
Cl17 0.00083 -0.00031 0.00108
Cl18 -0.00164 -0.00098 0.00121
Cl19 -0.00031 -0.00009 0.00040
Cl20 0.00104 0.00052 -0.00075
Cl21 -0.00093 0.00527 0.00042
Cl22 -0.00079 0.00046 0.00097
Cl23 -0.00188 -0.00184 -0.00047
Cl24 0.00450 0.00083 0.00360
Cu1 0.00042 0.00090 -0.00028
Cu2 -0.00023 0.00010 -0.00195
Cu3 -0.00556 -0.00352 0.00033
Cu4 0.00063 -0.00167 0.00346
Ag1 0.00072 0.00261 0.00023
Ag2 0.00638 -0.00803 -0.00210

Cl12 moved by 0.00002 0.00218 0.01484
Li1 -0.00087 -0.00057 0.00133
Li2 -0.00012 0.00072 -0.00018
Li3 0.00037 -0.00024 -0.00063
Li4 0.00054 0.00049 -0.00282
Li5 0.00001 0.00009 -0.00176
Na1 0.00030 0.00010 -0.00103
Na2 0.00014 -0.00082 0.00015
Na3 -0.00045 0.00130 0.00032
Na4 0.00072 0.00034 -0.00148
Na5 0.00830 0.00421 0.01095
Na6 -0.00143 0.00225 0.00241
Na7 0.00098 0.00120 -0.00074
Na8 0.00063 0.00091 -0.00207
Na9 0.00012 0.00097 -0.00010
Na10 0.00017 0.00000 -0.00094
Na11 0.00014 -0.00028 -0.00057
Na12 0.00002 0.00030 0.00104
Na13 0.00684 0.00326 0.01104
Cl1 -0.00239 -0.00115 -0.00084
Cl2 0.00008 -0.00037 -0.00013
Cl3 -0.00374 0.00067 0.00119
Cl4 -0.00147 -0.00141 0.00157
Cl5 -0.00183 0.00065 0.00115
Cl6 -0.00072 0.00016 0.00139
Cl7 0.00065 -0.00150 0.00015
Cl8 0.00141 -0.00119 0.00042
Cl9 0.00125 -0.00123 0.00409
Cl10 0.00084 0.00391 0.00401
Cl11 0.00039 -0.00601 -0.00006
Cl12 0.00073 -0.00684 -0.05434
Cl13 -0.00001 -0.00045 -0.00057
Cl14 0.00029 0.00370 0.00179
Cl15 -0.00018 -0.00449 0.01293
Cl16 0.00007 -0.00074 0.00045
Cl17 0.00098 0.00050 0.00108
Cl18 -0.00142 -0.00117 0.00248
Cl19 -0.00055 0.00008 0.00087
Cl20 0.00118 0.00060 -0.00067
Cl21 -0.00993 0.00269 0.00651
Cl22 0.00002 0.00029 0.00054
Cl23 0.00199 0.00023 -0.00043
Cl24 0.00196 -0.00053 -0.00014
Cu1 0.00043 0.00053 -0.00053
Cu2 -0.00019 -0.00012 -0.00204
Cu3 -0.00202 -0.00347 0.00077
Cu4 -0.00215 -0.00142 0.00318
Ag1 -0.00018 0.00046 0.00077
Ag2 -0.00192 0.00336 -0.00051

Cl12 moved by -0.00002 -0.00218 -0.01484
Li1 -0.00043 0.00024 -0.00052
Li2 -0.00035 0.00007 -0.00044
Li3 -0.00011 0.00075 -0.00047
Li4 0.00088 0.00150 0.00075
Li5 -0.00053 0.00185 0.00133
Na1 -0.00042 -0.00044 0.00109
Na2 0.00017 -0.00147 -0.00062
Na3 0.00067 -0.00037 0.00054
Na4 0.00012 -0.00006 -0.00014
Na5 -0.00788 -0.00377 -0.01093
Na6 0.00170 -0.00269 -0.00184
Na7 0.00050 0.00165 -0.00066
Na8 0.00001 0.00007 0.00095
Na9 0.00054 0.00005 0.00137
Na10 0.00052 -0.00006 0.00080
Na11 -0.00081 -0.00010 0.00033
Na12 -0.00075 0.00056 -0.00182
Na13 -0.00738 -0.00303 -0.01108
Cl1 0.00128 0.00247 0.00228
Cl2 0.00016 -0.00063 0.00054
Cl3 0.00199 -0.00133 -0.00134
Cl4 -0.00092 -0.00089 0.00079
Cl5 -0.00171 0.00041 -0.00010
Cl6 -0.00063 -0.00054 -0.00016
Cl7 0.00004 -0.00142 -0.00030
Cl8 -0.00229 0.00120 0.00006
Cl9 0.00115 -0.00113 -0.00178
Cl10 -0.00130 -0.00356 -0.00417
Cl11 -0.00017 0.00542 -0.00090
Cl12 -0.00152 0.00761 0.05472
Cl13 -0.00044 -0.00101 0.00189
Cl14 0.00022 -0.00403 -0.00355
Cl15 -0.00143 0.00204 -0.01652
Cl16 -0.00014 -0.00051 -0.00113
Cl17 0.00077 0.00043 0.00103
Cl18 -0.00168 -0.00155 0.00043
Cl19 -0.00077 -0.00001 -0.00038
Cl20 0.00134 0.00111 -0.00152
Cl21 0.00826 -0.00047 -0.00488
Cl22 0.00025 0.00072 0.00136
Cl23 0.00058 -0.00081 0.00116
Cl24 0.00021 0.00148 0.00114
Cu1 0.00019 0.00045 0.00028
Cu2 0.00001 0.00005 -0.00187
Cu3 0.00014 0.00136 -0.00335
Cu4 0.00646 0.00036 -0.00003
Ag1 0.00137 0.00049 -0.00091
Ag2 0.00212 -0.00246 -0.00145

Cl13 moved by 0.01500 0.00000 0.00000
Li1 0.00584 -0.00510 0.00073
Li2 -0.00302 0.00055 0.00011
Li3 -0.00146 0.00067 0.00046
Li4 0.00122 0.00107 -0.00109
Li5 -0.00025 0.00103 -0.00006
Na1 -0.00034 -0.00015 -0.00009
Na2 -0.00073 -0.00075 -0.00084
Na3 0.00428 0.00239 0.00472
Na4 -0.00031 0.00000 -0.00112
Na5 0.00030 0.00043 -0.00074
Na6 0.00060 -0.00118 0.00008
Na7 0.00729 0.00488 -0.00589
Na8 0.00026 0.00047 -0.00033
Na9 0.00036 0.00057 0.00056
Na10 0.00098 0.00039 -0.00056
Na11 0.00031 0.00005 0.00039
Na12 -0.00152 0.00061 -0.00003
Na13 0.00067 -0.00027 0.00007
Cl1 0.00619 -0.00489 0.00152
Cl2 0.00734 0.00366 -0.00193
Cl3 -0.00045 -0.00032 -0.00042
Cl4 -0.00008 -0.00118 0.00060
Cl5 -0.00134 0.00055 0.00019
Cl6 -0.00046 -0.00008 0.00066
Cl7 -0.00022 -0.00289 -0.00188
Cl8 -0.00039 -0.00007 0.00052
Cl9 0.00113 -0.00132 0.00112
Cl10 -0.00368 -0.00192 0.00056
Cl11 -0.00204 0.00075 -0.00053
Cl12 -0.00161 0.00178 0.00000
Cl13 -0.05591 -0.00822 -0.01376
Cl14 -0.00113 0.00085 -0.00125
Cl15 -0.00173 -0.00178 -0.00251
Cl16 -0.00081 -0.00069 -0.00055
Cl17 0.00904 -0.00360 0.00562
Cl18 -0.00158 -0.00144 0.00163
Cl19 -0.00080 0.00016 0.00032
Cl20 0.00120 0.00060 -0.00077
Cl21 -0.00105 0.00086 0.00098
Cl22 0.00494 -0.00076 -0.00202
Cl23 0.00179 -0.00064 0.00000
Cl24 0.00580 0.00383 0.00267
Cu1 -0.00021 0.00032 -0.00034
Cu2 -0.00082 -0.00015 -0.00108
Cu3 -0.00057 -0.00118 -0.00102
Cu4 0.00231 -0.00004 0.00184
Ag1 0.01664 0.00591 0.01885
Ag2 0.00403 0.00627 -0.00540

Cl13 moved by -0.01500 0.00000 0.00000
Li1 -0.00732 0.00516 0.00009
Li2 0.00255 0.00025 -0.00073
Li3 0.00171 -0.00018 -0.00155
Li4 0.00019 0.00092 -0.00098
Li5 -0.00025 0.00090 -0.00037
Na1 0.00022 -0.00020 0.00015
Na2 0.00105 -0.00154 0.00035
Na3 -0.00413 -0.00155 -0.00406
Na4 0.00116 0.00028 -0.00049
Na5 -0.00043 -0.00026 0.00018
Na6 -0.00031 0.00073 0.00047
Na7 -0.00555 -0.00183 0.00416
Na8 0.00041 0.00051 -0.00079
Na9 0.00031 0.00044 0.00070
Na10 -0.00031 -0.00045 0.00042
Na11 -0.00099 -0.00043 -0.00063
Na12 0.00078 0.00026 -0.00075
Na13 -0.00065 0.00072 0.00051
Cl1 -0.00713 0.00611 -0.00003
Cl2 -0.00698 -0.00457 0.00230
Cl3 -0.00135 -0.00032 0.00028
Cl4 -0.00231 -0.00112 0.00175
Cl5 -0.00222 0.00052 0.00085
Cl6 -0.00090 -0.00030 0.00057
Cl7 0.00088 -0.00003 0.00171
Cl8 -0.00051 0.00009 -0.00002
Cl9 0.00127 -0.00103 0.00114
Cl10 0.00321 0.00219 -0.00078
Cl11 0.00227 -0.00136 -0.00042
Cl12 0.00093 -0.00076 -0.00007
Cl13 0.05494 0.00641 0.01440
Cl14 0.00163 -0.00114 -0.00044
Cl15 0.00009 -0.00075 -0.00074
Cl16 0.00074 -0.00057 -0.00010
Cl17 -0.00746 0.00463 -0.00364
Cl18 -0.00151 -0.00128 0.00127
Cl19 -0.00051 -0.00009 0.00018
Cl20 0.00132 0.00110 -0.00143
Cl21 -0.00045 0.00135 0.00060
Cl22 -0.00474 0.00178 0.00399
Cl23 0.00077 0.00004 0.00071
Cl24 -0.00369 -0.00294 -0.00173
Cu1 0.00083 0.00067 0.00011
Cu2 0.00064 0.00008 -0.00285
Cu3 -0.00118 -0.00078 -0.00162
Cu4 0.00163 -0.00126 0.00148
Ag1 -0.01475 -0.00476 -0.01792
Ag2 -0.00389 -0.00564 0.00374

Cl13 moved by 0.00001 0.01500 0.00000
Li1 -0.00618 0.01140 -0.00007
Li2 -0.00039 0.00212 -0.00074
Li3 0.00025 -0.00061 -0.00019
Li4 0.00047 0.00043 -0.00092
Li5 -0.00106 -0.00046 0.00043
Na1 -0.00010 -0.00046 0.00018
Na2 0.00014 -0.00096 -0.00071
Na3 0.00263 0.00369 0.00414
Na4 0.00025 -0.00013 -0.00139
Na5 0.00015 -0.00041 0.00029
Na6 -0.00058 -0.00214 -0.00020
Na7 0.00338 0.00460 -0.00332
Na8 0.00070 0.00109 -0.00073
Na9 -0.00011 0.00041 0.00039
Na10 0.00078 -0.00013 0.00085
Na11 -0.00004 0.00082 -0.00052
Na12 -0.00032 -0.00058 0.00003
Na13 0.00029 -0.00177 0.00000
Cl1 -0.00350 0.00135 -0.00035
Cl2 0.00325 0.00044 -0.00019
Cl3 -0.00094 0.00088 0.00006
Cl4 -0.00126 -0.00188 0.00136
Cl5 -0.00149 0.00072 0.00017
Cl6 -0.00084 -0.00008 0.00056
Cl7 0.00064 -0.00221 0.00002
Cl8 -0.00045 0.00053 0.00016
Cl9 0.00125 -0.00033 0.00083
Cl10 -0.00169 -0.00076 -0.00351
Cl11 -0.00046 0.00481 0.00354
Cl12 -0.00167 0.00537 -0.00046
Cl13 -0.00700 -0.04499 0.00781
Cl14 0.00110 0.00920 -0.00516
Cl15 -0.00090 0.00142 0.00070
Cl16 -0.00003 -0.00162 -0.00069
Cl17 -0.00226 0.00018 -0.00078
Cl18 -0.00177 -0.00073 0.00133
Cl19 -0.00037 -0.00017 0.00047
Cl20 0.00112 0.00072 -0.00122
Cl21 -0.00087 0.00108 0.00084
Cl22 0.00161 -0.00137 0.00032
Cl23 0.00064 0.00091 0.00053
Cl24 0.00544 0.00293 0.00297
Cu1 0.00045 0.00095 0.00008
Cu2 -0.00032 0.00018 -0.00192
Cu3 -0.00089 -0.00255 -0.00061
Cu4 0.00251 -0.00098 0.00134
Ag1 0.00180 0.00111 0.00171
Ag2 0.00662 0.00798 -0.00740

Cl13 moved by -0.00001 -0.01500 0.00000
Li1 0.00422 -0.01088 0.00090
Li2 -0.00008 -0.00134 0.00012
Li3 0.00001 0.00113 -0.00090
Li4 0.00095 0.00156 -0.00114
Li5 0.00053 0.00239 -0.00085
Na1 -0.00002 0.00011 -0.00012
Na2 0.00018 -0.00132 0.00024
Na3 -0.00247 -0.00274 -0.00335
Na4 0.00059 0.00041 -0.00023
Na5 -0.00030 0.00057 -0.00085
Na6 0.00084 0.00170 0.00074
Na7 -0.00181 -0.00175 0.00183
Na8 -0.00004 -0.00011 -0.00039
Na9 0.00077 0.00060 0.00086
Na10 -0.00010 0.00008 -0.00098
Na11 -0.00063 -0.00120 0.00027
Na12 -0.00041 0.00144 -0.00081
Na13 -0.00024 0.00221 0.00059
Cl1 0.00245 0.00003 0.00184
Cl2 -0.00301 -0.00146 0.00061
Cl3 -0.00085 -0.00152 -0.00019
Cl4 -0.00113 -0.00041 0.00100
Cl5 -0.00205 0.00034 0.00088
Cl6 -0.00052 -0.00030 0.00067
Cl7 0.00007 -0.00069 -0.00014
Cl8 -0.00044 -0.00051 0.00033
Cl9 0.00115 -0.00202 0.00142
Cl10 0.00126 0.00107 0.00330
Cl11 0.00069 -0.00533 -0.00438
Cl12 0.00103 -0.00446 0.00041
Cl13 0.00766 0.04288 -0.00663
Cl14 -0.00058 -0.00920 0.00332
Cl15 -0.00072 -0.00401 -0.00402
Cl16 -0.00003 0.00036 0.00004
Cl17 0.00403 0.00073 0.00291
Cl18 -0.00132 -0.00199 0.00157
Cl19 -0.00095 0.00024 0.00003
Cl20 0.00140 0.00099 -0.00097
Cl21 -0.00064 0.00114 0.00074
Cl22 -0.00132 0.00237 0.00158
Cl23 0.00190 -0.00151 0.00018
Cl24 -0.00335 -0.00201 -0.00203
Cu1 0.00016 0.00004 -0.00032
Cu2 0.00013 -0.00025 -0.00200
Cu3 -0.00084 0.00059 -0.00203
Cu4 0.00140 -0.00033 0.00199
Ag1 -0.00073 -0.00026 -0.00199
Ag2 -0.00682 -0.00737 0.00593

Cl13 moved by 0.00002 0.00218 0.01484
Li1 -0.00248 0.00305 0.00382
Li2 -0.00071 0.00026 0.00095
Li3 -0.00036 0.00071 0.00017
Li4 0.00144 0.00167 -0.00213
Li5 0.00022 0.00080 -0.00080
Na1 -0.00001 -0.00002 -0.00039
Na2 0.00025 -0.00148 -0.00039
Na3 0.00387 0.00308 0.00833
Na4 0.00047 0.00002 -0.00100
Na5 -0.00060 0.00079 -0.00034
Na6 -0.00004 -0.00067 0.00128
Na7 -0.00239 -0.00049 0.00478
Na8 0.00035 -0.00032 -0.00220
Na9 0.00031 0.00080 -0.00057
Na10 -0.00007 0.00089 -0.00105
Na11 0.00004 -0.00094 -0.00210
Na12 -0.00041 0.00055 -0.00004
Na13 -0.00044 0.00015 0.00095
Cl1 0.00178 -0.00228 -0.00089
Cl2 0.00294 0.00114 -0.00261
Cl3 -0.00129 -0.00020 -0.00042
Cl4 -0.00174 -0.00078 0.00151
Cl5 -0.00201 0.00022 0.00084
Cl6 -0.00048 -0.00026 0.00110
Cl7 -0.00045 -0.00212 -0.00128
Cl8 -0.00027 0.00003 0.00037
Cl9 0.00137 -0.00160 0.00216
Cl10 -0.00084 -0.00341 0.00921
Cl11 -0.00141 0.00598 0.00290
Cl12 0.00039 -0.00053 -0.00107
Cl13 -0.01567 0.00013 -0.05323
Cl14 0.00003 -0.00363 -0.00088
Cl15 -0.00119 0.00119 0.00017
Cl16 -0.00016 -0.00119 0.00496
Cl17 0.00639 -0.00214 0.00207
Cl18 -0.00145 -0.00160 0.00171
Cl19 -0.00073 0.00042 0.00121
Cl20 0.00130 0.00087 -0.00041
Cl21 -0.00071 0.00125 0.00036
Cl22 -0.00335 0.00139 0.00249
Cl23 0.00102 -0.00028 -0.00047
Cl24 0.00150 0.00087 -0.00108
Cu1 0.00025 0.00035 -0.00080
Cu2 0.00006 0.00000 -0.00275
Cu3 -0.00022 -0.00179 -0.00045
Cu4 0.00239 -0.00099 0.00232
Ag1 0.01817 0.00642 0.01945
Ag2 -0.00506 -0.00631 0.00423

Cl13 moved by -0.00002 -0.00218 -0.01484
Li1 0.00119 -0.00341 -0.00303
Li2 0.00024 0.00053 -0.00158
Li3 0.00062 -0.00020 -0.00126
Li4 -0.00001 0.00033 0.00006
Li5 -0.00074 0.00113 0.00036
Na1 -0.00011 -0.00033 0.00045
Na2 0.00007 -0.00080 -0.00008
Na3 -0.00407 -0.00244 -0.00805
Na4 0.00037 0.00026 -0.00062
Na5 0.00045 -0.00061 -0.00021
Na6 0.00031 0.00023 -0.00073
Na7 0.00413 0.00349 -0.00637
Na8 0.00029 0.00131 0.00108
Na9 0.00034 0.00020 0.00184
Na10 0.00076 -0.00096 0.00091
Na11 -0.00070 0.00056 0.00186
Na12 -0.00032 0.00031 -0.00074
Na13 0.00048 0.00029 -0.00037
Cl1 -0.00286 0.00362 0.00234
Cl2 -0.00271 -0.00215 0.00302
Cl3 -0.00050 -0.00045 0.00029
Cl4 -0.00064 -0.00152 0.00084
Cl5 -0.00154 0.00085 0.00022
Cl6 -0.00088 -0.00012 0.00013
Cl7 0.00115 -0.00081 0.00110
Cl8 -0.00062 -0.00001 0.00012
Cl9 0.00104 -0.00075 0.00010
Cl10 0.00037 0.00358 -0.00924
Cl11 0.00162 -0.00644 -0.00378
Cl12 -0.00107 0.00154 0.00100
Cl13 0.01450 -0.00137 0.05433
Cl14 0.00049 0.00338 -0.00080
Cl15 -0.00043 -0.00378 -0.00344
Cl16 0.00010 -0.00004 -0.00575
Cl17 -0.00467 0.00309 0.00007
Cl18 -0.00164 -0.00112 0.00119
Cl19 -0.00060 -0.00035 -0.00072
Cl20 0.00122 0.00083 -0.00178
Cl21 -0.00080 0.00095 0.00122
Cl22 0.00360 -0.00038 -0.00059
Cl23 0.00153 -0.00033 0.00118
Cl24 0.00068 0.00009 0.00208
Cu1 0.00037 0.00064 0.00056
Cu2 -0.00023 -0.00007 -0.00116
Cu3 -0.00151 -0.00018 -0.00218
Cu4 0.00153 -0.00031 0.00099
Ag1 -0.01587 -0.00530 -0.01876
Ag2 0.00511 0.00701 -0.00611

Cl14 moved by 0.01500 0.00000 0.00000
Li1 0.00497 0.00189 -0.00175
Li2 -0.00145 0.00045 0.00036
Li3 -0.00275 0.00045 -0.00079
Li4 0.00128 0.00123 -0.00140
Li5 0.00541 0.00308 -0.00274
Na1 -0.00108 -0.00069 0.00006
Na2 -0.00074 -0.00161 -0.00017
Na3 0.00061 -0.00016 0.00024
Na4 -0.00052 0.00020 -0.00033
Na5 0.00007 0.00002 -0.00026
Na6 0.00822 0.00242 0.00852
Na7 0.00551 -0.00241 -0.00152
Na8 0.00039 0.00041 -0.00044
Na9 0.00089 0.00079 0.00125
Na10 0.00556 0.00158 0.00422
Na11 -0.00028 -0.00030 -0.00003
Na12 -0.00135 0.00077 -0.00076
Na13 0.00614 -0.00557 -0.00072
Cl1 -0.00064 0.00080 0.00090
Cl2 0.00371 -0.00243 0.00191
Cl3 0.00407 0.00330 0.00046
Cl4 -0.00059 -0.00124 0.00120
Cl5 0.00349 -0.00039 -0.00320
Cl6 -0.00034 -0.00008 0.00051
Cl7 0.00044 -0.00151 0.00010
Cl8 -0.00002 0.00010 0.00029
Cl9 -0.00021 -0.00106 0.00048
Cl10 -0.00035 0.00019 -0.00017
Cl11 -0.00080 -0.00037 -0.00113
Cl12 -0.00136 0.00058 -0.00002
Cl13 -0.00159 0.00015 0.00029
Cl14 -0.05383 -0.00142 -0.00327
Cl15 -0.00169 -0.00060 -0.00163
Cl16 -0.00096 -0.00052 -0.00038
Cl17 0.00565 0.00393 0.00098
Cl18 0.00255 -0.00313 0.00380
Cl19 -0.00058 -0.00022 0.00036
Cl20 0.00186 0.00090 -0.00105
Cl21 -0.00092 0.00087 0.00076
Cl22 0.00051 0.00057 0.00086
Cl23 0.00618 -0.00150 -0.00328
Cl24 0.00145 0.00043 0.00037
Cu1 -0.00060 0.00087 -0.00035
Cu2 -0.00036 -0.00004 -0.00193
Cu3 -0.00011 -0.00052 -0.00056
Cu4 0.00268 -0.00147 0.00131
Ag1 0.00120 0.00078 -0.00046
Ag2 0.00027 0.00046 -0.00088

Cl14 moved by -0.01500 0.00000 0.00000
Li1 -0.00655 -0.00250 0.00288
Li2 0.00097 0.00036 -0.00099
Li3 0.00301 0.00006 -0.00030
Li4 0.00012 0.00076 -0.00067
Li5 -0.00568 -0.00090 0.00202
Na1 0.00096 0.00034 0.00001
Na2 0.00106 -0.00068 -0.00031
Na3 -0.00041 0.00110 0.00063
Na4 0.00136 0.00007 -0.00129
Na5 -0.00020 0.00016 -0.00029
Na6 -0.00772 -0.00273 -0.00753
Na7 -0.00388 0.00499 0.00007
Na8 0.00027 0.00057 -0.00069
Na9 -0.00022 0.00021 0.00002
Na10 -0.00503 -0.00175 -0.00465
Na11 -0.00040 -0.00008 -0.00021
Na12 0.00061 0.00008 -0.00003
Na13 -0.00627 0.00636 0.00135
Cl1 -0.00045 0.00054 0.00055
Cl2 -0.00341 0.00140 -0.00147
Cl3 -0.00577 -0.00386 -0.00058
Cl4 -0.00181 -0.00106 0.00115
Cl5 -0.00694 0.00143 0.00416
Cl6 -0.00103 -0.00030 0.00072
Cl7 0.00025 -0.00140 -0.00025
Cl8 -0.00088 -0.00008 0.00020
Cl9 0.00261 -0.00131 0.00184
Cl10 -0.00012 0.00008 -0.00004
Cl11 0.00104 -0.00022 0.00017
Cl12 0.00069 0.00040 -0.00007
Cl13 0.00116 -0.00153 0.00099
Cl14 0.05433 0.00107 0.00141
Cl15 0.00006 -0.00197 -0.00161
Cl16 0.00089 -0.00071 -0.00028
Cl17 -0.00398 -0.00308 0.00114
Cl18 -0.00571 0.00045 -0.00095
Cl19 -0.00073 0.00028 0.00013
Cl20 0.00067 0.00081 -0.00115
Cl21 -0.00059 0.00133 0.00083
Cl22 -0.00023 0.00043 0.00105
Cl23 -0.00374 0.00093 0.00408
Cl24 0.00073 0.00052 0.00061
Cu1 0.00122 0.00012 0.00011
Cu2 0.00018 -0.00003 -0.00199
Cu3 -0.00165 -0.00145 -0.00208
Cu4 0.00127 0.00014 0.00202
Ag1 0.00002 0.00018 0.00031
Ag2 -0.00008 0.00046 -0.00104

Cl14 moved by 0.00001 0.01500 0.00000
Li1 0.00170 0.00475 -0.00150
Li2 -0.00047 -0.00053 0.00003
Li3 -0.00003 0.00181 -0.00067
Li4 0.00095 0.00045 -0.00044
Li5 0.00202 0.00574 -0.00240
Na1 0.00009 0.00021 0.00012
Na2 0.00027 -0.00069 -0.00013
Na3 0.00006 -0.00134 0.00012
Na4 0.00026 -0.00059 -0.00050
Na5 -0.00044 -0.00034 -0.00039
Na6 0.00280 0.00235 0.00333
Na7 -0.00303 0.00855 0.00026
Na8 0.00031 -0.00053 -0.00003
Na9 0.00055 0.00130 0.00021
Na10 0.00204 0.00288 0.00194
Na11 -0.00068 -0.00041 -0.00031
Na12 -0.00055 0.00019 -0.00076
Na13 -0.00638 0.01105 0.00145
Cl1 -0.00069 0.00140 0.00079
Cl2 -0.00148 -0.00058 -0.00074
Cl3 0.00237 0.00115 0.00040
Cl4 -0.00109 -0.00046 0.00126
Cl5 -0.00276 -0.00069 0.00127
Cl6 -0.00054 0.00017 0.00033
Cl7 0.00025 -0.00133 -0.00005
Cl8 -0.00028 -0.00031 0.00047
Cl9 0.00139 -0.00170 -0.00165
Cl10 -0.00026 0.00093 -0.00053
Cl11 0.00019 -0.00127 -0.00127
Cl12 -0.00063 0.00411 0.00339
Cl13 0.00076 0.00836 -0.00417
Cl14 -0.00092 -0.05137 -0.00091
Cl15 -0.00019 0.00417 -0.00289
Cl16 -0.00009 0.00230 0.00244
Cl17 0.00426 0.00198 0.00110
Cl18 -0.00346 -0.00156 0.00025
Cl19 -0.00072 0.00055 0.00009
Cl20 0.00141 0.00065 -0.00085
Cl21 -0.00104 0.00115 0.00086
Cl22 0.00034 0.00070 0.00060
Cl23 0.00046 -0.00142 0.00117
Cl24 0.00112 0.00152 0.00075
Cu1 0.00016 0.00038 -0.00038
Cu2 -0.00015 -0.00038 -0.00172
Cu3 -0.00050 -0.00021 -0.00191
Cu4 0.00154 -0.00182 0.00109
Ag1 0.00131 -0.00006 0.00088
Ag2 -0.00023 -0.00122 -0.00036

Cl14 moved by -0.00001 -0.01500 0.00000
Li1 -0.00322 -0.00520 0.00252
Li2 -0.00001 0.00132 -0.00065
Li3 0.00029 -0.00130 -0.00042
Li4 0.00047 0.00155 -0.00164
Li5 -0.00233 -0.00371 0.00177
Na1 -0.00021 -0.00055 -0.00007
Na2 0.00005 -0.00161 -0.00034
Na3 0.00017 0.00227 0.00076
Na4 0.00059 0.00088 -0.00111
Na5 0.00029 0.00052 -0.00017
Na6 -0.00253 -0.00284 -0.00278
Na7 0.00494 -0.00621 -0.00177
Na8 0.00034 0.00151 -0.00108
Na9 0.00011 -0.00030 0.00105
Na10 -0.00138 -0.00291 -0.00211
Na11 0.00001 0.00002 0.00007
Na12 -0.00019 0.00068 -0.00003
Na13 0.00587 -0.00995 -0.00075
Cl1 -0.00039 -0.00006 0.00066
Cl2 0.00172 -0.00041 0.00114
Cl3 -0.00412 -0.00180 -0.00053
Cl4 -0.00130 -0.00183 0.00110
Cl5 -0.00082 0.00177 -0.00020
Cl6 -0.00081 -0.00056 0.00091
Cl7 0.00044 -0.00159 -0.00010
Cl8 -0.00061 0.00033 0.00002
Cl9 0.00102 -0.00067 0.00393
Cl10 -0.00020 -0.00067 0.00033
Cl11 0.00004 0.00069 0.00031
Cl12 -0.00004 -0.00306 -0.00338
Cl13 -0.00123 -0.01004 0.00562
Cl14 0.00161 0.05112 -0.00086
Cl15 -0.00142 -0.00658 -0.00039
Cl16 0.00002 -0.00359 -0.00318
Cl17 -0.00255 -0.00106 0.00101
Cl18 0.00036 -0.00117 0.00266
Cl19 -0.00061 -0.00048 0.00041
Cl20 0.00111 0.00106 -0.00134
Cl21 -0.00048 0.00104 0.00073
Cl22 -0.00006 0.00031 0.00130
Cl23 0.00212 0.00080 -0.00048
Cl24 0.00104 -0.00058 0.00023
Cu1 0.00046 0.00059 0.00014
Cu2 -0.00003 0.00031 -0.00220
Cu3 -0.00124 -0.00174 -0.00072
Cu4 0.00238 0.00051 0.00223
Ag1 -0.00012 0.00100 -0.00104
Ag2 0.00045 0.00215 -0.00157

Cl14 moved by 0.00002 0.00218 0.01484
Li1 -0.00314 -0.00176 0.00561
Li2 -0.00046 0.00049 0.00013
Li3 0.00030 0.00037 0.00102
Li4 -0.00003 0.00188 -0.00168
Li5 -0.00231 -0.00017 0.00507
Na1 0.00012 -0.00002 -0.00086
Na2 0.00034 -0.00090 -0.00095
Na3 -0.00016 0.00012 0.00124
Na4 0.00030 0.00037 -0.00038
Na5 0.00012 0.00031 -0.00158
Na6 0.00912 0.00328 0.01338
Na7 -0.00057 0.00336 0.00187
Na8 0.00067 0.00025 -0.00077
Na9 0.00047 -0.00021 -0.00126
Na10 0.00494 0.00231 0.00803
Na11 -0.00030 0.00012 -0.00121
Na12 -0.00018 0.00004 -0.00049
Na13 -0.00200 0.00306 0.00261
Cl1 -0.00032 0.00075 0.00072
Cl2 0.00158 -0.00156 0.00002
Cl3 -0.00020 0.00015 -0.00133
Cl4 -0.00137 -0.00091 0.00093
Cl5 -0.00570 0.00113 0.00211
Cl6 -0.00083 -0.00051 0.00094
Cl7 0.00043 -0.00148 0.00048
Cl8 -0.00040 0.00029 0.00121
Cl9 0.00067 -0.00407 0.00985
Cl10 -0.00008 -0.00009 0.00092
Cl11 -0.00041 -0.00088 0.00523
Cl12 -0.00034 0.00440 0.00265
Cl13 -0.00048 -0.00357 0.00051
Cl14 -0.00244 -0.00764 -0.05518
Cl15 -0.00088 -0.00217 -0.00247
Cl16 0.00001 0.00265 0.00222
Cl17 0.00179 0.00103 -0.00027
Cl18 0.00050 -0.00254 0.00161
Cl19 -0.00056 -0.00002 0.00040
Cl20 0.00119 0.00105 -0.00037
Cl21 -0.00059 0.00114 0.00153
Cl22 0.00004 0.00029 0.00131
Cl23 -0.00210 0.00045 0.00184
Cl24 0.00083 0.00061 0.00002
Cu1 0.00052 0.00006 -0.00026
Cu2 -0.00001 0.00014 -0.00234
Cu3 -0.00053 -0.00170 -0.00242
Cu4 0.00161 -0.00110 0.00254
Ag1 0.00026 0.00102 -0.00074
Ag2 0.00060 0.00021 -0.00142

Cl14 moved by -0.00002 -0.00218 -0.01484
Li1 0.00163 0.00125 -0.00466
Li2 -0.00002 0.00030 -0.00075
Li3 -0.00005 0.00014 -0.00211
Li4 0.00146 0.00011 -0.00040
Li5 0.00201 0.00228 -0.00565
Na1 -0.00024 -0.00033 0.00092
Na2 -0.00002 -0.00138 0.00048
Na3 0.00038 0.00081 -0.00037
Na4 0.00055 -0.00009 -0.00124
Na5 -0.00027 -0.00013 0.00103
Na6 -0.00818 -0.00350 -0.01213
Na7 0.00208 -0.00053 -0.00324
Na8 -0.00002 0.00074 -0.00035
Na9 0.00018 0.00122 0.00252
Na10 -0.00472 -0.00258 -0.00870
Na11 -0.00036 -0.00049 0.00097
Na12 -0.00056 0.00082 -0.00028
Na13 0.00203 -0.00262 -0.00206
Cl1 -0.00076 0.00059 0.00073
Cl2 -0.00135 0.00057 0.00037
Cl3 -0.00163 -0.00082 0.00119
Cl4 -0.00102 -0.00139 0.00142
Cl5 0.00221 -0.00007 -0.00107
Cl6 -0.00052 0.00013 0.00030
Cl7 0.00027 -0.00144 -0.00063
Cl8 -0.00049 -0.00027 -0.00072
Cl9 0.00175 0.00181 -0.00781
Cl10 -0.00038 0.00036 -0.00113
Cl11 0.00062 0.00027 -0.00603
Cl12 -0.00033 -0.00332 -0.00268
Cl13 0.00004 0.00214 0.00077
Cl14 0.00274 0.00731 0.05344
Cl15 -0.00075 -0.00039 -0.00076
Cl16 -0.00008 -0.00397 -0.00293
Cl17 -0.00001 -0.00007 0.00239
Cl18 -0.00359 -0.00017 0.00130
Cl19 -0.00076 0.00009 0.00009
Cl20 0.00132 0.00065 -0.00182
Cl21 -0.00093 0.00106 0.00005
Cl22 0.00024 0.00071 0.00059
Cl23 0.00460 -0.00104 -0.00113
Cl24 0.00134 0.00034 0.00095
Cu1 0.00009 0.00093 0.00001
Cu2 -0.00017 -0.00021 -0.00158
Cu3 -0.00121 -0.00026 -0.00020
Cu4 0.00232 -0.00021 0.00079
Ag1 0.00094 -0.00007 0.00060
Ag2 -0.00039 0.00071 -0.00049

Cl15 moved by 0.01500 0.00000 0.00000
Li1 -0.00074 -0.00011 0.00048
Li2 -0.00114 0.00086 -0.00069
Li3 -0.00115 0.00121 0.00005
Li4 -0.00006 0.00003 -0.00335
Li5 0.00188 0.00260 0.00007
Na1 -0.00064 -0.00003 -0.00013
Na2 -0.00010 -0.00102 -0.00033
Na3 0.00382 -0.00175 0.00002
Na4 -0.00220 -0.00011 -0.00060
Na5 0.00048 0.00021 -0.00012
Na6 0.00096 0.00011 -0.00022
Na7 0.00141 0.00098 -0.00074
Na8 0.00641 0.00554 -0.00803
Na9 0.00071 0.00051 0.00059
Na10 0.00036 -0.00028 -0.00016
Na11 -0.00027 0.00013 -0.00043
Na12 -0.00130 -0.00019 -0.00067
Na13 0.00691 0.00422 -0.00355
Cl1 -0.00041 -0.00012 0.00328
Cl2 0.00007 -0.00095 0.00048
Cl3 0.00978 -0.00941 0.00384
Cl4 0.00197 0.00127 0.00010
Cl5 -0.00170 0.00023 0.00015
Cl6 0.00112 -0.00002 -0.00089
Cl7 0.00029 -0.00125 -0.00028
Cl8 -0.00053 -0.00005 0.00049
Cl9 -0.00009 -0.00046 0.00160
Cl10 -0.00075 -0.00002 0.00048
Cl11 0.00011 -0.00047 -0.00039
Cl12 -0.00226 0.00015 0.00061
Cl13 -0.00112 -0.00082 0.00028
Cl14 -0.00061 0.00050 -0.00101
Cl15 -0.05615 -0.00960 -0.02074
Cl16 -0.00082 -0.00130 0.00005
Cl17 0.00146 0.00033 0.00115
Cl18 0.00044 -0.00018 0.00168
Cl19 0.00276 -0.00116 0.00250
Cl20 0.00135 0.00066 -0.00103
Cl21 -0.00070 0.00133 0.00093
Cl22 0.00036 0.00030 0.00114
Cl23 0.00201 -0.00020 0.00037
Cl24 0.00438 -0.00025 -0.00144
Cu1 -0.00025 0.00062 0.00055
Cu2 -0.00132 -0.00059 -0.00252
Cu3 -0.00083 -0.00104 -0.00138
Cu4 0.02468 0.00850 0.02835
Ag1 0.00108 0.00046 -0.00017
Ag2 0.00037 0.00063 -0.00033

Cl15 moved by -0.01500 0.00000 0.00000
Li1 -0.00058 -0.00022 0.00034
Li2 0.00068 -0.00007 0.00006
Li3 0.00141 -0.00069 -0.00114
Li4 0.00148 0.00198 0.00132
Li5 -0.00235 -0.00074 -0.00052
Na1 0.00052 -0.00031 0.00020
Na2 0.00042 -0.00126 -0.00014
Na3 -0.00380 0.00295 0.00088
Na4 0.00305 0.00040 -0.00102
Na5 -0.00061 -0.00003 -0.00042
Na6 -0.00067 -0.00056 0.00077
Na7 0.00009 0.00187 -0.00065
Na8 -0.00571 -0.00440 0.00666
Na9 -0.00004 0.00050 0.00067
Na10 0.00031 0.00022 0.00003
Na11 -0.00041 -0.00051 0.00020
Na12 0.00057 0.00105 -0.00012
Na13 -0.00720 -0.00410 0.00442
Cl1 -0.00066 0.00150 -0.00175
Cl2 0.00016 -0.00005 -0.00007
Cl3 -0.01142 0.00862 -0.00387
Cl4 -0.00432 -0.00352 0.00225
Cl5 -0.00185 0.00084 0.00090
Cl6 -0.00246 -0.00037 0.00210
Cl7 0.00040 -0.00166 0.00012
Cl8 -0.00036 0.00008 0.00000
Cl9 0.00251 -0.00187 0.00068
Cl10 0.00030 0.00029 -0.00069
Cl11 0.00012 -0.00012 -0.00054
Cl12 0.00165 0.00090 -0.00076
Cl13 0.00070 -0.00064 0.00102
Cl14 0.00114 -0.00072 -0.00070
Cl15 0.05419 0.00687 0.01575
Cl16 0.00076 0.00003 -0.00071
Cl17 0.00030 0.00060 0.00096
Cl18 -0.00355 -0.00257 0.00122
Cl19 -0.00415 0.00125 -0.00206
Cl20 0.00117 0.00106 -0.00116
Cl21 -0.00081 0.00086 0.00065
Cl22 -0.00008 0.00070 0.00076
Cl23 0.00054 -0.00040 0.00035
Cl24 -0.00227 0.00121 0.00247
Cu1 0.00087 0.00036 -0.00079
Cu2 0.00115 0.00052 -0.00138
Cu3 -0.00094 -0.00094 -0.00124
Cu4 -0.02017 -0.00968 -0.02346
Ag1 0.00012 0.00049 0.00003
Ag2 -0.00018 0.00030 -0.00159

Cl15 moved by 0.00001 0.01500 0.00000
Li1 -0.00097 -0.00141 0.00094
Li2 -0.00041 0.00010 -0.00053
Li3 0.00039 -0.00081 -0.00049
Li4 0.00006 0.00209 -0.00195
Li5 0.00204 -0.00054 -0.00100
Na1 -0.00006 -0.00029 -0.00024
Na2 0.00009 -0.00152 -0.00001
Na3 -0.00291 0.00567 0.00065
Na4 0.00058 0.00131 -0.00103
Na5 0.00036 0.00079 -0.00074
Na6 0.00033 -0.00064 0.00113
Na7 0.00044 -0.00068 -0.00116
Na8 0.00501 0.00656 -0.00787
Na9 0.00020 -0.00065 0.00090
Na10 0.00015 -0.00156 -0.00045
Na11 -0.00003 -0.00028 0.00044
Na12 -0.00030 0.00119 -0.00009
Na13 0.00478 0.00566 -0.00313
Cl1 0.00162 0.00020 0.00341
Cl2 0.00015 0.00024 0.00000
Cl3 -0.00698 0.00233 -0.00228
Cl4 0.00103 0.00013 0.00071
Cl5 -0.00221 0.00170 0.00080
Cl6 -0.00107 -0.00108 0.00109
Cl7 0.00050 -0.00140 -0.00043
Cl8 -0.00060 0.00010 0.00014
Cl9 0.00164 0.00266 0.00523
Cl10 -0.00044 -0.00059 -0.00039
Cl11 0.00001 0.00044 -0.00072
Cl12 0.00072 0.00005 -0.00330
Cl13 -0.00074 0.00201 0.00279
Cl14 0.00094 0.00519 -0.00252
Cl15 -0.00884 -0.03659 0.00866
Cl16 -0.00056 0.00452 -0.00272
Cl17 0.00088 0.00136 0.00123
Cl18 -0.00067 -0.00101 0.00189
Cl19 -0.00143 -0.00047 -0.00041
Cl20 0.00104 0.00120 -0.00116
Cl21 -0.00044 0.00076 0.00089
Cl22 0.00012 0.00061 0.00089
Cl23 0.00125 0.00005 -0.00005
Cl24 0.00051 -0.00036 0.00098
Cu1 0.00036 -0.00003 0.00028
Cu2 0.00015 0.00029 -0.00182
Cu3 -0.00111 -0.00126 -0.00111
Cu4 0.00387 0.00252 0.00425
Ag1 0.00032 0.00022 -0.00030
Ag2 0.00023 0.00122 -0.00137

Cl15 moved by -0.00001 -0.01500 0.00000
Li1 -0.00032 0.00108 -0.00013
Li2 -0.00007 0.00070 -0.00009
Li3 -0.00013 0.00131 -0.00060
Li4 0.00136 -0.00010 -0.00012
Li5 -0.00245 0.00221 0.00054
Na1 -0.00006 -0.00006 0.00030
Na2 0.00022 -0.00076 -0.00046
Na3 0.00279 -0.00440 0.00026
Na4 0.00028 -0.00103 -0.00059
Na5 -0.00051 -0.00062 0.00019
Na6 -0.00006 0.00018 -0.00058
Na7 0.00104 0.00353 -0.00024
Na8 -0.00418 -0.00552 0.00648
Na9 0.00045 0.00166 0.00037
Na10 0.00054 0.00149 0.00031
Na11 -0.00064 -0.00009 -0.00068
Na12 -0.00043 -0.00033 -0.00069
Na13 -0.00498 -0.00533 0.00389
Cl1 -0.00269 0.00118 -0.00194
Cl2 0.00010 -0.00124 0.00040
Cl3 0.00520 -0.00291 0.00217
Cl4 -0.00339 -0.00242 0.00165
Cl5 -0.00132 -0.00064 0.00025
Cl6 -0.00029 0.00070 0.00015
Cl7 0.00020 -0.00152 0.00028
Cl8 -0.00029 -0.00008 0.00034
Cl9 0.00075 -0.00507 -0.00306
Cl10 -0.00002 0.00085 0.00019
Cl11 0.00021 -0.00103 -0.00021
Cl12 -0.00136 0.00100 0.00317
Cl13 0.00029 -0.00343 -0.00144
Cl14 -0.00044 -0.00557 0.00086
Cl15 0.00767 0.03421 -0.01147
Cl16 0.00048 -0.00566 0.00198
Cl17 0.00086 -0.00043 0.00088
Cl18 -0.00243 -0.00171 0.00101
Cl19 0.00012 0.00053 0.00091
Cl20 0.00147 0.00051 -0.00104
Cl21 -0.00107 0.00144 0.00069
Cl22 0.00016 0.00039 0.00101
Cl23 0.00129 -0.00064 0.00076
Cl24 0.00167 0.00129 -0.00001
Cu1 0.00026 0.00101 -0.00052
Cu2 -0.00034 -0.00035 -0.00210
Cu3 -0.00065 -0.00071 -0.00151
Cu4 -0.00016 -0.00406 -0.00120
Ag1 0.00088 0.00073 0.00015
Ag2 -0.00002 -0.00028 -0.00054

Cl15 moved by 0.00002 0.00218 0.01484
Li1 -0.00036 -0.00043 0.00058
Li2 -0.00017 0.00005 -0.00031
Li3 -0.00015 0.00076 0.00011
Li4 -0.00163 -0.00009 -0.00353
Li5 0.00084 -0.00100 0.00223
Na1 0.00016 -0.00046 -0.00025
Na2 0.00030 -0.00093 -0.00059
Na3 -0.00123 0.00196 0.00251
Na4 0.00047 0.00009 0.00036
Na5 -0.00033 -0.00043 -0.00195
Na6 -0.00023 0.00045 0.00015
Na7 0.00061 0.00107 0.00006
Na8 -0.00549 -0.00539 0.00912
Na9 0.00069 0.00021 0.00007
Na10 -0.00012 -0.00027 0.00045
Na11 -0.00049 0.00030 -0.00079
Na12 -0.00025 0.00045 -0.00082
Na13 -0.00434 -0.00289 0.00491
Cl1 0.00069 -0.00129 0.00234
Cl2 0.00019 -0.00072 0.00027
Cl3 0.00495 -0.00567 -0.00042
Cl4 -0.00082 -0.00082 -0.00031
Cl5 -0.00216 0.00074 0.00011
Cl6 -0.00213 0.00009 0.00182
Cl7 0.00011 -0.00178 0.00020
Cl8 -0.00039 -0.00001 0.00081
Cl9 0.00159 0.00392 0.00533
Cl10 0.00031 -0.00017 0.00348
Cl11 0.00026 -0.00107 0.00029
Cl12 -0.00502 -0.00529 0.01523
Cl13 -0.00118 0.00203 0.00243
Cl14 0.00035 -0.00056 -0.00178
Cl15 -0.02158 0.00332 -0.08348
Cl16 0.00020 -0.00217 -0.00042
Cl17 0.00079 0.00055 0.00071
Cl18 -0.00074 -0.00092 0.00080
Cl19 0.00149 -0.00095 0.00121
Cl20 0.00122 0.00060 -0.00089
Cl21 -0.00135 0.00153 0.00190
Cl22 0.00002 0.00045 0.00159
Cl23 0.00123 -0.00060 0.00049
Cl24 -0.00047 0.00094 0.00070
Cu1 0.00028 0.00069 0.00023
Cu2 -0.00013 0.00037 -0.00273
Cu3 0.00038 -0.00001 -0.00248
Cu4 0.03259 0.01329 0.04383
Ag1 0.00037 0.00059 -0.00114
Ag2 0.00066 -0.00051 -0.00249

Cl15 moved by -0.00002 -0.00218 -0.01484
Li1 -0.00094 0.00010 0.00024
Li2 -0.00029 0.00075 -0.00031
Li3 0.00041 -0.00026 -0.00121
Li4 0.00309 0.00210 0.00148
Li5 -0.00135 0.00291 -0.00269
Na1 -0.00028 0.00012 0.00031
Na2 0.00002 -0.00135 0.00012
Na3 0.00147 -0.00104 -0.00167
Na4 0.00038 0.00019 -0.00200
Na5 0.00017 0.00060 0.00142
Na6 0.00049 -0.00091 0.00041
Na7 0.00088 0.00178 -0.00146
Na8 0.00647 0.00673 -0.01061
Na9 -0.00004 0.00080 0.00119
Na10 0.00081 0.00021 -0.00060
Na11 -0.00017 -0.00069 0.00055
Na12 -0.00047 0.00041 0.00005
Na13 0.00425 0.00323 -0.00433
Cl1 -0.00167 0.00266 -0.00081
Cl2 0.00005 -0.00028 0.00013
Cl3 -0.00675 0.00504 0.00027
Cl4 -0.00158 -0.00149 0.00268
Cl5 -0.00139 0.00033 0.00095
Cl6 0.00080 -0.00048 -0.00061
Cl7 0.00059 -0.00113 -0.00035
Cl8 -0.00050 0.00003 -0.00034
Cl9 0.00081 -0.00641 -0.00315
Cl10 -0.00078 0.00045 -0.00378
Cl11 -0.00004 0.00049 -0.00123
Cl12 0.00426 0.00615 -0.01496
Cl13 0.00073 -0.00344 -0.00111
Cl14 0.00017 0.00034 0.00007
Cl15 0.01714 -0.00630 0.07741
Cl16 -0.00027 0.00092 -0.00025
Cl17 0.00096 0.00038 0.00141
Cl18 -0.00236 -0.00181 0.00212
Cl19 -0.00284 0.00104 -0.00072
Cl20 0.00130 0.00111 -0.00130
Cl21 -0.00016 0.00065 -0.00033
Cl22 0.00025 0.00056 0.00030
Cl23 0.00131 0.00001 0.00021
Cl24 0.00262 0.00001 0.00027
Cu1 0.00034 0.00029 -0.00048
Cu2 -0.00006 -0.00045 -0.00118
Cu3 -0.00211 -0.00194 -0.00014
Cu4 -0.02610 -0.01424 -0.03756
Ag1 0.00081 0.00036 0.00100
Ag2 -0.00045 0.00144 0.00058

Cl16 moved by 0.01500 0.00000 0.00000
Li1 -0.00021 0.00005 0.00082
Li2 -0.00115 -0.00008 -0.00053
Li3 -0.00101 0.00061 -0.00102
Li4 0.00126 0.00059 -0.00119
Li5 0.00021 0.00053 -0.00039
Na1 -0.00088 0.00008 0.00036
Na2 -0.00064 -0.00147 -0.00046
Na3 0.00687 0.00483 -0.00525
Na4 -0.00038 0.00040 -0.00051
Na5 0.00009 0.00008 -0.00026
Na6 0.00039 -0.00024 0.00023
Na7 0.00722 0.00332 0.00540
Na8 0.00621 -0.00525 -0.00150
Na9 0.00661 0.00558 -0.00431
Na10 0.00741 -0.00723 -0.00146
Na11 0.00407 0.00095 0.00315
Na12 -0.00066 0.00044 -0.00040
Na13 0.00028 0.00026 0.00032
Cl1 -0.00053 0.00061 0.00085
Cl2 0.00066 -0.00040 0.00027
Cl3 -0.00085 -0.00017 0.00015
Cl4 0.00269 -0.00241 0.00252
Cl5 0.00166 0.00299 0.00105
Cl6 -0.00004 -0.00028 0.00052
Cl7 0.00456 -0.00255 -0.00301
Cl8 -0.00010 0.00013 0.00007
Cl9 0.00033 -0.00109 0.00112
Cl10 -0.00109 0.00017 -0.00014
Cl11 -0.00068 -0.00051 0.00006
Cl12 -0.00052 0.00040 0.00008
Cl13 -0.00100 -0.00072 0.00051
Cl14 -0.00067 -0.00018 -0.00081
Cl15 -0.00160 -0.00178 -0.00131
Cl16 -0.05174 -0.00067 0.00358
Cl17 0.00384 -0.00016 -0.00111
Cl18 -0.00110 -0.00144 0.00129
Cl19 0.00263 0.00276 0.00095
Cl20 0.00590 -0.00040 0.00075
Cl21 -0.00080 0.00099 0.00092
Cl22 0.00077 0.00057 0.00094
Cl23 0.00132 -0.00050 0.00026
Cl24 0.00145 0.00060 0.00030
Cu1 -0.00208 0.00029 0.00008
Cu2 -0.00155 0.00047 -0.00238
Cu3 -0.00070 -0.00081 -0.00145
Cu4 0.00213 -0.00055 0.00146
Ag1 0.00114 0.00070 0.00043
Ag2 0.00028 0.00047 -0.00095

Cl16 moved by -0.01500 0.00000 0.00000
Li1 -0.00111 -0.00039 0.00000
Li2 0.00068 0.00087 -0.00010
Li3 0.00127 -0.00011 -0.00008
Li4 0.00015 0.00140 -0.00089
Li5 -0.00071 0.00140 -0.00004
Na1 0.00076 -0.00043 -0.00030
Na2 0.00095 -0.00081 -0.00001
Na3 -0.00682 -0.00414 0.00643
Na4 0.00123 -0.00011 -0.00111
Na5 -0.00022 0.00009 -0.00030
Na6 -0.00011 -0.00020 0.00032
Na7 -0.00555 -0.00036 -0.00643
Na8 -0.00538 0.00589 0.00031
Na9 -0.00581 -0.00432 0.00532
Na10 -0.00693 0.00758 0.00140
Na11 -0.00489 -0.00143 -0.00366
Na12 -0.00007 0.00042 -0.00038
Na13 -0.00025 0.00018 0.00027
Cl1 -0.00056 0.00074 0.00061
Cl2 -0.00043 -0.00060 0.00013
Cl3 -0.00096 -0.00047 -0.00028
Cl4 -0.00501 0.00008 -0.00013
Cl5 -0.00517 -0.00187 0.00002
Cl6 -0.00132 -0.00010 0.00071
Cl7 -0.00380 -0.00039 0.00279
Cl8 -0.00080 -0.00011 0.00041
Cl9 0.00207 -0.00128 0.00114
Cl10 0.00063 0.00011 -0.00005
Cl11 0.00091 -0.00009 -0.00097
Cl12 -0.00015 0.00060 -0.00016
Cl13 0.00056 -0.00072 0.00078
Cl14 0.00118 -0.00008 -0.00092
Cl15 -0.00003 -0.00074 -0.00194
Cl16 0.05167 -0.00065 -0.00438
Cl17 -0.00213 0.00111 0.00327
Cl18 -0.00199 -0.00128 0.00162
Cl19 -0.00400 -0.00275 -0.00047
Cl20 -0.00348 0.00214 -0.00298
Cl21 -0.00071 0.00121 0.00066
Cl22 -0.00048 0.00042 0.00096
Cl23 0.00123 -0.00010 0.00045
Cl24 0.00072 0.00034 0.00067
Cu1 0.00270 0.00069 -0.00032
Cu2 0.00137 -0.00053 -0.00153
Cu3 -0.00105 -0.00115 -0.00118
Cu4 0.00180 -0.00077 0.00187
Ag1 0.00007 0.00025 -0.00057
Ag2 -0.00008 0.00045 -0.00097

Cl16 moved by 0.00001 0.01500 0.00000
Li1 -0.00023 0.00058 -0.00004
Li2 -0.00009 0.00091 -0.00030
Li3 -0.00002 0.00009 -0.00113
Li4 0.00110 -0.00081 -0.00098
Li5 -0.00059 -0.00105 -0.00082
Na1 -0.00020 -0.00077 0.00039
Na2 0.00028 -0.00072 -0.00021
Na3 0.00456 0.00635 -0.00474
Na4 0.00037 -0.00050 -0.00054
Na5 -0.00012 -0.00087 0.00013
Na6 -0.00029 -0.00051 0.00005
Na7 0.00273 0.00449 0.00180
Na8 -0.00498 0.00943 0.00057
Na9 0.00506 0.00765 -0.00457
Na10 -0.00725 0.01228 0.00186
Na11 0.00106 0.00276 0.00160
Na12 -0.00039 0.00004 -0.00024
Na13 -0.00012 -0.00093 0.00045
Cl1 -0.00054 0.00089 0.00075
Cl2 0.00016 -0.00087 0.00058
Cl3 -0.00122 0.00053 -0.00002
Cl4 -0.00260 -0.00156 0.00053
Cl5 0.00109 0.00181 0.00116
Cl6 -0.00054 0.00074 0.00072
Cl7 -0.00076 -0.00220 0.00072
Cl8 -0.00020 0.00024 -0.00013
Cl9 0.00135 0.00364 0.00008
Cl10 -0.00004 0.00336 0.00292
Cl11 -0.00010 -0.00077 -0.00198
Cl12 -0.00026 0.00137 -0.00028
Cl13 -0.00028 -0.00171 0.00021
Cl14 0.00035 0.00284 0.00208
Cl15 -0.00147 0.00377 -0.00390
Cl16 -0.00003 -0.05442 0.00160
Cl17 0.00002 -0.00046 0.00177
Cl18 -0.00179 -0.00037 0.00151
Cl19 0.00257 0.00182 0.00107
Cl20 -0.00037 0.00020 -0.00185
Cl21 -0.00073 0.00166 0.00056
Cl22 0.00027 0.00021 0.00135
Cl23 0.00105 -0.00014 0.00043
Cl24 0.00123 0.00069 0.00010
Cu1 0.00026 0.00170 -0.00023
Cu2 -0.00057 -0.00001 -0.00250
Cu3 -0.00078 -0.00138 -0.00104
Cu4 0.00237 -0.00115 0.00240
Ag1 0.00093 0.00100 -0.00061
Ag2 -0.00023 0.00016 -0.00130

Cl16 moved by -0.00001 -0.01500 0.00000
Li1 -0.00108 -0.00090 0.00086
Li2 -0.00038 -0.00012 -0.00032
Li3 0.00028 0.00043 0.00004
Li4 0.00033 0.00279 -0.00109
Li5 0.00007 0.00298 0.00038
Na1 0.00008 0.00043 -0.00033
Na2 0.00004 -0.00156 -0.00027
Na3 -0.00455 -0.00551 0.00585
Na4 0.00048 0.00078 -0.00108
Na5 -0.00003 0.00104 -0.00068
Na6 0.00056 0.00007 0.00050
Na7 -0.00123 -0.00167 -0.00318
Na8 0.00614 -0.00901 -0.00183
Na9 -0.00413 -0.00645 0.00553
Na10 0.00732 -0.01165 -0.00184
Na11 -0.00176 -0.00312 -0.00188
Na12 -0.00035 0.00082 -0.00054
Na13 0.00016 0.00137 0.00013
Cl1 -0.00054 0.00046 0.00071
Cl2 0.00008 -0.00014 -0.00018
Cl3 -0.00058 -0.00118 -0.00011
Cl4 0.00021 -0.00072 0.00183
Cl5 -0.00461 -0.00074 -0.00011
Cl6 -0.00082 -0.00112 0.00051
Cl7 0.00143 -0.00070 -0.00085
Cl8 -0.00069 -0.00023 0.00062
Cl9 0.00106 -0.00591 0.00216
Cl10 -0.00043 -0.00313 -0.00320
Cl11 0.00033 0.00016 0.00106
Cl12 -0.00041 -0.00037 0.00021
Cl13 -0.00016 0.00027 0.00108
Cl14 0.00016 -0.00305 -0.00374
Cl15 -0.00014 -0.00641 0.00072
Cl16 0.00003 0.05303 -0.00223
Cl17 0.00174 0.00138 0.00033
Cl18 -0.00130 -0.00235 0.00140
Cl19 -0.00394 -0.00177 -0.00059
Cl20 0.00289 0.00150 -0.00033
Cl21 -0.00079 0.00053 0.00103
Cl22 0.00001 0.00080 0.00056
Cl23 0.00150 -0.00046 0.00028
Cl24 0.00094 0.00026 0.00087
Cu1 0.00035 -0.00072 -0.00002
Cu2 0.00039 -0.00007 -0.00141
Cu3 -0.00096 -0.00057 -0.00159
Cu4 0.00156 -0.00017 0.00091
Ag1 0.00027 -0.00005 0.00046
Ag2 0.00044 0.00075 -0.00061

Cl16 moved by 0.00002 0.00218 0.01484
Li1 -0.00040 -0.00089 -0.00141
Li2 -0.00006 0.00071 -0.00099
Li3 0.00026 -0.00026 -0.00065
Li4 0.00043 0.00063 -0.00053
Li5 -0.00066 0.00065 0.00059
Na1 -0.00016 -0.00006 0.00045
Na2 0.00019 -0.00102 -0.00093
Na3 -0.00500 -0.00386 0.00793
Na4 0.00031 0.00021 -0.00039
Na5 0.00021 -0.00010 -0.00053
Na6 0.00024 -0.00021 -0.00086
Na7 0.00713 0.00434 0.00956
Na8 -0.00165 0.00333 0.00199
Na9 -0.00359 -0.00365 0.00677
Na10 -0.00223 0.00367 0.00262
Na11 0.00307 0.00160 0.00621
Na12 -0.00037 0.00054 -0.00077
Na13 0.00045 -0.00003 0.00001
Cl1 -0.00052 0.00058 0.00113
Cl2 0.00024 -0.00033 0.00107
Cl3 -0.00066 -0.00024 0.00008
Cl4 0.00017 -0.00188 0.00071
Cl5 -0.00077 0.00113 -0.00043
Cl6 -0.00073 0.00018 0.00032
Cl7 -0.00326 -0.00046 0.00151
Cl8 -0.00064 -0.00027 0.00055
Cl9 0.00121 -0.00174 0.00023
Cl10 -0.00014 0.00328 0.00281
Cl11 0.00061 -0.00167 0.00488
Cl12 -0.00050 0.00035 0.00076
Cl13 -0.00046 -0.00124 0.00605
Cl14 0.00022 0.00312 0.00175
Cl15 -0.00054 -0.00285 -0.00171
Cl16 0.00377 -0.00653 -0.04917
Cl17 -0.00153 0.00106 0.00224
Cl18 -0.00165 -0.00105 0.00106
Cl19 0.00034 0.00077 -0.00049
Cl20 0.00297 0.00008 -0.00136
Cl21 -0.00070 0.00123 0.00097
Cl22 -0.00002 0.00079 0.00191
Cl23 0.00156 -0.00017 0.00116
Cl24 0.00087 0.00017 0.00078
Cu1 0.00039 0.00054 0.00110
Cu2 0.00029 -0.00061 -0.00199
Cu3 -0.00123 -0.00032 -0.00191
Cu4 0.00189 -0.00046 0.00124
Ag1 0.00043 0.00019 -0.00204
Ag2 0.00020 0.00077 -0.00226

Cl16 moved by -0.00002 -0.00218 -0.01484
Li1 -0.00090 0.00056 0.00224
Li2 -0.00041 0.00009 0.00038
Li3 0.00000 0.00076 -0.00043
Li4 0.00099 0.00136 -0.00155
Li5 0.00015 0.00128 -0.00101
Na1 0.00004 -0.00029 -0.00039
Na2 0.00013 -0.00127 0.00045
Na3 0.00495 0.00454 -0.00687
Na4 0.00054 0.00007 -0.00122
Na5 -0.00035 0.00028 -0.00003
Na6 0.00003 -0.00024 0.00141
Na7 -0.00509 -0.00128 -0.01035
Na8 0.00232 -0.00236 -0.00308
Na9 0.00445 0.00488 -0.00563
Na10 0.00289 -0.00372 -0.00281
Na11 -0.00415 -0.00217 -0.00691
Na12 -0.00037 0.00032 -0.00001
Na13 -0.00041 0.00047 0.00058
Cl1 -0.00057 0.00077 0.00033
Cl2 0.00000 -0.00067 -0.00067
Cl3 -0.00114 -0.00040 -0.00021
Cl4 -0.00257 -0.00042 0.00163
Cl5 -0.00279 -0.00008 0.00147
Cl6 -0.00063 -0.00056 0.00092
Cl7 0.00401 -0.00247 -0.00167
Cl8 -0.00025 0.00029 -0.00006
Cl9 0.00120 -0.00063 0.00205
Cl10 -0.00033 -0.00308 -0.00305
Cl11 -0.00039 0.00112 -0.00592
Cl12 -0.00017 0.00065 -0.00083
Cl13 0.00001 -0.00023 -0.00464
Cl14 0.00029 -0.00330 -0.00343
Cl15 -0.00109 0.00032 -0.00155
Cl16 -0.00392 0.00529 0.04832
Cl17 0.00325 -0.00012 -0.00012
Cl18 -0.00144 -0.00167 0.00184
Cl19 -0.00164 -0.00069 0.00100
Cl20 -0.00044 0.00163 -0.00082
Cl21 -0.00081 0.00097 0.00062
Cl22 0.00030 0.00021 0.00000
Cl23 0.00098 -0.00043 -0.00045
Cl24 0.00129 0.00078 0.00018
Cu1 0.00023 0.00045 -0.00135
Cu2 -0.00048 0.00055 -0.00194
Cu3 -0.00051 -0.00165 -0.00072
Cu4 0.00204 -0.00085 0.00209
Ag1 0.00075 0.00076 0.00189
Ag2 0.00001 0.00016 0.00034

Cl17 moved by 0.01500 0.00000 0.00000
Li1 0.00708 0.00207 0.00430
Li2 0.00331 0.00095 -0.00136
Li3 0.00463 -0.00176 -0.00071
Li4 0.00093 0.00097 -0.00107
Li5 -0.00149 0.00090 0.00059
Na1 0.00028 0.00010 -0.00019
Na2 0.00064 -0.00082 0.00023
Na3 0.00535 -0.00412 -0.00098
Na4 0.00095 -0.00045 -0.00080
Na5 -0.00045 0.00013 -0.00027
Na6 -0.00103 0.00023 -0.00020
Na7 -0.00205 0.00157 -0.00075
Na8 -0.00082 0.00062 -0.00094
Na9 -0.00058 0.00019 0.00070
Na10 0.00443 0.00160 -0.00232
Na11 0.00031 -0.00008 0.00018
Na12 -0.00016 0.00042 -0.00041
Na13 0.00049 -0.00041 0.00018
Cl1 0.00026 0.00074 0.00037
Cl2 0.00915 -0.00214 -0.00556
Cl3 -0.00028 -0.00067 -0.00015
Cl4 0.00574 0.00452 0.00298
Cl5 0.00072 -0.00060 0.00177
Cl6 -0.00070 -0.00008 0.00079
Cl7 0.00098 -0.00154 -0.00011
Cl8 -0.00037 -0.00022 0.00025
Cl9 0.00165 -0.00100 0.00085
Cl10 -0.00023 -0.00009 0.00026
Cl11 0.00028 0.00004 -0.00009
Cl12 -0.00017 0.00054 0.00007
Cl13 0.00811 -0.00392 0.00676
Cl14 0.00512 0.00333 -0.00045
Cl15 -0.00024 -0.00126 -0.00171
Cl16 0.00297 -0.00149 -0.00265
Cl17 -0.04857 0.00201 0.00170
Cl18 -0.00264 -0.00121 0.00144
Cl19 -0.00154 0.00012 -0.00017
Cl20 -0.00018 0.00022 0.00049
Cl21 -0.00088 0.00098 0.00076
Cl22 -0.00058 0.00074 0.00044
Cl23 -0.00058 -0.00034 0.00025
Cl24 -0.00002 0.00058 0.00050
Cu1 -0.00017 -0.00019 -0.00144
Cu2 0.00013 -0.00033 -0.00209
Cu3 -0.00058 -0.00104 -0.00122
Cu4 0.00134 -0.00057 0.00178
Ag1 -0.00139 -0.00034 -0.00040
Ag2 0.00086 0.00109 -0.00161

Cl17 moved by -0.01500 0.00000 0.00000
Li1 -0.00804 -0.00217 -0.00304
Li2 -0.00398 -0.00036 0.00094
Li3 -0.00459 0.00260 -0.00037
Li4 0.00050 0.00102 -0.00100
Li5 0.00098 0.00102 -0.00101
Na1 -0.00041 -0.00045 0.00025
Na2 -0.00034 -0.00147 -0.00070
Na3 -0.00497 0.00475 0.00176
Na4 -0.00011 0.00073 -0.00082
Na5 0.00031 0.00005 -0.00028
Na6 0.00131 -0.00068 0.00074
Na7 0.00354 0.00128 -0.00064
Na8 0.00148 0.00037 -0.00018
Na9 0.00125 0.00081 0.00057
Na10 -0.00363 -0.00153 0.00198
Na11 -0.00097 -0.00030 -0.00042
Na12 -0.00059 0.00044 -0.00036
Na13 -0.00044 0.00085 0.00040
Cl1 -0.00133 0.00059 0.00109
Cl2 -0.00911 0.00119 0.00612
Cl3 -0.00151 0.00004 0.00001
Cl4 -0.00828 -0.00697 -0.00069
Cl5 -0.00431 0.00169 -0.00076
Cl6 -0.00065 -0.00030 0.00044
Cl7 -0.00028 -0.00138 -0.00003
Cl8 -0.00052 0.00024 0.00024
Cl9 0.00075 -0.00134 0.00141
Cl10 -0.00024 0.00035 -0.00047
Cl11 -0.00006 -0.00063 -0.00084
Cl12 -0.00050 0.00046 -0.00014
Cl13 -0.00839 0.00239 -0.00532
Cl14 -0.00452 -0.00349 -0.00125
Cl15 -0.00139 -0.00128 -0.00154
Cl16 -0.00300 0.00023 0.00194
Cl17 0.05022 -0.00114 -0.00008
Cl18 -0.00046 -0.00154 0.00148
Cl19 0.00022 -0.00005 0.00067
Cl20 0.00272 0.00149 -0.00266
Cl21 -0.00063 0.00121 0.00083
Cl22 0.00087 0.00027 0.00144
Cl23 0.00313 -0.00033 0.00041
Cl24 0.00219 0.00042 0.00046
Cu1 0.00078 0.00118 0.00119
Cu2 -0.00032 0.00026 -0.00182
Cu3 -0.00115 -0.00092 -0.00140
Cu4 0.00259 -0.00074 0.00154
Ag1 0.00259 0.00130 0.00023
Ag2 -0.00064 -0.00017 -0.00030

Cl17 moved by 0.00001 0.01500 0.00000
Li1 0.00180 0.00492 0.00252
Li2 -0.00012 0.00386 -0.00101
Li3 -0.00177 0.00604 -0.00083
Li4 0.00030 -0.00013 -0.00043
Li5 -0.00047 0.00015 0.00016
Na1 0.00033 -0.00022 0.00081
Na2 0.00058 -0.00027 -0.00097
Na3 -0.00470 0.00864 0.00180
Na4 0.00052 -0.00166 -0.00132
Na5 -0.00017 -0.00036 -0.00007
Na6 -0.00005 -0.00035 -0.00019
Na7 0.00062 0.00284 -0.00065
Na8 0.00005 0.00015 -0.00097
Na9 0.00034 0.00107 0.00065
Na10 0.00222 0.00393 -0.00220
Na11 -0.00017 0.00027 -0.00037
Na12 -0.00028 -0.00102 0.00001
Na13 -0.00023 -0.00193 -0.00003
Cl1 -0.00019 0.00125 0.00043
Cl2 -0.00184 -0.00223 0.00165
Cl3 -0.00131 0.00086 0.00009
Cl4 0.00446 0.00179 0.00264
Cl5 -0.00290 0.00012 -0.00040
Cl6 -0.00073 0.00046 0.00053
Cl7 0.00077 -0.00159 0.00056
Cl8 -0.00065 0.00012 0.00032
Cl9 0.00146 -0.00084 0.00075
Cl10 -0.00016 0.00050 -0.00030
Cl11 0.00062 -0.00076 0.00001
Cl12 -0.00025 0.00128 -0.00011
Cl13 -0.00434 -0.00098 -0.00194
Cl14 0.00379 0.00140 -0.00052
Cl15 -0.00094 -0.00038 -0.00167
Cl16 -0.00068 -0.00154 0.00040
Cl17 0.00242 -0.04740 -0.00194
Cl18 -0.00132 0.00460 -0.00124
Cl19 -0.00069 0.00143 0.00084
Cl20 0.00088 -0.00060 -0.00089
Cl21 -0.00067 0.00212 0.00088
Cl22 0.00029 0.00019 -0.00042
Cl23 0.00174 0.00801 0.00832
Cl24 0.00087 0.00750 -0.00175
Cu1 -0.00067 0.00141 -0.00086
Cu2 -0.00052 -0.00031 -0.00188
Cu3 -0.00198 -0.00161 -0.00241
Cu4 0.00200 -0.00139 0.00170
Ag1 0.00104 0.00092 0.00008
Ag2 0.00069 -0.00026 0.00022

Cl17 moved by -0.00001 -0.01500 0.00000
Li1 -0.00301 -0.00525 -0.00159
Li2 -0.00054 -0.00322 0.00055
Li3 0.00158 -0.00504 -0.00024
Li4 0.00110 0.00212 -0.00163
Li5 -0.00004 0.00179 -0.00059
Na1 -0.00045 -0.00012 -0.00075
Na2 -0.00027 -0.00200 0.00050
Na3 0.00537 -0.00825 -0.00109
Na4 0.00034 0.00194 -0.00030
Na5 0.00003 0.00053 -0.00048
Na6 0.00032 -0.00009 0.00073
Na7 0.00088 0.00000 -0.00075
Na8 0.00061 0.00083 -0.00014
Na9 0.00032 -0.00006 0.00061
Na10 -0.00143 -0.00393 0.00190
Na11 -0.00050 -0.00065 0.00013
Na12 -0.00045 0.00188 -0.00079
Na13 0.00025 0.00238 0.00062
Cl1 -0.00090 0.00010 0.00103
Cl2 0.00214 0.00120 -0.00128
Cl3 -0.00050 -0.00150 -0.00022
Cl4 -0.00695 -0.00411 -0.00032
Cl5 -0.00064 0.00094 0.00145
Cl6 -0.00063 -0.00084 0.00070
Cl7 -0.00007 -0.00132 -0.00071
Cl8 -0.00025 -0.00010 0.00017
Cl9 0.00094 -0.00152 0.00151
Cl10 -0.00029 -0.00023 0.00009
Cl11 -0.00039 0.00016 -0.00095
Cl12 -0.00041 -0.00027 0.00005
Cl13 0.00389 -0.00043 0.00324
Cl14 -0.00323 -0.00164 -0.00118
Cl15 -0.00068 -0.00216 -0.00158
Cl16 0.00059 0.00030 -0.00106
Cl17 -0.00069 0.04837 0.00393
Cl18 -0.00177 -0.00720 0.00408
Cl19 -0.00064 -0.00136 -0.00037
Cl20 0.00164 0.00231 -0.00127
Cl21 -0.00084 0.00008 0.00071
Cl22 -0.00001 0.00083 0.00231
Cl23 0.00082 -0.00846 -0.00741
Cl24 0.00130 -0.00673 0.00279
Cu1 0.00130 -0.00043 0.00062
Cu2 0.00034 0.00023 -0.00203
Cu3 0.00023 -0.00035 -0.00023
Cu4 0.00193 0.00007 0.00162
Ag1 0.00016 0.00002 -0.00022
Ag2 -0.00050 0.00117 -0.00214

Cl17 moved by 0.00002 0.00218 0.01484
Li1 0.00437 0.00284 0.00886
Li2 -0.00056 0.00045 0.00316
Li3 -0.00052 0.00116 0.00258
Li4 0.00090 0.00088 -0.00156
Li5 -0.00048 0.00115 0.00030
Na1 -0.00035 0.00061 -0.00053
Na2 0.00048 -0.00161 -0.00260
Na3 -0.00230 0.00321 0.00298
Na4 0.00041 -0.00022 -0.00029
Na5 -0.00012 0.00013 -0.00067
Na6 0.00027 -0.00073 0.00019
Na7 0.00069 0.00181 0.00085
Na8 0.00018 -0.00012 -0.00097
Na9 0.00027 0.00080 -0.00016
Na10 -0.00223 -0.00180 0.00468
Na11 -0.00014 -0.00088 -0.00162
Na12 0.00021 0.00000 -0.00062
Na13 -0.00035 -0.00010 0.00123
Cl1 -0.00063 0.00028 0.00070
Cl2 -0.00572 0.00045 0.00248
Cl3 -0.00111 -0.00011 -0.00062
Cl4 0.00360 0.00244 0.00002
Cl5 -0.00049 -0.00041 0.00039
Cl6 -0.00060 -0.00005 0.00097
Cl7 0.00101 -0.00111 0.00157
Cl8 -0.00043 -0.00002 0.00091
Cl9 0.00117 -0.00148 0.00143
Cl10 -0.00005 0.00025 0.00057
Cl11 0.00041 -0.00013 0.00059
Cl12 -0.00009 0.00059 -0.00002
Cl13 0.00378 -0.00260 0.00154
Cl14 0.00068 0.00014 -0.00214
Cl15 -0.00074 -0.00097 -0.00200
Cl16 -0.00228 -0.00005 0.00084
Cl17 0.00161 -0.00961 -0.03697
Cl18 -0.00153 -0.00337 0.00118
Cl19 -0.00075 0.00099 0.00130
Cl20 0.00108 -0.00071 0.00766
Cl21 -0.00072 0.00125 0.00176
Cl22 -0.00060 -0.00074 0.00557
Cl23 0.00157 0.00845 0.00599
Cl24 0.00112 -0.00039 -0.00040
Cu1 -0.00185 -0.00009 -0.00206
Cu2 0.00034 -0.00049 -0.00379
Cu3 -0.00159 -0.00138 -0.00250
Cu4 0.00187 -0.00066 0.00207
Ag1 0.00049 0.00068 -0.00135
Ag2 -0.00028 0.00129 -0.00152

Cl17 moved by -0.00002 -0.00218 -0.01484
Li1 -0.00511 -0.00289 -0.00756
Li2 -0.00004 0.00022 -0.00370
Li3 0.00077 -0.00064 -0.00369
Li4 0.00051 0.00112 -0.00052
Li5 -0.00003 0.00079 -0.00074
Na1 0.00024 -0.00097 0.00058
Na2 -0.00015 -0.00067 0.00214
Na3 0.00257 -0.00233 -0.00209
Na4 0.00043 0.00051 -0.00134
Na5 -0.00003 0.00005 0.00011
Na6 0.00001 0.00029 0.00037
Na7 0.00080 0.00104 -0.00225
Na8 0.00048 0.00111 -0.00015
Na9 0.00039 0.00020 0.00142
Na10 0.00312 0.00192 -0.00503
Na11 -0.00054 0.00051 0.00138
Na12 -0.00094 0.00087 -0.00016
Na13 0.00039 0.00055 -0.00064
Cl1 -0.00046 0.00106 0.00075
Cl2 0.00589 -0.00144 -0.00209
Cl3 -0.00069 -0.00053 0.00049
Cl4 -0.00604 -0.00477 0.00238
Cl5 -0.00306 0.00149 0.00067
Cl6 -0.00076 -0.00033 0.00026
Cl7 -0.00032 -0.00180 -0.00172
Cl8 -0.00047 0.00004 -0.00042
Cl9 0.00124 -0.00087 0.00083
Cl10 -0.00041 0.00002 -0.00078
Cl11 -0.00018 -0.00046 -0.00152
Cl12 -0.00058 0.00041 -0.00005
Cl13 -0.00421 0.00115 -0.00025
Cl14 -0.00020 -0.00040 0.00043
Cl15 -0.00089 -0.00158 -0.00124
Cl16 0.00224 -0.00121 -0.00152
Cl17 -0.00044 0.01010 0.03880
Cl18 -0.00156 0.00063 0.00175
Cl19 -0.00056 -0.00094 -0.00081
Cl20 0.00145 0.00247 -0.01012
Cl21 -0.00079 0.00095 -0.00017
Cl22 0.00086 0.00170 -0.00359
Cl23 0.00098 -0.00887 -0.00521
Cl24 0.00104 0.00137 0.00135
Cu1 0.00248 0.00106 0.00182
Cu2 -0.00052 0.00043 -0.00014
Cu3 -0.00017 -0.00059 -0.00013
Cu4 0.00206 -0.00065 0.00125
Ag1 0.00071 0.00028 0.00121
Ag2 0.00047 -0.00036 -0.00039

Cl18 moved by 0.01500 0.00000 0.00000
Li1 -0.00004 0.00033 -0.00006
Li2 -0.00002 0.00034 -0.00026
Li3 0.00114 -0.00154 0.00174
Li4 0.00155 -0.00120 0.00198
Li5 -0.00313 0.00104 -0.00067
Na1 0.00728 0.00235 0.00713
Na2 0.00032 -0.00116 -0.00027
Na3 0.00039 0.00011 0.00032
Na4 0.00717 -0.00656 -0.00192
Na5 -0.00102 -0.00044 0.00001
Na6 -0.00083 -0.00069 0.00020
Na7 -0.00020 0.00150 -0.00021
Na8 -0.00044 0.00058 -0.00026
Na9 -0.00070 0.00104 0.00032
Na10 0.00899 -0.00990 -0.00212
Na11 -0.00014 -0.00023 -0.00007
Na12 0.00015 0.00063 0.00009
Na13 0.00720 0.00318 0.00768
Cl1 -0.00042 0.00031 0.00063
Cl2 0.00051 -0.00024 -0.00014
Cl3 0.00451 -0.00173 -0.00353
Cl4 -0.00112 -0.00113 0.00107
Cl5 0.00374 0.00382 0.00123
Cl6 0.00178 -0.00217 0.00276
Cl7 0.00052 -0.00165 0.00003
Cl8 -0.00002 0.00005 0.00028
Cl9 0.00762 -0.00231 -0.00239
Cl10 0.00015 0.00055 -0.00042
Cl11 0.00005 -0.00042 -0.00045
Cl12 0.00004 0.00060 0.00009
Cl13 -0.00026 -0.00095 0.00079
Cl14 0.00442 -0.00205 0.00151
Cl15 0.00119 -0.00038 -0.00093
Cl16 0.00040 -0.00087 -0.00041
Cl17 -0.00021 0.00071 0.00103
Cl18 -0.04923 0.01303 -0.01199
Cl19 -0.00246 0.00149 -0.00035
Cl20 0.00050 0.00127 -0.00091
Cl21 -0.00164 0.00108 -0.00004
Cl22 -0.00004 0.00052 0.00091
Cl23 0.00010 -0.00040 0.00003
Cl24 0.00020 0.00054 0.00038
Cu1 0.00076 -0.00012 -0.00026
Cu2 0.00058 0.00066 -0.00203
Cu3 -0.00059 -0.00082 -0.00102
Cu4 0.00079 0.00043 0.00142
Ag1 0.00018 0.00046 -0.00005
Ag2 0.00028 0.00035 -0.00087

Cl18 moved by -0.01500 0.00000 0.00000
Li1 -0.00125 -0.00066 0.00088
Li2 -0.00046 0.00045 -0.00036
Li3 -0.00100 0.00196 -0.00273
Li4 -0.00005 0.00324 -0.00413
Li5 0.00262 0.00089 0.00023
Na1 -0.00761 -0.00283 -0.00748
Na2 -0.00001 -0.00113 -0.00020
Na3 -0.00016 0.00082 0.00055
Na4 -0.00651 0.00724 0.00037
Na5 0.00088 0.00061 -0.00056
Na6 0.00111 0.00024 0.00034
Na7 0.00169 0.00136 -0.00118
Na8 0.00109 0.00040 -0.00086
Na9 0.00136 -0.00002 0.00095
Na10 -0.00810 0.00936 0.00189
Na11 -0.00052 -0.00015 -0.00017
Na12 -0.00090 0.00023 -0.00087
Na13 -0.00698 -0.00258 -0.00671
Cl1 -0.00066 0.00104 0.00083
Cl2 -0.00026 -0.00076 0.00055
Cl3 -0.00641 0.00113 0.00348
Cl4 -0.00126 -0.00116 0.00129
Cl5 -0.00739 -0.00284 -0.00020
Cl6 -0.00317 0.00182 -0.00157
Cl7 0.00018 -0.00126 -0.00018
Cl8 -0.00087 -0.00004 0.00021
Cl9 -0.00509 -0.00007 0.00456
Cl10 -0.00062 -0.00028 0.00020
Cl11 0.00017 -0.00017 -0.00048
Cl12 -0.00072 0.00040 -0.00015
Cl13 -0.00019 -0.00050 0.00053
Cl14 -0.00383 0.00177 -0.00317
Cl15 -0.00280 -0.00214 -0.00230
Cl16 -0.00048 -0.00038 -0.00027
Cl17 0.00197 0.00026 0.00107
Cl18 0.04620 -0.01557 0.01492
Cl19 0.00113 -0.00148 0.00086
Cl20 0.00203 0.00046 -0.00127
Cl21 0.00012 0.00112 0.00166
Cl22 0.00033 0.00048 0.00099
Cl23 0.00244 -0.00019 0.00064
Cl24 0.00197 0.00039 0.00058
Cu1 -0.00015 0.00111 0.00002
Cu2 -0.00078 -0.00074 -0.00189
Cu3 -0.00115 -0.00114 -0.00160
Cu4 0.00315 -0.00176 0.00190
Ag1 0.00102 0.00049 -0.00010
Ag2 -0.00007 0.00057 -0.00105

Cl18 moved by 0.00001 0.01500 0.00000
Li1 -0.00015 -0.00037 0.00137
Li2 -0.00051 -0.00092 0.00024
Li3 -0.00170 0.00179 0.00159
Li4 -0.00106 0.00249 0.00132
Li5 -0.00028 0.00225 -0.00014
Na1 0.00251 0.00280 0.00317
Na2 -0.00008 -0.00140 -0.00040
Na3 -0.00008 -0.00133 -0.00003
Na4 -0.00693 0.01163 0.00100
Na5 0.00008 0.00051 -0.00024
Na6 0.00028 0.00019 0.00040
Na7 0.00072 0.00072 -0.00045
Na8 0.00040 -0.00010 -0.00049
Na9 0.00021 0.00035 0.00017
Na10 -0.00904 0.01456 0.00256
Na11 -0.00051 -0.00131 0.00023
Na12 -0.00017 0.00098 -0.00085
Na13 0.00290 0.00356 0.00411
Cl1 -0.00075 0.00077 0.00073
Cl2 0.00044 -0.00021 -0.00032
Cl3 -0.00185 -0.00154 0.00066
Cl4 -0.00137 -0.00022 0.00139
Cl5 0.00166 0.00192 0.00104
Cl6 -0.00245 0.00003 -0.00070
Cl7 0.00048 -0.00105 -0.00003
Cl8 -0.00029 -0.00030 0.00050
Cl9 0.00075 -0.00264 0.00160
Cl10 0.00006 0.00031 -0.00059
Cl11 -0.00006 -0.00019 -0.00052
Cl12 -0.00023 0.00013 0.00021
Cl13 -0.00030 -0.00009 0.00032
Cl14 -0.00153 -0.00031 -0.00202
Cl15 0.00039 -0.00092 -0.00122
Cl16 -0.00012 0.00037 -0.00017
Cl17 0.00104 0.00630 -0.00179
Cl18 0.01269 -0.05467 -0.01000
Cl19 -0.00085 0.01031 -0.00427
Cl20 0.00178 0.00459 0.00115
Cl21 -0.00080 -0.00003 0.00034
Cl22 0.00006 0.00122 0.00044
Cl23 0.00106 -0.00114 -0.00132
Cl24 0.00106 0.00359 0.00324
Cu1 0.00017 -0.00127 -0.00038
Cu2 0.00085 -0.00065 -0.00080
Cu3 -0.00059 -0.00050 -0.00121
Cu4 0.00189 -0.00048 0.00126
Ag1 0.00050 0.00005 0.00016
Ag2 -0.00028 0.00023 -0.00125

Cl18 moved by -0.00001 -0.01500 0.00000
Li1 -0.00117 0.00003 -0.00055
Li2 0.00005 0.00172 -0.00087
Li3 0.00187 -0.00138 -0.00259
Li4 0.00253 -0.00044 -0.00346
Li5 -0.00023 -0.00032 -0.00029
Na1 -0.00265 -0.00311 -0.00313
Na2 0.00040 -0.00089 -0.00007
Na3 0.00029 0.00227 0.00090
Na4 0.00719 -0.01068 -0.00248
Na5 -0.00022 -0.00033 -0.00032
Na6 0.00000 -0.00064 0.00015
Na7 0.00077 0.00212 -0.00095
Na8 0.00026 0.00109 -0.00063
Na9 0.00045 0.00064 0.00109
Na10 0.01045 -0.01545 -0.00290
Na11 -0.00017 0.00093 -0.00047
Na12 -0.00057 -0.00012 0.00007
Na13 -0.00282 -0.00316 -0.00347
Cl1 -0.00033 0.00057 0.00073
Cl2 -0.00021 -0.00079 0.00073
Cl3 0.00008 0.00088 -0.00081
Cl4 -0.00103 -0.00208 0.00097
Cl5 -0.00524 -0.00086 0.00001
Cl6 0.00108 -0.00043 0.00193
Cl7 0.00021 -0.00187 -0.00012
Cl8 -0.00060 0.00032 -0.00001
Cl9 0.00161 0.00030 0.00068
Cl10 -0.00052 -0.00005 0.00038
Cl11 0.00029 -0.00039 -0.00041
Cl12 -0.00044 0.00088 -0.00028
Cl13 -0.00013 -0.00135 0.00099
Cl14 0.00204 0.00009 0.00031
Cl15 -0.00200 -0.00162 -0.00202
Cl16 0.00005 -0.00162 -0.00051
Cl17 0.00071 -0.00550 0.00398
Cl18 -0.01588 0.05201 0.01295
Cl19 -0.00047 -0.00998 0.00464
Cl20 0.00073 -0.00293 -0.00339
Cl21 -0.00072 0.00222 0.00129
Cl22 0.00022 -0.00022 0.00146
Cl23 0.00149 0.00056 0.00201
Cl24 0.00111 -0.00261 -0.00222
Cu1 0.00046 0.00225 0.00014
Cu2 -0.00102 0.00058 -0.00311
Cu3 -0.00115 -0.00146 -0.00142
Cu4 0.00204 -0.00083 0.00206
Ag1 0.00070 0.00090 -0.00031
Ag2 0.00048 0.00070 -0.00068

Cl18 moved by 0.00002 0.00218 0.01484
Li1 -0.00117 0.00069 -0.00004
Li2 0.00026 0.00010 -0.00054
Li3 0.00178 0.00221 0.00097
Li4 0.00305 0.00371 -0.00115
Li5 -0.00018 0.00124 0.00146
Na1 0.00739 0.00341 0.01137
Na2 0.00044 -0.00091 -0.00139
Na3 -0.00013 0.00015 0.00124
Na4 -0.00165 0.00321 0.00169
Na5 -0.00010 0.00019 -0.00114
Na6 0.00017 -0.00012 -0.00051
Na7 0.00056 0.00161 -0.00021
Na8 0.00015 0.00064 -0.00008
Na9 0.00037 0.00006 0.00040
Na10 -0.00290 0.00475 0.00261
Na11 0.00003 -0.00026 -0.00055
Na12 -0.00025 -0.00009 -0.00216
Na13 0.00793 0.00473 0.01207
Cl1 -0.00070 0.00086 0.00118
Cl2 -0.00015 -0.00092 0.00052
Cl3 -0.00485 0.00055 0.00143
Cl4 -0.00130 -0.00106 0.00072
Cl5 -0.00082 0.00109 -0.00083
Cl6 0.00086 -0.00164 0.00112
Cl7 0.00058 -0.00155 0.00025
Cl8 -0.00032 0.00027 0.00121
Cl9 -0.00249 -0.00075 0.00211
Cl10 -0.00047 -0.00031 0.00033
Cl11 0.00055 -0.00052 0.00025
Cl12 -0.00055 0.00068 0.00099
Cl13 -0.00006 -0.00075 0.00088
Cl14 0.00235 -0.00135 -0.00070
Cl15 -0.00041 -0.00078 -0.00229
Cl16 -0.00021 -0.00042 -0.00071
Cl17 0.00088 -0.00130 0.00073
Cl18 -0.01287 -0.02045 -0.04547
Cl19 -0.00081 -0.00283 -0.00016
Cl20 0.00169 0.00372 0.00044
Cl21 -0.00157 0.00092 0.00793
Cl22 0.00013 0.00047 0.00177
Cl23 0.00183 -0.00173 0.00802
Cl24 0.00111 0.00361 0.00301
Cu1 -0.00008 0.00033 0.00055
Cu2 -0.00007 0.00053 -0.00245
Cu3 -0.00123 -0.00195 -0.00324
Cu4 0.00243 -0.00135 0.00139
Ag1 0.00070 0.00055 -0.00066
Ag2 0.00011 0.00076 -0.00233

Cl18 moved by -0.00002 -0.00218 -0.01484
Li1 -0.00015 -0.00101 0.00087
Li2 -0.00073 0.00068 -0.00008
Li3 -0.00160 -0.00177 -0.00197
Li4 -0.00156 -0.00166 -0.00104
Li5 -0.00033 0.00069 -0.00188
Na1 -0.00814 -0.00401 -0.01198
Na2 -0.00012 -0.00137 0.00091
Na3 0.00035 0.00078 -0.00036
Na4 0.00249 -0.00291 -0.00334
Na5 -0.00005 -0.00001 0.00058
Na6 0.00011 -0.00032 0.00107
Na7 0.00093 0.00123 -0.00118
Na8 0.00050 0.00034 -0.00105
Na9 0.00029 0.00095 0.00085
Na10 0.00361 -0.00483 -0.00269
Na11 -0.00070 -0.00012 0.00030
Na12 -0.00047 0.00095 0.00138
Na13 -0.00728 -0.00398 -0.01083
Cl1 -0.00038 0.00049 0.00027
Cl2 0.00038 -0.00008 -0.00012
Cl3 0.00300 -0.00118 -0.00156
Cl4 -0.00109 -0.00123 0.00163
Cl5 -0.00269 0.00000 0.00189
Cl6 -0.00223 0.00126 0.00013
Cl7 0.00011 -0.00136 -0.00039
Cl8 -0.00057 -0.00025 -0.00072
Cl9 0.00492 -0.00160 0.00017
Cl10 0.00001 0.00058 -0.00054
Cl11 -0.00031 -0.00008 -0.00118
Cl12 -0.00010 0.00032 -0.00106
Cl13 -0.00038 -0.00070 0.00043
Cl14 -0.00183 0.00110 -0.00102
Cl15 -0.00122 -0.00176 -0.00096
Cl16 0.00014 -0.00082 0.00004
Cl17 0.00087 0.00225 0.00137
Cl18 0.00977 0.01771 0.04836
Cl19 -0.00051 0.00287 0.00068
Cl20 0.00082 -0.00207 -0.00264
Cl21 0.00008 0.00130 -0.00651
Cl22 0.00015 0.00053 0.00014
Cl23 0.00073 0.00108 -0.00713
Cl24 0.00105 -0.00261 -0.00201
Cu1 0.00070 0.00066 -0.00080
Cu2 -0.00012 -0.00060 -0.00148
Cu3 -0.00053 0.00000 0.00061
Cu4 0.00150 0.00003 0.00194
Ag1 0.00050 0.00040 0.00051
Ag2 0.00009 0.00015 0.00042

Cl19 moved by 0.01500 0.00000 0.00000
Li1 -0.00019 -0.00010 0.00038
Li2 -0.00009 0.00021 -0.00002
Li3 0.00040 0.00061 -0.00044
Li4 0.00438 -0.00108 -0.00152
Li5 -0.00126 0.00130 0.00026
Na1 0.00055 -0.00048 0.00000
Na2 0.00008 -0.00094 -0.00057
Na3 0.00353 0.00186 0.00358
Na4 0.00981 0.00495 -0.00751
Na5 -0.00151 0.00051 -0.00100
Na6 -0.00022 -0.00012 0.00019
Na7 -0.00049 0.00166 -0.00088
Na8 -0.00245 0.00075 -0.00073
Na9 -0.00054 0.00029 0.00094
Na10 0.00112 -0.00026 0.00003
Na11 0.00466 0.00418 -0.00453
Na12 -0.00016 0.00046 -0.00055
Na13 0.00034 0.00082 -0.00039
Cl1 -0.00018 0.00054 0.00040
Cl2 0.00027 -0.00073 0.00012
Cl3 -0.00027 -0.00068 -0.00033
Cl4 0.00374 -0.00237 -0.00296
Cl5 -0.00084 -0.00017 0.00023
Cl6 0.01213 0.00938 0.00258
Cl7 0.00163 -0.00055 0.00177
Cl8 -0.00026 0.00020 0.00057
Cl9 0.00221 -0.00156 0.00106
Cl10 0.00851 -0.00097 -0.00783
Cl11 0.00009 -0.00009 -0.00066
Cl12 -0.00032 0.00015 0.00013
Cl13 -0.00037 -0.00043 0.00055
Cl14 0.00033 -0.00018 -0.00074
Cl15 0.00268 -0.00206 0.00070
Cl16 0.00331 0.00266 0.00019
Cl17 0.00000 0.00044 0.00097
Cl18 -0.00334 -0.00153 0.00132
Cl19 -0.06527 -0.00664 -0.00482
Cl20 -0.00036 -0.00204 -0.00016
Cl21 -0.00141 0.00067 0.00062
Cl22 -0.00082 -0.00009 0.00723
Cl23 0.00108 -0.00052 0.00040
Cl24 0.00006 0.00068 0.00071
Cu1 0.00021 0.00028 0.00010
Cu2 0.01797 -0.00781 0.01059
Cu3 -0.00063 -0.00083 -0.00132
Cu4 0.00127 -0.00050 0.00101
Ag1 -0.00051 -0.00036 0.00050
Ag2 0.00115 0.00044 -0.00021

Cl19 moved by -0.01500 0.00000 0.00000
Li1 -0.00111 -0.00022 0.00044
Li2 -0.00039 0.00058 -0.00061
Li3 -0.00015 -0.00010 -0.00065
Li4 -0.00287 0.00283 -0.00062
Li5 0.00074 0.00064 -0.00069
Na1 -0.00068 0.00013 0.00006
Na2 0.00022 -0.00133 0.00010
Na3 -0.00325 -0.00085 -0.00255
Na4 -0.00930 -0.00495 0.00631
Na5 0.00137 -0.00033 0.00045
Na6 0.00050 -0.00032 0.00036
Na7 0.00198 0.00118 -0.00052
Na8 0.00309 0.00023 -0.00038
Na9 0.00120 0.00072 0.00033
Na10 -0.00043 0.00019 -0.00017
Na11 -0.00529 -0.00440 0.00412
Na12 -0.00058 0.00040 -0.00023
Na13 -0.00030 -0.00037 0.00097
Cl1 -0.00090 0.00080 0.00106
Cl2 -0.00003 -0.00027 0.00028
Cl3 -0.00151 0.00003 0.00020
Cl4 -0.00622 0.00011 0.00539
Cl5 -0.00270 0.00123 0.00082
Cl6 -0.01375 -0.00997 -0.00141
Cl7 -0.00099 -0.00232 -0.00196
Cl8 -0.00063 -0.00018 -0.00009
Cl9 0.00019 -0.00080 0.00120
Cl10 -0.00879 0.00120 0.00742
Cl11 0.00014 -0.00051 -0.00028
Cl12 -0.00035 0.00085 -0.00020
Cl13 -0.00008 -0.00102 0.00076
Cl14 0.00018 -0.00006 -0.00097
Cl15 -0.00424 -0.00050 -0.00388
Cl16 -0.00332 -0.00384 -0.00086
Cl17 0.00175 0.00049 0.00115
Cl18 0.00026 -0.00115 0.00156
Cl19 0.06565 0.00666 0.00668
Cl20 0.00289 0.00374 -0.00203
Cl21 -0.00011 0.00154 0.00097
Cl22 0.00110 0.00109 -0.00530
Cl23 0.00147 -0.00008 0.00031
Cl24 0.00211 0.00027 0.00023
Cu1 0.00043 0.00072 -0.00035
Cu2 -0.01959 0.00810 -0.01604
Cu3 -0.00111 -0.00113 -0.00132
Cu4 0.00266 -0.00082 0.00229
Ag1 0.00170 0.00130 -0.00064
Ag2 -0.00092 0.00048 -0.00170

Cl19 moved by 0.00001 0.01500 0.00000
Li1 -0.00084 -0.00052 0.00037
Li2 -0.00031 0.00074 -0.00068
Li3 -0.00070 -0.00104 0.00004
Li4 -0.00188 0.00823 0.00085
Li5 -0.00003 0.00039 0.00004
Na1 -0.00052 -0.00215 -0.00053
Na2 0.00032 -0.00137 0.00053
Na3 0.00270 0.00421 0.00456
Na4 0.00437 0.00424 -0.00448
Na5 -0.00005 -0.00009 -0.00081
Na6 0.00015 -0.00053 0.00043
Na7 0.00097 0.00095 -0.00126
Na8 0.00049 0.00190 -0.00024
Na9 0.00047 -0.00036 0.00094
Na10 0.00045 -0.00201 -0.00061
Na11 0.00523 0.00843 -0.00765
Na12 -0.00066 0.00042 -0.00049
Na13 0.00057 0.00010 0.00140
Cl1 -0.00058 0.00039 0.00100
Cl2 0.00009 -0.00017 0.00019
Cl3 -0.00065 -0.00007 -0.00035
Cl4 -0.00457 -0.00156 0.00386
Cl5 -0.00208 0.00222 0.00084
Cl6 0.00484 0.00211 0.00114
Cl7 -0.00161 -0.00132 -0.00123
Cl8 -0.00055 0.00056 0.00015
Cl9 0.00044 -0.00009 0.00114
Cl10 -0.00210 -0.00161 0.00174
Cl11 0.00025 0.00002 -0.00080
Cl12 -0.00055 0.00063 -0.00001
Cl13 -0.00009 -0.00093 0.00108
Cl14 0.00001 0.00039 -0.00098
Cl15 -0.00201 -0.00176 -0.00255
Cl16 0.00274 0.00118 0.00014
Cl17 0.00096 0.00186 0.00184
Cl18 -0.00008 0.00865 -0.00285
Cl19 -0.00768 -0.04340 0.01073
Cl20 0.00128 0.00826 -0.00384
Cl21 -0.00096 0.00327 0.00267
Cl22 -0.00001 -0.00063 -0.00137
Cl23 0.00136 0.00038 0.00021
Cl24 0.00123 -0.00052 -0.00027
Cu1 0.00119 -0.00058 0.00046
Cu2 -0.00425 0.00122 -0.00421
Cu3 -0.00057 -0.00164 -0.00152
Cu4 0.00216 -0.00051 0.00194
Ag1 0.00098 0.00106 -0.00012
Ag2 0.00009 0.00109 -0.00144

Cl19 moved by -0.00001 -0.01500 0.00000
Li1 -0.00047 0.00020 0.00044
Li2 -0.00017 0.00005 0.00005
Li3 0.00097 0.00155 -0.00114
Li4 0.00376 -0.00688 -0.00318
Li5 -0.00048 0.00154 -0.00046
Na1 0.00042 0.00179 0.00059
Na2 -0.00001 -0.00090 -0.00100
Na3 -0.00240 -0.00329 -0.00358
Na4 -0.00367 -0.00398 0.00299
Na5 -0.00010 0.00026 0.00025
Na6 0.00012 0.00008 0.00012
Na7 0.00052 0.00190 -0.00014
Na8 0.00016 -0.00091 -0.00088
Na9 0.00019 0.00137 0.00032
Na10 0.00022 0.00195 0.00047
Na11 -0.00562 -0.00855 0.00701
Na12 -0.00008 0.00044 -0.00028
Na13 -0.00053 0.00033 -0.00082
Cl1 -0.00051 0.00096 0.00045
Cl2 0.00015 -0.00084 0.00021
Cl3 -0.00115 -0.00057 0.00022
Cl4 0.00215 -0.00076 -0.00149
Cl5 -0.00147 -0.00115 0.00021
Cl6 -0.00619 -0.00241 0.00007
Cl7 0.00229 -0.00157 0.00109
Cl8 -0.00034 -0.00053 0.00034
Cl9 0.00198 -0.00226 0.00112
Cl10 0.00159 0.00189 -0.00191
Cl11 -0.00002 -0.00061 -0.00014
Cl12 -0.00012 0.00038 -0.00007
Cl13 -0.00035 -0.00052 0.00024
Cl14 0.00051 -0.00063 -0.00072
Cl15 0.00039 -0.00077 -0.00069
Cl16 -0.00277 -0.00242 -0.00081
Cl17 0.00079 -0.00093 0.00029
Cl18 -0.00305 -0.01164 0.00589
Cl19 0.00568 0.04407 -0.00999
Cl20 0.00122 -0.00634 0.00156
Cl21 -0.00054 -0.00110 -0.00112
Cl22 0.00029 0.00161 0.00335
Cl23 0.00118 -0.00098 0.00050
Cl24 0.00094 0.00148 0.00121
Cu1 -0.00057 0.00155 -0.00068
Cu2 0.00415 -0.00146 0.00032
Cu3 -0.00119 -0.00032 -0.00110
Cu4 0.00177 -0.00081 0.00138
Ag1 0.00023 -0.00010 -0.00003
Ag2 0.00011 -0.00017 -0.00048

Cl19 moved by 0.00002 0.00218 0.01484
Li1 -0.00048 0.00006 -0.00034
Li2 -0.00050 -0.00049 -0.00220
Li3 0.00043 0.00033 -0.00087
Li4 -0.00103 0.00498 0.00319
Li5 -0.00043 0.00115 0.00036
Na1 0.00006 -0.00064 0.00058
Na2 -0.00028 -0.00044 -0.00022
Na3 0.00463 0.00416 0.00863
Na4 -0.00478 -0.00329 0.00550
Na5 -0.00008 -0.00042 -0.00082
Na6 0.00017 -0.00011 -0.00002
Na7 0.00074 0.00109 -0.00106
Na8 0.00002 0.00112 0.00058
Na9 0.00029 0.00025 0.00099
Na10 0.00022 -0.00024 0.00033
Na11 -0.00461 -0.00614 0.00753
Na12 -0.00021 0.00067 -0.00124
Na13 -0.00039 0.00117 -0.00057
Cl1 -0.00078 0.00086 0.00130
Cl2 0.00037 -0.00063 0.00063
Cl3 -0.00092 -0.00070 0.00017
Cl4 -0.00414 -0.00036 0.00193
Cl5 -0.00182 0.00079 0.00033
Cl6 0.00579 0.00462 -0.00028
Cl7 -0.00078 -0.00009 -0.00025
Cl8 -0.00038 0.00020 0.00042
Cl9 0.00129 -0.00071 0.00063
Cl10 -0.00667 0.00069 0.00324
Cl11 -0.00006 -0.00061 -0.00033
Cl12 -0.00041 0.00037 0.00062
Cl13 -0.00013 -0.00053 0.00165
Cl14 0.00034 -0.00020 -0.00070
Cl15 0.00129 -0.00201 -0.00069
Cl16 0.00107 0.00046 -0.00114
Cl17 0.00047 0.00128 0.00214
Cl18 -0.00193 -0.00428 0.00103
Cl19 -0.00709 0.00367 -0.05750
Cl20 0.00106 0.00017 -0.00221
Cl21 -0.00111 0.00293 0.00227
Cl22 -0.00013 -0.00172 0.01593
Cl23 0.00143 -0.00041 0.00112
Cl24 0.00073 0.00028 0.00714
Cu1 0.00179 -0.00022 0.00030
Cu2 0.01428 -0.00547 0.00665
Cu3 -0.00060 -0.00111 -0.00183
Cu4 0.00194 -0.00064 0.00091
Ag1 0.00096 0.00087 -0.00066
Ag2 0.00037 -0.00066 -0.00316

Cl19 moved by -0.00002 -0.00218 -0.01484
Li1 -0.00083 -0.00039 0.00116
Li2 0.00004 0.00128 0.00159
Li3 -0.00018 0.00017 -0.00021
Li4 0.00251 -0.00310 -0.00525
Li5 -0.00009 0.00079 -0.00079
Na1 -0.00017 0.00029 -0.00052
Na2 0.00060 -0.00185 -0.00026
Na3 -0.00402 -0.00292 -0.00722
Na4 0.00538 0.00341 -0.00698
Na5 -0.00006 0.00059 0.00026
Na6 0.00010 -0.00033 0.00057
Na7 0.00075 0.00176 -0.00033
Na8 0.00063 -0.00013 -0.00170
Na9 0.00037 0.00076 0.00027
Na10 0.00046 0.00018 -0.00046
Na11 0.00413 0.00604 -0.00792
Na12 -0.00052 0.00020 0.00045
Na13 0.00042 -0.00071 0.00115
Cl1 -0.00031 0.00049 0.00016
Cl2 -0.00013 -0.00037 -0.00023
Cl3 -0.00087 0.00006 -0.00031
Cl4 0.00170 -0.00192 0.00043
Cl5 -0.00173 0.00027 0.00071
Cl6 -0.00715 -0.00500 0.00154
Cl7 0.00148 -0.00283 0.00012
Cl8 -0.00051 -0.00018 0.00008
Cl9 0.00112 -0.00164 0.00163
Cl10 0.00632 -0.00043 -0.00346
Cl11 0.00030 0.00001 -0.00059
Cl12 -0.00026 0.00063 -0.00069
Cl13 -0.00030 -0.00091 -0.00033
Cl14 0.00018 -0.00004 -0.00102
Cl15 -0.00288 -0.00054 -0.00255
Cl16 -0.00115 -0.00171 0.00045
Cl17 0.00127 -0.00032 -0.00002
Cl18 -0.00116 0.00158 0.00184
Cl19 0.00641 -0.00411 0.05814
Cl20 0.00145 0.00151 0.00003
Cl21 -0.00040 -0.00078 -0.00070
Cl22 0.00039 0.00281 -0.01431
Cl23 0.00111 -0.00019 -0.00041
Cl24 0.00143 0.00065 -0.00600
Cu1 -0.00113 0.00116 -0.00054
Cu2 -0.01558 0.00561 -0.01113
Cu3 -0.00115 -0.00085 -0.00080
Cu4 0.00199 -0.00068 0.00241
Ag1 0.00023 0.00008 0.00050
Ag2 -0.00018 0.00158 0.00124

Cl20 moved by 0.01500 0.00000 0.00000
Li1 -0.00043 0.00001 0.00077
Li2 0.00004 0.00032 -0.00046
Li3 0.00103 0.00048 -0.00001
Li4 0.00063 0.00060 -0.00112
Li5 -0.00136 0.00176 -0.00015
Na1 0.00418 -0.00475 -0.00030
Na2 0.00479 -0.00008 0.00565
Na3 0.00038 0.00099 -0.00014
Na4 0.00072 0.00024 -0.00070
Na5 -0.00068 0.00024 -0.00020
Na6 -0.00072 -0.00043 0.00023
Na7 -0.00011 0.00070 -0.00092
Na8 -0.00046 0.00077 0.00020
Na9 -0.00194 0.00037 0.00070
Na10 0.00667 0.00268 0.00525
Na11 0.00691 -0.00683 -0.00257
Na12 0.00023 0.00062 -0.00054
Na13 0.00001 0.00014 0.00033
Cl1 -0.00050 0.00080 0.00103
Cl2 -0.00001 -0.00046 0.00055
Cl3 -0.00093 -0.00072 -0.00025
Cl4 -0.00217 -0.00042 0.00120
Cl5 0.00443 -0.00376 -0.00361
Cl6 -0.00075 -0.00024 0.00042
Cl7 0.00899 0.00325 0.00486
Cl8 0.00180 -0.00161 0.00206
Cl9 0.00231 -0.00065 0.00122
Cl10 0.00063 0.00035 -0.00044
Cl11 0.00356 -0.00091 -0.00279
Cl12 0.00015 0.00072 -0.00015
Cl13 -0.00029 -0.00086 0.00071
Cl14 0.00085 0.00003 -0.00094
Cl15 -0.00072 -0.00148 -0.00164
Cl16 0.00471 -0.00228 0.00165
Cl17 -0.00059 0.00009 0.00091
Cl18 -0.00231 -0.00084 0.00181
Cl19 -0.00230 0.00008 0.00005
Cl20 -0.07111 -0.01865 0.01758
Cl21 -0.00132 0.00288 0.00044
Cl22 -0.00079 0.00051 0.00098
Cl23 0.00074 -0.00037 0.00018
Cl24 0.00096 0.00050 0.00050
Cu1 0.03343 0.02675 -0.03000
Cu2 0.00092 0.00103 -0.00099
Cu3 -0.00093 -0.00141 -0.00105
Cu4 0.00168 -0.00056 0.00165
Ag1 -0.00041 0.00016 -0.00104
Ag2 0.00009 0.00025 -0.00090

Cl20 moved by -0.01500 0.00000 0.00000
Li1 -0.00086 -0.00034 0.00006
Li2 -0.00052 0.00047 -0.00015
Li3 -0.00078 0.00003 -0.00107
Li4 0.00080 0.00138 -0.00096
Li5 0.00084 0.00016 -0.00028
Na1 -0.00433 0.00458 0.00037
Na2 -0.00450 -0.00224 -0.00634
Na3 -0.00015 -0.00005 0.00101
Na4 0.00012 0.00004 -0.00091
Na5 0.00053 -0.00006 -0.00036
Na6 0.00099 -0.00002 0.00032
Na7 0.00159 0.00215 -0.00048
Na8 0.00110 0.00022 -0.00133
Na9 0.00259 0.00063 0.00057
Na10 -0.00574 -0.00256 -0.00506
Na11 -0.00731 0.00606 0.00217
Na12 -0.00097 0.00024 -0.00024
Na13 0.00003 0.00030 0.00026
Cl1 -0.00058 0.00055 0.00042
Cl2 0.00026 -0.00055 -0.00015
Cl3 -0.00086 0.00008 0.00012
Cl4 -0.00022 -0.00194 0.00123
Cl5 -0.00807 0.00490 0.00475
Cl6 -0.00060 -0.00013 0.00081
Cl7 -0.00844 -0.00629 -0.00510
Cl8 -0.00272 0.00166 -0.00160
Cl9 0.00011 -0.00169 0.00104
Cl10 -0.00110 -0.00009 0.00023
Cl11 -0.00325 0.00030 0.00179
Cl12 -0.00082 0.00029 0.00007
Cl13 -0.00016 -0.00059 0.00060
Cl14 -0.00034 -0.00027 -0.00076
Cl15 -0.00091 -0.00106 -0.00161
Cl16 -0.00467 0.00098 -0.00226
Cl17 0.00231 0.00084 0.00117
Cl18 -0.00079 -0.00189 0.00109
Cl19 0.00094 0.00002 0.00044
Cl20 0.07438 0.02207 -0.02137
Cl21 -0.00021 -0.00067 0.00115
Cl22 0.00107 0.00051 0.00094
Cl23 0.00180 -0.00023 0.00053
Cl24 0.00121 0.00045 0.00047
Cu1 -0.03384 -0.02732 0.03134
Cu2 -0.00110 -0.00108 -0.00292
Cu3 -0.00082 -0.00056 -0.00156
Cu4 0.00225 -0.00076 0.00168
Ag1 0.00160 0.00079 0.00090
Ag2 0.00012 0.00067 -0.00101

Cl20 moved by 0.00001 0.01500 0.00000
Li1 -0.00039 0.00047 0.00032
Li2 -0.00053 0.00029 -0.00083
Li3 0.00033 0.00077 -0.00123
Li4 0.00078 -0.00111 -0.00143
Li5 -0.00023 0.00049 -0.00036
Na1 -0.00413 0.00827 0.00067
Na2 0.00149 0.00094 0.00232
Na3 0.00055 0.00045 0.00130
Na4 0.00021 -0.00077 -0.00020
Na5 -0.00009 -0.00071 -0.00033
Na6 0.00017 0.00010 0.00046
Na7 0.00091 0.00192 -0.00079
Na8 0.00024 0.00017 -0.00009
Na9 0.00040 0.00158 0.00064
Na10 0.00287 0.00290 0.00260
Na11 -0.00758 0.00920 0.00284
Na12 -0.00022 -0.00011 0.00012
Na13 -0.00027 -0.00020 0.00017
Cl1 -0.00041 0.00123 0.00097
Cl2 0.00010 -0.00101 0.00067
Cl3 -0.00112 -0.00003 -0.00007
Cl4 -0.00007 -0.00256 0.00083
Cl5 -0.00367 -0.00005 0.00190
Cl6 -0.00053 0.00088 0.00038
Cl7 0.00676 -0.00015 0.00336
Cl8 -0.00238 0.00048 -0.00107
Cl9 0.00172 -0.00064 0.00113
Cl10 -0.00009 0.00102 0.00009
Cl11 0.00097 -0.00180 -0.00061
Cl12 -0.00008 0.00083 -0.00034
Cl13 -0.00047 -0.00086 0.00069
Cl14 0.00031 -0.00033 -0.00062
Cl15 -0.00101 -0.00093 -0.00193
Cl16 -0.00131 -0.00127 -0.00102
Cl17 0.00023 -0.00099 -0.00036
Cl18 -0.00114 0.00243 0.00386
Cl19 -0.00352 0.00725 -0.00147
Cl20 -0.01848 -0.06698 0.01409
Cl21 0.00005 0.00563 -0.00097
Cl22 0.00013 0.00292 0.00348
Cl23 0.00129 -0.00078 0.00007
Cl24 0.00104 0.00109 0.00034
Cu1 0.02619 0.03002 -0.02801
Cu2 -0.00006 0.00223 -0.00034
Cu3 -0.00137 -0.00085 -0.00114
Cu4 0.00193 -0.00096 0.00175
Ag1 0.00026 0.00026 -0.00092
Ag2 0.00023 -0.00075 -0.00089

Cl20 moved by -0.00001 -0.01500 0.00000
Li1 -0.00091 -0.00080 0.00050
Li2 0.00005 0.00049 0.00022
Li3 -0.00007 -0.00025 0.00014
Li4 0.00063 0.00310 -0.00065
Li5 -0.00029 0.00145 -0.00007
Na1 0.00362 -0.00795 -0.00056
Na2 -0.00116 -0.00318 -0.00276
Na3 -0.00033 0.00047 -0.00043
Na4 0.00064 0.00104 -0.00142
Na5 -0.00006 0.00088 -0.00022
Na6 0.00011 -0.00054 0.00009
Na7 0.00057 0.00093 -0.00059
Na8 0.00041 0.00081 -0.00103
Na9 0.00026 -0.00057 0.00062
Na10 -0.00212 -0.00296 -0.00267
Na11 0.00739 -0.00996 -0.00328
Na12 -0.00051 0.00097 -0.00089
Na13 0.00030 0.00064 0.00041
Cl1 -0.00067 0.00012 0.00049
Cl2 0.00014 0.00001 -0.00027
Cl3 -0.00068 -0.00061 -0.00007
Cl4 -0.00238 0.00027 0.00160
Cl5 0.00013 0.00107 -0.00085
Cl6 -0.00083 -0.00125 0.00085
Cl7 -0.00613 -0.00274 -0.00353
Cl8 0.00147 -0.00047 0.00154
Cl9 0.00070 -0.00171 0.00113
Cl10 -0.00036 -0.00074 -0.00030
Cl11 -0.00075 0.00119 -0.00031
Cl12 -0.00058 0.00017 0.00027
Cl13 0.00003 -0.00059 0.00061
Cl14 0.00021 0.00008 -0.00109
Cl15 -0.00061 -0.00161 -0.00131
Cl16 0.00123 0.00003 0.00034
Cl17 0.00150 0.00192 0.00243
Cl18 -0.00195 -0.00509 -0.00089
Cl19 0.00226 -0.00735 0.00202
Cl20 0.02231 0.06912 -0.01754
Cl21 -0.00154 -0.00331 0.00250
Cl22 0.00015 -0.00195 -0.00163
Cl23 0.00125 0.00017 0.00063
Cl24 0.00113 -0.00013 0.00063
Cu1 -0.02694 -0.02970 0.02904
Cu2 -0.00012 -0.00233 -0.00359
Cu3 -0.00039 -0.00112 -0.00148
Cu4 0.00199 -0.00036 0.00157
Ag1 0.00094 0.00069 0.00077
Ag2 -0.00004 0.00166 -0.00102

Cl20 moved by 0.00002 0.00218 0.01484
Li1 -0.00125 -0.00081 -0.00122
Li2 0.00032 0.00102 -0.00158
Li3 0.00057 -0.00053 -0.00202
Li4 0.00051 0.00088 -0.00016
Li5 0.00013 0.00018 -0.00034
Na1 -0.00100 0.00176 0.00194
Na2 0.00552 0.00090 0.01062
Na3 -0.00042 0.00135 0.00002
Na4 0.00070 -0.00013 -0.00085
Na5 -0.00018 0.00029 0.00001
Na6 0.00019 -0.00022 -0.00053
Na7 0.00082 0.00173 -0.00132
Na8 0.00016 0.00062 -0.00004
Na9 0.00035 0.00066 0.00190
Na10 0.00650 0.00359 0.00753
Na11 -0.00381 0.00378 0.00281
Na12 -0.00046 0.00070 -0.00093
Na13 -0.00009 0.00013 -0.00049
Cl1 -0.00048 0.00064 0.00096
Cl2 0.00004 -0.00038 0.00116
Cl3 -0.00093 -0.00003 0.00053
Cl4 -0.00297 -0.00312 0.00028
Cl5 -0.00671 0.00360 0.00251
Cl6 -0.00073 0.00004 0.00014
Cl7 0.00204 -0.00050 -0.00081
Cl8 0.00122 -0.00124 0.00068
Cl9 0.00121 -0.00089 0.00039
Cl10 -0.00036 0.00031 -0.00045
Cl11 -0.00235 0.00002 0.00085
Cl12 -0.00047 0.00020 0.00039
Cl13 0.00007 -0.00087 0.00136
Cl14 0.00032 0.00009 -0.00014
Cl15 -0.00078 -0.00128 -0.00146
Cl16 0.00163 -0.00148 -0.00060
Cl17 0.00235 0.00043 0.00981
Cl18 -0.00131 0.00146 0.00302
Cl19 -0.00017 -0.00156 -0.00074
Cl20 0.01794 0.00707 -0.06509
Cl21 -0.00091 -0.00069 0.00063
Cl22 0.00032 0.00361 0.00326
Cl23 0.00104 -0.00039 0.00220
Cl24 0.00117 0.00044 0.00126
Cu1 -0.02244 -0.02052 0.02770
Cu2 0.00006 -0.00023 -0.00128
Cu3 -0.00057 -0.00054 -0.00132
Cu4 0.00211 -0.00074 0.00131
Ag1 0.00056 0.00025 -0.00045
Ag2 0.00054 0.00039 -0.00145

Cl20 moved by -0.00002 -0.00218 -0.01484
Li1 -0.00006 0.00048 0.00204
Li2 -0.00078 -0.00022 0.00096
Li3 -0.00030 0.00104 0.00094
Li4 0.00091 0.00110 -0.00192
Li5 -0.00065 0.00175 -0.00009
Na1 0.00089 -0.00214 -0.00191
Na2 -0.00569 -0.00334 -0.01189
Na3 0.00064 -0.00041 0.00086
Na4 0.00015 0.00041 -0.00075
Na5 0.00003 -0.00012 -0.00057
Na6 0.00008 -0.00022 0.00109
Na7 0.00066 0.00112 -0.00007
Na8 0.00050 0.00037 -0.00108
Na9 0.00031 0.00035 -0.00064
Na10 -0.00540 -0.00344 -0.00738
Na11 0.00321 -0.00422 -0.00303
Na12 -0.00027 0.00016 0.00015
Na13 0.00012 0.00031 0.00108
Cl1 -0.00061 0.00071 0.00049
Cl2 0.00019 -0.00062 -0.00075
Cl3 -0.00087 -0.00061 -0.00067
Cl4 0.00051 0.00076 0.00211
Cl5 0.00311 -0.00252 -0.00145
Cl6 -0.00063 -0.00042 0.00110
Cl7 -0.00131 -0.00241 0.00073
Cl8 -0.00212 0.00126 -0.00019
Cl9 0.00119 -0.00147 0.00187
Cl10 -0.00009 -0.00004 0.00025
Cl11 0.00264 -0.00063 -0.00180
Cl12 -0.00019 0.00080 -0.00046
Cl13 -0.00051 -0.00058 -0.00005
Cl14 0.00020 -0.00033 -0.00158
Cl15 -0.00085 -0.00126 -0.00180
Cl16 -0.00170 0.00023 -0.00008
Cl17 -0.00058 0.00048 -0.00751
Cl18 -0.00178 -0.00413 -0.00010
Cl19 -0.00117 0.00167 0.00123
Cl20 -0.01442 -0.00437 0.06289
Cl21 -0.00061 0.00292 0.00097
Cl22 -0.00004 -0.00268 -0.00140
Cl23 0.00151 -0.00020 -0.00152
Cl24 0.00099 0.00050 -0.00029
Cu1 0.02210 0.02055 -0.02765
Cu2 -0.00023 0.00019 -0.00264
Cu3 -0.00120 -0.00144 -0.00130
Cu4 0.00182 -0.00057 0.00201
Ag1 0.00063 0.00070 0.00029
Ag2 -0.00034 0.00054 -0.00047

Cl21 moved by 0.01500 0.00000 0.00000
Li1 -0.00016 -0.00044 0.00028
Li2 -0.00026 0.00037 -0.00036
Li3 -0.00001 0.00021 -0.00060
Li4 0.00756 0.00386 0.00530
Li5 -0.00119 0.00088 -0.00090
Na1 0.00837 0.00379 -0.00632
Na2 0.00027 -0.00205 -0.00042
Na3 0.00047 0.00037 0.00053
Na4 0.00047 0.00031 -0.00035
Na5 -0.00224 0.00036 -0.00037
Na6 -0.00069 0.00023 -0.00036
Na7 0.00047 0.00140 -0.00070
Na8 -0.00054 0.00051 -0.00069
Na9 -0.00059 0.00076 0.00130
Na10 0.00106 0.00033 -0.00043
Na11 0.00025 -0.00060 -0.00021
Na12 0.00414 0.00124 0.00297
Na13 0.00090 0.00057 0.00051
Cl1 0.00071 0.00070 0.00112
Cl2 0.00023 -0.00032 0.00034
Cl3 -0.00014 -0.00054 0.00002
Cl4 -0.00107 -0.00117 0.00102
Cl5 -0.00107 0.00052 0.00029
Cl6 0.00181 -0.00177 -0.00091
Cl7 0.00070 -0.00115 0.00001
Cl8 0.00438 0.00231 0.00086
Cl9 0.00703 -0.00209 0.00593
Cl10 0.00365 0.00376 0.00163
Cl11 -0.00012 -0.00119 -0.00213
Cl12 0.01059 0.00067 -0.00937
Cl13 -0.00052 -0.00084 0.00072
Cl14 0.00009 -0.00040 -0.00064
Cl15 -0.00076 -0.00095 -0.00228
Cl16 -0.00008 -0.00060 -0.00029
Cl17 0.00075 0.00055 0.00108
Cl18 -0.00242 -0.00140 0.00062
Cl19 -0.00131 -0.00018 -0.00008
Cl20 0.00071 0.00165 -0.00136
Cl21 -0.06409 0.01487 0.01464
Cl22 -0.00077 0.00081 0.00124
Cl23 -0.00008 -0.00016 0.00025
Cl24 -0.00006 0.00006 0.00009
Cu1 0.00015 0.00052 0.00005
Cu2 0.00017 0.00060 -0.00200
Cu3 0.02038 -0.02875 -0.00904
Cu4 0.00056 -0.00160 0.00269
Ag1 -0.00005 0.00000 0.00023
Ag2 0.00233 0.00400 -0.00389

Cl21 moved by -0.01500 0.00000 0.00000
Li1 -0.00114 0.00010 0.00053
Li2 -0.00022 0.00042 -0.00026
Li3 0.00025 0.00030 -0.00050
Li4 -0.00606 -0.00174 -0.00710
Li5 0.00068 0.00105 0.00046
Na1 -0.00886 -0.00438 0.00682
Na2 0.00002 -0.00023 -0.00005
Na3 -0.00024 0.00057 0.00034
Na4 0.00036 -0.00003 -0.00127
Na5 0.00211 -0.00019 -0.00018
Na6 0.00097 -0.00067 0.00091
Na7 0.00102 0.00145 -0.00069
Na8 0.00120 0.00047 -0.00043
Na9 0.00126 0.00026 -0.00004
Na10 -0.00037 -0.00039 0.00030
Na11 -0.00092 0.00021 -0.00003
Na12 -0.00509 -0.00041 -0.00406
Na13 -0.00086 -0.00012 0.00006
Cl1 -0.00180 0.00065 0.00033
Cl2 0.00001 -0.00067 0.00006
Cl3 -0.00165 -0.00010 -0.00016
Cl4 -0.00132 -0.00112 0.00134
Cl5 -0.00248 0.00054 0.00077
Cl6 -0.00323 0.00143 0.00219
Cl7 0.00000 -0.00176 -0.00015
Cl8 -0.00538 -0.00236 -0.00039
Cl9 -0.00451 -0.00029 -0.00356
Cl10 -0.00407 -0.00343 -0.00182
Cl11 0.00035 0.00052 0.00120
Cl12 -0.01107 0.00031 0.00910
Cl13 0.00008 -0.00061 0.00059
Cl14 0.00042 0.00016 -0.00106
Cl15 -0.00087 -0.00159 -0.00097
Cl16 0.00001 -0.00065 -0.00039
Cl17 0.00100 0.00038 0.00103
Cl18 -0.00066 -0.00132 0.00227
Cl19 -0.00001 0.00024 0.00057
Cl20 0.00183 0.00006 -0.00083
Cl21 0.06229 -0.01127 -0.01267
Cl22 0.00107 0.00019 0.00065
Cl23 0.00269 -0.00041 0.00054
Cl24 0.00224 0.00088 0.00090
Cu1 0.00046 0.00046 -0.00029
Cu2 -0.00036 -0.00069 -0.00192
Cu3 -0.02164 0.02553 0.00571
Cu4 0.00336 0.00028 0.00064
Ag1 0.00125 0.00094 -0.00037
Ag2 -0.00214 -0.00300 0.00190

Cl21 moved by 0.00001 0.01500 0.00000
Li1 -0.00009 -0.00129 0.00044
Li2 0.00014 -0.00010 0.00029
Li3 -0.00064 -0.00003 -0.00130
Li4 0.00331 0.00547 0.00299
Li5 -0.00009 0.00130 -0.00008
Na1 0.00426 0.00330 -0.00370
Na2 -0.00044 -0.00305 -0.00029
Na3 -0.00016 -0.00002 0.00044
Na4 0.00075 0.00060 -0.00108
Na5 -0.00030 0.00126 -0.00013
Na6 0.00000 -0.00017 -0.00001
Na7 0.00068 0.00114 -0.00063
Na8 0.00011 0.00015 -0.00119
Na9 0.00040 -0.00001 0.00090
Na10 0.00073 -0.00030 0.00070
Na11 -0.00018 -0.00182 -0.00037
Na12 0.00007 0.00219 -0.00003
Na13 0.00031 0.00116 -0.00006
Cl1 -0.00097 0.00023 0.00045
Cl2 0.00022 0.00008 0.00003
Cl3 -0.00071 -0.00075 0.00018
Cl4 -0.00139 -0.00091 0.00142
Cl5 -0.00162 0.00061 0.00033
Cl6 -0.00198 -0.00027 0.00156
Cl7 0.00070 -0.00080 0.00020
Cl8 0.00184 0.00043 0.00048
Cl9 -0.00065 -0.00255 -0.00059
Cl10 0.00472 0.00329 0.00208
Cl11 -0.00180 0.00065 0.00192
Cl12 -0.00184 -0.00372 0.00219
Cl13 -0.00047 -0.00076 0.00082
Cl14 0.00003 -0.00006 -0.00082
Cl15 -0.00058 -0.00161 -0.00112
Cl16 -0.00014 -0.00006 -0.00029
Cl17 0.00076 0.00149 0.00106
Cl18 -0.00157 -0.00249 0.00141
Cl19 -0.00109 0.00224 0.00183
Cl20 0.00302 0.00528 -0.00355
Cl21 0.01119 -0.06180 -0.01682
Cl22 -0.00217 0.00565 0.00064
Cl23 0.00422 0.00587 0.01020
Cl24 -0.00009 -0.00009 -0.00246
Cu1 -0.00035 -0.00039 -0.00002
Cu2 0.00064 -0.00045 -0.00231
Cu3 -0.02351 0.03555 0.00736
Cu4 0.00214 0.00000 0.00138
Ag1 0.00010 -0.00020 0.00052
Ag2 0.00250 0.00575 -0.00500

Cl21 moved by -0.00001 -0.01500 0.00000
Li1 -0.00123 0.00095 0.00038
Li2 -0.00061 0.00089 -0.00090
Li3 0.00090 0.00053 0.00022
Li4 -0.00181 -0.00346 -0.00493
Li5 -0.00042 0.00064 -0.00035
Na1 -0.00446 -0.00361 0.00383
Na2 0.00076 0.00075 -0.00018
Na3 0.00038 0.00095 0.00043
Na4 0.00010 -0.00031 -0.00054
Na5 0.00016 -0.00107 -0.00042
Na6 0.00028 -0.00028 0.00055
Na7 0.00081 0.00171 -0.00076
Na8 0.00055 0.00084 0.00006
Na9 0.00027 0.00101 0.00036
Na10 -0.00005 0.00023 -0.00084
Na11 -0.00050 0.00143 0.00013
Na12 -0.00077 -0.00130 -0.00071
Na13 -0.00028 -0.00072 0.00063
Cl1 -0.00013 0.00111 0.00100
Cl2 0.00001 -0.00108 0.00037
Cl3 -0.00109 0.00011 -0.00031
Cl4 -0.00101 -0.00138 0.00094
Cl5 -0.00193 0.00046 0.00072
Cl6 0.00060 -0.00013 -0.00032
Cl7 -0.00001 -0.00211 -0.00035
Cl8 -0.00276 -0.00040 0.00001
Cl9 0.00304 0.00020 0.00283
Cl10 -0.00508 -0.00296 -0.00225
Cl11 0.00213 -0.00134 -0.00288
Cl12 0.00114 0.00467 -0.00223
Cl13 0.00002 -0.00070 0.00050
Cl14 0.00049 -0.00017 -0.00088
Cl15 -0.00104 -0.00094 -0.00211
Cl16 0.00007 -0.00119 -0.00038
Cl17 0.00099 -0.00055 0.00105
Cl18 -0.00152 -0.00023 0.00147
Cl19 -0.00022 -0.00213 -0.00128
Cl20 -0.00052 -0.00366 0.00141
Cl21 -0.01490 0.06578 0.01984
Cl22 0.00240 -0.00452 0.00124
Cl23 -0.00170 -0.00654 -0.00964
Cl24 0.00225 0.00102 0.00341
Cu1 0.00098 0.00137 -0.00024
Cu2 -0.00081 0.00038 -0.00162
Cu3 0.02372 -0.03949 -0.01131
Cu4 0.00180 -0.00131 0.00193
Ag1 0.00110 0.00114 -0.00065
Ag2 -0.00209 -0.00458 0.00279

Cl21 moved by 0.00002 0.00218 0.01484
Li1 0.00023 -0.00070 0.00033
Li2 -0.00048 0.00093 -0.00048
Li3 -0.00005 0.00049 -0.00237
Li4 0.00573 0.00479 0.00867
Li5 -0.00047 0.00068 -0.00138
Na1 -0.00615 -0.00308 0.00707
Na2 -0.00033 -0.00168 0.00062
Na3 0.00027 0.00064 -0.00047
Na4 0.00075 -0.00057 -0.00220
Na5 -0.00001 0.00030 0.00116
Na6 0.00013 -0.00090 0.00031
Na7 0.00077 0.00155 -0.00108
Na8 0.00048 0.00026 -0.00084
Na9 0.00009 0.00079 0.00107
Na10 -0.00005 0.00116 -0.00096
Na11 -0.00039 -0.00034 0.00039
Na12 0.00446 0.00142 0.00646
Na13 -0.00002 -0.00028 -0.00155
Cl1 -0.00065 -0.00013 0.00054
Cl2 0.00051 -0.00033 0.00029
Cl3 -0.00099 -0.00004 0.00089
Cl4 -0.00117 -0.00120 0.00174
Cl5 -0.00180 0.00016 0.00106
Cl6 -0.00231 0.00087 0.00105
Cl7 0.00047 -0.00134 -0.00032
Cl8 0.00050 0.00046 -0.00092
Cl9 0.00533 -0.00234 0.00273
Cl10 -0.00018 0.00050 -0.00202
Cl11 0.00102 -0.00227 -0.00065
Cl12 -0.01007 0.00025 0.00591
Cl13 -0.00007 -0.00068 0.00024
Cl14 0.00019 -0.00005 -0.00012
Cl15 -0.00064 -0.00122 -0.00045
Cl16 0.00008 -0.00077 -0.00013
Cl17 0.00082 0.00069 0.00201
Cl18 -0.00240 -0.00200 0.00883
Cl19 -0.00090 0.00225 0.00169
Cl20 0.00116 -0.00021 -0.00138
Cl21 0.01419 -0.02598 -0.06076
Cl22 0.00105 -0.00087 -0.00011
Cl23 0.00460 0.00748 0.01020
Cl24 0.00232 -0.00030 0.00538
Cu1 0.00057 0.00033 -0.00049
Cu2 0.00003 -0.00063 -0.00107
Cu3 -0.01767 0.02437 0.00772
Cu4 0.00274 0.00010 0.00043
Ag1 0.00027 0.00076 0.00052
Ag2 -0.00194 -0.00331 0.00245

Cl21 moved by -0.00002 -0.00218 -0.01484
Li1 -0.00155 0.00037 0.00047
Li2 0.00002 -0.00015 -0.00015
Li3 0.00032 0.00003 0.00127
Li4 -0.00378 -0.00237 -0.01008
Li5 -0.00004 0.00125 0.00095
Na1 0.00573 0.00257 -0.00684
Na2 0.00064 -0.00061 -0.00109
Na3 -0.00006 0.00029 0.00134
Na4 0.00011 0.00085 0.00059
Na5 -0.00013 -0.00012 -0.00171
Na6 0.00015 0.00046 0.00023
Na7 0.00073 0.00130 -0.00031
Na8 0.00018 0.00072 -0.00028
Na9 0.00058 0.00022 0.00020
Na10 0.00072 -0.00121 0.00082
Na11 -0.00029 -0.00005 -0.00062
Na12 -0.00560 -0.00059 -0.00762
Na13 0.00004 0.00073 0.00213
Cl1 -0.00044 0.00148 0.00092
Cl2 -0.00027 -0.00067 0.00012
Cl3 -0.00081 -0.00060 -0.00102
Cl4 -0.00122 -0.00109 0.00061
Cl5 -0.00175 0.00090 -0.00001
Cl6 0.00092 -0.00124 0.00018
Cl7 0.00022 -0.00157 0.00017
Cl8 -0.00137 -0.00043 0.00142
Cl9 -0.00288 -0.00002 -0.00047
Cl10 -0.00030 -0.00025 0.00178
Cl11 -0.00080 0.00168 -0.00024
Cl12 0.00953 0.00074 -0.00602
Cl13 -0.00037 -0.00077 0.00108
Cl14 0.00033 -0.00019 -0.00159
Cl15 -0.00098 -0.00132 -0.00279
Cl16 -0.00015 -0.00048 -0.00055
Cl17 0.00093 0.00023 0.00010
Cl18 -0.00071 -0.00074 -0.00574
Cl19 -0.00042 -0.00213 -0.00118
Cl20 0.00136 0.00193 -0.00082
Cl21 -0.01640 0.02879 0.06208
Cl22 -0.00076 0.00187 0.00201
Cl23 -0.00210 -0.00825 -0.00962
Cl24 -0.00017 0.00128 -0.00449
Cu1 0.00005 0.00065 0.00025
Cu2 -0.00021 0.00055 -0.00284
Cu3 0.01662 -0.02716 -0.01048
Cu4 0.00120 -0.00143 0.00289
Ag1 0.00093 0.00018 -0.00067
Ag2 0.00223 0.00438 -0.00440

Cl22 moved by 0.01500 0.00000 0.00000
Li1 -0.00110 -0.00164 0.00218
Li2 0.00236 0.00004 -0.00110
Li3 0.00084 0.00054 -0.00082
Li4 0.00101 0.00125 -0.00172
Li5 -0.00070 0.00094 -0.00020
Na1 0.00050 -0.00025 -0.00008
Na2 0.00424 -0.00642 -0.00062
Na3 0.00025 0.00053 0.00103
Na4 0.00098 0.00015 -0.00040
Na5 -0.00107 0.00032 0.00002
Na6 -0.00065 0.00006 0.00049
Na7 -0.00024 0.00106 -0.00066
Na8 -0.00075 -0.00014 -0.00052
Na9 -0.00056 0.00124 0.00061
Na10 0.00040 0.00000 -0.00009
Na11 0.00543 0.00213 0.00371
Na12 0.00045 0.00011 -0.00057
Na13 -0.00014 0.00041 0.00044
Cl1 0.00314 0.00301 0.00254
Cl2 0.00383 -0.00294 0.00311
Cl3 -0.00107 -0.00035 0.00005
Cl4 -0.00129 -0.00103 0.00108
Cl5 -0.00176 0.00041 0.00062
Cl6 0.00030 0.00054 -0.00124
Cl7 0.01128 -0.00764 -0.00494
Cl8 -0.00037 -0.00034 0.00024
Cl9 0.00152 -0.00140 0.00133
Cl10 0.00570 -0.00037 0.00382
Cl11 0.00175 0.00097 -0.00032
Cl12 -0.00010 0.00146 -0.00029
Cl13 0.00467 0.00076 -0.00312
Cl14 0.00063 0.00008 -0.00099
Cl15 -0.00060 -0.00129 -0.00174
Cl16 0.00058 -0.00050 -0.00052
Cl17 0.00015 0.00061 0.00030
Cl18 -0.00173 -0.00144 0.00145
Cl19 -0.00166 -0.00011 -0.00003
Cl20 0.00033 0.00083 -0.00092
Cl21 -0.00168 -0.00120 0.00205
Cl22 -0.04725 0.01623 0.00982
Cl23 0.00068 -0.00010 0.00016
Cl24 -0.00117 -0.00095 -0.00252
Cu1 0.00123 0.00076 0.00037
Cu2 0.00461 0.00524 -0.00831
Cu3 -0.00093 -0.00123 -0.00097
Cu4 0.00123 -0.00117 0.00138
Ag1 -0.00258 -0.00009 -0.00044
Ag2 0.00936 -0.00909 -0.00367

Cl22 moved by -0.01500 0.00000 0.00000
Li1 -0.00019 0.00130 -0.00134
Li2 -0.00288 0.00073 0.00037
Li3 -0.00059 -0.00003 -0.00026
Li4 0.00041 0.00074 -0.00036
Li5 0.00019 0.00099 -0.00023
Na1 -0.00062 -0.00010 0.00014
Na2 -0.00394 0.00431 0.00016
Na3 -0.00002 0.00041 -0.00015
Na4 -0.00014 0.00012 -0.00121
Na5 0.00092 -0.00014 -0.00058
Na6 0.00093 -0.00051 0.00006
Na7 0.00173 0.00179 -0.00073
Na8 0.00140 0.00113 -0.00061
Na9 0.00122 -0.00024 0.00065
Na10 0.00029 -0.00006 -0.00005
Na11 -0.00585 -0.00235 -0.00365
Na12 -0.00119 0.00075 -0.00021
Na13 0.00018 0.00003 0.00015
Cl1 -0.00430 -0.00174 -0.00114
Cl2 -0.00363 0.00199 -0.00277
Cl3 -0.00072 -0.00030 -0.00018
Cl4 -0.00109 -0.00127 0.00127
Cl5 -0.00178 0.00066 0.00043
Cl6 -0.00167 -0.00095 0.00249
Cl7 -0.01077 0.00484 0.00492
Cl8 -0.00051 0.00036 0.00025
Cl9 0.00088 -0.00095 0.00093
Cl10 -0.00606 0.00062 -0.00394
Cl11 -0.00150 -0.00154 -0.00061
Cl12 -0.00059 -0.00043 0.00022
Cl13 -0.00501 -0.00218 0.00435
Cl14 -0.00011 -0.00032 -0.00072
Cl15 -0.00103 -0.00125 -0.00151
Cl16 -0.00066 -0.00075 -0.00015
Cl17 0.00159 0.00031 0.00182
Cl18 -0.00136 -0.00128 0.00145
Cl19 0.00027 0.00019 0.00046
Cl20 0.00219 0.00086 -0.00129
Cl21 0.00016 0.00338 -0.00046
Cl22 0.04724 -0.01486 -0.00854
Cl23 0.00186 -0.00050 0.00055
Cl24 0.00331 0.00190 0.00348
Cu1 -0.00062 0.00023 -0.00062
Cu2 -0.00488 -0.00545 0.00503
Cu3 -0.00081 -0.00073 -0.00166
Cu4 0.00270 -0.00014 0.00195
Ag1 0.00377 0.00104 0.00030
Ag2 -0.00871 0.00938 0.00154

Cl22 moved by 0.00001 0.01500 0.00000
Li1 -0.00264 -0.00060 0.00251
Li2 -0.00006 0.00336 -0.00001
Li3 0.00021 -0.00029 0.00002
Li4 0.00092 0.00079 -0.00036
Li5 -0.00029 0.00049 -0.00003
Na1 -0.00022 -0.00121 0.00029
Na2 -0.00519 0.01213 0.00051
Na3 0.00039 0.00134 0.00001
Na4 0.00001 -0.00004 -0.00112
Na5 -0.00003 -0.00050 -0.00030
Na6 0.00025 -0.00085 0.00048
Na7 0.00107 0.00181 -0.00061
Na8 0.00052 0.00125 -0.00053
Na9 0.00040 0.00012 0.00033
Na10 -0.00008 -0.00051 -0.00016
Na11 0.00108 0.00274 0.00116
Na12 -0.00088 -0.00134 -0.00059
Na13 0.00014 -0.00080 0.00048
Cl1 0.00201 0.00163 0.00193
Cl2 -0.00284 0.00018 -0.00185
Cl3 -0.00094 0.00038 -0.00019
Cl4 -0.00104 -0.00166 0.00130
Cl5 -0.00197 0.00090 0.00047
Cl6 0.00083 0.00097 -0.00108
Cl7 -0.00347 -0.00115 0.00136
Cl8 -0.00056 0.00095 0.00031
Cl9 0.00106 -0.00069 0.00101
Cl10 -0.00343 -0.00062 -0.00247
Cl11 0.00152 0.00073 -0.00032
Cl12 0.00013 0.00054 -0.00026
Cl13 -0.00149 -0.00260 0.00183
Cl14 0.00033 0.00007 -0.00110
Cl15 -0.00101 -0.00116 -0.00170
Cl16 0.00004 -0.00092 0.00000
Cl17 0.00111 0.00014 -0.00013
Cl18 -0.00152 -0.00064 0.00132
Cl19 -0.00126 -0.00108 -0.00191
Cl20 0.00125 0.00331 0.00176
Cl21 -0.00045 0.00612 -0.00131
Cl22 0.01562 -0.04106 -0.00387
Cl23 0.00171 0.00258 -0.00059
Cl24 0.00222 0.00430 0.00691
Cu1 0.00046 0.00137 -0.00030
Cu2 0.00214 0.00310 -0.00373
Cu3 -0.00091 -0.00236 -0.00211
Cu4 0.00191 -0.00120 0.00143
Ag1 0.00120 0.00182 0.00000
Ag2 -0.00826 0.00813 0.00121

Cl22 moved by -0.00001 -0.01500 0.00000
Li1 0.00132 0.00027 -0.00168
Li2 -0.00041 -0.00256 -0.00062
Li3 0.00005 0.00081 -0.00111
Li4 0.00049 0.00118 -0.00172
Li5 -0.00023 0.00143 -0.00040
Na1 0.00011 0.00085 -0.00023
Na2 0.00499 -0.01346 -0.00091
Na3 -0.00017 -0.00041 0.00087
Na4 0.00083 0.00032 -0.00049
Na5 -0.00011 0.00067 -0.00025
Na6 0.00002 0.00041 0.00007
Na7 0.00042 0.00104 -0.00078
Na8 0.00014 -0.00026 -0.00059
Na9 0.00026 0.00089 0.00093
Na10 0.00075 0.00044 0.00002
Na11 -0.00170 -0.00312 -0.00136
Na12 0.00015 0.00220 -0.00019
Na13 -0.00011 0.00124 0.00011
Cl1 -0.00313 -0.00029 -0.00049
Cl2 0.00306 -0.00119 0.00224
Cl3 -0.00087 -0.00102 0.00005
Cl4 -0.00135 -0.00064 0.00105
Cl5 -0.00158 0.00016 0.00058
Cl6 -0.00220 -0.00137 0.00232
Cl7 0.00421 -0.00183 -0.00152
Cl8 -0.00034 -0.00093 0.00018
Cl9 0.00135 -0.00166 0.00125
Cl10 0.00298 0.00090 0.00227
Cl11 -0.00126 -0.00132 -0.00061
Cl12 -0.00081 0.00049 0.00019
Cl13 0.00105 0.00114 -0.00051
Cl14 0.00019 -0.00031 -0.00061
Cl15 -0.00062 -0.00138 -0.00155
Cl16 -0.00011 -0.00033 -0.00067
Cl17 0.00064 0.00078 0.00224
Cl18 -0.00157 -0.00207 0.00159
Cl19 -0.00008 0.00116 0.00234
Cl20 0.00126 -0.00156 -0.00388
Cl21 -0.00106 -0.00404 0.00295
Cl22 -0.01544 0.04146 0.00590
Cl23 0.00084 -0.00314 0.00128
Cl24 -0.00006 -0.00340 -0.00605
Cu1 0.00017 -0.00037 0.00005
Cu2 -0.00230 -0.00304 -0.00019
Cu3 -0.00085 0.00039 -0.00052
Cu4 0.00202 -0.00011 0.00190
Ag1 0.00000 -0.00087 -0.00015
Ag2 0.00905 -0.00757 -0.00331

Cl22 moved by 0.00002 0.00218 0.01484
Li1 0.00109 0.00172 -0.00022
Li2 -0.00136 0.00002 -0.00038
Li3 -0.00009 0.00091 -0.00125
Li4 0.00009 0.00229 -0.00063
Li5 -0.00012 0.00107 -0.00074
Na1 -0.00001 -0.00031 0.00008
Na2 -0.00129 0.00170 0.00194
Na3 0.00017 -0.00023 -0.00175
Na4 0.00069 0.00038 -0.00250
Na5 0.00006 0.00021 0.00041
Na6 -0.00006 0.00003 0.00074
Na7 0.00078 0.00139 -0.00173
Na8 0.00059 0.00081 -0.00128
Na9 0.00063 -0.00032 0.00058
Na10 0.00036 -0.00007 -0.00103
Na11 0.00362 0.00214 0.00593
Na12 -0.00082 -0.00032 0.00030
Na13 0.00047 -0.00011 -0.00019
Cl1 0.00186 0.00211 0.00096
Cl2 0.00308 -0.00250 0.00101
Cl3 -0.00071 -0.00029 0.00037
Cl4 -0.00098 -0.00089 0.00244
Cl5 -0.00185 0.00074 0.00124
Cl6 -0.00118 0.00034 0.00204
Cl7 -0.00971 0.00419 0.00272
Cl8 -0.00046 0.00034 -0.00031
Cl9 0.00115 -0.00124 0.00121
Cl10 0.00020 -0.00063 -0.00129
Cl11 0.00009 0.00006 -0.00134
Cl12 0.00001 0.00048 -0.00047
Cl13 -0.00335 -0.00162 0.00246
Cl14 0.00018 -0.00044 -0.00048
Cl15 -0.00065 -0.00132 -0.00098
Cl16 -0.00003 -0.00028 0.00061
Cl17 0.00042 -0.00091 0.00561
Cl18 -0.00158 -0.00176 0.00232
Cl19 0.00552 -0.00251 0.01555
Cl20 0.00128 0.00376 0.00129
Cl21 -0.00042 0.00155 -0.00053
Cl22 0.01189 -0.01004 -0.05391
Cl23 0.00111 -0.00099 -0.00001
Cl24 0.00134 0.00564 0.00705
Cu1 0.00013 0.00017 -0.00094
Cu2 -0.01028 -0.00798 0.01268
Cu3 -0.00079 -0.00112 -0.00075
Cu4 0.00180 -0.00100 0.00116
Ag1 0.00081 0.00090 0.00208
Ag2 -0.00368 0.00389 -0.00007

Cl22 moved by -0.00002 -0.00218 -0.01484
Li1 -0.00241 -0.00207 0.00102
Li2 0.00071 0.00072 -0.00063
Li3 0.00035 -0.00041 0.00016
Li4 0.00132 -0.00030 -0.00144
Li5 -0.00040 0.00085 0.00032
Na1 -0.00011 -0.00004 -0.00001
Na2 0.00162 -0.00402 -0.00245
Na3 0.00004 0.00116 0.00263
Na4 0.00017 -0.00010 0.00090
Na5 -0.00021 -0.00004 -0.00098
Na6 0.00033 -0.00048 -0.00020
Na7 0.00070 0.00145 0.00034
Na8 0.00005 0.00018 0.00016
Na9 0.00003 0.00133 0.00069
Na10 0.00031 0.00000 0.00090
Na11 -0.00394 -0.00235 -0.00590
Na12 0.00009 0.00119 -0.00109
Na13 -0.00045 0.00057 0.00077
Cl1 -0.00297 -0.00078 0.00051
Cl2 -0.00286 0.00152 -0.00060
Cl3 -0.00109 -0.00035 -0.00050
Cl4 -0.00141 -0.00141 -0.00012
Cl5 -0.00170 0.00032 -0.00019
Cl6 -0.00019 -0.00070 -0.00080
Cl7 0.01027 -0.00705 -0.00286
Cl8 -0.00043 -0.00032 0.00080
Cl9 0.00126 -0.00111 0.00105
Cl10 -0.00067 0.00088 0.00106
Cl11 0.00013 -0.00066 0.00041
Cl12 -0.00068 0.00052 0.00041
Cl13 0.00295 0.00017 -0.00115
Cl14 0.00034 0.00020 -0.00123
Cl15 -0.00096 -0.00123 -0.00227
Cl16 -0.00003 -0.00097 -0.00129
Cl17 0.00134 0.00188 -0.00360
Cl18 -0.00151 -0.00096 0.00058
Cl19 -0.00670 0.00249 -0.01474
Cl20 0.00124 -0.00200 -0.00345
Cl21 -0.00109 0.00067 0.00212
Cl22 -0.01064 0.01157 0.05407
Cl23 0.00143 0.00039 0.00073
Cl24 0.00085 -0.00482 -0.00618
Cu1 0.00049 0.00084 0.00073
Cu2 0.00891 0.00737 -0.01493
Cu3 -0.00096 -0.00084 -0.00189
Cu4 0.00213 -0.00032 0.00216
Ag1 0.00039 0.00005 -0.00224
Ag2 0.00394 -0.00301 -0.00178

Cl23 moved by 0.01500 0.00000 0.00000
Li1 0.00486 -0.00334 -0.00097
Li2 0.00020 -0.00023 -0.00040
Li3 0.00051 -0.00077 -0.00341
Li4 0.00071 0.00090 -0.00150
Li5 -0.00166 0.00018 -0.00038
Na1 0.00054 0.00018 0.00029
Na2 0.00635 0.00286 -0.00561
Na3 0.00043 0.00052 0.00041
Na4 0.00077 0.00057 -0.00132
Na5 -0.00102 0.00040 -0.00047
Na6 -0.00266 -0.00041 0.00050
Na7 -0.00029 0.00169 -0.00112
Na8 0.00000 0.00056 -0.00065
Na9 -0.00104 -0.00010 0.00022
Na10 0.00098 0.00013 0.00016
Na11 0.00046 0.00038 -0.00065
Na12 0.00366 -0.00279 -0.00120
Na13 0.00618 0.00460 -0.00442
Cl1 0.00017 0.00073 0.00059
Cl2 0.00539 0.00368 0.00070
Cl3 0.00423 -0.00268 0.00272
Cl4 -0.00121 -0.00110 0.00139
Cl5 -0.00111 0.00076 0.00082
Cl6 -0.00075 -0.00038 0.00071
Cl7 0.00099 -0.00138 -0.00021
Cl8 0.00327 -0.00091 -0.00239
Cl9 0.00167 -0.00093 0.00126
Cl10 -0.00012 0.00005 0.00008
Cl11 0.01120 -0.00700 0.00665
Cl12 0.00378 0.00367 0.00021
Cl13 0.00028 -0.00135 0.00049
Cl14 0.00527 -0.00097 -0.00417
Cl15 -0.00008 -0.00129 -0.00166
Cl16 0.00000 -0.00085 -0.00001
Cl17 -0.00098 0.00096 0.00132
Cl18 -0.00271 -0.00158 0.00206
Cl19 -0.00085 0.00012 0.00040
Cl20 0.00073 0.00088 -0.00134
Cl21 -0.00214 0.00403 0.00373
Cl22 -0.00045 0.00094 0.00073
Cl23 -0.04809 -0.00383 0.00540
Cl24 0.00024 0.00004 0.00055
Cu1 0.00040 0.00041 -0.00020
Cu2 -0.00001 -0.00002 -0.00189
Cu3 0.00155 0.00236 0.00053
Cu4 0.00050 -0.00020 0.00227
Ag1 -0.00077 0.00059 0.00062
Ag2 0.00062 -0.00006 -0.00081

Cl23 moved by -0.01500 0.00000 0.00000
Li1 -0.00594 0.00266 0.00168
Li2 -0.00069 0.00103 -0.00022
Li3 -0.00035 0.00124 0.00223
Li4 0.00072 0.00110 -0.00057
Li5 0.00115 0.00174 -0.00004
Na1 -0.00068 -0.00053 -0.00023
Na2 -0.00620 -0.00538 0.00543
Na3 -0.00020 0.00042 0.00046
Na4 0.00007 -0.00029 -0.00029
Na5 0.00088 -0.00023 -0.00009
Na6 0.00295 -0.00003 0.00005
Na7 0.00178 0.00117 -0.00027
Na8 0.00066 0.00043 -0.00047
Na9 0.00170 0.00110 0.00104
Na10 -0.00029 -0.00020 -0.00029
Na11 -0.00112 -0.00076 0.00041
Na12 -0.00451 0.00390 0.00048
Na13 -0.00600 -0.00393 0.00477
Cl1 -0.00125 0.00062 0.00087
Cl2 -0.00525 -0.00478 -0.00030
Cl3 -0.00612 0.00210 -0.00292
Cl4 -0.00117 -0.00120 0.00097
Cl5 -0.00243 0.00030 0.00023
Cl6 -0.00061 0.00000 0.00052
Cl7 -0.00028 -0.00154 0.00007
Cl8 -0.00422 0.00095 0.00294
Cl9 0.00073 -0.00142 0.00099
Cl10 -0.00035 0.00021 -0.00029
Cl11 -0.01078 0.00628 -0.00742
Cl12 -0.00438 -0.00259 -0.00028
Cl13 -0.00073 -0.00010 0.00082
Cl14 -0.00465 0.00070 0.00238
Cl15 -0.00155 -0.00124 -0.00159
Cl16 -0.00008 -0.00040 -0.00067
Cl17 0.00273 0.00004 0.00085
Cl18 -0.00038 -0.00115 0.00088
Cl19 -0.00047 -0.00006 0.00010
Cl20 0.00180 0.00083 -0.00086
Cl21 0.00062 -0.00188 -0.00217
Cl22 0.00073 0.00007 0.00117
Cl23 0.05022 0.00321 -0.00518
Cl24 0.00193 0.00089 0.00043
Cu1 0.00021 0.00058 -0.00005
Cu2 -0.00018 -0.00005 -0.00203
Cu3 -0.00304 -0.00405 -0.00270
Cu4 0.00344 -0.00112 0.00105
Ag1 0.00197 0.00037 -0.00077
Ag2 -0.00041 0.00099 -0.00111

Cl23 moved by 0.00001 0.01500 0.00000
Li1 -0.00199 0.00495 0.00132
Li2 -0.00043 -0.00167 -0.00030
Li3 -0.00052 0.00280 -0.00157
Li4 -0.00002 0.00035 -0.00169
Li5 0.00001 0.00159 -0.00018
Na1 0.00046 0.00045 -0.00045
Na2 0.00467 0.00467 -0.00554
Na3 0.00026 -0.00087 0.00067
Na4 0.00076 -0.00035 -0.00005
Na5 -0.00022 -0.00019 -0.00061
Na6 0.00018 0.00099 0.00034
Na7 0.00063 0.00126 -0.00110
Na8 0.00021 0.00008 -0.00046
Na9 0.00045 0.00100 0.00062
Na10 0.00064 0.00086 -0.00082
Na11 0.00000 -0.00064 0.00044
Na12 -0.00489 0.00868 0.00110
Na13 0.00402 0.00619 -0.00411
Cl1 -0.00065 0.00173 0.00078
Cl2 0.00383 0.00140 0.00058
Cl3 -0.00319 -0.00047 -0.00141
Cl4 -0.00092 -0.00052 0.00109
Cl5 -0.00163 0.00006 0.00087
Cl6 -0.00074 0.00021 0.00055
Cl7 0.00057 -0.00131 -0.00030
Cl8 -0.00144 -0.00087 0.00106
Cl9 0.00154 -0.00142 0.00153
Cl10 -0.00008 0.00069 -0.00018
Cl11 -0.00290 -0.00110 -0.00238
Cl12 0.00262 0.00204 0.00026
Cl13 -0.00055 0.00049 0.00051
Cl14 -0.00097 -0.00122 0.00007
Cl15 -0.00071 -0.00093 -0.00198
Cl16 -0.00023 -0.00046 -0.00023
Cl17 0.00087 0.00862 0.00850
Cl18 -0.00165 -0.00222 0.00017
Cl19 -0.00088 0.00071 0.00004
Cl20 0.00119 0.00038 -0.00113
Cl21 -0.00063 0.00733 0.00789
Cl22 0.00033 0.00334 -0.00015
Cl23 -0.00228 -0.04820 -0.00102
Cl24 0.00113 0.00540 -0.00076
Cu1 -0.00016 0.00023 -0.00061
Cu2 -0.00027 -0.00045 -0.00128
Cu3 0.00156 -0.00053 -0.00111
Cu4 0.00181 -0.00124 0.00189
Ag1 0.00041 -0.00031 0.00033
Ag2 -0.00021 -0.00153 -0.00116

Cl23 moved by -0.00001 -0.01500 0.00000
Li1 0.00110 -0.00571 -0.00063
Li2 -0.00003 0.00246 -0.00033
Li3 0.00075 -0.00231 0.00046
Li4 0.00143 0.00165 -0.00039
Li5 -0.00053 0.00034 -0.00026
Na1 -0.00058 -0.00080 0.00051
Na2 -0.00456 -0.00704 0.00532
Na3 -0.00005 0.00180 0.00021
Na4 0.00009 0.00064 -0.00156
Na5 0.00008 0.00038 0.00006
Na6 0.00009 -0.00144 0.00021
Na7 0.00086 0.00158 -0.00030
Na8 0.00045 0.00090 -0.00067
Na9 0.00021 0.00000 0.00065
Na10 0.00004 -0.00093 0.00068
Na11 -0.00068 0.00026 -0.00068
Na12 0.00373 -0.00727 -0.00173
Na13 -0.00375 -0.00558 0.00446
Cl1 -0.00044 -0.00039 0.00068
Cl2 -0.00364 -0.00241 -0.00018
Cl3 0.00140 -0.00019 0.00128
Cl4 -0.00147 -0.00178 0.00126
Cl5 -0.00192 0.00101 0.00018
Cl6 -0.00062 -0.00059 0.00068
Cl7 0.00012 -0.00160 0.00015
Cl8 0.00057 0.00088 -0.00058
Cl9 0.00086 -0.00093 0.00073
Cl10 -0.00038 -0.00042 -0.00003
Cl11 0.00309 0.00058 0.00144
Cl12 -0.00324 -0.00103 -0.00033
Cl13 0.00012 -0.00193 0.00081
Cl14 0.00146 0.00099 -0.00176
Cl15 -0.00091 -0.00161 -0.00126
Cl16 0.00017 -0.00078 -0.00045
Cl17 0.00088 -0.00785 -0.00658
Cl18 -0.00144 -0.00052 0.00276
Cl19 -0.00044 -0.00065 0.00046
Cl20 0.00133 0.00133 -0.00107
Cl21 -0.00088 -0.00508 -0.00619
Cl22 -0.00006 -0.00238 0.00208
Cl23 0.00480 0.04750 0.00175
Cl24 0.00103 -0.00435 0.00170
Cu1 0.00078 0.00075 0.00037
Cu2 0.00010 0.00037 -0.00265
Cu3 -0.00323 -0.00150 -0.00146
Cu4 0.00211 -0.00007 0.00144
Ag1 0.00079 0.00126 -0.00048
Ag2 0.00041 0.00246 -0.00077

Cl23 moved by 0.00002 0.00218 0.01484
Li1 -0.00091 0.00035 0.00395
Li2 -0.00088 -0.00018 0.00064
Li3 -0.00237 -0.00057 -0.00117
Li4 0.00049 0.00104 -0.00319
Li5 -0.00024 0.00132 -0.00122
Na1 0.00003 -0.00027 -0.00190
Na2 -0.00616 -0.00642 0.00770
Na3 0.00073 -0.00005 0.00017
Na4 0.00003 0.00096 -0.00133
Na5 -0.00016 -0.00037 -0.00042
Na6 -0.00016 -0.00011 0.00204
Na7 0.00081 0.00087 -0.00080
Na8 0.00031 0.00049 -0.00104
Na9 -0.00003 0.00047 -0.00065
Na10 0.00092 -0.00051 -0.00183
Na11 -0.00013 0.00039 -0.00087
Na12 -0.00264 0.00369 0.00233
Na13 -0.00285 -0.00240 0.00514
Cl1 -0.00037 0.00095 0.00029
Cl2 0.00177 0.00061 -0.00110
Cl3 0.00171 -0.00190 0.00016
Cl4 -0.00080 -0.00086 0.00142
Cl5 -0.00147 0.00083 0.00159
Cl6 -0.00069 -0.00021 0.00124
Cl7 0.00073 -0.00179 0.00037
Cl8 -0.00268 0.00060 0.00134
Cl9 0.00125 -0.00107 0.00244
Cl10 0.00005 0.00021 0.00014
Cl11 0.00931 -0.00624 0.00278
Cl12 0.00109 0.00153 -0.00091
Cl13 -0.00062 -0.00038 -0.00021
Cl14 -0.00353 0.00053 0.00064
Cl15 -0.00079 -0.00162 -0.00147
Cl16 -0.00016 -0.00052 0.00047
Cl17 0.00080 0.00934 0.00656
Cl18 -0.00186 -0.00310 0.00898
Cl19 -0.00064 -0.00001 0.00100
Cl20 0.00107 0.00050 0.00081
Cl21 -0.00089 0.01194 0.01037
Cl22 -0.00002 0.00000 0.00055
Cl23 0.00569 -0.00868 -0.04583
Cl24 0.00103 -0.00041 -0.00041
Cu1 0.00016 0.00035 -0.00113
Cu2 -0.00017 0.00002 -0.00225
Cu3 0.00199 0.00052 0.00141
Cu4 0.00129 -0.00029 0.00232
Ag1 0.00009 0.00077 0.00068
Ag2 -0.00016 -0.00033 0.00021

Cl23 moved by -0.00002 -0.00218 -0.01484
Li1 -0.00036 -0.00073 -0.00312
Li2 0.00042 0.00097 -0.00127
Li3 0.00248 0.00100 -0.00012
Li4 0.00091 0.00095 0.00112
Li5 -0.00027 0.00061 0.00079
Na1 -0.00015 -0.00007 0.00196
Na2 0.00620 0.00387 -0.00798
Na3 -0.00051 0.00099 0.00069
Na4 0.00082 -0.00069 -0.00029
Na5 0.00002 0.00055 -0.00013
Na6 0.00044 -0.00033 -0.00150
Na7 0.00068 0.00198 -0.00060
Na8 0.00035 0.00049 -0.00009
Na9 0.00070 0.00054 0.00192
Na10 -0.00025 0.00045 0.00170
Na11 -0.00055 -0.00078 0.00063
Na12 0.00187 -0.00279 -0.00314
Na13 0.00304 0.00301 -0.00465
Cl1 -0.00072 0.00040 0.00117
Cl2 -0.00151 -0.00159 0.00152
Cl3 -0.00352 0.00126 -0.00028
Cl4 -0.00160 -0.00144 0.00094
Cl5 -0.00208 0.00024 -0.00054
Cl6 -0.00068 -0.00017 -0.00001
Cl7 -0.00004 -0.00112 -0.00052
Cl8 0.00175 -0.00058 -0.00084
Cl9 0.00115 -0.00129 -0.00019
Cl10 -0.00052 0.00005 -0.00035
Cl11 -0.00898 0.00558 -0.00372
Cl12 -0.00177 -0.00054 0.00084
Cl13 0.00018 -0.00107 0.00153
Cl14 0.00409 -0.00078 -0.00236
Cl15 -0.00084 -0.00092 -0.00177
Cl16 0.00009 -0.00073 -0.00115
Cl17 0.00096 -0.00861 -0.00454
Cl18 -0.00122 0.00044 -0.00627
Cl19 -0.00068 0.00008 -0.00051
Cl20 0.00144 0.00119 -0.00298
Cl21 -0.00063 -0.00950 -0.00862
Cl22 0.00030 0.00101 0.00134
Cl23 -0.00359 0.00797 0.04621
Cl24 0.00114 0.00134 0.00140
Cu1 0.00047 0.00063 0.00089
Cu2 -0.00001 -0.00010 -0.00166
Cu3 -0.00314 -0.00222 -0.00353
Cu4 0.00265 -0.00103 0.00099
Ag1 0.00111 0.00018 -0.00082
Ag2 0.00036 0.00126 -0.00212

Cl24 moved by 0.01500 0.00000 0.00000
Li1 0.00002 -0.00063 0.00054
Li2 0.00132 0.00209 0.00016
Li3 0.00057 -0.00008 -0.00060
Li4 0.00082 0.00096 -0.00107
Li5 -0.00124 0.00127 -0.00060
Na1 0.00027 -0.00016 -0.00012
Na2 0.00037 -0.00118 -0.00020
Na3 0.00867 0.00665 -0.00686
Na4 0.00533 0.00200 0.00380
Na5 -0.00093 -0.00043 -0.00019
Na6 -0.00078 -0.00002 0.00068
Na7 -0.00032 0.00162 -0.00019
Na8 -0.00045 0.00008 -0.00058
Na9 -0.00004 0.00056 0.00053
Na10 0.00057 0.00001 -0.00008
Na11 -0.00016 -0.00022 -0.00027
Na12 0.00627 0.00575 -0.00620
Na13 0.00626 -0.00596 -0.00118
Cl1 0.00695 -0.00077 -0.00271
Cl2 0.00060 -0.00078 -0.00006
Cl3 0.00249 0.00175 0.00049
Cl4 0.00225 -0.00349 0.00436
Cl5 -0.00163 0.00043 0.00074
Cl6 -0.00060 -0.00012 0.00080
Cl7 0.00036 -0.00154 0.00012
Cl8 -0.00003 0.00018 0.00006
Cl9 0.00135 -0.00130 0.00116
Cl10 -0.00046 0.00001 -0.00077
Cl11 0.00007 -0.00039 -0.00028
Cl12 0.00484 -0.00297 0.00137
Cl13 0.00455 0.00371 0.00042
Cl14 0.00061 -0.00008 -0.00112
Cl15 0.00254 -0.00186 -0.00312
Cl16 0.00033 -0.00048 -0.00057
Cl17 -0.00023 0.00023 0.00114
Cl18 -0.00243 -0.00138 0.00150
Cl19 -0.00168 0.00017 -0.00011
Cl20 0.00113 0.00081 -0.00100
Cl21 -0.00191 -0.00007 0.00222
Cl22 -0.00209 0.00163 0.00102
Cl23 0.00042 -0.00024 0.00029
Cl24 -0.04963 -0.00932 0.00206
Cu1 0.00082 0.00078 -0.00068
Cu2 0.00027 0.00002 -0.00201
Cu3 -0.00039 -0.00040 -0.00158
Cu4 -0.00056 -0.00097 0.00150
Ag1 -0.00086 0.00131 -0.00031
Ag2 0.00638 0.00279 0.00753

Cl24 moved by -0.01500 0.00000 0.00000
Li1 -0.00131 0.00030 0.00028
Li2 -0.00190 -0.00113 -0.00075
Li3 -0.00033 0.00059 -0.00049
Li4 0.00060 0.00103 -0.00100
Li5 0.00073 0.00067 0.00018
Na1 -0.00040 -0.00019 0.00018
Na2 -0.00006 -0.00110 -0.00027
Na3 -0.00822 -0.00540 0.00737
Na4 -0.00462 -0.00183 -0.00570
Na5 0.00079 0.00061 -0.00037
Na6 0.00105 -0.00042 -0.00013
Na7 0.00181 0.00123 -0.00120
Na8 0.00111 0.00090 -0.00054
Na9 0.00070 0.00044 0.00073
Na10 0.00012 -0.00008 -0.00006
Na11 -0.00050 -0.00016 0.00003
Na12 -0.00715 -0.00516 0.00573
Na13 -0.00604 0.00606 0.00169
Cl1 -0.00821 0.00216 0.00426
Cl2 -0.00035 -0.00022 0.00046
Cl3 -0.00433 -0.00244 -0.00064
Cl4 -0.00470 0.00125 -0.00208
Cl5 -0.00191 0.00064 0.00030
Cl6 -0.00075 -0.00026 0.00043
Cl7 0.00034 -0.00138 -0.00027
Cl8 -0.00085 -0.00016 0.00044
Cl9 0.00105 -0.00105 0.00110
Cl10 -0.00003 0.00025 0.00055
Cl11 0.00016 -0.00021 -0.00065
Cl12 -0.00544 0.00390 -0.00140
Cl13 -0.00493 -0.00507 0.00089
Cl14 -0.00010 -0.00016 -0.00059
Cl15 -0.00411 -0.00070 -0.00016
Cl16 -0.00040 -0.00077 -0.00011
Cl17 0.00198 0.00067 0.00099
Cl18 -0.00066 -0.00132 0.00143
Cl19 0.00036 -0.00011 0.00063
Cl20 0.00139 0.00090 -0.00119
Cl21 0.00039 0.00227 -0.00064
Cl22 0.00239 -0.00066 0.00086
Cl23 0.00212 -0.00034 0.00041
Cl24 0.05169 0.01034 -0.00118
Cu1 -0.00021 0.00021 0.00044
Cu2 -0.00046 -0.00009 -0.00190
Cu3 -0.00134 -0.00155 -0.00105
Cu4 0.00449 -0.00034 0.00183
Ag1 0.00207 -0.00037 0.00015
Ag2 -0.00599 -0.00173 -0.00899

Cl24 moved by 0.00001 0.01500 0.00000
Li1 -0.00063 -0.00198 -0.00022
Li2 0.00055 0.00222 -0.00077
Li3 0.00024 -0.00184 -0.00077
Li4 0.00103 0.00177 -0.00146
Li5 -0.00046 0.00067 -0.00070
Na1 -0.00047 -0.00046 -0.00019
Na2 -0.00003 -0.00228 0.00015
Na3 0.00631 0.00743 -0.00590
Na4 0.00217 0.00320 0.00147
Na5 0.00003 0.00054 -0.00025
Na6 0.00008 -0.00090 0.00050
Na7 0.00074 0.00085 -0.00046
Na8 0.00056 0.00101 -0.00060
Na9 0.00034 0.00006 0.00080
Na10 0.00022 -0.00116 0.00034
Na11 -0.00070 -0.00043 -0.00029
Na12 0.00494 0.00750 -0.00633
Na13 -0.00476 0.00874 0.00193
Cl1 -0.00190 -0.00069 0.00134
Cl2 -0.00010 0.00063 0.00027
Cl3 0.00193 0.00100 0.00041
Cl4 -0.00348 -0.00076 -0.00061
Cl5 -0.00182 0.00124 0.00055
Cl6 -0.00065 -0.00066 0.00094
Cl7 -0.00015 -0.00124 -0.00017
Cl8 -0.00023 0.00031 -0.00013
Cl9 0.00094 -0.00109 0.00118
Cl10 -0.00048 -0.00040 -0.00017
Cl11 -0.00016 0.00030 -0.00062
Cl12 -0.00158 0.00015 -0.00099
Cl13 0.00319 0.00175 0.00068
Cl14 0.00021 0.00093 -0.00087
Cl15 -0.00155 -0.00209 -0.00103
Cl16 0.00010 -0.00042 -0.00068
Cl17 0.00096 0.00767 -0.00091
Cl18 -0.00147 0.00172 0.00412
Cl19 -0.00045 -0.00097 0.00022
Cl20 0.00128 0.00146 -0.00122
Cl21 -0.00116 0.00056 0.00006
Cl22 -0.00129 0.00436 0.00572
Cl23 0.00085 0.00453 -0.00122
Cl24 -0.00887 -0.04494 0.00463
Cu1 0.00048 0.00017 0.00051
Cu2 0.00043 0.00037 -0.00282
Cu3 -0.00032 -0.00118 -0.00044
Cu4 0.00189 0.00037 0.00188
Ag1 0.00036 0.00053 -0.00052
Ag2 0.00289 0.00144 0.00261

Cl24 moved by -0.00001 -0.01500 0.00000
Li1 -0.00069 0.00165 0.00104
Li2 -0.00126 -0.00109 0.00021
Li3 0.00003 0.00235 -0.00032
Li4 0.00039 0.00021 -0.00061
Li5 -0.00005 0.00125 0.00028
Na1 0.00035 0.00011 0.00025
Na2 0.00035 0.00000 -0.00063
Na3 -0.00583 -0.00638 0.00651
Na4 -0.00136 -0.00289 -0.00313
Na5 -0.00017 -0.00037 -0.00030
Na6 0.00020 0.00045 0.00004
Na7 0.00075 0.00200 -0.00094
Na8 0.00009 -0.00002 -0.00053
Na9 0.00033 0.00094 0.00047
Na10 0.00045 0.00110 -0.00047
Na11 0.00003 0.00006 0.00005
Na12 -0.00595 -0.00679 0.00586
Na13 0.00529 -0.00886 -0.00148
Cl1 0.00084 0.00202 0.00010
Cl2 0.00033 -0.00162 0.00014
Cl3 -0.00376 -0.00164 -0.00055
Cl4 0.00108 -0.00155 0.00295
Cl5 -0.00173 -0.00018 0.00050
Cl6 -0.00071 0.00028 0.00030
Cl7 0.00084 -0.00167 0.00002
Cl8 -0.00066 -0.00029 0.00062
Cl9 0.00147 -0.00126 0.00108
Cl10 0.00002 0.00066 -0.00003
Cl11 0.00040 -0.00090 -0.00031
Cl12 0.00090 0.00089 0.00093
Cl13 -0.00359 -0.00319 0.00064
Cl14 0.00031 -0.00117 -0.00084
Cl15 -0.00009 -0.00044 -0.00221
Cl16 -0.00017 -0.00084 0.00000
Cl17 0.00080 -0.00656 0.00296
Cl18 -0.00162 -0.00447 -0.00126
Cl19 -0.00086 0.00103 0.00031
Cl20 0.00124 0.00024 -0.00098
Cl21 -0.00034 0.00166 0.00151
Cl22 0.00156 -0.00334 -0.00373
Cl23 0.00170 -0.00522 0.00198
Cl24 0.01082 0.04610 -0.00359
Cu1 0.00015 0.00082 -0.00075
Cu2 -0.00061 -0.00043 -0.00111
Cu3 -0.00143 -0.00079 -0.00220
Cu4 0.00205 -0.00169 0.00144
Ag1 0.00084 0.00042 0.00037
Ag2 -0.00269 -0.00058 -0.00453

Cl24 moved by 0.00002 0.00218 0.01484
Li1 -0.00045 -0.00056 0.00113
Li2 -0.00079 0.00119 0.00271
Li3 -0.00026 -0.00014 0.00018
Li4 0.00099 0.00017 -0.00277
Li5 -0.00039 0.00057 -0.00040
Na1 0.00009 -0.00020 -0.00115
Na2 0.00049 -0.00165 -0.00034
Na3 -0.00487 -0.00347 0.00686
Na4 0.00501 0.00314 0.00730
Na5 -0.00025 0.00001 -0.00100
Na6 -0.00017 -0.00006 0.00080
Na7 0.00034 0.00158 0.00006
Na8 0.00024 0.00053 -0.00127
Na9 0.00032 0.00057 0.00013
Na10 0.00073 -0.00028 -0.00036
Na11 -0.00043 0.00003 -0.00137
Na12 -0.00662 -0.00577 0.00792
Na13 -0.00122 0.00217 0.00281
Cl1 -0.00391 0.00123 0.00122
Cl2 0.00014 -0.00018 -0.00031
Cl3 0.00034 0.00044 -0.00102
Cl4 0.00146 -0.00300 0.00242
Cl5 -0.00154 0.00048 0.00066
Cl6 -0.00036 0.00009 0.00155
Cl7 -0.00005 -0.00120 0.00065
Cl8 -0.00055 -0.00022 0.00054
Cl9 0.00128 -0.00108 0.00177
Cl10 -0.00105 -0.00007 -0.00031
Cl11 0.00016 -0.00035 -0.00034
Cl12 0.00318 -0.00267 -0.00037
Cl13 0.00246 0.00212 -0.00130
Cl14 0.00013 0.00029 -0.00136
Cl15 -0.00284 -0.00090 -0.00139
Cl16 -0.00020 -0.00097 -0.00003
Cl17 0.00091 -0.00076 0.00024
Cl18 -0.00163 0.00176 0.00394
Cl19 -0.00039 -0.00084 0.00685
Cl20 0.00128 0.00080 -0.00031
Cl21 -0.00122 -0.00192 0.00610
Cl22 -0.00307 0.00756 0.00737
Cl23 0.00127 -0.00080 -0.00061
Cl24 0.00110 -0.00210 -0.05415
Cu1 0.00009 0.00106 -0.00085
Cu2 -0.00029 0.00022 -0.00418
Cu3 -0.00099 -0.00021 -0.00116
Cu4 0.00163 -0.00034 0.00310
Ag1 0.00054 0.00015 -0.00049
Ag2 0.00938 0.00361 0.01050

Cl24 moved by -0.00002 -0.00218 -0.01484
Li1 -0.00085 0.00023 -0.00031
Li2 0.00028 -0.00036 -0.00333
Li3 0.00052 0.00065 -0.00127
Li4 0.00041 0.00182 0.00069
Li5 -0.00012 0.00136 -0.00004
Na1 -0.00020 -0.00015 0.00121
Na2 -0.00017 -0.00064 -0.00013
Na3 0.00533 0.00463 -0.00611
Na4 -0.00465 -0.00311 -0.00950
Na5 0.00011 0.00017 0.00045
Na6 0.00045 -0.00038 -0.00025
Na7 0.00115 0.00127 -0.00146
Na8 0.00042 0.00045 0.00015
Na9 0.00034 0.00043 0.00114
Na10 -0.00005 0.00022 0.00022
Na11 -0.00025 -0.00041 0.00113
Na12 0.00564 0.00636 -0.00853
Na13 0.00128 -0.00176 -0.00220
Cl1 0.00280 0.00012 0.00022
Cl2 0.00010 -0.00082 0.00071
Cl3 -0.00212 -0.00107 0.00090
Cl4 -0.00387 0.00072 -0.00005
Cl5 -0.00201 0.00059 0.00039
Cl6 -0.00101 -0.00047 -0.00032
Cl7 0.00074 -0.00171 -0.00080
Cl8 -0.00035 0.00024 -0.00006
Cl9 0.00113 -0.00127 0.00049
Cl10 0.00057 0.00033 0.00006
Cl11 0.00007 -0.00025 -0.00060
Cl12 -0.00382 0.00365 0.00029
Cl13 -0.00288 -0.00355 0.00259
Cl14 0.00038 -0.00053 -0.00035
Cl15 0.00123 -0.00164 -0.00185
Cl16 0.00013 -0.00028 -0.00064
Cl17 0.00084 0.00166 0.00189
Cl18 -0.00146 -0.00454 -0.00106
Cl19 -0.00092 0.00092 -0.00650
Cl20 0.00124 0.00091 -0.00187
Cl21 -0.00030 0.00404 -0.00442
Cl22 0.00329 -0.00639 -0.00536
Cl23 0.00127 0.00022 0.00131
Cl24 0.00092 0.00303 0.05493
Cu1 0.00054 -0.00008 0.00060
Cu2 0.00013 -0.00029 0.00025
Cu3 -0.00076 -0.00175 -0.00146
Cu4 0.00230 -0.00097 0.00022
Ag1 0.00066 0.00081 0.00035
Ag2 -0.00847 -0.00243 -0.01170

Cu1 moved by 0.01500 0.00000 0.00000
Li1 0.00056 0.00024 0.00115
Li2 -0.00218 -0.00047 -0.00066
Li3 -0.00203 0.00071 -0.00114
Li4 0.00187 0.00000 -0.00140
Li5 0.00107 -0.00009 -0.00055
Na1 -0.00209 0.00050 0.00079
Na2 -0.00192 -0.00203 -0.00074
Na3 0.00183 -0.00022 0.00142
Na4 -0.00124 0.00037 -0.00007
Na5 0.00018 0.00020 -0.00029
Na6 0.00051 -0.00035 0.00019
Na7 0.00248 0.00141 -0.00182
Na8 0.00206 0.00185 -0.00069
Na9 0.00220 -0.00043 0.00152
Na10 0.00236 0.00111 0.00031
Na11 0.00159 -0.00082 -0.00138
Na12 -0.00099 0.00057 -0.00056
Na13 0.00037 0.00029 0.00036
Cl1 -0.00058 0.00033 0.00116
Cl2 0.00085 -0.00016 0.00008
Cl3 -0.00075 0.00005 0.00046
Cl4 0.02734 0.02043 -0.03087
Cl5 -0.00274 0.00330 0.00171
Cl6 0.00016 -0.00033 0.00051
Cl7 -0.00002 -0.00389 -0.00155
Cl8 0.00011 0.00029 -0.00002
Cl9 0.00032 -0.00099 0.00093
Cl10 -0.00154 -0.00038 0.00037
Cl11 -0.00084 0.00000 -0.00039
Cl12 -0.00072 0.00040 0.00011
Cl13 -0.00074 -0.00058 0.00057
Cl14 -0.00065 -0.00027 -0.00061
Cl15 -0.00138 -0.00122 -0.00166
Cl16 -0.00242 -0.00067 -0.00025
Cl17 0.00038 -0.00054 -0.00101
Cl18 -0.00109 -0.00150 0.00108
Cl19 -0.00080 0.00095 0.00162
Cl20 0.03545 0.02823 -0.02839
Cl21 -0.00092 0.00044 0.00115
Cl22 0.00107 0.00065 0.00075
Cl23 0.00136 -0.00077 0.00026
Cl24 0.00160 0.00064 0.00023
Cu1 -0.06182 -0.04935 0.06004
Cu2 -0.00278 0.00160 -0.00300
Cu3 -0.00029 -0.00073 -0.00155
Cu4 0.00247 -0.00050 0.00143
Ag1 0.00192 0.00116 0.00143
Ag2 0.00044 0.00057 -0.00103

Cu1 moved by -0.01500 0.00000 0.00000
Li1 -0.00186 -0.00056 -0.00032
Li2 0.00168 0.00125 0.00001
Li3 0.00229 -0.00020 0.00006
Li4 -0.00045 0.00196 -0.00068
Li5 -0.00159 0.00203 0.00012
Na1 0.00200 -0.00087 -0.00074
Na2 0.00227 -0.00024 0.00029
Na3 -0.00158 0.00114 -0.00053
Na4 0.00206 -0.00007 -0.00153
Na5 -0.00032 -0.00003 -0.00027
Na6 -0.00023 -0.00009 0.00036
Na7 -0.00098 0.00141 0.00043
Na8 -0.00141 -0.00088 -0.00040
Na9 -0.00157 0.00146 -0.00027
Na10 -0.00168 -0.00117 -0.00048
Na11 -0.00227 0.00047 0.00112
Na12 0.00025 0.00029 -0.00022
Na13 -0.00033 0.00016 0.00023
Cl1 -0.00051 0.00103 0.00033
Cl2 -0.00061 -0.00084 0.00034
Cl3 -0.00105 -0.00071 -0.00060
Cl4 -0.03016 -0.02380 0.03478
Cl5 -0.00079 -0.00228 -0.00070
Cl6 -0.00151 -0.00004 0.00072
Cl7 0.00077 0.00103 0.00143
Cl8 -0.00101 -0.00028 0.00051
Cl9 0.00209 -0.00136 0.00134
Cl10 0.00109 0.00066 -0.00058
Cl11 0.00110 -0.00061 -0.00055
Cl12 0.00005 0.00061 -0.00017
Cl13 0.00029 -0.00087 0.00074
Cl14 0.00117 0.00002 -0.00110
Cl15 -0.00027 -0.00132 -0.00160
Cl16 0.00236 -0.00058 -0.00043
Cl17 0.00134 0.00142 0.00308
Cl18 -0.00200 -0.00121 0.00183
Cl19 -0.00058 -0.00082 -0.00108
Cl20 -0.03181 -0.02488 0.02454
Cl21 -0.00060 0.00178 0.00043
Cl22 -0.00079 0.00035 0.00116
Cl23 0.00118 0.00017 0.00044
Cl24 0.00057 0.00031 0.00074
Cu1 0.06177 0.04976 -0.06014
Cu2 0.00260 -0.00170 -0.00095
Cu3 -0.00146 -0.00123 -0.00107
Cu4 0.00147 -0.00081 0.00188
Ag1 -0.00073 -0.00023 -0.00161
Ag2 -0.00023 0.00035 -0.00089

Cu1 moved by 0.00001 0.01500 0.00000
Li1 -0.00038 -0.00034 0.00098
Li2 -0.00110 -0.00055 -0.00084
Li3 0.00090 0.00127 0.00143
Li4 -0.00018 0.00306 -0.00074
Li5 -0.00174 0.00323 0.00032
Na1 0.00048 0.00257 -0.00122
Na2 -0.00060 -0.00214 -0.00110
Na3 -0.00056 -0.00046 -0.00047
Na4 0.00081 0.00243 -0.00184
Na5 0.00009 0.00080 -0.00033
Na6 0.00011 -0.00020 0.00039
Na7 0.00056 -0.00077 0.00022
Na8 0.00148 0.00082 -0.00026
Na9 -0.00067 -0.00032 -0.00066
Na10 0.00143 0.00048 0.00044
Na11 -0.00044 -0.00238 0.00037
Na12 -0.00025 0.00104 -0.00043
Na13 0.00002 0.00084 0.00024
Cl1 -0.00072 0.00021 0.00102
Cl2 0.00036 0.00036 -0.00052
Cl3 -0.00085 -0.00154 -0.00066
Cl4 0.01985 0.02432 -0.02832
Cl5 0.00046 -0.00239 -0.00023
Cl6 -0.00095 -0.00084 0.00086
Cl7 0.00018 -0.00118 0.00071
Cl8 -0.00015 -0.00038 0.00095
Cl9 0.00186 -0.00204 0.00156
Cl10 -0.00005 -0.00012 -0.00049
Cl11 -0.00056 0.00013 -0.00018
Cl12 -0.00033 0.00009 0.00007
Cl13 -0.00040 -0.00027 0.00044
Cl14 0.00063 -0.00022 -0.00128
Cl15 -0.00069 -0.00180 -0.00135
Cl16 -0.00023 0.00059 -0.00047
Cl17 0.00018 0.00138 0.00033
Cl18 -0.00216 -0.00312 0.00154
Cl19 -0.00090 -0.00099 -0.00030
Cl20 0.02906 0.03108 -0.02699
Cl21 -0.00072 0.00023 0.00076
Cl22 0.00041 0.00137 0.00049
Cl23 0.00119 -0.00056 0.00025
Cl24 0.00138 0.00015 0.00110
Cu1 -0.04952 -0.05630 0.05429
Cu2 0.00058 0.00210 0.00012
Cu3 -0.00061 -0.00060 -0.00144
Cu4 0.00202 -0.00001 0.00145
Ag1 0.00085 0.00026 0.00059
Ag2 -0.00011 0.00072 -0.00082

Cu1 moved by -0.00001 -0.01500 0.00000
Li1 -0.00093 0.00001 -0.00015
Li2 0.00061 0.00133 0.00019
Li3 -0.00063 -0.00075 -0.00249
Li4 0.00161 -0.00111 -0.00135
Li5 0.00120 -0.00126 -0.00073
Na1 -0.00057 -0.00294 0.00125
Na2 0.00093 -0.00013 0.00066
Na3 0.00079 0.00141 0.00136
Na4 0.00001 -0.00214 0.00025
Na5 -0.00023 -0.00063 -0.00024
Na6 0.00016 -0.00024 0.00016
Na7 0.00093 0.00358 -0.00160
Na8 -0.00082 0.00018 -0.00085
Na9 0.00131 0.00132 0.00190
Na10 -0.00077 -0.00057 -0.00061
Na11 -0.00024 0.00205 -0.00062
Na12 -0.00048 -0.00017 -0.00035
Na13 0.00002 -0.00040 0.00036
Cl1 -0.00036 0.00114 0.00047
Cl2 -0.00012 -0.00135 0.00092
Cl3 -0.00095 0.00088 0.00051
Cl4 -0.02325 -0.02692 0.03201
Cl5 -0.00399 0.00340 0.00129
Cl6 -0.00042 0.00042 0.00037
Cl7 0.00059 -0.00174 -0.00082
Cl8 -0.00075 0.00041 -0.00046
Cl9 0.00057 -0.00031 0.00071
Cl10 -0.00042 0.00038 0.00029
Cl11 0.00081 -0.00073 -0.00076
Cl12 -0.00034 0.00091 -0.00014
Cl13 -0.00004 -0.00118 0.00087
Cl14 -0.00011 -0.00001 -0.00043
Cl15 -0.00095 -0.00075 -0.00191
Cl16 0.00017 -0.00184 -0.00020
Cl17 0.00155 -0.00046 0.00177
Cl18 -0.00094 0.00041 0.00136
Cl19 -0.00047 0.00115 0.00078
Cl20 -0.02504 -0.02865 0.02340
Cl21 -0.00079 0.00199 0.00083
Cl22 -0.00013 -0.00038 0.00143
Cl23 0.00136 -0.00004 0.00045
Cl24 0.00080 0.00079 -0.00014
Cu1 0.04965 0.05721 -0.05419
Cu2 -0.00078 -0.00250 -0.00439
Cu3 -0.00114 -0.00137 -0.00119
Cu4 0.00192 -0.00130 0.00186
Ag1 0.00035 0.00069 -0.00075
Ag2 0.00032 0.00020 -0.00110

Cu1 moved by 0.00002 0.00218 0.01484
Li1 0.00065 0.00051 0.00222
Li2 -0.00064 -0.00034 0.00295
Li3 -0.00039 0.00209 0.00042
Li4 0.00055 0.00157 -0.00133
Li5 -0.00068 0.00165 -0.00038
Na1 0.00053 -0.00054 -0.00083
Na2 -0.00055 -0.00196 0.00213
Na3 0.00106 -0.00063 -0.00008
Na4 0.00127 -0.00104 -0.00174
Na5 0.00009 0.00031 -0.00007
Na6 0.00014 -0.00030 0.00095
Na7 -0.00073 0.00209 0.00001
Na8 0.00044 0.00083 -0.00313
Na9 0.00105 -0.00083 -0.00033
Na10 0.00061 0.00037 -0.00198
Na11 -0.00115 0.00005 0.00008
Na12 -0.00048 0.00044 0.00019
Na13 0.00003 0.00028 0.00038
Cl1 -0.00047 0.00034 -0.00040
Cl2 0.00105 -0.00053 -0.00205
Cl3 -0.00082 -0.00045 -0.00041
Cl4 -0.02758 -0.02534 0.03999
Cl5 -0.00075 0.00005 0.00148
Cl6 -0.00089 -0.00076 0.00176
Cl7 0.00105 -0.00276 -0.00158
Cl8 -0.00064 0.00068 -0.00019
Cl9 0.00152 -0.00135 0.00163
Cl10 -0.00076 -0.00050 0.00000
Cl11 -0.00028 0.00012 -0.00094
Cl12 -0.00027 0.00060 -0.00044
Cl13 -0.00048 -0.00045 -0.00009
Cl14 0.00008 -0.00040 -0.00101
Cl15 -0.00014 -0.00096 -0.00129
Cl16 0.00013 -0.00055 0.00088
Cl17 -0.00053 -0.00012 -0.00091
Cl18 -0.00177 -0.00187 0.00218
Cl19 -0.00050 0.00046 0.00051
Cl20 -0.02454 -0.02242 0.02691
Cl21 -0.00058 0.00109 0.00040
Cl22 0.00067 0.00046 0.00005
Cl23 0.00118 -0.00083 -0.00061
Cl24 0.00058 0.00105 -0.00024
Cu1 0.05271 0.04624 -0.06847
Cu2 -0.00223 0.00351 -0.00037
Cu3 -0.00086 -0.00114 -0.00074
Cu4 0.00157 -0.00078 0.00216
Ag1 0.00174 0.00144 0.00248
Ag2 -0.00001 0.00065 -0.00015

Cu1 moved by -0.00002 -0.00218 -0.01484
Li1 -0.00193 -0.00082 -0.00138
Li2 0.00013 0.00109 -0.00358
Li3 0.00063 -0.00155 -0.00150
Li4 0.00086 0.00041 -0.00074
Li5 0.00016 0.00029 -0.00005
Na1 -0.00064 0.00017 0.00088
Na2 0.00089 -0.00030 -0.00261
Na3 -0.00083 0.00154 0.00095
Na4 -0.00045 0.00136 0.00013
Na5 -0.00024 -0.00014 -0.00049
Na6 0.00014 -0.00014 -0.00040
Na7 0.00224 0.00073 -0.00142
Na8 0.00023 0.00016 0.00206
Na9 -0.00040 0.00186 0.00160
Na10 0.00007 -0.00043 0.00180
Na11 0.00046 -0.00041 -0.00032
Na12 -0.00026 0.00042 -0.00098
Na13 0.00001 0.00017 0.00021
Cl1 -0.00061 0.00102 0.00190
Cl2 -0.00081 -0.00047 0.00247
Cl3 -0.00097 -0.00020 0.00028
Cl4 0.02359 0.02144 -0.03620
Cl5 -0.00278 0.00102 -0.00044
Cl6 -0.00046 0.00039 -0.00054
Cl7 -0.00040 -0.00017 0.00146
Cl8 -0.00026 -0.00067 0.00067
Cl9 0.00089 -0.00099 0.00063
Cl10 0.00031 0.00078 -0.00021
Cl11 0.00054 -0.00073 0.00000
Cl12 -0.00040 0.00040 0.00038
Cl13 0.00002 -0.00098 0.00140
Cl14 0.00043 0.00015 -0.00069
Cl15 -0.00151 -0.00159 -0.00196
Cl16 -0.00020 -0.00070 -0.00156
Cl17 0.00227 0.00107 0.00296
Cl18 -0.00132 -0.00085 0.00073
Cl19 -0.00088 -0.00036 -0.00002
Cl20 0.02819 0.02524 -0.02941
Cl21 -0.00093 0.00113 0.00119
Cl22 -0.00039 0.00055 0.00181
Cl23 0.00136 0.00022 0.00131
Cl24 0.00160 -0.00010 0.00121
Cu1 -0.05161 -0.04440 0.06745
Cu2 0.00212 -0.00398 -0.00380
Cu3 -0.00089 -0.00082 -0.00188
Cu4 0.00237 -0.00053 0.00114
Ag1 -0.00056 -0.00052 -0.00267
Ag2 0.00021 0.00026 -0.00177

Cu2 moved by 0.01500 0.00000 0.00000
Li1 0.00006 0.00041 0.00010
Li2 -0.00199 0.00023 -0.00173
Li3 -0.00060 0.00027 -0.00058
Li4 0.00264 -0.00151 -0.00170
Li5 0.00058 0.00128 -0.00103
Na1 -0.00177 0.00098 0.00000
Na2 -0.00225 -0.00053 0.00064
Na3 0.00136 0.00161 0.00190
Na4 -0.00244 -0.00082 -0.00135
Na5 0.00150 0.00055 0.00085
Na6 0.00051 -0.00035 0.00065
Na7 0.00112 0.00150 -0.00084
Na8 0.00380 0.00036 -0.00280
Na9 0.00162 -0.00081 -0.00005
Na10 0.00072 0.00009 -0.00020
Na11 0.00360 0.00249 -0.00077
Na12 -0.00122 0.00012 -0.00004
Na13 0.00039 -0.00018 0.00053
Cl1 -0.00016 0.00069 0.00020
Cl2 0.00093 -0.00056 -0.00044
Cl3 -0.00084 -0.00023 0.00024
Cl4 -0.00018 -0.00122 0.00138
Cl5 -0.00154 0.00016 0.00109
Cl6 0.00628 0.01027 -0.00278
Cl7 0.01329 -0.01255 0.00309
Cl8 -0.00018 0.00025 -0.00042
Cl9 0.00018 -0.00119 0.00124
Cl10 -0.00344 -0.00008 0.00016
Cl11 -0.00094 -0.00027 -0.00067
Cl12 -0.00075 0.00064 -0.00015
Cl13 -0.00095 -0.00095 0.00084
Cl14 -0.00001 -0.00018 -0.00077
Cl15 -0.00205 -0.00102 -0.00169
Cl16 -0.00150 -0.00110 0.00013
Cl17 0.00110 0.00004 0.00155
Cl18 -0.00086 -0.00042 0.00134
Cl19 0.01879 -0.00434 0.01670
Cl20 0.00226 0.00088 -0.00095
Cl21 -0.00049 0.00182 0.00081
Cl22 0.00489 0.00278 -0.00936
Cl23 0.00136 -0.00049 0.00030
Cl24 0.00145 0.00100 0.00020
Cu1 -0.00238 0.00117 -0.00242
Cu2 -0.04781 0.00017 -0.00436
Cu3 -0.00053 -0.00116 -0.00134
Cu4 0.00232 -0.00063 0.00175
Ag1 0.00231 0.00146 0.00209
Ag2 0.00184 -0.00066 -0.00134

Cu2 moved by -0.01500 0.00000 0.00000
Li1 -0.00136 -0.00074 0.00072
Li2 0.00152 0.00057 0.00111
Li3 0.00085 0.00024 -0.00051
Li4 -0.00122 0.00349 -0.00036
Li5 -0.00109 0.00065 0.00060
Na1 0.00164 -0.00133 0.00007
Na2 0.00256 -0.00175 -0.00111
Na3 -0.00114 -0.00068 -0.00103
Na4 0.00329 0.00110 -0.00028
Na5 -0.00164 -0.00038 -0.00140
Na6 -0.00024 -0.00009 -0.00010
Na7 0.00037 0.00134 -0.00056
Na8 -0.00320 0.00062 0.00170
Na9 -0.00096 0.00182 0.00130
Na10 -0.00004 -0.00016 0.00006
Na11 -0.00420 -0.00283 0.00052
Na12 0.00048 0.00074 -0.00075
Na13 -0.00035 0.00063 0.00006
Cl1 -0.00092 0.00065 0.00125
Cl2 -0.00069 -0.00044 0.00085
Cl3 -0.00096 -0.00042 -0.00037
Cl4 -0.00220 -0.00108 0.00097
Cl5 -0.00201 0.00091 -0.00004
Cl6 -0.00785 -0.01142 0.00429
Cl7 -0.01358 0.01085 -0.00351
Cl8 -0.00071 -0.00023 0.00091
Cl9 0.00223 -0.00117 0.00102
Cl10 0.00298 0.00035 -0.00037
Cl11 0.00117 -0.00032 -0.00026
Cl12 0.00008 0.00036 0.00008
Cl13 0.00051 -0.00050 0.00048
Cl14 0.00053 -0.00006 -0.00094
Cl15 0.00042 -0.00152 -0.00155
Cl16 0.00143 -0.00015 -0.00080
Cl17 0.00065 0.00089 0.00056
Cl18 -0.00222 -0.00230 0.00157
Cl19 -0.01877 0.00409 -0.01468
Cl20 0.00025 0.00083 -0.00124
Cl21 -0.00102 0.00037 0.00078
Cl22 -0.00459 -0.00166 0.01068
Cl23 0.00119 -0.00011 0.00041
Cl24 0.00072 -0.00005 0.00078
Cu1 0.00300 -0.00019 0.00217
Cu2 0.04743 -0.00052 -0.00052
Cu3 -0.00121 -0.00080 -0.00130
Cu4 0.00161 -0.00069 0.00157
Ag1 -0.00111 -0.00051 -0.00225
Ag2 -0.00164 0.00159 -0.00058

Cu2 moved by 0.00001 0.01500 0.00000
Li1 -0.00065 -0.00001 0.00034
Li2 -0.00043 -0.00001 -0.00061
Li3 0.00024 0.00093 -0.00079
Li4 0.00021 0.00054 -0.00130
Li5 0.00060 0.00220 -0.00148
Na1 -0.00118 0.00289 0.00010
Na2 0.00109 0.00125 -0.00225
Na3 0.00010 0.00002 0.00036
Na4 -0.00081 -0.00051 -0.00367
Na5 0.00166 0.00071 0.00173
Na6 0.00018 0.00034 0.00000
Na7 0.00071 0.00148 -0.00070
Na8 0.00117 -0.00289 0.00009
Na9 -0.00043 0.00269 0.00122
Na10 0.00055 0.00072 -0.00001
Na11 0.00102 -0.00027 -0.00010
Na12 -0.00045 0.00067 0.00006
Na13 0.00003 0.00026 0.00009
Cl1 -0.00077 0.00142 0.00044
Cl2 -0.00004 -0.00088 0.00118
Cl3 -0.00097 -0.00064 0.00068
Cl4 -0.00226 -0.00044 0.00291
Cl5 -0.00145 -0.00134 0.00058
Cl6 0.00653 0.01119 -0.00158
Cl7 -0.00860 0.00483 -0.00245
Cl8 -0.00060 -0.00187 -0.00007
Cl9 0.00037 -0.00203 0.00116
Cl10 -0.00023 0.00141 -0.00080
Cl11 0.00073 -0.00094 -0.00017
Cl12 -0.00034 0.00036 -0.00010
Cl13 -0.00033 -0.00051 0.00066
Cl14 0.00025 -0.00046 -0.00063
Cl15 -0.00137 -0.00095 -0.00126
Cl16 0.00046 -0.00060 -0.00093
Cl17 0.00058 0.00020 0.00063
Cl18 -0.00084 -0.00197 0.00211
Cl19 -0.00862 0.00149 -0.00559
Cl20 0.00234 0.00316 -0.00164
Cl21 -0.00011 0.00068 0.00026
Cl22 0.00549 0.00350 -0.00718
Cl23 0.00129 -0.00071 0.00047
Cl24 0.00114 0.00088 0.00068
Cu1 0.00194 0.00297 0.00348
Cu2 0.00113 -0.02737 0.01640
Cu3 -0.00103 -0.00034 -0.00109
Cu4 0.00204 -0.00073 0.00148
Ag1 -0.00052 -0.00111 -0.00190
Ag2 0.00021 -0.00021 -0.00081

Cu2 moved by -0.00001 -0.01500 0.00000
Li1 -0.00065 -0.00032 0.00048
Li2 -0.00006 0.00080 -0.00002
Li3 0.00001 -0.00042 -0.00030
Li4 0.00121 0.00145 -0.00077
Li5 -0.00111 -0.00026 0.00104
Na1 0.00105 -0.00322 -0.00004
Na2 -0.00079 -0.00348 0.00173
Na3 0.00013 0.00091 0.00051
Na4 0.00165 0.00079 0.00204
Na5 -0.00179 -0.00053 -0.00228
Na6 0.00010 -0.00079 0.00055
Na7 0.00078 0.00136 -0.00069
Na8 -0.00049 0.00388 -0.00123
Na9 0.00110 -0.00169 0.00003
Na10 0.00015 -0.00078 -0.00012
Na11 -0.00164 -0.00011 -0.00015
Na12 -0.00029 0.00020 -0.00084
Na13 0.00001 0.00019 0.00050
Cl1 -0.00032 -0.00008 0.00100
Cl2 0.00028 -0.00012 -0.00078
Cl3 -0.00082 0.00000 -0.00081
Cl4 -0.00014 -0.00187 -0.00051
Cl5 -0.00208 0.00239 0.00047
Cl6 -0.00888 -0.01276 0.00331
Cl7 0.00839 -0.00708 0.00215
Cl8 -0.00028 0.00189 0.00055
Cl9 0.00203 -0.00032 0.00111
Cl10 -0.00024 -0.00114 0.00058
Cl11 -0.00050 0.00034 -0.00076
Cl12 -0.00033 0.00064 0.00003
Cl13 -0.00011 -0.00094 0.00065
Cl14 0.00026 0.00022 -0.00108
Cl15 -0.00026 -0.00159 -0.00199
Cl16 -0.00054 -0.00065 0.00025
Cl17 0.00116 0.00073 0.00148
Cl18 -0.00225 -0.00074 0.00079
Cl19 0.00726 -0.00119 0.00595
Cl20 0.00023 -0.00140 -0.00055
Cl21 -0.00140 0.00150 0.00133
Cl22 -0.00521 -0.00263 0.00925
Cl23 0.00126 0.00011 0.00024
Cl24 0.00103 0.00008 0.00029
Cu1 -0.00135 -0.00164 -0.00341
Cu2 0.00051 0.02730 -0.02098
Cu3 -0.00071 -0.00162 -0.00154
Cu4 0.00189 -0.00058 0.00185
Ag1 0.00174 0.00205 0.00176
Ag2 0.00000 0.00113 -0.00110

Cu2 moved by 0.00002 0.00218 0.01484
Li1 -0.00156 -0.00121 0.00166
Li2 0.00117 0.00095 0.00290
Li3 0.00008 0.00004 0.00017
Li4 0.00181 -0.00120 -0.00255
Li5 -0.00031 0.00094 -0.00003
Na1 0.00014 -0.00050 -0.00038
Na2 0.00145 -0.00379 -0.00069
Na3 0.00075 0.00148 0.00257
Na4 -0.00061 -0.00144 0.00224
Na5 -0.00024 0.00017 -0.00094
Na6 0.00011 -0.00037 0.00031
Na7 0.00054 0.00154 0.00004
Na8 -0.00071 0.00047 -0.00052
Na9 0.00022 0.00059 0.00033
Na10 0.00035 -0.00006 0.00003
Na11 -0.00115 0.00016 -0.00348
Na12 -0.00018 0.00094 -0.00023
Na13 -0.00003 0.00009 0.00101
Cl1 -0.00122 0.00032 0.00045
Cl2 -0.00070 0.00003 -0.00045
Cl3 -0.00091 -0.00029 -0.00052
Cl4 -0.00236 -0.00137 0.00329
Cl5 -0.00140 -0.00003 0.00021
Cl6 -0.00702 -0.00809 0.00468
Cl7 0.00547 -0.00611 0.00010
Cl8 -0.00055 0.00005 0.00063
Cl9 0.00123 -0.00104 0.00135
Cl10 0.00006 0.00007 0.00161
Cl11 0.00073 -0.00003 -0.00016
Cl12 -0.00033 0.00048 -0.00013
Cl13 0.00064 -0.00065 -0.00015
Cl14 0.00029 0.00006 -0.00124
Cl15 -0.00145 -0.00109 -0.00237
Cl16 -0.00038 -0.00116 -0.00037
Cl17 0.00070 0.00050 -0.00085
Cl18 -0.00152 -0.00031 0.00090
Cl19 0.01188 -0.00210 0.00896
Cl20 0.00238 0.00281 -0.00074
Cl21 -0.00070 0.00069 0.00165
Cl22 -0.00520 -0.00063 0.01306
Cl23 0.00135 0.00032 -0.00002
Cl24 0.00103 -0.00032 -0.00158
Cu1 -0.00048 0.00324 0.00190
Cu2 -0.00298 0.01420 -0.03253
Cu3 -0.00099 -0.00108 -0.00134
Cu4 0.00208 -0.00036 0.00230
Ag1 0.00088 0.00022 -0.00072
Ag2 -0.00236 0.00285 -0.00037

Cu2 moved by -0.00002 -0.00218 -0.01484
Li1 0.00025 0.00088 -0.00084
Li2 -0.00162 -0.00016 -0.00351
Li3 0.00018 0.00047 -0.00126
Li4 -0.00040 0.00319 0.00047
Li5 -0.00021 0.00099 -0.00040
Na1 -0.00024 0.00015 0.00043
Na2 -0.00113 0.00150 0.00022
Na3 -0.00053 -0.00055 -0.00170
Na4 0.00147 0.00168 -0.00378
Na5 0.00008 0.00001 0.00038
Na6 0.00016 -0.00007 0.00024
Na7 0.00094 0.00131 -0.00143
Na8 0.00132 0.00052 -0.00060
Na9 0.00043 0.00041 0.00092
Na10 0.00033 -0.00001 -0.00017
Na11 0.00045 -0.00056 0.00324
Na12 -0.00054 -0.00007 -0.00055
Na13 0.00006 0.00035 -0.00042
Cl1 0.00012 0.00102 0.00099
Cl2 0.00094 -0.00103 0.00086
Cl3 -0.00088 -0.00035 0.00038
Cl4 -0.00008 -0.00092 -0.00089
Cl5 -0.00214 0.00109 0.00083
Cl6 0.00569 0.00787 -0.00361
Cl7 -0.00472 0.00311 -0.00003
Cl8 -0.00034 -0.00003 -0.00014
Cl9 0.00118 -0.00131 0.00092
Cl10 -0.00051 0.00019 -0.00181
Cl11 -0.00050 -0.00056 -0.00078
Cl12 -0.00034 0.00053 0.00006
Cl13 -0.00108 -0.00079 0.00145
Cl14 0.00023 -0.00030 -0.00047
Cl15 -0.00017 -0.00145 -0.00088
Cl16 0.00032 -0.00009 -0.00030
Cl17 0.00104 0.00043 0.00295
Cl18 -0.00158 -0.00241 0.00201
Cl19 -0.01221 0.00202 -0.00781
Cl20 0.00016 -0.00106 -0.00146
Cl21 -0.00081 0.00149 -0.00006
Cl22 0.00645 0.00198 -0.01267
Cl23 0.00120 -0.00092 0.00073
Cl24 0.00113 0.00126 0.00255
Cu1 0.00108 -0.00190 -0.00187
Cu2 0.00084 -0.01485 0.02905
Cu3 -0.00076 -0.00088 -0.00128
Cu4 0.00185 -0.00095 0.00102
Ag1 0.00032 0.00072 0.00057
Ag2 0.00255 -0.00191 -0.00155

Cu3 moved by 0.01500 0.00000 0.00000
Li1 -0.00351 0.00138 -0.00016
Li2 0.00031 0.00082 -0.00048
Li3 0.00214 0.00096 0.00143
Li4 -0.00151 0.00065 -0.00220
Li5 0.00043 0.00074 0.00014
Na1 0.00127 -0.00001 -0.00069
Na2 0.00203 0.00029 -0.00122
Na3 -0.00063 0.00069 0.00033
Na4 0.00084 -0.00008 -0.00088
Na5 0.00150 0.00088 0.00078
Na6 0.00254 -0.00131 -0.00090
Na7 0.00111 0.00157 -0.00072
Na8 0.00073 0.00061 -0.00070
Na9 0.00168 0.00022 0.00155
Na10 -0.00068 -0.00008 0.00012
Na11 -0.00167 -0.00056 0.00058
Na12 0.00221 -0.00138 0.00034
Na13 -0.00269 -0.00120 0.00022
Cl1 -0.00188 -0.00010 0.00068
Cl2 -0.00103 -0.00105 0.00032
Cl3 -0.00243 0.00038 -0.00008
Cl4 -0.00153 -0.00128 0.00121
Cl5 -0.00237 0.00062 0.00042
Cl6 -0.00130 -0.00008 0.00067
Cl7 -0.00033 -0.00148 -0.00031
Cl8 -0.00297 0.00015 0.00029
Cl9 0.00136 -0.00148 0.00017
Cl10 0.00029 0.00012 -0.00041
Cl11 0.01937 -0.02758 0.00193
Cl12 0.00339 0.00519 -0.00193
Cl13 0.00008 -0.00075 0.00130
Cl14 0.00103 0.00025 -0.00057
Cl15 -0.00075 -0.00150 -0.00032
Cl16 0.00014 -0.00053 -0.00071
Cl17 0.00116 -0.00064 0.00050
Cl18 -0.00127 -0.00108 0.00107
Cl19 -0.00042 0.00035 0.00049
Cl20 0.00121 0.00037 -0.00071
Cl21 0.02000 -0.02183 -0.01270
Cl22 0.00008 0.00047 0.00104
Cl23 0.00349 0.00197 0.00243
Cl24 0.00156 0.00103 0.00029
Cu1 0.00089 0.00075 -0.00015
Cu2 0.00025 -0.00020 -0.00205
Cu3 -0.04765 0.04177 0.01051
Cu4 0.00457 0.00058 -0.00081
Ag1 0.00140 0.00025 -0.00021
Ag2 -0.00241 0.00116 0.00009

Cu3 moved by -0.01500 0.00000 0.00000
Li1 0.00222 -0.00172 0.00100
Li2 -0.00078 -0.00003 -0.00014
Li3 -0.00189 -0.00046 -0.00253
Li4 0.00291 0.00135 0.00011
Li5 -0.00094 0.00119 -0.00056
Na1 -0.00138 -0.00032 0.00074
Na2 -0.00174 -0.00260 0.00075
Na3 0.00085 0.00025 0.00055
Na4 0.00001 0.00036 -0.00074
Na5 -0.00162 -0.00068 -0.00133
Na6 -0.00226 0.00085 0.00145
Na7 0.00038 0.00127 -0.00067
Na8 -0.00007 0.00038 -0.00043
Na9 -0.00102 0.00077 -0.00030
Na10 0.00136 0.00001 -0.00025
Na11 0.00101 0.00017 -0.00084
Na12 -0.00294 0.00226 -0.00111
Na13 0.00272 0.00165 0.00036
Cl1 0.00079 0.00143 0.00077
Cl2 0.00128 0.00006 0.00008
Cl3 0.00063 -0.00102 -0.00005
Cl4 -0.00086 -0.00102 0.00115
Cl5 -0.00118 0.00044 0.00063
Cl6 -0.00007 -0.00030 0.00057
Cl7 0.00104 -0.00144 0.00017
Cl8 0.00208 -0.00013 0.00019
Cl9 0.00102 -0.00088 0.00205
Cl10 -0.00074 0.00014 0.00021
Cl11 -0.01871 0.02547 -0.00272
Cl12 -0.00383 -0.00374 0.00159
Cl13 -0.00053 -0.00070 -0.00001
Cl14 -0.00051 -0.00048 -0.00115
Cl15 -0.00087 -0.00104 -0.00290
Cl16 -0.00021 -0.00071 0.00004
Cl17 0.00059 0.00157 0.00161
Cl18 -0.00183 -0.00164 0.00186
Cl19 -0.00090 -0.00027 0.00002
Cl20 0.00133 0.00136 -0.00149
Cl21 -0.02202 0.02541 0.01510
Cl22 0.00020 0.00054 0.00086
Cl23 -0.00111 -0.00282 -0.00204
Cl24 0.00061 -0.00008 0.00068
Cu1 -0.00028 0.00022 -0.00009
Cu2 -0.00043 0.00013 -0.00187
Cu3 0.04593 -0.04380 -0.01347
Cu4 -0.00062 -0.00188 0.00411
Ag1 -0.00021 0.00072 0.00007
Ag2 0.00260 -0.00026 -0.00199

Cu3 moved by 0.00001 0.01500 0.00000
Li1 -0.00058 0.00168 0.00304
Li2 -0.00016 0.00120 -0.00044
Li3 0.00096 0.00026 0.00065
Li4 0.00127 0.00215 0.00062
Li5 -0.00009 0.00048 0.00017
Na1 -0.00087 -0.00137 0.00092
Na2 0.00137 -0.00057 -0.00067
Na3 0.00013 0.00116 0.00027
Na4 0.00044 0.00014 -0.00086
Na5 0.00107 0.00050 0.00059
Na6 -0.00062 -0.00257 0.00135
Na7 0.00065 0.00160 -0.00061
Na8 0.00044 0.00112 -0.00073
Na9 -0.00073 -0.00056 -0.00076
Na10 0.00019 -0.00066 0.00000
Na11 0.00043 0.00196 -0.00139
Na12 -0.00097 -0.00083 -0.00160
Na13 -0.00120 -0.00122 -0.00053
Cl1 -0.00132 -0.00037 0.00074
Cl2 0.00014 -0.00087 -0.00007
Cl3 -0.00154 0.00035 -0.00010
Cl4 -0.00122 -0.00149 0.00131
Cl5 -0.00191 0.00090 0.00044
Cl6 -0.00048 -0.00064 0.00040
Cl7 0.00099 -0.00200 0.00043
Cl8 -0.00022 0.00126 0.00033
Cl9 0.00088 -0.00057 0.00054
Cl10 -0.00086 -0.00161 -0.00038
Cl11 -0.02341 0.03988 -0.00400
Cl12 0.00542 0.00301 -0.00302
Cl13 -0.00042 -0.00230 0.00006
Cl14 0.00072 0.00065 -0.00170
Cl15 -0.00086 -0.00154 -0.00060
Cl16 0.00014 -0.00103 0.00040
Cl17 0.00081 -0.00016 0.00075
Cl18 -0.00139 -0.00088 0.00040
Cl19 -0.00051 -0.00062 0.00021
Cl20 0.00084 0.00100 -0.00066
Cl21 -0.02894 0.03957 0.02210
Cl22 -0.00011 -0.00087 0.00101
Cl23 0.00442 0.00023 0.00163
Cl24 0.00166 0.00028 0.00130
Cu1 0.00055 0.00087 -0.00034
Cu2 -0.00027 0.00060 -0.00215
Cu3 0.04157 -0.08613 -0.01666
Cu4 0.00419 0.00044 -0.00047
Ag1 -0.00023 0.00251 0.00018
Ag2 -0.00036 0.00507 -0.00212

Cu3 moved by -0.00001 -0.01500 0.00000
Li1 -0.00071 -0.00202 -0.00221
Li2 -0.00032 -0.00040 -0.00018
Li3 -0.00071 0.00024 -0.00174
Li4 0.00013 -0.00016 -0.00271
Li5 -0.00042 0.00145 -0.00060
Na1 0.00075 0.00104 -0.00086
Na2 -0.00108 -0.00173 0.00020
Na3 0.00010 -0.00022 0.00060
Na4 0.00040 0.00014 -0.00076
Na5 -0.00120 -0.00032 -0.00114
Na6 0.00089 0.00211 -0.00079
Na7 0.00084 0.00125 -0.00078
Na8 0.00022 -0.00013 -0.00040
Na9 0.00139 0.00156 0.00201
Na10 0.00050 0.00059 -0.00013
Na11 -0.00109 -0.00234 0.00114
Na12 0.00023 0.00170 0.00083
Na13 0.00123 0.00166 0.00110
Cl1 0.00022 0.00170 0.00071
Cl2 0.00011 -0.00013 0.00047
Cl3 -0.00025 -0.00099 -0.00004
Cl4 -0.00117 -0.00080 0.00105
Cl5 -0.00163 0.00016 0.00061
Cl6 -0.00089 0.00027 0.00083
Cl7 -0.00028 -0.00092 -0.00057
Cl8 -0.00067 -0.00124 0.00016
Cl9 0.00153 -0.00179 0.00172
Cl10 0.00038 0.00186 0.00016
Cl11 0.02611 -0.04357 0.00329
Cl12 -0.00561 -0.00189 0.00261
Cl13 -0.00003 0.00084 0.00124
Cl14 -0.00021 -0.00089 -0.00002
Cl15 -0.00076 -0.00100 -0.00263
Cl16 -0.00021 -0.00022 -0.00107
Cl17 0.00093 0.00110 0.00136
Cl18 -0.00170 -0.00184 0.00251
Cl19 -0.00081 0.00070 0.00029
Cl20 0.00169 0.00073 -0.00154
Cl21 0.02534 -0.03547 -0.01906
Cl22 0.00039 0.00188 0.00089
Cl23 -0.00199 -0.00074 -0.00098
Cl24 0.00051 0.00067 -0.00032
Cu1 0.00005 0.00011 0.00010
Cu2 0.00009 -0.00068 -0.00177
Cu3 -0.04402 0.08512 0.01276
Cu4 -0.00024 -0.00175 0.00377
Ag1 0.00142 -0.00154 -0.00032
Ag2 0.00055 -0.00411 0.00021

Cu3 moved by 0.00002 0.00218 0.01484
Li1 -0.00264 0.00234 0.00051
Li2 -0.00024 0.00053 -0.00047
Li3 0.00177 0.00112 0.00224
Li4 0.00112 0.00264 0.00111
Li5 0.00019 0.00108 0.00134
Na1 -0.00131 -0.00076 0.00125
Na2 0.00107 -0.00019 -0.00224
Na3 -0.00002 0.00046 0.00080
Na4 0.00032 -0.00004 -0.00012
Na5 0.00004 0.00015 -0.00177
Na6 -0.00025 0.00082 -0.00036
Na7 0.00079 0.00162 -0.00038
Na8 0.00031 0.00055 -0.00016
Na9 0.00124 -0.00002 0.00091
Na10 0.00010 -0.00035 0.00140
Na11 -0.00045 -0.00053 0.00000
Na12 -0.00020 -0.00158 -0.00259
Na13 -0.00054 -0.00125 0.00386
Cl1 0.00040 0.00149 0.00119
Cl2 -0.00099 -0.00133 0.00048
Cl3 -0.00141 0.00002 -0.00075
Cl4 -0.00129 -0.00123 0.00087
Cl5 -0.00196 0.00053 -0.00017
Cl6 -0.00032 -0.00047 0.00021
Cl7 0.00013 -0.00149 -0.00008
Cl8 -0.00042 0.00031 0.00127
Cl9 0.00063 -0.00134 0.00020
Cl10 -0.00072 -0.00017 0.00014
Cl11 -0.00846 0.01337 0.00090
Cl12 -0.00095 -0.00054 0.00184
Cl13 0.00005 -0.00025 0.00133
Cl14 0.00108 -0.00060 -0.00201
Cl15 -0.00089 -0.00112 -0.00268
Cl16 -0.00014 -0.00040 -0.00086
Cl17 0.00096 -0.00070 -0.00002
Cl18 -0.00123 -0.00119 -0.00064
Cl19 -0.00064 -0.00026 -0.00024
Cl20 0.00146 0.00104 -0.00107
Cl21 -0.01228 0.01619 0.01166
Cl22 0.00044 -0.00048 0.00164
Cl23 0.00312 -0.00015 0.00280
Cl24 0.00091 0.00132 0.00063
Cu1 0.00011 0.00042 0.00043
Cu2 -0.00014 0.00028 -0.00205
Cu3 0.01767 -0.02841 -0.01965
Cu4 0.00072 -0.00193 0.00302
Ag1 0.00129 -0.00004 -0.00079
Ag2 0.00156 0.00052 -0.00294

Cu3 moved by -0.00002 -0.00218 -0.01484
Li1 0.00133 -0.00267 0.00032
Li2 -0.00024 0.00026 -0.00015
Li3 -0.00151 -0.00061 -0.00333
Li4 0.00025 -0.00062 -0.00321
Li5 -0.00069 0.00085 -0.00174
Na1 0.00120 0.00043 -0.00120
Na2 -0.00076 -0.00210 0.00177
Na3 0.00024 0.00047 0.00008
Na4 0.00053 0.00032 -0.00150
Na5 -0.00017 0.00003 0.00120
Na6 0.00052 -0.00127 0.00091
Na7 0.00070 0.00122 -0.00101
Na8 0.00034 0.00044 -0.00097
Na9 -0.00056 0.00100 0.00035
Na10 0.00057 0.00028 -0.00152
Na11 -0.00021 0.00014 -0.00025
Na12 -0.00051 0.00245 0.00182
Na13 0.00057 0.00172 -0.00332
Cl1 -0.00149 -0.00015 0.00026
Cl2 0.00123 0.00033 -0.00008
Cl3 -0.00038 -0.00067 0.00061
Cl4 -0.00110 -0.00107 0.00148
Cl5 -0.00159 0.00054 0.00122
Cl6 -0.00105 0.00009 0.00103
Cl7 0.00057 -0.00143 -0.00006
Cl8 -0.00048 -0.00030 -0.00078
Cl9 0.00177 -0.00104 0.00202
Cl10 0.00027 0.00044 -0.00034
Cl11 0.00860 -0.01371 -0.00151
Cl12 0.00039 0.00165 -0.00189
Cl13 -0.00049 -0.00119 -0.00002
Cl14 -0.00056 0.00036 0.00028
Cl15 -0.00074 -0.00143 -0.00058
Cl16 0.00007 -0.00084 0.00019
Cl17 0.00079 0.00163 0.00213
Cl18 -0.00185 -0.00154 0.00355
Cl19 -0.00068 0.00034 0.00074
Cl20 0.00107 0.00067 -0.00113
Cl21 0.01012 -0.01310 -0.00979
Cl22 -0.00016 0.00149 0.00026
Cl23 -0.00102 -0.00065 -0.00247
Cl24 0.00126 -0.00037 0.00034
Cu1 0.00050 0.00055 -0.00068
Cu2 -0.00005 -0.00035 -0.00187
Cu3 -0.01833 0.02543 0.01683
Cu4 0.00320 0.00060 0.00031
Ag1 -0.00010 0.00099 0.00064
Ag2 -0.00136 0.00036 0.00104

Cu4 moved by 0.01500 0.00000 0.00000
Li1 -0.00002 -0.00042 0.00066
Li2 0.00137 0.00116 -0.00050
Li3 0.00213 -0.00181 -0.00091
Li4 0.00146 0.00114 -0.00093
Li5 -0.00317 0.00157 -0.00167
Na1 0.00044 -0.00012 -0.00038
Na2 0.00057 -0.00107 -0.00004
Na3 0.00146 -0.00042 0.00078
Na4 0.00237 0.00083 -0.00241
Na5 -0.00223 -0.00083 -0.00039
Na6 -0.00242 0.00012 0.00159
Na7 -0.00032 0.00128 -0.00064
Na8 -0.00116 -0.00024 -0.00012
Na9 -0.00042 0.00061 0.00040
Na10 0.00073 -0.00002 -0.00022
Na11 0.00005 -0.00016 -0.00023
Na12 0.00226 -0.00006 0.00141
Na13 0.00253 0.00156 0.00112
Cl1 0.02525 0.02078 0.02598
Cl2 0.00030 -0.00016 -0.00019
Cl3 0.00037 -0.00204 -0.00192
Cl4 -0.00124 -0.00145 0.00173
Cl5 -0.00138 0.00124 0.00150
Cl6 -0.00054 -0.00027 0.00071
Cl7 0.00055 -0.00161 -0.00021
Cl8 0.00011 0.00021 -0.00034
Cl9 0.00150 -0.00183 0.00114
Cl10 0.00027 0.00068 -0.00014
Cl11 0.00020 -0.00151 -0.00012
Cl12 0.00201 0.00179 -0.00437
Cl13 0.00013 -0.00017 0.00100
Cl14 0.00096 -0.00054 -0.00115
Cl15 0.02132 0.00068 0.02683
Cl16 0.00013 -0.00022 -0.00048
Cl17 0.00025 0.00050 0.00096
Cl18 -0.00273 -0.00143 0.00194
Cl19 -0.00136 0.00024 0.00020
Cl20 0.00097 0.00083 -0.00095
Cl21 -0.00215 0.00126 0.00155
Cl22 -0.00058 0.00045 0.00079
Cl23 -0.00020 -0.00045 -0.00031
Cl24 -0.00144 0.00039 0.00017
Cu1 0.00081 0.00054 -0.00055
Cu2 0.00027 0.00004 -0.00186
Cu3 0.00171 0.00123 -0.00289
Cu4 -0.05145 -0.02286 -0.04554
Ag1 -0.00152 0.00163 0.00035
Ag2 0.00187 -0.00106 -0.00135

Cu4 moved by -0.01500 0.00000 0.00000
Li1 -0.00129 0.00010 0.00016
Li2 -0.00186 -0.00038 -0.00009
Li3 -0.00186 0.00231 -0.00018
Li4 -0.00003 0.00086 -0.00113
Li5 0.00264 0.00038 0.00124
Na1 -0.00056 -0.00022 0.00043
Na2 -0.00026 -0.00122 -0.00043
Na3 -0.00124 0.00135 0.00007
Na4 -0.00149 -0.00055 0.00077
Na5 0.00210 0.00102 -0.00017
Na6 0.00270 -0.00056 -0.00104
Na7 0.00181 0.00157 -0.00076
Na8 0.00180 0.00122 -0.00100
Na9 0.00108 0.00040 0.00086
Na10 -0.00005 -0.00005 0.00008
Na11 -0.00072 -0.00022 -0.00001
Na12 -0.00299 0.00094 -0.00217
Na13 -0.00250 -0.00112 -0.00056
Cl1 -0.02558 -0.01822 -0.02303
Cl2 -0.00006 -0.00082 0.00057
Cl3 -0.00207 0.00113 0.00161
Cl4 -0.00117 -0.00087 0.00064
Cl5 -0.00217 -0.00018 -0.00044
Cl6 -0.00081 -0.00012 0.00053
Cl7 0.00016 -0.00129 0.00008
Cl8 -0.00100 -0.00020 0.00083
Cl9 0.00091 -0.00053 0.00111
Cl10 -0.00074 -0.00041 -0.00008
Cl11 0.00002 0.00093 -0.00082
Cl12 -0.00289 -0.00099 0.00475
Cl13 -0.00055 -0.00129 0.00030
Cl14 -0.00045 0.00029 -0.00055
Cl15 -0.02352 -0.00334 -0.03179
Cl16 -0.00020 -0.00102 -0.00020
Cl17 0.00150 0.00043 0.00115
Cl18 -0.00037 -0.00129 0.00097
Cl19 0.00003 -0.00016 0.00030
Cl20 0.00155 0.00088 -0.00124
Cl21 0.00065 0.00093 0.00003
Cl22 0.00088 0.00056 0.00111
Cl23 0.00274 -0.00015 0.00102
Cl24 0.00361 0.00055 0.00081
Cu1 -0.00019 0.00044 0.00029
Cu2 -0.00045 -0.00011 -0.00206
Cu3 -0.00347 -0.00320 0.00027
Cu4 0.05529 0.02093 0.04881
Ag1 0.00275 -0.00071 -0.00049
Ag2 -0.00168 0.00199 -0.00055

Cu4 moved by 0.00001 0.01500 0.00000
Li1 -0.00099 0.00123 0.00029
Li2 0.00127 0.00186 -0.00105
Li3 -0.00153 0.00330 -0.00021
Li4 0.00010 0.00030 -0.00143
Li5 0.00180 0.00129 0.00215
Na1 -0.00007 -0.00027 0.00026
Na2 0.00026 -0.00045 -0.00049
Na3 -0.00064 0.00071 -0.00002
Na4 -0.00042 -0.00181 0.00033
Na5 -0.00134 -0.00156 0.00011
Na6 0.00072 0.00299 -0.00155
Na7 0.00086 0.00292 -0.00124
Na8 0.00040 0.00058 -0.00105
Na9 0.00046 0.00091 0.00059
Na10 0.00032 0.00036 0.00008
Na11 -0.00031 0.00016 -0.00010
Na12 -0.00047 -0.00215 -0.00198
Na13 0.00037 -0.00036 0.00143
Cl1 0.01368 0.01459 0.01564
Cl2 -0.00018 -0.00260 0.00077
Cl3 -0.00166 0.00099 -0.00063
Cl4 -0.00134 -0.00108 0.00139
Cl5 -0.00188 -0.00088 -0.00044
Cl6 -0.00081 0.00042 -0.00036
Cl7 0.00034 -0.00182 -0.00014
Cl8 -0.00016 0.00018 0.00106
Cl9 0.00112 -0.00049 0.00145
Cl10 0.00030 0.00055 -0.00017
Cl11 0.00024 -0.00136 -0.00018
Cl12 -0.00098 0.00154 -0.00104
Cl13 0.00039 -0.00107 0.00034
Cl14 -0.00055 -0.00130 -0.00113
Cl15 0.00833 0.00221 0.01189
Cl16 0.00008 -0.00112 -0.00006
Cl17 0.00096 -0.00027 0.00116
Cl18 -0.00046 -0.00119 0.00074
Cl19 -0.00050 0.00018 0.00025
Cl20 0.00136 0.00055 -0.00114
Cl21 -0.00168 0.00173 0.00147
Cl22 -0.00036 -0.00004 0.00069
Cl23 0.00173 -0.00089 0.00082
Cl24 0.00077 0.00150 0.00065
Cu1 0.00046 0.00114 -0.00035
Cu2 -0.00006 -0.00011 -0.00165
Cu3 0.00036 0.00012 -0.00275
Cu4 -0.02051 -0.02324 -0.02488
Ag1 -0.00011 0.00295 0.00128
Ag2 0.00032 -0.00122 -0.00078

Cu4 moved by -0.00001 -0.01500 0.00000
Li1 -0.00033 -0.00154 0.00053
Li2 -0.00176 -0.00108 0.00046
Li3 0.00178 -0.00280 -0.00087
Li4 0.00132 0.00170 -0.00064
Li5 -0.00232 0.00065 -0.00257
Na1 -0.00005 -0.00008 -0.00021
Na2 0.00005 -0.00184 0.00002
Na3 0.00085 0.00022 0.00087
Na4 0.00128 0.00209 -0.00195
Na5 0.00120 0.00174 -0.00069
Na6 -0.00045 -0.00347 0.00212
Na7 0.00064 -0.00005 -0.00016
Na8 0.00024 0.00040 -0.00008
Na9 0.00020 0.00010 0.00067
Na10 0.00037 -0.00042 -0.00022
Na11 -0.00036 -0.00054 -0.00015
Na12 -0.00027 0.00303 0.00120
Na13 -0.00033 0.00081 -0.00085
Cl1 -0.01400 -0.01281 -0.01333
Cl2 0.00042 0.00161 -0.00038
Cl3 0.00023 -0.00197 0.00038
Cl4 -0.00106 -0.00122 0.00097
Cl5 -0.00166 0.00195 0.00149
Cl6 -0.00055 -0.00080 0.00160
Cl7 0.00036 -0.00108 0.00000
Cl8 -0.00073 -0.00017 -0.00057
Cl9 0.00128 -0.00186 0.00081
Cl10 -0.00077 -0.00027 -0.00004
Cl11 -0.00002 0.00078 -0.00075
Cl12 0.00021 -0.00050 0.00105
Cl13 -0.00083 -0.00041 0.00093
Cl14 0.00106 0.00104 -0.00057
Cl15 -0.00985 -0.00437 -0.01494
Cl16 -0.00015 -0.00013 -0.00061
Cl17 0.00079 0.00119 0.00095
Cl18 -0.00264 -0.00153 0.00217
Cl19 -0.00083 -0.00011 0.00025
Cl20 0.00116 0.00116 -0.00105
Cl21 0.00019 0.00044 0.00011
Cl22 0.00066 0.00105 0.00121
Cl23 0.00082 0.00029 -0.00011
Cl24 0.00140 -0.00055 0.00032
Cu1 0.00016 -0.00015 0.00009
Cu2 -0.00012 0.00004 -0.00227
Cu3 -0.00210 -0.00207 0.00012
Cu4 0.02330 0.02147 0.02717
Ag1 0.00134 -0.00201 -0.00140
Ag2 -0.00013 0.00213 -0.00112

Cu4 moved by 0.00002 0.00218 0.01484
Li1 -0.00077 0.00013 -0.00015
Li2 0.00074 0.00141 -0.00183
Li3 -0.00075 0.00153 -0.00076
Li4 0.00142 0.00144 0.00085
Li5 -0.00030 0.00390 0.00115
Na1 -0.00024 -0.00014 0.00079
Na2 0.00009 -0.00117 -0.00020
Na3 0.00127 -0.00110 -0.00038
Na4 -0.00084 -0.00026 -0.00024
Na5 0.00021 -0.00006 0.00268
Na6 0.00132 -0.00109 -0.00104
Na7 0.00090 0.00140 -0.00136
Na8 -0.00044 -0.00062 0.00176
Na9 0.00033 0.00050 0.00135
Na10 0.00047 0.00012 0.00007
Na11 -0.00042 -0.00026 0.00056
Na12 0.00007 -0.00094 -0.00140
Na13 0.00079 0.00094 -0.00243
Cl1 0.03043 0.02725 0.03549
Cl2 0.00000 -0.00147 0.00085
Cl3 -0.00340 0.00047 0.00031
Cl4 -0.00080 -0.00076 0.00136
Cl5 -0.00173 0.00006 0.00000
Cl6 -0.00036 -0.00027 -0.00072
Cl7 0.00023 -0.00148 -0.00064
Cl8 -0.00087 0.00062 -0.00007
Cl9 0.00110 -0.00188 -0.00032
Cl10 -0.00016 -0.00021 -0.00182
Cl11 0.00017 0.00064 -0.00088
Cl12 -0.00334 -0.00132 0.00174
Cl13 0.00004 -0.00109 0.00132
Cl14 -0.00021 -0.00086 0.00006
Cl15 0.02492 0.00179 0.03914
Cl16 -0.00022 0.00005 -0.00084
Cl17 0.00101 0.00040 0.00147
Cl18 -0.00163 -0.00173 0.00113
Cl19 -0.00128 0.00033 -0.00054
Cl20 0.00126 0.00090 -0.00146
Cl21 0.00013 0.00092 -0.00030
Cl22 -0.00022 0.00019 0.00045
Cl23 0.00194 -0.00016 0.00105
Cl24 0.00087 0.00084 0.00192
Cu1 0.00011 0.00038 0.00038
Cu2 0.00000 -0.00023 -0.00125
Cu3 -0.00314 -0.00292 0.00015
Cu4 -0.04771 -0.03024 -0.07757
Ag1 0.00007 0.00233 0.00090
Ag2 -0.00106 0.00172 -0.00074

Cu4 moved by -0.00002 -0.00218 -0.01484
Li1 -0.00053 -0.00046 0.00096
Li2 -0.00122 -0.00062 0.00123
Li3 0.00101 -0.00102 -0.00033
Li4 0.00002 0.00056 -0.00290
Li5 -0.00023 -0.00195 -0.00159
Na1 0.00012 -0.00021 -0.00073
Na2 0.00022 -0.00112 -0.00027
Na3 -0.00104 0.00202 0.00124
Na4 0.00171 0.00054 -0.00140
Na5 -0.00034 0.00024 -0.00320
Na6 -0.00105 0.00063 0.00158
Na7 0.00059 0.00146 -0.00003
Na8 0.00108 0.00159 -0.00288
Na9 0.00033 0.00050 -0.00008
Na10 0.00022 -0.00018 -0.00021
Na11 -0.00025 -0.00013 -0.00080
Na12 -0.00081 0.00181 0.00063
Na13 -0.00075 -0.00048 0.00300
Cl1 -0.02936 -0.02428 -0.03257
Cl2 0.00024 0.00048 -0.00045
Cl3 0.00171 -0.00115 -0.00036
Cl4 -0.00159 -0.00154 0.00102
Cl5 -0.00181 0.00101 0.00105
Cl6 -0.00100 -0.00011 0.00196
Cl7 0.00047 -0.00143 0.00050
Cl8 -0.00002 -0.00061 0.00057
Cl9 0.00131 -0.00048 0.00256
Cl10 -0.00030 0.00047 0.00159
Cl11 0.00006 -0.00122 -0.00006
Cl12 0.00235 0.00210 -0.00170
Cl13 -0.00049 -0.00035 -0.00002
Cl14 0.00073 0.00061 -0.00177
Cl15 -0.02910 -0.00456 -0.04536
Cl16 0.00015 -0.00129 0.00016
Cl17 0.00074 0.00053 0.00064
Cl18 -0.00147 -0.00099 0.00178
Cl19 -0.00006 -0.00026 0.00103
Cl20 0.00126 0.00081 -0.00073
Cl21 -0.00162 0.00127 0.00188
Cl22 0.00051 0.00082 0.00145
Cl23 0.00060 -0.00044 -0.00034
Cl24 0.00130 0.00010 -0.00095
Cu1 0.00051 0.00060 -0.00063
Cu2 -0.00018 0.00016 -0.00267
Cu3 0.00137 0.00094 -0.00276
Cu4 0.05224 0.02781 0.08218
Ag1 0.00114 -0.00139 -0.00105
Ag2 0.00126 -0.00078 -0.00118

Ag1 moved by 0.01500 0.00000 0.00000
Li1 0.00154 -0.00208 0.00130
Li2 0.00281 -0.00035 -0.00165
Li3 0.00178 0.00111 -0.00175
Li4 0.00213 0.00206 -0.00217
Li5 -0.00119 0.00105 -0.00043
Na1 0.00045 -0.00005 0.00000
Na2 0.00248 0.00022 0.00036
Na3 0.00132 0.00116 0.00182
Na4 0.00097 0.00007 -0.00088
Na5 -0.00227 0.00057 0.00061
Na6 -0.00195 0.00030 0.00071
Na7 -0.00200 0.00069 -0.00081
Na8 -0.00167 -0.00031 -0.00089
Na9 -0.00136 0.00097 0.00046
Na10 0.00082 -0.00008 -0.00005
Na11 0.00190 -0.00097 -0.00137
Na12 0.00099 -0.00019 -0.00025
Na13 0.00030 0.00030 0.00041
Cl1 0.00355 -0.00616 -0.00280
Cl2 0.00405 0.00307 -0.00419
Cl3 -0.00079 -0.00025 0.00055
Cl4 -0.00133 -0.00086 0.00122
Cl5 -0.00145 0.00029 0.00101
Cl6 -0.00034 0.00045 0.00016
Cl7 0.00955 0.00622 0.01564
Cl8 -0.00015 -0.00044 -0.00009
Cl9 0.00165 -0.00178 0.00155
Cl10 0.00284 0.00255 -0.00493
Cl11 0.00046 0.00043 -0.00059
Cl12 0.00094 0.00037 -0.00080
Cl13 0.01511 0.00047 0.01707
Cl14 0.00085 0.00059 -0.00130
Cl15 -0.00033 -0.00155 -0.00180
Cl16 0.00050 -0.00030 -0.00055
Cl17 -0.00112 0.00091 0.00089
Cl18 -0.00197 -0.00146 0.00157
Cl19 -0.00176 0.00041 0.00056
Cl20 0.00026 0.00052 -0.00108
Cl21 -0.00141 0.00060 0.00053
Cl22 -0.00303 0.00111 0.00107
Cl23 -0.00009 -0.00049 -0.00013
Cl24 -0.00038 0.00024 0.00046
Cu1 0.00164 0.00074 0.00100
Cu2 0.00161 -0.00117 -0.00151
Cu3 -0.00007 -0.00180 -0.00049
Cu4 -0.00017 -0.00138 0.00123
Ag1 -0.03965 -0.00897 -0.01883
Ag2 0.00400 0.00320 -0.00084

Ag1 moved by -0.01500 0.00000 0.00000
Li1 -0.00285 0.00175 -0.00050
Li2 -0.00327 0.00114 0.00101
Li3 -0.00152 -0.00060 0.00066
Li4 -0.00072 -0.00006 0.00010
Li5 0.00068 0.00088 0.00000
Na1 -0.00057 -0.00030 0.00006
Na2 -0.00216 -0.00249 -0.00083
Na3 -0.00110 -0.00022 -0.00094
Na4 -0.00013 0.00021 -0.00073
Na5 0.00213 -0.00038 -0.00117
Na6 0.00222 -0.00075 -0.00016
Na7 0.00348 0.00215 -0.00057
Na8 0.00233 0.00130 -0.00024
Na9 0.00203 0.00003 0.00081
Na10 -0.00014 0.00001 -0.00009
Na11 -0.00259 0.00060 0.00115
Na12 -0.00173 0.00105 -0.00053
Na13 -0.00026 0.00015 0.00017
Cl1 -0.00460 0.00721 0.00412
Cl2 -0.00366 -0.00383 0.00431
Cl3 -0.00100 -0.00039 -0.00069
Cl4 -0.00106 -0.00143 0.00114
Cl5 -0.00210 0.00078 0.00004
Cl6 -0.00101 -0.00083 0.00108
Cl7 -0.00872 -0.00886 -0.01514
Cl8 -0.00074 0.00045 0.00058
Cl9 0.00076 -0.00057 0.00071
Cl10 -0.00341 -0.00247 0.00504
Cl11 -0.00025 -0.00096 -0.00032
Cl12 -0.00162 0.00063 0.00073
Cl13 -0.01628 -0.00205 -0.01691
Cl14 -0.00033 -0.00083 -0.00040
Cl15 -0.00129 -0.00099 -0.00144
Cl16 -0.00057 -0.00095 -0.00013
Cl17 0.00286 0.00003 0.00123
Cl18 -0.00112 -0.00126 0.00134
Cl19 0.00044 -0.00034 -0.00007
Cl20 0.00227 0.00119 -0.00111
Cl21 -0.00011 0.00160 0.00105
Cl22 0.00332 -0.00010 0.00082
Cl23 0.00264 -0.00011 0.00084
Cl24 0.00255 0.00071 0.00051
Cu1 -0.00102 0.00024 -0.00125
Cu2 -0.00180 0.00110 -0.00240
Cu3 -0.00168 -0.00015 -0.00214
Cu4 0.00410 0.00007 0.00209
Ag1 0.04142 0.00997 0.01925
Ag2 -0.00382 -0.00230 -0.00109

Ag1 moved by 0.00001 0.01500 0.00000
Li1 -0.00111 -0.00077 -0.00046
Li2 -0.00095 -0.00267 0.00063
Li3 0.00091 0.00168 -0.00175
Li4 0.00172 0.00217 -0.00185
Li5 -0.00022 0.00167 -0.00025
Na1 0.00003 0.00038 -0.00004
Na2 0.00172 -0.00043 0.00036
Na3 0.00017 -0.00009 0.00054
Na4 0.00029 0.00017 -0.00052
Na5 -0.00004 0.00370 -0.00212
Na6 -0.00005 0.00309 -0.00068
Na7 0.00006 0.00046 -0.00162
Na8 -0.00066 -0.00080 -0.00092
Na9 0.00032 0.00168 0.00174
Na10 0.00043 0.00024 -0.00009
Na11 -0.00034 -0.00197 0.00031
Na12 -0.00156 0.00239 -0.00071
Na13 0.00021 0.00093 0.00028
Cl1 -0.00841 0.01143 0.00515
Cl2 0.00284 0.00272 -0.00283
Cl3 -0.00046 -0.00239 -0.00050
Cl4 -0.00102 -0.00021 0.00010
Cl5 -0.00171 0.00002 0.00084
Cl6 -0.00004 0.00013 0.00125
Cl7 0.00501 0.00251 0.00781
Cl8 -0.00069 -0.00192 0.00031
Cl9 0.00125 -0.00226 0.00128
Cl10 0.00183 0.00253 -0.00417
Cl11 0.00067 -0.00072 -0.00030
Cl12 -0.00145 -0.00164 0.00027
Cl13 0.00512 0.00003 0.00649
Cl14 0.00056 -0.00065 -0.00022
Cl15 -0.00083 -0.00152 -0.00147
Cl16 0.00019 -0.00010 -0.00071
Cl17 0.00005 0.00092 0.00119
Cl18 -0.00156 -0.00179 0.00159
Cl19 -0.00149 0.00061 0.00056
Cl20 0.00095 0.00064 -0.00129
Cl21 -0.00123 0.00043 0.00119
Cl22 -0.00042 0.00185 0.00118
Cl23 0.00139 -0.00108 0.00077
Cl24 0.00192 0.00052 0.00014
Cu1 0.00100 0.00027 0.00089
Cu2 0.00089 -0.00161 -0.00199
Cu3 -0.00112 0.00106 -0.00214
Cu4 0.00314 0.00181 0.00317
Ag1 -0.00923 -0.02436 -0.01141
Ag2 0.00195 0.00095 0.00001

Ag1 moved by -0.00001 -0.01500 0.00000
Li1 -0.00020 0.00041 0.00126
Li2 0.00048 0.00347 -0.00125
Li3 -0.00065 -0.00118 0.00065
Li4 -0.00030 -0.00017 -0.00023
Li5 -0.00029 0.00026 -0.00018
Na1 -0.00015 -0.00073 0.00010
Na2 -0.00140 -0.00186 -0.00082
Na3 0.00005 0.00104 0.00035
Na4 0.00055 0.00012 -0.00110
Na5 -0.00010 -0.00356 0.00160
Na6 0.00033 -0.00349 0.00120
Na7 0.00143 0.00237 0.00023
Na8 0.00133 0.00180 -0.00022
Na9 0.00036 -0.00068 -0.00045
Na10 0.00025 -0.00030 -0.00005
Na11 -0.00034 0.00157 -0.00054
Na12 0.00083 -0.00153 -0.00007
Na13 -0.00018 -0.00048 0.00030
Cl1 0.00792 -0.01076 -0.00408
Cl2 -0.00246 -0.00365 0.00306
Cl3 -0.00133 0.00175 0.00037
Cl4 -0.00137 -0.00209 0.00227
Cl5 -0.00184 0.00105 0.00021
Cl6 -0.00132 -0.00053 -0.00002
Cl7 -0.00419 -0.00545 -0.00773
Cl8 -0.00021 0.00194 0.00017
Cl9 0.00115 -0.00009 0.00098
Cl10 -0.00244 -0.00228 0.00414
Cl11 -0.00048 0.00016 -0.00062
Cl12 0.00079 0.00264 -0.00033
Cl13 -0.00555 -0.00134 -0.00515
Cl14 -0.00004 0.00042 -0.00148
Cl15 -0.00080 -0.00102 -0.00177
Cl16 -0.00026 -0.00115 0.00002
Cl17 0.00169 0.00002 0.00092
Cl18 -0.00153 -0.00093 0.00132
Cl19 0.00018 -0.00055 -0.00007
Cl20 0.00158 0.00107 -0.00090
Cl21 -0.00028 0.00176 0.00040
Cl22 0.00071 -0.00084 0.00072
Cl23 0.00117 0.00049 -0.00005
Cl24 0.00024 0.00041 0.00083
Cu1 -0.00040 0.00070 -0.00115
Cu2 -0.00108 0.00155 -0.00194
Cu3 -0.00064 -0.00299 -0.00050
Cu4 0.00079 -0.00314 0.00014
Ag1 0.00974 0.02580 0.01139
Ag2 -0.00173 0.00000 -0.00194

Ag1 moved by 0.00002 0.00218 0.01484
Li1 0.00043 -0.00204 -0.00027
Li2 -0.00225 0.00094 0.00045
Li3 -0.00082 -0.00064 0.00088
Li4 -0.00034 -0.00026 0.00001
Li5 -0.00032 0.00094 0.00074
Na1 -0.00003 -0.00020 0.00015
Na2 0.00071 -0.00054 -0.00267
Na3 0.00074 0.00105 0.00244
Na4 0.00032 0.00000 0.00021
Na5 0.00078 -0.00102 -0.00181
Na6 0.00082 -0.00110 -0.00083
Na7 0.00058 0.00076 0.00314
Na8 0.00015 -0.00029 0.00284
Na9 -0.00023 0.00233 0.00132
Na10 0.00035 0.00007 0.00081
Na11 -0.00162 0.00052 -0.00001
Na12 -0.00112 0.00123 -0.00102
Na13 0.00015 0.00027 0.00041
Cl1 -0.00675 0.00885 0.00363
Cl2 -0.00323 -0.00336 0.00323
Cl3 -0.00075 -0.00044 -0.00079
Cl4 -0.00090 -0.00123 -0.00132
Cl5 -0.00179 0.00027 -0.00079
Cl6 -0.00108 0.00128 0.00006
Cl7 0.01438 0.00979 0.02191
Cl8 -0.00057 -0.00077 0.00125
Cl9 0.00117 -0.00066 0.00053
Cl10 -0.00346 -0.00256 0.00442
Cl11 0.00045 -0.00074 0.00066
Cl12 -0.00098 -0.00011 0.00089
Cl13 0.01818 0.00114 0.01994
Cl14 -0.00008 0.00075 -0.00157
Cl15 -0.00091 -0.00153 -0.00264
Cl16 0.00049 -0.00108 -0.00228
Cl17 0.00044 0.00068 -0.00022
Cl18 -0.00152 -0.00119 0.00085
Cl19 -0.00021 0.00007 -0.00028
Cl20 0.00026 -0.00001 -0.00137
Cl21 -0.00053 0.00158 0.00136
Cl22 -0.00031 0.00077 0.00313
Cl23 0.00198 -0.00001 0.00110
Cl24 0.00098 0.00004 0.00008
Cu1 0.00192 0.00113 0.00250
Cu2 0.00221 -0.00208 -0.00234
Cu3 -0.00105 -0.00044 -0.00218
Cu4 0.00255 0.00102 0.00266
Ag1 -0.01977 -0.01460 -0.05501
Ag2 0.00060 0.00144 -0.00421

Ag1 moved by -0.00002 -0.00218 -0.01484
Li1 -0.00174 0.00171 0.00110
Li2 0.00178 -0.00015 -0.00107
Li3 0.00107 0.00115 -0.00197
Li4 0.00175 0.00225 -0.00208
Li5 -0.00019 0.00099 -0.00117
Na1 -0.00009 -0.00015 -0.00010
Na2 -0.00040 -0.00175 0.00219
Na3 -0.00052 -0.00011 -0.00157
Na4 0.00053 0.00028 -0.00182
Na5 -0.00092 0.00120 0.00125
Na6 -0.00054 0.00065 0.00138
Na7 0.00091 0.00210 -0.00457
Na8 0.00051 0.00127 -0.00393
Na9 0.00089 -0.00131 -0.00006
Na10 0.00033 -0.00014 -0.00095
Na11 0.00094 -0.00090 -0.00024
Na12 0.00038 -0.00037 0.00023
Na13 -0.00011 0.00018 0.00017
Cl1 0.00587 -0.00778 -0.00212
Cl2 0.00368 0.00254 -0.00291
Cl3 -0.00105 -0.00020 0.00066
Cl4 -0.00150 -0.00106 0.00368
Cl5 -0.00176 0.00080 0.00184
Cl6 -0.00028 -0.00166 0.00117
Cl7 -0.01249 -0.01199 -0.02073
Cl8 -0.00032 0.00079 -0.00076
Cl9 0.00123 -0.00169 0.00173
Cl10 0.00275 0.00261 -0.00452
Cl11 -0.00024 0.00016 -0.00160
Cl12 0.00031 0.00111 -0.00096
Cl13 -0.01981 -0.00272 -0.01942
Cl14 0.00059 -0.00100 -0.00013
Cl15 -0.00071 -0.00100 -0.00061
Cl16 -0.00056 -0.00018 0.00160
Cl17 0.00131 0.00025 0.00234
Cl18 -0.00157 -0.00153 0.00205
Cl19 -0.00110 0.00000 0.00078
Cl20 0.00227 0.00172 -0.00082
Cl21 -0.00098 0.00062 0.00023
Cl22 0.00059 0.00023 -0.00123
Cl23 0.00057 -0.00059 -0.00039
Cl24 0.00119 0.00090 0.00089
Cu1 -0.00130 -0.00014 -0.00275
Cu2 -0.00238 0.00201 -0.00157
Cu3 -0.00070 -0.00153 -0.00045
Cu4 0.00139 -0.00235 0.00066
Ag1 0.02081 0.01527 0.05425
Ag2 -0.00040 -0.00052 0.00230

Ag2 moved by 0.01500 0.00000 0.00000
Li1 -0.00285 0.00056 0.00093
Li2 0.00257 -0.00095 0.00139
Li3 0.00059 0.00026 -0.00059
Li4 -0.00165 -0.00005 -0.00097
Li5 0.00029 0.00086 -0.00037
Na1 0.00081 0.00004 -0.00035
Na2 0.00123 -0.00262 -0.00024
Na3 -0.00215 -0.00053 0.00032
Na4 0.00166 0.00065 0.00012
Na5 0.00239 -0.00101 0.00087
Na6 0.00119 -0.00101 0.00022
Na7 0.00197 0.00176 -0.00151
Na8 0.00174 0.00096 0.00022
Na9 0.00073 0.00045 0.00067
Na10 -0.00049 0.00008 -0.00028
Na11 -0.00290 0.00012 -0.00068
Na12 0.00219 0.00227 -0.00034
Na13 -0.00223 0.00098 -0.00020
Cl1 -0.00339 0.00061 0.00092
Cl2 -0.00127 -0.00040 -0.00002
Cl3 -0.00202 -0.00031 0.00012
Cl4 -0.00205 -0.00091 0.00106
Cl5 -0.00221 0.00059 0.00063
Cl6 -0.00175 -0.00020 0.00072
Cl7 -0.00147 -0.00134 0.00002
Cl8 -0.00145 0.00012 0.00003
Cl9 0.00156 -0.00059 0.00089
Cl10 0.00562 0.00254 0.00982
Cl11 0.00079 -0.00016 -0.00104
Cl12 0.00411 -0.00623 -0.00115
Cl13 0.00377 0.00615 -0.00562
Cl14 0.00043 -0.00046 -0.00031
Cl15 -0.00054 -0.00115 -0.00107
Cl16 0.00014 -0.00096 -0.00019
Cl17 0.00162 0.00106 0.00059
Cl18 -0.00137 -0.00174 0.00152
Cl19 0.00037 0.00002 0.00052
Cl20 0.00125 0.00099 -0.00067
Cl21 0.00149 0.00333 -0.00161
Cl22 0.00895 -0.00785 -0.00153
Cl23 0.00179 -0.00061 0.00014
Cl24 0.00718 0.00318 0.00884
Cu1 0.00065 0.00028 -0.00020
Cu2 0.00165 0.00006 -0.00445
Cu3 -0.00338 -0.00143 0.00023
Cu4 0.00374 -0.00043 0.00045
Ag1 0.00451 0.00232 0.00015
Ag2 -0.03381 0.00071 -0.00800

Ag2 moved by -0.01500 0.00000 0.00000
Li1 0.00154 -0.00090 -0.00010
Li2 -0.00305 0.00176 -0.00203
Li3 -0.00033 0.00025 -0.00050
Li4 0.00307 0.00204 -0.00112
Li5 -0.00080 0.00107 -0.00006
Na1 -0.00092 -0.00039 0.00041
Na2 -0.00091 0.00034 -0.00023
Na3 0.00237 0.00147 0.00056
Na4 -0.00081 -0.00037 -0.00173
Na5 -0.00252 0.00118 -0.00141
Na6 -0.00092 0.00057 0.00033
Na7 -0.00049 0.00109 0.00012
Na8 -0.00108 0.00003 -0.00135
Na9 -0.00007 0.00056 0.00060
Na10 0.00117 -0.00014 0.00014
Na11 0.00223 -0.00051 0.00043
Na12 -0.00294 -0.00143 -0.00045
Na13 0.00227 -0.00053 0.00079
Cl1 0.00231 0.00073 0.00054
Cl2 0.00151 -0.00060 0.00043
Cl3 0.00022 -0.00033 -0.00025
Cl4 -0.00034 -0.00138 0.00129
Cl5 -0.00133 0.00048 0.00042
Cl6 0.00039 -0.00018 0.00051
Cl7 0.00217 -0.00157 -0.00017
Cl8 0.00055 -0.00009 0.00046
Cl9 0.00085 -0.00176 0.00137
Cl10 -0.00592 -0.00215 -0.00951
Cl11 -0.00056 -0.00043 0.00010
Cl12 -0.00467 0.00687 0.00102
Cl13 -0.00415 -0.00728 0.00665
Cl14 0.00008 0.00023 -0.00140
Cl15 -0.00109 -0.00139 -0.00217
Cl16 -0.00021 -0.00029 -0.00049
Cl17 0.00012 -0.00013 0.00152
Cl18 -0.00172 -0.00098 0.00139
Cl19 -0.00170 0.00004 -0.00003
Cl20 0.00127 0.00072 -0.00152
Cl21 -0.00298 -0.00125 0.00328
Cl22 -0.00911 0.00948 0.00366
Cl23 0.00076 0.00001 0.00057
Cl24 -0.00519 -0.00240 -0.00835
Cu1 -0.00003 0.00071 -0.00004
Cu2 -0.00183 -0.00013 0.00054
Cu3 0.00163 -0.00052 -0.00286
Cu4 0.00019 -0.00088 0.00287
Ag1 -0.00330 -0.00136 -0.00030
Ag2 0.03428 -0.00022 0.00609

Ag2 moved by 0.00001 0.01500 0.00000
Li1 -0.00116 0.00308 -0.00023
Li2 -0.00103 -0.00090 -0.00206
Li3 0.00034 0.00120 -0.00056
Li4 -0.00037 -0.00081 -0.00244
Li5 -0.00034 0.00117 -0.00023
Na1 0.00108 0.00035 -0.00106
Na2 -0.00008 0.00109 -0.00019
Na3 -0.00075 -0.00091 -0.00040
Na4 0.00070 -0.00006 -0.00004
Na5 -0.00122 -0.00127 -0.00164
Na6 -0.00073 0.00190 0.00064
Na7 0.00174 0.00214 -0.00187
Na8 0.00053 0.00025 0.00014
Na9 0.00028 0.00131 0.00038
Na10 0.00032 0.00075 -0.00050
Na11 0.00010 0.00169 0.00204
Na12 0.00153 0.00075 0.00029
Na13 0.00030 0.00157 0.00239
Cl1 -0.00044 0.00251 0.00096
Cl2 -0.00006 -0.00150 0.00062
Cl3 -0.00082 -0.00054 -0.00042
Cl4 -0.00136 -0.00073 0.00086
Cl5 -0.00176 0.00007 0.00073
Cl6 -0.00091 0.00062 0.00042
Cl7 0.00105 -0.00204 -0.00052
Cl8 -0.00040 -0.00074 0.00056
Cl9 0.00181 -0.00117 0.00187
Cl10 0.00231 0.00094 0.00340
Cl11 -0.00016 -0.00256 -0.00056
Cl12 -0.00687 0.00900 0.00155
Cl13 0.00593 0.00710 -0.00744
Cl14 0.00025 -0.00181 -0.00086
Cl15 -0.00064 -0.00052 -0.00271
Cl16 -0.00003 -0.00092 0.00001
Cl17 0.00151 -0.00024 0.00200
Cl18 -0.00165 -0.00159 0.00180
Cl19 -0.00068 0.00067 -0.00098
Cl20 0.00105 -0.00035 -0.00099
Cl21 0.00261 0.00613 -0.00367
Cl22 -0.00937 0.00851 0.00339
Cl23 0.00075 -0.00229 -0.00015
Cl24 0.00332 0.00151 0.00336
Cu1 0.00042 0.00075 0.00004
Cu2 -0.00122 -0.00071 0.00055
Cu3 -0.00018 0.00358 -0.00190
Cu4 0.00045 -0.00233 0.00316
Ag1 0.00336 0.00094 0.00085
Ag2 0.00046 -0.03561 -0.00057

Ag2 moved by -0.00001 -0.01500 0.00000
Li1 -0.00014 -0.00341 0.00103
Li2 0.00056 0.00167 0.00143
Li3 -0.00008 -0.00070 -0.00053
Li4 0.00180 0.00282 0.00036
Li5 -0.00018 0.00077 -0.00020
Na1 -0.00121 -0.00070 0.00112
Na2 0.00039 -0.00338 -0.00028
Na3 0.00096 0.00183 0.00128
Na4 0.00016 0.00035 -0.00156
Na5 0.00107 0.00146 0.00109
Na6 0.00102 -0.00235 -0.00010
Na7 -0.00025 0.00071 0.00047
Na8 0.00012 0.00073 -0.00127
Na9 0.00038 -0.00031 0.00088
Na10 0.00036 -0.00081 0.00036
Na11 -0.00076 -0.00207 -0.00225
Na12 -0.00228 0.00012 -0.00108
Na13 -0.00028 -0.00113 -0.00183
Cl1 -0.00065 -0.00117 0.00050
Cl2 0.00030 0.00050 -0.00022
Cl3 -0.00098 -0.00010 0.00029
Cl4 -0.00103 -0.00156 0.00149
Cl5 -0.00179 0.00100 0.00032
Cl6 -0.00045 -0.00100 0.00081
Cl7 -0.00035 -0.00087 0.00037
Cl8 -0.00049 0.00076 -0.00007
Cl9 0.00059 -0.00118 0.00039
Cl10 -0.00273 -0.00074 -0.00355
Cl11 0.00039 0.00195 -0.00038
Cl12 0.00681 -0.00856 -0.00179
Cl13 -0.00598 -0.00824 0.00830
Cl14 0.00026 0.00157 -0.00085
Cl15 -0.00098 -0.00202 -0.00052
Cl16 -0.00004 -0.00033 -0.00069
Cl17 0.00025 0.00118 0.00012
Cl18 -0.00144 -0.00113 0.00111
Cl19 -0.00064 -0.00060 0.00147
Cl20 0.00147 0.00206 -0.00120
Cl21 -0.00439 -0.00420 0.00564
Cl22 0.00909 -0.00719 -0.00131
Cl23 0.00181 0.00170 0.00087
Cl24 -0.00120 -0.00051 -0.00244
Cu1 0.00020 0.00023 -0.00028
Cu2 0.00103 0.00064 -0.00446
Cu3 -0.00160 -0.00560 -0.00072
Cu4 0.00350 0.00102 0.00015
Ag1 -0.00215 0.00000 -0.00099
Ag2 -0.00043 0.03679 -0.00130

Ag2 moved by 0.00002 0.00218 0.01484
Li1 0.00019 -0.00119 -0.00030
Li2 0.00113 -0.00174 -0.00158
Li3 0.00024 0.00025 -0.00042
Li4 0.00003 -0.00033 0.00253
Li5 -0.00025 0.00117 0.00072
Na1 -0.00064 -0.00053 0.00082
Na2 -0.00011 -0.00037 -0.00064
Na3 -0.00045 -0.00057 0.00414
Na4 0.00133 0.00067 0.00155
Na5 0.00114 -0.00149 -0.00150
Na6 -0.00018 0.00026 -0.00010
Na7 0.00008 0.00107 0.00022
Na8 0.00133 0.00107 0.00155
Na9 0.00038 0.00057 0.00066
Na10 0.00022 -0.00014 0.00072
Na11 -0.00077 0.00250 0.00117
Na12 0.00025 0.00143 -0.00275
Na13 -0.00062 0.00264 0.00142
Cl1 -0.00081 0.00106 0.00186
Cl2 0.00075 -0.00039 0.00064
Cl3 -0.00124 -0.00081 -0.00027
Cl4 -0.00157 -0.00086 0.00015
Cl5 -0.00183 0.00054 0.00003
Cl6 -0.00102 0.00006 -0.00004
Cl7 -0.00015 -0.00218 -0.00057
Cl8 0.00002 0.00001 0.00079
Cl9 0.00079 -0.00026 0.00020
Cl10 0.00837 0.00312 0.01285
Cl11 -0.00005 -0.00089 0.00044
Cl12 -0.00225 0.00294 0.00053
Cl13 -0.00378 -0.00607 0.00563
Cl14 0.00034 0.00023 -0.00141
Cl15 -0.00017 -0.00157 -0.00326
Cl16 -0.00003 -0.00101 -0.00154
Cl17 0.00032 0.00152 0.00046
Cl18 -0.00147 -0.00167 0.00017
Cl19 0.00008 -0.00035 -0.00206
Cl20 0.00128 0.00074 -0.00157
Cl21 -0.00317 -0.00209 0.00413
Cl22 -0.00381 0.00390 0.00179
Cl23 0.00134 -0.00078 0.00147
Cl24 0.00927 0.00404 0.01117
Cu1 0.00026 0.00067 0.00069
Cu2 -0.00062 0.00001 -0.00104
Cu3 0.00025 -0.00146 -0.00323
Cu4 0.00134 -0.00073 0.00208
Ag1 0.00112 0.00151 -0.00335
Ag2 -0.00689 -0.00449 -0.03494

Ag2 moved by -0.00002 -0.00218 -0.01484
Li1 -0.00149 0.00086 0.00112
Li2 -0.00161 0.00255 0.00098
Li3 0.00001 0.00025 -0.00066
Li4 0.00137 0.00229 -0.00457
Li5 -0.00026 0.00076 -0.00114
Na1 0.00052 0.00018 -0.00077
Na2 0.00043 -0.00192 0.00016
Na3 0.00068 0.00152 -0.00331
Na4 -0.00049 -0.00039 -0.00318
Na5 -0.00128 0.00166 0.00094
Na6 0.00045 -0.00070 0.00065
Na7 0.00141 0.00178 -0.00160
Na8 -0.00067 -0.00008 -0.00266
Na9 0.00029 0.00044 0.00060
Na10 0.00046 0.00008 -0.00086
Na11 0.00009 -0.00285 -0.00141
Na12 -0.00099 -0.00057 0.00198
Na13 0.00066 -0.00222 -0.00084
Cl1 -0.00027 0.00029 -0.00041
Cl2 -0.00051 -0.00060 -0.00024
Cl3 -0.00056 0.00017 0.00013
Cl4 -0.00081 -0.00144 0.00220
Cl5 -0.00172 0.00052 0.00102
Cl6 -0.00034 -0.00044 0.00128
Cl7 0.00084 -0.00074 0.00042
Cl8 -0.00091 0.00001 -0.00030
Cl9 0.00161 -0.00208 0.00206
Cl10 -0.00814 -0.00261 -0.01237
Cl11 0.00028 0.00029 -0.00137
Cl12 0.00162 -0.00198 -0.00054
Cl13 0.00353 0.00486 -0.00435
Cl14 0.00018 -0.00047 -0.00031
Cl15 -0.00147 -0.00097 0.00001
Cl16 -0.00004 -0.00025 0.00086
Cl17 0.00143 -0.00060 0.00165
Cl18 -0.00162 -0.00104 0.00274
Cl19 -0.00139 0.00042 0.00256
Cl20 0.00124 0.00097 -0.00061
Cl21 0.00154 0.00410 -0.00249
Cl22 0.00399 -0.00283 0.00005
Cl23 0.00120 0.00019 -0.00076
Cl24 -0.00777 -0.00334 -0.01084
Cu1 0.00036 0.00032 -0.00094
Cu2 0.00044 -0.00008 -0.00290
Cu3 -0.00199 -0.00049 0.00059
Cu4 0.00258 -0.00058 0.00125
Ag1 0.00008 -0.00056 0.00318
Ag2 0.00705 0.00531 0.03300
```

### The stretched cell

Its vectors, as rows in Å, are:

```
 9.4801   0.0016  -0.0021
 0.0069  10.2169   0.0009
 0.0144   1.4890  10.1381
```

It returned this stress in GPa, positive in tension:

```
 0.3501  -0.0007   0.0009
-0.0007   0.3503   0.0007
 0.0009   0.0007   0.3497
```

So its pressure is -0.3532 GPa from the relaxed cell's 0.0031, at a volume +1.20% from it. The largest force left on an atom is 2.7 meV/Å. Its displaced cells returned these forces in eV/Å, with the shifts in Å:

```
at rest
Li1 -0.00065 -0.00015 0.00042
Li2 -0.00025 0.00038 -0.00034
Li3 0.00013 0.00026 -0.00054
Li4 0.00064 0.00095 -0.00097
Li5 -0.00025 0.00098 -0.00021
Na1 -0.00006 -0.00018 0.00003
Na2 0.00015 -0.00111 -0.00026
Na3 0.00010 0.00046 0.00042
Na4 0.00044 0.00012 -0.00077
Na5 -0.00006 0.00009 -0.00027
Na6 0.00015 -0.00023 0.00027
Na7 0.00074 0.00141 -0.00069
Na8 0.00032 0.00049 -0.00057
Na9 0.00033 0.00050 0.00064
Na10 0.00033 -0.00004 -0.00009
Na11 -0.00033 -0.00018 -0.00012
Na12 -0.00037 0.00044 -0.00038
Na13 0.00000 0.00022 0.00029
Cl1 -0.00055 0.00066 0.00071
Cl2 0.00012 -0.00048 0.00021
Cl3 -0.00088 -0.00030 -0.00009
Cl4 -0.00118 -0.00113 0.00120
Cl5 -0.00176 0.00053 0.00050
Cl6 -0.00072 -0.00020 0.00061
Cl7 0.00032 -0.00140 -0.00008
Cl8 -0.00044 0.00001 0.00024
Cl9 0.00122 -0.00119 0.00112
Cl10 -0.00022 0.00014 -0.00010
Cl11 0.00014 -0.00035 -0.00046
Cl12 -0.00032 0.00049 -0.00003
Cl13 -0.00021 -0.00072 0.00062
Cl14 0.00026 -0.00013 -0.00086
Cl15 -0.00082 -0.00128 -0.00164
Cl16 -0.00003 -0.00064 -0.00034
Cl17 0.00088 0.00047 0.00106
Cl18 -0.00148 -0.00130 0.00139
Cl19 -0.00062 0.00004 0.00030
Cl20 0.00127 0.00084 -0.00107
Cl21 -0.00075 0.00108 0.00079
Cl22 0.00017 0.00049 0.00093
Cl23 0.00126 -0.00032 0.00037
Cl24 0.00107 0.00046 0.00048
Cu1 0.00030 0.00053 -0.00012
Cu2 -0.00010 -0.00006 -0.00195
Cu3 -0.00090 -0.00097 -0.00132
Cu4 0.00200 -0.00065 0.00167
Ag1 0.00054 0.00050 -0.00004
Ag2 0.00008 0.00045 -0.00095

Li1 moved by 0.01500 0.00000 0.00000
Li1 -0.02873 0.00336 0.00154
Li2 0.00203 0.00204 -0.00092
Li3 0.00314 -0.00106 0.00080
Li4 -0.00024 0.00102 -0.00098
Li5 0.00175 0.00197 -0.00147
Na1 0.00027 -0.00025 0.00000
Na2 0.00238 -0.00111 -0.00198
Na3 -0.00219 0.00115 -0.00011
Na4 0.00077 0.00024 -0.00078
Na5 0.00037 0.00005 -0.00022
Na6 0.00311 0.00138 0.00136
Na7 0.00338 0.00032 -0.00204
Na8 0.00086 0.00055 -0.00060
Na9 0.00126 0.00053 0.00091
Na10 -0.00231 -0.00099 -0.00003
Na11 -0.00174 -0.00059 -0.00006
Na12 0.00081 -0.00071 -0.00061
Na13 -0.00260 0.00053 0.00116
Cl1 -0.00140 0.00081 0.00069
Cl2 -0.00260 -0.00053 0.00040
Cl3 -0.00229 -0.00031 -0.00035
Cl4 -0.00232 -0.00159 0.00115
Cl5 -0.00308 0.00081 0.00063
Cl6 -0.00110 -0.00032 0.00070
Cl7 -0.00056 -0.00123 -0.00023
Cl8 -0.00143 0.00007 0.00044
Cl9 0.00130 -0.00156 0.00196
Cl10 0.00004 0.00034 -0.00069
Cl11 0.00166 -0.00138 -0.00287
Cl12 0.00003 0.00032 -0.00024
Cl13 0.00625 -0.00559 -0.00040
Cl14 0.00606 0.00231 -0.00359
Cl15 -0.00090 -0.00161 -0.00132
Cl16 0.00042 -0.00021 -0.00014
Cl17 0.00821 0.00270 0.00506
Cl18 -0.00089 -0.00077 0.00078
Cl19 -0.00016 -0.00015 0.00048
Cl20 0.00146 0.00108 -0.00168
Cl21 -0.00025 0.00165 0.00160
Cl22 -0.00024 -0.00140 0.00288
Cl23 0.00626 -0.00123 0.00042
Cl24 0.00174 0.00049 0.00069
Cu1 0.00144 0.00081 0.00108
Cu2 0.00059 -0.00006 -0.00281
Cu3 -0.00373 -0.00093 -0.00332
Cu4 0.00259 -0.00096 0.00160
Ag1 0.00268 0.00010 0.00111
Ag2 -0.00209 -0.00010 -0.00002

Li1 moved by -0.01500 0.00000 0.00000
Li1 0.02750 -0.00368 -0.00006
Li2 -0.00253 -0.00128 0.00024
Li3 -0.00290 0.00159 -0.00190
Li4 0.00152 0.00089 -0.00097
Li5 -0.00226 -0.00001 0.00105
Na1 -0.00039 -0.00010 0.00006
Na2 -0.00211 -0.00110 0.00148
Na3 0.00240 -0.00021 0.00095
Na4 0.00011 0.00000 -0.00077
Na5 -0.00049 0.00013 -0.00032
Na6 -0.00279 -0.00181 -0.00081
Na7 -0.00189 0.00249 0.00064
Na8 -0.00022 0.00043 -0.00054
Na9 -0.00061 0.00048 0.00037
Na10 0.00298 0.00092 -0.00013
Na11 0.00108 0.00023 -0.00019
Na12 -0.00154 0.00158 -0.00016
Na13 0.00261 -0.00011 -0.00058
Cl1 0.00031 0.00050 0.00074
Cl2 0.00285 -0.00044 0.00002
Cl3 0.00052 -0.00030 0.00018
Cl4 -0.00005 -0.00069 0.00126
Cl5 -0.00045 0.00024 0.00037
Cl6 -0.00033 -0.00009 0.00052
Cl7 0.00120 -0.00157 0.00008
Cl8 0.00054 -0.00005 0.00004
Cl9 0.00113 -0.00082 0.00027
Cl10 -0.00048 -0.00007 0.00049
Cl11 -0.00132 0.00071 0.00196
Cl12 -0.00067 0.00066 0.00018
Cl13 -0.00649 0.00382 0.00163
Cl14 -0.00527 -0.00232 0.00158
Cl15 -0.00074 -0.00096 -0.00197
Cl16 -0.00049 -0.00106 -0.00055
Cl17 -0.00679 -0.00196 -0.00335
Cl18 -0.00207 -0.00182 0.00199
Cl19 -0.00107 0.00023 0.00011
Cl20 0.00109 0.00061 -0.00046
Cl21 -0.00124 0.00050 -0.00002
Cl22 0.00058 0.00240 -0.00105
Cl23 -0.00395 0.00088 0.00039
Cl24 0.00041 0.00044 0.00028
Cu1 -0.00084 0.00026 -0.00131
Cu2 -0.00079 -0.00006 -0.00109
Cu3 0.00193 -0.00101 0.00068
Cu4 0.00140 -0.00033 0.00173
Ag1 -0.00160 0.00089 -0.00118
Ag2 0.00226 0.00101 -0.00188

Li1 moved by 0.00001 0.01500 0.00000
Li1 0.00266 -0.02991 -0.00014
Li2 0.00109 0.00108 -0.00024
Li3 -0.00058 -0.00188 -0.00196
Li4 0.00085 0.00189 -0.00114
Li5 0.00084 0.00228 -0.00135
Na1 -0.00019 -0.00019 0.00013
Na2 -0.00060 -0.00314 0.00069
Na3 0.00043 0.00233 0.00247
Na4 0.00047 0.00086 -0.00089
Na5 0.00003 0.00094 -0.00040
Na6 0.00191 0.00002 0.00104
Na7 0.00007 -0.00078 0.00049
Na8 0.00031 0.00063 -0.00067
Na9 0.00073 0.00006 0.00108
Na10 -0.00071 -0.00164 -0.00067
Na11 -0.00071 -0.00116 -0.00070
Na12 -0.00120 0.00258 -0.00025
Na13 0.00021 0.00433 -0.00110
Cl1 0.00007 -0.00052 0.00077
Cl2 0.00046 0.00122 0.00007
Cl3 -0.00057 -0.00122 0.00018
Cl4 -0.00143 -0.00137 0.00106
Cl5 -0.00263 0.00113 0.00069
Cl6 -0.00074 -0.00071 0.00083
Cl7 -0.00019 -0.00100 -0.00023
Cl8 -0.00004 -0.00017 -0.00023
Cl9 0.00107 -0.00175 0.00162
Cl10 -0.00022 -0.00052 0.00100
Cl11 -0.00069 0.00177 -0.00196
Cl12 -0.00069 -0.00138 -0.00017
Cl13 -0.00450 0.00935 0.00211
Cl14 0.00238 0.00484 -0.00302
Cl15 -0.00076 -0.00251 -0.00171
Cl16 0.00020 0.00009 -0.00118
Cl17 0.00292 0.00563 0.00309
Cl18 -0.00096 -0.00148 0.00228
Cl19 -0.00056 -0.00033 0.00056
Cl20 0.00144 0.00147 -0.00181
Cl21 -0.00103 -0.00004 0.00041
Cl22 -0.00125 0.00008 0.00285
Cl23 -0.00144 0.00479 0.00009
Cl24 0.00062 -0.00135 0.00035
Cu1 0.00067 0.00037 0.00055
Cu2 0.00046 0.00011 -0.00298
Cu3 0.00066 0.00085 0.00088
Cu4 0.00177 0.00069 0.00175
Ag1 -0.00144 -0.00001 -0.00184
Ag2 0.00085 0.00366 -0.00244

Li1 moved by -0.00001 -0.01500 0.00000
Li1 -0.00436 0.02985 0.00115
Li2 -0.00159 -0.00030 -0.00045
Li3 0.00084 0.00238 0.00088
Li4 0.00043 0.00001 -0.00081
Li5 -0.00136 -0.00032 0.00092
Na1 0.00006 -0.00017 -0.00008
Na2 0.00090 0.00090 -0.00122
Na3 -0.00022 -0.00142 -0.00166
Na4 0.00041 -0.00062 -0.00066
Na5 -0.00016 -0.00076 -0.00015
Na6 -0.00160 -0.00048 -0.00050
Na7 0.00141 0.00361 -0.00187
Na8 0.00033 0.00035 -0.00047
Na9 -0.00008 0.00094 0.00020
Na10 0.00138 0.00156 0.00052
Na11 0.00005 0.00080 0.00045
Na12 0.00046 -0.00171 -0.00051
Na13 -0.00020 -0.00384 0.00165
Cl1 -0.00117 0.00184 0.00065
Cl2 -0.00021 -0.00219 0.00035
Cl3 -0.00119 0.00062 -0.00035
Cl4 -0.00094 -0.00090 0.00134
Cl5 -0.00089 -0.00008 0.00031
Cl6 -0.00070 0.00031 0.00039
Cl7 0.00084 -0.00181 0.00008
Cl8 -0.00084 0.00019 0.00071
Cl9 0.00136 -0.00064 0.00061
Cl10 -0.00022 0.00080 -0.00120
Cl11 0.00099 -0.00244 0.00105
Cl12 0.00004 0.00236 0.00011
Cl13 0.00470 -0.01162 -0.00090
Cl14 -0.00168 -0.00499 0.00113
Cl15 -0.00088 -0.00005 -0.00157
Cl16 -0.00026 -0.00137 0.00049
Cl17 -0.00122 -0.00469 -0.00103
Cl18 -0.00199 -0.00111 0.00050
Cl19 -0.00067 0.00040 0.00002
Cl20 0.00111 0.00022 -0.00034
Cl21 -0.00047 0.00220 0.00117
Cl22 0.00160 0.00090 -0.00101
Cl23 0.00360 -0.00500 0.00075
Cl24 0.00154 0.00228 0.00062
Cu1 -0.00007 0.00070 -0.00078
Cu2 -0.00066 -0.00022 -0.00092
Cu3 -0.00245 -0.00279 -0.00351
Cu4 0.00222 -0.00198 0.00157
Ag1 0.00253 0.00102 0.00177
Ag2 -0.00069 -0.00277 0.00054

Li1 moved by 0.00002 0.00218 0.01484
Li1 0.00078 -0.00515 -0.01999
Li2 0.00082 0.00162 -0.00258
Li3 0.00132 -0.00191 -0.00170
Li4 0.00060 0.00093 -0.00029
Li5 -0.00121 -0.00003 0.00124
Na1 -0.00011 -0.00026 0.00083
Na2 -0.00168 -0.00108 0.00042
Na3 -0.00064 0.00277 0.00113
Na4 0.00049 0.00014 -0.00069
Na5 0.00003 0.00033 -0.00014
Na6 0.00105 0.00017 -0.00224
Na7 -0.00052 0.00245 -0.00049
Na8 0.00032 0.00064 -0.00006
Na9 0.00144 0.00075 0.00259
Na10 0.00013 -0.00084 0.00445
Na11 -0.00071 -0.00142 0.00272
Na12 -0.00085 0.00110 -0.00065
Na13 0.00092 -0.00080 -0.00105
Cl1 -0.00042 0.00033 0.00104
Cl2 -0.00008 -0.00018 0.00147
Cl3 -0.00010 0.00008 0.00050
Cl4 -0.00198 -0.00192 0.00080
Cl5 -0.00171 0.00061 -0.00031
Cl6 -0.00067 -0.00010 0.00015
Cl7 -0.00007 -0.00130 -0.00078
Cl8 -0.00076 -0.00031 0.00007
Cl9 0.00114 -0.00135 -0.00028
Cl10 -0.00051 0.00037 -0.00018
Cl11 -0.00240 -0.00222 -0.00241
Cl12 -0.00078 -0.00042 0.00097
Cl13 -0.00052 0.00026 0.00442
Cl14 -0.00145 -0.00116 0.00407
Cl15 -0.00074 -0.00094 -0.00154
Cl16 0.00041 -0.00098 -0.00221
Cl17 0.00438 0.00302 0.00895
Cl18 -0.00189 -0.00036 0.00092
Cl19 -0.00063 -0.00005 -0.00040
Cl20 0.00163 0.00085 -0.00275
Cl21 -0.00090 0.00090 0.00066
Cl22 0.00165 0.00243 0.00032
Cl23 -0.00033 0.00124 0.00379
Cl24 0.00114 -0.00043 0.00127
Cu1 0.00102 0.00102 0.00160
Cu2 -0.00032 -0.00010 -0.00088
Cu3 -0.00123 0.00188 -0.00132
Cu4 0.00221 -0.00058 0.00115
Ag1 0.00106 -0.00033 -0.00084
Ag2 0.00067 0.00033 -0.00177

Li1 moved by -0.00002 -0.00218 -0.01484
Li1 -0.00173 0.00480 0.02129
Li2 -0.00131 -0.00085 0.00191
Li3 -0.00107 0.00242 0.00064
Li4 0.00068 0.00098 -0.00165
Li5 0.00069 0.00198 -0.00166
Na1 -0.00001 -0.00009 -0.00077
Na2 0.00195 -0.00114 -0.00095
Na3 0.00085 -0.00186 -0.00029
Na4 0.00039 0.00010 -0.00085
Na5 -0.00016 -0.00014 -0.00041
Na6 -0.00075 -0.00062 0.00277
Na7 0.00201 0.00037 -0.00087
Na8 0.00032 0.00033 -0.00108
Na9 -0.00077 0.00026 -0.00129
Na10 0.00053 0.00079 -0.00468
Na11 0.00004 0.00103 -0.00293
Na12 0.00012 -0.00023 -0.00012
Na13 -0.00091 0.00122 0.00163
Cl1 -0.00068 0.00098 0.00039
Cl2 0.00033 -0.00079 -0.00106
Cl3 -0.00167 -0.00069 -0.00068
Cl4 -0.00038 -0.00035 0.00160
Cl5 -0.00182 0.00043 0.00130
Cl6 -0.00076 -0.00031 0.00106
Cl7 0.00071 -0.00150 0.00062
Cl8 -0.00014 0.00033 0.00041
Cl9 0.00129 -0.00104 0.00250
Cl10 0.00006 -0.00008 -0.00002
Cl11 0.00275 0.00157 0.00166
Cl12 0.00014 0.00140 -0.00102
Cl13 0.00005 -0.00163 -0.00317
Cl14 0.00213 0.00104 -0.00593
Cl15 -0.00090 -0.00162 -0.00174
Cl16 -0.00048 -0.00028 0.00152
Cl17 -0.00311 -0.00233 -0.00729
Cl18 -0.00106 -0.00224 0.00184
Cl19 -0.00060 0.00013 0.00099
Cl20 0.00093 0.00084 0.00060
Cl21 -0.00060 0.00126 0.00094
Cl22 -0.00129 -0.00142 0.00154
Cl23 0.00282 -0.00183 -0.00305
Cl24 0.00101 0.00136 -0.00031
Cu1 -0.00042 0.00004 -0.00183
Cu2 0.00012 -0.00002 -0.00302
Cu3 -0.00058 -0.00380 -0.00134
Cu4 0.00178 -0.00071 0.00218
Ag1 0.00002 0.00133 0.00074
Ag2 -0.00050 0.00058 -0.00015

Li2 moved by 0.01500 0.00000 0.00000
Li1 0.00163 0.00119 0.00130
Li2 -0.01684 0.00097 0.00244
Li3 -0.00287 0.00082 0.00060
Li4 0.00114 0.00096 -0.00104
Li5 0.00015 0.00106 -0.00008
Na1 -0.00075 -0.00015 -0.00022
Na2 -0.00180 -0.00065 -0.00094
Na3 0.00285 -0.00024 -0.00127
Na4 -0.00144 0.00048 -0.00134
Na5 0.00084 0.00056 -0.00139
Na6 0.00139 -0.00101 0.00012
Na7 0.00341 0.00045 0.00087
Na8 0.00107 0.00070 -0.00017
Na9 0.00073 0.00050 0.00051
Na10 0.00146 0.00055 -0.00110
Na11 0.00050 0.00008 0.00021
Na12 -0.00274 0.00050 0.00032
Na13 0.00131 -0.00056 0.00019
Cl1 0.00030 0.00023 0.00091
Cl2 0.00269 -0.00082 0.00073
Cl3 -0.00021 -0.00036 -0.00073
Cl4 0.00106 -0.00126 -0.00082
Cl5 -0.00146 0.00086 0.00005
Cl6 -0.00028 -0.00035 0.00064
Cl7 0.00104 -0.00152 0.00026
Cl8 -0.00021 -0.00006 0.00080
Cl9 0.00083 -0.00126 0.00120
Cl10 -0.00113 0.00014 -0.00001
Cl11 -0.00052 -0.00047 -0.00041
Cl12 -0.00204 0.00024 0.00014
Cl13 -0.00301 -0.00088 0.00015
Cl14 -0.00096 -0.00036 -0.00105
Cl15 -0.00173 -0.00145 -0.00156
Cl16 -0.00095 -0.00049 -0.00018
Cl17 0.00432 0.00043 0.00093
Cl18 -0.00124 -0.00159 0.00192
Cl19 -0.00046 -0.00003 0.00004
Cl20 0.00158 0.00057 -0.00051
Cl21 -0.00077 0.00145 0.00049
Cl22 0.00271 0.00058 -0.00050
Cl23 0.00171 -0.00054 -0.00026
Cl24 0.00248 0.00179 -0.00010
Cu1 -0.00159 -0.00027 -0.00033
Cu2 -0.00185 -0.00022 -0.00052
Cu3 -0.00036 -0.00088 -0.00133
Cu4 0.00357 0.00083 0.00244
Ag1 0.00357 -0.00019 -0.00195
Ag2 0.00285 -0.00033 0.00053

Li2 moved by -0.01500 0.00000 0.00000
Li1 -0.00293 -0.00148 -0.00046
Li2 0.01636 -0.00031 -0.00307
Li3 0.00313 -0.00031 -0.00167
Li4 0.00014 0.00095 -0.00091
Li5 -0.00066 0.00090 -0.00035
Na1 0.00063 -0.00020 0.00028
Na2 0.00210 -0.00159 0.00042
Na3 -0.00262 0.00115 0.00208
Na4 0.00232 -0.00024 -0.00021
Na5 -0.00097 -0.00038 0.00084
Na6 -0.00109 0.00055 0.00043
Na7 -0.00195 0.00239 -0.00227
Na8 -0.00043 0.00029 -0.00097
Na9 -0.00008 0.00051 0.00078
Na10 -0.00079 -0.00062 0.00093
Na11 -0.00117 -0.00045 -0.00046
Na12 0.00200 0.00038 -0.00109
Na13 -0.00131 0.00100 0.00038
Cl1 -0.00158 0.00092 0.00062
Cl2 -0.00259 0.00005 -0.00028
Cl3 -0.00156 -0.00024 0.00056
Cl4 -0.00347 -0.00102 0.00317
Cl5 -0.00207 0.00019 0.00095
Cl6 -0.00115 -0.00006 0.00058
Cl7 -0.00040 -0.00129 -0.00041
Cl8 -0.00068 0.00008 -0.00032
Cl9 0.00160 -0.00113 0.00103
Cl10 0.00070 0.00014 -0.00020
Cl11 0.00080 -0.00022 -0.00052
Cl12 0.00140 0.00075 -0.00020
Cl13 0.00260 -0.00057 0.00109
Cl14 0.00147 0.00010 -0.00067
Cl15 0.00009 -0.00111 -0.00172
Cl16 0.00088 -0.00078 -0.00051
Cl17 -0.00238 0.00068 0.00103
Cl18 -0.00171 -0.00101 0.00085
Cl19 -0.00077 0.00010 0.00056
Cl20 0.00097 0.00112 -0.00164
Cl21 -0.00073 0.00071 0.00109
Cl22 -0.00232 0.00042 0.00243
Cl23 0.00082 -0.00009 0.00100
Cl24 -0.00022 -0.00099 0.00104
Cu1 0.00219 0.00134 0.00010
Cu2 0.00165 0.00011 -0.00339
Cu3 -0.00144 -0.00105 -0.00130
Cu4 0.00041 -0.00213 0.00089
Ag1 -0.00249 0.00121 0.00190
Ag2 -0.00269 0.00122 -0.00242

Li2 moved by 0.00001 0.01500 0.00000
Li1 0.00101 0.00053 0.00156
Li2 0.00042 -0.01729 0.00085
Li3 0.00027 0.00387 -0.00211
Li4 0.00063 0.00108 -0.00105
Li5 -0.00023 0.00182 -0.00026
Na1 0.00013 0.00029 -0.00020
Na2 0.00083 0.00026 0.00222
Na3 -0.00048 -0.00215 0.00143
Na4 0.00106 0.00147 0.00138
Na5 0.00027 0.00074 -0.00137
Na6 -0.00090 0.00192 0.00066
Na7 -0.00051 0.00022 -0.00214
Na8 0.00040 0.00021 -0.00019
Na9 0.00023 0.00061 0.00058
Na10 0.00095 0.00087 -0.00119
Na11 -0.00021 -0.00047 -0.00005
Na12 -0.00008 0.00368 -0.00178
Na13 -0.00082 0.00244 0.00059
Cl1 -0.00200 0.00269 0.00084
Cl2 0.00075 0.00293 -0.00052
Cl3 -0.00107 -0.00242 -0.00014
Cl4 -0.00119 0.00145 0.00041
Cl5 -0.00154 0.00021 0.00137
Cl6 -0.00063 -0.00021 0.00070
Cl7 0.00023 -0.00099 -0.00106
Cl8 -0.00039 -0.00120 0.00013
Cl9 0.00132 -0.00161 0.00133
Cl10 -0.00056 0.00042 -0.00002
Cl11 0.00030 -0.00065 -0.00069
Cl12 -0.00053 -0.00082 0.00050
Cl13 -0.00005 0.00100 0.00022
Cl14 0.00030 -0.00106 -0.00063
Cl15 -0.00037 -0.00159 -0.00196
Cl16 -0.00050 -0.00012 -0.00010
Cl17 0.00125 0.00387 0.00084
Cl18 -0.00153 -0.00262 0.00129
Cl19 -0.00079 0.00038 -0.00062
Cl20 0.00122 0.00077 -0.00046
Cl21 -0.00078 0.00058 0.00140
Cl22 -0.00025 0.00351 0.00004
Cl23 0.00062 -0.00239 0.00009
Cl24 0.00320 0.00137 0.00086
Cu1 -0.00054 -0.00036 -0.00063
Cu2 -0.00025 -0.00045 -0.00135
Cu3 -0.00047 -0.00017 -0.00129
Cu4 0.00274 0.00082 0.00248
Ag1 -0.00017 -0.00258 0.00094
Ag2 -0.00128 -0.00083 -0.00292

Li2 moved by -0.00001 -0.01500 0.00000
Li1 -0.00231 -0.00084 -0.00073
Li2 -0.00085 0.01795 -0.00147
Li3 -0.00001 -0.00333 0.00101
Li4 0.00065 0.00083 -0.00089
Li5 -0.00028 0.00014 -0.00017
Na1 -0.00025 -0.00064 0.00025
Na2 -0.00053 -0.00248 -0.00271
Na3 0.00069 0.00308 -0.00060
Na4 -0.00018 -0.00124 -0.00295
Na5 -0.00040 -0.00056 0.00083
Na6 0.00120 -0.00237 -0.00012
Na7 0.00199 0.00259 0.00075
Na8 0.00024 0.00078 -0.00095
Na9 0.00043 0.00040 0.00071
Na10 -0.00029 -0.00095 0.00102
Na11 -0.00047 0.00010 -0.00020
Na12 -0.00067 -0.00284 0.00104
Na13 0.00083 -0.00201 -0.00002
Cl1 0.00079 -0.00150 0.00066
Cl2 -0.00079 -0.00348 0.00101
Cl3 -0.00069 0.00182 -0.00003
Cl4 -0.00118 -0.00373 0.00198
Cl5 -0.00198 0.00084 -0.00036
Cl6 -0.00080 -0.00020 0.00051
Cl7 0.00040 -0.00181 0.00090
Cl8 -0.00049 0.00122 0.00035
Cl9 0.00111 -0.00078 0.00090
Cl10 0.00012 -0.00014 -0.00018
Cl11 -0.00001 -0.00004 -0.00024
Cl12 -0.00012 0.00181 -0.00056
Cl13 -0.00035 -0.00244 0.00103
Cl14 0.00022 0.00080 -0.00109
Cl15 -0.00128 -0.00098 -0.00132
Cl16 0.00044 -0.00115 -0.00059
Cl17 0.00066 -0.00277 0.00114
Cl18 -0.00143 0.00003 0.00148
Cl19 -0.00044 -0.00031 0.00122
Cl20 0.00132 0.00093 -0.00168
Cl21 -0.00072 0.00157 0.00017
Cl22 0.00058 -0.00252 0.00180
Cl23 0.00190 0.00176 0.00065
Cl24 -0.00087 -0.00075 0.00005
Cu1 0.00114 0.00142 0.00040
Cu2 0.00006 0.00034 -0.00257
Cu3 -0.00132 -0.00177 -0.00134
Cu4 0.00125 -0.00211 0.00085
Ag1 0.00126 0.00358 -0.00101
Ag2 0.00144 0.00175 0.00103

Li2 moved by 0.00002 0.00218 0.01484
Li1 -0.00098 0.00005 -0.00168
Li2 0.00246 -0.00106 -0.01209
Li3 0.00133 -0.00087 -0.00157
Li4 0.00055 0.00079 -0.00042
Li5 -0.00020 0.00085 -0.00023
Na1 -0.00009 -0.00033 0.00052
Na2 -0.00029 0.00146 0.00103
Na3 -0.00169 0.00116 0.00088
Na4 0.00009 0.00226 0.00017
Na5 -0.00020 -0.00023 0.00026
Na6 -0.00016 0.00017 0.00018
Na7 0.00202 0.00004 -0.00184
Na8 0.00139 0.00125 0.00097
Na9 0.00036 0.00046 0.00125
Na10 -0.00018 -0.00056 0.00079
Na11 0.00074 0.00062 0.00154
Na12 0.00023 -0.00025 -0.00112
Na13 -0.00036 0.00056 0.00012
Cl1 -0.00022 0.00096 0.00340
Cl2 0.00036 0.00023 0.00303
Cl3 -0.00126 -0.00035 0.00062
Cl4 -0.00235 -0.00139 -0.00120
Cl5 -0.00210 0.00136 0.00042
Cl6 -0.00057 -0.00041 -0.00049
Cl7 0.00043 -0.00180 -0.00212
Cl8 -0.00045 0.00004 -0.00004
Cl9 0.00118 -0.00102 0.00077
Cl10 -0.00082 0.00024 -0.00085
Cl11 -0.00001 -0.00064 -0.00053
Cl12 0.00045 0.00070 0.00012
Cl13 0.00022 -0.00090 0.00188
Cl14 0.00093 0.00007 -0.00045
Cl15 -0.00109 -0.00152 -0.00164
Cl16 -0.00029 -0.00056 -0.00098
Cl17 0.00016 0.00052 0.00440
Cl18 -0.00144 -0.00094 0.00106
Cl19 -0.00035 -0.00027 -0.00169
Cl20 0.00114 0.00031 -0.00218
Cl21 -0.00079 0.00159 0.00064
Cl22 -0.00089 0.00113 0.00033
Cl23 0.00108 -0.00060 0.00128
Cl24 0.00191 0.00002 0.00367
Cu1 -0.00024 -0.00003 0.00303
Cu2 -0.00155 -0.00040 0.00141
Cu3 -0.00100 -0.00098 -0.00147
Cu4 0.00188 -0.00120 0.00043
Ag1 -0.00085 0.00095 0.00070
Ag2 0.00157 -0.00146 -0.00232

Li2 moved by -0.00002 -0.00218 -0.01484
Li1 -0.00033 -0.00036 0.00251
Li2 -0.00311 0.00176 0.01131
Li3 -0.00107 0.00137 0.00050
Li4 0.00074 0.00111 -0.00153
Li5 -0.00032 0.00111 -0.00019
Na1 -0.00003 -0.00002 -0.00046
Na2 0.00058 -0.00365 -0.00155
Na3 0.00191 -0.00024 -0.00003
Na4 0.00080 -0.00205 -0.00172
Na5 0.00008 0.00041 -0.00082
Na6 0.00047 -0.00063 0.00036
Na7 -0.00054 0.00279 0.00048
Na8 -0.00077 -0.00028 -0.00212
Na9 0.00030 0.00055 0.00003
Na10 0.00085 0.00049 -0.00095
Na11 -0.00140 -0.00098 -0.00178
Na12 -0.00097 0.00113 0.00035
Na13 0.00036 -0.00012 0.00045
Cl1 -0.00091 0.00032 -0.00194
Cl2 -0.00012 -0.00118 -0.00260
Cl3 -0.00051 -0.00025 -0.00080
Cl4 -0.00011 -0.00093 0.00338
Cl5 -0.00142 -0.00032 0.00057
Cl6 -0.00086 0.00002 0.00171
Cl7 0.00023 -0.00101 0.00198
Cl8 -0.00044 -0.00002 0.00053
Cl9 0.00126 -0.00137 0.00146
Cl10 0.00037 0.00004 0.00065
Cl11 0.00029 -0.00005 -0.00040
Cl12 -0.00110 0.00028 -0.00018
Cl13 -0.00064 -0.00054 -0.00063
Cl14 -0.00041 -0.00033 -0.00127
Cl15 -0.00055 -0.00104 -0.00165
Cl16 0.00024 -0.00071 0.00029
Cl17 0.00170 0.00052 -0.00236
Cl18 -0.00152 -0.00165 0.00171
Cl19 -0.00089 0.00035 0.00228
Cl20 0.00141 0.00137 0.00003
Cl21 -0.00070 0.00058 0.00095
Cl22 0.00139 -0.00008 0.00191
Cl23 0.00145 -0.00004 -0.00054
Cl24 0.00025 0.00089 -0.00272
Cu1 0.00084 0.00111 -0.00329
Cu2 0.00134 0.00028 -0.00530
Cu3 -0.00079 -0.00095 -0.00117
Cu4 0.00212 -0.00009 0.00290
Ag1 0.00194 0.00005 -0.00079
Ag2 -0.00140 0.00235 0.00039

Li3 moved by 0.01500 0.00000 0.00000
Li1 0.00237 -0.00088 0.00174
Li2 -0.00325 0.00053 0.00086
Li3 -0.01771 0.00297 -0.00141
Li4 0.00212 0.00170 -0.00202
Li5 0.00273 -0.00017 0.00057
Na1 -0.00265 -0.00107 -0.00007
Na2 -0.00192 -0.00183 -0.00039
Na3 0.00144 -0.00060 0.00010
Na4 -0.00176 0.00046 -0.00008
Na5 0.00033 0.00003 -0.00039
Na6 0.00246 -0.00072 -0.00119
Na7 0.00335 0.00325 -0.00055
Na8 0.00055 0.00051 -0.00048
Na9 0.00169 0.00092 0.00174
Na10 0.00321 -0.00071 -0.00200
Na11 -0.00008 -0.00029 -0.00013
Na12 -0.00243 0.00087 -0.00084
Na13 0.00228 0.00172 0.00072
Cl1 -0.00051 0.00088 0.00132
Cl2 0.00200 -0.00167 0.00141
Cl3 0.00004 0.00170 0.00009
Cl4 -0.00021 -0.00156 0.00117
Cl5 0.00186 0.00080 0.00113
Cl6 -0.00011 0.00000 0.00046
Cl7 0.00073 -0.00160 0.00072
Cl8 0.00003 0.00028 0.00016
Cl9 -0.00044 -0.00080 0.00095
Cl10 -0.00059 0.00006 -0.00007
Cl11 -0.00110 0.00001 -0.00080
Cl12 -0.00148 0.00028 0.00025
Cl13 -0.00181 -0.00060 0.00010
Cl14 -0.00262 -0.00029 -0.00065
Cl15 -0.00208 -0.00102 -0.00195
Cl16 -0.00118 -0.00079 -0.00019
Cl17 0.00510 -0.00064 0.00065
Cl18 -0.00033 -0.00315 0.00341
Cl19 -0.00034 -0.00079 0.00072
Cl20 0.00217 0.00105 -0.00066
Cl21 -0.00088 0.00033 0.00071
Cl22 0.00087 0.00057 0.00070
Cl23 0.00144 -0.00112 -0.00239
Cl24 0.00151 0.00058 0.00007
Cu1 -0.00172 0.00121 -0.00070
Cu2 -0.00082 0.00005 -0.00202
Cu3 0.00108 -0.00014 0.00017
Cu4 0.00396 -0.00228 0.00102
Ag1 0.00217 0.00129 -0.00109
Ag2 0.00054 0.00065 -0.00086

Li3 moved by -0.01500 0.00000 0.00000
Li1 -0.00366 0.00056 -0.00088
Li2 0.00275 0.00025 -0.00153
Li3 0.01798 -0.00221 0.00050
Li4 -0.00084 0.00020 0.00007
Li5 -0.00325 0.00214 -0.00101
Na1 0.00253 0.00072 0.00014
Na2 0.00221 -0.00040 -0.00013
Na3 -0.00123 0.00153 0.00074
Na4 0.00264 -0.00023 -0.00147
Na5 -0.00046 0.00015 -0.00016
Na6 -0.00217 0.00027 0.00175
Na7 -0.00189 -0.00045 -0.00083
Na8 0.00009 0.00046 -0.00066
Na9 -0.00104 0.00009 -0.00045
Na10 -0.00252 0.00063 0.00180
Na11 -0.00058 -0.00008 -0.00011
Na12 0.00169 0.00000 0.00007
Na13 -0.00227 -0.00126 -0.00015
Cl1 -0.00058 0.00043 0.00010
Cl2 -0.00187 0.00062 -0.00089
Cl3 -0.00191 -0.00220 -0.00024
Cl4 -0.00216 -0.00071 0.00124
Cl5 -0.00561 0.00018 -0.00038
Cl6 -0.00132 -0.00040 0.00076
Cl7 -0.00008 -0.00120 -0.00087
Cl8 -0.00091 -0.00026 0.00032
Cl9 0.00288 -0.00158 0.00128
Cl10 0.00015 0.00022 -0.00014
Cl11 0.00139 -0.00070 -0.00013
Cl12 0.00084 0.00070 -0.00030
Cl13 0.00140 -0.00085 0.00114
Cl14 0.00314 0.00003 -0.00107
Cl15 0.00044 -0.00155 -0.00133
Cl16 0.00112 -0.00048 -0.00050
Cl17 -0.00313 0.00131 0.00146
Cl18 -0.00251 0.00062 -0.00071
Cl19 -0.00089 0.00086 -0.00013
Cl20 0.00038 0.00063 -0.00149
Cl21 -0.00062 0.00182 0.00087
Cl22 -0.00053 0.00042 0.00115
Cl23 0.00117 0.00052 0.00319
Cl24 0.00063 0.00035 0.00090
Cu1 0.00232 -0.00014 0.00047
Cu2 0.00062 -0.00017 -0.00188
Cu3 -0.00287 -0.00180 -0.00281
Cu4 0.00004 0.00098 0.00231
Ag1 -0.00109 -0.00028 0.00102
Ag2 -0.00038 0.00025 -0.00105

Li3 moved by 0.00001 0.01500 0.00000
Li1 -0.00198 -0.00227 -0.00145
Li2 0.00032 0.00397 -0.00199
Li3 0.00261 -0.01683 -0.00065
Li4 0.00149 0.00207 -0.00222
Li5 -0.00144 -0.00058 -0.00185
Na1 -0.00098 -0.00131 -0.00094
Na2 -0.00067 -0.00229 -0.00082
Na3 -0.00091 0.00268 0.00080
Na4 0.00061 0.00360 -0.00203
Na5 -0.00006 0.00030 -0.00018
Na6 -0.00024 -0.00240 0.00120
Na7 0.00245 0.00188 -0.00007
Na8 0.00056 0.00127 -0.00074
Na9 0.00062 0.00018 0.00107
Na10 -0.00022 -0.00256 0.00103
Na11 -0.00044 -0.00007 -0.00002
Na12 0.00009 0.00180 0.00139
Na13 0.00138 0.00085 0.00106
Cl1 -0.00049 -0.00135 0.00012
Cl2 -0.00102 0.00165 0.00142
Cl3 0.00169 -0.00010 -0.00055
Cl4 -0.00179 -0.00266 0.00088
Cl5 -0.00146 0.00387 0.00054
Cl6 -0.00053 -0.00088 0.00122
Cl7 0.00026 -0.00157 0.00039
Cl8 -0.00029 0.00064 -0.00044
Cl9 0.00025 -0.00063 0.00132
Cl10 -0.00030 -0.00030 0.00013
Cl11 -0.00058 0.00047 -0.00070
Cl12 0.00008 0.00025 -0.00049
Cl13 0.00021 -0.00157 0.00121
Cl14 0.00045 0.00142 -0.00097
Cl15 0.00012 -0.00234 -0.00097
Cl16 0.00032 -0.00080 -0.00083
Cl17 -0.00035 0.00499 0.00113
Cl18 -0.00327 0.00036 0.00323
Cl19 -0.00026 -0.00125 0.00057
Cl20 0.00149 0.00133 -0.00192
Cl21 -0.00080 0.00080 0.00106
Cl22 0.00045 -0.00005 0.00167
Cl23 0.00009 0.00220 -0.00102
Cl24 0.00074 -0.00162 0.00038
Cu1 0.00070 0.00149 0.00146
Cu2 -0.00009 0.00062 -0.00226
Cu3 -0.00020 -0.00096 -0.00047
Cu4 -0.00004 0.00236 0.00251
Ag1 0.00136 0.00195 -0.00114
Ag2 0.00009 0.00140 -0.00108

Li3 moved by -0.00001 -0.01500 0.00000
Li1 0.00067 0.00198 0.00230
Li2 -0.00081 -0.00323 0.00134
Li3 -0.00256 0.01748 -0.00053
Li4 -0.00022 -0.00016 0.00027
Li5 0.00093 0.00252 0.00141
Na1 0.00085 0.00094 0.00101
Na2 0.00096 0.00007 0.00029
Na3 0.00111 -0.00176 0.00004
Na4 0.00028 -0.00333 0.00046
Na5 -0.00007 -0.00012 -0.00037
Na6 0.00054 0.00194 -0.00065
Na7 -0.00098 0.00095 -0.00132
Na8 0.00008 -0.00029 -0.00041
Na9 0.00005 0.00083 0.00022
Na10 0.00088 0.00249 -0.00120
Na11 -0.00023 -0.00029 -0.00023
Na12 -0.00082 -0.00092 -0.00213
Na13 -0.00137 -0.00041 -0.00048
Cl1 -0.00060 0.00265 0.00130
Cl2 0.00119 -0.00271 -0.00091
Cl3 -0.00362 -0.00024 0.00042
Cl4 -0.00057 0.00039 0.00153
Cl5 -0.00205 -0.00281 0.00047
Cl6 -0.00090 0.00047 0.00000
Cl7 0.00039 -0.00123 -0.00054
Cl8 -0.00060 -0.00062 0.00092
Cl9 0.00218 -0.00176 0.00091
Cl10 -0.00014 0.00058 -0.00034
Cl11 0.00088 -0.00117 -0.00023
Cl12 -0.00072 0.00073 0.00043
Cl13 -0.00063 0.00013 0.00002
Cl14 0.00006 -0.00168 -0.00074
Cl15 -0.00176 -0.00022 -0.00231
Cl16 -0.00039 -0.00047 0.00015
Cl17 0.00249 -0.00450 0.00098
Cl18 0.00039 -0.00285 -0.00052
Cl19 -0.00098 0.00133 0.00002
Cl20 0.00106 0.00035 -0.00022
Cl21 -0.00070 0.00136 0.00053
Cl22 -0.00011 0.00104 0.00018
Cl23 0.00245 -0.00281 0.00177
Cl24 0.00140 0.00254 0.00058
Cu1 -0.00011 -0.00042 -0.00171
Cu2 -0.00011 -0.00073 -0.00164
Cu3 -0.00161 -0.00098 -0.00217
Cu4 0.00403 -0.00365 0.00082
Ag1 -0.00027 -0.00094 0.00106
Ag2 0.00008 -0.00050 -0.00082

Li3 moved by 0.00002 0.00218 0.01484
Li1 0.00049 -0.00188 -0.00083
Li2 0.00096 -0.00063 -0.00139
Li3 -0.00031 -0.00227 -0.01651
Li4 0.00013 0.00026 0.00057
Li5 0.00093 -0.00124 -0.00199
Na1 -0.00046 -0.00127 0.00402
Na2 -0.00001 -0.00186 0.00315
Na3 -0.00016 0.00077 0.00003
Na4 0.00130 -0.00069 -0.00182
Na5 -0.00005 0.00005 0.00053
Na6 -0.00130 0.00047 0.00070
Na7 0.00126 0.00225 -0.00328
Na8 0.00045 0.00065 -0.00046
Na9 0.00130 0.00115 0.00285
Na10 -0.00144 0.00079 0.00026
Na11 -0.00060 -0.00016 0.00067
Na12 -0.00077 0.00232 0.00058
Na13 0.00031 0.00070 -0.00200
Cl1 -0.00058 0.00094 0.00057
Cl2 0.00097 0.00090 0.00235
Cl3 -0.00015 -0.00070 0.00293
Cl4 -0.00132 -0.00190 0.00185
Cl5 -0.00134 0.00093 0.00435
Cl6 -0.00092 0.00044 0.00006
Cl7 -0.00020 -0.00152 -0.00156
Cl8 -0.00003 -0.00034 -0.00165
Cl9 0.00067 -0.00068 0.00016
Cl10 -0.00025 0.00023 -0.00060
Cl11 -0.00077 0.00019 -0.00152
Cl12 -0.00061 0.00000 -0.00010
Cl13 0.00084 -0.00051 0.00135
Cl14 0.00004 -0.00003 0.00071
Cl15 -0.00011 -0.00139 -0.00090
Cl16 -0.00044 -0.00124 -0.00044
Cl17 0.00056 0.00081 0.00435
Cl18 0.00056 0.00111 0.00281
Cl19 -0.00045 0.00042 -0.00007
Cl20 0.00181 0.00022 -0.00255
Cl21 -0.00079 0.00028 -0.00087
Cl22 -0.00006 0.00096 0.00024
Cl23 -0.00210 -0.00116 -0.00066
Cl24 0.00097 -0.00005 0.00122
Cu1 -0.00017 0.00245 0.00072
Cu2 -0.00012 -0.00022 -0.00125
Cu3 0.00114 0.00022 0.00136
Cu4 0.00134 0.00012 0.00152
Ag1 -0.00052 -0.00047 0.00139
Ag2 0.00003 0.00058 -0.00085

Li3 moved by -0.00002 -0.00218 -0.01484
Li1 -0.00180 0.00156 0.00164
Li2 -0.00144 0.00141 0.00071
Li3 0.00089 0.00282 0.01561
Li4 0.00114 0.00164 -0.00252
Li5 -0.00144 0.00321 0.00157
Na1 0.00034 0.00094 -0.00401
Na2 0.00029 -0.00039 -0.00363
Na3 0.00036 0.00016 0.00081
Na4 -0.00042 0.00092 0.00028
Na5 -0.00008 0.00014 -0.00108
Na6 0.00159 -0.00092 -0.00016
Na7 0.00023 0.00057 0.00191
Na8 0.00019 0.00033 -0.00068
Na9 -0.00065 -0.00015 -0.00156
Na10 0.00212 -0.00086 -0.00042
Na11 -0.00006 -0.00021 -0.00091
Na12 0.00002 -0.00142 -0.00134
Na13 -0.00031 -0.00026 0.00256
Cl1 -0.00052 0.00037 0.00086
Cl2 -0.00083 -0.00195 -0.00179
Cl3 -0.00164 0.00011 -0.00309
Cl4 -0.00105 -0.00036 0.00055
Cl5 -0.00253 0.00004 -0.00375
Cl6 -0.00051 -0.00084 0.00115
Cl7 0.00085 -0.00128 0.00142
Cl8 -0.00085 0.00035 0.00213
Cl9 0.00177 -0.00171 0.00207
Cl10 -0.00019 0.00005 0.00040
Cl11 0.00105 -0.00088 0.00058
Cl12 -0.00004 0.00098 0.00005
Cl13 -0.00125 -0.00094 -0.00010
Cl14 0.00048 -0.00023 -0.00242
Cl15 -0.00153 -0.00117 -0.00239
Cl16 0.00038 -0.00003 -0.00025
Cl17 0.00118 0.00017 -0.00222
Cl18 -0.00347 -0.00367 -0.00013
Cl19 -0.00078 -0.00034 0.00066
Cl20 0.00074 0.00147 0.00040
Cl21 -0.00070 0.00187 0.00245
Cl22 0.00040 0.00003 0.00161
Cl23 0.00472 0.00059 0.00157
Cl24 0.00118 0.00097 -0.00025
Cu1 0.00077 -0.00140 -0.00095
Cu2 -0.00008 0.00010 -0.00265
Cu3 -0.00293 -0.00215 -0.00398
Cu4 0.00267 -0.00143 0.00180
Ag1 0.00161 0.00147 -0.00147
Ag2 0.00013 0.00033 -0.00106

Li4 moved by 0.01500 0.00000 0.00000
Li1 -0.00153 0.00006 0.00035
Li2 0.00025 0.00037 -0.00043
Li3 0.00161 0.00111 -0.00118
Li4 -0.02349 0.00821 -0.00634
Li5 0.00181 0.00072 0.00197
Na1 0.00296 0.00167 0.00036
Na2 0.00065 -0.00103 -0.00021
Na3 -0.00147 0.00036 -0.00023
Na4 0.00241 -0.00046 -0.00198
Na5 0.00279 -0.00014 -0.00225
Na6 0.00041 -0.00023 0.00025
Na7 0.00116 0.00134 -0.00063
Na8 0.00236 0.00175 0.00000
Na9 0.00151 -0.00097 0.00008
Na10 -0.00228 -0.00005 0.00069
Na11 -0.00234 0.00002 0.00069
Na12 0.00075 0.00042 0.00015
Na13 -0.00177 -0.00018 0.00008
Cl1 -0.00113 0.00097 0.00096
Cl2 -0.00026 -0.00052 0.00025
Cl3 -0.00200 0.00001 -0.00002
Cl4 -0.00204 -0.00100 0.00149
Cl5 -0.00349 0.00083 0.00004
Cl6 -0.00317 -0.00036 0.00044
Cl7 -0.00086 -0.00172 -0.00065
Cl8 -0.00158 0.00003 0.00054
Cl9 0.00968 -0.00644 0.00169
Cl10 0.00232 -0.00073 0.00161
Cl11 0.00059 -0.00020 -0.00021
Cl12 0.00079 0.00109 -0.00026
Cl13 0.00030 -0.00096 0.00140
Cl14 0.00082 0.00010 -0.00166
Cl15 -0.00150 -0.00190 -0.00382
Cl16 0.00052 -0.00024 -0.00069
Cl17 0.00111 0.00010 0.00131
Cl18 -0.00115 -0.00339 0.00444
Cl19 0.00263 -0.00185 -0.00086
Cl20 0.00119 0.00094 -0.00127
Cl21 0.00600 0.00353 0.00480
Cl22 0.00047 0.00072 0.00026
Cl23 0.00125 -0.00104 0.00021
Cl24 0.00119 0.00077 0.00071
Cu1 0.00145 -0.00037 -0.00015
Cu2 0.00183 -0.00055 -0.00077
Cu3 -0.00310 -0.00035 -0.00086
Cu4 0.00268 -0.00124 0.00240
Ag1 0.00197 0.00150 -0.00124
Ag2 -0.00230 -0.00065 -0.00147

Li4 moved by -0.01500 0.00000 0.00000
Li1 0.00022 -0.00036 0.00049
Li2 -0.00074 0.00040 -0.00024
Li3 -0.00135 -0.00060 0.00010
Li4 0.02438 -0.00590 0.00464
Li5 -0.00231 0.00123 -0.00239
Na1 -0.00311 -0.00205 -0.00031
Na2 -0.00036 -0.00120 -0.00030
Na3 0.00167 0.00057 0.00107
Na4 -0.00153 0.00071 0.00045
Na5 -0.00289 0.00032 0.00167
Na6 -0.00011 -0.00023 0.00029
Na7 0.00032 0.00148 -0.00075
Na8 -0.00172 -0.00075 -0.00115
Na9 -0.00085 0.00198 0.00121
Na10 0.00295 -0.00001 -0.00087
Na11 0.00167 -0.00040 -0.00094
Na12 -0.00148 0.00045 -0.00091
Na13 0.00177 0.00062 0.00049
Cl1 0.00003 0.00034 0.00046
Cl2 0.00051 -0.00045 0.00017
Cl3 0.00023 -0.00061 -0.00016
Cl4 -0.00033 -0.00127 0.00092
Cl5 -0.00003 0.00022 0.00096
Cl6 0.00174 -0.00006 0.00078
Cl7 0.00151 -0.00108 0.00050
Cl8 0.00068 -0.00001 -0.00005
Cl9 -0.00678 0.00353 0.00059
Cl10 -0.00261 0.00113 -0.00192
Cl11 -0.00030 -0.00049 -0.00071
Cl12 -0.00144 -0.00011 0.00020
Cl13 -0.00072 -0.00048 -0.00016
Cl14 -0.00031 -0.00036 -0.00006
Cl15 -0.00014 -0.00067 0.00052
Cl16 -0.00058 -0.00103 0.00000
Cl17 0.00065 0.00085 0.00082
Cl18 -0.00187 0.00077 -0.00165
Cl19 -0.00397 0.00215 0.00151
Cl20 0.00136 0.00075 -0.00088
Cl21 -0.00760 -0.00151 -0.00347
Cl22 -0.00013 0.00027 0.00159
Cl23 0.00127 0.00041 0.00052
Cl24 0.00096 0.00015 0.00025
Cu1 -0.00085 0.00144 -0.00009
Cu2 -0.00203 0.00045 -0.00313
Cu3 0.00130 -0.00158 -0.00177
Cu4 0.00131 -0.00006 0.00093
Ag1 -0.00089 -0.00050 0.00117
Ag2 0.00245 0.00155 -0.00042

Li4 moved by 0.00001 0.01500 0.00000
Li1 -0.00059 0.00079 0.00026
Li2 -0.00024 0.00051 -0.00052
Li3 0.00088 0.00137 -0.00140
Li4 0.00761 -0.02573 -0.00695
Li5 -0.00153 0.00001 -0.00232
Na1 0.00182 0.00045 0.00025
Na2 0.00027 -0.00015 -0.00052
Na3 0.00066 0.00142 0.00201
Na4 -0.00017 -0.00200 0.00032
Na5 -0.00052 -0.00238 0.00077
Na6 0.00001 -0.00004 0.00029
Na7 0.00072 0.00224 -0.00084
Na8 0.00151 0.00085 0.00023
Na9 -0.00043 0.00274 0.00101
Na10 0.00074 0.00366 -0.00162
Na11 -0.00013 0.00300 -0.00125
Na12 0.00035 -0.00005 0.00046
Na13 -0.00055 -0.00096 -0.00021
Cl1 -0.00078 0.00142 0.00099
Cl2 0.00009 -0.00105 0.00049
Cl3 -0.00155 0.00044 0.00014
Cl4 -0.00042 -0.00155 0.00044
Cl5 -0.00098 -0.00070 0.00099
Cl6 -0.00003 0.00183 0.00046
Cl7 -0.00009 -0.00204 -0.00016
Cl8 -0.00033 -0.00036 -0.00016
Cl9 -0.00327 0.00632 0.00049
Cl10 -0.00039 0.00283 0.00130
Cl11 0.00028 -0.00150 -0.00064
Cl12 0.00017 0.00143 -0.00067
Cl13 -0.00013 -0.00129 0.00141
Cl14 0.00048 -0.00069 0.00011
Cl15 -0.00173 -0.00020 -0.00286
Cl16 -0.00043 -0.00243 -0.00046
Cl17 0.00085 -0.00064 0.00110
Cl18 -0.00395 -0.00020 0.00426
Cl19 -0.00186 0.00650 0.00298
Cl20 0.00089 -0.00125 -0.00086
Cl21 0.00199 0.00563 0.00352
Cl22 0.00045 0.00030 0.00227
Cl23 0.00115 -0.00099 0.00045
Cl24 0.00104 0.00124 -0.00045
Cu1 -0.00069 0.00260 0.00016
Cu2 -0.00260 -0.00050 -0.00407
Cu3 -0.00131 0.00020 0.00015
Cu4 0.00211 -0.00134 0.00219
Ag1 0.00163 0.00165 -0.00149
Ag2 -0.00098 -0.00140 -0.00204

Li4 moved by -0.00001 -0.01500 0.00000
Li1 -0.00072 -0.00109 0.00058
Li2 -0.00025 0.00026 -0.00015
Li3 -0.00062 -0.00085 0.00032
Li4 -0.00646 0.02738 0.00498
Li5 0.00102 0.00196 0.00190
Na1 -0.00195 -0.00080 -0.00020
Na2 0.00002 -0.00207 0.00000
Na3 -0.00045 -0.00049 -0.00116
Na4 0.00105 0.00223 -0.00187
Na5 0.00039 0.00256 -0.00132
Na6 0.00029 -0.00041 0.00026
Na7 0.00077 0.00058 -0.00054
Na8 -0.00087 0.00012 -0.00137
Na9 0.00109 -0.00174 0.00027
Na10 -0.00007 -0.00377 0.00148
Na11 -0.00053 -0.00333 0.00099
Na12 -0.00108 0.00092 -0.00122
Na13 0.00055 0.00140 0.00077
Cl1 -0.00032 -0.00011 0.00043
Cl2 0.00015 0.00009 -0.00007
Cl3 -0.00022 -0.00104 -0.00031
Cl4 -0.00194 -0.00072 0.00197
Cl5 -0.00254 0.00174 0.00001
Cl6 -0.00140 -0.00222 0.00076
Cl7 0.00074 -0.00077 0.00001
Cl8 -0.00056 0.00037 0.00064
Cl9 0.00620 -0.00910 0.00179
Cl10 0.00008 -0.00240 -0.00162
Cl11 0.00000 0.00081 -0.00028
Cl12 -0.00081 -0.00044 0.00061
Cl13 -0.00028 -0.00015 -0.00017
Cl14 0.00004 0.00042 -0.00183
Cl15 0.00009 -0.00236 -0.00042
Cl16 0.00037 0.00115 -0.00023
Cl17 0.00091 0.00158 0.00102
Cl18 0.00099 -0.00244 -0.00148
Cl19 0.00024 -0.00585 -0.00218
Cl20 0.00166 0.00294 -0.00128
Cl21 -0.00357 -0.00351 -0.00209
Cl22 -0.00011 0.00069 -0.00041
Cl23 0.00138 0.00035 0.00028
Cl24 0.00111 -0.00031 0.00141
Cu1 0.00129 -0.00153 -0.00039
Cu2 0.00238 0.00038 0.00015
Cu3 -0.00050 -0.00213 -0.00278
Cu4 0.00188 0.00005 0.00114
Ag1 -0.00054 -0.00065 0.00142
Ag2 0.00114 0.00229 0.00014

Li4 moved by 0.00002 0.00218 0.01484
Li1 -0.00065 -0.00018 0.00110
Li2 -0.00031 0.00032 0.00020
Li3 -0.00079 -0.00081 0.00106
Li4 -0.00348 -0.00868 -0.02022
Li5 0.00018 0.00009 -0.00057
Na1 0.00047 0.00008 -0.00274
Na2 0.00029 -0.00087 -0.00032
Na3 0.00008 0.00166 0.00153
Na4 -0.00101 0.00101 -0.00004
Na5 -0.00169 0.00060 -0.00026
Na6 -0.00007 -0.00015 0.00092
Na7 0.00065 0.00140 -0.00037
Na8 0.00052 0.00087 -0.00210
Na9 0.00026 0.00046 0.00013
Na10 0.00108 -0.00144 -0.00072
Na11 0.00059 -0.00057 -0.00136
Na12 0.00083 0.00053 0.00142
Na13 0.00023 0.00002 0.00383
Cl1 -0.00033 0.00084 0.00012
Cl2 0.00015 -0.00040 -0.00019
Cl3 -0.00081 -0.00013 -0.00093
Cl4 -0.00100 -0.00135 0.00100
Cl5 -0.00103 0.00074 0.00082
Cl6 -0.00014 0.00009 0.00164
Cl7 0.00106 -0.00108 0.00060
Cl8 -0.00110 -0.00035 0.00036
Cl9 0.00112 -0.00073 0.00436
Cl10 0.00015 0.00103 0.00196
Cl11 0.00018 -0.00025 -0.00070
Cl12 0.00095 0.00042 -0.00187
Cl13 -0.00025 -0.00067 -0.00036
Cl14 -0.00005 0.00036 -0.00146
Cl15 -0.00314 -0.00199 -0.00415
Cl16 -0.00024 -0.00082 0.00013
Cl17 0.00084 0.00088 0.00045
Cl18 0.00161 0.00160 0.00068
Cl19 -0.00099 0.00257 0.00467
Cl20 0.00115 0.00014 -0.00013
Cl21 0.00521 0.00528 0.00923
Cl22 -0.00048 0.00115 0.00146
Cl23 0.00079 -0.00106 -0.00165
Cl24 0.00102 0.00018 -0.00131
Cu1 -0.00022 0.00119 -0.00039
Cu2 -0.00117 -0.00036 -0.00379
Cu3 -0.00212 0.00082 0.00082
Cu4 0.00208 -0.00114 0.00362
Ag1 -0.00041 -0.00011 0.00089
Ag2 0.00002 -0.00120 0.00260

Li4 moved by -0.00002 -0.00218 -0.01484
Li1 -0.00066 -0.00013 -0.00026
Li2 -0.00019 0.00045 -0.00088
Li3 0.00105 0.00132 -0.00214
Li4 0.00542 0.01081 0.01896
Li5 -0.00069 0.00186 0.00012
Na1 -0.00059 -0.00042 0.00280
Na2 0.00000 -0.00136 -0.00020
Na3 0.00012 -0.00072 -0.00070
Na4 0.00188 -0.00077 -0.00152
Na5 0.00157 -0.00042 -0.00028
Na6 0.00037 -0.00031 -0.00037
Na7 0.00084 0.00143 -0.00101
Na8 0.00012 0.00011 0.00094
Na9 0.00039 0.00056 0.00116
Na10 -0.00040 0.00137 0.00053
Na11 -0.00126 0.00019 0.00113
Na12 -0.00157 0.00035 -0.00218
Na13 -0.00023 0.00040 -0.00322
Cl1 -0.00077 0.00047 0.00130
Cl2 0.00010 -0.00056 0.00061
Cl3 -0.00096 -0.00047 0.00075
Cl4 -0.00137 -0.00092 0.00141
Cl5 -0.00248 0.00031 0.00019
Cl6 -0.00129 -0.00050 -0.00042
Cl7 -0.00041 -0.00173 -0.00075
Cl8 0.00022 0.00037 0.00011
Cl9 0.00124 -0.00160 -0.00214
Cl10 -0.00052 -0.00068 -0.00224
Cl11 0.00011 -0.00044 -0.00023
Cl12 -0.00159 0.00057 0.00181
Cl13 -0.00017 -0.00078 0.00160
Cl14 0.00056 -0.00062 -0.00026
Cl15 0.00145 -0.00059 0.00084
Cl16 0.00018 -0.00045 -0.00081
Cl17 0.00093 0.00006 0.00168
Cl18 -0.00459 -0.00421 0.00218
Cl19 -0.00031 -0.00239 -0.00408
Cl20 0.00140 0.00155 -0.00202
Cl21 -0.00724 -0.00356 -0.00833
Cl22 0.00083 -0.00017 0.00039
Cl23 0.00174 0.00043 0.00238
Cl24 0.00114 0.00075 0.00227
Cu1 0.00083 -0.00013 0.00015
Cu2 0.00097 0.00024 -0.00011
Cu3 0.00032 -0.00277 -0.00345
Cu4 0.00192 -0.00016 -0.00027
Ag1 0.00149 0.00111 -0.00095
Ag2 0.00014 0.00212 -0.00452

Li5 moved by 0.01500 0.00000 0.00000
Li1 0.00135 0.00095 -0.00071
Li2 0.00016 0.00041 -0.00028
Li3 0.00313 -0.00094 0.00084
Li4 0.00270 -0.00032 -0.00036
Li5 -0.02677 -0.00041 -0.00315
Na1 0.00212 -0.00013 -0.00160
Na2 0.00051 -0.00114 -0.00037
Na3 0.00106 0.00020 0.00046
Na4 0.00266 0.00172 -0.00099
Na5 -0.00184 -0.00055 0.00021
Na6 -0.00254 -0.00114 0.00015
Na7 -0.00182 0.00151 0.00025
Na8 -0.00116 0.00049 -0.00009
Na9 -0.00214 0.00122 0.00002
Na10 0.00317 0.00172 0.00066
Na11 0.00021 -0.00012 -0.00020
Na12 0.00087 0.00087 0.00072
Na13 0.00292 -0.00114 -0.00129
Cl1 -0.00011 -0.00024 0.00030
Cl2 0.00057 0.00006 -0.00042
Cl3 0.00371 -0.00044 0.00034
Cl4 -0.00103 -0.00052 0.00080
Cl5 0.00473 -0.00272 -0.00072
Cl6 -0.00132 -0.00208 0.00257
Cl7 0.00078 -0.00156 0.00021
Cl8 0.00012 0.00005 0.00011
Cl9 0.00764 -0.00055 0.00524
Cl10 0.00001 0.00082 -0.00050
Cl11 0.00012 -0.00072 -0.00013
Cl12 0.00007 0.00079 0.00020
Cl13 -0.00019 -0.00153 0.00122
Cl14 0.00555 0.00172 -0.00305
Cl15 0.00109 0.00127 -0.00081
Cl16 0.00044 -0.00098 -0.00070
Cl17 -0.00035 0.00026 0.00087
Cl18 -0.00436 -0.00131 0.00146
Cl19 -0.00160 0.00027 0.00011
Cl20 0.00020 0.00088 -0.00070
Cl21 -0.00167 0.00123 0.00054
Cl22 -0.00027 0.00047 0.00107
Cl23 -0.00014 -0.00004 0.00036
Cl24 0.00010 0.00026 0.00037
Cu1 0.00153 -0.00081 -0.00032
Cu2 0.00070 0.00075 -0.00213
Cu3 -0.00025 -0.00082 -0.00093
Cu4 -0.00085 0.00140 0.00135
Ag1 -0.00038 0.00053 -0.00010
Ag2 0.00062 0.00038 -0.00093

Li5 moved by -0.01500 0.00000 0.00000
Li1 -0.00265 -0.00125 0.00154
Li2 -0.00065 0.00036 -0.00039
Li3 -0.00286 0.00143 -0.00190
Li4 -0.00142 0.00223 -0.00160
Li5 0.02620 0.00291 0.00262
Na1 -0.00224 -0.00023 0.00163
Na2 -0.00021 -0.00109 -0.00015
Na3 -0.00085 0.00073 0.00037
Na4 -0.00177 -0.00145 -0.00056
Na5 0.00171 0.00073 -0.00076
Na6 0.00284 0.00069 0.00038
Na7 0.00330 0.00132 -0.00163
Na8 0.00180 0.00048 -0.00105
Na9 0.00279 -0.00021 0.00128
Na10 -0.00251 -0.00182 -0.00084
Na11 -0.00088 -0.00025 -0.00005
Na12 -0.00160 0.00000 -0.00148
Na13 -0.00293 0.00159 0.00189
Cl1 -0.00099 0.00155 0.00112
Cl2 -0.00032 -0.00102 0.00084
Cl3 -0.00523 -0.00006 -0.00026
Cl4 -0.00134 -0.00175 0.00161
Cl5 -0.00797 0.00340 0.00161
Cl6 -0.00011 0.00165 -0.00134
Cl7 -0.00013 -0.00125 -0.00036
Cl8 -0.00101 -0.00003 0.00037
Cl9 -0.00539 -0.00188 -0.00334
Cl10 -0.00045 -0.00054 0.00030
Cl11 0.00017 0.00003 -0.00080
Cl12 -0.00071 0.00020 -0.00026
Cl13 -0.00022 0.00009 0.00002
Cl14 -0.00529 -0.00222 0.00160
Cl15 -0.00278 -0.00382 -0.00246
Cl16 -0.00050 -0.00029 0.00002
Cl17 0.00211 0.00069 0.00125
Cl18 0.00141 -0.00128 0.00131
Cl19 0.00037 -0.00020 0.00049
Cl20 0.00235 0.00081 -0.00145
Cl21 0.00017 0.00093 0.00104
Cl22 0.00061 0.00052 0.00078
Cl23 0.00267 -0.00059 0.00038
Cl24 0.00204 0.00067 0.00059
Cu1 -0.00093 0.00189 0.00008
Cu2 -0.00090 -0.00086 -0.00178
Cu3 -0.00154 -0.00111 -0.00170
Cu4 0.00484 -0.00270 0.00197
Ag1 0.00147 0.00047 0.00003
Ag2 -0.00046 0.00053 -0.00097

Li5 moved by 0.00001 0.01500 0.00000
Li1 0.00035 0.00116 -0.00079
Li2 -0.00017 0.00122 -0.00059
Li3 -0.00102 -0.00129 -0.00256
Li4 0.00039 -0.00003 -0.00173
Li5 -0.00207 -0.01859 -0.00116
Na1 -0.00082 -0.00192 0.00118
Na2 0.00011 -0.00101 -0.00022
Na3 -0.00110 0.00244 0.00033
Na4 0.00214 0.00074 -0.00077
Na5 -0.00051 -0.00057 -0.00035
Na6 -0.00078 -0.00165 -0.00064
Na7 0.00094 0.00558 -0.00215
Na8 0.00075 0.00325 -0.00221
Na9 0.00108 0.00164 0.00303
Na10 0.00180 0.00040 0.00089
Na11 -0.00032 0.00038 -0.00004
Na12 0.00009 0.00026 0.00024
Na13 -0.00106 -0.00221 0.00118
Cl1 -0.00043 0.00045 0.00056
Cl2 0.00047 -0.00086 0.00122
Cl3 0.00017 0.00323 0.00047
Cl4 -0.00156 -0.00287 0.00150
Cl5 -0.00394 0.00720 0.00163
Cl6 -0.00246 -0.00087 0.00254
Cl7 0.00034 -0.00217 -0.00016
Cl8 -0.00040 0.00056 -0.00068
Cl9 0.00123 0.00284 0.00134
Cl10 0.00006 0.00009 0.00039
Cl11 0.00008 -0.00024 -0.00016
Cl12 0.00027 0.00139 -0.00104
Cl13 -0.00015 -0.00213 0.00068
Cl14 0.00194 0.00443 -0.00250
Cl15 0.00118 -0.00340 -0.00354
Cl16 -0.00047 -0.00264 -0.00038
Cl17 0.00082 -0.00034 0.00136
Cl18 -0.00140 -0.00002 0.00149
Cl19 -0.00029 -0.00052 0.00055
Cl20 0.00203 0.00036 -0.00176
Cl21 -0.00081 0.00139 0.00046
Cl22 0.00015 0.00003 0.00110
Cl23 0.00049 0.00031 0.00064
Cl24 0.00136 0.00017 0.00014
Cu1 -0.00065 0.00260 0.00019
Cu2 0.00020 0.00113 -0.00215
Cu3 -0.00113 -0.00145 -0.00114
Cu4 0.00256 -0.00035 0.00453
Ag1 0.00062 0.00120 -0.00016
Ag2 -0.00002 0.00066 -0.00078

Li5 moved by -0.00001 -0.01500 0.00000
Li1 -0.00164 -0.00145 0.00162
Li2 -0.00032 -0.00045 -0.00008
Li3 0.00128 0.00181 0.00149
Li4 0.00090 0.00192 -0.00022
Li5 0.00127 0.02095 0.00059
Na1 0.00070 0.00157 -0.00112
Na2 0.00018 -0.00122 -0.00030
Na3 0.00130 -0.00150 0.00051
Na4 -0.00125 -0.00051 -0.00077
Na5 0.00037 0.00074 -0.00019
Na6 0.00109 0.00120 0.00117
Na7 0.00054 -0.00280 0.00080
Na8 -0.00010 -0.00225 0.00104
Na9 -0.00043 -0.00063 -0.00177
Na10 -0.00113 -0.00046 -0.00106
Na11 -0.00035 -0.00075 -0.00021
Na12 -0.00083 0.00061 -0.00101
Na13 0.00106 0.00263 -0.00061
Cl1 -0.00066 0.00087 0.00087
Cl2 -0.00022 -0.00011 -0.00080
Cl3 -0.00191 -0.00384 -0.00061
Cl4 -0.00082 0.00060 0.00091
Cl5 0.00086 -0.00665 -0.00079
Cl6 0.00101 0.00047 -0.00131
Cl7 0.00031 -0.00063 0.00001
Cl8 -0.00049 -0.00054 0.00117
Cl9 0.00126 -0.00521 0.00097
Cl10 -0.00050 0.00019 -0.00058
Cl11 0.00021 -0.00046 -0.00077
Cl12 -0.00091 -0.00040 0.00097
Cl13 -0.00026 0.00067 0.00056
Cl14 -0.00160 -0.00481 0.00095
Cl15 -0.00289 0.00104 0.00027
Cl16 0.00042 0.00137 -0.00030
Cl17 0.00094 0.00128 0.00077
Cl18 -0.00155 -0.00257 0.00128
Cl19 -0.00093 0.00060 0.00004
Cl20 0.00052 0.00133 -0.00038
Cl21 -0.00069 0.00077 0.00112
Cl22 0.00019 0.00095 0.00075
Cl23 0.00204 -0.00094 0.00009
Cl24 0.00080 0.00076 0.00083
Cu1 0.00125 -0.00152 -0.00043
Cu2 -0.00040 -0.00124 -0.00176
Cu3 -0.00066 -0.00048 -0.00149
Cu4 0.00146 -0.00096 -0.00118
Ag1 0.00047 -0.00020 0.00008
Ag2 0.00018 0.00024 -0.00112

Li5 moved by 0.00002 0.00218 0.01484
Li1 -0.00175 -0.00108 0.00186
Li2 -0.00010 0.00046 -0.00039
Li3 0.00074 -0.00158 -0.00238
Li4 0.00276 -0.00127 -0.00112
Li5 -0.00317 -0.00264 -0.02887
Na1 -0.00150 0.00005 0.00070
Na2 0.00010 -0.00113 0.00045
Na3 -0.00032 0.00089 -0.00006
Na4 0.00108 0.00078 -0.00282
Na5 -0.00068 -0.00083 0.00277
Na6 0.00008 -0.00115 0.00460
Na7 0.00179 0.00071 -0.00214
Na8 0.00076 -0.00018 -0.00149
Na9 -0.00016 0.00333 0.00250
Na10 0.00123 0.00101 -0.00265
Na11 -0.00032 -0.00019 0.00006
Na12 0.00045 0.00088 0.00157
Na13 -0.00183 0.00101 0.00052
Cl1 -0.00037 0.00003 -0.00011
Cl2 -0.00030 0.00033 0.00000
Cl3 0.00071 -0.00018 0.00406
Cl4 -0.00130 -0.00181 0.00196
Cl5 -0.00265 0.00227 0.00511
Cl6 0.00107 0.00202 -0.00010
Cl7 0.00022 -0.00120 -0.00046
Cl8 0.00005 -0.00025 -0.00166
Cl9 0.00483 0.00038 0.01084
Cl10 -0.00038 0.00116 -0.00107
Cl11 0.00007 -0.00064 -0.00169
Cl12 0.00028 0.00014 -0.00164
Cl13 -0.00005 -0.00029 -0.00004
Cl14 -0.00172 -0.00140 0.00451
Cl15 -0.00017 -0.00250 0.00062
Cl16 -0.00027 -0.00152 0.00053
Cl17 0.00165 0.00072 0.00156
Cl18 -0.00190 -0.00102 0.00306
Cl19 -0.00014 0.00020 0.00084
Cl20 0.00145 0.00063 -0.00128
Cl21 -0.00142 0.00124 -0.00045
Cl22 0.00018 0.00060 0.00040
Cl23 0.00099 -0.00019 -0.00059
Cl24 0.00074 -0.00005 0.00033
Cu1 -0.00014 0.00132 -0.00031
Cu2 -0.00082 -0.00107 -0.00161
Cu3 -0.00063 -0.00068 0.00013
Cu4 0.00064 0.00169 0.00307
Ag1 0.00034 0.00058 0.00090
Ag2 -0.00009 0.00047 -0.00001

Li5 moved by -0.00002 -0.00218 -0.01484
Li1 0.00045 0.00078 -0.00102
Li2 -0.00039 0.00030 -0.00029
Li3 -0.00049 0.00209 0.00129
Li4 -0.00149 0.00319 -0.00082
Li5 0.00312 0.00482 0.02875
Na1 0.00138 -0.00041 -0.00064
Na2 0.00020 -0.00109 -0.00096
Na3 0.00053 0.00003 0.00089
Na4 -0.00020 -0.00055 0.00127
Na5 0.00055 0.00102 -0.00334
Na6 0.00022 0.00067 -0.00400
Na7 -0.00031 0.00213 0.00075
Na8 -0.00012 0.00116 0.00036
Na9 0.00082 -0.00235 -0.00122
Na10 -0.00056 -0.00108 0.00248
Na11 -0.00034 -0.00018 -0.00031
Na12 -0.00118 -0.00001 -0.00234
Na13 0.00183 -0.00058 0.00005
Cl1 -0.00073 0.00128 0.00154
Cl2 0.00055 -0.00129 0.00042
Cl3 -0.00216 -0.00031 -0.00390
Cl4 -0.00106 -0.00046 0.00045
Cl5 -0.00084 -0.00126 -0.00412
Cl6 -0.00252 -0.00244 0.00131
Cl7 0.00043 -0.00160 0.00031
Cl8 -0.00094 0.00027 0.00214
Cl9 -0.00298 -0.00288 -0.00941
Cl10 -0.00006 -0.00089 0.00087
Cl11 0.00022 -0.00005 0.00077
Cl12 -0.00092 0.00084 0.00158
Cl13 -0.00036 -0.00116 0.00129
Cl14 0.00205 0.00098 -0.00608
Cl15 -0.00149 -0.00004 -0.00388
Cl16 0.00021 0.00025 -0.00122
Cl17 0.00011 0.00022 0.00056
Cl18 -0.00105 -0.00157 -0.00029
Cl19 -0.00109 -0.00013 -0.00026
Cl20 0.00110 0.00106 -0.00087
Cl21 -0.00008 0.00092 0.00203
Cl22 0.00016 0.00039 0.00145
Cl23 0.00153 -0.00044 0.00133
Cl24 0.00141 0.00098 0.00064
Cu1 0.00073 -0.00024 0.00008
Cu2 0.00063 0.00097 -0.00229
Cu3 -0.00117 -0.00126 -0.00276
Cu4 0.00335 -0.00297 0.00025
Ag1 0.00074 0.00043 -0.00098
Ag2 0.00025 0.00044 -0.00190

Na1 moved by 0.01500 0.00000 0.00000
Li1 -0.00032 -0.00028 0.00039
Li2 -0.00094 0.00057 -0.00040
Li3 -0.00246 -0.00066 -0.00081
Li4 0.00369 0.00286 -0.00072
Li5 0.00192 0.00022 -0.00155
Na1 -0.03984 -0.00535 -0.00127
Na2 -0.00162 -0.00060 -0.00056
Na3 0.00046 0.00054 0.00040
Na4 -0.00143 0.00058 -0.00127
Na5 0.00253 -0.00138 0.00112
Na6 0.00132 -0.00001 0.00094
Na7 0.00163 0.00209 -0.00129
Na8 0.00108 0.00009 -0.00074
Na9 0.00339 0.00247 0.00101
Na10 0.00313 -0.00155 0.00131
Na11 0.00024 -0.00051 -0.00023
Na12 -0.00251 -0.00014 -0.00029
Na13 0.00098 0.00047 0.00085
Cl1 -0.00060 0.00091 0.00042
Cl2 0.00036 -0.00096 0.00051
Cl3 -0.00046 0.00024 0.00013
Cl4 -0.00084 -0.00155 0.00160
Cl5 0.00567 0.00462 -0.00519
Cl6 0.00359 -0.00364 0.00060
Cl7 0.00058 -0.00132 -0.00004
Cl8 0.00514 0.00170 0.00505
Cl9 -0.00177 -0.00088 0.00112
Cl10 -0.00118 -0.00009 -0.00036
Cl11 -0.00067 -0.00037 -0.00035
Cl12 -0.00179 0.00058 0.00033
Cl13 -0.00049 -0.00077 0.00068
Cl14 -0.00077 0.00002 -0.00069
Cl15 -0.00139 -0.00129 -0.00141
Cl16 -0.00086 -0.00078 -0.00042
Cl17 0.00122 0.00087 0.00071
Cl18 0.00551 0.00100 0.00813
Cl19 -0.00001 -0.00044 0.00047
Cl20 0.00518 -0.00219 -0.00142
Cl21 0.00694 0.00483 -0.00493
Cl22 0.00073 0.00033 0.00099
Cl23 0.00187 0.00021 0.00039
Cl24 0.00140 0.00006 0.00069
Cu1 -0.00165 0.00096 0.00040
Cu2 -0.00180 -0.00118 -0.00160
Cu3 0.00040 -0.00181 -0.00247
Cu4 0.00249 -0.00066 0.00148
Ag1 0.00104 0.00059 -0.00002
Ag2 0.00093 0.00160 -0.00170

Na1 moved by -0.01500 0.00000 0.00000
Li1 -0.00099 -0.00003 0.00045
Li2 0.00044 0.00019 -0.00028
Li3 0.00272 0.00117 -0.00028
Li4 -0.00238 -0.00091 -0.00123
Li5 -0.00244 0.00174 0.00115
Na1 0.03955 0.00496 0.00132
Na2 0.00191 -0.00162 0.00005
Na3 -0.00025 0.00038 0.00044
Na4 0.00231 -0.00035 -0.00029
Na5 -0.00268 0.00158 -0.00170
Na6 -0.00101 -0.00044 -0.00040
Na7 -0.00014 0.00074 -0.00009
Na8 -0.00044 0.00089 -0.00041
Na9 -0.00276 -0.00151 0.00026
Na10 -0.00244 0.00145 -0.00145
Na11 -0.00091 0.00014 -0.00001
Na12 0.00177 0.00102 -0.00046
Na13 -0.00098 -0.00003 -0.00028
Cl1 -0.00049 0.00040 0.00101
Cl2 -0.00011 -0.00001 -0.00009
Cl3 -0.00131 -0.00085 -0.00030
Cl4 -0.00152 -0.00071 0.00081
Cl5 -0.00943 -0.00382 0.00653
Cl6 -0.00507 0.00341 0.00062
Cl7 0.00007 -0.00148 -0.00011
Cl8 -0.00619 -0.00178 -0.00486
Cl9 0.00421 -0.00151 0.00111
Cl10 0.00073 0.00037 0.00016
Cl11 0.00096 -0.00031 -0.00058
Cl12 0.00114 0.00040 -0.00039
Cl13 0.00008 -0.00068 0.00056
Cl14 0.00129 -0.00028 -0.00103
Cl15 -0.00025 -0.00128 -0.00187
Cl16 0.00079 -0.00048 -0.00027
Cl17 0.00055 0.00008 0.00141
Cl18 -0.00826 -0.00347 -0.00500
Cl19 -0.00123 0.00051 0.00012
Cl20 -0.00259 0.00374 -0.00073
Cl21 -0.00807 -0.00244 0.00611
Cl22 -0.00038 0.00066 0.00086
Cl23 0.00066 -0.00084 0.00035
Cl24 0.00074 0.00087 0.00028
Cu1 0.00225 0.00011 -0.00064
Cu2 0.00160 0.00107 -0.00230
Cu3 -0.00220 -0.00012 -0.00017
Cu4 0.00150 -0.00063 0.00185
Ag1 0.00004 0.00041 -0.00005
Ag2 -0.00077 -0.00069 -0.00021

Na1 moved by 0.00001 0.01500 0.00000
Li1 -0.00073 -0.00016 0.00034
Li2 -0.00022 0.00085 -0.00056
Li3 -0.00077 -0.00086 -0.00149
Li4 0.00251 0.00157 -0.00082
Li5 -0.00020 -0.00077 0.00027
Na1 -0.00513 -0.03336 0.00098
Na2 0.00041 0.00048 0.00195
Na3 0.00009 0.00107 0.00032
Na4 0.00081 0.00210 0.00188
Na5 -0.00142 -0.00091 -0.00166
Na6 0.00042 -0.00031 0.00065
Na7 0.00114 0.00201 -0.00124
Na8 -0.00055 0.00210 -0.00014
Na9 0.00224 0.00101 0.00112
Na10 -0.00103 -0.00116 -0.00129
Na11 -0.00110 0.00130 0.00028
Na12 -0.00086 -0.00042 -0.00110
Na13 0.00026 0.00015 0.00066
Cl1 -0.00040 0.00051 0.00111
Cl2 0.00009 -0.00072 0.00048
Cl3 -0.00064 0.00045 -0.00062
Cl4 -0.00111 -0.00212 0.00084
Cl5 0.00295 0.00542 -0.00426
Cl6 -0.00579 0.00874 0.00099
Cl7 -0.00010 -0.00317 -0.00025
Cl8 0.00129 0.00292 0.00254
Cl9 0.00087 -0.00016 0.00089
Cl10 0.00004 -0.00041 0.00026
Cl11 0.00036 -0.00039 -0.00069
Cl12 -0.00094 0.00077 0.00020
Cl13 -0.00018 -0.00100 0.00082
Cl14 -0.00026 0.00024 -0.00075
Cl15 -0.00068 -0.00139 -0.00191
Cl16 0.00022 -0.00123 -0.00015
Cl17 0.00115 0.00042 0.00184
Cl18 0.00078 0.00165 0.00430
Cl19 -0.00092 -0.00197 0.00012
Cl20 -0.00237 0.00712 -0.00040
Cl21 0.00265 0.00431 -0.00196
Cl22 0.00009 -0.00053 0.00094
Cl23 0.00162 0.00030 0.00018
Cl24 0.00108 0.00019 0.00050
Cu1 0.00102 0.00323 -0.00086
Cu2 0.00108 0.00300 -0.00273
Cu3 -0.00072 -0.00214 -0.00178
Cu4 0.00205 -0.00075 0.00172
Ag1 0.00067 0.00104 -0.00015
Ag2 0.00029 0.00096 -0.00137

Na1 moved by -0.00001 -0.01500 0.00000
Li1 -0.00057 -0.00014 0.00050
Li2 -0.00027 -0.00008 -0.00011
Li3 0.00103 0.00139 0.00040
Li4 -0.00121 0.00032 -0.00113
Li5 -0.00031 0.00272 -0.00070
Na1 0.00520 0.03296 -0.00103
Na2 -0.00012 -0.00272 -0.00250
Na3 0.00012 -0.00015 0.00052
Na4 0.00007 -0.00185 -0.00338
Na5 0.00128 0.00107 0.00111
Na6 -0.00012 -0.00014 -0.00009
Na7 0.00035 0.00082 -0.00014
Na8 0.00118 -0.00112 -0.00100
Na9 -0.00160 0.00000 0.00016
Na10 0.00171 0.00110 0.00112
Na11 0.00044 -0.00167 -0.00053
Na12 0.00012 0.00128 0.00034
Na13 -0.00026 0.00028 -0.00010
Cl1 -0.00070 0.00080 0.00032
Cl2 0.00016 -0.00025 -0.00006
Cl3 -0.00112 -0.00106 0.00044
Cl4 -0.00125 -0.00015 0.00156
Cl5 -0.00664 -0.00442 0.00544
Cl6 0.00392 -0.00838 0.00024
Cl7 0.00075 0.00038 0.00011
Cl8 -0.00219 -0.00288 -0.00207
Cl9 0.00157 -0.00222 0.00134
Cl10 -0.00048 0.00069 -0.00046
Cl11 -0.00007 -0.00031 -0.00023
Cl12 0.00030 0.00022 -0.00026
Cl13 -0.00023 -0.00044 0.00042
Cl14 0.00077 -0.00050 -0.00096
Cl15 -0.00096 -0.00117 -0.00138
Cl16 -0.00028 -0.00005 -0.00054
Cl17 0.00061 0.00052 0.00028
Cl18 -0.00372 -0.00428 -0.00152
Cl19 -0.00032 0.00204 0.00047
Cl20 0.00527 -0.00606 -0.00179
Cl21 -0.00407 -0.00217 0.00349
Cl22 0.00025 0.00152 0.00091
Cl23 0.00091 -0.00094 0.00056
Cl24 0.00106 0.00074 0.00047
Cu1 -0.00042 -0.00218 0.00063
Cu2 -0.00128 -0.00310 -0.00118
Cu3 -0.00109 0.00021 -0.00085
Cu4 0.00194 -0.00055 0.00162
Ag1 0.00042 -0.00004 0.00007
Ag2 -0.00013 -0.00006 -0.00053

Na1 moved by 0.00002 0.00218 0.01484
Li1 -0.00069 -0.00005 0.00119
Li2 -0.00049 0.00023 0.00016
Li3 -0.00011 -0.00089 0.00350
Li4 0.00124 0.00127 -0.00376
Li5 -0.00185 0.00186 0.00035
Na1 -0.00220 -0.00397 -0.04285
Na2 -0.00041 0.00159 0.00097
Na3 0.00020 0.00048 0.00058
Na4 -0.00009 0.00312 0.00061
Na5 0.00121 -0.00160 -0.00088
Na6 0.00083 0.00030 0.00221
Na7 0.00029 0.00067 0.00018
Na8 0.00019 0.00060 -0.00084
Na9 0.00104 0.00109 -0.00180
Na10 0.00174 -0.00165 -0.00073
Na11 -0.00034 0.00009 -0.00048
Na12 -0.00070 -0.00057 0.00348
Na13 0.00078 0.00076 0.00215
Cl1 -0.00062 0.00114 0.00013
Cl2 0.00018 -0.00071 -0.00091
Cl3 -0.00021 -0.00084 -0.00215
Cl4 -0.00118 -0.00068 0.00102
Cl5 -0.00727 -0.00330 0.00823
Cl6 -0.00126 0.00107 0.00277
Cl7 0.00045 -0.00221 0.00046
Cl8 0.00456 0.00249 0.00915
Cl9 0.00118 -0.00122 0.00269
Cl10 0.00018 0.00044 0.00041
Cl11 -0.00022 -0.00071 -0.00065
Cl12 -0.00016 0.00081 -0.00111
Cl13 -0.00032 -0.00061 0.00021
Cl14 0.00020 0.00001 -0.00175
Cl15 -0.00096 -0.00157 -0.00192
Cl16 0.00033 -0.00036 0.00006
Cl17 0.00070 0.00125 0.00050
Cl18 0.00553 0.00197 0.01241
Cl19 -0.00069 -0.00080 0.00090
Cl20 0.00045 0.00230 0.00096
Cl21 -0.00549 -0.00145 0.00700
Cl22 0.00005 0.00060 0.00094
Cl23 0.00157 -0.00070 -0.00153
Cl24 0.00092 0.00020 -0.00066
Cu1 0.00111 -0.00018 -0.00086
Cu2 0.00002 0.00045 -0.00247
Cu3 -0.00156 -0.00024 -0.00026
Cu4 0.00160 -0.00043 0.00239
Ag1 0.00054 0.00050 0.00009
Ag2 -0.00026 -0.00055 -0.00007

Na1 moved by -0.00002 -0.00218 -0.01484
Li1 -0.00061 -0.00025 -0.00035
Li2 0.00000 0.00054 -0.00083
Li3 0.00037 0.00138 -0.00453
Li4 0.00003 0.00063 0.00180
Li5 0.00133 0.00009 -0.00079
Na1 0.00200 0.00369 0.04284
Na2 0.00070 -0.00385 -0.00150
Na3 0.00001 0.00045 0.00025
Na4 0.00097 -0.00284 -0.00215
Na5 -0.00134 0.00179 0.00034
Na6 -0.00053 -0.00075 -0.00167
Na7 0.00120 0.00215 -0.00157
Na8 0.00046 0.00037 -0.00031
Na9 -0.00038 -0.00008 0.00310
Na10 -0.00107 0.00158 0.00055
Na11 -0.00033 -0.00045 0.00024
Na12 -0.00004 0.00146 -0.00430
Na13 -0.00078 -0.00032 -0.00158
Cl1 -0.00047 0.00016 0.00130
Cl2 0.00007 -0.00026 0.00133
Cl3 -0.00155 0.00023 0.00197
Cl4 -0.00119 -0.00158 0.00139
Cl5 0.00347 0.00413 -0.00701
Cl6 -0.00015 -0.00152 -0.00157
Cl7 0.00019 -0.00059 -0.00061
Cl8 -0.00594 -0.00267 -0.00926
Cl9 0.00125 -0.00116 -0.00046
Cl10 -0.00062 -0.00016 -0.00062
Cl11 0.00051 0.00002 -0.00028
Cl12 -0.00048 0.00017 0.00105
Cl13 -0.00009 -0.00083 0.00103
Cl14 0.00031 -0.00027 0.00004
Cl15 -0.00068 -0.00100 -0.00136
Cl16 -0.00039 -0.00091 -0.00074
Cl17 0.00106 -0.00029 0.00163
Cl18 -0.00792 -0.00433 -0.00899
Cl19 -0.00054 0.00087 -0.00031
Cl20 0.00208 -0.00059 -0.00309
Cl21 0.00427 0.00376 -0.00559
Cl22 0.00029 0.00039 0.00090
Cl23 0.00094 0.00007 0.00227
Cl24 0.00122 0.00072 0.00163
Cu1 -0.00051 0.00125 0.00062
Cu2 -0.00023 -0.00057 -0.00143
Cu3 -0.00023 -0.00169 -0.00237
Cu4 0.00239 -0.00086 0.00094
Ag1 0.00055 0.00051 -0.00016
Ag2 0.00041 0.00146 -0.00183

Na2 moved by 0.01500 0.00000 0.00000
Li1 0.00160 -0.00090 -0.00132
Li2 -0.00219 0.00107 -0.00087
Li3 -0.00194 -0.00056 -0.00056
Li4 0.00114 0.00108 -0.00085
Li5 0.00011 0.00095 -0.00026
Na1 -0.00182 0.00008 -0.00057
Na2 -0.03444 -0.00133 0.00002
Na3 0.00045 0.00045 0.00041
Na4 -0.00013 0.00020 -0.00091
Na5 0.00094 -0.00057 -0.00035
Na6 0.00323 -0.00149 0.00178
Na7 0.00163 0.00161 -0.00008
Na8 0.00096 0.00094 -0.00120
Na9 0.00257 0.00011 -0.00061
Na10 0.00107 0.00013 0.00021
Na11 0.00214 -0.00172 0.00156
Na12 -0.00238 0.00052 0.00028
Na13 0.00084 0.00073 -0.00030
Cl1 -0.00037 0.00038 0.00048
Cl2 0.00573 0.00103 0.00655
Cl3 -0.00053 0.00007 -0.00051
Cl4 -0.00079 -0.00142 0.00150
Cl5 -0.00135 0.00054 0.00048
Cl6 -0.00033 -0.00048 0.00094
Cl7 0.00792 0.00214 -0.00468
Cl8 0.00458 -0.00431 -0.00058
Cl9 0.00051 -0.00119 0.00119
Cl10 -0.00122 -0.00010 -0.00017
Cl11 -0.00253 -0.00034 -0.00061
Cl12 -0.00134 0.00024 -0.00001
Cl13 -0.00112 -0.00074 0.00071
Cl14 -0.00065 -0.00002 -0.00069
Cl15 -0.00108 -0.00135 -0.00149
Cl16 -0.00082 -0.00052 -0.00032
Cl17 0.00137 0.00090 0.00134
Cl18 -0.00130 -0.00153 0.00171
Cl19 -0.00069 0.00021 -0.00018
Cl20 0.00555 0.00203 0.00351
Cl21 -0.00063 0.00048 0.00039
Cl22 0.00404 -0.00384 0.00028
Cl23 0.00697 0.00364 -0.00570
Cl24 0.00128 0.00027 0.00084
Cu1 -0.00173 -0.00027 -0.00071
Cu2 -0.00252 0.00090 -0.00081
Cu3 0.00092 0.00021 -0.00056
Cu4 0.00241 -0.00054 0.00159
Ag1 0.00281 0.00206 0.00033
Ag2 0.00115 0.00022 -0.00120

Na2 moved by -0.01500 0.00000 0.00000
Li1 -0.00289 0.00060 0.00213
Li2 0.00170 -0.00029 0.00020
Li3 0.00220 0.00107 -0.00051
Li4 0.00013 0.00083 -0.00110
Li5 -0.00061 0.00101 -0.00017
Na1 0.00170 -0.00045 0.00062
Na2 0.03508 -0.00089 -0.00048
Na3 -0.00024 0.00048 0.00042
Na4 0.00102 0.00004 -0.00064
Na5 -0.00106 0.00075 -0.00019
Na6 -0.00295 0.00106 -0.00127
Na7 -0.00014 0.00121 -0.00129
Na8 -0.00032 0.00004 0.00006
Na9 -0.00192 0.00091 0.00192
Na10 -0.00041 -0.00021 -0.00038
Na11 -0.00279 0.00133 -0.00177
Na12 0.00164 0.00034 -0.00104
Na13 -0.00084 -0.00029 0.00087
Cl1 -0.00073 0.00094 0.00095
Cl2 -0.00562 -0.00209 -0.00642
Cl3 -0.00124 -0.00068 0.00034
Cl4 -0.00157 -0.00085 0.00091
Cl5 -0.00218 0.00051 0.00052
Cl6 -0.00110 0.00008 0.00028
Cl7 -0.00755 -0.00521 0.00483
Cl8 -0.00563 0.00461 0.00112
Cl9 0.00192 -0.00120 0.00104
Cl10 0.00078 0.00038 -0.00003
Cl11 0.00280 -0.00036 -0.00031
Cl12 0.00070 0.00073 -0.00005
Cl13 0.00071 -0.00070 0.00053
Cl14 0.00116 -0.00025 -0.00103
Cl15 -0.00056 -0.00122 -0.00179
Cl16 0.00076 -0.00075 -0.00036
Cl17 0.00039 0.00004 0.00079
Cl18 -0.00165 -0.00107 0.00106
Cl19 -0.00054 -0.00013 0.00077
Cl20 -0.00296 -0.00032 -0.00548
Cl21 -0.00086 0.00167 0.00120
Cl22 -0.00367 0.00467 0.00157
Cl23 -0.00428 -0.00405 0.00616
Cl24 0.00086 0.00066 0.00012
Cu1 0.00233 0.00134 0.00046
Cu2 0.00233 -0.00100 -0.00311
Cu3 -0.00271 -0.00213 -0.00208
Cu4 0.00158 -0.00075 0.00174
Ag1 -0.00173 -0.00108 -0.00040
Ag2 -0.00100 0.00069 -0.00070

Na2 moved by 0.00001 0.01500 0.00000
Li1 -0.00066 -0.00217 0.00075
Li2 0.00022 0.00175 0.00203
Li3 -0.00059 -0.00093 -0.00110
Li4 0.00073 0.00191 -0.00087
Li5 -0.00028 0.00108 -0.00025
Na1 0.00045 0.00143 0.00256
Na2 -0.00007 -0.03957 0.00253
Na3 0.00000 0.00051 0.00044
Na4 0.00059 0.00071 -0.00107
Na5 -0.00079 0.00208 -0.00003
Na6 -0.00122 -0.00128 -0.00132
Na7 0.00097 0.00119 -0.00028
Na8 0.00066 0.00101 -0.00117
Na9 -0.00046 -0.00128 0.00179
Na10 0.00036 -0.00036 0.00012
Na11 -0.00177 -0.00105 -0.00133
Na12 0.00006 0.00430 -0.00203
Na13 0.00039 0.00103 -0.00032
Cl1 -0.00088 -0.00074 0.00066
Cl2 0.00212 0.00246 0.00363
Cl3 -0.00041 -0.00075 0.00073
Cl4 -0.00124 -0.00120 0.00165
Cl5 -0.00176 0.00106 -0.00030
Cl6 -0.00098 -0.00164 0.00069
Cl7 0.00499 0.00297 -0.00396
Cl8 -0.00495 0.00833 0.00136
Cl9 0.00148 -0.00153 0.00065
Cl10 -0.00001 -0.00058 0.00027
Cl11 0.00000 0.00092 -0.00068
Cl12 -0.00021 -0.00031 0.00042
Cl13 0.00017 -0.00054 0.00025
Cl14 -0.00021 0.00033 -0.00068
Cl15 -0.00070 -0.00166 -0.00137
Cl16 -0.00035 -0.00021 -0.00027
Cl17 0.00121 0.00134 0.00047
Cl18 -0.00149 -0.00154 0.00166
Cl19 -0.00042 -0.00020 0.00104
Cl20 0.00217 0.00298 0.00040
Cl21 -0.00167 -0.00082 0.00053
Cl22 -0.00415 0.01124 0.00175
Cl23 0.00473 0.00508 -0.00490
Cl24 0.00103 -0.00068 0.00013
Cu1 -0.00059 -0.00046 -0.00080
Cu2 0.00050 0.00223 -0.00494
Cu3 0.00051 -0.00040 -0.00044
Cu4 0.00207 0.00004 0.00154
Ag1 0.00186 0.00125 0.00050
Ag2 -0.00142 0.00269 -0.00046

Na2 moved by -0.00001 -0.01500 0.00000
Li1 -0.00065 0.00187 0.00009
Li2 -0.00072 -0.00099 -0.00273
Li3 0.00084 0.00143 0.00004
Li4 0.00055 0.00000 -0.00108
Li5 -0.00023 0.00088 -0.00018
Na1 -0.00057 -0.00177 -0.00247
Na2 0.00038 0.03765 -0.00302
Na3 0.00020 0.00042 0.00039
Na4 0.00030 -0.00047 -0.00048
Na5 0.00066 -0.00190 -0.00052
Na6 0.00153 0.00081 0.00187
Na7 0.00052 0.00163 -0.00109
Na8 -0.00002 -0.00003 0.00002
Na9 0.00112 0.00228 -0.00050
Na10 0.00030 0.00029 -0.00030
Na11 0.00110 0.00070 0.00109
Na12 -0.00080 -0.00338 0.00124
Na13 -0.00038 -0.00060 0.00089
Cl1 -0.00021 0.00205 0.00076
Cl2 -0.00188 -0.00339 -0.00323
Cl3 -0.00136 0.00014 -0.00090
Cl4 -0.00112 -0.00108 0.00075
Cl5 -0.00177 0.00000 0.00130
Cl6 -0.00045 0.00123 0.00053
Cl7 -0.00451 -0.00585 0.00397
Cl8 0.00362 -0.00776 -0.00076
Cl9 0.00095 -0.00085 0.00158
Cl10 -0.00044 0.00086 -0.00047
Cl11 0.00029 -0.00161 -0.00025
Cl12 -0.00043 0.00130 -0.00047
Cl13 -0.00059 -0.00091 0.00099
Cl14 0.00072 -0.00059 -0.00104
Cl15 -0.00094 -0.00090 -0.00191
Cl16 0.00029 -0.00106 -0.00041
Cl17 0.00055 -0.00039 0.00166
Cl18 -0.00146 -0.00105 0.00111
Cl19 -0.00081 0.00027 -0.00046
Cl20 0.00035 -0.00132 -0.00258
Cl21 0.00016 0.00296 0.00105
Cl22 0.00495 -0.01114 0.00004
Cl23 -0.00202 -0.00561 0.00542
Cl24 0.00112 0.00161 0.00084
Cu1 0.00119 0.00154 0.00055
Cu2 -0.00071 -0.00237 0.00108
Cu3 -0.00230 -0.00154 -0.00220
Cu4 0.00192 -0.00133 0.00179
Ag1 -0.00078 -0.00024 -0.00057
Ag2 0.00158 -0.00178 -0.00145

Na2 moved by 0.00002 0.00218 0.01484
Li1 -0.00235 0.00050 0.00101
Li2 -0.00085 0.00301 0.00094
Li3 -0.00011 -0.00046 0.00283
Li4 0.00070 0.00084 -0.00098
Li5 -0.00037 0.00103 0.00048
Na1 -0.00030 0.00228 0.00130
Na2 0.00034 -0.00398 -0.03997
Na3 0.00009 0.00053 0.00113
Na4 0.00037 -0.00012 -0.00015
Na5 -0.00041 0.00045 -0.00053
Na6 0.00150 -0.00176 -0.00059
Na7 0.00139 0.00193 0.00095
Na8 -0.00005 0.00006 0.00000
Na9 -0.00110 0.00101 0.00110
Na10 0.00116 0.00058 0.00141
Na11 0.00105 -0.00154 -0.00089
Na12 0.00027 -0.00046 -0.00140
Na13 -0.00048 -0.00039 0.00102
Cl1 -0.00068 0.00008 0.00111
Cl2 0.00577 0.00211 0.01110
Cl3 -0.00130 0.00044 -0.00071
Cl4 -0.00123 -0.00146 0.00033
Cl5 -0.00124 0.00012 -0.00121
Cl6 -0.00069 0.00012 0.00041
Cl7 -0.00430 -0.00435 0.00517
Cl8 -0.00195 0.00253 0.00288
Cl9 0.00129 -0.00135 0.00094
Cl10 0.00026 0.00043 0.00025
Cl11 0.00046 -0.00046 0.00066
Cl12 0.00003 0.00064 0.00038
Cl13 -0.00074 -0.00117 0.00051
Cl14 0.00026 0.00004 -0.00156
Cl15 -0.00089 -0.00112 -0.00199
Cl16 -0.00031 -0.00055 -0.00102
Cl17 0.00141 -0.00013 -0.00127
Cl18 -0.00152 -0.00150 0.00029
Cl19 -0.00093 0.00077 0.00031
Cl20 0.00665 0.00344 0.00890
Cl21 -0.00107 0.00077 0.00162
Cl22 -0.00079 0.00264 0.00329
Cl23 -0.00262 -0.00390 0.00716
Cl24 0.00110 0.00068 0.00027
Cu1 -0.00036 -0.00058 0.00220
Cu2 0.00085 -0.00164 -0.00256
Cu3 -0.00169 -0.00134 -0.00308
Cu4 0.00220 -0.00080 0.00172
Ag1 0.00133 0.00120 -0.00249
Ag2 -0.00013 0.00081 -0.00128

Na2 moved by -0.00002 -0.00218 -0.01484
Li1 0.00106 -0.00080 -0.00017
Li2 0.00036 -0.00227 -0.00161
Li3 0.00036 0.00099 -0.00394
Li4 0.00058 0.00107 -0.00097
Li5 -0.00015 0.00093 -0.00091
Na1 0.00017 -0.00260 -0.00124
Na2 0.00004 0.00174 0.03947
Na3 0.00012 0.00039 -0.00029
Na4 0.00051 0.00036 -0.00139
Na5 0.00029 -0.00028 -0.00002
Na6 -0.00120 0.00131 0.00115
Na7 0.00009 0.00089 -0.00233
Na8 0.00069 0.00091 -0.00115
Na9 0.00174 0.00000 0.00018
Na10 -0.00049 -0.00065 -0.00158
Na11 -0.00171 0.00117 0.00063
Na12 -0.00101 0.00133 0.00065
Na13 0.00048 0.00083 -0.00044
Cl1 -0.00041 0.00124 0.00031
Cl2 -0.00606 -0.00333 -0.01136
Cl3 -0.00046 -0.00105 0.00053
Cl4 -0.00113 -0.00081 0.00208
Cl5 -0.00227 0.00092 0.00221
Cl6 -0.00074 -0.00052 0.00082
Cl7 0.00478 0.00141 -0.00524
Cl8 0.00105 -0.00249 -0.00242
Cl9 0.00114 -0.00104 0.00130
Cl10 -0.00070 -0.00015 -0.00045
Cl11 -0.00017 -0.00023 -0.00159
Cl12 -0.00068 0.00034 -0.00044
Cl13 0.00033 -0.00027 0.00073
Cl14 0.00026 -0.00030 -0.00016
Cl15 -0.00075 -0.00145 -0.00130
Cl16 0.00024 -0.00072 0.00034
Cl17 0.00033 0.00107 0.00341
Cl18 -0.00143 -0.00110 0.00247
Cl19 -0.00030 -0.00069 0.00028
Cl20 -0.00366 -0.00162 -0.01029
Cl21 -0.00042 0.00138 -0.00003
Cl22 0.00111 -0.00162 -0.00142
Cl23 0.00538 0.00349 -0.00661
Cl24 0.00104 0.00025 0.00069
Cu1 0.00095 0.00163 -0.00242
Cu2 -0.00105 0.00153 -0.00136
Cu3 -0.00011 -0.00060 0.00045
Cu4 0.00179 -0.00049 0.00162
Ag1 -0.00024 -0.00019 0.00243
Ag2 0.00028 0.00010 -0.00061

Na3 moved by 0.01500 0.00000 0.00000
Li1 -0.00295 0.00017 -0.00038
Li2 0.00248 -0.00020 -0.00206
Li3 0.00147 -0.00076 -0.00065
Li4 -0.00093 0.00151 -0.00107
Li5 0.00070 -0.00022 -0.00047
Na1 0.00029 -0.00019 0.00013
Na2 0.00049 -0.00121 -0.00026
Na3 -0.03262 -0.00701 0.00842
Na4 0.00281 0.00176 -0.00031
Na5 0.00026 0.00007 -0.00026
Na6 0.00049 -0.00028 0.00043
Na7 0.00389 0.00337 -0.00014
Na8 0.00293 -0.00003 -0.00234
Na9 0.00134 0.00103 0.00002
Na10 -0.00178 0.00026 0.00059
Na11 -0.00211 -0.00084 -0.00027
Na12 0.00064 0.00094 -0.00093
Na13 -0.00220 0.00047 0.00076
Cl1 -0.00150 0.00085 0.00075
Cl2 -0.00092 -0.00045 0.00046
Cl3 -0.00227 0.00014 -0.00026
Cl4 -0.00354 -0.00116 0.00113
Cl5 -0.00273 0.00065 0.00045
Cl6 -0.00158 -0.00043 0.00067
Cl7 -0.00059 -0.00131 -0.00019
Cl8 -0.00080 0.00001 0.00025
Cl9 0.00141 -0.00122 0.00156
Cl10 0.00031 0.00050 -0.00014
Cl11 0.00049 -0.00069 -0.00025
Cl12 0.00037 0.00060 -0.00063
Cl13 0.00353 0.00139 0.00331
Cl14 0.00077 -0.00019 -0.00112
Cl15 0.00275 -0.00377 -0.00257
Cl16 0.00634 0.00338 -0.00539
Cl17 0.00559 -0.00368 -0.00042
Cl18 -0.00122 -0.00147 0.00116
Cl19 0.00226 0.00199 0.00310
Cl20 0.00152 0.00128 -0.00167
Cl21 -0.00039 0.00081 0.00100
Cl22 0.00030 0.00077 0.00095
Cl23 0.00158 -0.00015 0.00097
Cl24 0.00876 0.00570 -0.00464
Cu1 0.00195 -0.00013 0.00090
Cu2 0.00115 -0.00008 -0.00131
Cu3 -0.00163 -0.00095 -0.00145
Cu4 0.00332 -0.00139 0.00297
Ag1 0.00176 0.00055 0.00059
Ag2 -0.00217 -0.00041 -0.00141

Na3 moved by -0.01500 0.00000 0.00000
Li1 0.00164 -0.00048 0.00121
Li2 -0.00299 0.00098 0.00142
Li3 -0.00121 0.00126 -0.00042
Li4 0.00221 0.00040 -0.00087
Li5 -0.00121 0.00218 0.00004
Na1 -0.00041 -0.00016 -0.00007
Na2 -0.00020 -0.00101 -0.00026
Na3 0.03280 0.00798 -0.00770
Na4 -0.00194 -0.00155 -0.00125
Na5 -0.00039 0.00011 -0.00029
Na6 -0.00019 -0.00018 0.00012
Na7 -0.00238 -0.00051 -0.00123
Na8 -0.00228 0.00099 0.00116
Na9 -0.00068 -0.00002 0.00127
Na10 0.00244 -0.00034 -0.00075
Na11 0.00144 0.00047 0.00003
Na12 -0.00137 -0.00006 0.00017
Na13 0.00221 -0.00002 -0.00019
Cl1 0.00040 0.00046 0.00067
Cl2 0.00117 -0.00052 -0.00005
Cl3 0.00050 -0.00074 0.00009
Cl4 0.00118 -0.00111 0.00129
Cl5 -0.00079 0.00040 0.00055
Cl6 0.00014 0.00003 0.00055
Cl7 0.00124 -0.00150 0.00004
Cl8 -0.00009 0.00001 0.00023
Cl9 0.00102 -0.00116 0.00067
Cl10 -0.00076 -0.00022 -0.00006
Cl11 -0.00020 0.00000 -0.00068
Cl12 -0.00101 0.00038 0.00056
Cl13 -0.00387 -0.00275 -0.00189
Cl14 -0.00025 -0.00007 -0.00060
Cl15 -0.00419 0.00094 -0.00074
Cl16 -0.00623 -0.00443 0.00443
Cl17 -0.00397 0.00490 0.00263
Cl18 -0.00173 -0.00112 0.00161
Cl19 -0.00355 -0.00199 -0.00266
Cl20 0.00103 0.00041 -0.00048
Cl21 -0.00111 0.00134 0.00059
Cl22 0.00004 0.00021 0.00090
Cl23 0.00094 -0.00048 -0.00023
Cl24 -0.00684 -0.00505 0.00592
Cu1 -0.00136 0.00121 -0.00115
Cu2 -0.00134 -0.00004 -0.00259
Cu3 -0.00017 -0.00098 -0.00119
Cu4 0.00068 0.00009 0.00036
Ag1 -0.00068 0.00046 -0.00067
Ag2 0.00234 0.00132 -0.00050

Na3 moved by 0.00001 0.01500 0.00000
Li1 0.00003 0.00173 0.00250
Li2 -0.00094 -0.00223 0.00076
Li3 -0.00094 0.00247 -0.00055
Li4 0.00053 0.00191 0.00008
Li5 -0.00052 0.00295 -0.00007
Na1 0.00002 0.00044 -0.00005
Na2 0.00013 -0.00107 -0.00019
Na3 -0.00732 -0.03470 0.00381
Na4 0.00194 0.00074 -0.00020
Na5 -0.00006 0.00014 -0.00038
Na6 0.00027 0.00055 0.00025
Na7 0.00281 0.00192 -0.00016
Na8 -0.00003 -0.00144 0.00041
Na9 0.00085 0.00136 -0.00002
Na10 0.00036 0.00389 -0.00180
Na11 -0.00112 -0.00142 -0.00081
Na12 0.00000 0.00124 -0.00105
Na13 0.00015 0.00438 -0.00116
Cl1 -0.00129 0.00119 0.00097
Cl2 0.00055 -0.00074 -0.00027
Cl3 -0.00031 -0.00156 0.00018
Cl4 -0.00113 0.00013 0.00117
Cl5 -0.00181 -0.00016 0.00064
Cl6 -0.00093 -0.00041 0.00029
Cl7 0.00008 -0.00103 0.00020
Cl8 -0.00040 -0.00041 0.00042
Cl9 0.00125 -0.00229 0.00097
Cl10 0.00011 0.00082 -0.00092
Cl11 0.00021 -0.00091 -0.00024
Cl12 -0.00032 -0.00013 0.00091
Cl13 0.00131 0.00236 0.00226
Cl14 -0.00038 -0.00194 -0.00095
Cl15 -0.00254 0.00310 -0.00093
Cl16 0.00390 0.00494 -0.00485
Cl17 -0.00307 0.00830 0.00243
Cl18 -0.00181 -0.00310 0.00133
Cl19 0.00014 0.00353 0.00237
Cl20 0.00181 0.00086 -0.00019
Cl21 -0.00084 0.00060 0.00105
Cl22 0.00022 0.00137 0.00009
Cl23 0.00131 -0.00166 0.00003
Cl24 0.00631 0.00690 -0.00386
Cu1 -0.00033 -0.00041 -0.00103
Cu2 0.00106 -0.00051 -0.00087
Cu3 -0.00068 -0.00028 -0.00142
Cu4 0.00112 -0.00037 0.00003
Ag1 0.00127 -0.00009 0.00063
Ag2 -0.00094 -0.00093 -0.00182

Na3 moved by -0.00001 -0.01500 0.00000
Li1 -0.00133 -0.00202 -0.00163
Li2 0.00045 0.00299 -0.00143
Li3 0.00119 -0.00196 -0.00052
Li4 0.00074 -0.00001 -0.00204
Li5 0.00001 -0.00099 -0.00036
Na1 -0.00014 -0.00079 0.00010
Na2 0.00016 -0.00116 -0.00032
Na3 0.00770 0.03545 -0.00311
Na4 -0.00107 -0.00050 -0.00135
Na5 -0.00006 0.00004 -0.00017
Na6 0.00004 -0.00100 0.00030
Na7 -0.00132 0.00089 -0.00122
Na8 0.00066 0.00243 -0.00155
Na9 -0.00020 -0.00036 0.00131
Na10 0.00032 -0.00392 0.00160
Na11 0.00046 0.00105 0.00058
Na12 -0.00073 -0.00036 0.00029
Na13 -0.00015 -0.00400 0.00176
Cl1 0.00019 0.00012 0.00045
Cl2 -0.00030 -0.00022 0.00068
Cl3 -0.00146 0.00095 -0.00035
Cl4 -0.00123 -0.00239 0.00124
Cl5 -0.00172 0.00121 0.00036
Cl6 -0.00050 0.00000 0.00093
Cl7 0.00057 -0.00178 -0.00035
Cl8 -0.00049 0.00043 0.00006
Cl9 0.00119 -0.00010 0.00126
Cl10 -0.00055 -0.00054 0.00072
Cl11 0.00008 0.00023 -0.00069
Cl12 -0.00032 0.00112 -0.00097
Cl13 -0.00168 -0.00380 -0.00095
Cl14 0.00088 0.00167 -0.00077
Cl15 0.00119 -0.00597 -0.00238
Cl16 -0.00378 -0.00610 0.00395
Cl17 0.00443 -0.00685 -0.00016
Cl18 -0.00113 0.00051 0.00144
Cl19 -0.00143 -0.00346 -0.00188
Cl20 0.00074 0.00083 -0.00195
Cl21 -0.00065 0.00155 0.00054
Cl22 0.00012 -0.00038 0.00175
Cl23 0.00122 0.00103 0.00070
Cl24 -0.00439 -0.00609 0.00506
Cu1 0.00093 0.00147 0.00079
Cu2 -0.00126 0.00040 -0.00303
Cu3 -0.00112 -0.00166 -0.00121
Cu4 0.00287 -0.00092 0.00331
Ag1 -0.00019 0.00110 -0.00071
Ag2 0.00110 0.00184 -0.00009

Na3 moved by 0.00002 0.00218 0.01484
Li1 -0.00108 0.00217 0.00113
Li2 -0.00200 0.00101 0.00012
Li3 -0.00034 0.00095 -0.00099
Li4 -0.00002 0.00265 0.00006
Li5 -0.00025 0.00118 -0.00065
Na1 -0.00007 -0.00019 0.00020
Na2 0.00014 -0.00108 0.00046
Na3 0.00693 -0.00126 -0.03444
Na4 0.00105 0.00064 -0.00272
Na5 0.00005 0.00011 0.00041
Na6 0.00026 -0.00006 0.00039
Na7 0.00133 0.00167 -0.00297
Na8 -0.00131 0.00134 0.00008
Na9 -0.00018 -0.00014 0.00163
Na10 0.00101 -0.00134 -0.00116
Na11 -0.00044 -0.00072 0.00358
Na12 -0.00088 -0.00013 0.00039
Na13 0.00051 -0.00067 -0.00071
Cl1 -0.00074 0.00090 0.00045
Cl2 -0.00026 -0.00090 0.00027
Cl3 -0.00036 -0.00032 0.00041
Cl4 -0.00102 -0.00096 0.00228
Cl5 -0.00142 0.00089 0.00105
Cl6 -0.00161 -0.00097 0.00037
Cl7 0.00054 -0.00158 -0.00078
Cl8 -0.00048 0.00010 -0.00021
Cl9 0.00122 -0.00099 0.00096
Cl10 0.00022 -0.00001 -0.00231
Cl11 0.00021 -0.00065 -0.00152
Cl12 -0.00086 0.00101 -0.00009
Cl13 0.00349 0.00285 0.00732
Cl14 -0.00003 -0.00070 -0.00002
Cl15 -0.00147 -0.00050 0.00061
Cl16 -0.00433 -0.00424 0.00636
Cl17 -0.00088 0.00279 0.00362
Cl18 -0.00163 -0.00200 0.00223
Cl19 0.00127 0.00357 0.00610
Cl20 0.00078 0.00170 -0.00149
Cl21 -0.00066 0.00101 -0.00007
Cl22 0.00077 0.00019 -0.00135
Cl23 0.00124 -0.00029 0.00003
Cl24 -0.00450 -0.00415 0.00670
Cu1 0.00120 -0.00051 -0.00060
Cu2 0.00154 -0.00022 0.00034
Cu3 -0.00097 -0.00103 -0.00096
Cu4 0.00220 -0.00103 0.00068
Ag1 0.00207 0.00047 0.00204
Ag2 -0.00020 -0.00058 0.00274

Na3 moved by -0.00002 -0.00218 -0.01484
Li1 -0.00023 -0.00246 -0.00029
Li2 0.00150 -0.00024 -0.00081
Li3 0.00060 -0.00044 -0.00009
Li4 0.00130 -0.00076 -0.00201
Li5 -0.00026 0.00079 0.00023
Na1 -0.00005 -0.00016 -0.00014
Na2 0.00015 -0.00114 -0.00098
Na3 -0.00672 0.00211 0.03534
Na4 -0.00017 -0.00040 0.00119
Na5 -0.00018 0.00007 -0.00095
Na6 0.00004 -0.00039 0.00015
Na7 0.00015 0.00114 0.00158
Na8 0.00196 -0.00036 -0.00122
Na9 0.00084 0.00115 -0.00034
Na10 -0.00034 0.00126 0.00100
Na11 -0.00022 0.00037 -0.00387
Na12 0.00015 0.00101 -0.00116
Na13 -0.00051 0.00112 0.00127
Cl1 -0.00037 0.00041 0.00098
Cl2 0.00050 -0.00007 0.00015
Cl3 -0.00140 -0.00029 -0.00059
Cl4 -0.00134 -0.00131 0.00012
Cl5 -0.00210 0.00016 -0.00005
Cl6 0.00018 0.00057 0.00084
Cl7 0.00011 -0.00123 0.00063
Cl8 -0.00041 -0.00008 0.00069
Cl9 0.00121 -0.00140 0.00127
Cl10 -0.00067 0.00029 0.00211
Cl11 0.00007 -0.00004 0.00059
Cl12 0.00021 -0.00002 0.00004
Cl13 -0.00353 -0.00402 -0.00555
Cl14 0.00054 0.00043 -0.00169
Cl15 -0.00018 -0.00206 -0.00389
Cl16 0.00451 0.00319 -0.00724
Cl17 0.00261 -0.00181 -0.00151
Cl18 -0.00132 -0.00059 0.00053
Cl19 -0.00283 -0.00377 -0.00601
Cl20 0.00178 -0.00002 -0.00065
Cl21 -0.00083 0.00115 0.00166
Cl22 -0.00042 0.00080 0.00320
Cl23 0.00129 -0.00034 0.00072
Cl24 0.00643 0.00488 -0.00561
Cu1 -0.00060 0.00158 0.00037
Cu2 -0.00175 0.00010 -0.00425
Cu3 -0.00083 -0.00091 -0.00167
Cu4 0.00179 -0.00027 0.00264
Ag1 -0.00098 0.00054 -0.00211
Ag2 0.00035 0.00146 -0.00461

Na4 moved by 0.01500 0.00000 0.00000
Li1 -0.00032 -0.00013 0.00046
Li2 -0.00213 0.00100 -0.00079
Li3 -0.00207 0.00043 0.00031
Li4 0.00262 0.00034 -0.00236
Li5 0.00196 0.00266 0.00018
Na1 -0.00193 0.00020 -0.00056
Na2 -0.00043 -0.00097 -0.00035
Na3 0.00248 0.00198 0.00081
Na4 -0.03565 0.00130 0.00052
Na5 0.00083 0.00030 -0.00003
Na6 0.00102 0.00026 -0.00028
Na7 0.00151 0.00109 -0.00083
Na8 0.00284 -0.00103 0.00104
Na9 0.00070 0.00055 0.00066
Na10 0.00126 -0.00078 -0.00023
Na11 0.00032 0.00047 -0.00071
Na12 -0.00226 -0.00017 -0.00035
Na13 0.00305 -0.00091 0.00193
Cl1 -0.00033 0.00122 0.00122
Cl2 0.00034 -0.00077 0.00052
Cl3 0.00446 0.00469 -0.00438
Cl4 0.00321 -0.00663 0.00052
Cl5 -0.00141 0.00016 0.00017
Cl6 0.00374 0.00114 0.00442
Cl7 0.00027 -0.00092 -0.00035
Cl8 -0.00031 -0.00029 0.00048
Cl9 0.00015 -0.00126 0.00113
Cl10 -0.00123 0.00021 0.00014
Cl11 -0.00013 -0.00047 -0.00039
Cl12 -0.00144 0.00062 0.00026
Cl13 -0.00094 -0.00090 0.00069
Cl14 -0.00069 -0.00030 -0.00096
Cl15 -0.00343 -0.00112 -0.00161
Cl16 -0.00083 -0.00069 -0.00045
Cl17 0.00139 0.00056 0.00103
Cl18 0.00495 -0.00769 0.00047
Cl19 0.00830 0.00354 -0.00478
Cl20 0.00160 0.00062 -0.00079
Cl21 -0.00070 0.00141 0.00106
Cl22 0.00073 0.00009 0.00125
Cl23 0.00161 0.00001 -0.00008
Cl24 0.00549 0.00185 0.00414
Cu1 -0.00137 0.00097 0.00072
Cu2 -0.00298 -0.00128 -0.00281
Cu3 -0.00049 -0.00095 -0.00142
Cu4 0.00386 -0.00151 0.00055
Ag1 0.00110 0.00037 -0.00013
Ag2 0.00132 0.00073 -0.00006

Na4 moved by -0.01500 0.00000 0.00000
Li1 -0.00098 -0.00018 0.00037
Li2 0.00163 -0.00024 0.00011
Li3 0.00233 0.00009 -0.00139
Li4 -0.00133 0.00156 0.00039
Li5 -0.00248 -0.00073 -0.00061
Na1 0.00181 -0.00054 0.00062
Na2 0.00072 -0.00126 -0.00016
Na3 -0.00226 -0.00103 0.00003
Na4 0.03613 -0.00099 -0.00196
Na5 -0.00096 -0.00012 -0.00051
Na6 -0.00071 -0.00071 0.00083
Na7 -0.00002 0.00173 -0.00055
Na8 -0.00223 0.00204 -0.00222
Na9 -0.00004 0.00046 0.00063
Na10 -0.00060 0.00071 0.00005
Na11 -0.00098 -0.00084 0.00046
Na12 0.00152 0.00104 -0.00043
Na13 -0.00303 0.00132 -0.00133
Cl1 -0.00077 0.00009 0.00020
Cl2 -0.00009 -0.00019 -0.00010
Cl3 -0.00638 -0.00554 0.00444
Cl4 -0.00560 0.00455 0.00189
Cl5 -0.00211 0.00089 0.00083
Cl6 -0.00522 -0.00158 -0.00339
Cl7 0.00037 -0.00188 0.00020
Cl8 -0.00058 0.00031 0.00000
Cl9 0.00228 -0.00112 0.00110
Cl10 0.00079 0.00007 -0.00034
Cl11 0.00042 -0.00022 -0.00054
Cl12 0.00080 0.00037 -0.00032
Cl13 0.00053 -0.00055 0.00055
Cl14 0.00120 0.00004 -0.00076
Cl15 0.00180 -0.00144 -0.00168
Cl16 0.00077 -0.00058 -0.00023
Cl17 0.00038 0.00039 0.00110
Cl18 -0.00772 0.00476 0.00225
Cl19 -0.00920 -0.00322 0.00502
Cl20 0.00095 0.00106 -0.00136
Cl21 -0.00080 0.00075 0.00052
Cl22 -0.00039 0.00090 0.00061
Cl23 0.00092 -0.00064 0.00082
Cl24 -0.00321 -0.00083 -0.00294
Cu1 0.00197 0.00009 -0.00096
Cu2 0.00277 0.00115 -0.00109
Cu3 -0.00131 -0.00099 -0.00121
Cu4 0.00013 0.00021 0.00280
Ag1 -0.00001 0.00064 0.00005
Ag2 -0.00116 0.00018 -0.00185

Na4 moved by 0.00001 0.01500 0.00000
Li1 -0.00053 0.00059 0.00033
Li2 0.00012 0.00174 0.00165
Li3 0.00047 0.00370 -0.00185
Li4 0.00006 -0.00116 0.00023
Li5 0.00133 0.00161 0.00037
Na1 0.00040 0.00179 0.00273
Na2 0.00023 -0.00052 -0.00059
Na3 0.00177 0.00108 0.00085
Na4 0.00159 -0.04063 0.00194
Na5 0.00006 -0.00021 0.00006
Na6 0.00065 0.00043 -0.00050
Na7 -0.00014 0.00296 -0.00034
Na8 -0.00106 -0.00039 -0.00175
Na9 0.00034 0.00121 0.00065
Na10 -0.00030 0.00184 0.00020
Na11 0.00000 0.00035 -0.00056
Na12 -0.00098 -0.00077 -0.00119
Na13 -0.00134 -0.00096 -0.00123
Cl1 -0.00021 0.00148 0.00028
Cl2 0.00015 -0.00170 0.00019
Cl3 0.00270 0.00596 -0.00443
Cl4 -0.00741 0.01124 0.00263
Cl5 -0.00219 -0.00201 0.00021
Cl6 0.00015 0.00259 0.00179
Cl7 0.00071 -0.00131 0.00072
Cl8 -0.00048 -0.00019 0.00051
Cl9 0.00170 -0.00122 0.00059
Cl10 -0.00059 0.00058 0.00009
Cl11 0.00026 -0.00072 -0.00026
Cl12 -0.00074 0.00106 0.00008
Cl13 -0.00035 -0.00099 0.00055
Cl14 0.00032 -0.00086 -0.00052
Cl15 -0.00108 -0.00012 -0.00188
Cl16 0.00022 -0.00128 -0.00018
Cl17 0.00030 -0.00133 0.00097
Cl18 -0.00731 0.00859 0.00259
Cl19 0.00377 0.00392 -0.00321
Cl20 0.00134 -0.00007 -0.00119
Cl21 -0.00057 0.00153 0.00003
Cl22 0.00019 0.00031 0.00120
Cl23 0.00168 -0.00081 0.00127
Cl24 0.00259 0.00342 0.00264
Cu1 0.00060 0.00274 -0.00172
Cu2 -0.00107 -0.00072 -0.00339
Cu3 -0.00112 -0.00098 -0.00150
Cu4 0.00270 -0.00255 0.00152
Ag1 0.00048 0.00052 -0.00020
Ag2 0.00060 0.00026 -0.00040

Na4 moved by -0.00001 -0.01500 0.00000
Li1 -0.00077 -0.00089 0.00051
Li2 -0.00060 -0.00097 -0.00230
Li3 -0.00021 -0.00322 0.00080
Li4 0.00122 0.00307 -0.00218
Li5 -0.00185 0.00036 -0.00079
Na1 -0.00052 -0.00216 -0.00271
Na2 0.00006 -0.00171 0.00007
Na3 -0.00155 -0.00016 -0.00002
Na4 -0.00069 0.04078 -0.00362
Na5 -0.00018 0.00040 -0.00060
Na6 -0.00035 -0.00089 0.00104
Na7 0.00161 -0.00014 -0.00104
Na8 0.00170 0.00135 0.00060
Na9 0.00032 -0.00020 0.00063
Na10 0.00098 -0.00191 -0.00037
Na11 -0.00067 -0.00072 0.00032
Na12 0.00024 0.00165 0.00041
Na13 0.00135 0.00141 0.00181
Cl1 -0.00089 -0.00017 0.00114
Cl2 0.00010 0.00073 0.00023
Cl3 -0.00470 -0.00674 0.00451
Cl4 0.00455 -0.01264 -0.00016
Cl5 -0.00132 0.00307 0.00079
Cl6 -0.00156 -0.00297 -0.00053
Cl7 -0.00006 -0.00149 -0.00086
Cl8 -0.00041 0.00021 -0.00003
Cl9 0.00073 -0.00117 0.00165
Cl10 0.00014 -0.00030 -0.00030
Cl11 0.00003 0.00003 -0.00067
Cl12 0.00010 -0.00008 -0.00014
Cl13 -0.00006 -0.00045 0.00069
Cl14 0.00019 0.00059 -0.00120
Cl15 -0.00056 -0.00245 -0.00140
Cl16 -0.00028 0.00001 -0.00050
Cl17 0.00146 0.00228 0.00115
Cl18 0.00489 -0.01183 0.00005
Cl19 -0.00490 -0.00383 0.00370
Cl20 0.00120 0.00176 -0.00096
Cl21 -0.00092 0.00063 0.00156
Cl22 0.00015 0.00068 0.00065
Cl23 0.00084 0.00018 -0.00054
Cl24 -0.00042 -0.00250 -0.00163
Cu1 0.00000 -0.00165 0.00147
Cu2 0.00087 0.00060 -0.00052
Cu3 -0.00067 -0.00096 -0.00113
Cu4 0.00129 0.00126 0.00180
Ag1 0.00060 0.00049 0.00012
Ag2 -0.00044 0.00064 -0.00152

Na4 moved by 0.00002 0.00218 0.01484
Li1 -0.00064 -0.00016 0.00050
Li2 -0.00076 0.00274 0.00058
Li3 0.00086 -0.00047 -0.00160
Li4 -0.00064 0.00173 -0.00022
Li5 -0.00023 0.00108 -0.00217
Na1 -0.00048 0.00270 0.00142
Na2 0.00002 -0.00132 0.00036
Na3 0.00081 0.00113 -0.00156
Na4 0.00173 -0.00305 -0.03822
Na5 0.00094 0.00064 0.00146
Na6 -0.00020 -0.00072 0.00107
Na7 0.00069 0.00159 -0.00103
Na8 0.00179 -0.00092 -0.00136
Na9 0.00044 0.00051 0.00074
Na10 0.00009 0.00033 -0.00035
Na11 -0.00079 -0.00076 0.00065
Na12 -0.00065 -0.00051 0.00347
Na13 0.00131 -0.00135 -0.00046
Cl1 0.00023 -0.00006 -0.00081
Cl2 0.00013 -0.00026 -0.00003
Cl3 -0.00423 -0.00467 0.00583
Cl4 -0.00256 0.00163 0.00304
Cl5 -0.00205 0.00012 0.00141
Cl6 0.00381 0.00218 0.00993
Cl7 0.00010 -0.00066 -0.00043
Cl8 -0.00050 -0.00028 -0.00081
Cl9 0.00097 -0.00153 0.00119
Cl10 -0.00032 0.00026 -0.00101
Cl11 0.00004 -0.00013 -0.00086
Cl12 -0.00041 0.00094 -0.00074
Cl13 -0.00054 -0.00133 0.00050
Cl14 0.00074 0.00007 -0.00043
Cl15 -0.00067 -0.00135 -0.00047
Cl16 0.00029 -0.00046 0.00005
Cl17 0.00081 -0.00029 0.00165
Cl18 -0.00331 0.00171 0.00394
Cl19 -0.00592 -0.00248 0.00593
Cl20 0.00137 0.00132 -0.00122
Cl21 -0.00028 0.00088 -0.00067
Cl22 0.00059 0.00015 -0.00071
Cl23 0.00082 0.00036 -0.00012
Cl24 0.00515 0.00270 0.00780
Cu1 0.00109 -0.00021 -0.00111
Cu2 -0.00076 -0.00294 0.00115
Cu3 -0.00100 -0.00102 -0.00065
Cu4 0.00057 0.00019 0.00204
Ag1 0.00046 0.00080 0.00092
Ag2 0.00109 0.00120 0.00140

Na4 moved by -0.00002 -0.00218 -0.01484
Li1 -0.00067 -0.00014 0.00033
Li2 0.00026 -0.00194 -0.00125
Li3 -0.00060 0.00099 0.00052
Li4 0.00193 0.00018 -0.00173
Li5 -0.00027 0.00089 0.00175
Na1 0.00036 -0.00308 -0.00137
Na2 0.00027 -0.00091 -0.00088
Na3 -0.00061 -0.00020 0.00239
Na4 -0.00092 0.00327 0.03696
Na5 -0.00107 -0.00046 -0.00201
Na6 0.00051 0.00027 -0.00053
Na7 0.00079 0.00123 -0.00035
Na8 -0.00115 0.00190 0.00023
Na9 0.00022 0.00049 0.00055
Na10 0.00058 -0.00040 0.00018
Na11 0.00012 0.00039 -0.00089
Na12 -0.00009 0.00137 -0.00418
Na13 -0.00130 0.00178 0.00102
Cl1 -0.00132 0.00136 0.00223
Cl2 0.00011 -0.00070 0.00045
Cl3 0.00229 0.00387 -0.00588
Cl4 0.00022 -0.00394 -0.00067
Cl5 -0.00147 0.00094 -0.00042
Cl6 -0.00569 -0.00272 -0.00949
Cl7 0.00054 -0.00215 0.00027
Cl8 -0.00039 0.00031 0.00130
Cl9 0.00147 -0.00085 0.00104
Cl10 -0.00011 0.00002 0.00081
Cl11 0.00025 -0.00056 -0.00006
Cl12 -0.00024 0.00004 0.00068
Cl13 0.00013 -0.00011 0.00074
Cl14 -0.00022 -0.00033 -0.00129
Cl15 -0.00098 -0.00122 -0.00281
Cl16 -0.00035 -0.00081 -0.00074
Cl17 0.00095 0.00123 0.00048
Cl18 0.00035 -0.00430 -0.00114
Cl19 0.00491 0.00271 -0.00548
Cl20 0.00117 0.00037 -0.00093
Cl21 -0.00123 0.00128 0.00226
Cl22 -0.00025 0.00084 0.00256
Cl23 0.00171 -0.00099 0.00086
Cl24 -0.00258 -0.00155 -0.00631
Cu1 -0.00049 0.00127 0.00088
Cu2 0.00057 0.00287 -0.00510
Cu3 -0.00079 -0.00092 -0.00198
Cu4 0.00341 -0.00149 0.00129
Ag1 0.00062 0.00021 -0.00100
Ag2 -0.00093 -0.00029 -0.00330

Na5 moved by 0.01500 0.00000 0.00000
Li1 -0.00022 -0.00006 0.00050
Li2 0.00066 0.00072 -0.00053
Li3 0.00052 0.00026 -0.00053
Li4 0.00347 0.00050 -0.00254
Li5 -0.00203 0.00054 -0.00077
Na1 0.00255 -0.00154 0.00152
Na2 0.00114 -0.00183 -0.00051
Na3 0.00043 0.00046 0.00053
Na4 0.00134 0.00024 0.00022
Na5 -0.03692 0.00889 -0.00515
Na6 -0.00175 0.00003 -0.00036
Na7 0.00004 0.00158 -0.00077
Na8 -0.00182 0.00081 -0.00086
Na9 -0.00165 0.00084 0.00133
Na10 0.00123 0.00047 -0.00043
Na11 0.00072 -0.00079 -0.00038
Na12 0.00263 -0.00016 -0.00246
Na13 0.00077 0.00032 0.00088
Cl1 0.00240 0.00109 -0.00038
Cl2 0.00017 -0.00049 0.00051
Cl3 -0.00048 -0.00010 0.00012
Cl4 -0.00123 -0.00153 0.00115
Cl5 -0.00114 0.00074 0.00009
Cl6 0.00669 0.00209 0.00697
Cl7 0.00107 -0.00148 0.00010
Cl8 0.00531 -0.00549 -0.00062
Cl9 0.00493 0.00013 -0.00139
Cl10 0.00805 -0.00824 -0.00319
Cl11 0.00042 -0.00078 -0.00051
Cl12 0.00556 0.00320 0.00640
Cl13 0.00015 -0.00049 0.00006
Cl14 0.00039 -0.00050 -0.00061
Cl15 -0.00028 -0.00084 -0.00196
Cl16 0.00012 -0.00069 -0.00006
Cl17 0.00050 0.00038 0.00103
Cl18 -0.00242 -0.00114 0.00133
Cl19 -0.00208 0.00007 0.00029
Cl20 0.00067 0.00083 -0.00118
Cl21 -0.00293 0.00084 0.00088
Cl22 -0.00084 0.00054 0.00106
Cl23 0.00030 -0.00047 0.00031
Cl24 0.00021 0.00056 0.00029
Cu1 0.00055 0.00069 0.00002
Cu2 0.00148 0.00169 -0.00238
Cu3 0.00062 0.00014 -0.00140
Cu4 -0.00015 -0.00191 0.00215
Ag1 -0.00163 0.00054 0.00081
Ag2 0.00248 -0.00066 0.00040

Na5 moved by -0.01500 0.00000 0.00000
Li1 -0.00108 -0.00024 0.00034
Li2 -0.00116 0.00005 -0.00014
Li3 -0.00027 0.00025 -0.00055
Li4 -0.00221 0.00141 0.00062
Li5 0.00152 0.00142 0.00034
Na1 -0.00266 0.00117 -0.00144
Na2 -0.00086 -0.00039 -0.00001
Na3 -0.00022 0.00046 0.00030
Na4 -0.00045 0.00000 -0.00177
Na5 0.03680 -0.00888 0.00439
Na6 0.00205 -0.00048 0.00091
Na7 0.00144 0.00124 -0.00061
Na8 0.00246 0.00016 -0.00029
Na9 0.00231 0.00018 -0.00005
Na10 -0.00056 -0.00054 0.00026
Na11 -0.00139 0.00042 0.00013
Na12 -0.00335 0.00101 0.00166
Na13 -0.00076 0.00012 -0.00031
Cl1 -0.00346 0.00027 0.00171
Cl2 0.00007 -0.00047 -0.00009
Cl3 -0.00128 -0.00051 -0.00029
Cl4 -0.00113 -0.00074 0.00126
Cl5 -0.00238 0.00031 0.00091
Cl6 -0.00781 -0.00230 -0.00535
Cl7 -0.00043 -0.00133 -0.00025
Cl8 -0.00604 0.00521 0.00105
Cl9 -0.00258 -0.00260 0.00378
Cl10 -0.00876 0.00898 0.00310
Cl11 -0.00013 0.00009 -0.00041
Cl12 -0.00638 -0.00235 -0.00680
Cl13 -0.00057 -0.00095 0.00118
Cl14 0.00012 0.00023 -0.00111
Cl15 -0.00137 -0.00172 -0.00132
Cl16 -0.00019 -0.00059 -0.00063
Cl17 0.00126 0.00057 0.00110
Cl18 -0.00053 -0.00146 0.00144
Cl19 0.00085 0.00001 0.00030
Cl20 0.00188 0.00086 -0.00096
Cl21 0.00144 0.00132 0.00070
Cl22 0.00118 0.00044 0.00079
Cl23 0.00222 -0.00016 0.00043
Cl24 0.00194 0.00036 0.00068
Cu1 0.00005 0.00038 -0.00026
Cu2 -0.00168 -0.00180 -0.00152
Cu3 -0.00242 -0.00208 -0.00124
Cu4 0.00414 0.00062 0.00119
Ag1 0.00272 0.00045 -0.00088
Ag2 -0.00232 0.00159 -0.00232

Na5 moved by 0.00001 0.01500 0.00000
Li1 -0.00069 0.00070 0.00053
Li2 0.00022 0.00103 -0.00075
Li3 0.00007 0.00047 -0.00061
Li4 0.00041 -0.00152 -0.00010
Li5 -0.00090 0.00033 -0.00106
Na1 -0.00154 -0.00116 -0.00154
Na2 -0.00051 0.00088 -0.00018
Na3 0.00008 0.00051 0.00043
Na4 0.00065 -0.00018 -0.00018
Na5 0.00885 -0.03814 -0.00807
Na6 0.00070 0.00160 0.00256
Na7 0.00084 0.00204 -0.00100
Na8 0.00054 0.00215 0.00173
Na9 0.00079 0.00445 -0.00122
Na10 0.00080 0.00069 -0.00049
Na11 -0.00088 0.00137 -0.00006
Na12 -0.00123 -0.00145 0.00087
Na13 0.00023 -0.00008 0.00065
Cl1 0.00065 0.00336 -0.00067
Cl2 -0.00004 -0.00162 0.00022
Cl3 -0.00096 0.00056 -0.00066
Cl4 -0.00122 -0.00152 0.00116
Cl5 -0.00129 0.00003 0.00141
Cl6 0.00223 0.00303 0.00379
Cl7 -0.00025 -0.00302 -0.00027
Cl8 -0.00555 0.00948 0.00138
Cl9 0.00219 0.00237 -0.00076
Cl10 -0.00909 0.01245 0.00400
Cl11 -0.00033 -0.00183 -0.00061
Cl12 0.00165 0.00341 0.00297
Cl13 0.00015 -0.00123 0.00142
Cl14 0.00019 -0.00057 -0.00058
Cl15 -0.00069 -0.00058 -0.00226
Cl16 -0.00003 -0.00158 -0.00040
Cl17 0.00092 0.00003 0.00116
Cl18 -0.00199 -0.00088 0.00142
Cl19 -0.00021 -0.00014 -0.00019
Cl20 0.00142 0.00004 -0.00075
Cl21 -0.00047 0.00223 0.00083
Cl22 0.00041 -0.00009 0.00114
Cl23 0.00157 -0.00060 -0.00006
Cl24 0.00056 0.00092 0.00033
Cu1 0.00043 0.00123 0.00000
Cu2 0.00037 0.00056 -0.00197
Cu3 -0.00015 -0.00058 -0.00133
Cu4 0.00107 -0.00227 0.00177
Ag1 0.00105 0.00405 -0.00170
Ag2 -0.00099 -0.00092 -0.00235

Na5 moved by -0.00001 -0.01500 0.00000
Li1 -0.00062 -0.00100 0.00030
Li2 -0.00072 -0.00027 0.00008
Li3 0.00019 0.00005 -0.00046
Li4 0.00087 0.00342 -0.00185
Li5 0.00039 0.00163 0.00062
Na1 0.00142 0.00082 0.00160
Na2 0.00080 -0.00311 -0.00034
Na3 0.00012 0.00041 0.00041
Na4 0.00023 0.00042 -0.00138
Na5 -0.00889 0.03836 0.00739
Na6 -0.00040 -0.00206 -0.00205
Na7 0.00064 0.00078 -0.00038
Na8 0.00009 -0.00117 -0.00285
Na9 -0.00014 -0.00349 0.00254
Na10 -0.00013 -0.00076 0.00032
Na11 0.00021 -0.00175 -0.00019
Na12 0.00049 0.00233 -0.00163
Na13 -0.00022 0.00051 -0.00008
Cl1 -0.00169 -0.00200 0.00200
Cl2 0.00028 0.00066 0.00020
Cl3 -0.00081 -0.00117 0.00049
Cl4 -0.00114 -0.00075 0.00124
Cl5 -0.00224 0.00101 -0.00042
Cl6 -0.00360 -0.00345 -0.00252
Cl7 0.00088 0.00021 0.00012
Cl8 0.00517 -0.01012 -0.00103
Cl9 0.00018 -0.00480 0.00310
Cl10 0.00804 -0.01156 -0.00400
Cl11 0.00063 0.00115 -0.00032
Cl12 -0.00231 -0.00240 -0.00306
Cl13 -0.00056 -0.00022 -0.00017
Cl14 0.00033 0.00030 -0.00114
Cl15 -0.00095 -0.00198 -0.00103
Cl16 -0.00002 0.00031 -0.00029
Cl17 0.00084 0.00092 0.00096
Cl18 -0.00096 -0.00171 0.00135
Cl19 -0.00102 0.00022 0.00079
Cl20 0.00113 0.00165 -0.00140
Cl21 -0.00103 -0.00008 0.00075
Cl22 -0.00007 0.00108 0.00071
Cl23 0.00096 -0.00003 0.00080
Cl24 0.00159 0.00001 0.00063
Cu1 0.00018 -0.00016 -0.00023
Cu2 -0.00057 -0.00069 -0.00193
Cu3 -0.00165 -0.00135 -0.00131
Cu4 0.00292 0.00098 0.00157
Ag1 0.00004 -0.00300 0.00160
Ag2 0.00115 0.00182 0.00045

Na5 moved by 0.00002 0.00218 0.01484
Li1 -0.00061 -0.00015 0.00059
Li2 -0.00128 -0.00061 0.00030
Li3 0.00001 0.00038 0.00024
Li4 -0.00133 0.00163 -0.00099
Li5 0.00013 0.00080 0.00274
Na1 0.00112 -0.00170 -0.00061
Na2 -0.00003 -0.00058 -0.00054
Na3 0.00012 0.00037 0.00111
Na4 0.00071 0.00040 0.00100
Na5 -0.00348 -0.01308 -0.03423
Na6 -0.00001 0.00191 0.00133
Na7 0.00074 0.00112 0.00002
Na8 -0.00005 0.00303 0.00121
Na9 0.00095 -0.00078 -0.00047
Na10 -0.00040 -0.00083 0.00068
Na11 -0.00050 0.00036 -0.00045
Na12 -0.00233 0.00112 -0.00001
Na13 0.00055 0.00068 0.00173
Cl1 -0.00215 0.00034 0.00383
Cl2 0.00024 -0.00019 -0.00006
Cl3 -0.00050 -0.00093 -0.00154
Cl4 -0.00107 -0.00120 0.00013
Cl5 -0.00231 0.00118 -0.00028
Cl6 0.00556 0.00248 0.00870
Cl7 0.00040 -0.00232 0.00056
Cl8 -0.00222 0.00277 0.00288
Cl9 -0.00081 -0.00283 0.00588
Cl10 -0.00340 0.00428 0.00308
Cl11 0.00001 -0.00103 0.00024
Cl12 0.00550 0.00450 0.00931
Cl13 -0.00061 -0.00024 0.00059
Cl14 0.00026 -0.00031 -0.00211
Cl15 -0.00067 -0.00163 -0.00336
Cl16 -0.00001 -0.00037 -0.00066
Cl17 0.00089 0.00061 0.00066
Cl18 -0.00127 -0.00120 0.00052
Cl19 -0.00127 -0.00051 -0.00023
Cl20 0.00137 0.00067 -0.00073
Cl21 -0.00081 0.00140 0.00221
Cl22 0.00048 0.00038 0.00166
Cl23 0.00112 -0.00069 0.00020
Cl24 0.00108 0.00056 -0.00026
Cu1 0.00029 0.00061 0.00011
Cu2 0.00108 0.00203 -0.00290
Cu3 0.00028 -0.00004 -0.00289
Cu4 0.00175 -0.00047 0.00448
Ag1 0.00148 -0.00084 -0.00152
Ag2 0.00103 -0.00111 -0.00216

Na5 moved by -0.00002 -0.00218 -0.01484
Li1 -0.00070 -0.00015 0.00025
Li2 0.00079 0.00138 -0.00098
Li3 0.00025 0.00013 -0.00132
Li4 0.00261 0.00028 -0.00096
Li5 -0.00064 0.00115 -0.00315
Na1 -0.00125 0.00134 0.00066
Na2 0.00032 -0.00164 0.00002
Na3 0.00009 0.00056 -0.00028
Na4 0.00017 -0.00016 -0.00255
Na5 0.00349 0.01329 0.03388
Na6 0.00032 -0.00239 -0.00079
Na7 0.00074 0.00170 -0.00140
Na8 0.00069 -0.00202 -0.00234
Na9 -0.00029 0.00179 0.00174
Na10 0.00107 0.00076 -0.00086
Na11 -0.00016 -0.00073 0.00020
Na12 0.00161 -0.00025 -0.00074
Na13 -0.00055 -0.00025 -0.00115
Cl1 0.00119 0.00112 -0.00263
Cl2 0.00001 -0.00077 0.00048
Cl3 -0.00127 0.00032 0.00137
Cl4 -0.00129 -0.00107 0.00228
Cl5 -0.00122 -0.00012 0.00127
Cl6 -0.00655 -0.00267 -0.00713
Cl7 0.00025 -0.00049 -0.00070
Cl8 0.00133 -0.00275 -0.00237
Cl9 0.00304 0.00027 -0.00340
Cl10 0.00293 -0.00398 -0.00333
Cl11 0.00027 0.00034 -0.00117
Cl12 -0.00664 -0.00376 -0.00990
Cl13 0.00020 -0.00121 0.00065
Cl14 0.00025 0.00005 0.00039
Cl15 -0.00097 -0.00094 0.00007
Cl16 -0.00005 -0.00090 -0.00003
Cl17 0.00087 0.00034 0.00147
Cl18 -0.00168 -0.00140 0.00225
Cl19 0.00004 0.00059 0.00082
Cl20 0.00118 0.00102 -0.00141
Cl21 -0.00068 0.00076 -0.00063
Cl22 -0.00014 0.00060 0.00019
Cl23 0.00141 0.00006 0.00053
Cl24 0.00107 0.00036 0.00123
Cu1 0.00031 0.00045 -0.00035
Cu2 -0.00128 -0.00214 -0.00100
Cu3 -0.00208 -0.00190 0.00026
Cu4 0.00225 -0.00082 -0.00117
Ag1 -0.00040 0.00184 0.00145
Ag2 -0.00087 0.00202 0.00027

Na6 moved by 0.01500 0.00000 0.00000
Li1 0.00229 0.00159 0.00106
Li2 0.00099 -0.00067 -0.00051
Li3 0.00245 -0.00014 -0.00196
Li4 0.00090 0.00082 -0.00118
Li5 -0.00295 0.00005 -0.00014
Na1 0.00110 0.00009 0.00068
Na2 0.00325 -0.00250 0.00132
Na3 0.00044 0.00058 0.00051
Na4 0.00131 0.00062 -0.00121
Na5 -0.00196 0.00063 -0.00052
Na6 -0.03885 -0.00119 -0.00546
Na7 -0.00133 0.00181 -0.00115
Na8 -0.00032 0.00057 -0.00057
Na9 -0.00188 -0.00007 0.00060
Na10 0.00132 0.00019 0.00047
Na11 0.00049 0.00062 -0.00074
Na12 0.00229 0.00225 -0.00017
Na13 0.00205 -0.00102 0.00139
Cl1 0.00016 0.00056 0.00048
Cl2 0.00579 -0.00489 -0.00109
Cl3 0.00476 0.00223 -0.00378
Cl4 -0.00121 -0.00099 0.00149
Cl5 -0.00117 0.00091 0.00074
Cl6 -0.00075 -0.00063 0.00063
Cl7 0.00060 -0.00100 -0.00064
Cl8 0.00622 0.00251 0.00662
Cl9 0.00186 -0.00085 0.00082
Cl10 0.00010 0.00026 0.00029
Cl11 0.00546 0.00230 -0.00423
Cl12 0.00408 -0.00352 -0.00071
Cl13 0.00025 -0.00143 0.00056
Cl14 0.00746 0.00217 0.00624
Cl15 -0.00001 -0.00110 -0.00204
Cl16 0.00022 -0.00106 -0.00018
Cl17 -0.00030 0.00028 0.00122
Cl18 -0.00245 -0.00115 0.00140
Cl19 -0.00098 0.00006 0.00033
Cl20 0.00043 0.00088 -0.00103
Cl21 -0.00159 0.00096 0.00081
Cl22 -0.00061 0.00062 0.00071
Cl23 -0.00157 -0.00027 0.00007
Cl24 0.00016 0.00040 0.00017
Cu1 0.00065 0.00052 -0.00012
Cu2 0.00027 -0.00002 -0.00198
Cu3 0.00147 -0.00172 -0.00154
Cu4 -0.00054 -0.00007 0.00279
Ag1 -0.00148 0.00027 0.00066
Ag2 0.00114 -0.00043 -0.00115

Na6 moved by -0.01500 0.00000 0.00000
Li1 -0.00361 -0.00192 -0.00024
Li2 -0.00149 0.00144 -0.00017
Li3 -0.00218 0.00064 0.00086
Li4 0.00038 0.00109 -0.00077
Li5 0.00244 0.00191 -0.00028
Na1 -0.00123 -0.00044 -0.00062
Na2 -0.00293 0.00025 -0.00181
Na3 -0.00024 0.00035 0.00032
Na4 -0.00043 -0.00038 -0.00034
Na5 0.00184 -0.00046 -0.00003
Na6 0.03925 0.00078 0.00603
Na7 0.00282 0.00102 -0.00022
Na8 0.00095 0.00041 -0.00057
Na9 0.00254 0.00108 0.00067
Na10 -0.00065 -0.00026 -0.00064
Na11 -0.00116 -0.00098 0.00049
Na12 -0.00301 -0.00135 -0.00059
Na13 -0.00206 0.00147 -0.00085
Cl1 -0.00126 0.00075 0.00094
Cl2 -0.00535 0.00361 0.00143
Cl3 -0.00637 -0.00266 0.00338
Cl4 -0.00116 -0.00127 0.00092
Cl5 -0.00236 0.00014 0.00027
Cl6 -0.00068 0.00022 0.00059
Cl7 0.00005 -0.00180 0.00049
Cl8 -0.00692 -0.00236 -0.00580
Cl9 0.00057 -0.00153 0.00140
Cl10 -0.00055 0.00002 -0.00049
Cl11 -0.00545 -0.00317 0.00359
Cl12 -0.00486 0.00475 0.00069
Cl13 -0.00067 0.00000 0.00068
Cl14 -0.00716 -0.00255 -0.00834
Cl15 -0.00163 -0.00147 -0.00124
Cl16 -0.00028 -0.00021 -0.00051
Cl17 0.00206 0.00067 0.00090
Cl18 -0.00050 -0.00144 0.00137
Cl19 -0.00025 0.00002 0.00026
Cl20 0.00212 0.00081 -0.00112
Cl21 0.00009 0.00120 0.00077
Cl22 0.00095 0.00037 0.00114
Cl23 0.00409 -0.00036 0.00067
Cl24 0.00199 0.00052 0.00079
Cu1 -0.00006 0.00054 -0.00012
Cu2 -0.00048 -0.00010 -0.00192
Cu3 -0.00328 -0.00020 -0.00107
Cu4 0.00453 -0.00123 0.00055
Ag1 0.00257 0.00074 -0.00074
Ag2 -0.00098 0.00134 -0.00076

Na6 moved by 0.00001 0.01500 0.00000
Li1 0.00094 0.00011 0.00078
Li2 -0.00103 0.00253 -0.00025
Li3 -0.00036 -0.00191 0.00048
Li4 0.00064 0.00114 -0.00092
Li5 -0.00117 -0.00045 -0.00092
Na1 0.00015 -0.00026 0.00057
Na2 -0.00112 -0.00215 -0.00165
Na3 0.00005 0.00124 0.00047
Na4 0.00092 0.00078 -0.00137
Na5 0.00019 0.00193 0.00164
Na6 -0.00092 -0.03184 -0.00387
Na7 0.00113 0.00317 0.00167
Na8 0.00052 0.00109 -0.00095
Na9 -0.00020 -0.00057 0.00030
Na10 0.00054 -0.00026 0.00035
Na11 -0.00011 0.00035 -0.00047
Na12 0.00133 0.00113 -0.00008
Na13 -0.00099 -0.00067 -0.00077
Cl1 -0.00079 -0.00135 0.00065
Cl2 -0.00476 0.00650 0.00213
Cl3 0.00258 0.00372 -0.00362
Cl4 -0.00122 -0.00188 0.00117
Cl5 -0.00157 0.00137 -0.00018
Cl6 -0.00085 -0.00073 0.00074
Cl7 0.00087 -0.00171 0.00097
Cl8 0.00218 0.00330 0.00364
Cl9 0.00141 -0.00076 0.00058
Cl10 -0.00043 -0.00074 -0.00022
Cl11 0.00243 0.00285 -0.00272
Cl12 -0.00431 0.00828 0.00104
Cl13 -0.00117 -0.00264 0.00047
Cl14 0.00254 0.00252 0.00181
Cl15 -0.00049 -0.00171 -0.00088
Cl16 -0.00005 -0.00093 -0.00029
Cl17 0.00134 0.00034 0.00057
Cl18 -0.00194 -0.00087 0.00143
Cl19 -0.00052 -0.00026 0.00045
Cl20 0.00107 0.00116 -0.00112
Cl21 -0.00031 0.00115 0.00010
Cl22 0.00047 -0.00014 0.00127
Cl23 0.00108 0.00089 0.00031
Cl24 0.00128 -0.00021 0.00075
Cu1 0.00017 0.00056 -0.00020
Cu2 -0.00024 0.00051 -0.00219
Cu3 -0.00197 -0.00332 0.00009
Cu4 0.00235 0.00250 0.00034
Ag1 0.00106 0.00365 -0.00134
Ag2 -0.00071 0.00259 -0.00078

Na6 moved by -0.00001 -0.01500 0.00000
Li1 -0.00226 -0.00040 0.00006
Li2 0.00054 -0.00175 -0.00043
Li3 0.00062 0.00243 -0.00156
Li4 0.00064 0.00076 -0.00103
Li5 0.00066 0.00240 0.00050
Na1 -0.00028 -0.00009 -0.00052
Na2 0.00142 -0.00006 0.00113
Na3 0.00015 -0.00031 0.00036
Na4 -0.00004 -0.00054 -0.00017
Na5 -0.00032 -0.00174 -0.00216
Na6 0.00108 0.03122 0.00452
Na7 0.00035 -0.00036 -0.00308
Na8 0.00012 -0.00011 -0.00019
Na9 0.00085 0.00158 0.00097
Na10 0.00013 0.00019 -0.00051
Na11 -0.00056 -0.00071 0.00023
Na12 -0.00205 -0.00027 -0.00068
Na13 0.00099 0.00110 0.00133
Cl1 -0.00032 0.00265 0.00078
Cl2 0.00545 -0.00796 -0.00186
Cl3 -0.00421 -0.00425 0.00328
Cl4 -0.00114 -0.00039 0.00124
Cl5 -0.00195 -0.00032 0.00119
Cl6 -0.00058 0.00034 0.00048
Cl7 -0.00023 -0.00110 -0.00113
Cl8 -0.00304 -0.00330 -0.00312
Cl9 0.00103 -0.00162 0.00165
Cl10 -0.00001 0.00102 0.00001
Cl11 -0.00223 -0.00355 0.00186
Cl12 0.00325 -0.00676 -0.00100
Cl13 0.00078 0.00121 0.00078
Cl14 -0.00202 -0.00275 -0.00351
Cl15 -0.00115 -0.00086 -0.00239
Cl16 -0.00001 -0.00034 -0.00039
Cl17 0.00042 0.00060 0.00155
Cl18 -0.00101 -0.00172 0.00134
Cl19 -0.00071 0.00034 0.00014
Cl20 0.00147 0.00053 -0.00102
Cl21 -0.00118 0.00101 0.00148
Cl22 -0.00013 0.00112 0.00058
Cl23 0.00145 -0.00152 0.00043
Cl24 0.00087 0.00114 0.00022
Cu1 0.00043 0.00051 -0.00004
Cu2 0.00004 -0.00063 -0.00171
Cu3 0.00017 0.00137 -0.00272
Cu4 0.00166 -0.00375 0.00296
Ag1 0.00002 -0.00268 0.00129
Ag2 0.00087 -0.00169 -0.00112

Na6 moved by 0.00002 0.00218 0.01484
Li1 0.00066 0.00065 -0.00214
Li2 -0.00052 0.00108 -0.00047
Li3 -0.00139 0.00085 -0.00009
Li4 0.00062 0.00099 -0.00032
Li5 -0.00050 -0.00011 0.00409
Na1 0.00064 0.00018 0.00199
Na2 0.00148 -0.00285 -0.00111
Na3 0.00025 0.00055 0.00055
Na4 -0.00004 -0.00054 0.00005
Na5 -0.00066 0.00265 0.00073
Na6 -0.00574 -0.00900 -0.04176
Na7 0.00030 0.00411 0.00077
Na8 0.00014 0.00040 0.00004
Na9 -0.00008 -0.00029 0.00493
Na10 0.00107 0.00044 0.00165
Na11 -0.00064 -0.00086 0.00059
Na12 0.00023 0.00113 -0.00263
Na13 0.00119 -0.00126 -0.00051
Cl1 -0.00078 0.00021 0.00157
Cl2 -0.00163 0.00200 0.00298
Cl3 -0.00420 -0.00233 0.00553
Cl4 -0.00110 -0.00124 0.00082
Cl5 -0.00113 0.00007 -0.00157
Cl6 -0.00077 -0.00048 -0.00028
Cl7 -0.00014 -0.00047 -0.00046
Cl8 0.00637 0.00377 0.01103
Cl9 0.00157 -0.00138 -0.00083
Cl10 -0.00019 0.00015 -0.00026
Cl11 -0.00280 -0.00220 0.00461
Cl12 -0.00150 0.00242 0.00217
Cl13 -0.00054 -0.00148 0.00167
Cl14 0.00723 0.00280 0.01034
Cl15 -0.00126 -0.00050 -0.00178
Cl16 -0.00008 -0.00090 -0.00144
Cl17 0.00049 0.00000 0.00097
Cl18 -0.00161 -0.00112 0.00058
Cl19 -0.00068 0.00015 0.00000
Cl20 0.00119 0.00107 -0.00191
Cl21 -0.00130 0.00079 0.00078
Cl22 0.00041 0.00061 0.00142
Cl23 0.00146 -0.00007 0.00212
Cl24 0.00150 0.00059 0.00101
Cu1 0.00020 0.00062 0.00050
Cu2 0.00026 -0.00025 -0.00191
Cu3 -0.00221 -0.00022 -0.00194
Cu4 0.00334 -0.00198 0.00044
Ag1 0.00101 0.00012 -0.00120
Ag2 -0.00008 0.00113 -0.00136

Na6 moved by -0.00002 -0.00218 -0.01484
Li1 -0.00196 -0.00095 0.00299
Li2 0.00002 -0.00031 -0.00020
Li3 0.00166 -0.00034 -0.00097
Li4 0.00066 0.00091 -0.00163
Li5 -0.00001 0.00210 -0.00457
Na1 -0.00076 -0.00053 -0.00194
Na2 -0.00118 0.00062 0.00058
Na3 -0.00004 0.00038 0.00029
Na4 0.00092 0.00078 -0.00160
Na5 0.00053 -0.00244 -0.00127
Na6 0.00606 0.00845 0.04239
Na7 0.00119 -0.00132 -0.00216
Na8 0.00050 0.00057 -0.00119
Na9 0.00073 0.00128 -0.00359
Na10 -0.00040 -0.00051 -0.00182
Na11 -0.00003 0.00050 -0.00084
Na12 -0.00097 -0.00026 0.00186
Na13 -0.00119 0.00170 0.00109
Cl1 -0.00031 0.00110 -0.00014
Cl2 0.00190 -0.00300 -0.00254
Cl3 0.00263 0.00190 -0.00589
Cl4 -0.00127 -0.00103 0.00158
Cl5 -0.00240 0.00099 0.00258
Cl6 -0.00066 0.00007 0.00149
Cl7 0.00079 -0.00233 0.00031
Cl8 -0.00672 -0.00348 -0.00993
Cl9 0.00088 -0.00101 0.00305
Cl10 -0.00025 0.00013 0.00006
Cl11 0.00290 0.00140 -0.00540
Cl12 0.00086 -0.00144 -0.00225
Cl13 0.00012 0.00004 -0.00043
Cl14 -0.00730 -0.00327 -0.01272
Cl15 -0.00039 -0.00207 -0.00150
Cl16 0.00002 -0.00037 0.00076
Cl17 0.00128 0.00095 0.00115
Cl18 -0.00134 -0.00147 0.00219
Cl19 -0.00055 -0.00007 0.00059
Cl20 0.00135 0.00061 -0.00024
Cl21 -0.00020 0.00136 0.00081
Cl22 -0.00007 0.00038 0.00044
Cl23 0.00107 -0.00056 -0.00138
Cl24 0.00065 0.00034 -0.00005
Cu1 0.00041 0.00044 -0.00074
Cu2 -0.00046 0.00013 -0.00200
Cu3 0.00041 -0.00171 -0.00070
Cu4 0.00065 0.00067 0.00290
Ag1 0.00007 0.00089 0.00112
Ag2 0.00025 -0.00023 -0.00054

Na7 moved by 0.01500 0.00000 0.00000
Li1 0.00197 -0.00081 -0.00075
Li2 0.00245 -0.00088 0.00115
Li3 0.00276 0.00198 -0.00027
Li4 0.00106 0.00093 -0.00107
Li5 -0.00281 0.00118 0.00082
Na1 0.00082 0.00022 -0.00049
Na2 0.00103 -0.00089 0.00036
Na3 0.00322 0.00251 0.00070
Na4 0.00121 -0.00076 -0.00070
Na5 -0.00076 0.00019 -0.00029
Na6 -0.00192 0.00016 -0.00024
Na7 -0.03851 -0.00076 -0.00492
Na8 -0.00185 0.00089 -0.00084
Na9 -0.00171 -0.00022 0.00076
Na10 0.00296 -0.00126 0.00121
Na11 0.00086 0.00011 0.00041
Na12 0.00003 0.00050 -0.00039
Na13 0.00093 -0.00049 0.00019
Cl1 0.00009 0.00103 0.00016
Cl2 0.00842 0.00273 0.00762
Cl3 -0.00028 -0.00092 -0.00032
Cl4 0.00508 -0.00685 -0.00037
Cl5 0.00320 0.00438 -0.00292
Cl6 -0.00066 -0.00020 0.00100
Cl7 0.00104 -0.00141 -0.00016
Cl8 -0.00024 -0.00031 0.00036
Cl9 0.00186 -0.00087 0.00068
Cl10 -0.00004 -0.00026 0.00028
Cl11 0.00019 0.00006 -0.00037
Cl12 0.00002 0.00055 0.00020
Cl13 0.00519 0.00112 -0.00187
Cl14 0.00441 -0.00319 -0.00144
Cl15 -0.00017 -0.00161 -0.00173
Cl16 0.00575 0.00101 0.00449
Cl17 -0.00192 0.00035 0.00105
Cl18 -0.00242 -0.00132 0.00120
Cl19 -0.00186 0.00027 0.00027
Cl20 0.00042 0.00101 -0.00100
Cl21 -0.00103 0.00101 0.00083
Cl22 -0.00081 0.00082 0.00093
Cl23 0.00022 -0.00043 0.00046
Cl24 0.00002 0.00046 0.00008
Cu1 0.00198 0.00038 -0.00158
Cu2 0.00027 -0.00010 -0.00216
Cu3 -0.00054 -0.00106 -0.00125
Cu4 0.00097 -0.00053 0.00179
Ag1 -0.00220 -0.00018 -0.00011
Ag2 0.00132 0.00147 -0.00177

Na7 moved by -0.01500 0.00000 0.00000
Li1 -0.00329 0.00052 0.00161
Li2 -0.00292 0.00163 -0.00180
Li3 -0.00249 -0.00144 -0.00080
Li4 0.00022 0.00098 -0.00088
Li5 0.00230 0.00077 -0.00125
Na1 -0.00095 -0.00057 0.00055
Na2 -0.00074 -0.00134 -0.00088
Na3 -0.00304 -0.00162 0.00012
Na4 -0.00032 0.00099 -0.00085
Na5 0.00064 -0.00001 -0.00026
Na6 0.00223 -0.00062 0.00077
Na7 0.03990 0.00363 0.00342
Na8 0.00248 0.00010 -0.00030
Na9 0.00237 0.00122 0.00054
Na10 -0.00231 0.00121 -0.00141
Na11 -0.00153 -0.00047 -0.00066
Na12 -0.00077 0.00038 -0.00038
Na13 -0.00093 0.00092 0.00038
Cl1 -0.00118 0.00028 0.00126
Cl2 -0.00793 -0.00354 -0.00679
Cl3 -0.00149 0.00031 0.00015
Cl4 -0.00715 0.00423 0.00264
Cl5 -0.00662 -0.00314 0.00374
Cl6 -0.00077 -0.00020 0.00022
Cl7 -0.00039 -0.00139 0.00001
Cl8 -0.00065 0.00033 0.00012
Cl9 0.00057 -0.00151 0.00155
Cl10 -0.00040 0.00054 -0.00049
Cl11 0.00009 -0.00076 -0.00056
Cl12 -0.00067 0.00043 -0.00026
Cl13 -0.00583 -0.00272 0.00340
Cl14 -0.00403 0.00315 -0.00023
Cl15 -0.00147 -0.00096 -0.00155
Cl16 -0.00600 -0.00238 -0.00549
Cl17 0.00368 0.00060 0.00107
Cl18 -0.00053 -0.00127 0.00158
Cl19 0.00063 -0.00019 0.00032
Cl20 0.00213 0.00068 -0.00114
Cl21 -0.00046 0.00114 0.00075
Cl22 0.00115 0.00016 0.00092
Cl23 0.00230 -0.00020 0.00028
Cl24 0.00212 0.00047 0.00089
Cu1 -0.00138 0.00068 0.00133
Cu2 -0.00047 -0.00002 -0.00175
Cu3 -0.00126 -0.00087 -0.00138
Cu4 0.00302 -0.00076 0.00154
Ag1 0.00329 0.00118 0.00002
Ag2 -0.00115 -0.00056 -0.00014

Na7 moved by 0.00001 0.01500 0.00000
Li1 -0.00173 -0.00236 0.00179
Li2 -0.00121 -0.00079 -0.00155
Li3 0.00199 0.00071 0.00024
Li4 0.00057 0.00179 -0.00111
Li5 -0.00016 0.00519 -0.00156
Na1 0.00061 0.00042 -0.00081
Na2 0.00034 -0.00134 0.00030
Na3 0.00204 0.00098 0.00060
Na4 0.00012 0.00168 -0.00082
Na5 0.00010 0.00072 -0.00066
Na6 0.00054 0.00154 0.00278
Na7 -0.00156 -0.02871 -0.00464
Na8 0.00052 0.00224 0.00165
Na9 -0.00039 -0.00069 -0.00041
Na10 -0.00086 -0.00115 -0.00151
Na11 -0.00009 -0.00032 0.00023
Na12 -0.00040 0.00116 -0.00036
Na13 -0.00052 0.00204 0.00044
Cl1 -0.00024 0.00010 0.00149
Cl2 0.00301 0.00281 0.00328
Cl3 -0.00110 -0.00218 -0.00047
Cl4 -0.00602 0.00585 0.00272
Cl5 0.00132 0.00656 -0.00322
Cl6 -0.00072 -0.00111 0.00057
Cl7 0.00017 -0.00110 -0.00098
Cl8 -0.00050 -0.00025 0.00050
Cl9 0.00171 -0.00196 0.00209
Cl10 -0.00035 -0.00033 0.00007
Cl11 0.00022 0.00017 -0.00111
Cl12 -0.00042 -0.00046 -0.00011
Cl13 0.00240 0.00219 -0.00116
Cl14 -0.00279 0.00642 -0.00015
Cl15 -0.00126 -0.00339 -0.00167
Cl16 0.00155 0.00247 0.00168
Cl17 0.00101 0.00188 0.00123
Cl18 -0.00142 -0.00199 0.00167
Cl19 -0.00036 -0.00045 0.00003
Cl20 0.00059 0.00135 -0.00087
Cl21 -0.00078 0.00079 0.00096
Cl22 -0.00019 0.00086 0.00083
Cl23 0.00152 -0.00047 -0.00017
Cl24 0.00126 -0.00011 0.00072
Cu1 0.00022 -0.00152 0.00093
Cu2 -0.00002 0.00001 -0.00183
Cu3 -0.00074 -0.00079 -0.00114
Cu4 0.00184 0.00078 0.00144
Ag1 -0.00020 -0.00042 -0.00056
Ag2 0.00041 0.00117 -0.00141

Na7 moved by -0.00001 -0.01500 0.00000
Li1 0.00043 0.00204 -0.00095
Li2 0.00072 0.00158 0.00087
Li3 -0.00172 -0.00021 -0.00132
Li4 0.00071 0.00012 -0.00084
Li5 -0.00035 -0.00319 0.00110
Na1 -0.00074 -0.00078 0.00087
Na2 -0.00005 -0.00089 -0.00082
Na3 -0.00185 -0.00004 0.00023
Na4 0.00077 -0.00143 -0.00073
Na5 -0.00023 -0.00054 0.00011
Na6 -0.00024 -0.00199 -0.00220
Na7 0.00286 0.03110 0.00351
Na8 0.00012 -0.00126 -0.00283
Na9 0.00104 0.00169 0.00171
Na10 0.00153 0.00106 0.00133
Na11 -0.00057 -0.00004 -0.00047
Na12 -0.00033 -0.00029 -0.00041
Na13 0.00051 -0.00161 0.00013
Cl1 -0.00086 0.00121 -0.00008
Cl2 -0.00275 -0.00381 -0.00285
Cl3 -0.00068 0.00157 0.00029
Cl4 0.00403 -0.00840 -0.00047
Cl5 -0.00462 -0.00531 0.00397
Cl6 -0.00072 0.00071 0.00065
Cl7 0.00048 -0.00171 0.00084
Cl8 -0.00039 0.00028 -0.00002
Cl9 0.00073 -0.00042 0.00015
Cl10 -0.00009 0.00060 -0.00027
Cl11 0.00007 -0.00086 0.00017
Cl12 -0.00021 0.00144 0.00004
Cl13 -0.00289 -0.00364 0.00248
Cl14 0.00295 -0.00622 -0.00148
Cl15 -0.00037 0.00084 -0.00161
Cl16 -0.00161 -0.00372 -0.00237
Cl17 0.00075 -0.00093 0.00089
Cl18 -0.00153 -0.00060 0.00110
Cl19 -0.00087 0.00052 0.00057
Cl20 0.00196 0.00034 -0.00128
Cl21 -0.00071 0.00136 0.00062
Cl22 0.00053 0.00012 0.00102
Cl23 0.00101 -0.00015 0.00090
Cl24 0.00089 0.00103 0.00024
Cu1 0.00037 0.00259 -0.00117
Cu2 -0.00018 -0.00012 -0.00207
Cu3 -0.00106 -0.00114 -0.00149
Cu4 0.00215 -0.00208 0.00190
Ag1 0.00129 0.00143 0.00048
Ag2 -0.00025 -0.00025 -0.00050

Na7 moved by 0.00002 0.00218 0.01484
Li1 -0.00214 0.00070 0.00063
Li2 0.00117 -0.00122 -0.00147
Li3 0.00054 0.00094 -0.00312
Li4 0.00069 0.00093 -0.00065
Li5 0.00069 0.00012 -0.00163
Na1 -0.00056 -0.00063 0.00086
Na2 0.00078 -0.00074 0.00141
Na3 0.00093 0.00106 -0.00190
Na4 0.00026 0.00069 -0.00117
Na5 -0.00012 -0.00012 0.00042
Na6 -0.00025 0.00240 0.00176
Na7 -0.00380 -0.00698 -0.04024
Na8 -0.00012 0.00325 0.00117
Na9 0.00006 -0.00071 0.00443
Na10 0.00160 -0.00164 -0.00097
Na11 0.00031 0.00041 0.00176
Na12 -0.00025 0.00038 -0.00026
Na13 -0.00018 0.00063 -0.00003
Cl1 -0.00093 0.00165 0.00058
Cl2 0.00872 0.00401 0.01107
Cl3 -0.00105 -0.00060 0.00094
Cl4 -0.00335 0.00178 0.00347
Cl5 -0.00403 -0.00235 0.00558
Cl6 -0.00071 -0.00020 0.00015
Cl7 0.00047 -0.00170 -0.00195
Cl8 -0.00043 -0.00020 -0.00078
Cl9 0.00075 -0.00034 0.00086
Cl10 -0.00024 -0.00003 -0.00152
Cl11 0.00039 -0.00059 -0.00187
Cl12 -0.00031 0.00061 -0.00012
Cl13 -0.00381 -0.00225 0.00551
Cl14 -0.00081 0.00159 0.00170
Cl15 -0.00093 -0.00205 -0.00081
Cl16 0.00495 0.00181 0.00822
Cl17 0.00083 0.00072 0.00263
Cl18 -0.00099 -0.00115 0.00189
Cl19 -0.00074 -0.00059 -0.00004
Cl20 0.00095 0.00081 -0.00165
Cl21 -0.00075 0.00109 0.00041
Cl22 0.00016 0.00063 -0.00015
Cl23 0.00088 -0.00074 0.00024
Cl24 0.00158 0.00062 0.00124
Cu1 -0.00075 0.00107 0.00063
Cu2 -0.00022 -0.00007 -0.00120
Cu3 -0.00090 -0.00086 -0.00100
Cu4 0.00201 -0.00095 0.00105
Ag1 0.00035 -0.00058 0.00383
Ag2 -0.00068 -0.00063 0.00006

Na7 moved by -0.00002 -0.00218 -0.01484
Li1 0.00083 -0.00100 0.00020
Li2 -0.00166 0.00199 0.00078
Li3 -0.00028 -0.00043 0.00203
Li4 0.00059 0.00098 -0.00129
Li5 -0.00120 0.00183 0.00121
Na1 0.00043 0.00028 -0.00080
Na2 -0.00048 -0.00148 -0.00193
Na3 -0.00072 -0.00013 0.00274
Na4 0.00062 -0.00045 -0.00038
Na5 -0.00001 0.00030 -0.00097
Na6 0.00055 -0.00282 -0.00121
Na7 0.00524 0.00977 0.03876
Na8 0.00076 -0.00231 -0.00232
Na9 0.00060 0.00174 -0.00318
Na10 -0.00093 0.00157 0.00081
Na11 -0.00098 -0.00078 -0.00200
Na12 -0.00049 0.00049 -0.00050
Na13 0.00019 -0.00020 0.00059
Cl1 -0.00017 -0.00033 0.00084
Cl2 -0.00788 -0.00472 -0.01007
Cl3 -0.00072 -0.00001 -0.00111
Cl4 0.00105 -0.00411 -0.00106
Cl5 0.00063 0.00356 -0.00468
Cl6 -0.00073 -0.00020 0.00106
Cl7 0.00017 -0.00110 0.00180
Cl8 -0.00046 0.00021 0.00126
Cl9 0.00168 -0.00205 0.00137
Cl10 -0.00019 0.00031 0.00132
Cl11 -0.00010 -0.00010 0.00094
Cl12 -0.00033 0.00037 0.00006
Cl13 0.00316 0.00067 -0.00407
Cl14 0.00131 -0.00185 -0.00343
Cl15 -0.00071 -0.00052 -0.00248
Cl16 -0.00550 -0.00327 -0.00947
Cl17 0.00093 0.00022 -0.00050
Cl18 -0.00197 -0.00145 0.00088
Cl19 -0.00048 0.00067 0.00063
Cl20 0.00159 0.00088 -0.00050
Cl21 -0.00075 0.00106 0.00117
Cl22 0.00018 0.00036 0.00200
Cl23 0.00165 0.00011 0.00049
Cl24 0.00057 0.00030 -0.00027
Cu1 0.00135 -0.00001 -0.00086
Cu2 0.00002 -0.00005 -0.00271
Cu3 -0.00090 -0.00107 -0.00164
Cu4 0.00199 -0.00034 0.00228
Ag1 0.00073 0.00157 -0.00386
Ag2 0.00085 0.00153 -0.00197

Na8 moved by 0.01500 0.00000 0.00000
Li1 -0.00011 -0.00016 0.00042
Li2 0.00050 0.00046 0.00074
Li3 0.00036 0.00050 -0.00044
Li4 0.00268 0.00213 -0.00095
Li5 -0.00174 0.00141 0.00017
Na1 0.00070 -0.00104 0.00002
Na2 0.00079 -0.00077 -0.00068
Na3 0.00270 0.00012 -0.00117
Na4 0.00299 -0.00127 0.00092
Na5 -0.00220 0.00032 -0.00067
Na6 -0.00048 -0.00003 0.00006
Na7 -0.00143 0.00161 -0.00117
Na8 -0.03810 -0.00007 0.00459
Na9 -0.00147 0.00045 0.00144
Na10 0.00159 -0.00076 -0.00026
Na11 0.00245 -0.00116 0.00126
Na12 -0.00010 0.00037 -0.00059
Na13 0.00087 0.00055 0.00003
Cl1 -0.00007 0.00068 0.00058
Cl2 0.00021 -0.00088 0.00034
Cl3 -0.00008 -0.00052 -0.00045
Cl4 0.00429 0.00094 0.00578
Cl5 -0.00101 0.00026 0.00036
Cl6 0.00606 -0.00647 -0.00153
Cl7 0.00534 0.00309 -0.00532
Cl8 -0.00019 0.00001 0.00061
Cl9 0.00171 -0.00161 0.00093
Cl10 0.00528 0.00226 0.00400
Cl11 0.00027 -0.00022 -0.00082
Cl12 -0.00032 -0.00009 0.00037
Cl13 -0.00027 -0.00034 0.00059
Cl14 0.00032 -0.00014 -0.00051
Cl15 0.00468 0.00247 -0.00725
Cl16 0.00504 -0.00500 -0.00132
Cl17 -0.00026 0.00019 0.00096
Cl18 -0.00223 -0.00122 0.00119
Cl19 -0.00343 0.00022 -0.00002
Cl20 0.00048 0.00075 -0.00121
Cl21 -0.00161 0.00086 0.00098
Cl22 -0.00092 0.00069 0.00119
Cl23 0.00093 -0.00043 0.00037
Cl24 0.00030 0.00070 0.00035
Cu1 0.00204 0.00162 -0.00025
Cu2 0.00337 0.00079 -0.00307
Cu3 -0.00050 -0.00086 -0.00135
Cu4 0.00055 -0.00054 0.00086
Ag1 -0.00143 -0.00050 -0.00012
Ag2 0.00150 0.00065 0.00004

Na8 moved by -0.01500 0.00000 0.00000
Li1 -0.00119 -0.00014 0.00042
Li2 -0.00099 0.00030 -0.00142
Li3 -0.00010 0.00002 -0.00063
Li4 -0.00140 -0.00025 -0.00100
Li5 0.00122 0.00056 -0.00060
Na1 -0.00082 0.00069 0.00004
Na2 -0.00050 -0.00146 0.00016
Na3 -0.00251 0.00081 0.00204
Na4 -0.00208 0.00149 -0.00245
Na5 0.00207 -0.00013 0.00013
Na6 0.00079 -0.00043 0.00049
Na7 0.00290 0.00120 -0.00022
Na8 0.03848 0.00105 -0.00563
Na9 0.00213 0.00055 -0.00015
Na10 -0.00091 0.00069 0.00009
Na11 -0.00314 0.00081 -0.00153
Na12 -0.00064 0.00050 -0.00018
Na13 -0.00086 -0.00011 0.00054
Cl1 -0.00103 0.00063 0.00085
Cl2 0.00003 -0.00008 0.00007
Cl3 -0.00169 -0.00009 0.00027
Cl4 -0.00639 -0.00304 -0.00307
Cl5 -0.00251 0.00079 0.00064
Cl6 -0.00719 0.00570 0.00259
Cl7 -0.00463 -0.00576 0.00498
Cl8 -0.00070 0.00001 -0.00013
Cl9 0.00072 -0.00077 0.00130
Cl10 -0.00591 -0.00210 -0.00452
Cl11 0.00002 -0.00047 -0.00011
Cl12 -0.00032 0.00107 -0.00042
Cl13 -0.00014 -0.00110 0.00065
Cl14 0.00020 -0.00012 -0.00121
Cl15 -0.00637 -0.00517 0.00417
Cl16 -0.00527 0.00403 0.00069
Cl17 0.00202 0.00076 0.00116
Cl18 -0.00072 -0.00137 0.00158
Cl19 0.00222 -0.00014 0.00062
Cl20 0.00206 0.00094 -0.00093
Cl21 0.00012 0.00130 0.00060
Cl22 0.00126 0.00029 0.00067
Cl23 0.00160 -0.00020 0.00037
Cl24 0.00185 0.00023 0.00061
Cu1 -0.00143 -0.00054 0.00001
Cu2 -0.00353 -0.00090 -0.00087
Cu3 -0.00129 -0.00107 -0.00128
Cu4 0.00345 -0.00075 0.00246
Ag1 0.00252 0.00151 0.00005
Ag2 -0.00133 0.00025 -0.00194

Na8 moved by 0.00001 0.01500 0.00000
Li1 -0.00059 -0.00002 0.00055
Li2 -0.00004 0.00010 0.00048
Li3 0.00016 0.00103 -0.00049
Li4 0.00188 0.00132 -0.00065
Li5 -0.00026 0.00372 -0.00128
Na1 -0.00046 0.00143 -0.00009
Na2 0.00060 -0.00060 -0.00077
Na3 -0.00040 -0.00147 0.00156
Na4 -0.00109 -0.00075 -0.00206
Na5 0.00026 0.00175 0.00202
Na6 0.00023 0.00038 0.00010
Na7 0.00113 0.00317 0.00188
Na8 -0.00028 -0.03525 0.00224
Na9 0.00055 0.00383 -0.00070
Na10 -0.00024 0.00190 0.00001
Na11 -0.00152 -0.00132 -0.00158
Na12 -0.00051 0.00055 -0.00027
Na13 0.00055 0.00086 -0.00014
Cl1 -0.00051 0.00110 0.00032
Cl2 0.00001 -0.00088 0.00040
Cl3 -0.00042 -0.00103 0.00055
Cl4 0.00064 0.00173 0.00354
Cl5 -0.00210 -0.00107 0.00045
Cl6 -0.00540 0.00782 0.00255
Cl7 0.00403 0.00527 -0.00601
Cl8 -0.00042 -0.00102 0.00022
Cl9 0.00057 -0.00349 0.00104
Cl10 0.00163 0.00305 0.00175
Cl11 0.00040 -0.00090 0.00018
Cl12 -0.00061 -0.00005 0.00047
Cl13 -0.00022 -0.00012 -0.00028
Cl14 0.00018 -0.00114 -0.00096
Cl15 0.00330 0.00410 -0.00748
Cl16 -0.00479 0.00763 0.00100
Cl17 0.00101 0.00013 0.00049
Cl18 -0.00138 -0.00190 0.00162
Cl19 -0.00037 0.00144 0.00072
Cl20 0.00155 0.00054 -0.00090
Cl21 -0.00073 0.00073 0.00061
Cl22 -0.00047 0.00126 0.00113
Cl23 0.00133 -0.00072 0.00043
Cl24 0.00067 0.00097 0.00045
Cu1 0.00164 0.00081 0.00011
Cu2 -0.00022 -0.00343 -0.00147
Cu3 -0.00080 -0.00034 -0.00135
Cu4 0.00127 -0.00052 0.00054
Ag1 -0.00027 -0.00080 -0.00063
Ag2 0.00056 0.00022 -0.00033

Na8 moved by -0.00001 -0.01500 0.00000
Li1 -0.00071 -0.00029 0.00028
Li2 -0.00045 0.00067 -0.00116
Li3 0.00010 -0.00052 -0.00058
Li4 -0.00061 0.00059 -0.00131
Li5 -0.00026 -0.00178 0.00088
Na1 0.00034 -0.00178 0.00015
Na2 -0.00031 -0.00163 0.00025
Na3 0.00061 0.00239 -0.00072
Na4 0.00198 0.00100 0.00052
Na5 -0.00039 -0.00157 -0.00260
Na6 0.00007 -0.00083 0.00045
Na7 0.00035 -0.00033 -0.00323
Na8 0.00087 0.03592 -0.00333
Na9 0.00011 -0.00279 0.00197
Na10 0.00091 -0.00197 -0.00018
Na11 0.00086 0.00094 0.00133
Na12 -0.00023 0.00032 -0.00049
Na13 -0.00054 -0.00042 0.00071
Cl1 -0.00059 0.00021 0.00110
Cl2 0.00024 -0.00008 0.00002
Cl3 -0.00135 0.00042 -0.00073
Cl4 -0.00295 -0.00400 -0.00109
Cl5 -0.00143 0.00212 0.00055
Cl6 0.00437 -0.00857 -0.00151
Cl7 -0.00320 -0.00794 0.00560
Cl8 -0.00047 0.00104 0.00026
Cl9 0.00188 0.00112 0.00119
Cl10 -0.00209 -0.00274 -0.00198
Cl11 -0.00011 0.00021 -0.00111
Cl12 -0.00003 0.00103 -0.00052
Cl13 -0.00019 -0.00132 0.00152
Cl14 0.00034 0.00088 -0.00076
Cl15 -0.00508 -0.00673 0.00443
Cl16 0.00429 -0.00836 -0.00157
Cl17 0.00075 0.00081 0.00163
Cl18 -0.00157 -0.00070 0.00115
Cl19 -0.00087 -0.00137 -0.00014
Cl20 0.00100 0.00115 -0.00125
Cl21 -0.00076 0.00142 0.00097
Cl22 0.00080 -0.00027 0.00072
Cl23 0.00120 0.00009 0.00031
Cl24 0.00147 -0.00005 0.00052
Cu1 -0.00103 0.00025 -0.00034
Cu2 0.00001 0.00333 -0.00243
Cu3 -0.00100 -0.00159 -0.00128
Cu4 0.00273 -0.00077 0.00279
Ag1 0.00135 0.00180 0.00056
Ag2 -0.00039 0.00069 -0.00156

Na8 moved by 0.00002 0.00218 0.01484
Li1 -0.00067 -0.00023 0.00097
Li2 0.00018 0.00072 0.00127
Li3 0.00023 0.00020 -0.00040
Li4 0.00139 0.00180 -0.00256
Li5 0.00022 -0.00022 -0.00106
Na1 -0.00028 0.00048 -0.00032
Na2 -0.00041 -0.00162 0.00033
Na3 -0.00171 0.00115 0.00109
Na4 0.00183 -0.00117 -0.00159
Na5 -0.00030 0.00258 0.00150
Na6 0.00016 -0.00052 0.00092
Na7 0.00053 0.00390 0.00111
Na8 0.00531 -0.00184 -0.03954
Na9 0.00097 -0.00004 -0.00036
Na10 0.00004 0.00046 -0.00028
Na11 0.00069 -0.00164 -0.00088
Na12 -0.00029 0.00045 0.00025
Na13 -0.00085 -0.00043 0.00101
Cl1 -0.00024 0.00036 -0.00066
Cl2 0.00027 -0.00054 -0.00083
Cl3 -0.00153 0.00032 -0.00054
Cl4 0.00283 0.00135 0.00779
Cl5 -0.00188 -0.00010 0.00102
Cl6 -0.00359 0.00333 0.00388
Cl7 -0.00335 -0.00663 0.00724
Cl8 -0.00044 0.00017 -0.00013
Cl9 0.00106 -0.00191 0.00212
Cl10 0.00494 0.00306 0.00674
Cl11 -0.00016 0.00020 -0.00061
Cl12 0.00020 0.00034 -0.00149
Cl13 0.00000 -0.00078 -0.00113
Cl14 0.00037 0.00024 -0.00116
Cl15 -0.00663 -0.00671 0.00743
Cl16 -0.00142 0.00150 0.00229
Cl17 0.00054 0.00003 0.00063
Cl18 -0.00118 -0.00132 0.00189
Cl19 -0.00076 0.00057 0.00145
Cl20 0.00203 0.00126 -0.00057
Cl21 -0.00087 0.00041 0.00058
Cl22 0.00012 0.00063 0.00024
Cl23 0.00119 -0.00027 -0.00011
Cl24 0.00101 0.00049 -0.00024
Cu1 0.00040 0.00083 -0.00272
Cu2 -0.00233 0.00010 -0.00198
Cu3 -0.00102 -0.00104 -0.00089
Cu4 0.00237 -0.00109 0.00387
Ag1 0.00011 0.00003 0.00325
Ag2 0.00094 0.00112 0.00116

Na8 moved by -0.00002 -0.00218 -0.01484
Li1 -0.00063 -0.00007 -0.00013
Li2 -0.00067 0.00005 -0.00195
Li3 0.00003 0.00031 -0.00068
Li4 -0.00011 0.00011 0.00062
Li5 -0.00073 0.00219 0.00063
Na1 0.00016 -0.00083 0.00037
Na2 0.00070 -0.00060 -0.00085
Na3 0.00190 -0.00022 -0.00026
Na4 -0.00095 0.00141 0.00003
Na5 0.00018 -0.00243 -0.00206
Na6 0.00014 0.00006 -0.00037
Na7 0.00095 -0.00104 -0.00248
Na8 -0.00451 0.00299 0.03848
Na9 -0.00032 0.00103 0.00166
Na10 0.00064 -0.00054 0.00011
Na11 -0.00136 0.00128 0.00065
Na12 -0.00045 0.00043 -0.00101
Na13 0.00086 0.00087 -0.00044
Cl1 -0.00086 0.00095 0.00208
Cl2 -0.00003 -0.00043 0.00125
Cl3 -0.00024 -0.00093 0.00037
Cl4 -0.00485 -0.00345 -0.00511
Cl5 -0.00164 0.00114 -0.00002
Cl6 0.00223 -0.00380 -0.00265
Cl7 0.00422 0.00409 -0.00761
Cl8 -0.00045 -0.00015 0.00060
Cl9 0.00137 -0.00047 0.00011
Cl10 -0.00584 -0.00299 -0.00741
Cl11 0.00045 -0.00090 -0.00032
Cl12 -0.00084 0.00065 0.00143
Cl13 -0.00041 -0.00066 0.00237
Cl14 0.00015 -0.00050 -0.00056
Cl15 0.00467 0.00380 -0.01033
Cl16 0.00134 -0.00276 -0.00300
Cl17 0.00122 0.00092 0.00150
Cl18 -0.00177 -0.00127 0.00088
Cl19 -0.00047 -0.00050 -0.00086
Cl20 0.00051 0.00042 -0.00157
Cl21 -0.00062 0.00175 0.00100
Cl22 0.00022 0.00036 0.00161
Cl23 0.00133 -0.00036 0.00085
Cl24 0.00114 0.00043 0.00120
Cu1 0.00020 0.00023 0.00247
Cu2 0.00213 -0.00022 -0.00192
Cu3 -0.00078 -0.00089 -0.00175
Cu4 0.00162 -0.00021 -0.00054
Ag1 0.00099 0.00099 -0.00335
Ag2 -0.00078 -0.00022 -0.00306

Na9 moved by 0.01500 0.00000 0.00000
Li1 0.00028 0.00025 0.00147
Li2 0.00016 0.00028 -0.00029
Li3 0.00149 0.00054 0.00040
Li4 0.00182 0.00019 -0.00093
Li5 -0.00272 0.00173 -0.00082
Na1 0.00303 0.00176 0.00047
Na2 0.00239 -0.00191 -0.00159
Na3 0.00111 0.00099 -0.00018
Na4 0.00081 0.00013 -0.00066
Na5 -0.00205 0.00055 0.00029
Na6 -0.00206 -0.00075 -0.00005
Na7 -0.00130 0.00070 -0.00086
Na8 -0.00148 0.00071 0.00005
Na9 -0.03252 -0.00283 0.00680
Na10 0.00365 -0.00072 -0.00225
Na11 0.00200 0.00155 0.00015
Na12 0.00078 0.00097 -0.00101
Na13 0.00034 0.00007 0.00033
Cl1 -0.00028 0.00051 0.00096
Cl2 0.00022 -0.00017 0.00030
Cl3 -0.00059 -0.00097 -0.00011
Cl4 -0.00100 -0.00066 0.00072
Cl5 0.00330 0.00246 0.00476
Cl6 -0.00054 -0.00019 0.00026
Cl7 0.00383 -0.00536 -0.00151
Cl8 0.00576 0.00349 -0.00431
Cl9 0.00568 -0.00531 -0.00036
Cl10 0.00024 0.00033 -0.00068
Cl11 0.00409 0.00081 0.00208
Cl12 0.00029 0.00099 -0.00032
Cl13 -0.00017 -0.00115 0.00068
Cl14 0.00081 0.00009 -0.00075
Cl15 -0.00045 -0.00142 -0.00125
Cl16 0.00559 0.00312 -0.00423
Cl17 -0.00003 0.00048 0.00101
Cl18 -0.00251 -0.00142 0.00143
Cl19 -0.00150 0.00019 0.00023
Cl20 -0.00098 0.00093 -0.00107
Cl21 -0.00168 0.00115 0.00054
Cl22 -0.00071 0.00057 0.00122
Cl23 -0.00012 -0.00020 -0.00002
Cl24 0.00070 0.00047 0.00047
Cu1 0.00208 -0.00040 0.00071
Cu2 0.00118 -0.00080 -0.00193
Cu3 0.00041 -0.00207 -0.00029
Cu4 0.00126 -0.00051 0.00165
Ag1 -0.00110 0.00044 -0.00062
Ag2 0.00048 0.00040 -0.00090

Na9 moved by -0.01500 0.00000 0.00000
Li1 -0.00159 -0.00056 -0.00063
Li2 -0.00065 0.00049 -0.00038
Li3 -0.00124 -0.00003 -0.00148
Li4 -0.00053 0.00171 -0.00101
Li5 0.00221 0.00022 0.00038
Na1 -0.00312 -0.00207 -0.00040
Na2 -0.00209 -0.00033 0.00105
Na3 -0.00090 -0.00006 0.00101
Na4 0.00007 0.00011 -0.00089
Na5 0.00192 -0.00039 -0.00083
Na6 0.00236 0.00030 0.00061
Na7 0.00278 0.00213 -0.00053
Na8 0.00211 0.00027 -0.00120
Na9 0.03315 0.00381 -0.00550
Na10 -0.00301 0.00067 0.00212
Na11 -0.00267 -0.00194 -0.00040
Na12 -0.00152 -0.00009 0.00024
Na13 -0.00034 0.00037 0.00024
Cl1 -0.00082 0.00080 0.00046
Cl2 0.00002 -0.00080 0.00012
Cl3 -0.00118 0.00036 -0.00006
Cl4 -0.00137 -0.00161 0.00168
Cl5 -0.00667 -0.00130 -0.00348
Cl6 -0.00090 -0.00022 0.00096
Cl7 -0.00310 0.00235 0.00130
Cl8 -0.00644 -0.00326 0.00451
Cl9 -0.00332 0.00314 0.00266
Cl10 -0.00069 -0.00004 0.00047
Cl11 -0.00400 -0.00158 -0.00326
Cl12 -0.00093 0.00000 0.00026
Cl13 -0.00024 -0.00029 0.00056
Cl14 -0.00030 -0.00035 -0.00097
Cl15 -0.00119 -0.00115 -0.00203
Cl16 -0.00579 -0.00460 0.00377
Cl17 0.00179 0.00046 0.00111
Cl18 -0.00044 -0.00118 0.00134
Cl19 0.00026 -0.00011 0.00035
Cl20 0.00353 0.00077 -0.00108
Cl21 0.00018 0.00100 0.00105
Cl22 0.00106 0.00042 0.00063
Cl23 0.00265 -0.00043 0.00075
Cl24 0.00144 0.00046 0.00049
Cu1 -0.00147 0.00145 -0.00094
Cu2 -0.00139 0.00070 -0.00197
Cu3 -0.00221 0.00013 -0.00235
Cu4 0.00274 -0.00078 0.00168
Ag1 0.00218 0.00057 0.00055
Ag2 -0.00032 0.00051 -0.00100

Na9 moved by 0.00001 0.01500 0.00000
Li1 -0.00062 -0.00059 0.00074
Li2 -0.00025 0.00049 -0.00040
Li3 0.00054 -0.00007 0.00016
Li4 -0.00084 0.00320 -0.00135
Li5 0.00046 0.00212 0.00250
Na1 0.00194 0.00032 0.00054
Na2 -0.00025 -0.00289 0.00051
Na3 0.00063 0.00133 -0.00036
Na4 0.00048 0.00082 -0.00086
Na5 0.00027 0.00409 -0.00218
Na6 -0.00042 -0.00131 -0.00035
Na7 0.00002 0.00022 -0.00176
Na8 0.00027 0.00379 -0.00159
Na9 -0.00293 -0.03590 0.00232
Na10 -0.00041 -0.00253 0.00063
Na11 0.00121 0.00060 0.00065
Na12 0.00014 0.00121 -0.00108
Na13 -0.00012 0.00043 0.00048
Cl1 -0.00048 -0.00025 0.00071
Cl2 0.00036 0.00034 -0.00055
Cl3 -0.00086 -0.00068 -0.00001
Cl4 -0.00076 -0.00127 0.00200
Cl5 -0.00058 0.00332 0.00190
Cl6 -0.00136 -0.00254 0.00080
Cl7 -0.00258 0.00519 0.00188
Cl8 0.00269 0.00460 -0.00311
Cl9 -0.00297 0.00822 0.00339
Cl10 -0.00071 -0.00186 0.00014
Cl11 0.00121 0.00209 0.00042
Cl12 0.00022 0.00029 0.00046
Cl13 -0.00015 -0.00081 0.00092
Cl14 0.00055 0.00066 -0.00170
Cl15 -0.00082 -0.00243 -0.00176
Cl16 0.00406 0.00566 -0.00473
Cl17 0.00058 0.00104 0.00129
Cl18 -0.00096 -0.00144 0.00096
Cl19 -0.00083 -0.00083 0.00015
Cl20 0.00115 0.00191 -0.00107
Cl21 -0.00051 0.00059 0.00116
Cl22 0.00093 0.00010 0.00014
Cl23 0.00067 0.00018 0.00026
Cl24 0.00113 0.00002 0.00061
Cu1 -0.00063 -0.00021 -0.00128
Cu2 -0.00145 0.00214 -0.00221
Cu3 -0.00112 -0.00201 -0.00162
Cu4 0.00210 -0.00025 0.00161
Ag1 0.00103 0.00164 0.00161
Ag2 0.00002 0.00126 -0.00100

Na9 moved by -0.00001 -0.01500 0.00000
Li1 -0.00068 0.00029 0.00011
Li2 -0.00024 0.00028 -0.00028
Li3 -0.00029 0.00058 -0.00124
Li4 0.00211 -0.00129 -0.00059
Li5 -0.00096 -0.00015 -0.00291
Na1 -0.00205 -0.00069 -0.00048
Na2 0.00054 0.00067 -0.00103
Na3 -0.00042 -0.00040 0.00120
Na4 0.00040 -0.00058 -0.00068
Na5 -0.00039 -0.00386 0.00159
Na6 0.00072 0.00085 0.00091
Na7 0.00146 0.00261 0.00037
Na8 0.00037 -0.00284 0.00047
Na9 0.00372 0.03688 -0.00123
Na10 0.00109 0.00245 -0.00081
Na11 -0.00189 -0.00096 -0.00089
Na12 -0.00088 -0.00035 0.00032
Na13 0.00012 0.00000 0.00009
Cl1 -0.00062 0.00156 0.00071
Cl2 -0.00011 -0.00131 0.00097
Cl3 -0.00091 0.00007 -0.00016
Cl4 -0.00160 -0.00100 0.00040
Cl5 -0.00294 -0.00229 -0.00089
Cl6 -0.00009 0.00212 0.00041
Cl7 0.00360 -0.00851 -0.00219
Cl8 -0.00343 -0.00451 0.00344
Cl9 0.00497 -0.00994 -0.00093
Cl10 0.00027 0.00214 -0.00034
Cl11 -0.00092 -0.00277 -0.00135
Cl12 -0.00086 0.00070 -0.00051
Cl13 -0.00027 -0.00064 0.00033
Cl14 -0.00004 -0.00092 -0.00003
Cl15 -0.00083 -0.00014 -0.00153
Cl16 -0.00436 -0.00712 0.00431
Cl17 0.00119 -0.00010 0.00084
Cl18 -0.00198 -0.00115 0.00181
Cl19 -0.00041 0.00090 0.00043
Cl20 0.00140 -0.00023 -0.00107
Cl21 -0.00098 0.00157 0.00043
Cl22 -0.00059 0.00088 0.00171
Cl23 0.00185 -0.00081 0.00047
Cl24 0.00102 0.00091 0.00035
Cu1 0.00123 0.00129 0.00105
Cu2 0.00125 -0.00225 -0.00169
Cu3 -0.00067 0.00007 -0.00101
Cu4 0.00190 -0.00105 0.00172
Ag1 0.00005 -0.00064 -0.00170
Ag2 0.00014 -0.00035 -0.00091

Na9 moved by 0.00002 0.00218 0.01484
Li1 -0.00038 0.00022 0.00234
Li2 -0.00038 0.00033 0.00027
Li3 0.00127 0.00063 0.00171
Li4 -0.00013 0.00164 -0.00160
Li5 -0.00078 0.00354 0.00170
Na1 0.00060 0.00037 -0.00242
Na2 -0.00115 -0.00024 0.00015
Na3 -0.00044 -0.00007 0.00138
Na4 0.00046 0.00023 -0.00070
Na5 0.00066 -0.00120 -0.00138
Na6 0.00003 -0.00070 0.00446
Na7 0.00075 0.00018 0.00314
Na8 0.00110 -0.00035 -0.00154
Na9 0.00580 -0.00310 -0.03406
Na10 -0.00208 0.00044 0.00060
Na11 0.00000 0.00051 -0.00209
Na12 -0.00084 -0.00019 0.00059
Na13 -0.00014 0.00034 0.00110
Cl1 -0.00046 0.00087 0.00025
Cl2 0.00039 -0.00074 -0.00143
Cl3 -0.00097 -0.00092 -0.00149
Cl4 -0.00167 -0.00031 0.00109
Cl5 0.00218 0.00292 0.00807
Cl6 -0.00093 -0.00089 0.00148
Cl7 -0.00078 0.00097 0.00234
Cl8 -0.00414 -0.00265 0.00633
Cl9 -0.00054 0.00193 0.00419
Cl10 -0.00039 -0.00038 0.00081
Cl11 0.00276 0.00101 0.00449
Cl12 -0.00049 0.00143 -0.00084
Cl13 -0.00026 -0.00096 -0.00049
Cl14 0.00092 -0.00044 -0.00281
Cl15 -0.00086 -0.00119 -0.00226
Cl16 -0.00351 -0.00398 0.00535
Cl17 0.00090 0.00058 0.00031
Cl18 -0.00172 -0.00178 0.00116
Cl19 -0.00035 0.00022 0.00059
Cl20 0.00132 0.00101 0.00018
Cl21 -0.00008 0.00131 0.00124
Cl22 0.00029 0.00014 0.00079
Cl23 0.00076 -0.00026 -0.00093
Cl24 0.00098 0.00056 -0.00003
Cu1 0.00098 -0.00074 -0.00105
Cu2 -0.00100 0.00087 -0.00239
Cu3 -0.00003 -0.00252 -0.00084
Cu4 0.00179 -0.00062 0.00238
Ag1 0.00049 0.00166 0.00073
Ag2 0.00010 0.00032 -0.00089

Na9 moved by -0.00002 -0.00218 -0.01484
Li1 -0.00093 -0.00053 -0.00150
Li2 -0.00011 0.00043 -0.00095
Li3 -0.00101 -0.00011 -0.00278
Li4 0.00142 0.00026 -0.00035
Li5 0.00027 -0.00154 -0.00212
Na1 -0.00073 -0.00073 0.00247
Na2 0.00145 -0.00199 -0.00066
Na3 0.00065 0.00100 -0.00055
Na4 0.00042 0.00000 -0.00085
Na5 -0.00079 0.00137 0.00084
Na6 0.00027 0.00027 -0.00397
Na7 0.00073 0.00262 -0.00447
Na8 -0.00046 0.00133 0.00039
Na9 -0.00529 0.00397 0.03522
Na10 0.00273 -0.00051 -0.00078
Na11 -0.00066 -0.00087 0.00185
Na12 0.00010 0.00106 -0.00135
Na13 0.00015 0.00010 -0.00053
Cl1 -0.00064 0.00044 0.00118
Cl2 -0.00015 -0.00022 0.00185
Cl3 -0.00080 0.00031 0.00131
Cl4 -0.00069 -0.00195 0.00132
Cl5 -0.00528 -0.00168 -0.00656
Cl6 -0.00051 0.00048 -0.00026
Cl7 0.00147 -0.00383 -0.00247
Cl8 0.00348 0.00285 -0.00603
Cl9 0.00292 -0.00424 -0.00197
Cl10 -0.00006 0.00066 -0.00101
Cl11 -0.00280 -0.00180 -0.00576
Cl12 -0.00015 -0.00045 0.00079
Cl13 -0.00015 -0.00048 0.00174
Cl14 -0.00039 0.00017 0.00109
Cl15 -0.00078 -0.00138 -0.00101
Cl16 0.00329 0.00252 -0.00591
Cl17 0.00086 0.00037 0.00182
Cl18 -0.00124 -0.00082 0.00162
Cl19 -0.00088 -0.00014 0.00000
Cl20 0.00123 0.00067 -0.00232
Cl21 -0.00142 0.00085 0.00035
Cl22 0.00006 0.00084 0.00106
Cl23 0.00177 -0.00037 0.00167
Cl24 0.00117 0.00036 0.00100
Cu1 -0.00038 0.00180 0.00080
Cu2 0.00079 -0.00098 -0.00151
Cu3 -0.00177 0.00059 -0.00180
Cu4 0.00221 -0.00067 0.00095
Ag1 0.00060 -0.00066 -0.00080
Ag2 0.00006 0.00059 -0.00102

Na10 moved by 0.01500 0.00000 0.00000
Li1 -0.00329 -0.00120 0.00037
Li2 0.00088 0.00101 -0.00095
Li3 0.00299 -0.00029 -0.00224
Li4 -0.00198 0.00135 -0.00028
Li5 0.00259 0.00246 0.00048
Na1 0.00271 -0.00153 0.00164
Na2 0.00089 -0.00108 0.00057
Na3 -0.00201 0.00049 0.00109
Na4 0.00137 -0.00052 -0.00093
Na5 0.00083 0.00056 -0.00109
Na6 0.00113 -0.00002 0.00099
Na7 0.00338 0.00020 0.00077
Na8 0.00157 -0.00008 -0.00079
Na9 0.00367 -0.00026 -0.00170
Na10 -0.03784 0.00909 -0.00065
Na11 -0.00242 0.00003 -0.00053
Na12 -0.00004 0.00043 -0.00045
Na13 -0.00205 0.00070 -0.00021
Cl1 -0.00084 0.00058 0.00079
Cl2 -0.00085 -0.00024 0.00024
Cl3 -0.00197 -0.00038 0.00002
Cl4 -0.00211 -0.00119 0.00101
Cl5 -0.00479 0.00066 0.00046
Cl6 -0.00155 -0.00027 0.00047
Cl7 -0.00103 -0.00142 -0.00035
Cl8 -0.00135 0.00023 0.00026
Cl9 0.00586 0.00081 -0.00083
Cl10 -0.00001 -0.00023 0.00056
Cl11 0.00073 -0.00013 -0.00017
Cl12 -0.00004 0.00016 -0.00016
Cl13 0.00043 -0.00028 0.00014
Cl14 0.00509 0.00130 0.00298
Cl15 -0.00080 -0.00147 -0.00209
Cl16 0.00662 -0.00703 -0.00170
Cl17 0.00447 0.00181 -0.00120
Cl18 0.00652 -0.00994 -0.00027
Cl19 0.00018 0.00014 0.00016
Cl20 0.00639 0.00263 0.00330
Cl21 -0.00003 0.00146 0.00034
Cl22 0.00023 0.00008 0.00100
Cl23 0.00190 -0.00002 0.00092
Cl24 0.00130 0.00035 0.00089
Cu1 0.00222 0.00166 -0.00007
Cu2 0.00028 0.00015 -0.00196
Cu3 -0.00188 -0.00109 -0.00153
Cu4 0.00238 -0.00068 0.00180
Ag1 0.00101 0.00060 -0.00003
Ag2 -0.00074 0.00044 -0.00107

Na10 moved by -0.01500 0.00000 0.00000
Li1 0.00199 0.00089 0.00046
Li2 -0.00137 -0.00023 0.00028
Li3 -0.00275 0.00082 0.00120
Li4 0.00325 0.00054 -0.00166
Li5 -0.00309 -0.00047 -0.00090
Na1 -0.00286 0.00121 -0.00161
Na2 -0.00060 -0.00114 -0.00109
Na3 0.00221 0.00045 -0.00026
Na4 -0.00049 0.00076 -0.00062
Na5 -0.00096 -0.00037 0.00054
Na6 -0.00083 -0.00043 -0.00044
Na7 -0.00189 0.00260 -0.00213
Na8 -0.00093 0.00106 -0.00035
Na9 -0.00299 0.00125 0.00294
Na10 0.03853 -0.00926 0.00052
Na11 0.00175 -0.00039 0.00029
Na12 -0.00069 0.00044 -0.00031
Na13 0.00205 -0.00027 0.00078
Cl1 -0.00026 0.00073 0.00063
Cl2 0.00109 -0.00072 0.00018
Cl3 0.00020 -0.00023 -0.00019
Cl4 -0.00025 -0.00107 0.00140
Cl5 0.00126 0.00039 0.00054
Cl6 0.00011 -0.00014 0.00075
Cl7 0.00167 -0.00138 0.00020
Cl8 0.00046 -0.00021 0.00022
Cl9 -0.00323 -0.00299 0.00290
Cl10 -0.00044 0.00051 -0.00076
Cl11 -0.00044 -0.00056 -0.00076
Cl12 -0.00061 0.00083 0.00010
Cl13 -0.00085 -0.00116 0.00110
Cl14 -0.00443 -0.00147 -0.00446
Cl15 -0.00084 -0.00110 -0.00119
Cl16 -0.00649 0.00540 0.00095
Cl17 -0.00282 -0.00098 0.00350
Cl18 -0.00967 0.00777 0.00313
Cl19 -0.00141 -0.00006 0.00043
Cl20 -0.00408 -0.00111 -0.00574
Cl21 -0.00146 0.00070 0.00124
Cl22 0.00011 0.00091 0.00085
Cl23 0.00062 -0.00061 -0.00019
Cl24 0.00085 0.00057 0.00008
Cu1 -0.00163 -0.00061 -0.00018
Cu2 -0.00048 -0.00026 -0.00194
Cu3 0.00008 -0.00084 -0.00111
Cu4 0.00161 -0.00062 0.00153
Ag1 0.00007 0.00041 -0.00004
Ag2 0.00091 0.00047 -0.00083

Na10 moved by 0.00001 0.01500 0.00000
Li1 -0.00161 -0.00175 -0.00018
Li2 0.00034 0.00130 -0.00101
Li3 -0.00054 -0.00227 0.00067
Li4 0.00062 0.00469 -0.00295
Li5 0.00152 0.00141 0.00078
Na1 -0.00156 -0.00131 -0.00144
Na2 0.00032 -0.00144 0.00041
Na3 0.00040 0.00434 -0.00145
Na4 -0.00030 0.00200 -0.00068
Na5 0.00044 0.00081 -0.00118
Na6 0.00038 -0.00045 0.00078
Na7 -0.00049 0.00031 -0.00215
Na8 -0.00040 0.00242 -0.00035
Na9 -0.00037 -0.00198 0.00149
Na10 0.00953 -0.04334 -0.00518
Na11 0.00011 0.00161 0.00212
Na12 -0.00052 0.00062 -0.00039
Na13 0.00052 0.00210 0.00270
Cl1 -0.00054 0.00021 0.00074
Cl2 -0.00043 0.00010 0.00028
Cl3 -0.00038 -0.00054 -0.00057
Cl4 -0.00100 -0.00165 0.00127
Cl5 -0.00183 0.00217 0.00054
Cl6 -0.00073 -0.00127 0.00098
Cl7 0.00043 -0.00182 -0.00073
Cl8 -0.00084 0.00058 0.00031
Cl9 0.00338 0.00347 -0.00072
Cl10 -0.00033 -0.00122 -0.00004
Cl11 0.00022 0.00043 -0.00131
Cl12 -0.00036 0.00031 0.00002
Cl13 0.00021 -0.00083 0.00156
Cl14 0.00161 0.00272 0.00076
Cl15 -0.00106 -0.00280 -0.00164
Cl16 -0.00610 0.00970 0.00129
Cl17 0.00197 0.00409 -0.00079
Cl18 -0.01057 0.01295 0.00390
Cl19 -0.00082 -0.00194 0.00038
Cl20 0.00327 0.00357 0.00140
Cl21 -0.00040 0.00082 0.00204
Cl22 0.00020 0.00001 0.00096
Cl23 0.00143 0.00058 -0.00025
Cl24 0.00112 -0.00067 0.00040
Cu1 0.00138 0.00111 0.00018
Cu2 0.00002 0.00070 -0.00209
Cu3 -0.00091 -0.00157 -0.00153
Cu4 0.00201 -0.00027 0.00176
Ag1 0.00049 0.00078 0.00003
Ag2 0.00019 0.00123 -0.00117

Na10 moved by -0.00001 -0.01500 0.00000
Li1 0.00030 0.00145 0.00100
Li2 -0.00083 -0.00052 0.00033
Li3 0.00080 0.00278 -0.00174
Li4 0.00067 -0.00274 0.00098
Li5 -0.00202 0.00055 -0.00120
Na1 0.00144 0.00095 0.00149
Na2 -0.00003 -0.00079 -0.00093
Na3 -0.00019 -0.00347 0.00232
Na4 0.00118 -0.00176 -0.00087
Na5 -0.00057 -0.00063 0.00064
Na6 -0.00008 -0.00001 -0.00024
Na7 0.00197 0.00252 0.00077
Na8 0.00104 -0.00145 -0.00080
Na9 0.00102 0.00300 -0.00020
Na10 -0.00880 0.04305 0.00505
Na11 -0.00077 -0.00198 -0.00239
Na12 -0.00022 0.00026 -0.00038
Na13 -0.00052 -0.00165 -0.00210
Cl1 -0.00056 0.00111 0.00068
Cl2 0.00068 -0.00106 0.00013
Cl3 -0.00138 -0.00006 0.00039
Cl4 -0.00137 -0.00062 0.00113
Cl5 -0.00170 -0.00111 0.00046
Cl6 -0.00070 0.00087 0.00024
Cl7 0.00021 -0.00099 0.00057
Cl8 -0.00006 -0.00056 0.00017
Cl9 -0.00074 -0.00567 0.00280
Cl10 -0.00012 0.00150 -0.00016
Cl11 0.00007 -0.00112 0.00038
Cl12 -0.00028 0.00068 -0.00008
Cl13 -0.00063 -0.00062 -0.00032
Cl14 -0.00109 -0.00300 -0.00247
Cl15 -0.00059 0.00023 -0.00164
Cl16 0.00658 -0.01162 -0.00212
Cl17 -0.00031 -0.00321 0.00304
Cl18 0.00695 -0.01477 -0.00094
Cl19 -0.00040 0.00202 0.00022
Cl20 -0.00079 -0.00189 -0.00361
Cl21 -0.00110 0.00134 -0.00044
Cl22 0.00014 0.00097 0.00090
Cl23 0.00109 -0.00121 0.00098
Cl24 0.00104 0.00159 0.00056
Cu1 -0.00079 -0.00004 -0.00042
Cu2 -0.00023 -0.00081 -0.00182
Cu3 -0.00089 -0.00036 -0.00111
Cu4 0.00199 -0.00103 0.00157
Ag1 0.00059 0.00023 -0.00010
Ag2 -0.00002 -0.00032 -0.00073

Na10 moved by 0.00002 0.00218 0.01484
Li1 -0.00074 -0.00099 0.00501
Li2 -0.00116 -0.00058 0.00060
Li3 -0.00185 0.00100 -0.00019
Li4 0.00141 -0.00004 -0.00166
Li5 0.00075 0.00201 -0.00278
Na1 0.00108 -0.00153 -0.00064
Na2 0.00046 -0.00095 0.00130
Na3 0.00081 -0.00065 -0.00070
Na4 0.00020 0.00067 -0.00107
Na5 -0.00033 -0.00021 0.00043
Na6 0.00074 0.00017 0.00202
Na7 0.00186 -0.00016 -0.00160
Na8 0.00004 0.00087 -0.00075
Na9 -0.00192 0.00085 0.00136
Na10 0.00104 -0.01130 -0.02855
Na11 -0.00055 0.00200 0.00122
Na12 -0.00037 0.00056 0.00029
Na13 -0.00033 0.00276 0.00155
Cl1 -0.00052 0.00075 0.00045
Cl2 0.00027 -0.00028 -0.00056
Cl3 -0.00112 -0.00083 -0.00014
Cl4 -0.00051 -0.00080 0.00165
Cl5 -0.00184 0.00094 0.00188
Cl6 -0.00040 -0.00021 0.00089
Cl7 -0.00010 -0.00179 -0.00060
Cl8 -0.00053 0.00013 -0.00041
Cl9 -0.00051 -0.00230 0.00449
Cl10 -0.00020 0.00030 -0.00062
Cl11 0.00054 -0.00069 -0.00247
Cl12 -0.00019 0.00026 -0.00086
Cl13 -0.00064 0.00018 -0.00036
Cl14 0.00415 0.00195 0.00660
Cl15 -0.00095 -0.00188 -0.00107
Cl16 -0.00215 0.00245 0.00247
Cl17 -0.00058 -0.00058 0.00537
Cl18 -0.00457 0.00319 0.00410
Cl19 -0.00055 -0.00078 0.00077
Cl20 0.00536 0.00309 0.00525
Cl21 -0.00105 0.00179 -0.00006
Cl22 0.00016 0.00033 -0.00003
Cl23 0.00152 -0.00094 -0.00139
Cl24 0.00107 0.00070 0.00013
Cu1 0.00085 0.00120 -0.00199
Cu2 -0.00020 0.00011 -0.00187
Cu3 -0.00071 -0.00098 0.00002
Cu4 0.00185 -0.00044 0.00179
Ag1 0.00057 0.00051 0.00086
Ag2 -0.00011 0.00014 -0.00014

Na10 moved by -0.00002 -0.00218 -0.01484
Li1 -0.00056 0.00066 -0.00411
Li2 0.00067 0.00135 -0.00127
Li3 0.00210 -0.00048 -0.00090
Li4 -0.00012 0.00194 -0.00028
Li5 -0.00126 -0.00005 0.00234
Na1 -0.00121 0.00118 0.00071
Na2 -0.00017 -0.00128 -0.00182
Na3 -0.00060 0.00158 0.00152
Na4 0.00069 -0.00044 -0.00048
Na5 0.00020 0.00039 -0.00097
Na6 -0.00043 -0.00062 -0.00147
Na7 -0.00038 0.00298 0.00020
Na8 0.00059 0.00012 -0.00039
Na9 0.00260 0.00015 -0.00006
Na10 -0.00034 0.01134 0.02795
Na11 -0.00012 -0.00240 -0.00146
Na12 -0.00038 0.00031 -0.00106
Na13 0.00034 -0.00229 -0.00098
Cl1 -0.00058 0.00056 0.00097
Cl2 -0.00002 -0.00069 0.00098
Cl3 -0.00065 0.00022 -0.00003
Cl4 -0.00185 -0.00147 0.00076
Cl5 -0.00168 0.00011 -0.00087
Cl6 -0.00103 -0.00019 0.00033
Cl7 0.00074 -0.00102 0.00044
Cl8 -0.00036 -0.00011 0.00089
Cl9 0.00302 -0.00001 -0.00228
Cl10 -0.00024 -0.00001 0.00041
Cl11 -0.00026 0.00000 0.00155
Cl12 -0.00045 0.00071 0.00080
Cl13 0.00022 -0.00161 0.00160
Cl14 -0.00324 -0.00203 -0.00783
Cl15 -0.00069 -0.00069 -0.00221
Cl16 0.00210 -0.00373 -0.00312
Cl17 0.00217 0.00138 -0.00306
Cl18 0.00160 -0.00578 -0.00137
Cl19 -0.00069 0.00086 -0.00018
Cl20 -0.00317 -0.00160 -0.00767
Cl21 -0.00045 0.00036 0.00165
Cl22 0.00019 0.00065 0.00187
Cl23 0.00102 0.00030 0.00212
Cl24 0.00108 0.00023 0.00084
Cu1 -0.00025 -0.00013 0.00176
Cu2 0.00000 -0.00022 -0.00203
Cu3 -0.00109 -0.00095 -0.00265
Cu4 0.00215 -0.00085 0.00154
Ag1 0.00052 0.00049 -0.00093
Ag2 0.00027 0.00077 -0.00177

Na11 moved by 0.01500 0.00000 0.00000
Li1 -0.00206 -0.00053 0.00010
Li2 0.00059 0.00051 0.00072
Li3 0.00038 0.00016 -0.00079
Li4 -0.00137 0.00116 -0.00006
Li5 0.00029 0.00099 -0.00021
Na1 0.00052 -0.00095 0.00014
Na2 0.00260 -0.00254 0.00133
Na3 -0.00167 -0.00032 0.00042
Na4 0.00109 0.00045 -0.00128
Na5 0.00099 -0.00045 -0.00036
Na6 0.00098 0.00000 -0.00007
Na7 0.00193 0.00165 -0.00008
Na8 0.00312 -0.00071 0.00065
Na9 0.00267 0.00207 0.00075
Na10 -0.00175 0.00040 -0.00037
Na11 -0.03757 0.00126 0.00479
Na12 -0.00018 0.00063 -0.00034
Na13 -0.00060 0.00039 0.00003
Cl1 -0.00133 0.00060 0.00081
Cl2 -0.00063 -0.00030 0.00010
Cl3 -0.00120 -0.00029 0.00005
Cl4 -0.00199 -0.00094 0.00128
Cl5 -0.00290 0.00069 0.00072
Cl6 -0.00168 -0.00037 0.00062
Cl7 -0.00236 -0.00129 -0.00053
Cl8 -0.00120 0.00010 0.00004
Cl9 0.00124 -0.00124 0.00076
Cl10 0.00705 -0.00812 -0.00047
Cl11 0.00518 0.00457 -0.00462
Cl12 -0.00047 0.00023 0.00049
Cl13 0.00044 -0.00044 0.00097
Cl14 0.00032 -0.00047 -0.00078
Cl15 -0.00075 -0.00098 -0.00185
Cl16 0.00405 0.00051 0.00244
Cl17 0.00152 0.00064 0.00124
Cl18 -0.00129 -0.00147 0.00178
Cl19 0.00401 0.00475 -0.00419
Cl20 0.00757 -0.00549 -0.00313
Cl21 -0.00016 0.00122 0.00072
Cl22 0.00513 0.00150 0.00379
Cl23 0.00206 0.00003 0.00053
Cl24 0.00125 0.00010 0.00045
Cu1 0.00220 0.00051 -0.00092
Cu2 0.00365 0.00114 -0.00294
Cu3 -0.00223 -0.00018 -0.00159
Cu4 0.00238 -0.00061 0.00157
Ag1 0.00269 0.00054 -0.00128
Ag2 -0.00248 0.00090 -0.00144

Na11 moved by -0.01500 0.00000 0.00000
Li1 0.00076 0.00023 0.00075
Li2 -0.00108 0.00026 -0.00140
Li3 -0.00012 0.00036 -0.00028
Li4 0.00265 0.00075 -0.00189
Li5 -0.00080 0.00097 -0.00022
Na1 -0.00064 0.00059 -0.00008
Na2 -0.00233 0.00033 -0.00187
Na3 0.00188 0.00125 0.00041
Na4 -0.00021 -0.00021 -0.00027
Na5 -0.00112 0.00063 -0.00018
Na6 -0.00068 -0.00045 0.00062
Na7 -0.00045 0.00118 -0.00131
Na8 -0.00247 0.00167 -0.00177
Na9 -0.00200 -0.00103 0.00054
Na10 0.00242 -0.00048 0.00019
Na11 0.03715 -0.00154 -0.00508
Na12 -0.00055 0.00024 -0.00043
Na13 0.00061 0.00004 0.00054
Cl1 0.00023 0.00071 0.00061
Cl2 0.00087 -0.00067 0.00032
Cl3 -0.00057 -0.00032 -0.00022
Cl4 -0.00037 -0.00133 0.00112
Cl5 -0.00063 0.00036 0.00028
Cl6 0.00025 -0.00003 0.00059
Cl7 0.00299 -0.00152 0.00037
Cl8 0.00031 -0.00008 0.00044
Cl9 0.00120 -0.00114 0.00148
Cl10 -0.00730 0.00800 0.00020
Cl11 -0.00483 -0.00508 0.00354
Cl12 -0.00017 0.00075 -0.00055
Cl13 -0.00085 -0.00101 0.00028
Cl14 0.00020 0.00021 -0.00094
Cl15 -0.00089 -0.00159 -0.00144
Cl16 -0.00397 -0.00170 -0.00290
Cl17 0.00023 0.00031 0.00088
Cl18 -0.00166 -0.00113 0.00100
Cl19 -0.00529 -0.00482 0.00492
Cl20 -0.00530 0.00755 0.00114
Cl21 -0.00134 0.00094 0.00087
Cl22 -0.00504 -0.00066 -0.00220
Cl23 0.00047 -0.00066 0.00021
Cl24 0.00090 0.00083 0.00052
Cu1 -0.00161 0.00057 0.00069
Cu2 -0.00391 -0.00131 -0.00095
Cu3 0.00043 -0.00176 -0.00104
Cu4 0.00161 -0.00068 0.00176
Ag1 -0.00160 0.00046 0.00118
Ag2 0.00264 0.00002 -0.00046

Na11 moved by 0.00001 0.01500 0.00000
Li1 -0.00106 -0.00114 -0.00067
Li2 0.00002 0.00010 0.00051
Li3 0.00002 0.00036 -0.00053
Li4 0.00085 0.00410 -0.00182
Li5 -0.00019 0.00154 -0.00030
Na1 -0.00039 0.00130 0.00008
Na2 -0.00138 -0.00199 -0.00150
Na3 -0.00055 -0.00077 0.00005
Na4 0.00110 0.00065 -0.00143
Na5 -0.00067 0.00165 0.00004
Na6 0.00095 0.00030 -0.00049
Na7 0.00103 0.00127 -0.00007
Na8 -0.00066 -0.00064 -0.00188
Na9 0.00209 0.00128 0.00123
Na10 0.00054 0.00176 0.00189
Na11 0.00095 -0.04350 0.00435
Na12 -0.00034 0.00112 -0.00049
Na13 -0.00002 0.00089 -0.00001
Cl1 -0.00055 0.00030 0.00033
Cl2 -0.00014 0.00001 0.00010
Cl3 -0.00081 -0.00077 0.00002
Cl4 -0.00180 -0.00062 0.00157
Cl5 -0.00149 0.00008 0.00010
Cl6 -0.00085 -0.00088 0.00078
Cl7 0.00065 -0.00023 0.00045
Cl8 -0.00047 -0.00065 0.00040
Cl9 0.00111 -0.00286 0.00121
Cl10 -0.00807 0.01205 0.00048
Cl11 0.00519 0.00734 -0.00620
Cl12 -0.00043 -0.00108 0.00011
Cl13 0.00002 0.00029 -0.00030
Cl14 0.00015 -0.00034 -0.00053
Cl15 -0.00051 -0.00138 -0.00113
Cl16 0.00089 0.00226 0.00078
Cl17 0.00100 0.00093 0.00031
Cl18 -0.00151 -0.00241 0.00148
Cl19 0.00286 0.00776 -0.00603
Cl20 -0.00438 0.00961 0.00124
Cl21 -0.00114 -0.00054 0.00087
Cl22 0.00206 0.00336 0.00245
Cl23 0.00185 -0.00076 0.00104
Cl24 0.00105 0.00021 0.00073
Cu1 -0.00029 -0.00177 0.00043
Cu2 0.00251 -0.00017 -0.00159
Cu3 -0.00131 0.00117 -0.00195
Cu4 0.00203 -0.00029 0.00154
Ag1 -0.00026 -0.00119 0.00093
Ag2 0.00039 0.00228 0.00142

Na11 moved by -0.00001 -0.01500 0.00000
Li1 -0.00024 0.00083 0.00151
Li2 -0.00051 0.00067 -0.00118
Li3 0.00023 0.00015 -0.00055
Li4 0.00043 -0.00223 -0.00012
Li5 -0.00032 0.00042 -0.00013
Na1 0.00026 -0.00166 -0.00002
Na2 0.00167 -0.00024 0.00098
Na3 0.00076 0.00170 0.00078
Na4 -0.00021 -0.00042 -0.00012
Na5 0.00054 -0.00147 -0.00059
Na6 -0.00065 -0.00076 0.00104
Na7 0.00045 0.00155 -0.00132
Na8 0.00130 0.00163 0.00073
Na9 -0.00141 -0.00028 0.00007
Na10 0.00013 -0.00183 -0.00203
Na11 -0.00183 0.04346 -0.00461
Na12 -0.00040 -0.00024 -0.00028
Na13 0.00002 -0.00045 0.00058
Cl1 -0.00055 0.00101 0.00109
Cl2 0.00039 -0.00098 0.00032
Cl3 -0.00096 0.00016 -0.00020
Cl4 -0.00056 -0.00164 0.00084
Cl5 -0.00204 0.00098 0.00090
Cl6 -0.00058 0.00047 0.00044
Cl7 0.00000 -0.00257 -0.00060
Cl8 -0.00042 0.00067 0.00008
Cl9 0.00132 0.00047 0.00102
Cl10 0.00823 -0.01246 -0.00080
Cl11 -0.00461 -0.00772 0.00491
Cl12 -0.00021 0.00207 -0.00017
Cl13 -0.00043 -0.00174 0.00154
Cl14 0.00036 0.00008 -0.00119
Cl15 -0.00114 -0.00119 -0.00215
Cl16 -0.00093 -0.00354 -0.00144
Cl17 0.00076 0.00001 0.00181
Cl18 -0.00144 -0.00019 0.00129
Cl19 -0.00434 -0.00792 0.00696
Cl20 0.00652 -0.00758 -0.00321
Cl21 -0.00035 0.00270 0.00071
Cl22 -0.00177 -0.00238 -0.00064
Cl23 0.00068 0.00013 -0.00030
Cl24 0.00110 0.00071 0.00024
Cu1 0.00089 0.00283 -0.00067
Cu2 -0.00272 0.00006 -0.00232
Cu3 -0.00048 -0.00311 -0.00069
Cu4 0.00196 -0.00100 0.00179
Ag1 0.00135 0.00220 -0.00101
Ag2 -0.00024 -0.00138 -0.00335

Na11 moved by 0.00002 0.00218 0.01484
Li1 -0.00064 -0.00085 0.00315
Li2 0.00013 0.00041 0.00144
Li3 0.00010 0.00038 0.00024
Li4 0.00148 0.00031 -0.00218
Li5 -0.00032 0.00115 -0.00006
Na1 -0.00022 0.00044 -0.00038
Na2 0.00157 -0.00244 -0.00102
Na3 -0.00014 -0.00041 0.00421
Na4 -0.00004 -0.00024 -0.00004
Na5 -0.00040 0.00038 -0.00056
Na6 -0.00034 -0.00049 0.00093
Na7 0.00132 0.00173 0.00123
Na8 0.00156 -0.00112 -0.00132
Na9 0.00086 0.00138 -0.00136
Na10 -0.00005 0.00247 0.00122
Na11 0.00472 -0.00210 -0.03033
Na12 -0.00016 0.00060 -0.00030
Na13 -0.00008 0.00021 0.00098
Cl1 -0.00067 0.00043 0.00040
Cl2 -0.00001 -0.00030 -0.00041
Cl3 -0.00094 -0.00036 -0.00054
Cl4 -0.00140 -0.00104 0.00082
Cl5 -0.00192 -0.00010 0.00017
Cl6 -0.00009 0.00008 0.00121
Cl7 0.00027 -0.00079 0.00134
Cl8 -0.00004 0.00000 0.00072
Cl9 0.00121 -0.00187 0.00178
Cl10 -0.00258 0.00388 0.00176
Cl11 -0.00328 -0.00481 0.00499
Cl12 -0.00003 0.00086 -0.00056
Cl13 0.00033 -0.00096 -0.00143
Cl14 0.00033 -0.00036 -0.00187
Cl15 -0.00109 -0.00074 -0.00233
Cl16 0.00293 0.00122 0.00549
Cl17 0.00120 0.00030 -0.00051
Cl18 -0.00143 -0.00113 0.00093
Cl19 -0.00374 -0.00527 0.00740
Cl20 -0.00156 0.00475 0.00172
Cl21 -0.00091 0.00063 0.00134
Cl22 0.00328 0.00180 0.00619
Cl23 0.00082 0.00017 -0.00037
Cl24 0.00093 0.00026 -0.00070
Cu1 -0.00102 0.00067 0.00009
Cu2 -0.00034 -0.00003 -0.00525
Cu3 -0.00025 -0.00191 -0.00106
Cu4 0.00189 -0.00057 0.00232
Ag1 -0.00075 0.00062 0.00014
Ag2 -0.00042 0.00276 0.00036

Na11 moved by -0.00002 -0.00218 -0.01484
Li1 -0.00066 0.00057 -0.00234
Li2 -0.00062 0.00035 -0.00211
Li3 0.00015 0.00014 -0.00132
Li4 -0.00019 0.00160 0.00023
Li5 -0.00019 0.00081 -0.00038
Na1 0.00009 -0.00080 0.00044
Na2 -0.00129 0.00021 0.00051
Na3 0.00035 0.00132 -0.00333
Na4 0.00092 0.00047 -0.00151
Na5 0.00027 -0.00020 0.00001
Na6 0.00064 0.00004 -0.00038
Na7 0.00017 0.00109 -0.00261
Na8 -0.00092 0.00210 0.00017
Na9 -0.00021 -0.00037 0.00263
Na10 0.00071 -0.00251 -0.00138
Na11 -0.00532 0.00167 0.02977
Na12 -0.00057 0.00027 -0.00046
Na13 0.00009 0.00023 -0.00041
Cl1 -0.00043 0.00089 0.00102
Cl2 0.00026 -0.00067 0.00083
Cl3 -0.00082 -0.00025 0.00036
Cl4 -0.00096 -0.00122 0.00159
Cl5 -0.00161 0.00115 0.00083
Cl6 -0.00134 -0.00048 0.00001
Cl7 0.00038 -0.00202 -0.00149
Cl8 -0.00085 0.00002 -0.00024
Cl9 0.00123 -0.00052 0.00046
Cl10 0.00213 -0.00359 -0.00193
Cl11 0.00370 0.00431 -0.00600
Cl12 -0.00061 0.00013 0.00050
Cl13 -0.00076 -0.00048 0.00269
Cl14 0.00018 0.00009 0.00015
Cl15 -0.00056 -0.00182 -0.00095
Cl16 -0.00264 -0.00232 -0.00574
Cl17 0.00057 0.00064 0.00263
Cl18 -0.00152 -0.00147 0.00185
Cl19 0.00235 0.00511 -0.00666
Cl20 0.00404 -0.00299 -0.00388
Cl21 -0.00059 0.00153 0.00025
Cl22 -0.00324 -0.00096 -0.00460
Cl23 0.00170 -0.00081 0.00111
Cl24 0.00123 0.00067 0.00167
Cu1 0.00162 0.00040 -0.00033
Cu2 0.00015 -0.00007 0.00135
Cu3 -0.00155 -0.00003 -0.00157
Cu4 0.00210 -0.00072 0.00101
Ag1 0.00184 0.00038 -0.00021
Ag2 0.00058 -0.00188 -0.00227

Na12 moved by 0.01500 0.00000 0.00000
Li1 0.00052 -0.00098 0.00005
Li2 -0.00261 0.00068 0.00023
Li3 -0.00193 0.00071 -0.00100
Li4 0.00175 0.00167 0.00013
Li5 0.00098 0.00144 0.00054
Na1 -0.00220 -0.00067 -0.00024
Na2 -0.00186 -0.00067 0.00032
Na3 0.00110 0.00083 -0.00016
Na4 -0.00145 -0.00049 -0.00096
Na5 0.00291 -0.00076 -0.00213
Na6 0.00279 0.00144 0.00063
Na7 0.00114 0.00138 -0.00056
Na8 0.00059 0.00035 -0.00047
Na9 0.00148 0.00102 0.00009
Na10 0.00066 -0.00018 -0.00006
Na11 -0.00015 -0.00016 0.00008
Na12 -0.03627 -0.00127 0.00626
Na13 0.00276 -0.00031 -0.00161
Cl1 0.00479 -0.00437 0.00082
Cl2 0.00073 -0.00058 0.00000
Cl3 0.00201 0.00120 0.00202
Cl4 -0.00055 -0.00106 0.00103
Cl5 -0.00164 -0.00007 0.00047
Cl6 -0.00020 0.00028 0.00101
Cl7 0.00056 -0.00168 0.00026
Cl8 0.00559 0.00379 -0.00427
Cl9 0.00008 -0.00111 0.00089
Cl10 -0.00120 -0.00011 -0.00008
Cl11 -0.00087 -0.00039 -0.00055
Cl12 -0.00313 0.00041 0.00038
Cl13 -0.00137 -0.00068 0.00056
Cl14 -0.00073 -0.00031 -0.00063
Cl15 -0.00177 -0.00122 -0.00155
Cl16 -0.00033 -0.00065 -0.00034
Cl17 0.00109 0.00056 0.00162
Cl18 -0.00094 -0.00110 0.00149
Cl19 -0.00040 -0.00025 0.00049
Cl20 0.00187 0.00098 -0.00118
Cl21 0.00332 0.00139 0.00505
Cl22 0.00099 -0.00003 0.00053
Cl23 0.00514 -0.00419 -0.00117
Cl24 0.00730 0.00531 -0.00577
Cu1 -0.00030 0.00064 -0.00024
Cu2 -0.00094 -0.00014 -0.00176
Cu3 0.00166 -0.00154 -0.00111
Cu4 0.00459 -0.00071 0.00207
Ag1 0.00190 -0.00072 -0.00063
Ag2 0.00258 0.00233 -0.00060

Na12 moved by -0.01500 0.00000 0.00000
Li1 -0.00183 0.00068 0.00079
Li2 0.00213 0.00008 -0.00091
Li3 0.00219 -0.00020 -0.00007
Li4 -0.00047 0.00024 -0.00208
Li5 -0.00149 0.00052 -0.00097
Na1 0.00208 0.00032 0.00028
Na2 0.00215 -0.00154 -0.00084
Na3 -0.00090 0.00010 0.00099
Na4 0.00233 0.00072 -0.00057
Na5 -0.00306 0.00096 0.00161
Na6 -0.00251 -0.00193 -0.00009
Na7 0.00034 0.00144 -0.00082
Na8 0.00005 0.00063 -0.00067
Na9 -0.00082 -0.00001 0.00119
Na10 0.00001 0.00011 -0.00011
Na11 -0.00052 -0.00021 -0.00032
Na12 0.03559 0.00204 -0.00706
Na13 -0.00274 0.00074 0.00214
Cl1 -0.00614 0.00604 0.00057
Cl2 -0.00048 -0.00039 0.00042
Cl3 -0.00389 -0.00188 -0.00236
Cl4 -0.00181 -0.00121 0.00138
Cl5 -0.00188 0.00112 0.00053
Cl6 -0.00124 -0.00068 0.00021
Cl7 0.00009 -0.00112 -0.00041
Cl8 -0.00667 -0.00401 0.00502
Cl9 0.00235 -0.00128 0.00134
Cl10 0.00076 0.00039 -0.00012
Cl11 0.00116 -0.00030 -0.00038
Cl12 0.00249 0.00057 -0.00044
Cl13 0.00096 -0.00076 0.00068
Cl14 0.00124 0.00005 -0.00108
Cl15 0.00013 -0.00135 -0.00173
Cl16 0.00027 -0.00062 -0.00035
Cl17 0.00067 0.00039 0.00050
Cl18 -0.00201 -0.00150 0.00128
Cl19 -0.00083 0.00033 0.00010
Cl20 0.00068 0.00071 -0.00097
Cl21 -0.00459 0.00079 -0.00318
Cl22 -0.00064 0.00101 0.00132
Cl23 -0.00249 0.00333 0.00185
Cl24 -0.00501 -0.00415 0.00647
Cu1 0.00090 0.00043 0.00000
Cu2 0.00074 0.00003 -0.00215
Cu3 -0.00345 -0.00041 -0.00151
Cu4 -0.00060 -0.00057 0.00125
Ag1 -0.00081 0.00172 0.00055
Ag2 -0.00241 -0.00140 -0.00130

Na12 moved by 0.00001 0.01500 0.00000
Li1 -0.00180 0.00199 0.00078
Li2 -0.00018 0.00366 -0.00153
Li3 0.00056 0.00161 0.00114
Li4 0.00063 0.00047 -0.00082
Li5 0.00018 0.00081 0.00026
Na1 -0.00064 -0.00102 -0.00088
Na2 0.00023 0.00271 -0.00172
Na3 0.00060 0.00126 -0.00028
Na4 -0.00016 -0.00110 -0.00154
Na5 -0.00064 -0.00181 0.00070
Na6 0.00194 0.00047 0.00087
Na7 0.00080 0.00214 -0.00086
Na8 0.00025 0.00060 -0.00058
Na9 0.00086 0.00128 -0.00011
Na10 0.00033 0.00015 0.00001
Na11 -0.00014 0.00050 -0.00005
Na12 -0.00200 -0.03281 0.00965
Na13 -0.00060 -0.00190 0.00105
Cl1 -0.00573 0.00871 0.00035
Cl2 -0.00042 -0.00248 0.00020
Cl3 -0.00047 0.00266 0.00092
Cl4 -0.00107 -0.00164 0.00175
Cl5 -0.00171 0.00012 0.00069
Cl6 -0.00052 0.00028 -0.00008
Cl7 0.00046 -0.00222 -0.00005
Cl8 0.00334 0.00554 -0.00384
Cl9 0.00086 -0.00074 0.00123
Cl10 -0.00002 0.00024 -0.00044
Cl11 0.00060 -0.00096 -0.00001
Cl12 -0.00018 0.00209 -0.00040
Cl13 -0.00003 -0.00174 0.00089
Cl14 0.00060 -0.00037 -0.00122
Cl15 -0.00143 -0.00052 -0.00171
Cl16 -0.00002 -0.00102 -0.00017
Cl17 0.00087 -0.00098 0.00084
Cl18 -0.00128 -0.00076 0.00078
Cl19 -0.00058 0.00003 0.00053
Cl20 0.00145 0.00030 -0.00072
Cl21 -0.00006 0.00291 0.00139
Cl22 -0.00015 -0.00128 0.00039
Cl23 -0.00131 0.00665 0.00217
Cl24 0.00595 0.00715 -0.00597
Cu1 0.00045 0.00112 -0.00020
Cu2 -0.00041 0.00016 -0.00148
Cu3 -0.00270 -0.00225 -0.00314
Cu4 0.00150 -0.00325 0.00067
Ag1 -0.00007 0.00246 0.00049
Ag2 0.00190 0.00076 0.00002

Na12 moved by -0.00001 -0.01500 0.00000
Li1 0.00050 -0.00229 0.00006
Li2 -0.00031 -0.00286 0.00083
Li3 -0.00031 -0.00110 -0.00224
Li4 0.00065 0.00143 -0.00114
Li5 -0.00069 0.00116 -0.00068
Na1 0.00052 0.00068 0.00092
Na2 0.00005 -0.00498 0.00122
Na3 -0.00040 -0.00034 0.00112
Na4 0.00105 0.00133 0.00000
Na5 0.00052 0.00198 -0.00125
Na6 -0.00165 -0.00092 -0.00032
Na7 0.00068 0.00069 -0.00053
Na8 0.00038 0.00037 -0.00057
Na9 -0.00020 -0.00028 0.00139
Na10 0.00034 -0.00021 -0.00019
Na11 -0.00053 -0.00086 -0.00019
Na12 0.00133 0.03377 -0.01008
Na13 0.00060 0.00234 -0.00048
Cl1 0.00420 -0.00697 0.00103
Cl2 0.00068 0.00152 0.00022
Cl3 -0.00133 -0.00326 -0.00113
Cl4 -0.00129 -0.00063 0.00065
Cl5 -0.00181 0.00092 0.00031
Cl6 -0.00091 -0.00068 0.00129
Cl7 0.00019 -0.00059 -0.00011
Cl8 -0.00443 -0.00564 0.00453
Cl9 0.00158 -0.00165 0.00101
Cl10 -0.00042 0.00004 0.00024
Cl11 -0.00032 0.00027 -0.00093
Cl12 -0.00046 -0.00110 0.00034
Cl13 -0.00039 0.00030 0.00035
Cl14 -0.00009 0.00011 -0.00050
Cl15 -0.00021 -0.00205 -0.00157
Cl16 -0.00004 -0.00025 -0.00051
Cl17 0.00089 0.00193 0.00129
Cl18 -0.00168 -0.00184 0.00199
Cl19 -0.00065 0.00005 0.00006
Cl20 0.00110 0.00139 -0.00143
Cl21 -0.00146 -0.00077 0.00015
Cl22 0.00048 0.00225 0.00145
Cl23 0.00422 -0.00779 -0.00156
Cl24 -0.00356 -0.00607 0.00666
Cu1 0.00015 -0.00005 -0.00004
Cu2 0.00021 -0.00028 -0.00241
Cu3 0.00091 0.00033 0.00052
Cu4 0.00250 0.00194 0.00266
Ag1 0.00115 -0.00146 -0.00057
Ag2 -0.00172 0.00014 -0.00192

Na12 moved by 0.00002 0.00218 0.01484
Li1 -0.00105 0.00029 0.00019
Li2 0.00046 -0.00054 -0.00104
Li3 -0.00026 0.00218 0.00041
Li4 0.00117 0.00171 0.00073
Li5 0.00090 0.00158 0.00172
Na1 -0.00007 -0.00103 0.00391
Na2 0.00081 -0.00217 -0.00127
Na3 -0.00037 -0.00008 0.00119
Na4 0.00039 -0.00084 0.00303
Na5 -0.00219 0.00105 0.00005
Na6 0.00063 0.00017 -0.00192
Na7 0.00075 0.00154 -0.00059
Na8 0.00011 0.00062 0.00005
Na9 -0.00021 -0.00007 0.00161
Na10 0.00026 -0.00002 0.00060
Na11 -0.00026 -0.00019 -0.00002
Na12 0.00585 0.00546 -0.03081
Na13 -0.00194 0.00083 0.00081
Cl1 -0.00105 0.00117 0.00238
Cl2 -0.00007 -0.00095 0.00083
Cl3 0.00031 0.00179 0.00471
Cl4 -0.00139 -0.00092 0.00069
Cl5 -0.00180 0.00002 -0.00080
Cl6 -0.00036 -0.00104 -0.00120
Cl7 0.00032 -0.00109 -0.00016
Cl8 -0.00439 -0.00324 0.00641
Cl9 0.00099 -0.00118 0.00005
Cl10 -0.00056 -0.00034 -0.00017
Cl11 0.00081 -0.00029 0.00024
Cl12 -0.00058 0.00028 0.00141
Cl13 0.00016 -0.00046 0.00095
Cl14 -0.00006 -0.00053 -0.00096
Cl15 -0.00118 -0.00087 -0.00211
Cl16 -0.00004 -0.00054 -0.00072
Cl17 0.00086 0.00065 0.00075
Cl18 -0.00097 -0.00169 -0.00041
Cl19 -0.00076 -0.00007 -0.00050
Cl20 0.00115 0.00126 -0.00163
Cl21 0.00213 0.00158 0.00712
Cl22 -0.00005 0.00003 0.00156
Cl23 0.00020 0.00188 0.00321
Cl24 -0.00317 -0.00362 0.00776
Cu1 0.00015 0.00057 0.00045
Cu2 0.00021 0.00041 -0.00180
Cu3 -0.00044 -0.00236 -0.00363
Cu4 0.00367 -0.00258 0.00073
Ag1 0.00059 0.00046 -0.00055
Ag2 0.00037 0.00116 -0.00326

Na12 moved by -0.00002 -0.00218 -0.01484
Li1 -0.00027 -0.00059 0.00065
Li2 -0.00095 0.00130 0.00037
Li3 0.00052 -0.00169 -0.00149
Li4 0.00012 0.00019 -0.00268
Li5 -0.00141 0.00038 -0.00215
Na1 -0.00006 0.00065 -0.00381
Na2 -0.00052 -0.00005 0.00074
Na3 0.00057 0.00101 -0.00035
Na4 0.00049 0.00110 -0.00463
Na5 0.00205 -0.00087 -0.00060
Na6 -0.00032 -0.00063 0.00248
Na7 0.00073 0.00128 -0.00078
Na8 0.00053 0.00036 -0.00119
Na9 0.00087 0.00108 -0.00032
Na10 0.00041 -0.00006 -0.00077
Na11 -0.00041 -0.00018 -0.00023
Na12 -0.00672 -0.00438 0.03012
Na13 0.00196 -0.00039 -0.00023
Cl1 -0.00001 0.00008 -0.00096
Cl2 0.00031 -0.00001 -0.00041
Cl3 -0.00238 -0.00257 -0.00528
Cl4 -0.00098 -0.00135 0.00171
Cl5 -0.00172 0.00104 0.00180
Cl6 -0.00106 0.00062 0.00240
Cl7 0.00033 -0.00171 0.00002
Cl8 0.00330 0.00307 -0.00578
Cl9 0.00144 -0.00120 0.00218
Cl10 0.00012 0.00062 -0.00002
Cl11 -0.00052 -0.00040 -0.00117
Cl12 -0.00007 0.00071 -0.00147
Cl13 -0.00058 -0.00098 0.00029
Cl14 0.00057 0.00026 -0.00076
Cl15 -0.00046 -0.00170 -0.00117
Cl16 -0.00002 -0.00073 0.00004
Cl17 0.00090 0.00029 0.00137
Cl18 -0.00199 -0.00089 0.00318
Cl19 -0.00047 0.00014 0.00108
Cl20 0.00140 0.00043 -0.00051
Cl21 -0.00328 0.00061 -0.00520
Cl22 0.00039 0.00095 0.00029
Cl23 0.00236 -0.00254 -0.00245
Cl24 0.00553 0.00477 -0.00694
Cu1 0.00045 0.00049 -0.00068
Cu2 -0.00041 -0.00051 -0.00211
Cu3 -0.00136 0.00041 0.00098
Cu4 0.00032 0.00130 0.00262
Ag1 0.00050 0.00053 0.00046
Ag2 -0.00022 -0.00026 0.00135

Na13 moved by 0.01500 0.00000 0.00000
Li1 -0.00326 0.00006 0.00131
Li2 0.00107 -0.00045 -0.00058
Li3 0.00240 0.00162 -0.00043
Li4 -0.00113 0.00040 -0.00066
Li5 0.00268 -0.00009 -0.00192
Na1 0.00092 0.00008 0.00078
Na2 0.00099 -0.00073 -0.00080
Na3 -0.00210 0.00061 0.00092
Na4 0.00347 -0.00122 0.00072
Na5 0.00070 0.00031 0.00024
Na6 0.00221 -0.00123 0.00163
Na7 0.00167 0.00090 -0.00080
Na8 0.00118 0.00103 -0.00152
Na9 0.00067 0.00038 0.00051
Na10 -0.00172 0.00049 -0.00049
Na11 -0.00094 -0.00020 -0.00020
Na12 0.00237 -0.00016 -0.00225
Na13 -0.03956 -0.00007 -0.00286
Cl1 -0.00143 0.00064 0.00079
Cl2 -0.00077 -0.00053 0.00009
Cl3 -0.00377 0.00006 -0.00017
Cl4 -0.00206 -0.00119 0.00116
Cl5 -0.00286 0.00047 0.00067
Cl6 -0.00147 -0.00004 0.00055
Cl7 -0.00004 -0.00143 -0.00007
Cl8 -0.00130 0.00019 0.00025
Cl9 0.00172 -0.00088 0.00189
Cl10 -0.00002 -0.00019 -0.00014
Cl11 0.00093 0.00001 -0.00067
Cl12 0.00599 0.00201 0.00607
Cl13 0.00045 -0.00045 0.00012
Cl14 0.00614 -0.00567 -0.00190
Cl15 0.00553 0.00297 -0.00605
Cl16 0.00024 -0.00078 0.00011
Cl17 0.00135 0.00023 0.00073
Cl18 0.00490 0.00105 0.00740
Cl19 -0.00029 0.00059 -0.00019
Cl20 0.00126 0.00056 -0.00113
Cl21 0.00013 0.00137 0.00073
Cl22 0.00001 0.00061 0.00137
Cl23 0.00670 0.00275 -0.00240
Cl24 0.00660 -0.00352 0.00016
Cu1 0.00064 0.00053 -0.00012
Cu2 0.00027 -0.00005 -0.00200
Cu3 -0.00357 -0.00219 -0.00169
Cu4 0.00447 -0.00033 0.00240
Ag1 0.00082 0.00070 0.00007
Ag2 -0.00216 0.00074 -0.00165

Na13 moved by -0.01500 0.00000 0.00000
Li1 0.00195 -0.00035 -0.00048
Li2 -0.00156 0.00121 -0.00009
Li3 -0.00215 -0.00113 -0.00065
Li4 0.00241 0.00150 -0.00128
Li5 -0.00317 0.00203 0.00147
Na1 -0.00104 -0.00043 -0.00072
Na2 -0.00070 -0.00150 0.00028
Na3 0.00231 0.00030 -0.00008
Na4 -0.00261 0.00148 -0.00230
Na5 -0.00083 -0.00013 -0.00079
Na6 -0.00190 0.00076 -0.00106
Na7 -0.00019 0.00193 -0.00058
Na8 -0.00054 -0.00006 0.00038
Na9 -0.00001 0.00062 0.00077
Na10 0.00238 -0.00055 0.00033
Na11 0.00027 -0.00016 -0.00004
Na12 -0.00313 0.00104 0.00152
Na13 0.03943 0.00046 0.00351
Cl1 0.00033 0.00067 0.00063
Cl2 0.00102 -0.00044 0.00032
Cl3 0.00201 -0.00067 -0.00001
Cl4 -0.00031 -0.00108 0.00125
Cl5 -0.00066 0.00058 0.00033
Cl6 0.00003 -0.00036 0.00066
Cl7 0.00068 -0.00137 -0.00008
Cl8 0.00041 -0.00017 0.00023
Cl9 0.00072 -0.00150 0.00035
Cl10 -0.00042 0.00047 -0.00006
Cl11 -0.00065 -0.00070 -0.00026
Cl12 -0.00647 -0.00093 -0.00582
Cl13 -0.00086 -0.00100 0.00112
Cl14 -0.00546 0.00510 0.00013
Cl15 -0.00686 -0.00525 0.00251
Cl16 -0.00030 -0.00049 -0.00080
Cl17 0.00041 0.00071 0.00139
Cl18 -0.00804 -0.00379 -0.00497
Cl19 -0.00094 -0.00051 0.00078
Cl20 0.00129 0.00113 -0.00102
Cl21 -0.00163 0.00079 0.00085
Cl22 0.00033 0.00037 0.00048
Cl23 -0.00431 -0.00358 0.00334
Cl24 -0.00462 0.00475 0.00087
Cu1 -0.00004 0.00053 -0.00012
Cu2 -0.00047 -0.00006 -0.00191
Cu3 0.00178 0.00026 -0.00096
Cu4 -0.00046 -0.00094 0.00093
Ag1 0.00027 0.00030 -0.00014
Ag2 0.00232 0.00016 -0.00026

Na13 moved by 0.00001 0.01500 0.00000
Li1 -0.00034 0.00391 -0.00119
Li2 -0.00103 0.00261 -0.00032
Li3 0.00162 0.00089 -0.00015
Li4 0.00024 -0.00023 -0.00099
Li5 -0.00162 -0.00143 0.00095
Na1 0.00019 -0.00024 0.00059
Na2 0.00066 -0.00030 -0.00100
Na3 0.00034 0.00468 -0.00112
Na4 -0.00067 -0.00107 -0.00218
Na5 0.00003 -0.00021 0.00024
Na6 -0.00109 -0.00111 -0.00109
Na7 0.00004 0.00323 -0.00054
Na8 0.00064 0.00113 -0.00132
Na9 0.00018 0.00072 0.00073
Na10 0.00082 0.00183 0.00217
Na11 -0.00016 0.00049 -0.00023
Na12 -0.00088 -0.00169 0.00054
Na13 -0.00029 -0.03784 -0.00150
Cl1 0.00008 0.00061 0.00040
Cl2 0.00018 -0.00134 0.00054
Cl3 -0.00124 0.00141 -0.00010
Cl4 -0.00109 -0.00190 0.00157
Cl5 -0.00130 0.00027 0.00007
Cl6 -0.00095 0.00027 0.00063
Cl7 0.00042 -0.00168 0.00006
Cl8 -0.00084 0.00045 0.00028
Cl9 0.00157 -0.00038 0.00029
Cl10 -0.00027 0.00010 0.00001
Cl11 0.00063 -0.00050 0.00028
Cl12 0.00178 0.00287 0.00245
Cl13 -0.00070 -0.00270 0.00085
Cl14 -0.00473 0.00912 0.00025
Cl15 0.00269 0.00382 -0.00504
Cl16 0.00001 -0.00179 -0.00043
Cl17 0.00025 -0.00169 0.00106
Cl18 0.00097 0.00204 0.00472
Cl19 -0.00002 -0.00008 0.00127
Cl20 0.00119 0.00041 -0.00110
Cl21 -0.00040 0.00201 0.00015
Cl22 0.00037 -0.00052 0.00072
Cl23 0.00471 0.00492 -0.00243
Cl24 -0.00428 0.00847 0.00102
Cu1 0.00037 0.00114 -0.00017
Cu2 -0.00051 -0.00002 -0.00209
Cu3 -0.00233 -0.00240 -0.00257
Cu4 0.00332 -0.00125 0.00249
Ag1 0.00062 0.00119 -0.00010
Ag2 0.00085 0.00179 0.00128

Na13 moved by -0.00001 -0.01500 0.00000
Li1 -0.00097 -0.00426 0.00205
Li2 0.00054 -0.00185 -0.00035
Li3 -0.00137 -0.00037 -0.00094
Li4 0.00104 0.00213 -0.00095
Li5 0.00110 0.00341 -0.00138
Na1 -0.00031 -0.00011 -0.00052
Na2 -0.00036 -0.00193 0.00048
Na3 -0.00013 -0.00369 0.00192
Na4 0.00155 0.00130 0.00063
Na5 -0.00016 0.00038 -0.00079
Na6 0.00140 0.00066 0.00164
Na7 0.00145 -0.00041 -0.00084
Na8 -0.00001 -0.00015 0.00018
Na9 0.00048 0.00029 0.00055
Na10 -0.00015 -0.00192 -0.00238
Na11 -0.00051 -0.00085 -0.00001
Na12 0.00015 0.00255 -0.00131
Na13 0.00027 0.03841 0.00204
Cl1 -0.00117 0.00070 0.00102
Cl2 0.00006 0.00037 -0.00012
Cl3 -0.00053 -0.00202 -0.00007
Cl4 -0.00127 -0.00037 0.00084
Cl5 -0.00223 0.00078 0.00093
Cl6 -0.00048 -0.00067 0.00058
Cl7 0.00023 -0.00113 -0.00021
Cl8 -0.00005 -0.00043 0.00021
Cl9 0.00087 -0.00201 0.00195
Cl10 -0.00018 0.00018 -0.00022
Cl11 -0.00034 -0.00019 -0.00122
Cl12 -0.00243 -0.00192 -0.00251
Cl13 0.00028 0.00126 0.00038
Cl14 0.00573 -0.01000 -0.00207
Cl15 -0.00412 -0.00627 0.00161
Cl16 -0.00007 0.00052 -0.00026
Cl17 0.00152 0.00264 0.00107
Cl18 -0.00395 -0.00461 -0.00199
Cl19 -0.00121 0.00016 -0.00067
Cl20 0.00136 0.00128 -0.00104
Cl21 -0.00109 0.00015 0.00143
Cl22 -0.00002 0.00151 0.00113
Cl23 -0.00238 -0.00571 0.00338
Cl24 0.00598 -0.00701 0.00007
Cu1 0.00023 -0.00007 -0.00007
Cu2 0.00031 -0.00009 -0.00182
Cu3 0.00054 0.00048 -0.00008
Cu4 0.00067 -0.00005 0.00084
Ag1 0.00047 -0.00019 0.00002
Ag2 -0.00068 -0.00089 -0.00316

Na13 moved by 0.00002 0.00218 0.01484
Li1 0.00025 -0.00091 -0.00096
Li2 -0.00045 0.00100 -0.00055
Li3 0.00077 0.00111 -0.00287
Li4 0.00038 0.00030 0.00260
Li5 -0.00202 0.00151 0.00007
Na1 0.00053 0.00019 0.00192
Na2 -0.00035 -0.00159 0.00045
Na3 0.00061 -0.00038 -0.00057
Na4 0.00190 -0.00156 -0.00149
Na5 0.00054 0.00041 0.00118
Na6 0.00108 -0.00140 -0.00058
Na7 0.00054 0.00183 -0.00100
Na8 0.00012 0.00016 0.00011
Na9 0.00035 0.00072 0.00144
Na10 -0.00009 0.00260 0.00116
Na11 -0.00056 -0.00038 0.00060
Na12 -0.00230 0.00089 0.00016
Na13 -0.00320 -0.00699 -0.03544
Cl1 -0.00093 0.00003 0.00090
Cl2 0.00054 -0.00042 0.00066
Cl3 -0.00078 -0.00020 0.00118
Cl4 -0.00090 -0.00111 0.00151
Cl5 -0.00212 0.00001 0.00042
Cl6 -0.00100 0.00006 -0.00010
Cl7 0.00020 -0.00133 -0.00045
Cl8 -0.00056 0.00013 -0.00044
Cl9 0.00202 -0.00174 -0.00088
Cl10 -0.00037 -0.00005 -0.00114
Cl11 -0.00020 0.00032 -0.00092
Cl12 0.00640 0.00282 0.01026
Cl13 -0.00049 -0.00131 0.00134
Cl14 -0.00139 0.00216 0.00158
Cl15 -0.00344 -0.00339 0.00253
Cl16 0.00000 -0.00065 -0.00067
Cl17 0.00068 -0.00017 0.00204
Cl18 0.00468 0.00222 0.01117
Cl19 -0.00120 0.00111 -0.00059
Cl20 0.00129 0.00066 -0.00183
Cl21 -0.00046 0.00085 -0.00109
Cl22 0.00035 0.00051 0.00039
Cl23 -0.00214 -0.00315 0.00497
Cl24 -0.00092 0.00306 0.00290
Cu1 0.00038 0.00055 -0.00004
Cu2 0.00008 -0.00026 -0.00123
Cu3 -0.00118 -0.00197 0.00213
Cu4 0.00303 0.00040 -0.00110
Ag1 0.00067 0.00061 0.00007
Ag2 -0.00030 0.00272 0.00016

Na13 moved by -0.00002 -0.00218 -0.01484
Li1 -0.00155 0.00062 0.00179
Li2 -0.00004 -0.00024 -0.00013
Li3 -0.00052 -0.00060 0.00180
Li4 0.00090 0.00162 -0.00459
Li5 0.00152 0.00045 -0.00048
Na1 -0.00066 -0.00054 -0.00186
Na2 0.00065 -0.00063 -0.00097
Na3 -0.00040 0.00129 0.00142
Na4 -0.00102 0.00180 -0.00005
Na5 -0.00066 -0.00022 -0.00174
Na6 -0.00078 0.00094 0.00111
Na7 0.00094 0.00100 -0.00038
Na8 0.00052 0.00082 -0.00125
Na9 0.00031 0.00028 -0.00016
Na10 0.00076 -0.00270 -0.00133
Na11 -0.00010 0.00001 -0.00085
Na12 0.00155 -0.00001 -0.00093
Na13 0.00332 0.00759 0.03588
Cl1 -0.00017 0.00127 0.00053
Cl2 -0.00029 -0.00055 -0.00024
Cl3 -0.00098 -0.00041 -0.00136
Cl4 -0.00146 -0.00116 0.00089
Cl5 -0.00140 0.00104 0.00058
Cl6 -0.00043 -0.00046 0.00132
Cl7 0.00045 -0.00147 0.00030
Cl8 -0.00033 -0.00011 0.00092
Cl9 0.00040 -0.00064 0.00312
Cl10 -0.00008 0.00033 0.00094
Cl11 0.00049 -0.00101 0.00000
Cl12 -0.00653 -0.00164 -0.00972
Cl13 0.00008 -0.00014 -0.00010
Cl14 0.00191 -0.00241 -0.00327
Cl15 0.00190 0.00090 -0.00584
Cl16 -0.00006 -0.00062 -0.00002
Cl17 0.00108 0.00112 0.00008
Cl18 -0.00818 -0.00510 -0.00900
Cl19 -0.00003 -0.00105 0.00119
Cl20 0.00126 0.00102 -0.00032
Cl21 -0.00103 0.00130 0.00267
Cl22 -0.00001 0.00047 0.00147
Cl23 0.00453 0.00237 -0.00413
Cl24 0.00305 -0.00211 -0.00195
Cu1 0.00021 0.00052 -0.00020
Cu2 -0.00028 0.00014 -0.00268
Cu3 -0.00062 0.00001 -0.00470
Cu4 0.00096 -0.00169 0.00442
Ag1 0.00042 0.00040 -0.00015
Ag2 0.00046 -0.00179 -0.00207

Cl1 moved by 0.01500 0.00000 0.00000
Li1 -0.00151 0.00046 0.00046
Li2 0.00077 -0.00094 0.00017
Li3 0.00017 0.00031 -0.00058
Li4 0.00006 0.00072 -0.00072
Li5 0.00018 0.00109 -0.00006
Na1 -0.00011 -0.00003 -0.00007
Na2 0.00033 -0.00146 -0.00035
Na3 -0.00085 -0.00028 0.00034
Na4 0.00067 0.00046 -0.00004
Na5 0.00285 0.00123 -0.00209
Na6 0.00086 -0.00047 0.00007
Na7 0.00138 0.00172 -0.00113
Na8 0.00080 0.00053 -0.00026
Na9 0.00060 0.00057 0.00072
Na10 0.00004 -0.00003 -0.00006
Na11 -0.00112 -0.00018 -0.00025
Na12 0.00521 -0.00470 -0.00017
Na13 -0.00088 0.00085 -0.00019
Cl1 -0.06124 -0.00769 -0.01724
Cl2 -0.00132 -0.00031 0.00076
Cl3 -0.00246 0.00037 0.00017
Cl4 -0.00185 -0.00089 0.00002
Cl5 -0.00189 0.00051 0.00049
Cl6 -0.00110 -0.00026 0.00107
Cl7 -0.00025 -0.00217 -0.00090
Cl8 -0.00118 -0.00043 0.00054
Cl9 0.00122 -0.00102 0.00094
Cl10 0.00206 0.00024 -0.00229
Cl11 0.00022 0.00026 -0.00083
Cl12 0.00949 0.00800 -0.00297
Cl13 0.00609 -0.00352 0.00323
Cl14 0.00017 -0.00027 -0.00062
Cl15 -0.00059 0.00098 -0.00062
Cl16 -0.00001 -0.00063 -0.00032
Cl17 0.00167 0.00084 0.00093
Cl18 -0.00136 -0.00150 0.00126
Cl19 -0.00026 0.00000 0.00008
Cl20 0.00131 0.00097 -0.00103
Cl21 0.00049 0.00068 0.00074
Cl22 0.00359 0.00285 0.00292
Cl23 0.00197 -0.00042 0.00055
Cl24 0.00847 -0.00086 -0.00257
Cu1 0.00025 0.00035 -0.00002
Cu2 0.00028 -0.00029 -0.00261
Cu3 -0.00223 -0.00173 -0.00027
Cu4 0.02742 0.01245 0.02894
Ag1 0.00438 -0.00690 -0.00494
Ag2 -0.00273 0.00056 -0.00124

Cl1 moved by -0.01500 0.00000 0.00000
Li1 0.00020 -0.00077 0.00038
Li2 -0.00111 0.00185 -0.00093
Li3 0.00010 0.00019 -0.00050
Li4 0.00122 0.00119 -0.00123
Li5 -0.00070 0.00086 -0.00038
Na1 0.00000 -0.00032 0.00012
Na2 -0.00003 -0.00078 -0.00017
Na3 0.00104 0.00120 0.00050
Na4 0.00023 -0.00021 -0.00151
Na5 -0.00301 -0.00111 0.00164
Na6 -0.00057 0.00001 0.00048
Na7 0.00010 0.00110 -0.00026
Na8 -0.00016 0.00045 -0.00088
Na9 0.00005 0.00044 0.00057
Na10 0.00062 -0.00005 -0.00011
Na11 0.00045 -0.00019 0.00000
Na12 -0.00571 0.00523 -0.00057
Na13 0.00088 -0.00040 0.00076
Cl1 0.06074 0.01006 0.02003
Cl2 0.00156 -0.00067 -0.00033
Cl3 0.00063 -0.00089 -0.00031
Cl4 -0.00053 -0.00138 0.00240
Cl5 -0.00163 0.00055 0.00051
Cl6 -0.00034 -0.00015 0.00015
Cl7 0.00088 -0.00064 0.00073
Cl8 0.00029 0.00046 -0.00007
Cl9 0.00121 -0.00137 0.00130
Cl10 -0.00253 0.00004 0.00212
Cl11 0.00009 -0.00097 -0.00010
Cl12 -0.01028 -0.00716 0.00294
Cl13 -0.00661 0.00214 -0.00205
Cl14 0.00035 0.00001 -0.00110
Cl15 -0.00105 -0.00357 -0.00274
Cl16 -0.00005 -0.00064 -0.00036
Cl17 0.00009 0.00012 0.00119
Cl18 -0.00160 -0.00109 0.00152
Cl19 -0.00098 0.00008 0.00051
Cl20 0.00123 0.00072 -0.00111
Cl21 -0.00200 0.00149 0.00086
Cl22 -0.00316 -0.00179 -0.00101
Cl23 0.00055 -0.00021 0.00018
Cl24 -0.00613 0.00174 0.00343
Cu1 0.00035 0.00071 -0.00022
Cu2 -0.00047 0.00018 -0.00131
Cu3 0.00044 -0.00019 -0.00238
Cu4 -0.02420 -0.01483 -0.02704
Ag1 -0.00333 0.00822 0.00501
Ag2 0.00288 0.00035 -0.00067

Cl1 moved by 0.00001 0.01500 0.00000
Li1 -0.00050 -0.00133 0.00026
Li2 -0.00052 0.00254 -0.00036
Li3 0.00035 -0.00174 0.00005
Li4 0.00095 0.00172 -0.00090
Li5 -0.00114 0.00076 -0.00081
Na1 0.00019 -0.00033 0.00055
Na2 -0.00014 -0.00251 -0.00065
Na3 0.00029 0.00100 0.00058
Na4 0.00101 0.00094 -0.00161
Na5 0.00032 0.00275 -0.00101
Na6 0.00007 -0.00223 0.00012
Na7 0.00112 0.00086 0.00039
Na8 0.00034 0.00094 -0.00093
Na9 0.00019 -0.00041 0.00099
Na10 0.00026 -0.00049 0.00008
Na11 -0.00040 -0.00054 -0.00030
Na12 -0.00535 0.00807 -0.00095
Na13 -0.00001 0.00017 -0.00034
Cl1 -0.00900 -0.06303 -0.02565
Cl2 0.00198 0.00797 -0.00261
Cl3 -0.00404 0.01081 0.00622
Cl4 -0.00106 -0.00155 -0.00023
Cl5 -0.00175 0.00165 0.00068
Cl6 -0.00087 -0.00115 0.00040
Cl7 0.00111 0.00107 0.00296
Cl8 -0.00052 0.00355 -0.00149
Cl9 0.00136 -0.00129 0.00080
Cl10 -0.00166 -0.00102 0.00118
Cl11 0.00005 0.00080 -0.00064
Cl12 0.00854 0.00540 -0.00258
Cl13 -0.00565 0.00000 -0.00234
Cl14 0.00039 0.00061 -0.00089
Cl15 -0.00154 -0.00171 -0.00352
Cl16 -0.00010 -0.00042 -0.00047
Cl17 0.00096 0.00105 0.00058
Cl18 -0.00184 -0.00119 0.00157
Cl19 -0.00074 -0.00025 0.00052
Cl20 0.00139 0.00139 -0.00118
Cl21 -0.00072 0.00065 0.00005
Cl22 0.00235 0.00133 0.00219
Cl23 0.00131 0.00074 0.00049
Cl24 -0.00030 -0.00092 0.00120
Cu1 -0.00005 0.00009 -0.00039
Cu2 -0.00012 0.00069 -0.00245
Cu3 -0.00166 -0.00200 -0.00036
Cu4 0.02093 0.01291 0.02499
Ag1 -0.00579 0.01133 0.00664
Ag2 0.00002 0.00230 -0.00083

Cl1 moved by -0.00001 -0.01500 0.00000
Li1 -0.00081 0.00103 0.00057
Li2 0.00017 -0.00165 -0.00039
Li3 -0.00011 0.00226 -0.00111
Li4 0.00032 0.00019 -0.00105
Li5 0.00065 0.00119 0.00039
Na1 -0.00032 -0.00003 -0.00049
Na2 0.00042 0.00028 0.00012
Na3 -0.00010 -0.00007 0.00025
Na4 -0.00013 -0.00071 0.00006
Na5 -0.00050 -0.00261 0.00056
Na6 0.00025 0.00177 0.00043
Na7 0.00037 0.00197 -0.00176
Na8 0.00030 0.00005 -0.00021
Na9 0.00048 0.00141 0.00030
Na10 0.00041 0.00041 -0.00024
Na11 -0.00028 0.00017 0.00006
Na12 0.00506 -0.00762 0.00023
Na13 0.00001 0.00026 0.00091
Cl1 0.00881 0.06418 0.02756
Cl2 -0.00169 -0.00872 0.00296
Cl3 0.00230 -0.01157 -0.00654
Cl4 -0.00130 -0.00074 0.00264
Cl5 -0.00178 -0.00061 0.00032
Cl6 -0.00057 0.00074 0.00081
Cl7 -0.00044 -0.00384 -0.00304
Cl8 -0.00037 -0.00359 0.00202
Cl9 0.00108 -0.00109 0.00143
Cl10 0.00121 0.00130 -0.00138
Cl11 0.00026 -0.00151 -0.00029
Cl12 -0.00926 -0.00443 0.00253
Cl13 0.00515 -0.00145 0.00354
Cl14 0.00012 -0.00087 -0.00083
Cl15 -0.00010 -0.00081 0.00025
Cl16 0.00004 -0.00085 -0.00022
Cl17 0.00080 -0.00010 0.00153
Cl18 -0.00111 -0.00140 0.00120
Cl19 -0.00050 0.00033 0.00007
Cl20 0.00116 0.00029 -0.00096
Cl21 -0.00078 0.00152 0.00154
Cl22 -0.00197 -0.00033 -0.00032
Cl23 0.00123 -0.00137 0.00025
Cl24 0.00242 0.00186 -0.00022
Cu1 0.00065 0.00098 0.00014
Cu2 -0.00009 -0.00080 -0.00146
Cu3 -0.00014 0.00007 -0.00229
Cu4 -0.01774 -0.01447 -0.02253
Ag1 0.00630 -0.00961 -0.00627
Ag2 0.00014 -0.00139 -0.00107

Cl1 moved by 0.00002 0.00218 0.01484
Li1 -0.00066 -0.00026 0.00071
Li2 -0.00013 0.00080 0.00231
Li3 0.00077 -0.00062 -0.00052
Li4 0.00093 0.00134 -0.00159
Li5 -0.00079 0.00080 -0.00111
Na1 -0.00032 0.00019 -0.00054
Na2 -0.00013 -0.00137 0.00009
Na3 0.00016 0.00080 0.00013
Na4 0.00102 -0.00018 -0.00236
Na5 -0.00110 -0.00091 0.00314
Na6 -0.00008 -0.00059 0.00112
Na7 0.00026 0.00211 -0.00078
Na8 0.00019 0.00017 -0.00194
Na9 0.00056 0.00037 0.00023
Na10 0.00040 -0.00007 -0.00033
Na11 -0.00024 -0.00061 -0.00040
Na12 -0.00102 0.00127 0.00126
Na13 0.00008 -0.00010 0.00042
Cl1 -0.01923 -0.03419 -0.05632
Cl2 0.00068 0.00006 -0.00139
Cl3 -0.00347 0.00977 0.00408
Cl4 -0.00313 -0.00349 0.00733
Cl5 -0.00159 0.00075 0.00132
Cl6 -0.00016 -0.00021 0.00346
Cl7 0.00166 0.00066 0.00300
Cl8 -0.00034 -0.00147 0.00024
Cl9 0.00106 -0.00137 0.00167
Cl10 -0.00272 -0.00002 0.00165
Cl11 -0.00004 0.00005 -0.00072
Cl12 0.00190 0.00216 -0.00211
Cl13 -0.00038 -0.00156 -0.00122
Cl14 0.00045 0.00006 -0.00089
Cl15 0.00179 0.00139 -0.00056
Cl16 0.00007 -0.00059 0.00003
Cl17 0.00055 0.00028 0.00101
Cl18 -0.00163 -0.00127 0.00186
Cl19 -0.00093 0.00025 0.00086
Cl20 0.00157 0.00115 -0.00087
Cl21 -0.00036 0.00076 0.00054
Cl22 0.00215 0.00170 0.00115
Cl23 0.00114 -0.00011 -0.00006
Cl24 -0.00235 0.00082 0.00090
Cu1 0.00067 0.00068 -0.00131
Cu2 -0.00066 -0.00023 -0.00230
Cu3 -0.00106 -0.00111 -0.00072
Cu4 0.02783 0.01464 0.03617
Ag1 -0.00359 0.00635 0.00317
Ag2 0.00026 0.00097 0.00015

Cl1 moved by -0.00002 -0.00218 -0.01484
Li1 -0.00065 -0.00004 0.00013
Li2 -0.00032 0.00002 -0.00301
Li3 -0.00051 0.00113 -0.00056
Li4 0.00035 0.00057 -0.00036
Li5 0.00029 0.00116 0.00067
Na1 0.00019 -0.00054 0.00060
Na2 0.00042 -0.00086 -0.00060
Na3 0.00004 0.00013 0.00069
Na4 -0.00015 0.00043 0.00080
Na5 0.00084 0.00095 -0.00348
Na6 0.00039 0.00012 -0.00057
Na7 0.00123 0.00071 -0.00060
Na8 0.00045 0.00081 0.00079
Na9 0.00011 0.00063 0.00106
Na10 0.00027 0.00000 0.00016
Na11 -0.00043 0.00024 0.00016
Na12 0.00023 -0.00033 -0.00201
Na13 -0.00008 0.00053 0.00014
Cl1 0.02043 0.03694 0.05932
Cl2 -0.00044 -0.00104 0.00182
Cl3 0.00172 -0.01052 -0.00429
Cl4 0.00081 0.00128 -0.00507
Cl5 -0.00193 0.00030 -0.00032
Cl6 -0.00126 -0.00020 -0.00217
Cl7 -0.00099 -0.00342 -0.00311
Cl8 -0.00055 0.00149 0.00023
Cl9 0.00138 -0.00102 0.00056
Cl10 0.00223 0.00029 -0.00183
Cl11 0.00034 -0.00074 -0.00022
Cl12 -0.00247 -0.00113 0.00200
Cl13 -0.00002 0.00010 0.00247
Cl14 0.00006 -0.00032 -0.00083
Cl15 -0.00353 -0.00399 -0.00280
Cl16 -0.00013 -0.00068 -0.00072
Cl17 0.00121 0.00066 0.00112
Cl18 -0.00132 -0.00133 0.00091
Cl19 -0.00030 -0.00017 -0.00027
Cl20 0.00098 0.00054 -0.00127
Cl21 -0.00114 0.00140 0.00105
Cl22 -0.00178 -0.00070 0.00069
Cl23 0.00139 -0.00052 0.00079
Cl24 0.00453 0.00010 0.00008
Cu1 -0.00008 0.00038 0.00106
Cu2 0.00044 0.00012 -0.00160
Cu3 -0.00075 -0.00083 -0.00191
Cu4 -0.02588 -0.01746 -0.03438
Ag1 0.00453 -0.00513 -0.00329
Ag2 -0.00011 -0.00005 -0.00204

Cl2 moved by 0.01500 0.00000 0.00000
Li1 -0.00338 0.00018 0.00016
Li2 0.00247 0.00104 -0.00023
Li3 0.00212 -0.00079 0.00046
Li4 0.00025 0.00092 -0.00094
Li5 0.00018 0.00132 -0.00070
Na1 0.00018 -0.00021 0.00009
Na2 0.00589 0.00094 0.00557
Na3 -0.00094 0.00089 -0.00002
Na4 0.00066 0.00014 -0.00077
Na5 -0.00002 -0.00007 -0.00013
Na6 0.00563 -0.00517 -0.00073
Na7 0.00879 0.00420 0.00704
Na8 0.00041 0.00038 -0.00040
Na9 0.00042 0.00074 0.00088
Na10 -0.00064 -0.00059 0.00015
Na11 -0.00108 -0.00045 -0.00022
Na12 0.00024 -0.00011 -0.00050
Na13 -0.00089 0.00028 0.00070
Cl1 -0.00198 0.00251 0.00101
Cl2 -0.04504 -0.00210 -0.00880
Cl3 -0.00208 -0.00016 0.00010
Cl4 -0.00205 -0.00139 0.00052
Cl5 -0.00291 0.00038 0.00059
Cl6 -0.00091 -0.00013 0.00057
Cl7 -0.00210 -0.00180 -0.00369
Cl8 -0.00128 -0.00004 0.00010
Cl9 0.00127 -0.00124 0.00129
Cl10 -0.00002 0.00003 -0.00002
Cl11 0.00190 -0.00120 -0.00103
Cl12 0.00008 0.00047 -0.00007
Cl13 0.00679 0.00224 0.00286
Cl14 0.00369 -0.00166 0.00078
Cl15 -0.00086 -0.00126 -0.00158
Cl16 0.00052 -0.00059 -0.00022
Cl17 0.00983 -0.00145 -0.00435
Cl18 -0.00111 -0.00096 0.00106
Cl19 -0.00046 0.00001 0.00055
Cl20 0.00114 0.00083 -0.00114
Cl21 -0.00063 0.00119 0.00116
Cl22 0.00367 -0.00232 0.00422
Cl23 0.00633 0.00326 0.00141
Cl24 0.00154 0.00024 0.00054
Cu1 0.00099 0.00077 0.00073
Cu2 0.00072 -0.00023 -0.00276
Cu3 -0.00205 -0.00097 -0.00242
Cu4 0.00216 -0.00093 0.00159
Ag1 0.00389 0.00261 -0.00314
Ag2 -0.00131 0.00026 -0.00029

Cl2 moved by -0.01500 0.00000 0.00000
Li1 0.00208 -0.00049 0.00067
Li2 -0.00281 -0.00050 -0.00048
Li3 -0.00175 0.00142 -0.00168
Li4 0.00102 0.00098 -0.00100
Li5 -0.00071 0.00064 0.00027
Na1 -0.00029 -0.00014 -0.00003
Na2 -0.00546 -0.00306 -0.00577
Na3 0.00115 0.00004 0.00086
Na4 0.00023 0.00009 -0.00078
Na5 -0.00012 0.00025 -0.00041
Na6 -0.00552 0.00504 0.00136
Na7 -0.00756 -0.00155 -0.00886
Na8 0.00023 0.00060 -0.00074
Na9 0.00022 0.00027 0.00040
Na10 0.00130 0.00052 -0.00031
Na11 0.00042 0.00008 -0.00003
Na12 -0.00096 0.00099 -0.00027
Na13 0.00090 0.00015 -0.00012
Cl1 0.00090 -0.00117 0.00041
Cl2 0.04529 0.00120 0.00930
Cl3 0.00031 -0.00049 -0.00026
Cl4 -0.00032 -0.00086 0.00191
Cl5 -0.00061 0.00066 0.00045
Cl6 -0.00053 -0.00027 0.00065
Cl7 0.00277 -0.00100 0.00353
Cl8 0.00039 0.00004 0.00037
Cl9 0.00117 -0.00114 0.00094
Cl10 -0.00041 0.00025 -0.00019
Cl11 -0.00162 0.00052 0.00011
Cl12 -0.00071 0.00052 0.00001
Cl13 -0.00732 -0.00375 -0.00165
Cl14 -0.00323 0.00144 -0.00253
Cl15 -0.00078 -0.00131 -0.00171
Cl16 -0.00057 -0.00068 -0.00047
Cl17 -0.00788 0.00235 0.00633
Cl18 -0.00185 -0.00163 0.00170
Cl19 -0.00077 0.00007 0.00004
Cl20 0.00141 0.00086 -0.00101
Cl21 -0.00087 0.00097 0.00043
Cl22 -0.00328 0.00326 -0.00231
Cl23 -0.00372 -0.00381 -0.00065
Cl24 0.00060 0.00068 0.00042
Cu1 -0.00038 0.00030 -0.00097
Cu2 -0.00091 0.00011 -0.00115
Cu3 0.00025 -0.00097 -0.00022
Cu4 0.00182 -0.00036 0.00174
Ag1 -0.00294 -0.00179 0.00331
Ag2 0.00147 0.00066 -0.00163

Cl2 moved by 0.00001 0.01500 0.00000
Li1 -0.00070 0.00156 0.00048
Li2 -0.00052 0.00338 -0.00013
Li3 -0.00096 0.00248 0.00053
Li4 0.00060 0.00038 -0.00081
Li5 0.00029 0.00061 0.00066
Na1 -0.00054 -0.00041 -0.00017
Na2 0.00172 0.00180 0.00207
Na3 0.00014 0.00020 0.00004
Na4 0.00015 -0.00110 -0.00037
Na5 -0.00007 -0.00105 0.00018
Na6 -0.00432 0.00724 0.00182
Na7 0.00387 0.00474 0.00322
Na8 -0.00008 0.00009 -0.00056
Na9 0.00064 0.00133 0.00026
Na10 0.00057 0.00055 0.00004
Na11 -0.00015 0.00031 -0.00001
Na12 -0.00047 -0.00156 -0.00056
Na13 -0.00005 -0.00064 0.00048
Cl1 -0.00038 0.00890 0.00006
Cl2 -0.00144 -0.03985 -0.00389
Cl3 -0.00159 0.00731 -0.00266
Cl4 -0.00154 0.00110 0.00428
Cl5 -0.00185 -0.00018 -0.00159
Cl6 -0.00067 0.00064 0.00044
Cl7 -0.00055 -0.00276 -0.00325
Cl8 -0.00047 0.00286 0.00288
Cl9 0.00103 -0.00093 0.00100
Cl10 -0.00038 0.00028 -0.00017
Cl11 0.00003 -0.00123 0.00005
Cl12 -0.00022 0.00161 -0.00006
Cl13 0.00382 0.00014 0.00207
Cl14 -0.00162 -0.00025 -0.00190
Cl15 -0.00127 -0.00054 -0.00197
Cl16 0.00007 -0.00100 -0.00012
Cl17 -0.00072 -0.00126 0.00224
Cl18 -0.00121 -0.00102 0.00092
Cl19 -0.00084 0.00038 0.00011
Cl20 0.00131 0.00032 -0.00087
Cl21 -0.00057 0.00166 0.00088
Cl22 -0.00212 0.00110 -0.00110
Cl23 0.00531 0.00147 0.00116
Cl24 0.00080 0.00158 0.00064
Cu1 0.00066 0.00135 -0.00028
Cu2 -0.00015 -0.00045 -0.00137
Cu3 -0.00146 -0.00135 -0.00208
Cu4 0.00232 -0.00273 0.00100
Ag1 0.00341 0.00348 -0.00287
Ag2 0.00018 -0.00055 -0.00071

Cl2 moved by -0.00001 -0.01500 0.00000
Li1 -0.00061 -0.00186 0.00036
Li2 0.00035 -0.00303 -0.00062
Li3 0.00132 -0.00187 -0.00172
Li4 0.00068 0.00152 -0.00114
Li5 -0.00079 0.00137 -0.00108
Na1 0.00041 0.00006 0.00022
Na2 -0.00141 -0.00405 -0.00256
Na3 0.00007 0.00072 0.00080
Na4 0.00073 0.00133 -0.00117
Na5 -0.00005 0.00123 -0.00074
Na6 0.00418 -0.00721 -0.00112
Na7 -0.00242 -0.00188 -0.00464
Na8 0.00072 0.00089 -0.00058
Na9 0.00002 -0.00032 0.00102
Na10 0.00010 -0.00062 -0.00021
Na11 -0.00052 -0.00068 -0.00024
Na12 -0.00028 0.00243 -0.00021
Na13 0.00005 0.00108 0.00009
Cl1 -0.00073 -0.00779 0.00140
Cl2 0.00190 0.03880 0.00419
Cl3 -0.00019 -0.00775 0.00241
Cl4 -0.00082 -0.00340 -0.00194
Cl5 -0.00168 0.00121 0.00261
Cl6 -0.00076 -0.00104 0.00078
Cl7 0.00120 -0.00003 0.00308
Cl8 -0.00042 -0.00281 -0.00235
Cl9 0.00141 -0.00146 0.00124
Cl10 -0.00005 0.00001 -0.00004
Cl11 0.00027 0.00052 -0.00098
Cl12 -0.00043 -0.00063 0.00001
Cl13 -0.00427 -0.00157 -0.00084
Cl14 0.00214 -0.00003 0.00018
Cl15 -0.00038 -0.00203 -0.00132
Cl16 -0.00014 -0.00026 -0.00056
Cl17 0.00243 0.00223 -0.00009
Cl18 -0.00174 -0.00158 0.00185
Cl19 -0.00038 -0.00030 0.00048
Cl20 0.00124 0.00136 -0.00127
Cl21 -0.00093 0.00050 0.00071
Cl22 0.00248 -0.00010 0.00297
Cl23 -0.00273 -0.00209 -0.00041
Cl24 0.00136 -0.00066 0.00032
Cu1 -0.00006 -0.00029 0.00005
Cu2 -0.00005 0.00033 -0.00254
Cu3 -0.00034 -0.00058 -0.00056
Cu4 0.00170 0.00144 0.00234
Ag1 -0.00250 -0.00256 0.00299
Ag2 -0.00002 0.00145 -0.00120

Cl2 moved by 0.00002 0.00218 0.01484
Li1 -0.00048 -0.00004 0.00171
Li2 0.00021 0.00008 0.00262
Li3 0.00116 0.00178 0.00146
Li4 0.00068 0.00114 -0.00139
Li5 -0.00080 0.00192 -0.00045
Na1 0.00016 0.00006 -0.00116
Na2 0.00708 0.00284 0.01114
Na3 0.00036 -0.00004 0.00049
Na4 0.00070 -0.00008 -0.00095
Na5 0.00023 -0.00007 -0.00048
Na6 -0.00172 0.00281 0.00294
Na7 0.00804 0.00480 0.00972
Na8 0.00040 0.00062 -0.00164
Na9 0.00046 -0.00013 -0.00094
Na10 0.00039 0.00012 -0.00085
Na11 -0.00042 -0.00022 -0.00071
Na12 -0.00059 0.00014 0.00022
Na13 -0.00012 0.00042 0.00071
Cl1 0.00001 -0.00087 -0.00059
Cl2 -0.00914 -0.01017 -0.04936
Cl3 -0.00062 -0.00217 -0.00074
Cl4 -0.00171 0.00210 0.00531
Cl5 -0.00144 -0.00143 0.00745
Cl6 -0.00072 -0.00055 0.00135
Cl7 0.00207 -0.00204 0.00928
Cl8 -0.00056 0.00286 0.00253
Cl9 0.00143 -0.00140 0.00173
Cl10 -0.00009 0.00017 -0.00010
Cl11 -0.00086 0.00018 -0.00023
Cl12 -0.00038 0.00069 -0.00038
Cl13 -0.00166 -0.00093 -0.00187
Cl14 0.00161 -0.00106 -0.00108
Cl15 -0.00062 -0.00137 -0.00159
Cl16 0.00006 -0.00031 0.00051
Cl17 -0.00487 0.00161 0.00314
Cl18 -0.00178 -0.00178 0.00171
Cl19 -0.00073 0.00008 0.00070
Cl20 0.00162 0.00123 -0.00016
Cl21 -0.00059 0.00101 0.00091
Cl22 0.00260 -0.00136 0.00164
Cl23 0.00233 0.00030 -0.00087
Cl24 0.00078 0.00069 -0.00001
Cu1 0.00023 0.00000 -0.00220
Cu2 -0.00077 0.00087 -0.00267
Cu3 -0.00086 -0.00128 -0.00111
Cu4 0.00168 -0.00038 0.00212
Ag1 -0.00265 -0.00157 0.00264
Ag2 -0.00013 0.00072 -0.00053

Cl2 moved by -0.00002 -0.00218 -0.01484
Li1 -0.00083 -0.00026 -0.00087
Li2 -0.00067 0.00066 -0.00330
Li3 -0.00079 -0.00116 -0.00267
Li4 0.00060 0.00076 -0.00055
Li5 0.00029 0.00003 0.00001
Na1 -0.00029 -0.00041 0.00122
Na2 -0.00623 -0.00480 -0.01099
Na3 -0.00015 0.00097 0.00034
Na4 0.00018 0.00032 -0.00060
Na5 -0.00036 0.00024 -0.00007
Na6 0.00199 -0.00323 -0.00242
Na7 -0.00716 -0.00223 -0.01167
Na8 0.00025 0.00036 0.00049
Na9 0.00020 0.00114 0.00223
Na10 0.00027 -0.00020 0.00067
Na11 -0.00025 -0.00014 0.00047
Na12 -0.00015 0.00074 -0.00097
Na13 0.00012 0.00002 -0.00015
Cl1 -0.00111 0.00221 0.00200
Cl2 0.00941 0.00924 0.04978
Cl3 -0.00115 0.00153 0.00058
Cl4 -0.00064 -0.00445 -0.00296
Cl5 -0.00210 0.00254 -0.00661
Cl6 -0.00071 0.00014 -0.00013
Cl7 -0.00141 -0.00079 -0.00924
Cl8 -0.00033 -0.00279 -0.00203
Cl9 0.00100 -0.00098 0.00051
Cl10 -0.00035 0.00012 -0.00012
Cl11 0.00113 -0.00086 -0.00070
Cl12 -0.00026 0.00030 0.00032
Cl13 0.00127 -0.00051 0.00312
Cl14 -0.00109 0.00080 -0.00063
Cl15 -0.00102 -0.00120 -0.00168
Cl16 -0.00013 -0.00097 -0.00120
Cl17 0.00670 -0.00067 -0.00101
Cl18 -0.00117 -0.00081 0.00107
Cl19 -0.00049 -0.00001 -0.00011
Cl20 0.00093 0.00046 -0.00198
Cl21 -0.00091 0.00115 0.00067
Cl22 -0.00224 0.00233 0.00019
Cl23 0.00017 -0.00095 0.00160
Cl24 0.00137 0.00024 0.00098
Cu1 0.00035 0.00106 0.00196
Cu2 0.00056 -0.00097 -0.00123
Cu3 -0.00093 -0.00065 -0.00151
Cu4 0.00231 -0.00091 0.00121
Ag1 0.00356 0.00243 -0.00265
Ag2 0.00029 0.00018 -0.00137

Cl3 moved by 0.01500 0.00000 0.00000
Li1 -0.00206 0.00016 0.00117
Li2 0.00044 0.00020 -0.00069
Li3 0.00115 0.00285 -0.00020
Li4 -0.00048 0.00028 -0.00079
Li5 0.00409 0.00194 0.00092
Na1 0.00037 0.00007 0.00067
Na2 0.00051 -0.00064 -0.00075
Na3 -0.00128 0.00103 0.00086
Na4 0.00593 0.00393 -0.00474
Na5 0.00033 0.00001 0.00013
Na6 0.00564 0.00307 -0.00357
Na7 0.00134 0.00120 -0.00083
Na8 0.00112 0.00096 -0.00130
Na9 0.00062 0.00052 0.00055
Na10 -0.00075 0.00047 -0.00039
Na11 -0.00065 -0.00011 -0.00019
Na12 0.00264 0.00091 0.00100
Na13 -0.00289 -0.00014 0.00044
Cl1 -0.00209 -0.00253 -0.00146
Cl2 -0.00107 -0.00116 0.00057
Cl3 -0.04284 -0.00451 0.00474
Cl4 -0.00173 -0.00091 0.00119
Cl5 -0.00388 0.00061 0.00044
Cl6 -0.00133 -0.00001 0.00021
Cl7 0.00011 -0.00152 -0.00013
Cl8 -0.00134 -0.00007 0.00057
Cl9 0.00189 -0.00091 0.00171
Cl10 -0.00010 0.00002 -0.00003
Cl11 0.00089 -0.00036 -0.00045
Cl12 0.00340 -0.00027 -0.00266
Cl13 0.00024 -0.00077 0.00023
Cl14 0.00501 0.00299 -0.00063
Cl15 0.00929 -0.00724 0.00482
Cl16 0.00003 -0.00096 -0.00005
Cl17 0.00149 0.00006 0.00092
Cl18 0.00388 -0.00233 -0.00240
Cl19 -0.00001 0.00030 0.00022
Cl20 0.00123 0.00063 -0.00108
Cl21 0.00000 0.00127 0.00068
Cl22 0.00000 0.00046 0.00111
Cl23 0.00623 -0.00251 0.00321
Cl24 0.00438 0.00323 0.00130
Cu1 0.00045 0.00058 -0.00006
Cu2 -0.00003 -0.00014 -0.00195
Cu3 -0.00243 -0.00161 -0.00173
Cu4 0.00268 -0.00054 -0.00039
Ag1 0.00064 0.00094 0.00007
Ag2 -0.00104 0.00053 -0.00131

Cl3 moved by -0.01500 0.00000 0.00000
Li1 0.00075 -0.00045 -0.00033
Li2 -0.00091 0.00057 0.00001
Li3 -0.00079 -0.00246 -0.00091
Li4 0.00176 0.00162 -0.00115
Li5 -0.00485 -0.00013 -0.00165
Na1 -0.00048 -0.00041 -0.00061
Na2 -0.00020 -0.00159 0.00023
Na3 0.00149 -0.00011 -0.00003
Na4 -0.00490 -0.00346 0.00296
Na5 -0.00047 0.00017 -0.00067
Na6 -0.00549 -0.00372 0.00435
Na7 0.00013 0.00162 -0.00055
Na8 -0.00049 0.00002 0.00015
Na9 0.00003 0.00048 0.00073
Na10 0.00142 -0.00053 0.00023
Na11 -0.00002 -0.00025 -0.00005
Na12 -0.00327 0.00004 -0.00158
Na13 0.00289 0.00057 0.00013
Cl1 0.00099 0.00380 0.00284
Cl2 0.00132 0.00023 -0.00017
Cl3 0.04142 0.00358 -0.00483
Cl4 -0.00064 -0.00136 0.00122
Cl5 0.00035 0.00051 0.00062
Cl6 -0.00011 -0.00040 0.00102
Cl7 0.00054 -0.00129 -0.00003
Cl8 0.00045 0.00010 -0.00012
Cl9 0.00055 -0.00147 0.00052
Cl10 -0.00033 0.00026 -0.00018
Cl11 -0.00060 -0.00033 -0.00048
Cl12 -0.00411 0.00127 0.00266
Cl13 -0.00064 -0.00068 0.00101
Cl14 -0.00459 -0.00334 -0.00110
Cl15 -0.01111 0.00482 -0.00825
Cl16 -0.00009 -0.00031 -0.00064
Cl17 0.00026 0.00087 0.00120
Cl18 -0.00673 -0.00029 0.00508
Cl19 -0.00123 -0.00022 0.00037
Cl20 0.00131 0.00106 -0.00107
Cl21 -0.00150 0.00089 0.00091
Cl22 0.00034 0.00052 0.00074
Cl23 -0.00362 0.00183 -0.00241
Cl24 -0.00219 -0.00225 -0.00032
Cu1 0.00016 0.00048 -0.00018
Cu2 -0.00016 0.00002 -0.00195
Cu3 0.00062 -0.00033 -0.00091
Cu4 0.00114 -0.00039 0.00388
Ag1 0.00043 0.00007 -0.00013
Ag2 0.00120 0.00036 -0.00060

Cl3 moved by 0.00001 0.01500 0.00000
Li1 -0.00066 -0.00107 0.00094
Li2 -0.00031 -0.00173 -0.00007
Li3 0.00218 0.00019 -0.00099
Li4 0.00095 0.00169 -0.00091
Li5 -0.00047 0.00451 -0.00069
Na1 0.00048 0.00058 -0.00062
Na2 0.00052 -0.00156 0.00056
Na3 0.00054 -0.00079 0.00059
Na4 0.00568 0.00655 -0.00617
Na5 0.00015 0.00096 -0.00103
Na6 0.00253 0.00372 -0.00237
Na7 0.00013 -0.00046 -0.00071
Na8 0.00011 -0.00023 0.00016
Na9 -0.00033 0.00013 0.00008
Na10 0.00026 -0.00028 -0.00058
Na11 -0.00032 -0.00065 -0.00011
Na12 0.00119 0.00339 0.00141
Na13 0.00036 0.00194 0.00014
Cl1 0.00008 0.01195 0.00942
Cl2 0.00028 0.00696 -0.00273
Cl3 -0.00480 -0.04450 -0.00122
Cl4 -0.00100 0.00064 0.00061
Cl5 -0.00131 0.00789 0.00855
Cl6 -0.00060 -0.00061 0.00010
Cl7 0.00034 -0.00071 -0.00010
Cl8 -0.00050 -0.00083 -0.00050
Cl9 0.00158 -0.00192 0.00155
Cl10 -0.00048 0.00016 -0.00012
Cl11 0.00010 -0.00018 -0.00077
Cl12 -0.00165 -0.00030 0.00105
Cl13 -0.00021 0.00048 0.00056
Cl14 0.00375 0.00129 -0.00060
Cl15 -0.00961 0.00134 -0.00727
Cl16 0.00012 0.00023 -0.00039
Cl17 0.00052 0.00164 0.00109
Cl18 -0.00287 -0.00251 0.00242
Cl19 -0.00095 0.00028 -0.00012
Cl20 0.00090 0.00115 -0.00084
Cl21 -0.00096 0.00065 0.00114
Cl22 0.00014 0.00118 0.00087
Cl23 -0.00100 -0.00050 -0.00113
Cl24 0.00309 0.00172 0.00105
Cu1 0.00061 -0.00059 -0.00005
Cu2 -0.00001 -0.00037 -0.00187
Cu3 -0.00021 -0.00030 -0.00107
Cu4 0.00096 0.00023 0.00204
Ag1 0.00064 -0.00159 0.00013
Ag2 0.00008 0.00023 -0.00142

Cl3 moved by -0.00001 -0.01500 0.00000
Li1 -0.00065 0.00077 -0.00011
Li2 -0.00019 0.00251 -0.00060
Li3 -0.00173 0.00005 -0.00015
Li4 0.00033 0.00022 -0.00104
Li5 -0.00008 -0.00256 0.00021
Na1 -0.00061 -0.00093 0.00068
Na2 -0.00023 -0.00067 -0.00108
Na3 -0.00034 0.00172 0.00025
Na4 -0.00455 -0.00615 0.00435
Na5 -0.00027 -0.00077 0.00048
Na6 -0.00237 -0.00425 0.00309
Na7 0.00136 0.00329 -0.00067
Na8 0.00053 0.00121 -0.00131
Na9 0.00100 0.00087 0.00121
Na10 0.00041 0.00020 0.00041
Na11 -0.00035 0.00028 -0.00014
Na12 -0.00189 -0.00253 -0.00213
Na13 -0.00036 -0.00150 0.00043
Cl1 -0.00117 -0.01043 -0.00779
Cl2 -0.00004 -0.00810 0.00322
Cl3 0.00332 0.04368 0.00103
Cl4 -0.00137 -0.00289 0.00179
Cl5 -0.00223 -0.00697 -0.00774
Cl6 -0.00083 0.00019 0.00112
Cl7 0.00031 -0.00210 -0.00005
Cl8 -0.00039 0.00086 0.00097
Cl9 0.00085 -0.00046 0.00069
Cl10 0.00003 0.00011 -0.00008
Cl11 0.00019 -0.00051 -0.00016
Cl12 0.00102 0.00128 -0.00112
Cl13 -0.00020 -0.00193 0.00068
Cl14 -0.00327 -0.00156 -0.00112
Cl15 0.00786 -0.00392 0.00393
Cl16 -0.00018 -0.00150 -0.00029
Cl17 0.00125 -0.00069 0.00103
Cl18 -0.00010 -0.00007 0.00037
Cl19 -0.00028 -0.00021 0.00071
Cl20 0.00165 0.00054 -0.00130
Cl21 -0.00053 0.00150 0.00045
Cl22 0.00020 -0.00020 0.00099
Cl23 0.00353 -0.00012 0.00187
Cl24 -0.00090 -0.00078 -0.00007
Cu1 -0.00002 0.00166 -0.00018
Cu2 -0.00020 0.00026 -0.00203
Cu3 -0.00160 -0.00164 -0.00156
Cu4 0.00257 -0.00107 0.00144
Ag1 0.00047 0.00259 -0.00021
Ag2 0.00007 0.00068 -0.00048

Cl3 moved by 0.00002 0.00218 0.01484
Li1 -0.00092 -0.00002 0.00105
Li2 -0.00089 0.00002 0.00042
Li3 0.00059 -0.00023 0.00247
Li4 0.00075 0.00128 -0.00184
Li5 -0.00015 0.00196 0.00346
Na1 0.00022 -0.00059 -0.00205
Na2 -0.00022 -0.00037 -0.00088
Na3 -0.00001 0.00055 0.00090
Na4 -0.00308 -0.00327 0.00491
Na5 0.00018 -0.00035 -0.00176
Na6 -0.00313 -0.00315 0.00617
Na7 0.00042 0.00076 0.00039
Na8 -0.00007 0.00102 -0.00102
Na9 0.00022 0.00052 -0.00085
Na10 0.00043 -0.00055 -0.00015
Na11 -0.00020 -0.00014 -0.00058
Na12 0.00219 0.00197 0.00492
Na13 -0.00003 0.00045 0.00153
Cl1 -0.00023 0.00865 0.00523
Cl2 0.00032 -0.00189 -0.00052
Cl3 0.00322 -0.00781 -0.04098
Cl4 -0.00116 -0.00118 0.00066
Cl5 -0.00136 0.00969 0.00732
Cl6 -0.00101 -0.00116 0.00345
Cl7 0.00063 -0.00153 0.00077
Cl8 -0.00061 -0.00074 0.00549
Cl9 0.00165 -0.00112 0.00232
Cl10 -0.00024 0.00012 0.00055
Cl11 0.00005 -0.00065 -0.00006
Cl12 -0.00303 0.00113 0.00120
Cl13 -0.00056 -0.00042 0.00024
Cl14 0.00129 0.00054 -0.00217
Cl15 0.00160 -0.00307 -0.00252
Cl16 0.00020 -0.00046 -0.00021
Cl17 0.00075 0.00080 0.00049
Cl18 -0.00504 -0.00073 0.00285
Cl19 -0.00092 -0.00021 0.00052
Cl20 0.00105 0.00089 -0.00045
Cl21 -0.00068 0.00126 0.00176
Cl22 0.00027 0.00048 0.00137
Cl23 0.00359 -0.00161 0.00048
Cl24 0.00189 0.00109 -0.00048
Cu1 0.00082 -0.00014 -0.00037
Cu2 0.00019 0.00063 -0.00250
Cu3 -0.00081 -0.00090 -0.00193
Cu4 0.00037 -0.00132 0.00220
Ag1 0.00118 -0.00025 -0.00068
Ag2 0.00027 0.00006 -0.00116

Cl3 moved by -0.00002 -0.00218 -0.01484
Li1 -0.00039 -0.00028 -0.00021
Li2 0.00039 0.00075 -0.00109
Li3 -0.00031 0.00071 -0.00356
Li4 0.00053 0.00062 -0.00011
Li5 -0.00070 -0.00014 -0.00421
Na1 -0.00036 0.00024 0.00211
Na2 0.00051 -0.00185 0.00036
Na3 0.00021 0.00039 -0.00007
Na4 0.00414 0.00371 -0.00657
Na5 -0.00029 0.00053 0.00121
Na6 0.00323 0.00251 -0.00545
Na7 0.00106 0.00206 -0.00177
Na8 0.00071 -0.00004 -0.00013
Na9 0.00045 0.00049 0.00213
Na10 0.00024 0.00047 -0.00003
Na11 -0.00047 -0.00022 0.00034
Na12 -0.00261 -0.00092 -0.00529
Na13 0.00003 -0.00001 -0.00096
Cl1 -0.00088 -0.00722 -0.00377
Cl2 -0.00008 0.00095 0.00092
Cl3 -0.00492 0.00724 0.04071
Cl4 -0.00120 -0.00109 0.00176
Cl5 -0.00217 -0.00885 -0.00643
Cl6 -0.00041 0.00078 -0.00227
Cl7 0.00001 -0.00128 -0.00092
Cl8 -0.00029 0.00074 -0.00489
Cl9 0.00078 -0.00127 -0.00009
Cl10 -0.00021 0.00017 -0.00075
Cl11 0.00023 -0.00004 -0.00087
Cl12 0.00235 -0.00014 -0.00125
Cl13 0.00014 -0.00102 0.00100
Cl14 -0.00075 -0.00079 0.00046
Cl15 -0.00321 0.00050 -0.00070
Cl16 -0.00027 -0.00082 -0.00047
Cl17 0.00101 0.00015 0.00164
Cl18 0.00213 -0.00187 -0.00009
Cl19 -0.00030 0.00028 0.00007
Cl20 0.00151 0.00080 -0.00170
Cl21 -0.00081 0.00089 -0.00017
Cl22 0.00007 0.00051 0.00048
Cl23 -0.00106 0.00098 0.00023
Cl24 0.00025 -0.00018 0.00143
Cu1 -0.00023 0.00121 0.00013
Cu2 -0.00040 -0.00075 -0.00140
Cu3 -0.00098 -0.00103 -0.00069
Cu4 0.00355 0.00007 0.00107
Ag1 -0.00009 0.00125 0.00061
Ag2 -0.00011 0.00084 -0.00073

Cl4 moved by 0.01500 0.00000 0.00000
Li1 -0.00179 -0.00040 -0.00036
Li2 0.00204 0.00039 -0.00143
Li3 0.00111 -0.00035 -0.00059
Li4 -0.00021 0.00172 -0.00089
Li5 -0.00011 0.00062 -0.00028
Na1 0.00028 -0.00011 0.00002
Na2 0.00054 -0.00117 -0.00030
Na3 -0.00225 0.00052 0.00057
Na4 0.00485 -0.00595 -0.00131
Na5 -0.00012 0.00005 -0.00016
Na6 0.00012 -0.00027 0.00036
Na7 0.00672 -0.00344 -0.00211
Na8 0.00554 0.00220 0.00289
Na9 0.00051 0.00092 0.00009
Na10 -0.00059 0.00014 0.00056
Na11 -0.00114 -0.00081 -0.00025
Na12 0.00026 0.00055 -0.00061
Na13 -0.00087 0.00031 0.00056
Cl1 -0.00120 0.00078 -0.00129
Cl2 -0.00074 -0.00085 -0.00028
Cl3 -0.00143 -0.00012 -0.00009
Cl4 -0.06259 -0.01521 0.03116
Cl5 -0.00311 0.00018 0.00084
Cl6 -0.00167 -0.00004 0.00085
Cl7 -0.00125 -0.00113 0.00019
Cl8 -0.00059 0.00002 0.00025
Cl9 0.00136 -0.00128 0.00128
Cl10 0.00046 0.00028 -0.00010
Cl11 0.00027 -0.00031 -0.00027
Cl12 0.00028 0.00051 -0.00032
Cl13 0.00086 -0.00078 0.00010
Cl14 0.00086 -0.00004 -0.00105
Cl15 0.00209 0.00076 -0.00169
Cl16 0.00372 -0.00198 0.00116
Cl17 0.00739 0.00582 0.00485
Cl18 -0.00142 -0.00148 0.00132
Cl19 0.00436 -0.00333 -0.00218
Cl20 0.00037 0.00211 -0.00327
Cl21 -0.00062 0.00089 0.00083
Cl22 0.00006 0.00064 0.00109
Cl23 0.00125 -0.00005 0.00071
Cl24 0.00425 -0.00165 0.00333
Cu1 0.03088 0.02325 -0.03093
Cu2 0.00090 -0.00111 -0.00290
Cu3 -0.00123 -0.00099 -0.00139
Cu4 0.00197 -0.00079 0.00208
Ag1 0.00039 0.00067 0.00024
Ag2 -0.00075 0.00029 -0.00130

Cl4 moved by -0.01500 0.00000 0.00000
Li1 0.00048 0.00009 0.00119
Li2 -0.00249 0.00040 0.00084
Li3 -0.00084 0.00087 -0.00049
Li4 0.00150 0.00019 -0.00105
Li5 -0.00042 0.00136 -0.00015
Na1 -0.00040 -0.00024 0.00003
Na2 -0.00024 -0.00105 -0.00022
Na3 0.00247 0.00041 0.00026
Na4 -0.00396 0.00600 -0.00024
Na5 -0.00001 0.00013 -0.00039
Na6 0.00017 -0.00018 0.00018
Na7 -0.00551 0.00661 0.00087
Na8 -0.00515 -0.00139 -0.00432
Na9 0.00014 0.00008 0.00120
Na10 0.00127 -0.00022 -0.00073
Na11 0.00048 0.00044 0.00001
Na12 -0.00100 0.00033 -0.00016
Na13 0.00088 0.00013 0.00001
Cl1 0.00013 0.00054 0.00273
Cl2 0.00099 -0.00013 0.00069
Cl3 -0.00033 -0.00049 -0.00008
Cl4 0.05998 0.01184 -0.02718
Cl5 -0.00039 0.00082 0.00015
Cl6 0.00025 -0.00035 0.00038
Cl7 0.00195 -0.00166 -0.00029
Cl8 -0.00030 -0.00001 0.00023
Cl9 0.00108 -0.00111 0.00095
Cl10 -0.00090 0.00000 -0.00011
Cl11 0.00002 -0.00038 -0.00066
Cl12 -0.00093 0.00047 0.00026
Cl13 -0.00128 -0.00066 0.00115
Cl14 -0.00034 -0.00022 -0.00066
Cl15 -0.00381 -0.00339 -0.00159
Cl16 -0.00386 0.00075 -0.00189
Cl17 -0.00552 -0.00476 -0.00266
Cl18 -0.00153 -0.00111 0.00145
Cl19 -0.00553 0.00336 0.00270
Cl20 0.00220 -0.00034 0.00104
Cl21 -0.00087 0.00126 0.00075
Cl22 0.00028 0.00035 0.00077
Cl23 0.00128 -0.00058 0.00003
Cl24 -0.00205 0.00253 -0.00230
Cu1 -0.02978 -0.02118 0.02922
Cu2 -0.00110 0.00100 -0.00099
Cu3 -0.00057 -0.00094 -0.00124
Cu4 0.00202 -0.00049 0.00123
Ag1 0.00068 0.00033 -0.00033
Ag2 0.00092 0.00061 -0.00061

Cl4 moved by 0.00001 0.01500 0.00000
Li1 -0.00110 -0.00038 -0.00034
Li2 -0.00036 0.00297 -0.00094
Li3 -0.00030 -0.00126 -0.00109
Li4 0.00078 0.00053 -0.00113
Li5 0.00037 -0.00075 -0.00064
Na1 -0.00049 -0.00116 0.00063
Na2 -0.00014 -0.00117 -0.00058
Na3 0.00008 0.00172 0.00041
Na4 -0.00491 0.01164 0.00027
Na5 -0.00046 -0.00029 -0.00028
Na6 0.00029 -0.00097 0.00027
Na7 -0.00499 0.00867 0.00132
Na8 0.00229 0.00335 0.00141
Na9 0.00080 0.00037 0.00149
Na10 0.00027 -0.00055 0.00033
Na11 -0.00014 0.00033 -0.00011
Na12 -0.00030 -0.00007 -0.00009
Na13 -0.00005 -0.00055 0.00042
Cl1 -0.00031 0.00026 -0.00163
Cl2 -0.00015 0.00178 0.00322
Cl3 -0.00066 0.00145 -0.00038
Cl4 -0.01524 -0.06584 0.02504
Cl5 -0.00380 0.00973 -0.00077
Cl6 -0.00080 0.00225 0.00344
Cl7 -0.00038 -0.00271 -0.00229
Cl8 -0.00043 0.00062 0.00011
Cl9 0.00085 -0.00059 0.00091
Cl10 -0.00022 -0.00008 0.00027
Cl11 0.00008 -0.00017 -0.00049
Cl12 -0.00018 0.00093 -0.00035
Cl13 -0.00024 -0.00143 0.00109
Cl14 0.00016 0.00053 -0.00071
Cl15 0.00136 -0.00013 -0.00159
Cl16 -0.00124 -0.00108 -0.00099
Cl17 0.00618 0.00316 0.00403
Cl18 -0.00147 -0.00036 0.00134
Cl19 -0.00190 -0.00030 0.00114
Cl20 0.00246 -0.00049 -0.00321
Cl21 -0.00078 0.00133 0.00071
Cl22 0.00028 -0.00002 0.00125
Cl23 0.00131 0.00030 0.00055
Cl24 -0.00110 0.00079 -0.00135
Cu1 0.02293 0.02658 -0.02814
Cu2 -0.00017 0.00068 -0.00227
Cu3 -0.00103 -0.00131 -0.00134
Cu4 0.00173 -0.00060 0.00204
Ag1 0.00081 0.00141 -0.00026
Ag2 0.00032 0.00086 -0.00072

Cl4 moved by -0.00001 -0.01500 0.00000
Li1 -0.00020 0.00008 0.00117
Li2 -0.00012 -0.00221 0.00029
Li3 0.00055 0.00179 0.00001
Li4 0.00051 0.00136 -0.00082
Li5 -0.00087 0.00272 0.00021
Na1 0.00035 0.00081 -0.00057
Na2 0.00043 -0.00105 0.00006
Na3 0.00014 -0.00080 0.00043
Na4 0.00627 -0.01224 -0.00188
Na5 0.00034 0.00047 -0.00026
Na6 0.00001 0.00052 0.00027
Na7 0.00609 -0.00558 -0.00256
Na8 -0.00170 -0.00237 -0.00259
Na9 -0.00014 0.00065 -0.00020
Na10 0.00040 0.00049 -0.00050
Na11 -0.00052 -0.00069 -0.00014
Na12 -0.00045 0.00094 -0.00068
Na13 0.00006 0.00099 0.00014
Cl1 -0.00079 0.00107 0.00308
Cl2 0.00038 -0.00272 -0.00274
Cl3 -0.00111 -0.00208 0.00023
Cl4 0.01184 0.06371 -0.02151
Cl5 0.00024 -0.00848 0.00172
Cl6 -0.00063 -0.00270 -0.00229
Cl7 0.00106 -0.00010 0.00219
Cl8 -0.00045 -0.00061 0.00037
Cl9 0.00158 -0.00180 0.00132
Cl10 -0.00022 0.00037 -0.00047
Cl11 0.00021 -0.00053 -0.00044
Cl12 -0.00047 0.00005 0.00029
Cl13 -0.00017 -0.00001 0.00015
Cl14 0.00035 -0.00080 -0.00100
Cl15 -0.00306 -0.00246 -0.00170
Cl16 0.00118 -0.00020 0.00030
Cl17 -0.00436 -0.00221 -0.00188
Cl18 -0.00148 -0.00224 0.00143
Cl19 0.00065 0.00042 -0.00056
Cl20 0.00016 0.00219 0.00100
Cl21 -0.00072 0.00083 0.00088
Cl22 0.00006 0.00100 0.00060
Cl23 0.00122 -0.00093 0.00018
Cl24 0.00327 0.00015 0.00233
Cu1 -0.02146 -0.02531 0.02674
Cu2 -0.00004 -0.00080 -0.00161
Cu3 -0.00077 -0.00062 -0.00129
Cu4 0.00228 -0.00069 0.00128
Ag1 0.00028 -0.00042 0.00018
Ag2 -0.00015 0.00004 -0.00118

Cl4 moved by 0.00002 0.00218 0.01484
Li1 -0.00077 -0.00033 -0.00007
Li2 -0.00218 0.00001 -0.00250
Li3 0.00003 -0.00029 0.00009
Li4 0.00094 0.00014 -0.00109
Li5 -0.00057 0.00102 0.00044
Na1 0.00027 -0.00067 -0.00002
Na2 0.00039 -0.00068 -0.00126
Na3 0.00002 0.00061 0.00151
Na4 -0.00105 0.00324 0.00106
Na5 -0.00017 0.00000 -0.00135
Na6 0.00046 -0.00037 -0.00010
Na7 -0.00158 0.00404 0.00163
Na8 0.00481 0.00310 0.00570
Na9 -0.00008 0.00127 0.00053
Na10 0.00014 -0.00004 0.00041
Na11 -0.00022 0.00025 -0.00056
Na12 -0.00053 0.00091 -0.00093
Na13 -0.00005 0.00047 0.00057
Cl1 -0.00171 -0.00086 0.00687
Cl2 -0.00061 0.00297 0.00436
Cl3 -0.00086 -0.00063 -0.00060
Cl4 0.02494 0.01170 -0.06563
Cl5 -0.00101 -0.00144 -0.00075
Cl6 -0.00071 0.00268 0.00275
Cl7 0.00428 -0.00210 0.00971
Cl8 -0.00046 -0.00010 0.00092
Cl9 0.00139 -0.00111 0.00103
Cl10 0.00000 0.00054 0.00056
Cl11 0.00047 -0.00071 -0.00011
Cl12 -0.00059 0.00020 0.00038
Cl13 -0.00076 -0.00066 0.00103
Cl14 0.00027 0.00005 -0.00109
Cl15 -0.00151 -0.00155 -0.00298
Cl16 0.00102 -0.00131 -0.00086
Cl17 0.00351 0.00235 0.00022
Cl18 -0.00158 -0.00095 0.00088
Cl19 -0.00491 0.00260 0.00072
Cl20 0.00115 0.00023 -0.00210
Cl21 -0.00091 0.00135 0.00131
Cl22 0.00008 0.00054 0.00223
Cl23 0.00147 -0.00030 0.00066
Cl24 0.00378 -0.00116 0.00164
Cu1 -0.02895 -0.02523 0.03913
Cu2 0.00011 0.00174 -0.00022
Cu3 -0.00088 -0.00089 -0.00165
Cu4 0.00251 -0.00041 0.00186
Ag1 0.00062 -0.00044 -0.00241
Ag2 0.00001 0.00019 -0.00190

Cl4 moved by -0.00002 -0.00218 -0.01484
Li1 -0.00053 0.00002 0.00091
Li2 0.00179 0.00081 0.00204
Li3 0.00022 0.00080 -0.00115
Li4 0.00034 0.00177 -0.00086
Li5 0.00005 0.00095 -0.00086
Na1 -0.00039 0.00033 0.00007
Na2 -0.00011 -0.00155 0.00073
Na3 0.00019 0.00031 -0.00066
Na4 0.00192 -0.00297 -0.00256
Na5 0.00005 0.00019 0.00079
Na6 -0.00015 -0.00009 0.00065
Na7 0.00300 -0.00117 -0.00301
Na8 -0.00454 -0.00231 -0.00711
Na9 0.00074 -0.00027 0.00074
Na10 0.00054 -0.00003 -0.00058
Na11 -0.00044 -0.00062 0.00031
Na12 -0.00021 -0.00003 0.00017
Na13 0.00006 -0.00003 0.00001
Cl1 0.00058 0.00210 -0.00526
Cl2 0.00084 -0.00384 -0.00388
Cl3 -0.00090 0.00002 0.00041
Cl4 -0.02865 -0.01548 0.06948
Cl5 -0.00250 0.00244 0.00175
Cl6 -0.00072 -0.00314 -0.00156
Cl7 -0.00370 -0.00067 -0.01007
Cl8 -0.00043 0.00011 -0.00043
Cl9 0.00104 -0.00128 0.00121
Cl10 -0.00044 -0.00026 -0.00076
Cl11 -0.00019 0.00002 -0.00081
Cl12 -0.00006 0.00078 -0.00043
Cl13 0.00033 -0.00078 0.00021
Cl14 0.00025 -0.00031 -0.00063
Cl15 -0.00012 -0.00100 -0.00032
Cl16 -0.00107 0.00004 0.00018
Cl17 -0.00175 -0.00140 0.00185
Cl18 -0.00137 -0.00164 0.00189
Cl19 0.00372 -0.00253 -0.00012
Cl20 0.00146 0.00153 -0.00004
Cl21 -0.00059 0.00081 0.00028
Cl22 0.00027 0.00045 -0.00036
Cl23 0.00106 -0.00034 0.00008
Cl24 -0.00160 0.00207 -0.00068
Cu1 0.03114 0.02782 -0.04073
Cu2 -0.00031 -0.00186 -0.00372
Cu3 -0.00091 -0.00105 -0.00098
Cu4 0.00150 -0.00087 0.00147
Ag1 0.00048 0.00144 0.00233
Ag2 0.00015 0.00072 -0.00001

Cl5 moved by 0.01500 0.00000 0.00000
Li1 -0.00197 -0.00102 0.00060
Li2 0.00007 0.00060 -0.00072
Li3 0.00397 0.00058 0.00016
Li4 -0.00109 0.00173 -0.00035
Li5 0.00595 -0.00122 -0.00072
Na1 0.00760 0.00475 -0.00630
Na2 0.00056 -0.00111 0.00026
Na3 -0.00087 0.00042 0.00077
Na4 0.00080 -0.00031 -0.00100
Na5 0.00055 0.00057 -0.00090
Na6 0.00074 -0.00003 0.00088
Na7 0.00560 0.00428 -0.00339
Na8 0.00107 0.00015 -0.00064
Na9 0.00523 0.00163 0.00408
Na10 -0.00269 -0.00010 -0.00015
Na11 -0.00147 0.00010 -0.00032
Na12 -0.00024 0.00049 -0.00043
Na13 -0.00110 0.00068 -0.00015
Cl1 -0.00068 0.00067 0.00088
Cl2 -0.00102 -0.00056 0.00054
Cl3 -0.00300 0.00013 0.00023
Cl4 -0.00255 -0.00314 0.00225
Cl5 -0.04737 -0.00551 0.00538
Cl6 -0.00139 0.00004 0.00043
Cl7 -0.00073 -0.00098 -0.00023
Cl8 -0.00141 -0.00003 0.00035
Cl9 0.00825 -0.00575 0.00449
Cl10 -0.00016 -0.00021 0.00023
Cl11 0.00065 -0.00017 -0.00042
Cl12 -0.00023 0.00030 -0.00006
Cl13 0.00022 -0.00044 0.00034
Cl14 0.00527 -0.00106 -0.00459
Cl15 -0.00076 -0.00170 -0.00196
Cl16 0.00324 0.00212 0.00022
Cl17 0.00326 -0.00061 0.00242
Cl18 0.00411 0.00216 0.00187
Cl19 0.00029 -0.00025 0.00029
Cl20 0.00704 -0.00107 -0.00541
Cl21 -0.00004 0.00123 0.00073
Cl22 0.00019 0.00030 0.00087
Cl23 0.00192 -0.00018 0.00067
Cl24 0.00122 0.00043 0.00073
Cu1 -0.00056 0.00270 0.00053
Cu2 0.00012 0.00023 -0.00163
Cu3 -0.00146 -0.00108 -0.00148
Cu4 0.00239 -0.00077 0.00173
Ag1 0.00086 0.00057 -0.00006
Ag2 -0.00036 0.00046 -0.00101

Cl5 moved by -0.01500 0.00000 0.00000
Li1 0.00066 0.00072 0.00023
Li2 -0.00055 0.00017 0.00004
Li3 -0.00350 0.00000 -0.00094
Li4 0.00237 0.00016 -0.00159
Li5 -0.00675 0.00358 0.00042
Na1 -0.00749 -0.00484 0.00600
Na2 -0.00026 -0.00112 -0.00078
Na3 0.00108 0.00051 0.00007
Na4 0.00010 0.00055 -0.00054
Na5 -0.00069 -0.00038 0.00035
Na6 -0.00045 -0.00042 -0.00034
Na7 -0.00422 -0.00166 0.00220
Na8 -0.00044 0.00083 -0.00050
Na9 -0.00474 -0.00073 -0.00308
Na10 0.00336 0.00003 -0.00002
Na11 0.00080 -0.00046 0.00008
Na12 -0.00048 0.00039 -0.00033
Na13 0.00110 -0.00025 0.00071
Cl1 -0.00042 0.00064 0.00054
Cl2 0.00127 -0.00039 -0.00016
Cl3 0.00123 -0.00080 -0.00046
Cl4 0.00017 0.00089 0.00015
Cl5 0.04396 0.00609 -0.00423
Cl6 -0.00005 -0.00046 0.00080
Cl7 0.00137 -0.00181 0.00008
Cl8 0.00052 0.00005 0.00017
Cl9 -0.00593 0.00346 -0.00234
Cl10 -0.00028 0.00049 -0.00044
Cl11 -0.00035 -0.00052 -0.00051
Cl12 -0.00041 0.00068 0.00000
Cl13 -0.00063 -0.00101 0.00091
Cl14 -0.00484 0.00083 0.00295
Cl15 -0.00088 -0.00086 -0.00132
Cl16 -0.00334 -0.00344 -0.00092
Cl17 -0.00146 0.00153 -0.00026
Cl18 -0.00696 -0.00466 0.00091
Cl19 -0.00153 0.00032 0.00030
Cl20 -0.00438 0.00270 0.00315
Cl21 -0.00146 0.00093 0.00085
Cl22 0.00015 0.00068 0.00098
Cl23 0.00060 -0.00045 0.00008
Cl24 0.00093 0.00050 0.00024
Cu1 0.00117 -0.00164 -0.00075
Cu2 -0.00031 -0.00034 -0.00227
Cu3 -0.00034 -0.00086 -0.00115
Cu4 0.00160 -0.00052 0.00161
Ag1 0.00021 0.00043 -0.00002
Ag2 0.00052 0.00044 -0.00089

Cl5 moved by 0.00001 0.01500 0.00000
Li1 -0.00037 0.00045 0.00042
Li2 0.00008 0.00006 0.00056
Li3 0.00045 0.00360 -0.00057
Li4 0.00094 -0.00026 -0.00057
Li5 -0.00356 0.00816 0.00064
Na1 0.00425 0.00477 -0.00456
Na2 0.00017 -0.00059 -0.00074
Na3 0.00023 -0.00023 0.00088
Na4 0.00007 -0.00242 -0.00082
Na5 0.00015 -0.00039 0.00046
Na6 0.00053 0.00062 -0.00031
Na7 0.00438 0.00724 -0.00442
Na8 0.00006 -0.00111 -0.00096
Na9 0.00220 0.00332 0.00254
Na10 0.00047 0.00160 0.00009
Na11 -0.00017 -0.00063 -0.00069
Na12 -0.00096 0.00004 -0.00084
Na13 -0.00005 -0.00003 -0.00020
Cl1 -0.00057 0.00179 0.00078
Cl2 -0.00002 -0.00117 -0.00170
Cl3 -0.00083 0.00718 0.00828
Cl4 -0.00150 0.00784 -0.00204
Cl5 -0.00733 -0.03873 0.00279
Cl6 0.00000 0.00331 -0.00071
Cl7 0.00061 0.00000 0.00130
Cl8 -0.00044 -0.00085 -0.00026
Cl9 -0.00277 -0.00050 -0.00080
Cl10 -0.00023 0.00084 -0.00022
Cl11 0.00011 -0.00076 -0.00009
Cl12 -0.00061 0.00062 0.00008
Cl13 -0.00018 -0.00053 0.00028
Cl14 -0.00055 -0.00139 -0.00015
Cl15 -0.00115 -0.00014 -0.00163
Cl16 0.00235 0.00062 0.00007
Cl17 -0.00017 0.00006 0.00024
Cl18 0.00179 -0.00001 0.00176
Cl19 -0.00128 0.00167 0.00032
Cl20 -0.00267 0.00034 0.00183
Cl21 -0.00075 0.00115 0.00042
Cl22 0.00005 0.00086 0.00108
Cl23 0.00148 -0.00079 0.00072
Cl24 0.00099 0.00116 0.00033
Cu1 0.00297 -0.00222 -0.00029
Cu2 -0.00048 -0.00187 -0.00222
Cu3 -0.00083 -0.00061 -0.00137
Cu4 0.00271 -0.00201 0.00137
Ag1 0.00031 -0.00003 -0.00021
Ag2 0.00013 -0.00001 -0.00088

Cl5 moved by -0.00001 -0.01500 0.00000
Li1 -0.00094 -0.00076 0.00042
Li2 -0.00058 0.00070 -0.00124
Li3 -0.00018 -0.00309 -0.00048
Li4 0.00034 0.00218 -0.00138
Li5 0.00256 -0.00570 -0.00090
Na1 -0.00420 -0.00508 0.00442
Na2 0.00013 -0.00165 0.00022
Na3 -0.00002 0.00115 -0.00005
Na4 0.00080 0.00266 -0.00073
Na5 -0.00028 0.00058 -0.00101
Na6 -0.00023 -0.00107 0.00086
Na7 -0.00315 -0.00463 0.00331
Na8 0.00059 0.00209 -0.00018
Na9 -0.00157 -0.00229 -0.00128
Na10 0.00020 -0.00168 -0.00027
Na11 -0.00050 0.00027 0.00044
Na12 0.00022 0.00084 0.00007
Na13 0.00006 0.00048 0.00077
Cl1 -0.00053 -0.00047 0.00065
Cl2 0.00027 0.00022 0.00210
Cl3 -0.00093 -0.00768 -0.00828
Cl4 -0.00085 -0.01037 0.00456
Cl5 0.00431 0.03956 -0.00219
Cl6 -0.00142 -0.00367 0.00190
Cl7 0.00003 -0.00281 -0.00148
Cl8 -0.00045 0.00087 0.00076
Cl9 0.00520 -0.00190 0.00303
Cl10 -0.00021 -0.00056 0.00001
Cl11 0.00018 0.00008 -0.00084
Cl12 -0.00004 0.00036 -0.00013
Cl13 -0.00024 -0.00091 0.00096
Cl14 0.00110 0.00111 -0.00160
Cl15 -0.00050 -0.00243 -0.00166
Cl16 -0.00245 -0.00189 -0.00076
Cl17 0.00193 0.00090 0.00188
Cl18 -0.00472 -0.00260 0.00102
Cl19 0.00006 -0.00160 0.00027
Cl20 0.00526 0.00138 -0.00401
Cl21 -0.00074 0.00100 0.00117
Cl22 0.00030 0.00013 0.00077
Cl23 0.00105 0.00016 0.00001
Cl24 0.00117 -0.00024 0.00064
Cu1 -0.00238 0.00328 0.00003
Cu2 0.00027 0.00175 -0.00167
Cu3 -0.00097 -0.00132 -0.00126
Cu4 0.00129 0.00072 0.00196
Ag1 0.00078 0.00103 0.00014
Ag2 0.00003 0.00091 -0.00102

Cl5 moved by 0.00002 0.00218 0.01484
Li1 -0.00048 0.00012 -0.00041
Li2 -0.00065 0.00120 -0.00040
Li3 0.00112 0.00082 0.00370
Li4 0.00023 0.00127 -0.00067
Li5 -0.00188 0.00323 0.00433
Na1 -0.00509 -0.00413 0.00759
Na2 0.00012 -0.00182 -0.00193
Na3 0.00007 0.00050 0.00102
Na4 0.00006 -0.00053 0.00018
Na5 -0.00044 0.00092 -0.00108
Na6 0.00045 -0.00078 -0.00178
Na7 -0.00207 -0.00137 0.00445
Na8 0.00014 0.00021 -0.00011
Na9 0.00447 0.00219 0.00778
Na10 0.00031 0.00024 0.00131
Na11 -0.00010 -0.00064 -0.00048
Na12 -0.00049 0.00057 -0.00177
Na13 0.00016 -0.00024 0.00020
Cl1 -0.00056 0.00100 0.00152
Cl2 0.00017 -0.00269 0.00735
Cl3 -0.00097 0.00894 0.00687
Cl4 -0.00089 -0.00103 -0.00035
Cl5 0.00205 -0.00281 -0.04725
Cl6 -0.00085 -0.00117 0.00037
Cl7 0.00046 0.00003 0.00163
Cl8 -0.00062 -0.00065 0.00547
Cl9 0.00494 -0.00352 0.00115
Cl10 -0.00013 0.00006 0.00022
Cl11 0.00033 -0.00025 0.00042
Cl12 -0.00046 0.00049 0.00062
Cl13 -0.00054 -0.00105 0.00094
Cl14 -0.00346 0.00040 0.00068
Cl15 -0.00124 -0.00084 -0.00210
Cl16 0.00083 0.00018 -0.00134
Cl17 0.00191 -0.00046 0.00089
Cl18 -0.00032 -0.00062 -0.00003
Cl19 -0.00100 0.00058 0.00006
Cl20 -0.00309 0.00211 0.00094
Cl21 -0.00099 0.00090 0.00131
Cl22 0.00025 0.00049 0.00167
Cl23 0.00158 -0.00005 0.00142
Cl24 0.00128 0.00059 0.00059
Cu1 0.00177 -0.00066 0.00092
Cu2 0.00039 -0.00024 -0.00231
Cu3 -0.00099 -0.00101 -0.00200
Cu4 0.00306 -0.00181 0.00124
Ag1 0.00099 0.00075 -0.00142
Ag2 0.00020 0.00059 -0.00146

Cl5 moved by -0.00002 -0.00218 -0.01484
Li1 -0.00083 -0.00042 0.00125
Li2 0.00015 -0.00042 -0.00026
Li3 -0.00048 -0.00022 -0.00438
Li4 0.00105 0.00064 -0.00128
Li5 0.00129 -0.00117 -0.00477
Na1 0.00526 0.00402 -0.00775
Na2 0.00016 -0.00040 0.00141
Na3 0.00014 0.00043 -0.00018
Na4 0.00082 0.00078 -0.00172
Na5 0.00032 -0.00075 0.00052
Na6 -0.00013 0.00033 0.00233
Na7 0.00341 0.00401 -0.00573
Na8 0.00050 0.00077 -0.00104
Na9 -0.00425 -0.00138 -0.00700
Na10 0.00036 -0.00032 -0.00148
Na11 -0.00057 0.00028 0.00023
Na12 -0.00026 0.00030 0.00101
Na13 -0.00016 0.00068 0.00038
Cl1 -0.00054 0.00032 -0.00009
Cl2 0.00008 0.00166 -0.00677
Cl3 -0.00080 -0.00934 -0.00693
Cl4 -0.00147 -0.00121 0.00274
Cl5 -0.00561 0.00366 0.04832
Cl6 -0.00059 0.00075 0.00086
Cl7 0.00019 -0.00287 -0.00179
Cl8 -0.00027 0.00070 -0.00509
Cl9 -0.00249 0.00113 0.00111
Cl10 -0.00032 0.00022 -0.00042
Cl11 -0.00005 -0.00044 -0.00135
Cl12 -0.00018 0.00050 -0.00068
Cl13 0.00013 -0.00040 0.00030
Cl14 0.00393 -0.00066 -0.00240
Cl15 -0.00040 -0.00172 -0.00118
Cl16 -0.00088 -0.00143 0.00067
Cl17 -0.00015 0.00141 0.00122
Cl18 -0.00266 -0.00200 0.00279
Cl19 -0.00024 -0.00050 0.00053
Cl20 0.00571 -0.00044 -0.00310
Cl21 -0.00050 0.00126 0.00028
Cl22 0.00010 0.00049 0.00018
Cl23 0.00095 -0.00058 -0.00069
Cl24 0.00087 0.00034 0.00037
Cu1 -0.00118 0.00173 -0.00117
Cu2 -0.00059 0.00013 -0.00160
Cu3 -0.00081 -0.00093 -0.00064
Cu4 0.00094 0.00050 0.00209
Ag1 0.00011 0.00026 0.00134
Ag2 -0.00004 0.00032 -0.00044

Cl6 moved by 0.01500 0.00000 0.00000
Li1 -0.00104 -0.00017 0.00047
Li2 0.00019 0.00047 -0.00020
Li3 0.00073 0.00044 -0.00077
Li4 -0.00181 0.00164 -0.00049
Li5 -0.00087 -0.00074 0.00184
Na1 0.00429 -0.00512 0.00017
Na2 0.00053 -0.00138 -0.00020
Na3 -0.00075 0.00025 -0.00046
Na4 0.00494 0.00099 0.00399
Na5 0.00704 0.00290 0.00522
Na6 0.00011 -0.00036 0.00024
Na7 0.00079 0.00141 -0.00068
Na8 0.00680 -0.00421 -0.00273
Na9 0.00050 -0.00013 0.00053
Na10 -0.00049 -0.00005 0.00023
Na11 -0.00129 -0.00032 0.00053
Na12 0.00015 0.00063 -0.00006
Na13 -0.00075 -0.00002 0.00003
Cl1 -0.00093 0.00050 0.00129
Cl2 -0.00006 -0.00043 0.00020
Cl3 -0.00149 -0.00019 -0.00041
Cl4 -0.00214 -0.00123 0.00122
Cl5 -0.00242 0.00124 0.00026
Cl6 -0.04957 -0.00656 -0.00872
Cl7 -0.00143 -0.00076 -0.00001
Cl8 -0.00126 0.00069 0.00058
Cl9 0.00444 0.00095 0.00079
Cl10 0.00437 -0.00143 0.00181
Cl11 0.00030 -0.00020 -0.00048
Cl12 0.00033 0.00084 -0.00011
Cl13 0.00002 -0.00088 0.00084
Cl14 0.00060 0.00000 -0.00103
Cl15 0.00085 -0.00164 -0.00299
Cl16 0.00061 -0.00050 -0.00042
Cl17 0.00086 0.00042 0.00115
Cl18 0.00087 -0.00303 0.00317
Cl19 0.01219 0.00546 0.00591
Cl20 0.00118 0.00100 -0.00115
Cl21 0.00161 -0.00012 -0.00059
Cl22 0.00117 0.00203 0.00012
Cl23 0.00120 -0.00037 0.00038
Cl24 0.00115 0.00050 0.00082
Cu1 0.00116 0.00027 -0.00030
Cu2 0.00688 0.00740 -0.00924
Cu3 -0.00150 -0.00077 -0.00096
Cu4 0.00212 -0.00079 0.00199
Ag1 0.00085 0.00114 -0.00054
Ag2 -0.00099 0.00024 -0.00126

Cl6 moved by -0.01500 0.00000 0.00000
Li1 -0.00026 -0.00013 0.00037
Li2 -0.00068 0.00030 -0.00047
Li3 -0.00047 0.00008 -0.00030
Li4 0.00310 0.00027 -0.00146
Li5 0.00034 0.00272 -0.00229
Na1 -0.00438 0.00458 -0.00012
Na2 -0.00024 -0.00084 -0.00033
Na3 0.00096 0.00067 0.00129
Na4 -0.00402 -0.00072 -0.00534
Na5 -0.00746 -0.00292 -0.00615
Na6 0.00019 -0.00009 0.00030
Na7 0.00068 0.00141 -0.00070
Na8 -0.00645 0.00557 0.00174
Na9 0.00014 0.00114 0.00077
Na10 0.00117 -0.00001 -0.00041
Na11 0.00064 -0.00005 -0.00078
Na12 -0.00088 0.00024 -0.00071
Na13 0.00075 0.00045 0.00054
Cl1 -0.00016 0.00081 0.00014
Cl2 0.00031 -0.00053 0.00022
Cl3 -0.00027 -0.00042 0.00023
Cl4 -0.00022 -0.00105 0.00117
Cl5 -0.00109 -0.00019 0.00073
Cl6 0.04818 0.00532 0.01023
Cl7 0.00213 -0.00210 -0.00012
Cl8 0.00038 -0.00066 -0.00009
Cl9 -0.00206 -0.00339 0.00145
Cl10 -0.00490 0.00175 -0.00206
Cl11 -0.00001 -0.00049 -0.00045
Cl12 -0.00096 0.00014 0.00005
Cl13 -0.00043 -0.00056 0.00040
Cl14 -0.00008 -0.00027 -0.00068
Cl15 -0.00250 -0.00092 -0.00027
Cl16 -0.00067 -0.00077 -0.00027
Cl17 0.00089 0.00052 0.00097
Cl18 -0.00379 0.00041 -0.00036
Cl19 -0.01318 -0.00525 -0.00522
Cl20 0.00135 0.00068 -0.00100
Cl21 -0.00307 0.00224 0.00215
Cl22 -0.00083 -0.00102 0.00170
Cl23 0.00133 -0.00026 0.00036
Cl24 0.00100 0.00043 0.00015
Cu1 -0.00055 0.00080 0.00007
Cu2 -0.00684 -0.00676 0.00504
Cu3 -0.00030 -0.00116 -0.00167
Cu4 0.00186 -0.00050 0.00134
Ag1 0.00022 -0.00014 0.00046
Ag2 0.00116 0.00067 -0.00063

Cl6 moved by 0.00001 0.01500 0.00000
Li1 -0.00077 -0.00066 0.00060
Li2 -0.00040 0.00038 -0.00056
Li3 0.00033 -0.00042 0.00020
Li4 0.00049 0.00297 -0.00097
Li5 -0.00211 0.00031 0.00213
Na1 -0.00338 0.00801 0.00008
Na2 -0.00014 -0.00254 0.00027
Na3 -0.00013 0.00026 -0.00033
Na4 0.00179 0.00287 0.00128
Na5 0.00211 0.00334 0.00183
Na6 -0.00027 -0.00076 0.00008
Na7 0.00074 0.00051 -0.00056
Na8 -0.00597 0.00885 0.00193
Na9 0.00035 -0.00182 0.00030
Na10 0.00027 -0.00110 0.00006
Na11 -0.00049 -0.00085 0.00026
Na12 0.00011 0.00091 -0.00129
Na13 0.00016 0.00069 0.00048
Cl1 -0.00060 -0.00029 0.00085
Cl2 0.00020 0.00035 -0.00026
Cl3 -0.00069 -0.00070 -0.00101
Cl4 -0.00103 0.00136 0.00381
Cl5 -0.00151 0.00398 -0.00096
Cl6 -0.00723 -0.06088 -0.00216
Cl7 -0.00539 0.01382 -0.00425
Cl8 0.00010 0.00456 0.00309
Cl9 0.00382 -0.00007 0.00089
Cl10 -0.00143 -0.00078 -0.00091
Cl11 -0.00002 0.00032 -0.00060
Cl12 -0.00024 0.00016 0.00038
Cl13 -0.00010 -0.00062 0.00052
Cl14 0.00036 0.00023 -0.00124
Cl15 -0.00065 -0.00216 -0.00122
Cl16 -0.00013 0.00029 -0.00010
Cl17 0.00100 0.00113 0.00111
Cl18 -0.00341 -0.00106 -0.00010
Cl19 0.00894 0.00215 0.00473
Cl20 0.00122 0.00190 -0.00100
Cl21 -0.00230 0.00101 0.00184
Cl22 0.00097 0.00168 0.00123
Cl23 0.00108 0.00009 0.00029
Cl24 0.00114 -0.00001 0.00083
Cu1 0.00016 0.00002 -0.00055
Cu2 0.01068 0.01190 -0.01159
Cu3 -0.00077 -0.00143 -0.00154
Cu4 0.00191 -0.00006 0.00149
Ag1 0.00118 0.00089 0.00143
Ag2 0.00006 0.00126 -0.00082

Cl6 moved by -0.00001 -0.01500 0.00000
Li1 -0.00054 0.00036 0.00024
Li2 -0.00010 0.00039 -0.00013
Li3 -0.00008 0.00093 -0.00129
Li4 0.00080 -0.00108 -0.00098
Li5 0.00162 0.00164 -0.00258
Na1 0.00367 -0.00910 -0.00003
Na2 0.00041 0.00033 -0.00080
Na3 0.00034 0.00067 0.00116
Na4 -0.00093 -0.00268 -0.00286
Na5 -0.00228 -0.00315 -0.00243
Na6 0.00058 0.00031 0.00047
Na7 0.00074 0.00232 -0.00082
Na8 0.00619 -0.00754 -0.00289
Na9 0.00032 0.00284 0.00099
Na10 0.00040 0.00103 -0.00023
Na11 -0.00016 0.00050 -0.00050
Na12 -0.00085 -0.00005 0.00053
Na13 -0.00016 -0.00025 0.00009
Cl1 -0.00049 0.00160 0.00058
Cl2 0.00005 -0.00133 0.00068
Cl3 -0.00108 0.00010 0.00083
Cl4 -0.00133 -0.00359 -0.00135
Cl5 -0.00202 -0.00300 0.00200
Cl6 0.00470 0.05937 0.00401
Cl7 0.00590 -0.01627 0.00397
Cl8 -0.00099 -0.00461 -0.00268
Cl9 -0.00143 -0.00232 0.00134
Cl10 0.00099 0.00106 0.00072
Cl11 0.00029 -0.00102 -0.00033
Cl12 -0.00040 0.00083 -0.00044
Cl13 -0.00032 -0.00082 0.00072
Cl14 0.00015 -0.00050 -0.00048
Cl15 -0.00099 -0.00041 -0.00208
Cl16 0.00006 -0.00157 -0.00058
Cl17 0.00077 -0.00019 0.00102
Cl18 0.00047 -0.00152 0.00288
Cl19 -0.01007 -0.00208 -0.00411
Cl20 0.00132 -0.00024 -0.00114
Cl21 0.00082 0.00115 -0.00026
Cl22 -0.00062 -0.00068 0.00065
Cl23 0.00145 -0.00072 0.00044
Cl24 0.00101 0.00094 0.00014
Cu1 0.00042 0.00109 0.00033
Cu2 -0.00971 -0.01075 0.00702
Cu3 -0.00102 -0.00051 -0.00109
Cu4 0.00208 -0.00124 0.00184
Ag1 -0.00009 0.00013 -0.00150
Ag2 0.00010 -0.00037 -0.00109

Cl6 moved by 0.00002 0.00218 0.01484
Li1 -0.00058 -0.00001 -0.00004
Li2 -0.00024 0.00047 -0.00148
Li3 0.00001 0.00076 -0.00106
Li4 0.00044 0.00110 0.00007
Li5 0.00141 0.00279 -0.00085
Na1 -0.00059 0.00145 0.00216
Na2 0.00043 -0.00124 -0.00040
Na3 0.00013 0.00012 0.00012
Na4 0.00474 0.00174 0.00946
Na5 0.00613 0.00357 0.00732
Na6 0.00011 -0.00017 -0.00066
Na7 0.00113 0.00124 -0.00112
Na8 -0.00264 0.00372 0.00274
Na9 -0.00002 0.00036 0.00144
Na10 0.00019 0.00017 0.00016
Na11 -0.00034 -0.00011 0.00051
Na12 0.00009 -0.00017 -0.00221
Na13 -0.00003 0.00031 -0.00040
Cl1 -0.00011 0.00032 0.00355
Cl2 0.00009 -0.00053 0.00091
Cl3 -0.00126 -0.00088 0.00273
Cl4 -0.00093 0.00210 0.00334
Cl5 -0.00191 -0.00026 0.00023
Cl6 -0.01098 -0.01199 -0.03384
Cl7 0.00083 -0.00376 -0.00096
Cl8 -0.00013 0.00330 0.00206
Cl9 0.00117 -0.00132 0.00004
Cl10 0.00128 -0.00057 -0.00044
Cl11 0.00031 -0.00039 -0.00039
Cl12 -0.00024 0.00051 0.00079
Cl13 -0.00014 -0.00076 0.00110
Cl14 0.00017 -0.00036 -0.00056
Cl15 -0.00218 -0.00097 -0.00048
Cl16 -0.00014 -0.00039 -0.00062
Cl17 0.00106 0.00048 0.00144
Cl18 0.00032 -0.00256 0.00183
Cl19 0.00277 0.00089 -0.00007
Cl20 0.00108 0.00077 -0.00151
Cl21 -0.00237 0.00191 0.00120
Cl22 -0.00157 -0.00099 0.00265
Cl23 0.00132 -0.00032 0.00099
Cl24 0.00127 0.00071 0.00143
Cu1 0.00018 0.00068 0.00094
Cu2 -0.00187 -0.00055 0.00119
Cu3 -0.00083 -0.00124 -0.00173
Cu4 0.00206 -0.00151 0.00048
Ag1 0.00018 0.00118 -0.00049
Ag2 0.00018 0.00037 -0.00157

Cl6 moved by -0.00002 -0.00218 -0.01484
Li1 -0.00072 -0.00030 0.00088
Li2 -0.00026 0.00029 0.00081
Li3 0.00025 -0.00025 -0.00001
Li4 0.00084 0.00080 -0.00202
Li5 -0.00191 -0.00082 0.00043
Na1 0.00044 -0.00176 -0.00209
Na2 -0.00014 -0.00098 -0.00012
Na3 0.00008 0.00081 0.00072
Na4 -0.00340 -0.00136 -0.01024
Na5 -0.00671 -0.00361 -0.00821
Na6 0.00019 -0.00028 0.00121
Na7 0.00036 0.00158 -0.00026
Na8 0.00319 -0.00266 -0.00390
Na9 0.00067 0.00065 -0.00015
Na10 0.00048 -0.00025 -0.00033
Na11 -0.00032 -0.00025 -0.00076
Na12 -0.00084 0.00105 0.00145
Na13 0.00004 0.00013 0.00097
Cl1 -0.00100 0.00100 -0.00219
Cl2 0.00015 -0.00044 -0.00048
Cl3 -0.00051 0.00025 -0.00287
Cl4 -0.00143 -0.00429 -0.00089
Cl5 -0.00161 0.00131 0.00076
Cl6 0.00967 0.01159 0.03454
Cl7 -0.00016 0.00088 0.00084
Cl8 -0.00077 -0.00334 -0.00159
Cl9 0.00127 -0.00106 0.00219
Cl10 -0.00172 0.00085 0.00026
Cl11 -0.00002 -0.00030 -0.00054
Cl12 -0.00041 0.00047 -0.00085
Cl13 -0.00027 -0.00068 0.00014
Cl14 0.00034 0.00009 -0.00116
Cl15 0.00051 -0.00159 -0.00280
Cl16 0.00007 -0.00088 -0.00007
Cl17 0.00070 0.00047 0.00068
Cl18 -0.00326 -0.00004 0.00093
Cl19 -0.00406 -0.00084 0.00060
Cl20 0.00147 0.00091 -0.00063
Cl21 0.00090 0.00024 0.00039
Cl22 0.00193 0.00198 -0.00082
Cl23 0.00120 -0.00031 -0.00025
Cl24 0.00088 0.00022 -0.00047
Cu1 0.00042 0.00038 -0.00117
Cu2 0.00166 0.00045 -0.00497
Cu3 -0.00096 -0.00069 -0.00090
Cu4 0.00194 0.00022 0.00285
Ag1 0.00091 -0.00018 0.00040
Ag2 -0.00002 0.00054 -0.00034

Cl7 moved by 0.01500 0.00000 0.00000
Li1 -0.00153 -0.00066 0.00011
Li2 0.00048 0.00030 -0.00022
Li3 0.00054 0.00019 -0.00106
Li4 -0.00054 0.00054 -0.00017
Li5 0.00020 0.00099 -0.00032
Na1 0.00020 -0.00061 0.00022
Na2 0.00802 0.00377 -0.00572
Na3 -0.00081 0.00022 0.00067
Na4 0.00039 0.00051 -0.00105
Na5 0.00068 -0.00047 -0.00012
Na6 0.00042 0.00032 -0.00028
Na7 0.00145 0.00126 -0.00052
Na8 0.00527 0.00402 -0.00484
Na9 0.00375 -0.00249 -0.00002
Na10 -0.00102 0.00006 -0.00053
Na11 -0.00300 0.00015 -0.00023
Na12 -0.00013 0.00057 -0.00041
Na13 -0.00036 0.00031 0.00015
Cl1 -0.00113 0.00143 0.00193
Cl2 -0.00232 -0.00136 0.00211
Cl3 -0.00110 -0.00029 0.00023
Cl4 -0.00279 -0.00185 0.00534
Cl5 -0.00281 0.00081 0.00059
Cl6 -0.00249 -0.00582 0.00193
Cl7 -0.05798 -0.00060 -0.00179
Cl8 -0.00157 -0.00026 0.00014
Cl9 0.00119 -0.00120 0.00077
Cl10 0.00650 0.00585 -0.00147
Cl11 0.00376 -0.00296 0.00043
Cl12 -0.00035 0.00039 0.00029
Cl13 -0.00066 -0.00038 -0.00006
Cl14 0.00036 -0.00023 -0.00076
Cl15 -0.00087 -0.00113 -0.00189
Cl16 0.00380 -0.00168 -0.00361
Cl17 0.00151 0.00089 0.00167
Cl18 -0.00131 -0.00116 0.00161
Cl19 0.00052 -0.00186 -0.00066
Cl20 0.00945 0.00703 -0.00026
Cl21 -0.00040 0.00141 0.00087
Cl22 0.01117 -0.00343 -0.00853
Cl23 0.00188 -0.00008 0.00070
Cl24 0.00109 -0.00003 0.00016
Cu1 -0.00017 0.00021 0.00029
Cu2 0.01268 -0.00742 0.00446
Cu3 -0.00157 -0.00032 -0.00167
Cu4 0.00218 -0.00067 0.00155
Ag1 0.00924 0.00454 0.01149
Ag2 -0.00179 0.00118 -0.00153

Cl7 moved by -0.01500 0.00000 0.00000
Li1 0.00023 0.00036 0.00074
Li2 -0.00096 0.00047 -0.00045
Li3 -0.00027 0.00033 -0.00002
Li4 0.00183 0.00137 -0.00179
Li5 -0.00072 0.00097 -0.00010
Na1 -0.00031 0.00024 -0.00017
Na2 -0.00746 -0.00572 0.00488
Na3 0.00103 0.00071 0.00016
Na4 0.00050 -0.00027 -0.00049
Na5 -0.00082 0.00066 -0.00043
Na6 -0.00013 -0.00078 0.00082
Na7 0.00002 0.00157 -0.00086
Na8 -0.00470 -0.00320 0.00389
Na9 -0.00318 0.00369 0.00136
Na10 0.00169 -0.00015 0.00035
Na11 0.00235 -0.00050 -0.00002
Na12 -0.00060 0.00031 -0.00036
Na13 0.00036 0.00012 0.00042
Cl1 0.00001 -0.00011 -0.00051
Cl2 0.00255 0.00038 -0.00167
Cl3 -0.00067 -0.00032 -0.00040
Cl4 0.00041 -0.00042 -0.00294
Cl5 -0.00071 0.00024 0.00040
Cl6 0.00107 0.00546 -0.00073
Cl7 0.05745 -0.00117 0.00193
Cl8 0.00068 0.00025 0.00035
Cl9 0.00125 -0.00119 0.00147
Cl10 -0.00704 -0.00567 0.00128
Cl11 -0.00352 0.00231 -0.00139
Cl12 -0.00028 0.00061 -0.00036
Cl13 0.00026 -0.00108 0.00128
Cl14 0.00016 -0.00003 -0.00096
Cl15 -0.00076 -0.00144 -0.00138
Cl16 -0.00393 0.00043 0.00301
Cl17 0.00024 0.00005 0.00045
Cl18 -0.00165 -0.00143 0.00116
Cl19 -0.00170 0.00189 0.00128
Cl20 -0.00673 -0.00521 -0.00184
Cl21 -0.00112 0.00077 0.00072
Cl22 -0.01062 0.00433 0.01020
Cl23 0.00063 -0.00055 0.00003
Cl24 0.00105 0.00096 0.00080
Cu1 0.00078 0.00087 -0.00045
Cu2 -0.01185 0.00621 -0.00805
Cu3 -0.00022 -0.00162 -0.00097
Cu4 0.00181 -0.00062 0.00178
Ag1 -0.00832 -0.00376 -0.01212
Ag2 0.00195 -0.00026 -0.00037

Cl7 moved by 0.00001 0.01500 0.00000
Li1 -0.00048 0.00026 0.00046
Li2 -0.00036 0.00079 -0.00080
Li3 -0.00007 0.00009 -0.00064
Li4 0.00033 0.00031 -0.00055
Li5 -0.00040 0.00021 0.00010
Na1 0.00001 -0.00195 -0.00053
Na2 0.00391 0.00333 -0.00390
Na3 0.00020 0.00084 0.00019
Na4 0.00092 0.00020 -0.00004
Na5 -0.00013 -0.00153 -0.00096
Na6 0.00055 -0.00053 0.00126
Na7 0.00073 0.00172 -0.00104
Na8 0.00464 0.00703 -0.00683
Na9 -0.00371 0.00760 0.00214
Na10 0.00031 -0.00045 -0.00041
Na11 -0.00022 0.00099 0.00033
Na12 -0.00066 -0.00038 0.00006
Na13 -0.00003 -0.00006 0.00040
Cl1 -0.00131 0.00311 0.00240
Cl2 -0.00029 -0.00187 -0.00020
Cl3 -0.00100 0.00039 -0.00032
Cl4 -0.00091 -0.00243 0.00066
Cl5 -0.00134 0.00194 0.00177
Cl6 -0.00004 0.01467 -0.00387
Cl7 0.00036 -0.05244 0.00334
Cl8 0.00004 0.00636 -0.00156
Cl9 0.00117 -0.00020 0.00117
Cl10 0.00441 0.00306 -0.00111
Cl11 -0.00125 -0.00022 -0.00131
Cl12 -0.00038 0.00108 -0.00016
Cl13 -0.00166 -0.00146 0.00008
Cl14 0.00020 0.00000 -0.00090
Cl15 -0.00061 -0.00122 -0.00197
Cl16 -0.00106 -0.00139 0.00075
Cl17 0.00080 0.00033 0.00141
Cl18 -0.00167 -0.00089 0.00122
Cl19 0.00039 0.00006 0.00168
Cl20 0.00572 0.00197 -0.00027
Cl21 -0.00045 0.00173 0.00081
Cl22 -0.00585 0.00082 0.00636
Cl23 0.00134 -0.00016 0.00000
Cl24 0.00099 0.00068 0.00071
Cu1 -0.00213 0.00092 -0.00151
Cu2 -0.00984 0.00465 -0.00713
Cu3 -0.00091 -0.00152 -0.00127
Cu4 0.00183 -0.00103 0.00170
Ag1 0.00774 0.00470 0.00984
Ag2 0.00020 -0.00014 -0.00160

Cl7 moved by -0.00001 -0.01500 0.00000
Li1 -0.00082 -0.00056 0.00038
Li2 -0.00013 -0.00003 0.00013
Li3 0.00033 0.00043 -0.00045
Li4 0.00096 0.00158 -0.00140
Li5 -0.00010 0.00175 -0.00053
Na1 -0.00016 0.00160 0.00058
Na2 -0.00345 -0.00549 0.00323
Na3 0.00001 0.00009 0.00065
Na4 -0.00005 0.00002 -0.00151
Na5 0.00002 0.00170 0.00042
Na6 -0.00024 0.00008 -0.00070
Na7 0.00075 0.00111 -0.00035
Na8 -0.00420 -0.00618 0.00597
Na9 0.00400 -0.00611 -0.00070
Na10 0.00036 0.00038 0.00024
Na11 -0.00044 -0.00135 -0.00057
Na12 -0.00009 0.00125 -0.00081
Na13 0.00003 0.00049 0.00017
Cl1 0.00021 -0.00182 -0.00101
Cl2 0.00052 0.00087 0.00065
Cl3 -0.00077 -0.00100 0.00014
Cl4 -0.00144 0.00017 0.00171
Cl5 -0.00217 -0.00088 -0.00074
Cl6 -0.00137 -0.01541 0.00523
Cl7 -0.00016 0.04985 -0.00380
Cl8 -0.00092 -0.00617 0.00197
Cl9 0.00126 -0.00218 0.00106
Cl10 -0.00490 -0.00278 0.00089
Cl11 0.00154 -0.00050 0.00037
Cl12 -0.00026 -0.00009 0.00009
Cl13 0.00124 0.00002 0.00116
Cl14 0.00031 -0.00026 -0.00082
Cl15 -0.00102 -0.00134 -0.00130
Cl16 0.00101 0.00010 -0.00144
Cl17 0.00096 0.00061 0.00071
Cl18 -0.00127 -0.00170 0.00155
Cl19 -0.00163 0.00002 -0.00110
Cl20 -0.00311 -0.00029 -0.00186
Cl21 -0.00106 0.00045 0.00078
Cl22 0.00621 0.00019 -0.00451
Cl23 0.00118 -0.00047 0.00073
Cl24 0.00116 0.00026 0.00025
Cu1 0.00268 0.00014 0.00123
Cu2 0.01056 -0.00529 0.00341
Cu3 -0.00089 -0.00041 -0.00137
Cu4 0.00217 -0.00026 0.00163
Ag1 -0.00674 -0.00362 -0.01007
Ag2 -0.00003 0.00104 -0.00030

Cl7 moved by 0.00002 0.00218 0.01484
Li1 -0.00078 -0.00024 -0.00025
Li2 0.00006 -0.00053 -0.00232
Li3 0.00088 0.00069 -0.00211
Li4 0.00002 0.00078 -0.00022
Li5 0.00001 0.00078 -0.00054
Na1 -0.00001 -0.00062 0.00051
Na2 -0.00392 -0.00431 0.00496
Na3 0.00000 0.00079 -0.00036
Na4 0.00023 0.00092 -0.00113
Na5 0.00010 -0.00034 0.00028
Na6 -0.00035 0.00077 -0.00013
Na7 0.00067 0.00055 -0.00249
Na8 -0.00424 -0.00442 0.00688
Na9 -0.00164 0.00353 0.00295
Na10 0.00006 -0.00074 -0.00056
Na11 -0.00077 0.00051 0.00128
Na12 -0.00008 0.00035 -0.00042
Na13 0.00000 0.00031 -0.00010
Cl1 -0.00147 0.00394 0.00356
Cl2 -0.00348 -0.00377 0.00977
Cl3 -0.00095 -0.00023 0.00073
Cl4 -0.00089 -0.00358 0.01149
Cl5 -0.00186 0.00212 0.00220
Cl6 -0.00056 -0.00205 -0.00037
Cl7 -0.00102 -0.00497 -0.05230
Cl8 -0.00058 -0.00118 -0.00051
Cl9 0.00106 -0.00074 0.00074
Cl10 0.00334 0.00325 -0.00344
Cl11 0.00215 -0.00227 -0.00096
Cl12 -0.00019 0.00040 0.00019
Cl13 -0.00210 -0.00066 -0.00053
Cl14 0.00043 -0.00009 -0.00031
Cl15 -0.00098 -0.00162 -0.00133
Cl16 -0.00288 0.00001 0.00123
Cl17 0.00082 0.00107 0.00265
Cl18 -0.00140 -0.00119 0.00169
Cl19 0.00131 -0.00111 0.00040
Cl20 0.00657 0.00430 -0.00215
Cl21 -0.00061 0.00141 0.00050
Cl22 -0.00534 0.00192 0.00404
Cl23 0.00111 -0.00051 0.00077
Cl24 0.00125 0.00041 0.00125
Cu1 -0.00170 0.00118 -0.00215
Cu2 0.00147 -0.00129 -0.00182
Cu3 -0.00113 -0.00056 -0.00140
Cu4 0.00180 -0.00080 0.00113
Ag1 0.01542 0.00794 0.02012
Ag2 0.00017 -0.00008 -0.00146

Cl7 moved by -0.00002 -0.00218 -0.01484
Li1 -0.00052 -0.00005 0.00109
Li2 -0.00057 0.00130 0.00163
Li3 -0.00064 -0.00018 0.00104
Li4 0.00125 0.00113 -0.00173
Li5 -0.00052 0.00118 0.00012
Na1 -0.00011 0.00026 -0.00045
Na2 0.00439 0.00224 -0.00556
Na3 0.00020 0.00014 0.00119
Na4 0.00064 -0.00067 -0.00041
Na5 -0.00023 0.00052 -0.00083
Na6 0.00066 -0.00123 0.00067
Na7 0.00083 0.00227 0.00110
Na8 0.00465 0.00513 -0.00781
Na9 0.00225 -0.00248 -0.00169
Na10 0.00061 0.00067 0.00039
Na11 0.00010 -0.00087 -0.00152
Na12 -0.00066 0.00053 -0.00035
Na13 0.00000 0.00013 0.00067
Cl1 0.00038 -0.00271 -0.00218
Cl2 0.00379 0.00289 -0.00956
Cl3 -0.00082 -0.00038 -0.00090
Cl4 -0.00145 0.00123 -0.00879
Cl5 -0.00167 -0.00104 -0.00119
Cl6 -0.00086 0.00172 0.00155
Cl7 0.00278 0.00282 0.05333
Cl8 -0.00031 0.00118 0.00101
Cl9 0.00137 -0.00164 0.00149
Cl10 -0.00379 -0.00297 0.00326
Cl11 -0.00188 0.00160 0.00003
Cl12 -0.00046 0.00058 -0.00025
Cl13 0.00173 -0.00079 0.00182
Cl14 0.00008 -0.00018 -0.00140
Cl15 -0.00066 -0.00095 -0.00196
Cl16 0.00278 -0.00127 -0.00190
Cl17 0.00095 -0.00013 -0.00053
Cl18 -0.00155 -0.00140 0.00108
Cl19 -0.00252 0.00119 0.00022
Cl20 -0.00397 -0.00258 -0.00003
Cl21 -0.00089 0.00075 0.00108
Cl22 0.00571 -0.00095 -0.00215
Cl23 0.00142 -0.00012 -0.00003
Cl24 0.00090 0.00052 -0.00028
Cu1 0.00234 -0.00008 0.00192
Cu2 -0.00176 0.00119 -0.00220
Cu3 -0.00067 -0.00137 -0.00123
Cu4 0.00220 -0.00049 0.00220
Ag1 -0.01549 -0.00759 -0.02152
Ag2 -0.00002 0.00098 -0.00044

Cl8 moved by 0.01500 0.00000 0.00000
Li1 -0.00164 0.00025 0.00005
Li2 -0.00001 0.00043 -0.00035
Li3 0.00061 0.00041 -0.00014
Li4 -0.00049 0.00106 -0.00166
Li5 0.00030 0.00102 0.00028
Na1 0.00568 0.00161 0.00523
Na2 0.00532 -0.00555 -0.00119
Na3 -0.00025 0.00051 0.00037
Na4 0.00058 0.00008 -0.00082
Na5 0.00554 -0.00510 -0.00126
Na6 0.00663 0.00231 0.00631
Na7 0.00094 0.00135 -0.00067
Na8 0.00057 0.00051 -0.00057
Na9 0.00633 0.00345 -0.00352
Na10 -0.00057 -0.00042 -0.00012
Na11 -0.00109 -0.00021 0.00029
Na12 0.00586 0.00444 -0.00499
Na13 -0.00085 -0.00018 0.00023
Cl1 -0.00128 0.00057 0.00084
Cl2 -0.00071 -0.00050 0.00010
Cl3 -0.00177 -0.00036 -0.00023
Cl4 -0.00132 -0.00112 0.00119
Cl5 -0.00272 0.00054 0.00031
Cl6 -0.00154 0.00033 0.00085
Cl7 -0.00080 -0.00091 -0.00029
Cl8 -0.04846 -0.00108 -0.00072
Cl9 0.00381 -0.00227 -0.00096
Cl10 0.00017 -0.00004 -0.00009
Cl11 0.00376 0.00147 0.00000
Cl12 0.00382 -0.00152 0.00200
Cl13 -0.00014 -0.00072 0.00079
Cl14 0.00069 0.00004 -0.00083
Cl15 -0.00090 -0.00144 -0.00156
Cl16 0.00032 -0.00039 -0.00058
Cl17 0.00096 0.00027 0.00111
Cl18 -0.00107 -0.00115 0.00150
Cl19 -0.00042 -0.00007 0.00038
Cl20 0.00341 -0.00105 0.00085
Cl21 0.00404 0.00330 0.00136
Cl22 0.00024 0.00037 0.00093
Cl23 0.00493 -0.00129 -0.00167
Cl24 0.00148 0.00068 0.00035
Cu1 0.00086 0.00085 -0.00034
Cu2 0.00017 -0.00021 -0.00203
Cu3 -0.00339 -0.00071 -0.00131
Cu4 0.00254 -0.00036 0.00120
Ag1 0.00082 0.00028 -0.00012
Ag2 -0.00091 0.00050 -0.00050

Cl8 moved by -0.01500 0.00000 0.00000
Li1 0.00033 -0.00055 0.00079
Li2 -0.00047 0.00033 -0.00032
Li3 -0.00033 0.00011 -0.00093
Li4 0.00177 0.00084 -0.00030
Li5 -0.00082 0.00094 -0.00071
Na1 -0.00565 -0.00186 -0.00485
Na2 -0.00488 0.00302 0.00061
Na3 0.00046 0.00042 0.00046
Na4 0.00031 0.00016 -0.00073
Na5 -0.00581 0.00561 0.00077
Na6 -0.00651 -0.00291 -0.00612
Na7 0.00053 0.00147 -0.00071
Na8 0.00006 0.00047 -0.00057
Na9 -0.00587 -0.00266 0.00510
Na10 0.00124 0.00035 -0.00006
Na11 0.00043 -0.00015 -0.00054
Na12 -0.00641 -0.00333 0.00395
Na13 0.00086 0.00061 0.00034
Cl1 0.00019 0.00072 0.00060
Cl2 0.00096 -0.00045 0.00033
Cl3 0.00001 -0.00025 0.00008
Cl4 -0.00104 -0.00114 0.00122
Cl5 -0.00080 0.00052 0.00066
Cl6 0.00010 -0.00076 0.00036
Cl7 0.00145 -0.00187 0.00012
Cl8 0.04759 0.00107 0.00124
Cl9 -0.00140 -0.00010 0.00323
Cl10 -0.00061 0.00033 -0.00011
Cl11 -0.00353 -0.00220 -0.00093
Cl12 -0.00453 0.00255 -0.00211
Cl13 -0.00027 -0.00073 0.00045
Cl14 -0.00017 -0.00030 -0.00089
Cl15 -0.00074 -0.00113 -0.00172
Cl16 -0.00038 -0.00088 -0.00010
Cl17 0.00080 0.00067 0.00102
Cl18 -0.00189 -0.00145 0.00127
Cl19 -0.00081 0.00015 0.00021
Cl20 -0.00083 0.00271 -0.00296
Cl21 -0.00545 -0.00109 0.00023
Cl22 0.00010 0.00061 0.00093
Cl23 -0.00235 0.00064 0.00236
Cl24 0.00066 0.00025 0.00062
Cu1 -0.00025 0.00022 0.00011
Cu2 -0.00036 0.00010 -0.00188
Cu3 0.00160 -0.00122 -0.00132
Cu4 0.00144 -0.00093 0.00213
Ag1 0.00026 0.00072 0.00005
Ag2 0.00107 0.00040 -0.00140

Cl8 moved by 0.00001 0.01500 0.00000
Li1 -0.00059 -0.00034 0.00012
Li2 -0.00032 -0.00083 -0.00013
Li3 0.00040 0.00088 -0.00098
Li4 0.00065 0.00059 -0.00129
Li5 -0.00022 0.00153 -0.00056
Na1 0.00169 0.00271 0.00222
Na2 -0.00409 0.00666 0.00104
Na3 0.00011 0.00004 0.00057
Na4 0.00014 -0.00008 -0.00104
Na5 -0.00567 0.01021 0.00115
Na6 0.00257 0.00309 0.00342
Na7 0.00042 0.00114 -0.00085
Na8 0.00032 -0.00054 -0.00026
Na9 0.00363 0.00502 -0.00273
Na10 0.00056 0.00053 -0.00005
Na11 -0.00024 -0.00084 -0.00003
Na12 0.00364 0.00609 -0.00451
Na13 0.00018 0.00066 0.00034
Cl1 -0.00100 0.00426 -0.00133
Cl2 0.00008 0.00234 0.00263
Cl3 -0.00097 -0.00116 -0.00070
Cl4 -0.00117 -0.00052 0.00101
Cl5 -0.00181 -0.00033 -0.00007
Cl6 -0.00003 0.00441 0.00332
Cl7 0.00007 0.00479 -0.00216
Cl8 -0.00152 -0.04740 -0.00030
Cl9 0.00041 -0.00181 0.00205
Cl10 -0.00029 0.00103 -0.00012
Cl11 0.00215 0.00008 -0.00021
Cl12 -0.00220 0.00038 -0.00118
Cl13 -0.00028 -0.00020 0.00056
Cl14 0.00034 -0.00045 -0.00053
Cl15 -0.00089 -0.00120 -0.00169
Cl16 0.00009 -0.00040 -0.00066
Cl17 0.00065 0.00058 0.00102
Cl18 -0.00143 -0.00161 0.00169
Cl19 -0.00043 0.00059 0.00041
Cl20 -0.00029 0.00132 -0.00238
Cl21 0.00150 0.00143 0.00115
Cl22 -0.00019 0.00144 0.00112
Cl23 0.00034 -0.00120 0.00109
Cl24 0.00125 0.00076 0.00021
Cu1 0.00056 0.00012 0.00058
Cu2 0.00013 -0.00193 -0.00162
Cu3 -0.00076 0.00028 -0.00119
Cu4 0.00221 -0.00045 0.00225
Ag1 0.00011 -0.00141 -0.00055
Ag2 0.00019 -0.00029 -0.00085

Cl8 moved by -0.00001 -0.01500 0.00000
Li1 -0.00071 0.00003 0.00071
Li2 -0.00018 0.00160 -0.00054
Li3 -0.00014 -0.00038 -0.00010
Li4 0.00062 0.00132 -0.00066
Li5 -0.00029 0.00044 0.00013
Na1 -0.00180 -0.00309 -0.00214
Na2 0.00484 -0.00943 -0.00168
Na3 0.00010 0.00088 0.00026
Na4 0.00074 0.00032 -0.00051
Na5 0.00503 -0.00938 -0.00157
Na6 -0.00231 -0.00351 -0.00293
Na7 0.00106 0.00167 -0.00052
Na8 0.00032 0.00152 -0.00089
Na9 -0.00313 -0.00408 0.00418
Na10 0.00011 -0.00060 -0.00012
Na11 -0.00042 0.00047 -0.00021
Na12 -0.00417 -0.00510 0.00353
Na13 -0.00018 -0.00022 0.00023
Cl1 -0.00011 -0.00289 0.00271
Cl2 0.00017 -0.00333 -0.00225
Cl3 -0.00080 0.00054 0.00055
Cl4 -0.00120 -0.00175 0.00140
Cl5 -0.00172 0.00139 0.00105
Cl6 -0.00139 -0.00476 -0.00204
Cl7 0.00058 -0.00774 0.00207
Cl8 0.00066 0.04732 0.00083
Cl9 0.00203 -0.00059 0.00018
Cl10 -0.00016 -0.00075 -0.00008
Cl11 -0.00188 -0.00076 -0.00072
Cl12 0.00156 0.00059 0.00112
Cl13 -0.00014 -0.00124 0.00068
Cl14 0.00017 0.00019 -0.00119
Cl15 -0.00075 -0.00138 -0.00159
Cl16 -0.00015 -0.00087 -0.00002
Cl17 0.00111 0.00037 0.00111
Cl18 -0.00153 -0.00099 0.00108
Cl19 -0.00080 -0.00051 0.00019
Cl20 0.00285 0.00037 0.00024
Cl21 -0.00299 0.00071 0.00043
Cl22 0.00053 -0.00046 0.00073
Cl23 0.00217 0.00058 -0.00034
Cl24 0.00090 0.00016 0.00076
Cu1 0.00003 0.00094 -0.00083
Cu2 -0.00034 0.00182 -0.00229
Cu3 -0.00103 -0.00222 -0.00144
Cu4 0.00179 -0.00083 0.00108
Ag1 0.00098 0.00241 0.00048
Ag2 -0.00003 0.00120 -0.00106

Cl8 moved by 0.00002 0.00218 0.01484
Li1 -0.00044 -0.00064 0.00027
Li2 0.00030 0.00010 -0.00058
Li3 0.00009 -0.00032 -0.00239
Li4 0.00093 0.00050 -0.00083
Li5 -0.00037 0.00014 -0.00203
Na1 0.00536 0.00263 0.00950
Na2 -0.00133 0.00108 0.00245
Na3 0.00011 0.00058 -0.00004
Na4 0.00063 0.00035 -0.00191
Na5 -0.00166 0.00270 0.00236
Na6 0.00638 0.00346 0.01042
Na7 0.00081 0.00163 -0.00177
Na8 0.00068 0.00032 -0.00089
Na9 -0.00365 -0.00217 0.00688
Na10 0.00038 0.00012 -0.00074
Na11 -0.00052 -0.00012 0.00035
Na12 -0.00428 -0.00278 0.00566
Na13 0.00003 0.00031 -0.00039
Cl1 -0.00031 -0.00057 0.00069
Cl2 -0.00001 0.00249 0.00246
Cl3 -0.00056 -0.00114 0.00506
Cl4 -0.00117 -0.00118 0.00187
Cl5 -0.00168 -0.00012 0.00582
Cl6 -0.00028 0.00334 0.00240
Cl7 0.00018 -0.00223 -0.00090
Cl8 -0.00162 -0.00739 -0.04970
Cl9 -0.00121 -0.00033 0.00253
Cl10 -0.00040 0.00036 -0.00058
Cl11 0.00062 0.00006 -0.00146
Cl12 0.00164 -0.00074 0.00012
Cl13 0.00005 -0.00073 0.00074
Cl14 0.00032 0.00005 0.00013
Cl15 -0.00059 -0.00137 -0.00106
Cl16 -0.00019 -0.00097 -0.00003
Cl17 0.00085 0.00057 0.00170
Cl18 -0.00142 -0.00108 0.00237
Cl19 -0.00026 0.00002 0.00049
Cl20 0.00279 -0.00037 -0.00067
Cl21 0.00017 0.00134 -0.00038
Cl22 0.00012 0.00069 0.00039
Cl23 -0.00141 0.00034 0.00139
Cl24 0.00091 0.00014 0.00080
Cu1 0.00012 0.00114 -0.00053
Cu2 -0.00072 -0.00066 -0.00147
Cu3 -0.00083 -0.00070 -0.00031
Cu4 0.00145 0.00017 0.00131
Ag1 0.00015 0.00031 0.00088
Ag2 -0.00012 0.00066 -0.00044

Cl8 moved by -0.00002 -0.00218 -0.01484
Li1 -0.00086 0.00034 0.00056
Li2 -0.00079 0.00067 -0.00010
Li3 0.00016 0.00084 0.00131
Li4 0.00035 0.00140 -0.00111
Li5 -0.00013 0.00182 0.00160
Na1 -0.00498 -0.00277 -0.00886
Na2 0.00164 -0.00333 -0.00294
Na3 0.00010 0.00035 0.00087
Na4 0.00024 -0.00012 0.00036
Na5 0.00152 -0.00251 -0.00294
Na6 -0.00664 -0.00420 -0.01048
Na7 0.00067 0.00120 0.00039
Na8 -0.00004 0.00066 -0.00025
Na9 0.00408 0.00297 -0.00542
Na10 0.00029 -0.00019 0.00057
Na11 -0.00015 -0.00025 -0.00059
Na12 0.00376 0.00386 -0.00657
Na13 -0.00003 0.00012 0.00096
Cl1 -0.00079 0.00187 0.00075
Cl2 0.00026 -0.00350 -0.00206
Cl3 -0.00121 0.00056 -0.00534
Cl4 -0.00119 -0.00109 0.00054
Cl5 -0.00184 0.00114 -0.00472
Cl6 -0.00114 -0.00369 -0.00118
Cl7 0.00046 -0.00055 0.00073
Cl8 0.00080 0.00747 0.05020
Cl9 0.00362 -0.00205 -0.00029
Cl10 -0.00004 -0.00008 0.00038
Cl11 -0.00031 -0.00074 0.00053
Cl12 -0.00229 0.00173 -0.00016
Cl13 -0.00046 -0.00071 0.00050
Cl14 0.00019 -0.00031 -0.00185
Cl15 -0.00105 -0.00119 -0.00222
Cl16 0.00013 -0.00030 -0.00066
Cl17 0.00092 0.00038 0.00042
Cl18 -0.00153 -0.00151 0.00040
Cl19 -0.00097 0.00006 0.00010
Cl20 -0.00023 0.00205 -0.00149
Cl21 -0.00169 0.00081 0.00195
Cl22 0.00023 0.00029 0.00147
Cl23 0.00397 -0.00097 -0.00066
Cl24 0.00124 0.00079 0.00017
Cu1 0.00048 -0.00007 0.00030
Cu2 0.00052 0.00054 -0.00243
Cu3 -0.00097 -0.00124 -0.00233
Cu4 0.00255 -0.00147 0.00201
Ag1 0.00094 0.00070 -0.00096
Ag2 0.00028 0.00024 -0.00147

Cl9 moved by 0.01500 0.00000 0.00000
Li1 -0.00057 -0.00030 0.00037
Li2 -0.00063 0.00049 -0.00039
Li3 -0.00153 -0.00071 -0.00095
Li4 0.00863 -0.00351 -0.00039
Li5 0.00635 0.00099 0.00391
Na1 -0.00305 -0.00052 0.00005
Na2 -0.00056 -0.00084 -0.00022
Na3 0.00029 0.00049 0.00042
Na4 -0.00062 0.00060 -0.00110
Na5 0.00374 0.00115 -0.00247
Na6 0.00080 -0.00004 0.00060
Na7 0.00139 0.00190 -0.00123
Na8 0.00082 -0.00017 -0.00063
Na9 0.00487 -0.00358 -0.00057
Na10 0.00478 0.00191 -0.00209
Na11 -0.00032 -0.00029 -0.00012
Na12 -0.00150 0.00007 -0.00055
Na13 0.00049 0.00057 0.00105
Cl1 -0.00055 0.00080 0.00053
Cl2 0.00017 -0.00067 0.00046
Cl3 -0.00022 0.00006 0.00030
Cl4 -0.00104 -0.00150 0.00144
Cl5 0.00539 -0.00351 0.00488
Cl6 0.00256 0.00245 0.00016
Cl7 0.00029 -0.00145 -0.00023
Cl8 0.00217 -0.00081 -0.00210
Cl9 -0.04217 0.00860 -0.00032
Cl10 -0.00164 -0.00054 0.00025
Cl11 -0.00071 0.00037 -0.00026
Cl12 -0.00116 0.00042 0.00003
Cl13 -0.00029 -0.00068 0.00077
Cl14 -0.00116 0.00005 -0.00145
Cl15 -0.00208 -0.00085 -0.00133
Cl16 -0.00091 -0.00048 -0.00036
Cl17 0.00133 0.00074 0.00098
Cl18 0.00456 -0.00164 -0.00211
Cl19 0.00040 -0.00073 0.00049
Cl20 0.00234 0.00133 -0.00113
Cl21 0.00454 -0.00051 0.00499
Cl22 0.00049 0.00036 0.00088
Cl23 0.00173 0.00003 0.00037
Cl24 0.00122 0.00020 0.00059
Cu1 -0.00054 0.00112 0.00009
Cu2 -0.00112 -0.00089 -0.00181
Cu3 -0.00069 -0.00132 -0.00186
Cu4 0.00229 -0.00073 0.00156
Ag1 0.00099 0.00056 -0.00008
Ag2 0.00042 0.00105 -0.00144

Cl9 moved by -0.01500 0.00000 0.00000
Li1 -0.00074 -0.00001 0.00047
Li2 0.00014 0.00028 -0.00028
Li3 0.00179 0.00122 -0.00014
Li4 -0.00783 0.00597 -0.00163
Li5 -0.00668 0.00102 -0.00395
Na1 0.00293 0.00018 0.00001
Na2 0.00085 -0.00138 -0.00030
Na3 -0.00010 0.00043 0.00042
Na4 0.00151 -0.00037 -0.00045
Na5 -0.00378 -0.00086 0.00174
Na6 -0.00049 -0.00041 -0.00005
Na7 0.00010 0.00092 -0.00015
Na8 -0.00017 0.00115 -0.00051
Na9 -0.00413 0.00436 0.00178
Na10 -0.00431 -0.00221 0.00210
Na11 -0.00036 -0.00008 -0.00012
Na12 0.00077 0.00080 -0.00021
Na13 -0.00050 -0.00013 -0.00048
Cl1 -0.00056 0.00052 0.00089
Cl2 0.00007 -0.00029 -0.00004
Cl3 -0.00156 -0.00067 -0.00047
Cl4 -0.00133 -0.00077 0.00097
Cl5 -0.00879 0.00446 -0.00378
Cl6 -0.00394 -0.00280 0.00104
Cl7 0.00035 -0.00136 0.00007
Cl8 -0.00304 0.00081 0.00255
Cl9 0.04495 -0.01120 0.00231
Cl10 0.00120 0.00077 -0.00042
Cl11 0.00101 -0.00105 -0.00067
Cl12 0.00052 0.00056 -0.00008
Cl13 -0.00012 -0.00076 0.00047
Cl14 0.00168 -0.00030 -0.00032
Cl15 0.00043 -0.00174 -0.00198
Cl16 0.00085 -0.00076 -0.00033
Cl17 0.00044 0.00021 0.00115
Cl18 -0.00763 -0.00094 0.00496
Cl19 -0.00162 0.00082 0.00010
Cl20 0.00021 0.00035 -0.00102
Cl21 -0.00616 0.00272 -0.00351
Cl22 -0.00015 0.00063 0.00097
Cl23 0.00081 -0.00066 0.00037
Cl24 0.00093 0.00073 0.00037
Cu1 0.00114 -0.00004 -0.00033
Cu2 0.00092 0.00076 -0.00209
Cu3 -0.00112 -0.00061 -0.00077
Cu4 0.00171 -0.00057 0.00177
Ag1 0.00011 0.00044 0.00000
Ag2 -0.00027 -0.00015 -0.00046

Cl9 moved by 0.00001 0.01500 0.00000
Li1 -0.00102 -0.00071 0.00035
Li2 -0.00031 -0.00003 -0.00010
Li3 0.00052 0.00082 -0.00010
Li4 -0.00462 0.00886 -0.00170
Li5 0.00041 0.00499 0.00084
Na1 0.00025 0.00085 -0.00015
Na2 0.00015 -0.00145 -0.00037
Na3 0.00008 -0.00063 0.00078
Na4 0.00037 0.00009 -0.00112
Na5 0.00134 0.00369 -0.00244
Na6 0.00049 0.00020 0.00002
Na7 0.00106 0.00064 0.00028
Na8 -0.00011 -0.00181 -0.00096
Na9 -0.00368 0.00925 0.00232
Na10 0.00213 0.00444 -0.00184
Na11 -0.00038 -0.00185 -0.00056
Na12 -0.00028 0.00089 -0.00044
Na13 0.00031 0.00103 -0.00039
Cl1 -0.00037 0.00055 0.00055
Cl2 0.00007 -0.00021 -0.00004
Cl3 -0.00060 -0.00104 0.00009
Cl4 -0.00127 -0.00053 0.00120
Cl5 -0.00635 0.00124 -0.00194
Cl6 0.00147 0.00092 0.00031
Cl7 0.00032 -0.00042 0.00024
Cl8 -0.00154 -0.00059 0.00121
Cl9 0.01119 -0.04416 0.00778
Cl10 -0.00065 0.00843 -0.00505
Cl11 0.00039 0.00160 0.00135
Cl12 -0.00051 -0.00047 0.00006
Cl13 -0.00035 0.00011 0.00004
Cl14 0.00038 -0.00064 -0.00371
Cl15 -0.00016 0.00231 0.00273
Cl16 0.00007 0.00396 -0.00154
Cl17 0.00106 0.00082 0.00070
Cl18 -0.00250 -0.00279 0.00199
Cl19 -0.00104 0.00113 0.00060
Cl20 0.00178 0.00139 -0.00086
Cl21 -0.00160 -0.00027 -0.00012
Cl22 -0.00006 0.00098 0.00078
Cl23 0.00151 -0.00056 0.00050
Cl24 0.00095 0.00054 0.00057
Cu1 0.00048 -0.00032 -0.00017
Cu2 -0.00010 -0.00089 -0.00168
Cu3 -0.00119 -0.00033 -0.00152
Cu4 0.00136 0.00004 0.00087
Ag1 -0.00007 -0.00055 0.00064
Ag2 0.00066 0.00047 -0.00004

Cl9 moved by -0.00001 -0.01500 0.00000
Li1 -0.00029 0.00040 0.00050
Li2 -0.00018 0.00080 -0.00058
Li3 -0.00026 -0.00031 -0.00097
Li4 0.00535 -0.00655 -0.00032
Li5 -0.00094 -0.00305 -0.00128
Na1 -0.00037 -0.00121 0.00021
Na2 0.00014 -0.00078 -0.00015
Na3 0.00014 0.00156 0.00005
Na4 0.00051 0.00015 -0.00043
Na5 -0.00139 -0.00347 0.00176
Na6 -0.00019 -0.00065 0.00052
Na7 0.00042 0.00217 -0.00167
Na8 0.00073 0.00279 -0.00018
Na9 0.00477 -0.00891 -0.00126
Na10 -0.00168 -0.00470 0.00183
Na11 -0.00028 0.00148 0.00032
Na12 -0.00045 -0.00001 -0.00033
Na13 -0.00031 -0.00059 0.00096
Cl1 -0.00073 0.00075 0.00088
Cl2 0.00017 -0.00075 0.00046
Cl3 -0.00117 0.00042 -0.00027
Cl4 -0.00109 -0.00174 0.00121
Cl5 0.00285 -0.00016 0.00295
Cl6 -0.00288 -0.00133 0.00091
Cl7 0.00033 -0.00239 -0.00039
Cl8 0.00064 0.00063 -0.00072
Cl9 -0.00857 0.04204 -0.00525
Cl10 0.00019 -0.00796 0.00471
Cl11 -0.00011 -0.00231 -0.00232
Cl12 -0.00013 0.00145 -0.00011
Cl13 -0.00006 -0.00156 0.00120
Cl14 0.00014 0.00040 0.00197
Cl15 -0.00146 -0.00483 -0.00593
Cl16 -0.00013 -0.00532 0.00088
Cl17 0.00070 0.00013 0.00143
Cl18 -0.00042 0.00019 0.00076
Cl19 -0.00020 -0.00105 -0.00001
Cl20 0.00077 0.00030 -0.00128
Cl21 0.00013 0.00242 0.00173
Cl22 0.00040 0.00000 0.00106
Cl23 0.00102 -0.00006 0.00023
Cl24 0.00120 0.00038 0.00040
Cu1 0.00012 0.00138 -0.00007
Cu2 -0.00010 0.00079 -0.00222
Cu3 -0.00060 -0.00161 -0.00110
Cu4 0.00263 -0.00133 0.00245
Ag1 0.00114 0.00155 -0.00071
Ag2 -0.00050 0.00044 -0.00186

Cl9 moved by 0.00002 0.00218 0.01484
Li1 0.00013 0.00027 -0.00106
Li2 -0.00017 0.00053 -0.00068
Li3 0.00002 0.00054 -0.00145
Li4 0.00050 0.00141 0.00227
Li5 0.00441 0.00179 0.01043
Na1 -0.00002 -0.00025 0.00160
Na2 0.00022 -0.00162 -0.00039
Na3 0.00054 0.00016 0.00034
Na4 0.00044 -0.00041 -0.00067
Na5 -0.00231 -0.00120 0.00422
Na6 -0.00009 -0.00070 -0.00162
Na7 0.00035 0.00226 -0.00094
Na8 0.00008 0.00008 0.00039
Na9 -0.00174 0.00391 0.00368
Na10 -0.00127 -0.00115 0.00330
Na11 -0.00069 -0.00033 0.00046
Na12 -0.00059 0.00061 -0.00147
Na13 0.00081 -0.00049 -0.00169
Cl1 -0.00070 0.00033 0.00129
Cl2 0.00029 -0.00056 0.00080
Cl3 -0.00025 0.00002 0.00108
Cl4 -0.00103 -0.00125 0.00114
Cl5 0.00095 -0.00127 0.00043
Cl6 -0.00073 -0.00026 -0.00048
Cl7 -0.00002 -0.00121 -0.00041
Cl8 -0.00265 0.00084 0.00165
Cl9 0.00087 -0.00102 -0.03919
Cl10 -0.00008 -0.00288 0.00008
Cl11 0.00018 0.00222 0.00166
Cl12 -0.00031 0.00014 0.00277
Cl13 -0.00024 -0.00093 0.00160
Cl14 -0.00040 -0.00295 0.00774
Cl15 -0.00032 0.00312 0.00238
Cl16 -0.00003 -0.00095 -0.00129
Cl17 0.00063 0.00014 0.00136
Cl18 -0.00487 -0.00109 0.00227
Cl19 -0.00074 0.00019 -0.00017
Cl20 0.00143 0.00092 -0.00175
Cl21 0.00348 -0.00060 0.00245
Cl22 0.00034 0.00044 0.00101
Cl23 0.00143 0.00004 0.00164
Cl24 0.00109 0.00053 0.00112
Cu1 0.00013 0.00080 0.00029
Cu2 0.00001 -0.00014 -0.00171
Cu3 -0.00181 -0.00145 -0.00217
Cu4 0.00193 -0.00025 0.00009
Ag1 0.00086 0.00052 -0.00057
Ag2 -0.00008 0.00117 -0.00186

Cl9 moved by -0.00002 -0.00218 -0.01484
Li1 -0.00143 -0.00056 0.00190
Li2 -0.00032 0.00024 0.00001
Li3 0.00024 -0.00002 0.00038
Li4 0.00083 0.00047 -0.00422
Li5 -0.00430 0.00026 -0.01007
Na1 -0.00011 -0.00010 -0.00155
Na2 0.00007 -0.00060 -0.00014
Na3 -0.00033 0.00076 0.00050
Na4 0.00044 0.00065 -0.00088
Na5 0.00240 0.00157 -0.00501
Na6 0.00038 0.00024 0.00217
Na7 0.00112 0.00056 -0.00043
Na8 0.00056 0.00090 -0.00153
Na9 0.00246 -0.00299 -0.00238
Na10 0.00186 0.00099 -0.00345
Na11 0.00003 -0.00003 -0.00071
Na12 -0.00015 0.00026 0.00070
Na13 -0.00080 0.00092 0.00227
Cl1 -0.00040 0.00098 0.00014
Cl2 -0.00004 -0.00040 -0.00038
Cl3 -0.00151 -0.00062 -0.00126
Cl4 -0.00133 -0.00102 0.00126
Cl5 -0.00449 0.00233 0.00055
Cl6 -0.00072 -0.00015 0.00170
Cl7 0.00067 -0.00160 0.00026
Cl8 0.00180 -0.00083 -0.00118
Cl9 0.00074 -0.00143 0.04066
Cl10 -0.00037 0.00314 -0.00025
Cl11 0.00011 -0.00297 -0.00261
Cl12 -0.00034 0.00086 -0.00288
Cl13 -0.00017 -0.00052 -0.00036
Cl14 0.00090 0.00260 -0.00926
Cl15 -0.00131 -0.00560 -0.00561
Cl16 -0.00003 -0.00030 0.00060
Cl17 0.00113 0.00080 0.00075
Cl18 0.00189 -0.00151 0.00048
Cl19 -0.00049 -0.00012 0.00076
Cl20 0.00112 0.00077 -0.00039
Cl21 -0.00506 0.00280 -0.00086
Cl22 0.00000 0.00055 0.00085
Cl23 0.00109 -0.00067 -0.00090
Cl24 0.00106 0.00040 -0.00016
Cu1 0.00047 0.00027 -0.00053
Cu2 -0.00021 0.00003 -0.00220
Cu3 0.00003 -0.00048 -0.00046
Cu4 0.00206 -0.00105 0.00325
Ag1 0.00023 0.00049 0.00049
Ag2 0.00024 -0.00027 -0.00005

Cl10 moved by 0.01500 0.00000 0.00000
Li1 -0.00040 -0.00015 0.00013
Li2 -0.00116 0.00005 -0.00088
Li3 -0.00024 0.00018 -0.00056
Li4 0.00303 0.00064 -0.00054
Li5 -0.00002 0.00126 -0.00041
Na1 -0.00102 0.00009 0.00040
Na2 -0.00085 -0.00090 0.00020
Na3 0.00063 0.00079 0.00082
Na4 -0.00057 -0.00024 -0.00083
Na5 0.00847 -0.00871 -0.00229
Na6 0.00048 -0.00044 0.00033
Na7 0.00092 0.00128 -0.00070
Na8 0.00601 0.00241 0.00475
Na9 0.00080 0.00001 0.00054
Na10 0.00054 -0.00014 -0.00005
Na11 0.00674 -0.00812 -0.00129
Na12 -0.00135 0.00064 -0.00075
Na13 0.00020 0.00017 0.00014
Cl1 0.00176 -0.00080 -0.00161
Cl2 0.00031 -0.00065 0.00037
Cl3 -0.00077 -0.00056 -0.00006
Cl4 -0.00050 -0.00113 0.00143
Cl5 -0.00170 0.00051 0.00060
Cl6 0.00396 -0.00143 0.00232
Cl7 0.00715 0.00330 0.00286
Cl8 -0.00006 -0.00006 0.00007
Cl9 -0.00021 -0.00158 0.00131
Cl10 -0.05036 0.01020 -0.00328
Cl11 -0.00063 -0.00015 -0.00033
Cl12 -0.00247 0.00208 0.00079
Cl13 -0.00366 -0.00215 0.00021
Cl14 0.00014 -0.00016 -0.00070
Cl15 -0.00134 -0.00149 -0.00108
Cl16 -0.00087 -0.00045 -0.00028
Cl17 0.00088 0.00053 0.00122
Cl18 -0.00110 -0.00102 0.00111
Cl19 0.00754 -0.00172 -0.00564
Cl20 0.00212 0.00095 -0.00122
Cl21 0.00285 0.00571 0.00019
Cl22 0.00594 -0.00263 0.00176
Cl23 0.00139 -0.00017 0.00064
Cl24 0.00087 0.00022 -0.00026
Cu1 -0.00098 0.00074 -0.00065
Cu2 -0.00331 -0.00004 -0.00166
Cu3 -0.00039 -0.00157 -0.00174
Cu4 0.00250 -0.00011 0.00165
Ag1 0.00334 0.00212 -0.00289
Ag2 0.00541 0.00267 0.00583

Cl10 moved by -0.01500 0.00000 0.00000
Li1 -0.00092 -0.00015 0.00071
Li2 0.00067 0.00072 0.00021
Li3 0.00050 0.00033 -0.00052
Li4 -0.00190 0.00111 -0.00128
Li5 -0.00048 0.00070 -0.00001
Na1 0.00089 -0.00044 -0.00034
Na2 0.00114 -0.00133 -0.00071
Na3 -0.00044 0.00013 0.00001
Na4 0.00145 0.00048 -0.00073
Na5 -0.00834 0.00842 0.00162
Na6 -0.00017 -0.00002 0.00021
Na7 0.00056 0.00154 -0.00068
Na8 -0.00518 -0.00130 -0.00557
Na9 -0.00013 0.00099 0.00074
Na10 0.00012 0.00007 -0.00012
Na11 -0.00760 0.00818 0.00111
Na12 0.00061 0.00024 -0.00001
Na13 -0.00020 0.00026 0.00043
Cl1 -0.00283 0.00208 0.00299
Cl2 -0.00008 -0.00032 0.00006
Cl3 -0.00100 -0.00005 -0.00011
Cl4 -0.00187 -0.00113 0.00099
Cl5 -0.00183 0.00054 0.00040
Cl6 -0.00531 0.00099 -0.00106
Cl7 -0.00640 -0.00600 -0.00297
Cl8 -0.00084 0.00008 0.00041
Cl9 0.00263 -0.00075 0.00090
Cl10 0.04994 -0.00995 0.00316
Cl11 0.00092 -0.00055 -0.00059
Cl12 0.00183 -0.00108 -0.00084
Cl13 0.00325 0.00070 0.00105
Cl14 0.00037 -0.00010 -0.00102
Cl15 -0.00031 -0.00107 -0.00222
Cl16 0.00081 -0.00084 -0.00042
Cl17 0.00088 0.00041 0.00090
Cl18 -0.00184 -0.00158 0.00166
Cl19 -0.00893 0.00183 0.00639
Cl20 0.00044 0.00074 -0.00092
Cl21 -0.00439 -0.00363 0.00140
Cl22 -0.00569 0.00367 0.00006
Cl23 0.00114 -0.00046 0.00009
Cl24 0.00130 0.00071 0.00124
Cu1 0.00158 0.00032 0.00040
Cu2 0.00311 -0.00008 -0.00224
Cu3 -0.00142 -0.00037 -0.00089
Cu4 0.00150 -0.00118 0.00168
Ag1 -0.00214 -0.00096 0.00258
Ag2 -0.00541 -0.00189 -0.00815

Cl10 moved by 0.00001 0.01500 0.00000
Li1 -0.00045 -0.00081 0.00074
Li2 -0.00025 0.00067 -0.00028
Li3 0.00005 -0.00019 -0.00038
Li4 -0.00037 0.00349 -0.00043
Li5 0.00042 0.00093 0.00082
Na1 -0.00029 -0.00073 0.00041
Na2 -0.00010 -0.00183 0.00014
Na3 0.00047 0.00115 0.00017
Na4 0.00051 0.00056 -0.00071
Na5 -0.00836 0.01179 0.00205
Na6 0.00027 -0.00110 0.00041
Na7 0.00034 0.00095 -0.00080
Na8 0.00251 0.00337 0.00208
Na9 0.00051 -0.00150 0.00041
Na10 -0.00003 -0.00140 0.00027
Na11 -0.00870 0.01241 0.00193
Na12 -0.00062 0.00054 -0.00088
Na13 -0.00033 0.00018 0.00010
Cl1 -0.00045 -0.00049 0.00073
Cl2 0.00001 -0.00036 0.00022
Cl3 -0.00100 -0.00028 -0.00012
Cl4 -0.00104 -0.00136 0.00164
Cl5 -0.00211 0.00123 0.00032
Cl6 -0.00231 -0.00112 0.00002
Cl7 0.00613 0.00153 0.00265
Cl8 -0.00063 0.00090 0.00033
Cl9 0.00057 0.00691 -0.00307
Cl10 0.00981 -0.04844 -0.00716
Cl11 -0.00034 0.00260 -0.00112
Cl12 -0.00103 0.00453 0.00308
Cl13 -0.00225 -0.00158 -0.00276
Cl14 0.00031 0.00067 -0.00121
Cl15 -0.00096 -0.00200 -0.00178
Cl16 0.00000 0.00240 0.00225
Cl17 0.00065 0.00084 0.00112
Cl18 -0.00107 -0.00113 0.00092
Cl19 -0.00164 -0.00171 0.00107
Cl20 0.00147 0.00171 -0.00102
Cl21 0.00266 0.00406 0.00074
Cl22 -0.00031 -0.00031 0.00025
Cl23 0.00120 0.00025 0.00038
Cl24 0.00096 -0.00007 0.00037
Cu1 -0.00019 0.00031 -0.00070
Cu2 -0.00033 0.00123 -0.00221
Cu3 -0.00089 -0.00268 -0.00136
Cu4 0.00254 -0.00024 0.00125
Ag1 0.00252 0.00255 -0.00237
Ag2 0.00216 0.00159 0.00143

Cl10 moved by -0.00001 -0.01500 0.00000
Li1 -0.00086 0.00051 0.00010
Li2 -0.00024 0.00011 -0.00040
Li3 0.00021 0.00070 -0.00070
Li4 0.00149 -0.00174 -0.00139
Li5 -0.00094 0.00103 -0.00126
Na1 0.00017 0.00037 -0.00036
Na2 0.00039 -0.00039 -0.00066
Na3 -0.00026 -0.00022 0.00067
Na4 0.00037 -0.00032 -0.00083
Na5 0.00886 -0.01221 -0.00280
Na6 0.00003 0.00065 0.00014
Na7 0.00114 0.00188 -0.00059
Na8 -0.00185 -0.00241 -0.00319
Na9 0.00014 0.00250 0.00088
Na10 0.00071 0.00133 -0.00045
Na11 0.00742 -0.01209 -0.00205
Na12 -0.00012 0.00033 0.00012
Na13 0.00033 0.00026 0.00047
Cl1 -0.00066 0.00182 0.00071
Cl2 0.00023 -0.00062 0.00020
Cl3 -0.00076 -0.00033 -0.00006
Cl4 -0.00132 -0.00091 0.00076
Cl5 -0.00141 -0.00018 0.00069
Cl6 0.00086 0.00072 0.00119
Cl7 -0.00540 -0.00431 -0.00277
Cl8 -0.00026 -0.00088 0.00015
Cl9 0.00189 -0.00948 0.00542
Cl10 -0.01031 0.04888 0.00692
Cl11 0.00062 -0.00324 0.00017
Cl12 0.00039 -0.00358 -0.00320
Cl13 0.00182 0.00010 0.00399
Cl14 0.00020 -0.00093 -0.00051
Cl15 -0.00068 -0.00056 -0.00152
Cl16 -0.00006 -0.00364 -0.00287
Cl17 0.00110 0.00011 0.00101
Cl18 -0.00189 -0.00147 0.00185
Cl19 0.00046 0.00176 -0.00052
Cl20 0.00108 -0.00002 -0.00112
Cl21 -0.00419 -0.00192 0.00083
Cl22 0.00068 0.00127 0.00160
Cl23 0.00132 -0.00088 0.00035
Cl24 0.00118 0.00100 0.00059
Cu1 0.00079 0.00077 0.00045
Cu2 0.00012 -0.00133 -0.00170
Cu3 -0.00090 0.00074 -0.00127
Cu4 0.00145 -0.00106 0.00209
Ag1 -0.00132 -0.00150 0.00215
Ag2 -0.00199 -0.00061 -0.00332

Cl10 moved by 0.00002 0.00218 0.01484
Li1 -0.00120 0.00084 0.00022
Li2 -0.00015 0.00051 -0.00109
Li3 0.00015 0.00043 -0.00105
Li4 0.00222 0.00274 0.00102
Li5 -0.00055 0.00146 -0.00110
Na1 -0.00035 0.00010 0.00055
Na2 0.00004 -0.00085 0.00010
Na3 0.00013 -0.00025 -0.00171
Na4 0.00068 0.00038 -0.00170
Na5 -0.00439 0.00576 0.00273
Na6 0.00055 -0.00047 0.00015
Na7 0.00106 0.00151 -0.00215
Na8 0.00509 0.00286 0.00685
Na9 -0.00021 0.00045 0.00149
Na10 0.00093 -0.00018 -0.00056
Na11 -0.00182 0.00221 0.00190
Na12 -0.00039 0.00011 -0.00048
Na13 -0.00008 0.00033 -0.00080
Cl1 -0.00270 0.00175 0.00226
Cl2 0.00019 -0.00053 0.00024
Cl3 -0.00082 -0.00032 0.00056
Cl4 -0.00115 -0.00080 0.00188
Cl5 -0.00148 0.00051 0.00081
Cl6 0.00097 -0.00115 0.00028
Cl7 -0.00020 -0.00197 -0.00289
Cl8 -0.00046 0.00012 -0.00022
Cl9 0.00145 -0.00483 0.00136
Cl10 -0.00197 -0.01390 -0.04270
Cl11 0.00039 -0.00068 -0.00124
Cl12 -0.00240 0.00609 0.00363
Cl13 0.00016 -0.00421 0.00948
Cl14 0.00020 -0.00044 0.00017
Cl15 -0.00031 -0.00166 0.00180
Cl16 -0.00007 0.00267 0.00238
Cl17 0.00121 0.00033 0.00178
Cl18 -0.00171 -0.00174 0.00182
Cl19 -0.00807 0.00155 0.00334
Cl20 0.00098 0.00117 -0.00144
Cl21 0.00135 0.00352 -0.00138
Cl22 0.00384 -0.00191 -0.00008
Cl23 0.00143 -0.00031 0.00061
Cl24 0.00044 0.00032 0.00032
Cu1 0.00070 0.00010 -0.00006
Cu2 0.00014 -0.00056 -0.00016
Cu3 -0.00121 -0.00150 -0.00105
Cu4 0.00205 -0.00063 -0.00006
Ag1 -0.00322 -0.00247 0.00408
Ag2 0.00860 0.00353 0.01008

Cl10 moved by -0.00002 -0.00218 -0.01484
Li1 -0.00009 -0.00115 0.00061
Li2 -0.00034 0.00026 0.00041
Li3 0.00011 0.00009 -0.00003
Li4 -0.00101 -0.00090 -0.00290
Li5 0.00004 0.00051 0.00067
Na1 0.00023 -0.00045 -0.00049
Na2 0.00025 -0.00137 -0.00062
Na3 0.00010 0.00118 0.00254
Na4 0.00019 -0.00014 0.00016
Na5 0.00431 -0.00562 -0.00322
Na6 -0.00025 0.00002 0.00040
Na7 0.00041 0.00131 0.00077
Na8 -0.00399 -0.00168 -0.00752
Na9 0.00087 0.00055 -0.00020
Na10 -0.00026 0.00010 0.00039
Na11 0.00116 -0.00258 -0.00218
Na12 -0.00035 0.00076 -0.00028
Na13 0.00009 0.00011 0.00136
Cl1 0.00163 -0.00046 -0.00085
Cl2 0.00005 -0.00044 0.00019
Cl3 -0.00094 -0.00029 -0.00073
Cl4 -0.00121 -0.00146 0.00053
Cl5 -0.00204 0.00054 0.00019
Cl6 -0.00241 0.00074 0.00092
Cl7 0.00083 -0.00085 0.00273
Cl8 -0.00043 -0.00010 0.00070
Cl9 0.00098 0.00245 0.00085
Cl10 0.00164 0.01413 0.04290
Cl11 -0.00010 -0.00002 0.00032
Cl12 0.00179 -0.00523 -0.00374
Cl13 -0.00057 0.00286 -0.00843
Cl14 0.00031 0.00018 -0.00190
Cl15 -0.00131 -0.00092 -0.00503
Cl16 0.00001 -0.00388 -0.00304
Cl17 0.00054 0.00061 0.00034
Cl18 -0.00124 -0.00086 0.00095
Cl19 0.00672 -0.00146 -0.00273
Cl20 0.00157 0.00052 -0.00071
Cl21 -0.00285 -0.00137 0.00299
Cl22 -0.00353 0.00292 0.00195
Cl23 0.00110 -0.00032 0.00013
Cl24 0.00173 0.00061 0.00068
Cu1 -0.00010 0.00097 -0.00018
Cu2 -0.00034 0.00045 -0.00373
Cu3 -0.00058 -0.00043 -0.00160
Cu4 0.00194 -0.00067 0.00339
Ag1 0.00450 0.00366 -0.00426
Ag2 -0.00913 -0.00286 -0.01271

Cl11 moved by 0.01500 0.00000 0.00000
Li1 0.00082 -0.00101 -0.00209
Li2 -0.00091 0.00055 -0.00051
Li3 -0.00112 -0.00047 -0.00135
Li4 0.00108 0.00110 -0.00096
Li5 -0.00027 0.00091 -0.00028
Na1 -0.00088 0.00004 -0.00038
Na2 -0.00252 -0.00126 0.00009
Na3 0.00045 0.00053 0.00048
Na4 0.00017 0.00023 -0.00089
Na5 0.00022 -0.00039 -0.00033
Na6 0.00574 0.00219 -0.00311
Na7 0.00080 0.00149 -0.00045
Na8 0.00045 0.00075 -0.00092
Na9 0.00446 0.00160 0.00342
Na10 0.00091 0.00004 0.00031
Na11 0.00465 0.00462 -0.00430
Na12 -0.00139 0.00089 0.00023
Na13 0.00079 0.00071 -0.00014
Cl1 -0.00050 0.00054 0.00053
Cl2 0.00189 -0.00061 -0.00079
Cl3 -0.00014 -0.00035 -0.00017
Cl4 -0.00105 -0.00120 0.00155
Cl5 -0.00126 0.00049 0.00070
Cl6 -0.00056 -0.00036 0.00080
Cl7 0.00400 -0.00281 0.00219
Cl8 0.00324 0.00205 0.00042
Cl9 0.00035 -0.00095 0.00111
Cl10 -0.00100 -0.00034 0.00022
Cl11 -0.04876 0.01894 0.00184
Cl12 -0.00194 -0.00013 0.00034
Cl13 -0.00224 -0.00119 -0.00064
Cl14 -0.00066 -0.00007 -0.00135
Cl15 -0.00083 -0.00137 -0.00147
Cl16 -0.00083 -0.00085 0.00017
Cl17 0.00104 0.00097 0.00130
Cl18 -0.00152 -0.00146 0.00184
Cl19 -0.00064 0.00017 0.00009
Cl20 0.00437 0.00164 -0.00344
Cl21 -0.00087 -0.00111 0.00199
Cl22 0.00168 0.00176 0.00071
Cl23 0.01188 -0.00312 0.00971
Cl24 0.00104 0.00019 0.00057
Cu1 -0.00060 -0.00015 -0.00040
Cu2 -0.00117 0.00056 -0.00145
Cu3 0.01813 -0.02486 -0.00610
Cu4 0.00209 -0.00052 0.00169
Ag1 0.00071 0.00142 0.00031
Ag2 0.00074 0.00021 -0.00110

Cl11 moved by -0.01500 0.00000 0.00000
Li1 -0.00217 0.00068 0.00288
Li2 0.00041 0.00023 -0.00016
Li3 0.00138 0.00098 0.00028
Li4 0.00019 0.00082 -0.00099
Li5 -0.00023 0.00105 -0.00015
Na1 0.00075 -0.00040 0.00043
Na2 0.00281 -0.00097 -0.00060
Na3 -0.00025 0.00040 0.00035
Na4 0.00071 0.00001 -0.00065
Na5 -0.00033 0.00057 -0.00021
Na6 -0.00517 -0.00247 0.00336
Na7 0.00069 0.00134 -0.00092
Na8 0.00020 0.00023 -0.00023
Na9 -0.00362 -0.00053 -0.00188
Na10 -0.00025 -0.00011 -0.00048
Na11 -0.00536 -0.00518 0.00421
Na12 0.00065 -0.00002 -0.00099
Na13 -0.00079 -0.00027 0.00070
Cl1 -0.00061 0.00076 0.00089
Cl2 -0.00162 -0.00036 0.00119
Cl3 -0.00163 -0.00026 0.00000
Cl4 -0.00131 -0.00107 0.00087
Cl5 -0.00227 0.00056 0.00030
Cl6 -0.00087 -0.00005 0.00042
Cl7 -0.00328 -0.00003 -0.00228
Cl8 -0.00406 -0.00198 0.00007
Cl9 0.00207 -0.00145 0.00111
Cl10 0.00055 0.00062 -0.00042
Cl11 0.04931 -0.02118 -0.00272
Cl12 0.00125 0.00104 -0.00035
Cl13 0.00180 -0.00025 0.00188
Cl14 0.00117 -0.00019 -0.00034
Cl15 -0.00081 -0.00119 -0.00181
Cl16 0.00076 -0.00041 -0.00088
Cl17 0.00073 -0.00003 0.00082
Cl18 -0.00143 -0.00113 0.00092
Cl19 -0.00059 -0.00009 0.00050
Cl20 -0.00186 0.00005 0.00134
Cl21 -0.00064 0.00334 -0.00038
Cl22 -0.00135 -0.00080 0.00114
Cl23 -0.00950 0.00257 -0.00913
Cl24 0.00112 0.00073 0.00040
Cu1 0.00119 0.00122 0.00016
Cu2 0.00096 -0.00066 -0.00246
Cu3 -0.02038 0.02433 0.00335
Cu4 0.00192 -0.00077 0.00162
Ag1 0.00038 -0.00041 -0.00038
Ag2 -0.00059 0.00071 -0.00080

Cl11 moved by 0.00001 0.01500 0.00000
Li1 -0.00170 0.00193 -0.00181
Li2 -0.00037 0.00008 -0.00059
Li3 0.00048 0.00107 -0.00012
Li4 0.00080 -0.00020 -0.00070
Li5 -0.00063 0.00109 -0.00053
Na1 -0.00010 -0.00022 -0.00033
Na2 0.00015 0.00014 -0.00056
Na3 -0.00023 -0.00011 0.00020
Na4 0.00031 -0.00025 -0.00050
Na5 -0.00050 -0.00139 -0.00075
Na6 0.00293 0.00297 -0.00206
Na7 0.00115 0.00192 -0.00101
Na8 0.00044 -0.00007 0.00006
Na9 0.00152 0.00292 0.00171
Na10 0.00055 0.00073 -0.00055
Na11 0.00436 0.00720 -0.00568
Na12 -0.00042 -0.00017 -0.00024
Na13 0.00036 0.00007 0.00097
Cl1 0.00007 0.00182 0.00095
Cl2 -0.00073 -0.00135 0.00086
Cl3 -0.00090 -0.00014 -0.00042
Cl4 -0.00115 -0.00095 0.00081
Cl5 -0.00159 0.00011 0.00066
Cl6 -0.00057 0.00047 0.00046
Cl7 -0.00227 -0.00127 -0.00203
Cl8 0.00140 0.00043 0.00058
Cl9 0.00193 0.00077 0.00346
Cl10 -0.00003 0.00302 -0.00084
Cl11 0.02154 -0.07683 0.01359
Cl12 0.00359 0.01403 -0.00774
Cl13 0.00069 0.00393 0.00559
Cl14 0.00018 -0.00111 -0.00122
Cl15 -0.00098 -0.00057 -0.00257
Cl16 -0.00025 -0.00107 -0.00173
Cl17 0.00121 0.00002 0.00127
Cl18 -0.00160 -0.00121 0.00115
Cl19 -0.00041 0.00037 -0.00006
Cl20 0.00086 -0.00054 -0.00067
Cl21 -0.00186 0.00237 -0.00135
Cl22 0.00133 0.00149 0.00116
Cl23 -0.00512 -0.00124 -0.00524
Cl24 0.00097 0.00105 0.00033
Cu1 0.00056 0.00092 0.00023
Cu2 -0.00006 -0.00071 -0.00160
Cu3 -0.02852 0.04230 0.00578
Cu4 0.00076 -0.00168 0.00277
Ag1 0.00162 -0.00035 -0.00052
Ag2 0.00024 -0.00179 -0.00122

Cl11 moved by -0.00001 -0.01500 0.00000
Li1 0.00039 -0.00228 0.00264
Li2 -0.00012 0.00069 -0.00008
Li3 -0.00023 -0.00056 -0.00096
Li4 0.00050 0.00212 -0.00124
Li5 0.00012 0.00087 0.00010
Na1 -0.00004 -0.00014 0.00039
Na2 0.00013 -0.00239 0.00004
Na3 0.00045 0.00104 0.00064
Na4 0.00057 0.00049 -0.00105
Na5 0.00037 0.00159 0.00020
Na6 -0.00254 -0.00343 0.00252
Na7 0.00033 0.00089 -0.00036
Na8 0.00019 0.00105 -0.00121
Na9 -0.00087 -0.00194 -0.00042
Na10 0.00012 -0.00081 0.00038
Na11 -0.00530 -0.00786 0.00578
Na12 -0.00033 0.00106 -0.00053
Na13 -0.00035 0.00038 -0.00041
Cl1 -0.00117 -0.00051 0.00048
Cl2 0.00099 0.00040 -0.00045
Cl3 -0.00086 -0.00047 0.00024
Cl4 -0.00122 -0.00132 0.00160
Cl5 -0.00193 0.00095 0.00034
Cl6 -0.00086 -0.00088 0.00075
Cl7 0.00297 -0.00153 0.00192
Cl8 -0.00227 -0.00041 -0.00010
Cl9 0.00051 -0.00314 -0.00121
Cl10 -0.00043 -0.00281 0.00067
Cl11 -0.01859 0.07319 -0.01444
Cl12 -0.00415 -0.01277 0.00751
Cl13 -0.00113 -0.00548 -0.00450
Cl14 0.00033 0.00085 -0.00048
Cl15 -0.00066 -0.00201 -0.00072
Cl16 0.00018 -0.00018 0.00104
Cl17 0.00055 0.00094 0.00085
Cl18 -0.00135 -0.00138 0.00162
Cl19 -0.00083 -0.00030 0.00065
Cl20 0.00170 0.00225 -0.00149
Cl21 0.00026 -0.00015 0.00295
Cl22 -0.00101 -0.00051 0.00069
Cl23 0.00765 0.00059 0.00599
Cl24 0.00117 -0.00013 0.00063
Cu1 0.00004 0.00014 -0.00047
Cu2 -0.00014 0.00060 -0.00231
Cu3 0.02425 -0.04112 -0.00856
Cu4 0.00321 0.00040 0.00057
Ag1 -0.00053 0.00133 0.00045
Ag2 -0.00006 0.00272 -0.00069

Cl11 moved by 0.00002 0.00218 0.01484
Li1 -0.00322 -0.00135 -0.00181
Li2 -0.00021 0.00012 -0.00041
Li3 -0.00015 0.00014 -0.00150
Li4 0.00091 0.00061 -0.00114
Li5 0.00001 0.00130 -0.00153
Na1 0.00005 -0.00041 -0.00018
Na2 -0.00001 -0.00114 0.00085
Na3 0.00027 0.00060 -0.00070
Na4 0.00050 0.00027 -0.00116
Na5 -0.00018 -0.00027 0.00039
Na6 -0.00321 -0.00196 0.00521
Na7 0.00089 0.00086 -0.00205
Na8 -0.00002 0.00105 -0.00072
Na9 0.00333 0.00179 0.00596
Na10 0.00066 -0.00076 -0.00204
Na11 -0.00372 -0.00467 0.00538
Na12 -0.00046 0.00080 0.00027
Na13 -0.00015 0.00094 -0.00019
Cl1 -0.00082 0.00065 0.00052
Cl2 -0.00056 -0.00010 0.00047
Cl3 -0.00087 -0.00059 0.00031
Cl4 -0.00098 -0.00113 0.00150
Cl5 -0.00169 0.00083 0.00136
Cl6 -0.00071 -0.00024 0.00068
Cl7 0.00084 -0.00221 -0.00073
Cl8 0.00028 0.00032 -0.00074
Cl9 0.00152 0.00092 0.00333
Cl10 -0.00006 -0.00007 -0.00090
Cl11 0.00499 0.00284 -0.03297
Cl12 -0.00132 -0.00247 0.00007
Cl13 -0.00017 0.00361 0.00384
Cl14 -0.00035 -0.00095 0.00444
Cl15 -0.00077 -0.00145 -0.00096
Cl16 0.00044 -0.00219 0.00491
Cl17 0.00127 0.00088 0.00206
Cl18 -0.00148 -0.00133 0.00209
Cl19 -0.00078 -0.00024 0.00042
Cl20 -0.00090 0.00050 0.00020
Cl21 -0.00265 0.00374 0.00001
Cl22 0.00046 0.00077 0.00007
Cl23 0.00728 -0.00225 0.00313
Cl24 0.00124 0.00039 0.00062
Cu1 0.00041 0.00090 -0.00056
Cu2 -0.00030 0.00013 -0.00164
Cu3 -0.00197 0.00085 0.00146
Cu4 0.00218 -0.00050 0.00136
Ag1 0.00068 0.00044 0.00107
Ag2 -0.00047 0.00005 -0.00008

Cl11 moved by -0.00002 -0.00218 -0.01484
Li1 0.00185 0.00101 0.00247
Li2 -0.00028 0.00065 -0.00027
Li3 0.00041 0.00037 0.00041
Li4 0.00037 0.00130 -0.00080
Li5 -0.00054 0.00066 0.00111
Na1 -0.00017 0.00006 0.00024
Na2 0.00029 -0.00109 -0.00137
Na3 -0.00006 0.00033 0.00153
Na4 0.00039 -0.00003 -0.00038
Na5 0.00005 0.00045 -0.00093
Na6 0.00372 0.00163 -0.00480
Na7 0.00058 0.00197 0.00067
Na8 0.00065 -0.00007 -0.00042
Na9 -0.00232 -0.00067 -0.00433
Na10 0.00002 0.00069 0.00187
Na11 0.00293 0.00411 -0.00556
Na12 -0.00028 0.00007 -0.00104
Na13 0.00016 -0.00051 0.00075
Cl1 -0.00028 0.00066 0.00090
Cl2 0.00082 -0.00087 -0.00005
Cl3 -0.00090 -0.00002 -0.00048
Cl4 -0.00138 -0.00114 0.00091
Cl5 -0.00183 0.00022 -0.00036
Cl6 -0.00073 -0.00017 0.00053
Cl7 -0.00020 -0.00059 0.00058
Cl8 -0.00118 -0.00031 0.00122
Cl9 0.00091 -0.00327 -0.00109
Cl10 -0.00038 0.00036 0.00070
Cl11 -0.00520 -0.00315 0.03204
Cl12 0.00065 0.00340 -0.00008
Cl13 -0.00024 -0.00514 -0.00264
Cl14 0.00089 0.00072 -0.00629
Cl15 -0.00087 -0.00112 -0.00231
Cl16 -0.00048 0.00087 -0.00549
Cl17 0.00048 0.00006 0.00007
Cl18 -0.00147 -0.00126 0.00068
Cl19 -0.00045 0.00031 0.00017
Cl20 0.00342 0.00118 -0.00234
Cl21 0.00114 -0.00157 0.00160
Cl22 -0.00012 0.00022 0.00178
Cl23 -0.00477 0.00166 -0.00234
Cl24 0.00091 0.00054 0.00035
Cu1 0.00019 0.00017 0.00032
Cu2 0.00010 -0.00024 -0.00226
Cu3 0.00038 -0.00310 -0.00426
Cu4 0.00182 -0.00079 0.00197
Ag1 0.00040 0.00057 -0.00114
Ag2 0.00063 0.00086 -0.00183

Cl12 moved by 0.01500 0.00000 0.00000
Li1 -0.00031 -0.00052 0.00000
Li2 -0.00197 0.00017 0.00048
Li3 -0.00103 0.00066 -0.00088
Li4 0.00175 0.00144 0.00024
Li5 0.00014 0.00157 0.00031
Na1 -0.00153 -0.00079 0.00028
Na2 -0.00088 -0.00100 0.00008
Na3 0.00078 0.00046 -0.00013
Na4 -0.00067 -0.00030 -0.00079
Na5 0.00600 0.00213 0.00573
Na6 0.00469 -0.00414 -0.00039
Na7 0.00109 0.00130 -0.00067
Na8 0.00032 0.00020 0.00000
Na9 0.00094 0.00104 0.00040
Na10 0.00062 -0.00008 0.00005
Na11 -0.00049 -0.00029 0.00019
Na12 -0.00318 0.00058 -0.00066
Na13 0.00616 0.00227 0.00633
Cl1 0.00943 0.00964 0.00160
Cl2 0.00052 -0.00038 0.00013
Cl3 0.00291 -0.00166 -0.00264
Cl4 -0.00058 -0.00099 0.00091
Cl5 -0.00168 0.00024 0.00040
Cl6 -0.00007 -0.00012 0.00068
Cl7 0.00028 -0.00145 0.00007
Cl8 0.00377 -0.00190 0.00252
Cl9 0.00038 -0.00138 0.00116
Cl10 -0.00237 -0.00057 -0.00211
Cl11 -0.00146 0.00356 -0.00203
Cl12 -0.05204 -0.00577 0.00235
Cl13 -0.00146 -0.00200 0.00150
Cl14 -0.00078 -0.00042 -0.00081
Cl15 -0.00275 -0.00022 -0.00641
Cl16 -0.00022 -0.00055 -0.00053
Cl17 0.00104 0.00055 0.00130
Cl18 -0.00108 -0.00119 0.00116
Cl19 -0.00059 -0.00017 0.00025
Cl20 0.00175 0.00108 -0.00125
Cl21 0.00972 -0.00038 -0.00863
Cl22 0.00044 0.00091 0.00120
Cl23 0.00516 0.00250 0.00131
Cl24 0.00609 -0.00075 0.00410
Cu1 -0.00008 0.00053 -0.00005
Cu2 -0.00052 -0.00007 -0.00193
Cu3 0.00201 0.00367 -0.00203
Cu4 0.00399 -0.00162 -0.00057
Ag1 0.00182 -0.00064 -0.00054
Ag2 0.00397 -0.00515 -0.00170

Cl12 moved by -0.01500 0.00000 0.00000
Li1 -0.00101 0.00022 0.00083
Li2 0.00147 0.00058 -0.00115
Li3 0.00129 -0.00014 -0.00019
Li4 -0.00048 0.00047 -0.00219
Li5 -0.00063 0.00039 -0.00073
Na1 0.00140 0.00045 -0.00023
Na2 0.00116 -0.00122 -0.00061
Na3 -0.00059 0.00046 0.00096
Na4 0.00156 0.00054 -0.00075
Na5 -0.00595 -0.00182 -0.00594
Na6 -0.00426 0.00342 0.00089
Na7 0.00040 0.00152 -0.00071
Na8 0.00032 0.00078 -0.00114
Na9 -0.00027 -0.00003 0.00089
Na10 0.00005 0.00000 -0.00022
Na11 -0.00018 -0.00008 -0.00043
Na12 0.00244 0.00030 -0.00011
Na13 -0.00631 -0.00193 -0.00609
Cl1 -0.01034 -0.00814 -0.00017
Cl2 -0.00028 -0.00059 0.00029
Cl3 -0.00461 0.00102 0.00241
Cl4 -0.00179 -0.00128 0.00149
Cl5 -0.00185 0.00081 0.00060
Cl6 -0.00136 -0.00028 0.00054
Cl7 0.00036 -0.00135 -0.00022
Cl8 -0.00458 0.00187 -0.00199
Cl9 0.00205 -0.00101 0.00107
Cl10 0.00193 0.00084 0.00190
Cl11 0.00174 -0.00419 0.00110
Cl12 0.05144 0.00673 -0.00251
Cl13 0.00104 0.00056 -0.00026
Cl14 0.00129 0.00018 -0.00089
Cl15 0.00111 -0.00235 0.00317
Cl16 0.00016 -0.00072 -0.00016
Cl17 0.00072 0.00040 0.00082
Cl18 -0.00186 -0.00140 0.00161
Cl19 -0.00064 0.00026 0.00034
Cl20 0.00080 0.00060 -0.00090
Cl21 -0.01143 0.00256 0.01044
Cl22 -0.00008 0.00008 0.00066
Cl23 -0.00271 -0.00320 -0.00059
Cl24 -0.00403 0.00171 -0.00321
Cu1 0.00068 0.00054 -0.00019
Cu2 0.00031 -0.00005 -0.00197
Cu3 -0.00409 -0.00604 -0.00028
Cu4 0.00027 0.00055 0.00346
Ag1 -0.00072 0.00164 0.00046
Ag2 -0.00394 0.00637 -0.00013

Cl12 moved by 0.00001 0.01500 0.00000
Li1 -0.00081 -0.00202 -0.00023
Li2 -0.00050 -0.00093 0.00007
Li3 -0.00008 0.00001 -0.00100
Li4 0.00124 0.00189 -0.00119
Li5 0.00004 0.00187 -0.00070
Na1 0.00003 0.00010 0.00032
Na2 -0.00010 -0.00192 0.00001
Na3 0.00021 -0.00016 0.00103
Na4 0.00057 0.00069 -0.00041
Na5 0.00273 0.00298 0.00350
Na6 -0.00377 0.00703 0.00107
Na7 0.00080 0.00046 -0.00043
Na8 -0.00027 -0.00005 -0.00065
Na9 0.00082 0.00029 0.00162
Na10 0.00000 -0.00022 -0.00028
Na11 -0.00059 -0.00176 0.00048
Na12 -0.00045 0.00203 -0.00083
Na13 0.00148 0.00263 0.00219
Cl1 0.00709 0.00559 0.00164
Cl2 0.00010 0.00064 0.00024
Cl3 -0.00166 -0.00108 0.00068
Cl4 -0.00117 -0.00070 0.00085
Cl5 -0.00195 0.00065 0.00047
Cl6 -0.00037 -0.00054 0.00068
Cl7 0.00021 -0.00081 -0.00025
Cl8 -0.00248 -0.00009 -0.00098
Cl9 0.00115 -0.00216 0.00089
Cl10 0.00137 0.00423 0.00508
Cl11 -0.00045 0.01292 -0.00534
Cl12 -0.00646 -0.04521 0.00028
Cl13 0.00100 0.00402 -0.00106
Cl14 0.00034 0.00326 0.00234
Cl15 -0.00116 -0.00175 -0.00721
Cl16 -0.00013 0.00023 -0.00063
Cl17 0.00092 0.00126 0.00104
Cl18 -0.00137 -0.00167 0.00162
Cl19 -0.00097 0.00016 0.00015
Cl20 0.00150 0.00119 -0.00142
Cl21 -0.00043 -0.00305 0.00101
Cl22 0.00106 0.00054 0.00090
Cl23 0.00429 0.00117 0.00115
Cl24 -0.00231 0.00006 -0.00262
Cu1 0.00018 0.00013 0.00004
Cu2 0.00004 -0.00019 -0.00196
Cu3 0.00275 0.00112 -0.00213
Cu4 0.00291 0.00031 0.00024
Ag1 0.00036 -0.00157 -0.00033
Ag2 -0.00572 0.00842 0.00007

Cl12 moved by -0.00001 -0.01500 0.00000
Li1 -0.00048 0.00171 0.00106
Li2 0.00001 0.00170 -0.00074
Li3 0.00034 0.00049 -0.00008
Li4 0.00004 0.00002 -0.00076
Li5 -0.00055 0.00008 0.00027
Na1 -0.00015 -0.00045 -0.00025
Na2 0.00039 -0.00031 -0.00053
Na3 -0.00001 0.00109 -0.00019
Na4 0.00032 -0.00045 -0.00114
Na5 -0.00283 -0.00283 -0.00400
Na6 0.00450 -0.00801 -0.00064
Na7 0.00067 0.00236 -0.00095
Na8 0.00090 0.00103 -0.00050
Na9 -0.00017 0.00071 -0.00034
Na10 0.00067 0.00015 0.00012
Na11 -0.00007 0.00140 -0.00073
Na12 -0.00029 -0.00115 0.00007
Na13 -0.00147 -0.00216 -0.00162
Cl1 -0.00807 -0.00424 -0.00020
Cl2 0.00015 -0.00161 0.00018
Cl3 -0.00013 0.00050 -0.00084
Cl4 -0.00120 -0.00157 0.00156
Cl5 -0.00157 0.00040 0.00052
Cl6 -0.00106 0.00013 0.00054
Cl7 0.00044 -0.00199 0.00010
Cl8 0.00159 0.00013 0.00147
Cl9 0.00128 -0.00023 0.00133
Cl10 -0.00179 -0.00388 -0.00516
Cl11 0.00073 -0.01389 0.00454
Cl12 0.00608 0.04658 -0.00066
Cl13 -0.00139 -0.00537 0.00226
Cl14 0.00017 -0.00358 -0.00413
Cl15 -0.00049 -0.00085 0.00394
Cl16 0.00007 -0.00151 -0.00005
Cl17 0.00084 -0.00031 0.00108
Cl18 -0.00158 -0.00092 0.00115
Cl19 -0.00026 -0.00009 0.00044
Cl20 0.00105 0.00050 -0.00073
Cl21 -0.00104 0.00516 0.00056
Cl22 -0.00070 0.00042 0.00094
Cl23 -0.00181 -0.00182 -0.00042
Cl24 0.00441 0.00086 0.00355
Cu1 0.00042 0.00094 -0.00028
Cu2 -0.00025 0.00008 -0.00194
Cu3 -0.00498 -0.00324 -0.00018
Cu4 0.00119 -0.00158 0.00295
Ag1 0.00071 0.00258 0.00025
Ag2 0.00537 -0.00697 -0.00185

Cl12 moved by 0.00002 0.00218 0.01484
Li1 -0.00088 -0.00056 0.00133
Li2 -0.00012 0.00072 -0.00020
Li3 0.00037 -0.00023 -0.00062
Li4 0.00051 0.00046 -0.00275
Li5 0.00001 0.00011 -0.00176
Na1 0.00031 0.00010 -0.00104
Na2 0.00013 -0.00079 0.00013
Na3 -0.00046 0.00130 0.00030
Na4 0.00075 0.00031 -0.00145
Na5 0.00714 0.00362 0.00970
Na6 -0.00114 0.00187 0.00247
Na7 0.00098 0.00120 -0.00073
Na8 0.00062 0.00090 -0.00212
Na9 0.00011 0.00096 -0.00010
Na10 0.00017 -0.00001 -0.00095
Na11 0.00015 -0.00028 -0.00058
Na12 0.00002 0.00030 0.00105
Na13 0.00585 0.00292 0.00990
Cl1 -0.00237 -0.00115 -0.00083
Cl2 0.00008 -0.00036 -0.00013
Cl3 -0.00360 0.00065 0.00108
Cl4 -0.00147 -0.00139 0.00161
Cl5 -0.00182 0.00064 0.00113
Cl6 -0.00074 0.00016 0.00138
Cl7 0.00063 -0.00144 0.00014
Cl8 0.00130 -0.00115 0.00036
Cl9 0.00126 -0.00126 0.00392
Cl10 0.00081 0.00387 0.00389
Cl11 0.00039 -0.00593 -0.00002
Cl12 0.00103 -0.00582 -0.05052
Cl13 0.00000 -0.00044 -0.00058
Cl14 0.00029 0.00353 0.00163
Cl15 -0.00027 -0.00455 0.01256
Cl16 0.00008 -0.00077 0.00045
Cl17 0.00098 0.00050 0.00108
Cl18 -0.00134 -0.00110 0.00240
Cl19 -0.00052 0.00009 0.00093
Cl20 0.00120 0.00060 -0.00066
Cl21 -0.00974 0.00261 0.00640
Cl22 0.00004 0.00031 0.00051
Cl23 0.00197 0.00021 -0.00044
Cl24 0.00195 -0.00055 -0.00017
Cu1 0.00043 0.00058 -0.00052
Cu2 -0.00020 -0.00014 -0.00204
Cu3 -0.00159 -0.00303 0.00060
Cu4 -0.00144 -0.00093 0.00269
Ag1 -0.00023 0.00048 0.00081
Ag2 -0.00158 0.00289 -0.00028

Cl12 moved by -0.00002 -0.00218 -0.01484
Li1 -0.00042 0.00026 -0.00050
Li2 -0.00037 0.00005 -0.00047
Li3 -0.00011 0.00075 -0.00046
Li4 0.00078 0.00145 0.00080
Li5 -0.00053 0.00185 0.00132
Na1 -0.00043 -0.00044 0.00110
Na2 0.00016 -0.00144 -0.00065
Na3 0.00068 -0.00038 0.00053
Na4 0.00014 -0.00008 -0.00010
Na5 -0.00676 -0.00319 -0.00972
Na6 0.00144 -0.00232 -0.00190
Na7 0.00050 0.00163 -0.00065
Na8 0.00001 0.00007 0.00097
Na9 0.00054 0.00005 0.00139
Na10 0.00051 -0.00006 0.00078
Na11 -0.00081 -0.00009 0.00034
Na12 -0.00076 0.00057 -0.00181
Na13 -0.00637 -0.00268 -0.00991
Cl1 0.00124 0.00244 0.00224
Cl2 0.00017 -0.00061 0.00055
Cl3 0.00187 -0.00127 -0.00127
Cl4 -0.00090 -0.00088 0.00080
Cl5 -0.00170 0.00040 -0.00013
Cl6 -0.00068 -0.00056 -0.00016
Cl7 0.00002 -0.00136 -0.00029
Cl8 -0.00219 0.00117 0.00011
Cl9 0.00118 -0.00114 -0.00164
Cl10 -0.00125 -0.00351 -0.00405
Cl11 -0.00011 0.00525 -0.00094
Cl12 -0.00178 0.00660 0.05088
Cl13 -0.00042 -0.00102 0.00183
Cl14 0.00023 -0.00388 -0.00339
Cl15 -0.00136 0.00208 -0.01617
Cl16 -0.00014 -0.00050 -0.00114
Cl17 0.00077 0.00044 0.00104
Cl18 -0.00162 -0.00150 0.00037
Cl19 -0.00072 -0.00001 -0.00034
Cl20 0.00135 0.00109 -0.00149
Cl21 0.00809 -0.00044 -0.00477
Cl22 0.00030 0.00068 0.00133
Cl23 0.00059 -0.00082 0.00121
Cl24 0.00021 0.00149 0.00116
Cu1 0.00017 0.00049 0.00028
Cu2 0.00000 0.00002 -0.00186
Cu3 -0.00033 0.00095 -0.00318
Cu4 0.00578 -0.00012 0.00047
Ag1 0.00131 0.00052 -0.00088
Ag2 0.00174 -0.00200 -0.00167

Cl13 moved by 0.01500 0.00000 0.00000
Li1 0.00563 -0.00456 0.00080
Li2 -0.00305 0.00054 0.00008
Li3 -0.00147 0.00067 0.00046
Li4 0.00115 0.00103 -0.00102
Li5 -0.00024 0.00104 -0.00006
Na1 -0.00035 -0.00015 -0.00009
Na2 -0.00077 -0.00073 -0.00086
Na3 0.00377 0.00191 0.00365
Na4 -0.00029 -0.00002 -0.00108
Na5 0.00030 0.00044 -0.00074
Na6 0.00062 -0.00120 0.00008
Na7 0.00637 0.00414 -0.00476
Na8 0.00026 0.00047 -0.00036
Na9 0.00037 0.00056 0.00058
Na10 0.00097 0.00038 -0.00058
Na11 0.00031 0.00004 0.00040
Na12 -0.00154 0.00062 -0.00004
Na13 0.00066 -0.00027 0.00007
Cl1 0.00587 -0.00481 0.00133
Cl2 0.00724 0.00360 -0.00189
Cl3 -0.00045 -0.00031 -0.00044
Cl4 -0.00011 -0.00117 0.00065
Cl5 -0.00134 0.00056 0.00015
Cl6 -0.00049 -0.00009 0.00066
Cl7 -0.00016 -0.00286 -0.00181
Cl8 -0.00038 -0.00006 0.00051
Cl9 0.00114 -0.00134 0.00110
Cl10 -0.00368 -0.00189 0.00056
Cl11 -0.00188 0.00056 -0.00057
Cl12 -0.00158 0.00170 0.00001
Cl13 -0.05281 -0.00649 -0.01372
Cl14 -0.00114 0.00082 -0.00125
Cl15 -0.00171 -0.00174 -0.00245
Cl16 -0.00081 -0.00070 -0.00054
Cl17 0.00883 -0.00347 0.00550
Cl18 -0.00149 -0.00139 0.00156
Cl19 -0.00076 0.00016 0.00036
Cl20 0.00124 0.00061 -0.00077
Cl21 -0.00102 0.00088 0.00094
Cl22 0.00477 -0.00070 -0.00195
Cl23 0.00178 -0.00067 0.00002
Cl24 0.00555 0.00369 0.00257
Cu1 -0.00020 0.00037 -0.00032
Cu2 -0.00085 -0.00015 -0.00107
Cu3 -0.00060 -0.00115 -0.00103
Cu4 0.00238 -0.00003 0.00185
Ag1 0.01629 0.00571 0.01807
Ag2 0.00372 0.00546 -0.00460

Cl13 moved by -0.01500 0.00000 0.00000
Li1 -0.00711 0.00464 0.00004
Li2 0.00256 0.00023 -0.00075
Li3 0.00173 -0.00017 -0.00153
Li4 0.00013 0.00088 -0.00092
Li5 -0.00026 0.00092 -0.00037
Na1 0.00022 -0.00020 0.00015
Na2 0.00106 -0.00150 0.00033
Na3 -0.00363 -0.00107 -0.00299
Na4 0.00117 0.00026 -0.00046
Na5 -0.00042 -0.00026 0.00018
Na6 -0.00030 0.00074 0.00047
Na7 -0.00465 -0.00114 0.00308
Na8 0.00039 0.00050 -0.00078
Na9 0.00030 0.00045 0.00071
Na10 -0.00031 -0.00046 0.00041
Na11 -0.00099 -0.00041 -0.00064
Na12 0.00079 0.00026 -0.00073
Na13 -0.00066 0.00071 0.00050
Cl1 -0.00683 0.00600 0.00012
Cl2 -0.00687 -0.00448 0.00228
Cl3 -0.00133 -0.00030 0.00026
Cl4 -0.00225 -0.00110 0.00174
Cl5 -0.00219 0.00050 0.00084
Cl6 -0.00094 -0.00031 0.00056
Cl7 0.00076 0.00004 0.00163
Cl8 -0.00051 0.00008 -0.00003
Cl9 0.00130 -0.00105 0.00113
Cl10 0.00322 0.00217 -0.00077
Cl11 0.00216 -0.00127 -0.00038
Cl12 0.00092 -0.00070 -0.00007
Cl13 0.05187 0.00472 0.01425
Cl14 0.00164 -0.00114 -0.00045
Cl15 0.00006 -0.00082 -0.00084
Cl16 0.00075 -0.00058 -0.00012
Cl17 -0.00724 0.00452 -0.00351
Cl18 -0.00145 -0.00121 0.00120
Cl19 -0.00046 -0.00009 0.00023
Cl20 0.00131 0.00108 -0.00138
Cl21 -0.00047 0.00128 0.00064
Cl22 -0.00449 0.00170 0.00387
Cl23 0.00076 0.00004 0.00072
Cl24 -0.00345 -0.00282 -0.00163
Cu1 0.00081 0.00070 0.00010
Cu2 0.00065 0.00003 -0.00285
Cu3 -0.00120 -0.00079 -0.00161
Cu4 0.00162 -0.00125 0.00149
Ag1 -0.01449 -0.00453 -0.01707
Ag2 -0.00363 -0.00483 0.00293

Cl13 moved by 0.00001 0.01500 0.00000
Li1 -0.00567 0.01074 -0.00016
Li2 -0.00040 0.00210 -0.00077
Li3 0.00025 -0.00059 -0.00020
Li4 0.00040 0.00038 -0.00083
Li5 -0.00107 -0.00042 0.00043
Na1 -0.00011 -0.00046 0.00018
Na2 0.00012 -0.00093 -0.00074
Na3 0.00215 0.00355 0.00340
Na4 0.00026 -0.00016 -0.00135
Na5 0.00017 -0.00042 0.00029
Na6 -0.00057 -0.00215 -0.00021
Na7 0.00270 0.00433 -0.00264
Na8 0.00070 0.00108 -0.00072
Na9 -0.00010 0.00042 0.00041
Na10 0.00078 -0.00013 0.00083
Na11 -0.00005 0.00083 -0.00052
Na12 -0.00033 -0.00058 0.00003
Na13 0.00028 -0.00176 -0.00001
Cl1 -0.00336 0.00140 -0.00021
Cl2 0.00312 0.00036 -0.00013
Cl3 -0.00093 0.00090 0.00004
Cl4 -0.00124 -0.00184 0.00137
Cl5 -0.00148 0.00071 0.00014
Cl6 -0.00088 -0.00010 0.00055
Cl7 0.00068 -0.00214 0.00011
Cl8 -0.00044 0.00053 0.00015
Cl9 0.00126 -0.00036 0.00078
Cl10 -0.00164 -0.00068 -0.00354
Cl11 -0.00033 0.00439 0.00330
Cl12 -0.00159 0.00514 -0.00042
Cl13 -0.00530 -0.04244 0.00757
Cl14 0.00109 0.00886 -0.00507
Cl15 -0.00094 0.00123 0.00051
Cl16 -0.00004 -0.00162 -0.00068
Cl17 -0.00214 0.00013 -0.00071
Cl18 -0.00171 -0.00067 0.00126
Cl19 -0.00032 -0.00017 0.00050
Cl20 0.00114 0.00070 -0.00120
Cl21 -0.00083 0.00112 0.00080
Cl22 0.00163 -0.00133 0.00028
Cl23 0.00063 0.00089 0.00056
Cl24 0.00522 0.00283 0.00288
Cu1 0.00043 0.00097 0.00006
Cu2 -0.00034 0.00017 -0.00190
Cu3 -0.00092 -0.00252 -0.00064
Cu4 0.00254 -0.00099 0.00135
Ag1 0.00134 0.00135 0.00123
Ag2 0.00581 0.00734 -0.00643

Cl13 moved by -0.00001 -0.01500 0.00000
Li1 0.00374 -0.01023 0.00100
Li2 -0.00009 -0.00134 0.00010
Li3 0.00001 0.00111 -0.00088
Li4 0.00088 0.00152 -0.00111
Li5 0.00055 0.00238 -0.00085
Na1 -0.00002 0.00011 -0.00012
Na2 0.00017 -0.00129 0.00022
Na3 -0.00199 -0.00261 -0.00264
Na4 0.00062 0.00039 -0.00020
Na5 -0.00030 0.00059 -0.00084
Na6 0.00086 0.00170 0.00075
Na7 -0.00115 -0.00150 0.00118
Na8 -0.00006 -0.00011 -0.00042
Na9 0.00076 0.00059 0.00087
Na10 -0.00010 0.00007 -0.00100
Na11 -0.00062 -0.00119 0.00027
Na12 -0.00041 0.00145 -0.00079
Na13 -0.00027 0.00220 0.00058
Cl1 0.00229 -0.00005 0.00167
Cl2 -0.00288 -0.00135 0.00056
Cl3 -0.00084 -0.00151 -0.00021
Cl4 -0.00113 -0.00042 0.00104
Cl5 -0.00204 0.00033 0.00086
Cl6 -0.00056 -0.00030 0.00066
Cl7 -0.00002 -0.00066 -0.00023
Cl8 -0.00045 -0.00051 0.00033
Cl9 0.00117 -0.00203 0.00144
Cl10 0.00122 0.00100 0.00334
Cl11 0.00061 -0.00502 -0.00415
Cl12 0.00097 -0.00425 0.00038
Cl13 0.00595 0.04036 -0.00644
Cl14 -0.00057 -0.00890 0.00323
Cl15 -0.00070 -0.00384 -0.00386
Cl16 -0.00002 0.00035 0.00001
Cl17 0.00392 0.00080 0.00285
Cl18 -0.00125 -0.00193 0.00151
Cl19 -0.00091 0.00024 0.00009
Cl20 0.00141 0.00098 -0.00095
Cl21 -0.00066 0.00105 0.00078
Cl22 -0.00128 0.00232 0.00157
Cl23 0.00189 -0.00152 0.00018
Cl24 -0.00314 -0.00193 -0.00195
Cu1 0.00017 0.00010 -0.00030
Cu2 0.00014 -0.00028 -0.00201
Cu3 -0.00086 0.00058 -0.00200
Cu4 0.00143 -0.00030 0.00199
Ag1 -0.00038 -0.00043 -0.00144
Ag2 -0.00603 -0.00674 0.00494

Cl13 moved by 0.00002 0.00218 0.01484
Li1 -0.00232 0.00284 0.00390
Li2 -0.00074 0.00024 0.00091
Li3 -0.00037 0.00072 0.00015
Li4 0.00138 0.00165 -0.00205
Li5 0.00022 0.00084 -0.00080
Na1 -0.00001 -0.00002 -0.00039
Na2 0.00023 -0.00145 -0.00039
Na3 0.00281 0.00237 0.00680
Na4 0.00049 0.00001 -0.00097
Na5 -0.00059 0.00080 -0.00034
Na6 -0.00001 -0.00066 0.00128
Na7 -0.00146 0.00010 0.00400
Na8 0.00034 -0.00031 -0.00221
Na9 0.00032 0.00078 -0.00054
Na10 -0.00007 0.00087 -0.00107
Na11 0.00006 -0.00095 -0.00210
Na12 -0.00042 0.00055 -0.00003
Na13 -0.00045 0.00017 0.00093
Cl1 0.00166 -0.00215 -0.00085
Cl2 0.00280 0.00108 -0.00255
Cl3 -0.00127 -0.00019 -0.00044
Cl4 -0.00170 -0.00077 0.00157
Cl5 -0.00200 0.00021 0.00082
Cl6 -0.00052 -0.00029 0.00109
Cl7 -0.00029 -0.00205 -0.00116
Cl8 -0.00028 0.00003 0.00036
Cl9 0.00138 -0.00165 0.00213
Cl10 -0.00085 -0.00337 0.00893
Cl11 -0.00118 0.00539 0.00261
Cl12 0.00036 -0.00046 -0.00105
Cl13 -0.01531 0.00029 -0.04878
Cl14 0.00003 -0.00360 -0.00087
Cl15 -0.00122 0.00105 0.00001
Cl16 -0.00016 -0.00114 0.00473
Cl17 0.00631 -0.00208 0.00205
Cl18 -0.00138 -0.00155 0.00165
Cl19 -0.00069 0.00042 0.00125
Cl20 0.00133 0.00089 -0.00041
Cl21 -0.00074 0.00120 0.00039
Cl22 -0.00313 0.00131 0.00237
Cl23 0.00103 -0.00031 -0.00045
Cl24 0.00151 0.00086 -0.00103
Cu1 0.00023 0.00038 -0.00080
Cu2 0.00003 0.00000 -0.00273
Cu3 -0.00028 -0.00174 -0.00045
Cu4 0.00241 -0.00095 0.00234
Ag1 0.01693 0.00604 0.01845
Ag2 -0.00438 -0.00541 0.00374

Cl13 moved by -0.00002 -0.00218 -0.01484
Li1 0.00104 -0.00317 -0.00309
Li2 0.00025 0.00053 -0.00159
Li3 0.00063 -0.00021 -0.00123
Li4 -0.00009 0.00026 0.00010
Li5 -0.00073 0.00113 0.00037
Na1 -0.00011 -0.00033 0.00045
Na2 0.00006 -0.00077 -0.00013
Na3 -0.00296 -0.00170 -0.00648
Na4 0.00039 0.00023 -0.00058
Na5 0.00045 -0.00062 -0.00020
Na6 0.00032 0.00021 -0.00073
Na7 0.00317 0.00285 -0.00556
Na8 0.00028 0.00129 0.00107
Na9 0.00033 0.00022 0.00184
Na10 0.00075 -0.00096 0.00090
Na11 -0.00071 0.00058 0.00186
Na12 -0.00032 0.00032 -0.00074
Na13 0.00046 0.00028 -0.00036
Cl1 -0.00276 0.00347 0.00227
Cl2 -0.00256 -0.00205 0.00297
Cl3 -0.00049 -0.00042 0.00027
Cl4 -0.00065 -0.00150 0.00084
Cl5 -0.00152 0.00084 0.00018
Cl6 -0.00091 -0.00012 0.00012
Cl7 0.00095 -0.00077 0.00098
Cl8 -0.00061 -0.00001 0.00012
Cl9 0.00106 -0.00074 0.00010
Cl10 0.00040 0.00356 -0.00896
Cl11 0.00145 -0.00597 -0.00350
Cl12 -0.00101 0.00146 0.00099
Cl13 0.01416 -0.00153 0.04979
Cl14 0.00048 0.00333 -0.00081
Cl15 -0.00042 -0.00366 -0.00331
Cl16 0.00010 -0.00011 -0.00552
Cl17 -0.00459 0.00304 0.00010
Cl18 -0.00158 -0.00105 0.00112
Cl19 -0.00055 -0.00034 -0.00067
Cl20 0.00121 0.00080 -0.00174
Cl21 -0.00075 0.00096 0.00118
Cl22 0.00343 -0.00032 -0.00052
Cl23 0.00150 -0.00033 0.00118
Cl24 0.00065 0.00007 0.00202
Cu1 0.00037 0.00069 0.00057
Cu2 -0.00023 -0.00011 -0.00117
Cu3 -0.00151 -0.00020 -0.00217
Cu4 0.00157 -0.00033 0.00099
Ag1 -0.01480 -0.00489 -0.01774
Ag2 0.00441 0.00610 -0.00561

Cl14 moved by 0.01500 0.00000 0.00000
Li1 0.00488 0.00174 -0.00155
Li2 -0.00146 0.00043 0.00033
Li3 -0.00275 0.00045 -0.00078
Li4 0.00120 0.00117 -0.00132
Li5 0.00529 0.00287 -0.00254
Na1 -0.00109 -0.00069 0.00006
Na2 -0.00076 -0.00157 -0.00019
Na3 0.00061 -0.00016 0.00022
Na4 -0.00050 0.00018 -0.00030
Na5 0.00008 0.00002 -0.00026
Na6 0.00757 0.00211 0.00747
Na7 0.00503 -0.00159 -0.00137
Na8 0.00039 0.00041 -0.00045
Na9 0.00089 0.00079 0.00126
Na10 0.00502 0.00126 0.00330
Na11 -0.00028 -0.00029 -0.00003
Na12 -0.00136 0.00078 -0.00075
Na13 0.00572 -0.00485 -0.00060
Cl1 -0.00064 0.00079 0.00089
Cl2 0.00361 -0.00239 0.00187
Cl3 0.00396 0.00325 0.00043
Cl4 -0.00059 -0.00123 0.00122
Cl5 0.00334 -0.00031 -0.00316
Cl6 -0.00038 -0.00009 0.00051
Cl7 0.00042 -0.00146 0.00011
Cl8 -0.00002 0.00010 0.00029
Cl9 -0.00021 -0.00108 0.00047
Cl10 -0.00034 0.00019 -0.00017
Cl11 -0.00076 -0.00042 -0.00109
Cl12 -0.00135 0.00057 -0.00002
Cl13 -0.00160 0.00014 0.00026
Cl14 -0.05066 -0.00197 -0.00206
Cl15 -0.00169 -0.00063 -0.00164
Cl16 -0.00096 -0.00053 -0.00038
Cl17 0.00550 0.00385 0.00095
Cl18 0.00250 -0.00298 0.00365
Cl19 -0.00053 -0.00021 0.00041
Cl20 0.00186 0.00089 -0.00102
Cl21 -0.00091 0.00085 0.00074
Cl22 0.00053 0.00056 0.00083
Cl23 0.00602 -0.00149 -0.00319
Cl24 0.00143 0.00041 0.00036
Cu1 -0.00055 0.00086 -0.00033
Cu2 -0.00037 -0.00006 -0.00192
Cu3 -0.00013 -0.00050 -0.00057
Cu4 0.00271 -0.00145 0.00131
Ag1 0.00114 0.00080 -0.00041
Ag2 0.00025 0.00045 -0.00087

Cl14 moved by -0.01500 0.00000 0.00000
Li1 -0.00645 -0.00232 0.00269
Li2 0.00097 0.00035 -0.00101
Li3 0.00301 0.00006 -0.00029
Li4 0.00007 0.00074 -0.00063
Li5 -0.00555 -0.00067 0.00181
Na1 0.00097 0.00034 0.00001
Na2 0.00105 -0.00065 -0.00033
Na3 -0.00041 0.00109 0.00062
Na4 0.00138 0.00005 -0.00125
Na5 -0.00019 0.00016 -0.00029
Na6 -0.00706 -0.00245 -0.00651
Na7 -0.00342 0.00416 -0.00006
Na8 0.00026 0.00057 -0.00070
Na9 -0.00022 0.00021 0.00002
Na10 -0.00450 -0.00143 -0.00374
Na11 -0.00040 -0.00008 -0.00021
Na12 0.00062 0.00009 -0.00002
Na13 -0.00588 0.00561 0.00122
Cl1 -0.00046 0.00052 0.00053
Cl2 -0.00331 0.00138 -0.00141
Cl3 -0.00564 -0.00377 -0.00059
Cl4 -0.00178 -0.00104 0.00118
Cl5 -0.00677 0.00134 0.00408
Cl6 -0.00106 -0.00031 0.00071
Cl7 0.00022 -0.00135 -0.00026
Cl8 -0.00088 -0.00008 0.00019
Cl9 0.00264 -0.00132 0.00182
Cl10 -0.00010 0.00009 -0.00004
Cl11 0.00106 -0.00027 0.00014
Cl12 0.00071 0.00039 -0.00006
Cl13 0.00119 -0.00153 0.00096
Cl14 0.05117 0.00160 0.00020
Cl15 0.00004 -0.00196 -0.00163
Cl16 0.00090 -0.00073 -0.00029
Cl17 -0.00381 -0.00298 0.00118
Cl18 -0.00552 0.00043 -0.00093
Cl19 -0.00069 0.00028 0.00018
Cl20 0.00069 0.00079 -0.00113
Cl21 -0.00058 0.00131 0.00084
Cl22 -0.00019 0.00042 0.00102
Cl23 -0.00358 0.00088 0.00401
Cl24 0.00073 0.00052 0.00061
Cu1 0.00115 0.00021 0.00010
Cu2 0.00017 -0.00005 -0.00199
Cu3 -0.00168 -0.00143 -0.00207
Cu4 0.00130 0.00015 0.00202
Ag1 -0.00004 0.00020 0.00034
Ag2 -0.00010 0.00046 -0.00103

Cl14 moved by 0.00001 0.01500 0.00000
Li1 0.00156 0.00471 -0.00133
Li2 -0.00048 -0.00055 0.00000
Li3 -0.00003 0.00180 -0.00066
Li4 0.00087 0.00040 -0.00040
Li5 0.00181 0.00565 -0.00219
Na1 0.00009 0.00020 0.00012
Na2 0.00026 -0.00065 -0.00016
Na3 0.00005 -0.00134 0.00011
Na4 0.00027 -0.00061 -0.00046
Na5 -0.00043 -0.00034 -0.00039
Na6 0.00252 0.00239 0.00295
Na7 -0.00224 0.00749 0.00007
Na8 0.00030 -0.00052 -0.00005
Na9 0.00055 0.00129 0.00022
Na10 0.00171 0.00284 0.00149
Na11 -0.00067 -0.00039 -0.00032
Na12 -0.00055 0.00020 -0.00075
Na13 -0.00564 0.01008 0.00125
Cl1 -0.00069 0.00140 0.00079
Cl2 -0.00143 -0.00058 -0.00071
Cl3 0.00230 0.00112 0.00037
Cl4 -0.00109 -0.00047 0.00129
Cl5 -0.00272 -0.00072 0.00123
Cl6 -0.00058 0.00016 0.00033
Cl7 0.00023 -0.00127 -0.00005
Cl8 -0.00028 -0.00031 0.00047
Cl9 0.00139 -0.00173 -0.00160
Cl10 -0.00025 0.00094 -0.00053
Cl11 0.00020 -0.00132 -0.00118
Cl12 -0.00062 0.00393 0.00325
Cl13 0.00076 0.00805 -0.00412
Cl14 -0.00145 -0.04806 -0.00019
Cl15 -0.00023 0.00385 -0.00282
Cl16 -0.00008 0.00217 0.00235
Cl17 0.00417 0.00193 0.00108
Cl18 -0.00330 -0.00156 0.00022
Cl19 -0.00067 0.00055 0.00013
Cl20 0.00143 0.00065 -0.00083
Cl21 -0.00102 0.00113 0.00086
Cl22 0.00037 0.00069 0.00058
Cl23 0.00048 -0.00145 0.00116
Cl24 0.00110 0.00152 0.00074
Cu1 0.00017 0.00043 -0.00036
Cu2 -0.00016 -0.00040 -0.00172
Cu3 -0.00053 -0.00020 -0.00191
Cu4 0.00158 -0.00178 0.00110
Ag1 0.00128 -0.00005 0.00091
Ag2 -0.00027 -0.00125 -0.00036

Cl14 moved by -0.00001 -0.01500 0.00000
Li1 -0.00307 -0.00513 0.00235
Li2 -0.00001 0.00131 -0.00068
Li3 0.00029 -0.00129 -0.00042
Li4 0.00041 0.00151 -0.00155
Li5 -0.00213 -0.00359 0.00158
Na1 -0.00021 -0.00054 -0.00006
Na2 0.00003 -0.00158 -0.00036
Na3 0.00017 0.00227 0.00073
Na4 0.00061 0.00085 -0.00108
Na5 0.00030 0.00053 -0.00016
Na6 -0.00221 -0.00288 -0.00240
Na7 0.00410 -0.00514 -0.00156
Na8 0.00033 0.00150 -0.00109
Na9 0.00011 -0.00029 0.00107
Na10 -0.00106 -0.00289 -0.00169
Na11 0.00001 0.00002 0.00007
Na12 -0.00019 0.00068 -0.00002
Na13 0.00514 -0.00903 -0.00058
Cl1 -0.00040 -0.00009 0.00063
Cl2 0.00167 -0.00037 0.00113
Cl3 -0.00403 -0.00173 -0.00054
Cl4 -0.00127 -0.00180 0.00112
Cl5 -0.00084 0.00178 -0.00021
Cl6 -0.00085 -0.00057 0.00089
Cl7 0.00042 -0.00153 -0.00010
Cl8 -0.00061 0.00033 0.00001
Cl9 0.00104 -0.00068 0.00385
Cl10 -0.00019 -0.00066 0.00034
Cl11 0.00008 0.00064 0.00022
Cl12 -0.00002 -0.00290 -0.00324
Cl13 -0.00120 -0.00971 0.00549
Cl14 0.00215 0.04779 -0.00160
Cl15 -0.00139 -0.00630 -0.00050
Cl16 0.00002 -0.00347 -0.00309
Cl17 -0.00244 -0.00099 0.00104
Cl18 0.00035 -0.00105 0.00255
Cl19 -0.00056 -0.00047 0.00045
Cl20 0.00112 0.00104 -0.00131
Cl21 -0.00048 0.00102 0.00073
Cl22 -0.00003 0.00030 0.00127
Cl23 0.00208 0.00081 -0.00044
Cl24 0.00104 -0.00059 0.00023
Cu1 0.00043 0.00063 0.00013
Cu2 -0.00004 0.00029 -0.00219
Cu3 -0.00126 -0.00172 -0.00072
Cu4 0.00241 0.00050 0.00223
Ag1 -0.00020 0.00104 -0.00099
Ag2 0.00044 0.00216 -0.00156

Cl14 moved by 0.00002 0.00218 0.01484
Li1 -0.00296 -0.00157 0.00551
Li2 -0.00047 0.00047 0.00010
Li3 0.00031 0.00037 0.00102
Li4 -0.00011 0.00183 -0.00163
Li5 -0.00215 0.00003 0.00498
Na1 0.00012 -0.00002 -0.00087
Na2 0.00033 -0.00087 -0.00097
Na3 -0.00016 0.00011 0.00122
Na4 0.00031 0.00035 -0.00035
Na5 0.00012 0.00030 -0.00158
Na6 0.00803 0.00289 0.01213
Na7 -0.00031 0.00297 0.00190
Na8 0.00066 0.00025 -0.00078
Na9 0.00047 -0.00020 -0.00125
Na10 0.00401 0.00188 0.00688
Na11 -0.00030 0.00012 -0.00121
Na12 -0.00017 0.00004 -0.00048
Na13 -0.00178 0.00275 0.00266
Cl1 -0.00033 0.00073 0.00070
Cl2 0.00154 -0.00153 0.00000
Cl3 -0.00021 0.00015 -0.00137
Cl4 -0.00136 -0.00089 0.00097
Cl5 -0.00560 0.00106 0.00204
Cl6 -0.00087 -0.00052 0.00093
Cl7 0.00041 -0.00143 0.00048
Cl8 -0.00039 0.00029 0.00122
Cl9 0.00070 -0.00404 0.00953
Cl10 -0.00007 -0.00009 0.00092
Cl11 -0.00035 -0.00086 0.00491
Cl12 -0.00033 0.00423 0.00250
Cl13 -0.00046 -0.00352 0.00048
Cl14 -0.00132 -0.00644 -0.05160
Cl15 -0.00088 -0.00211 -0.00251
Cl16 0.00001 0.00253 0.00211
Cl17 0.00177 0.00102 -0.00028
Cl18 0.00049 -0.00245 0.00149
Cl19 -0.00051 -0.00002 0.00045
Cl20 0.00123 0.00105 -0.00037
Cl21 -0.00059 0.00114 0.00154
Cl22 0.00006 0.00029 0.00128
Cl23 -0.00202 0.00041 0.00180
Cl24 0.00082 0.00060 0.00002
Cu1 0.00049 0.00014 -0.00025
Cu2 -0.00003 0.00012 -0.00233
Cu3 -0.00055 -0.00168 -0.00238
Cu4 0.00164 -0.00109 0.00254
Ag1 0.00022 0.00101 -0.00070
Ag2 0.00058 0.00020 -0.00141

Cl14 moved by -0.00002 -0.00218 -0.01484
Li1 0.00146 0.00110 -0.00456
Li2 -0.00002 0.00029 -0.00077
Li3 -0.00005 0.00014 -0.00210
Li4 0.00140 0.00007 -0.00032
Li5 0.00185 0.00210 -0.00556
Na1 -0.00025 -0.00033 0.00092
Na2 -0.00004 -0.00136 0.00045
Na3 0.00037 0.00081 -0.00039
Na4 0.00057 -0.00011 -0.00120
Na5 -0.00026 -0.00013 0.00104
Na6 -0.00711 -0.00313 -0.01093
Na7 0.00180 -0.00017 -0.00327
Na8 -0.00002 0.00074 -0.00037
Na9 0.00018 0.00121 0.00253
Na10 -0.00377 -0.00215 -0.00754
Na11 -0.00036 -0.00048 0.00096
Na12 -0.00056 0.00083 -0.00027
Na13 0.00178 -0.00231 -0.00212
Cl1 -0.00077 0.00058 0.00072
Cl2 -0.00129 0.00057 0.00041
Cl3 -0.00159 -0.00078 0.00119
Cl4 -0.00100 -0.00137 0.00144
Cl5 0.00212 -0.00001 -0.00104
Cl6 -0.00056 0.00012 0.00029
Cl7 0.00024 -0.00138 -0.00063
Cl8 -0.00049 -0.00027 -0.00074
Cl9 0.00176 0.00174 -0.00751
Cl10 -0.00038 0.00037 -0.00113
Cl11 0.00063 0.00016 -0.00572
Cl12 -0.00031 -0.00317 -0.00252
Cl13 0.00005 0.00210 0.00073
Cl14 0.00162 0.00609 0.04985
Cl15 -0.00077 -0.00048 -0.00076
Cl16 -0.00007 -0.00386 -0.00282
Cl17 0.00002 -0.00005 0.00241
Cl18 -0.00344 -0.00014 0.00129
Cl19 -0.00072 0.00009 0.00014
Cl20 0.00132 0.00064 -0.00177
Cl21 -0.00091 0.00102 0.00004
Cl22 0.00028 0.00069 0.00056
Cl23 0.00450 -0.00104 -0.00106
Cl24 0.00133 0.00032 0.00095
Cu1 0.00011 0.00093 0.00001
Cu2 -0.00017 -0.00023 -0.00157
Cu3 -0.00124 -0.00026 -0.00025
Cu4 0.00235 -0.00020 0.00080
Ag1 0.00087 -0.00001 0.00063
Ag2 -0.00042 0.00070 -0.00049

Cl15 moved by 0.01500 0.00000 0.00000
Li1 -0.00074 -0.00009 0.00049
Li2 -0.00115 0.00084 -0.00068
Li3 -0.00113 0.00120 0.00004
Li4 -0.00003 0.00005 -0.00314
Li5 0.00170 0.00299 0.00014
Na1 -0.00063 -0.00004 -0.00012
Na2 -0.00012 -0.00100 -0.00035
Na3 0.00348 -0.00128 0.00005
Na4 -0.00217 -0.00014 -0.00057
Na5 0.00049 0.00022 -0.00013
Na6 0.00097 0.00010 -0.00022
Na7 0.00140 0.00097 -0.00074
Na8 0.00586 0.00475 -0.00702
Na9 0.00070 0.00051 0.00060
Na10 0.00035 -0.00027 -0.00018
Na11 -0.00027 0.00013 -0.00043
Na12 -0.00132 -0.00017 -0.00066
Na13 0.00605 0.00348 -0.00280
Cl1 -0.00031 -0.00005 0.00354
Cl2 0.00008 -0.00093 0.00048
Cl3 0.00939 -0.00912 0.00366
Cl4 0.00179 0.00110 0.00017
Cl5 -0.00170 0.00020 0.00012
Cl6 0.00096 -0.00003 -0.00079
Cl7 0.00026 -0.00119 -0.00027
Cl8 -0.00053 -0.00006 0.00048
Cl9 -0.00003 -0.00053 0.00153
Cl10 -0.00073 0.00000 0.00042
Cl11 0.00013 -0.00050 -0.00039
Cl12 -0.00222 0.00018 0.00053
Cl13 -0.00108 -0.00085 0.00023
Cl14 -0.00061 0.00046 -0.00100
Cl15 -0.05393 -0.00893 -0.02288
Cl16 -0.00082 -0.00130 0.00005
Cl17 0.00144 0.00032 0.00114
Cl18 0.00038 -0.00021 0.00160
Cl19 0.00260 -0.00106 0.00242
Cl20 0.00138 0.00065 -0.00103
Cl21 -0.00069 0.00130 0.00091
Cl22 0.00040 0.00030 0.00110
Cl23 0.00199 -0.00021 0.00037
Cl24 0.00432 -0.00023 -0.00143
Cu1 -0.00026 0.00068 0.00056
Cu2 -0.00131 -0.00059 -0.00249
Cu3 -0.00085 -0.00102 -0.00137
Cu4 0.02516 0.00830 0.02847
Ag1 0.00104 0.00046 -0.00013
Ag2 0.00034 0.00063 -0.00030

Cl15 moved by -0.01500 0.00000 0.00000
Li1 -0.00058 -0.00021 0.00035
Li2 0.00066 -0.00007 0.00000
Li3 0.00139 -0.00068 -0.00112
Li4 0.00132 0.00187 0.00123
Li5 -0.00217 -0.00108 -0.00059
Na1 0.00051 -0.00031 0.00019
Na2 0.00041 -0.00123 -0.00017
Na3 -0.00347 0.00245 0.00080
Na4 0.00306 0.00038 -0.00098
Na5 -0.00060 -0.00004 -0.00041
Na6 -0.00066 -0.00056 0.00076
Na7 0.00010 0.00186 -0.00065
Na8 -0.00519 -0.00363 0.00566
Na9 -0.00004 0.00050 0.00069
Na10 0.00030 0.00020 0.00002
Na11 -0.00041 -0.00050 0.00019
Na12 0.00059 0.00105 -0.00011
Na13 -0.00634 -0.00333 0.00362
Cl1 -0.00078 0.00139 -0.00205
Cl2 0.00016 -0.00004 -0.00006
Cl3 -0.01101 0.00837 -0.00374
Cl4 -0.00411 -0.00332 0.00223
Cl5 -0.00182 0.00084 0.00088
Cl6 -0.00238 -0.00037 0.00198
Cl7 0.00038 -0.00161 0.00012
Cl8 -0.00036 0.00008 0.00000
Cl9 0.00248 -0.00184 0.00072
Cl10 0.00029 0.00028 -0.00063
Cl11 0.00017 -0.00020 -0.00054
Cl12 0.00165 0.00085 -0.00067
Cl13 0.00069 -0.00061 0.00100
Cl14 0.00113 -0.00070 -0.00072
Cl15 0.05194 0.00618 0.01785
Cl16 0.00077 0.00001 -0.00072
Cl17 0.00032 0.00063 0.00098
Cl18 -0.00336 -0.00241 0.00116
Cl19 -0.00390 0.00117 -0.00188
Cl20 0.00117 0.00104 -0.00112
Cl21 -0.00081 0.00087 0.00067
Cl22 -0.00006 0.00069 0.00075
Cl23 0.00054 -0.00042 0.00038
Cl24 -0.00223 0.00118 0.00245
Cu1 0.00086 0.00038 -0.00079
Cu2 0.00112 0.00047 -0.00140
Cu3 -0.00096 -0.00092 -0.00126
Cu4 -0.02058 -0.00946 -0.02356
Ag1 0.00005 0.00055 0.00006
Ag2 -0.00020 0.00028 -0.00160

Cl15 moved by 0.00001 0.01500 0.00000
Li1 -0.00097 -0.00138 0.00094
Li2 -0.00041 0.00009 -0.00054
Li3 0.00040 -0.00081 -0.00049
Li4 0.00003 0.00203 -0.00184
Li5 0.00233 -0.00134 -0.00115
Na1 -0.00006 -0.00029 -0.00024
Na2 0.00008 -0.00149 -0.00004
Na3 -0.00241 0.00515 0.00056
Na4 0.00060 0.00128 -0.00101
Na5 0.00038 0.00079 -0.00073
Na6 0.00034 -0.00066 0.00112
Na7 0.00041 -0.00070 -0.00116
Na8 0.00421 0.00593 -0.00680
Na9 0.00019 -0.00064 0.00091
Na10 0.00016 -0.00155 -0.00046
Na11 -0.00003 -0.00027 0.00044
Na12 -0.00030 0.00120 -0.00007
Na13 0.00401 0.00521 -0.00255
Cl1 0.00174 0.00022 0.00350
Cl2 0.00015 0.00026 0.00001
Cl3 -0.00690 0.00235 -0.00225
Cl4 0.00091 0.00003 0.00075
Cl5 -0.00218 0.00167 0.00078
Cl6 -0.00107 -0.00107 0.00106
Cl7 0.00048 -0.00134 -0.00043
Cl8 -0.00060 0.00010 0.00013
Cl9 0.00166 0.00235 0.00496
Cl10 -0.00043 -0.00058 -0.00037
Cl11 0.00005 0.00038 -0.00074
Cl12 0.00076 0.00007 -0.00334
Cl13 -0.00067 0.00182 0.00265
Cl14 0.00091 0.00488 -0.00241
Cl15 -0.00817 -0.03330 0.00730
Cl16 -0.00055 0.00435 -0.00267
Cl17 0.00087 0.00136 0.00124
Cl18 -0.00067 -0.00098 0.00183
Cl19 -0.00133 -0.00047 -0.00032
Cl20 0.00107 0.00118 -0.00114
Cl21 -0.00043 0.00075 0.00088
Cl22 0.00015 0.00060 0.00087
Cl23 0.00125 0.00003 -0.00004
Cl24 0.00054 -0.00039 0.00095
Cu1 0.00033 0.00005 0.00029
Cu2 0.00013 0.00026 -0.00183
Cu3 -0.00113 -0.00124 -0.00109
Cu4 0.00374 0.00266 0.00414
Ag1 0.00026 0.00026 -0.00027
Ag2 0.00019 0.00121 -0.00135

Cl15 moved by -0.00001 -0.01500 0.00000
Li1 -0.00032 0.00108 -0.00011
Li2 -0.00008 0.00069 -0.00014
Li3 -0.00014 0.00131 -0.00058
Li4 0.00126 -0.00012 -0.00011
Li5 -0.00276 0.00310 0.00069
Na1 -0.00006 -0.00007 0.00030
Na2 0.00021 -0.00073 -0.00048
Na3 0.00230 -0.00392 0.00031
Na4 0.00029 -0.00104 -0.00054
Na5 -0.00051 -0.00061 0.00018
Na6 -0.00004 0.00019 -0.00059
Na7 0.00105 0.00352 -0.00023
Na8 -0.00343 -0.00490 0.00542
Na9 0.00046 0.00165 0.00038
Na10 0.00052 0.00148 0.00029
Na11 -0.00064 -0.00009 -0.00068
Na12 -0.00043 -0.00033 -0.00069
Na13 -0.00422 -0.00488 0.00328
Cl1 -0.00282 0.00112 -0.00207
Cl2 0.00010 -0.00123 0.00041
Cl3 0.00515 -0.00290 0.00211
Cl4 -0.00325 -0.00230 0.00165
Cl5 -0.00133 -0.00062 0.00022
Cl6 -0.00036 0.00067 0.00017
Cl7 0.00016 -0.00146 0.00027
Cl8 -0.00029 -0.00008 0.00034
Cl9 0.00077 -0.00478 -0.00280
Cl10 -0.00001 0.00086 0.00017
Cl11 0.00023 -0.00106 -0.00020
Cl12 -0.00137 0.00096 0.00322
Cl13 0.00025 -0.00324 -0.00137
Cl14 -0.00042 -0.00527 0.00074
Cl15 0.00699 0.03085 -0.01016
Cl16 0.00048 -0.00552 0.00192
Cl17 0.00089 -0.00041 0.00089
Cl18 -0.00229 -0.00162 0.00094
Cl19 0.00010 0.00054 0.00092
Cl20 0.00148 0.00050 -0.00100
Cl21 -0.00106 0.00141 0.00070
Cl22 0.00019 0.00038 0.00099
Cl23 0.00128 -0.00066 0.00077
Cl24 0.00163 0.00131 0.00001
Cu1 0.00027 0.00102 -0.00052
Cu2 -0.00034 -0.00037 -0.00208
Cu3 -0.00068 -0.00070 -0.00154
Cu4 0.00003 -0.00419 -0.00108
Ag1 0.00082 0.00075 0.00019
Ag2 -0.00003 -0.00030 -0.00055

Cl15 moved by 0.00002 0.00218 0.01484
Li1 -0.00038 -0.00040 0.00061
Li2 -0.00019 0.00003 -0.00031
Li3 -0.00014 0.00076 0.00011
Li4 -0.00158 -0.00009 -0.00340
Li5 0.00094 -0.00123 0.00216
Na1 0.00016 -0.00045 -0.00026
Na2 0.00029 -0.00090 -0.00061
Na3 -0.00113 0.00183 0.00257
Na4 0.00050 0.00005 0.00039
Na5 -0.00032 -0.00042 -0.00195
Na6 -0.00022 0.00045 0.00016
Na7 0.00061 0.00107 0.00008
Na8 -0.00462 -0.00445 0.00811
Na9 0.00069 0.00023 0.00007
Na10 -0.00013 -0.00026 0.00042
Na11 -0.00049 0.00031 -0.00081
Na12 -0.00026 0.00048 -0.00079
Na13 -0.00367 -0.00237 0.00453
Cl1 0.00087 -0.00127 0.00254
Cl2 0.00019 -0.00070 0.00027
Cl3 0.00472 -0.00547 -0.00051
Cl4 -0.00093 -0.00091 -0.00019
Cl5 -0.00214 0.00071 0.00008
Cl6 -0.00210 0.00010 0.00176
Cl7 0.00009 -0.00172 0.00023
Cl8 -0.00039 -0.00002 0.00081
Cl9 0.00160 0.00355 0.00501
Cl10 0.00031 -0.00009 0.00325
Cl11 0.00030 -0.00116 0.00030
Cl12 -0.00495 -0.00516 0.01483
Cl13 -0.00107 0.00182 0.00226
Cl14 0.00035 -0.00053 -0.00179
Cl15 -0.02358 0.00250 -0.08189
Cl16 0.00022 -0.00221 -0.00041
Cl17 0.00079 0.00055 0.00070
Cl18 -0.00074 -0.00090 0.00074
Cl19 0.00142 -0.00088 0.00121
Cl20 0.00124 0.00059 -0.00087
Cl21 -0.00136 0.00152 0.00191
Cl22 0.00005 0.00045 0.00158
Cl23 0.00121 -0.00063 0.00049
Cl24 -0.00044 0.00092 0.00066
Cu1 0.00026 0.00075 0.00020
Cu2 -0.00014 0.00034 -0.00273
Cu3 0.00037 0.00003 -0.00246
Cu4 0.03285 0.01315 0.04445
Ag1 0.00032 0.00058 -0.00109
Ag2 0.00065 -0.00054 -0.00244

Cl15 moved by -0.00002 -0.00218 -0.01484
Li1 -0.00093 0.00010 0.00023
Li2 -0.00029 0.00075 -0.00036
Li3 0.00040 -0.00025 -0.00120
Li4 0.00290 0.00202 0.00149
Li5 -0.00145 0.00318 -0.00262
Na1 -0.00029 0.00011 0.00031
Na2 0.00000 -0.00133 0.00009
Na3 0.00135 -0.00092 -0.00176
Na4 0.00039 0.00019 -0.00196
Na5 0.00018 0.00060 0.00143
Na6 0.00051 -0.00092 0.00040
Na7 0.00087 0.00175 -0.00147
Na8 0.00555 0.00575 -0.00960
Na9 -0.00004 0.00078 0.00121
Na10 0.00081 0.00018 -0.00060
Na11 -0.00017 -0.00068 0.00056
Na12 -0.00046 0.00040 0.00005
Na13 0.00358 0.00272 -0.00396
Cl1 -0.00188 0.00259 -0.00106
Cl2 0.00006 -0.00027 0.00014
Cl3 -0.00649 0.00488 0.00032
Cl4 -0.00144 -0.00136 0.00261
Cl5 -0.00138 0.00034 0.00093
Cl6 0.00069 -0.00050 -0.00056
Cl7 0.00056 -0.00109 -0.00039
Cl8 -0.00050 0.00004 -0.00034
Cl9 0.00083 -0.00606 -0.00286
Cl10 -0.00076 0.00038 -0.00354
Cl11 0.00000 0.00044 -0.00123
Cl12 0.00423 0.00601 -0.01458
Cl13 0.00066 -0.00323 -0.00100
Cl14 0.00017 0.00029 0.00007
Cl15 0.01913 -0.00548 0.07575
Cl16 -0.00028 0.00094 -0.00026
Cl17 0.00097 0.00040 0.00142
Cl18 -0.00222 -0.00170 0.00204
Cl19 -0.00269 0.00098 -0.00063
Cl20 0.00130 0.00110 -0.00127
Cl21 -0.00015 0.00065 -0.00032
Cl22 0.00028 0.00053 0.00027
Cl23 0.00131 0.00000 0.00024
Cl24 0.00256 0.00001 0.00031
Cu1 0.00034 0.00031 -0.00045
Cu2 -0.00006 -0.00046 -0.00117
Cu3 -0.00215 -0.00194 -0.00017
Cu4 -0.02627 -0.01410 -0.03813
Ag1 0.00075 0.00043 0.00103
Ag2 -0.00048 0.00144 0.00055

Cl16 moved by 0.01500 0.00000 0.00000
Li1 -0.00020 0.00008 0.00083
Li2 -0.00116 -0.00008 -0.00054
Li3 -0.00102 0.00061 -0.00101
Li4 0.00118 0.00055 -0.00113
Li5 0.00022 0.00053 -0.00039
Na1 -0.00089 0.00007 0.00036
Na2 -0.00065 -0.00143 -0.00049
Na3 0.00631 0.00419 -0.00448
Na4 -0.00036 0.00037 -0.00049
Na5 0.00010 0.00008 -0.00025
Na6 0.00040 -0.00024 0.00023
Na7 0.00670 0.00304 0.00452
Na8 0.00555 -0.00421 -0.00134
Na9 0.00609 0.00482 -0.00354
Na10 0.00680 -0.00619 -0.00128
Na11 0.00361 0.00068 0.00243
Na12 -0.00067 0.00045 -0.00039
Na13 0.00026 0.00026 0.00031
Cl1 -0.00053 0.00059 0.00083
Cl2 0.00067 -0.00038 0.00029
Cl3 -0.00083 -0.00015 0.00013
Cl4 0.00264 -0.00236 0.00245
Cl5 0.00154 0.00295 0.00101
Cl6 -0.00008 -0.00030 0.00052
Cl7 0.00422 -0.00245 -0.00282
Cl8 -0.00010 0.00013 0.00006
Cl9 0.00034 -0.00110 0.00111
Cl10 -0.00106 0.00018 -0.00013
Cl11 -0.00065 -0.00056 0.00004
Cl12 -0.00051 0.00039 0.00009
Cl13 -0.00099 -0.00073 0.00048
Cl14 -0.00067 -0.00019 -0.00082
Cl15 -0.00162 -0.00179 -0.00132
Cl16 -0.04752 -0.00082 0.00322
Cl17 0.00376 -0.00013 -0.00107
Cl18 -0.00102 -0.00140 0.00122
Cl19 0.00252 0.00261 0.00098
Cl20 0.00573 -0.00030 0.00067
Cl21 -0.00079 0.00098 0.00092
Cl22 0.00078 0.00057 0.00093
Cl23 0.00131 -0.00052 0.00027
Cl24 0.00144 0.00061 0.00030
Cu1 -0.00201 0.00031 0.00012
Cu2 -0.00156 0.00043 -0.00238
Cu3 -0.00074 -0.00081 -0.00144
Cu4 0.00216 -0.00054 0.00147
Ag1 0.00108 0.00073 0.00045
Ag2 0.00026 0.00046 -0.00094

Cl16 moved by -0.01500 0.00000 0.00000
Li1 -0.00111 -0.00038 0.00000
Li2 0.00067 0.00085 -0.00014
Li3 0.00128 -0.00011 -0.00007
Li4 0.00009 0.00136 -0.00082
Li5 -0.00072 0.00142 -0.00004
Na1 0.00076 -0.00043 -0.00030
Na2 0.00094 -0.00080 -0.00002
Na3 -0.00626 -0.00349 0.00560
Na4 0.00124 -0.00013 -0.00106
Na5 -0.00021 0.00010 -0.00030
Na6 -0.00009 -0.00021 0.00032
Na7 -0.00504 -0.00011 -0.00556
Na8 -0.00475 0.00487 0.00013
Na9 -0.00530 -0.00359 0.00459
Na10 -0.00632 0.00649 0.00118
Na11 -0.00441 -0.00114 -0.00291
Na12 -0.00007 0.00043 -0.00037
Na13 -0.00027 0.00018 0.00026
Cl1 -0.00057 0.00072 0.00060
Cl2 -0.00043 -0.00059 0.00013
Cl3 -0.00094 -0.00046 -0.00030
Cl4 -0.00493 0.00006 -0.00001
Cl5 -0.00503 -0.00185 0.00000
Cl6 -0.00136 -0.00011 0.00070
Cl7 -0.00351 -0.00038 0.00260
Cl8 -0.00080 -0.00011 0.00042
Cl9 0.00209 -0.00130 0.00113
Cl10 0.00062 0.00011 -0.00005
Cl11 0.00095 -0.00013 -0.00095
Cl12 -0.00013 0.00059 -0.00015
Cl13 0.00058 -0.00071 0.00074
Cl14 0.00119 -0.00009 -0.00092
Cl15 -0.00003 -0.00076 -0.00197
Cl16 0.04746 -0.00053 -0.00403
Cl17 -0.00203 0.00110 0.00324
Cl18 -0.00193 -0.00119 0.00155
Cl19 -0.00380 -0.00259 -0.00041
Cl20 -0.00327 0.00202 -0.00286
Cl21 -0.00070 0.00118 0.00067
Cl22 -0.00043 0.00041 0.00091
Cl23 0.00122 -0.00011 0.00047
Cl24 0.00072 0.00032 0.00067
Cu1 0.00261 0.00076 -0.00036
Cu2 0.00136 -0.00054 -0.00152
Cu3 -0.00107 -0.00113 -0.00120
Cu4 0.00184 -0.00075 0.00186
Ag1 0.00002 0.00028 -0.00052
Ag2 -0.00010 0.00045 -0.00096

Cl16 moved by 0.00001 0.01500 0.00000
Li1 -0.00023 0.00058 -0.00005
Li2 -0.00011 0.00089 -0.00034
Li3 -0.00003 0.00010 -0.00113
Li4 0.00104 -0.00084 -0.00090
Li5 -0.00061 -0.00102 -0.00082
Na1 -0.00021 -0.00076 0.00040
Na2 0.00026 -0.00069 -0.00024
Na3 0.00391 0.00594 -0.00404
Na4 0.00038 -0.00053 -0.00051
Na5 -0.00012 -0.00086 0.00014
Na6 -0.00027 -0.00052 0.00005
Na7 0.00244 0.00449 0.00143
Na8 -0.00397 0.00822 0.00035
Na9 0.00431 0.00698 -0.00372
Na10 -0.00616 0.01094 0.00155
Na11 0.00076 0.00272 0.00122
Na12 -0.00039 0.00005 -0.00023
Na13 -0.00014 -0.00094 0.00044
Cl1 -0.00055 0.00087 0.00073
Cl2 0.00017 -0.00085 0.00060
Cl3 -0.00120 0.00056 -0.00003
Cl4 -0.00255 -0.00157 0.00059
Cl5 0.00103 0.00178 0.00113
Cl6 -0.00058 0.00073 0.00071
Cl7 -0.00073 -0.00214 0.00069
Cl8 -0.00020 0.00025 -0.00014
Cl9 0.00136 0.00348 0.00009
Cl10 -0.00003 0.00314 0.00273
Cl11 -0.00008 -0.00080 -0.00194
Cl12 -0.00024 0.00136 -0.00029
Cl13 -0.00027 -0.00171 0.00023
Cl14 0.00036 0.00271 0.00198
Cl15 -0.00147 0.00360 -0.00393
Cl16 -0.00016 -0.04996 0.00147
Cl17 0.00005 -0.00047 0.00177
Cl18 -0.00173 -0.00030 0.00145
Cl19 0.00249 0.00173 0.00111
Cl20 -0.00026 0.00013 -0.00178
Cl21 -0.00072 0.00163 0.00056
Cl22 0.00029 0.00020 0.00133
Cl23 0.00104 -0.00016 0.00045
Cl24 0.00123 0.00068 0.00010
Cu1 0.00026 0.00172 -0.00024
Cu2 -0.00058 -0.00004 -0.00249
Cu3 -0.00082 -0.00137 -0.00105
Cu4 0.00240 -0.00114 0.00242
Ag1 0.00087 0.00100 -0.00056
Ag2 -0.00025 0.00016 -0.00129

Cl16 moved by -0.00001 -0.01500 0.00000
Li1 -0.00108 -0.00088 0.00088
Li2 -0.00039 -0.00013 -0.00033
Li3 0.00028 0.00042 0.00005
Li4 0.00025 0.00274 -0.00105
Li5 0.00008 0.00299 0.00039
Na1 0.00009 0.00042 -0.00034
Na2 0.00003 -0.00153 -0.00028
Na3 -0.00390 -0.00511 0.00510
Na4 0.00050 0.00076 -0.00104
Na5 -0.00002 0.00104 -0.00068
Na6 0.00057 0.00007 0.00050
Na7 -0.00095 -0.00170 -0.00279
Na8 0.00507 -0.00777 -0.00162
Na9 -0.00341 -0.00580 0.00474
Na10 0.00627 -0.01038 -0.00158
Na11 -0.00146 -0.00308 -0.00151
Na12 -0.00035 0.00083 -0.00054
Na13 0.00015 0.00138 0.00013
Cl1 -0.00055 0.00044 0.00070
Cl2 0.00008 -0.00012 -0.00018
Cl3 -0.00056 -0.00117 -0.00014
Cl4 0.00018 -0.00069 0.00182
Cl5 -0.00453 -0.00073 -0.00012
Cl6 -0.00085 -0.00113 0.00050
Cl7 0.00136 -0.00065 -0.00082
Cl8 -0.00069 -0.00023 0.00062
Cl9 0.00108 -0.00579 0.00212
Cl10 -0.00042 -0.00290 -0.00299
Cl11 0.00037 0.00009 0.00102
Cl12 -0.00041 -0.00038 0.00024
Cl13 -0.00014 0.00027 0.00099
Cl14 0.00016 -0.00294 -0.00365
Cl15 -0.00015 -0.00627 0.00071
Cl16 0.00017 0.04856 -0.00212
Cl17 0.00173 0.00141 0.00035
Cl18 -0.00122 -0.00230 0.00132
Cl19 -0.00377 -0.00166 -0.00053
Cl20 0.00282 0.00154 -0.00036
Cl21 -0.00078 0.00052 0.00103
Cl22 0.00004 0.00079 0.00053
Cl23 0.00149 -0.00048 0.00029
Cl24 0.00092 0.00025 0.00087
Cu1 0.00034 -0.00065 0.00001
Cu2 0.00038 -0.00008 -0.00141
Cu3 -0.00098 -0.00056 -0.00158
Cu4 0.00159 -0.00015 0.00091
Ag1 0.00022 0.00000 0.00049
Ag2 0.00041 0.00074 -0.00061

Cl16 moved by 0.00002 0.00218 0.01484
Li1 -0.00038 -0.00087 -0.00139
Li2 -0.00006 0.00070 -0.00101
Li3 0.00026 -0.00025 -0.00064
Li4 0.00036 0.00058 -0.00048
Li5 -0.00066 0.00065 0.00058
Na1 -0.00016 -0.00006 0.00045
Na2 0.00018 -0.00099 -0.00095
Na3 -0.00430 -0.00320 0.00729
Na4 0.00032 0.00018 -0.00036
Na5 0.00021 -0.00010 -0.00052
Na6 0.00025 -0.00022 -0.00087
Na7 0.00619 0.00396 0.00845
Na8 -0.00131 0.00290 0.00204
Na9 -0.00297 -0.00293 0.00625
Na10 -0.00188 0.00320 0.00267
Na11 0.00229 0.00125 0.00532
Na12 -0.00037 0.00055 -0.00077
Na13 0.00043 -0.00004 0.00000
Cl1 -0.00053 0.00056 0.00111
Cl2 0.00025 -0.00032 0.00109
Cl3 -0.00064 -0.00023 0.00006
Cl4 0.00013 -0.00184 0.00068
Cl5 -0.00080 0.00111 -0.00048
Cl6 -0.00077 0.00017 0.00031
Cl7 -0.00307 -0.00043 0.00144
Cl8 -0.00065 -0.00027 0.00055
Cl9 0.00122 -0.00173 0.00020
Cl10 -0.00013 0.00308 0.00265
Cl11 0.00062 -0.00176 0.00467
Cl12 -0.00049 0.00033 0.00077
Cl13 -0.00042 -0.00121 0.00578
Cl14 0.00023 0.00300 0.00163
Cl15 -0.00054 -0.00284 -0.00173
Cl16 0.00341 -0.00601 -0.04525
Cl17 -0.00148 0.00105 0.00223
Cl18 -0.00158 -0.00098 0.00100
Cl19 0.00037 0.00075 -0.00044
Cl20 0.00290 0.00011 -0.00137
Cl21 -0.00070 0.00120 0.00097
Cl22 0.00002 0.00078 0.00188
Cl23 0.00156 -0.00018 0.00118
Cl24 0.00086 0.00016 0.00079
Cu1 0.00037 0.00055 0.00107
Cu2 0.00029 -0.00062 -0.00198
Cu3 -0.00126 -0.00030 -0.00191
Cu4 0.00192 -0.00046 0.00124
Ag1 0.00033 0.00025 -0.00197
Ag2 0.00018 0.00077 -0.00224

Cl16 moved by -0.00002 -0.00218 -0.01484
Li1 -0.00091 0.00057 0.00223
Li2 -0.00043 0.00007 0.00034
Li3 0.00000 0.00076 -0.00043
Li4 0.00092 0.00133 -0.00147
Li5 0.00015 0.00131 -0.00100
Na1 0.00004 -0.00028 -0.00040
Na2 0.00011 -0.00124 0.00042
Na3 0.00426 0.00389 -0.00627
Na4 0.00056 0.00006 -0.00119
Na5 -0.00034 0.00029 -0.00003
Na6 0.00004 -0.00024 0.00141
Na7 -0.00420 -0.00094 -0.00926
Na8 0.00197 -0.00195 -0.00316
Na9 0.00381 0.00414 -0.00509
Na10 0.00253 -0.00325 -0.00288
Na11 -0.00333 -0.00179 -0.00599
Na12 -0.00037 0.00033 0.00000
Na13 -0.00043 0.00047 0.00058
Cl1 -0.00057 0.00075 0.00031
Cl2 0.00000 -0.00065 -0.00067
Cl3 -0.00113 -0.00038 -0.00024
Cl4 -0.00250 -0.00043 0.00172
Cl5 -0.00274 -0.00008 0.00147
Cl6 -0.00066 -0.00058 0.00091
Cl7 0.00377 -0.00238 -0.00160
Cl8 -0.00024 0.00029 -0.00007
Cl9 0.00121 -0.00068 0.00204
Cl10 -0.00032 -0.00286 -0.00287
Cl11 -0.00035 0.00111 -0.00571
Cl12 -0.00015 0.00066 -0.00083
Cl13 0.00001 -0.00024 -0.00445
Cl14 0.00029 -0.00320 -0.00332
Cl15 -0.00111 0.00028 -0.00157
Cl16 -0.00355 0.00475 0.04440
Cl17 0.00321 -0.00010 -0.00010
Cl18 -0.00137 -0.00161 0.00177
Cl19 -0.00158 -0.00066 0.00105
Cl20 -0.00035 0.00158 -0.00076
Cl21 -0.00080 0.00096 0.00061
Cl22 0.00032 0.00021 -0.00002
Cl23 0.00096 -0.00045 -0.00045
Cl24 0.00129 0.00077 0.00017
Cu1 0.00023 0.00051 -0.00131
Cu2 -0.00049 0.00052 -0.00194
Cu3 -0.00053 -0.00164 -0.00072
Cu4 0.00207 -0.00083 0.00210
Ag1 0.00074 0.00075 0.00189
Ag2 -0.00001 0.00015 0.00034

Cl17 moved by 0.01500 0.00000 0.00000
Li1 0.00702 0.00203 0.00410
Li2 0.00301 0.00058 -0.00106
Li3 0.00414 -0.00101 -0.00064
Li4 0.00087 0.00093 -0.00102
Li5 -0.00149 0.00092 0.00058
Na1 0.00027 0.00009 -0.00019
Na2 0.00063 -0.00078 0.00024
Na3 0.00496 -0.00343 -0.00084
Na4 0.00094 -0.00046 -0.00076
Na5 -0.00044 0.00013 -0.00027
Na6 -0.00103 0.00023 -0.00019
Na7 -0.00206 0.00154 -0.00075
Na8 -0.00082 0.00062 -0.00093
Na9 -0.00058 0.00020 0.00072
Na10 0.00403 0.00117 -0.00174
Na11 0.00032 -0.00006 0.00018
Na12 -0.00017 0.00043 -0.00040
Na13 0.00048 -0.00042 0.00017
Cl1 0.00025 0.00073 0.00037
Cl2 0.00888 -0.00205 -0.00534
Cl3 -0.00027 -0.00066 -0.00016
Cl4 0.00521 0.00406 0.00305
Cl5 0.00058 -0.00051 0.00168
Cl6 -0.00073 -0.00009 0.00078
Cl7 0.00096 -0.00149 -0.00012
Cl8 -0.00036 -0.00022 0.00024
Cl9 0.00166 -0.00102 0.00083
Cl10 -0.00023 -0.00009 0.00027
Cl11 0.00029 -0.00001 -0.00012
Cl12 -0.00016 0.00053 0.00007
Cl13 0.00790 -0.00379 0.00663
Cl14 0.00495 0.00321 -0.00046
Cl15 -0.00027 -0.00129 -0.00173
Cl16 0.00288 -0.00148 -0.00261
Cl17 -0.04551 0.00159 0.00087
Cl18 -0.00259 -0.00118 0.00139
Cl19 -0.00150 0.00013 -0.00011
Cl20 -0.00008 0.00025 0.00036
Cl21 -0.00088 0.00097 0.00075
Cl22 -0.00055 0.00074 0.00040
Cl23 -0.00059 -0.00037 0.00024
Cl24 -0.00004 0.00059 0.00049
Cu1 -0.00014 -0.00011 -0.00150
Cu2 0.00011 -0.00034 -0.00207
Cu3 -0.00061 -0.00103 -0.00121
Cu4 0.00140 -0.00056 0.00177
Ag1 -0.00148 -0.00030 -0.00037
Ag2 0.00086 0.00109 -0.00159

Cl17 moved by -0.01500 0.00000 0.00000
Li1 -0.00798 -0.00210 -0.00283
Li2 -0.00369 0.00000 0.00058
Li3 -0.00410 0.00183 -0.00042
Li4 0.00042 0.00098 -0.00093
Li5 0.00098 0.00104 -0.00100
Na1 -0.00040 -0.00044 0.00025
Na2 -0.00035 -0.00145 -0.00076
Na3 -0.00460 0.00407 0.00159
Na4 -0.00007 0.00070 -0.00079
Na5 0.00031 0.00005 -0.00028
Na6 0.00133 -0.00069 0.00073
Na7 0.00354 0.00128 -0.00062
Na8 0.00146 0.00036 -0.00021
Na9 0.00124 0.00081 0.00058
Na10 -0.00325 -0.00111 0.00139
Na11 -0.00097 -0.00030 -0.00042
Na12 -0.00058 0.00045 -0.00036
Na13 -0.00046 0.00085 0.00039
Cl1 -0.00134 0.00057 0.00106
Cl2 -0.00883 0.00113 0.00591
Cl3 -0.00149 0.00006 -0.00001
Cl4 -0.00771 -0.00647 -0.00070
Cl5 -0.00414 0.00159 -0.00071
Cl6 -0.00070 -0.00032 0.00044
Cl7 -0.00030 -0.00132 -0.00002
Cl8 -0.00052 0.00024 0.00024
Cl9 0.00077 -0.00137 0.00139
Cl10 -0.00022 0.00036 -0.00047
Cl11 -0.00002 -0.00067 -0.00081
Cl12 -0.00048 0.00045 -0.00013
Cl13 -0.00817 0.00228 -0.00525
Cl14 -0.00436 -0.00340 -0.00124
Cl15 -0.00138 -0.00128 -0.00155
Cl16 -0.00291 0.00020 0.00189
Cl17 0.04717 -0.00071 0.00075
Cl18 -0.00037 -0.00145 0.00139
Cl19 0.00027 -0.00005 0.00071
Cl20 0.00264 0.00143 -0.00249
Cl21 -0.00062 0.00118 0.00083
Cl22 0.00090 0.00026 0.00143
Cl23 0.00312 -0.00032 0.00044
Cl24 0.00218 0.00038 0.00046
Cu1 0.00073 0.00119 0.00125
Cu2 -0.00032 0.00023 -0.00183
Cu3 -0.00118 -0.00090 -0.00142
Cu4 0.00259 -0.00073 0.00156
Ag1 0.00257 0.00131 0.00028
Ag2 -0.00068 -0.00018 -0.00031

Cl17 moved by 0.00001 0.01500 0.00000
Li1 0.00173 0.00501 0.00242
Li2 -0.00046 0.00363 -0.00075
Li3 -0.00105 0.00523 -0.00090
Li4 0.00026 -0.00016 -0.00039
Li5 -0.00047 0.00018 0.00016
Na1 0.00033 -0.00022 0.00081
Na2 0.00057 -0.00024 -0.00099
Na3 -0.00397 0.00778 0.00156
Na4 0.00053 -0.00169 -0.00128
Na5 -0.00016 -0.00035 -0.00007
Na6 -0.00004 -0.00035 -0.00019
Na7 0.00061 0.00282 -0.00064
Na8 0.00004 0.00015 -0.00097
Na9 0.00034 0.00108 0.00066
Na10 0.00178 0.00365 -0.00169
Na11 -0.00017 0.00027 -0.00036
Na12 -0.00028 -0.00102 0.00001
Na13 -0.00024 -0.00194 -0.00005
Cl1 -0.00019 0.00123 0.00044
Cl2 -0.00174 -0.00224 0.00160
Cl3 -0.00129 0.00086 0.00007
Cl4 0.00407 0.00154 0.00269
Cl5 -0.00283 0.00010 -0.00038
Cl6 -0.00077 0.00046 0.00052
Cl7 0.00075 -0.00154 0.00055
Cl8 -0.00064 0.00012 0.00032
Cl9 0.00148 -0.00085 0.00073
Cl10 -0.00016 0.00051 -0.00030
Cl11 0.00065 -0.00081 0.00002
Cl12 -0.00024 0.00128 -0.00011
Cl13 -0.00420 -0.00104 -0.00191
Cl14 0.00369 0.00133 -0.00054
Cl15 -0.00098 -0.00040 -0.00170
Cl16 -0.00065 -0.00157 0.00038
Cl17 0.00199 -0.04412 -0.00215
Cl18 -0.00131 0.00454 -0.00125
Cl19 -0.00064 0.00137 0.00087
Cl20 0.00092 -0.00058 -0.00087
Cl21 -0.00066 0.00209 0.00087
Cl22 0.00031 0.00017 -0.00040
Cl23 0.00172 0.00767 0.00803
Cl24 0.00086 0.00727 -0.00167
Cu1 -0.00065 0.00144 -0.00094
Cu2 -0.00053 -0.00033 -0.00187
Cu3 -0.00201 -0.00161 -0.00240
Cu4 0.00204 -0.00136 0.00170
Ag1 0.00100 0.00092 0.00012
Ag2 0.00068 -0.00026 0.00022

Cl17 moved by -0.00001 -0.01500 0.00000
Li1 -0.00293 -0.00530 -0.00147
Li2 -0.00021 -0.00301 0.00023
Li3 0.00090 -0.00426 -0.00016
Li4 0.00101 0.00206 -0.00155
Li5 -0.00004 0.00179 -0.00059
Na1 -0.00045 -0.00012 -0.00075
Na2 -0.00028 -0.00197 0.00048
Na3 0.00460 -0.00737 -0.00088
Na4 0.00036 0.00192 -0.00026
Na5 0.00003 0.00054 -0.00048
Na6 0.00034 -0.00009 0.00073
Na7 0.00087 0.00000 -0.00074
Na8 0.00060 0.00083 -0.00017
Na9 0.00032 -0.00007 0.00062
Na10 -0.00101 -0.00365 0.00137
Na11 -0.00050 -0.00065 0.00012
Na12 -0.00045 0.00189 -0.00078
Na13 0.00023 0.00239 0.00061
Cl1 -0.00091 0.00008 0.00099
Cl2 0.00204 0.00125 -0.00121
Cl3 -0.00048 -0.00147 -0.00024
Cl4 -0.00652 -0.00383 -0.00031
Cl5 -0.00069 0.00094 0.00139
Cl6 -0.00067 -0.00086 0.00070
Cl7 -0.00010 -0.00127 -0.00070
Cl8 -0.00025 -0.00010 0.00016
Cl9 0.00095 -0.00154 0.00150
Cl10 -0.00028 -0.00022 0.00009
Cl11 -0.00036 0.00011 -0.00095
Cl12 -0.00040 -0.00029 0.00005
Cl13 0.00378 -0.00037 0.00315
Cl14 -0.00314 -0.00159 -0.00118
Cl15 -0.00066 -0.00217 -0.00159
Cl16 0.00057 0.00031 -0.00105
Cl17 -0.00026 0.04510 0.00414
Cl18 -0.00163 -0.00702 0.00396
Cl19 -0.00059 -0.00130 -0.00029
Cl20 0.00163 0.00226 -0.00125
Cl21 -0.00083 0.00007 0.00072
Cl22 0.00003 0.00083 0.00224
Cl23 0.00082 -0.00816 -0.00711
Cl24 0.00129 -0.00651 0.00270
Cu1 0.00126 -0.00038 0.00070
Cu2 0.00033 0.00021 -0.00202
Cu3 0.00020 -0.00033 -0.00024
Cu4 0.00196 0.00006 0.00163
Ag1 0.00008 0.00008 -0.00018
Ag2 -0.00053 0.00115 -0.00213

Cl17 moved by 0.00002 0.00218 0.01484
Li1 0.00413 0.00277 0.00875
Li2 -0.00036 0.00065 0.00303
Li3 -0.00041 0.00102 0.00267
Li4 0.00083 0.00084 -0.00151
Li5 -0.00048 0.00116 0.00029
Na1 -0.00035 0.00059 -0.00054
Na2 0.00049 -0.00158 -0.00261
Na3 -0.00200 0.00281 0.00298
Na4 0.00042 -0.00023 -0.00025
Na5 -0.00011 0.00013 -0.00066
Na6 0.00028 -0.00073 0.00019
Na7 0.00070 0.00178 0.00085
Na8 0.00018 -0.00012 -0.00098
Na9 0.00028 0.00081 -0.00014
Na10 -0.00169 -0.00131 0.00409
Na11 -0.00014 -0.00085 -0.00162
Na12 0.00020 0.00000 -0.00060
Na13 -0.00036 -0.00010 0.00122
Cl1 -0.00062 0.00027 0.00069
Cl2 -0.00545 0.00042 0.00231
Cl3 -0.00108 -0.00011 -0.00064
Cl4 0.00328 0.00217 0.00020
Cl5 -0.00059 -0.00034 0.00033
Cl6 -0.00064 -0.00006 0.00097
Cl7 0.00098 -0.00108 0.00155
Cl8 -0.00043 -0.00002 0.00090
Cl9 0.00117 -0.00150 0.00142
Cl10 -0.00005 0.00024 0.00058
Cl11 0.00046 -0.00020 0.00057
Cl12 -0.00007 0.00058 -0.00002
Cl13 0.00369 -0.00254 0.00148
Cl14 0.00063 0.00009 -0.00216
Cl15 -0.00077 -0.00099 -0.00203
Cl16 -0.00223 -0.00007 0.00082
Cl17 0.00075 -0.00932 -0.03490
Cl18 -0.00145 -0.00330 0.00109
Cl19 -0.00072 0.00096 0.00131
Cl20 0.00123 -0.00053 0.00704
Cl21 -0.00072 0.00126 0.00175
Cl22 -0.00051 -0.00066 0.00530
Cl23 0.00156 0.00809 0.00571
Cl24 0.00112 -0.00036 -0.00042
Cu1 -0.00188 -0.00009 -0.00207
Cu2 0.00031 -0.00051 -0.00376
Cu3 -0.00163 -0.00139 -0.00246
Cu4 0.00192 -0.00064 0.00206
Ag1 0.00042 0.00070 -0.00130
Ag2 -0.00028 0.00127 -0.00149

Cl17 moved by -0.00002 -0.00218 -0.01484
Li1 -0.00489 -0.00280 -0.00745
Li2 -0.00025 -0.00001 -0.00362
Li3 0.00066 -0.00050 -0.00376
Li4 0.00045 0.00108 -0.00044
Li5 -0.00003 0.00081 -0.00073
Na1 0.00023 -0.00095 0.00059
Na2 -0.00018 -0.00065 0.00211
Na3 0.00225 -0.00194 -0.00213
Na4 0.00046 0.00047 -0.00130
Na5 -0.00002 0.00006 0.00012
Na6 0.00002 0.00028 0.00036
Na7 0.00078 0.00103 -0.00224
Na8 0.00046 0.00110 -0.00017
Na9 0.00038 0.00020 0.00143
Na10 0.00255 0.00141 -0.00445
Na11 -0.00054 0.00049 0.00137
Na12 -0.00093 0.00087 -0.00016
Na13 0.00036 0.00054 -0.00065
Cl1 -0.00047 0.00104 0.00073
Cl2 0.00564 -0.00138 -0.00190
Cl3 -0.00068 -0.00051 0.00047
Cl4 -0.00570 -0.00447 0.00226
Cl5 -0.00294 0.00140 0.00068
Cl6 -0.00080 -0.00035 0.00025
Cl7 -0.00035 -0.00173 -0.00171
Cl8 -0.00046 0.00004 -0.00042
Cl9 0.00127 -0.00088 0.00082
Cl10 -0.00039 0.00003 -0.00078
Cl11 -0.00016 -0.00049 -0.00150
Cl12 -0.00057 0.00040 -0.00004
Cl13 -0.00409 0.00109 -0.00026
Cl14 -0.00015 -0.00038 0.00044
Cl15 -0.00088 -0.00159 -0.00125
Cl16 0.00220 -0.00121 -0.00151
Cl17 0.00045 0.00986 0.03674
Cl18 -0.00151 0.00069 0.00170
Cl19 -0.00051 -0.00090 -0.00072
Cl20 0.00131 0.00227 -0.00943
Cl21 -0.00077 0.00090 -0.00016
Cl22 0.00084 0.00161 -0.00338
Cl23 0.00098 -0.00854 -0.00490
Cl24 0.00102 0.00131 0.00137
Cu1 0.00249 0.00114 0.00183
Cu2 -0.00050 0.00040 -0.00015
Cu3 -0.00018 -0.00055 -0.00017
Cu4 0.00207 -0.00065 0.00127
Ag1 0.00067 0.00030 0.00124
Ag2 0.00044 -0.00036 -0.00040

Cl18 moved by 0.01500 0.00000 0.00000
Li1 -0.00006 0.00037 -0.00007
Li2 -0.00002 0.00033 -0.00029
Li3 0.00116 -0.00162 0.00181
Li4 0.00104 -0.00150 0.00250
Li5 -0.00314 0.00106 -0.00065
Na1 0.00673 0.00201 0.00629
Na2 0.00032 -0.00113 -0.00030
Na3 0.00037 0.00012 0.00031
Na4 0.00669 -0.00580 -0.00171
Na5 -0.00101 -0.00043 0.00001
Na6 -0.00082 -0.00069 0.00020
Na7 -0.00021 0.00147 -0.00020
Na8 -0.00044 0.00058 -0.00029
Na9 -0.00071 0.00102 0.00033
Na10 0.00853 -0.00902 -0.00198
Na11 -0.00014 -0.00022 -0.00008
Na12 0.00016 0.00064 0.00010
Na13 0.00656 0.00275 0.00658
Cl1 -0.00043 0.00029 0.00061
Cl2 0.00050 -0.00022 -0.00014
Cl3 0.00437 -0.00168 -0.00348
Cl4 -0.00112 -0.00113 0.00110
Cl5 0.00372 0.00374 0.00119
Cl6 0.00160 -0.00213 0.00268
Cl7 0.00050 -0.00160 0.00003
Cl8 -0.00003 0.00006 0.00029
Cl9 0.00737 -0.00225 -0.00220
Cl10 0.00015 0.00055 -0.00040
Cl11 0.00009 -0.00047 -0.00045
Cl12 0.00006 0.00060 0.00010
Cl13 -0.00023 -0.00095 0.00076
Cl14 0.00430 -0.00198 0.00142
Cl15 0.00105 -0.00047 -0.00101
Cl16 0.00042 -0.00089 -0.00041
Cl17 -0.00023 0.00065 0.00106
Cl18 -0.04579 0.01252 -0.01121
Cl19 -0.00237 0.00147 -0.00026
Cl20 0.00052 0.00124 -0.00090
Cl21 -0.00160 0.00105 -0.00002
Cl22 -0.00002 0.00051 0.00089
Cl23 0.00009 -0.00043 0.00013
Cl24 0.00020 0.00055 0.00039
Cu1 0.00073 -0.00003 -0.00025
Cu2 0.00058 0.00064 -0.00202
Cu3 -0.00064 -0.00083 -0.00106
Cu4 0.00083 0.00043 0.00145
Ag1 0.00012 0.00049 -0.00002
Ag2 0.00026 0.00035 -0.00087

Cl18 moved by -0.01500 0.00000 0.00000
Li1 -0.00123 -0.00067 0.00091
Li2 -0.00048 0.00043 -0.00038
Li3 -0.00102 0.00204 -0.00279
Li4 0.00032 0.00344 -0.00449
Li5 0.00263 0.00090 0.00022
Na1 -0.00704 -0.00248 -0.00662
Na2 -0.00003 -0.00110 -0.00022
Na3 -0.00015 0.00080 0.00053
Na4 -0.00598 0.00640 0.00022
Na5 0.00088 0.00060 -0.00056
Na6 0.00113 0.00024 0.00034
Na7 0.00169 0.00136 -0.00118
Na8 0.00107 0.00039 -0.00086
Na9 0.00136 0.00000 0.00097
Na10 -0.00766 0.00850 0.00171
Na11 -0.00052 -0.00015 -0.00017
Na12 -0.00091 0.00024 -0.00087
Na13 -0.00638 -0.00216 -0.00566
Cl1 -0.00067 0.00102 0.00081
Cl2 -0.00024 -0.00075 0.00056
Cl3 -0.00623 0.00110 0.00338
Cl4 -0.00123 -0.00114 0.00131
Cl5 -0.00734 -0.00277 -0.00021
Cl6 -0.00306 0.00176 -0.00150
Cl7 0.00015 -0.00120 -0.00018
Cl8 -0.00085 -0.00004 0.00019
Cl9 -0.00482 -0.00016 0.00435
Cl10 -0.00059 -0.00027 0.00020
Cl11 0.00019 -0.00022 -0.00048
Cl12 -0.00072 0.00039 -0.00015
Cl13 -0.00019 -0.00049 0.00049
Cl14 -0.00372 0.00167 -0.00308
Cl15 -0.00268 -0.00208 -0.00227
Cl16 -0.00049 -0.00038 -0.00027
Cl17 0.00199 0.00033 0.00104
Cl18 0.04290 -0.01491 0.01399
Cl19 0.00113 -0.00144 0.00087
Cl20 0.00204 0.00047 -0.00123
Cl21 0.00010 0.00111 0.00163
Cl22 0.00036 0.00048 0.00096
Cl23 0.00244 -0.00019 0.00057
Cl24 0.00195 0.00036 0.00056
Cu1 -0.00015 0.00110 0.00001
Cu2 -0.00079 -0.00075 -0.00188
Cu3 -0.00114 -0.00111 -0.00158
Cu4 0.00317 -0.00174 0.00188
Ag1 0.00096 0.00052 -0.00006
Ag2 -0.00009 0.00056 -0.00103

Cl18 moved by 0.00001 0.01500 0.00000
Li1 -0.00013 -0.00034 0.00139
Li2 -0.00053 -0.00094 0.00022
Li3 -0.00180 0.00181 0.00169
Li4 -0.00142 0.00210 0.00178
Li5 -0.00027 0.00226 -0.00013
Na1 0.00217 0.00281 0.00277
Na2 -0.00008 -0.00137 -0.00042
Na3 -0.00008 -0.00134 -0.00003
Na4 -0.00606 0.01065 0.00084
Na5 0.00010 0.00051 -0.00024
Na6 0.00030 0.00019 0.00039
Na7 0.00071 0.00071 -0.00044
Na8 0.00040 -0.00011 -0.00051
Na9 0.00021 0.00036 0.00018
Na10 -0.00818 0.01343 0.00233
Na11 -0.00051 -0.00129 0.00022
Na12 -0.00017 0.00098 -0.00087
Na13 0.00245 0.00353 0.00352
Cl1 -0.00076 0.00076 0.00072
Cl2 0.00045 -0.00020 -0.00032
Cl3 -0.00189 -0.00153 0.00066
Cl4 -0.00137 -0.00019 0.00141
Cl5 0.00163 0.00182 0.00100
Cl6 -0.00244 0.00002 -0.00070
Cl7 0.00046 -0.00099 -0.00003
Cl8 -0.00029 -0.00030 0.00050
Cl9 0.00085 -0.00268 0.00156
Cl10 0.00006 0.00031 -0.00057
Cl11 -0.00002 -0.00026 -0.00052
Cl12 -0.00022 0.00012 0.00023
Cl13 -0.00029 -0.00009 0.00028
Cl14 -0.00145 -0.00038 -0.00199
Cl15 0.00029 -0.00096 -0.00128
Cl16 -0.00013 0.00036 -0.00017
Cl17 0.00102 0.00619 -0.00177
Cl18 0.01218 -0.05086 -0.00943
Cl19 -0.00083 0.00959 -0.00395
Cl20 0.00181 0.00444 0.00105
Cl21 -0.00080 -0.00002 0.00038
Cl22 0.00009 0.00120 0.00041
Cl23 0.00105 -0.00119 -0.00120
Cl24 0.00108 0.00348 0.00315
Cu1 0.00017 -0.00120 -0.00035
Cu2 0.00083 -0.00068 -0.00082
Cu3 -0.00063 -0.00050 -0.00120
Cu4 0.00194 -0.00049 0.00127
Ag1 0.00045 0.00008 0.00020
Ag2 -0.00031 0.00022 -0.00125

Cl18 moved by -0.00001 -0.01500 0.00000
Li1 -0.00118 0.00003 -0.00056
Li2 0.00005 0.00171 -0.00090
Li3 0.00197 -0.00140 -0.00268
Li4 0.00274 -0.00014 -0.00378
Li5 -0.00024 -0.00029 -0.00030
Na1 -0.00231 -0.00312 -0.00273
Na2 0.00038 -0.00087 -0.00009
Na3 0.00028 0.00227 0.00086
Na4 0.00639 -0.00977 -0.00225
Na5 -0.00022 -0.00032 -0.00031
Na6 0.00001 -0.00065 0.00016
Na7 0.00077 0.00211 -0.00094
Na8 0.00024 0.00109 -0.00064
Na9 0.00045 0.00064 0.00111
Na10 0.00954 -0.01428 -0.00269
Na11 -0.00017 0.00093 -0.00045
Na12 -0.00057 -0.00010 0.00010
Na13 -0.00240 -0.00312 -0.00289
Cl1 -0.00034 0.00054 0.00070
Cl2 -0.00021 -0.00076 0.00074
Cl3 0.00015 0.00090 -0.00085
Cl4 -0.00100 -0.00207 0.00099
Cl5 -0.00519 -0.00077 -0.00001
Cl6 0.00100 -0.00044 0.00191
Cl7 0.00019 -0.00181 -0.00012
Cl8 -0.00060 0.00032 -0.00002
Cl9 0.00154 0.00030 0.00069
Cl10 -0.00050 -0.00003 0.00037
Cl11 0.00031 -0.00043 -0.00041
Cl12 -0.00043 0.00086 -0.00029
Cl13 -0.00011 -0.00135 0.00097
Cl14 0.00196 0.00013 0.00027
Cl15 -0.00192 -0.00161 -0.00199
Cl16 0.00008 -0.00163 -0.00051
Cl17 0.00075 -0.00537 0.00396
Cl18 -0.01522 0.04833 0.01223
Cl19 -0.00040 -0.00928 0.00442
Cl20 0.00073 -0.00280 -0.00324
Cl21 -0.00070 0.00217 0.00124
Cl22 0.00025 -0.00021 0.00144
Cl23 0.00148 0.00058 0.00191
Cl24 0.00107 -0.00252 -0.00213
Cu1 0.00045 0.00226 0.00011
Cu2 -0.00101 0.00057 -0.00308
Cu3 -0.00117 -0.00144 -0.00143
Cu4 0.00205 -0.00080 0.00206
Ag1 0.00063 0.00093 -0.00027
Ag2 0.00047 0.00070 -0.00066

Cl18 moved by 0.00002 0.00218 0.01484
Li1 -0.00117 0.00071 -0.00002
Li2 0.00024 0.00009 -0.00057
Li3 0.00185 0.00231 0.00103
Li4 0.00337 0.00396 -0.00178
Li5 -0.00019 0.00127 0.00146
Na1 0.00648 0.00302 0.01039
Na2 0.00044 -0.00087 -0.00141
Na3 -0.00014 0.00014 0.00121
Na4 -0.00134 0.00286 0.00179
Na5 -0.00010 0.00018 -0.00114
Na6 0.00018 -0.00012 -0.00052
Na7 0.00055 0.00159 -0.00019
Na8 0.00013 0.00064 -0.00009
Na9 0.00035 0.00006 0.00040
Na10 -0.00261 0.00435 0.00269
Na11 0.00003 -0.00025 -0.00055
Na12 -0.00023 -0.00008 -0.00216
Na13 0.00676 0.00416 0.01064
Cl1 -0.00071 0.00085 0.00116
Cl2 -0.00014 -0.00090 0.00052
Cl3 -0.00475 0.00054 0.00134
Cl4 -0.00127 -0.00104 0.00074
Cl5 -0.00077 0.00109 -0.00088
Cl6 0.00078 -0.00165 0.00109
Cl7 0.00056 -0.00150 0.00026
Cl8 -0.00031 0.00027 0.00122
Cl9 -0.00231 -0.00080 0.00199
Cl10 -0.00045 -0.00029 0.00034
Cl11 0.00058 -0.00057 0.00026
Cl12 -0.00052 0.00067 0.00099
Cl13 -0.00004 -0.00075 0.00085
Cl14 0.00228 -0.00132 -0.00076
Cl15 -0.00044 -0.00080 -0.00231
Cl16 -0.00020 -0.00042 -0.00071
Cl17 0.00090 -0.00125 0.00071
Cl18 -0.01201 -0.01918 -0.04141
Cl19 -0.00074 -0.00267 -0.00012
Cl20 0.00170 0.00360 0.00035
Cl21 -0.00155 0.00097 0.00745
Cl22 0.00015 0.00047 0.00174
Cl23 0.00183 -0.00169 0.00776
Cl24 0.00112 0.00348 0.00288
Cu1 -0.00009 0.00036 0.00054
Cu2 -0.00007 0.00050 -0.00244
Cu3 -0.00126 -0.00193 -0.00322
Cu4 0.00246 -0.00133 0.00139
Ag1 0.00063 0.00057 -0.00063
Ag2 0.00007 0.00073 -0.00230

Cl18 moved by -0.00002 -0.00218 -0.01484
Li1 -0.00014 -0.00101 0.00087
Li2 -0.00073 0.00067 -0.00010
Li3 -0.00167 -0.00186 -0.00201
Li4 -0.00205 -0.00203 -0.00026
Li5 -0.00032 0.00070 -0.00188
Na1 -0.00719 -0.00361 -0.01097
Na2 -0.00014 -0.00135 0.00089
Na3 0.00035 0.00078 -0.00037
Na4 0.00221 -0.00260 -0.00337
Na5 -0.00003 0.00000 0.00058
Na6 0.00012 -0.00033 0.00107
Na7 0.00093 0.00122 -0.00119
Na8 0.00050 0.00034 -0.00106
Na9 0.00030 0.00094 0.00087
Na10 0.00330 -0.00445 -0.00281
Na11 -0.00069 -0.00011 0.00030
Na12 -0.00050 0.00095 0.00140
Na13 -0.00621 -0.00344 -0.00948
Cl1 -0.00039 0.00046 0.00026
Cl2 0.00039 -0.00007 -0.00010
Cl3 0.00294 -0.00114 -0.00152
Cl4 -0.00109 -0.00123 0.00167
Cl5 -0.00272 -0.00002 0.00190
Cl6 -0.00222 0.00125 0.00014
Cl7 0.00008 -0.00130 -0.00041
Cl8 -0.00059 -0.00025 -0.00074
Cl9 0.00477 -0.00158 0.00025
Cl10 0.00001 0.00057 -0.00053
Cl11 -0.00028 -0.00013 -0.00119
Cl12 -0.00011 0.00032 -0.00105
Cl13 -0.00037 -0.00069 0.00039
Cl14 -0.00176 0.00106 -0.00097
Cl15 -0.00121 -0.00177 -0.00099
Cl16 0.00014 -0.00084 0.00003
Cl17 0.00086 0.00222 0.00140
Cl18 0.00909 0.01660 0.04416
Cl19 -0.00049 0.00272 0.00074
Cl20 0.00084 -0.00196 -0.00251
Cl21 0.00007 0.00121 -0.00601
Cl22 0.00019 0.00052 0.00012
Cl23 0.00071 0.00101 -0.00686
Cl24 0.00103 -0.00250 -0.00189
Cu1 0.00070 0.00071 -0.00079
Cu2 -0.00014 -0.00062 -0.00147
Cu3 -0.00056 0.00000 0.00058
Cu4 0.00153 0.00003 0.00195
Ag1 0.00045 0.00044 0.00055
Ag2 0.00008 0.00016 0.00040

Cl19 moved by 0.01500 0.00000 0.00000
Li1 -0.00019 -0.00009 0.00039
Li2 -0.00010 0.00021 -0.00005
Li3 0.00040 0.00062 -0.00043
Li4 0.00399 -0.00021 -0.00120
Li5 -0.00124 0.00131 0.00022
Na1 0.00054 -0.00048 -0.00001
Na2 0.00007 -0.00091 -0.00061
Na3 0.00304 0.00128 0.00243
Na4 0.00903 0.00432 -0.00671
Na5 -0.00153 0.00050 -0.00099
Na6 -0.00021 -0.00013 0.00019
Na7 -0.00051 0.00166 -0.00086
Na8 -0.00251 0.00074 -0.00075
Na9 -0.00055 0.00029 0.00094
Na10 0.00113 -0.00025 0.00001
Na11 0.00434 0.00350 -0.00382
Na12 -0.00016 0.00047 -0.00053
Na13 0.00033 0.00082 -0.00040
Cl1 -0.00018 0.00054 0.00041
Cl2 0.00028 -0.00071 0.00012
Cl3 -0.00027 -0.00064 -0.00035
Cl4 0.00372 -0.00239 -0.00294
Cl5 -0.00085 -0.00015 0.00021
Cl6 0.01184 0.00920 0.00262
Cl7 0.00141 -0.00037 0.00169
Cl8 -0.00025 0.00020 0.00057
Cl9 0.00223 -0.00162 0.00105
Cl10 0.00810 -0.00093 -0.00753
Cl11 0.00011 -0.00013 -0.00066
Cl12 -0.00030 0.00014 0.00013
Cl13 -0.00036 -0.00042 0.00051
Cl14 0.00033 -0.00019 -0.00074
Cl15 0.00246 -0.00201 0.00056
Cl16 0.00315 0.00252 0.00018
Cl17 0.00000 0.00045 0.00096
Cl18 -0.00322 -0.00149 0.00128
Cl19 -0.06047 -0.00590 -0.00384
Cl20 -0.00035 -0.00211 -0.00016
Cl21 -0.00141 0.00063 0.00060
Cl22 -0.00087 -0.00005 0.00715
Cl23 0.00106 -0.00054 0.00041
Cl24 0.00006 0.00067 0.00073
Cu1 0.00015 0.00048 0.00016
Cu2 0.01659 -0.00759 0.00896
Cu3 -0.00066 -0.00082 -0.00131
Cu4 0.00131 -0.00047 0.00101
Ag1 -0.00057 -0.00032 0.00052
Ag2 0.00113 0.00042 -0.00020

Cl19 moved by -0.01500 0.00000 0.00000
Li1 -0.00111 -0.00021 0.00044
Li2 -0.00040 0.00056 -0.00064
Li3 -0.00015 -0.00010 -0.00065
Li4 -0.00261 0.00189 -0.00081
Li5 0.00073 0.00066 -0.00065
Na1 -0.00068 0.00013 0.00006
Na2 0.00022 -0.00130 0.00009
Na3 -0.00278 -0.00029 -0.00146
Na4 -0.00847 -0.00434 0.00554
Na5 0.00140 -0.00031 0.00045
Na6 0.00052 -0.00033 0.00035
Na7 0.00199 0.00116 -0.00053
Na8 0.00313 0.00023 -0.00039
Na9 0.00121 0.00071 0.00035
Na10 -0.00045 0.00017 -0.00018
Na11 -0.00496 -0.00370 0.00342
Na12 -0.00058 0.00040 -0.00023
Na13 -0.00031 -0.00038 0.00096
Cl1 -0.00092 0.00077 0.00100
Cl2 -0.00003 -0.00025 0.00030
Cl3 -0.00149 0.00003 0.00018
Cl4 -0.00617 0.00017 0.00542
Cl5 -0.00267 0.00119 0.00079
Cl6 -0.01353 -0.00980 -0.00146
Cl7 -0.00081 -0.00240 -0.00188
Cl8 -0.00064 -0.00018 -0.00009
Cl9 0.00020 -0.00078 0.00118
Cl10 -0.00837 0.00119 0.00713
Cl11 0.00018 -0.00057 -0.00027
Cl12 -0.00034 0.00085 -0.00019
Cl13 -0.00006 -0.00102 0.00073
Cl14 0.00018 -0.00008 -0.00097
Cl15 -0.00403 -0.00057 -0.00377
Cl16 -0.00317 -0.00373 -0.00086
Cl17 0.00176 0.00049 0.00116
Cl18 0.00028 -0.00106 0.00147
Cl19 0.06087 0.00592 0.00573
Cl20 0.00291 0.00379 -0.00198
Cl21 -0.00010 0.00156 0.00100
Cl22 0.00120 0.00104 -0.00526
Cl23 0.00146 -0.00009 0.00032
Cl24 0.00209 0.00027 0.00021
Cu1 0.00046 0.00061 -0.00040
Cu2 -0.01818 0.00784 -0.01431
Cu3 -0.00113 -0.00111 -0.00134
Cu4 0.00268 -0.00081 0.00230
Ag1 0.00164 0.00132 -0.00059
Ag2 -0.00095 0.00048 -0.00170

Cl19 moved by 0.00001 0.01500 0.00000
Li1 -0.00084 -0.00051 0.00038
Li2 -0.00031 0.00073 -0.00070
Li3 -0.00069 -0.00103 0.00003
Li4 -0.00116 0.00684 0.00051
Li5 -0.00002 0.00042 0.00004
Na1 -0.00053 -0.00219 -0.00052
Na2 0.00032 -0.00135 0.00052
Na3 0.00213 0.00396 0.00366
Na4 0.00376 0.00398 -0.00392
Na5 -0.00004 -0.00010 -0.00080
Na6 0.00017 -0.00053 0.00043
Na7 0.00097 0.00092 -0.00125
Na8 0.00050 0.00190 -0.00024
Na9 0.00048 -0.00036 0.00095
Na10 0.00043 -0.00201 -0.00063
Na11 0.00458 0.00778 -0.00671
Na12 -0.00066 0.00042 -0.00048
Na13 0.00055 0.00009 0.00139
Cl1 -0.00059 0.00037 0.00097
Cl2 0.00009 -0.00015 0.00021
Cl3 -0.00062 -0.00006 -0.00037
Cl4 -0.00454 -0.00151 0.00386
Cl5 -0.00205 0.00216 0.00080
Cl6 0.00465 0.00195 0.00116
Cl7 -0.00156 -0.00137 -0.00124
Cl8 -0.00056 0.00056 0.00014
Cl9 0.00045 -0.00010 0.00111
Cl10 -0.00201 -0.00158 0.00169
Cl11 0.00027 -0.00001 -0.00079
Cl12 -0.00054 0.00062 0.00001
Cl13 -0.00008 -0.00093 0.00104
Cl14 0.00001 0.00038 -0.00099
Cl15 -0.00193 -0.00179 -0.00250
Cl16 0.00259 0.00107 0.00012
Cl17 0.00097 0.00180 0.00182
Cl18 -0.00004 0.00802 -0.00267
Cl19 -0.00686 -0.03988 0.01019
Cl20 0.00126 0.00819 -0.00375
Cl21 -0.00093 0.00314 0.00262
Cl22 0.00003 -0.00066 -0.00141
Cl23 0.00135 0.00036 0.00022
Cl24 0.00120 -0.00053 -0.00023
Cu1 0.00133 -0.00067 0.00046
Cu2 -0.00408 0.00160 -0.00404
Cu3 -0.00058 -0.00161 -0.00154
Cu4 0.00219 -0.00051 0.00194
Ag1 0.00092 0.00109 -0.00008
Ag2 0.00006 0.00108 -0.00143

Cl19 moved by -0.00001 -0.01500 0.00000
Li1 -0.00047 0.00021 0.00045
Li2 -0.00018 0.00005 0.00002
Li3 0.00096 0.00155 -0.00112
Li4 0.00285 -0.00551 -0.00270
Li5 -0.00049 0.00154 -0.00046
Na1 0.00042 0.00183 0.00058
Na2 -0.00002 -0.00087 -0.00103
Na3 -0.00185 -0.00303 -0.00272
Na4 -0.00301 -0.00377 0.00249
Na5 -0.00009 0.00027 0.00025
Na6 0.00013 0.00008 0.00011
Na7 0.00051 0.00190 -0.00013
Na8 0.00014 -0.00092 -0.00090
Na9 0.00018 0.00137 0.00033
Na10 0.00023 0.00194 0.00045
Na11 -0.00499 -0.00790 0.00610
Na12 -0.00008 0.00045 -0.00028
Na13 -0.00055 0.00033 -0.00083
Cl1 -0.00051 0.00095 0.00046
Cl2 0.00015 -0.00082 0.00021
Cl3 -0.00115 -0.00055 0.00020
Cl4 0.00214 -0.00078 -0.00143
Cl5 -0.00148 -0.00111 0.00020
Cl6 -0.00608 -0.00228 0.00004
Cl7 0.00219 -0.00141 0.00109
Cl8 -0.00034 -0.00054 0.00034
Cl9 0.00200 -0.00228 0.00112
Cl10 0.00152 0.00188 -0.00186
Cl11 0.00002 -0.00068 -0.00014
Cl12 -0.00011 0.00037 -0.00007
Cl13 -0.00033 -0.00052 0.00021
Cl14 0.00050 -0.00064 -0.00073
Cl15 0.00029 -0.00077 -0.00078
Cl16 -0.00261 -0.00233 -0.00080
Cl17 0.00079 -0.00086 0.00033
Cl18 -0.00294 -0.01085 0.00557
Cl19 0.00503 0.04046 -0.00937
Cl20 0.00128 -0.00630 0.00152
Cl21 -0.00056 -0.00101 -0.00107
Cl22 0.00031 0.00163 0.00333
Cl23 0.00117 -0.00099 0.00052
Cl24 0.00094 0.00146 0.00117
Cu1 -0.00073 0.00172 -0.00068
Cu2 0.00395 -0.00188 0.00015
Cu3 -0.00123 -0.00032 -0.00109
Cu4 0.00181 -0.00078 0.00139
Ag1 0.00017 -0.00008 0.00000
Ag2 0.00010 -0.00018 -0.00047

Cl19 moved by 0.00002 0.00218 0.01484
Li1 -0.00050 0.00006 -0.00032
Li2 -0.00050 -0.00048 -0.00224
Li3 0.00043 0.00034 -0.00086
Li4 -0.00078 0.00434 0.00326
Li5 -0.00041 0.00116 0.00034
Na1 0.00004 -0.00064 0.00058
Na2 -0.00029 -0.00040 -0.00025
Na3 0.00342 0.00321 0.00686
Na4 -0.00401 -0.00281 0.00503
Na5 -0.00007 -0.00042 -0.00081
Na6 0.00019 -0.00012 -0.00002
Na7 0.00074 0.00107 -0.00107
Na8 0.00002 0.00112 0.00057
Na9 0.00029 0.00024 0.00101
Na10 0.00022 -0.00025 0.00031
Na11 -0.00405 -0.00534 0.00685
Na12 -0.00021 0.00067 -0.00123
Na13 -0.00040 0.00117 -0.00059
Cl1 -0.00077 0.00084 0.00128
Cl2 0.00037 -0.00062 0.00064
Cl3 -0.00092 -0.00068 0.00016
Cl4 -0.00410 -0.00034 0.00188
Cl5 -0.00181 0.00078 0.00031
Cl6 0.00559 0.00449 -0.00028
Cl7 -0.00091 -0.00003 -0.00035
Cl8 -0.00038 0.00020 0.00041
Cl9 0.00130 -0.00073 0.00060
Cl10 -0.00636 0.00067 0.00307
Cl11 -0.00004 -0.00064 -0.00033
Cl12 -0.00040 0.00036 0.00063
Cl13 -0.00012 -0.00055 0.00161
Cl14 0.00034 -0.00022 -0.00070
Cl15 0.00116 -0.00198 -0.00076
Cl16 0.00104 0.00042 -0.00115
Cl17 0.00048 0.00125 0.00210
Cl18 -0.00183 -0.00406 0.00095
Cl19 -0.00599 0.00366 -0.05254
Cl20 0.00105 0.00015 -0.00220
Cl21 -0.00107 0.00280 0.00219
Cl22 -0.00006 -0.00166 0.01568
Cl23 0.00142 -0.00043 0.00112
Cl24 0.00076 0.00033 0.00679
Cu1 0.00188 -0.00022 0.00038
Cu2 0.01271 -0.00521 0.00571
Cu3 -0.00062 -0.00110 -0.00184
Cu4 0.00197 -0.00063 0.00092
Ag1 0.00090 0.00089 -0.00061
Ag2 0.00035 -0.00067 -0.00316

Cl19 moved by -0.00002 -0.00218 -0.01484
Li1 -0.00081 -0.00037 0.00115
Li2 0.00003 0.00124 0.00157
Li3 -0.00017 0.00017 -0.00021
Li4 0.00213 -0.00255 -0.00520
Li5 -0.00010 0.00081 -0.00076
Na1 -0.00016 0.00029 -0.00052
Na2 0.00059 -0.00182 -0.00028
Na3 -0.00288 -0.00202 -0.00556
Na4 0.00467 0.00290 -0.00644
Na5 -0.00006 0.00060 0.00025
Na6 0.00012 -0.00034 0.00057
Na7 0.00074 0.00175 -0.00031
Na8 0.00061 -0.00014 -0.00170
Na9 0.00037 0.00077 0.00028
Na10 0.00045 0.00017 -0.00047
Na11 0.00356 0.00523 -0.00723
Na12 -0.00051 0.00021 0.00046
Na13 0.00041 -0.00071 0.00115
Cl1 -0.00034 0.00046 0.00013
Cl2 -0.00013 -0.00035 -0.00022
Cl3 -0.00085 0.00007 -0.00033
Cl4 0.00169 -0.00191 0.00052
Cl5 -0.00171 0.00026 0.00069
Cl6 -0.00702 -0.00488 0.00153
Cl7 0.00156 -0.00279 0.00021
Cl8 -0.00051 -0.00018 0.00008
Cl9 0.00114 -0.00165 0.00163
Cl10 0.00603 -0.00040 -0.00329
Cl11 0.00034 -0.00007 -0.00059
Cl12 -0.00023 0.00062 -0.00069
Cl13 -0.00028 -0.00089 -0.00036
Cl14 0.00018 -0.00005 -0.00102
Cl15 -0.00276 -0.00060 -0.00251
Cl16 -0.00110 -0.00170 0.00045
Cl17 0.00127 -0.00028 0.00002
Cl18 -0.00112 0.00148 0.00178
Cl19 0.00539 -0.00402 0.05332
Cl20 0.00149 0.00151 0.00006
Cl21 -0.00043 -0.00067 -0.00061
Cl22 0.00038 0.00272 -0.01411
Cl23 0.00111 -0.00020 -0.00039
Cl24 0.00138 0.00058 -0.00567
Cu1 -0.00124 0.00125 -0.00061
Cu2 -0.01396 0.00530 -0.01014
Cu3 -0.00118 -0.00083 -0.00080
Cu4 0.00202 -0.00066 0.00241
Ag1 0.00018 0.00011 0.00053
Ag2 -0.00021 0.00158 0.00124

Cl20 moved by 0.01500 0.00000 0.00000
Li1 -0.00046 0.00002 0.00075
Li2 0.00006 0.00033 -0.00047
Li3 0.00102 0.00048 -0.00003
Li4 0.00056 0.00056 -0.00105
Li5 -0.00133 0.00173 -0.00015
Na1 0.00381 -0.00391 -0.00024
Na2 0.00439 -0.00022 0.00471
Na3 0.00036 0.00100 -0.00017
Na4 0.00076 0.00018 -0.00068
Na5 -0.00067 0.00023 -0.00020
Na6 -0.00069 -0.00043 0.00023
Na7 -0.00012 0.00073 -0.00092
Na8 -0.00048 0.00076 0.00015
Na9 -0.00193 0.00038 0.00071
Na10 0.00568 0.00207 0.00406
Na11 0.00623 -0.00581 -0.00224
Na12 0.00022 0.00061 -0.00053
Na13 -0.00001 0.00013 0.00032
Cl1 -0.00051 0.00078 0.00099
Cl2 -0.00001 -0.00045 0.00055
Cl3 -0.00092 -0.00068 -0.00026
Cl4 -0.00210 -0.00002 0.00092
Cl5 0.00391 -0.00341 -0.00333
Cl6 -0.00080 -0.00025 0.00042
Cl7 0.00835 0.00295 0.00456
Cl8 0.00166 -0.00155 0.00198
Cl9 0.00228 -0.00068 0.00120
Cl10 0.00061 0.00033 -0.00043
Cl11 0.00330 -0.00078 -0.00262
Cl12 0.00015 0.00072 -0.00014
Cl13 -0.00024 -0.00086 0.00070
Cl14 0.00084 0.00002 -0.00093
Cl15 -0.00071 -0.00149 -0.00164
Cl16 0.00452 -0.00220 0.00155
Cl17 -0.00049 0.00011 0.00106
Cl18 -0.00224 -0.00076 0.00174
Cl19 -0.00227 0.00005 0.00007
Cl20 -0.06785 -0.02059 0.01954
Cl21 -0.00124 0.00267 0.00044
Cl22 -0.00077 0.00048 0.00095
Cl23 0.00073 -0.00037 0.00021
Cl24 0.00094 0.00049 0.00050
Cu1 0.03413 0.02720 -0.03004
Cu2 0.00089 0.00097 -0.00099
Cu3 -0.00093 -0.00139 -0.00106
Cu4 0.00170 -0.00056 0.00166
Ag1 -0.00042 0.00017 -0.00100
Ag2 0.00007 0.00025 -0.00090

Cl20 moved by -0.01500 0.00000 0.00000
Li1 -0.00083 -0.00031 0.00009
Li2 -0.00055 0.00043 -0.00020
Li3 -0.00077 0.00004 -0.00105
Li4 0.00073 0.00133 -0.00091
Li5 0.00082 0.00022 -0.00028
Na1 -0.00396 0.00372 0.00030
Na2 -0.00412 -0.00204 -0.00542
Na3 -0.00014 -0.00007 0.00100
Na4 0.00011 0.00005 -0.00086
Na5 0.00054 -0.00005 -0.00035
Na6 0.00099 -0.00003 0.00032
Na7 0.00159 0.00210 -0.00047
Na8 0.00110 0.00022 -0.00130
Na9 0.00258 0.00063 0.00057
Na10 -0.00479 -0.00198 -0.00395
Na11 -0.00664 0.00509 0.00185
Na12 -0.00096 0.00026 -0.00023
Na13 0.00002 0.00030 0.00026
Cl1 -0.00059 0.00054 0.00043
Cl2 0.00026 -0.00052 -0.00014
Cl3 -0.00084 0.00007 0.00009
Cl4 -0.00026 -0.00231 0.00157
Cl5 -0.00752 0.00452 0.00441
Cl6 -0.00063 -0.00015 0.00080
Cl7 -0.00784 -0.00587 -0.00478
Cl8 -0.00258 0.00160 -0.00153
Cl9 0.00016 -0.00169 0.00104
Cl10 -0.00106 -0.00006 0.00023
Cl11 -0.00294 0.00007 0.00163
Cl12 -0.00080 0.00027 0.00008
Cl13 -0.00018 -0.00059 0.00054
Cl14 -0.00033 -0.00028 -0.00079
Cl15 -0.00093 -0.00108 -0.00164
Cl16 -0.00448 0.00088 -0.00218
Cl17 0.00223 0.00082 0.00103
Cl18 -0.00072 -0.00184 0.00102
Cl19 0.00100 0.00006 0.00052
Cl20 0.07112 0.02402 -0.02326
Cl21 -0.00027 -0.00050 0.00114
Cl22 0.00111 0.00053 0.00091
Cl23 0.00179 -0.00026 0.00053
Cl24 0.00121 0.00044 0.00046
Cu1 -0.03453 -0.02771 0.03135
Cu2 -0.00109 -0.00108 -0.00291
Cu3 -0.00087 -0.00056 -0.00156
Cu4 0.00229 -0.00073 0.00168
Ag1 0.00150 0.00085 0.00094
Ag2 0.00009 0.00066 -0.00101

Cl20 moved by 0.00001 0.01500 0.00000
Li1 -0.00042 0.00048 0.00033
Li2 -0.00052 0.00030 -0.00086
Li3 0.00034 0.00076 -0.00124
Li4 0.00073 -0.00115 -0.00138
Li5 -0.00022 0.00050 -0.00036
Na1 -0.00320 0.00672 0.00055
Na2 0.00134 0.00106 0.00200
Na3 0.00054 0.00047 0.00128
Na4 0.00023 -0.00080 -0.00016
Na5 -0.00008 -0.00072 -0.00033
Na6 0.00018 0.00009 0.00046
Na7 0.00090 0.00191 -0.00080
Na8 0.00022 0.00018 -0.00010
Na9 0.00040 0.00157 0.00066
Na10 0.00224 0.00270 0.00191
Na11 -0.00663 0.00824 0.00245
Na12 -0.00023 -0.00011 0.00012
Na13 -0.00029 -0.00022 0.00016
Cl1 -0.00042 0.00121 0.00094
Cl2 0.00010 -0.00100 0.00068
Cl3 -0.00110 0.00000 -0.00008
Cl4 0.00001 -0.00247 0.00078
Cl5 -0.00364 -0.00002 0.00187
Cl6 -0.00056 0.00087 0.00038
Cl7 0.00642 -0.00027 0.00323
Cl8 -0.00233 0.00048 -0.00105
Cl9 0.00171 -0.00064 0.00111
Cl10 -0.00011 0.00101 0.00010
Cl11 0.00094 -0.00175 -0.00060
Cl12 -0.00008 0.00084 -0.00033
Cl13 -0.00044 -0.00086 0.00068
Cl14 0.00031 -0.00033 -0.00062
Cl15 -0.00102 -0.00094 -0.00195
Cl16 -0.00119 -0.00134 -0.00098
Cl17 0.00028 -0.00095 -0.00016
Cl18 -0.00109 0.00235 0.00369
Cl19 -0.00354 0.00721 -0.00143
Cl20 -0.02036 -0.06530 0.01661
Cl21 0.00006 0.00517 -0.00085
Cl22 0.00013 0.00280 0.00341
Cl23 0.00129 -0.00078 0.00011
Cl24 0.00103 0.00107 0.00034
Cu1 0.02716 0.03175 -0.02901
Cu2 -0.00012 0.00215 -0.00035
Cu3 -0.00139 -0.00082 -0.00114
Cu4 0.00197 -0.00096 0.00176
Ag1 0.00022 0.00027 -0.00090
Ag2 0.00023 -0.00073 -0.00091

Cl20 moved by -0.00001 -0.01500 0.00000
Li1 -0.00088 -0.00078 0.00051
Li2 0.00003 0.00046 0.00019
Li3 -0.00008 -0.00023 0.00016
Li4 0.00053 0.00305 -0.00057
Li5 -0.00029 0.00147 -0.00007
Na1 0.00274 -0.00647 -0.00045
Na2 -0.00102 -0.00324 -0.00249
Na3 -0.00033 0.00044 -0.00044
Na4 0.00067 0.00103 -0.00139
Na5 -0.00005 0.00090 -0.00021
Na6 0.00012 -0.00054 0.00009
Na7 0.00058 0.00091 -0.00058
Na8 0.00041 0.00079 -0.00104
Na9 0.00025 -0.00056 0.00062
Na10 -0.00151 -0.00276 -0.00202
Na11 0.00640 -0.00895 -0.00287
Na12 -0.00050 0.00098 -0.00087
Na13 0.00029 0.00065 0.00040
Cl1 -0.00068 0.00011 0.00048
Cl2 0.00014 0.00004 -0.00026
Cl3 -0.00067 -0.00061 -0.00009
Cl4 -0.00244 0.00021 0.00171
Cl5 0.00012 0.00103 -0.00087
Cl6 -0.00088 -0.00126 0.00084
Cl7 -0.00583 -0.00252 -0.00339
Cl8 0.00143 -0.00047 0.00153
Cl9 0.00073 -0.00174 0.00113
Cl10 -0.00033 -0.00072 -0.00030
Cl11 -0.00066 0.00105 -0.00032
Cl12 -0.00056 0.00014 0.00027
Cl13 0.00003 -0.00058 0.00055
Cl14 0.00021 0.00006 -0.00109
Cl15 -0.00062 -0.00162 -0.00133
Cl16 0.00112 0.00007 0.00029
Cl17 0.00146 0.00189 0.00224
Cl18 -0.00186 -0.00489 -0.00086
Cl19 0.00236 -0.00729 0.00207
Cl20 0.02429 0.06754 -0.02010
Cl21 -0.00154 -0.00291 0.00238
Cl22 0.00020 -0.00184 -0.00161
Cl23 0.00124 0.00014 0.00063
Cl24 0.00111 -0.00013 0.00063
Cu1 -0.02801 -0.03145 0.03013
Cu2 -0.00008 -0.00230 -0.00357
Cu3 -0.00042 -0.00111 -0.00148
Cu4 0.00202 -0.00034 0.00157
Ag1 0.00086 0.00073 0.00082
Ag2 -0.00008 0.00163 -0.00098

Cl20 moved by 0.00002 0.00218 0.01484
Li1 -0.00123 -0.00078 -0.00116
Li2 0.00028 0.00098 -0.00160
Li3 0.00057 -0.00051 -0.00199
Li4 0.00046 0.00085 -0.00012
Li5 0.00012 0.00023 -0.00034
Na1 -0.00082 0.00145 0.00201
Na2 0.00456 0.00061 0.00908
Na3 -0.00042 0.00134 0.00000
Na4 0.00069 -0.00013 -0.00081
Na5 -0.00017 0.00029 0.00001
Na6 0.00019 -0.00023 -0.00053
Na7 0.00083 0.00168 -0.00131
Na8 0.00016 0.00062 -0.00002
Na9 0.00034 0.00066 0.00189
Na10 0.00526 0.00294 0.00642
Na11 -0.00335 0.00323 0.00275
Na12 -0.00045 0.00070 -0.00092
Na13 -0.00010 0.00013 -0.00048
Cl1 -0.00049 0.00063 0.00096
Cl2 0.00005 -0.00036 0.00116
Cl3 -0.00092 -0.00003 0.00050
Cl4 -0.00317 -0.00344 0.00044
Cl5 -0.00628 0.00334 0.00230
Cl6 -0.00077 0.00002 0.00012
Cl7 0.00202 -0.00045 -0.00073
Cl8 0.00116 -0.00122 0.00066
Cl9 0.00123 -0.00091 0.00040
Cl10 -0.00035 0.00032 -0.00044
Cl11 -0.00207 -0.00015 0.00072
Cl12 -0.00046 0.00020 0.00039
Cl13 0.00007 -0.00087 0.00131
Cl14 0.00032 0.00008 -0.00016
Cl15 -0.00080 -0.00130 -0.00148
Cl16 0.00155 -0.00145 -0.00064
Cl17 0.00222 0.00045 0.00918
Cl18 -0.00126 0.00137 0.00284
Cl19 -0.00016 -0.00150 -0.00071
Cl20 0.01958 0.00982 -0.06209
Cl21 -0.00092 -0.00048 0.00063
Cl22 0.00033 0.00354 0.00314
Cl23 0.00101 -0.00042 0.00213
Cl24 0.00117 0.00043 0.00124
Cu1 -0.02255 -0.02081 0.02837
Cu2 0.00005 -0.00024 -0.00125
Cu3 -0.00062 -0.00054 -0.00134
Cu4 0.00214 -0.00073 0.00132
Ag1 0.00048 0.00029 -0.00042
Ag2 0.00052 0.00036 -0.00144

Cl20 moved by -0.00002 -0.00218 -0.01484
Li1 -0.00009 0.00048 0.00200
Li2 -0.00076 -0.00020 0.00093
Li3 -0.00031 0.00102 0.00092
Li4 0.00082 0.00105 -0.00183
Li5 -0.00063 0.00173 -0.00009
Na1 0.00071 -0.00182 -0.00198
Na2 -0.00470 -0.00297 -0.01033
Na3 0.00063 -0.00041 0.00085
Na4 0.00019 0.00036 -0.00073
Na5 0.00005 -0.00011 -0.00056
Na6 0.00011 -0.00023 0.00107
Na7 0.00065 0.00114 -0.00006
Na8 0.00047 0.00036 -0.00112
Na9 0.00031 0.00035 -0.00061
Na10 -0.00424 -0.00282 -0.00633
Na11 0.00275 -0.00366 -0.00298
Na12 -0.00028 0.00017 0.00016
Na13 0.00010 0.00031 0.00106
Cl1 -0.00061 0.00068 0.00047
Cl2 0.00019 -0.00061 -0.00074
Cl3 -0.00085 -0.00058 -0.00068
Cl4 0.00074 0.00111 0.00201
Cl5 0.00272 -0.00228 -0.00130
Cl6 -0.00066 -0.00042 0.00109
Cl7 -0.00134 -0.00236 0.00064
Cl8 -0.00206 0.00125 -0.00017
Cl9 0.00120 -0.00148 0.00183
Cl10 -0.00009 -0.00003 0.00024
Cl11 0.00242 -0.00055 -0.00167
Cl12 -0.00018 0.00079 -0.00045
Cl13 -0.00048 -0.00058 -0.00007
Cl14 0.00020 -0.00034 -0.00156
Cl15 -0.00084 -0.00126 -0.00181
Cl16 -0.00161 0.00018 -0.00006
Cl17 -0.00043 0.00048 -0.00688
Cl18 -0.00169 -0.00392 -0.00006
Cl19 -0.00110 0.00161 0.00129
Cl20 -0.01604 -0.00711 0.05994
Cl21 -0.00058 0.00267 0.00097
Cl22 0.00001 -0.00262 -0.00133
Cl23 0.00152 -0.00020 -0.00142
Cl24 0.00098 0.00050 -0.00028
Cu1 0.02221 0.02091 -0.02832
Cu2 -0.00024 0.00015 -0.00266
Cu3 -0.00120 -0.00141 -0.00129
Cu4 0.00186 -0.00057 0.00201
Ag1 0.00060 0.00071 0.00034
Ag2 -0.00036 0.00054 -0.00046

Cl21 moved by 0.01500 0.00000 0.00000
Li1 -0.00015 -0.00044 0.00030
Li2 -0.00027 0.00035 -0.00038
Li3 -0.00001 0.00021 -0.00058
Li4 0.00748 0.00380 0.00503
Li5 -0.00118 0.00093 -0.00089
Na1 0.00727 0.00308 -0.00522
Na2 0.00025 -0.00203 -0.00045
Na3 0.00047 0.00036 0.00052
Na4 0.00048 0.00029 -0.00032
Na5 -0.00224 0.00037 -0.00038
Na6 -0.00069 0.00021 -0.00035
Na7 0.00046 0.00138 -0.00069
Na8 -0.00054 0.00050 -0.00070
Na9 -0.00060 0.00074 0.00129
Na10 0.00105 0.00031 -0.00044
Na11 0.00026 -0.00058 -0.00022
Na12 0.00348 0.00112 0.00211
Na13 0.00089 0.00057 0.00052
Cl1 0.00070 0.00069 0.00110
Cl2 0.00024 -0.00030 0.00034
Cl3 -0.00013 -0.00052 0.00001
Cl4 -0.00106 -0.00116 0.00105
Cl5 -0.00105 0.00052 0.00025
Cl6 0.00160 -0.00175 -0.00080
Cl7 0.00069 -0.00111 0.00002
Cl8 0.00424 0.00222 0.00084
Cl9 0.00662 -0.00207 0.00560
Cl10 0.00342 0.00359 0.00153
Cl11 0.00003 -0.00144 -0.00223
Cl12 0.01034 0.00078 -0.00920
Cl13 -0.00048 -0.00080 0.00064
Cl14 0.00009 -0.00040 -0.00066
Cl15 -0.00077 -0.00097 -0.00231
Cl16 -0.00008 -0.00060 -0.00029
Cl17 0.00075 0.00056 0.00108
Cl18 -0.00232 -0.00134 0.00056
Cl19 -0.00127 -0.00015 -0.00001
Cl20 0.00080 0.00165 -0.00137
Cl21 -0.06120 0.01605 0.01400
Cl22 -0.00071 0.00077 0.00121
Cl23 -0.00009 -0.00016 0.00028
Cl24 -0.00006 0.00004 0.00013
Cu1 0.00013 0.00055 0.00005
Cu2 0.00015 0.00060 -0.00198
Cu3 0.02039 -0.02809 -0.00878
Cu4 0.00059 -0.00158 0.00270
Ag1 -0.00011 0.00006 0.00025
Ag2 0.00213 0.00320 -0.00320

Cl21 moved by -0.01500 0.00000 0.00000
Li1 -0.00115 0.00012 0.00053
Li2 -0.00023 0.00041 -0.00030
Li3 0.00025 0.00030 -0.00051
Li4 -0.00612 -0.00175 -0.00671
Li5 0.00067 0.00104 0.00045
Na1 -0.00774 -0.00364 0.00567
Na2 0.00002 -0.00019 -0.00006
Na3 -0.00025 0.00056 0.00031
Na4 0.00039 -0.00006 -0.00123
Na5 0.00213 -0.00019 -0.00017
Na6 0.00100 -0.00066 0.00090
Na7 0.00102 0.00144 -0.00070
Na8 0.00119 0.00047 -0.00045
Na9 0.00126 0.00027 0.00000
Na10 -0.00038 -0.00039 0.00027
Na11 -0.00092 0.00021 -0.00002
Na12 -0.00442 -0.00027 -0.00314
Na13 -0.00087 -0.00012 0.00005
Cl1 -0.00180 0.00063 0.00032
Cl2 0.00001 -0.00066 0.00007
Cl3 -0.00163 -0.00009 -0.00019
Cl4 -0.00131 -0.00110 0.00136
Cl5 -0.00247 0.00053 0.00076
Cl6 -0.00309 0.00138 0.00206
Cl7 -0.00004 -0.00170 -0.00017
Cl8 -0.00524 -0.00227 -0.00037
Cl9 -0.00408 -0.00034 -0.00327
Cl10 -0.00382 -0.00325 -0.00171
Cl11 0.00026 0.00068 0.00130
Cl12 -0.01080 0.00019 0.00894
Cl13 0.00006 -0.00064 0.00060
Cl14 0.00042 0.00014 -0.00106
Cl15 -0.00088 -0.00160 -0.00098
Cl16 0.00001 -0.00066 -0.00039
Cl17 0.00101 0.00039 0.00105
Cl18 -0.00062 -0.00125 0.00219
Cl19 0.00005 0.00022 0.00059
Cl20 0.00177 0.00005 -0.00079
Cl21 0.05937 -0.01252 -0.01202
Cl22 0.00107 0.00021 0.00063
Cl23 0.00268 -0.00044 0.00053
Cl24 0.00222 0.00088 0.00085
Cu1 0.00047 0.00051 -0.00029
Cu2 -0.00036 -0.00073 -0.00192
Cu3 -0.02169 0.02489 0.00544
Cu4 0.00340 0.00028 0.00064
Ag1 0.00120 0.00094 -0.00032
Ag2 -0.00199 -0.00222 0.00123

Cl21 moved by 0.00001 0.01500 0.00000
Li1 -0.00008 -0.00128 0.00040
Li2 0.00013 -0.00011 0.00025
Li3 -0.00062 -0.00002 -0.00130
Li4 0.00321 0.00553 0.00290
Li5 -0.00010 0.00129 -0.00010
Na1 0.00354 0.00307 -0.00305
Na2 -0.00045 -0.00301 -0.00029
Na3 -0.00017 -0.00001 0.00042
Na4 0.00077 0.00057 -0.00104
Na5 -0.00030 0.00125 -0.00011
Na6 0.00004 -0.00016 -0.00003
Na7 0.00068 0.00112 -0.00063
Na8 0.00010 0.00015 -0.00120
Na9 0.00040 0.00001 0.00095
Na10 0.00071 -0.00030 0.00067
Na11 -0.00020 -0.00181 -0.00034
Na12 -0.00005 0.00229 -0.00014
Na13 0.00029 0.00115 -0.00008
Cl1 -0.00097 0.00021 0.00045
Cl2 0.00023 0.00010 0.00005
Cl3 -0.00069 -0.00073 0.00016
Cl4 -0.00137 -0.00088 0.00144
Cl5 -0.00162 0.00060 0.00031
Cl6 -0.00190 -0.00028 0.00147
Cl7 0.00063 -0.00075 0.00016
Cl8 0.00175 0.00037 0.00045
Cl9 -0.00041 -0.00254 -0.00041
Cl10 0.00450 0.00316 0.00195
Cl11 -0.00203 0.00087 0.00202
Cl12 -0.00180 -0.00363 0.00213
Cl13 -0.00041 -0.00070 0.00074
Cl14 0.00002 -0.00008 -0.00080
Cl15 -0.00059 -0.00161 -0.00114
Cl16 -0.00013 -0.00008 -0.00030
Cl17 0.00077 0.00149 0.00109
Cl18 -0.00150 -0.00239 0.00141
Cl19 -0.00107 0.00214 0.00178
Cl20 0.00284 0.00485 -0.00324
Cl21 0.01244 -0.05941 -0.01798
Cl22 -0.00204 0.00535 0.00068
Cl23 0.00412 0.00575 0.00999
Cl24 -0.00005 -0.00010 -0.00233
Cu1 -0.00030 -0.00036 -0.00003
Cu2 0.00065 -0.00051 -0.00231
Cu3 -0.02291 0.03478 0.00694
Cu4 0.00217 0.00000 0.00139
Ag1 0.00006 -0.00017 0.00054
Ag2 0.00172 0.00482 -0.00391

Cl21 moved by -0.00001 -0.01500 0.00000
Li1 -0.00123 0.00097 0.00043
Li2 -0.00061 0.00088 -0.00092
Li3 0.00088 0.00053 0.00022
Li4 -0.00184 -0.00360 -0.00470
Li5 -0.00040 0.00067 -0.00033
Na1 -0.00373 -0.00340 0.00317
Na2 0.00074 0.00077 -0.00022
Na3 0.00037 0.00094 0.00041
Na4 0.00011 -0.00033 -0.00051
Na5 0.00018 -0.00106 -0.00043
Na6 0.00028 -0.00030 0.00057
Na7 0.00081 0.00169 -0.00075
Na8 0.00054 0.00083 0.00005
Na9 0.00026 0.00098 0.00034
Na10 -0.00005 0.00022 -0.00085
Na11 -0.00048 0.00143 0.00009
Na12 -0.00065 -0.00139 -0.00059
Na13 -0.00029 -0.00071 0.00064
Cl1 -0.00014 0.00109 0.00098
Cl2 0.00001 -0.00106 0.00036
Cl3 -0.00108 0.00012 -0.00033
Cl4 -0.00100 -0.00138 0.00097
Cl5 -0.00191 0.00045 0.00069
Cl6 0.00045 -0.00014 -0.00025
Cl7 0.00001 -0.00205 -0.00031
Cl8 -0.00266 -0.00035 0.00003
Cl9 0.00282 0.00015 0.00262
Cl10 -0.00484 -0.00282 -0.00211
Cl11 0.00242 -0.00166 -0.00298
Cl12 0.00112 0.00457 -0.00215
Cl13 -0.00001 -0.00077 0.00051
Cl14 0.00049 -0.00019 -0.00091
Cl15 -0.00105 -0.00096 -0.00213
Cl16 0.00007 -0.00119 -0.00038
Cl17 0.00099 -0.00054 0.00103
Cl18 -0.00145 -0.00020 0.00133
Cl19 -0.00016 -0.00202 -0.00114
Cl20 -0.00032 -0.00323 0.00114
Cl21 -0.01609 0.06332 0.02096
Cl22 0.00233 -0.00424 0.00115
Cl23 -0.00163 -0.00645 -0.00940
Cl24 0.00218 0.00101 0.00327
Cu1 0.00091 0.00143 -0.00022
Cu2 -0.00084 0.00040 -0.00160
Cu3 0.02304 -0.03864 -0.01088
Cu4 0.00183 -0.00128 0.00193
Ag1 0.00103 0.00117 -0.00060
Ag2 -0.00139 -0.00369 0.00175

Cl21 moved by 0.00002 0.00218 0.01484
Li1 0.00023 -0.00069 0.00032
Li2 -0.00049 0.00092 -0.00050
Li3 -0.00005 0.00048 -0.00235
Li4 0.00537 0.00461 0.00827
Li5 -0.00048 0.00070 -0.00139
Na1 -0.00512 -0.00246 0.00635
Na2 -0.00034 -0.00165 0.00059
Na3 0.00026 0.00064 -0.00049
Na4 0.00076 -0.00058 -0.00217
Na5 -0.00001 0.00030 0.00116
Na6 0.00016 -0.00090 0.00031
Na7 0.00077 0.00154 -0.00109
Na8 0.00047 0.00026 -0.00085
Na9 0.00009 0.00079 0.00109
Na10 -0.00006 0.00116 -0.00101
Na11 -0.00039 -0.00034 0.00039
Na12 0.00357 0.00130 0.00554
Na13 -0.00002 -0.00028 -0.00156
Cl1 -0.00067 -0.00015 0.00052
Cl2 0.00050 -0.00032 0.00030
Cl3 -0.00097 -0.00003 0.00087
Cl4 -0.00117 -0.00118 0.00176
Cl5 -0.00180 0.00016 0.00104
Cl6 -0.00225 0.00083 0.00099
Cl7 0.00043 -0.00128 -0.00034
Cl8 0.00045 0.00043 -0.00094
Cl9 0.00522 -0.00231 0.00268
Cl10 -0.00015 0.00053 -0.00199
Cl11 0.00099 -0.00229 -0.00057
Cl12 -0.00988 0.00011 0.00582
Cl13 -0.00009 -0.00071 0.00025
Cl14 0.00018 -0.00006 -0.00011
Cl15 -0.00067 -0.00124 -0.00046
Cl16 0.00008 -0.00079 -0.00012
Cl17 0.00083 0.00069 0.00201
Cl18 -0.00231 -0.00189 0.00826
Cl19 -0.00088 0.00219 0.00165
Cl20 0.00116 -0.00016 -0.00134
Cl21 0.01373 -0.02677 -0.05702
Cl22 0.00103 -0.00077 -0.00015
Cl23 0.00452 0.00739 0.01001
Cl24 0.00223 -0.00032 0.00515
Cu1 0.00058 0.00036 -0.00049
Cu2 0.00004 -0.00067 -0.00107
Cu3 -0.01741 0.02391 0.00765
Cu4 0.00278 0.00011 0.00044
Ag1 0.00023 0.00078 0.00056
Ag2 -0.00143 -0.00237 0.00198

Cl21 moved by -0.00002 -0.00218 -0.01484
Li1 -0.00154 0.00039 0.00050
Li2 0.00000 -0.00015 -0.00018
Li3 0.00032 0.00004 0.00126
Li4 -0.00358 -0.00228 -0.00958
Li5 -0.00003 0.00126 0.00096
Na1 0.00472 0.00197 -0.00612
Na2 0.00063 -0.00059 -0.00112
Na3 -0.00007 0.00028 0.00132
Na4 0.00013 0.00081 0.00062
Na5 -0.00011 -0.00012 -0.00171
Na6 0.00015 0.00045 0.00023
Na7 0.00072 0.00129 -0.00030
Na8 0.00017 0.00072 -0.00029
Na9 0.00058 0.00021 0.00021
Na10 0.00072 -0.00122 0.00084
Na11 -0.00028 -0.00003 -0.00062
Na12 -0.00467 -0.00045 -0.00666
Na13 0.00001 0.00072 0.00212
Cl1 -0.00043 0.00146 0.00090
Cl2 -0.00026 -0.00065 0.00013
Cl3 -0.00080 -0.00058 -0.00104
Cl4 -0.00120 -0.00108 0.00065
Cl5 -0.00173 0.00088 -0.00005
Cl6 0.00079 -0.00123 0.00023
Cl7 0.00021 -0.00152 0.00018
Cl8 -0.00132 -0.00040 0.00143
Cl9 -0.00273 -0.00009 -0.00045
Cl10 -0.00031 -0.00026 0.00177
Cl11 -0.00071 0.00161 -0.00032
Cl12 0.00937 0.00086 -0.00591
Cl13 -0.00033 -0.00074 0.00101
Cl14 0.00034 -0.00020 -0.00160
Cl15 -0.00097 -0.00132 -0.00282
Cl16 -0.00014 -0.00048 -0.00057
Cl17 0.00093 0.00025 0.00011
Cl18 -0.00066 -0.00072 -0.00533
Cl19 -0.00035 -0.00207 -0.00104
Cl20 0.00140 0.00185 -0.00083
Cl21 -0.01597 0.02955 0.05837
Cl22 -0.00068 0.00175 0.00200
Cl23 -0.00203 -0.00819 -0.00939
Cl24 -0.00010 0.00127 -0.00426
Cu1 0.00002 0.00070 0.00026
Cu2 -0.00023 0.00055 -0.00282
Cu3 0.01632 -0.02669 -0.01044
Cu4 0.00122 -0.00141 0.00289
Ag1 0.00086 0.00022 -0.00064
Ag2 0.00166 0.00339 -0.00392

Cl22 moved by 0.01500 0.00000 0.00000
Li1 -0.00106 -0.00158 0.00212
Li2 0.00224 -0.00004 -0.00149
Li3 0.00082 0.00054 -0.00081
Li4 0.00095 0.00123 -0.00168
Li5 -0.00070 0.00096 -0.00020
Na1 0.00049 -0.00026 -0.00009
Na2 0.00399 -0.00557 -0.00055
Na3 0.00024 0.00052 0.00102
Na4 0.00100 0.00014 -0.00035
Na5 -0.00107 0.00033 0.00001
Na6 -0.00063 0.00007 0.00048
Na7 -0.00025 0.00105 -0.00065
Na8 -0.00078 -0.00014 -0.00053
Na9 -0.00055 0.00126 0.00065
Na10 0.00040 0.00000 -0.00010
Na11 0.00487 0.00180 0.00302
Na12 0.00044 0.00013 -0.00056
Na13 -0.00015 0.00041 0.00044
Cl1 0.00279 0.00278 0.00235
Cl2 0.00358 -0.00276 0.00296
Cl3 -0.00105 -0.00033 0.00002
Cl4 -0.00129 -0.00102 0.00109
Cl5 -0.00174 0.00040 0.00059
Cl6 0.00028 0.00057 -0.00126
Cl7 0.01113 -0.00739 -0.00473
Cl8 -0.00037 -0.00035 0.00024
Cl9 0.00154 -0.00143 0.00132
Cl10 0.00564 -0.00037 0.00373
Cl11 0.00167 0.00084 -0.00034
Cl12 -0.00007 0.00138 -0.00029
Cl13 0.00447 0.00074 -0.00295
Cl14 0.00061 0.00007 -0.00100
Cl15 -0.00060 -0.00130 -0.00176
Cl16 0.00058 -0.00051 -0.00051
Cl17 0.00015 0.00061 0.00036
Cl18 -0.00167 -0.00138 0.00138
Cl19 -0.00169 -0.00010 0.00006
Cl20 0.00034 0.00080 -0.00091
Cl21 -0.00164 -0.00111 0.00198
Cl22 -0.04412 0.01463 0.00981
Cl23 0.00067 -0.00015 0.00019
Cl24 -0.00113 -0.00091 -0.00245
Cu1 0.00120 0.00080 0.00033
Cu2 0.00445 0.00487 -0.00758
Cu3 -0.00095 -0.00119 -0.00097
Cu4 0.00128 -0.00115 0.00141
Ag1 -0.00262 -0.00008 -0.00044
Ag2 0.00832 -0.00779 -0.00336

Cl22 moved by -0.01500 0.00000 0.00000
Li1 -0.00024 0.00127 -0.00127
Li2 -0.00279 0.00079 0.00071
Li3 -0.00057 -0.00002 -0.00026
Li4 0.00034 0.00067 -0.00027
Li5 0.00019 0.00100 -0.00023
Na1 -0.00062 -0.00010 0.00014
Na2 -0.00372 0.00352 0.00004
Na3 -0.00002 0.00041 -0.00018
Na4 -0.00013 0.00009 -0.00119
Na5 0.00094 -0.00014 -0.00055
Na6 0.00093 -0.00053 0.00007
Na7 0.00172 0.00177 -0.00073
Na8 0.00141 0.00112 -0.00062
Na9 0.00121 -0.00026 0.00064
Na10 0.00028 -0.00007 -0.00007
Na11 -0.00530 -0.00202 -0.00299
Na12 -0.00118 0.00075 -0.00020
Na13 0.00016 0.00002 0.00013
Cl1 -0.00396 -0.00153 -0.00097
Cl2 -0.00337 0.00184 -0.00260
Cl3 -0.00071 -0.00027 -0.00020
Cl4 -0.00107 -0.00125 0.00131
Cl5 -0.00178 0.00065 0.00041
Cl6 -0.00172 -0.00101 0.00251
Cl7 -0.01066 0.00469 0.00470
Cl8 -0.00051 0.00037 0.00024
Cl9 0.00090 -0.00096 0.00091
Cl10 -0.00598 0.00063 -0.00385
Cl11 -0.00137 -0.00150 -0.00058
Cl12 -0.00059 -0.00038 0.00023
Cl13 -0.00479 -0.00216 0.00412
Cl14 -0.00010 -0.00033 -0.00072
Cl15 -0.00105 -0.00127 -0.00153
Cl16 -0.00064 -0.00076 -0.00017
Cl17 0.00160 0.00033 0.00177
Cl18 -0.00129 -0.00121 0.00139
Cl19 0.00039 0.00019 0.00047
Cl20 0.00221 0.00087 -0.00125
Cl21 0.00014 0.00325 -0.00039
Cl22 0.04420 -0.01331 -0.00856
Cl23 0.00185 -0.00048 0.00055
Cl24 0.00326 0.00184 0.00341
Cu1 -0.00061 0.00027 -0.00058
Cu2 -0.00475 -0.00511 0.00429
Cu3 -0.00084 -0.00075 -0.00166
Cu4 0.00272 -0.00013 0.00193
Ag1 0.00369 0.00109 0.00037
Ag2 -0.00774 0.00811 0.00126

Cl22 moved by 0.00001 0.01500 0.00000
Li1 -0.00256 -0.00056 0.00243
Li2 -0.00016 0.00340 -0.00017
Li3 0.00020 -0.00029 0.00001
Li4 0.00086 0.00075 -0.00028
Li5 -0.00028 0.00052 -0.00004
Na1 -0.00022 -0.00120 0.00029
Na2 -0.00435 0.01052 0.00029
Na3 0.00038 0.00133 -0.00002
Na4 0.00004 -0.00006 -0.00109
Na5 -0.00002 -0.00049 -0.00030
Na6 0.00027 -0.00086 0.00048
Na7 0.00107 0.00178 -0.00061
Na8 0.00052 0.00125 -0.00055
Na9 0.00040 0.00011 0.00035
Na10 -0.00008 -0.00051 -0.00018
Na11 0.00078 0.00269 0.00087
Na12 -0.00088 -0.00133 -0.00058
Na13 0.00012 -0.00080 0.00046
Cl1 0.00176 0.00148 0.00179
Cl2 -0.00267 0.00011 -0.00174
Cl3 -0.00092 0.00039 -0.00020
Cl4 -0.00103 -0.00164 0.00132
Cl5 -0.00195 0.00089 0.00044
Cl6 0.00080 0.00097 -0.00106
Cl7 -0.00352 -0.00112 0.00132
Cl8 -0.00057 0.00096 0.00030
Cl9 0.00108 -0.00070 0.00099
Cl10 -0.00336 -0.00064 -0.00242
Cl11 0.00144 0.00066 -0.00034
Cl12 0.00009 0.00057 -0.00023
Cl13 -0.00141 -0.00255 0.00172
Cl14 0.00033 0.00006 -0.00109
Cl15 -0.00102 -0.00117 -0.00170
Cl16 0.00005 -0.00093 -0.00001
Cl17 0.00112 0.00013 -0.00004
Cl18 -0.00146 -0.00059 0.00125
Cl19 -0.00117 -0.00110 -0.00178
Cl20 0.00125 0.00318 0.00173
Cl21 -0.00047 0.00582 -0.00117
Cl22 0.01408 -0.03767 -0.00308
Cl23 0.00171 0.00247 -0.00054
Cl24 0.00217 0.00405 0.00661
Cu1 0.00044 0.00143 -0.00028
Cu2 0.00191 0.00311 -0.00349
Cu3 -0.00092 -0.00232 -0.00210
Cu4 0.00195 -0.00118 0.00144
Ag1 0.00116 0.00183 0.00005
Ag2 -0.00694 0.00724 0.00090

Cl22 moved by -0.00001 -0.01500 0.00000
Li1 0.00124 0.00026 -0.00158
Li2 -0.00033 -0.00263 -0.00051
Li3 0.00006 0.00080 -0.00109
Li4 0.00042 0.00115 -0.00167
Li5 -0.00023 0.00144 -0.00039
Na1 0.00011 0.00085 -0.00023
Na2 0.00417 -0.01186 -0.00075
Na3 -0.00018 -0.00041 0.00086
Na4 0.00084 0.00030 -0.00045
Na5 -0.00011 0.00067 -0.00025
Na6 0.00003 0.00040 0.00007
Na7 0.00041 0.00104 -0.00077
Na8 0.00012 -0.00027 -0.00060
Na9 0.00025 0.00090 0.00094
Na10 0.00075 0.00044 0.00000
Na11 -0.00139 -0.00305 -0.00107
Na12 0.00016 0.00221 -0.00017
Na13 -0.00012 0.00123 0.00012
Cl1 -0.00289 -0.00018 -0.00039
Cl2 0.00290 -0.00109 0.00215
Cl3 -0.00085 -0.00099 0.00003
Cl4 -0.00133 -0.00062 0.00108
Cl5 -0.00157 0.00015 0.00056
Cl6 -0.00225 -0.00139 0.00229
Cl7 0.00422 -0.00175 -0.00148
Cl8 -0.00033 -0.00094 0.00018
Cl9 0.00136 -0.00168 0.00125
Cl10 0.00293 0.00093 0.00223
Cl11 -0.00113 -0.00134 -0.00059
Cl12 -0.00074 0.00044 0.00017
Cl13 0.00099 0.00109 -0.00047
Cl14 0.00019 -0.00032 -0.00063
Cl15 -0.00063 -0.00139 -0.00158
Cl16 -0.00011 -0.00035 -0.00068
Cl17 0.00064 0.00080 0.00216
Cl18 -0.00149 -0.00200 0.00152
Cl19 -0.00008 0.00119 0.00231
Cl20 0.00130 -0.00146 -0.00381
Cl21 -0.00102 -0.00377 0.00280
Cl22 -0.01383 0.03810 0.00505
Cl23 0.00082 -0.00306 0.00126
Cl24 -0.00003 -0.00316 -0.00575
Cu1 0.00016 -0.00036 0.00004
Cu2 -0.00210 -0.00310 -0.00041
Cu3 -0.00089 0.00038 -0.00052
Cu4 0.00205 -0.00011 0.00190
Ag1 -0.00008 -0.00082 -0.00013
Ag2 0.00763 -0.00666 -0.00297

Cl22 moved by 0.00002 0.00218 0.01484
Li1 0.00101 0.00168 -0.00019
Li2 -0.00176 -0.00007 -0.00115
Li3 -0.00008 0.00091 -0.00125
Li4 0.00001 0.00225 -0.00052
Li5 -0.00011 0.00108 -0.00074
Na1 -0.00002 -0.00032 0.00009
Na2 -0.00110 0.00134 0.00203
Na3 0.00016 -0.00023 -0.00180
Na4 0.00070 0.00036 -0.00249
Na5 0.00008 0.00022 0.00042
Na6 -0.00004 0.00002 0.00074
Na7 0.00079 0.00137 -0.00174
Na8 0.00059 0.00080 -0.00128
Na9 0.00063 -0.00033 0.00058
Na10 0.00034 -0.00008 -0.00105
Na11 0.00295 0.00184 0.00531
Na12 -0.00083 -0.00034 0.00030
Na13 0.00046 -0.00013 -0.00021
Cl1 0.00171 0.00200 0.00091
Cl2 0.00294 -0.00240 0.00095
Cl3 -0.00071 -0.00026 0.00035
Cl4 -0.00100 -0.00089 0.00245
Cl5 -0.00185 0.00073 0.00121
Cl6 -0.00127 0.00027 0.00206
Cl7 -0.00955 0.00405 0.00245
Cl8 -0.00046 0.00034 -0.00032
Cl9 0.00116 -0.00126 0.00119
Cl10 0.00017 -0.00064 -0.00136
Cl11 0.00013 0.00001 -0.00133
Cl12 0.00001 0.00049 -0.00047
Cl13 -0.00323 -0.00162 0.00232
Cl14 0.00018 -0.00045 -0.00048
Cl15 -0.00066 -0.00133 -0.00097
Cl16 -0.00001 -0.00028 0.00060
Cl17 0.00041 -0.00086 0.00539
Cl18 -0.00151 -0.00170 0.00225
Cl19 0.00552 -0.00252 0.01538
Cl20 0.00129 0.00369 0.00121
Cl21 -0.00044 0.00156 -0.00053
Cl22 0.01168 -0.00876 -0.05045
Cl23 0.00110 -0.00097 0.00000
Cl24 0.00132 0.00542 0.00683
Cu1 0.00017 0.00022 -0.00083
Cu2 -0.00947 -0.00746 0.01142
Cu3 -0.00080 -0.00111 -0.00078
Cu4 0.00183 -0.00098 0.00116
Ag1 0.00075 0.00094 0.00213
Ag2 -0.00315 0.00341 0.00017

Cl22 moved by -0.00002 -0.00218 -0.01484
Li1 -0.00233 -0.00200 0.00101
Li2 0.00111 0.00079 0.00012
Li3 0.00035 -0.00040 0.00018
Li4 0.00126 -0.00035 -0.00141
Li5 -0.00040 0.00088 0.00032
Na1 -0.00010 -0.00005 -0.00002
Na2 0.00140 -0.00359 -0.00258
Na3 0.00003 0.00115 0.00264
Na4 0.00019 -0.00013 0.00096
Na5 -0.00021 -0.00004 -0.00098
Na6 0.00035 -0.00048 -0.00020
Na7 0.00069 0.00145 0.00036
Na8 0.00003 0.00018 0.00015
Na9 0.00003 0.00133 0.00071
Na10 0.00032 0.00000 0.00089
Na11 -0.00330 -0.00205 -0.00531
Na12 0.00010 0.00123 -0.00107
Na13 -0.00046 0.00057 0.00077
Cl1 -0.00285 -0.00071 0.00051
Cl2 -0.00272 0.00146 -0.00052
Cl3 -0.00106 -0.00034 -0.00053
Cl4 -0.00136 -0.00138 -0.00008
Cl5 -0.00168 0.00032 -0.00022
Cl6 -0.00016 -0.00065 -0.00083
Cl7 0.01008 -0.00680 -0.00259
Cl8 -0.00043 -0.00032 0.00080
Cl9 0.00128 -0.00112 0.00103
Cl10 -0.00062 0.00092 0.00114
Cl11 0.00016 -0.00072 0.00040
Cl12 -0.00065 0.00050 0.00041
Cl13 0.00286 0.00018 -0.00108
Cl14 0.00034 0.00019 -0.00124
Cl15 -0.00096 -0.00124 -0.00230
Cl16 -0.00005 -0.00099 -0.00128
Cl17 0.00136 0.00185 -0.00336
Cl18 -0.00145 -0.00089 0.00051
Cl19 -0.00661 0.00251 -0.01448
Cl20 0.00126 -0.00195 -0.00333
Cl21 -0.00107 0.00063 0.00212
Cl22 -0.01042 0.01024 0.05061
Cl23 0.00143 0.00034 0.00075
Cl24 0.00084 -0.00461 -0.00596
Cu1 0.00044 0.00088 0.00064
Cu2 0.00813 0.00684 -0.01372
Cu3 -0.00100 -0.00082 -0.00187
Cu4 0.00217 -0.00030 0.00217
Ag1 0.00034 0.00007 -0.00222
Ag2 0.00337 -0.00255 -0.00202

Cl23 moved by 0.01500 0.00000 0.00000
Li1 0.00457 -0.00284 -0.00087
Li2 0.00019 -0.00025 -0.00043
Li3 0.00022 -0.00094 -0.00385
Li4 0.00064 0.00084 -0.00143
Li5 -0.00166 0.00021 -0.00037
Na1 0.00054 0.00018 0.00029
Na2 0.00569 0.00215 -0.00467
Na3 0.00043 0.00051 0.00039
Na4 0.00078 0.00054 -0.00128
Na5 -0.00102 0.00039 -0.00047
Na6 -0.00267 -0.00041 0.00050
Na7 -0.00030 0.00167 -0.00111
Na8 -0.00001 0.00055 -0.00065
Na9 -0.00106 -0.00009 0.00022
Na10 0.00098 0.00013 0.00014
Na11 0.00047 0.00040 -0.00065
Na12 0.00338 -0.00221 -0.00104
Na13 0.00558 0.00387 -0.00372
Cl1 0.00016 0.00070 0.00058
Cl2 0.00510 0.00348 0.00070
Cl3 0.00400 -0.00254 0.00256
Cl4 -0.00119 -0.00109 0.00141
Cl5 -0.00109 0.00074 0.00078
Cl6 -0.00078 -0.00039 0.00070
Cl7 0.00095 -0.00133 -0.00024
Cl8 0.00317 -0.00090 -0.00232
Cl9 0.00167 -0.00095 0.00125
Cl10 -0.00010 0.00008 0.00008
Cl11 0.01093 -0.00680 0.00663
Cl12 0.00365 0.00358 0.00022
Cl13 0.00030 -0.00135 0.00047
Cl14 0.00511 -0.00095 -0.00408
Cl15 -0.00011 -0.00130 -0.00170
Cl16 0.00001 -0.00086 -0.00001
Cl17 -0.00097 0.00096 0.00132
Cl18 -0.00265 -0.00151 0.00200
Cl19 -0.00082 0.00013 0.00044
Cl20 0.00075 0.00087 -0.00133
Cl21 -0.00213 0.00393 0.00367
Cl22 -0.00042 0.00094 0.00070
Cl23 -0.04438 -0.00298 0.00475
Cl24 0.00022 0.00004 0.00054
Cu1 0.00038 0.00045 -0.00019
Cu2 -0.00002 -0.00004 -0.00188
Cu3 0.00118 0.00207 -0.00016
Cu4 0.00054 -0.00021 0.00228
Ag1 -0.00078 0.00057 0.00064
Ag2 0.00061 -0.00007 -0.00081

Cl23 moved by -0.01500 0.00000 0.00000
Li1 -0.00565 0.00220 0.00159
Li2 -0.00070 0.00102 -0.00024
Li3 -0.00004 0.00142 0.00270
Li4 0.00066 0.00107 -0.00051
Li5 0.00115 0.00175 -0.00005
Na1 -0.00068 -0.00053 -0.00024
Na2 -0.00556 -0.00460 0.00442
Na3 -0.00021 0.00041 0.00045
Na4 0.00009 -0.00030 -0.00026
Na5 0.00090 -0.00022 -0.00009
Na6 0.00298 -0.00004 0.00005
Na7 0.00178 0.00115 -0.00026
Na8 0.00065 0.00043 -0.00049
Na9 0.00172 0.00109 0.00106
Na10 -0.00030 -0.00021 -0.00031
Na11 -0.00112 -0.00077 0.00041
Na12 -0.00424 0.00332 0.00033
Na13 -0.00543 -0.00322 0.00407
Cl1 -0.00126 0.00061 0.00085
Cl2 -0.00495 -0.00455 -0.00030
Cl3 -0.00585 0.00199 -0.00279
Cl4 -0.00116 -0.00118 0.00100
Cl5 -0.00242 0.00031 0.00021
Cl6 -0.00065 -0.00002 0.00052
Cl7 -0.00030 -0.00148 0.00010
Cl8 -0.00411 0.00094 0.00286
Cl9 0.00075 -0.00144 0.00098
Cl10 -0.00035 0.00020 -0.00028
Cl11 -0.01045 0.00598 -0.00740
Cl12 -0.00422 -0.00252 -0.00027
Cl13 -0.00072 -0.00010 0.00077
Cl14 -0.00450 0.00066 0.00228
Cl15 -0.00155 -0.00127 -0.00159
Cl16 -0.00007 -0.00041 -0.00068
Cl17 0.00274 0.00005 0.00086
Cl18 -0.00030 -0.00109 0.00080
Cl19 -0.00041 -0.00005 0.00015
Cl20 0.00180 0.00082 -0.00082
Cl21 0.00064 -0.00182 -0.00211
Cl22 0.00077 0.00005 0.00115
Cl23 0.04650 0.00232 -0.00450
Cl24 0.00193 0.00087 0.00043
Cu1 0.00021 0.00061 -0.00005
Cu2 -0.00019 -0.00007 -0.00203
Cu3 -0.00273 -0.00375 -0.00204
Cu4 0.00346 -0.00110 0.00105
Ag1 0.00187 0.00044 -0.00072
Ag2 -0.00044 0.00099 -0.00110

Cl23 moved by 0.00001 0.01500 0.00000
Li1 -0.00151 0.00454 0.00119
Li2 -0.00046 -0.00169 -0.00032
Li3 -0.00070 0.00275 -0.00181
Li4 -0.00009 0.00029 -0.00163
Li5 0.00002 0.00160 -0.00019
Na1 0.00047 0.00044 -0.00045
Na2 0.00390 0.00419 -0.00467
Na3 0.00026 -0.00088 0.00064
Na4 0.00077 -0.00037 -0.00002
Na5 -0.00022 -0.00019 -0.00061
Na6 0.00019 0.00098 0.00034
Na7 0.00063 0.00125 -0.00109
Na8 0.00020 0.00008 -0.00047
Na9 0.00045 0.00099 0.00063
Na10 0.00063 0.00086 -0.00084
Na11 0.00001 -0.00063 0.00044
Na12 -0.00432 0.00792 0.00086
Na13 0.00328 0.00561 -0.00340
Cl1 -0.00066 0.00171 0.00076
Cl2 0.00364 0.00129 0.00057
Cl3 -0.00304 -0.00051 -0.00136
Cl4 -0.00092 -0.00052 0.00113
Cl5 -0.00163 0.00005 0.00084
Cl6 -0.00077 0.00020 0.00055
Cl7 0.00056 -0.00125 -0.00030
Cl8 -0.00140 -0.00089 0.00103
Cl9 0.00156 -0.00145 0.00151
Cl10 -0.00007 0.00071 -0.00018
Cl11 -0.00271 -0.00123 -0.00230
Cl12 0.00255 0.00199 0.00027
Cl13 -0.00056 0.00049 0.00046
Cl14 -0.00094 -0.00125 0.00005
Cl15 -0.00071 -0.00094 -0.00201
Cl16 -0.00023 -0.00047 -0.00023
Cl17 0.00086 0.00831 0.00822
Cl18 -0.00160 -0.00219 0.00016
Cl19 -0.00084 0.00071 0.00008
Cl20 0.00122 0.00039 -0.00112
Cl21 -0.00060 0.00721 0.00783
Cl22 0.00033 0.00324 -0.00013
Cl23 -0.00142 -0.04489 -0.00156
Cl24 0.00114 0.00522 -0.00071
Cu1 -0.00014 0.00027 -0.00058
Cu2 -0.00028 -0.00047 -0.00128
Cu3 0.00125 -0.00044 -0.00143
Cu4 0.00184 -0.00121 0.00190
Ag1 0.00036 -0.00028 0.00037
Ag2 -0.00023 -0.00154 -0.00115

Cl23 moved by -0.00001 -0.01500 0.00000
Li1 0.00060 -0.00526 -0.00048
Li2 -0.00002 0.00246 -0.00036
Li3 0.00094 -0.00226 0.00070
Li4 0.00137 0.00163 -0.00032
Li5 -0.00052 0.00036 -0.00025
Na1 -0.00059 -0.00079 0.00051
Na2 -0.00380 -0.00651 0.00437
Na3 -0.00006 0.00181 0.00020
Na4 0.00011 0.00062 -0.00152
Na5 0.00009 0.00038 0.00006
Na6 0.00011 -0.00144 0.00021
Na7 0.00085 0.00157 -0.00029
Na8 0.00044 0.00090 -0.00068
Na9 0.00021 0.00001 0.00067
Na10 0.00003 -0.00094 0.00067
Na11 -0.00068 0.00026 -0.00068
Na12 0.00319 -0.00652 -0.00149
Na13 -0.00306 -0.00502 0.00376
Cl1 -0.00045 -0.00040 0.00066
Cl2 -0.00344 -0.00227 -0.00016
Cl3 0.00128 -0.00012 0.00119
Cl4 -0.00145 -0.00175 0.00127
Cl5 -0.00190 0.00100 0.00016
Cl6 -0.00066 -0.00061 0.00067
Cl7 0.00008 -0.00155 0.00014
Cl8 0.00053 0.00090 -0.00056
Cl9 0.00087 -0.00094 0.00072
Cl10 -0.00037 -0.00043 -0.00002
Cl11 0.00296 0.00061 0.00136
Cl12 -0.00316 -0.00100 -0.00033
Cl13 0.00015 -0.00193 0.00079
Cl14 0.00143 0.00100 -0.00175
Cl15 -0.00092 -0.00163 -0.00127
Cl16 0.00017 -0.00079 -0.00046
Cl17 0.00091 -0.00751 -0.00627
Cl18 -0.00135 -0.00042 0.00263
Cl19 -0.00039 -0.00064 0.00051
Cl20 0.00133 0.00130 -0.00103
Cl21 -0.00088 -0.00499 -0.00613
Cl22 0.00000 -0.00229 0.00201
Cl23 0.00391 0.04418 0.00231
Cl24 0.00101 -0.00419 0.00165
Cu1 0.00074 0.00079 0.00035
Cu2 0.00009 0.00035 -0.00264
Cu3 -0.00297 -0.00155 -0.00113
Cu4 0.00215 -0.00007 0.00144
Ag1 0.00073 0.00129 -0.00044
Ag2 0.00038 0.00244 -0.00076

Cl23 moved by 0.00002 0.00218 0.01484
Li1 -0.00076 0.00020 0.00401
Li2 -0.00090 -0.00019 0.00061
Li3 -0.00281 -0.00079 -0.00172
Li4 0.00037 0.00093 -0.00309
Li5 -0.00023 0.00134 -0.00121
Na1 0.00003 -0.00028 -0.00191
Na2 -0.00528 -0.00555 0.00681
Na3 0.00072 -0.00006 0.00015
Na4 0.00004 0.00094 -0.00129
Na5 -0.00015 -0.00038 -0.00042
Na6 -0.00014 -0.00011 0.00204
Na7 0.00081 0.00086 -0.00080
Na8 0.00030 0.00049 -0.00104
Na9 -0.00003 0.00047 -0.00065
Na10 0.00092 -0.00051 -0.00186
Na11 -0.00013 0.00041 -0.00087
Na12 -0.00242 0.00335 0.00233
Na13 -0.00229 -0.00180 0.00469
Cl1 -0.00038 0.00093 0.00028
Cl2 0.00167 0.00056 -0.00108
Cl3 0.00159 -0.00181 0.00008
Cl4 -0.00080 -0.00086 0.00146
Cl5 -0.00145 0.00080 0.00155
Cl6 -0.00072 -0.00022 0.00123
Cl7 0.00069 -0.00174 0.00035
Cl8 -0.00259 0.00059 0.00128
Cl9 0.00127 -0.00110 0.00242
Cl10 0.00007 0.00024 0.00012
Cl11 0.00912 -0.00608 0.00281
Cl12 0.00103 0.00148 -0.00092
Cl13 -0.00060 -0.00036 -0.00025
Cl14 -0.00344 0.00049 0.00058
Cl15 -0.00081 -0.00164 -0.00151
Cl16 -0.00015 -0.00053 0.00048
Cl17 0.00078 0.00902 0.00628
Cl18 -0.00171 -0.00294 0.00865
Cl19 -0.00061 -0.00001 0.00104
Cl20 0.00111 0.00052 0.00074
Cl21 -0.00085 0.01168 0.01019
Cl22 0.00002 0.00001 0.00052
Cl23 0.00515 -0.00876 -0.04238
Cl24 0.00102 -0.00039 -0.00043
Cu1 0.00017 0.00043 -0.00108
Cu2 -0.00018 0.00000 -0.00224
Cu3 0.00135 0.00025 0.00081
Cu4 0.00133 -0.00029 0.00232
Ag1 0.00008 0.00075 0.00070
Ag2 -0.00017 -0.00034 0.00021

Cl23 moved by -0.00002 -0.00218 -0.01484
Li1 -0.00050 -0.00056 -0.00317
Li2 0.00041 0.00096 -0.00129
Li3 0.00295 0.00124 0.00047
Li4 0.00089 0.00097 0.00115
Li5 -0.00028 0.00062 0.00078
Na1 -0.00015 -0.00007 0.00197
Na2 0.00532 0.00309 -0.00715
Na3 -0.00052 0.00099 0.00068
Na4 0.00084 -0.00071 -0.00026
Na5 0.00003 0.00056 -0.00012
Na6 0.00045 -0.00035 -0.00150
Na7 0.00067 0.00196 -0.00059
Na8 0.00034 0.00049 -0.00010
Na9 0.00070 0.00053 0.00194
Na10 -0.00026 0.00045 0.00169
Na11 -0.00054 -0.00078 0.00064
Na12 0.00164 -0.00243 -0.00312
Na13 0.00244 0.00239 -0.00421
Cl1 -0.00072 0.00038 0.00115
Cl2 -0.00141 -0.00151 0.00151
Cl3 -0.00336 0.00121 -0.00024
Cl4 -0.00156 -0.00141 0.00095
Cl5 -0.00208 0.00025 -0.00055
Cl6 -0.00072 -0.00019 -0.00001
Cl7 -0.00004 -0.00106 -0.00050
Cl8 0.00166 -0.00056 -0.00079
Cl9 0.00116 -0.00129 -0.00020
Cl10 -0.00052 0.00004 -0.00033
Cl11 -0.00873 0.00533 -0.00375
Cl12 -0.00169 -0.00052 0.00087
Cl13 0.00019 -0.00108 0.00149
Cl14 0.00400 -0.00076 -0.00231
Cl15 -0.00083 -0.00093 -0.00177
Cl16 0.00010 -0.00074 -0.00116
Cl17 0.00099 -0.00827 -0.00424
Cl18 -0.00124 0.00040 -0.00606
Cl19 -0.00062 0.00009 -0.00045
Cl20 0.00144 0.00116 -0.00287
Cl21 -0.00065 -0.00928 -0.00844
Cl22 0.00033 0.00098 0.00132
Cl23 -0.00308 0.00801 0.04279
Cl24 0.00113 0.00130 0.00141
Cu1 0.00044 0.00064 0.00085
Cu2 -0.00002 -0.00012 -0.00165
Cu3 -0.00258 -0.00194 -0.00296
Cu4 0.00267 -0.00100 0.00100
Ag1 0.00101 0.00026 -0.00077
Ag2 0.00033 0.00125 -0.00211

Cl24 moved by 0.01500 0.00000 0.00000
Li1 0.00002 -0.00061 0.00055
Li2 0.00105 0.00250 0.00021
Li3 0.00056 -0.00007 -0.00059
Li4 0.00076 0.00092 -0.00103
Li5 -0.00122 0.00127 -0.00059
Na1 0.00026 -0.00016 -0.00013
Na2 0.00035 -0.00116 -0.00022
Na3 0.00802 0.00596 -0.00608
Na4 0.00472 0.00157 0.00277
Na5 -0.00093 -0.00042 -0.00019
Na6 -0.00076 -0.00002 0.00067
Na7 -0.00031 0.00159 -0.00020
Na8 -0.00046 0.00009 -0.00057
Na9 -0.00004 0.00056 0.00054
Na10 0.00057 0.00000 -0.00010
Na11 -0.00015 -0.00021 -0.00027
Na12 0.00572 0.00507 -0.00535
Na13 0.00570 -0.00507 -0.00101
Cl1 0.00666 -0.00069 -0.00253
Cl2 0.00060 -0.00076 -0.00004
Cl3 0.00238 0.00167 0.00044
Cl4 0.00195 -0.00330 0.00421
Cl5 -0.00161 0.00043 0.00072
Cl6 -0.00064 -0.00014 0.00079
Cl7 0.00034 -0.00148 0.00011
Cl8 -0.00003 0.00018 0.00005
Cl9 0.00136 -0.00132 0.00115
Cl10 -0.00045 0.00002 -0.00074
Cl11 0.00010 -0.00044 -0.00028
Cl12 0.00477 -0.00290 0.00136
Cl13 0.00432 0.00350 0.00043
Cl14 0.00061 -0.00010 -0.00112
Cl15 0.00248 -0.00184 -0.00310
Cl16 0.00033 -0.00048 -0.00058
Cl17 -0.00023 0.00024 0.00115
Cl18 -0.00235 -0.00128 0.00144
Cl19 -0.00163 0.00017 -0.00002
Cl20 0.00114 0.00081 -0.00097
Cl21 -0.00189 -0.00003 0.00213
Cl22 -0.00201 0.00158 0.00100
Cl23 0.00041 -0.00024 0.00030
Cl24 -0.04565 -0.00874 0.00212
Cu1 0.00082 0.00080 -0.00067
Cu2 0.00025 -0.00001 -0.00201
Cu3 -0.00041 -0.00039 -0.00158
Cu4 -0.00049 -0.00097 0.00149
Ag1 -0.00092 0.00136 -0.00026
Ag2 0.00597 0.00256 0.00660

Cl24 moved by -0.01500 0.00000 0.00000
Li1 -0.00131 0.00031 0.00029
Li2 -0.00165 -0.00158 -0.00086
Li3 -0.00032 0.00059 -0.00048
Li4 0.00053 0.00099 -0.00092
Li5 0.00071 0.00070 0.00017
Na1 -0.00039 -0.00019 0.00018
Na2 -0.00007 -0.00107 -0.00030
Na3 -0.00759 -0.00474 0.00658
Na4 -0.00397 -0.00143 -0.00458
Na5 0.00080 0.00060 -0.00036
Na6 0.00107 -0.00043 -0.00013
Na7 0.00179 0.00122 -0.00118
Na8 0.00110 0.00089 -0.00056
Na9 0.00070 0.00045 0.00074
Na10 0.00011 -0.00008 -0.00007
Na11 -0.00051 -0.00015 0.00003
Na12 -0.00660 -0.00444 0.00486
Na13 -0.00552 0.00519 0.00151
Cl1 -0.00793 0.00204 0.00405
Cl2 -0.00034 -0.00020 0.00046
Cl3 -0.00418 -0.00232 -0.00062
Cl4 -0.00436 0.00108 -0.00186
Cl5 -0.00191 0.00062 0.00028
Cl6 -0.00079 -0.00027 0.00042
Cl7 0.00031 -0.00132 -0.00026
Cl8 -0.00085 -0.00016 0.00044
Cl9 0.00107 -0.00107 0.00108
Cl10 -0.00002 0.00025 0.00053
Cl11 0.00018 -0.00025 -0.00064
Cl12 -0.00534 0.00382 -0.00138
Cl13 -0.00468 -0.00487 0.00081
Cl14 -0.00010 -0.00017 -0.00060
Cl15 -0.00407 -0.00074 -0.00022
Cl16 -0.00039 -0.00079 -0.00010
Cl17 0.00199 0.00067 0.00098
Cl18 -0.00060 -0.00130 0.00135
Cl19 0.00040 -0.00010 0.00064
Cl20 0.00141 0.00088 -0.00117
Cl21 0.00038 0.00220 -0.00055
Cl22 0.00237 -0.00062 0.00084
Cl23 0.00212 -0.00037 0.00042
Cl24 0.04769 0.00973 -0.00126
Cu1 -0.00023 0.00027 0.00044
Cu2 -0.00046 -0.00011 -0.00189
Cu3 -0.00137 -0.00154 -0.00105
Cu4 0.00448 -0.00032 0.00184
Ag1 0.00201 -0.00036 0.00017
Ag2 -0.00563 -0.00151 -0.00808

Cl24 moved by 0.00001 0.01500 0.00000
Li1 -0.00064 -0.00197 -0.00022
Li2 0.00103 0.00160 -0.00090
Li3 0.00025 -0.00183 -0.00074
Li4 0.00095 0.00172 -0.00138
Li5 -0.00046 0.00068 -0.00069
Na1 -0.00047 -0.00046 -0.00019
Na2 -0.00004 -0.00225 0.00012
Na3 0.00560 0.00702 -0.00523
Na4 0.00177 0.00309 0.00091
Na5 0.00004 0.00055 -0.00024
Na6 0.00009 -0.00091 0.00050
Na7 0.00073 0.00084 -0.00044
Na8 0.00055 0.00100 -0.00062
Na9 0.00033 0.00006 0.00081
Na10 0.00022 -0.00117 0.00032
Na11 -0.00069 -0.00043 -0.00029
Na12 0.00423 0.00697 -0.00545
Na13 -0.00390 0.00770 0.00170
Cl1 -0.00183 -0.00074 0.00127
Cl2 -0.00010 0.00064 0.00028
Cl3 0.00184 0.00094 0.00036
Cl4 -0.00327 -0.00082 -0.00048
Cl5 -0.00180 0.00122 0.00053
Cl6 -0.00068 -0.00067 0.00093
Cl7 -0.00017 -0.00119 -0.00016
Cl8 -0.00023 0.00031 -0.00013
Cl9 0.00095 -0.00111 0.00117
Cl10 -0.00046 -0.00040 -0.00017
Cl11 -0.00013 0.00025 -0.00062
Cl12 -0.00155 0.00011 -0.00100
Cl13 0.00307 0.00166 0.00067
Cl14 0.00021 0.00092 -0.00087
Cl15 -0.00154 -0.00213 -0.00105
Cl16 0.00011 -0.00042 -0.00068
Cl17 0.00099 0.00744 -0.00082
Cl18 -0.00138 0.00169 0.00394
Cl19 -0.00041 -0.00096 0.00033
Cl20 0.00130 0.00144 -0.00120
Cl21 -0.00117 0.00054 0.00006
Cl22 -0.00121 0.00411 0.00550
Cl23 0.00085 0.00435 -0.00116
Cl24 -0.00828 -0.04142 0.00443
Cu1 0.00044 0.00023 0.00049
Cu2 0.00042 0.00034 -0.00282
Cu3 -0.00035 -0.00116 -0.00046
Cu4 0.00192 0.00036 0.00189
Ag1 0.00028 0.00059 -0.00047
Ag2 0.00260 0.00167 0.00227

Cl24 moved by -0.00001 -0.01500 0.00000
Li1 -0.00068 0.00167 0.00105
Li2 -0.00174 -0.00053 0.00029
Li3 0.00002 0.00234 -0.00033
Li4 0.00033 0.00018 -0.00057
Li5 -0.00005 0.00127 0.00027
Na1 0.00034 0.00010 0.00025
Na2 0.00034 0.00003 -0.00065
Na3 -0.00515 -0.00597 0.00582
Na4 -0.00092 -0.00283 -0.00250
Na5 -0.00016 -0.00037 -0.00031
Na6 0.00021 0.00045 0.00004
Na7 0.00075 0.00198 -0.00094
Na8 0.00009 -0.00002 -0.00053
Na9 0.00032 0.00095 0.00048
Na10 0.00044 0.00110 -0.00049
Na11 0.00003 0.00007 0.00005
Na12 -0.00523 -0.00625 0.00498
Na13 0.00436 -0.00779 -0.00126
Cl1 0.00076 0.00204 0.00014
Cl2 0.00034 -0.00160 0.00014
Cl3 -0.00364 -0.00155 -0.00054
Cl4 0.00090 -0.00146 0.00288
Cl5 -0.00173 -0.00017 0.00047
Cl6 -0.00075 0.00027 0.00029
Cl7 0.00082 -0.00161 0.00001
Cl8 -0.00066 -0.00029 0.00062
Cl9 0.00148 -0.00127 0.00106
Cl10 0.00002 0.00068 -0.00003
Cl11 0.00042 -0.00094 -0.00030
Cl12 0.00090 0.00091 0.00094
Cl13 -0.00345 -0.00310 0.00058
Cl14 0.00031 -0.00118 -0.00084
Cl15 -0.00013 -0.00043 -0.00222
Cl16 -0.00017 -0.00085 0.00000
Cl17 0.00078 -0.00633 0.00289
Cl18 -0.00157 -0.00431 -0.00122
Cl19 -0.00081 0.00103 0.00029
Cl20 0.00125 0.00024 -0.00095
Cl21 -0.00032 0.00164 0.00150
Cl22 0.00154 -0.00310 -0.00358
Cl23 0.00168 -0.00506 0.00193
Cl24 0.01022 0.04255 -0.00341
Cu1 0.00016 0.00084 -0.00072
Cu2 -0.00062 -0.00045 -0.00109
Cu3 -0.00146 -0.00078 -0.00218
Cu4 0.00208 -0.00165 0.00144
Ag1 0.00080 0.00042 0.00039
Ag2 -0.00244 -0.00082 -0.00416

Cl24 moved by 0.00002 0.00218 0.01484
Li1 -0.00044 -0.00054 0.00114
Li2 -0.00062 0.00097 0.00271
Li3 -0.00027 -0.00014 0.00018
Li4 0.00090 0.00014 -0.00269
Li5 -0.00040 0.00060 -0.00040
Na1 0.00009 -0.00020 -0.00115
Na2 0.00047 -0.00163 -0.00036
Na3 -0.00421 -0.00289 0.00635
Na4 0.00393 0.00255 0.00596
Na5 -0.00025 0.00001 -0.00099
Na6 -0.00017 -0.00006 0.00080
Na7 0.00034 0.00157 0.00007
Na8 0.00023 0.00053 -0.00129
Na9 0.00032 0.00057 0.00013
Na10 0.00072 -0.00028 -0.00038
Na11 -0.00043 0.00002 -0.00137
Na12 -0.00584 -0.00496 0.00720
Na13 -0.00093 0.00180 0.00286
Cl1 -0.00371 0.00115 0.00110
Cl2 0.00015 -0.00016 -0.00031
Cl3 0.00033 0.00044 -0.00105
Cl4 0.00130 -0.00290 0.00239
Cl5 -0.00152 0.00047 0.00064
Cl6 -0.00039 0.00007 0.00155
Cl7 -0.00007 -0.00114 0.00065
Cl8 -0.00055 -0.00022 0.00054
Cl9 0.00129 -0.00110 0.00175
Cl10 -0.00101 -0.00005 -0.00030
Cl11 0.00019 -0.00041 -0.00033
Cl12 0.00313 -0.00264 -0.00039
Cl13 0.00236 0.00202 -0.00126
Cl14 0.00013 0.00028 -0.00136
Cl15 -0.00283 -0.00094 -0.00145
Cl16 -0.00020 -0.00099 -0.00003
Cl17 0.00091 -0.00071 0.00022
Cl18 -0.00155 0.00173 0.00375
Cl19 -0.00032 -0.00079 0.00655
Cl20 0.00129 0.00079 -0.00030
Cl21 -0.00117 -0.00180 0.00585
Cl22 -0.00296 0.00721 0.00714
Cl23 0.00126 -0.00079 -0.00061
Cl24 0.00123 -0.00179 -0.04955
Cu1 0.00009 0.00109 -0.00084
Cu2 -0.00029 0.00020 -0.00418
Cu3 -0.00101 -0.00020 -0.00114
Cu4 0.00166 -0.00033 0.00311
Ag1 0.00047 0.00018 -0.00045
Ag2 0.00835 0.00330 0.00951

Cl24 moved by -0.00002 -0.00218 -0.01484
Li1 -0.00086 0.00024 -0.00030
Li2 0.00010 -0.00015 -0.00338
Li3 0.00052 0.00066 -0.00126
Li4 0.00036 0.00176 0.00074
Li5 -0.00011 0.00136 -0.00004
Na1 -0.00020 -0.00015 0.00121
Na2 -0.00018 -0.00060 -0.00016
Na3 0.00464 0.00402 -0.00564
Na4 -0.00348 -0.00254 -0.00803
Na5 0.00012 0.00017 0.00044
Na6 0.00047 -0.00039 -0.00025
Na7 0.00115 0.00126 -0.00145
Na8 0.00042 0.00045 0.00015
Na9 0.00034 0.00044 0.00115
Na10 -0.00005 0.00021 0.00020
Na11 -0.00025 -0.00039 0.00113
Na12 0.00487 0.00559 -0.00781
Na13 0.00096 -0.00139 -0.00227
Cl1 0.00259 0.00016 0.00031
Cl2 0.00010 -0.00080 0.00072
Cl3 -0.00208 -0.00104 0.00089
Cl4 -0.00368 0.00065 0.00002
Cl5 -0.00200 0.00058 0.00037
Cl6 -0.00105 -0.00048 -0.00034
Cl7 0.00071 -0.00166 -0.00080
Cl8 -0.00034 0.00024 -0.00006
Cl9 0.00115 -0.00129 0.00048
Cl10 0.00055 0.00032 0.00005
Cl11 0.00010 -0.00028 -0.00060
Cl12 -0.00375 0.00359 0.00032
Cl13 -0.00275 -0.00345 0.00248
Cl14 0.00039 -0.00054 -0.00035
Cl15 0.00120 -0.00163 -0.00183
Cl16 0.00014 -0.00028 -0.00066
Cl17 0.00085 0.00162 0.00192
Cl18 -0.00140 -0.00437 -0.00100
Cl19 -0.00090 0.00088 -0.00610
Cl20 0.00125 0.00090 -0.00184
Cl21 -0.00033 0.00389 -0.00417
Cl22 0.00324 -0.00607 -0.00518
Cl23 0.00127 0.00018 0.00133
Cl24 0.00074 0.00268 0.05031
Cu1 0.00052 -0.00003 0.00060
Cu2 0.00011 -0.00031 0.00027
Cu3 -0.00079 -0.00173 -0.00148
Cu4 0.00233 -0.00096 0.00022
Ag1 0.00062 0.00083 0.00038
Ag2 -0.00752 -0.00215 -0.01073

Cu1 moved by 0.01500 0.00000 0.00000
Li1 0.00050 0.00022 0.00110
Li2 -0.00214 -0.00047 -0.00077
Li3 -0.00190 0.00066 -0.00107
Li4 0.00180 -0.00005 -0.00137
Li5 0.00097 0.00003 -0.00052
Na1 -0.00200 0.00053 0.00074
Na2 -0.00187 -0.00199 -0.00078
Na3 0.00178 -0.00017 0.00143
Na4 -0.00125 0.00043 -0.00001
Na5 0.00018 0.00021 -0.00030
Na6 0.00050 -0.00035 0.00019
Na7 0.00243 0.00132 -0.00174
Na8 0.00206 0.00182 -0.00065
Na9 0.00209 -0.00042 0.00146
Na10 0.00225 0.00105 0.00029
Na11 0.00157 -0.00075 -0.00138
Na12 -0.00096 0.00059 -0.00056
Na13 0.00034 0.00029 0.00036
Cl1 -0.00060 0.00031 0.00116
Cl2 0.00081 -0.00012 0.00010
Cl3 -0.00074 0.00000 0.00040
Cl4 0.02890 0.02050 -0.03165
Cl5 -0.00262 0.00318 0.00158
Cl6 0.00014 -0.00032 0.00050
Cl7 -0.00013 -0.00378 -0.00175
Cl8 0.00011 0.00027 0.00002
Cl9 0.00038 -0.00101 0.00092
Cl10 -0.00150 -0.00034 0.00038
Cl11 -0.00074 -0.00009 -0.00040
Cl12 -0.00070 0.00038 0.00012
Cl13 -0.00072 -0.00059 0.00053
Cl14 -0.00059 -0.00027 -0.00065
Cl15 -0.00139 -0.00125 -0.00169
Cl16 -0.00234 -0.00068 -0.00027
Cl17 0.00043 -0.00050 -0.00103
Cl18 -0.00104 -0.00143 0.00101
Cl19 -0.00081 0.00110 0.00174
Cl20 0.03615 0.02926 -0.02862
Cl21 -0.00092 0.00048 0.00116
Cl22 0.00108 0.00063 0.00077
Cl23 0.00135 -0.00076 0.00029
Cl24 0.00160 0.00060 0.00024
Cu1 -0.06399 -0.05051 0.06146
Cu2 -0.00277 0.00151 -0.00308
Cu3 -0.00036 -0.00076 -0.00152
Cu4 0.00248 -0.00048 0.00145
Ag1 0.00181 0.00117 0.00140
Ag2 0.00040 0.00056 -0.00104

Cu1 moved by -0.01500 0.00000 0.00000
Li1 -0.00179 -0.00052 -0.00025
Li2 0.00163 0.00122 0.00007
Li3 0.00215 -0.00014 0.00000
Li4 -0.00051 0.00193 -0.00059
Li5 -0.00149 0.00194 0.00009
Na1 0.00190 -0.00091 -0.00069
Na2 0.00219 -0.00022 0.00028
Na3 -0.00154 0.00109 -0.00057
Na4 0.00210 -0.00017 -0.00152
Na5 -0.00031 -0.00004 -0.00025
Na6 -0.00020 -0.00010 0.00036
Na7 -0.00094 0.00147 0.00036
Na8 -0.00142 -0.00085 -0.00046
Na9 -0.00146 0.00144 -0.00018
Na10 -0.00159 -0.00112 -0.00049
Na11 -0.00224 0.00042 0.00112
Na12 0.00023 0.00029 -0.00021
Na13 -0.00034 0.00015 0.00021
Cl1 -0.00050 0.00101 0.00029
Cl2 -0.00057 -0.00084 0.00033
Cl3 -0.00103 -0.00062 -0.00057
Cl4 -0.03175 -0.02387 0.03570
Cl5 -0.00088 -0.00217 -0.00062
Cl6 -0.00157 -0.00006 0.00071
Cl7 0.00083 0.00103 0.00164
Cl8 -0.00101 -0.00025 0.00046
Cl9 0.00206 -0.00137 0.00131
Cl10 0.00106 0.00064 -0.00058
Cl11 0.00105 -0.00061 -0.00054
Cl12 0.00006 0.00061 -0.00018
Cl13 0.00030 -0.00085 0.00071
Cl14 0.00111 0.00000 -0.00107
Cl15 -0.00027 -0.00132 -0.00160
Cl16 0.00228 -0.00060 -0.00042
Cl17 0.00130 0.00141 0.00311
Cl18 -0.00192 -0.00115 0.00177
Cl19 -0.00049 -0.00096 -0.00111
Cl20 -0.03252 -0.02589 0.02484
Cl21 -0.00058 0.00170 0.00042
Cl22 -0.00074 0.00035 0.00109
Cl23 0.00118 0.00012 0.00043
Cl24 0.00056 0.00032 0.00072
Cu1 0.06402 0.05099 -0.06168
Cu2 0.00256 -0.00164 -0.00086
Cu3 -0.00144 -0.00118 -0.00111
Cu4 0.00152 -0.00080 0.00187
Ag1 -0.00074 -0.00018 -0.00151
Ag2 -0.00024 0.00034 -0.00087

Cu1 moved by 0.00001 0.01500 0.00000
Li1 -0.00037 -0.00032 0.00094
Li2 -0.00106 -0.00051 -0.00079
Li3 0.00082 0.00121 0.00128
Li4 -0.00026 0.00300 -0.00062
Li5 -0.00162 0.00306 0.00028
Na1 0.00038 0.00252 -0.00110
Na2 -0.00065 -0.00211 -0.00121
Na3 -0.00056 -0.00047 -0.00049
Na4 0.00087 0.00232 -0.00183
Na5 0.00009 0.00079 -0.00030
Na6 0.00014 -0.00021 0.00036
Na7 0.00060 -0.00067 0.00016
Na8 0.00140 0.00077 -0.00030
Na9 -0.00061 -0.00025 -0.00054
Na10 0.00146 0.00053 0.00049
Na11 -0.00036 -0.00246 0.00035
Na12 -0.00026 0.00102 -0.00043
Na13 0.00000 0.00082 0.00021
Cl1 -0.00073 0.00021 0.00095
Cl2 0.00036 0.00034 -0.00045
Cl3 -0.00083 -0.00144 -0.00061
Cl4 0.02054 0.02469 -0.02880
Cl5 0.00042 -0.00226 -0.00030
Cl6 -0.00098 -0.00076 0.00084
Cl7 0.00003 -0.00102 0.00052
Cl8 -0.00014 -0.00040 0.00091
Cl9 0.00180 -0.00204 0.00151
Cl10 -0.00002 -0.00009 -0.00050
Cl11 -0.00053 0.00004 -0.00016
Cl12 -0.00032 0.00008 0.00008
Cl13 -0.00038 -0.00029 0.00040
Cl14 0.00059 -0.00023 -0.00125
Cl15 -0.00068 -0.00177 -0.00135
Cl16 -0.00026 0.00055 -0.00050
Cl17 0.00022 0.00138 0.00030
Cl18 -0.00205 -0.00302 0.00146
Cl19 -0.00071 -0.00111 -0.00028
Cl20 0.02953 0.03286 -0.02759
Cl21 -0.00073 0.00020 0.00076
Cl22 0.00043 0.00138 0.00046
Cl23 0.00118 -0.00057 0.00029
Cl24 0.00134 0.00016 0.00109
Cu1 -0.05075 -0.05865 0.05544
Cu2 0.00066 0.00232 0.00045
Cu3 -0.00065 -0.00059 -0.00142
Cu4 0.00203 -0.00005 0.00148
Ag1 0.00077 0.00031 0.00060
Ag2 -0.00013 0.00072 -0.00082

Cu1 moved by -0.00001 -0.01500 0.00000
Li1 -0.00093 0.00002 -0.00010
Li2 0.00055 0.00127 0.00009
Li3 -0.00054 -0.00069 -0.00233
Li4 0.00155 -0.00113 -0.00134
Li5 0.00108 -0.00107 -0.00070
Na1 -0.00047 -0.00289 0.00113
Na2 0.00096 -0.00010 0.00072
Na3 0.00078 0.00141 0.00134
Na4 -0.00001 -0.00208 0.00031
Na5 -0.00022 -0.00061 -0.00026
Na6 0.00016 -0.00025 0.00019
Na7 0.00089 0.00345 -0.00153
Na8 -0.00075 0.00022 -0.00082
Na9 0.00125 0.00125 0.00181
Na10 -0.00081 -0.00062 -0.00069
Na11 -0.00031 0.00214 -0.00060
Na12 -0.00047 -0.00015 -0.00033
Na13 0.00000 -0.00038 0.00036
Cl1 -0.00037 0.00110 0.00050
Cl2 -0.00011 -0.00130 0.00087
Cl3 -0.00093 0.00081 0.00042
Cl4 -0.02390 -0.02720 0.03252
Cl5 -0.00392 0.00324 0.00131
Cl6 -0.00046 0.00032 0.00038
Cl7 0.00069 -0.00179 -0.00064
Cl8 -0.00076 0.00042 -0.00043
Cl9 0.00065 -0.00034 0.00073
Cl10 -0.00043 0.00037 0.00031
Cl11 0.00084 -0.00074 -0.00078
Cl12 -0.00032 0.00090 -0.00014
Cl13 -0.00004 -0.00116 0.00084
Cl14 -0.00006 -0.00003 -0.00048
Cl15 -0.00098 -0.00081 -0.00194
Cl16 0.00020 -0.00182 -0.00019
Cl17 0.00152 -0.00044 0.00181
Cl18 -0.00091 0.00044 0.00131
Cl19 -0.00058 0.00128 0.00086
Cl20 -0.02540 -0.03034 0.02398
Cl21 -0.00077 0.00199 0.00083
Cl22 -0.00010 -0.00041 0.00140
Cl23 0.00134 -0.00005 0.00043
Cl24 0.00082 0.00077 -0.00013
Cu1 0.05078 0.05949 -0.05520
Cu2 -0.00089 -0.00278 -0.00474
Cu3 -0.00115 -0.00135 -0.00121
Cu4 0.00197 -0.00124 0.00185
Ag1 0.00032 0.00069 -0.00069
Ag2 0.00029 0.00018 -0.00109

Cu1 moved by 0.00002 0.00218 0.01484
Li1 0.00059 0.00049 0.00212
Li2 -0.00060 -0.00028 0.00283
Li3 -0.00037 0.00198 0.00033
Li4 0.00048 0.00152 -0.00123
Li5 -0.00065 0.00159 -0.00038
Na1 0.00052 -0.00053 -0.00077
Na2 -0.00054 -0.00191 0.00200
Na3 0.00103 -0.00058 -0.00007
Na4 0.00132 -0.00113 -0.00169
Na5 0.00010 0.00031 -0.00007
Na6 0.00015 -0.00030 0.00092
Na7 -0.00071 0.00213 0.00002
Na8 0.00035 0.00076 -0.00314
Na9 0.00101 -0.00075 -0.00028
Na10 0.00056 0.00034 -0.00194
Na11 -0.00113 0.00004 0.00008
Na12 -0.00047 0.00044 0.00019
Na13 0.00001 0.00026 0.00036
Cl1 -0.00048 0.00033 -0.00038
Cl2 0.00100 -0.00053 -0.00193
Cl3 -0.00081 -0.00041 -0.00042
Cl4 -0.02850 -0.02528 0.04141
Cl5 -0.00080 -0.00003 0.00145
Cl6 -0.00094 -0.00071 0.00175
Cl7 0.00064 -0.00271 -0.00181
Cl8 -0.00062 0.00064 -0.00018
Cl9 0.00151 -0.00136 0.00159
Cl10 -0.00071 -0.00045 -0.00002
Cl11 -0.00022 0.00005 -0.00092
Cl12 -0.00025 0.00059 -0.00044
Cl13 -0.00045 -0.00048 -0.00012
Cl14 0.00009 -0.00039 -0.00101
Cl15 -0.00014 -0.00096 -0.00134
Cl16 0.00017 -0.00059 0.00085
Cl17 -0.00058 -0.00020 -0.00091
Cl18 -0.00169 -0.00178 0.00210
Cl19 -0.00038 0.00045 0.00062
Cl20 -0.02448 -0.02320 0.02768
Cl21 -0.00058 0.00105 0.00040
Cl22 0.00066 0.00047 0.00013
Cl23 0.00118 -0.00082 -0.00054
Cl24 0.00057 0.00102 -0.00024
Cu1 0.05400 0.04702 -0.07059
Cu2 -0.00213 0.00363 -0.00011
Cu3 -0.00088 -0.00111 -0.00078
Cu4 0.00163 -0.00075 0.00214
Ag1 0.00162 0.00145 0.00244
Ag2 -0.00003 0.00065 -0.00016

Cu1 moved by -0.00002 -0.00218 -0.01484
Li1 -0.00187 -0.00078 -0.00126
Li2 0.00007 0.00101 -0.00351
Li3 0.00061 -0.00144 -0.00141
Li4 0.00080 0.00038 -0.00072
Li5 0.00014 0.00037 -0.00004
Na1 -0.00062 0.00015 0.00082
Na2 0.00086 -0.00029 -0.00252
Na3 -0.00081 0.00149 0.00090
Na4 -0.00046 0.00140 0.00015
Na5 -0.00022 -0.00013 -0.00049
Na6 0.00015 -0.00014 -0.00037
Na7 0.00221 0.00066 -0.00142
Na8 0.00029 0.00022 0.00204
Na9 -0.00036 0.00178 0.00157
Na10 0.00011 -0.00041 0.00173
Na11 0.00046 -0.00038 -0.00032
Na12 -0.00027 0.00043 -0.00095
Na13 0.00000 0.00019 0.00021
Cl1 -0.00062 0.00098 0.00184
Cl2 -0.00075 -0.00044 0.00237
Cl3 -0.00095 -0.00021 0.00025
Cl4 0.02446 0.02139 -0.03750
Cl5 -0.00270 0.00108 -0.00046
Cl6 -0.00049 0.00031 -0.00055
Cl7 0.00000 -0.00011 0.00171
Cl8 -0.00027 -0.00063 0.00066
Cl9 0.00093 -0.00102 0.00064
Cl10 0.00028 0.00075 -0.00019
Cl11 0.00053 -0.00076 -0.00002
Cl12 -0.00039 0.00039 0.00038
Cl13 0.00002 -0.00096 0.00136
Cl14 0.00042 0.00012 -0.00071
Cl15 -0.00152 -0.00162 -0.00195
Cl16 -0.00023 -0.00068 -0.00153
Cl17 0.00233 0.00115 0.00297
Cl18 -0.00126 -0.00082 0.00068
Cl19 -0.00091 -0.00034 -0.00005
Cl20 0.02815 0.02601 -0.03012
Cl21 -0.00092 0.00112 0.00118
Cl22 -0.00032 0.00052 0.00169
Cl23 0.00135 0.00017 0.00127
Cl24 0.00159 -0.00009 0.00121
Cu1 -0.05285 -0.04508 0.06948
Cu2 0.00199 -0.00418 -0.00408
Cu3 -0.00092 -0.00083 -0.00185
Cu4 0.00238 -0.00054 0.00117
Ag1 -0.00055 -0.00047 -0.00255
Ag2 0.00019 0.00024 -0.00175

Cu2 moved by 0.01500 0.00000 0.00000
Li1 0.00003 0.00041 0.00012
Li2 -0.00200 0.00023 -0.00178
Li3 -0.00059 0.00027 -0.00056
Li4 0.00257 -0.00154 -0.00169
Li5 0.00054 0.00129 -0.00100
Na1 -0.00176 0.00101 -0.00002
Na2 -0.00228 -0.00051 0.00062
Na3 0.00135 0.00162 0.00190
Na4 -0.00243 -0.00085 -0.00130
Na5 0.00152 0.00056 0.00085
Na6 0.00053 -0.00037 0.00065
Na7 0.00111 0.00149 -0.00082
Na8 0.00375 0.00037 -0.00280
Na9 0.00162 -0.00085 -0.00007
Na10 0.00072 0.00009 -0.00021
Na11 0.00348 0.00245 -0.00076
Na12 -0.00121 0.00013 -0.00002
Na13 0.00037 -0.00019 0.00052
Cl1 -0.00018 0.00064 0.00016
Cl2 0.00094 -0.00054 -0.00046
Cl3 -0.00082 -0.00021 0.00020
Cl4 -0.00017 -0.00119 0.00142
Cl5 -0.00154 0.00015 0.00105
Cl6 0.00604 0.00961 -0.00255
Cl7 0.01211 -0.01104 0.00290
Cl8 -0.00018 0.00024 -0.00042
Cl9 0.00020 -0.00119 0.00123
Cl10 -0.00343 -0.00008 0.00018
Cl11 -0.00092 -0.00030 -0.00067
Cl12 -0.00074 0.00064 -0.00015
Cl13 -0.00096 -0.00096 0.00079
Cl14 -0.00002 -0.00019 -0.00078
Cl15 -0.00204 -0.00105 -0.00171
Cl16 -0.00149 -0.00111 0.00012
Cl17 0.00110 0.00004 0.00154
Cl18 -0.00079 -0.00038 0.00128
Cl19 0.01742 -0.00415 0.01507
Cl20 0.00226 0.00082 -0.00093
Cl21 -0.00049 0.00183 0.00082
Cl22 0.00478 0.00255 -0.00855
Cl23 0.00135 -0.00050 0.00031
Cl24 0.00143 0.00099 0.00020
Cu1 -0.00236 0.00131 -0.00231
Cu2 -0.04465 -0.00062 -0.00372
Cu3 -0.00056 -0.00115 -0.00134
Cu4 0.00235 -0.00062 0.00176
Ag1 0.00224 0.00155 0.00219
Ag2 0.00183 -0.00067 -0.00133

Cu2 moved by -0.01500 0.00000 0.00000
Li1 -0.00134 -0.00071 0.00072
Li2 0.00150 0.00054 0.00110
Li3 0.00085 0.00025 -0.00052
Li4 -0.00129 0.00344 -0.00025
Li5 -0.00105 0.00068 0.00056
Na1 0.00164 -0.00136 0.00008
Na2 0.00257 -0.00172 -0.00114
Na3 -0.00115 -0.00070 -0.00107
Na4 0.00331 0.00109 -0.00025
Na5 -0.00164 -0.00038 -0.00139
Na6 -0.00022 -0.00009 -0.00011
Na7 0.00037 0.00133 -0.00056
Na8 -0.00316 0.00061 0.00168
Na9 -0.00096 0.00186 0.00135
Na10 -0.00005 -0.00016 0.00004
Na11 -0.00408 -0.00278 0.00051
Na12 0.00047 0.00075 -0.00074
Na13 -0.00037 0.00063 0.00004
Cl1 -0.00092 0.00067 0.00126
Cl2 -0.00070 -0.00043 0.00088
Cl3 -0.00095 -0.00040 -0.00037
Cl4 -0.00218 -0.00107 0.00098
Cl5 -0.00198 0.00090 -0.00005
Cl6 -0.00768 -0.01077 0.00403
Cl7 -0.01242 0.00938 -0.00333
Cl8 -0.00071 -0.00022 0.00090
Cl9 0.00224 -0.00119 0.00100
Cl10 0.00299 0.00036 -0.00038
Cl11 0.00121 -0.00039 -0.00026
Cl12 0.00009 0.00035 0.00009
Cl13 0.00054 -0.00048 0.00046
Cl14 0.00053 -0.00007 -0.00094
Cl15 0.00040 -0.00152 -0.00157
Cl16 0.00143 -0.00016 -0.00081
Cl17 0.00067 0.00090 0.00059
Cl18 -0.00216 -0.00222 0.00149
Cl19 -0.01736 0.00392 -0.01303
Cl20 0.00028 0.00087 -0.00122
Cl21 -0.00100 0.00033 0.00077
Cl22 -0.00441 -0.00145 0.00983
Cl23 0.00118 -0.00013 0.00042
Cl24 0.00072 -0.00006 0.00077
Cu1 0.00297 -0.00025 0.00207
Cu2 0.04426 0.00029 -0.00106
Cu3 -0.00123 -0.00078 -0.00130
Cu4 0.00164 -0.00068 0.00157
Ag1 -0.00116 -0.00054 -0.00227
Ag2 -0.00167 0.00158 -0.00058

Cu2 moved by 0.00001 0.01500 0.00000
Li1 -0.00065 0.00001 0.00035
Li2 -0.00042 -0.00001 -0.00062
Li3 0.00024 0.00093 -0.00080
Li4 0.00014 0.00051 -0.00121
Li5 0.00055 0.00217 -0.00142
Na1 -0.00120 0.00289 0.00010
Na2 0.00108 0.00121 -0.00222
Na3 0.00009 0.00000 0.00032
Na4 -0.00078 -0.00054 -0.00361
Na5 0.00168 0.00072 0.00174
Na6 0.00019 0.00034 0.00000
Na7 0.00070 0.00148 -0.00071
Na8 0.00118 -0.00289 0.00008
Na9 -0.00042 0.00269 0.00125
Na10 0.00055 0.00072 -0.00003
Na11 0.00092 -0.00030 -0.00009
Na12 -0.00046 0.00066 0.00005
Na13 0.00001 0.00025 0.00008
Cl1 -0.00078 0.00140 0.00042
Cl2 -0.00004 -0.00087 0.00119
Cl3 -0.00096 -0.00062 0.00065
Cl4 -0.00224 -0.00040 0.00294
Cl5 -0.00147 -0.00129 0.00058
Cl6 0.00589 0.01055 -0.00134
Cl7 -0.00689 0.00388 -0.00212
Cl8 -0.00060 -0.00187 -0.00009
Cl9 0.00039 -0.00203 0.00115
Cl10 -0.00020 0.00142 -0.00080
Cl11 0.00075 -0.00100 -0.00018
Cl12 -0.00034 0.00036 -0.00009
Cl13 -0.00030 -0.00050 0.00064
Cl14 0.00025 -0.00047 -0.00063
Cl15 -0.00135 -0.00097 -0.00128
Cl16 0.00045 -0.00061 -0.00092
Cl17 0.00059 0.00020 0.00064
Cl18 -0.00078 -0.00192 0.00204
Cl19 -0.00833 0.00190 -0.00531
Cl20 0.00232 0.00309 -0.00160
Cl21 -0.00008 0.00062 0.00024
Cl22 0.00516 0.00354 -0.00668
Cl23 0.00128 -0.00073 0.00049
Cl24 0.00113 0.00086 0.00068
Cu1 0.00186 0.00326 0.00362
Cu2 0.00026 -0.02624 0.01482
Cu3 -0.00107 -0.00033 -0.00110
Cu4 0.00207 -0.00072 0.00148
Ag1 -0.00057 -0.00113 -0.00192
Ag2 0.00020 -0.00022 -0.00082

Cu2 moved by -0.00001 -0.01500 0.00000
Li1 -0.00065 -0.00032 0.00048
Li2 -0.00009 0.00078 -0.00005
Li3 0.00002 -0.00042 -0.00028
Li4 0.00114 0.00140 -0.00074
Li5 -0.00106 -0.00020 0.00099
Na1 0.00106 -0.00322 -0.00004
Na2 -0.00081 -0.00339 0.00166
Na3 0.00012 0.00092 0.00051
Na4 0.00166 0.00078 0.00206
Na5 -0.00180 -0.00053 -0.00229
Na6 0.00011 -0.00079 0.00055
Na7 0.00078 0.00134 -0.00067
Na8 -0.00052 0.00387 -0.00123
Na9 0.00108 -0.00170 0.00003
Na10 0.00013 -0.00079 -0.00014
Na11 -0.00153 -0.00007 -0.00016
Na12 -0.00029 0.00022 -0.00081
Na13 0.00000 0.00018 0.00049
Cl1 -0.00032 -0.00009 0.00099
Cl2 0.00029 -0.00010 -0.00077
Cl3 -0.00080 0.00001 -0.00083
Cl4 -0.00013 -0.00188 -0.00049
Cl5 -0.00204 0.00233 0.00042
Cl6 -0.00828 -0.01211 0.00303
Cl7 0.00671 -0.00606 0.00183
Cl8 -0.00029 0.00189 0.00057
Cl9 0.00204 -0.00035 0.00108
Cl10 -0.00024 -0.00114 0.00059
Cl11 -0.00047 0.00031 -0.00075
Cl12 -0.00031 0.00063 0.00003
Cl13 -0.00012 -0.00094 0.00060
Cl14 0.00026 0.00021 -0.00109
Cl15 -0.00029 -0.00160 -0.00200
Cl16 -0.00052 -0.00066 0.00024
Cl17 0.00117 0.00074 0.00148
Cl18 -0.00217 -0.00067 0.00072
Cl19 0.00707 -0.00159 0.00578
Cl20 0.00027 -0.00136 -0.00054
Cl21 -0.00141 0.00152 0.00134
Cl22 -0.00482 -0.00268 0.00870
Cl23 0.00125 0.00009 0.00025
Cl24 0.00102 0.00007 0.00028
Cu1 -0.00129 -0.00183 -0.00352
Cu2 0.00124 0.02613 -0.01941
Cu3 -0.00073 -0.00160 -0.00154
Cu4 0.00193 -0.00057 0.00185
Ag1 0.00166 0.00213 0.00185
Ag2 -0.00003 0.00112 -0.00108

Cu2 moved by 0.00002 0.00218 0.01484
Li1 -0.00150 -0.00115 0.00163
Li2 0.00116 0.00093 0.00289
Li3 0.00008 0.00005 0.00017
Li4 0.00173 -0.00120 -0.00255
Li5 -0.00031 0.00096 -0.00002
Na1 0.00013 -0.00050 -0.00038
Na2 0.00142 -0.00376 -0.00071
Na3 0.00074 0.00146 0.00254
Na4 -0.00058 -0.00142 0.00218
Na5 -0.00024 0.00017 -0.00093
Na6 0.00013 -0.00038 0.00031
Na7 0.00053 0.00154 0.00005
Na8 -0.00067 0.00047 -0.00058
Na9 0.00024 0.00056 0.00033
Na10 0.00036 -0.00006 0.00002
Na11 -0.00114 0.00016 -0.00347
Na12 -0.00018 0.00093 -0.00023
Na13 -0.00004 0.00009 0.00100
Cl1 -0.00123 0.00027 0.00038
Cl2 -0.00070 0.00004 -0.00045
Cl3 -0.00089 -0.00027 -0.00054
Cl4 -0.00230 -0.00135 0.00327
Cl5 -0.00140 -0.00001 0.00019
Cl6 -0.00672 -0.00765 0.00465
Cl7 0.00555 -0.00594 0.00069
Cl8 -0.00054 0.00007 0.00063
Cl9 0.00124 -0.00105 0.00133
Cl10 0.00007 0.00007 0.00162
Cl11 0.00073 -0.00009 -0.00017
Cl12 -0.00030 0.00046 -0.00013
Cl13 0.00066 -0.00063 -0.00017
Cl14 0.00029 0.00005 -0.00124
Cl15 -0.00143 -0.00111 -0.00238
Cl16 -0.00039 -0.00117 -0.00036
Cl17 0.00071 0.00051 -0.00082
Cl18 -0.00145 -0.00027 0.00083
Cl19 0.01025 -0.00186 0.00804
Cl20 0.00238 0.00278 -0.00069
Cl21 -0.00068 0.00066 0.00164
Cl22 -0.00451 -0.00042 0.01187
Cl23 0.00134 0.00030 -0.00001
Cl24 0.00102 -0.00034 -0.00159
Cu1 -0.00058 0.00366 0.00216
Cu2 -0.00245 0.01277 -0.03100
Cu3 -0.00101 -0.00106 -0.00134
Cu4 0.00211 -0.00036 0.00230
Ag1 0.00082 0.00025 -0.00066
Ag2 -0.00240 0.00285 -0.00033

Cu2 moved by -0.00002 -0.00218 -0.01484
Li1 0.00019 0.00084 -0.00079
Li2 -0.00163 -0.00016 -0.00355
Li3 0.00019 0.00047 -0.00125
Li4 -0.00046 0.00311 0.00059
Li5 -0.00020 0.00100 -0.00040
Na1 -0.00024 0.00014 0.00043
Na2 -0.00112 0.00152 0.00019
Na3 -0.00054 -0.00055 -0.00172
Na4 0.00148 0.00161 -0.00366
Na5 0.00010 0.00002 0.00038
Na6 0.00017 -0.00007 0.00023
Na7 0.00094 0.00128 -0.00142
Na8 0.00126 0.00051 -0.00057
Na9 0.00042 0.00044 0.00095
Na10 0.00031 -0.00001 -0.00020
Na11 0.00045 -0.00054 0.00323
Na12 -0.00055 -0.00005 -0.00053
Na13 0.00005 0.00035 -0.00043
Cl1 0.00012 0.00103 0.00102
Cl2 0.00094 -0.00101 0.00087
Cl3 -0.00087 -0.00034 0.00036
Cl4 -0.00010 -0.00091 -0.00083
Cl5 -0.00211 0.00106 0.00080
Cl6 0.00532 0.00742 -0.00359
Cl7 -0.00487 0.00307 -0.00063
Cl8 -0.00035 -0.00005 -0.00014
Cl9 0.00120 -0.00134 0.00090
Cl10 -0.00050 0.00021 -0.00182
Cl11 -0.00044 -0.00060 -0.00076
Cl12 -0.00033 0.00052 0.00007
Cl13 -0.00107 -0.00081 0.00141
Cl14 0.00023 -0.00031 -0.00048
Cl15 -0.00020 -0.00146 -0.00090
Cl16 0.00033 -0.00010 -0.00032
Cl17 0.00104 0.00044 0.00293
Cl18 -0.00151 -0.00233 0.00194
Cl19 -0.01056 0.00180 -0.00682
Cl20 0.00018 -0.00105 -0.00147
Cl21 -0.00081 0.00148 -0.00005
Cl22 0.00578 0.00173 -0.01147
Cl23 0.00119 -0.00093 0.00074
Cl24 0.00112 0.00126 0.00255
Cu1 0.00117 -0.00221 -0.00210
Cu2 0.00042 -0.01350 0.02749
Cu3 -0.00079 -0.00087 -0.00129
Cu4 0.00188 -0.00093 0.00103
Ag1 0.00027 0.00075 0.00059
Ag2 0.00254 -0.00194 -0.00157

Cu3 moved by 0.01500 0.00000 0.00000
Li1 -0.00348 0.00140 -0.00012
Li2 0.00029 0.00081 -0.00050
Li3 0.00210 0.00096 0.00141
Li4 -0.00158 0.00055 -0.00216
Li5 0.00039 0.00075 0.00010
Na1 0.00124 0.00002 -0.00068
Na2 0.00195 0.00028 -0.00127
Na3 -0.00063 0.00068 0.00031
Na4 0.00085 -0.00010 -0.00085
Na5 0.00147 0.00085 0.00081
Na6 0.00253 -0.00131 -0.00090
Na7 0.00110 0.00157 -0.00071
Na8 0.00071 0.00059 -0.00071
Na9 0.00164 0.00027 0.00155
Na10 -0.00064 -0.00005 0.00011
Na11 -0.00165 -0.00060 0.00059
Na12 0.00218 -0.00136 0.00035
Na13 -0.00267 -0.00122 0.00021
Cl1 -0.00189 -0.00011 0.00066
Cl2 -0.00102 -0.00104 0.00032
Cl3 -0.00241 0.00039 -0.00010
Cl4 -0.00151 -0.00126 0.00124
Cl5 -0.00232 0.00059 0.00040
Cl6 -0.00133 -0.00008 0.00066
Cl7 -0.00034 -0.00141 -0.00030
Cl8 -0.00294 0.00015 0.00029
Cl9 0.00142 -0.00150 0.00021
Cl10 0.00030 0.00014 -0.00041
Cl11 0.01961 -0.02748 0.00228
Cl12 0.00283 0.00456 -0.00136
Cl13 0.00009 -0.00076 0.00124
Cl14 0.00103 0.00023 -0.00057
Cl15 -0.00077 -0.00151 -0.00033
Cl16 0.00014 -0.00055 -0.00072
Cl17 0.00116 -0.00063 0.00049
Cl18 -0.00122 -0.00103 0.00100
Cl19 -0.00038 0.00037 0.00053
Cl20 0.00125 0.00036 -0.00072
Cl21 0.02003 -0.02120 -0.01250
Cl22 0.00011 0.00048 0.00102
Cl23 0.00314 0.00168 0.00189
Cl24 0.00155 0.00102 0.00029
Cu1 0.00084 0.00078 -0.00014
Cu2 0.00024 -0.00023 -0.00204
Cu3 -0.04689 0.04193 0.00995
Cu4 0.00459 0.00057 -0.00080
Ag1 0.00128 0.00034 -0.00017
Ag2 -0.00240 0.00113 0.00010

Cu3 moved by -0.01500 0.00000 0.00000
Li1 0.00219 -0.00171 0.00098
Li2 -0.00078 -0.00004 -0.00017
Li3 -0.00185 -0.00045 -0.00249
Li4 0.00283 0.00136 0.00019
Li5 -0.00090 0.00121 -0.00052
Na1 -0.00136 -0.00035 0.00073
Na2 -0.00169 -0.00253 0.00075
Na3 0.00083 0.00024 0.00052
Na4 0.00003 0.00035 -0.00070
Na5 -0.00158 -0.00065 -0.00135
Na6 -0.00222 0.00084 0.00144
Na7 0.00038 0.00125 -0.00067
Na8 -0.00007 0.00039 -0.00044
Na9 -0.00098 0.00072 -0.00027
Na10 0.00131 -0.00003 -0.00028
Na11 0.00100 0.00023 -0.00085
Na12 -0.00292 0.00226 -0.00110
Na13 0.00268 0.00166 0.00036
Cl1 0.00078 0.00141 0.00076
Cl2 0.00127 0.00008 0.00009
Cl3 0.00064 -0.00100 -0.00007
Cl4 -0.00085 -0.00100 0.00117
Cl5 -0.00120 0.00046 0.00060
Cl6 -0.00012 -0.00033 0.00056
Cl7 0.00100 -0.00139 0.00016
Cl8 0.00205 -0.00013 0.00019
Cl9 0.00099 -0.00090 0.00198
Cl10 -0.00074 0.00013 0.00022
Cl11 -0.01890 0.02527 -0.00304
Cl12 -0.00326 -0.00316 0.00106
Cl13 -0.00051 -0.00069 -0.00001
Cl14 -0.00051 -0.00049 -0.00116
Cl15 -0.00087 -0.00106 -0.00294
Cl16 -0.00020 -0.00071 0.00004
Cl17 0.00059 0.00159 0.00163
Cl18 -0.00173 -0.00157 0.00179
Cl19 -0.00085 -0.00028 0.00007
Cl20 0.00131 0.00134 -0.00144
Cl21 -0.02204 0.02474 0.01490
Cl22 0.00022 0.00051 0.00082
Cl23 -0.00077 -0.00254 -0.00144
Cl24 0.00059 -0.00009 0.00067
Cu1 -0.00024 0.00028 -0.00010
Cu2 -0.00044 0.00011 -0.00187
Cu3 0.04514 -0.04390 -0.01300
Cu4 -0.00059 -0.00185 0.00411
Ag1 -0.00021 0.00068 0.00010
Ag2 0.00255 -0.00024 -0.00198

Cu3 moved by 0.00001 0.01500 0.00000
Li1 -0.00061 0.00167 0.00303
Li2 -0.00016 0.00118 -0.00047
Li3 0.00096 0.00027 0.00065
Li4 0.00124 0.00211 0.00066
Li5 -0.00011 0.00049 0.00015
Na1 -0.00090 -0.00134 0.00093
Na2 0.00131 -0.00055 -0.00072
Na3 0.00012 0.00115 0.00026
Na4 0.00046 0.00011 -0.00082
Na5 0.00106 0.00048 0.00061
Na6 -0.00061 -0.00258 0.00137
Na7 0.00064 0.00159 -0.00061
Na8 0.00043 0.00112 -0.00074
Na9 -0.00077 -0.00054 -0.00078
Na10 0.00021 -0.00064 -0.00001
Na11 0.00046 0.00196 -0.00140
Na12 -0.00093 -0.00085 -0.00159
Na13 -0.00122 -0.00123 -0.00051
Cl1 -0.00132 -0.00039 0.00071
Cl2 0.00013 -0.00086 -0.00005
Cl3 -0.00153 0.00037 -0.00012
Cl4 -0.00120 -0.00148 0.00134
Cl5 -0.00187 0.00088 0.00041
Cl6 -0.00053 -0.00066 0.00040
Cl7 0.00098 -0.00196 0.00042
Cl8 -0.00019 0.00126 0.00033
Cl9 0.00086 -0.00055 0.00053
Cl10 -0.00083 -0.00158 -0.00039
Cl11 -0.02323 0.03982 -0.00442
Cl12 0.00476 0.00273 -0.00253
Cl13 -0.00039 -0.00228 0.00006
Cl14 0.00072 0.00063 -0.00169
Cl15 -0.00087 -0.00156 -0.00059
Cl16 0.00013 -0.00104 0.00040
Cl17 0.00082 -0.00016 0.00073
Cl18 -0.00134 -0.00083 0.00035
Cl19 -0.00047 -0.00061 0.00026
Cl20 0.00086 0.00100 -0.00065
Cl21 -0.02827 0.03871 0.02173
Cl22 -0.00005 -0.00085 0.00097
Cl23 0.00412 0.00029 0.00136
Cl24 0.00165 0.00027 0.00129
Cu1 0.00051 0.00091 -0.00032
Cu2 -0.00029 0.00058 -0.00214
Cu3 0.04167 -0.08478 -0.01613
Cu4 0.00423 0.00043 -0.00046
Ag1 -0.00020 0.00243 0.00021
Ag2 -0.00040 0.00491 -0.00204

Cu3 moved by -0.00001 -0.01500 0.00000
Li1 -0.00068 -0.00198 -0.00218
Li2 -0.00033 -0.00041 -0.00020
Li3 -0.00071 0.00025 -0.00174
Li4 0.00002 -0.00021 -0.00262
Li5 -0.00040 0.00147 -0.00058
Na1 0.00078 0.00100 -0.00088
Na2 -0.00104 -0.00169 0.00020
Na3 0.00009 -0.00022 0.00058
Na4 0.00042 0.00013 -0.00073
Na5 -0.00117 -0.00029 -0.00115
Na6 0.00091 0.00211 -0.00082
Na7 0.00084 0.00123 -0.00077
Na8 0.00021 -0.00013 -0.00040
Na9 0.00142 0.00154 0.00206
Na10 0.00046 0.00057 -0.00016
Na11 -0.00111 -0.00232 0.00114
Na12 0.00019 0.00173 0.00083
Na13 0.00122 0.00166 0.00106
Cl1 0.00021 0.00169 0.00070
Cl2 0.00013 -0.00010 0.00047
Cl3 -0.00024 -0.00098 -0.00006
Cl4 -0.00116 -0.00079 0.00107
Cl5 -0.00165 0.00017 0.00059
Cl6 -0.00092 0.00026 0.00082
Cl7 -0.00032 -0.00085 -0.00056
Cl8 -0.00070 -0.00124 0.00015
Cl9 0.00158 -0.00184 0.00170
Cl10 0.00037 0.00184 0.00018
Cl11 0.02599 -0.04360 0.00377
Cl12 -0.00495 -0.00163 0.00215
Cl13 -0.00003 0.00082 0.00117
Cl14 -0.00021 -0.00089 -0.00004
Cl15 -0.00077 -0.00101 -0.00267
Cl16 -0.00019 -0.00023 -0.00108
Cl17 0.00094 0.00111 0.00139
Cl18 -0.00162 -0.00177 0.00244
Cl19 -0.00077 0.00069 0.00034
Cl20 0.00169 0.00070 -0.00150
Cl21 0.02471 -0.03471 -0.01871
Cl22 0.00039 0.00185 0.00087
Cl23 -0.00170 -0.00082 -0.00068
Cl24 0.00051 0.00066 -0.00032
Cu1 0.00009 0.00015 0.00008
Cu2 0.00008 -0.00069 -0.00176
Cu3 -0.04419 0.08386 0.01218
Cu4 -0.00022 -0.00172 0.00378
Ag1 0.00127 -0.00140 -0.00027
Ag2 0.00054 -0.00397 0.00014

Cu3 moved by 0.00002 0.00218 0.01484
Li1 -0.00263 0.00229 0.00049
Li2 -0.00025 0.00052 -0.00051
Li3 0.00173 0.00110 0.00218
Li4 0.00116 0.00258 0.00117
Li5 0.00016 0.00108 0.00127
Na1 -0.00131 -0.00080 0.00127
Na2 0.00107 -0.00016 -0.00222
Na3 -0.00002 0.00046 0.00077
Na4 0.00034 -0.00006 -0.00009
Na5 0.00003 0.00014 -0.00172
Na6 -0.00019 0.00082 -0.00039
Na7 0.00079 0.00161 -0.00038
Na8 0.00030 0.00055 -0.00016
Na9 0.00120 0.00004 0.00096
Na10 0.00010 -0.00033 0.00130
Na11 -0.00049 -0.00050 0.00004
Na12 -0.00024 -0.00157 -0.00259
Na13 -0.00054 -0.00121 0.00375
Cl1 0.00039 0.00146 0.00117
Cl2 -0.00096 -0.00129 0.00048
Cl3 -0.00138 0.00003 -0.00075
Cl4 -0.00126 -0.00121 0.00089
Cl5 -0.00195 0.00052 -0.00019
Cl6 -0.00035 -0.00049 0.00020
Cl7 0.00008 -0.00144 -0.00009
Cl8 -0.00041 0.00032 0.00125
Cl9 0.00062 -0.00132 0.00019
Cl10 -0.00072 -0.00015 0.00014
Cl11 -0.00813 0.01291 0.00093
Cl12 -0.00042 -0.00010 0.00167
Cl13 0.00006 -0.00027 0.00130
Cl14 0.00107 -0.00061 -0.00197
Cl15 -0.00089 -0.00111 -0.00267
Cl16 -0.00013 -0.00043 -0.00087
Cl17 0.00097 -0.00069 0.00002
Cl18 -0.00119 -0.00112 -0.00068
Cl19 -0.00058 -0.00028 -0.00020
Cl20 0.00147 0.00104 -0.00107
Cl21 -0.01193 0.01563 0.01162
Cl22 0.00048 -0.00048 0.00160
Cl23 0.00242 -0.00047 0.00226
Cl24 0.00089 0.00129 0.00064
Cu1 0.00012 0.00048 0.00041
Cu2 -0.00014 0.00025 -0.00204
Cu3 0.01716 -0.02769 -0.01873
Cu4 0.00076 -0.00189 0.00300
Ag1 0.00123 -0.00001 -0.00074
Ag2 0.00154 0.00054 -0.00292

Cu3 moved by -0.00002 -0.00218 -0.01484
Li1 0.00133 -0.00259 0.00035
Li2 -0.00024 0.00025 -0.00016
Li3 -0.00147 -0.00058 -0.00326
Li4 0.00008 -0.00065 -0.00314
Li5 -0.00065 0.00088 -0.00167
Na1 0.00120 0.00046 -0.00123
Na2 -0.00078 -0.00207 0.00170
Na3 0.00023 0.00046 0.00007
Na4 0.00054 0.00030 -0.00146
Na5 -0.00014 0.00005 0.00116
Na6 0.00049 -0.00127 0.00094
Na7 0.00069 0.00121 -0.00100
Na8 0.00034 0.00043 -0.00098
Na9 -0.00053 0.00095 0.00032
Na10 0.00056 0.00026 -0.00145
Na11 -0.00017 0.00013 -0.00029
Na12 -0.00048 0.00244 0.00184
Na13 0.00055 0.00167 -0.00322
Cl1 -0.00149 -0.00015 0.00025
Cl2 0.00121 0.00033 -0.00007
Cl3 -0.00038 -0.00064 0.00057
Cl4 -0.00110 -0.00106 0.00152
Cl5 -0.00158 0.00053 0.00118
Cl6 -0.00110 0.00008 0.00103
Cl7 0.00057 -0.00137 -0.00005
Cl8 -0.00049 -0.00030 -0.00076
Cl9 0.00181 -0.00109 0.00201
Cl10 0.00029 0.00043 -0.00034
Cl11 0.00831 -0.01333 -0.00155
Cl12 -0.00012 0.00118 -0.00170
Cl13 -0.00047 -0.00117 -0.00006
Cl14 -0.00055 0.00035 0.00023
Cl15 -0.00076 -0.00147 -0.00062
Cl16 0.00006 -0.00083 0.00018
Cl17 0.00078 0.00164 0.00210
Cl18 -0.00175 -0.00148 0.00346
Cl19 -0.00065 0.00036 0.00079
Cl20 0.00109 0.00066 -0.00108
Cl21 0.00978 -0.01259 -0.00973
Cl22 -0.00014 0.00147 0.00025
Cl23 -0.00030 -0.00034 -0.00186
Cl24 0.00125 -0.00036 0.00032
Cu1 0.00047 0.00058 -0.00064
Cu2 -0.00005 -0.00037 -0.00187
Cu3 -0.01788 0.02471 0.01585
Cu4 0.00323 0.00059 0.00034
Ag1 -0.00015 0.00102 0.00067
Ag2 -0.00138 0.00033 0.00103

Cu4 moved by 0.01500 0.00000 0.00000
Li1 -0.00006 -0.00038 0.00067
Li2 0.00133 0.00112 -0.00056
Li3 0.00210 -0.00178 -0.00092
Li4 0.00133 0.00107 -0.00090
Li5 -0.00311 0.00154 -0.00167
Na1 0.00043 -0.00012 -0.00038
Na2 0.00056 -0.00104 -0.00006
Na3 0.00143 -0.00042 0.00074
Na4 0.00232 0.00082 -0.00233
Na5 -0.00221 -0.00083 -0.00039
Na6 -0.00238 0.00012 0.00159
Na7 -0.00029 0.00126 -0.00066
Na8 -0.00114 -0.00025 -0.00008
Na9 -0.00041 0.00060 0.00042
Na10 0.00072 -0.00003 -0.00024
Na11 0.00005 -0.00015 -0.00023
Na12 0.00223 -0.00006 0.00139
Na13 0.00247 0.00155 0.00112
Cl1 0.02565 0.02059 0.02572
Cl2 0.00029 -0.00016 -0.00016
Cl3 -0.00007 -0.00122 -0.00166
Cl4 -0.00121 -0.00142 0.00176
Cl5 -0.00136 0.00124 0.00147
Cl6 -0.00059 -0.00029 0.00069
Cl7 0.00051 -0.00157 -0.00025
Cl8 0.00010 0.00022 -0.00035
Cl9 0.00151 -0.00183 0.00114
Cl10 0.00028 0.00069 -0.00013
Cl11 0.00023 -0.00156 -0.00011
Cl12 0.00144 0.00126 -0.00360
Cl13 0.00018 -0.00017 0.00095
Cl14 0.00096 -0.00055 -0.00115
Cl15 0.02177 0.00051 0.02704
Cl16 0.00013 -0.00022 -0.00048
Cl17 0.00028 0.00051 0.00098
Cl18 -0.00265 -0.00136 0.00187
Cl19 -0.00131 0.00023 0.00024
Cl20 0.00098 0.00082 -0.00093
Cl21 -0.00215 0.00125 0.00156
Cl22 -0.00055 0.00045 0.00076
Cl23 -0.00020 -0.00047 -0.00029
Cl24 -0.00141 0.00038 0.00016
Cu1 0.00078 0.00056 -0.00051
Cu2 0.00025 0.00001 -0.00185
Cu3 0.00168 0.00125 -0.00289
Cu4 -0.05111 -0.02281 -0.04667
Ag1 -0.00158 0.00173 0.00042
Ag2 0.00178 -0.00108 -0.00130

Cu4 moved by -0.01500 0.00000 0.00000
Li1 -0.00125 0.00008 0.00017
Li2 -0.00183 -0.00036 -0.00009
Li3 -0.00183 0.00228 -0.00017
Li4 -0.00004 0.00085 -0.00103
Li5 0.00258 0.00044 0.00123
Na1 -0.00056 -0.00023 0.00043
Na2 -0.00027 -0.00119 -0.00045
Na3 -0.00121 0.00133 0.00008
Na4 -0.00141 -0.00058 0.00075
Na5 0.00209 0.00102 -0.00016
Na6 0.00268 -0.00058 -0.00104
Na7 0.00176 0.00157 -0.00073
Na8 0.00176 0.00121 -0.00106
Na9 0.00107 0.00040 0.00087
Na10 -0.00005 -0.00004 0.00007
Na11 -0.00072 -0.00022 -0.00001
Na12 -0.00296 0.00095 -0.00213
Na13 -0.00246 -0.00111 -0.00058
Cl1 -0.02597 -0.01804 -0.02279
Cl2 -0.00004 -0.00078 0.00056
Cl3 -0.00161 0.00038 0.00133
Cl4 -0.00117 -0.00086 0.00066
Cl5 -0.00216 -0.00019 -0.00046
Cl6 -0.00084 -0.00012 0.00054
Cl7 0.00014 -0.00122 0.00011
Cl8 -0.00099 -0.00020 0.00083
Cl9 0.00093 -0.00056 0.00109
Cl10 -0.00073 -0.00041 -0.00008
Cl11 0.00005 0.00089 -0.00083
Cl12 -0.00228 -0.00046 0.00396
Cl13 -0.00058 -0.00129 0.00027
Cl14 -0.00045 0.00028 -0.00056
Cl15 -0.02398 -0.00317 -0.03205
Cl16 -0.00019 -0.00104 -0.00021
Cl17 0.00147 0.00043 0.00114
Cl18 -0.00032 -0.00124 0.00091
Cl19 0.00006 -0.00015 0.00034
Cl20 0.00157 0.00088 -0.00122
Cl21 0.00066 0.00090 0.00002
Cl22 0.00090 0.00054 0.00109
Cl23 0.00272 -0.00015 0.00102
Cl24 0.00356 0.00053 0.00081
Cu1 -0.00018 0.00050 0.00026
Cu2 -0.00046 -0.00013 -0.00206
Cu3 -0.00350 -0.00320 0.00027
Cu4 0.05497 0.02081 0.04998
Ag1 0.00269 -0.00075 -0.00049
Ag2 -0.00164 0.00200 -0.00059

Cu4 moved by 0.00001 0.01500 0.00000
Li1 -0.00097 0.00119 0.00029
Li2 0.00123 0.00185 -0.00111
Li3 -0.00150 0.00326 -0.00020
Li4 0.00006 0.00026 -0.00137
Li5 0.00179 0.00129 0.00209
Na1 -0.00007 -0.00028 0.00026
Na2 0.00025 -0.00043 -0.00051
Na3 -0.00064 0.00073 -0.00002
Na4 -0.00041 -0.00178 0.00035
Na5 -0.00133 -0.00153 0.00013
Na6 0.00073 0.00288 -0.00151
Na7 0.00086 0.00285 -0.00121
Na8 0.00042 0.00061 -0.00104
Na9 0.00046 0.00090 0.00061
Na10 0.00031 0.00035 0.00007
Na11 -0.00030 0.00017 -0.00010
Na12 -0.00045 -0.00215 -0.00196
Na13 0.00031 -0.00038 0.00143
Cl1 0.01348 0.01456 0.01533
Cl2 -0.00016 -0.00256 0.00078
Cl3 -0.00080 0.00020 -0.00093
Cl4 -0.00134 -0.00109 0.00143
Cl5 -0.00189 -0.00084 -0.00046
Cl6 -0.00086 0.00039 -0.00034
Cl7 0.00030 -0.00178 -0.00017
Cl8 -0.00016 0.00020 0.00104
Cl9 0.00113 -0.00051 0.00142
Cl10 0.00031 0.00055 -0.00014
Cl11 0.00027 -0.00139 -0.00016
Cl12 -0.00145 0.00146 -0.00054
Cl13 0.00040 -0.00109 0.00034
Cl14 -0.00054 -0.00128 -0.00114
Cl15 0.00814 0.00233 0.01175
Cl16 0.00007 -0.00113 -0.00008
Cl17 0.00097 -0.00024 0.00117
Cl18 -0.00040 -0.00114 0.00067
Cl19 -0.00045 0.00017 0.00029
Cl20 0.00136 0.00054 -0.00111
Cl21 -0.00167 0.00172 0.00147
Cl22 -0.00033 -0.00004 0.00066
Cl23 0.00171 -0.00089 0.00081
Cl24 0.00075 0.00147 0.00065
Cu1 0.00046 0.00113 -0.00032
Cu2 -0.00007 -0.00013 -0.00165
Cu3 0.00032 0.00011 -0.00273
Cu4 -0.02040 -0.02226 -0.02473
Ag1 -0.00018 0.00296 0.00127
Ag2 0.00033 -0.00121 -0.00081

Cu4 moved by -0.00001 -0.01500 0.00000
Li1 -0.00035 -0.00148 0.00054
Li2 -0.00173 -0.00109 0.00046
Li3 0.00176 -0.00275 -0.00088
Li4 0.00123 0.00165 -0.00058
Li5 -0.00230 0.00068 -0.00252
Na1 -0.00005 -0.00008 -0.00021
Na2 0.00004 -0.00180 0.00000
Na3 0.00083 0.00018 0.00083
Na4 0.00130 0.00203 -0.00190
Na5 0.00121 0.00172 -0.00071
Na6 -0.00043 -0.00337 0.00208
Na7 0.00063 -0.00001 -0.00018
Na8 0.00021 0.00036 -0.00011
Na9 0.00020 0.00010 0.00068
Na10 0.00036 -0.00042 -0.00024
Na11 -0.00037 -0.00054 -0.00014
Na12 -0.00030 0.00304 0.00120
Na13 -0.00030 0.00083 -0.00086
Cl1 -0.01384 -0.01283 -0.01308
Cl2 0.00041 0.00161 -0.00037
Cl3 -0.00066 -0.00109 0.00067
Cl4 -0.00103 -0.00118 0.00097
Cl5 -0.00163 0.00189 0.00147
Cl6 -0.00057 -0.00079 0.00157
Cl7 0.00036 -0.00102 0.00003
Cl8 -0.00073 -0.00018 -0.00056
Cl9 0.00130 -0.00188 0.00081
Cl10 -0.00076 -0.00027 -0.00006
Cl11 0.00003 0.00067 -0.00077
Cl12 0.00074 -0.00043 0.00054
Cl13 -0.00082 -0.00039 0.00086
Cl14 0.00106 0.00100 -0.00057
Cl15 -0.00966 -0.00451 -0.01479
Cl16 -0.00013 -0.00014 -0.00060
Cl17 0.00079 0.00118 0.00095
Cl18 -0.00256 -0.00145 0.00210
Cl19 -0.00080 -0.00009 0.00029
Cl20 0.00119 0.00115 -0.00103
Cl21 0.00017 0.00045 0.00013
Cl22 0.00069 0.00103 0.00120
Cl23 0.00082 0.00025 -0.00008
Cl24 0.00141 -0.00054 0.00031
Cu1 0.00014 -0.00006 0.00007
Cu2 -0.00013 0.00002 -0.00225
Cu3 -0.00210 -0.00203 0.00008
Cu4 0.02328 0.02046 0.02702
Ag1 0.00130 -0.00197 -0.00132
Ag2 -0.00018 0.00210 -0.00108

Cu4 moved by 0.00002 0.00218 0.01484
Li1 -0.00076 0.00013 -0.00013
Li2 0.00074 0.00140 -0.00180
Li3 -0.00074 0.00152 -0.00075
Li4 0.00129 0.00137 0.00085
Li5 -0.00028 0.00386 0.00111
Na1 -0.00024 -0.00014 0.00078
Na2 0.00008 -0.00114 -0.00023
Na3 0.00130 -0.00113 -0.00039
Na4 -0.00078 -0.00030 -0.00022
Na5 0.00023 -0.00004 0.00261
Na6 0.00134 -0.00108 -0.00103
Na7 0.00087 0.00139 -0.00135
Na8 -0.00047 -0.00061 0.00173
Na9 0.00033 0.00051 0.00136
Na10 0.00046 0.00012 0.00005
Na11 -0.00042 -0.00025 0.00056
Na12 0.00003 -0.00092 -0.00141
Na13 0.00078 0.00095 -0.00243
Cl1 0.03025 0.02698 0.03532
Cl2 0.00001 -0.00144 0.00084
Cl3 -0.00295 0.00007 0.00036
Cl4 -0.00078 -0.00075 0.00139
Cl5 -0.00172 0.00004 -0.00002
Cl6 -0.00041 -0.00029 -0.00069
Cl7 0.00021 -0.00142 -0.00063
Cl8 -0.00087 0.00062 -0.00008
Cl9 0.00111 -0.00188 -0.00031
Cl10 -0.00016 -0.00022 -0.00178
Cl11 0.00019 0.00060 -0.00089
Cl12 -0.00261 -0.00081 0.00125
Cl13 0.00005 -0.00109 0.00130
Cl14 -0.00021 -0.00086 0.00005
Cl15 0.02498 0.00168 0.03969
Cl16 -0.00021 0.00005 -0.00085
Cl17 0.00099 0.00041 0.00147
Cl18 -0.00154 -0.00166 0.00106
Cl19 -0.00124 0.00034 -0.00049
Cl20 0.00128 0.00089 -0.00144
Cl21 0.00014 0.00090 -0.00030
Cl22 -0.00016 0.00019 0.00042
Cl23 0.00193 -0.00017 0.00106
Cl24 0.00085 0.00083 0.00192
Cu1 0.00012 0.00044 0.00036
Cu2 0.00000 -0.00025 -0.00125
Cu3 -0.00316 -0.00292 0.00013
Cu4 -0.04880 -0.02993 -0.07738
Ag1 0.00001 0.00233 0.00092
Ag2 -0.00105 0.00172 -0.00076

Cu4 moved by -0.00002 -0.00218 -0.01484
Li1 -0.00055 -0.00044 0.00097
Li2 -0.00124 -0.00064 0.00114
Li3 0.00101 -0.00101 -0.00033
Li4 0.00000 0.00054 -0.00277
Li5 -0.00025 -0.00188 -0.00154
Na1 0.00012 -0.00021 -0.00073
Na2 0.00021 -0.00109 -0.00029
Na3 -0.00108 0.00204 0.00122
Na4 0.00168 0.00053 -0.00134
Na5 -0.00035 0.00023 -0.00313
Na6 -0.00103 0.00060 0.00158
Na7 0.00060 0.00143 -0.00004
Na8 0.00109 0.00158 -0.00288
Na9 0.00033 0.00050 -0.00007
Na10 0.00021 -0.00019 -0.00022
Na11 -0.00025 -0.00012 -0.00080
Na12 -0.00077 0.00181 0.00065
Na13 -0.00077 -0.00050 0.00298
Cl1 -0.02920 -0.02405 -0.03245
Cl2 0.00024 0.00049 -0.00043
Cl3 0.00129 -0.00070 -0.00045
Cl4 -0.00158 -0.00152 0.00104
Cl5 -0.00180 0.00101 0.00102
Cl6 -0.00102 -0.00012 0.00191
Cl7 0.00044 -0.00138 0.00048
Cl8 -0.00003 -0.00060 0.00056
Cl9 0.00133 -0.00052 0.00253
Cl10 -0.00028 0.00049 0.00156
Cl11 0.00009 -0.00127 -0.00005
Cl12 0.00168 0.00160 -0.00121
Cl13 -0.00048 -0.00035 -0.00007
Cl14 0.00072 0.00059 -0.00176
Cl15 -0.02920 -0.00445 -0.04600
Cl16 0.00015 -0.00131 0.00016
Cl17 0.00077 0.00054 0.00065
Cl18 -0.00142 -0.00093 0.00171
Cl19 -0.00001 -0.00025 0.00108
Cl20 0.00127 0.00080 -0.00071
Cl21 -0.00162 0.00125 0.00188
Cl22 0.00051 0.00080 0.00143
Cl23 0.00060 -0.00046 -0.00032
Cl24 0.00130 0.00009 -0.00095
Cu1 0.00049 0.00063 -0.00061
Cu2 -0.00020 0.00014 -0.00266
Cu3 0.00134 0.00096 -0.00274
Cu4 0.05340 0.02748 0.08209
Ag1 0.00109 -0.00134 -0.00099
Ag2 0.00120 -0.00080 -0.00114

Ag1 moved by 0.01500 0.00000 0.00000
Li1 0.00148 -0.00214 0.00122
Li2 0.00279 -0.00034 -0.00166
Li3 0.00176 0.00107 -0.00174
Li4 0.00207 0.00204 -0.00209
Li5 -0.00118 0.00106 -0.00043
Na1 0.00044 -0.00005 0.00000
Na2 0.00242 0.00021 0.00034
Na3 0.00132 0.00120 0.00186
Na4 0.00099 0.00006 -0.00085
Na5 -0.00224 0.00061 0.00060
Na6 -0.00188 0.00029 0.00067
Na7 -0.00201 0.00066 -0.00076
Na8 -0.00165 -0.00032 -0.00090
Na9 -0.00131 0.00100 0.00052
Na10 0.00081 -0.00009 -0.00005
Na11 0.00180 -0.00099 -0.00130
Na12 0.00099 -0.00017 -0.00025
Na13 0.00028 0.00029 0.00040
Cl1 0.00332 -0.00552 -0.00257
Cl2 0.00361 0.00258 -0.00350
Cl3 -0.00078 -0.00022 0.00054
Cl4 -0.00132 -0.00087 0.00124
Cl5 -0.00144 0.00029 0.00098
Cl6 -0.00040 0.00043 0.00015
Cl7 0.00916 0.00596 0.01477
Cl8 -0.00016 -0.00043 -0.00010
Cl9 0.00166 -0.00180 0.00152
Cl10 0.00246 0.00198 -0.00414
Cl11 0.00030 0.00075 -0.00048
Cl12 0.00095 0.00032 -0.00078
Cl13 0.01481 0.00007 0.01594
Cl14 0.00085 0.00061 -0.00129
Cl15 -0.00033 -0.00156 -0.00182
Cl16 0.00050 -0.00031 -0.00060
Cl17 -0.00115 0.00094 0.00087
Cl18 -0.00190 -0.00139 0.00149
Cl19 -0.00172 0.00042 0.00060
Cl20 0.00032 0.00053 -0.00108
Cl21 -0.00141 0.00060 0.00055
Cl22 -0.00298 0.00111 0.00105
Cl23 -0.00006 -0.00050 -0.00007
Cl24 -0.00039 0.00020 0.00045
Cu1 0.00157 0.00076 0.00094
Cu2 0.00160 -0.00117 -0.00151
Cu3 -0.00015 -0.00170 -0.00051
Cu4 -0.00014 -0.00138 0.00124
Ag1 -0.03754 -0.00823 -0.01857
Ag2 0.00390 0.00316 -0.00089

Ag1 moved by -0.01500 0.00000 0.00000
Li1 -0.00279 0.00183 -0.00040
Li2 -0.00327 0.00110 0.00097
Li3 -0.00150 -0.00056 0.00066
Li4 -0.00079 -0.00013 0.00015
Li5 0.00067 0.00091 0.00000
Na1 -0.00056 -0.00030 0.00006
Na2 -0.00212 -0.00242 -0.00085
Na3 -0.00111 -0.00026 -0.00101
Na4 -0.00011 0.00018 -0.00070
Na5 0.00211 -0.00041 -0.00115
Na6 0.00218 -0.00075 -0.00013
Na7 0.00348 0.00215 -0.00060
Na8 0.00229 0.00130 -0.00025
Na9 0.00197 0.00001 0.00077
Na10 -0.00014 0.00001 -0.00012
Na11 -0.00248 0.00063 0.00108
Na12 -0.00173 0.00105 -0.00052
Na13 -0.00027 0.00014 0.00017
Cl1 -0.00439 0.00656 0.00387
Cl2 -0.00322 -0.00333 0.00366
Cl3 -0.00099 -0.00039 -0.00072
Cl4 -0.00104 -0.00140 0.00117
Cl5 -0.00209 0.00076 0.00002
Cl6 -0.00103 -0.00084 0.00107
Cl7 -0.00839 -0.00850 -0.01431
Cl8 -0.00073 0.00044 0.00058
Cl9 0.00078 -0.00059 0.00071
Cl10 -0.00301 -0.00187 0.00424
Cl11 -0.00003 -0.00140 -0.00043
Cl12 -0.00160 0.00067 0.00073
Cl13 -0.01598 -0.00163 -0.01583
Cl14 -0.00033 -0.00087 -0.00042
Cl15 -0.00132 -0.00101 -0.00146
Cl16 -0.00056 -0.00096 -0.00009
Cl17 0.00290 0.00001 0.00125
Cl18 -0.00106 -0.00121 0.00128
Cl19 0.00049 -0.00034 -0.00002
Cl20 0.00224 0.00116 -0.00107
Cl21 -0.00009 0.00156 0.00104
Cl22 0.00333 -0.00012 0.00080
Cl23 0.00259 -0.00013 0.00081
Cl24 0.00254 0.00072 0.00052
Cu1 -0.00098 0.00031 -0.00118
Cu2 -0.00180 0.00106 -0.00239
Cu3 -0.00165 -0.00022 -0.00213
Cu4 0.00413 0.00010 0.00210
Ag1 0.03924 0.00928 0.01908
Ag2 -0.00377 -0.00228 -0.00102

Ag1 moved by 0.00001 0.01500 0.00000
Li1 -0.00105 -0.00068 -0.00035
Li2 -0.00094 -0.00270 0.00057
Li3 0.00091 0.00170 -0.00173
Li4 0.00164 0.00210 -0.00176
Li5 -0.00022 0.00168 -0.00024
Na1 0.00003 0.00037 -0.00005
Na2 0.00172 -0.00037 0.00034
Na3 0.00016 -0.00013 0.00048
Na4 0.00030 0.00014 -0.00047
Na5 -0.00002 0.00359 -0.00213
Na6 -0.00008 0.00296 -0.00059
Na7 0.00005 0.00048 -0.00164
Na8 -0.00068 -0.00081 -0.00087
Na9 0.00027 0.00164 0.00166
Na10 0.00043 0.00024 -0.00011
Na11 -0.00030 -0.00189 0.00025
Na12 -0.00159 0.00240 -0.00071
Na13 0.00020 0.00091 0.00029
Cl1 -0.00783 0.01079 0.00480
Cl2 0.00239 0.00258 -0.00234
Cl3 -0.00045 -0.00240 -0.00054
Cl4 -0.00101 -0.00022 0.00013
Cl5 -0.00169 0.00000 0.00082
Cl6 -0.00008 0.00017 0.00124
Cl7 0.00454 0.00276 0.00728
Cl8 -0.00067 -0.00190 0.00032
Cl9 0.00128 -0.00225 0.00129
Cl10 0.00126 0.00215 -0.00342
Cl11 0.00106 -0.00118 -0.00040
Cl12 -0.00145 -0.00159 0.00026
Cl13 0.00493 0.00023 0.00604
Cl14 0.00056 -0.00067 -0.00026
Cl15 -0.00087 -0.00153 -0.00153
Cl16 0.00020 -0.00014 -0.00067
Cl17 0.00007 0.00090 0.00121
Cl18 -0.00149 -0.00172 0.00151
Cl19 -0.00143 0.00062 0.00061
Cl20 0.00094 0.00062 -0.00125
Cl21 -0.00119 0.00041 0.00118
Cl22 -0.00042 0.00182 0.00117
Cl23 0.00133 -0.00110 0.00074
Cl24 0.00193 0.00054 0.00014
Cu1 0.00097 0.00034 0.00087
Cu2 0.00094 -0.00168 -0.00197
Cu3 -0.00108 0.00096 -0.00212
Cu4 0.00323 0.00181 0.00315
Ag1 -0.00858 -0.02278 -0.01118
Ag2 0.00181 0.00082 0.00001

Ag1 moved by -0.00001 -0.01500 0.00000
Li1 -0.00026 0.00035 0.00117
Li2 0.00045 0.00347 -0.00125
Li3 -0.00065 -0.00119 0.00065
Li4 -0.00036 -0.00019 -0.00019
Li5 -0.00028 0.00028 -0.00019
Na1 -0.00015 -0.00072 0.00011
Na2 -0.00143 -0.00187 -0.00085
Na3 0.00006 0.00106 0.00037
Na4 0.00058 0.00011 -0.00108
Na5 -0.00011 -0.00345 0.00162
Na6 0.00039 -0.00337 0.00111
Na7 0.00142 0.00233 0.00026
Na8 0.00133 0.00179 -0.00029
Na9 0.00040 -0.00064 -0.00035
Na10 0.00024 -0.00032 -0.00005
Na11 -0.00038 0.00151 -0.00049
Na12 0.00085 -0.00152 -0.00006
Na13 -0.00020 -0.00047 0.00028
Cl1 0.00730 -0.01014 -0.00376
Cl2 -0.00201 -0.00346 0.00259
Cl3 -0.00132 0.00179 0.00037
Cl4 -0.00135 -0.00205 0.00230
Cl5 -0.00183 0.00105 0.00018
Cl6 -0.00136 -0.00059 -0.00002
Cl7 -0.00377 -0.00558 -0.00719
Cl8 -0.00023 0.00192 0.00015
Cl9 0.00116 -0.00014 0.00094
Cl10 -0.00182 -0.00189 0.00337
Cl11 -0.00078 0.00051 -0.00052
Cl12 0.00082 0.00257 -0.00031
Cl13 -0.00533 -0.00155 -0.00476
Cl14 -0.00004 0.00042 -0.00145
Cl15 -0.00077 -0.00104 -0.00175
Cl16 -0.00026 -0.00113 -0.00002
Cl17 0.00168 0.00006 0.00092
Cl18 -0.00146 -0.00087 0.00126
Cl19 0.00021 -0.00055 -0.00002
Cl20 0.00162 0.00108 -0.00090
Cl21 -0.00030 0.00175 0.00041
Cl22 0.00076 -0.00083 0.00068
Cl23 0.00121 0.00047 0.00001
Cl24 0.00021 0.00038 0.00083
Cu1 -0.00039 0.00072 -0.00113
Cu2 -0.00115 0.00158 -0.00194
Cu3 -0.00073 -0.00287 -0.00052
Cu4 0.00075 -0.00311 0.00017
Ag1 0.00896 0.02426 0.01123
Ag2 -0.00164 0.00011 -0.00193

Ag1 moved by 0.00002 0.00218 0.01484
Li1 0.00042 -0.00202 -0.00022
Li2 -0.00224 0.00090 0.00040
Li3 -0.00080 -0.00062 0.00088
Li4 -0.00041 -0.00032 0.00004
Li5 -0.00032 0.00096 0.00074
Na1 -0.00003 -0.00021 0.00015
Na2 0.00074 -0.00048 -0.00271
Na3 0.00073 0.00104 0.00241
Na4 0.00033 -0.00004 0.00025
Na5 0.00078 -0.00103 -0.00180
Na6 0.00081 -0.00107 -0.00082
Na7 0.00058 0.00077 0.00307
Na8 0.00009 -0.00029 0.00278
Na9 -0.00026 0.00231 0.00132
Na10 0.00035 0.00007 0.00079
Na11 -0.00155 0.00053 -0.00003
Na12 -0.00113 0.00125 -0.00101
Na13 0.00014 0.00026 0.00041
Cl1 -0.00647 0.00841 0.00365
Cl2 -0.00265 -0.00285 0.00289
Cl3 -0.00072 -0.00044 -0.00082
Cl4 -0.00088 -0.00121 -0.00129
Cl5 -0.00177 0.00027 -0.00081
Cl6 -0.00112 0.00131 0.00004
Cl7 0.01320 0.00941 0.02101
Cl8 -0.00056 -0.00078 0.00125
Cl9 0.00119 -0.00068 0.00051
Cl10 -0.00281 -0.00190 0.00395
Cl11 0.00061 -0.00094 0.00072
Cl12 -0.00098 -0.00010 0.00090
Cl13 0.01737 0.00067 0.01893
Cl14 -0.00007 0.00072 -0.00158
Cl15 -0.00092 -0.00154 -0.00265
Cl16 0.00049 -0.00109 -0.00225
Cl17 0.00044 0.00068 -0.00021
Cl18 -0.00146 -0.00113 0.00078
Cl19 -0.00018 0.00008 -0.00022
Cl20 0.00026 -0.00004 -0.00135
Cl21 -0.00053 0.00155 0.00137
Cl22 -0.00032 0.00078 0.00313
Cl23 0.00194 -0.00003 0.00110
Cl24 0.00098 0.00005 0.00008
Cu1 0.00184 0.00114 0.00242
Cu2 0.00227 -0.00216 -0.00231
Cu3 -0.00105 -0.00045 -0.00217
Cu4 0.00263 0.00098 0.00264
Ag1 -0.01951 -0.01415 -0.05221
Ag2 0.00057 0.00142 -0.00418

Ag1 moved by -0.00002 -0.00218 -0.01484
Li1 -0.00173 0.00171 0.00106
Li2 0.00176 -0.00013 -0.00107
Li3 0.00106 0.00113 -0.00195
Li4 0.00168 0.00222 -0.00199
Li5 -0.00019 0.00100 -0.00117
Na1 -0.00009 -0.00014 -0.00010
Na2 -0.00045 -0.00175 0.00219
Na3 -0.00053 -0.00011 -0.00157
Na4 0.00055 0.00027 -0.00180
Na5 -0.00090 0.00121 0.00124
Na6 -0.00051 0.00061 0.00137
Na7 0.00091 0.00207 -0.00449
Na8 0.00055 0.00126 -0.00390
Na9 0.00092 -0.00129 -0.00003
Na10 0.00031 -0.00014 -0.00097
Na11 0.00087 -0.00089 -0.00021
Na12 0.00039 -0.00037 0.00024
Na13 -0.00013 0.00018 0.00016
Cl1 0.00557 -0.00738 -0.00218
Cl2 0.00308 0.00206 -0.00254
Cl3 -0.00104 -0.00017 0.00064
Cl4 -0.00149 -0.00105 0.00370
Cl5 -0.00175 0.00078 0.00181
Cl6 -0.00032 -0.00171 0.00118
Cl7 -0.01141 -0.01151 -0.01984
Cl8 -0.00033 0.00080 -0.00076
Cl9 0.00125 -0.00170 0.00172
Cl10 0.00214 0.00198 -0.00405
Cl11 -0.00034 0.00026 -0.00165
Cl12 0.00033 0.00108 -0.00096
Cl13 -0.01894 -0.00221 -0.01843
Cl14 0.00059 -0.00099 -0.00014
Cl15 -0.00072 -0.00102 -0.00063
Cl16 -0.00054 -0.00019 0.00155
Cl17 0.00132 0.00026 0.00233
Cl18 -0.00149 -0.00147 0.00199
Cl19 -0.00104 -0.00001 0.00081
Cl20 0.00229 0.00173 -0.00079
Cl21 -0.00096 0.00061 0.00022
Cl22 0.00066 0.00021 -0.00127
Cl23 0.00059 -0.00060 -0.00036
Cl24 0.00117 0.00088 0.00089
Cu1 -0.00125 -0.00007 -0.00267
Cu2 -0.00246 0.00205 -0.00159
Cu3 -0.00074 -0.00148 -0.00046
Cu4 0.00137 -0.00229 0.00069
Ag1 0.02043 0.01485 0.05149
Ag2 -0.00041 -0.00051 0.00227

Ag2 moved by 0.01500 0.00000 0.00000
Li1 -0.00283 0.00061 0.00090
Li2 0.00252 -0.00097 0.00135
Li3 0.00059 0.00026 -0.00059
Li4 -0.00174 -0.00010 -0.00089
Li5 0.00028 0.00088 -0.00037
Na1 0.00079 0.00003 -0.00034
Na2 0.00122 -0.00261 -0.00025
Na3 -0.00215 -0.00055 0.00030
Na4 0.00168 0.00064 0.00017
Na5 0.00234 -0.00099 0.00085
Na6 0.00121 -0.00102 0.00022
Na7 0.00197 0.00174 -0.00151
Na8 0.00173 0.00096 0.00022
Na9 0.00073 0.00044 0.00068
Na10 -0.00049 0.00007 -0.00029
Na11 -0.00289 0.00013 -0.00067
Na12 0.00212 0.00223 -0.00036
Na13 -0.00224 0.00099 -0.00021
Cl1 -0.00335 0.00060 0.00091
Cl2 -0.00127 -0.00039 -0.00002
Cl3 -0.00201 -0.00030 0.00011
Cl4 -0.00202 -0.00090 0.00110
Cl5 -0.00220 0.00058 0.00061
Cl6 -0.00179 -0.00022 0.00072
Cl7 -0.00154 -0.00128 0.00000
Cl8 -0.00143 0.00012 0.00002
Cl9 0.00156 -0.00061 0.00087
Cl10 0.00527 0.00227 0.00878
Cl11 0.00081 -0.00020 -0.00105
Cl12 0.00368 -0.00522 -0.00093
Cl13 0.00350 0.00534 -0.00483
Cl14 0.00043 -0.00048 -0.00030
Cl15 -0.00055 -0.00117 -0.00109
Cl16 0.00015 -0.00096 -0.00020
Cl17 0.00165 0.00108 0.00061
Cl18 -0.00131 -0.00169 0.00144
Cl19 0.00042 0.00002 0.00058
Cl20 0.00126 0.00100 -0.00065
Cl21 0.00132 0.00259 -0.00096
Cl22 0.00799 -0.00651 -0.00120
Cl23 0.00179 -0.00062 0.00016
Cl24 0.00679 0.00290 0.00789
Cu1 0.00062 0.00032 -0.00020
Cu2 0.00165 0.00005 -0.00446
Cu3 -0.00338 -0.00143 0.00023
Cu4 0.00371 -0.00039 0.00048
Ag1 0.00438 0.00223 0.00020
Ag2 -0.03097 0.00051 -0.00806

Ag2 moved by -0.01500 0.00000 0.00000
Li1 0.00153 -0.00092 -0.00006
Li2 -0.00302 0.00175 -0.00204
Li3 -0.00033 0.00025 -0.00049
Li4 0.00302 0.00201 -0.00108
Li5 -0.00079 0.00108 -0.00006
Na1 -0.00091 -0.00038 0.00040
Na2 -0.00093 0.00039 -0.00027
Na3 0.00236 0.00148 0.00055
Na4 -0.00080 -0.00040 -0.00171
Na5 -0.00246 0.00116 -0.00138
Na6 -0.00091 0.00057 0.00032
Na7 -0.00050 0.00108 0.00013
Na8 -0.00110 0.00002 -0.00137
Na9 -0.00007 0.00056 0.00061
Na10 0.00116 -0.00014 0.00012
Na11 0.00223 -0.00050 0.00042
Na12 -0.00287 -0.00138 -0.00041
Na13 0.00224 -0.00054 0.00078
Cl1 0.00226 0.00071 0.00051
Cl2 0.00152 -0.00058 0.00044
Cl3 0.00024 -0.00031 -0.00028
Cl4 -0.00035 -0.00137 0.00131
Cl5 -0.00132 0.00047 0.00039
Cl6 0.00036 -0.00018 0.00050
Cl7 0.00219 -0.00152 -0.00016
Cl8 0.00054 -0.00010 0.00046
Cl9 0.00087 -0.00177 0.00136
Cl10 -0.00555 -0.00187 -0.00850
Cl11 -0.00052 -0.00049 0.00012
Cl12 -0.00422 0.00587 0.00081
Cl13 -0.00385 -0.00649 0.00580
Cl14 0.00008 0.00022 -0.00141
Cl15 -0.00109 -0.00140 -0.00219
Cl16 -0.00021 -0.00031 -0.00049
Cl17 0.00011 -0.00013 0.00152
Cl18 -0.00165 -0.00091 0.00133
Cl19 -0.00166 0.00006 0.00001
Cl20 0.00128 0.00068 -0.00150
Cl21 -0.00280 -0.00053 0.00262
Cl22 -0.00807 0.00807 0.00327
Cl23 0.00074 -0.00001 0.00058
Cl24 -0.00481 -0.00214 -0.00738
Cu1 -0.00002 0.00075 -0.00004
Cu2 -0.00185 -0.00017 0.00057
Cu3 0.00157 -0.00050 -0.00286
Cu4 0.00029 -0.00090 0.00284
Ag1 -0.00329 -0.00121 -0.00028
Ag2 0.03137 -0.00001 0.00616

Ag2 moved by 0.00001 0.01500 0.00000
Li1 -0.00121 0.00307 -0.00019
Li2 -0.00101 -0.00092 -0.00207
Li3 0.00033 0.00121 -0.00056
Li4 -0.00046 -0.00088 -0.00238
Li5 -0.00033 0.00119 -0.00023
Na1 0.00108 0.00033 -0.00106
Na2 -0.00009 0.00112 -0.00023
Na3 -0.00076 -0.00093 -0.00040
Na4 0.00072 -0.00007 0.00002
Na5 -0.00119 -0.00127 -0.00165
Na6 -0.00073 0.00191 0.00065
Na7 0.00175 0.00212 -0.00189
Na8 0.00052 0.00025 0.00014
Na9 0.00027 0.00131 0.00039
Na10 0.00032 0.00074 -0.00052
Na11 0.00011 0.00164 0.00197
Na12 0.00149 0.00075 0.00028
Na13 0.00029 0.00156 0.00236
Cl1 -0.00045 0.00250 0.00095
Cl2 -0.00008 -0.00148 0.00063
Cl3 -0.00080 -0.00054 -0.00045
Cl4 -0.00134 -0.00072 0.00088
Cl5 -0.00175 0.00006 0.00071
Cl6 -0.00093 0.00061 0.00040
Cl7 0.00105 -0.00199 -0.00052
Cl8 -0.00040 -0.00074 0.00056
Cl9 0.00181 -0.00118 0.00183
Cl10 0.00208 0.00121 0.00300
Cl11 -0.00010 -0.00260 -0.00054
Cl12 -0.00580 0.00792 0.00125
Cl13 0.00513 0.00647 -0.00646
Cl14 0.00025 -0.00183 -0.00086
Cl15 -0.00065 -0.00053 -0.00275
Cl16 -0.00002 -0.00092 0.00002
Cl17 0.00152 -0.00023 0.00199
Cl18 -0.00158 -0.00154 0.00171
Cl19 -0.00065 0.00067 -0.00094
Cl20 0.00107 -0.00034 -0.00099
Cl21 0.00185 0.00521 -0.00259
Cl22 -0.00803 0.00759 0.00301
Cl23 0.00074 -0.00230 -0.00014
Cl24 0.00309 0.00174 0.00303
Cu1 0.00041 0.00080 0.00005
Cu2 -0.00122 -0.00073 0.00057
Cu3 -0.00022 0.00345 -0.00186
Cu4 0.00046 -0.00230 0.00318
Ag1 0.00327 0.00086 0.00089
Ag2 0.00023 -0.03224 -0.00122

Ag2 moved by -0.00001 -0.01500 0.00000
Li1 -0.00009 -0.00336 0.00101
Li2 0.00053 0.00167 0.00139
Li3 -0.00007 -0.00069 -0.00052
Li4 0.00175 0.00281 0.00043
Li5 -0.00018 0.00077 -0.00020
Na1 -0.00121 -0.00069 0.00112
Na2 0.00038 -0.00335 -0.00029
Na3 0.00096 0.00184 0.00125
Na4 0.00017 0.00031 -0.00155
Na5 0.00106 0.00147 0.00111
Na6 0.00104 -0.00237 -0.00011
Na7 -0.00027 0.00070 0.00051
Na8 0.00011 0.00072 -0.00129
Na9 0.00039 -0.00030 0.00090
Na10 0.00035 -0.00081 0.00034
Na11 -0.00077 -0.00201 -0.00218
Na12 -0.00224 0.00013 -0.00106
Na13 -0.00030 -0.00112 -0.00181
Cl1 -0.00066 -0.00119 0.00047
Cl2 0.00032 0.00052 -0.00021
Cl3 -0.00097 -0.00008 0.00028
Cl4 -0.00102 -0.00154 0.00153
Cl5 -0.00177 0.00099 0.00029
Cl6 -0.00050 -0.00102 0.00081
Cl7 -0.00040 -0.00081 0.00037
Cl8 -0.00049 0.00076 -0.00008
Cl9 0.00062 -0.00121 0.00039
Cl10 -0.00248 -0.00098 -0.00314
Cl11 0.00039 0.00191 -0.00039
Cl12 0.00572 -0.00747 -0.00146
Cl13 -0.00516 -0.00761 0.00727
Cl14 0.00026 0.00157 -0.00085
Cl15 -0.00099 -0.00204 -0.00053
Cl16 -0.00004 -0.00035 -0.00070
Cl17 0.00025 0.00118 0.00014
Cl18 -0.00137 -0.00106 0.00106
Cl19 -0.00059 -0.00059 0.00152
Cl20 0.00148 0.00203 -0.00116
Cl21 -0.00358 -0.00329 0.00450
Cl22 0.00786 -0.00632 -0.00100
Cl23 0.00180 0.00168 0.00089
Cl24 -0.00099 -0.00076 -0.00212
Cu1 0.00019 0.00027 -0.00029
Cu2 0.00102 0.00061 -0.00446
Cu3 -0.00160 -0.00544 -0.00077
Cu4 0.00354 0.00101 0.00014
Ag1 -0.00218 0.00014 -0.00095
Ag2 -0.00026 0.03338 -0.00063

Ag2 moved by 0.00002 0.00218 0.01484
Li1 0.00019 -0.00116 -0.00026
Li2 0.00110 -0.00175 -0.00165
Li3 0.00025 0.00026 -0.00042
Li4 -0.00005 -0.00041 0.00256
Li5 -0.00024 0.00118 0.00071
Na1 -0.00063 -0.00052 0.00081
Na2 -0.00013 -0.00030 -0.00066
Na3 -0.00047 -0.00058 0.00408
Na4 0.00136 0.00064 0.00161
Na5 0.00113 -0.00150 -0.00150
Na6 -0.00017 0.00026 -0.00011
Na7 0.00008 0.00107 0.00022
Na8 0.00134 0.00107 0.00155
Na9 0.00037 0.00058 0.00068
Na10 0.00021 -0.00014 0.00070
Na11 -0.00076 0.00245 0.00115
Na12 0.00025 0.00144 -0.00272
Na13 -0.00064 0.00260 0.00138
Cl1 -0.00082 0.00104 0.00183
Cl2 0.00075 -0.00039 0.00066
Cl3 -0.00122 -0.00080 -0.00029
Cl4 -0.00154 -0.00085 0.00018
Cl5 -0.00182 0.00053 0.00001
Cl6 -0.00106 0.00005 -0.00005
Cl7 -0.00015 -0.00213 -0.00055
Cl8 0.00001 0.00001 0.00079
Cl9 0.00082 -0.00028 0.00018
Cl10 0.00736 0.00276 0.01173
Cl11 -0.00004 -0.00093 0.00044
Cl12 -0.00191 0.00253 0.00074
Cl13 -0.00309 -0.00520 0.00511
Cl14 0.00034 0.00021 -0.00141
Cl15 -0.00016 -0.00157 -0.00325
Cl16 -0.00002 -0.00101 -0.00153
Cl17 0.00034 0.00153 0.00048
Cl18 -0.00141 -0.00162 0.00012
Cl19 0.00013 -0.00035 -0.00201
Cl20 0.00130 0.00071 -0.00155
Cl21 -0.00259 -0.00118 0.00366
Cl22 -0.00331 0.00345 0.00201
Cl23 0.00133 -0.00080 0.00148
Cl24 0.00833 0.00371 0.01020
Cu1 0.00023 0.00071 0.00068
Cu2 -0.00063 -0.00002 -0.00100
Cu3 0.00023 -0.00140 -0.00322
Cu4 0.00142 -0.00075 0.00206
Ag1 0.00101 0.00152 -0.00328
Ag2 -0.00699 -0.00465 -0.03237

Ag2 moved by -0.00002 -0.00218 -0.01484
Li1 -0.00149 0.00085 0.00111
Li2 -0.00160 0.00254 0.00099
Li3 0.00001 0.00025 -0.00066
Li4 0.00132 0.00229 -0.00448
Li5 -0.00026 0.00078 -0.00113
Na1 0.00051 0.00017 -0.00076
Na2 0.00042 -0.00193 0.00014
Na3 0.00069 0.00153 -0.00328
Na4 -0.00049 -0.00041 -0.00316
Na5 -0.00125 0.00167 0.00094
Na6 0.00047 -0.00071 0.00065
Na7 0.00139 0.00175 -0.00159
Na8 -0.00069 -0.00008 -0.00269
Na9 0.00029 0.00043 0.00061
Na10 0.00046 0.00007 -0.00087
Na11 0.00009 -0.00279 -0.00139
Na12 -0.00099 -0.00057 0.00197
Na13 0.00066 -0.00219 -0.00081
Cl1 -0.00027 0.00027 -0.00041
Cl2 -0.00051 -0.00058 -0.00024
Cl3 -0.00054 0.00020 0.00011
Cl4 -0.00082 -0.00142 0.00223
Cl5 -0.00171 0.00052 0.00099
Cl6 -0.00037 -0.00045 0.00127
Cl7 0.00079 -0.00068 0.00040
Cl8 -0.00090 0.00002 -0.00031
Cl9 0.00161 -0.00209 0.00205
Cl10 -0.00716 -0.00226 -0.01127
Cl11 0.00033 0.00024 -0.00137
Cl12 0.00131 -0.00159 -0.00076
Cl13 0.00285 0.00397 -0.00390
Cl14 0.00018 -0.00048 -0.00032
Cl15 -0.00149 -0.00100 -0.00004
Cl16 -0.00004 -0.00026 0.00084
Cl17 0.00142 -0.00060 0.00164
Cl18 -0.00154 -0.00097 0.00265
Cl19 -0.00135 0.00042 0.00260
Cl20 0.00125 0.00098 -0.00059
Cl21 0.00100 0.00318 -0.00203
Cl22 0.00355 -0.00239 -0.00021
Cl23 0.00119 0.00017 -0.00075
Cl24 -0.00681 -0.00302 -0.00985
Cu1 0.00036 0.00036 -0.00092
Cu2 0.00043 -0.00009 -0.00292
Cu3 -0.00202 -0.00052 0.00058
Cu4 0.00256 -0.00054 0.00128
Ag1 0.00008 -0.00051 0.00318
Ag2 0.00712 0.00546 0.03044
```

### The modes' shifts

Each relaxed mode's eigenvector was applied to the two cells' dynamical matrices, which gives its frequency in each to first order and keeps the modes paired. The bulk modulus from the two cells is 0.7292/0.02400 = 30.4 GPa. For the highest mode the slope is (330.74 − 319.79)/0.7292 = 15.02 cm⁻¹ per GPa, and its Grüneisen parameter, the modulus times the slope over the frequency, is 30.4 × 15.02/325.3 = 1.40. An error bar is half the difference between the slopes from squeezing and from stretching, so it holds both the noise and the curvature.

| cm⁻¹ | Symmetry | Squeezed | Stretched | Slope (cm⁻¹ per GPa) | Grüneisen parameter | Kinetic energy and motion |
| --- | --- | --- | --- | --- | --- | --- |
| 31.08 | A | 31.20 | 31.20 | 0.00 ± 0.34 | 0.00 | Cu 85% |
| 36.51 | A | 36.09 | 37.03 | -1.30 ± 0.19 | -1.08 | Cu 73%, Ag 18% |
| 39.55 | A | 40.37 | 38.85 | 2.08 ± 0.12 | 1.60 | Cu 43%, Ag 39% |
| 43.29 | A | 46.58 | 40.40 | 8.47 ± 0.29 | 5.94 | Ag 50%, Cl 25%, Cu 19% |
| 45.44 | A | 46.29 | 44.63 | 2.27 ± 0.02 | 1.52 | Cu 61%, Ag 28% |
| 47.01 | A | 48.09 | 46.03 | 2.82 ± 0.06 | 1.82 | Cu 51%, Ag 34% |
| 48.22 | A | 48.87 | 47.63 | 1.71 ± 0.02 | 1.08 | Ag 49%, Cu 36% |
| 50.26 | A | 50.94 | 49.61 | 1.83 ± 0.03 | 1.10 | Cu 68% |
| 53.89 | A | 54.38 | 53.48 | 1.23 ± 0.09 | 0.69 | Ag 51%, Cl 28% |
| 55.53 | A | 56.24 | 54.89 | 1.85 ± 0.03 | 1.01 | Cl 34%, Ag 31%, Cu 25% |
| 56.48 | A | 57.21 | 55.79 | 1.95 ± 0.01 | 1.05 | Ag 42%, Cu 29%, Cl 24% |
| 61.61 | A | 61.98 | 61.38 | 0.82 ± 0.18 | 0.40 | Cu 42%, Cl 34%, Ag 16% |
| 62.80 | A | 63.79 | 61.91 | 2.58 ± 0.07 | 1.25 | Cl 48%, Cu 38% |
| 64.13 | A | 64.22 | 64.17 | 0.07 ± 0.18 | 0.03 | Cu 51%, Cl 27% |
| 64.92 | A | 65.52 | 64.41 | 1.53 ± 0.07 | 0.72 | Cu 42%, Cl 41% |
| 66.18 | A | 66.83 | 65.59 | 1.71 ± 0.04 | 0.78 | Cl 44%, Cu 31% |
| 68.23 | A | 69.85 | 66.77 | 4.23 ± 0.10 | 1.88 | Cl 49%, Cu 27% |
| 73.87 | A | 75.87 | 72.04 | 5.25 ± 0.07 | 2.16 | Cl 43%, Cu 32% |
| 74.80 | A | 76.41 | 73.27 | 4.30 ± 0.02 | 1.75 | Cu 55%, Cl 27% |
| 76.89 | A | 77.97 | 75.86 | 2.89 ± 0.01 | 1.14 | Cl 53%, Cu 19%, Na 18% |
| 78.90 | A | 81.39 | 76.54 | 6.65 ± 0.02 | 2.56 | Cl 73%, Na 15% |
| 80.90 | A | 81.87 | 79.97 | 2.61 ± 0.02 | 0.98 | Cl 63%, Na 29% |
| 83.14 | A | 84.61 | 81.73 | 3.95 ± 0.05 | 1.44 | Cl 65%, Na 25% |
| 84.63 | A | 85.75 | 83.55 | 3.02 ± 0.04 | 1.08 | Cl 66%, Na 28% |
| 86.05 | A | 87.45 | 84.72 | 3.75 ± 0.04 | 1.32 | Cl 70%, Na 25% |
| 90.58 | A | 91.84 | 89.36 | 3.40 ± 0.06 | 1.14 | Cl 66%, Na 26% |
| 92.76 | A | 94.32 | 91.27 | 4.18 ± 0.05 | 1.37 | Cl 58%, Na 29% |
| 93.65 | A | 95.12 | 92.23 | 3.95 ± 0.06 | 1.28 | Cl 62%, Na 31% |
| 93.95 | A | 95.95 | 91.99 | 5.43 ± 0.10 | 1.76 | Cl 72%, Na 18% |
| 95.75 | A | 97.55 | 94.02 | 4.84 ± 0.06 | 1.54 | Cl 67%, Na 19% |
| 96.30 | A | 97.46 | 95.17 | 3.14 ± 0.05 | 0.99 | Cl 62%, Na 32% |
| 97.74 | A | 100.01 | 95.55 | 6.11 ± 0.09 | 1.90 | Cl 68%, Na 23% |
| 101.62 | A | 103.27 | 100.02 | 4.45 ± 0.07 | 1.33 | Cl 64%, Na 27% |
| 101.80 | A | 103.13 | 100.50 | 3.60 ± 0.06 | 1.08 | Cl 65%, Na 28% |
| 103.36 | A | 104.75 | 102.01 | 3.75 ± 0.06 | 1.10 | Cl 64%, Na 23% |
| 104.67 | A | 107.21 | 102.28 | 6.76 ± 0.02 | 1.96 | Cl 71%, Na 21% |
| 106.21 | A | 107.64 | 104.83 | 3.85 ± 0.07 | 1.10 | Cl 64%, Na 29% |
| 107.01 | A | 108.49 | 105.58 | 3.99 ± 0.06 | 1.13 | Cl 67%, Na 24% |
| 110.11 | A | 111.73 | 108.56 | 4.34 ± 0.04 | 1.20 | Cl 61%, Na 32% |
| 110.47 | A | 112.21 | 108.78 | 4.71 ± 0.07 | 1.30 | Cl 70%, Na 22% |
| 112.29 | A | 114.10 | 110.54 | 4.88 ± 0.09 | 1.32 | Cl 65%, Na 30% |
| 114.29 | A | 116.14 | 112.53 | 4.94 ± 0.04 | 1.31 | Cl 70%, Na 20% |
| 114.68 | A | 116.50 | 112.90 | 4.93 ± 0.09 | 1.31 | Cl 66%, Na 27% |
| 116.45 | A | 119.22 | 113.76 | 7.48 ± 0.13 | 1.95 | Cl 65%, Na 28% |
| 117.42 | A | 119.56 | 115.35 | 5.77 ± 0.10 | 1.49 | Cl 68%, Na 26% |
| 121.45 | A | 123.92 | 119.05 | 6.67 ± 0.11 | 1.67 | Cl 73%, Na 21% |
| 123.01 | A | 125.88 | 120.25 | 7.72 ± 0.10 | 1.91 | Cl 65%, Na 23% |
| 125.00 | A | 127.31 | 122.74 | 6.27 ± 0.12 | 1.52 | Cl 63%, Na 31% |
| 125.74 | A | 128.37 | 123.17 | 7.13 ± 0.15 | 1.72 | Cl 59%, Na 36% |
| 127.54 | A | 129.19 | 125.95 | 4.44 ± 0.07 | 1.06 | Cl 65%, Na 29% |
| 127.82 | A | 130.17 | 125.53 | 6.37 ± 0.12 | 1.51 | Cl 65%, Na 30% |
| 129.39 | A | 132.07 | 126.78 | 7.25 ± 0.14 | 1.70 | Cl 70%, Na 25% |
| 130.33 | A | 132.88 | 127.85 | 6.90 ± 0.12 | 1.61 | Cl 64%, Na 30% |
| 131.61 | A | 134.28 | 129.01 | 7.22 ± 0.13 | 1.67 | Cl 74%, Na 21% |
| 133.19 | A | 135.53 | 130.91 | 6.34 ± 0.12 | 1.45 | Cl 64%, Na 32% |
| 133.82 | A | 136.52 | 131.18 | 7.32 ± 0.15 | 1.66 | Cl 61%, Na 34% |
| 134.47 | A | 137.38 | 131.66 | 7.85 ± 0.11 | 1.77 | Cl 62%, Na 26% |
| 136.91 | A | 140.15 | 133.77 | 8.76 ± 0.14 | 1.94 | Cl 56%, Na 37% |
| 138.68 | A | 141.12 | 136.30 | 6.61 ± 0.12 | 1.45 | Cl 61%, Na 33% |
| 140.92 | A | 143.81 | 138.10 | 7.84 ± 0.16 | 1.69 | Cl 64%, Na 30% |
| 142.07 | A | 145.58 | 138.63 | 9.54 ± 0.19 | 2.04 | Cl 54%, Na 37% |
| 143.39 | A | 146.59 | 140.26 | 8.68 ± 0.17 | 1.84 | Cl 65%, Na 31% |
| 144.08 | A | 147.11 | 141.13 | 8.20 ± 0.15 | 1.73 | Cl 62%, Na 30% |
| 145.17 | A | 148.27 | 142.13 | 8.43 ± 0.18 | 1.76 | Cl 61%, Na 31% |
| 148.11 | A | 150.79 | 145.49 | 7.26 ± 0.15 | 1.49 | Cl 65%, Na 31% |
| 150.31 | A | 153.23 | 147.44 | 7.94 ± 0.17 | 1.60 | Cl 51%, Na 43% |
| 150.89 | A | 153.79 | 148.05 | 7.87 ± 0.16 | 1.58 | Cl 58%, Na 36% |
| 151.45 | A | 154.34 | 148.62 | 7.84 ± 0.17 | 1.57 | Cl 65%, Na 32% |
| 153.83 | A | 157.28 | 150.54 | 9.24 ± 0.07 | 1.83 | Cl 46%, Na 35%, Li 18% |
| 155.00 | A | 158.13 | 151.95 | 8.47 ± 0.15 | 1.66 | Cl 65%, Na 31% |
| 155.82 | A | 159.23 | 152.49 | 9.24 ± 0.17 | 1.80 | Cl 59%, Na 35% |
| 156.78 | A | 159.70 | 153.95 | 7.88 ± 0.13 | 1.53 | Cl 56%, Na 36% |
| 157.59 | A | 161.00 | 154.25 | 9.26 ± 0.19 | 1.78 | Cl 51%, Na 44% |
| 159.71 | A | 162.98 | 156.59 | 8.76 ± 0.09 | 1.67 | Cl 55%, Na 28% |
| 161.03 | A | 164.98 | 157.19 | 10.68 ± 0.20 | 2.02 | Cl 49%, Na 39% |
| 163.64 | A | 167.66 | 159.69 | 10.93 ± 0.24 | 2.03 | Cl 54%, Na 28%, Li 17% |
| 164.12 | A | 167.60 | 160.72 | 9.43 ± 0.19 | 1.75 | Cl 62%, Na 30% |
| 164.65 | A | 168.54 | 160.85 | 10.55 ± 0.21 | 1.95 | Na 47%, Cl 45% |
| 166.22 | A | 170.36 | 162.16 | 11.25 ± 0.24 | 2.06 | Cl 53%, Na 35% |
| 167.63 | A | 170.65 | 164.67 | 8.21 ± 0.18 | 1.49 | Cl 63%, Na 28% |
| 169.41 | A | 173.16 | 165.75 | 10.17 ± 0.21 | 1.82 | Cl 60%, Na 32% |
| 170.15 | A | 174.14 | 166.28 | 10.78 ± 0.19 | 1.92 | Cl 56%, Na 32% |
| 171.34 | A | 175.18 | 167.57 | 10.44 ± 0.24 | 1.85 | Cl 60%, Na 28% |
| 173.83 | A | 177.82 | 169.93 | 10.81 ± 0.23 | 1.89 | Cl 53%, Na 41% |
| 176.87 | A | 180.72 | 173.09 | 10.46 ± 0.23 | 1.80 | Cl 66%, Na 25% |
| 177.67 | A | 182.24 | 173.20 | 12.39 ± 0.26 | 2.12 | Cl 51%, Na 39% |
| 179.69 | A | 183.59 | 175.88 | 10.56 ± 0.21 | 1.79 | Cl 55%, Na 28% |
| 180.40 | A | 184.18 | 176.69 | 10.27 ± 0.24 | 1.73 | Cl 53%, Na 35% |
| 181.81 | A | 186.44 | 177.30 | 12.54 ± 0.24 | 2.09 | Cl 45%, Na 42% |
| 184.21 | A | 188.73 | 179.78 | 12.27 ± 0.26 | 2.02 | Cl 55%, Na 36% |
| 185.03 | A | 189.70 | 180.47 | 12.65 ± 0.25 | 2.08 | Na 44%, Cl 43% |
| 186.18 | A | 190.37 | 182.09 | 11.35 ± 0.23 | 1.85 | Cl 52%, Na 35% |
| 186.73 | A | 191.13 | 182.40 | 11.98 ± 0.28 | 1.95 | Cl 61%, Na 32% |
| 187.64 | A | 192.33 | 183.04 | 12.73 ± 0.28 | 2.06 | Cl 48%, Na 43% |
| 190.74 | A | 195.08 | 186.46 | 11.82 ± 0.30 | 1.88 | Cl 55%, Na 36% |
| 191.50 | A | 196.50 | 186.58 | 13.60 ± 0.30 | 2.16 | Cl 50%, Na 39% |
| 193.42 | A | 198.15 | 188.77 | 12.86 ± 0.30 | 2.02 | Na 46%, Cl 45% |
| 195.21 | A | 200.51 | 190.01 | 14.40 ± 0.33 | 2.24 | Cl 45%, Na 42% |
| 196.44 | A | 201.01 | 191.97 | 12.40 ± 0.26 | 1.92 | Cl 54%, Na 36% |
| 197.06 | A | 202.40 | 191.80 | 14.54 ± 0.34 | 2.24 | Cl 48%, Na 43% |
| 199.30 | A | 204.38 | 194.32 | 13.79 ± 0.31 | 2.10 | Cl 49%, Na 43% |
| 201.27 | A | 206.16 | 196.49 | 13.27 ± 0.27 | 2.00 | Cl 51%, Na 43% |
| 202.13 | A | 206.89 | 197.45 | 12.95 ± 0.29 | 1.95 | Cl 54%, Na 41% |
| 204.32 | A | 209.96 | 198.76 | 15.36 ± 0.37 | 2.28 | Na 44%, Cl 37%, Li 18% |
| 205.58 | A | 210.18 | 201.08 | 12.48 ± 0.28 | 1.84 | Cl 52%, Na 40% |
| 207.42 | A | 211.80 | 203.12 | 11.91 ± 0.28 | 1.74 | Cl 55%, Na 24%, Li 16% |
| 207.94 | A | 213.06 | 202.90 | 13.93 ± 0.33 | 2.04 | Cl 46%, Na 40% |
| 210.76 | A | 215.72 | 205.88 | 13.48 ± 0.31 | 1.94 | Na 43%, Cl 41%, Li 15% |
| 211.85 | A | 216.51 | 207.29 | 12.64 ± 0.27 | 1.81 | Na 45%, Cl 37%, Li 17% |
| 212.65 | A | 217.34 | 208.04 | 12.76 ± 0.28 | 1.82 | Cl 47%, Na 44% |
| 213.46 | A | 218.49 | 208.53 | 13.66 ± 0.31 | 1.94 | Cl 50%, Na 42% |
| 215.32 | A | 220.11 | 210.62 | 13.01 ± 0.29 | 1.84 | Cl 42%, Na 37%, Li 20% |
| 217.18 | A | 221.58 | 212.88 | 11.92 ± 0.24 | 1.67 | Cl 48%, Na 36% |
| 218.85 | A | 224.12 | 213.69 | 14.31 ± 0.32 | 1.99 | Na 45%, Cl 44% |
| 220.42 | A | 225.27 | 215.67 | 13.16 ± 0.30 | 1.81 | Cl 46%, Na 45% |
| 221.06 | A | 226.16 | 216.03 | 13.90 ± 0.34 | 1.91 | Na 52%, Cl 41% |
| 222.22 | A | 227.33 | 217.17 | 13.93 ± 0.34 | 1.90 | Na 51%, Cl 42% |
| 225.34 | A | 230.43 | 220.32 | 13.87 ± 0.36 | 1.87 | Na 47%, Cl 44% |
| 225.89 | A | 230.44 | 221.43 | 12.36 ± 0.27 | 1.66 | Cl 57%, Na 37% |
| 227.50 | A | 231.91 | 223.16 | 11.99 ± 0.27 | 1.60 | Cl 60%, Na 35% |
| 228.96 | A | 233.56 | 224.43 | 12.53 ± 0.30 | 1.66 | Na 45%, Cl 40% |
| 231.43 | A | 235.52 | 227.41 | 11.12 ± 0.25 | 1.46 | Li 45%, Cl 28%, Na 26% |
| 231.80 | A | 236.27 | 227.41 | 12.15 ± 0.28 | 1.59 | Cl 50%, Na 41% |
| 233.15 | A | 237.56 | 228.79 | 12.03 ± 0.30 | 1.57 | Na 48%, Cl 43% |
| 235.78 | A | 239.12 | 232.50 | 9.09 ± 0.19 | 1.17 | Cl 45%, Na 33%, Li 22% |
| 236.47 | A | 240.11 | 232.90 | 9.88 ± 0.22 | 1.27 | Cl 47%, Na 30%, Li 22% |
| 242.16 | A | 244.19 | 240.21 | 5.46 ± 0.07 | 0.69 | Cl 63%, Li 26% |
| 243.10 | A | 244.90 | 241.32 | 4.91 ± 0.11 | 0.61 | Cl 75%, Li 15%; stretches Cu–Cl |
| 245.93 | A | 249.34 | 242.59 | 9.26 ± 0.20 | 1.14 | Na 45%, Cl 38%, Li 16% |
| 249.73 | A | 252.66 | 246.89 | 7.91 ± 0.13 | 0.96 | Li 40%, Cl 34%, Na 25% |
| 266.23 | A | 268.91 | 263.60 | 7.29 ± 0.16 | 0.83 | Li 42%, Cl 28%, Na 19% |
| 272.47 | A | 274.37 | 270.62 | 5.15 ± 0.11 | 0.57 | Li 53%, Cl 27% |
| 273.92 | A | 275.41 | 272.43 | 4.08 ± 0.13 | 0.45 | Cl 42%, Li 26%, Cu 25%; stretches Cu–Cl out of phase |
| 277.53 | A | 279.01 | 276.08 | 4.03 ± 0.09 | 0.44 | Li 38%, Cl 37%, Cu 17% |
| 285.70 | A | 289.63 | 281.82 | 10.70 ± 0.26 | 1.14 | Li 79% |
| 286.81 | A | 288.28 | 285.30 | 4.09 ± 0.20 | 0.43 | Li 53%, Cl 29% |
| 294.10 | A | 295.59 | 292.62 | 4.07 ± 0.13 | 0.42 | Li 71%, Cl 15% |
| 305.18 | A | 309.34 | 301.05 | 11.38 ± 0.33 | 1.13 | Li 81% |
| 313.91 | A | 317.02 | 310.79 | 8.54 ± 0.30 | 0.83 | Li 71%, Cl 16% |
| 319.58 | A | 319.40 | 319.73 | -0.45 ± 0.04 | -0.04 | Cl 42%, Cu 35%, Li 22%; stretches Cu–Cl out of phase |
| 325.29 | A | 330.74 | 319.79 | 15.02 ± 0.53 | 1.40 | Li 84% |

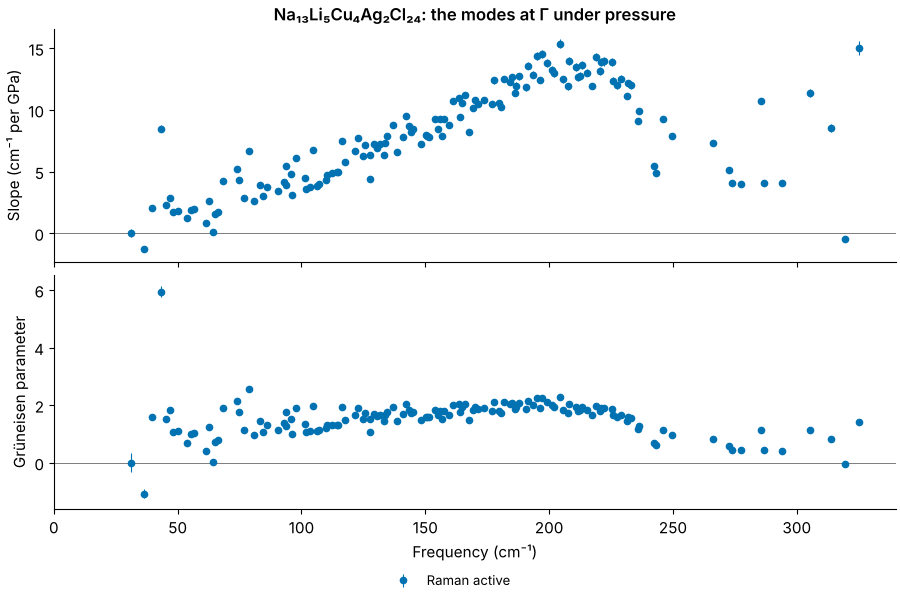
The slope with pressure (top) and the Grüneisen parameter (bottom) of each mode at Γ of polymorph F3 of Na13Li5Cu4Ag2Cl24. An error bar is half the difference between the slopes from squeezing and from stretching.

The error bars are numerical, and rounded up. They leave out the functional's own error, which is usually the larger, and all effects of temperature.

```
Our DFT code, r²SCAN+rVV10, the forces in the squeezed cell: 48 atoms (P1 at rest), 3×3×3 k-points, 500 eV, 6 s (median of 289 runs) on one NVIDIA GB200 GPU
Our DFT code, r²SCAN+rVV10, the forces in the stretched cell: 48 atoms (P1 at rest), 3×3×3 k-points, 500 eV, 6 s (median of 289 runs) on one NVIDIA GB200 GPU
```

## Thermal expansion and heat capacity of polymorph F3

The phonons here are calculated in the learned interatomic potential that was used for the structure search.

A harmonic crystal doesn't expand. A real one does because its frequencies change with strain, so that straining it can lower the phonons' free energy at the cost of some elastic energy. Two routes are taken. The first expands to first order about the static structure, which gives every direction. The second finds the least of the free energy over several volumes, which also gives the bulk modulus against temperature, but it keeps the static shape of the cell at each volume. Neither includes the change of frequency that the phonons' own amplitudes bring.

Polymorph F3 is an ensemble of orderings, and the values are those of ordering F3-3 (P1, 48 atoms) alone. It stands for 95% of the weight at 300 K, which is its own and that of any other orderings that weren't calculated and are assigned to it. It is periodic, so disorder among the sites isn't included.

### Polymorph F3

The ordering (P1, 48 atoms) was taken from DFT and relaxed again in the learned potential, since phonons need a structure at rest in the forces that are used. Its volume went from 20.099 to 20.406 Å³ per atom, a change of 1.5%, and the furthest that an atom moved within the cell was 0.547 Å. The conventional cell is then a = 9.465, b = 10.216 and c = 10.239 Å, with α = 81.6°, β = 90.2° and γ = 90.0°.

The force constants come from moving each of the 48 atoms of the primitive cell by ±0.02 Å along three axes, in a supercell of 2064 atoms whose shortest repeat is 36.0 Å. On a mesh of 8×6×6 wave vectors, which avoids Γ, the frequencies reach 10.52 THz and average 4.58 THz. The lowest is 0.24 THz, so none is imaginary.

The mesh's modes are spread as follows, per atom of the crystal. Each mode is divided among the elements by their shares of its kinetic energy.

| Frequency (THz) | All | Li | Na | Cl | Cu | Ag |
| --- | --- | --- | --- | --- | --- | --- |
| 0.00 to 0.35 | 0.0012 | 0.0000 | 0.0002 | 0.0006 | 0.0002 | 0.0002 |
| 0.35 to 0.70 | 0.0256 | 0.0002 | 0.0012 | 0.0043 | 0.0185 | 0.0013 |
| 0.70 to 1.05 | 0.0477 | 0.0005 | 0.0030 | 0.0100 | 0.0269 | 0.0072 |
| 1.05 to 1.40 | 0.1276 | 0.0012 | 0.0055 | 0.0231 | 0.0605 | 0.0373 |
| 1.40 to 1.75 | 0.1341 | 0.0014 | 0.0079 | 0.0391 | 0.0470 | 0.0387 |
| 1.75 to 2.10 | 0.0922 | 0.0018 | 0.0118 | 0.0475 | 0.0187 | 0.0125 |
| 2.10 to 2.45 | 0.1172 | 0.0027 | 0.0235 | 0.0652 | 0.0200 | 0.0058 |
| 2.45 to 2.81 | 0.1361 | 0.0031 | 0.0352 | 0.0883 | 0.0057 | 0.0037 |
| 2.81 to 3.16 | 0.1402 | 0.0033 | 0.0356 | 0.0952 | 0.0037 | 0.0023 |
| 3.16 to 3.51 | 0.1645 | 0.0039 | 0.0447 | 0.1110 | 0.0028 | 0.0021 |
| 3.51 to 3.86 | 0.1788 | 0.0049 | 0.0522 | 0.1178 | 0.0023 | 0.0017 |
| 3.86 to 4.21 | 0.1719 | 0.0063 | 0.0527 | 0.1097 | 0.0016 | 0.0016 |
| 4.21 to 4.56 | 0.1778 | 0.0088 | 0.0602 | 0.1061 | 0.0012 | 0.0014 |
| 4.56 to 4.91 | 0.1788 | 0.0115 | 0.0625 | 0.1028 | 0.0009 | 0.0011 |
| 4.91 to 5.26 | 0.1764 | 0.0149 | 0.0639 | 0.0955 | 0.0007 | 0.0013 |
| 5.26 to 5.61 | 0.1879 | 0.0183 | 0.0724 | 0.0954 | 0.0007 | 0.0012 |
| 5.61 to 5.96 | 0.1698 | 0.0172 | 0.0732 | 0.0779 | 0.0007 | 0.0008 |
| 5.96 to 6.31 | 0.1473 | 0.0183 | 0.0584 | 0.0672 | 0.0008 | 0.0025 |
| 6.31 to 6.66 | 0.1495 | 0.0184 | 0.0599 | 0.0693 | 0.0007 | 0.0012 |
| 6.66 to 7.01 | 0.1097 | 0.0163 | 0.0367 | 0.0559 | 0.0005 | 0.0003 |
| 7.01 to 7.36 | 0.0761 | 0.0143 | 0.0235 | 0.0376 | 0.0005 | 0.0002 |
| 7.36 to 7.72 | 0.0391 | 0.0157 | 0.0089 | 0.0130 | 0.0014 | 0.0001 |
| 7.72 to 8.07 | 0.0383 | 0.0172 | 0.0058 | 0.0108 | 0.0045 | 0.0001 |
| 8.07 to 8.42 | 0.0505 | 0.0162 | 0.0035 | 0.0195 | 0.0112 | 0.0001 |
| 8.42 to 8.77 | 0.0378 | 0.0156 | 0.0027 | 0.0127 | 0.0067 | 0.0000 |
| 8.77 to 9.12 | 0.0395 | 0.0274 | 0.0033 | 0.0066 | 0.0021 | 0.0000 |
| 9.12 to 9.47 | 0.0443 | 0.0219 | 0.0018 | 0.0123 | 0.0081 | 0.0000 |
| 9.47 to 9.82 | 0.0192 | 0.0129 | 0.0013 | 0.0037 | 0.0013 | 0.0000 |
| 9.82 to 10.17 | 0.0022 | 0.0019 | 0.0001 | 0.0002 | 0.0000 | 0.0000 |
| 10.17 to 10.52 | 0.0188 | 0.0163 | 0.0008 | 0.0016 | 0.0001 | 0.0000 |

#### Heat capacity and entropy

With x = hν/kT, a mode adds k·x²eˣ/(eˣ − 1)² to the heat capacity, k[x/(eˣ − 1) − ln(1 − e⁻ˣ)] to the entropy, and hν/2 + kT ln(1 − e⁻ˣ) to the free energy. These are averaged over the mesh, and given per atom. The mean square frequency is 25.55 THz², which corresponds to a Debye temperature of (h/k)·√(5⟨ν²⟩/3) = 313 K.

| T (K) | Free energy (meV) | Energy (meV) | Entropy (k) | Cv (k) | Cv (J/(g K)) |
| --- | --- | --- | --- | --- | --- |
| 0 | 28.43 | 28.43 | 0.0000 | 0.0000 | 0.0000 |
| 30 | 28.25 | 28.84 | 0.2291 | 0.4644 | 0.1120 |
| 40 | 27.98 | 29.35 | 0.3995 | 0.7363 | 0.1776 |
| 50 | 27.55 | 30.11 | 0.5936 | 1.0122 | 0.2442 |
| 75 | 25.71 | 32.96 | 1.1223 | 1.6056 | 0.3873 |
| 100 | 22.72 | 36.89 | 1.6445 | 2.0161 | 0.4864 |
| 125 | 18.65 | 41.55 | 2.1254 | 2.2858 | 0.5514 |
| 150 | 13.60 | 46.68 | 2.5590 | 2.4648 | 0.5946 |
| 200 | 0.92 | 57.80 | 3.3001 | 2.6731 | 0.6449 |
| 250 | −14.65 | 69.57 | 3.9095 | 2.7821 | 0.6712 |
| 300 | −32.63 | 81.71 | 4.4228 | 2.8452 | 0.6864 |
| 350 | −52.66 | 94.06 | 4.8646 | 2.8846 | 0.6959 |
| 400 | −74.47 | 106.55 | 5.2516 | 2.9108 | 0.7022 |
| 450 | −97.85 | 119.13 | 5.5955 | 2.9291 | 0.7066 |
| 500 | −122.64 | 131.78 | 5.9049 | 2.9423 | 0.7098 |
| 600 | −175.91 | 157.22 | 6.4430 | 2.9597 | 0.7140 |
| 700 | −233.45 | 182.77 | 6.9001 | 2.9703 | 0.7166 |
| 800 | −294.66 | 208.40 | 7.2972 | 2.9772 | 0.7182 |
| 900 | −359.08 | 234.07 | 7.6481 | 2.9819 | 0.7194 |
| 1000 | −426.37 | 259.79 | 7.9625 | 2.9854 | 0.7202 |

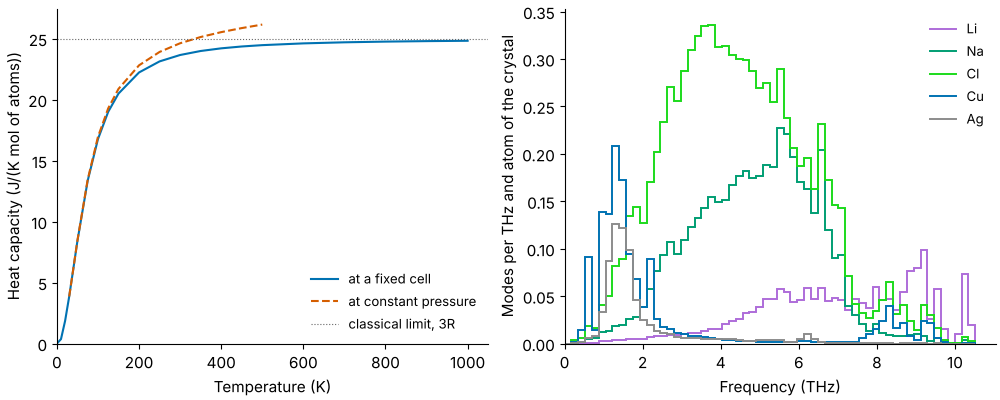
The lattice's heat capacity in F3 (left), and the density of the phonons from which it comes, divided among the elements by their shares of each mode's kinetic energy (right). The curve at constant pressure ends before the strain from warming passes 1.7% in the mean or 3% in one direction.

#### Stiffness

The cell was strained by ±0.6% in each of the six Voigt directions, with shears as engineering strains, and its atoms were relaxed each time. x, y and z are the Cartesian axes in which the conventional cell's unit vectors are a = (−1.000, 0.000, 0.000), b = (−0.001, 1.000, 0.000), c = (0.003, 0.146, −0.989). Stresses are in GPa, and positive in tension.

| Strain | xx | yy | zz | yz | xz | xy | Energy (meV/atom) | Largest shift (Å) |
| --- | --- | --- | --- | --- | --- | --- | --- | --- |
| +xx | 0.243 | 0.090 | 0.098 | −0.002 | −0.003 | −0.015 | 0.094 | 0.071 |
| −xx | −0.249 | −0.098 | −0.102 | 0.002 | 0.005 | 0.013 | 0.094 | 0.073 |
| +yy | 0.089 | 0.251 | 0.099 | −0.003 | −0.010 | −0.004 | 0.098 | 0.062 |
| −yy | −0.097 | −0.266 | −0.103 | 0.002 | 0.012 | −0.002 | 0.102 | 0.059 |
| +zz | 0.095 | 0.098 | 0.250 | −0.002 | 0.001 | −0.018 | 0.096 | 0.041 |
| −zz | −0.100 | −0.102 | −0.262 | 0.002 | −0.004 | 0.021 | 0.101 | 0.043 |
| +yz | −0.003 | −0.004 | −0.003 | 0.093 | −0.016 | −0.008 | 0.037 | 0.008 |
| −yz | 0.001 | 0.002 | 0.001 | −0.092 | 0.016 | 0.009 | 0.037 | 0.008 |
| +xz | −0.008 | −0.013 | 0.001 | −0.016 | 0.099 | −0.005 | 0.040 | 0.034 |
| −xz | 0.004 | 0.011 | −0.004 | 0.016 | −0.100 | 0.005 | 0.040 | 0.029 |
| +xy | −0.019 | −0.005 | −0.020 | −0.009 | −0.005 | 0.086 | 0.033 | 0.044 |
| −xy | 0.014 | −0.001 | 0.018 | 0.009 | 0.005 | −0.088 | 0.033 | 0.039 |

Each column of the stiffness is the difference between two such stresses over 0.012. So C₁₁ = (0.243 − (−0.249))/0.012 = 41.1 GPa. Making the matrix symmetric and giving it the relaxed structure's symmetry changes no entry by more than 0.3 GPa.

| C (GPa) | xx | yy | zz | yz | xz | xy |
| --- | --- | --- | --- | --- | --- | --- |
| xx | 41.1 | 15.6 | 16.5 | −0.4 | −0.8 | −2.5 |
| yy | 15.6 | 43.1 | 16.7 | −0.4 | −1.9 | −0.3 |
| zz | 16.5 | 16.7 | 42.7 | −0.3 | 0.4 | −3.2 |
| yz | −0.4 | −0.4 | −0.3 | 15.4 | −2.7 | −1.4 |
| xz | −0.8 | −1.9 | 0.4 | −2.7 | 16.6 | −0.8 |
| xy | −2.5 | −0.3 | −3.2 | −1.4 | −0.8 | 14.4 |

Its least eigenvalue is 11.9 GPa, so it resists every strain. Its inverse is the compliance S, and one over the sum of S's upper left nine entries is the static bulk modulus under even pressure, 24.5 GPa.

#### Grüneisen parameters

The force constants were calculated again in each of the twelve strained cells. A mode with eigenvector e and angular frequency ω then has γᵢ = −⟨e|∂D/∂εᵢ|e⟩/(2ω²) = −∂ln ω/∂εᵢ, where D is the dynamical matrix, and its volume parameter is the mean of γ along x, y and z. The optical modes at Γ are these. Modes within 0.005 THz share their mean. No separate long-range electric term is added to the phonons, so the splitting of longitudinal from transverse optical modes is missing at Γ and rough near it.

| Mode | THz | Mostly | γ xx | γ yy | γ zz | γ volume |
| --- | --- | --- | --- | --- | --- | --- |
| 4 | 0.57 | Cu 84% | 2.44 | 5.14 | −8.13 | −0.18 |
| 5 | 0.98 | Cu 87% | 4.25 | 6.72 | −0.23 | 3.58 |
| 6 | 1.09 | Cu 80% | 3.66 | 1.64 | 0.45 | 1.92 |
| 7 | 1.19 | Cu 53% | 2.20 | 0.28 | 1.14 | 1.21 |
| 8 | 1.31 | Ag 53% | 0.57 | 1.60 | 0.10 | 0.76 |
| 9 | 1.35 | Cu 50% | −3.26 | −0.02 | −2.03 | −1.77 |
| 10 | 1.38 | Cu 61% | 1.07 | 1.35 | 0.82 | 1.08 |
| 11 | 1.44 | Ag 52% | 0.65 | 1.46 | 0.25 | 0.79 |
| 12 | 1.47 | Cu 61% | 0.81 | 0.38 | 0.07 | 0.42 |
| 13 | 1.51 | Cu 74% | 2.51 | 0.56 | 2.42 | 1.83 |
| 14 | 1.62 | Ag 40% | −1.06 | −0.26 | 0.29 | −0.34 |
| 15 | 1.66 | Ag 54% | 1.94 | 1.41 | 1.26 | 1.54 |
| 16 | 1.74 | Cl 40% | 1.54 | 1.12 | 0.64 | 1.10 |
| 17 | 1.83 | Cl 41% | 0.84 | 0.77 | 0.48 | 0.70 |
| 18 | 1.90 | Cl 54% | −1.30 | 0.15 | −0.87 | −0.68 |
| 19 | 1.93 | Cl 47% | 0.82 | −0.59 | 0.79 | 0.34 |
| 20 | 2.00 | Cl 49% | 1.04 | 0.69 | 0.60 | 0.78 |
| 21 | 2.09 | Cl 63% | 1.12 | 1.90 | 0.43 | 1.15 |
| 22 | 2.16 | Cu 57% | 2.13 | 1.93 | 1.47 | 1.85 |
| 23 | 2.22 | Cl 44% | 1.88 | 1.08 | 1.48 | 1.48 |
| 24 | 2.29 | Cl 76% | 2.78 | 2.58 | 4.12 | 3.16 |
| 25 | 2.37 | Cl 68% | 2.24 | 2.93 | 1.02 | 2.06 |
| 26 | 2.43 | Cl 62% | 1.47 | 1.30 | 1.19 | 1.32 |
| 27 | 2.60 | Cl 63% | 1.44 | 0.99 | 1.23 | 1.22 |
| 28 | 2.61 | Cl 82% | 1.60 | 1.58 | 2.16 | 1.78 |
| 29 | 2.63 | Cl 73% | 2.26 | 2.41 | 0.87 | 1.85 |
| 30 | 2.70 | Cl 63% | 1.35 | 1.06 | 2.17 | 1.53 |
| 31 | 2.74 | Cl 64% | 0.69 | 0.89 | 1.28 | 0.95 |
| 32 | 2.81 | Cl 63% | 1.36 | 1.42 | 1.35 | 1.38 |
| 33 | 2.85 | Cl 63% | 1.82 | 1.08 | 1.76 | 1.55 |
| 34 | 2.88 | Cl 73% | 0.86 | 1.06 | 0.97 | 0.96 |
| 35 | 2.90 | Cl 71% | 1.71 | 1.56 | 1.57 | 1.61 |
| 36 | 2.97 | Cl 66% | 1.33 | 1.38 | 1.57 | 1.43 |
| 37 | 3.01 | Cl 64% | 1.72 | 1.37 | 1.45 | 1.51 |
| 38 | 3.03 | Cl 66% | 1.61 | 2.01 | 1.82 | 1.82 |
| 39 | 3.07 | Cl 70% | 1.04 | 1.92 | 0.84 | 1.27 |
| 40 | 3.17 | Cl 64% | 1.12 | 1.16 | 0.95 | 1.08 |
| 41 | 3.20 | Cl 69% | 1.28 | 1.19 | 1.16 | 1.21 |
| 42 | 3.22 | Cl 66% | 0.90 | 1.65 | 0.69 | 1.08 |
| 43 | 3.26 | Cl 67% | 1.79 | 1.41 | 1.40 | 1.53 |
| 44 | 3.30 | Cl 68% | 1.39 | 1.18 | 1.78 | 1.45 |
| 45 | 3.37 | Cl 68% | 1.27 | 1.23 | 1.45 | 1.31 |
| 46 | 3.41 | Cl 68% | 1.00 | 1.23 | 1.31 | 1.18 |
| 47 | 3.46 | Cl 66% | 1.59 | 1.36 | 1.78 | 1.57 |
| 48 | 3.49 | Cl 69% | 1.23 | 1.86 | 1.64 | 1.58 |
| 49 | 3.62 | Cl 71% | 1.47 | 1.46 | 1.40 | 1.44 |
| 50 | 3.64 | Cl 60% | 2.03 | 2.21 | 1.76 | 2.00 |
| 51 | 3.70 | Cl 65% | 1.15 | 0.65 | 1.72 | 1.17 |
| 52 | 3.72 | Cl 54% | 1.79 | 1.33 | 1.66 | 1.59 |
| 53 | 3.76 | Cl 73% | 1.72 | 1.60 | 1.12 | 1.48 |
| 54 | 3.81 | Cl 68% | 1.30 | 1.16 | 1.42 | 1.30 |
| 55 | 3.81 | Cl 74% | 1.53 | 1.69 | 1.97 | 1.73 |
| 56 | 3.86 | Cl 67% | 2.02 | 1.35 | 1.73 | 1.70 |
| 57 | 3.88 | Cl 62% | 1.41 | 1.33 | 1.47 | 1.40 |
| 58 | 3.93 | Cl 63% | 1.61 | 1.39 | 1.46 | 1.49 |
| 59 | 3.96 | Cl 71% | 1.60 | 1.57 | 1.59 | 1.59 |
| 60 | 4.01 | Cl 57% | 1.09 | 1.22 | 1.62 | 1.31 |
| 61 | 4.02 | Cl 56% | 1.58 | 1.48 | 1.96 | 1.67 |
| 62 | 4.06 | Cl 58% | 1.65 | 1.51 | 2.05 | 1.74 |
| 63 | 4.11 | Cl 62% | 1.82 | 1.53 | 2.65 | 2.00 |
| 64 | 4.14 | Cl 65% | 1.44 | 1.93 | 1.59 | 1.66 |
| 65 | 4.21 | Cl 62% | 1.30 | 1.58 | 1.89 | 1.59 |
| 66 | 4.23 | Cl 58% | 1.81 | 1.66 | 1.62 | 1.70 |
| 67 | 4.28 | Cl 61% | 1.33 | 1.37 | 1.40 | 1.37 |
| 68 | 4.32 | Cl 65% | 1.49 | 1.48 | 1.33 | 1.43 |
| 69 | 4.34 | Cl 56% | 1.57 | 1.66 | 1.81 | 1.68 |
| 70 | 4.38 | Cl 60% | 1.71 | 1.35 | 1.63 | 1.56 |
| 71 | 4.46 | Cl 62% | 1.83 | 1.34 | 1.74 | 1.64 |
| 72 | 4.50 | Cl 55% | 1.58 | 1.02 | 2.16 | 1.59 |
| 73 | 4.52 | Cl 52% | 1.70 | 1.62 | 1.78 | 1.70 |
| 74 | 4.54 | Cl 64% | 1.54 | 1.16 | 1.92 | 1.54 |
| 75 | 4.56 | Cl 51% | 2.01 | 1.81 | 1.71 | 1.84 |
| 76 | 4.62 | Cl 55% | 2.03 | 1.87 | 1.41 | 1.77 |
| 77 | 4.69 | Cl 64% | 1.69 | 1.44 | 1.78 | 1.64 |
| 78 | 4.75 | Cl 52% | 2.45 | 2.26 | 1.86 | 2.19 |
| 79 | 4.78 | Cl 60% | 2.46 | 1.76 | 2.18 | 2.13 |
| 80 | 4.81 | Cl 60% | 1.60 | 1.54 | 1.81 | 1.65 |
| 81 | 4.82 | Cl 49% | 1.74 | 1.34 | 2.16 | 1.75 |
| 82 | 4.88 | Cl 48% | 1.68 | 2.48 | 1.21 | 1.79 |
| 83 | 4.94 | Cl 53% | 1.46 | 1.81 | 1.26 | 1.51 |
| 84 | 4.96 | Cl 53% | 1.84 | 1.25 | 2.13 | 1.74 |
| 85 | 4.99 | Cl 58% | 1.07 | 1.28 | 1.69 | 1.35 |
| 86 | 5.07 | Cl 54% | 2.05 | 2.28 | 1.66 | 2.00 |
| 87 | 5.08 | Cl 57% | 1.99 | 2.04 | 1.91 | 1.98 |
| 88 | 5.12 | Cl 66% | 1.66 | 1.83 | 1.57 | 1.68 |
| 89 | 5.20 | Cl 46% | 1.15 | 1.51 | 1.43 | 1.36 |
| 90 | 5.23 | Na 45% | 2.02 | 2.24 | 1.20 | 1.82 |
| 91 | 5.24 | Cl 60% | 1.18 | 1.17 | 1.26 | 1.20 |
| 92 | 5.29 | Cl 51% | 1.72 | 1.73 | 2.12 | 1.86 |
| 93 | 5.35 | Cl 46% | 1.62 | 2.41 | 1.66 | 1.90 |
| 94 | 5.38 | Cl 50% | 2.17 | 2.45 | 1.97 | 2.20 |
| 95 | 5.43 | Cl 55% | 1.64 | 2.15 | 1.03 | 1.61 |
| 96 | 5.49 | Cl 52% | 1.72 | 1.71 | 1.77 | 1.73 |
| 97 | 5.52 | Cl 56% | 0.92 | 1.53 | 1.04 | 1.16 |
| 98 | 5.55 | Cl 53% | 1.92 | 1.70 | 2.34 | 1.99 |
| 99 | 5.60 | Cl 51% | 1.08 | 2.19 | 0.85 | 1.37 |
| 100 | 5.65 | Cl 48% | 2.17 | 2.74 | 2.02 | 2.31 |
| 101 | 5.72 | Cl 43% | 1.16 | 2.49 | 0.64 | 1.43 |
| 102 | 5.74 | Cl 51% | 1.47 | 1.37 | 2.09 | 1.64 |
| 103 | 5.77 | Cl 47% | 1.27 | 2.03 | 1.03 | 1.44 |
| 104 | 5.80 | Na 49% | 1.84 | 2.43 | 1.21 | 1.83 |
| 105 | 5.87 | Cl 48% | 2.05 | 2.25 | 2.01 | 2.10 |
| 106 | 5.89 | Na 44% | 1.69 | 1.44 | 2.20 | 1.78 |
| 107 | 5.90 | Na 44% | 1.65 | 2.03 | 1.36 | 1.68 |
| 108 | 5.99 | Na 44% | 1.92 | 1.91 | 1.68 | 1.84 |
| 109 | 6.07 | Cl 46% | 2.21 | 1.98 | 2.06 | 2.09 |
| 110 | 6.09 | Cl 45% | 1.52 | 1.36 | 1.41 | 1.43 |
| 111 | 6.13 | Cl 51% | 1.33 | 1.40 | 1.57 | 1.43 |
| 112 | 6.15 | Cl 44% | 1.94 | 1.61 | 1.76 | 1.77 |
| 113 | 6.24 | Cl 47% | 1.47 | 1.40 | 1.66 | 1.51 |
| 114 | 6.26 | Cl 61% | 1.05 | 0.39 | 1.49 | 0.98 |
| 115 | 6.31 | Cl 53% | 1.52 | 1.06 | 1.74 | 1.44 |
| 116 | 6.36 | Cl 53% | 1.14 | 1.02 | 1.83 | 1.33 |
| 117 | 6.41 | Na 40% | 1.54 | 1.35 | 1.43 | 1.44 |
| 118 | 6.48 | Na 51% | 1.82 | 0.60 | 2.90 | 1.77 |
| 119 | 6.53 | Na 46% | 1.33 | 1.11 | 1.90 | 1.45 |
| 120 | 6.53 | Na 43% | 0.72 | 0.95 | 0.93 | 0.87 |
| 121 | 6.61 | Na 51% | 1.65 | 0.76 | 2.79 | 1.73 |
| 122 | 6.66 | Cl 44% | 1.01 | 0.90 | 1.04 | 0.98 |
| 123 | 6.69 | Na 48% | 1.25 | 1.67 | 0.98 | 1.30 |
| 124 | 6.73 | Cl 57% | 0.96 | 1.12 | 0.92 | 1.00 |
| 125 | 6.81 | Cl 47% | 0.84 | 0.90 | 0.54 | 0.76 |
| 126 | 6.88 | Cl 44% | 0.25 | 0.71 | 0.17 | 0.38 |
| 127 | 6.92 | Cl 46% | 0.42 | 0.83 | 0.28 | 0.51 |
| 128 | 7.04 | Cl 69% | 0.43 | 0.30 | 0.31 | 0.35 |
| 129 | 7.09 | Cl 53% | 0.40 | 0.15 | 0.42 | 0.32 |
| 130 | 7.13 | Cl 55% | −0.20 | 0.21 | −0.28 | −0.09 |
| 131 | 7.32 | Cl 42% | 0.20 | 0.05 | 0.59 | 0.28 |
| 132 | 7.36 | Na 46% | 0.72 | 1.13 | 0.36 | 0.74 |
| 133 | 7.80 | Cl 38% | −2.64 | −2.34 | −1.31 | −2.10 |
| 134 | 8.10 | Li 50% | −0.40 | 0.58 | −0.29 | −0.04 |
| 135 | 8.12 | Cl 40% | −0.35 | 0.44 | −0.35 | −0.09 |
| 136 | 8.33 | Li 44% | −0.23 | 0.75 | −0.38 | 0.05 |
| 137 | 8.44 | Cl 42% | −0.95 | −0.95 | −0.46 | −0.79 |
| 138 | 8.64 | Li 67% | 0.03 | −0.05 | 0.41 | 0.13 |
| 139 | 8.71 | Li 39% | −0.33 | −0.30 | −0.33 | −0.32 |
| 140 | 8.95 | Li 73% | 0.08 | −0.33 | −0.04 | −0.10 |
| 141 | 9.18 | Li 51% | −0.02 | 0.00 | −0.20 | −0.07 |
| 142 | 9.28 | Li 77% | 1.04 | 0.90 | 0.73 | 0.89 |
| 143 | 9.39 | Li 38% | −0.33 | 0.25 | −0.61 | −0.23 |
| 144 | 10.09 | Li 89% | −0.90 | 0.41 | −0.64 | −0.38 |

Over the whole mesh, with the branches numbered by frequency at each wave vector:

| Branch | Range (THz) | Mean γ | Its standard deviation | Heat capacity at 300 K (k) | Mostly |
| --- | --- | --- | --- | --- | --- |
| 1 | 0.24 to 0.62 | −0.52 | 2.40 | 0.999 | Cu 80% |
| 2 | 0.28 to 0.96 | 3.34 | 1.84 | 0.998 | Cu 57% |
| 3 | 0.46 to 1.07 | 2.04 | 0.87 | 0.998 | Cu 50% |
| 4 | 0.60 to 1.14 | 2.57 | 1.68 | 0.998 | Cu 53% |
| 5 | 0.97 to 1.19 | 1.41 | 0.74 | 0.997 | Cu 53% |
| 6 | 1.08 to 1.28 | 1.10 | 0.54 | 0.997 | Cu 39% |
| 7 | 1.19 to 1.31 | 1.21 | 0.45 | 0.997 | Cu 41% |
| 8 | 1.26 to 1.36 | 1.33 | 0.65 | 0.996 | Cu 46% |
| 9 | 1.31 to 1.39 | 1.20 | 0.71 | 0.996 | Cu 56% |
| 10 | 1.36 to 1.42 | 0.77 | 0.64 | 0.996 | Cu 47% |
| 11 | 1.40 to 1.46 | 0.66 | 0.48 | 0.996 | Cu 42% |
| 12 | 1.44 to 1.52 | 1.33 | 0.71 | 0.995 | Cu 46% |
| 13 | 1.49 to 1.59 | 1.02 | 0.72 | 0.995 | Cu 39% |
| 14 | 1.53 to 1.64 | 0.91 | 0.45 | 0.995 | Cl 35% |
| 15 | 1.60 to 1.69 | 0.84 | 0.32 | 0.994 | Cl 36% |
| 16 | 1.65 to 1.79 | 0.69 | 0.27 | 0.994 | Cl 40% |
| 17 | 1.70 to 1.84 | 0.89 | 0.26 | 0.993 | Cl 43% |
| 18 | 1.79 to 1.92 | 0.46 | 0.51 | 0.993 | Cl 52% |
| 19 | 1.86 to 2.00 | 0.73 | 0.47 | 0.992 | Cl 53% |
| 20 | 1.92 to 2.07 | 1.12 | 0.45 | 0.992 | Cl 54% |
| 21 | 2.04 to 2.14 | 1.40 | 0.35 | 0.991 | Cl 53% |
| 22 | 2.10 to 2.20 | 1.54 | 0.36 | 0.990 | Cl 45% |
| 23 | 2.15 to 2.25 | 1.62 | 0.39 | 0.990 | Cl 50% |
| 24 | 2.21 to 2.35 | 1.67 | 0.42 | 0.989 | Cl 60% |
| 25 | 2.28 to 2.42 | 1.61 | 0.38 | 0.988 | Cl 62% |
| 26 | 2.34 to 2.50 | 1.54 | 0.29 | 0.988 | Cl 63% |
| 27 | 2.40 to 2.57 | 1.50 | 0.34 | 0.987 | Cl 64% |
| 28 | 2.43 to 2.60 | 1.45 | 0.28 | 0.986 | Cl 64% |
| 29 | 2.53 to 2.67 | 1.47 | 0.26 | 0.986 | Cl 64% |
| 30 | 2.57 to 2.71 | 1.42 | 0.24 | 0.985 | Cl 65% |
| 31 | 2.63 to 2.76 | 1.44 | 0.23 | 0.985 | Cl 65% |
| 32 | 2.67 to 2.81 | 1.41 | 0.25 | 0.984 | Cl 66% |
| 33 | 2.74 to 2.86 | 1.44 | 0.26 | 0.983 | Cl 67% |
| 34 | 2.78 to 2.90 | 1.34 | 0.25 | 0.983 | Cl 67% |
| 35 | 2.83 to 2.96 | 1.32 | 0.25 | 0.982 | Cl 68% |
| 36 | 2.90 to 3.02 | 1.43 | 0.24 | 0.982 | Cl 69% |
| 37 | 2.96 to 3.08 | 1.44 | 0.22 | 0.981 | Cl 68% |
| 38 | 3.00 to 3.14 | 1.41 | 0.22 | 0.980 | Cl 68% |
| 39 | 3.04 to 3.18 | 1.42 | 0.25 | 0.980 | Cl 68% |
| 40 | 3.10 to 3.20 | 1.38 | 0.23 | 0.979 | Cl 68% |
| 41 | 3.13 to 3.29 | 1.33 | 0.23 | 0.978 | Cl 68% |
| 42 | 3.18 to 3.32 | 1.30 | 0.24 | 0.978 | Cl 68% |
| 43 | 3.23 to 3.39 | 1.32 | 0.22 | 0.977 | Cl 67% |
| 44 | 3.29 to 3.43 | 1.36 | 0.21 | 0.977 | Cl 68% |
| 45 | 3.33 to 3.46 | 1.34 | 0.21 | 0.976 | Cl 67% |
| 46 | 3.35 to 3.51 | 1.32 | 0.23 | 0.975 | Cl 68% |
| 47 | 3.41 to 3.54 | 1.33 | 0.21 | 0.975 | Cl 67% |
| 48 | 3.45 to 3.59 | 1.32 | 0.22 | 0.974 | Cl 66% |
| 49 | 3.48 to 3.63 | 1.41 | 0.23 | 0.973 | Cl 67% |
| 50 | 3.52 to 3.67 | 1.34 | 0.22 | 0.973 | Cl 67% |
| 51 | 3.57 to 3.71 | 1.37 | 0.22 | 0.972 | Cl 66% |
| 52 | 3.62 to 3.74 | 1.42 | 0.20 | 0.972 | Cl 66% |
| 53 | 3.65 to 3.78 | 1.48 | 0.21 | 0.971 | Cl 66% |
| 54 | 3.70 to 3.81 | 1.49 | 0.22 | 0.970 | Cl 65% |
| 55 | 3.76 to 3.85 | 1.49 | 0.19 | 0.970 | Cl 64% |
| 56 | 3.80 to 3.89 | 1.45 | 0.18 | 0.969 | Cl 65% |
| 57 | 3.82 to 3.92 | 1.51 | 0.21 | 0.968 | Cl 64% |
| 58 | 3.87 to 3.97 | 1.50 | 0.21 | 0.968 | Cl 64% |
| 59 | 3.91 to 4.02 | 1.52 | 0.19 | 0.967 | Cl 65% |
| 60 | 3.97 to 4.05 | 1.53 | 0.23 | 0.966 | Cl 64% |
| 61 | 4.01 to 4.10 | 1.54 | 0.24 | 0.966 | Cl 64% |
| 62 | 4.05 to 4.16 | 1.57 | 0.21 | 0.965 | Cl 64% |
| 63 | 4.09 to 4.19 | 1.59 | 0.21 | 0.964 | Cl 63% |
| 64 | 4.13 to 4.24 | 1.59 | 0.21 | 0.964 | Cl 63% |
| 65 | 4.18 to 4.28 | 1.62 | 0.20 | 0.963 | Cl 61% |
| 66 | 4.22 to 4.32 | 1.60 | 0.22 | 0.962 | Cl 61% |
| 67 | 4.25 to 4.37 | 1.64 | 0.21 | 0.961 | Cl 61% |
| 68 | 4.30 to 4.41 | 1.69 | 0.20 | 0.961 | Cl 59% |
| 69 | 4.34 to 4.45 | 1.73 | 0.22 | 0.960 | Cl 60% |
| 70 | 4.38 to 4.48 | 1.73 | 0.23 | 0.959 | Cl 60% |
| 71 | 4.42 to 4.51 | 1.75 | 0.17 | 0.958 | Cl 58% |
| 72 | 4.45 to 4.57 | 1.78 | 0.20 | 0.958 | Cl 59% |
| 73 | 4.49 to 4.61 | 1.80 | 0.23 | 0.957 | Cl 57% |
| 74 | 4.53 to 4.65 | 1.83 | 0.20 | 0.956 | Cl 58% |
| 75 | 4.57 to 4.68 | 1.84 | 0.21 | 0.955 | Cl 57% |
| 76 | 4.59 to 4.71 | 1.87 | 0.23 | 0.955 | Cl 58% |
| 77 | 4.64 to 4.76 | 1.80 | 0.20 | 0.954 | Cl 58% |
| 78 | 4.69 to 4.81 | 1.79 | 0.21 | 0.953 | Cl 58% |
| 79 | 4.73 to 4.84 | 1.84 | 0.20 | 0.952 | Cl 58% |
| 80 | 4.78 to 4.88 | 1.85 | 0.20 | 0.952 | Cl 58% |
| 81 | 4.82 to 4.92 | 1.79 | 0.21 | 0.951 | Cl 56% |
| 82 | 4.88 to 4.97 | 1.84 | 0.21 | 0.950 | Cl 56% |
| 83 | 4.92 to 5.02 | 1.79 | 0.20 | 0.949 | Cl 56% |
| 84 | 4.97 to 5.05 | 1.81 | 0.19 | 0.948 | Cl 55% |
| 85 | 5.01 to 5.09 | 1.77 | 0.20 | 0.947 | Cl 54% |
| 86 | 5.06 to 5.13 | 1.82 | 0.20 | 0.947 | Cl 55% |
| 87 | 5.09 to 5.17 | 1.78 | 0.18 | 0.946 | Cl 54% |
| 88 | 5.12 to 5.21 | 1.73 | 0.20 | 0.945 | Cl 53% |
| 89 | 5.17 to 5.26 | 1.65 | 0.20 | 0.944 | Cl 53% |
| 90 | 5.21 to 5.30 | 1.70 | 0.22 | 0.943 | Cl 52% |
| 91 | 5.25 to 5.34 | 1.66 | 0.20 | 0.942 | Cl 52% |
| 92 | 5.28 to 5.36 | 1.65 | 0.22 | 0.941 | Cl 52% |
| 93 | 5.34 to 5.41 | 1.72 | 0.18 | 0.941 | Cl 52% |
| 94 | 5.37 to 5.47 | 1.74 | 0.22 | 0.940 | Cl 51% |
| 95 | 5.42 to 5.49 | 1.73 | 0.19 | 0.939 | Cl 51% |
| 96 | 5.45 to 5.53 | 1.69 | 0.22 | 0.938 | Cl 51% |
| 97 | 5.49 to 5.57 | 1.69 | 0.25 | 0.937 | Cl 50% |
| 98 | 5.53 to 5.60 | 1.63 | 0.28 | 0.936 | Cl 49% |
| 99 | 5.57 to 5.64 | 1.62 | 0.26 | 0.936 | Cl 48% |
| 100 | 5.60 to 5.68 | 1.61 | 0.32 | 0.935 | Cl 46% |
| 101 | 5.64 to 5.72 | 1.64 | 0.27 | 0.934 | Cl 46% |
| 102 | 5.67 to 5.75 | 1.73 | 0.24 | 0.933 | Cl 45% |
| 103 | 5.72 to 5.79 | 1.74 | 0.23 | 0.932 | Cl 45% |
| 104 | 5.76 to 5.84 | 1.74 | 0.20 | 0.931 | Cl 46% |
| 105 | 5.80 to 5.91 | 1.71 | 0.23 | 0.930 | Cl 46% |
| 106 | 5.84 to 5.96 | 1.69 | 0.24 | 0.929 | Cl 45% |
| 107 | 5.90 to 6.02 | 1.76 | 0.19 | 0.928 | Cl 46% |
| 108 | 5.94 to 6.05 | 1.64 | 0.23 | 0.927 | Cl 48% |
| 109 | 5.99 to 6.09 | 1.60 | 0.23 | 0.926 | Cl 47% |
| 110 | 6.05 to 6.14 | 1.62 | 0.19 | 0.924 | Cl 43% |
| 111 | 6.08 to 6.18 | 1.54 | 0.19 | 0.923 | Cl 44% |
| 112 | 6.14 to 6.23 | 1.54 | 0.18 | 0.922 | Cl 43% |
| 113 | 6.19 to 6.27 | 1.48 | 0.29 | 0.921 | Cl 45% |
| 114 | 6.24 to 6.34 | 1.31 | 0.27 | 0.920 | Cl 49% |
| 115 | 6.29 to 6.39 | 1.42 | 0.22 | 0.919 | Cl 46% |
| 116 | 6.34 to 6.44 | 1.34 | 0.22 | 0.917 | Cl 46% |
| 117 | 6.41 to 6.52 | 1.28 | 0.19 | 0.915 | Cl 46% |
| 118 | 6.47 to 6.56 | 1.43 | 0.18 | 0.914 | Cl 46% |
| 119 | 6.51 to 6.60 | 1.36 | 0.21 | 0.913 | Cl 46% |
| 120 | 6.55 to 6.63 | 1.34 | 0.22 | 0.912 | Cl 46% |
| 121 | 6.59 to 6.67 | 1.29 | 0.23 | 0.911 | Cl 48% |
| 122 | 6.65 to 6.71 | 1.21 | 0.24 | 0.910 | Cl 48% |
| 123 | 6.68 to 6.77 | 1.09 | 0.28 | 0.909 | Cl 51% |
| 124 | 6.74 to 6.85 | 0.79 | 0.27 | 0.907 | Cl 53% |
| 125 | 6.81 to 6.93 | 0.63 | 0.26 | 0.905 | Cl 52% |
| 126 | 6.89 to 7.00 | 0.49 | 0.22 | 0.903 | Cl 50% |
| 127 | 6.92 to 7.07 | 0.60 | 0.18 | 0.901 | Cl 47% |
| 128 | 7.03 to 7.17 | 0.51 | 0.23 | 0.899 | Cl 51% |
| 129 | 7.09 to 7.22 | 0.54 | 0.20 | 0.897 | Cl 52% |
| 130 | 7.14 to 7.33 | 0.31 | 0.24 | 0.895 | Cl 48% |
| 131 | 7.32 to 7.57 | 0.29 | 0.20 | 0.890 | Li 39% |
| 132 | 7.36 to 7.75 | −0.09 | 0.55 | 0.885 | Li 41% |
| 133 | 7.76 to 8.01 | −0.99 | 0.90 | 0.878 | Li 43% |
| 134 | 7.90 to 8.12 | −0.61 | 0.48 | 0.873 | Li 47% |
| 135 | 8.08 to 8.27 | −0.65 | 0.66 | 0.868 | Cl 38% |
| 136 | 8.21 to 8.38 | −0.11 | 0.30 | 0.865 | Cl 40% |
| 137 | 8.35 to 8.64 | −0.25 | 0.34 | 0.860 | Li 36% |
| 138 | 8.57 to 8.78 | −0.04 | 0.16 | 0.854 | Li 43% |
| 139 | 8.70 to 8.88 | −0.05 | 0.15 | 0.849 | Li 64% |
| 140 | 8.92 to 9.15 | −0.04 | 0.24 | 0.842 | Li 74% |
| 141 | 9.09 to 9.27 | 0.56 | 0.36 | 0.838 | Li 70% |
| 142 | 9.24 to 9.41 | −0.71 | 0.66 | 0.834 | Cl 39% |
| 143 | 9.38 to 9.85 | 0.56 | 0.49 | 0.826 | Li 66% |
| 144 | 10.10 to 10.52 | −0.17 | 0.18 | 0.803 | Li 87% |

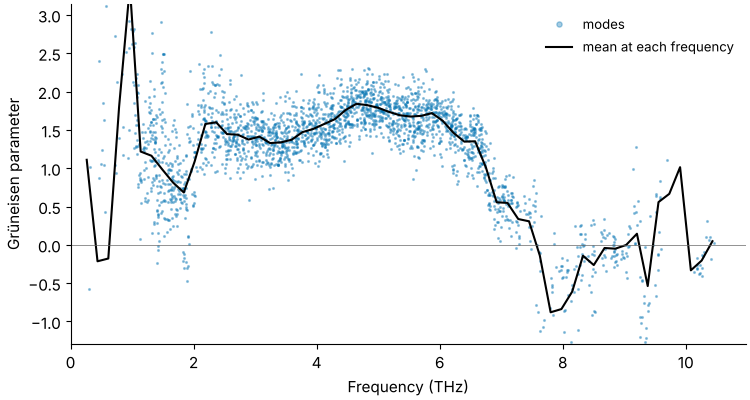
The volume Grüneisen parameters of 2,500 modes of F3 picked at random from the mesh, of which 31 lie outside the plot. A positive one softens as the crystal swells. Modes with a negative one hold 6.3% of the heat capacity at 300 K.

#### Expansion to first order

Warming at a fixed cell builds up a thermal pressure, positive in compression, whose slope with temperature is Σ c·γᵢ/V over the modes, where c is a mode's heat capacity. Letting the cell yield turns that into α = S·Σ c·γ/V. At 300 K, Cv = 2.8452 k per atom and V = 20.406 Å³ per atom, so Cv/V = 1.9250 MPa/K.

| Direction | γ, weighted by heat capacity | Thermal pressure's slope (MPa/K) | α (10⁻⁶/K) |
| --- | --- | --- | --- |
| xx | 1.311 | 2.524 | 37.42 |
| yy | 1.375 | 2.646 | 38.32 |
| zz | 1.224 | 2.357 | 26.63 |
| yz | −0.058 | −0.111 | −0.59 |
| xz | 0.085 | 0.163 | 15.94 |
| xy | −0.004 | −0.007 | 13.54 |

The first three add up to a volume coefficient of 102.4×10⁻⁶/K, and the shears are engineering strains. The tensor's principal values are 21.6, 34.5, 46.2×10⁻⁶/K. Zero-point motion alone swells the static cell by 1.03% in volume. The heat capacity at constant pressure adds T·V·α·C·α, which is 0.1158 k per atom at 300 K.

| T (K) | γ = αBV/Cv | α along a (10⁻⁶/K) | along b | along c | α volume | Volume over the static one (%) | Cp (J/(K mol of atoms)) |
| --- | --- | --- | --- | --- | --- | --- | --- |
| 30 | 1.412 | 8.72 | 9.36 | −0.50 | 18.08 | 1.052 | 3.866 |
| 40 | 1.422 | 12.74 | 12.98 | 2.68 | 28.87 | 1.075 | 6.134 |
| 50 | 1.430 | 16.71 | 16.61 | 6.17 | 39.91 | 1.110 | 8.443 |
| 75 | 1.416 | 24.60 | 24.20 | 13.63 | 62.69 | 1.240 | 13.443 |
| 100 | 1.388 | 29.42 | 29.16 | 18.44 | 77.13 | 1.416 | 16.947 |
| 125 | 1.363 | 32.28 | 32.26 | 21.39 | 85.92 | 1.621 | 19.289 |
| 150 | 1.346 | 34.03 | 34.25 | 23.25 | 91.44 | 1.843 | 20.879 |
| 200 | 1.324 | 35.95 | 36.50 | 25.31 | 97.56 | 2.317 | 22.809 |
| 250 | 1.312 | 36.89 | 37.65 | 26.34 | 100.63 | 2.814 | 23.907 |
| 300 | 1.305 | 37.42 | 38.30 | 26.92 | 102.36 | 3.322 | 24.619 |
| 350 | 1.301 | 37.75 | 38.71 | 27.28 | 103.43 | 3.836 | 25.131 |
| 400 | 1.298 | 37.96 | 38.98 | 27.52 | 104.14 | 4.355 | 25.530 |
| 450 | 1.296 | 38.11 | 39.17 | 27.69 | 104.62 | 4.877 | 25.862 |
| 500 | 1.294 | 38.21 | 39.30 | 27.80 | 104.98 | 5.401 | 26.150 |

Under 30 K the mesh is too coarse for the few modes that count. By 600 K the strain from warming has passed 1.7% in the mean or 3% in one direction, and a theory of first order gives no value.

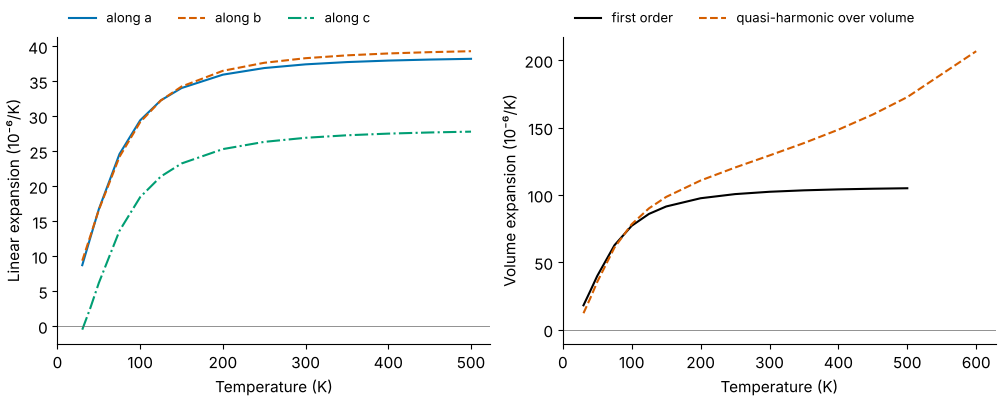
The coefficients of thermal expansion of F3, along the conventional cell's axes to first order (left) and of its volume (right). The first-order curves end before the strain from warming passes 1.7% in the mean or 3% in one direction. The quasi-harmonic curve ends where its least free energy leaves the volumes in the fit, or at 1,000 K.

#### The quasi-harmonic approximation over volume

At each of these volumes the cell's shape and the atoms were relaxed in the static potential, and the phonons were calculated again. Energies are in meV per atom, the static one being measured from the static minimum.

| Change (%) | Volume (Å³/atom) | Static energy | Static pressure (GPa) | Lowest mode (THz) | Mean (THz) | Phonons' free energy at 0 K | 300 K | 600 K | 900 K | In the fit |
| --- | --- | --- | --- | --- | --- | --- | --- | --- | --- | --- |
| −3.5 | 19.692 | 2.20 | 1.046 | 0.26 | 4.808 | 29.82 | −28.19 | −167.30 | −346.25 | no |
| −2.0 | 19.998 | 0.68 | 0.553 | 0.25 | 4.703 | 29.18 | −30.12 | −171.03 | −351.80 | no |
| −1.0 | 20.202 | 0.16 | 0.260 | 0.24 | 4.638 | 28.77 | −31.42 | −173.56 | −355.58 | yes |
| 0.0 | 20.406 | 0.00 | 0.000 | 0.24 | 4.582 | 28.43 | −32.63 | −175.91 | −359.09 | yes |
| 1.0 | 20.610 | 0.15 | −0.242 | 0.23 | 4.532 | 28.11 | −33.45 | −177.50 | −361.44 | yes |
| 2.0 | 20.814 | 0.62 | −0.481 | 0.23 | 4.474 | 27.75 | −34.53 | −179.58 | −364.55 | yes |
| 3.5 | 21.120 | 1.86 | −0.821 | 0.23 | 4.387 | 27.21 | −36.23 | −182.87 | −369.46 | yes |
| 5.0 | 21.426 | 3.72 | −1.125 | 0.23 | 4.305 | 26.71 | −37.91 | −186.14 | −374.34 | yes |
| 7.0 | 21.834 | 7.07 | −1.489 | 0.22 | 4.199 | 26.05 | −40.29 | −190.80 | −381.30 | yes |
| 9.5 | 22.344 | 12.42 | −1.858 | 0.20 | 4.090 | 25.37 | −42.97 | −196.06 | −389.16 | yes |

Modes that are imaginary or under 0.1 THz are left out of the sums, and take their entropy with them. So the fit uses the longest run of volumes round the static one in which a real lowest mode keeps a third of its frequency, the share that is left out changes by under 0.05%, the cell relaxed, and the results lie on smooth curves.

The static energy is fitted by a third-order Birch–Murnaghan curve, which gives the calculated pressures within 0.03 GPa, and the phonons' free energy by a parabola, which misses it at 300 K by at most 0.146 meV per atom. Their sum F is least at the equilibrium volume. There B = V·∂²F/∂V², α = (∂s/∂V)/B with s the entropy, and Cp = Cv + T·V·B·α².

| T (K) | Volume (Å³/atom) | B (GPa) | α volume (10⁻⁶/K) | The same to first order | Cp (J/(K mol of atoms)) |
| --- | --- | --- | --- | --- | --- |
| 0 | 20.6340 | 25.3 | 0.0 | 0.0 | 0.000 |
| 50 | 20.6458 | 25.0 | 35.5 | 39.9 | 8.638 |
| 75 | 20.6709 | 24.6 | 61.0 | 62.7 | 13.670 |
| 100 | 20.7074 | 24.2 | 78.3 | 77.1 | 17.167 |
| 125 | 20.7507 | 23.8 | 90.0 | 85.9 | 19.501 |
| 150 | 20.8000 | 23.4 | 98.5 | 91.4 | 21.092 |
| 200 | 20.9093 | 22.5 | 110.7 | 97.6 | 23.057 |
| 250 | 21.0309 | 21.6 | 120.4 | 100.6 | 24.235 |
| 300 | 21.1627 | 20.6 | 129.3 | 102.4 | 25.073 |
| 350 | 21.3046 | 19.7 | 138.5 | 103.4 | 25.763 |
| 400 | 21.4578 | 18.6 | 148.5 | 104.1 | 26.403 |
| 450 | 21.6239 | 17.6 | 159.7 | 104.6 | 27.054 |
| 500 | 21.8038 | 16.5 | 172.6 | 105.0 | 27.760 |
| 600 | 22.2190 | 14.2 | 206.7 | none | 29.540 |

By 700 K the least free energy has left the volumes in the fit, and no value is given.

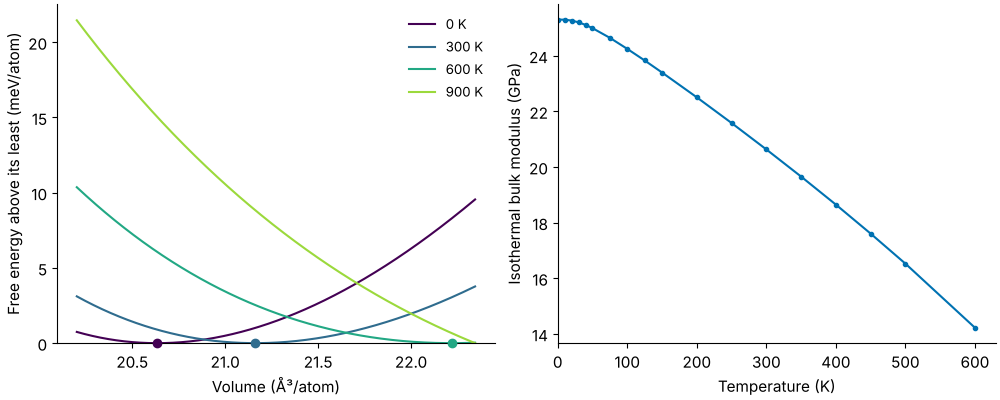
The fitted quasi-harmonic free energy of F3 against volume, each curve measured from its own lowest value, with a dot on each minimum that lies inside the range (left). The bulk modulus is the curvature at the minimum (right).

#### Error bars

The first-order calculation was repeated with a supercell of 960 atoms, a mesh of 6×6×6 and strains of ±1.0%. Its lowest mode is 0.27 THz. At 300 K the two runs give the following.

| Run | α along a (10⁻⁶/K) | along b | along c | α volume | γ = αBV/Cv | Static B (GPa) | Cp (J/(K mol of atoms)) | Entropy (J/(K mol of atoms)) |
| --- | --- | --- | --- | --- | --- | --- | --- | --- |
| Main | 37.42 | 38.30 | 26.92 | 102.36 | 1.31 | 24.54 | 24.62 | 36.77 |
| Repeated | 37.11 | 40.00 | 25.59 | 101.61 | 1.32 | 24.98 | 24.64 | 36.77 |

The fit over volume was repeated without an outer volume.

| Fit | B (GPa) | α volume (10⁻⁶/K) |
| --- | --- | --- |
| All volumes | 20.63 | 129.32 |
| Without the smallest | 20.69 | 128.45 |
| Without the largest | 19.33 | 141.21 |

The potential was tested against r²SCAN+rVV10 in a cell of 48 atoms of F3, at rest and with every atom moved at random by about 0.06 Å along each axis, one way and then the opposite way. The part of the forces that changes sign is harmonic, and the part that keeps its sign is anharmonic.

| Part | DFT's rms force (eV/Å) | The potential's over DFT's, by least squares | Rms miss |
| --- | --- | --- | --- |
| Harmonic | 0.2618 | 1.02 | 7% |
| Anharmonic | 0.0580 | 1.01 | 8% |

Scaling each set of constants to match DFT gives a further row. The expansion goes as the cubic constants over the square of the harmonic ones, γ as their plain ratio, B as the harmonic ones, and the entropy as −1.5R times their logarithm.

| Value | Source | Arithmetic | Change |
| --- | --- | --- | --- |
| Volume expansion, first order (10⁻⁶/K) | supercell, mesh and strain | 101.61 − 102.36 | −0.75 |
| Volume expansion, first order (10⁻⁶/K) | the two theories | 129.32 − 102.36 | 26.96 |
| Volume expansion, first order (10⁻⁶/K) | the potential against DFT | 102.36 × (1.02²/1.01 − 1) | 3.08 |
| Volume expansion, quasi-harmonic over volume (10⁻⁶/K) | the two theories | 102.36 − 129.32 | −26.96 |
| Volume expansion, quasi-harmonic over volume (10⁻⁶/K) | the fit's range | 141.21 − 129.32 | 11.89 |
| Volume expansion, quasi-harmonic over volume (10⁻⁶/K) | the potential against DFT | 129.32 × (1.02²/1.01 − 1) | 3.89 |
| Grüneisen parameter, αBV/Cv | supercell, mesh and strain | 1.32 − 1.31 | 0.01 |
| Grüneisen parameter, αBV/Cv | the two theories | 26.96 × 0.0127, which is BV/Cv in 10⁶ K | 0.34 |
| Grüneisen parameter, αBV/Cv | the potential against DFT | 1.31 × (1.02/1.01 − 1) | 0.01 |
| Cp (J/(K mol of atoms)) | supercell, mesh and strain | 24.64 − 24.62 | 0.02 |
| Cp (J/(K mol of atoms)) | the expansion's bar | 2 × 27.15/102.36 × 0.96, which is Cp − Cv | 0.51 |
| Vibrational entropy (J/(K mol of atoms)) | supercell, mesh and strain | 36.77 − 36.77 | 0.00 |
| Vibrational entropy (J/(K mol of atoms)) | the potential against DFT | 1.5R × ln 1.02 | 0.25 |
| Static bulk modulus (GPa) | supercell, mesh and strain | 24.98 − 24.54 | 0.44 |
| Static bulk modulus (GPa) | the potential against DFT | 24.54 × (1/1.02 − 1) | −0.48 |
| Bulk modulus, quasi-harmonic over volume (GPa) | the fit's range | 19.33 − 20.63 | −1.30 |
| Bulk modulus, quasi-harmonic over volume (GPa) | the potential against DFT | 20.63 × (1/1.02 − 1) | −0.40 |

A value's bar is the root of the sum of the squares of its changes, and at least one in the last place that is printed.

### The polymorph's values

| At 300 K | Value | Error bar | The bar covers |
| --- | --- | --- | --- |
| Volume expansion, first order (10⁻⁶/K) | 102.4 | ±27.1 | supercell, mesh and strain; the two theories; the potential against DFT |
| Volume expansion, quasi-harmonic over volume (10⁻⁶/K) | 129.3 | ±29.7 | the two theories; the fit's range; the potential against DFT |
| Grüneisen parameter, αBV/Cv | 1.31 | ±0.34 | supercell, mesh and strain; the two theories; the potential against DFT |
| Cp (J/(K mol of atoms)) | 24.62 | ±0.51 | supercell, mesh and strain; the expansion's bar |
| Vibrational entropy (J/(K mol of atoms)) | 36.77 | ±0.25 | supercell, mesh and strain; the potential against DFT |
| Static bulk modulus (GPa) | 24.5 | ±0.7 | supercell, mesh and strain; the potential against DFT |
| Bulk modulus, quasi-harmonic over volume (GPa) | 20.6 | ±1.4 | the fit's range; the potential against DFT |
| Cp (J/(g K)) | 0.714 | ±0.015 | supercell, mesh and strain; the expansion's bar |
| Debye temperature of the hot limit, from the mean square frequency (K) | 313 | not calculated | nothing |

The linear expansion of F3 at 300 K, to first order and in 10⁻⁶/K, is:

| Run | Along a | Along b | Along c | Least principal value | Middle | Greatest |
| --- | --- | --- | --- | --- | --- | --- |
| Main | 37.4 | 38.3 | 26.9 | 21.6 | 34.5 | 46.2 |
| Repeated with other settings | 37.1 | 40.0 | 25.6 | 23.7 | 35.6 | 42.3 |

As a test, six supercells were drawn from the harmonic phonons' own distribution of displacements, with zero-point motion. This is the rms force that the harmonic constants miss in them, as a share of the whole, at the first of 100, 300 and 600 K where it passes 40%. The test's supercell is smaller than the phonons', and has harmonic constants of its own. A large share need not shift an element's mean frequency much.

| T (K) | All atoms of F3 | Li | Na | Cl | Cu | Ag |
| --- | --- | --- | --- | --- | --- | --- |
| 100 | 34% | 46% | 25% | 34% | 40% | 33% |
| 300 | 77% | 65% | 39% | 76% | 93% | 54% |

No bar covers anharmonicity beyond the quasi-harmonic level or the functional's error. The test against DFT enters only as overall ratios of the forces in a fixed cell, and strains nothing, so the potential's error can be far over these bars, most of all in the bulk modulus. For these phonons DFT's structure of F3 was relaxed afresh in the learned potential, which changed it by 1.5% in volume and up to 0.55 Å in an atom's place. The phonons are those of the result, which can differ from the search's structure too. In F3 77% of the rms force at 300 K isn't harmonic, so its values at that temperature and above are rough. For Li in F3 46% of the rms force isn't harmonic at 100 K, so that element's motion is rough from there. No separate long-range electric term is added to the phonons, so the splitting of longitudinal from transverse optical modes is missing at Γ and rough near it. Values above room temperature assume that the phase survives.

